# Simulated properties of KY6AgAuBr21, polymorph F2 (part 3 of 5)

The nominal charges in KY6AgAuBr21 are K +1, Y +3, Ag +1, Au +1 and Br -1. A structure search gave the polymorphs and their orderings their names. Our DFT code, like VASP, is a plane-wave DFT code. These logs supplement a report on the compound, whose other calculations supply the inputs that aren't derived here.

F2-1, one ordering of polymorph F2, as relaxed in r²SCAN+rVV10 with no U, in fractional coordinates:
P1; a 10.933, b 12.224, c 15.737, α 82.0, β 83.6, γ 75.7
K 0.104 0.067 0.061
K 0.887 0.259 0.259
Y 0.224 0.357 0.136
Y 0.782 0.302 0.529
Y 0.364 0.255 0.892
Y 0.643 0.399 0.767
Y 0.211 0.688 0.475
Y 0.787 0.644 0.849
Y 0.359 0.600 0.231
Y 0.641 0.724 0.091
Y 0.213 0.007 0.801
Y 0.774 0.966 0.179
Y 0.355 0.926 0.562
Y 0.633 0.065 0.426
Ag 0.961 0.874 0.929
Ag 0.093 0.406 0.363
Au 0.998 0.504 0.514
Au 0.992 0.659 0.652
Br 0.820 0.856 0.801
Br 0.982 0.099 0.880
Br 0.031 0.533 0.784
Br 0.205 0.791 0.863
Br 0.749 0.080 0.573
Br 0.881 0.309 0.682
Br 0.342 0.373 0.286
Br 0.456 0.260 0.052
Br 0.642 0.297 0.388
Br 0.544 0.390 0.611
Br 0.268 0.574 0.079
Br 0.125 0.336 0.983
Br 0.394 0.474 0.835
Br 0.614 0.179 0.826
Br 0.807 0.172 0.102
Br 0.993 0.475 0.210
Br 0.001 0.849 0.105
Br 0.186 0.156 0.219
Br 0.758 0.417 0.909
Br 0.879 0.634 0.011
Br 0.330 0.703 0.618
Br 0.450 0.608 0.388
Br 0.667 0.621 0.706
Br 0.547 0.714 0.936
Br 0.243 0.907 0.415
Br 0.119 0.679 0.316
Br 0.389 0.813 0.160
Br 0.608 0.510 0.166
Br 0.786 0.533 0.468
Br 0.960 0.797 0.525
Br 0.014 0.223 0.443
Br 0.223 0.455 0.536
Br 0.731 0.750 0.244
Br 0.873 0.990 0.334
Br 0.355 0.026 0.938
Br 0.456 0.933 0.714
Br 0.657 0.947 0.035
Br 0.541 0.064 0.268
Br 0.248 0.236 0.750
Br 0.118 0.013 0.643
Br 0.386 0.143 0.495
Br 0.603 0.848 0.487
K has 6 Br at 3.10–3.40 Å; Y has 6 Br at 2.71–2.90 Å; Ag has 3 or 4 Br at 2.70–2.81 Å; Au has 2 Br at 2.42–2.44 Å.
By those neighbours, the K polyhedra share edges with one another and form isolated groups; the Y polyhedra share edges with one another and form chains; no two Ag share an anion; no two Au share an anion. All the bonds between cations and anions together form sheets.

F2-2, an ordering of polymorph F2, as relaxed in r²SCAN+rVV10 with no U, in fractional coordinates:
P1; a 10.908, b 12.232, c 15.801, α 82.3, β 83.5, γ 75.8
K 0.934 0.878 0.931
K 0.092 0.086 0.053
Y 0.216 0.350 0.141
Y 0.788 0.307 0.517
Y 0.367 0.259 0.894
Y 0.644 0.393 0.758
Y 0.209 0.683 0.479
Y 0.774 0.637 0.847
Y 0.354 0.597 0.233
Y 0.635 0.726 0.095
Y 0.223 0.018 0.795
Y 0.780 0.967 0.190
Y 0.356 0.928 0.558
Y 0.635 0.070 0.427
Ag 0.936 0.213 0.268
Ag 0.080 0.428 0.358
Au 0.997 0.504 0.518
Au 0.989 0.657 0.655
Br 0.797 0.845 0.778
Br 0.991 0.117 0.870
Br 0.023 0.529 0.786
Br 0.213 0.804 0.854
Br 0.754 0.087 0.570
Br 0.884 0.311 0.672
Br 0.336 0.369 0.288
Br 0.454 0.266 0.054
Br 0.667 0.292 0.371
Br 0.548 0.386 0.602
Br 0.243 0.573 0.088
Br 0.125 0.342 0.982
Br 0.397 0.475 0.831
Br 0.615 0.176 0.825
Br 0.810 0.184 0.135
Br 0.969 0.439 0.210
Br 0.012 0.862 0.123
Br 0.198 0.138 0.215
Br 0.750 0.412 0.905
Br 0.872 0.635 0.008
Br 0.330 0.706 0.618
Br 0.448 0.603 0.389
Br 0.659 0.616 0.703
Br 0.540 0.718 0.940
Br 0.243 0.901 0.414
Br 0.113 0.668 0.321
Br 0.386 0.811 0.165
Br 0.600 0.512 0.162
Br 0.787 0.539 0.465
Br 0.961 0.795 0.530
Br 0.021 0.226 0.430
Br 0.223 0.452 0.541
Br 0.737 0.747 0.244
Br 0.878 0.981 0.345
Br 0.355 0.032 0.938
Br 0.462 0.940 0.706
Br 0.659 0.952 0.045
Br 0.541 0.060 0.272
Br 0.260 0.244 0.747
Br 0.121 0.022 0.638
Br 0.387 0.147 0.493
Br 0.605 0.851 0.484
K has 6 Br at 3.10–3.30 Å; Y has 6 Br at 2.68–2.88 Å; Ag has 4 or 6 Br at 2.72–3.19 Å; Au has 2 Br at 2.42–2.45 Å.
By those neighbours, the K polyhedra share edges with one another and form isolated groups; the Y polyhedra share edges with one another and form chains; the Ag polyhedra share edges with one another and form isolated groups; no two Au share an anion. All the bonds between cations and anions together form sheets.

A calculation below may use another cell or other axes, or relax the structure again.

## Infrared spectrum and reflectivity: polymorph F2 of KY6AgAuBr21

Polymorph F2 of KY6AgAuBr21 has several orderings, and each that is calculated stands for those nearest to it. At 300 K, ordering F2-1 (P1) stands for 68% and ordering F2-2 (P1) stands for 32% of the polymorph.

### Ordering F2-1 (P1)

#### The lines

A vibration absorbs infrared light if it moves charge. Its dipole p is the sum over the atoms of the Born charge times the mass-weighted eigenvector over the root of the mass. The modes are from r²SCAN+rVV10 and the Born charges from r²SCAN, both in our DFT code. A line's strength, averaged over directions, is 974.88 |p|² in km/mol of cells, with p in e/√amu. For the strongest, at 171 cm⁻¹ (A), that is 974.88 × 1.05448 = 1028.0 km/mol, or 514.0 for each of the cell's 2 formula units.

| cm⁻¹ | µm | Symmetry | Strength (km/mol per formula unit) | Share of all (%) | Share along x, y, z (%) | Kinetic energy and motion |
| --- | --- | --- | --- | --- | --- | --- |
| 14.7 | 680.8 | A | 0.186 | 0.0 | 54 28 17 | Br 47%, Ag 27%, Au 15% |
| 18.8 | 533.2 | A | 0.112 | 0.0 | 1 92 6 | Br 68% |
| 20.9 | 479.2 | A | 0.411 | 0.0 | 16 84 0 | Br 60% |
| 21.1 | 474.0 | A | 0.128 | 0.0 | 46 47 7 | Br 67%, Y 16% |
| 22.1 | 453.2 | A | 0.307 | 0.0 | 78 21 1 | Br 65% |
| 24.2 | 414.0 | A | 0.532 | 0.0 | 67 25 8 | Br 54%, Ag 20% |
| 25.1 | 398.3 | A | 0.127 | 0.0 | 30 70 1 | Br 59%, Ag 23% |
| 25.9 | 385.9 | A | 0.384 | 0.0 | 57 43 0 | Br 63% |
| 26.0 | 384.1 | A | 0.0206 | 0.0 | 81 16 3 | Br 61% |
| 27.8 | 360.0 | A | 0.0688 | 0.0 | 36 57 7 | Br 67%, Y 17% |
| 28.1 | 355.5 | A | 0.705 | 0.0 | 79 5 16 | Br 66% |
| 28.8 | 347.1 | A | 0.112 | 0.0 | 4 42 55 | Br 65%, Y 19% |
| 29.8 | 335.5 | A | 0.766 | 0.0 | 5 87 9 | Br 57%, Ag 17% |
| 30.7 | 326.3 | A | 0.622 | 0.0 | 89 11 0 | Br 62%, Au 17% |
| 31.2 | 320.8 | A | 0.814 | 0.0 | 7 9 84 | Br 50%, Au 28%, Ag 16% |
| 32.8 | 304.7 | A | 2.01 | 0.1 | 52 40 8 | Br 62%, Ag 16% |
| 35.0 | 285.8 | A | 0.892 | 0.0 | 18 0 82 | Br 73%, Y 16% |
| 36.1 | 276.7 | A | 0.192 | 0.0 | 54 8 39 | Br 66% |
| 36.4 | 274.5 | A | 0.165 | 0.0 | 11 89 0 | Br 62%, Ag 20% |
| 37.1 | 269.8 | A | 0.112 | 0.0 | 63 35 3 | Br 64%, Ag 20% |
| 37.6 | 265.9 | A | 0.458 | 0.0 | 9 8 83 | Br 65% |
| 38.4 | 260.7 | A | 0.798 | 0.0 | 86 1 13 | Br 66%, Y 24% |
| 39.3 | 254.2 | A | 0.0340 | 0.0 | 15 20 65 | Br 75%, Y 21% |
| 40.5 | 246.6 | A | 1.35 | 0.0 | 14 29 57 | Br 77% |
| 41.5 | 240.9 | A | 0.124 | 0.0 | 8 91 1 | Br 70%, Y 21% |
| 42.1 | 237.6 | A | 0.257 | 0.0 | 29 28 44 | Br 67%, Y 25% |
| 42.3 | 236.4 | A | 0.623 | 0.0 | 48 47 4 | Br 48%, Au 32% |
| 43.9 | 228.0 | A | 0.451 | 0.0 | 82 0 18 | Br 57%, Au 22%, Y 17% |
| 44.8 | 223.3 | A | 0.575 | 0.0 | 24 1 75 | Br 68%, Y 18% |
| 45.5 | 219.9 | A | 0.328 | 0.0 | 26 74 0 | Br 60%, Y 29% |
| 46.2 | 216.2 | A | 2.06 | 0.1 | 20 2 78 | Br 66%, Y 24% |
| 46.8 | 213.8 | A | 0.0200 | 0.0 | 45 3 52 | Br 72%, Y 15% |
| 46.8 | 213.7 | A | 1.65 | 0.0 | 9 18 74 | Br 65%, Y 21% |
| 47.9 | 208.8 | A | 2.40 | 0.1 | 0 4 96 | Br 74% |
| 48.2 | 207.3 | A | 0.750 | 0.0 | 72 8 20 | Br 82% |
| 48.5 | 206.1 | A | 1.54 | 0.0 | 76 5 20 | Br 76%, Y 16% |
| 49.0 | 204.0 | A | 0.242 | 0.0 | 64 28 9 | Br 87% |
| 50.0 | 200.1 | A | 0.236 | 0.0 | 11 89 0 | Br 77%, Y 19% |
| 50.2 | 199.0 | A | 0.153 | 0.0 | 85 0 15 | Br 69%, Y 18% |
| 51.3 | 194.9 | A | 0.0835 | 0.0 | 29 71 0 | Br 78%, Y 18% |
| 51.4 | 194.7 | A | 1.04 | 0.0 | 25 5 70 | Br 76%, Y 15% |
| 51.7 | 193.5 | A | 0.457 | 0.0 | 48 1 51 | Br 78%, Y 17% |
| 52.8 | 189.6 | A | 0.235 | 0.0 | 5 72 23 | Br 72% |
| 53.3 | 187.7 | A | 0.478 | 0.0 | 46 40 14 | Br 66%, Au 16% |
| 54.6 | 183.2 | A | 0.895 | 0.0 | 28 71 1 | Br 84% |
| 54.7 | 182.7 | A | 1.59 | 0.0 | 0 64 36 | Br 73%, Y 16% |
| 54.8 | 182.4 | A | 0.167 | 0.0 | 9 68 23 | Br 85% |
| 55.3 | 180.9 | A | 0.361 | 0.0 | 9 90 1 | Br 83% |
| 55.7 | 179.5 | A | 2.70 | 0.1 | 95 4 0 | Br 81% |
| 56.8 | 176.1 | A | 0.411 | 0.0 | 11 9 80 | Br 76% |
| 57.2 | 174.9 | A | 0.454 | 0.0 | 27 40 32 | Br 87% |
| 58.0 | 172.5 | A | 0.175 | 0.0 | 0 13 87 | Br 85% |
| 58.8 | 169.9 | A | 0.402 | 0.0 | 46 15 38 | Br 85% |
| 59.1 | 169.3 | A | 1.96 | 0.1 | 29 0 71 | Br 89% |
| 59.7 | 167.6 | A | 0.471 | 0.0 | 23 2 75 | Br 84% |
| 60.3 | 165.8 | A | 0.203 | 0.0 | 0 82 18 | Br 78% |
| 61.9 | 161.5 | A | 0.697 | 0.0 | 20 58 22 | Br 89% |
| 64.0 | 156.2 | A | 2.56 | 0.1 | 56 16 29 | Br 82% |
| 65.5 | 152.8 | A | 7.62 | 0.2 | 73 9 18 | Br 83% |
| 67.3 | 148.6 | A | 3.75 | 0.1 | 5 4 91 | Br 85% |
| 67.8 | 147.4 | A | 2.08 | 0.1 | 0 26 74 | Br 87% |
| 68.5 | 145.9 | A | 4.74 | 0.1 | 45 45 10 | Br 83% |
| 69.9 | 143.0 | A | 7.70 | 0.2 | 51 41 8 | Br 79% |
| 71.5 | 139.9 | A | 16.3 | 0.4 | 7 18 75 | Br 87% |
| 72.2 | 138.5 | A | 3.08 | 0.1 | 5 70 25 | Br 84% |
| 72.5 | 137.9 | A | 0.202 | 0.0 | 55 39 6 | Br 84% |
| 73.7 | 135.6 | A | 18.2 | 0.5 | 15 60 24 | Br 83% |
| 74.0 | 135.2 | A | 19.9 | 0.5 | 0 53 46 | Br 85% |
| 74.7 | 133.9 | A | 0.892 | 0.0 | 57 35 8 | Br 84% |
| 77.2 | 129.5 | A | 5.94 | 0.2 | 38 62 1 | Br 88% |
| 77.7 | 128.6 | A | 6.18 | 0.2 | 60 39 1 | Br 88% |
| 78.7 | 127.1 | A | 4.56 | 0.1 | 65 8 27 | Br 81% |
| 80.8 | 123.8 | A | 2.51 | 0.1 | 17 1 83 | Br 80%, Y 17% |
| 81.8 | 122.2 | A | 0.133 | 0.0 | 0 5 95 | Br 82%, Y 15% |
| 84.5 | 118.3 | A | 11.8 | 0.3 | 66 17 18 | Br 75%, Y 21% |
| 85.5 | 116.9 | A | 5.07 | 0.1 | 91 0 8 | Br 75%, Y 23% |
| 86.9 | 115.1 | A | 2.16 | 0.1 | 26 4 71 | Br 79%, Y 18% |
| 88.6 | 112.8 | A | 1.62 | 0.0 | 43 49 7 | Br 74%, Y 23% |
| 89.9 | 111.2 | A | 0.630 | 0.0 | 7 6 87 | Br 79%, Y 18% |
| 92.3 | 108.4 | A | 5.84 | 0.2 | 69 18 12 | Br 74%, Y 17% |
| 92.9 | 107.6 | A | 10.0 | 0.3 | 11 30 59 | Br 82% |
| 93.9 | 106.5 | A | 0.479 | 0.0 | 5 8 87 | Br 73%, Y 18% |
| 95.2 | 105.1 | A | 1.10 | 0.0 | 30 70 0 | Br 78%, Y 15% |
| 95.9 | 104.2 | A | 1.14 | 0.0 | 47 42 11 | Br 64%, Y 16% |
| 97.0 | 103.1 | A | 0.330 | 0.0 | 0 95 5 | Br 71%, Y 21% |
| 97.8 | 102.2 | A | 1.35 | 0.0 | 7 86 7 | Br 73%, Y 18% |
| 99.1 | 100.9 | A | 0.993 | 0.0 | 50 23 27 | Br 75%, Y 17% |
| 99.3 | 100.7 | A | 2.78 | 0.1 | 1 55 43 | Br 78%, Y 16% |
| 99.8 | 100.2 | A | 1.37 | 0.0 | 28 71 2 | Br 75% |
| 101.5 | 98.6 | A | 4.41 | 0.1 | 50 17 33 | Br 78%, Y 17% |
| 101.7 | 98.4 | A | 0.339 | 0.0 | 57 27 16 | Br 55%, Ag 18% |
| 114.9 | 87.0 | A | 35.9 | 1.0 | 18 38 44 | Br 62%, Ag 34% |
| 118.0 | 84.7 | A | 4.52 | 0.1 | 90 9 1 | Br 54%, K 43% |
| 119.5 | 83.7 | A | 7.09 | 0.2 | 18 10 72 | Br 92% |
| 120.6 | 82.9 | A | 15.6 | 0.4 | 60 40 1 | Br 58%, K 37% |
| 122.2 | 81.8 | A | 8.81 | 0.2 | 63 37 0 | Br 87% |
| 122.4 | 81.7 | A | 14.6 | 0.4 | 53 32 15 | Br 84% |
| 123.7 | 80.8 | A | 2.70 | 0.1 | 0 85 15 | Br 97% |
| 124.2 | 80.5 | A | 5.36 | 0.1 | 0 26 74 | Br 94% |
| 124.4 | 80.4 | A | 29.5 | 0.8 | 1 62 37 | Br 96% |
| 125.0 | 80.0 | A | 0.608 | 0.0 | 12 87 1 | Br 96% |
| 125.7 | 79.6 | A | 3.90 | 0.1 | 1 0 99 | Br 95% |
| 126.1 | 79.3 | A | 27.6 | 0.8 | 54 43 3 | Br 95% |
| 127.6 | 78.4 | A | 6.18 | 0.2 | 2 68 30 | Br 96% |
| 127.8 | 78.2 | A | 22.7 | 0.6 | 3 23 74 | Br 96% |
| 128.4 | 77.9 | A | 7.30 | 0.2 | 61 4 35 | Br 96% |
| 129.0 | 77.5 | A | 9.88 | 0.3 | 13 39 48 | Br 98% |
| 129.9 | 77.0 | A | 10.9 | 0.3 | 7 72 21 | Br 93% |
| 130.3 | 76.8 | A | 23.1 | 0.6 | 62 38 1 | Br 92% |
| 130.8 | 76.4 | A | 6.38 | 0.2 | 44 53 3 | Br 97% |
| 132.2 | 75.6 | A | 6.84 | 0.2 | 7 36 56 | Br 96% |
| 133.1 | 75.1 | A | 24.0 | 0.7 | 24 1 75 | Br 92% |
| 134.3 | 74.5 | A | 10.5 | 0.3 | 46 10 44 | Br 97% |
| 134.8 | 74.2 | A | 2.27 | 0.1 | 20 64 16 | Br 94% |
| 135.3 | 73.9 | A | 0.759 | 0.0 | 54 14 32 | Br 95% |
| 136.2 | 73.4 | A | 26.9 | 0.7 | 41 0 59 | Br 96% |
| 136.8 | 73.1 | A | 0.978 | 0.0 | 61 36 3 | Br 93% |
| 138.5 | 72.2 | A | 2.79 | 0.1 | 4 13 84 | Br 96% |
| 139.2 | 71.9 | A | 17.6 | 0.5 | 11 3 86 | Br 96% |
| 141.1 | 70.9 | A | 0.0168 | 0.0 | 4 95 1 | Br 98% |
| 144.8 | 69.0 | A | 26.2 | 0.7 | 1 9 90 | Br 73%, Ag 19% |
| 150.5 | 66.4 | A | 65.4 | 1.8 | 7 9 84 | K 56%, Br 41% |
| 152.9 | 65.4 | A | 6.23 | 0.2 | 16 0 84 | Br 82% |
| 153.3 | 65.2 | A | 12.1 | 0.3 | 27 60 13 | Br 91% |
| 154.1 | 64.9 | A | 6.14 | 0.2 | 6 2 92 | Br 88% |
| 154.9 | 64.6 | A | 25.7 | 0.7 | 30 0 69 | Br 73%, Y 15% |
| 155.7 | 64.2 | A | 1.15 | 0.0 | 2 17 81 | Br 86% |
| 156.1 | 64.1 | A | 8.82 | 0.2 | 52 48 0 | Br 94% |
| 156.9 | 63.7 | A | 36.1 | 1.0 | 50 9 41 | Br 92% |
| 157.2 | 63.6 | A | 4.42 | 0.1 | 63 5 32 | Br 75%, K 17% |
| 157.7 | 63.4 | A | 19.7 | 0.5 | 45 55 0 | Br 80% |
| 158.2 | 63.2 | A | 8.74 | 0.2 | 56 35 9 | Br 84% |
| 159.0 | 62.9 | A | 3.28 | 0.1 | 27 32 41 | Br 92% |
| 160.0 | 62.5 | A | 0.873 | 0.0 | 5 9 86 | Br 77%, Y 16% |
| 160.8 | 62.2 | A | 9.63 | 0.3 | 49 20 31 | Br 86% |
| 161.7 | 61.9 | A | 16.4 | 0.4 | 63 19 18 | Br 64%, Y 19%, K 16% |
| 161.8 | 61.8 | A | 25.8 | 0.7 | 79 4 16 | Br 49%, K 27%, Y 24% |
| 163.5 | 61.2 | A | 5.87 | 0.2 | 79 5 16 | Br 45%, K 31%, Y 24% |
| 164.9 | 60.6 | A | 107 | 2.9 | 54 42 4 | Br 59%, K 33% |
| 165.7 | 60.3 | A | 4.62 | 0.1 | 78 18 4 | Br 62%, Y 22%, K 16% |
| 169.0 | 59.2 | A | 360 | 9.8 | 32 56 12 | Br 50%, Y 43% |
| 171.0 | 58.5 | A | 514 | 14.0 | 12 10 78 | Y 49%, Br 49% |
| 173.5 | 57.6 | A | 66.8 | 1.8 | 1 27 71 | Br 51%, Y 48% |
| 175.1 | 57.1 | A | 2.82 | 0.1 | 68 32 0 | Y 52%, Br 47% |
| 176.1 | 56.8 | A | 180 | 4.9 | 2 41 57 | Y 50%, Br 48% |
| 179.3 | 55.8 | A | 73.4 | 2.0 | 44 12 45 | Y 53%, Br 44% |
| 180.6 | 55.4 | A | 173 | 4.7 | 53 12 35 | Y 53%, Br 43% |
| 181.8 | 55.0 | A | 218 | 6.0 | 42 55 3 | Y 52%, Br 47% |
| 182.9 | 54.7 | A | 187 | 5.1 | 76 8 16 | Y 49%, Br 42% |
| 186.7 | 53.6 | A | 25.7 | 0.7 | 13 60 27 | Br 50%, Y 47% |
| 187.5 | 53.3 | A | 15.5 | 0.4 | 2 65 34 | Y 52%, Br 46% |
| 188.9 | 52.9 | A | 18.5 | 0.5 | 0 72 28 | Br 54%, Y 43% |
| 191.7 | 52.2 | A | 17.4 | 0.5 | 25 64 11 | Br 63%, Y 35% |
| 193.8 | 51.6 | A | 77.6 | 2.1 | 9 35 55 | Y 52%, Br 47% |
| 197.7 | 50.6 | A | 2.20 | 0.1 | 93 2 4 | Br 73%, Y 26% |
| 198.8 | 50.3 | A | 71.9 | 2.0 | 57 18 25 | Y 58%, Br 40% |
| 202.7 | 49.3 | A | 13.9 | 0.4 | 67 12 21 | Y 53%, Br 47% |
| 203.8 | 49.1 | A | 49.6 | 1.4 | 66 34 0 | Y 53%, Br 45% |
| 205.6 | 48.6 | A | 30.3 | 0.8 | 85 3 11 | Y 62%, Br 37% |
| 207.4 | 48.2 | A | 9.76 | 0.3 | 75 0 25 | Y 64%, Br 35% |
| 209.5 | 47.7 | A | 17.6 | 0.5 | 3 46 51 | Y 62%, Br 37% |
| 210.5 | 47.5 | A | 31.5 | 0.9 | 72 20 8 | Y 59%, Br 40% |
| 210.7 | 47.5 | A | 21.2 | 0.6 | 2 42 56 | Y 63%, Br 37% |
| 212.1 | 47.2 | A | 10.9 | 0.3 | 35 41 24 | Y 65%, Br 35% |
| 212.8 | 47.0 | A | 2.11 | 0.1 | 8 73 19 | Y 63%, Br 36% |
| 214.7 | 46.6 | A | 136 | 3.7 | 23 49 29 | Y 68%, Br 32% |
| 214.8 | 46.5 | A | 26.6 | 0.7 | 9 49 42 | Y 67%, Br 32% |
| 216.4 | 46.2 | A | 242 | 6.6 | 36 35 29 | Y 66%, Br 33% |
| 220.3 | 45.4 | A | 31.5 | 0.9 | 50 30 19 | Y 66%, Br 33% |
| 222.9 | 44.9 | A | 1.26 | 0.0 | 15 84 1 | Y 67%, Br 32% |
| 223.0 | 44.8 | A | 40.5 | 1.1 | 24 52 25 | Y 67%, Br 33% |
| 224.4 | 44.6 | A | 3.66 | 0.1 | 67 33 0 | Y 69%, Br 30% |
| 226.0 | 44.3 | A | 5.51 | 0.2 | 47 26 28 | Y 66%, Br 33% |
| 228.9 | 43.7 | A | 21.2 | 0.6 | 3 51 46 | Y 63%, Br 34% |
| 232.5 | 43.0 | A | 10.9 | 0.3 | 22 14 65 | Y 68%, Br 32% |
| 236.2 | 42.3 | A | 13.1 | 0.4 | 66 27 7 | Br 57%, Au 35%; stretches Au–Br |
| 246.5 | 40.6 | A | 18.1 | 0.5 | 31 49 20 | Br 59%, Au 38%; stretches Au–Br |

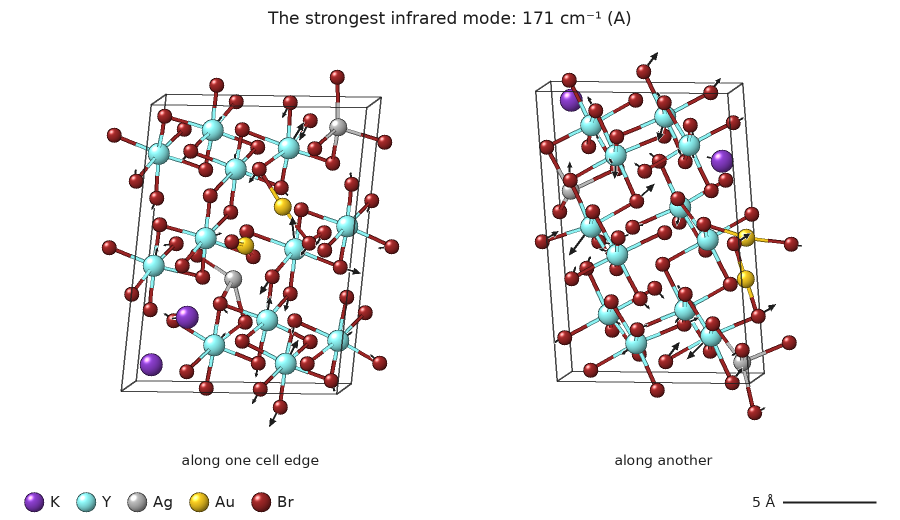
The strongest infrared mode of ordering F2-1 (P1), at 171 cm⁻¹ (A). Its kinetic energy and motion: Y 49%, Br 49%. The arrows give the atoms' displacements, much enlarged and seen along two edges of the cell. Those under 15% of the largest are left out.

#### The spectrum

A line's oscillator tensor is S(αβ) = 4π(e²/4πε₀) p(α) p(β)/V, with e²/4πε₀ = 14.400 eV Å and V = 2002.45 Å³, times 521.47² to put it in cm⁻². With ε∞, from the permittivity's run, in the last row:

| cm⁻¹ | S xx | yy | zz | yz | xz | xy |
| --- | --- | --- | --- | --- | --- | --- |
| 14.7 | 5 | 3 | 2 | 2 | 3 | 4 |
| 18.8 | 0 | 5 | 0 | -1 | 0 | -1 |
| 20.9 | 3 | 17 | 0 | 0 | 0 | -8 |
| 21.1 | 3 | 3 | 0 | 1 | 1 | 3 |
| 22.1 | 12 | 3 | 0 | 1 | -1 | -6 |
| 24.2 | 18 | 7 | 2 | -4 | -6 | 11 |
| 25.1 | 2 | 4 | 0 | 0 | 0 | 3 |
| 25.9 | 11 | 8 | 0 | -1 | -1 | 10 |
| 26.0 | 1 | 0 | 0 | 0 | 0 | 0 |
| 27.8 | 1 | 2 | 0 | 1 | 1 | 2 |
| 28.1 | 28 | 2 | 6 | 3 | -13 | -7 |
| 28.8 | 0 | 2 | 3 | -3 | -1 | 1 |
| 29.8 | 2 | 33 | 3 | 11 | 2 | 8 |
| 30.7 | 28 | 3 | 0 | 0 | 1 | -10 |
| 31.2 | 3 | 4 | 34 | 11 | -10 | -3 |
| 32.8 | 53 | 40 | 8 | -18 | -21 | 46 |
| 35.0 | 8 | 0 | 37 | 3 | -17 | -1 |
| 36.1 | 5 | 1 | 4 | -2 | -4 | 2 |
| 36.4 | 1 | 7 | 0 | 0 | 0 | -3 |
| 37.1 | 4 | 2 | 0 | 1 | 1 | 3 |
| 37.6 | 2 | 2 | 19 | -6 | -6 | 2 |
| 38.4 | 35 | 0 | 5 | 1 | -14 | -3 |
| 39.3 | 0 | 0 | 1 | 1 | 1 | 0 |
| 40.5 | 10 | 20 | 39 | -28 | -20 | 14 |
| 41.5 | 1 | 6 | 0 | -1 | 0 | -2 |
| 42.1 | 4 | 4 | 6 | 5 | -5 | -4 |
| 42.3 | 15 | 15 | 1 | 5 | 5 | 15 |
| 43.9 | 19 | 0 | 4 | 1 | 9 | 1 |
| 44.8 | 7 | 0 | 22 | -3 | -12 | 2 |
| 45.5 | 4 | 12 | 0 | 0 | 0 | 7 |
| 46.2 | 21 | 2 | 81 | 12 | -41 | -6 |
| 46.8 | 0 | 0 | 1 | 0 | 0 | 0 |
| 46.8 | 7 | 15 | 61 | 30 | -21 | -10 |
| 47.9 | 0 | 5 | 116 | -24 | -3 | 1 |
| 48.2 | 27 | 3 | 7 | 5 | 14 | 9 |
| 48.5 | 59 | 4 | 15 | 8 | -30 | -15 |
| 49.0 | 8 | 3 | 1 | -2 | 3 | -5 |
| 50.0 | 1 | 11 | 0 | 0 | 0 | -4 |
| 50.2 | 7 | 0 | 1 | 0 | -3 | 0 |
| 51.3 | 1 | 3 | 0 | 0 | 0 | 2 |
| 51.4 | 13 | 2 | 37 | 10 | -22 | -6 |
| 51.7 | 11 | 0 | 12 | 2 | -11 | -1 |
| 52.8 | 1 | 8 | 3 | -5 | -1 | 2 |
| 53.3 | 11 | 10 | 3 | -6 | -6 | 10 |
| 54.6 | 12 | 32 | 1 | 4 | 3 | 20 |
| 54.7 | 0 | 51 | 29 | 38 | 2 | 3 |
| 54.8 | 1 | 6 | 2 | 3 | 1 | 2 |
| 55.3 | 2 | 16 | 0 | -1 | 0 | -5 |
| 55.7 | 130 | 6 | 1 | 2 | -8 | -27 |
| 56.8 | 2 | 2 | 17 | -6 | -6 | 2 |
| 57.2 | 6 | 9 | 7 | 8 | -7 | -8 |
| 58.0 | 0 | 1 | 8 | -3 | 0 | 0 |
| 58.8 | 9 | 3 | 8 | 5 | -9 | -5 |
| 59.1 | 28 | 0 | 70 | 3 | -45 | -2 |
| 59.7 | 5 | 1 | 18 | 3 | -10 | -2 |
| 60.3 | 0 | 8 | 2 | 4 | 0 | 0 |
| 61.9 | 7 | 20 | 8 | 13 | -7 | -12 |
| 64.0 | 72 | 20 | 37 | -27 | -52 | 38 |
| 65.5 | 280 | 36 | 68 | -50 | -138 | 101 |
| 67.3 | 10 | 8 | 172 | 36 | -41 | -9 |
| 67.8 | 0 | 28 | 77 | 46 | 2 | 1 |
| 68.5 | 108 | 108 | 23 | -50 | -50 | 108 |
| 69.9 | 200 | 158 | 31 | 70 | 78 | 178 |
| 71.5 | 54 | 149 | 618 | 304 | -183 | -90 |
| 72.2 | 8 | 109 | 39 | 65 | 17 | 29 |
| 72.5 | 6 | 4 | 1 | 2 | -2 | -5 |
| 73.7 | 141 | 554 | 223 | 351 | 177 | 279 |
| 74.0 | 4 | 535 | 467 | 500 | 42 | 45 |
| 74.7 | 26 | 16 | 4 | -7 | -10 | 20 |
| 77.2 | 113 | 185 | 2 | 17 | 13 | 144 |
| 77.7 | 186 | 122 | 4 | -21 | -26 | 151 |
| 78.7 | 149 | 19 | 63 | -34 | -97 | 52 |
| 80.8 | 21 | 1 | 105 | 9 | -47 | -4 |
| 81.8 | 0 | 0 | 6 | -1 | 0 | 0 |
| 84.5 | 392 | 100 | 104 | -102 | -202 | 198 |
| 85.5 | 234 | 0 | 22 | -3 | -71 | 11 |
| 86.9 | 28 | 4 | 77 | 17 | 46 | 11 |
| 88.6 | 36 | 40 | 6 | -16 | -15 | 38 |
| 89.9 | 2 | 2 | 28 | 7 | 8 | 2 |
| 92.3 | 204 | 53 | 37 | -44 | -87 | 104 |
| 92.9 | 57 | 151 | 298 | -212 | -130 | 93 |
| 93.9 | 1 | 2 | 21 | 6 | 5 | 1 |
| 95.2 | 17 | 38 | 0 | -2 | -1 | 25 |
| 95.9 | 27 | 24 | 6 | -12 | -13 | 26 |
| 97.0 | 0 | 16 | 1 | -3 | 0 | -1 |
| 97.8 | 5 | 58 | 5 | -17 | -5 | 17 |
| 99.1 | 25 | 12 | 14 | -13 | -18 | 17 |
| 99.3 | 2 | 77 | 61 | 69 | -11 | -12 |
| 99.8 | 19 | 49 | 1 | -8 | 5 | -31 |
| 101.5 | 111 | 38 | 74 | 53 | -90 | -65 |
| 101.7 | 10 | 5 | 3 | -4 | -5 | 7 |
| 114.9 | 328 | 682 | 801 | 739 | 512 | 473 |
| 118.0 | 206 | 21 | 2 | -6 | 18 | -65 |
| 119.5 | 65 | 36 | 256 | 96 | -129 | -48 |
| 120.6 | 469 | 312 | 6 | 42 | -52 | -383 |
| 122.2 | 278 | 166 | 0 | 4 | 5 | 215 |
| 122.4 | 391 | 237 | 109 | -161 | -206 | 304 |
| 123.7 | 0 | 115 | 21 | 49 | 0 | 0 |
| 124.2 | 0 | 70 | 200 | 118 | 7 | 4 |
| 124.4 | 20 | 916 | 549 | 709 | 104 | 135 |
| 125.0 | 4 | 27 | 0 | 3 | 1 | 10 |
| 125.7 | 2 | 1 | 194 | 14 | -19 | -1 |
| 126.1 | 750 | 596 | 46 | 166 | 186 | 668 |
| 127.6 | 5 | 212 | 94 | 142 | 21 | 32 |
| 127.8 | 32 | 264 | 851 | 474 | -166 | -92 |
| 128.4 | 225 | 14 | 128 | -43 | -170 | 57 |
| 129.0 | 66 | 194 | 237 | 215 | 126 | 114 |
| 129.9 | 37 | 394 | 118 | 215 | 66 | 120 |
| 130.3 | 720 | 438 | 6 | -52 | -67 | 562 |
| 130.8 | 140 | 171 | 11 | 43 | 39 | 155 |
| 132.2 | 25 | 125 | 195 | 156 | 70 | 56 |
| 133.1 | 285 | 17 | 908 | -125 | -508 | 70 |
| 134.3 | 243 | 55 | 230 | -112 | -236 | 115 |
| 134.8 | 23 | 73 | 18 | 37 | 21 | 41 |
| 135.3 | 21 | 5 | 12 | -8 | 16 | -10 |
| 136.2 | 559 | 0 | 797 | -9 | -667 | 7 |
| 136.8 | 30 | 18 | 1 | -5 | -6 | 23 |
| 138.5 | 5 | 18 | 118 | 46 | 24 | 9 |
| 139.2 | 98 | 26 | 764 | 140 | -273 | -50 |
| 141.1 | 0 | 1 | 0 | 0 | 0 | 0 |
| 144.8 | 17 | 115 | 1186 | 370 | 142 | 44 |
| 150.5 | 229 | 305 | 2761 | 918 | -796 | -264 |
| 152.9 | 49 | 1 | 264 | 13 | -114 | -6 |
| 153.3 | 162 | 368 | 79 | 170 | 113 | 244 |
| 154.1 | 19 | 7 | 285 | 43 | -73 | -11 |
| 154.9 | 394 | 3 | 901 | -49 | -596 | 32 |
| 155.7 | 1 | 10 | 47 | 22 | -7 | -3 |
| 156.1 | 233 | 212 | 0 | 8 | 9 | 222 |
| 156.9 | 915 | 155 | 750 | -341 | -828 | 377 |
| 157.2 | 140 | 11 | 72 | -28 | -100 | 39 |
| 157.7 | 450 | 541 | 0 | 5 | 4 | 493 |
| 158.2 | 247 | 156 | 38 | -77 | -96 | 196 |
| 159.0 | 44 | 53 | 69 | 60 | 55 | 48 |
| 160.0 | 2 | 4 | 38 | 12 | 9 | 3 |
| 160.8 | 237 | 98 | 151 | -121 | -189 | 152 |
| 161.7 | 522 | 160 | 147 | -154 | -277 | 289 |
| 161.8 | 1033 | 57 | 211 | -109 | -467 | 242 |
| 163.5 | 234 | 14 | 48 | -26 | -106 | 57 |
| 164.9 | 2923 | 2257 | 229 | 719 | 818 | 2568 |
| 165.7 | 182 | 41 | 10 | -20 | -43 | 86 |
| 169.0 | 5795 | 10229 | 2133 | 4672 | 3516 | 7699 |
| 171.0 | 3110 | 2716 | 20086 | 7386 | -7904 | -2906 |
| 173.5 | 47 | 923 | 2400 | 1489 | -334 | -207 |
| 175.1 | 96 | 46 | 0 | -2 | 3 | -66 |
| 176.1 | 200 | 3702 | 5165 | 4373 | 1018 | 862 |
| 179.3 | 1616 | 433 | 1650 | -846 | -1633 | 837 |
| 180.6 | 4661 | 1004 | 3064 | -1754 | -3779 | 2163 |
| 181.8 | 4579 | 6051 | 380 | 1517 | 1319 | 5264 |
| 182.9 | 7182 | 732 | 1490 | -1045 | -3272 | 2293 |
| 186.7 | 162 | 776 | 355 | 525 | 240 | 355 |
| 187.5 | 14 | 506 | 263 | 365 | 61 | 85 |
| 188.9 | 1 | 668 | 265 | 421 | 12 | 19 |
| 191.7 | 222 | 558 | 95 | 230 | 145 | 352 |
| 193.8 | 365 | 1376 | 2170 | 1728 | -890 | -709 |
| 197.7 | 104 | 3 | 5 | -3 | -22 | 17 |
| 198.8 | 2048 | 659 | 915 | -777 | -1369 | 1162 |
| 202.7 | 467 | 83 | 149 | 111 | -263 | -197 |
| 203.8 | 1657 | 843 | 1 | 24 | 33 | 1182 |
| 205.6 | 1305 | 52 | 173 | 94 | -475 | -259 |
| 207.4 | 367 | 0 | 124 | -5 | 214 | -9 |
| 209.5 | 27 | 405 | 454 | -429 | 111 | -105 |
| 210.5 | 1146 | 318 | 123 | -198 | 376 | -604 |
| 210.7 | 26 | 445 | 598 | -516 | 124 | -107 |
| 212.1 | 192 | 226 | 132 | -172 | -159 | 208 |
| 212.8 | 9 | 77 | 20 | 39 | 13 | 26 |
| 214.7 | 1546 | 3340 | 1965 | -2562 | 1743 | -2272 |
| 214.8 | 125 | 658 | 557 | -605 | 264 | -287 |
| 216.4 | 4405 | 4290 | 3485 | -3867 | 3918 | -4347 |
| 220.3 | 802 | 480 | 308 | -384 | 497 | -620 |
| 222.9 | 10 | 53 | 1 | -6 | -2 | 23 |
| 223.0 | 481 | 1053 | 510 | -733 | 495 | -712 |
| 224.4 | 124 | 60 | 1 | 6 | -9 | -86 |
| 226.0 | 130 | 71 | 77 | -74 | 100 | -96 |
| 228.9 | 33 | 543 | 492 | -517 | 128 | -134 |
| 232.5 | 120 | 74 | 353 | -162 | -206 | 94 |
| 236.2 | 440 | 177 | 45 | -89 | 141 | -279 |
| 246.5 | 279 | 449 | 186 | -289 | 228 | -354 |
| ε∞ | 3.371 | 3.313 | 3.462 | 0.101 | -0.085 | 0.144 |

Each line is a damped oscillator, which adds S/(ω₀² − ω² − iγω) to ε∞. A harmonic calculation gives no γ, so for drawing and tabulating the curves it is set to 3 cm⁻¹ plus 2% of ω₀, which is a setting and not a result. The peaks' heights rest on that, and their areas don't. With the complex index N = √ε, the reflectivity at normal incidence is |(N − 1)/(N + 1)|² and the absorption coefficient is 4πω Im N, with ω in cm⁻¹. Where a line is strong enough for its longitudinal frequency to lie well above it compared with the damping, the real part of the permittivity along its polarisation is negative over much of the range between the two, so light of that polarisation is strongly reflected there (a reststrahlen band), with a peak reflectivity that depends on the assumed damping. The permittivity has off-diagonal entries, which mix the polarisations, so these curves from its diagonal are approximate.

| cm⁻¹ | ε xx (real, imaginary) | ε yy (real, imaginary) | ε zz (real, imaginary) | Reflectivity along x, y, z (%) | Mean absorption (cm⁻¹) |
| --- | --- | --- | --- | --- | --- |
| 4 | 6.10, 0.01 | 5.88, 0.01 | 6.54, 0.01 | 18.0 17.3 19.2 | 0.0931 |
| 8 | 6.14, 0.03 | 5.91, 0.02 | 6.56, 0.02 | 18.1 17.4 19.2 | 0.430 |
| 12 | 6.21, 0.07 | 5.98, 0.05 | 6.60, 0.03 | 18.3 17.6 19.3 | 1.53 |
| 16 | 6.21, 0.13 | 6.03, 0.13 | 6.62, 0.06 | 18.3 17.8 19.4 | 4.21 |
| 20 | 6.41, 0.25 | 6.09, 0.38 | 6.71, 0.07 | 18.8 18.0 19.6 | 11.6 |
| 24 | 6.31, 0.51 | 5.95, 0.34 | 6.82, 0.12 | 18.6 17.6 19.9 | 19.4 |
| 28 | 6.23, 0.62 | 6.02, 0.41 | 6.99, 0.28 | 18.5 17.8 20.4 | 30.3 |
| 32 | 6.06, 0.74 | 5.80, 0.55 | 6.87, 0.52 | 18.1 17.2 20.1 | 49.0 |
| 36 | 5.97, 0.47 | 5.76, 0.29 | 6.83, 0.55 | 17.7 17.0 20.0 | 39.8 |
| 40 | 6.03, 0.46 | 5.95, 0.34 | 6.96, 0.60 | 17.8 17.5 20.4 | 46.1 |
| 44 | 6.19, 0.54 | 5.96, 0.31 | 7.27, 0.81 | 18.3 17.6 21.2 | 59.3 |
| 48 | 6.19, 0.82 | 6.06, 0.37 | 6.41, 1.47 | 18.5 17.9 19.6 | 106 |
| 52 | 6.16, 0.62 | 6.28, 0.46 | 6.42, 0.72 | 18.3 18.5 19.0 | 78.5 |
| 56 | 6.12, 0.95 | 6.06, 0.64 | 6.82, 0.65 | 18.4 18.0 20.0 | 104 |
| 60 | 6.29, 0.67 | 6.42, 0.46 | 6.95, 0.80 | 18.6 18.9 20.4 | 94.2 |
| 64 | 6.75, 1.36 | 6.91, 0.72 | 7.58, 1.05 | 20.3 20.3 22.1 | 157 |
| 68 | 6.11, 1.54 | 7.46, 1.61 | 7.58, 2.06 | 18.9 22.2 22.9 | 277 |
| 72 | 5.77, 1.38 | 7.03, 3.43 | 6.53, 3.61 | 17.8 23.6 23.1 | 482 |
| 76 | 5.95, 1.44 | 3.90, 2.77 | 4.57, 1.87 | 18.3 16.2 15.3 | 442 |
| 80 | 5.42, 1.31 | 4.05, 1.07 | 5.40, 1.04 | 16.8 12.2 16.4 | 257 |
| 84 | 5.76, 1.80 | 4.82, 0.71 | 5.81, 0.86 | 18.3 14.3 17.4 | 250 |
| 88 | 4.97, 1.07 | 5.21, 0.56 | 6.03, 0.74 | 15.1 15.4 18.0 | 189 |
| 92 | 5.35, 0.99 | 5.54, 0.78 | 6.33, 1.05 | 16.2 16.6 19.0 | 226 |
| 96 | 5.40, 0.61 | 5.51, 0.73 | 6.14, 0.66 | 16.0 16.5 18.2 | 168 |
| 100 | 5.76, 0.58 | 5.55, 0.71 | 6.52, 0.61 | 17.1 16.6 19.2 | 163 |
| 104 | 5.94, 0.44 | 5.86, 0.43 | 6.85, 0.47 | 17.6 17.3 20.1 | 117 |
| 108 | 6.45, 0.42 | 6.42, 0.47 | 7.46, 0.52 | 19.0 18.9 21.6 | 122 |
| 112 | 7.06, 0.71 | 7.09, 0.93 | 8.19, 1.04 | 20.7 20.9 23.5 | 230 |
| 116 | 7.27, 1.39 | 6.80, 1.69 | 7.73, 1.82 | 21.6 20.8 23.0 | 440 |
| 120 | 7.34, 2.25 | 7.39, 2.12 | 8.24, 1.73 | 22.6 22.5 24.0 | 551 |
| 124 | 6.64, 2.48 | 6.74, 3.65 | 8.68, 2.84 | 21.4 23.5 25.9 | 847 |
| 128 | 6.30, 2.70 | 5.15, 3.45 | 7.81, 3.59 | 21.0 20.4 25.2 | 1007 |
| 132 | 5.65, 2.52 | 4.18, 2.28 | 7.66, 3.43 | 19.3 15.3 24.8 | 919 |
| 136 | 5.45, 2.06 | 4.84, 1.13 | 7.08, 3.45 | 17.9 14.8 23.7 | 752 |
| 140 | 5.84, 1.17 | 5.71, 0.81 | 7.13, 2.87 | 17.8 17.1 22.9 | 549 |
| 144 | 6.85, 0.94 | 6.54, 0.87 | 8.26, 3.10 | 20.3 19.4 25.4 | 530 |
| 148 | 7.97, 1.23 | 7.38, 1.13 | 8.97, 3.78 | 23.1 21.7 27.4 | 647 |
| 152 | 9.05, 2.16 | 8.12, 1.79 | 7.86, 5.04 | 25.9 23.8 27.6 | 974 |
| 156 | 9.55, 3.97 | 8.87, 2.60 | 7.87, 4.47 | 28.5 26.0 26.7 | 1196 |
| 160 | 9.46, 5.00 | 9.76, 3.43 | 9.48, 4.00 | 29.6 28.3 28.5 | 1317 |
| 164 | 9.24, 7.24 | 11.47, 6.39 | 12.66, 5.70 | 32.6 33.7 34.3 | 1932 |
| 168 | 7.61, 9.62 | 9.53, 12.55 | 15.95, 13.76 | 35.6 40.4 43.9 | 3441 |
| 172 | 3.39, 8.12 | 1.81, 10.60 | 1.61, 22.36 | 33.0 40.2 54.3 | 5032 |
| 176 | 6.01, 6.70 | 1.80, 8.46 | -4.02, 13.78 | 29.2 35.7 54.3 | 4500 |
| 180 | 5.80, 12.76 | 1.58, 8.55 | -4.65, 9.69 | 40.9 36.3 54.2 | 5043 |
| 184 | -4.04, 11.19 | -2.00, 6.77 | -4.95, 5.73 | 53.0 43.4 57.8 | 5744 |
| 188 | -3.25, 4.43 | -1.20, 4.24 | -2.94, 3.48 | 50.8 36.2 51.1 | 4489 |
| 192 | -0.74, 2.80 | -0.36, 3.26 | -1.37, 3.14 | 30.5 27.8 37.1 | 3413 |
| 196 | 0.88, 2.81 | 0.05, 2.45 | -1.34, 2.72 | 17.6 21.3 37.3 | 2947 |
| 200 | 1.14, 3.49 | 0.95, 2.04 | -0.67, 2.03 | 20.2 12.4 29.4 | 2611 |
| 204 | 0.99, 3.88 | 1.70, 2.11 | 0.35, 1.66 | 22.6 11.1 14.3 | 2357 |
| 208 | 0.75, 3.33 | 2.63, 2.46 | 1.31, 2.10 | 20.9 13.2 11.6 | 2277 |
| 212 | 1.20, 3.68 | 3.01, 4.15 | 1.57, 3.21 | 20.9 20.6 17.5 | 2827 |
| 216 | -0.13, 4.83 | 0.26, 5.87 | -0.17, 4.39 | 31.1 32.5 30.0 | 4310 |
| 220 | -1.50, 2.96 | -1.34, 3.31 | -1.28, 2.43 | 38.7 36.8 37.3 | 4181 |
| 224 | -1.13, 1.69 | -1.02, 2.06 | -0.76, 1.45 | 38.6 34.7 33.2 | 3417 |
| 228 | -0.52, 0.96 | -0.51, 1.29 | -0.26, 1.06 | 32.3 28.7 23.7 | 2573 |
| 232 | 0.06, 0.71 | -0.11, 0.83 | -0.02, 0.81 | 15.9 20.7 17.9 | 1845 |
| 236 | 0.36, 0.65 | 0.32, 0.58 | 0.26, 0.51 | 8.0 8.6 9.9 | 1233 |
| 240 | 0.58, 0.44 | 0.66, 0.42 | 0.60, 0.34 | 3.3 2.4 2.5 | 733 |
| 244 | 0.87, 0.36 | 0.96, 0.41 | 0.88, 0.30 | 1.0 1.1 0.7 | 566 |
| 248 | 1.00, 0.32 | 1.01, 0.39 | 1.03, 0.26 | 0.6 0.9 0.4 | 495 |
| 252 | 1.18, 0.21 | 1.17, 0.23 | 1.20, 0.18 | 0.4 0.4 0.4 | 298 |
| 256 | 1.36, 0.15 | 1.36, 0.16 | 1.37, 0.14 | 0.7 0.7 0.7 | 208 |
| 260 | 1.51, 0.12 | 1.51, 0.13 | 1.51, 0.12 | 1.1 1.1 1.1 | 162 |
| 264 | 1.64, 0.10 | 1.64, 0.11 | 1.64, 0.10 | 1.5 1.6 1.5 | 133 |
| 268 | 1.75, 0.09 | 1.75, 0.09 | 1.75, 0.09 | 1.9 2.0 1.9 | 113 |
| 272 | 1.84, 0.08 | 1.85, 0.08 | 1.84, 0.08 | 2.3 2.3 2.3 | 98.3 |
| 276 | 1.93, 0.07 | 1.93, 0.07 | 1.93, 0.07 | 2.7 2.7 2.7 | 86.7 |
| 280 | 2.01, 0.06 | 2.01, 0.06 | 2.01, 0.06 | 3.0 3.0 3.0 | 77.4 |
| 284 | 2.08, 0.06 | 2.08, 0.06 | 2.08, 0.06 | 3.3 3.3 3.3 | 69.8 |
| 288 | 2.14, 0.05 | 2.14, 0.05 | 2.14, 0.05 | 3.5 3.5 3.6 | 63.4 |

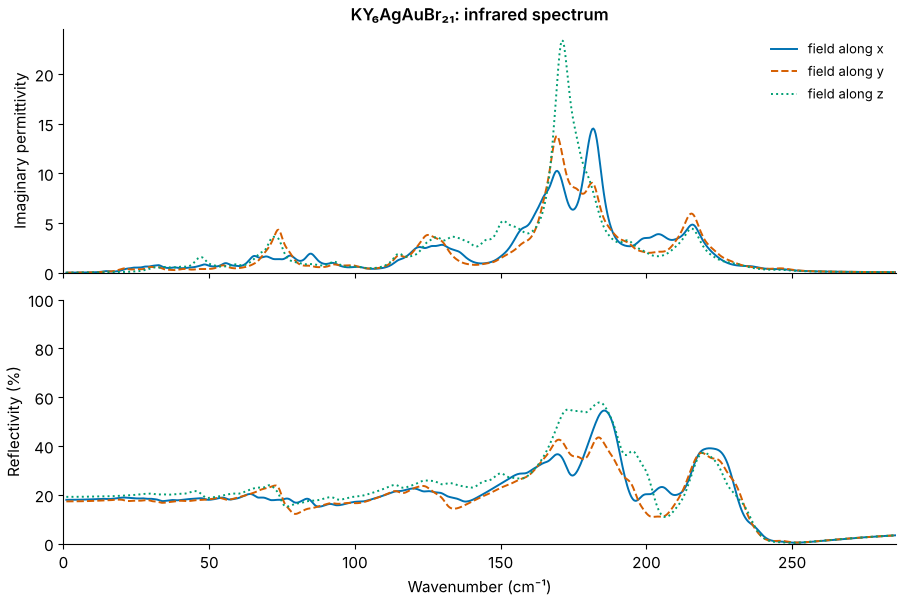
The imaginary permittivity (top) and the reflectivity at normal incidence (bottom) of ordering F2-1 (P1), for light polarised along each Cartesian axis. Each line has an assumed width of 3 cm⁻¹ plus 2% of its frequency.

Without damping, the widest bands of negative permittivity are 183–193 cm⁻¹ along x; 223–228 cm⁻¹ along y; 183–188 cm⁻¹ along z.

#### Error bars

The whole strength is 3664 ± 14 km/mol per formula unit. Worked out again, it changes by 13.3 with the Born charges raised by the program's estimate of their error.

The error bars are numerical, and rounded up. They leave out the functional's own error, which is usually the larger, and all effects of temperature.

### Ordering F2-2 (P1)

#### The lines

A vibration absorbs infrared light if it moves charge. Its dipole p is the sum over the atoms of the Born charge times the mass-weighted eigenvector over the root of the mass. The modes are from r²SCAN+rVV10 and the Born charges from r²SCAN, both in our DFT code. A line's strength, averaged over directions, is 974.88 |p|² in km/mol of cells, with p in e/√amu. For the strongest, at 171 cm⁻¹ (A), that is 974.88 × 1.13067 = 1102.3 km/mol, or 551.1 for each of the cell's 2 formula units.

| cm⁻¹ | µm | Symmetry | Strength (km/mol per formula unit) | Share of all (%) | Share along x, y, z (%) | Kinetic energy and motion |
| --- | --- | --- | --- | --- | --- | --- |
| 12.4 | 806.1 | A | 0.0401 | 0.0 | 52 9 40 | Br 70%, K 24% |
| 16.1 | 622.5 | A | 0.192 | 0.0 | 19 79 2 | Br 71%, K 19% |
| 16.9 | 591.8 | A | 0.0542 | 0.0 | 69 19 13 | Br 56%, Ag 19% |
| 20.0 | 500.9 | A | 0.611 | 0.0 | 92 7 1 | Br 54%, Ag 31% |
| 21.0 | 475.8 | A | 0.189 | 0.0 | 83 0 16 | Br 62%, Ag 18% |
| 22.3 | 447.5 | A | 0.599 | 0.0 | 9 81 10 | Br 56%, Ag 23% |
| 24.2 | 413.1 | A | 0.151 | 0.0 | 3 59 38 | Br 61% |
| 25.5 | 391.7 | A | 0.286 | 0.0 | 51 48 1 | Br 61%, Au 17% |
| 26.8 | 373.5 | A | 0.656 | 0.0 | 48 14 38 | Br 57%, Y 15% |
| 27.9 | 358.2 | A | 0.176 | 0.0 | 0 23 77 | Br 69%, Y 18% |
| 28.3 | 352.9 | A | 0.0286 | 0.0 | 40 52 8 | Br 67%, Y 21% |
| 28.8 | 347.0 | A | 0.205 | 0.0 | 3 59 38 | Br 63% |
| 29.5 | 338.6 | A | 0.538 | 0.0 | 71 6 23 | Br 66% |
| 30.3 | 330.3 | A | 0.239 | 0.0 | 85 9 6 | Br 56%, Au 21% |
| 30.8 | 324.2 | A | 0.472 | 0.0 | 69 8 22 | Br 58%, Au 22% |
| 33.6 | 297.8 | A | 0.440 | 0.0 | 0 89 11 | Br 57%, Ag 18% |
| 34.0 | 294.2 | A | 0.465 | 0.0 | 82 8 10 | Br 58%, Ag 22% |
| 34.5 | 289.7 | A | 1.34 | 0.0 | 85 6 9 | Br 64% |
| 35.4 | 282.7 | A | 1.29 | 0.0 | 32 6 62 | Br 67%, Y 21% |
| 36.6 | 273.0 | A | 0.0210 | 0.0 | 4 24 72 | Br 62%, Y 17%, Ag 15% |
| 37.8 | 264.8 | A | 0.315 | 0.0 | 10 5 86 | Br 70%, Y 16% |
| 38.9 | 256.8 | A | 1.44 | 0.0 | 32 3 65 | Br 74%, Y 21% |
| 39.3 | 254.2 | A | 0.160 | 0.0 | 10 1 90 | Br 73%, Y 19% |
| 39.7 | 251.7 | A | 1.50 | 0.0 | 25 24 50 | Br 62%, Ag 15% |
| 41.1 | 243.1 | A | 0.843 | 0.0 | 12 1 87 | Br 63%, Y 19% |
| 42.1 | 237.8 | A | 0.395 | 0.0 | 5 29 65 | Br 57%, Y 26% |
| 43.1 | 232.1 | A | 0.121 | 0.0 | 14 74 12 | Br 54%, Au 20%, Y 20% |
| 43.8 | 228.4 | A | 0.392 | 0.0 | 40 48 12 | Br 64%, Y 18% |
| 44.7 | 223.7 | A | 2.04 | 0.1 | 28 0 72 | Br 74% |
| 45.5 | 220.0 | A | 1.03 | 0.0 | 2 0 98 | Br 69%, Y 20% |
| 45.8 | 218.5 | A | 0.394 | 0.0 | 0 60 39 | Br 69%, Y 25% |
| 46.0 | 217.2 | A | 1.45 | 0.0 | 75 6 19 | Br 73%, Y 15% |
| 47.0 | 212.8 | A | 0.635 | 0.0 | 79 14 7 | Br 74%, Y 17% |
| 47.3 | 211.3 | A | 0.897 | 0.0 | 32 2 66 | Br 70%, Y 16% |
| 47.9 | 208.7 | A | 1.27 | 0.0 | 8 55 37 | Br 72%, Y 20% |
| 48.2 | 207.5 | A | 0.161 | 0.0 | 3 96 1 | Br 75% |
| 48.8 | 204.8 | A | 0.587 | 0.0 | 54 2 44 | Br 84% |
| 49.2 | 203.3 | A | 0.337 | 0.0 | 12 59 29 | Br 68%, Y 24% |
| 50.1 | 199.7 | A | 0.338 | 0.0 | 45 52 2 | Br 72% |
| 50.8 | 197.0 | A | 0.662 | 0.0 | 35 12 53 | Br 67%, Y 18% |
| 51.1 | 195.7 | A | 0.550 | 0.0 | 3 58 39 | Br 79% |
| 51.3 | 194.8 | A | 0.645 | 0.0 | 0 3 97 | Br 77%, Y 19% |
| 52.6 | 190.2 | A | 0.763 | 0.0 | 59 33 8 | Br 74% |
| 53.4 | 187.2 | A | 0.601 | 0.0 | 60 2 38 | Br 79% |
| 53.6 | 186.5 | A | 2.08 | 0.1 | 33 5 61 | Br 73% |
| 54.2 | 184.4 | A | 0.162 | 0.0 | 14 82 4 | Br 84% |
| 55.0 | 181.9 | A | 0.125 | 0.0 | 58 42 0 | Br 87% |
| 55.5 | 180.2 | A | 0.860 | 0.0 | 2 53 46 | Br 80%, Y 16% |
| 56.5 | 176.9 | A | 1.21 | 0.0 | 92 1 8 | Br 77% |
| 57.1 | 175.1 | A | 0.916 | 0.0 | 81 11 8 | Br 80% |
| 57.7 | 173.3 | A | 0.676 | 0.0 | 30 1 68 | Br 82% |
| 58.8 | 170.1 | A | 0.805 | 0.0 | 3 72 25 | Br 78% |
| 59.4 | 168.4 | A | 0.338 | 0.0 | 1 99 0 | Br 85% |
| 60.3 | 165.9 | A | 1.45 | 0.0 | 62 1 38 | Br 85% |
| 61.3 | 163.2 | A | 0.578 | 0.0 | 0 99 1 | Br 87% |
| 62.6 | 159.7 | A | 0.435 | 0.0 | 16 52 32 | Br 78%, Au 16% |
| 63.4 | 157.7 | A | 0.664 | 0.0 | 22 64 14 | Br 84% |
| 64.4 | 155.3 | A | 3.77 | 0.1 | 62 9 30 | Br 83% |
| 65.9 | 151.8 | A | 8.83 | 0.2 | 71 11 18 | Br 83% |
| 67.0 | 149.2 | A | 2.84 | 0.1 | 18 0 82 | Br 86% |
| 68.0 | 147.2 | A | 0.964 | 0.0 | 27 3 70 | Br 82% |
| 69.2 | 144.5 | A | 7.59 | 0.2 | 1 49 50 | Br 85% |
| 71.4 | 140.0 | A | 2.95 | 0.1 | 33 6 62 | Br 86% |
| 72.1 | 138.7 | A | 7.16 | 0.2 | 0 24 76 | Br 85% |
| 72.8 | 137.4 | A | 11.3 | 0.3 | 36 57 7 | Br 86% |
| 73.0 | 136.9 | A | 16.1 | 0.4 | 0 34 65 | Br 83% |
| 73.6 | 135.9 | A | 10.2 | 0.3 | 1 54 45 | Br 83% |
| 75.4 | 132.7 | A | 2.80 | 0.1 | 72 18 10 | Br 89% |
| 77.5 | 129.0 | A | 2.77 | 0.1 | 1 59 40 | Br 89% |
| 78.0 | 128.2 | A | 2.72 | 0.1 | 76 5 19 | Br 82% |
| 79.2 | 126.3 | A | 0.716 | 0.0 | 88 6 5 | Br 87% |
| 80.4 | 124.4 | A | 10.4 | 0.3 | 31 65 4 | Br 84% |
| 81.4 | 122.8 | A | 1.49 | 0.0 | 4 33 63 | Br 85% |
| 81.8 | 122.3 | A | 3.99 | 0.1 | 2 81 17 | Br 85% |
| 82.6 | 121.0 | A | 8.76 | 0.2 | 23 77 0 | Br 82% |
| 84.5 | 118.3 | A | 14.2 | 0.4 | 47 1 53 | Br 78%, Y 19% |
| 86.1 | 116.1 | A | 4.05 | 0.1 | 6 25 69 | Br 75%, Y 19% |
| 87.7 | 114.1 | A | 10.2 | 0.3 | 60 0 39 | Br 79%, Y 18% |
| 89.6 | 111.6 | A | 0.615 | 0.0 | 3 56 41 | Br 78%, Y 18% |
| 90.9 | 110.1 | A | 5.17 | 0.1 | 13 51 35 | Br 74%, Y 17% |
| 91.3 | 109.5 | A | 0.410 | 0.0 | 3 16 81 | Br 82% |
| 91.9 | 108.8 | A | 4.96 | 0.1 | 42 19 38 | Br 82%, Y 16% |
| 93.4 | 107.1 | A | 10.8 | 0.3 | 45 2 54 | Br 77%, Y 18% |
| 95.1 | 105.2 | A | 2.84 | 0.1 | 5 88 6 | Br 61% |
| 96.2 | 103.9 | A | 0.467 | 0.0 | 93 0 7 | Br 81%, Y 16% |
| 97.2 | 102.8 | A | 1.18 | 0.0 | 25 11 64 | Br 77%, Y 21% |
| 97.9 | 102.1 | A | 2.91 | 0.1 | 79 3 18 | Br 78%, Y 19% |
| 99.2 | 100.8 | A | 0.804 | 0.0 | 28 70 2 | Br 72%, Y 26% |
| 99.5 | 100.5 | A | 0.451 | 0.0 | 99 0 1 | Br 72%, Y 24% |
| 101.1 | 98.9 | A | 0.868 | 0.0 | 19 0 81 | Br 84%, Y 16% |
| 102.2 | 97.8 | A | 3.49 | 0.1 | 70 2 28 | Br 68% |
| 108.8 | 91.9 | A | 53.3 | 1.5 | 68 28 4 | Br 78%, Ag 19% |
| 113.6 | 88.1 | A | 17.9 | 0.5 | 21 59 20 | Br 79%, Ag 16% |
| 119.3 | 83.8 | A | 30.0 | 0.8 | 3 18 79 | Br 59%, Ag 34% |
| 122.9 | 81.3 | A | 3.15 | 0.1 | 31 53 15 | Br 88% |
| 123.5 | 81.0 | A | 3.97 | 0.1 | 13 66 21 | Br 95% |
| 124.0 | 80.6 | A | 2.41 | 0.1 | 10 41 49 | Br 97% |
| 124.7 | 80.2 | A | 2.74 | 0.1 | 16 81 3 | Br 95% |
| 125.1 | 79.9 | A | 15.2 | 0.4 | 2 43 56 | Br 95% |
| 125.8 | 79.5 | A | 1.18 | 0.0 | 92 0 8 | Br 75%, K 23% |
| 126.3 | 79.2 | A | 6.91 | 0.2 | 14 85 1 | Br 93% |
| 126.6 | 79.0 | A | 18.1 | 0.5 | 13 44 43 | Br 91% |
| 126.9 | 78.8 | A | 0.397 | 0.0 | 87 12 1 | Br 93% |
| 127.8 | 78.3 | A | 17.2 | 0.5 | 9 42 49 | Br 95% |
| 128.0 | 78.1 | A | 0.555 | 0.0 | 58 41 1 | Br 95% |
| 128.7 | 77.7 | A | 16.5 | 0.5 | 21 17 63 | Br 95% |
| 129.0 | 77.5 | A | 3.66 | 0.1 | 10 6 85 | Br 86% |
| 129.2 | 77.4 | A | 16.4 | 0.4 | 20 38 42 | Br 84% |
| 130.5 | 76.6 | A | 7.17 | 0.2 | 5 38 57 | Br 83%, K 15% |
| 131.2 | 76.2 | A | 8.48 | 0.2 | 10 17 73 | Br 87% |
| 131.9 | 75.8 | A | 16.2 | 0.4 | 7 7 86 | Br 95% |
| 133.4 | 75.0 | A | 7.65 | 0.2 | 16 4 80 | Br 95% |
| 134.2 | 74.5 | A | 8.52 | 0.2 | 47 37 17 | Br 93% |
| 134.6 | 74.3 | A | 3.47 | 0.1 | 79 14 7 | Br 92% |
| 135.4 | 73.8 | A | 17.7 | 0.5 | 0 48 52 | Br 88% |
| 135.8 | 73.6 | A | 29.9 | 0.8 | 68 31 1 | Br 90% |
| 136.3 | 73.4 | A | 5.43 | 0.1 | 9 1 89 | Br 96% |
| 138.2 | 72.4 | A | 6.91 | 0.2 | 59 13 28 | Br 94% |
| 139.7 | 71.6 | A | 5.31 | 0.1 | 56 18 26 | Br 96% |
| 140.2 | 71.3 | A | 5.12 | 0.1 | 3 47 50 | Br 96% |
| 141.2 | 70.8 | A | 3.34 | 0.1 | 1 22 77 | Br 84% |
| 150.2 | 66.6 | A | 55.8 | 1.5 | 1 21 78 | K 56%, Br 40% |
| 151.2 | 66.1 | A | 0.839 | 0.0 | 1 91 8 | Br 85% |
| 152.7 | 65.5 | A | 13.5 | 0.4 | 53 46 1 | Br 86% |
| 154.8 | 64.6 | A | 7.64 | 0.2 | 35 34 31 | Br 84% |
| 155.8 | 64.2 | A | 0.0291 | 0.0 | 94 5 1 | Br 87% |
| 156.1 | 64.1 | A | 2.50 | 0.1 | 3 22 75 | Br 93% |
| 156.4 | 63.9 | A | 12.3 | 0.3 | 44 38 18 | Br 73% |
| 156.6 | 63.9 | A | 25.7 | 0.7 | 63 36 1 | Br 80% |
| 156.8 | 63.8 | A | 49.5 | 1.4 | 49 47 4 | Br 79%, K 18% |
| 157.6 | 63.5 | A | 0.842 | 0.0 | 39 40 20 | Br 80% |
| 158.3 | 63.2 | A | 8.94 | 0.2 | 3 3 94 | Br 87% |
| 158.9 | 62.9 | A | 3.65 | 0.1 | 55 33 12 | Br 96% |
| 159.2 | 62.8 | A | 57.2 | 1.6 | 57 15 28 | Br 73%, K 20% |
| 160.1 | 62.5 | A | 24.3 | 0.7 | 2 30 68 | Br 76%, Y 16% |
| 161.0 | 62.1 | A | 3.45 | 0.1 | 3 18 79 | Br 69%, Y 29% |
| 161.4 | 62.0 | A | 3.16 | 0.1 | 43 7 50 | Br 73%, Y 23% |
| 162.0 | 61.7 | A | 9.79 | 0.3 | 50 49 1 | Br 60%, Y 28% |
| 163.6 | 61.1 | A | 63.7 | 1.7 | 50 3 47 | Br 59%, K 29% |
| 168.0 | 59.5 | A | 37.0 | 1.0 | 18 12 69 | K 50%, Br 37% |
| 168.5 | 59.3 | A | 325 | 8.9 | 57 14 29 | Br 49%, Y 44% |
| 170.5 | 58.6 | A | 551 | 15.1 | 7 50 43 | Br 50%, Y 49% |
| 171.9 | 58.2 | A | 6.52 | 0.2 | 43 3 54 | Y 48%, Br 48% |
| 174.3 | 57.4 | A | 285 | 7.8 | 1 28 71 | Br 53%, Y 43% |
| 175.3 | 57.0 | A | 56.3 | 1.5 | 18 39 43 | Y 53%, Br 46% |
| 178.5 | 56.0 | A | 222 | 6.1 | 45 1 53 | Y 51%, Br 42% |
| 179.3 | 55.8 | A | 163 | 4.5 | 67 23 10 | Y 53%, Br 43% |
| 181.0 | 55.2 | A | 49.6 | 1.4 | 11 34 55 | Y 51%, Br 47% |
| 181.7 | 55.0 | A | 62.2 | 1.7 | 83 1 16 | Y 51%, Br 46% |
| 183.3 | 54.5 | A | 30.0 | 0.8 | 0 71 29 | Y 51%, Br 45% |
| 186.6 | 53.6 | A | 47.7 | 1.3 | 45 32 23 | Y 50%, Br 47% |
| 187.5 | 53.3 | A | 90.8 | 2.5 | 48 51 1 | Br 47%, Y 46% |
| 190.8 | 52.4 | A | 1.30 | 0.0 | 0 40 60 | Br 70%, Y 27% |
| 192.7 | 51.9 | A | 7.09 | 0.2 | 16 13 72 | Y 56%, Br 43% |
| 196.2 | 51.0 | A | 20.1 | 0.6 | 61 35 5 | Br 58%, Y 41% |
| 200.8 | 49.8 | A | 16.5 | 0.5 | 8 33 58 | Br 54%, Y 45% |
| 201.8 | 49.6 | A | 35.5 | 1.0 | 37 4 59 | Y 56%, Br 41% |
| 203.7 | 49.1 | A | 37.9 | 1.0 | 88 7 5 | Y 61%, Br 38% |
| 205.1 | 48.7 | A | 60.1 | 1.6 | 98 1 2 | Y 56%, Br 43% |
| 206.7 | 48.4 | A | 14.3 | 0.4 | 5 0 95 | Y 61%, Br 37% |
| 208.3 | 48.0 | A | 7.46 | 0.2 | 25 19 55 | Y 63%, Br 36% |
| 209.6 | 47.7 | A | 4.14 | 0.1 | 0 38 62 | Y 63%, Br 36% |
| 211.5 | 47.3 | A | 13.8 | 0.4 | 14 37 48 | Y 61%, Br 37% |
| 212.6 | 47.0 | A | 6.83 | 0.2 | 23 0 77 | Y 67%, Br 33% |
| 213.3 | 46.9 | A | 115 | 3.2 | 14 51 36 | Y 66%, Br 34% |
| 214.5 | 46.6 | A | 76.6 | 2.1 | 74 22 3 | Y 66%, Br 33% |
| 216.3 | 46.2 | A | 11.0 | 0.3 | 2 31 67 | Y 67%, Br 33% |
| 217.6 | 46.0 | A | 29.9 | 0.8 | 44 41 15 | Y 66%, Br 33% |
| 219.0 | 45.7 | A | 269 | 7.4 | 28 48 25 | Y 65%, Br 34% |
| 221.8 | 45.1 | A | 25.1 | 0.7 | 35 52 14 | Y 69%, Br 30% |
| 223.8 | 44.7 | A | 1.88 | 0.1 | 70 0 30 | Y 69%, Br 30% |
| 224.7 | 44.5 | A | 5.50 | 0.2 | 1 88 11 | Y 64%, Br 34% |
| 226.3 | 44.2 | A | 5.26 | 0.1 | 27 67 6 | Y 64%, Br 35% |
| 230.1 | 43.5 | A | 13.6 | 0.4 | 58 1 40 | Y 62%, Br 34% |
| 232.9 | 42.9 | A | 32.7 | 0.9 | 8 67 25 | Y 49%, Br 40% |
| 235.6 | 42.4 | A | 9.40 | 0.3 | 95 3 2 | Br 49%, Y 29%, Au 22%; stretches Au–Br |
| 245.9 | 40.7 | A | 19.8 | 0.5 | 22 55 23 | Br 59%, Au 36%; stretches Au–Br |

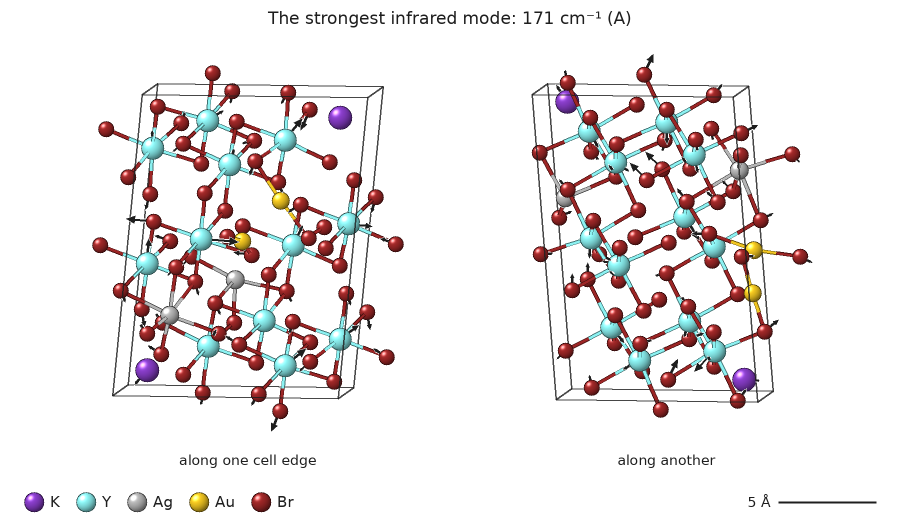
The strongest infrared mode of ordering F2-2 (P1), at 171 cm⁻¹ (A). Its kinetic energy and motion: Br 50%, Y 49%. The arrows give the atoms' displacements, much enlarged and seen along two edges of the cell. Those under 15% of the largest are left out.

#### The spectrum

A line's oscillator tensor is S(αβ) = 4π(e²/4πε₀) p(α) p(β)/V, with e²/4πε₀ = 14.400 eV Å and V = 2009.84 Å³, times 521.47² to put it in cm⁻². With ε∞, from the permittivity's run, in the last row:

| cm⁻¹ | S xx | yy | zz | yz | xz | xy |
| --- | --- | --- | --- | --- | --- | --- |
| 12.4 | 1 | 0 | 1 | 0 | 1 | 0 |
| 16.1 | 2 | 8 | 0 | -1 | 1 | -4 |
| 16.9 | 2 | 1 | 0 | 0 | -1 | -1 |
| 20.0 | 28 | 2 | 0 | -1 | -4 | 8 |
| 21.0 | 8 | 0 | 2 | 0 | -4 | 1 |
| 22.3 | 3 | 24 | 3 | 9 | 3 | 8 |
| 24.2 | 0 | 4 | 3 | 4 | -1 | -1 |
| 25.5 | 7 | 7 | 0 | -1 | -1 | 7 |
| 26.8 | 16 | 5 | 12 | -8 | -14 | 9 |
| 27.9 | 0 | 2 | 7 | 4 | 0 | 0 |
| 28.3 | 1 | 1 | 0 | 0 | 0 | 1 |
| 28.8 | 0 | 6 | 4 | -5 | -1 | 1 |
| 29.5 | 19 | 2 | 6 | -3 | -11 | 6 |
| 30.3 | 10 | 1 | 1 | 1 | -3 | -3 |
| 30.8 | 16 | 2 | 5 | -3 | -9 | 6 |
| 33.6 | 0 | 20 | 2 | 7 | 0 | 1 |
| 34.0 | 19 | 2 | 2 | 2 | 7 | 6 |
| 34.5 | 57 | 4 | 6 | -5 | -19 | 15 |
| 35.4 | 21 | 4 | 40 | -12 | -29 | 9 |
| 36.6 | 0 | 0 | 1 | 0 | 0 | 0 |
| 37.8 | 2 | 1 | 14 | 3 | -5 | -1 |
| 38.9 | 23 | 2 | 47 | -10 | -33 | 7 |
| 39.3 | 1 | 0 | 7 | 1 | 2 | 0 |
| 39.7 | 19 | 18 | 38 | 26 | -27 | -19 |
| 41.1 | 5 | 0 | 37 | 4 | -14 | -1 |
| 42.1 | 1 | 6 | 13 | -9 | -4 | 2 |
| 43.1 | 1 | 5 | 1 | -2 | 1 | -2 |
| 43.8 | 8 | 10 | 2 | 5 | 4 | 9 |
| 44.7 | 29 | 0 | 73 | -5 | -46 | 3 |
| 45.5 | 1 | 0 | 50 | -4 | 6 | 0 |
| 45.8 | 0 | 12 | 8 | -10 | -1 | 1 |
| 46.0 | 54 | 4 | 14 | -8 | -28 | 16 |
| 47.0 | 25 | 4 | 2 | -3 | 7 | -11 |
| 47.3 | 15 | 1 | 30 | -5 | -21 | 3 |
| 47.9 | 5 | 35 | 24 | 29 | -11 | -13 |
| 48.2 | 0 | 8 | 0 | -1 | 0 | -1 |
| 48.8 | 16 | 1 | 13 | -3 | -14 | 3 |
| 49.2 | 2 | 10 | 5 | -7 | 3 | -4 |
| 50.1 | 8 | 9 | 0 | 2 | -2 | -8 |
| 50.8 | 12 | 4 | 17 | 8 | -14 | -7 |
| 51.1 | 1 | 16 | 11 | -13 | 3 | -4 |
| 51.3 | 0 | 1 | 32 | 5 | 0 | 0 |
| 52.6 | 23 | 13 | 3 | -6 | -8 | 17 |
| 53.4 | 18 | 1 | 12 | -3 | 14 | -4 |
| 53.6 | 35 | 5 | 64 | 19 | -47 | -14 |
| 54.2 | 1 | 7 | 0 | -2 | 1 | -3 |
| 55.0 | 4 | 3 | 0 | 0 | 0 | 3 |
| 55.5 | 1 | 23 | 20 | 21 | -4 | -4 |
| 56.5 | 56 | 0 | 5 | -1 | -16 | 4 |
| 57.1 | 37 | 5 | 4 | 4 | 12 | 14 |
| 57.7 | 10 | 0 | 23 | -3 | -15 | 2 |
| 58.8 | 1 | 29 | 10 | 17 | -4 | -6 |
| 59.4 | 0 | 17 | 0 | 0 | 0 | -2 |
| 60.3 | 45 | 1 | 27 | 4 | -35 | -5 |
| 61.3 | 0 | 29 | 0 | 2 | 0 | 0 |
| 62.6 | 3 | 11 | 7 | 9 | 5 | 6 |
| 63.4 | 7 | 21 | 5 | -10 | 6 | -12 |
| 64.4 | 117 | 16 | 56 | -30 | -81 | 44 |
| 65.9 | 313 | 50 | 80 | -63 | -159 | 125 |
| 67.0 | 26 | 0 | 117 | -2 | -55 | 1 |
| 68.0 | 13 | 1 | 34 | 7 | -21 | -4 |
| 69.2 | 4 | 186 | 191 | 189 | 26 | 26 |
| 71.4 | 49 | 8 | 91 | 28 | -67 | -20 |
| 72.1 | 0 | 86 | 273 | 153 | 10 | 5 |
| 72.8 | 203 | 325 | 40 | 115 | 91 | 257 |
| 73.0 | 1 | 278 | 529 | 384 | -26 | -19 |
| 73.6 | 4 | 279 | 230 | 254 | 31 | 34 |
| 75.4 | 101 | 26 | 14 | -19 | -38 | 51 |
| 77.5 | 1 | 83 | 56 | 68 | 7 | 8 |
| 78.0 | 103 | 7 | 27 | 14 | -52 | -27 |
| 79.2 | 32 | 2 | 2 | -2 | -8 | 9 |
| 80.4 | 162 | 336 | 22 | 86 | 60 | 234 |
| 81.4 | 3 | 25 | 47 | 34 | -12 | -9 |
| 81.8 | 4 | 163 | 34 | 74 | 11 | 24 |
| 82.6 | 101 | 338 | 1 | 17 | 9 | 185 |
| 84.5 | 331 | 6 | 374 | -49 | -352 | 46 |
| 86.1 | 12 | 51 | 141 | 84 | 41 | 25 |
| 87.7 | 308 | 2 | 202 | -19 | -249 | 23 |
| 89.6 | 1 | 17 | 13 | 15 | -4 | -4 |
| 90.9 | 35 | 133 | 92 | -110 | -56 | 68 |
| 91.3 | 1 | 3 | 17 | 7 | 3 | 1 |
| 91.9 | 105 | 48 | 96 | -68 | -101 | 71 |
| 93.4 | 241 | 10 | 290 | -53 | -264 | 49 |
| 95.1 | 8 | 126 | 9 | -34 | -8 | 31 |
| 96.2 | 22 | 0 | 2 | 0 | -6 | 0 |
| 97.2 | 15 | 7 | 38 | 16 | -24 | -10 |
| 97.9 | 116 | 5 | 26 | -11 | -55 | 23 |
| 99.2 | 11 | 28 | 1 | 5 | 3 | 18 |
| 99.5 | 22 | 0 | 0 | 0 | 2 | 1 |
| 101.1 | 8 | 0 | 35 | 1 | -17 | 0 |
| 102.2 | 122 | 4 | 49 | -13 | -78 | 21 |
| 108.8 | 1813 | 748 | 115 | -293 | -456 | 1165 |
| 113.6 | 185 | 529 | 184 | 312 | 185 | 313 |
| 119.3 | 45 | 278 | 1183 | 573 | 231 | 112 |
| 122.9 | 50 | 85 | 24 | 45 | 35 | 65 |
| 123.5 | 25 | 132 | 42 | 75 | 32 | 57 |
| 124.0 | 12 | 49 | 60 | 54 | 26 | 24 |
| 124.7 | 22 | 111 | 5 | 23 | 10 | 49 |
| 125.1 | 12 | 328 | 426 | 374 | -71 | -62 |
| 125.8 | 55 | 0 | 5 | -1 | 16 | -3 |
| 126.3 | 49 | 294 | 4 | -33 | -14 | 120 |
| 126.6 | 120 | 400 | 392 | 396 | 217 | 219 |
| 126.9 | 17 | 2 | 0 | 1 | 2 | 6 |
| 127.8 | 75 | 368 | 423 | 395 | 178 | 166 |
| 128.0 | 16 | 12 | 0 | -1 | -2 | 14 |
| 128.7 | 170 | 137 | 521 | 267 | -297 | -153 |
| 129.0 | 18 | 10 | 155 | 40 | 53 | 14 |
| 129.2 | 161 | 316 | 345 | 330 | -235 | -225 |
| 130.5 | 17 | 138 | 205 | 168 | -59 | -49 |
| 131.2 | 42 | 74 | 310 | -151 | -114 | 56 |
| 131.9 | 59 | 57 | 698 | 199 | -204 | -58 |
| 133.4 | 62 | 16 | 307 | 69 | -138 | -31 |
| 134.2 | 200 | 156 | 72 | -106 | -120 | 177 |
| 134.6 | 138 | 24 | 12 | 17 | -40 | -58 |
| 135.4 | 1 | 423 | 465 | 444 | 21 | 20 |
| 135.8 | 1028 | 462 | 12 | 73 | 109 | 689 |
| 136.3 | 26 | 4 | 243 | 31 | -79 | -10 |
| 138.2 | 205 | 44 | 97 | -66 | -141 | 95 |
| 139.7 | 148 | 48 | 70 | 58 | 102 | 84 |
| 140.2 | 8 | 120 | 129 | 124 | 32 | 31 |
| 141.2 | 2 | 37 | 129 | 69 | -15 | -8 |
| 150.2 | 18 | 592 | 2194 | 1139 | 201 | 104 |
| 151.2 | 0 | 38 | 3 | -11 | -1 | 4 |
| 152.7 | 362 | 314 | 5 | -39 | -42 | 337 |
| 154.8 | 135 | 131 | 118 | 124 | 126 | 133 |
| 155.8 | 1 | 0 | 0 | 0 | 0 | 0 |
| 156.1 | 3 | 28 | 94 | 51 | -18 | -10 |
| 156.4 | 273 | 233 | 111 | 161 | 174 | 252 |
| 156.6 | 815 | 462 | 13 | -79 | -105 | 613 |
| 156.8 | 1228 | 1168 | 88 | 321 | 329 | 1198 |
| 157.6 | 17 | 17 | 9 | -12 | 12 | -17 |
| 158.3 | 12 | 15 | 422 | 79 | -72 | -13 |
| 158.9 | 101 | 61 | 21 | 36 | 46 | 78 |
| 159.2 | 1641 | 439 | 791 | -589 | -1139 | 849 |
| 160.1 | 22 | 363 | 835 | 550 | 136 | 89 |
| 161.0 | 6 | 31 | 137 | 65 | -28 | -13 |
| 161.4 | 68 | 10 | 80 | 29 | 74 | 27 |
| 162.0 | 244 | 242 | 6 | -38 | -38 | 243 |
| 163.6 | 1613 | 82 | 1504 | -351 | -1558 | 363 |
| 168.0 | 342 | 225 | 1291 | 539 | -665 | -277 |
| 168.5 | 9242 | 2368 | 4738 | -3350 | -6617 | 4678 |
| 170.5 | 1973 | 13855 | 11853 | 12815 | 4836 | 5229 |
| 171.9 | 142 | 10 | 175 | -42 | -158 | 37 |
| 174.3 | 93 | 4029 | 10185 | 6406 | -973 | -612 |
| 175.3 | 514 | 1110 | 1206 | 1157 | 787 | 755 |
| 178.5 | 5076 | 135 | 5950 | -896 | -5496 | 828 |
| 179.3 | 5512 | 1862 | 803 | -1223 | -2104 | 3203 |
| 181.0 | 279 | 837 | 1377 | 1073 | 620 | 484 |
| 181.7 | 2597 | 23 | 503 | -107 | -1143 | 243 |
| 183.3 | 0 | 1063 | 444 | 687 | 4 | 6 |
| 186.6 | 1080 | 757 | 561 | -652 | -778 | 904 |
| 187.5 | 2203 | 2303 | 53 | -351 | -343 | 2252 |
| 190.8 | 0 | 26 | 39 | 32 | 1 | 1 |
| 192.7 | 56 | 45 | 256 | -107 | -119 | 50 |
| 196.2 | 612 | 349 | 47 | -129 | -170 | 462 |
| 200.8 | 69 | 277 | 482 | 365 | -183 | -139 |
| 201.8 | 660 | 66 | 1057 | 264 | -835 | -208 |
| 203.7 | 1682 | 130 | 92 | 109 | 393 | 468 |
| 205.1 | 2946 | 20 | 51 | 32 | 388 | 242 |
| 206.7 | 39 | 0 | 678 | -6 | 163 | -1 |
| 208.3 | 95 | 72 | 208 | 122 | -141 | -83 |
| 209.6 | 0 | 79 | 129 | -101 | -2 | 1 |
| 211.5 | 98 | 260 | 335 | -295 | -182 | 160 |
| 212.6 | 79 | 0 | 264 | 9 | 144 | 5 |
| 213.3 | 780 | 2936 | 2059 | -2459 | 1268 | -1514 |
| 214.5 | 2864 | 857 | 125 | -328 | 600 | -1567 |
| 216.3 | 11 | 171 | 371 | -252 | 64 | -43 |
| 217.6 | 660 | 618 | 222 | -370 | 383 | -638 |
| 219.0 | 3738 | 6436 | 3327 | -4628 | 3527 | -4905 |
| 221.8 | 437 | 653 | 171 | -334 | 273 | -534 |
| 223.8 | 66 | 0 | 29 | 0 | 43 | -1 |
| 224.7 | 2 | 244 | 31 | -86 | -8 | 22 |
| 226.3 | 72 | 176 | 16 | -53 | 34 | -112 |
| 230.1 | 399 | 9 | 274 | 51 | -330 | -61 |
| 232.9 | 128 | 1104 | 411 | -674 | 229 | -375 |
| 235.6 | 449 | 14 | 9 | 11 | -64 | -79 |
| 245.9 | 221 | 549 | 225 | -351 | 223 | -348 |
| ε∞ | 3.361 | 3.308 | 3.429 | 0.103 | -0.082 | 0.141 |

Each line is a damped oscillator, which adds S/(ω₀² − ω² − iγω) to ε∞. A harmonic calculation gives no γ, so for drawing and tabulating the curves it is set to 3 cm⁻¹ plus 2% of ω₀, which is a setting and not a result. The peaks' heights rest on that, and their areas don't. With the complex index N = √ε, the reflectivity at normal incidence is |(N − 1)/(N + 1)|² and the absorption coefficient is 4πω Im N, with ω in cm⁻¹. Where a line is strong enough for its longitudinal frequency to lie well above it compared with the damping, the real part of the permittivity along its polarisation is negative over much of the range between the two, so light of that polarisation is strongly reflected there (a reststrahlen band), with a peak reflectivity that depends on the assumed damping. The permittivity has off-diagonal entries, which mix the polarisations, so these curves from its diagonal are approximate.

| cm⁻¹ | ε xx (real, imaginary) | ε yy (real, imaginary) | ε zz (real, imaginary) | Reflectivity along x, y, z (%) | Mean absorption (cm⁻¹) |
| --- | --- | --- | --- | --- | --- |
| 4 | 6.13, 0.01 | 5.81, 0.01 | 6.57, 0.01 | 18.0 17.1 19.2 | 0.0972 |
| 8 | 6.17, 0.03 | 5.84, 0.02 | 6.59, 0.02 | 18.1 17.2 19.3 | 0.461 |
| 12 | 6.24, 0.08 | 5.90, 0.05 | 6.63, 0.05 | 18.3 17.4 19.4 | 1.81 |
| 16 | 6.36, 0.18 | 5.92, 0.20 | 6.68, 0.06 | 18.7 17.4 19.6 | 6.00 |
| 20 | 6.26, 0.59 | 5.98, 0.22 | 6.78, 0.11 | 18.5 17.6 19.8 | 15.3 |
| 24 | 6.20, 0.30 | 5.76, 0.34 | 6.87, 0.19 | 18.3 17.0 20.0 | 16.7 |
| 28 | 6.28, 0.47 | 5.78, 0.25 | 6.88, 0.35 | 18.5 17.0 20.1 | 24.9 |
| 32 | 6.23, 0.59 | 5.88, 0.24 | 7.01, 0.34 | 18.4 17.3 20.4 | 31.0 |
| 36 | 5.82, 0.69 | 5.84, 0.23 | 7.08, 0.70 | 17.3 17.2 20.7 | 48.5 |
| 40 | 5.96, 0.53 | 5.96, 0.29 | 6.85, 1.05 | 17.7 17.6 20.3 | 61.7 |
| 44 | 6.26, 0.62 | 6.07, 0.33 | 6.89, 1.07 | 18.5 17.9 20.4 | 72.6 |
| 48 | 5.94, 0.71 | 6.07, 0.53 | 6.43, 0.93 | 17.7 18.0 19.2 | 87.2 |
| 52 | 6.18, 0.64 | 6.05, 0.43 | 6.59, 0.82 | 18.3 17.9 19.5 | 81.7 |
| 56 | 6.21, 0.78 | 6.22, 0.44 | 6.66, 0.65 | 18.5 18.4 19.6 | 86.6 |
| 60 | 6.32, 0.72 | 6.42, 0.56 | 7.06, 0.63 | 18.7 19.0 20.6 | 93.3 |
| 64 | 6.66, 1.39 | 6.72, 0.72 | 7.66, 1.06 | 20.1 19.8 22.3 | 161 |
| 68 | 5.64, 1.15 | 7.21, 1.30 | 7.69, 1.98 | 17.2 21.4 23.0 | 238 |
| 72 | 6.11, 1.22 | 6.94, 3.01 | 6.99, 3.65 | 18.6 22.8 23.9 | 445 |
| 76 | 5.97, 1.10 | 5.04, 1.86 | 4.98, 1.76 | 18.1 16.6 16.2 | 325 |
| 80 | 6.11, 1.34 | 5.57, 2.18 | 5.93, 1.13 | 18.7 18.4 18.0 | 319 |
| 84 | 5.98, 1.67 | 4.29, 1.57 | 6.31, 1.75 | 18.7 13.9 19.6 | 372 |
| 88 | 5.50, 1.49 | 4.92, 0.78 | 5.68, 1.54 | 17.2 14.7 17.7 | 299 |
| 92 | 5.70, 1.27 | 5.16, 0.83 | 5.83, 1.42 | 17.5 15.5 18.0 | 284 |
| 96 | 5.71, 0.97 | 5.33, 0.65 | 5.68, 0.86 | 17.2 15.9 17.1 | 210 |
| 100 | 6.10, 0.92 | 5.74, 0.48 | 6.19, 0.60 | 18.3 17.0 18.3 | 170 |
| 104 | 6.71, 1.18 | 6.34, 0.62 | 6.62, 0.52 | 20.1 18.8 19.5 | 197 |
| 108 | 6.65, 3.28 | 6.62, 1.65 | 7.18, 0.67 | 22.7 20.3 21.0 | 481 |
| 112 | 4.56, 1.75 | 6.05, 1.52 | 7.70, 0.90 | 15.0 18.7 22.3 | 409 |
| 116 | 5.19, 0.85 | 5.98, 1.21 | 8.31, 1.43 | 15.6 18.2 24.0 | 331 |
| 120 | 5.93, 0.71 | 6.56, 1.41 | 7.78, 2.63 | 17.7 19.9 23.9 | 444 |
| 124 | 6.54, 1.00 | 6.98, 2.35 | 8.30, 2.62 | 19.5 21.9 24.9 | 563 |
| 128 | 6.68, 1.52 | 5.71, 2.93 | 7.75, 4.05 | 20.3 20.2 25.8 | 854 |
| 132 | 6.88, 1.71 | 5.49, 2.05 | 6.22, 3.84 | 21.0 18.0 23.0 | 826 |
| 136 | 6.27, 2.49 | 5.38, 2.14 | 5.91, 2.72 | 20.6 17.9 20.2 | 847 |
| 140 | 6.04, 1.45 | 5.67, 1.31 | 6.66, 1.85 | 18.6 17.4 20.6 | 541 |
| 144 | 7.01, 1.00 | 6.58, 1.04 | 7.91, 1.61 | 20.7 19.6 23.2 | 408 |
| 148 | 8.23, 1.24 | 7.71, 1.52 | 9.39, 2.77 | 23.7 22.7 27.1 | 580 |
| 152 | 9.59, 2.35 | 8.25, 2.44 | 8.67, 3.42 | 27.1 24.6 26.5 | 870 |
| 156 | 9.99, 4.83 | 8.63, 3.86 | 10.44, 3.66 | 30.1 27.0 29.6 | 1271 |
| 160 | 8.66, 5.55 | 8.35, 3.96 | 11.41, 5.62 | 29.4 26.7 32.8 | 1593 |
| 164 | 9.63, 6.74 | 10.59, 4.89 | 13.23, 7.84 | 32.2 31.0 36.8 | 1923 |
| 168 | 7.94, 12.03 | 12.19, 11.91 | 14.01, 16.00 | 39.5 40.5 45.2 | 3703 |
| 172 | 2.58, 8.53 | 0.76, 15.19 | 3.23, 19.92 | 34.8 48.3 51.2 | 5316 |
| 176 | 5.19, 8.66 | -2.54, 8.94 | -4.11, 16.16 | 33.5 47.4 55.8 | 5325 |
| 180 | -0.19, 11.80 | -1.64, 5.99 | -7.14, 10.84 | 45.3 40.9 60.7 | 5732 |
| 184 | -2.34, 6.51 | -0.99, 4.52 | -6.27, 5.23 | 44.7 35.2 65.0 | 5020 |
| 188 | -1.93, 4.74 | -1.31, 3.91 | -4.02, 2.86 | 41.6 36.7 62.9 | 4443 |
| 192 | -0.71, 2.55 | -0.65, 1.98 | -2.16, 1.89 | 29.9 29.2 52.9 | 3260 |
| 196 | 0.87, 2.26 | 0.54, 1.46 | -0.76, 1.57 | 14.3 11.1 32.4 | 2229 |
| 200 | 2.10, 2.76 | 1.41, 1.32 | 0.26, 2.00 | 14.5 6.2 17.1 | 1904 |
| 204 | 1.64, 4.39 | 2.21, 1.35 | 0.34, 2.09 | 23.0 7.3 16.8 | 2231 |
| 208 | 0.58, 3.25 | 3.27, 1.85 | 0.83, 2.19 | 21.4 11.9 14.0 | 2204 |
| 212 | 1.58, 3.50 | 3.75, 3.70 | 1.06, 2.93 | 19.0 19.2 17.5 | 2618 |
| 216 | 0.48, 4.37 | 2.33, 5.04 | 0.32, 3.18 | 26.7 24.5 22.5 | 3498 |
| 220 | -1.23, 3.77 | -0.68, 5.26 | -0.94, 2.94 | 35.9 34.9 32.7 | 4387 |
| 224 | -1.23, 1.84 | -1.30, 2.53 | -0.89, 1.40 | 39.3 37.3 36.4 | 3643 |
| 228 | -0.44, 1.12 | -0.49, 1.42 | -0.22, 0.88 | 28.1 27.4 23.7 | 2536 |
| 232 | -0.01, 0.91 | 0.05, 1.25 | 0.11, 0.77 | 17.5 16.6 14.5 | 1977 |
| 236 | 0.23, 0.72 | 0.13, 0.82 | 0.32, 0.50 | 11.2 13.8 8.3 | 1458 |
| 240 | 0.51, 0.45 | 0.57, 0.52 | 0.65, 0.33 | 4.2 3.9 2.0 | 812 |
| 244 | 0.82, 0.36 | 0.89, 0.52 | 0.91, 0.31 | 1.2 1.7 0.7 | 634 |
| 248 | 0.98, 0.29 | 0.93, 0.43 | 1.03, 0.26 | 0.5 1.2 0.4 | 511 |
| 252 | 1.17, 0.20 | 1.12, 0.25 | 1.21, 0.18 | 0.4 0.4 0.4 | 303 |
| 256 | 1.35, 0.15 | 1.33, 0.17 | 1.37, 0.14 | 0.7 0.6 0.7 | 212 |
| 260 | 1.50, 0.12 | 1.49, 0.14 | 1.51, 0.11 | 1.1 1.1 1.1 | 164 |
| 264 | 1.63, 0.10 | 1.63, 0.11 | 1.63, 0.10 | 1.5 1.5 1.5 | 135 |
| 268 | 1.74, 0.09 | 1.74, 0.09 | 1.74, 0.08 | 1.9 1.9 1.9 | 114 |
| 272 | 1.84, 0.08 | 1.84, 0.08 | 1.83, 0.07 | 2.3 2.3 2.3 | 99.0 |
| 276 | 1.93, 0.07 | 1.93, 0.07 | 1.92, 0.07 | 2.7 2.7 2.6 | 87.1 |
| 280 | 2.00, 0.06 | 2.01, 0.06 | 1.99, 0.06 | 3.0 3.0 2.9 | 77.6 |
| 284 | 2.07, 0.06 | 2.08, 0.06 | 2.06, 0.06 | 3.3 3.3 3.2 | 69.9 |
| 288 | 2.14, 0.05 | 2.14, 0.05 | 2.13, 0.05 | 3.5 3.5 3.5 | 63.4 |

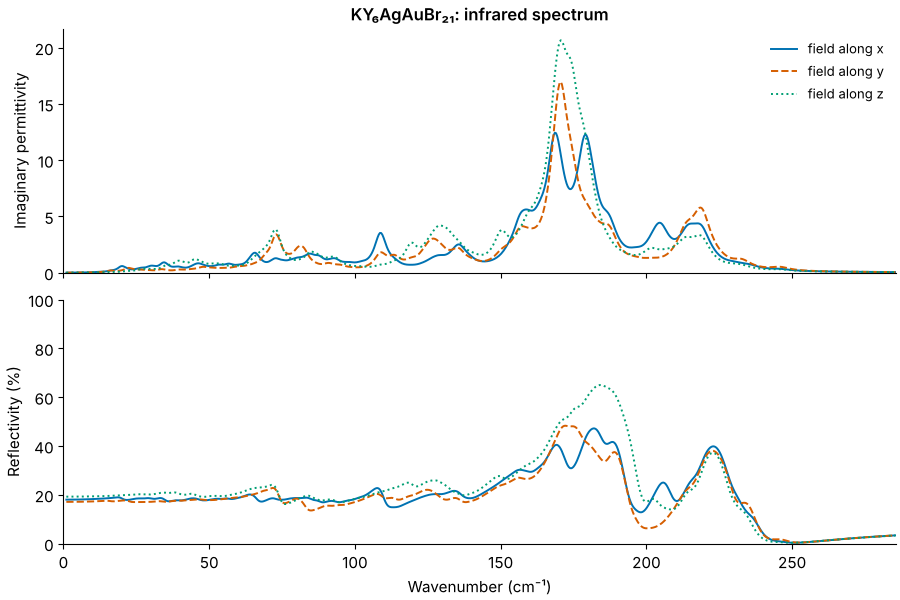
The imaginary permittivity (top) and the reflectivity at normal incidence (bottom) of ordering F2-2 (P1), for light polarised along each Cartesian axis. Each line has an assumed width of 3 cm⁻¹ plus 2% of its frequency.

Without damping, the widest bands of negative permittivity are 188–193 cm⁻¹ along x; 233–237 cm⁻¹ along y; 184–190 cm⁻¹ along z.

#### Error bars

The whole strength is 3648 ± 12 km/mol per formula unit. Worked out again, it changes by 11.3 with the Born charges raised by the program's estimate of their error.

The error bars are numerical, and rounded up. They leave out the functional's own error, which is usually the larger, and all effects of temperature.

### The polymorph's average

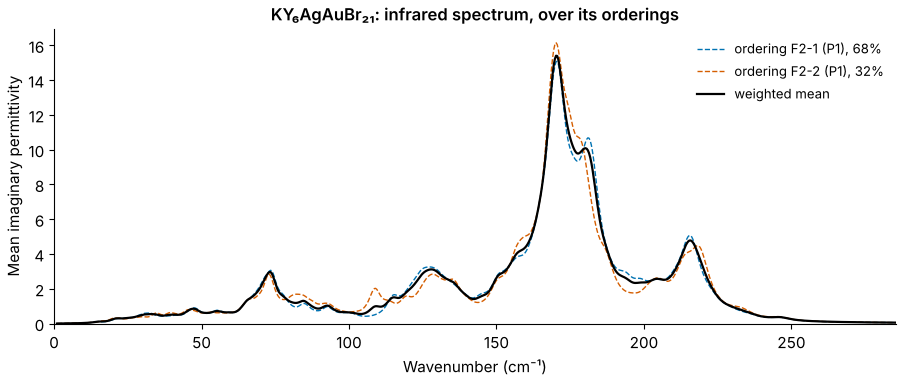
The infrared spectrum of each ordering that was calculated, with the share of the polymorph that it stands for at 300 K, and their mean, weighted by those shares alone. Real disorder would also widen the lines.

### Limits

Widths are assumed. Overtones, combinations, free carriers and the shifts that a powder's grains cause are left out.

## Raman spectrum: polymorph F2 of KY6AgAuBr21

Polymorph F2 of KY6AgAuBr21 has several orderings, and each that is calculated stands for those nearest to it. At 300 K, ordering F2-1 (P1) stands for 68% and ordering F2-2 (P1) stands for 32% of the polymorph.

### Ordering F2-1 (P1)

#### The Raman tensors

A vibration scatters light if it changes the polarisability. The modes are from r²SCAN+rVV10. Third-order perturbation theory in r²SCAN, in our DFT code, gives how a shift of each atom changes the cell's polarisability. It also gives an estimate of its own error.

It returned these slopes of the polarisability in Å², for a shift of each atom along each axis, and 0.21 Å² as its estimate of any one's error. They were then made to sum to zero over the atoms, and averaged over the symmetry.

| Atom | Shift | xx | yy | zz | yz | xz | xy |
| --- | --- | --- | --- | --- | --- | --- | --- |
| K1 | x | 0.3910 | 0.7906 | 0.4896 | -0.0192 | 0.0099 | -0.5312 |
| K1 | y | 0.0310 | -0.1367 | -0.3204 | 0.5993 | -0.0662 | 0.3021 |
| K1 | z | 0.6713 | 0.5094 | 0.1783 | 0.3801 | 0.4683 | -0.0885 |
| K2 | x | -0.0304 | -0.5833 | -0.4993 | -0.1302 | 0.1011 | 0.5751 |
| K2 | y | 0.2874 | 0.5295 | 0.3925 | -0.7521 | 0.0799 | -0.2850 |
| K2 | z | -0.2439 | -0.2565 | 0.4215 | -0.4116 | -0.4052 | 0.0921 |
| Br1 | x | 1.6529 | 0.8256 | 3.1353 | 2.6726 | -0.5394 | 2.8678 |
| Br1 | y | 4.0919 | 6.1273 | 4.4967 | -0.7905 | 0.6549 | -1.3235 |
| Br1 | z | -0.2662 | -1.9439 | -3.7939 | 1.1442 | 1.6384 | 2.1913 |
| Br2 | x | -4.0884 | -4.7902 | -2.5370 | 2.0184 | 0.3522 | 1.0104 |
| Br2 | y | 1.4495 | 4.4924 | 2.4991 | 0.5247 | 1.5525 | -2.6582 |
| Br2 | z | -0.3827 | 0.9698 | 1.7876 | 1.6196 | -1.3254 | 2.2240 |
| Br3 | x | 4.2845 | 2.6673 | 2.6414 | -2.1045 | 3.2048 | -1.5289 |
| Br3 | y | -2.6405 | -6.0881 | -3.7183 | 3.5703 | -1.8858 | 1.8898 |
| Br3 | z | 3.6348 | 3.7471 | 6.5557 | -1.9875 | 1.5322 | -1.8349 |
| Br4 | x | -1.0843 | 1.4230 | -0.6220 | -1.4677 | 2.3849 | -2.2507 |
| Br4 | y | -4.1103 | -8.2428 | -4.2096 | -1.1177 | -0.8523 | 1.9934 |
| Br4 | z | 3.5390 | 0.5347 | 1.6961 | -2.4905 | -0.3487 | -1.2357 |
| Br5 | x | 0.2713 | 3.4217 | -0.7044 | -0.8035 | 0.5781 | -1.3090 |
| Br5 | y | -2.3070 | -2.6767 | -2.5079 | 1.6743 | -0.7909 | 2.0977 |
| Br5 | z | 1.2788 | 2.6184 | 5.1342 | -1.7775 | -1.5272 | -0.5778 |
| Br6 | x | 5.9451 | 3.4463 | 1.8175 | -2.2026 | 0.9681 | 0.6408 |
| Br6 | y | -0.0380 | -1.3947 | -0.6853 | 1.2945 | -2.3490 | 2.8516 |
| Br6 | z | 2.8427 | 2.0423 | 1.3139 | -0.1464 | 0.0695 | -1.9477 |
| Br7 | x | 2.2499 | 3.0485 | -0.3088 | -1.7596 | 2.7974 | -0.9626 |
| Br7 | y | -1.2370 | -2.3993 | -2.6330 | 0.4880 | -1.9521 | 2.8064 |
| Br7 | z | 2.6551 | 1.2948 | 3.1495 | -1.6195 | -1.1546 | -1.9260 |
| Br8 | x | 5.6579 | 2.7726 | 1.0424 | -1.3923 | 1.4797 | -0.6611 |
| Br8 | y | -0.5556 | -2.1624 | -1.1804 | 1.6806 | -1.9490 | 1.9360 |
| Br8 | z | 2.3154 | 1.8168 | -1.0234 | -0.3665 | 0.1788 | -1.4952 |
| Br9 | x | -1.9919 | -3.4957 | -0.2120 | 1.2668 | -1.4033 | 1.3313 |
| Br9 | y | 2.8454 | 1.3158 | 2.9399 | -1.3279 | 1.7853 | -2.0766 |
| Br9 | z | -0.9254 | -1.7021 | -3.1790 | 2.3384 | 0.7485 | 1.3266 |
| Br10 | x | -10.8727 | -2.5386 | -1.5840 | 1.4146 | -3.1359 | 0.6394 |
| Br10 | y | 1.7488 | 1.0481 | 1.0663 | -1.2812 | 1.9201 | -1.6484 |
| Br10 | z | -4.3557 | -1.6634 | 1.4389 | -0.1199 | -0.3431 | 2.0003 |
| Br11 | x | -0.7501 | -2.1597 | 0.5151 | 1.2463 | -0.9029 | 1.2147 |
| Br11 | y | 1.6578 | 0.5209 | 2.6092 | -1.8657 | 1.0560 | -1.9858 |
| Br11 | z | -1.7869 | -2.9297 | -7.0470 | 2.0232 | 1.3989 | 0.4830 |
| Br12 | x | -5.8733 | -3.1821 | -1.9904 | 1.3612 | -2.1518 | -0.0963 |
| Br12 | y | 0.8530 | 0.6709 | 2.9882 | -1.3837 | 1.8909 | -2.8569 |
| Br12 | z | -2.0479 | -1.7856 | -1.7382 | 1.2854 | -0.0763 | 1.8945 |
| Br13 | x | -0.2802 | -3.3682 | -1.3183 | 1.2570 | -1.1234 | 0.9971 |
| Br13 | y | 2.5673 | 6.9167 | 2.7744 | 1.5992 | 0.7569 | -2.2879 |
| Br13 | z | -1.9026 | 1.2283 | 1.0862 | 1.7781 | -0.4841 | 1.4342 |
| Br14 | x | 0.8219 | 3.8379 | 1.4406 | -1.3715 | 0.4299 | -0.8686 |
| Br14 | y | -2.4084 | -7.0388 | -2.6674 | -0.9756 | -0.6630 | 2.1742 |
| Br14 | z | 1.2615 | -0.6799 | -0.5036 | -1.6858 | 0.5012 | -1.4346 |
| Br15 | x | 1.1794 | -1.2328 | 0.9161 | 1.3511 | -1.7372 | 1.9885 |
| Br15 | y | 2.8270 | 5.5639 | 3.4302 | 0.0536 | 0.6056 | -0.6120 |
| Br15 | z | -2.7297 | -1.7597 | -4.3514 | 2.0049 | 1.5378 | 0.6824 |
| Br16 | x | -5.2473 | -2.2543 | -1.9271 | 2.1239 | -1.5586 | 1.4861 |
| Br16 | y | 2.3597 | 3.9587 | 3.4506 | -0.9275 | 2.4615 | -2.0192 |
| Br16 | z | -1.7536 | -0.8659 | 0.0187 | 1.8566 | -1.5489 | 2.0423 |
| Br17 | x | 4.0572 | 2.1014 | 1.3363 | -2.3188 | 1.4775 | -0.7374 |
| Br17 | y | -1.8772 | -3.8696 | -2.9482 | 0.7755 | -2.3782 | 1.3740 |
| Br17 | z | 0.6507 | -0.0718 | -3.3817 | -1.7893 | 1.3924 | -1.9690 |
| Br18 | x | -1.3969 | 0.8674 | -0.8053 | -1.4346 | 1.4783 | -2.0814 |
| Br18 | y | -2.9217 | -6.2655 | -2.9311 | 0.2409 | -0.6238 | 0.2609 |
| Br18 | z | 2.1456 | 2.3012 | 3.7444 | -1.2971 | -1.4146 | -0.6529 |
| Br19 | x | 1.5330 | 2.8300 | 0.2043 | -1.1231 | 0.4399 | -0.7907 |
| Br19 | y | -1.6916 | -0.6153 | -2.4138 | 2.2302 | -0.8802 | 1.8137 |
| Br19 | z | 1.3516 | 3.5436 | 6.0346 | -1.8850 | -1.1054 | -0.3911 |
| Br20 | x | 5.2874 | 3.9869 | 2.3817 | -1.3717 | 2.0439 | 0.1125 |
| Br20 | y | -0.2987 | -0.9913 | -2.9131 | 0.4220 | -2.6117 | 3.2132 |
| Br20 | z | 2.9154 | 1.5543 | 0.2428 | -1.2485 | 0.7849 | -1.7935 |
| Br21 | x | 0.4480 | 3.0219 | 0.6515 | -1.2851 | 1.2726 | -1.7606 |
| Br21 | y | -2.8991 | -0.3560 | -2.0870 | 1.4287 | -1.7018 | 2.1803 |
| Br21 | z | 2.8516 | 2.8708 | 5.3663 | -1.2452 | -0.5614 | -0.4918 |
| Br22 | x | 9.1157 | 2.7981 | 1.4042 | -1.2903 | 2.7812 | 0.1322 |
| Br22 | y | -0.9787 | -1.1442 | -0.8054 | 1.6938 | -1.7825 | 1.8918 |
| Br22 | z | 3.8423 | 1.6881 | -0.6032 | 0.1017 | -0.1243 | -1.5287 |
| Br23 | x | 0.1679 | -3.0360 | -0.2111 | 1.2797 | -2.1132 | 1.5614 |
| Br23 | y | 2.7433 | 1.1006 | 1.9186 | -1.0652 | 1.5498 | -2.2467 |
| Br23 | z | -3.1927 | -2.0642 | -4.3833 | 1.7440 | 1.5318 | 0.9598 |
| Br24 | x | -6.7798 | -3.0179 | -1.1518 | 1.1696 | -1.8934 | -0.0066 |
| Br24 | y | 0.2694 | 1.5931 | 0.4406 | -1.5481 | 1.9441 | -1.9992 |
| Br24 | z | -2.9401 | -1.5545 | -0.3119 | -0.1661 | 0.3052 | 1.5768 |
| Br25 | x | -0.6256 | -2.3448 | 0.8161 | 1.2289 | -0.4171 | 1.0848 |
| Br25 | y | 2.1732 | 2.2571 | 3.1467 | -1.7022 | 0.7611 | -1.4471 |
| Br25 | z | -1.2340 | -3.0435 | -5.1526 | 2.3970 | 1.5117 | 0.5805 |
| Br26 | x | -4.0352 | -3.4062 | -2.1693 | 1.7176 | -1.4328 | -0.4573 |
| Br26 | y | 0.3352 | 0.8229 | 2.6098 | -0.5827 | 1.8702 | -2.9437 |
| Br26 | z | -2.9581 | -1.1768 | -0.5830 | 1.0552 | -0.5199 | 1.5939 |
| Br27 | x | 0.3654 | -2.7011 | -0.9871 | 1.3888 | -0.7850 | 0.8916 |
| Br27 | y | 2.2372 | 6.4018 | 2.7300 | 0.9267 | 0.9258 | -1.4956 |
| Br27 | z | -1.6810 | 0.4476 | -0.3325 | 1.5159 | -0.3776 | 1.2334 |
| Br28 | x | 0.7139 | 2.7640 | 1.7152 | -1.5321 | 0.6375 | -0.5910 |
| Br28 | y | -2.1415 | -5.8401 | -2.3863 | -1.1619 | -0.8641 | 1.9038 |
| Br28 | z | 1.4010 | -0.6758 | -0.7454 | -1.2044 | 0.6367 | -1.4817 |
| Br29 | x | -10.8376 | -4.7093 | -3.5450 | 1.1130 | -2.2872 | 1.1474 |
| Br29 | y | 3.1719 | 3.9142 | 2.7273 | -0.0386 | 1.3574 | -4.0986 |
| Br29 | z | -3.6002 | -1.0770 | -2.4570 | 2.1225 | -2.3104 | 1.3528 |
| Br30 | x | -2.8410 | -5.5334 | -2.6580 | 1.9609 | -1.5398 | 3.3366 |
| Br30 | y | 3.8809 | 11.5916 | 7.5328 | -1.2070 | 1.9447 | -2.3505 |
| Br30 | z | -2.7433 | -3.3123 | -6.9513 | 3.3291 | -1.8563 | 1.9102 |
| Br31 | x | 1.3089 | 4.8758 | 0.9578 | -1.2161 | 0.0780 | -1.2084 |
| Br31 | y | -1.2586 | -5.9278 | -2.6045 | -0.4333 | -1.8681 | 2.1866 |
| Br31 | z | 0.3517 | -0.6599 | -1.4543 | -1.6673 | 0.8164 | -2.0656 |
| Br32 | x | 13.9759 | 5.4316 | 3.9884 | -0.5404 | 2.6392 | -1.9284 |
| Br32 | y | -4.7891 | -6.3071 | -4.4625 | 0.0965 | -1.4450 | 3.6655 |
| Br32 | z | 4.2803 | 1.4304 | 2.3443 | -2.0436 | 1.5500 | -1.7731 |
| Br33 | x | 0.8036 | 1.9717 | -0.5083 | -1.2720 | 1.0368 | -1.4848 |
| Br33 | y | -1.8728 | -0.4450 | -2.2331 | 1.3181 | -1.0739 | 1.9479 |
| Br33 | z | 1.8390 | 2.3128 | 6.3239 | -1.5863 | -1.1102 | -0.7073 |
| Br34 | x | 5.5024 | 3.7485 | 1.6582 | -1.6951 | 1.7960 | 0.3309 |
| Br34 | y | -0.5153 | -1.0626 | -2.9870 | 1.7096 | -1.8199 | 3.0794 |
| Br34 | z | 1.7139 | 2.2112 | 0.0683 | -1.8496 | 0.1610 | -1.9960 |
| Br35 | x | 1.2025 | 2.9666 | 0.5879 | -1.7066 | 1.3830 | -1.4930 |
| Br35 | y | -2.7473 | -2.2393 | -2.8070 | 1.1247 | -1.9229 | 1.6321 |
| Br35 | z | 0.6716 | 1.4616 | 3.4710 | -2.6067 | -0.7957 | -1.5783 |
| Br36 | x | 6.1085 | 2.8231 | 0.8921 | -1.1715 | 1.8867 | 0.1522 |
| Br36 | y | -0.4029 | -1.0155 | -0.4296 | 1.6648 | -1.6168 | 2.0979 |
| Br36 | z | 2.8133 | 2.2306 | 1.3291 | 0.4093 | 0.0644 | -1.1913 |
| Br37 | x | -0.5398 | -2.6293 | 0.4922 | 1.7620 | -2.0806 | 1.2698 |
| Br37 | y | 2.0933 | 2.2797 | 2.9484 | -1.3892 | 2.1048 | -1.6398 |
| Br37 | z | -2.6089 | -2.6790 | -5.4367 | 1.6074 | 1.4546 | 1.8305 |
| Br38 | x | -5.4361 | -2.8054 | -0.6463 | 1.2187 | -1.6340 | 0.5791 |
| Br38 | y | 0.5180 | 1.6954 | 0.6760 | -1.8828 | 1.8078 | -2.1639 |
| Br38 | z | -2.6604 | -2.2394 | -0.4461 | 0.1114 | -0.0064 | 1.3637 |
| Br39 | x | -1.7578 | -3.2275 | -0.0174 | 0.9706 | -0.6936 | 0.9738 |
| Br39 | y | 1.5336 | -0.1271 | 2.1154 | -2.2648 | 1.2730 | -2.4558 |
| Br39 | z | -1.1409 | -2.8179 | -5.7517 | 1.6214 | 0.9750 | 0.9538 |
| Br40 | x | -6.6490 | -3.3747 | -1.3356 | 0.8582 | -1.7165 | 0.0569 |
| Br40 | y | 0.9801 | 1.4454 | 1.6910 | -1.4410 | 1.1274 | -2.8790 |
| Br40 | z | -2.1873 | -1.8921 | 2.0979 | 0.6060 | 0.1025 | 1.3251 |
| Br41 | x | -0.5284 | -3.7670 | -1.4829 | 1.5263 | -0.6558 | 0.9447 |
| Br41 | y | 2.4381 | 7.4893 | 2.0890 | 1.3240 | 0.8059 | -2.9716 |
| Br41 | z | -1.4724 | 0.8157 | 0.7691 | 1.4157 | -0.4552 | 1.5243 |
| Br42 | x | 0.0594 | 3.1109 | 0.3710 | -1.4733 | 1.0348 | -1.5678 |
| Br42 | y | -3.0484 | -6.7506 | -2.3957 | -1.5540 | -0.8307 | 2.3613 |
| Br42 | z | 1.9073 | -0.9219 | -0.6048 | -1.4435 | 0.1212 | -1.3751 |
| Y1 | x | 1.8970 | 1.4995 | 0.4434 | 0.3821 | -0.9800 | 0.3322 |
| Y1 | y | 1.2235 | 3.5116 | -0.6162 | 0.5042 | -0.1878 | 0.8653 |
| Y1 | z | -0.2464 | -1.5054 | -0.2174 | -0.2116 | 0.8411 | -0.8795 |
| Y2 | x | -0.2782 | -1.4669 | 1.2411 | -1.5634 | 0.8753 | 0.5644 |
| Y2 | y | -1.1564 | 1.2570 | 1.1353 | -0.6861 | -0.3297 | 0.4903 |
| Y2 | z | -3.9545 | 2.2345 | -0.8034 | 0.1578 | -0.4729 | -0.1371 |
| Y3 | x | -0.2442 | -1.9494 | 1.7443 | -0.6901 | 0.8155 | 0.2532 |
| Y3 | y | -0.8211 | 0.7904 | 1.6902 | -0.9238 | 0.2973 | 0.7627 |
| Y3 | z | -1.9881 | 2.0095 | 2.5638 | 0.3156 | -1.6088 | -0.2354 |
| Y4 | x | 0.0362 | 1.7234 | -1.2209 | 1.1913 | -0.5096 | -0.8095 |
| Y4 | y | 1.0401 | 0.0475 | -1.1218 | 0.4792 | -0.1185 | -0.4680 |
| Y4 | z | 3.1341 | -1.9981 | -2.5253 | 0.3808 | 1.2623 | -0.1393 |
| Y5 | x | -2.1436 | -0.4771 | -1.8500 | 0.8251 | -1.3655 | -1.5142 |
| Y5 | y | 0.0089 | -1.0924 | -1.8898 | 0.2662 | 0.6475 | -0.1775 |
| Y5 | z | 2.8018 | -1.2872 | 0.0571 | -0.7465 | 0.1681 | -0.0111 |
| Y6 | x | -1.9007 | -0.4947 | 0.5150 | -0.1384 | 0.7638 | -0.0733 |
| Y6 | y | -1.2078 | -4.6900 | -2.3618 | -2.0455 | 0.3311 | -0.0500 |
| Y6 | z | -1.8353 | -0.4151 | 0.4550 | -1.7511 | -0.4602 | 0.3894 |
| Y7 | x | -0.2821 | -1.3800 | 1.0350 | -0.3729 | 0.2637 | 0.5687 |
| Y7 | y | -1.2425 | -1.2492 | 1.7296 | -0.7971 | -0.4661 | -0.1279 |
| Y7 | z | -1.8386 | 1.3657 | 1.4515 | -0.6667 | -0.8629 | 0.3052 |
| Y8 | x | -1.2008 | 1.3134 | -2.5754 | 0.5987 | -0.4156 | -0.8903 |
| Y8 | y | -0.1691 | 0.0891 | -2.3325 | 1.3960 | 0.4358 | -0.7979 |
| Y8 | z | 2.2063 | -0.8989 | 1.4423 | 0.3818 | 0.3628 | 0.4879 |
| Y9 | x | 4.7157 | 3.0277 | 0.6131 | 0.8390 | -1.7720 | 1.0843 |
| Y9 | y | 3.2436 | 3.2295 | 0.0738 | 1.2670 | -0.3444 | 0.6305 |
| Y9 | z | 0.7137 | -2.5726 | -4.5970 | 1.1871 | 1.8331 | -0.3711 |
| Y10 | x | -2.4438 | -1.1722 | -0.7855 | 0.0665 | 0.8627 | -0.6470 |
| Y10 | y | -1.2956 | -1.5967 | 0.9256 | 0.3532 | 0.4573 | -0.3431 |
| Y10 | z | 0.9033 | 2.6840 | 4.1159 | 0.3977 | -1.3169 | 0.6224 |
| Y11 | x | 0.5568 | -2.0957 | 1.9749 | -0.9651 | 0.3907 | 0.1656 |
| Y11 | y | -1.3831 | -1.1090 | 0.5708 | -1.4532 | 0.3563 | 0.6328 |
| Y11 | z | -2.8467 | 1.2741 | -1.3973 | -1.0185 | -0.9592 | -0.3111 |
| Y12 | x | 1.1014 | 2.3249 | -0.9456 | 0.9811 | -0.5000 | -0.0959 |
| Y12 | y | 1.4256 | 0.9192 | -1.4903 | 1.6839 | -0.1703 | -0.0080 |
| Y12 | z | 2.3212 | -1.7480 | -1.0402 | -0.4521 | 1.5716 | -0.0182 |
| Ag1 | x | -1.2488 | -1.0750 | 0.1607 | -0.3995 | -0.9817 | -1.0507 |
| Ag1 | y | -1.5003 | 1.1298 | 0.0261 | -0.3234 | 0.1993 | 0.0211 |
| Ag1 | z | -1.9237 | -0.4733 | 3.7510 | -0.4881 | -1.8444 | -1.0259 |
| Ag2 | x | 1.7557 | -0.2152 | -0.6278 | -0.0221 | -0.8672 | -0.7876 |
| Ag2 | y | -0.2854 | 0.1889 | 0.9748 | 0.9243 | 0.7308 | 0.0577 |
| Ag2 | z | 0.4776 | 1.4769 | 0.6293 | 1.2160 | 0.7219 | 0.0671 |
| Au1 | x | -1.4211 | 1.3433 | 2.2019 | 2.0847 | 0.4671 | -0.5302 |
| Au1 | y | -0.3051 | 3.3653 | 1.8481 | 2.5790 | 1.6002 | 0.0631 |
| Au1 | z | 0.2764 | 3.0637 | 1.1684 | 0.6091 | 0.8349 | 1.5109 |
| Au2 | x | -0.3574 | -2.2799 | -4.1576 | -3.0416 | 0.4629 | 0.4206 |
| Au2 | y | 0.0711 | -3.4301 | -4.1081 | -2.9712 | -1.7463 | -0.7655 |
| Au2 | z | -0.3208 | -3.0667 | 0.6060 | -1.1408 | -1.7008 | -1.2940 |

Summing over the atoms with a mode's eigenvector, over the roots of the masses, gives its Raman tensor, in Å²/√amu. A degenerate mode has one for each partner.

| cm⁻¹ | Symmetry | xx | yy | zz | yz | xz | xy |
| --- | --- | --- | --- | --- | --- | --- | --- |
| 14.7 | A | -0.022 | 0.015 | -0.077 | -0.021 | 0.011 | 0.024 |
| 18.8 | A | 0.011 | -0.066 | 0.097 | -0.043 | 0.005 | 0.015 |
| 20.9 | A | -0.047 | 0.045 | 0.003 | 0.073 | -0.012 | 0.068 |
| 21.1 | A | -0.016 | 0.082 | -0.033 | 0.081 | 0.007 | 0.014 |
| 22.1 | A | -0.157 | 0.070 | 0.048 | 0.170 | -0.019 | 0.026 |
| 24.2 | A | -0.157 | -0.023 | -0.019 | 0.081 | -0.007 | 0.014 |
| 25.1 | A | -0.095 | 0.094 | 0.166 | 0.077 | -0.077 | 0.064 |
| 25.9 | A | -0.057 | -0.009 | -0.083 | -0.002 | 0.026 | -0.048 |
| 26.0 | A | 0.092 | -0.060 | -0.100 | -0.153 | 0.036 | -0.070 |
| 27.8 | A | 0.021 | -0.042 | -0.051 | -0.029 | -0.007 | -0.059 |
| 28.1 | A | 0.031 | 0.039 | 0.246 | 0.061 | -0.022 | -0.054 |
| 28.8 | A | -0.128 | -0.051 | 0.061 | -0.106 | 0.031 | 0.048 |
| 29.8 | A | 0.154 | -0.147 | -0.045 | -0.121 | 0.006 | -0.001 |
| 30.7 | A | 0.159 | -0.254 | 0.053 | -0.110 | -0.065 | 0.000 |
| 31.2 | A | 0.017 | -0.162 | -0.077 | -0.051 | 0.033 | -0.040 |
| 32.8 | A | -0.095 | 0.094 | -0.005 | -0.094 | -0.024 | -0.020 |
| 35.0 | A | -0.026 | 0.023 | 0.134 | 0.006 | -0.169 | -0.019 |
| 36.1 | A | 0.091 | 0.096 | 0.113 | -0.070 | -0.013 | -0.053 |
| 36.4 | A | -0.101 | -0.038 | 0.045 | -0.029 | -0.056 | 0.002 |
| 37.1 | A | -0.117 | 0.066 | 0.070 | 0.141 | 0.072 | -0.028 |
| 37.6 | A | -0.052 | 0.027 | -0.080 | -0.028 | 0.039 | 0.021 |
| 38.4 | A | 0.048 | -0.052 | -0.153 | -0.022 | 0.025 | -0.041 |
| 39.3 | A | 0.122 | 0.001 | 0.045 | -0.030 | 0.103 | -0.149 |
| 40.5 | A | -0.131 | 0.062 | 0.170 | 0.149 | -0.137 | 0.078 |
| 41.5 | A | -0.175 | 0.105 | 0.214 | -0.072 | -0.062 | 0.061 |
| 42.1 | A | 0.085 | -0.207 | -0.010 | 0.005 | -0.019 | -0.042 |
| 42.3 | A | -0.049 | 0.075 | 0.030 | 0.075 | 0.085 | 0.051 |
| 43.9 | A | -0.121 | 0.065 | 0.195 | 0.289 | 0.011 | 0.014 |
| 44.8 | A | -0.045 | -0.090 | -0.115 | -0.154 | -0.052 | 0.114 |
| 45.5 | A | -0.050 | 0.050 | -0.045 | 0.110 | 0.160 | 0.039 |
| 46.2 | A | 0.070 | -0.126 | -0.084 | -0.235 | 0.001 | -0.074 |
| 46.8 | A | 0.210 | 0.045 | 0.054 | -0.049 | 0.079 | -0.009 |
| 46.8 | A | 0.015 | -0.098 | 0.037 | 0.039 | -0.049 | -0.016 |
| 47.9 | A | 0.126 | 0.161 | -0.098 | -0.055 | 0.018 | -0.009 |
| 48.2 | A | 0.182 | 0.027 | -0.197 | -0.149 | -0.009 | 0.012 |
| 48.5 | A | 0.046 | -0.018 | -0.176 | -0.036 | -0.122 | 0.089 |
| 49.0 | A | 0.019 | -0.203 | 0.135 | -0.292 | -0.005 | -0.166 |
| 50.0 | A | 0.050 | -0.053 | 0.004 | -0.153 | 0.152 | -0.103 |
| 50.2 | A | -0.188 | 0.104 | 0.280 | 0.031 | -0.051 | -0.089 |
| 51.3 | A | -0.117 | -0.080 | 0.243 | -0.079 | 0.042 | -0.197 |
| 51.4 | A | 0.112 | 0.042 | -0.075 | -0.021 | 0.127 | -0.011 |
| 51.7 | A | 0.079 | -0.149 | 0.030 | -0.171 | -0.010 | -0.162 |
| 52.8 | A | -0.022 | 0.096 | 0.089 | 0.130 | -0.077 | -0.203 |
| 53.3 | A | 0.168 | 0.133 | -0.128 | 0.061 | 0.055 | 0.177 |
| 54.6 | A | 0.080 | -0.173 | 0.041 | 0.052 | -0.152 | 0.109 |
| 54.7 | A | 0.051 | -0.096 | 0.170 | 0.121 | -0.058 | 0.101 |
| 54.8 | A | 0.084 | 0.101 | -0.034 | 0.071 | 0.112 | -0.048 |
| 55.3 | A | -0.095 | 0.063 | -0.049 | 0.026 | -0.005 | -0.027 |
| 55.7 | A | -0.035 | 0.064 | -0.108 | -0.129 | 0.050 | -0.019 |
| 56.8 | A | -0.069 | 0.305 | -0.007 | 0.074 | 0.068 | 0.057 |
| 57.2 | A | -0.139 | -0.103 | -0.134 | -0.099 | 0.060 | -0.017 |
| 58.0 | A | 0.114 | 0.031 | -0.025 | -0.057 | -0.008 | 0.004 |
| 58.8 | A | -0.109 | 0.362 | -0.155 | 0.059 | 0.054 | -0.036 |
| 59.1 | A | 0.031 | -0.067 | -0.079 | -0.150 | -0.029 | -0.200 |
| 59.7 | A | 0.033 | -0.096 | -0.068 | -0.095 | -0.012 | -0.109 |
| 60.3 | A | -0.065 | 0.067 | -0.079 | 0.069 | 0.032 | -0.184 |
| 61.9 | A | 0.085 | -0.065 | 0.124 | 0.266 | -0.425 | 0.658 |
| 64.0 | A | 0.088 | 0.008 | 0.097 | 0.111 | -0.195 | 0.304 |
| 65.5 | A | -0.051 | 0.217 | 0.035 | 0.037 | 0.219 | -0.234 |
| 67.3 | A | 0.086 | -0.006 | 0.204 | 0.140 | -0.072 | 0.143 |
| 67.8 | A | -0.184 | 0.160 | -0.065 | 0.041 | 0.214 | -0.168 |
| 68.5 | A | 0.081 | -0.057 | 0.062 | 0.020 | -0.136 | 0.154 |
| 69.9 | A | -0.033 | -0.182 | -0.161 | -0.058 | -0.048 | 0.022 |
| 71.5 | A | 0.000 | 0.032 | -0.012 | 0.138 | -0.133 | 0.213 |
| 72.2 | A | 0.174 | 0.209 | -0.289 | -0.109 | 0.118 | -0.082 |
| 72.5 | A | -0.037 | 0.033 | 0.276 | 0.329 | 0.032 | 0.161 |
| 73.7 | A | -0.041 | 0.113 | -0.179 | -0.060 | 0.208 | 0.029 |
| 74.0 | A | -0.014 | 0.149 | -0.118 | 0.155 | 0.132 | 0.087 |
| 74.7 | A | 0.032 | 0.020 | -0.058 | -0.034 | 0.100 | -0.038 |
| 77.2 | A | -0.031 | -0.101 | 0.057 | 0.129 | -0.105 | 0.124 |
| 77.7 | A | -0.116 | 0.026 | 0.214 | 0.379 | -0.031 | 0.247 |
| 78.7 | A | 0.017 | 0.014 | 0.008 | 0.078 | 0.074 | 0.145 |
| 80.8 | A | -0.027 | 0.027 | 0.069 | 0.097 | 0.022 | 0.048 |
| 81.8 | A | -0.160 | 0.034 | 0.325 | -0.089 | -0.023 | -0.189 |
| 84.5 | A | 0.090 | 0.057 | 0.153 | 0.135 | -0.055 | 0.061 |
| 85.5 | A | -0.064 | 0.040 | -0.013 | -0.080 | 0.029 | -0.015 |
| 86.9 | A | 0.110 | -0.248 | 0.064 | 0.060 | -0.262 | 0.112 |
| 88.6 | A | -0.079 | -0.040 | -0.011 | 0.103 | -0.128 | -0.012 |
| 89.9 | A | -0.062 | 0.377 | 0.162 | -0.191 | 0.243 | -0.362 |
| 92.3 | A | -0.021 | -0.122 | 0.057 | 0.086 | -0.043 | 0.172 |
| 92.9 | A | -0.013 | -0.195 | 0.022 | 0.142 | -0.145 | 0.282 |
| 93.9 | A | -0.047 | -0.272 | 0.073 | -0.051 | -0.156 | -0.038 |
| 95.2 | A | -0.116 | 0.176 | 0.132 | -0.151 | 0.143 | -0.213 |
| 95.9 | A | -0.002 | -0.487 | -0.140 | 0.084 | -0.244 | 0.249 |
| 97.0 | A | -0.285 | 0.401 | 0.176 | 0.382 | -0.251 | 0.052 |
| 97.8 | A | 0.088 | 0.133 | -0.193 | 0.043 | 0.013 | 0.063 |
| 99.1 | A | 0.172 | -0.143 | 0.058 | -0.143 | -0.203 | 0.001 |
| 99.3 | A | -0.110 | -0.063 | 0.048 | 0.041 | -0.206 | 0.231 |
| 99.8 | A | -0.243 | -0.027 | 0.060 | 0.095 | -0.073 | 0.206 |
| 101.5 | A | 0.060 | 0.085 | -0.043 | 0.130 | 0.045 | 0.218 |
| 101.7 | A | 0.188 | 0.017 | -0.137 | 0.133 | 0.149 | 0.026 |
| 114.9 | A | 0.284 | 0.093 | -0.399 | 0.163 | 0.245 | 0.192 |
| 118.0 | A | 0.009 | -0.117 | -0.157 | -0.036 | -0.046 | 0.023 |
| 119.5 | A | 0.102 | -0.285 | 0.260 | 0.057 | -0.106 | 0.075 |
| 120.6 | A | 0.011 | 0.187 | 0.069 | 0.078 | 0.193 | -0.159 |
| 122.2 | A | 0.163 | -0.009 | 0.171 | -0.054 | 0.098 | -0.394 |
| 122.4 | A | 0.201 | -0.209 | -0.363 | 0.086 | -0.269 | 0.531 |
| 123.7 | A | -0.051 | 0.051 | 0.021 | -0.011 | -0.027 | 0.155 |
| 124.2 | A | -0.010 | -0.407 | -0.004 | 0.025 | -0.368 | 0.262 |
| 124.4 | A | 0.079 | -0.034 | 0.043 | -0.003 | -0.066 | 0.039 |
| 125.0 | A | 0.251 | 0.259 | -0.240 | -0.111 | 0.322 | 0.170 |
| 125.7 | A | 0.028 | 0.042 | 0.090 | -0.034 | 0.173 | 0.177 |
| 126.1 | A | 0.135 | -0.173 | -0.232 | -0.012 | -0.032 | -0.019 |
| 127.6 | A | -0.017 | -0.099 | -0.069 | 0.110 | -0.096 | -0.093 |
| 127.8 | A | 0.030 | -0.196 | -0.011 | 0.008 | -0.361 | 0.017 |
| 128.4 | A | -0.198 | 0.171 | 0.118 | -0.141 | -0.190 | -0.142 |
| 129.0 | A | 0.042 | -0.216 | 0.093 | 0.130 | 0.008 | -0.169 |
| 129.9 | A | -0.289 | -0.181 | 0.070 | 0.155 | 0.038 | 0.187 |
| 130.3 | A | -0.077 | -0.138 | -0.055 | 0.026 | 0.041 | 0.074 |
| 130.8 | A | 0.075 | 0.074 | -0.205 | -0.098 | -0.150 | -0.026 |
| 132.2 | A | 0.150 | 0.146 | -0.118 | -0.202 | 0.119 | -0.039 |
| 133.1 | A | 0.026 | 0.161 | 0.144 | -0.014 | -0.035 | -0.166 |
| 134.3 | A | 0.111 | -0.089 | -0.105 | 0.053 | -0.061 | 0.022 |
| 134.8 | A | -0.029 | -0.092 | 0.042 | 0.090 | -0.049 | -0.030 |
| 135.3 | A | 0.141 | -0.124 | 0.023 | -0.006 | -0.036 | 0.098 |
| 136.2 | A | 0.019 | 0.097 | 0.093 | -0.018 | -0.140 | 0.026 |
| 136.8 | A | 0.250 | 0.047 | -0.091 | 0.014 | 0.037 | 0.023 |
| 138.5 | A | -0.009 | 0.034 | -0.231 | -0.012 | 0.161 | -0.045 |
| 139.2 | A | -0.153 | 0.192 | -0.062 | 0.034 | 0.088 | -0.123 |
| 141.1 | A | -0.112 | 0.057 | 0.051 | -0.091 | 0.001 | -0.181 |
| 144.8 | A | -0.162 | -0.066 | -0.339 | 0.026 | 0.130 | -0.061 |
| 150.5 | A | 0.388 | 0.513 | 0.178 | -0.234 | 0.175 | -0.246 |
| 152.9 | A | 0.354 | 0.442 | 0.237 | -0.163 | 0.184 | -0.239 |
| 153.3 | A | 0.222 | 0.262 | 0.360 | -0.158 | 0.027 | -0.103 |
| 154.1 | A | 1.036 | 1.377 | 0.849 | -0.440 | 0.342 | -0.603 |
| 154.9 | A | 0.262 | 0.547 | 0.100 | 0.153 | 0.095 | -0.166 |
| 155.7 | A | 0.290 | 0.278 | -0.007 | -0.001 | 0.167 | -0.077 |
| 156.1 | A | 0.527 | 0.311 | 0.167 | -0.296 | 0.228 | -0.149 |
| 156.9 | A | -0.747 | -0.872 | -0.679 | 0.182 | -0.282 | 0.348 |
| 157.2 | A | 0.462 | 0.587 | 0.528 | -0.334 | 0.138 | -0.347 |
| 157.7 | A | -1.530 | -1.439 | -1.253 | 0.667 | -0.412 | 0.716 |
| 158.2 | A | 0.506 | 0.279 | 0.294 | -0.207 | 0.131 | -0.056 |
| 159.0 | A | 1.336 | 1.524 | 0.954 | -0.318 | 0.331 | -0.582 |
| 160.0 | A | 0.089 | 0.040 | 0.043 | -0.057 | -0.037 | 0.039 |
| 160.8 | A | 0.446 | 0.454 | 0.571 | -0.349 | 0.136 | -0.234 |
| 161.7 | A | -0.300 | -0.212 | -0.187 | 0.217 | -0.208 | 0.113 |
| 161.8 | A | 0.272 | 0.114 | 0.262 | -0.094 | -0.004 | 0.030 |
| 163.5 | A | -0.161 | -0.157 | -0.101 | -0.047 | -0.152 | 0.085 |
| 164.9 | A | 0.328 | 0.065 | 0.110 | -0.130 | 0.126 | -0.016 |
| 165.7 | A | -0.684 | -0.347 | -0.154 | 0.085 | -0.219 | 0.072 |
| 169.0 | A | 0.015 | -0.026 | -0.163 | -0.040 | 0.028 | -0.016 |
| 171.0 | A | 0.734 | 0.178 | 0.350 | -0.252 | 0.158 | 0.050 |
| 173.5 | A | 0.596 | -0.010 | -0.289 | 0.023 | 0.118 | -0.096 |
| 175.1 | A | 0.201 | 0.318 | 0.381 | -0.124 | 0.012 | 0.032 |
| 176.1 | A | -0.794 | -0.419 | -0.389 | 0.088 | -0.205 | 0.083 |
| 179.3 | A | -0.423 | -0.220 | -0.189 | 0.001 | -0.044 | 0.045 |
| 180.6 | A | -0.526 | -0.436 | -0.834 | 0.271 | -0.115 | -0.037 |
| 181.8 | A | -0.417 | -0.319 | -0.164 | -0.103 | 0.016 | 0.103 |
| 182.9 | A | 0.093 | 0.120 | 0.320 | -0.154 | 0.003 | 0.041 |
| 186.7 | A | -0.233 | -0.039 | -0.639 | 0.266 | 0.034 | 0.152 |
| 187.5 | A | 0.225 | -0.239 | -0.228 | -0.112 | 0.191 | -0.030 |
| 188.9 | A | -0.893 | -0.417 | -0.479 | 0.146 | -0.093 | 0.053 |
| 191.7 | A | -0.918 | -0.362 | 0.117 | -0.058 | -0.187 | 0.198 |
| 193.8 | A | 0.331 | 0.089 | 0.024 | -0.006 | 0.126 | -0.102 |
| 197.7 | A | 1.395 | 1.201 | 0.995 | -0.350 | 0.620 | -0.552 |
| 198.8 | A | -0.375 | 0.064 | -0.069 | 0.195 | -0.204 | 0.026 |
| 202.7 | A | 0.643 | 1.695 | 1.324 | -0.225 | -0.046 | -0.370 |
| 203.8 | A | -0.066 | -0.098 | 0.382 | -0.456 | 0.235 | -0.078 |
| 205.6 | A | 1.327 | 0.457 | -0.267 | 0.336 | 0.289 | -0.091 |
| 207.4 | A | -0.238 | -0.142 | -0.204 | 0.090 | -0.082 | 0.090 |
| 209.5 | A | 0.227 | -0.619 | 0.347 | -0.481 | 0.330 | 0.002 |
| 210.5 | A | 0.341 | -0.744 | 0.095 | 0.006 | 0.132 | 0.116 |
| 210.7 | A | 0.359 | -0.692 | -0.540 | -0.043 | 0.121 | 0.136 |
| 212.1 | A | 0.349 | -0.068 | -0.086 | -0.036 | 0.097 | 0.080 |
| 212.8 | A | 0.036 | 0.351 | 0.225 | 0.075 | -0.191 | 0.113 |
| 214.7 | A | -0.083 | -0.077 | 0.159 | -0.092 | -0.002 | 0.022 |
| 214.8 | A | -0.433 | -0.148 | 0.019 | -0.118 | -0.006 | 0.061 |
| 216.4 | A | -0.139 | -0.373 | -0.477 | -0.090 | 0.064 | -0.169 |
| 220.3 | A | -0.020 | -0.260 | 0.441 | -0.255 | -0.148 | 0.028 |
| 222.9 | A | 0.559 | 0.258 | -0.036 | 0.030 | 0.004 | 0.118 |
| 223.0 | A | 0.509 | 0.494 | 0.387 | 0.006 | -0.138 | 0.107 |
| 224.4 | A | 0.116 | -0.090 | -0.429 | 0.109 | 0.089 | 0.013 |
| 226.0 | A | -0.203 | -0.458 | -0.260 | -0.033 | 0.043 | 0.124 |
| 228.9 | A | -0.227 | 0.193 | -0.157 | -0.152 | -0.124 | 0.022 |
| 232.5 | A | -0.150 | 0.217 | 0.398 | -0.026 | -0.108 | 0.007 |
| 236.2 | A | 0.492 | 0.078 | 0.082 | -0.013 | 0.065 | -0.090 |
| 246.5 | A | -0.024 | 0.330 | 0.311 | 0.031 | -0.031 | -0.111 |

#### The lines of a powder

A powder sees only a tensor's mean a and its anisotropy γ, summed in squares over any partners. The activity, here for each primitive cell, is 45a² + 7γ², and the depolarisation ratio is 3γ²/(45a² + 4γ²), which is 0.75 unless the mode keeps the whole symmetry. For the strongest line, at 158 cm⁻¹ (A), a² = 1.9805 and γ² = 3.4436 Å⁴/amu, so 45a² + 7γ² = 113.23. A line's area is the activity times (ν₀ − ν)⁴ (n + 1)/ν, where ν₀ is the laser's 18,797 cm⁻¹ and n is the mode's occupation, here 0.885 at 300 K. These modes include polar ones. Light that is sent straight back makes a wave along its own path, whose field mixes those modes and moves some of their scattering to other frequencies. So the waves were found for 300 directions, and each one's scattering was shared among the modes that it is made of, with a weight of 1/(1 + (Δ/15 cm⁻¹)⁴) for its distance Δ from each. That usually lowers a polar line's activity, and mixing can raise it. The depolarisation ratios are those of the plain tensors. For this line the activity that is seen becomes 92.26. As the share of the light that is sent straight back, this line's is 38.8 × 10⁻⁹ per cm and steradian.

| cm⁻¹ | Symmetry | a² | γ² | Activity (Å⁴/amu) | Activity seen | Depolarisation | Area (strongest = 100) | Kinetic energy and motion |
| --- | --- | --- | --- | --- | --- | --- | --- | --- |
| 14.7 | A | 0.0008 | 0.0098 | 0.104 | 0.103 | 0.39 | 9.6 | Br 47%, Ag 27%, Au 15% |
| 18.8 | A | 0.0002 | 0.0262 | 0.193 | 0.194 | 0.69 | 11.2 | Br 68% |
| 20.9 | A | 0 | 0.0368 | 0.258 | 0.269 | 0.75 | 12.6 | Br 60% |
| 21.1 | A | 0.0001 | 0.0320 | 0.229 | 0.223 | 0.72 | 10.3 | Br 67%, Y 16% |
| 22.1 | A | 0.0002 | 0.137 | 0.964 | 0.954 | 0.74 | 40.2 | Br 65% |
| 24.2 | A | 0.0044 | 0.0390 | 0.469 | 0.465 | 0.33 | 16.4 | Br 54%, Ag 20% |
| 25.1 | A | 0.0031 | 0.102 | 0.853 | 0.877 | 0.56 | 28.7 | Br 59%, Ag 23% |
| 25.9 | A | 0.0025 | 0.0132 | 0.204 | 0.187 | 0.24 | 5.7 | Br 63% |
| 26.0 | A | 0.0005 | 0.120 | 0.863 | 0.859 | 0.72 | 26.2 | Br 61% |
| 27.8 | A | 0.0006 | 0.0176 | 0.149 | 0.154 | 0.55 | 4.2 | Br 67%, Y 17% |
| 28.1 | A | 0.0111 | 0.0657 | 0.960 | 0.947 | 0.26 | 24.9 | Br 66% |
| 28.8 | A | 0.0015 | 0.0706 | 0.563 | 0.565 | 0.60 | 14.2 | Br 65%, Y 19% |
| 29.8 | A | 0.0002 | 0.115 | 0.809 | 0.821 | 0.74 | 19.3 | Br 57%, Ag 17% |
| 30.7 | A | 0.0002 | 0.187 | 1.32 | 1.33 | 0.74 | 29.6 | Br 62%, Au 17% |
| 31.2 | A | 0.0055 | 0.0400 | 0.526 | 0.506 | 0.30 | 10.9 | Br 50%, Au 28%, Ag 16% |
| 32.8 | A | 0 | 0.0566 | 0.397 | 0.395 | 0.75 | 7.7 | Br 62%, Ag 16% |
| 35.0 | A | 0.0019 | 0.107 | 0.832 | 0.825 | 0.63 | 14.2 | Br 73%, Y 16% |
| 36.1 | A | 0.0100 | 0.0237 | 0.615 | 0.619 | 0.13 | 10.0 | Br 66% |
| 36.4 | A | 0.0010 | 0.0280 | 0.240 | 0.247 | 0.54 | 3.9 | Br 62%, Ag 20% |
| 37.1 | A | 0 | 0.111 | 0.781 | 0.792 | 0.75 | 12.2 | Br 64%, Ag 20% |
| 37.6 | A | 0.0012 | 0.0174 | 0.177 | 0.186 | 0.42 | 2.8 | Br 65% |
| 38.4 | A | 0.0027 | 0.0385 | 0.393 | 0.380 | 0.42 | 5.5 | Br 66%, Y 24% |
| 39.3 | A | 0.0031 | 0.112 | 0.923 | 0.923 | 0.57 | 12.7 | Br 75%, Y 21% |
| 40.5 | A | 0.0011 | 0.211 | 1.53 | 1.47 | 0.71 | 19.1 | Br 77% |
| 41.5 | A | 0.0023 | 0.159 | 1.22 | 1.23 | 0.64 | 15.3 | Br 70%, Y 21% |
| 42.1 | A | 0.0019 | 0.0730 | 0.598 | 0.605 | 0.58 | 7.3 | Br 67%, Y 25% |
| 42.3 | A | 0.0003 | 0.0577 | 0.419 | 0.415 | 0.70 | 5.0 | Br 48%, Au 32% |
| 43.9 | A | 0.0022 | 0.327 | 2.39 | 2.44 | 0.70 | 27.2 | Br 57%, Au 22%, Y 17% |
| 44.8 | A | 0.0069 | 0.122 | 1.17 | 1.14 | 0.46 | 12.2 | Br 68%, Y 18% |
| 45.5 | A | 0.0002 | 0.127 | 0.901 | 0.926 | 0.74 | 9.7 | Br 60%, Y 29% |
| 46.2 | A | 0.0022 | 0.214 | 1.60 | 1.55 | 0.67 | 15.6 | Br 66%, Y 24% |
| 46.8 | A | 0.0106 | 0.0520 | 0.840 | 0.817 | 0.23 | 8.1 | Br 72%, Y 15% |
| 46.8 | A | 0.0002 | 0.0283 | 0.209 | 0.301 | 0.69 | 3.0 | Br 65%, Y 21% |
| 47.9 | A | 0.0039 | 0.0695 | 0.664 | 0.725 | 0.46 | 6.8 | Br 74% |
| 48.2 | A | 0 | 0.176 | 1.23 | 1.09 | 0.75 | 10.2 | Br 82% |
| 48.5 | A | 0.0024 | 0.111 | 0.886 | 0.994 | 0.60 | 9.2 | Br 76%, Y 16% |
| 49.0 | A | 0.0003 | 0.426 | 3.00 | 3.01 | 0.74 | 27.2 | Br 87% |
| 50.0 | A | 0 | 0.179 | 1.26 | 1.20 | 0.75 | 10.4 | Br 77%, Y 19% |
| 50.2 | A | 0.0043 | 0.202 | 1.61 | 1.59 | 0.61 | 13.7 | Br 69%, Y 18% |
| 51.3 | A | 0.0002 | 0.257 | 1.81 | 1.81 | 0.74 | 15.0 | Br 78%, Y 18% |
| 51.4 | A | 0.0007 | 0.0768 | 0.569 | 0.582 | 0.68 | 4.8 | Br 76%, Y 15% |
| 51.7 | A | 0.0002 | 0.210 | 1.48 | 1.46 | 0.74 | 11.9 | Br 78%, Y 17% |
| 52.8 | A | 0.0030 | 0.205 | 1.57 | 1.54 | 0.64 | 12.1 | Br 72% |
| 53.3 | A | 0.0033 | 0.192 | 1.50 | 1.52 | 0.63 | 11.7 | Br 66%, Au 16% |
| 54.6 | A | 0.0003 | 0.170 | 1.20 | 0.972 | 0.74 | 7.2 | Br 84% |
| 54.7 | A | 0.0017 | 0.138 | 1.04 | 1.09 | 0.66 | 8.0 | Br 73%, Y 16% |
| 54.8 | A | 0.0025 | 0.0760 | 0.647 | 0.846 | 0.54 | 6.2 | Br 85% |
| 55.3 | A | 0.0007 | 0.0239 | 0.200 | 0.199 | 0.56 | 1.4 | Br 83% |
| 55.7 | A | 0.0007 | 0.0806 | 0.595 | 0.607 | 0.69 | 4.3 | Br 81% |
| 56.8 | A | 0.0058 | 0.160 | 1.38 | 1.34 | 0.53 | 9.1 | Br 76% |
| 57.2 | A | 0.0158 | 0.0427 | 1.01 | 0.996 | 0.15 | 6.7 | Br 87% |
| 58.0 | A | 0.0016 | 0.0246 | 0.244 | 0.249 | 0.43 | 1.6 | Br 85% |
| 58.8 | A | 0.0011 | 0.268 | 1.92 | 1.89 | 0.72 | 12.1 | Br 85% |
| 59.1 | A | 0.0014 | 0.200 | 1.47 | 1.48 | 0.69 | 9.4 | Br 89% |
| 59.7 | A | 0.0019 | 0.0765 | 0.621 | 0.759 | 0.59 | 4.7 | Br 84% |
| 60.3 | A | 0.0007 | 0.138 | 0.997 | 1.04 | 0.71 | 6.3 | Br 78% |
| 61.9 | A | 0.0023 | 2.08 | 14.7 | 14.5 | 0.74 | 84.6 | Br 89% |
| 64.0 | A | 0.0041 | 0.435 | 3.23 | 3.32 | 0.68 | 18.1 | Br 82% |
| 65.5 | A | 0.0044 | 0.369 | 2.79 | 2.64 | 0.66 | 13.8 | Br 83% |
| 67.3 | A | 0.0090 | 0.169 | 1.59 | 1.74 | 0.47 | 8.7 | Br 85% |
| 67.8 | A | 0.0009 | 0.319 | 2.27 | 2.08 | 0.73 | 10.2 | Br 87% |
| 68.5 | A | 0.0008 | 0.144 | 1.05 | 1.09 | 0.70 | 5.3 | Br 83% |
| 69.9 | A | 0.0158 | 0.0381 | 0.975 | 0.999 | 0.13 | 4.6 | Br 79% |
| 71.5 | A | 0 | 0.247 | 1.73 | 1.81 | 0.75 | 8.1 | Br 87% |
| 72.2 | A | 0.0010 | 0.329 | 2.35 | 2.71 | 0.73 | 11.9 | Br 84% |
| 72.5 | A | 0.0082 | 0.487 | 3.78 | 3.56 | 0.63 | 15.4 | Br 84% |
| 73.7 | A | 0.0013 | 0.207 | 1.51 | 1.52 | 0.70 | 6.4 | Br 83% |
| 74.0 | A | 0 | 0.202 | 1.41 | 1.37 | 0.75 | 5.7 | Br 85% |
| 74.7 | A | 0 | 0.0450 | 0.315 | 0.301 | 0.75 | 1.2 | Br 84% |
| 77.2 | A | 0.0006 | 0.148 | 1.06 | 1.97 | 0.72 | 7.6 | Br 88% |
| 77.7 | A | 0.0017 | 0.699 | 4.97 | 3.63 | 0.73 | 13.8 | Br 88% |
| 78.7 | A | 0.0002 | 0.0976 | 0.691 | 1.13 | 0.74 | 4.2 | Br 81% |
| 80.8 | A | 0.0005 | 0.0435 | 0.328 | 0.265 | 0.66 | 0.9 | Br 80%, Y 17% |
| 81.8 | A | 0.0044 | 0.311 | 2.38 | 2.38 | 0.65 | 8.3 | Br 82%, Y 15% |
| 84.5 | A | 0.0100 | 0.0821 | 1.02 | 1.05 | 0.32 | 3.4 | Br 75%, Y 21% |
| 85.5 | A | 0.0002 | 0.0304 | 0.219 | 0.201 | 0.71 | 0.6 | Br 75%, Y 23% |
| 86.9 | A | 0.0006 | 0.367 | 2.60 | 2.63 | 0.74 | 8.2 | Br 79%, Y 18% |
| 88.6 | A | 0.0019 | 0.0851 | 0.681 | 0.745 | 0.60 | 2.2 | Br 74%, Y 23% |
| 89.9 | A | 0.0253 | 0.825 | 6.91 | 6.84 | 0.56 | 20.0 | Br 79%, Y 18% |
| 92.3 | A | 0.0008 | 0.140 | 1.02 | 0.715 | 0.70 | 2.0 | Br 74%, Y 17% |
| 92.9 | A | 0.0038 | 0.403 | 2.99 | 3.24 | 0.68 | 8.9 | Br 82% |
| 93.9 | A | 0.0067 | 0.177 | 1.54 | 1.55 | 0.53 | 4.2 | Br 73%, Y 18% |
| 95.2 | A | 0.0041 | 0.339 | 2.56 | 2.83 | 0.66 | 7.5 | Br 78%, Y 15% |
| 95.9 | A | 0.0439 | 0.573 | 5.99 | 5.67 | 0.40 | 14.7 | Br 64%, Y 16% |
| 97.0 | A | 0.0095 | 1.00 | 7.45 | 7.49 | 0.68 | 19.1 | Br 71%, Y 21% |
| 97.8 | A | 0.0001 | 0.112 | 0.788 | 0.821 | 0.74 | 2.1 | Br 73%, Y 18% |
| 99.1 | A | 0.0008 | 0.263 | 1.88 | 1.86 | 0.72 | 4.5 | Br 75%, Y 17% |
| 99.3 | A | 0.0017 | 0.312 | 2.26 | 2.17 | 0.71 | 5.3 | Br 78%, Y 16% |
| 99.8 | A | 0.0049 | 0.244 | 1.93 | 1.99 | 0.61 | 4.8 | Br 75% |
| 101.5 | A | 0.0012 | 0.214 | 1.55 | 1.45 | 0.71 | 3.4 | Br 78%, Y 17% |
| 101.7 | A | 0.0005 | 0.201 | 1.43 | 1.68 | 0.73 | 3.9 | Br 55%, Ag 18% |
| 114.9 | A | 0.0001 | 0.743 | 5.20 | 5.13 | 0.75 | 9.6 | Br 62%, Ag 34% |
| 118.0 | A | 0.0078 | 0.0345 | 0.594 | 0.658 | 0.21 | 1.2 | Br 54%, K 43% |
| 119.5 | A | 0.0007 | 0.296 | 2.10 | 2.02 | 0.73 | 3.5 | Br 92% |
| 120.6 | A | 0.0079 | 0.230 | 1.97 | 1.86 | 0.54 | 3.2 | Br 58%, K 37% |
| 122.2 | A | 0.0118 | 0.534 | 4.27 | 6.13 | 0.60 | 10.3 | Br 87% |
| 122.4 | A | 0.0154 | 1.34 | 10.1 | 8.06 | 0.66 | 13.5 | Br 84% |
| 123.7 | A | 0.0001 | 0.0829 | 0.583 | 0.678 | 0.74 | 1.1 | Br 97% |
| 124.2 | A | 0.0196 | 0.773 | 6.29 | 5.96 | 0.58 | 9.8 | Br 94% |
| 124.4 | A | 0.0009 | 0.0274 | 0.230 | 0.850 | 0.55 | 1.4 | Br 96% |
| 125.0 | A | 0.0081 | 0.679 | 5.11 | 4.79 | 0.66 | 7.8 | Br 96% |
| 125.7 | A | 0.0029 | 0.190 | 1.46 | 1.48 | 0.64 | 2.4 | Br 95% |
| 126.1 | A | 0.0081 | 0.121 | 1.21 | 1.30 | 0.43 | 2.1 | Br 95% |
| 127.6 | A | 0.0038 | 0.0950 | 0.835 | 1.37 | 0.52 | 2.1 | Br 96% |
| 127.8 | A | 0.0035 | 0.434 | 3.20 | 2.76 | 0.69 | 4.3 | Br 96% |
| 128.4 | A | 0.0009 | 0.348 | 2.48 | 2.45 | 0.73 | 3.8 | Br 96% |
| 129.0 | A | 0.0007 | 0.219 | 1.56 | 1.74 | 0.72 | 2.7 | Br 98% |
| 129.9 | A | 0.0178 | 0.283 | 2.78 | 2.23 | 0.44 | 3.4 | Br 93% |
| 130.3 | A | 0.0081 | 0.0289 | 0.568 | 1.00 | 0.18 | 1.5 | Br 92% |
| 130.8 | A | 0.0004 | 0.177 | 1.25 | 1.45 | 0.73 | 2.2 | Br 97% |
| 132.2 | A | 0.0035 | 0.241 | 1.84 | 1.59 | 0.64 | 2.3 | Br 96% |
| 133.1 | A | 0.0122 | 0.103 | 1.27 | 1.04 | 0.32 | 1.5 | Br 92% |
| 134.3 | A | 0.0008 | 0.0648 | 0.488 | 0.526 | 0.66 | 0.8 | Br 97% |
| 134.8 | A | 0.0007 | 0.0477 | 0.365 | 0.400 | 0.65 | 0.6 | Br 94% |
| 135.3 | A | 0.0002 | 0.0859 | 0.609 | 0.590 | 0.73 | 0.8 | Br 95% |
| 136.2 | A | 0.0048 | 0.0679 | 0.693 | 0.807 | 0.42 | 1.1 | Br 96% |
| 136.8 | A | 0.0047 | 0.0946 | 0.873 | 0.852 | 0.48 | 1.2 | Br 93% |
| 138.5 | A | 0.0048 | 0.145 | 1.23 | 1.19 | 0.55 | 1.6 | Br 96% |
| 139.2 | A | 0.0001 | 0.168 | 1.18 | 1.30 | 0.75 | 1.7 | Br 96% |
| 141.1 | A | 0 | 0.151 | 1.06 | 1.06 | 0.75 | 1.4 | Br 98% |
| 144.8 | A | 0.0358 | 0.121 | 2.46 | 2.55 | 0.17 | 3.2 | Br 73%, Ag 19% |
| 150.5 | A | 0.130 | 0.523 | 9.49 | 10.9 | 0.20 | 12.8 | K 56%, Br 41% |
| 152.9 | A | 0.119 | 0.385 | 8.04 | 6.64 | 0.17 | 7.6 | Br 82% |
| 153.3 | A | 0.0790 | 0.125 | 4.43 | 5.92 | 0.09 | 6.7 | Br 91% |
| 154.1 | A | 1.18 | 2.24 | 68.9 | 67.9 | 0.11 | 76.5 | Br 88% |
| 154.9 | A | 0.0918 | 0.333 | 6.47 | 5.99 | 0.18 | 6.7 | Br 73%, Y 15% |
| 155.7 | A | 0.0350 | 0.186 | 2.87 | 3.20 | 0.24 | 3.5 | Br 86% |
| 156.1 | A | 0.112 | 0.584 | 9.15 | 9.92 | 0.24 | 10.9 | Br 94% |
| 156.9 | A | 0.587 | 0.729 | 31.5 | 43.7 | 0.07 | 47.7 | Br 92% |
| 157.2 | A | 0.276 | 0.764 | 17.8 | 24.8 | 0.15 | 27.0 | Br 75%, K 17% |
| 157.7 | A | 1.98 | 3.44 | 113 | 92.3 | 0.10 | 100.0 | Br 80% |
| 158.2 | A | 0.130 | 0.237 | 7.49 | 11.0 | 0.10 | 11.9 | Br 84% |
| 159.0 | A | 1.62 | 1.90 | 86.1 | 81.7 | 0.07 | 87.4 | Br 92% |
| 160.0 | A | 0.0033 | 0.0208 | 0.294 | 0.344 | 0.27 | 0.4 | Br 77%, Y 16% |
| 160.8 | A | 0.241 | 0.602 | 15.0 | 13.1 | 0.14 | 13.8 | Br 86% |
| 161.7 | A | 0.0543 | 0.319 | 4.68 | 3.59 | 0.26 | 3.7 | Br 64%, Y 19%, K 16% |
| 161.8 | A | 0.0467 | 0.0526 | 2.47 | 4.39 | 0.07 | 4.5 | Br 49%, K 27%, Y 24% |
| 163.5 | A | 0.0195 | 0.101 | 1.59 | 1.87 | 0.24 | 1.9 | Br 45%, K 31%, Y 24% |
| 164.9 | A | 0.0282 | 0.159 | 2.38 | 3.63 | 0.25 | 3.6 | Br 59%, K 33% |
| 165.7 | A | 0.156 | 0.397 | 9.80 | 8.28 | 0.14 | 8.2 | Br 62%, Y 22%, K 16% |
| 169.0 | A | 0.0034 | 0.0339 | 0.388 | 3.08 | 0.35 | 3.0 | Br 50%, Y 43% |
| 171.0 | A | 0.177 | 0.516 | 11.6 | 8.11 | 0.15 | 7.7 | Y 49%, Br 49% |
| 173.5 | A | 0.0098 | 0.686 | 5.24 | 10.3 | 0.65 | 9.5 | Br 51%, Y 48% |
| 175.1 | A | 0.0901 | 0.0747 | 4.58 | 5.94 | 0.05 | 5.4 | Y 52%, Br 47% |
| 176.1 | A | 0.285 | 0.323 | 15.1 | 10.9 | 0.07 | 9.8 | Y 50%, Br 48% |
| 179.3 | A | 0.0770 | 0.0604 | 3.89 | 8.43 | 0.05 | 7.4 | Y 53%, Br 44% |
| 180.6 | A | 0.358 | 0.395 | 18.9 | 11.1 | 0.07 | 9.6 | Y 53%, Br 43% |
| 181.8 | A | 0.0899 | 0.113 | 4.84 | 7.09 | 0.08 | 6.0 | Y 52%, Br 47% |
| 182.9 | A | 0.0316 | 0.122 | 2.28 | 4.91 | 0.19 | 4.1 | Y 49%, Br 42% |
| 186.7 | A | 0.0924 | 0.567 | 8.12 | 7.92 | 0.26 | 6.5 | Br 50%, Y 47% |
| 187.5 | A | 0.0065 | 0.360 | 2.82 | 3.77 | 0.62 | 3.1 | Y 52%, Br 46% |
| 188.9 | A | 0.356 | 0.299 | 18.1 | 14.3 | 0.05 | 11.4 | Br 54%, Y 43% |
| 191.7 | A | 0.150 | 1.04 | 14.0 | 13.0 | 0.29 | 10.1 | Br 63%, Y 35% |
| 193.8 | A | 0.0219 | 0.157 | 2.08 | 4.60 | 0.29 | 3.5 | Y 52%, Br 47% |
| 197.7 | A | 1.43 | 2.55 | 82.3 | 73.5 | 0.10 | 54.6 | Br 73%, Y 26% |
| 198.8 | A | 0.0161 | 0.393 | 3.48 | 12.6 | 0.51 | 9.2 | Y 58%, Br 40% |
| 202.7 | A | 1.49 | 1.42 | 77.0 | 62.1 | 0.06 | 44.2 | Y 53%, Br 47% |
| 203.8 | A | 0.0053 | 1.02 | 7.41 | 17.7 | 0.71 | 12.5 | Y 53%, Br 45% |
| 205.6 | A | 0.256 | 2.53 | 29.2 | 25.9 | 0.35 | 18.0 | Y 62%, Br 37% |
| 207.4 | A | 0.0379 | 0.0757 | 2.24 | 3.52 | 0.11 | 2.4 | Y 64%, Br 35% |
| 209.5 | A | 0.0002 | 1.85 | 13.0 | 12.8 | 0.75 | 8.7 | Y 62%, Br 37% |
| 210.5 | A | 0.0105 | 1.06 | 7.92 | 8.98 | 0.67 | 6.0 | Y 59%, Br 40% |
| 210.7 | A | 0.0847 | 1.07 | 11.3 | 9.77 | 0.40 | 6.5 | Y 63%, Br 37% |
| 212.1 | A | 0.0042 | 0.233 | 1.82 | 3.11 | 0.62 | 2.1 | Y 65%, Br 35% |
| 212.8 | A | 0.0416 | 0.241 | 3.56 | 3.48 | 0.25 | 2.3 | Y 63%, Br 36% |
| 214.7 | A | 0 | 0.0839 | 0.587 | 2.83 | 0.75 | 1.8 | Y 68%, Br 32% |
| 214.8 | A | 0.0351 | 0.210 | 3.05 | 2.28 | 0.26 | 1.5 | Y 67%, Br 32% |
| 216.4 | A | 0.109 | 0.212 | 6.37 | 3.99 | 0.11 | 2.6 | Y 66%, Br 33% |
| 220.3 | A | 0.0029 | 0.644 | 4.64 | 5.33 | 0.71 | 3.3 | Y 66%, Br 33% |
| 222.9 | A | 0.0678 | 0.310 | 5.22 | 6.84 | 0.22 | 4.2 | Y 67%, Br 32% |
| 223.0 | A | 0.215 | 0.105 | 10.4 | 8.91 | 0.03 | 5.4 | Y 67%, Br 33% |
| 224.4 | A | 0.0181 | 0.288 | 2.83 | 3.50 | 0.44 | 2.1 | Y 69%, Br 30% |
| 226.0 | A | 0.0941 | 0.109 | 5.00 | 4.18 | 0.07 | 2.5 | Y 66%, Br 33% |
| 228.9 | A | 0.0040 | 0.268 | 2.06 | 1.94 | 0.64 | 1.1 | Y 63%, Br 34% |
| 232.5 | A | 0.0240 | 0.271 | 2.98 | 2.63 | 0.38 | 1.5 | Y 68%, Br 32% |
| 236.2 | A | 0.0472 | 0.207 | 3.58 | 2.90 | 0.21 | 1.6 | Br 57%, Au 35%; stretches Au–Br |
| 246.5 | A | 0.0423 | 0.161 | 3.03 | 2.90 | 0.19 | 1.5 | Br 59%, Au 38%; stretches Au–Br |

The Raman tensors are static ones, which hold for a laser well below the crystal's electronic transitions. On its k-mesh, r²SCAN+rVV10 gives a gap of 3.09 eV and a smallest direct gap of 3.10 eV. The r²SCAN run for the field gives a gap of 3.11 eV on its own mesh. The laser's 2.33 eV is 0.76 eV below the smallest calculated gap, where the approach to resonance can already strengthen some lines more than others.

These gaps are only a guide to where absorption starts, since semilocal functionals tend to make gaps too small, a k-mesh can miss the band edges, and excitons are left out. The modes' frequencies and symmetries don't depend on the laser, but the strengths are those of scattering far from resonance, and a spectrum measured with this laser may have different ones.

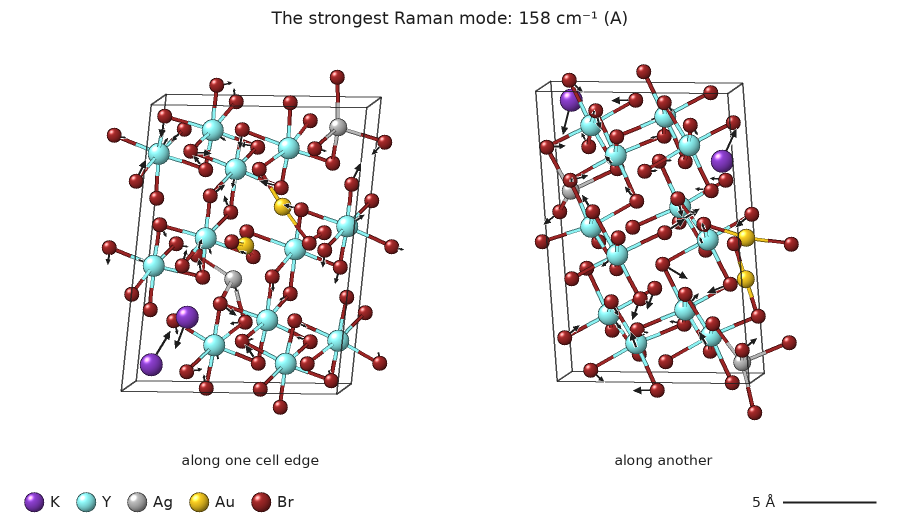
The strongest Raman mode of ordering F2-1 (P1), at 158 cm⁻¹ (A). Its kinetic energy and motion: Br 80%. The arrows give the atoms' displacements, much enlarged and seen along two edges of the cell. Those under 15% of the largest are left out.

With each line a Lorentzian of 6 cm⁻¹, an assumed width, the spectrum's peaks are as follows, in % of the tallest.

| cm⁻¹ | Height |
| --- | --- |
| 26 | 47.0 |
| 28 | 47.0 |
| 49 | 50.6 |
| 62 | 48.4 |
| 72 | 26.2 |
| 96 | 21.3 |
| 124 | 17.8 |
| 158 | 100.0 |
| 174 | 15.0 |
| 180 | 14.1 |
| 198 | 28.3 |
| 203 | 28.5 |
| 223 | 6.7 |
| 246 | 1.2 |

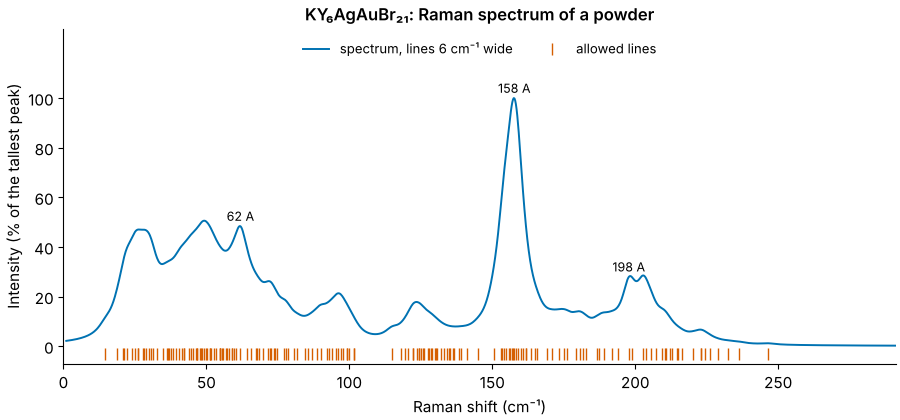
The Stokes Raman spectrum of a powder of ordering F2-1 (P1), for a laser at 532 nm and 300 K, with resonance left out, with an assumed width of 6 cm⁻¹. The ticks mark every real line that symmetry allows.

#### Error bars

The program's estimate of 0.21 Å² is 2% of the largest slope, 14 Å². An area goes as a slope's square, so the strongest lines' areas are within about 4%, and weak lines' less well.

The error bars are numerical, and rounded up. They leave out the functional's own error, which is usually the larger, and all effects of temperature.

### Ordering F2-2 (P1)

#### The Raman tensors

A vibration scatters light if it changes the polarisability. The modes are from r²SCAN+rVV10. Third-order perturbation theory in r²SCAN, in our DFT code, gives how a shift of each atom changes the cell's polarisability. It also gives an estimate of its own error.

It returned these slopes of the polarisability in Å², for a shift of each atom along each axis, and 0.177 Å² as its estimate of any one's error. They were then made to sum to zero over the atoms, and averaged over the symmetry.

| Atom | Shift | xx | yy | zz | yz | xz | xy |
| --- | --- | --- | --- | --- | --- | --- | --- |
| K1 | x | -0.2133 | -0.6336 | -0.2405 | -0.1108 | -0.3359 | 0.1548 |
| K1 | y | -0.3259 | 0.3319 | 0.2560 | -0.1160 | -0.1467 | -0.0948 |
| K1 | z | -0.3114 | 0.3647 | 0.9990 | -0.1100 | -0.5028 | -0.0439 |
| K2 | x | 0.2508 | 0.5261 | 0.1413 | 0.1677 | 0.1273 | -0.4547 |
| K2 | y | -0.1079 | -0.2546 | -0.5680 | 0.2566 | 0.0319 | 0.0738 |
| K2 | z | 0.4627 | 0.1034 | -0.2389 | 0.4263 | 0.3870 | -0.1178 |
| Br1 | x | 0.7542 | 0.2530 | 2.1942 | 2.7197 | -1.6669 | 2.5151 |
| Br1 | y | 3.6851 | 8.6991 | 3.0635 | -0.2266 | 0.9239 | -0.3503 |
| Br1 | z | -2.8677 | -3.5925 | -3.7972 | 0.4649 | 2.1075 | 2.0962 |
| Br2 | x | -4.9422 | -2.7703 | -2.1940 | 1.6276 | 0.2973 | 1.0800 |
| Br2 | y | 1.8834 | 3.8482 | 2.4287 | 0.3443 | 1.7015 | -2.0559 |
| Br2 | z | -0.8518 | 0.1843 | 2.2601 | 1.0243 | -1.3971 | 2.0369 |
| Br3 | x | 3.7489 | 2.3752 | 3.3180 | -2.0511 | 3.2774 | -1.7721 |
| Br3 | y | -2.5743 | -5.7673 | -3.6337 | 3.6042 | -2.1083 | 2.0639 |
| Br3 | z | 3.8658 | 3.9342 | 6.9145 | -2.3147 | 1.6539 | -1.8466 |
| Br4 | x | -1.7583 | 1.0742 | -0.2188 | -1.1210 | 2.0306 | -2.7395 |
| Br4 | y | -4.0929 | -7.7139 | -4.4749 | -0.6786 | -0.7114 | 0.1139 |
| Br4 | z | 2.3510 | 0.5972 | 2.3869 | -2.5686 | -0.9514 | -0.7920 |
| Br5 | x | 0.8022 | 3.2653 | -0.6347 | -0.9306 | 0.6073 | -1.0947 |
| Br5 | y | -1.8118 | -3.0597 | -2.4270 | 1.6711 | -0.7506 | 2.0241 |
| Br5 | z | 1.5799 | 2.9801 | 4.7143 | -1.7656 | -1.4421 | -0.3738 |
| Br6 | x | 4.9997 | 3.5922 | 1.7908 | -2.3746 | 0.8286 | 0.8074 |
| Br6 | y | 0.0989 | -1.3719 | -0.4663 | 0.7841 | -2.7177 | 3.0615 |
| Br6 | z | 2.6992 | 1.4852 | 1.3939 | 0.3061 | 0.1535 | -2.0424 |
| Br7 | x | 2.5490 | 3.0822 | -0.5336 | -1.7812 | 2.1532 | -0.6928 |
| Br7 | y | -1.6217 | -2.8117 | -2.4044 | 0.7182 | -1.9676 | 2.7823 |
| Br7 | z | 2.3991 | 1.4687 | 3.6833 | -1.5731 | -1.3969 | -2.0476 |
| Br8 | x | 5.6846 | 2.6323 | 1.2562 | -1.3127 | 2.0107 | 0.1211 |
| Br8 | y | -0.3278 | -1.6063 | -1.1680 | 1.7196 | -1.7706 | 2.0317 |
| Br8 | z | 2.5407 | 1.8090 | -1.2238 | -0.1658 | 0.2282 | -1.4369 |
| Br9 | x | -1.3169 | -3.0245 | 0.6563 | 1.5509 | -1.8520 | 1.0570 |
| Br9 | y | 1.9257 | 1.7161 | 2.2504 | -0.7433 | 2.1486 | -2.6260 |
| Br9 | z | -2.5541 | -2.2897 | -3.7477 | 1.8593 | 1.6999 | 1.7743 |
| Br10 | x | -11.3909 | -2.5129 | -1.3630 | 1.3648 | -3.1288 | 0.9798 |
| Br10 | y | 1.9026 | 0.7415 | 0.9218 | -1.3131 | 1.9682 | -1.5447 |
| Br10 | z | -4.4404 | -1.5440 | 1.2923 | 0.1186 | 0.2886 | 2.1626 |
| Br11 | x | -1.0962 | -2.6935 | 0.2678 | 0.8816 | -0.9406 | 1.2546 |
| Br11 | y | 1.7720 | 0.9548 | 2.3945 | -1.6576 | 0.7646 | -2.0287 |
| Br11 | z | -1.5520 | -2.5382 | -6.5848 | 1.7209 | 1.2502 | 0.5177 |
| Br12 | x | -4.9576 | -2.8279 | -2.5084 | 1.2609 | -2.2839 | 0.1245 |
| Br12 | y | 0.9815 | 0.9671 | 3.4101 | -1.4109 | 1.8261 | -2.6472 |
| Br12 | z | -2.4334 | -1.7034 | -1.6925 | 1.4009 | -0.4360 | 1.6227 |
| Br13 | x | -0.3998 | -2.9296 | -1.3054 | 1.3826 | -0.9424 | 0.9972 |
| Br13 | y | 2.3894 | 6.7621 | 2.6797 | 1.4555 | 0.8385 | -1.7167 |
| Br13 | z | -1.8901 | 0.9620 | 0.9027 | 1.4815 | -0.5641 | 1.3788 |
| Br14 | x | 0.9787 | 3.2292 | 1.3683 | -1.3309 | 0.4317 | -0.7409 |
| Br14 | y | -2.1261 | -7.1655 | -2.7025 | -1.3215 | -0.6686 | 1.9922 |
| Br14 | z | 1.2519 | -0.9321 | -0.4303 | -1.5012 | 0.4311 | -1.3956 |
| Br15 | x | 0.0748 | -1.4650 | 0.8306 | 1.4206 | -1.4060 | 1.6461 |
| Br15 | y | 3.1378 | 3.4144 | 4.1994 | -0.3072 | 1.2424 | -1.6344 |
| Br15 | z | -1.2540 | -0.4066 | -4.0540 | 2.2156 | 0.9304 | 1.3298 |
| Br16 | x | -5.2853 | -4.6416 | -1.5944 | 2.2383 | -1.3388 | 0.5661 |
| Br16 | y | 1.2878 | 2.7046 | 2.4686 | -0.0509 | 2.4940 | -3.2558 |
| Br16 | z | -1.5338 | 0.3965 | -0.0221 | 1.9675 | -0.7165 | 2.2333 |
| Br17 | x | 5.0111 | 3.4886 | 1.9115 | -1.4144 | -0.3145 | -1.0385 |
| Br17 | y | -1.9561 | -4.7624 | -2.0864 | -0.3762 | -1.6270 | 2.1781 |
| Br17 | z | 0.3598 | -0.0491 | -2.1486 | -1.4773 | 1.4428 | -2.0009 |
| Br18 | x | -0.0903 | 1.8603 | -0.4441 | -1.4145 | 2.3701 | -1.7635 |
| Br18 | y | -2.9012 | -6.7697 | -2.7622 | -0.5003 | -0.9438 | 1.9552 |
| Br18 | z | 3.4786 | 1.6890 | 2.3720 | -1.7644 | -0.6912 | -1.1325 |
| Br19 | x | 1.1993 | 2.4605 | 0.0647 | -0.9526 | 0.7318 | -1.2203 |
| Br19 | y | -2.1114 | -0.1261 | -2.4832 | 1.7836 | -0.9349 | 1.9421 |
| Br19 | z | 1.4957 | 2.6069 | 6.9800 | -1.5076 | -1.0605 | -0.5642 |
| Br20 | x | 5.4158 | 2.5609 | 1.7402 | -0.8193 | 2.0200 | -0.2515 |
| Br20 | y | -1.4244 | -1.3604 | -3.2005 | 0.8819 | -1.4986 | 2.6281 |
| Br20 | z | 1.8598 | 1.3180 | -1.0881 | -1.1736 | -0.0998 | -1.6786 |
| Br21 | x | 0.6843 | 3.0860 | 0.8227 | -1.4420 | 1.1195 | -1.9019 |
| Br21 | y | -2.9194 | -0.0371 | -1.7613 | 1.2747 | -1.8746 | 2.0978 |
| Br21 | z | 2.7835 | 2.8886 | 5.1088 | -1.1465 | -0.1450 | -0.5059 |
| Br22 | x | 9.4359 | 2.6679 | 1.1146 | -1.2502 | 2.6745 | -0.1075 |
| Br22 | y | -1.2135 | -0.9790 | -0.7916 | 1.4837 | -1.6532 | 1.9237 |
| Br22 | z | 3.9650 | 1.4834 | -0.3661 | 0.0027 | -0.1402 | -1.4211 |
| Br23 | x | -0.2939 | -2.5597 | -0.0889 | 1.5142 | -2.1038 | 1.7899 |
| Br23 | y | 2.7919 | 1.6781 | 2.1968 | -1.0683 | 1.6200 | -1.6024 |
| Br23 | z | -3.0919 | -2.0264 | -4.6589 | 1.7456 | 1.3662 | 1.0628 |
| Br24 | x | -5.9183 | -2.9398 | -0.8024 | 1.5244 | -2.0599 | 0.2217 |
| Br24 | y | 0.1698 | 1.7531 | 0.4382 | -1.9015 | 1.8682 | -2.1445 |
| Br24 | z | -2.6922 | -2.1861 | 0.1168 | -0.6325 | 0.1747 | 1.3554 |
| Br25 | x | -0.8622 | -2.2920 | 0.7793 | 1.5279 | -0.3751 | 1.1157 |
| Br25 | y | 2.3102 | 2.0419 | 2.8629 | -1.5611 | 1.0193 | -1.5650 |
| Br25 | z | -1.2002 | -3.1708 | -5.0790 | 2.3336 | 1.3428 | 0.8799 |
| Br26 | x | -3.0450 | -3.9452 | -0.9832 | 2.1529 | -1.1516 | -0.3192 |
| Br26 | y | 0.1458 | 1.2456 | 2.0224 | -0.4276 | 1.9869 | -3.3507 |
| Br26 | z | -2.6375 | -0.9176 | -0.5989 | 1.5086 | 0.2903 | 1.8608 |
| Br27 | x | -0.1232 | -3.0663 | -0.9151 | 1.3409 | -0.6422 | 1.0082 |
| Br27 | y | 2.4180 | 6.8637 | 2.5826 | 1.1586 | 0.7689 | -1.7891 |
| Br27 | z | -1.5959 | 0.8436 | -0.0490 | 1.4672 | -0.1504 | 1.2826 |
| Br28 | x | 1.1369 | 2.9370 | 1.4338 | -1.7976 | 0.7248 | -0.8641 |
| Br28 | y | -2.7521 | -6.0851 | -2.6976 | -1.2556 | -0.9514 | 2.1405 |
| Br28 | z | 1.4657 | -0.6923 | -1.1618 | -1.3292 | 0.6235 | -1.6422 |
| Br29 | x | -11.0115 | -5.0932 | -3.3711 | 0.9919 | -2.2360 | 1.1972 |
| Br29 | y | 3.4405 | 4.5044 | 3.0579 | -0.2266 | 1.0474 | -3.8933 |
| Br29 | z | -3.6110 | -1.1373 | -2.4514 | 2.3995 | -1.9513 | 1.4679 |
| Br30 | x | -2.3734 | -5.8543 | -2.7916 | 2.3237 | -1.2724 | 3.1543 |
| Br30 | y | 3.7117 | 12.3075 | 8.2165 | -1.6190 | 1.7729 | -2.2917 |
| Br30 | z | -2.2931 | -4.5551 | -7.1923 | 4.5122 | -2.0500 | 2.1826 |
| Br31 | x | 2.5373 | 4.9366 | -0.2821 | -1.5681 | 1.0222 | -0.5971 |
| Br31 | y | -1.2426 | -4.2991 | -2.8373 | 0.1222 | -2.1677 | 2.5602 |
| Br31 | z | 0.5369 | -1.2540 | -2.5052 | -2.1238 | -0.0908 | -2.4984 |
| Br32 | x | 14.2398 | 5.6598 | 3.9317 | -0.6379 | 2.5361 | -2.5825 |
| Br32 | y | -5.7014 | -7.2024 | -4.8939 | 0.1759 | -1.3647 | 4.0778 |
| Br32 | z | 4.2995 | 1.5533 | 2.6046 | -2.2746 | 1.7224 | -1.7026 |
| Br33 | x | 0.6797 | 2.2323 | -0.3067 | -1.2449 | 0.7836 | -1.3015 |
| Br33 | y | -1.8766 | -0.7444 | -2.0683 | 1.5192 | -1.2390 | 1.9268 |
| Br33 | z | 1.4627 | 2.7578 | 5.5193 | -1.9782 | -1.1915 | -0.7966 |
| Br34 | x | 4.9687 | 5.8701 | 1.5656 | -3.1084 | 1.7760 | 0.4599 |
| Br34 | y | 0.1598 | -1.0696 | -2.8740 | 1.2562 | -2.5664 | 3.8550 |
| Br34 | z | 2.2476 | 3.3935 | 1.4811 | -2.8976 | 0.3622 | -2.2545 |
| Br35 | x | 0.9012 | 2.8513 | 0.1097 | -1.7234 | 1.3752 | -1.2923 |
| Br35 | y | -2.3466 | -2.8559 | -3.3215 | 1.3017 | -1.7724 | 1.4140 |
| Br35 | z | 0.6701 | 1.5682 | 3.7990 | -2.4570 | -0.7946 | -1.5495 |
| Br36 | x | 6.3525 | 3.1022 | 0.7750 | -1.2872 | 1.6414 | -0.5015 |
| Br36 | y | -0.3641 | -1.1440 | -0.2182 | 1.7260 | -1.7957 | 2.0227 |
| Br36 | z | 2.7864 | 2.2103 | 0.9981 | 0.3800 | -0.1299 | -1.3395 |
| Br37 | x | -1.0618 | -3.0296 | 0.4333 | 1.4099 | -1.4243 | 1.0232 |
| Br37 | y | 2.1212 | 1.8111 | 3.7060 | -1.6854 | 1.8263 | -1.7541 |
| Br37 | z | -1.1792 | -2.1301 | -4.4514 | 1.9039 | 0.7563 | 1.2680 |
| Br38 | x | -7.2054 | -2.7338 | -0.9311 | 1.0667 | -2.0303 | 0.7407 |
| Br38 | y | 0.8690 | 1.5375 | 0.7352 | -1.5623 | 1.8464 | -2.1105 |
| Br38 | z | -3.2858 | -1.8420 | -0.3474 | 0.2265 | -0.1285 | 1.5834 |
| Br39 | x | -1.3414 | -2.8399 | -0.0052 | 0.8819 | -0.7196 | 1.1114 |
| Br39 | y | 1.6483 | -0.1094 | 2.3782 | -2.4469 | 1.3299 | -2.5758 |
| Br39 | z | -1.3409 | -3.1088 | -6.0132 | 1.9161 | 1.0088 | 0.7231 |
| Br40 | x | -7.1184 | -3.3985 | -1.2157 | 0.7199 | -1.8948 | 0.2692 |
| Br40 | y | 1.4626 | 1.3865 | 1.9148 | -1.3376 | 1.0939 | -3.0355 |
| Br40 | z | -1.7985 | -1.8440 | 1.8626 | 0.6774 | 0.1174 | 1.4840 |
| Br41 | x | -0.9052 | -3.7033 | -1.4363 | 1.5561 | -0.7855 | 0.6670 |
| Br41 | y | 2.4178 | 7.5054 | 2.0780 | 1.4240 | 0.8269 | -3.1710 |
| Br41 | z | -1.4022 | 1.0706 | 0.6539 | 1.4770 | -0.5284 | 1.6546 |
| Br42 | x | -0.0936 | 3.7405 | 0.5202 | -1.3940 | 0.9871 | -1.4277 |
| Br42 | y | -3.0076 | -6.8860 | -2.0246 | -1.2726 | -0.7712 | 2.2801 |
| Br42 | z | 1.8691 | -1.1115 | -0.4919 | -1.3604 | 0.0744 | -1.3551 |
| Y1 | x | 2.0983 | 2.6852 | 0.0460 | 0.7942 | -0.7385 | 0.6299 |
| Y1 | y | 2.3760 | 2.4373 | -0.2565 | 0.9153 | -0.1959 | 0.3162 |
| Y1 | z | 0.5958 | -1.8266 | -1.3478 | 0.0686 | 1.5649 | -0.2934 |
| Y2 | x | 0.3060 | -0.9905 | 0.9982 | -1.0504 | 0.5621 | 0.1590 |
| Y2 | y | -0.6957 | 2.3819 | 1.0694 | 0.1203 | 0.2546 | 0.6080 |
| Y2 | z | -2.8118 | 2.1619 | -0.1937 | -0.2785 | -0.7629 | 0.0875 |
| Y3 | x | -0.1829 | -1.6720 | 2.1932 | -0.5882 | 0.7137 | 0.2110 |
| Y3 | y | -0.7722 | 0.1821 | 2.0558 | -1.2924 | 0.0243 | 0.8302 |
| Y3 | z | -1.6280 | 1.8511 | 2.7659 | 0.1597 | -1.6874 | 0.0150 |
| Y4 | x | 0.3714 | 1.3592 | -1.0907 | 0.8999 | -0.6487 | -1.1273 |
| Y4 | y | 0.2965 | -0.1226 | -1.6732 | 0.5340 | -0.0776 | -0.9918 |
| Y4 | z | 3.2752 | -1.7717 | -1.9517 | -0.1034 | 1.2006 | -0.0748 |
| Y5 | x | -1.9487 | -0.5736 | -1.6743 | 0.5878 | -1.5272 | -1.0059 |
| Y5 | y | 0.4341 | -1.5216 | -1.7677 | -0.1052 | 0.4969 | -0.1412 |
| Y5 | z | 2.3064 | -1.7967 | -0.2122 | -1.0082 | 0.0866 | -0.2538 |
| Y6 | x | 0.0570 | -0.8323 | 0.1712 | -0.9380 | 1.0575 | -0.2140 |
| Y6 | y | -2.1046 | -5.7116 | -0.3154 | -1.8510 | 0.7929 | -0.0189 |
| Y6 | z | -0.7487 | 2.0106 | 3.0968 | -0.5169 | -0.2128 | 0.7233 |
| Y7 | x | -1.6156 | -1.1854 | 0.3277 | -0.3882 | 0.6790 | 0.1933 |
| Y7 | y | -1.1156 | -0.5997 | 1.9347 | -0.6169 | -0.1920 | -0.2394 |
| Y7 | z | -1.9033 | 1.4662 | 1.7391 | -0.4022 | -1.1343 | 0.2351 |
| Y8 | x | -0.1981 | 2.3920 | -2.2454 | 0.9838 | -0.5677 | -0.2107 |
| Y8 | y | 1.4800 | 0.6506 | -1.8909 | 2.0600 | -0.0250 | -0.4086 |
| Y8 | z | 2.1852 | -1.2918 | -0.3525 | 0.8173 | 1.1699 | 0.3822 |
| Y9 | x | 3.6187 | 1.9840 | 1.0495 | 0.9246 | -1.6916 | 0.5822 |
| Y9 | y | 2.2748 | 4.3401 | 0.0542 | 1.0711 | -0.0751 | 1.4214 |
| Y9 | z | 0.0672 | -1.7145 | -3.2469 | 1.0201 | 1.3017 | -0.5495 |
| Y10 | x | -3.7805 | -1.8428 | -1.2739 | -0.0976 | 1.0730 | -0.0122 |
| Y10 | y | -0.8145 | -0.5632 | -0.5188 | -0.1495 | -0.3970 | -0.1908 |
| Y10 | z | -0.5148 | 0.2715 | 1.3687 | 0.6051 | -1.3037 | -0.2008 |
| Y11 | x | 1.0540 | -2.5196 | 1.8930 | -1.1561 | 0.3951 | 0.3124 |
| Y11 | y | -1.5199 | -0.6070 | 0.2221 | -1.3178 | 0.6034 | 0.7154 |
| Y11 | z | -3.3153 | 1.5130 | -1.1931 | -1.0128 | -0.7917 | -0.6438 |
| Y12 | x | 0.5694 | 1.1985 | -1.1708 | 1.1729 | -0.4982 | -0.2370 |
| Y12 | y | 1.5260 | 0.4036 | -1.1778 | 0.5384 | -0.0163 | 0.4903 |
| Y12 | z | 1.9399 | -1.3046 | -0.3878 | -0.2758 | 0.8973 | -0.0735 |
| Ag1 | x | -0.2291 | -0.9676 | 0.2466 | 0.1176 | 0.0440 | -0.4122 |
| Ag1 | y | -1.2271 | -0.0766 | 0.0635 | -0.1705 | 0.1304 | -0.4084 |
| Ag1 | z | -0.9687 | 0.1980 | 2.0538 | 0.0210 | -0.7300 | -0.5549 |
| Ag2 | x | 1.7475 | -0.0429 | -0.3377 | -0.2436 | -0.8999 | -0.3593 |
| Ag2 | y | -0.1222 | 1.1128 | 0.8336 | 0.7103 | 0.6780 | 0.1348 |
| Ag2 | z | 0.1023 | 1.1970 | 1.2313 | 0.5070 | -0.0245 | -0.1237 |
| Au1 | x | -1.4394 | 0.7127 | 2.0689 | 2.0126 | 0.4554 | -0.8409 |
| Au1 | y | -1.0010 | 3.0784 | 1.5001 | 2.5404 | 1.6003 | -0.7354 |
| Au1 | z | 0.6908 | 3.6633 | 1.2520 | 0.4925 | 0.3873 | 1.5002 |
| Au2 | x | -0.0290 | -2.2342 | -4.0607 | -3.5891 | 0.9708 | 0.9339 |
| Au2 | y | 1.0603 | -3.9777 | -4.5298 | -2.5812 | -2.5466 | -1.2892 |
| Au2 | z | 0.1142 | -3.2634 | -0.2703 | -1.5078 | -1.8140 | -1.5942 |

Summing over the atoms with a mode's eigenvector, over the roots of the masses, gives its Raman tensor, in Å²/√amu. A degenerate mode has one for each partner.

| cm⁻¹ | Symmetry | xx | yy | zz | yz | xz | xy |
| --- | --- | --- | --- | --- | --- | --- | --- |
| 12.4 | A | 0.054 | -0.009 | -0.114 | -0.006 | 0.045 | -0.039 |
| 16.1 | A | 0.095 | -0.055 | -0.015 | -0.018 | 0.010 | -0.033 |
| 16.9 | A | -0.045 | 0.058 | -0.081 | 0.032 | -0.029 | 0.027 |
| 20.0 | A | -0.083 | -0.010 | -0.013 | 0.125 | -0.052 | -0.009 |
| 21.0 | A | 0.007 | -0.068 | 0.054 | -0.024 | -0.016 | -0.021 |
| 22.3 | A | 0.104 | -0.062 | 0.007 | -0.084 | 0.034 | -0.011 |
| 24.2 | A | 0.144 | -0.047 | -0.153 | -0.131 | 0.017 | -0.014 |
| 25.5 | A | 0.100 | -0.061 | 0.053 | -0.119 | 0.035 | -0.027 |
| 26.8 | A | 0.042 | -0.058 | 0.097 | 0.071 | -0.038 | -0.067 |
| 27.9 | A | -0.145 | 0.067 | -0.019 | -0.008 | -0.019 | 0.073 |
| 28.3 | A | 0.050 | -0.032 | -0.079 | 0.032 | -0.041 | -0.102 |
| 28.8 | A | -0.043 | 0.211 | 0.005 | 0.161 | 0.003 | 0.022 |
| 29.5 | A | -0.055 | 0.159 | 0.138 | 0.000 | -0.095 | 0.022 |
| 30.3 | A | 0.069 | -0.020 | 0.009 | 0.126 | -0.002 | -0.005 |
| 30.8 | A | 0.031 | 0.131 | 0.034 | -0.072 | -0.036 | -0.001 |
| 33.6 | A | -0.059 | -0.198 | -0.053 | -0.038 | 0.044 | 0.077 |
| 34.0 | A | -0.035 | 0.165 | 0.064 | 0.191 | -0.017 | 0.090 |
| 34.5 | A | -0.103 | 0.002 | 0.045 | -0.050 | -0.095 | -0.048 |
| 35.4 | A | 0.114 | -0.083 | 0.031 | 0.017 | 0.004 | -0.095 |
| 36.6 | A | 0.011 | -0.165 | 0.059 | -0.012 | -0.017 | -0.032 |
| 37.8 | A | 0.231 | 0.079 | -0.116 | -0.049 | 0.035 | 0.003 |
| 38.9 | A | 0.031 | -0.094 | -0.075 | -0.085 | -0.003 | 0.006 |
| 39.3 | A | -0.047 | -0.052 | -0.066 | 0.088 | 0.006 | 0.080 |
| 39.7 | A | 0.127 | -0.154 | -0.195 | 0.011 | 0.073 | 0.056 |
| 41.1 | A | -0.051 | 0.122 | -0.008 | 0.089 | -0.115 | 0.159 |
| 42.1 | A | 0.032 | -0.068 | -0.087 | -0.021 | 0.101 | -0.112 |
| 43.1 | A | -0.069 | 0.007 | 0.260 | 0.157 | 0.080 | -0.135 |
| 43.8 | A | -0.077 | 0.058 | -0.052 | -0.181 | -0.080 | -0.015 |
| 44.7 | A | 0.013 | -0.185 | 0.046 | -0.223 | 0.012 | 0.006 |
| 45.5 | A | -0.040 | -0.045 | 0.155 | 0.001 | -0.069 | 0.012 |
| 45.8 | A | 0.123 | 0.095 | -0.153 | -0.015 | 0.030 | 0.109 |
| 46.0 | A | 0.145 | 0.019 | 0.121 | -0.123 | -0.072 | -0.100 |
| 47.0 | A | 0.050 | -0.078 | 0.018 | 0.088 | 0.024 | 0.108 |
| 47.3 | A | 0.011 | 0.084 | -0.025 | 0.259 | 0.058 | -0.007 |
| 47.9 | A | 0.121 | 0.027 | -0.084 | -0.110 | 0.023 | -0.030 |
| 48.2 | A | -0.280 | -0.053 | 0.202 | 0.196 | -0.146 | 0.017 |
| 48.8 | A | 0.024 | -0.257 | 0.123 | -0.237 | -0.087 | -0.125 |
| 49.2 | A | -0.144 | 0.007 | 0.163 | -0.003 | -0.012 | -0.027 |
| 50.1 | A | -0.185 | 0.061 | 0.255 | 0.058 | -0.153 | 0.059 |
| 50.8 | A | 0.061 | 0.083 | -0.220 | -0.109 | -0.057 | -0.021 |
| 51.1 | A | 0.046 | -0.158 | 0.108 | -0.121 | -0.104 | -0.200 |
| 51.3 | A | -0.127 | 0.133 | 0.003 | 0.069 | 0.081 | 0.042 |
| 52.6 | A | -0.067 | -0.015 | -0.110 | -0.125 | 0.027 | 0.131 |
| 53.4 | A | 0.086 | 0.096 | -0.074 | 0.108 | -0.091 | -0.079 |
| 53.6 | A | -0.071 | 0.048 | 0.215 | 0.036 | 0.049 | -0.071 |
| 54.2 | A | 0.067 | 0.033 | -0.168 | -0.131 | 0.061 | 0.118 |
| 55.0 | A | -0.032 | -0.007 | 0.044 | -0.117 | 0.008 | -0.151 |
| 55.5 | A | -0.029 | 0.015 | 0.107 | 0.075 | -0.063 | -0.031 |
| 56.5 | A | -0.070 | 0.028 | 0.012 | 0.027 | 0.030 | -0.150 |
| 57.1 | A | -0.046 | -0.160 | 0.089 | -0.164 | 0.013 | -0.003 |
| 57.7 | A | 0.143 | -0.243 | 0.006 | -0.200 | -0.068 | -0.257 |
| 58.8 | A | -0.134 | -0.188 | -0.147 | 0.005 | 0.030 | -0.126 |
| 59.4 | A | 0.200 | -0.069 | 0.012 | -0.086 | -0.103 | 0.296 |
| 60.3 | A | 0.092 | -0.257 | 0.124 | 0.020 | -0.212 | 0.128 |
| 61.3 | A | -0.031 | -0.193 | 0.036 | -0.102 | 0.052 | -0.230 |
| 62.6 | A | 0.108 | -0.245 | -0.138 | 0.051 | -0.396 | 0.329 |
| 63.4 | A | 0.120 | -0.185 | 0.102 | -0.021 | -0.273 | 0.188 |
| 64.4 | A | 0.201 | 0.016 | 0.206 | 0.290 | -0.236 | 0.454 |
| 65.9 | A | -0.147 | 0.186 | 0.175 | 0.160 | -0.038 | -0.043 |
| 67.0 | A | -0.067 | 0.168 | -0.035 | 0.074 | 0.141 | 0.075 |
| 68.0 | A | -0.056 | 0.091 | -0.043 | -0.121 | 0.141 | -0.378 |
| 69.2 | A | 0.024 | 0.077 | -0.258 | -0.280 | 0.208 | -0.325 |
| 71.4 | A | -0.063 | 0.102 | 0.051 | 0.082 | 0.047 | 0.119 |
| 72.1 | A | 0.004 | -0.034 | -0.199 | -0.202 | -0.143 | 0.080 |
| 72.8 | A | -0.206 | 0.008 | -0.075 | -0.064 | 0.230 | -0.109 |
| 73.0 | A | 0.067 | 0.085 | -0.100 | -0.103 | 0.038 | 0.012 |
| 73.6 | A | 0.083 | 0.080 | -0.163 | -0.161 | 0.167 | -0.148 |
| 75.4 | A | -0.018 | 0.118 | 0.256 | 0.223 | 0.009 | 0.117 |
| 77.5 | A | 0.217 | 0.086 | -0.419 | -0.286 | 0.173 | -0.134 |
| 78.0 | A | -0.005 | -0.039 | 0.109 | -0.026 | -0.110 | -0.010 |
| 79.2 | A | 0.086 | -0.213 | 0.012 | -0.109 | -0.143 | -0.130 |
| 80.4 | A | 0.044 | -0.054 | 0.081 | -0.060 | -0.094 | -0.163 |
| 81.4 | A | -0.054 | -0.028 | 0.094 | -0.062 | -0.128 | -0.072 |
| 81.8 | A | -0.160 | -0.103 | 0.229 | 0.153 | 0.041 | -0.093 |
| 82.6 | A | -0.033 | 0.117 | -0.077 | 0.123 | 0.160 | -0.023 |
| 84.5 | A | 0.044 | -0.087 | -0.149 | -0.054 | 0.079 | -0.086 |
| 86.1 | A | -0.102 | 0.111 | 0.127 | -0.070 | 0.075 | -0.248 |
| 87.7 | A | 0.150 | 0.024 | -0.056 | -0.124 | 0.058 | -0.214 |
| 89.6 | A | -0.057 | 0.021 | 0.127 | -0.059 | 0.024 | -0.204 |
| 90.9 | A | -0.046 | 0.155 | -0.098 | -0.055 | 0.141 | -0.151 |
| 91.3 | A | 0.133 | 0.017 | 0.043 | -0.153 | 0.037 | -0.176 |
| 91.9 | A | -0.070 | 0.075 | 0.051 | -0.048 | 0.088 | -0.265 |
| 93.4 | A | 0.052 | 0.047 | 0.061 | 0.043 | 0.072 | -0.012 |
| 95.1 | A | -0.165 | -0.222 | 0.051 | 0.087 | -0.088 | 0.213 |
| 96.2 | A | 0.094 | 0.560 | -0.038 | 0.050 | 0.469 | -0.383 |
| 97.2 | A | -0.227 | 0.332 | -0.042 | 0.369 | -0.122 | 0.212 |
| 97.9 | A | 0.020 | -0.214 | 0.004 | -0.189 | 0.157 | -0.045 |
| 99.2 | A | -0.142 | 0.080 | 0.117 | 0.002 | 0.005 | -0.059 |
| 99.5 | A | 0.278 | -0.074 | -0.300 | 0.076 | 0.109 | 0.132 |
| 101.1 | A | -0.005 | -0.435 | -0.061 | -0.029 | -0.247 | 0.317 |
| 102.2 | A | 0.034 | -0.187 | -0.016 | 0.080 | -0.197 | 0.120 |
| 108.8 | A | -0.023 | 0.209 | -0.093 | -0.078 | 0.279 | -0.194 |
| 113.6 | A | -0.017 | -0.331 | -0.254 | 0.208 | -0.351 | 0.550 |
| 119.3 | A | -0.173 | -0.115 | 0.145 | -0.036 | -0.135 | 0.113 |
| 122.9 | A | 0.084 | 0.232 | -0.249 | -0.098 | 0.126 | 0.054 |
| 123.5 | A | -0.157 | -0.156 | 0.235 | 0.056 | -0.197 | -0.351 |
| 124.0 | A | 0.062 | 0.078 | -0.108 | -0.002 | -0.004 | -0.004 |
| 124.7 | A | 0.029 | -0.080 | -0.052 | 0.023 | -0.108 | -0.115 |
| 125.1 | A | -0.142 | 0.088 | 0.141 | 0.005 | -0.010 | 0.001 |
| 125.8 | A | -0.048 | 0.106 | -0.045 | -0.103 | -0.188 | -0.182 |
| 126.3 | A | 0.008 | -0.151 | 0.124 | -0.038 | 0.019 | -0.148 |
| 126.6 | A | 0.201 | 0.038 | -0.315 | -0.057 | -0.153 | 0.071 |
| 126.9 | A | -0.172 | 0.120 | 0.136 | -0.110 | -0.155 | 0.095 |
| 127.8 | A | 0.021 | 0.138 | -0.183 | -0.126 | 0.212 | 0.295 |
| 128.0 | A | 0.112 | -0.168 | -0.130 | 0.075 | 0.054 | 0.096 |
| 128.7 | A | 0.164 | -0.183 | 0.064 | 0.086 | -0.166 | 0.046 |
| 129.0 | A | 0.182 | 0.060 | -0.343 | -0.118 | -0.086 | 0.021 |
| 129.2 | A | -0.095 | 0.011 | 0.097 | 0.034 | 0.217 | 0.074 |
| 130.5 | A | -0.029 | -0.135 | -0.015 | 0.181 | 0.137 | 0.165 |
| 131.2 | A | -0.181 | 0.067 | 0.092 | 0.114 | -0.115 | 0.002 |
| 131.9 | A | 0.008 | -0.115 | -0.042 | 0.149 | 0.125 | 0.024 |
| 133.4 | A | -0.096 | -0.013 | -0.020 | 0.107 | -0.047 | 0.047 |
| 134.2 | A | -0.085 | -0.278 | 0.137 | 0.032 | -0.109 | 0.116 |
| 134.6 | A | -0.121 | -0.047 | 0.019 | -0.103 | -0.158 | 0.056 |
| 135.4 | A | -0.036 | 0.021 | -0.078 | -0.091 | 0.018 | 0.008 |
| 135.8 | A | 0.193 | -0.075 | 0.071 | 0.044 | -0.167 | 0.047 |
| 136.3 | A | -0.147 | 0.061 | -0.111 | 0.092 | 0.152 | -0.034 |
| 138.2 | A | -0.429 | 0.085 | 0.039 | -0.052 | -0.023 | -0.096 |
| 139.7 | A | -0.089 | -0.017 | -0.007 | 0.047 | -0.050 | -0.081 |
| 140.2 | A | -0.061 | -0.102 | -0.069 | 0.147 | -0.084 | -0.022 |
| 141.2 | A | 0.002 | 0.110 | -0.091 | -0.152 | 0.132 | -0.191 |
| 150.2 | A | -0.380 | -0.496 | -0.520 | 0.302 | -0.114 | 0.371 |
| 151.2 | A | -0.685 | -0.879 | -0.591 | 0.354 | -0.235 | 0.335 |
| 152.7 | A | 0.247 | 0.210 | 0.152 | -0.115 | 0.041 | -0.087 |
| 154.8 | A | 0.217 | -0.179 | 0.126 | -0.077 | 0.059 | 0.058 |
| 155.8 | A | -0.440 | -0.533 | -0.338 | 0.089 | -0.115 | 0.230 |
| 156.1 | A | 1.887 | 1.926 | 1.352 | -0.698 | 0.612 | -0.808 |
| 156.4 | A | 0.573 | 0.903 | 0.354 | -0.079 | 0.187 | -0.374 |
| 156.6 | A | -0.612 | -0.607 | -0.249 | 0.328 | -0.220 | 0.259 |
| 156.8 | A | -0.882 | -1.098 | -1.014 | 0.450 | -0.252 | 0.520 |
| 157.6 | A | 0.202 | 0.131 | 0.082 | -0.091 | 0.067 | -0.025 |
| 158.3 | A | 0.442 | 0.302 | 0.157 | -0.085 | 0.107 | -0.109 |
| 158.9 | A | 0.921 | 1.024 | 0.624 | -0.150 | 0.238 | -0.441 |
| 159.2 | A | -0.441 | -0.285 | -0.390 | 0.384 | -0.206 | 0.209 |
| 160.1 | A | 0.282 | 0.185 | 0.226 | -0.226 | 0.042 | -0.078 |
| 161.0 | A | 0.154 | 0.524 | 0.161 | 0.083 | 0.030 | -0.161 |
| 161.4 | A | 0.040 | -0.072 | -0.124 | 0.036 | 0.033 | -0.044 |
| 162.0 | A | 0.283 | -0.066 | 0.042 | -0.106 | 0.050 | -0.036 |
| 163.6 | A | 0.175 | 0.058 | 0.110 | -0.104 | 0.066 | -0.014 |
| 168.0 | A | 0.453 | 0.316 | 0.612 | -0.330 | -0.141 | -0.106 |
| 168.5 | A | 0.681 | 0.208 | 0.333 | -0.147 | 0.109 | -0.066 |
| 170.5 | A | 0.842 | 0.281 | 0.115 | -0.039 | 0.188 | -0.042 |
| 171.9 | A | -0.094 | -0.093 | -0.271 | 0.031 | -0.044 | -0.039 |
| 174.3 | A | 0.893 | 0.317 | 0.022 | 0.031 | 0.194 | -0.187 |
| 175.3 | A | -0.465 | -0.193 | -0.194 | 0.029 | -0.107 | 0.068 |
| 178.5 | A | 0.619 | 0.305 | 0.376 | -0.162 | 0.136 | -0.078 |
| 179.3 | A | 0.712 | 0.372 | 0.674 | -0.150 | 0.118 | -0.106 |
| 181.0 | A | -0.257 | -0.385 | -0.790 | 0.338 | -0.080 | 0.034 |
| 181.7 | A | -0.273 | -0.139 | 0.079 | 0.070 | -0.161 | 0.091 |
| 183.3 | A | -0.470 | -0.187 | 0.011 | -0.082 | 0.045 | 0.003 |
| 186.6 | A | 0.122 | 0.183 | -0.333 | 0.027 | 0.187 | 0.037 |
| 187.5 | A | 0.346 | 0.224 | 0.248 | 0.016 | 0.013 | -0.074 |
| 190.8 | A | 1.173 | 0.777 | 0.284 | -0.143 | 0.284 | -0.383 |
| 192.7 | A | -0.257 | -0.111 | -0.122 | 0.176 | -0.106 | 0.112 |
| 196.2 | A | -0.806 | -0.701 | -0.796 | 0.518 | -0.522 | 0.288 |
| 200.8 | A | -0.713 | -1.080 | -1.052 | 0.449 | -0.267 | 0.501 |
| 201.8 | A | 0.294 | 1.355 | 1.346 | -0.146 | -0.085 | -0.242 |
| 203.7 | A | 1.163 | 0.570 | -0.243 | 0.379 | 0.143 | -0.192 |
| 205.1 | A | -1.097 | -0.759 | -0.243 | 0.026 | -0.236 | 0.202 |
| 206.7 | A | 0.178 | -0.150 | 0.124 | -0.191 | 0.249 | -0.124 |
| 208.3 | A | -0.083 | -0.484 | -0.306 | -0.255 | 0.190 | -0.034 |
| 209.6 | A | 0.339 | -1.075 | -0.031 | -0.247 | 0.281 | 0.050 |
| 211.5 | A | -0.379 | 0.770 | 0.301 | 0.024 | -0.102 | 0.010 |
| 212.6 | A | -0.024 | -0.129 | 0.281 | -0.121 | 0.105 | 0.142 |
| 213.3 | A | -0.163 | 0.153 | -0.180 | 0.136 | -0.139 | -0.066 |
| 214.5 | A | -0.564 | 0.266 | 0.206 | -0.184 | -0.045 | -0.070 |
| 216.3 | A | 0.033 | 0.114 | 0.213 | -0.148 | -0.011 | 0.150 |
| 217.6 | A | 0.309 | -0.061 | -0.028 | 0.119 | 0.074 | 0.094 |
| 219.0 | A | 0.205 | 0.254 | -0.229 | 0.153 | -0.008 | 0.112 |
| 221.8 | A | 0.118 | -0.139 | 0.088 | -0.138 | 0.038 | 0.127 |
| 223.8 | A | 0.409 | 0.094 | 0.200 | -0.035 | 0.000 | 0.096 |
| 224.7 | A | -0.309 | -0.621 | -0.224 | 0.022 | 0.235 | -0.061 |
| 226.3 | A | -0.437 | -0.560 | 0.238 | -0.244 | -0.141 | -0.124 |
| 230.1 | A | -0.049 | 0.203 | 0.283 | 0.122 | -0.141 | 0.092 |
| 232.9 | A | 0.060 | 0.141 | -0.213 | 0.116 | -0.007 | 0.055 |
| 235.6 | A | -0.620 | -0.254 | -0.038 | -0.044 | -0.078 | 0.139 |
| 245.9 | A | 0.003 | 0.606 | 0.391 | -0.087 | -0.013 | -0.114 |

#### The lines of a powder

A powder sees only a tensor's mean a and its anisotropy γ, summed in squares over any partners. The activity, here for each primitive cell, is 45a² + 7γ², and the depolarisation ratio is 3γ²/(45a² + 4γ²), which is 0.75 unless the mode keeps the whole symmetry. For the strongest line, at 156 cm⁻¹ (A), a² = 2.9636 and γ² = 4.8507 Å⁴/amu, so 45a² + 7γ² = 167.32. A line's area is the activity times (ν₀ − ν)⁴ (n + 1)/ν, where ν₀ is the laser's 18,797 cm⁻¹ and n is the mode's occupation, here 0.898 at 300 K. These modes include polar ones. Light that is sent straight back makes a wave along its own path, whose field mixes those modes and moves some of their scattering to other frequencies. So the waves were found for 300 directions, and each one's scattering was shared among the modes that it is made of, with a weight of 1/(1 + (Δ/15 cm⁻¹)⁴) for its distance Δ from each. That usually lowers a polar line's activity, and mixing can raise it. The depolarisation ratios are those of the plain tensors. For this line the activity that is seen becomes 164.67. As the share of the light that is sent straight back, this line's is 70.2 × 10⁻⁹ per cm and steradian.

| cm⁻¹ | Symmetry | a² | γ² | Activity (Å⁴/amu) | Activity seen | Depolarisation | Area (strongest = 100) | Kinetic energy and motion |
| --- | --- | --- | --- | --- | --- | --- | --- | --- |
| 12.4 | A | 0.0005 | 0.0323 | 0.250 | 0.249 | 0.63 | 17.9 | Br 70%, K 24% |
| 16.1 | A | 0.0001 | 0.0226 | 0.161 | 0.164 | 0.72 | 7.1 | Br 71%, K 19% |
| 16.9 | A | 0.0005 | 0.0234 | 0.187 | 0.188 | 0.60 | 7.3 | Br 56%, Ag 19% |
| 20.0 | A | 0.0012 | 0.0605 | 0.479 | 0.466 | 0.61 | 13.1 | Br 54%, Ag 31% |
| 21.0 | A | 0 | 0.0152 | 0.106 | 0.110 | 0.75 | 2.8 | Br 62%, Ag 18% |
| 22.3 | A | 0.0003 | 0.0458 | 0.333 | 0.332 | 0.70 | 7.5 | Br 56%, Ag 23% |
| 24.2 | A | 0.0004 | 0.121 | 0.863 | 0.864 | 0.73 | 16.7 | Br 61% |
| 25.5 | A | 0.0009 | 0.0690 | 0.525 | 0.542 | 0.65 | 9.5 | Br 61%, Au 17% |
| 26.8 | A | 0.0007 | 0.0515 | 0.393 | 0.386 | 0.65 | 6.1 | Br 57%, Y 15% |
| 27.9 | A | 0.0010 | 0.0518 | 0.409 | 0.400 | 0.61 | 5.9 | Br 69%, Y 18% |
| 28.3 | A | 0.0004 | 0.0518 | 0.382 | 0.379 | 0.69 | 5.4 | Br 67%, Y 21% |
| 28.8 | A | 0.0033 | 0.134 | 1.09 | 1.06 | 0.59 | 14.6 | Br 63% |
| 29.5 | A | 0.0065 | 0.0705 | 0.785 | 0.784 | 0.37 | 10.3 | Br 66% |
| 30.3 | A | 0.0004 | 0.0538 | 0.394 | 0.408 | 0.69 | 5.1 | Br 56%, Au 21% |
| 30.8 | A | 0.0043 | 0.0293 | 0.397 | 0.392 | 0.29 | 4.7 | Br 58%, Au 22% |
| 33.6 | A | 0.0107 | 0.0484 | 0.820 | 0.820 | 0.22 | 8.4 | Br 57%, Ag 18% |
| 34.0 | A | 0.0042 | 0.164 | 1.34 | 1.32 | 0.58 | 13.2 | Br 58%, Ag 22% |
| 34.5 | A | 0.0003 | 0.0593 | 0.430 | 0.462 | 0.70 | 4.5 | Br 64% |
| 35.4 | A | 0.0004 | 0.0575 | 0.422 | 0.435 | 0.69 | 4.0 | Br 67%, Y 21% |
| 36.6 | A | 0.0010 | 0.0461 | 0.367 | 0.363 | 0.60 | 3.1 | Br 62%, Y 17%, Ag 15% |
| 37.8 | A | 0.0042 | 0.102 | 0.900 | 0.915 | 0.51 | 7.5 | Br 70%, Y 16% |
| 38.9 | A | 0.0021 | 0.0354 | 0.343 | 0.295 | 0.45 | 2.3 | Br 74%, Y 21% |
| 39.3 | A | 0.0031 | 0.0430 | 0.439 | 0.443 | 0.42 | 3.4 | Br 73%, Y 19% |
| 39.7 | A | 0.0055 | 0.118 | 1.07 | 1.07 | 0.49 | 7.9 | Br 62%, Ag 15% |
| 41.1 | A | 0.0004 | 0.164 | 1.17 | 1.13 | 0.73 | 7.8 | Br 63%, Y 19% |
| 42.1 | A | 0.0017 | 0.0820 | 0.650 | 0.672 | 0.61 | 4.5 | Br 57%, Y 26% |
| 43.1 | A | 0.0044 | 0.238 | 1.86 | 1.86 | 0.62 | 11.8 | Br 54%, Au 20%, Y 20% |
| 43.8 | A | 0.0006 | 0.134 | 0.963 | 0.963 | 0.72 | 5.9 | Br 64%, Y 18% |
| 44.7 | A | 0.0018 | 0.196 | 1.45 | 1.51 | 0.68 | 9.0 | Br 74% |
| 45.5 | A | 0.0005 | 0.0538 | 0.401 | 0.447 | 0.67 | 2.6 | Br 69%, Y 20% |
| 45.8 | A | 0.0005 | 0.108 | 0.778 | 0.753 | 0.72 | 4.3 | Br 69%, Y 25% |
| 46.0 | A | 0.0090 | 0.105 | 1.14 | 1.10 | 0.38 | 6.1 | Br 73%, Y 15% |
| 47.0 | A | 0 | 0.0731 | 0.512 | 0.504 | 0.75 | 2.7 | Br 74%, Y 17% |
| 47.3 | A | 0.0006 | 0.220 | 1.57 | 1.68 | 0.73 | 8.9 | Br 70%, Y 16% |
| 47.9 | A | 0.0005 | 0.0722 | 0.526 | 0.576 | 0.70 | 3.0 | Br 72%, Y 20% |
| 48.2 | A | 0.0019 | 0.354 | 2.56 | 2.46 | 0.71 | 12.7 | Br 75% |
| 48.8 | A | 0.0013 | 0.354 | 2.54 | 2.53 | 0.72 | 12.7 | Br 84% |
| 49.2 | A | 0.0001 | 0.0733 | 0.516 | 0.506 | 0.74 | 2.5 | Br 68%, Y 24% |
| 50.1 | A | 0.0019 | 0.237 | 1.74 | 1.74 | 0.69 | 8.3 | Br 72% |
| 50.8 | A | 0.0006 | 0.133 | 0.958 | 0.945 | 0.71 | 4.4 | Br 67%, Y 18% |
| 51.1 | A | 0 | 0.255 | 1.79 | 1.86 | 0.75 | 8.6 | Br 79% |
| 51.3 | A | 0 | 0.0901 | 0.631 | 0.569 | 0.75 | 2.6 | Br 77%, Y 19% |
| 52.6 | A | 0.0041 | 0.108 | 0.939 | 0.948 | 0.52 | 4.1 | Br 74% |
| 53.4 | A | 0.0013 | 0.106 | 0.798 | 0.819 | 0.66 | 3.5 | Br 79% |
| 53.6 | A | 0.0041 | 0.0881 | 0.800 | 0.759 | 0.49 | 3.2 | Br 73% |
| 54.2 | A | 0.0005 | 0.152 | 1.09 | 1.10 | 0.72 | 4.5 | Br 84% |
| 55.0 | A | 0 | 0.115 | 0.802 | 0.801 | 0.75 | 3.2 | Br 87% |
| 55.5 | A | 0.0010 | 0.0463 | 0.367 | 0.375 | 0.61 | 1.5 | Br 80%, Y 16% |
| 56.5 | A | 0.0001 | 0.0805 | 0.568 | 0.570 | 0.74 | 2.2 | Br 77% |
| 57.1 | A | 0.0015 | 0.128 | 0.967 | 0.945 | 0.66 | 3.5 | Br 80% |
| 57.7 | A | 0.0010 | 0.446 | 3.17 | 3.21 | 0.73 | 11.7 | Br 82% |
| 58.8 | A | 0.0244 | 0.0526 | 1.46 | 1.44 | 0.12 | 5.1 | Br 78% |
| 59.4 | A | 0.0023 | 0.374 | 2.72 | 2.80 | 0.70 | 9.7 | Br 85% |
| 60.3 | A | 0.0002 | 0.319 | 2.24 | 2.18 | 0.75 | 7.3 | Br 85% |
| 61.3 | A | 0.0040 | 0.240 | 1.86 | 1.91 | 0.63 | 6.3 | Br 87% |
| 62.6 | A | 0.0084 | 0.900 | 6.68 | 6.59 | 0.68 | 20.7 | Br 78%, Au 16% |
| 63.4 | A | 0.0002 | 0.419 | 2.94 | 2.97 | 0.75 | 9.1 | Br 84% |
| 64.4 | A | 0.0198 | 1.07 | 8.40 | 8.09 | 0.62 | 24.1 | Br 83% |
| 65.9 | A | 0.0051 | 0.193 | 1.58 | 1.97 | 0.58 | 5.6 | Br 83% |
| 67.0 | A | 0.0005 | 0.142 | 1.01 | 0.906 | 0.72 | 2.5 | Br 86% |
| 68.0 | A | 0 | 0.552 | 3.86 | 3.98 | 0.75 | 10.7 | Br 82% |
| 69.2 | A | 0.0027 | 0.781 | 5.59 | 5.40 | 0.72 | 14.1 | Br 85% |
| 71.4 | A | 0.0009 | 0.0907 | 0.676 | 0.785 | 0.67 | 1.9 | Br 86% |
| 72.1 | A | 0.0058 | 0.238 | 1.93 | 2.11 | 0.59 | 5.1 | Br 85% |
| 72.8 | A | 0.0083 | 0.242 | 2.07 | 1.61 | 0.54 | 3.8 | Br 86% |
| 73.0 | A | 0.0003 | 0.0678 | 0.488 | 1.20 | 0.71 | 2.8 | Br 83% |
| 73.6 | A | 0 | 0.286 | 2.00 | 1.71 | 0.75 | 4.0 | Br 83% |
| 75.4 | A | 0.0141 | 0.247 | 2.36 | 2.18 | 0.46 | 4.8 | Br 89% |
| 77.5 | A | 0.0015 | 0.727 | 5.16 | 5.02 | 0.73 | 10.6 | Br 89% |
| 78.0 | A | 0.0005 | 0.0564 | 0.416 | 0.467 | 0.69 | 1.0 | Br 82% |
| 79.2 | A | 0.0015 | 0.221 | 1.61 | 1.64 | 0.70 | 3.3 | Br 87% |
| 80.4 | A | 0.0006 | 0.131 | 0.945 | 1.12 | 0.72 | 2.2 | Br 84% |
| 81.4 | A | 0 | 0.0953 | 0.668 | 0.703 | 0.75 | 1.4 | Br 85% |
| 81.8 | A | 0.0001 | 0.234 | 1.64 | 1.47 | 0.75 | 2.8 | Br 85% |
| 82.6 | A | 0 | 0.155 | 1.08 | 1.04 | 0.75 | 1.9 | Br 82% |
| 84.5 | A | 0.0041 | 0.0786 | 0.733 | 0.703 | 0.47 | 1.3 | Br 78%, Y 19% |
| 86.1 | A | 0.0020 | 0.265 | 1.95 | 1.96 | 0.69 | 3.4 | Br 75%, Y 19% |
| 87.7 | A | 0.0015 | 0.226 | 1.65 | 1.87 | 0.70 | 3.1 | Br 79%, Y 18% |
| 89.6 | A | 0.0009 | 0.163 | 1.18 | 1.11 | 0.71 | 1.8 | Br 78%, Y 18% |
| 90.9 | A | 0 | 0.190 | 1.33 | 1.34 | 0.75 | 2.1 | Br 74%, Y 17% |
| 91.3 | A | 0.0042 | 0.179 | 1.44 | 1.42 | 0.59 | 2.2 | Br 82% |
| 91.9 | A | 0.0004 | 0.260 | 1.83 | 2.14 | 0.74 | 3.3 | Br 82%, Y 16% |
| 93.4 | A | 0.0029 | 0.0215 | 0.279 | 0.368 | 0.30 | 0.6 | Br 77%, Y 18% |
| 95.1 | A | 0.0126 | 0.244 | 2.28 | 2.05 | 0.48 | 3.0 | Br 61% |
| 96.2 | A | 0.0421 | 1.40 | 11.7 | 11.7 | 0.56 | 16.6 | Br 81%, Y 16% |
| 97.2 | A | 0.0004 | 0.832 | 5.84 | 6.17 | 0.75 | 8.6 | Br 77%, Y 21% |
| 97.9 | A | 0.0040 | 0.239 | 1.85 | 1.56 | 0.63 | 2.1 | Br 78%, Y 19% |
| 99.2 | A | 0.0003 | 0.0696 | 0.502 | 0.532 | 0.71 | 0.7 | Br 72%, Y 26% |
| 99.5 | A | 0.0010 | 0.360 | 2.56 | 2.55 | 0.73 | 3.4 | Br 72%, Y 24% |
| 101.1 | A | 0.0278 | 0.651 | 5.81 | 5.62 | 0.51 | 7.3 | Br 84%, Y 16% |
| 102.2 | A | 0.0032 | 0.219 | 1.68 | 1.66 | 0.65 | 2.1 | Br 68% |
| 108.8 | A | 0.0010 | 0.441 | 3.13 | 3.88 | 0.73 | 4.4 | Br 78%, Ag 19% |
| 113.6 | A | 0.0403 | 1.49 | 12.2 | 11.3 | 0.58 | 12.0 | Br 79%, Ag 16% |
| 119.3 | A | 0.0023 | 0.183 | 1.39 | 1.43 | 0.66 | 1.4 | Br 59%, Ag 34% |
| 122.9 | A | 0.0005 | 0.268 | 1.90 | 1.73 | 0.73 | 1.6 | Br 88% |
| 123.5 | A | 0.0007 | 0.649 | 4.57 | 4.74 | 0.74 | 4.3 | Br 95% |
| 124.0 | A | 0.0001 | 0.0318 | 0.228 | 0.223 | 0.72 | 0.2 | Br 97% |
| 124.7 | A | 0.0012 | 0.0859 | 0.655 | 0.733 | 0.65 | 0.7 | Br 95% |
| 125.1 | A | 0.0009 | 0.0682 | 0.516 | 0.610 | 0.66 | 0.5 | Br 95% |
| 125.8 | A | 0 | 0.261 | 1.83 | 1.81 | 0.75 | 1.6 | Br 75%, K 23% |
| 126.3 | A | 0 | 0.128 | 0.899 | 1.33 | 0.75 | 1.2 | Br 93% |
| 126.6 | A | 0.0007 | 0.303 | 2.15 | 1.82 | 0.73 | 1.6 | Br 91% |
| 126.9 | A | 0.0008 | 0.225 | 1.61 | 1.63 | 0.72 | 1.4 | Br 93% |
| 127.8 | A | 0.0001 | 0.524 | 3.67 | 3.21 | 0.75 | 2.8 | Br 95% |
| 128.0 | A | 0.0038 | 0.123 | 1.03 | 1.21 | 0.56 | 1.0 | Br 95% |
| 128.7 | A | 0.0002 | 0.207 | 1.46 | 1.70 | 0.74 | 1.4 | Br 95% |
| 129.0 | A | 0.0011 | 0.293 | 2.10 | 1.88 | 0.72 | 1.6 | Br 86% |
| 129.2 | A | 0 | 0.189 | 1.32 | 1.12 | 0.75 | 0.9 | Br 84% |
| 130.5 | A | 0.0035 | 0.250 | 1.91 | 2.16 | 0.65 | 1.8 | Br 83%, K 15% |
| 131.2 | A | 0.0001 | 0.147 | 1.03 | 1.05 | 0.75 | 0.9 | Br 87% |
| 131.9 | A | 0.0024 | 0.127 | 0.999 | 0.787 | 0.62 | 0.6 | Br 95% |
| 133.4 | A | 0.0019 | 0.0540 | 0.461 | 0.507 | 0.54 | 0.4 | Br 95% |
| 134.2 | A | 0.0057 | 0.208 | 1.71 | 1.68 | 0.57 | 1.3 | Br 93% |
| 134.6 | A | 0.0025 | 0.130 | 1.02 | 0.979 | 0.62 | 0.8 | Br 92% |
| 135.4 | A | 0.0010 | 0.0333 | 0.277 | 0.616 | 0.57 | 0.5 | Br 88% |
| 135.8 | A | 0.0040 | 0.150 | 1.23 | 1.00 | 0.58 | 0.8 | Br 90% |
| 136.3 | A | 0.0043 | 0.136 | 1.14 | 1.16 | 0.55 | 0.9 | Br 96% |
| 138.2 | A | 0.0104 | 0.280 | 2.43 | 2.33 | 0.53 | 1.7 | Br 94% |
| 139.7 | A | 0.0014 | 0.0397 | 0.342 | 0.320 | 0.53 | 0.2 | Br 96% |
| 140.2 | A | 0.0060 | 0.0892 | 0.893 | 0.853 | 0.43 | 0.6 | Br 96% |
| 141.2 | A | 0 | 0.261 | 1.83 | 1.82 | 0.75 | 1.3 | Br 84% |
| 150.2 | A | 0.216 | 0.743 | 14.9 | 15.5 | 0.18 | 10.1 | K 56%, Br 40% |
| 151.2 | A | 0.516 | 0.942 | 29.8 | 30.9 | 0.10 | 19.8 | Br 85% |
| 152.7 | A | 0.0413 | 0.0742 | 2.38 | 3.77 | 0.10 | 2.4 | Br 86% |
| 154.8 | A | 0.0030 | 0.167 | 1.30 | 1.52 | 0.63 | 0.9 | Br 84% |
| 155.8 | A | 0.191 | 0.251 | 10.3 | 10.5 | 0.08 | 6.4 | Br 87% |
| 156.1 | A | 2.96 | 4.85 | 167 | 165 | 0.10 | 100.0 | Br 93% |
| 156.4 | A | 0.372 | 0.772 | 22.2 | 34.0 | 0.12 | 20.6 | Br 73% |
| 156.6 | A | 0.239 | 0.797 | 16.3 | 13.7 | 0.17 | 8.3 | Br 80% |
| 156.8 | A | 0.996 | 1.64 | 56.3 | 45.3 | 0.10 | 27.3 | Br 79%, K 18% |
| 157.6 | A | 0.0190 | 0.0509 | 1.21 | 5.14 | 0.14 | 3.1 | Br 80% |
| 158.3 | A | 0.0902 | 0.152 | 5.12 | 7.55 | 0.10 | 4.5 | Br 87% |
| 158.9 | A | 0.734 | 0.950 | 39.7 | 33.1 | 0.08 | 19.5 | Br 96% |
| 159.2 | A | 0.138 | 0.721 | 11.3 | 11.4 | 0.24 | 6.7 | Br 73%, K 20% |
| 160.1 | A | 0.0534 | 0.184 | 3.70 | 3.30 | 0.18 | 1.9 | Br 76%, Y 16% |
| 161.0 | A | 0.0783 | 0.236 | 5.18 | 5.05 | 0.16 | 2.9 | Br 69%, Y 29% |
| 161.4 | A | 0.0027 | 0.0342 | 0.361 | 0.363 | 0.40 | 0.2 | Br 73%, Y 23% |
| 162.0 | A | 0.0074 | 0.141 | 1.32 | 1.68 | 0.47 | 1.0 | Br 60%, Y 28% |
| 163.6 | A | 0.0130 | 0.0564 | 0.981 | 0.827 | 0.21 | 0.5 | Br 59%, K 29% |
| 168.0 | A | 0.212 | 0.487 | 12.9 | 14.9 | 0.13 | 8.0 | K 50%, Br 37% |
| 168.5 | A | 0.166 | 0.293 | 9.52 | 8.50 | 0.10 | 4.5 | Br 49%, Y 44% |
| 170.5 | A | 0.170 | 0.551 | 11.5 | 11.3 | 0.17 | 5.9 | Br 50%, Y 49% |
| 171.9 | A | 0.0233 | 0.0448 | 1.36 | 3.81 | 0.11 | 2.0 | Y 48%, Br 48% |
| 174.3 | A | 0.169 | 0.810 | 13.3 | 11.0 | 0.22 | 5.6 | Br 53%, Y 43% |
| 175.3 | A | 0.0806 | 0.124 | 4.49 | 3.12 | 0.09 | 1.6 | Y 53%, Br 46% |
| 178.5 | A | 0.188 | 0.234 | 10.1 | 13.0 | 0.07 | 6.3 | Y 51%, Br 42% |
| 179.3 | A | 0.343 | 0.247 | 17.2 | 15.9 | 0.05 | 7.6 | Y 53%, Br 43% |
| 181.0 | A | 0.228 | 0.597 | 14.4 | 13.2 | 0.14 | 6.2 | Y 51%, Br 47% |
| 181.7 | A | 0.0124 | 0.212 | 2.04 | 3.37 | 0.45 | 1.6 | Y 51%, Br 46% |
| 183.3 | A | 0.0465 | 0.201 | 3.50 | 3.21 | 0.21 | 1.5 | Y 51%, Br 45% |
| 186.6 | A | 0.0001 | 0.350 | 2.46 | 3.11 | 0.75 | 1.4 | Y 50%, Br 47% |
| 187.5 | A | 0.0744 | 0.0301 | 3.56 | 4.11 | 0.03 | 1.8 | Br 47%, Y 46% |
| 190.8 | A | 0.554 | 1.34 | 34.3 | 33.4 | 0.13 | 14.5 | Br 70%, Y 27% |
| 192.7 | A | 0.0266 | 0.184 | 2.49 | 2.63 | 0.29 | 1.1 | Y 56%, Br 43% |
| 196.2 | A | 0.589 | 1.88 | 39.7 | 33.0 | 0.17 | 13.7 | Br 58%, Y 41% |
| 200.8 | A | 0.899 | 1.70 | 52.3 | 56.6 | 0.11 | 22.6 | Br 54%, Y 45% |
| 201.8 | A | 0.997 | 1.38 | 54.5 | 45.6 | 0.08 | 18.0 | Y 56%, Br 41% |
| 203.7 | A | 0.247 | 2.10 | 25.8 | 28.6 | 0.32 | 11.1 | Y 61%, Br 38% |
| 205.1 | A | 0.490 | 0.845 | 28.0 | 25.9 | 0.10 | 10.0 | Y 56%, Br 43% |
| 206.7 | A | 0.0026 | 0.435 | 3.16 | 5.08 | 0.70 | 1.9 | Y 61%, Br 37% |
| 208.3 | A | 0.0847 | 0.428 | 6.80 | 7.57 | 0.23 | 2.8 | Y 63%, Br 36% |
| 209.6 | A | 0.0652 | 2.04 | 17.2 | 16.1 | 0.55 | 6.0 | Y 63%, Br 36% |
| 211.5 | A | 0.0533 | 1.04 | 9.64 | 9.18 | 0.48 | 3.4 | Y 61%, Br 37% |
| 212.6 | A | 0.0018 | 0.273 | 2.00 | 1.99 | 0.70 | 0.7 | Y 67%, Br 33% |
| 213.3 | A | 0.0040 | 0.232 | 1.80 | 3.37 | 0.63 | 1.2 | Y 66%, Br 34% |
| 214.5 | A | 0.0009 | 0.765 | 5.39 | 4.43 | 0.74 | 1.6 | Y 66%, Br 33% |
| 216.3 | A | 0.0144 | 0.158 | 1.75 | 1.96 | 0.37 | 0.7 | Y 67%, Br 33% |
| 217.6 | A | 0.0054 | 0.211 | 1.72 | 2.70 | 0.58 | 0.9 | Y 66%, Br 33% |
| 219.0 | A | 0.0058 | 0.320 | 2.50 | 2.71 | 0.62 | 0.9 | Y 65%, Br 34% |
| 221.8 | A | 0.0005 | 0.168 | 1.20 | 1.55 | 0.73 | 0.5 | Y 69%, Br 30% |
| 223.8 | A | 0.0549 | 0.109 | 3.23 | 3.24 | 0.11 | 1.1 | Y 69%, Br 30% |
| 224.7 | A | 0.148 | 0.309 | 8.82 | 7.92 | 0.12 | 2.6 | Y 64%, Br 34% |
| 226.3 | A | 0.0641 | 0.838 | 8.75 | 6.58 | 0.40 | 2.2 | Y 64%, Br 35% |
| 230.1 | A | 0.0211 | 0.219 | 2.49 | 2.89 | 0.36 | 0.9 | Y 62%, Br 34% |
| 232.9 | A | 0 | 0.152 | 1.07 | 2.27 | 0.75 | 0.7 | Y 49%, Br 40% |
| 235.6 | A | 0.0925 | 0.341 | 6.55 | 5.40 | 0.19 | 1.7 | Br 49%, Y 29%, Au 22%; stretches Au–Br |
| 245.9 | A | 0.111 | 0.343 | 7.39 | 6.64 | 0.16 | 1.9 | Br 59%, Au 36%; stretches Au–Br |

The Raman tensors are static ones, which hold for a laser well below the crystal's electronic transitions. On its k-mesh, r²SCAN+rVV10 gives a gap of 3.17 eV and a smallest direct gap of 3.18 eV. The r²SCAN run for the field gives a gap of 3.19 eV on its own mesh. The laser's 2.33 eV is 0.84 eV below the smallest calculated gap, where the approach to resonance can already strengthen some lines more than others.

These gaps are only a guide to where absorption starts, since semilocal functionals tend to make gaps too small, a k-mesh can miss the band edges, and excitons are left out. The modes' frequencies and symmetries don't depend on the laser, but the strengths are those of scattering far from resonance, and a spectrum measured with this laser may have different ones.

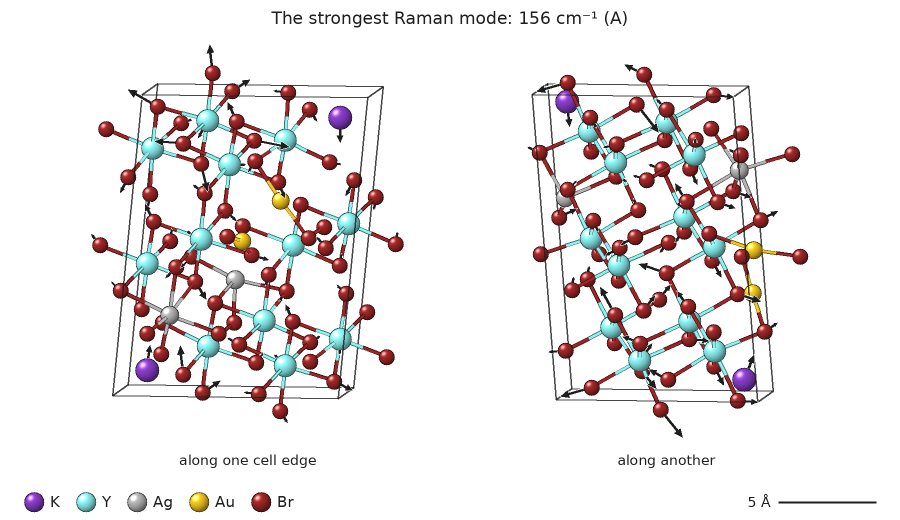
The strongest Raman mode of ordering F2-2 (P1), at 156 cm⁻¹ (A). Its kinetic energy and motion: Br 93%. The arrows give the atoms' displacements, much enlarged and seen along two edges of the cell. Those under 15% of the largest are left out.

With each line a Lorentzian of 6 cm⁻¹, an assumed width, the spectrum's peaks are as follows, in % of the tallest.

| cm⁻¹ | Height |
| --- | --- |
| 29 | 38.5 |
| 34 | 33.7 |
| 48 | 46.6 |
| 63 | 45.2 |
| 97 | 21.2 |
| 114 | 10.0 |
| 128 | 11.4 |
| 156 | 100.0 |
| 168 | 18.6 |
| 179 | 15.9 |
| 191 | 14.8 |
| 202 | 30.5 |
| 224 | 4.9 |
| 246 | 1.7 |

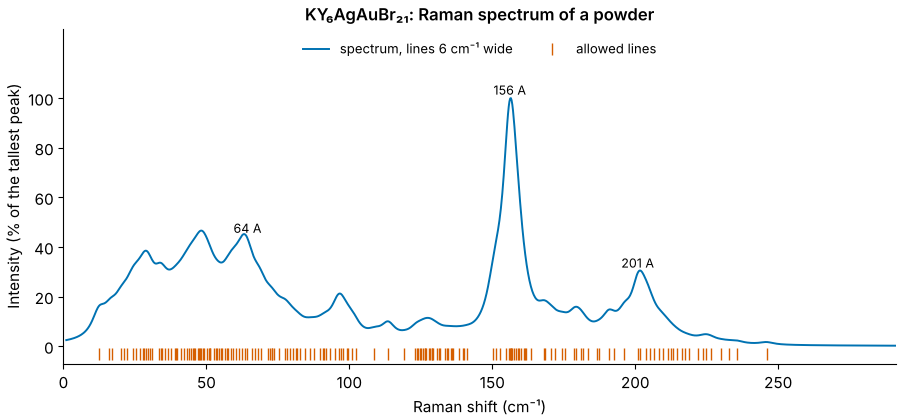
The Stokes Raman spectrum of a powder of ordering F2-2 (P1), for a laser at 532 nm and 300 K, with resonance left out, with an assumed width of 6 cm⁻¹. The ticks mark every real line that symmetry allows.

#### Error bars

The program's estimate of 0.177 Å² is 1% of the largest slope, 14.2 Å². An area goes as a slope's square, so the strongest lines' areas are within about 3%, and weak lines' less well.

The error bars are numerical, and rounded up. They leave out the functional's own error, which is usually the larger, and all effects of temperature.

### The polymorph's average

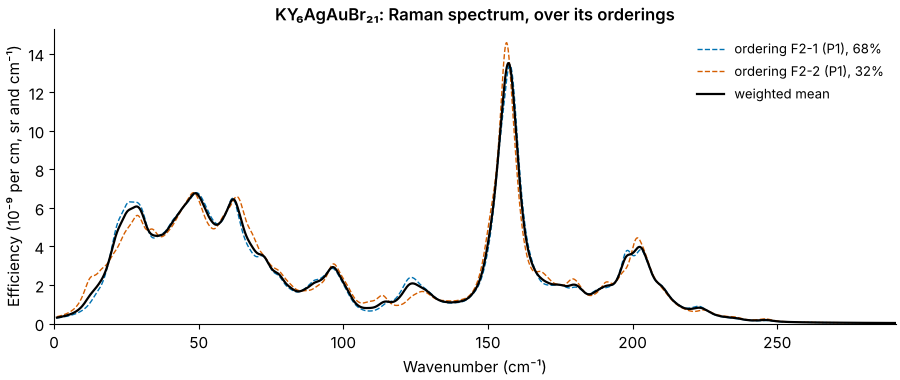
The Raman spectrum of each ordering that was calculated, with the share of the polymorph that it stands for at 300 K, and their mean, weighted by those shares alone. Real disorder would also widen the lines.

```
Our DFT code, r²SCAN, the Raman tensors by third-order perturbation theory: 60 atoms (P1 at rest), 2×2×1 k-points, 500 eV, 25 s on one NVIDIA H100 GPU
Our DFT code, r²SCAN, the Raman tensors by third-order perturbation theory: 60 atoms (P1 at rest), 2×2×1 k-points, 500 eV, 24 s on one NVIDIA H100 GPU
```

### Limits

The polarisability is the static one. Widths are assumed, and overtones and longitudinal lines are left out.

## The vibrations under pressure: polymorph F2 of KY6AgAuBr21

### Ordering F2-1 (P1)

It stands for 68% of the polymorph at 300 K. Its modes are its own, so what follows isn't averaged with other orderings.

The modes are from r²SCAN+rVV10, in our DFT code.

Pressure shortens bonds and usually raises their frequencies, and a mode that falls instead may point to a coming distortion. The elastic constants and the atoms' shifts under strain, from strained cells, gave the cell and the atoms for a small pressure of each sign. Each of those cells then had its force constants calculated as the relaxed one had, by displacements of 0.015 Å in r²SCAN+rVV10, in our DFT code.

### The squeezed cell

Its vectors, as rows in Å, are:

```
10.8402   0.0342   0.0053
 3.0380  11.7991   0.0148
 1.7498   1.8347  15.4841
```

It returned this stress in GPa, positive in tension:

```
-0.1493   0.0010  -0.0007
 0.0010  -0.1491   0.0012
-0.0007   0.0012  -0.1488
```

So its pressure is +0.1490 GPa from the relaxed cell's 0.0001, at a volume -1.20% from it. The largest force left on an atom is 2.1 meV/Å. Its displaced cells returned these forces in eV/Å, with the shifts in Å:

```
at rest
K1 0.00031 0.00045 -0.00004
K2 -0.00015 -0.00081 0.00040
Br1 0.00052 -0.00014 0.00078
Br2 0.00028 -0.00140 0.00018
Br3 -0.00104 0.00068 -0.00053
Br4 0.00026 0.00107 -0.00046
Br5 -0.00038 0.00121 -0.00097
Br6 -0.00090 0.00036 -0.00014
Br7 -0.00021 0.00086 -0.00095
Br8 -0.00027 0.00010 -0.00011
Br9 0.00065 -0.00060 0.00079
Br10 0.00057 -0.00019 0.00038
Br11 0.00067 -0.00037 0.00082
Br12 0.00087 -0.00030 0.00084
Br13 0.00087 -0.00106 0.00022
Br14 -0.00039 0.00059 -0.00009
Br15 0.00015 -0.00067 0.00100
Br16 0.00073 -0.00074 -0.00029
Br17 -0.00058 0.00055 -0.00038
Br18 -0.00034 0.00035 -0.00054
Br19 -0.00031 0.00040 -0.00063
Br20 -0.00109 -0.00047 -0.00006
Br21 0.00003 0.00060 -0.00024
Br22 -0.00082 0.00025 -0.00070
Br23 -0.00014 -0.00071 0.00038
Br24 0.00039 -0.00021 0.00023
Br25 0.00049 -0.00029 0.00031
Br26 0.00090 -0.00058 0.00074
Br27 0.00046 -0.00007 0.00017
Br28 -0.00064 0.00085 -0.00026
Br29 0.00113 -0.00056 0.00062
Br30 0.00133 -0.00142 0.00020
Br31 -0.00097 0.00100 0.00032
Br32 -0.00069 0.00128 -0.00092
Br33 -0.00050 0.00060 -0.00109
Br34 -0.00095 0.00026 -0.00132
Br35 -0.00009 0.00066 -0.00026
Br36 -0.00042 0.00004 0.00002
Br37 -0.00003 -0.00002 0.00048
Br38 0.00053 -0.00033 -0.00021
Br39 0.00012 -0.00160 0.00114
Br40 0.00084 -0.00044 0.00034
Br41 0.00054 -0.00096 -0.00005
Br42 -0.00076 0.00096 -0.00011
Y1 -0.00082 0.00017 -0.00004
Y2 0.00053 -0.00051 -0.00042
Y3 -0.00073 0.00067 -0.00059
Y4 0.00029 0.00026 0.00017
Y5 0.00011 0.00016 -0.00045
Y6 0.00097 -0.00093 -0.00028
Y7 -0.00066 -0.00091 0.00067
Y8 0.00075 -0.00105 0.00068
Y9 -0.00026 0.00034 -0.00060
Y10 0.00044 0.00053 0.00098
Y11 -0.00038 0.00028 -0.00020
Y12 0.00073 0.00004 0.00058
Ag1 0.00031 0.00165 -0.00121
Ag2 -0.00036 0.00020 0.00010
Au1 -0.00018 -0.00006 0.00127
Au2 -0.00171 -0.00005 -0.00069

K1 moved by 0.01500 0.00005 0.00001
K1 -0.04346 -0.01079 0.00657
K2 -0.00102 -0.00182 -0.00080
Br1 0.00035 -0.00043 0.00069
Br2 0.00570 -0.00239 0.00550
Br3 -0.00097 0.00059 -0.00051
Br4 0.00108 0.00111 -0.00071
Br5 -0.00033 0.00131 -0.00085
Br6 -0.00102 0.00038 -0.00018
Br7 -0.00037 0.00074 -0.00123
Br8 -0.00104 -0.00048 -0.00011
Br9 0.00066 -0.00048 0.00093
Br10 0.00050 -0.00016 0.00041
Br11 0.00056 -0.00087 0.00086
Br12 0.00131 -0.00005 0.00056
Br13 0.00038 -0.00149 0.00059
Br14 -0.00110 0.00050 0.00027
Br15 0.01032 -0.00617 -0.00024
Br16 0.00124 -0.00120 -0.00053
Br17 0.00584 0.01048 -0.00352
Br18 0.00375 0.00395 0.00733
Br19 -0.00047 0.00051 -0.00089
Br20 -0.00143 -0.00056 0.00001
Br21 0.00004 0.00060 -0.00026
Br22 -0.00083 0.00025 -0.00096
Br23 -0.00025 -0.00074 0.00032
Br24 -0.00002 -0.00006 0.00031
Br25 0.00048 -0.00023 0.00021
Br26 0.00117 -0.00068 0.00071
Br27 -0.00003 0.00132 0.00008
Br28 -0.00107 0.00122 -0.00022
Br29 0.00118 -0.00056 0.00060
Br30 0.00139 -0.00150 0.00022
Br31 -0.00071 0.00096 0.00018
Br32 -0.00064 0.00124 -0.00092
Br33 -0.00138 -0.00029 -0.00105
Br34 -0.00141 0.00042 -0.00020
Br35 0.01285 -0.00366 -0.00939
Br36 -0.00015 0.00015 0.00027
Br37 -0.00112 -0.00067 0.00012
Br38 -0.00031 -0.00012 0.00047
Br39 0.00071 -0.00160 0.00187
Br40 0.00108 -0.00050 0.00039
Br41 0.00032 -0.00090 0.00009
Br42 -0.00092 0.00090 0.00003
Y1 0.00057 0.00433 0.00082
Y2 0.00036 -0.00059 -0.00040
Y3 0.00204 0.00380 -0.00368
Y4 0.00109 0.00037 0.00023
Y5 -0.00019 0.00013 -0.00040
Y6 0.00125 -0.00085 -0.00021
Y7 -0.00120 -0.00192 0.00137
Y8 0.00294 -0.00114 0.00041
Y9 -0.00507 0.00017 -0.00210
Y10 0.00785 0.00426 -0.00336
Y11 -0.00034 0.00032 -0.00026
Y12 0.00145 -0.00026 -0.00016
Ag1 0.00078 0.00275 -0.00001
Ag2 -0.00044 0.00036 0.00025
Au1 -0.00023 -0.00003 0.00128
Au2 -0.00169 0.00007 -0.00079

K1 moved by -0.01500 -0.00005 -0.00001
K1 0.04451 0.01177 -0.00645
K2 0.00073 0.00021 0.00160
Br1 0.00070 0.00015 0.00087
Br2 -0.00518 -0.00042 -0.00531
Br3 -0.00110 0.00076 -0.00054
Br4 -0.00057 0.00103 -0.00021
Br5 -0.00043 0.00111 -0.00109
Br6 -0.00078 0.00033 -0.00010
Br7 -0.00005 0.00098 -0.00067
Br8 0.00049 0.00067 -0.00010
Br9 0.00065 -0.00073 0.00065
Br10 0.00064 -0.00022 0.00035
Br11 0.00077 0.00012 0.00079
Br12 0.00044 -0.00056 0.00113
Br13 0.00137 -0.00064 -0.00014
Br14 0.00032 0.00069 -0.00045
Br15 -0.01065 0.00514 0.00239
Br16 0.00023 -0.00027 -0.00005
Br17 -0.00714 -0.00967 0.00284
Br18 -0.00442 -0.00314 -0.00825
Br19 -0.00015 0.00030 -0.00037
Br20 -0.00075 -0.00038 -0.00013
Br21 0.00002 0.00059 -0.00022
Br22 -0.00082 0.00024 -0.00044
Br23 -0.00003 -0.00068 0.00044
Br24 0.00079 -0.00036 0.00016
Br25 0.00049 -0.00034 0.00040
Br26 0.00063 -0.00047 0.00078
Br27 0.00097 -0.00146 0.00025
Br28 -0.00022 0.00048 -0.00031
Br29 0.00109 -0.00057 0.00064
Br30 0.00128 -0.00134 0.00019
Br31 -0.00122 0.00105 0.00046
Br32 -0.00074 0.00133 -0.00091
Br33 0.00039 0.00149 -0.00114
Br34 -0.00048 0.00010 -0.00246
Br35 -0.01259 0.00482 0.00838
Br36 -0.00069 -0.00007 -0.00023
Br37 0.00105 0.00065 0.00084
Br38 0.00137 -0.00054 -0.00090
Br39 -0.00047 -0.00160 0.00042
Br40 0.00059 -0.00039 0.00028
Br41 0.00076 -0.00101 -0.00018
Br42 -0.00060 0.00102 -0.00025
Y1 -0.00222 -0.00397 -0.00088
Y2 0.00069 -0.00043 -0.00043
Y3 -0.00350 -0.00243 0.00246
Y4 -0.00051 0.00015 0.00012
Y5 0.00041 0.00018 -0.00049
Y6 0.00070 -0.00100 -0.00034
Y7 -0.00012 0.00009 -0.00001
Y8 -0.00143 -0.00097 0.00094
Y9 0.00456 0.00051 0.00092
Y10 -0.00707 -0.00325 0.00539
Y11 -0.00041 0.00024 -0.00014
Y12 0.00002 0.00034 0.00133
Ag1 -0.00016 0.00054 -0.00242
Ag2 -0.00029 0.00004 -0.00005
Au1 -0.00013 -0.00009 0.00127
Au2 -0.00173 -0.00016 -0.00060

K1 moved by 0.00374 0.01453 0.00002
K1 -0.02124 -0.03325 -0.00572
K2 -0.00135 -0.00016 0.00184
Br1 0.00040 -0.00048 0.00070
Br2 0.00120 -0.00089 0.00075
Br3 -0.00093 0.00048 -0.00051
Br4 0.00053 0.00106 -0.00156
Br5 -0.00034 0.00133 -0.00096
Br6 -0.00101 0.00039 -0.00015
Br7 -0.00076 0.00011 -0.00133
Br8 -0.00123 0.00003 0.00014
Br9 0.00073 -0.00050 0.00070
Br10 0.00059 -0.00020 0.00045
Br11 -0.00002 -0.00167 0.00070
Br12 0.00060 0.00555 -0.00104
Br13 0.00042 -0.00123 0.00060
Br14 -0.00091 0.00080 0.00019
Br15 -0.00219 0.00295 0.00112
Br16 0.00094 -0.00156 -0.00091
Br17 0.01033 0.01947 -0.00516
Br18 0.00441 0.00454 0.00801
Br19 -0.00033 0.00016 -0.00045
Br20 -0.00109 -0.00096 -0.00028
Br21 0.00002 0.00060 -0.00026
Br22 -0.00085 0.00015 -0.00054
Br23 -0.00023 -0.00092 0.00038
Br24 0.00045 -0.00036 -0.00006
Br25 0.00051 -0.00021 0.00028
Br26 0.00094 -0.00082 0.00106
Br27 0.00093 -0.00135 0.00024
Br28 -0.00060 0.00033 -0.00017
Br29 0.00115 -0.00063 0.00060
Br30 0.00130 -0.00148 0.00031
Br31 -0.00078 0.00091 0.00000
Br32 -0.00071 0.00118 -0.00087
Br33 -0.00075 0.00045 -0.00084
Br34 -0.00114 0.00071 -0.00084
Br35 -0.00077 0.00157 0.00077
Br36 -0.00027 0.00010 -0.00012
Br37 -0.00053 0.00015 0.00039
Br38 0.00000 0.00009 0.00010
Br39 0.00049 -0.00092 0.00158
Br40 0.00086 -0.00041 0.00011
Br41 0.00048 -0.00082 -0.00005
Br42 -0.00076 0.00102 -0.00013
Y1 0.00347 0.00626 0.00295
Y2 0.00034 -0.00044 -0.00020
Y3 0.00287 -0.00103 -0.00424
Y4 0.00058 0.00025 -0.00027
Y5 0.00011 0.00012 -0.00086
Y6 0.00098 0.00020 0.00005
Y7 -0.00022 0.00130 0.00013
Y8 0.00019 0.00003 0.00134
Y9 -0.00178 -0.00112 0.00165
Y10 0.00525 -0.00338 -0.00154
Y11 -0.00042 0.00018 0.00006
Y12 0.00101 -0.00030 0.00050
Ag1 0.00134 0.00204 0.00060
Ag2 -0.00026 0.00046 0.00037
Au1 -0.00021 -0.00003 0.00127
Au2 -0.00171 0.00013 -0.00084

K1 moved by -0.00374 -0.01453 -0.00002
K1 0.02234 0.03454 0.00509
K2 0.00105 -0.00146 -0.00104
Br1 0.00065 0.00020 0.00086
Br2 -0.00061 -0.00192 -0.00034
Br3 -0.00114 0.00087 -0.00055
Br4 -0.00002 0.00107 0.00067
Br5 -0.00042 0.00110 -0.00098
Br6 -0.00080 0.00033 -0.00012
Br7 0.00033 0.00162 -0.00058
Br8 0.00068 0.00016 -0.00035
Br9 0.00058 -0.00070 0.00088
Br10 0.00055 -0.00019 0.00031
Br11 0.00135 0.00092 0.00094
Br12 0.00126 -0.00576 0.00257
Br13 0.00132 -0.00089 -0.00015
Br14 0.00013 0.00039 -0.00037
Br15 0.00251 -0.00434 0.00087
Br16 0.00053 0.00008 0.00032
Br17 -0.01223 -0.01928 0.00470
Br18 -0.00496 -0.00377 -0.00885
Br19 -0.00029 0.00064 -0.00081
Br20 -0.00109 0.00002 0.00016
Br21 0.00004 0.00059 -0.00022
Br22 -0.00080 0.00034 -0.00087
Br23 -0.00005 -0.00050 0.00039
Br24 0.00032 -0.00006 0.00053
Br25 0.00047 -0.00037 0.00033
Br26 0.00086 -0.00033 0.00043
Br27 0.00000 0.00122 0.00010
Br28 -0.00069 0.00137 -0.00035
Br29 0.00112 -0.00050 0.00065
Br30 0.00137 -0.00136 0.00009
Br31 -0.00116 0.00110 0.00064
Br32 -0.00067 0.00139 -0.00096
Br33 -0.00025 0.00074 -0.00135
Br34 -0.00076 -0.00020 -0.00181
Br35 0.00050 -0.00019 -0.00123
Br36 -0.00056 -0.00002 0.00016
Br37 0.00046 -0.00019 0.00057
Br38 0.00106 -0.00075 -0.00053
Br39 -0.00025 -0.00226 0.00071
Br40 0.00082 -0.00048 0.00056
Br41 0.00059 -0.00109 -0.00004
Br42 -0.00076 0.00090 -0.00009
Y1 -0.00504 -0.00586 -0.00297
Y2 0.00071 -0.00058 -0.00062
Y3 -0.00430 0.00235 0.00303
Y4 -0.00001 0.00027 0.00062
Y5 0.00011 0.00020 -0.00004
Y6 0.00096 -0.00205 -0.00060
Y7 -0.00109 -0.00313 0.00123
Y8 0.00132 -0.00213 0.00001
Y9 0.00128 0.00184 -0.00283
Y10 -0.00439 0.00446 0.00351
Y11 -0.00033 0.00037 -0.00046
Y12 0.00046 0.00039 0.00066
Ag1 -0.00073 0.00126 -0.00304
Ag2 -0.00047 -0.00006 -0.00017
Au1 -0.00014 -0.00009 0.00128
Au2 -0.00171 -0.00023 -0.00054

K1 moved by 0.00167 0.00175 0.01480
K1 0.00031 -0.01192 -0.04106
K2 -0.00153 0.00097 0.00186
Br1 0.00010 -0.00076 0.00064
Br2 0.00652 -0.00283 0.01046
Br3 -0.00104 0.00066 -0.00069
Br4 0.00019 -0.00021 -0.00090
Br5 -0.00052 0.00113 -0.00140
Br6 -0.00103 0.00030 -0.00075
Br7 -0.00047 0.00048 -0.00095
Br8 -0.00037 0.00044 0.00137
Br9 0.00063 -0.00071 0.00036
Br10 0.00060 -0.00031 -0.00007
Br11 0.00049 -0.00083 0.00123
Br12 0.00071 -0.00136 0.00381
Br13 0.00110 -0.00075 0.00015
Br14 -0.00023 0.00095 -0.00017
Br15 -0.00080 0.00021 0.00184
Br16 0.00083 -0.00142 -0.00024
Br17 -0.00164 -0.00019 0.00051
Br18 0.00769 0.00676 0.01590
Br19 -0.00030 0.00052 -0.00066
Br20 -0.00123 -0.00028 0.00053
Br21 -0.00013 0.00054 -0.00067
Br22 -0.00084 0.00019 -0.00099
Br23 -0.00012 -0.00065 0.00029
Br24 0.00050 -0.00013 0.00081
Br25 0.00028 -0.00023 -0.00039
Br26 0.00090 -0.00057 0.00043
Br27 -0.00007 0.00055 0.00052
Br28 -0.00085 0.00088 -0.00007
Br29 0.00115 -0.00057 0.00047
Br30 0.00143 -0.00144 0.00001
Br31 -0.00068 0.00074 -0.00029
Br32 -0.00069 0.00132 -0.00107
Br33 -0.00047 0.00072 -0.00084
Br34 0.00003 0.00021 -0.00195
Br35 -0.00794 0.00401 0.00624
Br36 -0.00004 -0.00036 -0.00111
Br37 0.00019 -0.00004 0.00121
Br38 0.00042 -0.00030 -0.00036
Br39 0.00061 -0.00099 0.00078
Br40 0.00095 -0.00081 -0.00096
Br41 0.00085 -0.00086 -0.00043
Br42 -0.00044 0.00106 -0.00051
Y1 0.00133 0.00491 -0.00387
Y2 0.00039 -0.00011 0.00104
Y3 -0.00297 -0.00238 -0.00107
Y4 0.00031 -0.00021 0.00079
Y5 0.00002 -0.00006 0.00066
Y6 0.00100 -0.00051 -0.00059
Y7 -0.00073 -0.00134 0.00084
Y8 0.00162 -0.00113 -0.00114
Y9 -0.00299 0.00322 0.00727
Y10 -0.00192 -0.00125 -0.00013
Y11 -0.00049 0.00067 0.00183
Y12 0.00005 0.00032 0.00207
Ag1 0.00147 0.00336 -0.00207
Ag2 -0.00039 0.00049 0.00052
Au1 -0.00012 -0.00005 0.00138
Au2 -0.00166 -0.00007 -0.00046

K1 moved by -0.00167 -0.00175 -0.01480
K1 -0.00018 0.01233 0.04125
K2 0.00122 -0.00256 -0.00106
Br1 0.00095 0.00049 0.00091
Br2 -0.00635 0.00005 -0.01076
Br3 -0.00103 0.00070 -0.00037
Br4 0.00033 0.00236 -0.00001
Br5 -0.00024 0.00130 -0.00054
Br6 -0.00077 0.00041 0.00047
Br7 0.00005 0.00124 -0.00095
Br8 -0.00018 -0.00024 -0.00159
Br9 0.00068 -0.00049 0.00122
Br10 0.00054 -0.00007 0.00083
Br11 0.00084 0.00008 0.00042
Br12 0.00104 0.00073 -0.00211
Br13 0.00065 -0.00138 0.00030
Br14 -0.00055 0.00024 -0.00001
Br15 0.00113 -0.00157 0.00013
Br16 0.00064 -0.00005 -0.00034
Br17 0.00052 0.00139 -0.00132
Br18 -0.00789 -0.00558 -0.01629
Br19 -0.00032 0.00028 -0.00060
Br20 -0.00095 -0.00066 -0.00065
Br21 0.00019 0.00065 0.00018
Br22 -0.00081 0.00030 -0.00041
Br23 -0.00017 -0.00077 0.00047
Br24 0.00027 -0.00028 -0.00034
Br25 0.00069 -0.00034 0.00100
Br26 0.00091 -0.00058 0.00107
Br27 0.00099 -0.00069 -0.00019
Br28 -0.00044 0.00083 -0.00046
Br29 0.00112 -0.00056 0.00078
Br30 0.00124 -0.00141 0.00039
Br31 -0.00126 0.00126 0.00093
Br32 -0.00069 0.00125 -0.00076
Br33 -0.00052 0.00047 -0.00135
Br34 -0.00191 0.00031 -0.00070
Br35 0.00802 -0.00274 -0.00688
Br36 -0.00080 0.00044 0.00115
Br37 -0.00027 0.00001 -0.00026
Br38 0.00063 -0.00036 -0.00006
Br39 -0.00038 -0.00221 0.00150
Br40 0.00072 -0.00008 0.00164
Br41 0.00022 -0.00106 0.00033
Br42 -0.00108 0.00086 0.00029
Y1 -0.00296 -0.00455 0.00379
Y2 0.00066 -0.00091 -0.00187
Y3 0.00152 0.00373 -0.00011
Y4 0.00026 0.00073 -0.00044
Y5 0.00020 0.00037 -0.00156
Y6 0.00094 -0.00134 0.00004
Y7 -0.00058 -0.00048 0.00050
Y8 -0.00012 -0.00097 0.00250
Y9 0.00251 -0.00258 -0.00861
Y10 0.00281 0.00231 0.00205
Y11 -0.00026 -0.00011 -0.00223
Y12 0.00141 -0.00023 -0.00091
Ag1 -0.00087 -0.00008 -0.00033
Ag2 -0.00034 -0.00009 -0.00032
Au1 -0.00024 -0.00007 0.00117
Au2 -0.00175 -0.00002 -0.00092

K2 moved by 0.01500 0.00005 0.00001
K1 -0.00057 -0.00056 -0.00121
K2 -0.04310 -0.01352 0.00632
Br1 0.00056 -0.00020 0.00077
Br2 0.00050 -0.00145 0.00008
Br3 -0.00098 0.00061 -0.00054
Br4 0.00030 0.00106 -0.00048
Br5 0.00017 0.00119 -0.00032
Br6 -0.00061 0.00035 -0.00004
Br7 -0.00137 0.00023 -0.00107
Br8 -0.00114 0.00036 0.00058
Br9 0.01247 -0.00426 -0.00801
Br10 0.00082 -0.00010 0.00068
Br11 -0.00025 -0.00128 0.00078
Br12 0.00043 -0.00013 0.00194
Br13 0.00070 -0.00111 0.00036
Br14 -0.00060 0.00064 0.00005
Br15 0.00465 0.00347 0.00983
Br16 0.00747 0.00958 -0.00369
Br17 -0.00006 0.00008 -0.00066
Br18 0.00954 -0.00516 -0.00175
Br19 -0.00032 0.00045 -0.00074
Br20 -0.00075 -0.00062 -0.00008
Br21 -0.00008 0.00057 -0.00029
Br22 -0.00126 0.00042 -0.00060
Br23 -0.00011 -0.00069 0.00036
Br24 0.00041 -0.00021 -0.00006
Br25 0.00037 -0.00017 0.00010
Br26 0.00051 -0.00068 0.00078
Br27 0.00006 0.00030 0.00020
Br28 -0.00114 0.00220 -0.00028
Br29 0.00167 -0.00059 0.00054
Br30 0.00135 -0.00160 0.00024
Br31 0.00379 0.00004 0.00408
Br32 -0.00080 0.00111 -0.00099
Br33 -0.00056 0.00012 -0.00102
Br34 -0.00046 0.00051 -0.00156
Br35 -0.00009 0.00079 -0.00013
Br36 -0.00049 0.00007 0.00005
Br37 -0.00020 -0.00012 0.00018
Br38 -0.00021 -0.00091 -0.00021
Br39 0.00016 -0.00150 0.00127
Br40 0.00069 -0.00040 0.00029
Br41 -0.00015 -0.00102 0.00030
Br42 -0.00120 0.00055 0.00026
Y1 0.00586 0.00345 -0.00409
Y2 -0.00406 -0.00051 -0.00192
Y3 -0.00004 0.00035 -0.00129
Y4 0.00035 0.00030 0.00012
Y5 0.00043 0.00013 -0.00038
Y6 0.00062 -0.00093 -0.00022
Y7 0.00178 -0.00101 0.00031
Y8 0.00007 -0.00206 0.00146
Y9 -0.00041 0.00026 -0.00058
Y10 0.00160 0.00450 0.00173
Y11 0.00034 0.00036 -0.00022
Y12 0.00336 0.00311 -0.00232
Ag1 0.00025 0.00174 -0.00110
Ag2 0.00176 0.00167 0.00167
Au1 -0.00031 0.00014 0.00130
Au2 -0.00168 0.00010 -0.00078

K2 moved by -0.01500 -0.00005 -0.00001
K1 0.00118 0.00145 0.00114
K2 0.04233 0.01180 -0.00568
Br1 0.00049 -0.00008 0.00079
Br2 0.00005 -0.00135 0.00027
Br3 -0.00110 0.00074 -0.00052
Br4 0.00022 0.00107 -0.00043
Br5 -0.00093 0.00124 -0.00163
Br6 -0.00120 0.00036 -0.00024
Br7 0.00095 0.00149 -0.00083
Br8 0.00059 -0.00016 -0.00079
Br9 -0.01155 0.00319 0.01008
Br10 0.00032 -0.00028 0.00009
Br11 0.00158 0.00054 0.00087
Br12 0.00131 -0.00048 -0.00025
Br13 0.00105 -0.00101 0.00009
Br14 -0.00018 0.00055 -0.00022
Br15 -0.00435 -0.00493 -0.00802
Br16 -0.00586 -0.01075 0.00302
Br17 -0.00110 0.00103 -0.00011
Br18 -0.00962 0.00558 0.00052
Br19 -0.00030 0.00035 -0.00052
Br20 -0.00144 -0.00032 -0.00004
Br21 0.00014 0.00063 -0.00019
Br22 -0.00039 0.00007 -0.00080
Br23 -0.00017 -0.00073 0.00041
Br24 0.00036 -0.00020 0.00053
Br25 0.00060 -0.00041 0.00051
Br26 0.00129 -0.00048 0.00071
Br27 0.00087 -0.00044 0.00013
Br28 -0.00017 -0.00049 -0.00025
Br29 0.00061 -0.00054 0.00071
Br30 0.00132 -0.00125 0.00017
Br31 -0.00568 0.00197 -0.00332
Br32 -0.00058 0.00146 -0.00084
Br33 -0.00043 0.00107 -0.00117
Br34 -0.00144 0.00001 -0.00109
Br35 -0.00009 0.00054 -0.00039
Br36 -0.00035 0.00001 -0.00001
Br37 0.00013 0.00008 0.00078
Br38 0.00127 0.00027 -0.00022
Br39 0.00008 -0.00170 0.00102
Br40 0.00098 -0.00049 0.00038
Br41 0.00122 -0.00089 -0.00040
Br42 -0.00032 0.00137 -0.00048
Y1 -0.00742 -0.00306 0.00396
Y2 0.00511 -0.00051 0.00107
Y3 -0.00142 0.00100 0.00010
Y4 0.00023 0.00023 0.00023
Y5 -0.00021 0.00019 -0.00051
Y6 0.00133 -0.00092 -0.00033
Y7 -0.00310 -0.00080 0.00104
Y8 0.00144 -0.00003 -0.00011
Y9 -0.00011 0.00042 -0.00063
Y10 -0.00071 -0.00344 0.00022
Y11 -0.00109 0.00019 -0.00018
Y12 -0.00190 -0.00305 0.00351
Ag1 0.00037 0.00156 -0.00132
Ag2 -0.00246 -0.00124 -0.00144
Au1 -0.00005 -0.00026 0.00126
Au2 -0.00174 -0.00019 -0.00060

K2 moved by 0.00374 0.01453 0.00002
K1 -0.00089 0.00110 0.00140
K2 -0.02319 -0.03530 -0.00478
Br1 0.00050 -0.00032 0.00086
Br2 0.00044 -0.00151 -0.00011
Br3 -0.00107 0.00062 -0.00044
Br4 0.00030 0.00094 -0.00049
Br5 -0.00004 0.00184 -0.00055
Br6 -0.00084 0.00042 -0.00029
Br7 -0.00078 0.00105 -0.00093
Br8 -0.00083 0.00054 0.00021
Br9 0.00031 0.00014 0.00157
Br10 0.00067 -0.00012 0.00032
Br11 0.00049 -0.00046 0.00106
Br12 0.00069 0.00014 0.00130
Br13 0.00086 -0.00100 0.00021
Br14 -0.00044 0.00072 -0.00009
Br15 0.00541 0.00411 0.01070
Br16 0.01236 0.01834 -0.00574
Br17 -0.00033 -0.00035 -0.00106
Br18 -0.00246 0.00386 -0.00050
Br19 -0.00028 0.00050 -0.00066
Br20 -0.00102 -0.00073 0.00030
Br21 -0.00007 0.00040 -0.00026
Br22 -0.00074 0.00008 -0.00104
Br23 -0.00012 -0.00068 0.00037
Br24 0.00036 -0.00031 0.00042
Br25 0.00044 -0.00055 0.00047
Br26 0.00093 -0.00104 0.00042
Br27 0.00050 -0.00063 0.00025
Br28 -0.00014 -0.00039 -0.00028
Br29 0.00096 -0.00057 -0.00001
Br30 0.00140 -0.00177 0.00022
Br31 -0.00020 0.00162 -0.00001
Br32 -0.00075 0.00107 -0.00098
Br33 -0.00117 -0.00074 -0.00117
Br34 -0.00136 0.00613 -0.00296
Br35 -0.00001 0.00076 -0.00035
Br36 -0.00040 0.00004 0.00009
Br37 -0.00065 -0.00089 0.00006
Br38 -0.00042 -0.00046 -0.00001
Br39 0.00015 -0.00149 0.00115
Br40 0.00073 -0.00040 0.00032
Br41 -0.00001 -0.00072 0.00026
Br42 -0.00119 0.00074 0.00027
Y1 0.00326 -0.00367 -0.00222
Y2 -0.00081 -0.00168 0.00105
Y3 -0.00046 0.00033 -0.00066
Y4 0.00025 0.00014 0.00037
Y5 0.00009 0.00118 -0.00008
Y6 0.00088 -0.00097 -0.00073
Y7 -0.00144 0.00028 0.00142
Y8 0.00123 0.00132 0.00005
Y9 -0.00045 0.00044 -0.00042
Y10 0.00434 0.00654 0.00390
Y11 -0.00006 0.00030 -0.00062
Y12 0.00449 -0.00138 -0.00322
Ag1 0.00037 0.00189 -0.00097
Ag2 0.00180 0.00036 0.00208
Au1 0.00007 0.00001 0.00139
Au2 -0.00166 0.00017 -0.00089

K2 moved by -0.00374 -0.01453 -0.00002
K1 0.00152 -0.00020 -0.00149
K2 0.02242 0.03337 0.00616
Br1 0.00055 0.00005 0.00070
Br2 0.00011 -0.00129 0.00046
Br3 -0.00101 0.00073 -0.00061
Br4 0.00021 0.00120 -0.00042
Br5 -0.00072 0.00058 -0.00140
Br6 -0.00097 0.00029 0.00001
Br7 0.00035 0.00067 -0.00097
Br8 0.00028 -0.00035 -0.00043
Br9 0.00107 -0.00138 -0.00005
Br10 0.00047 -0.00026 0.00045
Br11 0.00085 -0.00028 0.00059
Br12 0.00105 -0.00075 0.00038
Br13 0.00089 -0.00113 0.00023
Br14 -0.00033 0.00047 -0.00009
Br15 -0.00526 -0.00552 -0.00898
Br16 -0.01017 -0.01897 0.00483
Br17 -0.00084 0.00146 0.00030
Br18 0.00175 -0.00312 -0.00058
Br19 -0.00034 0.00030 -0.00060
Br20 -0.00116 -0.00021 -0.00041
Br21 0.00013 0.00079 -0.00023
Br22 -0.00090 0.00041 -0.00036
Br23 -0.00016 -0.00074 0.00039
Br24 0.00041 -0.00010 0.00005
Br25 0.00053 -0.00003 0.00014
Br26 0.00088 -0.00011 0.00107
Br27 0.00042 0.00049 0.00008
Br28 -0.00115 0.00210 -0.00026
Br29 0.00130 -0.00055 0.00125
Br30 0.00127 -0.00107 0.00019
Br31 -0.00175 0.00040 0.00060
Br32 -0.00062 0.00150 -0.00085
Br33 0.00018 0.00194 -0.00102
Br34 -0.00064 -0.00604 0.00048
Br35 -0.00018 0.00057 -0.00017
Br36 -0.00043 0.00004 -0.00005
Br37 0.00058 0.00085 0.00090
Br38 0.00149 -0.00020 -0.00041
Br39 0.00009 -0.00170 0.00113
Br40 0.00094 -0.00048 0.00036
Br41 0.00109 -0.00120 -0.00035
Br42 -0.00033 0.00118 -0.00049
Y1 -0.00489 0.00400 0.00215
Y2 0.00186 0.00064 -0.00191
Y3 -0.00100 0.00102 -0.00053
Y4 0.00032 0.00038 -0.00002
Y5 0.00014 -0.00087 -0.00081
Y6 0.00106 -0.00088 0.00017
Y7 0.00013 -0.00210 -0.00007
Y8 0.00026 -0.00342 0.00129
Y9 -0.00006 0.00024 -0.00078
Y10 -0.00352 -0.00554 -0.00200
Y11 -0.00070 0.00026 0.00022
Y12 -0.00305 0.00149 0.00441
Ag1 0.00025 0.00140 -0.00145
Ag2 -0.00249 0.00004 -0.00185
Au1 -0.00042 -0.00013 0.00115
Au2 -0.00175 -0.00026 -0.00049

K2 moved by 0.00167 0.00175 0.01480
K1 -0.00109 0.00220 0.00143
K2 -0.00010 -0.01276 -0.04068
Br1 0.00051 -0.00014 0.00043
Br2 0.00053 -0.00167 -0.00041
Br3 -0.00090 0.00062 -0.00088
Br4 0.00035 0.00108 -0.00071
Br5 0.00006 0.00184 -0.00129
Br6 -0.00082 -0.00005 -0.00137
Br7 -0.00007 0.00075 -0.00016
Br8 -0.00040 0.00013 -0.00025
Br9 -0.00778 0.00269 0.00804
Br10 0.00091 -0.00066 -0.00071
Br11 0.00070 -0.00026 0.00108
Br12 0.00175 -0.00035 0.00030
Br13 0.00118 -0.00096 -0.00015
Br14 -0.00009 0.00069 -0.00044
Br15 0.00884 0.00651 0.01879
Br16 -0.00061 -0.00239 0.00088
Br17 -0.00045 -0.00014 -0.00039
Br18 -0.00110 0.00117 0.00044
Br19 -0.00056 0.00044 -0.00137
Br20 -0.00109 -0.00048 -0.00035
Br21 0.00003 0.00064 -0.00029
Br22 -0.00069 0.00029 -0.00010
Br23 -0.00026 -0.00074 -0.00007
Br24 0.00039 -0.00027 -0.00008
Br25 0.00050 -0.00017 0.00028
Br26 0.00074 -0.00043 0.00135
Br27 0.00024 -0.00002 0.00036
Br28 -0.00118 0.00138 0.00021
Br29 0.00088 -0.00138 0.00015
Br30 0.00124 -0.00158 0.00019
Br31 0.00387 -0.00058 0.00866
Br32 -0.00094 0.00095 -0.00095
Br33 -0.00066 0.00013 -0.00061
Br34 -0.00114 -0.00078 0.00158
Br35 -0.00010 0.00057 -0.00067
Br36 -0.00038 -0.00006 -0.00044
Br37 -0.00029 -0.00040 0.00046
Br38 0.00048 -0.00002 0.00131
Br39 -0.00003 -0.00166 0.00067
Br40 0.00065 -0.00046 -0.00025
Br41 0.00069 -0.00057 -0.00013
Br42 -0.00055 0.00127 -0.00020
Y1 -0.00298 -0.00140 -0.00107
Y2 -0.00166 0.00171 0.00688
Y3 -0.00131 0.00094 0.00087
Y4 0.00025 0.00061 0.00219
Y5 0.00026 0.00044 -0.00083
Y6 0.00075 -0.00106 0.00093
Y7 0.00038 -0.00092 -0.00122
Y8 0.00070 -0.00149 0.00088
Y9 -0.00045 0.00065 0.00084
Y10 0.00247 0.00539 -0.00265
Y11 -0.00032 -0.00016 0.00041
Y12 -0.00144 -0.00311 -0.00006
Ag1 0.00031 0.00180 -0.00083
Ag2 0.00140 0.00215 -0.00094
Au1 0.00006 0.00008 0.00148
Au2 -0.00166 -0.00004 -0.00051

K2 moved by -0.00167 -0.00175 -0.01480
K1 0.00173 -0.00133 -0.00151
K2 0.00044 0.01170 0.04140
Br1 0.00054 -0.00014 0.00113
Br2 0.00003 -0.00114 0.00076
Br3 -0.00117 0.00073 -0.00018
Br4 0.00016 0.00105 -0.00021
Br5 -0.00081 0.00059 -0.00065
Br6 -0.00099 0.00076 0.00109
Br7 -0.00035 0.00097 -0.00173
Br8 -0.00014 0.00006 0.00002
Br9 0.00880 -0.00383 -0.00629
Br10 0.00023 0.00027 0.00147
Br11 0.00064 -0.00048 0.00056
Br12 -0.00002 -0.00026 0.00138
Br13 0.00057 -0.00116 0.00060
Br14 -0.00069 0.00050 0.00027
Br15 -0.00908 -0.00839 -0.01757
Br16 0.00204 0.00083 -0.00141
Br17 -0.00072 0.00126 -0.00037
Br18 0.00038 -0.00045 -0.00151
Br19 -0.00006 0.00036 0.00011
Br20 -0.00109 -0.00046 0.00023
Br21 0.00003 0.00056 -0.00019
Br22 -0.00096 0.00020 -0.00130
Br23 -0.00002 -0.00068 0.00083
Br24 0.00038 -0.00015 0.00055
Br25 0.00047 -0.00040 0.00033
Br26 0.00107 -0.00073 0.00014
Br27 0.00069 -0.00011 -0.00003
Br28 -0.00012 0.00034 -0.00074
Br29 0.00139 0.00024 0.00109
Br30 0.00143 -0.00127 0.00022
Br31 -0.00550 0.00255 -0.00750
Br32 -0.00044 0.00161 -0.00088
Br33 -0.00033 0.00107 -0.00159
Br34 -0.00076 0.00131 -0.00425
Br35 -0.00009 0.00076 0.00015
Br36 -0.00046 0.00014 0.00048
Br37 0.00021 0.00036 0.00050
Br38 0.00058 -0.00064 -0.00174
Br39 0.00026 -0.00153 0.00161
Br40 0.00102 -0.00042 0.00093
Br41 0.00038 -0.00135 0.00004
Br42 -0.00097 0.00065 -0.00002
Y1 0.00133 0.00175 0.00104
Y2 0.00269 -0.00270 -0.00760
Y3 -0.00014 0.00040 -0.00206
Y4 0.00032 -0.00009 -0.00185
Y5 -0.00004 -0.00012 -0.00007
Y6 0.00119 -0.00078 -0.00148
Y7 -0.00169 -0.00091 0.00256
Y8 0.00080 -0.00061 0.00048
Y9 -0.00006 0.00002 -0.00205
Y10 -0.00160 -0.00434 0.00462
Y11 -0.00043 0.00072 -0.00081
Y12 0.00290 0.00319 0.00121
Ag1 0.00031 0.00150 -0.00159
Ag2 -0.00210 -0.00174 0.00112
Au1 -0.00041 -0.00020 0.00108
Au2 -0.00176 -0.00005 -0.00088

Br1 moved by 0.01500 0.00005 0.00001
K1 0.00014 0.00037 -0.00044
K2 -0.00011 -0.00084 0.00038
Br1 -0.03065 -0.02621 -0.00440
Br2 0.00346 0.00190 0.00007
Br3 -0.00228 -0.00106 0.00048
Br4 0.00680 0.00115 -0.00127
Br5 -0.00036 0.00117 -0.00089
Br6 -0.00113 0.00063 0.00009
Br7 -0.00017 0.00088 -0.00094
Br8 -0.00019 0.00013 -0.00008
Br9 0.00066 -0.00056 0.00082
Br10 0.00070 0.00011 0.00074
Br11 0.00074 -0.00028 0.00079
Br12 0.00100 -0.00022 0.00093
Br13 0.00131 -0.00085 0.00006
Br14 0.00012 0.00067 -0.00023
Br15 0.00010 -0.00057 0.00106
Br16 0.00076 -0.00072 -0.00029
Br17 -0.00083 0.00055 -0.00146
Br18 -0.00031 0.00039 -0.00051
Br19 0.00170 0.00369 -0.00118
Br20 -0.00385 -0.00246 0.00055
Br21 0.00001 0.00056 -0.00019
Br22 -0.00077 0.00023 -0.00074
Br23 0.00149 0.00185 0.00129
Br24 0.00291 0.00090 -0.00393
Br25 0.00055 -0.00030 0.00033
Br26 0.00095 -0.00059 0.00072
Br27 0.00051 -0.00020 0.00001
Br28 -0.00068 0.00090 -0.00044
Br29 0.00102 -0.00057 0.00062
Br30 0.00139 -0.00143 -0.00024
Br31 -0.00106 0.00103 0.00036
Br32 -0.00050 0.00118 -0.00098
Br33 -0.00065 0.00043 -0.00125
Br34 -0.00097 0.00027 -0.00131
Br35 0.00020 0.00093 -0.00006
Br36 0.00156 -0.00028 0.00011
Br37 -0.00086 -0.00044 0.00086
Br38 0.00051 -0.00032 -0.00015
Br39 0.00060 -0.00127 0.00109
Br40 0.00155 -0.00053 -0.00027
Br41 0.00060 -0.00099 -0.00006
Br42 -0.00072 0.00083 -0.00013
Y1 -0.00095 0.00010 -0.00009
Y2 0.00075 -0.00077 -0.00063
Y3 -0.00134 0.00029 -0.00068
Y4 -0.00112 -0.00203 -0.00038
Y5 -0.00005 0.00017 -0.00047
Y6 0.01131 0.01870 -0.00565
Y7 -0.00089 -0.00093 0.00080
Y8 0.00257 -0.00039 0.00254
Y9 -0.00273 -0.00086 0.00137
Y10 0.00054 0.00050 0.00058
Y11 -0.00119 0.00055 -0.00030
Y12 0.00076 0.00014 0.00050
Ag1 0.00911 0.00390 0.01187
Ag2 -0.00037 0.00022 0.00013
Au1 -0.00011 0.00012 0.00142
Au2 -0.00156 0.00025 -0.00094

Br1 moved by -0.01500 -0.00005 -0.00001
K1 0.00048 0.00053 0.00037
K2 -0.00018 -0.00077 0.00041
Br1 0.03104 0.02599 0.00512
Br2 -0.00287 -0.00464 0.00029
Br3 0.00019 0.00241 -0.00154
Br4 -0.00615 0.00097 0.00036
Br5 -0.00040 0.00125 -0.00106
Br6 -0.00068 0.00009 -0.00037
Br7 -0.00025 0.00084 -0.00096
Br8 -0.00036 0.00006 -0.00014
Br9 0.00065 -0.00064 0.00076
Br10 0.00043 -0.00049 0.00002
Br11 0.00059 -0.00046 0.00085
Br12 0.00074 -0.00039 0.00075
Br13 0.00044 -0.00128 0.00039
Br14 -0.00090 0.00052 0.00005
Br15 0.00020 -0.00076 0.00094
Br16 0.00071 -0.00075 -0.00029
Br17 -0.00034 0.00056 0.00066
Br18 -0.00038 0.00031 -0.00057
Br19 -0.00231 -0.00285 -0.00009
Br20 0.00166 0.00153 -0.00069
Br21 0.00004 0.00063 -0.00029
Br22 -0.00087 0.00026 -0.00067
Br23 -0.00179 -0.00330 -0.00052
Br24 -0.00218 -0.00136 0.00446
Br25 0.00042 -0.00027 0.00028
Br26 0.00085 -0.00056 0.00077
Br27 0.00041 0.00006 0.00032
Br28 -0.00060 0.00081 -0.00008
Br29 0.00125 -0.00056 0.00062
Br30 0.00127 -0.00142 0.00065
Br31 -0.00087 0.00098 0.00028
Br32 -0.00088 0.00139 -0.00085
Br33 -0.00034 0.00076 -0.00094
Br34 -0.00092 0.00025 -0.00135
Br35 -0.00039 0.00040 -0.00045
Br36 -0.00245 0.00037 -0.00009
Br37 0.00080 0.00040 0.00009
Br38 0.00055 -0.00034 -0.00028
Br39 -0.00036 -0.00192 0.00119
Br40 0.00014 -0.00035 0.00093
Br41 0.00047 -0.00092 -0.00003
Br42 -0.00080 0.00109 -0.00010
Y1 -0.00068 0.00025 0.00002
Y2 0.00030 -0.00025 -0.00019
Y3 -0.00012 0.00106 -0.00051
Y4 0.00169 0.00256 0.00071
Y5 0.00028 0.00015 -0.00043
Y6 -0.00918 -0.02079 0.00516
Y7 -0.00042 -0.00090 0.00054
Y8 -0.00109 -0.00171 -0.00120
Y9 0.00222 0.00152 -0.00257
Y10 0.00033 0.00057 0.00139
Y11 0.00043 0.00001 -0.00008
Y12 0.00070 -0.00005 0.00067
Ag1 -0.00808 -0.00045 -0.01348
Ag2 -0.00035 0.00018 0.00007
Au1 -0.00024 -0.00024 0.00113
Au2 -0.00186 -0.00034 -0.00043

Br1 moved by 0.00374 0.01453 0.00002
K1 -0.00001 0.00017 -0.00069
K2 -0.00020 -0.00098 0.00042
Br1 -0.03138 -0.08931 0.02208
Br2 0.00496 0.00299 -0.00009
Br3 -0.00427 0.00505 0.00045
Br4 0.00351 0.00062 -0.00071
Br5 -0.00043 0.00192 -0.00182
Br6 -0.00102 0.00085 0.00031
Br7 -0.00024 0.00091 -0.00091
Br8 -0.00032 0.00031 0.00008
Br9 0.00072 -0.00026 0.00067
Br10 0.00077 0.00036 0.00092
Br11 0.00070 -0.00031 0.00080
Br12 0.00072 0.00005 0.00094
Br13 0.00134 -0.00025 -0.00001
Br14 -0.00046 0.00365 -0.00008
Br15 0.00020 -0.00024 0.00104
Br16 0.00058 -0.00055 -0.00040
Br17 -0.00075 0.00044 -0.00082
Br18 -0.00028 0.00056 -0.00054
Br19 0.00349 0.00829 -0.00167
Br20 -0.00242 -0.00135 -0.00459
Br21 -0.00033 0.00002 -0.00020
Br22 -0.00086 0.00023 -0.00064
Br23 0.00291 0.00229 0.00271
Br24 0.00322 -0.00130 -0.00356
Br25 0.00021 -0.00066 0.00014
Br26 0.00090 -0.00065 0.00090
Br27 0.00058 -0.00046 0.00001
Br28 -0.00052 0.00073 -0.00047
Br29 0.00125 -0.00021 0.00066
Br30 0.00110 -0.00163 0.00109
Br31 -0.00083 0.00134 0.00026
Br32 -0.00108 0.00169 -0.00053
Br33 -0.00072 0.00004 -0.00119
Br34 -0.00083 0.00026 -0.00114
Br35 0.00040 0.00105 -0.00012
Br36 0.00007 -0.00013 -0.00055
Br37 -0.00121 -0.00074 0.00306
Br38 0.00047 -0.00025 -0.00009
Br39 0.00065 -0.00070 0.00095
Br40 0.00163 -0.00067 -0.00048
Br41 0.00057 -0.00089 -0.00017
Br42 -0.00065 0.00067 -0.00023
Y1 -0.00055 -0.00024 -0.00006
Y2 0.00013 -0.00216 -0.00054
Y3 -0.00016 -0.00111 -0.00104
Y4 -0.00299 -0.00431 -0.00134
Y5 0.00115 0.00069 -0.00153
Y6 0.02583 0.06789 -0.02028
Y7 -0.00089 -0.00073 0.00068
Y8 0.00131 0.00218 0.00277
Y9 -0.00340 -0.00035 0.00091
Y10 0.00005 0.00015 -0.00047
Y11 -0.00092 0.00156 0.00104
Y12 0.00105 0.00026 0.00116
Ag1 0.00016 0.00171 0.00035
Ag2 -0.00033 -0.00005 0.00004
Au1 -0.00016 -0.00029 0.00112
Au2 -0.00239 0.00184 0.00139

Br1 moved by -0.00374 -0.01453 -0.00002
K1 0.00063 0.00074 0.00061
K2 -0.00010 -0.00063 0.00037
Br1 0.03404 0.09356 -0.02230
Br2 -0.00433 -0.00573 0.00045
Br3 0.00225 -0.00376 -0.00152
Br4 -0.00305 0.00149 -0.00019
Br5 -0.00033 0.00050 -0.00014
Br6 -0.00078 -0.00014 -0.00060
Br7 -0.00018 0.00081 -0.00099
Br8 -0.00022 -0.00011 -0.00029
Br9 0.00059 -0.00094 0.00091
Br10 0.00036 -0.00075 -0.00017
Br11 0.00064 -0.00043 0.00084
Br12 0.00102 -0.00066 0.00075
Br13 0.00040 -0.00187 0.00046
Br14 -0.00036 -0.00240 -0.00009
Br15 0.00009 -0.00110 0.00096
Br16 0.00089 -0.00092 -0.00018
Br17 -0.00041 0.00066 0.00006
Br18 -0.00040 0.00013 -0.00054
Br19 -0.00416 -0.00762 0.00042
Br20 0.00027 0.00046 0.00447
Br21 0.00040 0.00117 -0.00028
Br22 -0.00079 0.00026 -0.00076
Br23 -0.00323 -0.00374 -0.00199
Br24 -0.00246 0.00092 0.00405
Br25 0.00076 0.00009 0.00047
Br26 0.00091 -0.00050 0.00059
Br27 0.00035 0.00032 0.00032
Br28 -0.00077 0.00098 -0.00006
Br29 0.00102 -0.00092 0.00059
Br30 0.00156 -0.00121 -0.00067
Br31 -0.00111 0.00067 0.00038
Br32 -0.00030 0.00088 -0.00130
Br33 -0.00027 0.00115 -0.00100
Br34 -0.00106 0.00025 -0.00151
Br35 -0.00059 0.00027 -0.00040
Br36 -0.00089 0.00021 0.00060
Br37 0.00114 0.00070 -0.00212
Br38 0.00059 -0.00040 -0.00034
Br39 -0.00042 -0.00250 0.00133
Br40 0.00006 -0.00022 0.00115
Br41 0.00050 -0.00102 0.00008
Br42 -0.00087 0.00125 0.00001
Y1 -0.00108 0.00058 -0.00003
Y2 0.00092 0.00114 -0.00028
Y3 -0.00128 0.00247 -0.00016
Y4 0.00359 0.00485 0.00174
Y5 -0.00092 -0.00038 0.00064
Y6 -0.02564 -0.07419 0.02137
Y7 -0.00042 -0.00110 0.00067
Y8 0.00018 -0.00430 -0.00141
Y9 0.00287 0.00109 -0.00212
Y10 0.00082 0.00092 0.00244
Y11 0.00016 -0.00100 -0.00145
Y12 0.00042 -0.00017 0.00001
Ag1 0.00057 0.00157 -0.00260
Ag2 -0.00040 0.00044 0.00016
Au1 -0.00019 0.00016 0.00143
Au2 -0.00099 -0.00200 -0.00284

Br1 moved by 0.00167 0.00175 0.01480
K1 0.00017 0.00035 -0.00026
K2 -0.00016 -0.00074 0.00004
Br1 -0.01126 0.01034 -0.03228
Br2 0.00322 0.00115 -0.00041
Br3 -0.00122 0.00272 -0.00257
Br4 0.00381 0.00137 -0.00136
Br5 -0.00020 0.00062 0.00007
Br6 -0.00089 0.00038 -0.00034
Br7 -0.00020 0.00078 -0.00066
Br8 -0.00033 0.00012 -0.00022
Br9 0.00074 -0.00067 0.00111
Br10 0.00059 -0.00012 0.00024
Br11 0.00068 -0.00044 0.00109
Br12 0.00102 -0.00031 0.00065
Br13 0.00109 -0.00097 -0.00001
Br14 -0.00015 0.00108 -0.00028
Br15 0.00025 -0.00053 0.00119
Br16 0.00094 -0.00084 0.00020
Br17 -0.00042 0.00066 -0.00124
Br18 -0.00035 0.00030 -0.00038
Br19 -0.00057 0.00008 -0.00057
Br20 -0.00366 -0.00535 0.00500
Br21 -0.00025 0.00043 -0.00019
Br22 -0.00100 0.00042 -0.00009
Br23 0.00079 0.00142 -0.00059
Br24 -0.00105 -0.00123 0.00050
Br25 0.00037 -0.00045 0.00049
Br26 0.00068 -0.00039 0.00145
Br27 -0.00013 -0.00019 0.00060
Br28 -0.00123 0.00058 0.00029
Br29 0.00133 -0.00039 0.00076
Br30 0.00035 -0.00109 0.00210
Br31 -0.00099 0.00117 0.00054
Br32 -0.00135 0.00201 -0.00037
Br33 -0.00029 0.00069 -0.00047
Br34 -0.00084 0.00039 -0.00064
Br35 0.00006 0.00081 -0.00053
Br36 0.00074 -0.00022 -0.00023
Br37 -0.00133 0.00076 0.00437
Br38 0.00055 -0.00008 0.00052
Br39 0.00030 -0.00134 0.00075
Br40 0.00067 -0.00059 -0.00006
Br41 0.00044 -0.00102 0.00009
Br42 -0.00083 0.00083 -0.00003
Y1 -0.00093 0.00048 -0.00046
Y2 0.00062 -0.00037 -0.00057
Y3 -0.00106 0.00036 0.00022
Y4 0.00003 -0.00068 0.00165
Y5 0.00197 -0.00015 -0.00230
Y6 -0.00347 -0.01326 0.00849
Y7 -0.00006 -0.00087 -0.00071
Y8 0.00304 -0.00110 -0.00157
Y9 -0.00157 0.00006 0.00211
Y10 -0.00046 -0.00022 -0.00102
Y11 -0.00044 0.00049 -0.00052
Y12 0.00043 0.00004 -0.00076
Ag1 0.01381 0.00460 0.01603
Ag2 -0.00040 0.00008 -0.00053
Au1 -0.00025 -0.00063 0.00092
Au2 -0.00134 -0.00136 0.00073

Br1 moved by -0.00167 -0.00175 -0.01480
K1 0.00045 0.00055 0.00019
K2 -0.00013 -0.00087 0.00075
Br1 0.01117 -0.01110 0.03307
Br2 -0.00263 -0.00392 0.00076
Br3 -0.00086 -0.00138 0.00155
Br4 -0.00328 0.00076 0.00045
Br5 -0.00057 0.00183 -0.00205
Br6 -0.00092 0.00034 0.00007
Br7 -0.00022 0.00094 -0.00124
Br8 -0.00022 0.00007 0.00000
Br9 0.00056 -0.00053 0.00047
Br10 0.00055 -0.00027 0.00053
Br11 0.00066 -0.00030 0.00055
Br12 0.00072 -0.00030 0.00103
Br13 0.00066 -0.00115 0.00045
Br14 -0.00063 0.00011 0.00010
Br15 0.00005 -0.00080 0.00080
Br16 0.00053 -0.00063 -0.00078
Br17 -0.00073 0.00044 0.00045
Br18 -0.00033 0.00040 -0.00070
Br19 -0.00002 0.00079 -0.00069
Br20 0.00146 0.00432 -0.00505
Br21 0.00032 0.00077 -0.00029
Br22 -0.00065 0.00007 -0.00132
Br23 -0.00109 -0.00287 0.00137
Br24 0.00181 0.00080 -0.00006
Br25 0.00061 -0.00012 0.00012
Br26 0.00112 -0.00077 0.00003
Br27 0.00105 0.00006 -0.00027
Br28 -0.00006 0.00112 -0.00083
Br29 0.00093 -0.00074 0.00049
Br30 0.00234 -0.00176 -0.00176
Br31 -0.00094 0.00083 0.00010
Br32 -0.00001 0.00054 -0.00146
Br33 -0.00071 0.00051 -0.00172
Br34 -0.00105 0.00012 -0.00201
Br35 -0.00025 0.00052 0.00002
Br36 -0.00158 0.00031 0.00028
Br37 0.00122 -0.00076 -0.00332
Br38 0.00051 -0.00058 -0.00095
Br39 -0.00006 -0.00186 0.00153
Br40 0.00101 -0.00030 0.00074
Br41 0.00063 -0.00089 -0.00019
Br42 -0.00069 0.00110 -0.00019
Y1 -0.00071 -0.00013 0.00039
Y2 0.00043 -0.00066 -0.00026
Y3 -0.00040 0.00099 -0.00141
Y4 0.00053 0.00120 -0.00134
Y5 -0.00177 0.00047 0.00142
Y6 0.00548 0.01163 -0.00932
Y7 -0.00126 -0.00095 0.00207
Y8 -0.00153 -0.00100 0.00295
Y9 0.00108 0.00064 -0.00334
Y10 0.00131 0.00128 0.00300
Y11 -0.00031 0.00006 0.00011
Y12 0.00104 0.00005 0.00193
Ag1 -0.01212 -0.00107 -0.01747
Ag2 -0.00033 0.00032 0.00074
Au1 -0.00010 0.00052 0.00163
Au2 -0.00208 0.00128 -0.00212

Br2 moved by 0.01500 0.00005 0.00001
K1 0.00577 -0.00003 0.00602
K2 0.00008 -0.00069 0.00062
Br1 0.00368 0.00384 0.00291
Br2 -0.06667 0.02763 0.02327
Br3 -0.00135 0.00090 -0.00041
Br4 -0.00215 -0.00310 0.00104
Br5 -0.00030 0.00136 -0.00108
Br6 -0.00048 -0.00030 0.00132
Br7 -0.00017 0.00092 -0.00091
Br8 -0.00001 0.00036 0.00039
Br9 0.00077 -0.00054 0.00077
Br10 0.00085 -0.00022 0.00054
Br11 0.00072 -0.00026 0.00089
Br12 0.00127 0.00043 0.00150
Br13 0.00155 -0.00086 0.00003
Br14 0.00308 -0.00027 -0.00008
Br15 0.00072 -0.00100 -0.00139
Br16 0.00059 -0.00066 -0.00026
Br17 -0.00080 0.00100 -0.00291
Br18 -0.00037 0.00047 -0.00042
Br19 0.00009 -0.00037 -0.00032
Br20 -0.00111 -0.00055 -0.00026
Br21 -0.00029 0.00021 -0.00049
Br22 -0.00081 0.00018 -0.00084
Br23 0.00015 -0.00071 0.00071
Br24 0.00086 -0.00037 0.00019
Br25 0.00019 -0.00056 -0.00014
Br26 0.00076 -0.00057 0.00050
Br27 0.00066 -0.00016 0.00012
Br28 -0.00045 0.00087 -0.00036
Br29 0.00114 -0.00061 0.00074
Br30 0.00123 -0.00145 0.00027
Br31 -0.00108 0.00114 0.00030
Br32 -0.00086 0.00135 -0.00092
Br33 -0.00029 0.00085 -0.00124
Br34 -0.00083 0.00016 -0.00184
Br35 0.00490 0.00158 0.00136
Br36 0.00412 -0.00219 -0.00429
Br37 0.00084 0.00031 -0.00010
Br38 0.00079 -0.00048 -0.00073
Br39 0.00482 0.00154 -0.00059
Br40 -0.00050 -0.00076 -0.00190
Br41 0.00090 -0.00083 -0.00048
Br42 -0.00034 0.00096 -0.00066
Y1 -0.00082 -0.00013 -0.00044
Y2 0.00018 -0.00080 -0.00098
Y3 -0.00405 -0.00201 -0.00157
Y4 -0.00110 0.00115 -0.00056
Y5 0.00066 0.00049 -0.00002
Y6 0.00031 -0.00230 -0.00002
Y7 -0.00072 -0.00096 0.00078
Y8 -0.00002 -0.00156 0.00070
Y9 0.04557 -0.02405 -0.02406
Y10 -0.00067 0.00029 0.00256
Y11 0.00021 0.00111 0.00256
Y12 0.00000 -0.00009 0.00145
Ag1 0.00079 0.00050 -0.00190
Ag2 -0.00032 0.00012 0.00018
Au1 -0.00005 -0.00007 0.00118
Au2 -0.00164 -0.00024 -0.00071

Br2 moved by -0.01500 -0.00005 -0.00001
K1 -0.00510 0.00092 -0.00591
K2 -0.00037 -0.00092 0.00018
Br1 -0.00265 -0.00415 -0.00138
Br2 0.06524 -0.02891 -0.02159
Br3 -0.00072 0.00045 -0.00065
Br4 0.00259 0.00527 -0.00192
Br5 -0.00046 0.00107 -0.00087
Br6 -0.00131 0.00101 -0.00159
Br7 -0.00025 0.00080 -0.00099
Br8 -0.00054 -0.00016 -0.00060
Br9 0.00054 -0.00067 0.00081
Br10 0.00029 -0.00016 0.00022
Br11 0.00061 -0.00048 0.00075
Br12 0.00046 -0.00103 0.00019
Br13 0.00019 -0.00126 0.00042
Br14 -0.00399 0.00151 -0.00012
Br15 -0.00041 -0.00033 0.00341
Br16 0.00088 -0.00082 -0.00032
Br17 -0.00035 0.00011 0.00211
Br18 -0.00032 0.00022 -0.00067
Br19 -0.00071 0.00118 -0.00094
Br20 -0.00106 -0.00039 0.00014
Br21 0.00035 0.00098 0.00001
Br22 -0.00084 0.00031 -0.00057
Br23 -0.00043 -0.00071 0.00006
Br24 -0.00009 -0.00005 0.00028
Br25 0.00078 -0.00002 0.00075
Br26 0.00104 -0.00059 0.00099
Br27 0.00026 0.00002 0.00021
Br28 -0.00084 0.00084 -0.00017
Br29 0.00113 -0.00052 0.00050
Br30 0.00144 -0.00140 0.00013
Br31 -0.00086 0.00087 0.00034
Br32 -0.00052 0.00121 -0.00091
Br33 -0.00071 0.00034 -0.00095
Br34 -0.00106 0.00036 -0.00081
Br35 -0.00499 -0.00027 -0.00185
Br36 -0.00491 0.00226 0.00431
Br37 -0.00091 -0.00035 0.00107
Br38 0.00027 -0.00018 0.00030
Br39 -0.00451 -0.00469 0.00282
Br40 0.00215 -0.00011 0.00259
Br41 0.00017 -0.00109 0.00039
Br42 -0.00118 0.00096 0.00044
Y1 -0.00081 0.00048 0.00038
Y2 0.00087 -0.00022 0.00015
Y3 0.00262 0.00333 0.00036
Y4 0.00166 -0.00064 0.00092
Y5 -0.00043 -0.00017 -0.00087
Y6 0.00162 0.00045 -0.00054
Y7 -0.00059 -0.00087 0.00057
Y8 0.00152 -0.00053 0.00065
Y9 -0.04418 0.02323 0.02136
Y10 0.00152 0.00078 -0.00059
Y11 -0.00095 -0.00056 -0.00294
Y12 0.00146 0.00017 -0.00028
Ag1 -0.00014 0.00270 -0.00049
Ag2 -0.00041 0.00028 0.00003
Au1 -0.00030 -0.00005 0.00137
Au2 -0.00177 0.00015 -0.00067

Br2 moved by 0.00374 0.01453 0.00002
K1 0.00070 0.00110 0.00004
K2 -0.00014 -0.00088 0.00021
Br1 0.00442 0.00437 0.00299
Br2 0.01159 -0.05145 -0.00420
Br3 -0.00122 0.00084 -0.00051
Br4 -0.00686 0.00863 0.00222
Br5 -0.00051 0.00097 -0.00102
Br6 -0.00199 0.00153 -0.00260
Br7 -0.00006 0.00108 -0.00082
Br8 -0.00005 0.00015 0.00020
Br9 0.00050 -0.00074 0.00068
Br10 0.00045 -0.00013 0.00023
Br11 0.00085 -0.00001 0.00082
Br12 0.00232 0.00079 0.00199
Br13 0.00091 -0.00054 0.00016
Br14 -0.00034 0.00084 -0.00007
Br15 -0.00069 -0.00127 0.00269
Br16 0.00065 -0.00054 -0.00014
Br17 -0.00032 0.00081 -0.00447
Br18 -0.00026 0.00040 -0.00031
Br19 -0.00068 0.00262 -0.00088
Br20 -0.00112 -0.00036 -0.00038
Br21 0.00016 0.00066 -0.00006
Br22 -0.00086 0.00032 -0.00067
Br23 0.00014 -0.00001 0.00036
Br24 0.00032 -0.00002 0.00007
Br25 0.00057 -0.00022 0.00048
Br26 0.00085 -0.00043 0.00065
Br27 0.00054 -0.00001 0.00010
Br28 -0.00064 0.00103 -0.00034
Br29 0.00115 -0.00040 0.00047
Br30 0.00131 -0.00132 0.00022
Br31 -0.00086 0.00093 0.00025
Br32 -0.00071 0.00150 -0.00090
Br33 -0.00043 0.00056 -0.00117
Br34 -0.00092 0.00007 -0.00136
Br35 0.00042 -0.00057 -0.00047
Br36 -0.00158 0.00094 0.00142
Br37 0.00055 -0.00003 -0.00015
Br38 0.00058 -0.00050 -0.00023
Br39 0.00393 -0.00129 -0.00045
Br40 0.00045 -0.00039 0.00164
Br41 0.00045 -0.00117 0.00008
Br42 -0.00094 0.00088 0.00012
Y1 -0.00146 -0.00071 -0.00129
Y2 0.00096 -0.00003 0.00063
Y3 -0.00255 0.00028 -0.00149
Y4 0.00112 -0.00105 0.00048
Y5 0.00000 -0.00024 -0.00061
Y6 0.00014 -0.00417 0.00052
Y7 -0.00053 -0.00127 0.00076
Y8 0.00058 -0.00134 0.00109
Y9 -0.01597 0.01730 0.00886
Y10 -0.00013 0.00278 0.00128
Y11 -0.00031 0.00028 -0.00130
Y12 0.00083 0.00041 0.00045
Ag1 0.00694 0.01947 -0.00703
Ag2 -0.00039 0.00014 0.00010
Au1 -0.00016 -0.00022 0.00131
Au2 -0.00166 -0.00035 -0.00065

Br2 moved by -0.00374 -0.01453 -0.00002
K1 -0.00011 -0.00019 -0.00017
K2 -0.00016 -0.00074 0.00059
Br1 -0.00346 -0.00471 -0.00150
Br2 -0.01062 0.05002 0.00414
Br3 -0.00085 0.00051 -0.00054
Br4 0.00754 -0.00666 -0.00318
Br5 -0.00025 0.00146 -0.00092
Br6 0.00017 -0.00080 0.00227
Br7 -0.00036 0.00064 -0.00108
Br8 -0.00049 0.00004 -0.00041
Br9 0.00081 -0.00046 0.00090
Br10 0.00068 -0.00025 0.00053
Br11 0.00049 -0.00073 0.00082
Br12 -0.00054 -0.00137 -0.00027
Br13 0.00083 -0.00159 0.00029
Br14 -0.00043 0.00035 -0.00011
Br15 0.00099 -0.00008 -0.00069
Br16 0.00081 -0.00093 -0.00043
Br17 -0.00084 0.00028 0.00376
Br18 -0.00043 0.00028 -0.00077
Br19 0.00003 -0.00175 -0.00038
Br20 -0.00104 -0.00057 0.00026
Br21 -0.00009 0.00054 -0.00042
Br22 -0.00078 0.00017 -0.00073
Br23 -0.00042 -0.00140 0.00040
Br24 0.00046 -0.00039 0.00040
Br25 0.00041 -0.00035 0.00013
Br26 0.00096 -0.00072 0.00084
Br27 0.00039 -0.00012 0.00023
Br28 -0.00065 0.00068 -0.00019
Br29 0.00111 -0.00072 0.00077
Br30 0.00136 -0.00153 0.00019
Br31 -0.00107 0.00107 0.00039
Br32 -0.00066 0.00107 -0.00093
Br33 -0.00057 0.00064 -0.00102
Br34 -0.00097 0.00045 -0.00128
Br35 -0.00063 0.00188 -0.00005
Br36 0.00071 -0.00086 -0.00134
Br37 -0.00063 0.00000 0.00111
Br38 0.00048 -0.00016 -0.00020
Br39 -0.00364 -0.00191 0.00270
Br40 0.00122 -0.00048 -0.00095
Br41 0.00062 -0.00074 -0.00017
Br42 -0.00058 0.00104 -0.00034
Y1 -0.00018 0.00105 0.00119
Y2 0.00010 -0.00098 -0.00145
Y3 0.00109 0.00109 0.00030
Y4 -0.00054 0.00157 -0.00012
Y5 0.00023 0.00055 -0.00029
Y6 0.00179 0.00230 -0.00109
Y7 -0.00078 -0.00056 0.00059
Y8 0.00090 -0.00076 0.00027
Y9 0.01558 -0.01634 -0.01011
Y10 0.00100 -0.00171 0.00068
Y11 -0.00044 0.00026 0.00088
Y12 0.00064 -0.00032 0.00071
Ag1 -0.00689 -0.01768 0.00518
Ag2 -0.00034 0.00026 0.00010
Au1 -0.00019 0.00010 0.00124
Au2 -0.00175 0.00026 -0.00073

Br2 moved by 0.00167 0.00175 0.01480
K1 0.00633 -0.00036 0.01089
K2 -0.00022 -0.00107 -0.00015
Br1 0.00116 0.00050 0.00069
Br2 0.01799 -0.01509 -0.03970
Br3 -0.00092 0.00065 -0.00064
Br4 0.00080 0.00323 -0.00292
Br5 -0.00030 0.00121 -0.00069
Br6 0.00026 -0.00157 0.00250
Br7 -0.00011 0.00093 -0.00073
Br8 -0.00028 -0.00001 -0.00050
Br9 0.00072 -0.00062 0.00114
Br10 0.00058 -0.00019 0.00029
Br11 0.00077 -0.00028 0.00091
Br12 0.00193 0.00030 0.00099
Br13 0.00091 -0.00103 -0.00001
Br14 0.00008 0.00061 -0.00023
Br15 -0.00168 0.00017 0.00519
Br16 0.00073 -0.00061 -0.00007
Br17 -0.00109 -0.00033 0.00295
Br18 0.00006 0.00096 -0.00010
Br19 -0.00052 0.00082 -0.00107
Br20 -0.00111 -0.00050 -0.00041
Br21 0.00027 0.00108 0.00002
Br22 -0.00083 0.00038 -0.00031
Br23 -0.00021 -0.00065 0.00008
Br24 0.00030 -0.00028 -0.00016
Br25 0.00074 0.00010 0.00097
Br26 0.00099 -0.00053 0.00125
Br27 0.00046 -0.00027 0.00023
Br28 -0.00074 0.00081 -0.00020
Br29 0.00116 -0.00068 0.00077
Br30 0.00131 -0.00133 0.00021
Br31 -0.00105 0.00096 0.00065
Br32 -0.00064 0.00127 -0.00084
Br33 -0.00080 0.00027 -0.00092
Br34 -0.00111 0.00042 -0.00055
Br35 0.00087 0.00016 -0.00206
Br36 -0.00283 0.00137 0.00284
Br37 -0.00045 -0.00033 0.00069
Br38 0.00028 -0.00014 0.00060
Br39 -0.00279 -0.00343 0.00074
Br40 -0.00119 0.00158 0.00477
Br41 0.00006 -0.00115 0.00044
Br42 -0.00141 0.00098 0.00058
Y1 -0.00136 -0.00048 -0.00051
Y2 0.00016 -0.00046 -0.00133
Y3 -0.00056 0.00071 0.00201
Y4 0.00025 0.00018 0.00140
Y5 -0.00015 -0.00033 -0.00135
Y6 0.00099 -0.00125 0.00077
Y7 -0.00067 -0.00077 0.00001
Y8 0.00105 -0.00039 0.00110
Y9 -0.01957 0.01278 0.01548
Y10 0.00220 0.00089 -0.00080
Y11 0.00097 -0.00108 -0.00299
Y12 0.00126 0.00003 -0.00100
Ag1 -0.00081 0.00172 -0.00122
Ag2 -0.00030 0.00026 -0.00026
Au1 -0.00023 -0.00001 0.00121
Au2 -0.00170 -0.00011 -0.00065

Br2 moved by -0.00167 -0.00175 -0.01480
K1 -0.00531 0.00122 -0.01032
K2 -0.00007 -0.00054 0.00094
Br1 -0.00009 -0.00075 0.00089
Br2 -0.01828 0.01234 0.03940
Br3 -0.00115 0.00070 -0.00042
Br4 -0.00033 -0.00105 0.00203
Br5 -0.00045 0.00122 -0.00125
Br6 -0.00209 0.00235 -0.00286
Br7 -0.00031 0.00079 -0.00117
Br8 -0.00027 0.00020 0.00028
Br9 0.00059 -0.00058 0.00045
Br10 0.00056 -0.00019 0.00047
Br11 0.00056 -0.00046 0.00073
Br12 -0.00018 -0.00090 0.00069
Br13 0.00084 -0.00109 0.00045
Br14 -0.00086 0.00058 0.00005
Br15 0.00192 -0.00146 -0.00306
Br16 0.00074 -0.00086 -0.00051
Br17 -0.00008 0.00142 -0.00369
Br18 -0.00074 -0.00025 -0.00097
Br19 -0.00011 -0.00001 -0.00020
Br20 -0.00108 -0.00044 0.00029
Br21 -0.00021 0.00012 -0.00050
Br22 -0.00082 0.00011 -0.00109
Br23 -0.00007 -0.00077 0.00069
Br24 0.00048 -0.00014 0.00062
Br25 0.00023 -0.00068 -0.00036
Br26 0.00081 -0.00062 0.00024
Br27 0.00047 0.00014 0.00010
Br28 -0.00054 0.00089 -0.00033
Br29 0.00111 -0.00045 0.00047
Br30 0.00136 -0.00151 0.00019
Br31 -0.00089 0.00105 -0.00001
Br32 -0.00074 0.00129 -0.00099
Br33 -0.00019 0.00092 -0.00127
Br34 -0.00078 0.00010 -0.00210
Br35 -0.00107 0.00117 0.00154
Br36 0.00197 -0.00128 -0.00278
Br37 0.00038 0.00029 0.00026
Br38 0.00078 -0.00051 -0.00102
Br39 0.00304 0.00023 0.00155
Br40 0.00292 -0.00252 -0.00419
Br41 0.00101 -0.00076 -0.00054
Br42 -0.00011 0.00094 -0.00080
Y1 -0.00028 0.00082 0.00044
Y2 0.00090 -0.00056 0.00049
Y3 -0.00089 0.00065 -0.00319
Y4 0.00031 0.00035 -0.00105
Y5 0.00038 0.00065 0.00045
Y6 0.00095 -0.00062 -0.00131
Y7 -0.00065 -0.00106 0.00134
Y8 0.00044 -0.00171 0.00027
Y9 0.01957 -0.01232 -0.01667
Y10 -0.00132 0.00019 0.00276
Y11 -0.00175 0.00164 0.00258
Y12 0.00021 0.00005 0.00215
Ag1 0.00145 0.00164 -0.00125
Ag2 -0.00042 0.00014 0.00046
Au1 -0.00013 -0.00012 0.00134
Au2 -0.00171 0.00002 -0.00073

Br3 moved by 0.01500 0.00005 0.00001
K1 0.00038 0.00054 -0.00006
K2 -0.00008 -0.00085 0.00053
Br1 -0.00069 -0.00317 0.00109
Br2 -0.00004 -0.00151 0.00034
Br3 -0.05755 0.04013 -0.00293
Br4 0.00052 0.00154 -0.00021
Br5 -0.00039 0.00129 -0.00093
Br6 -0.00045 0.00123 0.00054
Br7 -0.00014 0.00093 -0.00109
Br8 -0.00008 0.00008 0.00000
Br9 0.00064 -0.00059 0.00077
Br10 0.00069 0.00003 0.00079
Br11 0.00071 -0.00023 0.00063
Br12 0.00115 -0.00063 0.00159
Br13 0.00441 -0.00174 0.00064
Br14 0.00000 0.00071 -0.00017
Br15 0.00010 -0.00063 0.00087
Br16 0.00067 -0.00068 -0.00044
Br17 -0.00065 0.00047 -0.00046
Br18 -0.00033 0.00034 -0.00055
Br19 0.00412 0.00315 -0.00330
Br20 -0.00194 -0.00070 -0.00162
Br21 0.00085 0.00112 -0.00050
Br22 -0.00067 0.00016 -0.00108
Br23 0.00435 0.00006 0.00169
Br24 0.00403 -0.00166 -0.00390
Br25 0.00046 -0.00013 0.00022
Br26 0.00102 -0.00061 0.00037
Br27 0.00078 -0.00008 -0.00028
Br28 -0.00040 0.00098 -0.00062
Br29 0.00087 -0.00068 0.00061
Br30 -0.00363 -0.00046 -0.00058
Br31 -0.00109 0.00091 0.00030
Br32 -0.00043 0.00087 -0.00184
Br33 -0.00070 0.00043 -0.00150
Br34 -0.00105 0.00031 -0.00172
Br35 0.00002 0.00052 -0.00001
Br36 -0.00013 -0.00013 0.00015
Br37 -0.00021 -0.00027 0.00023
Br38 0.00053 -0.00041 -0.00040
Br39 0.00073 -0.00369 0.00157
Br40 0.00084 -0.00043 0.00042
Br41 0.00064 -0.00097 -0.00009
Br42 -0.00074 0.00096 -0.00012
Y1 -0.00102 -0.00010 -0.00012
Y2 0.00078 -0.00043 -0.00066
Y3 -0.00159 0.00084 -0.00130
Y4 -0.00143 -0.00181 -0.00052
Y5 -0.00078 -0.00031 0.00128
Y6 0.03496 -0.02338 -0.01203
Y7 -0.00113 -0.00105 0.00150
Y8 0.00140 -0.00044 0.00304
Y9 -0.00007 0.00087 -0.00107
Y10 0.00065 0.00079 0.00161
Y11 -0.00078 -0.00017 -0.00033
Y12 0.00079 -0.00005 0.00081
Ag1 0.00093 0.00171 -0.00113
Ag2 -0.00030 0.00031 0.00041
Au1 0.00013 0.00025 0.00169
Au2 0.01036 -0.01352 0.01784

Br3 moved by -0.01500 -0.00005 -0.00001
K1 0.00025 0.00036 -0.00001
K2 -0.00021 -0.00076 0.00026
Br1 0.00177 0.00289 0.00044
Br2 0.00059 -0.00129 0.00001
Br3 0.05674 -0.03978 0.00038
Br4 0.00000 0.00061 -0.00070
Br5 -0.00037 0.00114 -0.00101
Br6 -0.00136 -0.00054 -0.00083
Br7 -0.00028 0.00079 -0.00080
Br8 -0.00046 0.00011 -0.00021
Br9 0.00067 -0.00061 0.00081
Br10 0.00045 -0.00042 -0.00003
Br11 0.00062 -0.00051 0.00102
Br12 0.00060 0.00001 0.00012
Br13 -0.00252 -0.00042 -0.00016
Br14 -0.00077 0.00047 -0.00001
Br15 0.00020 -0.00071 0.00112
Br16 0.00080 -0.00079 -0.00013
Br17 -0.00052 0.00064 -0.00031
Br18 -0.00035 0.00035 -0.00053
Br19 -0.00479 -0.00238 0.00212
Br20 -0.00023 -0.00025 0.00151
Br21 -0.00080 0.00008 0.00001
Br22 -0.00098 0.00033 -0.00032
Br23 -0.00472 -0.00146 -0.00096
Br24 -0.00331 0.00125 0.00440
Br25 0.00051 -0.00044 0.00039
Br26 0.00078 -0.00054 0.00113
Br27 0.00014 -0.00006 0.00061
Br28 -0.00089 0.00072 0.00009
Br29 0.00140 -0.00044 0.00063
Br30 0.00631 -0.00237 0.00099
Br31 -0.00084 0.00110 0.00034
Br32 -0.00096 0.00171 0.00002
Br33 -0.00029 0.00077 -0.00068
Br34 -0.00084 0.00021 -0.00091
Br35 -0.00021 0.00081 -0.00051
Br36 -0.00071 0.00021 -0.00011
Br37 0.00014 0.00024 0.00073
Br38 0.00053 -0.00024 -0.00002
Br39 -0.00049 0.00046 0.00071
Br40 0.00083 -0.00045 0.00025
Br41 0.00043 -0.00094 0.00000
Br42 -0.00078 0.00096 -0.00010
Y1 -0.00062 0.00044 0.00003
Y2 0.00026 -0.00059 -0.00017
Y3 0.00011 0.00051 0.00011
Y4 0.00196 0.00235 0.00088
Y5 0.00104 0.00063 -0.00220
Y6 -0.03456 0.02290 0.01236
Y7 -0.00018 -0.00078 -0.00017
Y8 0.00008 -0.00167 -0.00171
Y9 -0.00043 -0.00018 -0.00013
Y10 0.00022 0.00026 0.00034
Y11 0.00003 0.00072 -0.00006
Y12 0.00067 0.00014 0.00035
Ag1 -0.00031 0.00159 -0.00129
Ag2 -0.00043 0.00008 -0.00022
Au1 -0.00048 -0.00037 0.00086
Au2 -0.01346 0.01313 -0.01870

Br3 moved by 0.00374 0.01453 0.00002
K1 0.00024 0.00030 -0.00003
K2 -0.00020 -0.00086 0.00039
Br1 -0.00150 0.00399 0.00249
Br2 0.00042 -0.00132 0.00016
Br3 0.02391 -0.06272 0.05524
Br4 0.00073 0.00159 -0.00042
Br5 -0.00025 0.00143 -0.00092
Br6 0.00041 0.00135 0.00086
Br7 -0.00025 0.00079 -0.00096
Br8 -0.00028 0.00011 -0.00022
Br9 0.00076 -0.00046 0.00090
Br10 0.00065 -0.00019 0.00053
Br11 0.00058 -0.00048 0.00074
Br12 0.00044 0.00085 -0.00100
Br13 0.00076 -0.00078 0.00034
Br14 -0.00039 0.00089 -0.00012
Br15 0.00019 -0.00051 0.00093
Br16 0.00079 -0.00079 -0.00028
Br17 -0.00057 0.00060 -0.00037
Br18 -0.00032 0.00042 -0.00063
Br19 0.00314 0.00065 -0.00240
Br20 -0.00117 -0.00056 0.00109
Br21 0.00047 0.00068 -0.00038
Br22 -0.00079 0.00019 -0.00068
Br23 -0.00081 -0.00169 0.00022
Br24 -0.00097 0.00072 0.00199
Br25 0.00052 -0.00031 0.00034
Br26 0.00099 -0.00075 0.00068
Br27 0.00033 -0.00010 0.00035
Br28 -0.00070 0.00071 -0.00017
Br29 0.00119 -0.00057 0.00070
Br30 0.00036 -0.00272 -0.00611
Br31 -0.00097 0.00113 0.00041
Br32 -0.00083 0.00108 -0.00071
Br33 -0.00045 0.00063 -0.00098
Br34 -0.00110 0.00049 -0.00153
Br35 -0.00001 0.00092 -0.00033
Br36 -0.00049 0.00015 0.00002
Br37 0.00001 0.00002 0.00064
Br38 0.00048 -0.00027 -0.00017
Br39 -0.00094 0.00163 0.00124
Br40 0.00085 -0.00043 0.00034
Br41 0.00051 -0.00089 -0.00005
Br42 -0.00080 0.00102 -0.00010
Y1 -0.00073 0.00038 0.00035
Y2 0.00015 -0.00086 -0.00115
Y3 -0.00078 -0.00012 -0.00032
Y4 -0.00017 0.00033 -0.00054
Y5 -0.00039 0.00106 -0.00081
Y6 -0.01344 0.01237 0.00468
Y7 -0.00060 -0.00065 0.00063
Y8 0.00057 -0.00106 -0.00021
Y9 -0.00057 -0.00037 -0.00037
Y10 0.00043 0.00030 0.00098
Y11 -0.00036 0.00022 -0.00017
Y12 0.00089 -0.00025 0.00047
Ag1 -0.00023 0.00131 -0.00177
Ag2 -0.00036 0.00016 -0.00004
Au1 -0.00026 -0.00008 0.00098
Au2 -0.00911 0.04133 -0.05471

Br3 moved by -0.00374 -0.01453 -0.00002
K1 0.00038 0.00061 -0.00004
K2 -0.00010 -0.00076 0.00040
Br1 0.00250 -0.00418 -0.00093
Br2 0.00014 -0.00149 0.00019
Br3 -0.02531 0.06406 -0.05462
Br4 -0.00021 0.00056 -0.00049
Br5 -0.00051 0.00100 -0.00102
Br6 -0.00227 -0.00068 -0.00118
Br7 -0.00017 0.00093 -0.00094
Br8 -0.00027 0.00009 0.00001
Br9 0.00054 -0.00074 0.00068
Br10 0.00048 -0.00020 0.00022
Br11 0.00075 -0.00026 0.00090
Br12 0.00133 -0.00148 0.00275
Br13 0.00099 -0.00135 0.00010
Br14 -0.00039 0.00030 -0.00006
Br15 0.00010 -0.00083 0.00107
Br16 0.00068 -0.00068 -0.00030
Br17 -0.00060 0.00051 -0.00040
Br18 -0.00036 0.00027 -0.00044
Br19 -0.00383 0.00016 0.00117
Br20 -0.00100 -0.00040 -0.00123
Br21 -0.00040 0.00051 -0.00010
Br22 -0.00086 0.00030 -0.00072
Br23 0.00055 0.00029 0.00054
Br24 0.00175 -0.00113 -0.00154
Br25 0.00045 -0.00027 0.00027
Br26 0.00082 -0.00040 0.00081
Br27 0.00059 -0.00004 -0.00002
Br28 -0.00059 0.00100 -0.00036
Br29 0.00108 -0.00054 0.00055
Br30 0.00229 -0.00009 0.00638
Br31 -0.00096 0.00088 0.00023
Br32 -0.00056 0.00149 -0.00112
Br33 -0.00054 0.00056 -0.00121
Br34 -0.00079 0.00003 -0.00112
Br35 -0.00018 0.00040 -0.00018
Br36 -0.00034 -0.00007 0.00002
Br37 -0.00008 -0.00006 0.00032
Br38 0.00058 -0.00039 -0.00025
Br39 0.00123 -0.00495 0.00103
Br40 0.00082 -0.00046 0.00033
Br41 0.00056 -0.00102 -0.00004
Br42 -0.00072 0.00090 -0.00012
Y1 -0.00092 -0.00004 -0.00045
Y2 0.00090 -0.00016 0.00034
Y3 -0.00071 0.00149 -0.00087
Y4 0.00074 0.00018 0.00091
Y5 0.00062 -0.00074 -0.00010
Y6 0.01522 -0.01440 -0.00517
Y7 -0.00071 -0.00117 0.00071
Y8 0.00092 -0.00103 0.00158
Y9 0.00007 0.00108 -0.00084
Y10 0.00044 0.00076 0.00098
Y11 -0.00039 0.00034 -0.00023
Y12 0.00058 0.00034 0.00069
Ag1 0.00085 0.00200 -0.00065
Ag2 -0.00037 0.00023 0.00023
Au1 -0.00009 -0.00005 0.00158
Au2 0.00524 -0.04120 0.05170

Br3 moved by 0.00167 0.00175 0.01480
K1 0.00032 0.00046 -0.00020
K2 -0.00016 -0.00073 0.00005
Br1 0.00118 0.00085 -0.00126
Br2 0.00039 -0.00142 0.00006
Br3 -0.00406 0.05095 -0.11131
Br4 0.00054 0.00153 -0.00068
Br5 -0.00029 0.00111 -0.00099
Br6 0.00014 0.00097 -0.00024
Br7 -0.00018 0.00083 -0.00054
Br8 -0.00031 0.00017 0.00005
Br9 0.00073 -0.00059 0.00086
Br10 0.00048 -0.00034 -0.00023
Br11 0.00068 -0.00038 0.00113
Br12 0.00170 -0.00207 0.00409
Br13 0.00165 -0.00118 0.00006
Br14 -0.00038 0.00055 -0.00027
Br15 0.00015 -0.00076 0.00128
Br16 0.00074 -0.00067 0.00019
Br17 -0.00061 0.00076 -0.00002
Br18 -0.00038 0.00025 -0.00023
Br19 -0.00437 -0.00135 -0.00050
Br20 -0.00305 0.00174 0.00421
Br21 -0.00102 0.00000 0.00005
Br22 -0.00105 0.00038 -0.00005
Br23 0.00201 -0.00080 -0.00166
Br24 -0.00114 0.00064 0.00245
Br25 0.00007 -0.00057 0.00032
Br26 0.00055 -0.00046 0.00151
Br27 -0.00009 -0.00004 0.00073
Br28 -0.00106 0.00071 0.00020
Br29 0.00152 -0.00021 0.00065
Br30 0.00108 -0.00629 0.00575
Br31 -0.00071 0.00134 0.00033
Br32 -0.00243 0.00265 0.00126
Br33 -0.00030 0.00087 -0.00047
Br34 -0.00057 0.00008 -0.00040
Br35 -0.00011 0.00069 -0.00037
Br36 -0.00046 -0.00014 -0.00051
Br37 0.00014 0.00034 0.00076
Br38 0.00058 -0.00020 0.00018
Br39 -0.00014 -0.00113 0.00086
Br40 0.00079 -0.00061 -0.00019
Br41 0.00051 -0.00097 -0.00006
Br42 -0.00068 0.00083 -0.00014
Y1 -0.00094 0.00007 -0.00119
Y2 0.00002 -0.00083 0.00001
Y3 -0.00095 0.00079 -0.00054
Y4 0.00089 0.00033 0.00308
Y5 0.00204 -0.00016 -0.00183
Y6 -0.00658 0.00415 0.00580
Y7 -0.00005 -0.00094 -0.00086
Y8 0.00185 -0.00219 -0.00169
Y9 -0.00036 0.00030 0.00040
Y10 0.00025 0.00002 -0.00034
Y11 -0.00011 0.00101 0.00058
Y12 0.00035 0.00034 0.00016
Ag1 0.00012 0.00111 -0.00133
Ag2 -0.00034 -0.00010 -0.00048
Au1 0.00038 0.00053 0.00289
Au2 0.01103 -0.05220 0.08860

Br3 moved by -0.00167 -0.00175 -0.01480
K1 0.00030 0.00044 0.00013
K2 -0.00013 -0.00089 0.00075
Br1 -0.00012 -0.00114 0.00279
Br2 0.00017 -0.00139 0.00028
Br3 0.00285 -0.05349 0.11520
Br4 -0.00002 0.00061 -0.00023
Br5 -0.00047 0.00132 -0.00096
Br6 -0.00197 -0.00028 -0.00005
Br7 -0.00025 0.00090 -0.00136
Br8 -0.00024 0.00003 -0.00026
Br9 0.00058 -0.00061 0.00072
Br10 0.00065 -0.00005 0.00099
Br11 0.00065 -0.00036 0.00051
Br12 0.00007 0.00137 -0.00228
Br13 0.00010 -0.00095 0.00039
Br14 -0.00040 0.00064 0.00009
Br15 0.00015 -0.00058 0.00072
Br16 0.00073 -0.00080 -0.00076
Br17 -0.00056 0.00035 -0.00075
Br18 -0.00030 0.00045 -0.00085
Br19 0.00371 0.00214 -0.00078
Br20 0.00079 -0.00261 -0.00421
Br21 0.00108 0.00119 -0.00053
Br22 -0.00060 0.00011 -0.00135
Br23 -0.00230 -0.00061 0.00242
Br24 0.00193 -0.00106 -0.00200
Br25 0.00091 -0.00001 0.00029
Br26 0.00126 -0.00069 -0.00001
Br27 0.00101 -0.00009 -0.00040
Br28 -0.00024 0.00100 -0.00072
Br29 0.00075 -0.00091 0.00059
Br30 0.00157 0.00372 -0.00558
Br31 -0.00123 0.00067 0.00031
Br32 0.00107 -0.00010 -0.00313
Br33 -0.00069 0.00033 -0.00172
Br34 -0.00132 0.00044 -0.00225
Br35 -0.00007 0.00063 -0.00014
Br36 -0.00037 0.00022 0.00055
Br37 -0.00020 -0.00037 0.00020
Br38 0.00048 -0.00046 -0.00061
Br39 0.00037 -0.00205 0.00142
Br40 0.00088 -0.00028 0.00086
Br41 0.00056 -0.00094 -0.00003
Br42 -0.00084 0.00109 -0.00008
Y1 -0.00071 0.00027 0.00110
Y2 0.00103 -0.00019 -0.00084
Y3 -0.00052 0.00057 -0.00064
Y4 -0.00032 0.00019 -0.00271
Y5 -0.00181 0.00050 0.00091
Y6 0.00848 -0.00603 -0.00639
Y7 -0.00126 -0.00088 0.00219
Y8 -0.00033 0.00008 0.00304
Y9 -0.00015 0.00038 -0.00160
Y10 0.00063 0.00104 0.00230
Y11 -0.00064 -0.00045 -0.00098
Y12 0.00112 -0.00025 0.00100
Ag1 0.00051 0.00219 -0.00109
Ag2 -0.00039 0.00050 0.00068
Au1 -0.00074 -0.00067 -0.00037
Au2 -0.01520 0.05584 -0.09476

Br4 moved by 0.01500 0.00005 0.00001
K1 0.00114 0.00053 -0.00021
K2 -0.00011 -0.00077 0.00049
Br1 0.00692 0.00157 0.00340
Br2 -0.00207 -0.00818 0.00183
Br3 -0.00078 0.00109 -0.00032
Br4 -0.03821 0.00039 0.01518
Br5 -0.00031 0.00128 -0.00105
Br6 -0.00078 0.00037 -0.00005
Br7 -0.00024 0.00090 -0.00096
Br8 -0.00019 0.00044 0.00033
Br9 0.00071 -0.00058 0.00075
Br10 0.00070 -0.00019 0.00039
Br11 0.00064 -0.00040 0.00087
Br12 0.00059 -0.00008 0.00107
Br13 0.00139 -0.00141 0.00007
Br14 0.00006 0.00071 -0.00025
Br15 0.00017 -0.00088 0.00098
Br16 0.00062 -0.00065 -0.00032
Br17 0.00066 -0.00116 -0.00457
Br18 -0.00041 0.00036 -0.00052
Br19 0.00006 0.00058 -0.00047
Br20 0.00073 -0.00008 -0.00063
Br21 -0.00029 0.00027 -0.00071
Br22 -0.00086 0.00019 -0.00083
Br23 0.00017 -0.00045 0.00067
Br24 0.00462 -0.00096 0.00130
Br25 0.00023 -0.00046 -0.00005
Br26 0.00077 -0.00057 0.00054
Br27 0.00050 -0.00020 0.00016
Br28 -0.00053 0.00083 -0.00031
Br29 0.00116 -0.00052 0.00064
Br30 0.00120 -0.00141 0.00030
Br31 -0.00095 0.00106 0.00026
Br32 -0.00083 0.00134 -0.00090
Br33 -0.00017 0.00074 -0.00108
Br34 -0.00077 0.00007 -0.00168
Br35 0.00185 0.00429 0.00060
Br36 0.00208 0.00156 -0.00427
Br37 0.00031 0.00003 0.00072
Br38 0.00073 -0.00048 -0.00052
Br39 0.00137 0.00026 0.00114
Br40 -0.00037 -0.00105 -0.00010
Br41 0.00072 -0.00079 -0.00044
Br42 -0.00049 0.00093 -0.00046
Y1 -0.00056 -0.00021 -0.00021
Y2 0.00038 -0.00060 -0.00038
Y3 -0.00167 -0.00133 -0.00100
Y4 -0.00050 0.00018 0.00003
Y5 0.00075 0.00038 -0.00008
Y6 -0.00124 -0.00306 0.00032
Y7 -0.00049 -0.00086 0.00080
Y8 -0.00063 -0.00081 0.00012
Y9 0.00800 0.01141 -0.00648
Y10 -0.00126 0.00151 0.00171
Y11 0.00076 0.00063 0.00219
Y12 0.00017 0.00001 0.00120
Ag1 0.01684 -0.00546 -0.00965
Ag2 -0.00033 0.00012 0.00018
Au1 -0.00013 -0.00016 0.00121
Au2 -0.00182 -0.00030 -0.00094

Br4 moved by -0.01500 -0.00005 -0.00001
K1 -0.00051 0.00037 0.00015
K2 -0.00019 -0.00084 0.00031
Br1 -0.00602 -0.00185 -0.00192
Br2 0.00265 0.00543 -0.00148
Br3 -0.00130 0.00025 -0.00074
Br4 0.04003 0.00106 -0.01684
Br5 -0.00045 0.00115 -0.00089
Br6 -0.00102 0.00035 -0.00023
Br7 -0.00019 0.00082 -0.00094
Br8 -0.00035 -0.00024 -0.00055
Br9 0.00060 -0.00062 0.00083
Br10 0.00043 -0.00020 0.00037
Br11 0.00069 -0.00034 0.00077
Br12 0.00115 -0.00053 0.00061
Br13 0.00036 -0.00072 0.00038
Br14 -0.00084 0.00047 0.00007
Br15 0.00013 -0.00045 0.00101
Br16 0.00085 -0.00082 -0.00026
Br17 -0.00183 0.00229 0.00385
Br18 -0.00027 0.00033 -0.00056
Br19 -0.00069 0.00022 -0.00079
Br20 -0.00293 -0.00087 0.00053
Br21 0.00035 0.00093 0.00023
Br22 -0.00079 0.00030 -0.00057
Br23 -0.00046 -0.00097 0.00009
Br24 -0.00370 0.00052 -0.00078
Br25 0.00075 -0.00011 0.00066
Br26 0.00104 -0.00059 0.00095
Br27 0.00042 0.00007 0.00017
Br28 -0.00076 0.00087 -0.00021
Br29 0.00110 -0.00061 0.00061
Br30 0.00146 -0.00143 0.00010
Br31 -0.00098 0.00095 0.00037
Br32 -0.00054 0.00122 -0.00093
Br33 -0.00082 0.00045 -0.00111
Br34 -0.00112 0.00044 -0.00097
Br35 -0.00203 -0.00291 -0.00111
Br36 -0.00287 -0.00143 0.00424
Br37 -0.00037 -0.00006 0.00022
Br38 0.00033 -0.00018 0.00010
Br39 -0.00116 -0.00351 0.00115
Br40 0.00204 0.00015 0.00080
Br41 0.00035 -0.00112 0.00035
Br42 -0.00103 0.00099 0.00024
Y1 -0.00107 0.00056 0.00014
Y2 0.00067 -0.00042 -0.00045
Y3 0.00022 0.00269 -0.00017
Y4 0.00107 0.00036 0.00032
Y5 -0.00052 -0.00006 -0.00081
Y6 0.00318 0.00124 -0.00087
Y7 -0.00082 -0.00097 0.00054
Y8 0.00212 -0.00132 0.00122
Y9 -0.00867 -0.01083 0.00530
Y10 0.00214 -0.00045 0.00026
Y11 -0.00149 -0.00008 -0.00258
Y12 0.00129 0.00007 -0.00003
Ag1 -0.01743 0.00948 0.00795
Ag2 -0.00040 0.00028 0.00002
Au1 -0.00022 0.00003 0.00134
Au2 -0.00160 0.00021 -0.00044

Br4 moved by 0.00374 0.01453 0.00002
K1 0.00056 0.00047 -0.00135
K2 -0.00014 -0.00092 0.00045
Br1 0.00225 -0.00015 0.00179
Br2 -0.00443 0.00561 0.00214
Br3 -0.00054 0.00117 -0.00013
Br4 -0.01009 -0.09543 0.02674
Br5 -0.00040 0.00127 -0.00116
Br6 -0.00119 0.00062 -0.00021
Br7 -0.00015 0.00120 -0.00125
Br8 -0.00011 0.00076 0.00071
Br9 0.00064 -0.00052 0.00065
Br10 0.00056 -0.00004 0.00047
Br11 0.00050 0.00078 -0.00094
Br12 0.00084 0.00030 0.00150
Br13 0.00064 0.00247 0.00035
Br14 -0.00001 0.00141 -0.00026
Br15 -0.00003 -0.00097 0.00134
Br16 0.00077 -0.00054 -0.00042
Br17 -0.00028 -0.00046 -0.00115
Br18 -0.00022 0.00069 -0.00056
Br19 -0.00006 0.00108 -0.00062
Br20 -0.00022 -0.00027 -0.00045
Br21 -0.00005 -0.00007 0.00069
Br22 -0.00089 0.00021 -0.00094
Br23 0.00018 -0.00037 0.00061
Br24 0.00026 -0.00025 0.00007
Br25 0.00023 -0.00082 -0.00006
Br26 0.00096 -0.00063 0.00053
Br27 0.00051 -0.00036 0.00007
Br28 -0.00067 0.00094 -0.00042
Br29 0.00118 -0.00039 0.00057
Br30 0.00133 -0.00151 0.00032
Br31 -0.00092 0.00121 0.00012
Br32 -0.00080 0.00153 -0.00092
Br33 -0.00060 0.00038 -0.00131
Br34 -0.00082 0.00008 -0.00154
Br35 0.00368 0.00497 0.00187
Br36 0.00219 -0.00089 -0.00324
Br37 0.00003 -0.00042 0.00062
Br38 0.00062 -0.00049 -0.00049
Br39 0.00420 0.00566 0.00123
Br40 0.00009 -0.00132 -0.00380
Br41 0.00085 -0.00095 -0.00042
Br42 -0.00043 0.00077 -0.00049
Y1 -0.00133 -0.00185 -0.00024
Y2 0.00075 -0.00086 0.00011
Y3 -0.00378 -0.00385 -0.00253
Y4 0.00111 -0.00135 -0.00037
Y5 -0.00009 0.00029 -0.00079
Y6 -0.00023 -0.00231 -0.00100
Y7 -0.00007 -0.00056 0.00204
Y8 0.00040 0.00002 0.00175
Y9 0.01726 0.07292 -0.02779
Y10 -0.00020 0.00173 0.00127
Y11 -0.00059 0.00273 0.00212
Y12 0.00028 0.00012 0.00129
Ag1 -0.01093 0.00742 0.00307
Ag2 -0.00044 0.00000 0.00032
Au1 -0.00010 -0.00024 0.00120
Au2 -0.00204 -0.00004 -0.00116

Br4 moved by -0.00374 -0.01453 -0.00002
K1 0.00007 0.00045 0.00127
K2 -0.00015 -0.00069 0.00034
Br1 -0.00115 -0.00009 -0.00022
Br2 0.00490 -0.00837 -0.00174
Br3 -0.00157 0.00017 -0.00093
Br4 0.00949 0.09338 -0.02565
Br5 -0.00036 0.00116 -0.00079
Br6 -0.00062 0.00009 -0.00007
Br7 -0.00028 0.00052 -0.00064
Br8 -0.00044 -0.00056 -0.00092
Br9 0.00067 -0.00068 0.00093
Br10 0.00058 -0.00034 0.00028
Br11 0.00084 -0.00154 0.00262
Br12 0.00090 -0.00091 0.00019
Br13 0.00115 -0.00470 0.00008
Br14 -0.00076 -0.00023 0.00008
Br15 0.00033 -0.00038 0.00066
Br16 0.00070 -0.00093 -0.00016
Br17 -0.00085 0.00154 0.00031
Br18 -0.00047 0.00000 -0.00052
Br19 -0.00056 -0.00026 -0.00064
Br20 -0.00196 -0.00067 0.00033
Br21 0.00012 0.00126 -0.00117
Br22 -0.00075 0.00028 -0.00046
Br23 -0.00046 -0.00104 0.00016
Br24 0.00048 -0.00016 0.00039
Br25 0.00075 0.00025 0.00066
Br26 0.00084 -0.00053 0.00096
Br27 0.00042 0.00023 0.00026
Br28 -0.00062 0.00077 -0.00011
Br29 0.00108 -0.00074 0.00067
Br30 0.00133 -0.00133 0.00009
Br31 -0.00101 0.00079 0.00051
Br32 -0.00058 0.00104 -0.00091
Br33 -0.00039 0.00081 -0.00088
Br34 -0.00107 0.00043 -0.00111
Br35 -0.00381 -0.00359 -0.00235
Br36 -0.00301 0.00095 0.00327
Br37 -0.00009 0.00039 0.00033
Br38 0.00044 -0.00018 0.00006
Br39 -0.00391 -0.00876 0.00106
Br40 0.00156 0.00040 0.00447
Br41 0.00023 -0.00096 0.00032
Br42 -0.00109 0.00116 0.00027
Y1 -0.00030 0.00220 0.00016
Y2 0.00030 -0.00015 -0.00093
Y3 0.00231 0.00521 0.00129
Y4 -0.00057 0.00186 0.00073
Y5 0.00031 0.00002 -0.00010
Y6 0.00218 0.00040 0.00044
Y7 -0.00126 -0.00128 -0.00070
Y8 0.00110 -0.00213 -0.00039
Y9 -0.01664 -0.06799 0.02456
Y10 0.00104 -0.00064 0.00072
Y11 -0.00016 -0.00217 -0.00252
Y12 0.00118 -0.00003 -0.00011
Ag1 0.01145 -0.00421 -0.00547
Ag2 -0.00028 0.00040 -0.00012
Au1 -0.00025 0.00012 0.00134
Au2 -0.00136 -0.00006 -0.00021

Br4 moved by 0.00167 0.00175 0.01480
K1 0.00016 -0.00063 -0.00050
K2 -0.00017 -0.00084 0.00017
Br1 0.00046 -0.00005 0.00032
Br2 0.00099 0.00125 -0.00239
Br3 -0.00071 0.00074 -0.00071
Br4 0.01166 0.01239 -0.01996
Br5 -0.00037 0.00114 -0.00076
Br6 -0.00084 0.00029 -0.00031
Br7 -0.00021 0.00072 -0.00064
Br8 -0.00029 0.00008 -0.00029
Br9 0.00065 -0.00065 0.00096
Br10 0.00049 -0.00021 0.00027
Br11 0.00086 -0.00158 0.00267
Br12 0.00091 -0.00033 0.00064
Br13 0.00085 -0.00050 0.00007
Br14 -0.00032 0.00067 -0.00025
Br15 0.00013 -0.00037 0.00101
Br16 0.00070 -0.00075 -0.00010
Br17 -0.00226 0.00232 0.00417
Br18 -0.00035 0.00031 -0.00036
Br19 -0.00044 0.00035 -0.00091
Br20 -0.00169 -0.00077 -0.00005
Br21 0.00026 0.00121 0.00157
Br22 -0.00081 0.00041 -0.00013
Br23 -0.00020 -0.00072 0.00005
Br24 0.00166 -0.00054 0.00016
Br25 0.00073 -0.00009 0.00080
Br26 0.00096 -0.00049 0.00128
Br27 0.00041 -0.00024 0.00018
Br28 -0.00071 0.00076 -0.00014
Br29 0.00116 -0.00061 0.00065
Br30 0.00137 -0.00134 0.00019
Br31 -0.00094 0.00085 0.00056
Br32 -0.00060 0.00132 -0.00084
Br33 -0.00068 0.00049 -0.00090
Br34 -0.00110 0.00049 -0.00075
Br35 0.00104 0.00303 -0.00141
Br36 -0.00261 -0.00101 0.00187
Br37 -0.00022 -0.00001 0.00036
Br38 0.00034 -0.00010 0.00035
Br39 -0.00119 -0.00379 0.00124
Br40 0.00038 -0.00237 0.00350
Br41 0.00009 -0.00116 0.00043
Br42 -0.00120 0.00095 0.00028
Y1 -0.00056 0.00071 -0.00029
Y2 0.00043 -0.00024 -0.00059
Y3 -0.00043 0.00007 0.00107
Y4 0.00035 0.00020 0.00082
Y5 -0.00055 -0.00041 -0.00171
Y6 0.00096 -0.00059 0.00110
Y7 -0.00091 -0.00085 -0.00057
Y8 0.00098 -0.00104 0.00046
Y9 -0.00364 -0.01114 0.00982
Y10 0.00202 -0.00076 -0.00008
Y11 0.00080 -0.00026 -0.00273
Y12 0.00123 0.00003 -0.00052
Ag1 -0.00657 0.00363 0.00061
Ag2 -0.00030 0.00030 -0.00021
Au1 -0.00026 -0.00006 0.00126
Au2 -0.00192 -0.00025 -0.00074

Br4 moved by -0.00167 -0.00175 -0.01480
K1 0.00046 0.00151 0.00043
K2 -0.00013 -0.00077 0.00063
Br1 0.00061 -0.00021 0.00125
Br2 -0.00042 -0.00409 0.00272
Br3 -0.00136 0.00061 -0.00035
Br4 -0.01108 -0.01011 0.01891
Br5 -0.00039 0.00128 -0.00118
Br6 -0.00097 0.00042 0.00004
Br7 -0.00021 0.00100 -0.00126
Br8 -0.00026 0.00011 0.00007
Br9 0.00066 -0.00055 0.00063
Br10 0.00064 -0.00017 0.00049
Br11 0.00048 0.00078 -0.00097
Br12 0.00083 -0.00028 0.00104
Br13 0.00090 -0.00163 0.00038
Br14 -0.00046 0.00051 0.00008
Br15 0.00017 -0.00096 0.00098
Br16 0.00077 -0.00073 -0.00048
Br17 0.00106 -0.00118 -0.00486
Br18 -0.00034 0.00039 -0.00072
Br19 -0.00019 0.00045 -0.00035
Br20 -0.00050 -0.00018 -0.00007
Br21 -0.00018 -0.00004 -0.00211
Br22 -0.00083 0.00008 -0.00127
Br23 -0.00008 -0.00070 0.00071
Br24 -0.00088 0.00013 0.00029
Br25 0.00025 -0.00049 -0.00018
Br26 0.00084 -0.00066 0.00021
Br27 0.00052 0.00010 0.00015
Br28 -0.00057 0.00094 -0.00039
Br29 0.00110 -0.00052 0.00060
Br30 0.00129 -0.00151 0.00022
Br31 -0.00099 0.00116 0.00008
Br32 -0.00077 0.00125 -0.00099
Br33 -0.00031 0.00070 -0.00129
Br34 -0.00079 0.00002 -0.00189
Br35 -0.00121 -0.00168 0.00089
Br36 0.00180 0.00112 -0.00182
Br37 0.00015 -0.00003 0.00060
Br38 0.00071 -0.00055 -0.00078
Br39 0.00140 0.00055 0.00104
Br40 0.00129 0.00154 -0.00288
Br41 0.00098 -0.00076 -0.00052
Br42 -0.00032 0.00097 -0.00050
Y1 -0.00107 -0.00036 0.00022
Y2 0.00062 -0.00078 -0.00024
Y3 -0.00102 0.00129 -0.00224
Y4 0.00022 0.00033 -0.00047
Y5 0.00078 0.00072 0.00082
Y6 0.00098 -0.00127 -0.00164
Y7 -0.00041 -0.00097 0.00191
Y8 0.00052 -0.00106 0.00090
Y9 0.00313 0.01170 -0.01080
Y10 -0.00114 0.00181 0.00205
Y11 -0.00156 0.00081 0.00232
Y12 0.00023 0.00006 0.00168
Ag1 0.00706 -0.00031 -0.00312
Ag2 -0.00043 0.00010 0.00041
Au1 -0.00009 -0.00006 0.00129
Au2 -0.00149 0.00016 -0.00065

Br5 moved by 0.01500 0.00005 0.00001
K1 0.00036 0.00048 -0.00018
K2 0.00041 -0.00059 0.00075
Br1 0.00055 -0.00020 0.00097
Br2 0.00036 -0.00156 0.00026
Br3 -0.00105 0.00082 -0.00045
Br4 0.00033 0.00102 -0.00045
Br5 -0.03651 -0.01615 -0.02322
Br6 -0.00013 0.00279 0.00180
Br7 0.00002 0.00092 -0.00110
Br8 -0.00012 0.00006 0.00016
Br9 -0.00202 -0.00407 0.00246
Br10 -0.00073 -0.00099 0.00057
Br11 0.00075 -0.00034 0.00087
Br12 0.00088 -0.00031 0.00096
Br13 0.00059 -0.00101 0.00044
Br14 -0.00072 0.00061 0.00012
Br15 -0.00011 -0.00087 0.00126
Br16 0.00084 -0.00074 -0.00077
Br17 -0.00086 0.00079 -0.00009
Br18 -0.00021 0.00010 -0.00062
Br19 -0.00023 0.00060 -0.00035
Br20 -0.00116 -0.00034 0.00012
Br21 0.00041 0.00105 -0.00038
Br22 -0.00069 0.00025 -0.00076
Br23 -0.00013 -0.00037 0.00044
Br24 0.00034 -0.00010 0.00045
Br25 0.00093 0.00011 0.00034
Br26 0.00106 -0.00050 0.00063
Br27 0.00048 0.00004 0.00017
Br28 -0.00060 0.00083 -0.00021
Br29 0.00241 0.00281 -0.00077
Br30 0.00196 -0.00290 -0.00016
Br31 0.00367 0.00356 -0.00339
Br32 -0.00029 0.00158 -0.00083
Br33 -0.00043 0.00094 -0.00093
Br34 -0.00253 0.00047 -0.00111
Br35 -0.00008 0.00057 -0.00018
Br36 0.00043 0.00008 -0.00072
Br37 0.00000 0.00021 0.00079
Br38 0.00213 0.00076 0.00544
Br39 0.00008 -0.00167 0.00119
Br40 0.00294 -0.00094 0.00036
Br41 0.00540 -0.00071 0.00020
Br42 0.00202 0.00388 -0.00011
Y1 -0.00127 0.00053 -0.00003
Y2 0.00829 0.00936 -0.00113
Y3 -0.00041 0.00073 -0.00113
Y4 0.00154 -0.00088 -0.00094
Y5 -0.00066 -0.00066 -0.00012
Y6 0.00109 -0.00124 -0.00061
Y7 -0.00093 -0.00099 0.00071
Y8 0.00075 -0.00139 0.00022
Y9 -0.00093 0.00067 -0.00074
Y10 0.00196 -0.00067 -0.00052
Y11 -0.00344 -0.00088 0.00198
Y12 0.01636 0.00386 0.01846
Ag1 0.00031 0.00169 -0.00141
Ag2 -0.00119 -0.00080 0.00079
Au1 -0.00052 -0.00003 0.00119
Au2 -0.00172 -0.00025 -0.00067

Br5 moved by -0.01500 -0.00005 -0.00001
K1 0.00026 0.00042 0.00011
K2 -0.00070 -0.00102 0.00004
Br1 0.00050 -0.00008 0.00059
Br2 0.00020 -0.00124 0.00009
Br3 -0.00103 0.00053 -0.00060
Br4 0.00019 0.00111 -0.00046
Br5 0.03610 0.01859 0.02228
Br6 -0.00167 -0.00204 -0.00206
Br7 -0.00045 0.00081 -0.00080
Br8 -0.00043 0.00013 -0.00038
Br9 0.00335 0.00284 -0.00084
Br10 0.00187 0.00058 0.00018
Br11 0.00058 -0.00040 0.00077
Br12 0.00087 -0.00030 0.00072
Br13 0.00116 -0.00112 0.00001
Br14 -0.00006 0.00058 -0.00030
Br15 0.00041 -0.00046 0.00073
Br16 0.00063 -0.00073 0.00019
Br17 -0.00031 0.00032 -0.00067
Br18 -0.00047 0.00060 -0.00046
Br19 -0.00040 0.00021 -0.00091
Br20 -0.00103 -0.00060 -0.00023
Br21 -0.00035 0.00014 -0.00010
Br22 -0.00096 0.00023 -0.00064
Br23 -0.00016 -0.00105 0.00033
Br24 0.00043 -0.00031 0.00001
Br25 0.00004 -0.00069 0.00027
Br26 0.00075 -0.00066 0.00087
Br27 0.00045 -0.00018 0.00016
Br28 -0.00069 0.00088 -0.00032
Br29 -0.00013 -0.00396 0.00203
Br30 0.00070 0.00004 0.00056
Br31 -0.00554 -0.00148 0.00397
Br32 -0.00109 0.00098 -0.00100
Br33 -0.00057 0.00026 -0.00126
Br34 0.00065 0.00005 -0.00152
Br35 -0.00011 0.00076 -0.00034
Br36 -0.00127 -0.00001 0.00078
Br37 -0.00007 -0.00025 0.00016
Br38 -0.00109 -0.00142 -0.00589
Br39 0.00016 -0.00152 0.00109
Br40 -0.00121 0.00004 0.00033
Br41 -0.00443 -0.00120 -0.00033
Br42 -0.00357 -0.00200 -0.00013
Y1 -0.00036 -0.00018 -0.00004
Y2 -0.00728 -0.01014 0.00026
Y3 -0.00106 0.00062 -0.00005
Y4 -0.00095 0.00141 0.00130
Y5 0.00088 0.00098 -0.00077
Y6 0.00085 -0.00060 0.00006
Y7 -0.00039 -0.00083 0.00063
Y8 0.00075 -0.00071 0.00114
Y9 0.00041 0.00001 -0.00047
Y10 -0.00110 0.00172 0.00248
Y11 0.00269 0.00145 -0.00239
Y12 -0.01521 -0.00400 -0.01819
Ag1 0.00031 0.00161 -0.00101
Ag2 0.00045 0.00118 -0.00059
Au1 0.00017 -0.00009 0.00137
Au2 -0.00170 0.00016 -0.00071

Br5 moved by 0.00374 0.01453 0.00002
K1 0.00042 0.00054 -0.00018
K2 -0.00003 -0.00011 0.00102
Br1 0.00049 0.00057 0.00016
Br2 0.00044 -0.00173 0.00021
Br3 -0.00097 0.00091 -0.00065
Br4 0.00034 0.00109 -0.00054
Br5 -0.02670 -0.07211 0.00955
Br6 0.00082 0.00297 0.00326
Br7 -0.00015 0.00097 -0.00118
Br8 -0.00013 0.00000 0.00006
Br9 -0.00300 -0.00050 -0.00609
Br10 -0.00174 0.00525 0.00334
Br11 0.00071 -0.00030 0.00079
Br12 0.00084 -0.00036 0.00087
Br13 0.00037 -0.00111 0.00076
Br14 -0.00075 0.00027 0.00048
Br15 -0.00007 -0.00113 0.00135
Br16 0.00087 -0.00078 -0.00078
Br17 -0.00085 0.00084 0.00004
Br18 -0.00026 0.00001 -0.00066
Br19 0.00005 0.00086 -0.00007
Br20 -0.00105 -0.00024 -0.00001
Br21 0.00034 0.00131 -0.00050
Br22 -0.00108 0.00052 -0.00055
Br23 0.00024 0.00003 0.00067
Br24 0.00039 -0.00005 0.00036
Br25 0.00096 0.00007 0.00041
Br26 0.00094 -0.00029 0.00080
Br27 0.00050 0.00016 0.00011
Br28 -0.00062 0.00120 -0.00040
Br29 0.00341 0.00631 -0.00191
Br30 -0.00089 0.00342 0.00066
Br31 0.00345 0.00115 -0.00289
Br32 -0.00038 0.00197 -0.00078
Br33 -0.00031 0.00108 -0.00095
Br34 -0.00185 0.00098 0.00176
Br35 -0.00017 0.00041 -0.00027
Br36 0.00058 -0.00001 -0.00067
Br37 0.00015 0.00035 0.00088
Br38 0.00176 0.00090 0.00457
Br39 0.00006 -0.00192 0.00119
Br40 0.00159 -0.00069 0.00001
Br41 0.00318 -0.00172 -0.00038
Br42 0.00365 0.00435 0.00068
Y1 -0.00115 0.00064 0.00026
Y2 0.01685 0.04332 -0.01214
Y3 -0.00038 0.00119 -0.00117
Y4 0.00065 -0.00098 -0.00345
Y5 0.00056 -0.00183 -0.00060
Y6 0.00053 -0.00203 -0.00049
Y7 -0.00056 -0.00147 0.00086
Y8 0.00052 -0.00176 0.00050
Y9 -0.00102 0.00121 0.00002
Y10 0.00092 -0.00068 -0.00136
Y11 -0.00375 -0.00012 0.00120
Y12 0.00458 0.00663 0.00154
Ag1 0.00042 0.00176 -0.00127
Ag2 -0.00107 -0.00047 0.00073
Au1 -0.00092 -0.00037 0.00083
Au2 -0.00170 -0.00049 -0.00002

Br5 moved by -0.00374 -0.01453 -0.00002
K1 0.00020 0.00035 0.00010
K2 -0.00025 -0.00150 -0.00023
Br1 0.00056 -0.00084 0.00141
Br2 0.00012 -0.00108 0.00015
Br3 -0.00110 0.00045 -0.00041
Br4 0.00017 0.00104 -0.00038
Br5 0.02469 0.07133 -0.01030
Br6 -0.00259 -0.00221 -0.00348
Br7 -0.00027 0.00075 -0.00072
Br8 -0.00042 0.00019 -0.00028
Br9 0.00427 -0.00074 0.00762
Br10 0.00282 -0.00552 -0.00254
Br11 0.00062 -0.00045 0.00085
Br12 0.00091 -0.00025 0.00081
Br13 0.00138 -0.00102 -0.00030
Br14 -0.00003 0.00091 -0.00065
Br15 0.00037 -0.00021 0.00064
Br16 0.00061 -0.00070 0.00020
Br17 -0.00032 0.00027 -0.00081
Br18 -0.00043 0.00069 -0.00043
Br19 -0.00068 -0.00005 -0.00119
Br20 -0.00113 -0.00069 -0.00010
Br21 -0.00028 -0.00010 0.00001
Br22 -0.00057 -0.00004 -0.00085
Br23 -0.00053 -0.00144 0.00010
Br24 0.00038 -0.00036 0.00011
Br25 0.00001 -0.00064 0.00020
Br26 0.00087 -0.00087 0.00069
Br27 0.00042 -0.00029 0.00022
Br28 -0.00067 0.00050 -0.00013
Br29 -0.00110 -0.00732 0.00312
Br30 0.00363 -0.00639 -0.00029
Br31 -0.00535 0.00082 0.00350
Br32 -0.00100 0.00060 -0.00105
Br33 -0.00068 0.00012 -0.00125
Br34 -0.00004 -0.00044 -0.00438
Br35 -0.00001 0.00091 -0.00025
Br36 -0.00142 0.00009 0.00071
Br37 -0.00022 -0.00038 0.00008
Br38 -0.00069 -0.00157 -0.00494
Br39 0.00018 -0.00127 0.00109
Br40 0.00008 -0.00020 0.00066
Br41 -0.00207 -0.00018 0.00029
Br42 -0.00526 -0.00249 -0.00096
Y1 -0.00049 -0.00028 -0.00033
Y2 -0.01448 -0.04118 0.01034
Y3 -0.00108 0.00017 -0.00002
Y4 -0.00007 0.00151 0.00377
Y5 -0.00034 0.00213 -0.00029
Y6 0.00141 0.00017 -0.00007
Y7 -0.00075 -0.00035 0.00049
Y8 0.00098 -0.00034 0.00085
Y9 0.00051 -0.00053 -0.00122
Y10 -0.00004 0.00172 0.00330
Y11 0.00301 0.00063 -0.00160
Y12 -0.00320 -0.00651 -0.00054
Ag1 0.00020 0.00154 -0.00115
Ag2 0.00034 0.00088 -0.00052
Au1 0.00055 0.00025 0.00172
Au2 -0.00171 0.00039 -0.00137

Br5 moved by 0.00167 0.00175 0.01480
K1 0.00045 0.00044 -0.00051
K2 0.00055 -0.00044 0.00007
Br1 0.00061 -0.00095 0.00189
Br2 0.00020 -0.00148 0.00048
Br3 -0.00099 0.00076 -0.00056
Br4 0.00019 0.00090 -0.00022
Br5 -0.02791 0.00740 -0.06634
Br6 0.00026 0.00316 0.00063
Br7 -0.00001 0.00075 -0.00080
Br8 -0.00018 0.00022 0.00067
Br9 0.00103 -0.00795 0.00573
Br10 -0.00019 0.00272 0.00052
Br11 0.00073 -0.00039 0.00102
Br12 0.00080 -0.00017 0.00136
Br13 0.00048 -0.00096 0.00055
Br14 -0.00117 0.00125 0.00091
Br15 -0.00013 -0.00098 0.00161
Br16 0.00071 -0.00080 -0.00028
Br17 -0.00101 0.00103 0.00039
Br18 -0.00034 0.00008 -0.00035
Br19 -0.00006 0.00061 -0.00013
Br20 -0.00117 -0.00032 0.00052
Br21 0.00017 0.00086 -0.00066
Br22 -0.00057 0.00005 -0.00099
Br23 0.00005 -0.00021 0.00054
Br24 0.00035 -0.00003 0.00081
Br25 0.00067 -0.00013 -0.00011
Br26 0.00099 -0.00060 0.00042
Br27 0.00044 -0.00002 0.00026
Br28 -0.00061 0.00062 -0.00005
Br29 0.00143 0.00084 0.00032
Br30 0.00126 -0.00048 0.00013
Br31 -0.00141 0.00002 -0.00041
Br32 -0.00053 0.00134 -0.00098
Br33 -0.00027 0.00111 -0.00071
Br34 -0.00203 0.00213 0.00294
Br35 -0.00006 0.00059 0.00005
Br36 -0.00083 -0.00014 -0.00036
Br37 0.00019 0.00037 0.00127
Br38 0.00203 0.00104 0.00670
Br39 0.00015 -0.00162 0.00134
Br40 0.00223 -0.00083 0.00016
Br41 0.00350 -0.00108 -0.00164
Br42 0.00160 0.00350 -0.00140
Y1 -0.00100 0.00040 -0.00098
Y2 -0.00241 -0.01424 0.01175
Y3 0.00018 0.00038 -0.00216
Y4 0.00059 -0.00154 -0.00177
Y5 -0.00055 0.00000 0.00070
Y6 0.00109 -0.00078 -0.00116
Y7 -0.00092 -0.00059 0.00053
Y8 0.00072 -0.00142 -0.00055
Y9 -0.00040 0.00042 -0.00159
Y10 0.00134 -0.00133 -0.00236
Y11 -0.00242 0.00006 0.00287
Y12 0.02458 0.00452 0.04063
Ag1 0.00022 0.00165 -0.00187
Ag2 -0.00065 0.00032 0.00043
Au1 -0.00016 -0.00013 0.00134
Au2 -0.00180 0.00009 -0.00061

Br5 moved by -0.00167 -0.00175 -0.01480
K1 0.00017 0.00045 0.00043
K2 -0.00085 -0.00118 0.00071
Br1 0.00044 0.00065 -0.00030
Br2 0.00036 -0.00132 -0.00013
Br3 -0.00108 0.00059 -0.00050
Br4 0.00032 0.00124 -0.00069
Br5 0.02915 -0.00442 0.06662
Br6 -0.00204 -0.00240 -0.00092
Br7 -0.00041 0.00097 -0.00110
Br8 -0.00037 -0.00002 -0.00089
Br9 0.00025 0.00689 -0.00423
Br10 0.00133 -0.00313 0.00020
Br11 0.00060 -0.00036 0.00063
Br12 0.00094 -0.00043 0.00033
Br13 0.00127 -0.00117 -0.00011
Br14 0.00038 -0.00004 -0.00105
Br15 0.00043 -0.00035 0.00038
Br16 0.00076 -0.00067 -0.00029
Br17 -0.00015 0.00008 -0.00116
Br18 -0.00035 0.00062 -0.00073
Br19 -0.00057 0.00019 -0.00113
Br20 -0.00102 -0.00062 -0.00063
Br21 -0.00011 0.00033 0.00017
Br22 -0.00108 0.00044 -0.00041
Br23 -0.00033 -0.00121 0.00022
Br24 0.00042 -0.00039 -0.00034
Br25 0.00030 -0.00044 0.00072
Br26 0.00082 -0.00055 0.00108
Br27 0.00049 -0.00011 0.00008
Br28 -0.00068 0.00108 -0.00047
Br29 0.00082 -0.00203 0.00095
Br30 0.00140 -0.00236 0.00028
Br31 -0.00056 0.00197 0.00108
Br32 -0.00085 0.00122 -0.00085
Br33 -0.00072 0.00008 -0.00148
Br34 0.00016 -0.00166 -0.00568
Br35 -0.00012 0.00074 -0.00057
Br36 -0.00001 0.00022 0.00040
Br37 -0.00027 -0.00041 -0.00032
Br38 -0.00099 -0.00171 -0.00723
Br39 0.00009 -0.00157 0.00094
Br40 -0.00056 -0.00006 0.00051
Br41 -0.00244 -0.00082 0.00156
Br42 -0.00314 -0.00160 0.00119
Y1 -0.00063 -0.00006 0.00089
Y2 0.00343 0.01314 -0.01238
Y3 -0.00163 0.00096 0.00097
Y4 -0.00001 0.00205 0.00215
Y5 0.00079 0.00033 -0.00160
Y6 0.00085 -0.00106 0.00061
Y7 -0.00039 -0.00123 0.00081
Y8 0.00078 -0.00068 0.00190
Y9 -0.00011 0.00026 0.00038
Y10 -0.00049 0.00241 0.00435
Y11 0.00168 0.00050 -0.00326
Y12 -0.02501 -0.00495 -0.04177
Ag1 0.00040 0.00165 -0.00055
Ag2 -0.00007 0.00010 -0.00024
Au1 -0.00019 0.00000 0.00121
Au2 -0.00161 -0.00018 -0.00077

Br6 moved by 0.01500 0.00005 0.00001
K1 0.00019 0.00037 -0.00015
K2 0.00015 -0.00082 0.00045
Br1 0.00030 -0.00020 0.00082
Br2 0.00069 -0.00262 0.00146
Br3 -0.00057 0.00196 0.00036
Br4 0.00038 0.00074 -0.00036
Br5 0.00040 0.00279 -0.00006
Br6 -0.07746 0.01868 -0.01858
Br7 -0.00008 0.00081 -0.00106
Br8 -0.00007 0.00002 -0.00046
Br9 0.00238 0.00017 0.00229
Br10 0.00858 -0.00233 0.00401
Br11 0.00065 -0.00042 0.00067
Br12 0.00122 -0.00031 0.00048
Br13 0.00562 -0.00135 -0.00172
Br14 0.00277 0.00202 -0.00260
Br15 0.00009 -0.00060 0.00102
Br16 0.00082 -0.00084 -0.00053
Br17 -0.00068 0.00058 -0.00024
Br18 -0.00025 0.00040 -0.00070
Br19 -0.00206 0.00004 -0.00153
Br20 -0.00122 -0.00052 -0.00010
Br21 0.00024 0.00035 -0.00007
Br22 -0.00057 0.00020 -0.00084
Br23 -0.00130 -0.00284 0.00028
Br24 0.00027 -0.00022 0.00016
Br25 0.00060 -0.00025 0.00026
Br26 0.00131 -0.00051 0.00029
Br27 0.00052 -0.00008 0.00011
Br28 -0.00058 0.00078 -0.00030
Br29 -0.00088 -0.00092 -0.00032
Br30 0.00135 -0.00119 0.00031
Br31 -0.00253 0.00092 -0.00116
Br32 0.00038 0.00179 -0.00137
Br33 -0.00054 0.00063 -0.00118
Br34 -0.00108 0.00039 -0.00123
Br35 0.00043 0.00106 -0.00015
Br36 -0.00005 -0.00005 0.00007
Br37 -0.00008 0.00002 0.00044
Br38 0.00056 -0.00018 -0.00002
Br39 0.00239 -0.00150 0.00233
Br40 0.00234 -0.00205 0.00008
Br41 0.00086 -0.00079 -0.00020
Br42 -0.00043 0.00110 -0.00025
Y1 -0.00121 0.00034 0.00052
Y2 0.02741 0.00234 0.02958
Y3 -0.00340 -0.00079 0.00004
Y4 0.03511 -0.01561 -0.01375
Y5 -0.00119 -0.00072 -0.00042
Y6 0.00240 -0.00090 -0.00038
Y7 -0.00102 -0.00067 0.00103
Y8 0.00083 -0.00102 0.00089
Y9 -0.00167 0.00091 -0.00137
Y10 0.00069 0.00030 0.00095
Y11 -0.00159 0.00075 0.00028
Y12 0.00001 -0.00107 0.00020
Ag1 0.00049 0.00201 -0.00130
Ag2 -0.00056 0.00045 0.00066
Au1 0.00031 -0.00136 0.00302
Au2 -0.00165 -0.00021 -0.00067

Br6 moved by -0.01500 -0.00005 -0.00001
K1 0.00043 0.00053 0.00007
K2 -0.00044 -0.00080 0.00034
Br1 0.00075 -0.00007 0.00073
Br2 -0.00014 -0.00018 -0.00111
Br3 -0.00148 -0.00057 -0.00139
Br4 0.00014 0.00139 -0.00055
Br5 -0.00115 -0.00035 -0.00187
Br6 0.07745 -0.01888 0.01817
Br7 -0.00034 0.00091 -0.00084
Br8 -0.00048 0.00018 0.00025
Br9 -0.00105 -0.00136 -0.00066
Br10 -0.00764 0.00200 -0.00334
Br11 0.00069 -0.00032 0.00097
Br12 0.00052 -0.00030 0.00121
Br13 -0.00390 -0.00078 0.00217
Br14 -0.00358 -0.00086 0.00246
Br15 0.00021 -0.00074 0.00098
Br16 0.00065 -0.00064 -0.00005
Br17 -0.00049 0.00053 -0.00052
Br18 -0.00044 0.00030 -0.00038
Br19 0.00144 0.00075 0.00025
Br20 -0.00096 -0.00042 -0.00002
Br21 -0.00017 0.00084 -0.00041
Br22 -0.00108 0.00029 -0.00057
Br23 0.00102 0.00140 0.00047
Br24 0.00050 -0.00020 0.00030
Br25 0.00037 -0.00032 0.00035
Br26 0.00050 -0.00064 0.00119
Br27 0.00040 -0.00006 0.00022
Br28 -0.00071 0.00092 -0.00023
Br29 0.00313 -0.00023 0.00159
Br30 0.00132 -0.00165 0.00009
Br31 0.00058 0.00109 0.00179
Br32 -0.00173 0.00079 -0.00048
Br33 -0.00046 0.00056 -0.00101
Br34 -0.00081 0.00013 -0.00141
Br35 -0.00062 0.00026 -0.00036
Br36 -0.00078 0.00013 -0.00003
Br37 0.00002 -0.00005 0.00051
Br38 0.00050 -0.00048 -0.00040
Br39 -0.00206 -0.00172 -0.00001
Br40 -0.00066 0.00113 0.00059
Br41 0.00022 -0.00112 0.00011
Br42 -0.00109 0.00083 0.00003
Y1 -0.00043 0.00001 -0.00060
Y2 -0.02656 -0.00350 -0.03150
Y3 0.00193 0.00215 -0.00124
Y4 -0.03600 0.01722 0.01527
Y5 0.00141 0.00102 -0.00047
Y6 -0.00043 -0.00096 -0.00017
Y7 -0.00030 -0.00116 0.00032
Y8 0.00067 -0.00108 0.00047
Y9 0.00116 -0.00022 0.00016
Y10 0.00019 0.00075 0.00101
Y11 0.00082 -0.00019 -0.00067
Y12 0.00144 0.00114 0.00095
Ag1 0.00013 0.00129 -0.00112
Ag2 -0.00017 -0.00004 -0.00046
Au1 -0.00067 0.00120 -0.00043
Au2 -0.00176 0.00012 -0.00071

Br6 moved by 0.00374 0.01453 0.00002
K1 0.00030 0.00045 -0.00012
K2 -0.00008 -0.00074 0.00000
Br1 0.00073 0.00027 0.00073
Br2 -0.00025 -0.00039 -0.00149
Br3 -0.00005 0.00180 0.00013
Br4 0.00030 0.00124 -0.00053
Br5 0.00212 0.00358 0.00145
Br6 -0.00207 -0.02209 -0.01839
Br7 -0.00017 0.00072 -0.00081
Br8 -0.00026 0.00003 -0.00003
Br9 0.00240 0.00041 0.00256
Br10 0.00087 -0.00245 -0.00072
Br11 0.00066 -0.00044 0.00093
Br12 0.00096 -0.00038 0.00091
Br13 -0.00113 -0.00068 0.00104
Br14 0.00151 -0.00019 -0.00145
Br15 0.00014 -0.00070 0.00116
Br16 0.00074 -0.00085 -0.00014
Br17 -0.00064 0.00066 -0.00028
Br18 -0.00043 0.00025 -0.00032
Br19 -0.00044 0.00133 0.00132
Br20 -0.00101 -0.00031 0.00026
Br21 0.00011 0.00083 -0.00033
Br22 -0.00075 0.00024 -0.00071
Br23 -0.00138 0.00406 0.00190
Br24 0.00037 0.00002 0.00067
Br25 0.00060 -0.00007 0.00026
Br26 0.00108 -0.00049 0.00052
Br27 0.00041 -0.00004 0.00023
Br28 -0.00069 0.00077 -0.00015
Br29 -0.00071 -0.00063 -0.00187
Br30 0.00130 -0.00134 0.00016
Br31 -0.00211 0.00105 0.00215
Br32 -0.00010 0.00142 -0.00114
Br33 -0.00042 0.00074 -0.00100
Br34 -0.00103 0.00050 -0.00095
Br35 -0.00007 0.00062 -0.00029
Br36 -0.00059 0.00015 -0.00019
Br37 0.00003 0.00011 0.00060
Br38 0.00065 -0.00004 0.00039
Br39 0.00023 -0.00165 0.00114
Br40 -0.00043 0.00137 0.00039
Br41 0.00085 -0.00080 -0.00017
Br42 -0.00047 0.00143 -0.00020
Y1 -0.00079 0.00038 -0.00050
Y2 0.00717 0.00369 0.01070
Y3 -0.00114 0.00182 -0.00061
Y4 -0.00416 0.00722 0.00514
Y5 -0.00042 -0.00048 -0.00024
Y6 -0.00030 -0.00221 -0.00146
Y7 -0.00072 -0.00067 0.00054
Y8 0.00073 -0.00130 0.00014
Y9 -0.00028 0.00050 -0.00018
Y10 0.00051 0.00016 0.00041
Y11 -0.00023 -0.00038 0.00006
Y12 -0.00060 -0.00127 -0.00091
Ag1 0.00028 0.00156 -0.00127
Ag2 -0.00021 0.00097 0.00010
Au1 0.00097 0.00033 0.00104
Au2 -0.00188 -0.00014 -0.00058

Br6 moved by -0.00374 -0.01453 -0.00002
K1 0.00032 0.00044 0.00005
K2 -0.00021 -0.00087 0.00079
Br1 0.00032 -0.00055 0.00083
Br2 0.00082 -0.00243 0.00188
Br3 -0.00199 -0.00041 -0.00115
Br4 0.00022 0.00089 -0.00038
Br5 -0.00293 -0.00119 -0.00346
Br6 0.00008 0.02274 0.01807
Br7 -0.00025 0.00100 -0.00109
Br8 -0.00029 0.00016 -0.00019
Br9 -0.00107 -0.00161 -0.00095
Br10 0.00031 0.00205 0.00150
Br11 0.00067 -0.00030 0.00071
Br12 0.00079 -0.00023 0.00077
Br13 0.00291 -0.00144 -0.00061
Br14 -0.00231 0.00138 0.00129
Br15 0.00016 -0.00063 0.00084
Br16 0.00073 -0.00062 -0.00044
Br17 -0.00053 0.00045 -0.00049
Br18 -0.00026 0.00044 -0.00076
Br19 -0.00020 -0.00053 -0.00257
Br20 -0.00117 -0.00063 -0.00037
Br21 -0.00004 0.00036 -0.00016
Br22 -0.00090 0.00024 -0.00069
Br23 0.00103 -0.00536 -0.00110
Br24 0.00040 -0.00044 -0.00020
Br25 0.00038 -0.00050 0.00035
Br26 0.00072 -0.00066 0.00096
Br27 0.00052 -0.00009 0.00010
Br28 -0.00060 0.00093 -0.00038
Br29 0.00296 -0.00049 0.00308
Br30 0.00136 -0.00150 0.00025
Br31 0.00017 0.00096 -0.00152
Br32 -0.00127 0.00115 -0.00070
Br33 -0.00057 0.00045 -0.00119
Br34 -0.00087 0.00002 -0.00170
Br35 -0.00012 0.00071 -0.00023
Br36 -0.00025 -0.00007 0.00023
Br37 -0.00010 -0.00015 0.00036
Br38 0.00040 -0.00062 -0.00082
Br39 0.00001 -0.00154 0.00114
Br40 0.00214 -0.00233 0.00027
Br41 0.00023 -0.00111 0.00008
Br42 -0.00105 0.00049 -0.00002
Y1 -0.00084 -0.00003 0.00043
Y2 -0.00603 -0.00457 -0.01152
Y3 -0.00034 -0.00048 -0.00058
Y4 0.00479 -0.00684 -0.00479
Y5 0.00064 0.00079 -0.00065
Y6 0.00223 0.00037 0.00090
Y7 -0.00059 -0.00115 0.00081
Y8 0.00077 -0.00080 0.00122
Y9 -0.00022 0.00018 -0.00102
Y10 0.00036 0.00090 0.00155
Y11 -0.00052 0.00093 -0.00046
Y12 0.00207 0.00134 0.00208
Ag1 0.00034 0.00174 -0.00115
Ag2 -0.00052 -0.00056 0.00010
Au1 -0.00130 -0.00044 0.00149
Au2 -0.00153 0.00006 -0.00081

Br6 moved by 0.00167 0.00175 0.01480
K1 0.00026 0.00044 -0.00066
K2 -0.00002 -0.00098 -0.00086
Br1 0.00075 0.00032 0.00050
Br2 0.00170 -0.00427 0.00297
Br3 -0.00020 0.00179 -0.00065
Br4 0.00036 0.00097 -0.00063
Br5 0.00188 0.00456 -0.00038
Br6 -0.02417 -0.01451 -0.08055
Br7 -0.00005 0.00067 -0.00021
Br8 -0.00047 0.00039 0.00097
Br9 0.00573 0.00177 0.00620
Br10 0.00438 -0.00269 -0.00397
Br11 0.00078 -0.00036 0.00145
Br12 0.00058 -0.00010 0.00188
Br13 -0.00416 -0.00048 0.00252
Br14 -0.00403 -0.00081 0.00183
Br15 0.00007 -0.00084 0.00160
Br16 0.00049 -0.00064 0.00060
Br17 -0.00076 0.00070 0.00028
Br18 -0.00056 0.00026 0.00024
Br19 -0.00030 0.00436 0.00425
Br20 -0.00099 -0.00007 0.00064
Br21 -0.00009 0.00062 -0.00070
Br22 -0.00060 0.00016 -0.00037
Br23 -0.00006 0.00268 -0.00013
Br24 0.00035 0.00032 0.00104
Br25 0.00043 -0.00027 0.00000
Br26 0.00062 -0.00067 0.00118
Br27 0.00020 -0.00023 0.00056
Br28 -0.00093 0.00060 0.00025
Br29 0.00151 -0.00431 0.00383
Br30 0.00129 -0.00179 -0.00024
Br31 -0.00355 0.00245 0.00474
Br32 -0.00128 0.00077 -0.00102
Br33 -0.00036 0.00061 -0.00043
Br34 -0.00097 0.00075 -0.00055
Br35 -0.00046 0.00024 -0.00015
Br36 -0.00047 -0.00009 -0.00082
Br37 0.00009 0.00000 0.00103
Br38 0.00066 0.00020 0.00079
Br39 0.00036 -0.00193 0.00104
Br40 0.00047 -0.00013 -0.00050
Br41 0.00107 -0.00054 -0.00042
Br42 -0.00017 0.00150 -0.00047
Y1 -0.00036 -0.00028 -0.00263
Y2 0.02660 0.00636 0.04805
Y3 0.00155 0.00162 -0.00236
Y4 -0.00333 0.00547 0.01077
Y5 0.00066 0.00124 0.00031
Y6 -0.00065 -0.00407 -0.00056
Y7 -0.00043 -0.00057 -0.00101
Y8 0.00084 -0.00123 -0.00131
Y9 -0.00081 0.00127 0.00117
Y10 0.00075 0.00026 -0.00099
Y11 -0.00069 -0.00019 0.00159
Y12 -0.00106 -0.00298 -0.00048
Ag1 0.00046 0.00204 -0.00158
Ag2 0.00025 0.00090 -0.00079
Au1 -0.00146 -0.00081 0.00317
Au2 -0.00170 -0.00043 -0.00002

Br6 moved by -0.00167 -0.00175 -0.01480
K1 0.00036 0.00046 0.00059
K2 -0.00028 -0.00063 0.00166
Br1 0.00029 -0.00059 0.00106
Br2 -0.00112 0.00140 -0.00254
Br3 -0.00185 -0.00042 -0.00040
Br4 0.00015 0.00117 -0.00028
Br5 -0.00265 -0.00216 -0.00155
Br6 0.02485 0.01550 0.08321
Br7 -0.00038 0.00105 -0.00170
Br8 -0.00008 -0.00020 -0.00119
Br9 -0.00450 -0.00301 -0.00471
Br10 -0.00322 0.00231 0.00478
Br11 0.00055 -0.00038 0.00019
Br12 0.00116 -0.00051 -0.00020
Br13 0.00593 -0.00165 -0.00207
Br14 0.00325 0.00199 -0.00202
Br15 0.00023 -0.00050 0.00039
Br16 0.00098 -0.00084 -0.00119
Br17 -0.00041 0.00041 -0.00105
Br18 -0.00012 0.00044 -0.00132
Br19 -0.00036 -0.00346 -0.00537
Br20 -0.00120 -0.00087 -0.00076
Br21 0.00016 0.00058 0.00022
Br22 -0.00104 0.00033 -0.00103
Br23 -0.00022 -0.00413 0.00086
Br24 0.00042 -0.00073 -0.00058
Br25 0.00055 -0.00030 0.00062
Br26 0.00119 -0.00048 0.00031
Br27 0.00072 0.00009 -0.00023
Br28 -0.00036 0.00111 -0.00078
Br29 0.00075 0.00325 -0.00263
Br30 0.00138 -0.00105 0.00064
Br31 0.00166 -0.00048 -0.00420
Br32 -0.00009 0.00179 -0.00080
Br33 -0.00064 0.00058 -0.00176
Br34 -0.00092 -0.00024 -0.00210
Br35 0.00027 0.00109 -0.00037
Br36 -0.00036 0.00018 0.00087
Br37 -0.00016 -0.00004 -0.00007
Br38 0.00039 -0.00086 -0.00122
Br39 -0.00011 -0.00127 0.00123
Br40 0.00119 -0.00074 0.00118
Br41 -0.00001 -0.00138 0.00033
Br42 -0.00136 0.00042 0.00025
Y1 -0.00127 0.00063 0.00257
Y2 -0.02763 -0.00790 -0.05193
Y3 -0.00301 -0.00027 0.00119
Y4 0.00348 -0.00473 -0.01030
Y5 -0.00043 -0.00092 -0.00122
Y6 0.00259 0.00220 0.00004
Y7 -0.00088 -0.00126 0.00236
Y8 0.00065 -0.00088 0.00268
Y9 0.00031 -0.00060 -0.00236
Y10 0.00012 0.00080 0.00296
Y11 -0.00005 0.00074 -0.00201
Y12 0.00254 0.00310 0.00163
Ag1 0.00016 0.00125 -0.00084
Ag2 -0.00098 -0.00051 0.00098
Au1 0.00115 0.00074 -0.00067
Au2 -0.00171 0.00034 -0.00137

Br7 moved by 0.01500 0.00005 0.00001
K1 0.00015 -0.00007 -0.00022
K2 -0.00131 -0.00109 0.00070
Br1 0.00057 -0.00018 0.00079
Br2 0.00032 -0.00126 0.00026
Br3 -0.00097 0.00062 -0.00049
Br4 0.00023 0.00114 -0.00046
Br5 -0.00015 0.00122 -0.00080
Br6 -0.00077 0.00036 0.00001
Br7 -0.06304 -0.00685 -0.01834
Br8 -0.00162 0.00020 -0.00049
Br9 0.00704 -0.00212 0.00465
Br10 0.00070 -0.00021 0.00045
Br11 -0.00201 -0.00211 0.00063
Br12 0.00202 0.00084 0.00437
Br13 0.00073 -0.00112 0.00032
Br14 -0.00055 0.00063 -0.00001
Br15 0.00043 -0.00045 0.00097
Br16 0.01040 -0.00354 0.00580
Br17 -0.00044 0.00058 -0.00042
Br18 0.00277 0.00493 0.00113
Br19 -0.00027 0.00036 -0.00061
Br20 -0.00039 -0.00075 -0.00010
Br21 -0.00006 0.00064 -0.00007
Br22 0.00001 0.00334 0.00184
Br23 -0.00010 -0.00074 0.00040
Br24 0.00052 -0.00029 -0.00024
Br25 0.00035 -0.00005 0.00033
Br26 -0.00056 -0.00261 0.00124
Br27 0.00238 0.00247 -0.00160
Br28 0.00450 0.00406 -0.00366
Br29 0.00121 -0.00066 0.00052
Br30 0.00114 -0.00138 0.00032
Br31 0.00125 0.00093 -0.00083
Br32 -0.00112 0.00051 -0.00165
Br33 -0.00013 0.00069 -0.00095
Br34 -0.00070 0.00026 -0.00138
Br35 -0.00015 0.00087 -0.00024
Br36 -0.00046 0.00010 0.00013
Br37 0.00044 0.00049 0.00030
Br38 0.00107 -0.00159 -0.00024
Br39 0.00009 -0.00145 0.00127
Br40 0.00075 -0.00037 0.00041
Br41 0.00044 -0.00101 0.00001
Br42 -0.00079 0.00100 -0.00004
Y1 0.01767 0.00321 0.01736
Y2 -0.00099 -0.00031 -0.00063
Y3 0.00052 0.00011 -0.00115
Y4 0.00031 0.00030 0.00001
Y5 0.00201 -0.00037 -0.00128
Y6 0.00051 -0.00075 -0.00025
Y7 0.00288 0.00251 0.00071
Y8 -0.00152 -0.00234 0.00226
Y9 -0.00017 0.00006 -0.00070
Y10 -0.00026 0.00034 0.00111
Y11 -0.00017 0.00012 -0.00047
Y12 0.00069 0.00043 0.00038
Ag1 0.00028 0.00163 -0.00118
Ag2 0.01604 -0.00137 -0.01084
Au1 0.00001 0.00008 0.00146
Au2 -0.00174 0.00003 -0.00078

Br7 moved by -0.01500 -0.00005 -0.00001
K1 0.00047 0.00097 0.00015
K2 0.00101 -0.00053 0.00009
Br1 0.00048 -0.00010 0.00077
Br2 0.00024 -0.00155 0.00009
Br3 -0.00111 0.00073 -0.00056
Br4 0.00028 0.00099 -0.00045
Br5 -0.00061 0.00121 -0.00115
Br6 -0.00103 0.00035 -0.00029
Br7 0.06414 0.00853 0.01651
Br8 0.00107 0.00000 0.00028
Br9 -0.00550 0.00086 -0.00292
Br10 0.00044 -0.00017 0.00031
Br11 0.00336 0.00134 0.00105
Br12 -0.00030 -0.00145 -0.00270
Br13 0.00102 -0.00100 0.00013
Br14 -0.00022 0.00056 -0.00017
Br15 -0.00013 -0.00089 0.00102
Br16 -0.00916 0.00216 -0.00653
Br17 -0.00073 0.00053 -0.00035
Br18 -0.00350 -0.00431 -0.00225
Br19 -0.00036 0.00044 -0.00065
Br20 -0.00179 -0.00019 -0.00002
Br21 0.00012 0.00056 -0.00041
Br22 -0.00165 -0.00280 -0.00322
Br23 -0.00019 -0.00068 0.00036
Br24 0.00025 -0.00012 0.00070
Br25 0.00062 -0.00052 0.00028
Br26 0.00237 0.00146 0.00025
Br27 -0.00146 -0.00263 0.00195
Br28 -0.00568 -0.00226 0.00305
Br29 0.00107 -0.00047 0.00072
Br30 0.00152 -0.00147 0.00009
Br31 -0.00321 0.00107 0.00148
Br32 -0.00026 0.00206 -0.00018
Br33 -0.00087 0.00051 -0.00124
Br34 -0.00119 0.00026 -0.00127
Br35 -0.00004 0.00046 -0.00027
Br36 -0.00038 -0.00002 -0.00009
Br37 -0.00051 -0.00051 0.00066
Br38 -0.00001 0.00093 -0.00018
Br39 0.00015 -0.00175 0.00101
Br40 0.00092 -0.00052 0.00026
Br41 0.00063 -0.00090 -0.00011
Br42 -0.00073 0.00092 -0.00018
Y1 -0.01961 -0.00307 -0.01830
Y2 0.00203 -0.00072 -0.00021
Y3 -0.00199 0.00124 -0.00004
Y4 0.00027 0.00022 0.00034
Y5 -0.00177 0.00070 0.00039
Y6 0.00143 -0.00110 -0.00029
Y7 -0.00425 -0.00437 0.00066
Y8 0.00302 0.00021 -0.00089
Y9 -0.00034 0.00062 -0.00050
Y10 0.00113 0.00072 0.00086
Y11 -0.00058 0.00044 0.00006
Y12 0.00078 -0.00035 0.00078
Ag1 0.00034 0.00167 -0.00124
Ag2 -0.01798 0.00203 0.01184
Au1 -0.00037 -0.00020 0.00110
Au2 -0.00168 -0.00012 -0.00061

Br7 moved by 0.00374 0.01453 0.00002
K1 0.00016 -0.00041 -0.00035
K2 -0.00105 -0.00054 0.00039
Br1 0.00056 -0.00010 0.00070
Br2 0.00035 -0.00116 0.00023
Br3 -0.00095 0.00057 -0.00055
Br4 0.00029 0.00142 -0.00064
Br5 -0.00027 0.00131 -0.00105
Br6 -0.00092 0.00023 -0.00027
Br7 -0.02377 -0.07119 0.00911
Br8 -0.00072 0.00096 0.00253
Br9 0.00074 -0.00102 0.00082
Br10 0.00076 -0.00034 0.00031
Br11 -0.00228 -0.00145 -0.00461
Br12 0.00184 0.00081 0.00397
Br13 0.00075 -0.00134 0.00041
Br14 -0.00065 0.00059 0.00019
Br15 0.00039 -0.00034 0.00099
Br16 0.00271 -0.00272 0.00031
Br17 -0.00078 0.00096 -0.00040
Br18 0.00564 0.00619 0.00246
Br19 -0.00036 0.00021 -0.00067
Br20 -0.00053 -0.00069 -0.00041
Br21 0.00026 0.00098 0.00018
Br22 0.00125 0.00367 0.00320
Br23 -0.00020 -0.00087 0.00033
Br24 0.00062 -0.00037 -0.00037
Br25 0.00074 0.00037 0.00061
Br26 -0.00175 0.00442 0.00350
Br27 0.00408 0.00621 -0.00392
Br28 0.00342 0.00133 -0.00248
Br29 0.00124 -0.00088 0.00056
Br30 0.00100 -0.00138 0.00059
Br31 0.00069 0.00131 -0.00088
Br32 -0.00086 0.00088 -0.00043
Br33 -0.00003 0.00113 -0.00090
Br34 -0.00105 0.00053 -0.00123
Br35 -0.00003 0.00111 -0.00026
Br36 -0.00039 0.00018 0.00000
Br37 0.00056 0.00066 0.00034
Br38 -0.00112 0.00295 0.00005
Br39 0.00030 -0.00129 0.00145
Br40 0.00080 -0.00031 0.00033
Br41 0.00044 0.00042 -0.00122
Br42 -0.00067 0.00133 -0.00020
Y1 0.00453 0.00654 0.00096
Y2 -0.00036 0.00035 0.00032
Y3 -0.00044 0.00003 -0.00232
Y4 0.00038 0.00064 0.00010
Y5 0.00095 -0.00058 -0.00368
Y6 0.00064 -0.00052 0.00016
Y7 0.00953 0.04043 -0.01216
Y8 -0.00234 -0.00144 0.00249
Y9 -0.00034 -0.00030 -0.00045
Y10 0.00082 -0.00112 0.00031
Y11 -0.00084 -0.00087 -0.00032
Y12 0.00122 -0.00036 0.00093
Ag1 0.00031 0.00149 -0.00104
Ag2 -0.00316 0.00107 0.00119
Au1 -0.00034 0.00018 0.00156
Au2 -0.00176 0.00012 -0.00078

Br7 moved by -0.00374 -0.01453 -0.00002
K1 0.00047 0.00130 0.00029
K2 0.00075 -0.00109 0.00040
Br1 0.00049 -0.00017 0.00086
Br2 0.00021 -0.00164 0.00011
Br3 -0.00113 0.00078 -0.00051
Br4 0.00022 0.00072 -0.00027
Br5 -0.00049 0.00112 -0.00089
Br6 -0.00088 0.00048 -0.00001
Br7 0.02246 0.07012 -0.00975
Br8 0.00017 -0.00075 -0.00274
Br9 0.00053 -0.00017 0.00074
Br10 0.00038 -0.00005 0.00045
Br11 0.00358 0.00067 0.00621
Br12 -0.00009 -0.00141 -0.00224
Br13 0.00100 -0.00078 0.00004
Br14 -0.00013 0.00060 -0.00037
Br15 -0.00009 -0.00099 0.00101
Br16 -0.00115 0.00124 -0.00083
Br17 -0.00039 0.00015 -0.00037
Br18 -0.00651 -0.00564 -0.00364
Br19 -0.00026 0.00059 -0.00059
Br20 -0.00164 -0.00026 0.00029
Br21 -0.00020 0.00022 -0.00066
Br22 -0.00284 -0.00309 -0.00452
Br23 -0.00008 -0.00055 0.00043
Br24 0.00016 -0.00005 0.00083
Br25 0.00023 -0.00094 0.00000
Br26 0.00349 -0.00547 -0.00196
Br27 -0.00309 -0.00623 0.00418
Br28 -0.00465 0.00037 0.00192
Br29 0.00103 -0.00025 0.00069
Br30 0.00166 -0.00146 -0.00018
Br31 -0.00261 0.00068 0.00151
Br32 -0.00052 0.00167 -0.00141
Br33 -0.00096 0.00007 -0.00129
Br34 -0.00084 -0.00001 -0.00141
Br35 -0.00016 0.00023 -0.00025
Br36 -0.00045 -0.00010 0.00005
Br37 -0.00063 -0.00069 0.00061
Br38 0.00223 -0.00372 -0.00048
Br39 -0.00006 -0.00190 0.00084
Br40 0.00087 -0.00057 0.00034
Br41 0.00064 -0.00235 0.00116
Br42 -0.00085 0.00060 -0.00002
Y1 -0.00618 -0.00615 -0.00116
Y2 0.00140 -0.00137 -0.00114
Y3 -0.00101 0.00131 0.00112
Y4 0.00019 -0.00012 0.00025
Y5 -0.00070 0.00092 0.00275
Y6 0.00130 -0.00132 -0.00071
Y7 -0.00998 -0.03948 0.01244
Y8 0.00379 -0.00065 -0.00110
Y9 -0.00017 0.00097 -0.00075
Y10 0.00005 0.00217 0.00165
Y11 0.00008 0.00141 -0.00008
Y12 0.00025 0.00043 0.00023
Ag1 0.00030 0.00181 -0.00138
Ag2 0.00246 -0.00067 -0.00105
Au1 -0.00001 -0.00030 0.00099
Au2 -0.00165 -0.00021 -0.00061

Br7 moved by 0.00167 0.00175 0.01480
K1 0.00000 0.00000 -0.00002
K2 -0.00047 -0.00074 0.00121
Br1 0.00054 -0.00010 0.00106
Br2 0.00033 -0.00124 0.00039
Br3 -0.00116 0.00069 -0.00010
Br4 0.00025 0.00081 -0.00013
Br5 -0.00050 0.00103 -0.00078
Br6 -0.00100 0.00051 0.00060
Br7 -0.02459 0.00603 -0.06062
Br8 -0.00087 0.00208 0.00359
Br9 0.00474 -0.00168 0.00273
Br10 0.00054 -0.00004 0.00103
Br11 0.00100 -0.00615 0.00575
Br12 0.00267 0.00144 0.00629
Br13 0.00038 -0.00122 0.00073
Br14 -0.00095 0.00057 0.00049
Br15 0.00029 -0.00046 0.00066
Br16 0.00293 -0.00215 -0.00303
Br17 -0.00036 0.00046 -0.00073
Br18 0.00214 0.00358 -0.00170
Br19 -0.00024 0.00035 -0.00024
Br20 -0.00106 -0.00051 0.00002
Br21 0.00023 0.00080 0.00008
Br22 0.00065 0.00340 -0.00012
Br23 -0.00014 -0.00078 0.00072
Br24 0.00022 -0.00016 0.00033
Br25 0.00059 0.00016 0.00041
Br26 0.00080 0.00215 0.00015
Br27 0.00046 0.00002 0.00032
Br28 -0.00192 -0.00010 -0.00007
Br29 0.00109 -0.00050 0.00066
Br30 0.00117 -0.00123 0.00042
Br31 -0.00239 0.00090 0.00082
Br32 -0.00079 0.00321 0.00162
Br33 -0.00059 0.00048 -0.00148
Br34 -0.00090 0.00011 -0.00182
Br35 0.00011 0.00105 0.00011
Br36 -0.00044 0.00019 0.00062
Br37 -0.00015 -0.00003 0.00026
Br38 0.00056 -0.00025 -0.00093
Br39 0.00046 -0.00128 0.00200
Br40 0.00084 -0.00030 0.00089
Br41 0.00071 -0.00241 0.00127
Br42 -0.00076 0.00091 -0.00008
Y1 0.01681 0.00202 0.03124
Y2 0.00088 -0.00087 -0.00201
Y3 -0.00009 -0.00039 -0.00368
Y4 0.00081 0.00024 -0.00143
Y5 0.00039 -0.00173 -0.00145
Y6 0.00121 -0.00092 -0.00125
Y7 -0.00230 -0.01063 0.01219
Y8 0.00097 -0.00071 0.00112
Y9 -0.00030 0.00013 -0.00182
Y10 0.00016 0.00052 0.00229
Y11 -0.00022 0.00043 -0.00112
Y12 0.00055 0.00093 0.00112
Ag1 0.00018 0.00167 -0.00128
Ag2 -0.00148 -0.00027 0.00213
Au1 -0.00026 -0.00001 0.00155
Au2 -0.00174 -0.00001 -0.00096

Br7 moved by -0.00167 -0.00175 -0.01480
K1 0.00062 0.00091 -0.00005
K2 0.00018 -0.00088 -0.00042
Br1 0.00051 -0.00018 0.00050
Br2 0.00023 -0.00156 -0.00004
Br3 -0.00091 0.00067 -0.00095
Br4 0.00026 0.00133 -0.00078
Br5 -0.00026 0.00140 -0.00117
Br6 -0.00081 0.00021 -0.00087
Br7 0.02580 -0.00391 0.06051
Br8 0.00034 -0.00193 -0.00389
Br9 -0.00336 0.00045 -0.00114
Br10 0.00059 -0.00035 -0.00027
Br11 0.00032 0.00554 -0.00421
Br12 -0.00095 -0.00208 -0.00470
Br13 0.00137 -0.00090 -0.00028
Br14 0.00018 0.00061 -0.00067
Br15 0.00000 -0.00087 0.00133
Br16 -0.00144 0.00069 0.00251
Br17 -0.00080 0.00065 -0.00003
Br18 -0.00284 -0.00291 0.00064
Br19 -0.00039 0.00046 -0.00101
Br20 -0.00113 -0.00043 -0.00013
Br21 -0.00017 0.00039 -0.00056
Br22 -0.00226 -0.00286 -0.00129
Br23 -0.00015 -0.00064 0.00005
Br24 0.00055 -0.00026 0.00015
Br25 0.00038 -0.00073 0.00020
Br26 0.00102 -0.00334 0.00130
Br27 0.00044 -0.00021 0.00004
Br28 0.00062 0.00180 -0.00044
Br29 0.00118 -0.00063 0.00058
Br30 0.00150 -0.00162 -0.00002
Br31 0.00045 0.00110 -0.00017
Br32 -0.00059 -0.00060 -0.00338
Br33 -0.00040 0.00071 -0.00071
Br34 -0.00099 0.00040 -0.00084
Br35 -0.00030 0.00027 -0.00062
Br36 -0.00039 -0.00011 -0.00058
Br37 0.00007 -0.00001 0.00070
Br38 0.00050 -0.00040 0.00050
Br39 -0.00022 -0.00192 0.00027
Br40 0.00083 -0.00059 -0.00022
Br41 0.00036 0.00046 -0.00132
Br42 -0.00076 0.00101 -0.00014
Y1 -0.01999 -0.00205 -0.03317
Y2 0.00018 -0.00014 0.00118
Y3 -0.00139 0.00175 0.00251
Y4 -0.00024 0.00028 0.00178
Y5 -0.00016 0.00204 0.00059
Y6 0.00074 -0.00093 0.00069
Y7 0.00099 0.00877 -0.01072
Y8 0.00056 -0.00138 0.00021
Y9 -0.00021 0.00056 0.00061
Y10 0.00072 0.00054 -0.00032
Y11 -0.00053 0.00013 0.00073
Y12 0.00091 -0.00084 0.00005
Ag1 0.00044 0.00163 -0.00114
Ag2 0.00062 0.00068 -0.00198
Au1 -0.00009 -0.00010 0.00102
Au2 -0.00168 -0.00008 -0.00042

Br8 moved by 0.01500 0.00005 0.00001
K1 -0.00046 -0.00034 0.00006
K2 -0.00101 -0.00115 0.00040
Br1 0.00061 -0.00021 0.00072
Br2 0.00054 -0.00124 0.00012
Br3 -0.00084 0.00062 -0.00058
Br4 0.00034 0.00122 -0.00050
Br5 -0.00023 0.00132 -0.00091
Br6 -0.00070 0.00032 -0.00035
Br7 -0.00156 0.00076 -0.00139
Br8 -0.07774 0.02547 -0.00745
Br9 0.00076 -0.00046 0.00078
Br10 0.00061 -0.00017 0.00007
Br11 -0.00058 -0.00198 0.00071
Br12 0.01063 -0.00273 0.00499
Br13 -0.00020 -0.00114 -0.00028
Br14 -0.00075 0.00034 -0.00307
Br15 0.00503 -0.00218 0.00239
Br16 0.00470 -0.00337 -0.00277
Br17 -0.00018 0.00030 -0.00050
Br18 0.00195 0.00193 -0.00327
Br19 0.00021 0.00082 -0.00084
Br20 -0.00073 -0.00077 -0.00010
Br21 -0.00003 0.00061 -0.00030
Br22 -0.00095 0.00025 -0.00070
Br23 -0.00003 -0.00052 0.00029
Br24 0.00038 -0.00027 0.00013
Br25 0.00043 -0.00028 0.00025
Br26 0.00073 -0.00061 0.00072
Br27 0.00019 -0.00014 0.00026
Br28 -0.00076 0.00110 -0.00016
Br29 0.00122 -0.00053 0.00053
Br30 0.00134 -0.00149 0.00025
Br31 -0.00069 0.00097 -0.00003
Br32 -0.00070 0.00126 -0.00090
Br33 -0.00043 0.00021 -0.00085
Br34 -0.00070 0.00028 -0.00107
Br35 0.00053 0.00235 0.00079
Br36 -0.00050 0.00015 0.00013
Br37 0.00035 -0.00193 0.00079
Br38 0.00117 -0.00067 0.00117
Br39 0.00160 -0.00083 0.00229
Br40 0.00083 -0.00034 0.00045
Br41 0.00035 -0.00090 0.00010
Br42 -0.00088 0.00088 0.00007
Y1 0.03729 -0.01905 -0.01696
Y2 -0.00003 -0.00057 -0.00003
Y3 0.02012 0.00222 0.02370
Y4 -0.00028 -0.00071 0.00150
Y5 0.00025 0.00019 -0.00032
Y6 0.00034 -0.00111 -0.00018
Y7 0.00031 -0.00100 0.00058
Y8 0.00079 -0.00020 0.00047
Y9 -0.00072 -0.00039 -0.00067
Y10 -0.00057 0.00189 0.00004
Y11 -0.00010 0.00020 -0.00029
Y12 0.00041 -0.00022 -0.00037
Ag1 0.00008 0.00171 -0.00108
Ag2 0.00015 0.00010 0.00073
Au1 -0.00020 -0.00005 0.00127
Au2 -0.00171 0.00006 -0.00082

Br8 moved by -0.01500 -0.00005 -0.00001
K1 0.00107 0.00124 -0.00012
K2 0.00072 -0.00046 0.00039
Br1 0.00044 -0.00006 0.00083
Br2 0.00002 -0.00156 0.00023
Br3 -0.00123 0.00073 -0.00048
Br4 0.00018 0.00092 -0.00041
Br5 -0.00053 0.00111 -0.00103
Br6 -0.00111 0.00040 0.00008
Br7 0.00113 0.00096 -0.00051
Br8 0.07873 -0.02639 0.00677
Br9 0.00055 -0.00074 0.00081
Br10 0.00052 -0.00021 0.00070
Br11 0.00192 0.00121 0.00091
Br12 -0.00917 0.00221 -0.00343
Br13 0.00193 -0.00101 0.00077
Br14 -0.00004 0.00084 0.00287
Br15 -0.00453 0.00077 -0.00033
Br16 -0.00327 0.00191 0.00220
Br17 -0.00098 0.00080 -0.00027
Br18 -0.00265 -0.00125 0.00222
Br19 -0.00082 -0.00001 -0.00044
Br20 -0.00145 -0.00017 -0.00002
Br21 0.00009 0.00059 -0.00018
Br22 -0.00070 0.00024 -0.00070
Br23 -0.00025 -0.00090 0.00048
Br24 0.00039 -0.00014 0.00034
Br25 0.00054 -0.00029 0.00037
Br26 0.00108 -0.00055 0.00077
Br27 0.00073 0.00002 0.00007
Br28 -0.00053 0.00062 -0.00037
Br29 0.00105 -0.00060 0.00072
Br30 0.00133 -0.00136 0.00015
Br31 -0.00124 0.00104 0.00067
Br32 -0.00068 0.00130 -0.00094
Br33 -0.00057 0.00098 -0.00134
Br34 -0.00119 0.00023 -0.00157
Br35 -0.00070 -0.00101 -0.00130
Br36 -0.00033 -0.00007 -0.00008
Br37 -0.00043 0.00188 0.00016
Br38 -0.00011 0.00001 -0.00158
Br39 -0.00134 -0.00234 0.00003
Br40 0.00084 -0.00055 0.00023
Br41 0.00072 -0.00102 -0.00019
Br42 -0.00064 0.00104 -0.00029
Y1 -0.04029 0.02064 0.01811
Y2 0.00108 -0.00045 -0.00081
Y3 -0.02164 -0.00097 -0.02566
Y4 0.00088 0.00123 -0.00114
Y5 -0.00003 0.00013 -0.00058
Y6 0.00161 -0.00076 -0.00036
Y7 -0.00161 -0.00083 0.00077
Y8 0.00072 -0.00191 0.00089
Y9 0.00018 0.00106 -0.00055
Y10 0.00144 -0.00080 0.00192
Y11 -0.00065 0.00035 -0.00012
Y12 0.00106 0.00031 0.00152
Ag1 0.00053 0.00159 -0.00134
Ag2 -0.00088 0.00030 -0.00054
Au1 -0.00015 -0.00007 0.00128
Au2 -0.00170 -0.00015 -0.00056

Br8 moved by 0.00374 0.01453 0.00002
K1 -0.00043 0.00033 0.00037
K2 -0.00012 -0.00051 0.00036
Br1 0.00058 0.00004 0.00076
Br2 0.00060 -0.00137 0.00003
Br3 -0.00100 0.00068 -0.00047
Br4 0.00060 0.00168 -0.00059
Br5 -0.00038 0.00116 -0.00082
Br6 -0.00093 0.00030 0.00011
Br7 -0.00046 0.00167 0.00081
Br8 0.00536 -0.02321 -0.01717
Br9 0.00071 -0.00069 0.00096
Br10 0.00060 -0.00028 0.00058
Br11 -0.00031 0.00569 0.00303
Br12 0.00119 -0.00310 -0.00016
Br13 0.00045 -0.00129 -0.00222
Br14 -0.00172 0.00019 0.00203
Br15 0.00016 -0.00081 0.00086
Br16 -0.00083 0.00087 0.00083
Br17 -0.00079 0.00079 -0.00054
Br18 0.00085 -0.00124 -0.00178
Br19 -0.00031 0.00036 -0.00075
Br20 -0.00111 -0.00038 -0.00025
Br21 0.00014 0.00075 -0.00009
Br22 -0.00071 0.00043 -0.00022
Br23 -0.00020 -0.00083 0.00041
Br24 0.00036 -0.00021 0.00005
Br25 0.00059 -0.00014 0.00050
Br26 0.00086 -0.00030 0.00123
Br27 0.00082 0.00039 -0.00005
Br28 -0.00028 0.00124 -0.00044
Br29 0.00111 -0.00062 0.00072
Br30 0.00127 -0.00136 0.00030
Br31 -0.00110 0.00092 0.00050
Br32 -0.00070 0.00132 -0.00080
Br33 -0.00048 0.00081 -0.00128
Br34 -0.00098 0.00026 -0.00132
Br35 0.00293 0.00374 0.00270
Br36 -0.00041 0.00027 0.00052
Br37 -0.00090 0.00273 0.00020
Br38 0.00034 0.00008 -0.00114
Br39 0.00177 -0.00038 0.00273
Br40 0.00095 -0.00020 0.00089
Br41 0.00047 -0.00103 0.00009
Br42 -0.00084 0.00098 -0.00001
Y1 -0.00836 0.00852 0.00566
Y2 0.00060 -0.00043 -0.00107
Y3 0.00324 0.00461 0.00689
Y4 0.00022 0.00169 -0.00009
Y5 0.00011 -0.00016 -0.00112
Y6 0.00098 -0.00102 -0.00004
Y7 -0.00222 -0.00235 -0.00123
Y8 0.00032 -0.00215 0.00155
Y9 -0.00184 -0.00083 -0.00188
Y10 0.00060 0.00055 0.00144
Y11 -0.00040 -0.00002 -0.00094
Y12 0.00077 0.00023 0.00026
Ag1 0.00032 0.00146 -0.00100
Ag2 -0.00011 0.00028 -0.00038
Au1 -0.00022 -0.00005 0.00126
Au2 -0.00172 -0.00005 -0.00076

Br8 moved by -0.00374 -0.01453 -0.00002
K1 0.00106 0.00056 -0.00045
K2 -0.00018 -0.00110 0.00043
Br1 0.00047 -0.00032 0.00080
Br2 -0.00004 -0.00143 0.00032
Br3 -0.00107 0.00068 -0.00058
Br4 -0.00009 0.00045 -0.00032
Br5 -0.00038 0.00127 -0.00112
Br6 -0.00088 0.00041 -0.00039
Br7 0.00002 0.00005 -0.00270
Br8 -0.00597 0.02346 0.01688
Br9 0.00060 -0.00051 0.00063
Br10 0.00053 -0.00011 0.00019
Br11 0.00159 -0.00628 -0.00134
Br12 0.00061 0.00248 0.00186
Br13 0.00129 -0.00082 0.00264
Br14 0.00094 0.00101 -0.00221
Br15 0.00013 -0.00052 0.00114
Br16 0.00234 -0.00235 -0.00143
Br17 -0.00038 0.00032 -0.00023
Br18 -0.00154 0.00195 0.00071
Br19 -0.00030 0.00044 -0.00051
Br20 -0.00107 -0.00056 0.00013
Br21 -0.00008 0.00044 -0.00039
Br22 -0.00094 0.00006 -0.00118
Br23 -0.00009 -0.00059 0.00035
Br24 0.00041 -0.00021 0.00041
Br25 0.00038 -0.00044 0.00011
Br26 0.00094 -0.00085 0.00027
Br27 0.00010 -0.00052 0.00038
Br28 -0.00100 0.00047 -0.00008
Br29 0.00116 -0.00050 0.00052
Br30 0.00140 -0.00149 0.00011
Br31 -0.00084 0.00108 0.00014
Br32 -0.00068 0.00124 -0.00103
Br33 -0.00052 0.00038 -0.00091
Br34 -0.00091 0.00026 -0.00132
Br35 -0.00319 -0.00249 -0.00330
Br36 -0.00043 -0.00019 -0.00048
Br37 0.00087 -0.00287 0.00075
Br38 0.00072 -0.00074 0.00074
Br39 -0.00150 -0.00280 -0.00042
Br40 0.00072 -0.00069 -0.00022
Br41 0.00060 -0.00088 -0.00018
Br42 -0.00068 0.00095 -0.00021
Y1 0.00670 -0.00830 -0.00569
Y2 0.00045 -0.00059 0.00024
Y3 -0.00462 -0.00318 -0.00802
Y4 0.00035 -0.00116 0.00043
Y5 0.00011 0.00048 0.00022
Y6 0.00096 -0.00082 -0.00051
Y7 0.00090 0.00053 0.00256
Y8 0.00118 0.00006 -0.00019
Y9 0.00134 0.00149 0.00070
Y10 0.00028 0.00052 0.00052
Y11 -0.00035 0.00058 0.00054
Y12 0.00070 -0.00014 0.00090
Ag1 0.00030 0.00184 -0.00142
Ag2 -0.00061 0.00012 0.00058
Au1 -0.00013 -0.00007 0.00129
Au2 -0.00169 -0.00004 -0.00063

Br8 moved by 0.00167 0.00175 0.01480
K1 0.00015 0.00061 0.00147
K2 0.00046 -0.00065 0.00016
Br1 0.00057 0.00006 0.00064
Br2 0.00082 -0.00120 -0.00031
Br3 -0.00091 0.00052 -0.00036
Br4 0.00074 0.00187 -0.00079
Br5 -0.00010 0.00132 -0.00021
Br6 -0.00125 0.00052 0.00097
Br7 -0.00076 0.00376 0.00272
Br8 -0.01185 -0.01598 -0.07116
Br9 0.00087 -0.00055 0.00147
Br10 0.00026 0.00005 0.00160
Br11 0.00075 0.00324 0.00065
Br12 0.00596 -0.00302 -0.00331
Br13 -0.00066 -0.00477 0.00483
Br14 -0.00407 0.00159 0.00562
Br15 0.00159 -0.00128 0.00085
Br16 -0.00321 0.00225 0.00271
Br17 -0.00054 0.00047 -0.00094
Br18 -0.00423 -0.00160 0.00156
Br19 -0.00086 0.00000 -0.00100
Br20 -0.00104 -0.00064 -0.00082
Br21 0.00026 0.00064 0.00037
Br22 -0.00071 0.00061 0.00010
Br23 -0.00065 -0.00132 0.00046
Br24 0.00028 -0.00032 -0.00059
Br25 0.00069 -0.00022 0.00095
Br26 0.00086 -0.00003 0.00154
Br27 0.00093 0.00053 -0.00024
Br28 -0.00026 0.00155 -0.00059
Br29 0.00106 -0.00065 0.00093
Br30 0.00119 -0.00134 0.00048
Br31 -0.00156 0.00120 0.00123
Br32 -0.00067 0.00131 -0.00059
Br33 -0.00055 0.00075 -0.00152
Br34 -0.00097 0.00022 -0.00109
Br35 0.00272 0.00460 0.00056
Br36 -0.00040 0.00051 0.00094
Br37 -0.00021 0.00038 -0.00023
Br38 0.00188 -0.00161 0.00266
Br39 0.00615 0.00175 0.00742
Br40 0.00099 0.00011 0.00133
Br41 0.00016 -0.00111 0.00047
Br42 -0.00110 0.00079 0.00043
Y1 -0.00871 0.00627 0.01115
Y2 0.00117 -0.00108 -0.00302
Y3 0.01548 0.00415 0.03620
Y4 0.00368 0.00202 -0.00181
Y5 0.00014 -0.00014 -0.00232
Y6 0.00117 -0.00042 0.00069
Y7 -0.00203 -0.00382 -0.00037
Y8 0.00039 -0.00186 0.00280
Y9 -0.00246 -0.00286 -0.00129
Y10 -0.00005 0.00138 0.00217
Y11 -0.00015 0.00002 -0.00236
Y12 0.00035 -0.00004 -0.00182
Ag1 0.00012 0.00139 -0.00051
Ag2 0.00022 -0.00003 -0.00107
Au1 -0.00036 -0.00002 0.00120
Au2 -0.00177 0.00008 -0.00101

Br8 moved by -0.00167 -0.00175 -0.01480
K1 0.00046 0.00028 -0.00155
K2 -0.00076 -0.00097 0.00064
Br1 0.00048 -0.00033 0.00092
Br2 -0.00027 -0.00161 0.00067
Br3 -0.00116 0.00083 -0.00069
Br4 -0.00023 0.00026 -0.00012
Br5 -0.00066 0.00111 -0.00173
Br6 -0.00056 0.00019 -0.00125
Br7 0.00030 -0.00197 -0.00453
Br8 0.01343 0.01637 0.07372
Br9 0.00044 -0.00066 0.00010
Br10 0.00088 -0.00044 -0.00085
Br11 0.00058 -0.00402 0.00095
Br12 -0.00419 0.00241 0.00505
Br13 0.00242 0.00272 -0.00446
Br14 0.00337 -0.00045 -0.00594
Br15 -0.00129 -0.00006 0.00113
Br16 0.00471 -0.00374 -0.00329
Br17 -0.00063 0.00064 0.00018
Br18 0.00352 0.00228 -0.00264
Br19 0.00024 0.00081 -0.00025
Br20 -0.00114 -0.00030 0.00071
Br21 -0.00020 0.00055 -0.00086
Br22 -0.00094 -0.00012 -0.00151
Br23 0.00037 -0.00009 0.00031
Br24 0.00050 -0.00009 0.00106
Br25 0.00028 -0.00035 -0.00034
Br26 0.00094 -0.00112 -0.00005
Br27 -0.00001 -0.00066 0.00056
Br28 -0.00102 0.00016 0.00006
Br29 0.00121 -0.00048 0.00032
Br30 0.00148 -0.00151 -0.00008
Br31 -0.00037 0.00081 -0.00060
Br32 -0.00071 0.00126 -0.00124
Br33 -0.00045 0.00044 -0.00068
Br34 -0.00093 0.00030 -0.00156
Br35 -0.00293 -0.00331 -0.00106
Br36 -0.00044 -0.00044 -0.00090
Br37 0.00014 -0.00039 0.00119
Br38 -0.00081 0.00090 -0.00302
Br39 -0.00600 -0.00500 -0.00525
Br40 0.00068 -0.00100 -0.00066
Br41 0.00092 -0.00080 -0.00057
Br42 -0.00042 0.00113 -0.00065
Y1 0.00657 -0.00562 -0.01110
Y2 -0.00012 0.00007 0.00221
Y3 -0.01854 -0.00319 -0.04017
Y4 -0.00314 -0.00152 0.00214
Y5 0.00008 0.00046 0.00144
Y6 0.00077 -0.00143 -0.00126
Y7 0.00072 0.00199 0.00176
Y8 0.00110 -0.00025 -0.00145
Y9 0.00196 0.00358 0.00006
Y10 0.00093 -0.00033 -0.00019
Y11 -0.00061 0.00054 0.00197
Y12 0.00112 0.00013 0.00300
Ag1 0.00050 0.00191 -0.00191
Ag2 -0.00094 0.00042 0.00127
Au1 0.00001 -0.00010 0.00135
Au2 -0.00165 -0.00018 -0.00038

Br9 moved by 0.01500 0.00005 0.00001
K1 0.00032 0.00052 -0.00007
K2 0.01205 -0.00435 -0.00916
Br1 0.00053 -0.00007 0.00086
Br2 0.00039 -0.00159 0.00025
Br3 -0.00105 0.00080 -0.00046
Br4 0.00031 0.00104 -0.00047
Br5 -0.00308 -0.00184 0.00005
Br6 0.00082 0.00171 0.00472
Br7 0.00594 -0.00062 0.00255
Br8 -0.00017 0.00012 0.00009
Br9 -0.05478 -0.00541 -0.01750
Br10 -0.00110 -0.00009 -0.00007
Br11 0.00077 -0.00038 0.00099
Br12 0.00097 -0.00027 0.00106
Br13 0.00061 -0.00105 0.00041
Br14 -0.00064 0.00051 0.00011
Br15 -0.00024 -0.00092 0.00114
Br16 0.00127 -0.00074 -0.00050
Br17 -0.00079 0.00071 -0.00020
Br18 0.00008 0.00033 -0.00073
Br19 -0.00029 0.00062 -0.00035
Br20 -0.00115 -0.00037 0.00011
Br21 0.00053 0.00121 -0.00040
Br22 -0.00038 -0.00098 -0.00073
Br23 -0.00011 -0.00044 0.00048
Br24 0.00034 -0.00011 0.00043
Br25 0.00087 -0.00003 0.00039
Br26 0.00111 -0.00059 0.00057
Br27 0.00043 -0.00005 0.00022
Br28 -0.00070 0.00074 -0.00021
Br29 0.00329 0.00199 0.00146
Br30 0.00151 -0.00119 0.00012
Br31 0.00470 0.00027 0.00073
Br32 -0.00050 0.00161 -0.00079
Br33 -0.00053 0.00086 -0.00100
Br34 -0.00205 -0.00059 -0.00120
Br35 -0.00009 0.00059 -0.00022
Br36 -0.00038 -0.00002 -0.00050
Br37 -0.00005 0.00008 0.00069
Br38 0.00107 0.00216 0.00199
Br39 0.00015 -0.00169 0.00120
Br40 0.00141 -0.00059 -0.00007
Br41 0.00588 0.00294 -0.00334
Br42 0.00124 0.00353 -0.00172
Y1 -0.00178 -0.00007 -0.00053
Y2 0.02158 0.00122 0.01822
Y3 -0.00059 0.00075 -0.00104
Y4 0.00173 -0.00058 -0.00093
Y5 -0.00078 -0.00042 -0.00011
Y6 0.00104 -0.00129 -0.00060
Y7 -0.00060 -0.00047 0.00064
Y8 0.00087 -0.00122 0.00028
Y9 -0.00062 0.00066 -0.00037
Y10 0.00194 -0.00030 0.00000
Y11 -0.00240 -0.00135 0.00149
Y12 0.00470 0.00347 0.00195
Ag1 0.00031 0.00170 -0.00134
Ag2 -0.00149 -0.00039 0.00083
Au1 -0.00070 0.00010 0.00119
Au2 -0.00169 -0.00015 -0.00063

Br9 moved by -0.01500 -0.00005 -0.00001
K1 0.00031 0.00037 0.00000
K2 -0.01197 0.00259 0.00950
Br1 0.00052 -0.00020 0.00069
Br2 0.00016 -0.00121 0.00010
Br3 -0.00102 0.00056 -0.00059
Br4 0.00020 0.00110 -0.00044
Br5 0.00229 0.00429 -0.00204
Br6 -0.00260 -0.00099 -0.00496
Br7 -0.00660 0.00240 -0.00460
Br8 -0.00038 0.00007 -0.00031
Br9 0.05529 0.00415 0.01853
Br10 0.00223 -0.00030 0.00080
Br11 0.00057 -0.00036 0.00065
Br12 0.00077 -0.00034 0.00062
Br13 0.00114 -0.00108 0.00003
Br14 -0.00014 0.00068 -0.00029
Br15 0.00054 -0.00042 0.00086
Br16 0.00019 -0.00073 -0.00008
Br17 -0.00038 0.00040 -0.00057
Br18 -0.00076 0.00036 -0.00036
Br19 -0.00034 0.00019 -0.00091
Br20 -0.00103 -0.00057 -0.00022
Br21 -0.00047 -0.00002 -0.00008
Br22 -0.00126 0.00147 -0.00067
Br23 -0.00017 -0.00097 0.00029
Br24 0.00044 -0.00030 0.00003
Br25 0.00011 -0.00054 0.00022
Br26 0.00069 -0.00056 0.00092
Br27 0.00049 -0.00008 0.00011
Br28 -0.00059 0.00095 -0.00031
Br29 -0.00099 -0.00307 -0.00020
Br30 0.00116 -0.00165 0.00028
Br31 -0.00650 0.00171 -0.00006
Br32 -0.00088 0.00096 -0.00104
Br33 -0.00047 0.00034 -0.00119
Br34 0.00016 0.00113 -0.00144
Br35 -0.00009 0.00074 -0.00029
Br36 -0.00046 0.00010 0.00054
Br37 -0.00002 -0.00012 0.00027
Br38 -0.00001 -0.00285 -0.00243
Br39 0.00009 -0.00150 0.00108
Br40 0.00025 -0.00030 0.00075
Br41 -0.00491 -0.00496 0.00333
Br42 -0.00275 -0.00157 0.00148
Y1 0.00015 0.00043 0.00047
Y2 -0.01993 -0.00206 -0.01797
Y3 -0.00087 0.00060 -0.00015
Y4 -0.00115 0.00110 0.00128
Y5 0.00101 0.00073 -0.00078
Y6 0.00090 -0.00056 0.00005
Y7 -0.00072 -0.00136 0.00071
Y8 0.00063 -0.00088 0.00108
Y9 0.00011 0.00002 -0.00084
Y10 -0.00108 0.00135 0.00195
Y11 0.00164 0.00194 -0.00189
Y12 -0.00321 -0.00338 -0.00079
Ag1 0.00031 0.00160 -0.00108
Ag2 0.00076 0.00078 -0.00063
Au1 0.00034 -0.00022 0.00136
Au2 -0.00172 0.00006 -0.00075

Br9 moved by 0.00374 0.01453 0.00002
K1 0.00043 0.00054 -0.00017
K2 -0.00081 0.00003 0.00151
Br1 0.00056 0.00021 0.00069
Br2 0.00037 -0.00160 0.00019
Br3 -0.00104 0.00085 -0.00052
Br4 0.00029 0.00114 -0.00052
Br5 -0.00437 0.00144 -0.00769
Br6 0.00025 0.00151 0.00321
Br7 -0.00007 0.00043 -0.00092
Br8 -0.00011 -0.00002 0.00000
Br9 -0.01704 -0.06714 0.00737
Br10 0.00029 0.00104 0.00524
Br11 0.00060 -0.00039 0.00071
Br12 0.00086 -0.00040 0.00083
Br13 0.00051 -0.00110 0.00069
Br14 -0.00058 0.00025 0.00022
Br15 -0.00018 -0.00128 0.00132
Br16 0.00099 -0.00090 -0.00059
Br17 -0.00092 0.00091 0.00012
Br18 -0.00021 -0.00008 -0.00053
Br19 -0.00004 0.00077 -0.00015
Br20 -0.00103 -0.00028 -0.00003
Br21 0.00073 0.00144 -0.00033
Br22 -0.00298 0.00426 -0.00079
Br23 0.00005 -0.00026 0.00047
Br24 0.00041 -0.00005 0.00026
Br25 0.00099 0.00049 0.00050
Br26 0.00074 -0.00030 0.00071
Br27 0.00052 0.00030 0.00004
Br28 -0.00080 0.00221 -0.00142
Br29 0.00518 0.00204 0.00246
Br30 0.00129 -0.00081 0.00015
Br31 0.00106 -0.00041 0.00009
Br32 -0.00037 0.00152 -0.00090
Br33 -0.00020 0.00128 -0.00077
Br34 -0.00308 0.00380 0.00130
Br35 -0.00016 0.00048 -0.00028
Br36 -0.00023 -0.00010 -0.00065
Br37 0.00021 0.00044 0.00088
Br38 0.00206 0.00244 0.00352
Br39 0.00004 -0.00184 0.00113
Br40 0.00138 -0.00062 -0.00019
Br41 0.00557 0.00052 -0.00279
Br42 0.00343 0.00734 -0.00394
Y1 -0.00118 0.00092 0.00026
Y2 0.00391 0.00544 -0.00114
Y3 -0.00051 0.00112 -0.00098
Y4 0.00024 -0.00051 -0.00211
Y5 0.00041 -0.00169 -0.00100
Y6 0.00080 -0.00165 -0.00037
Y7 0.00012 -0.00128 0.00126
Y8 0.00019 -0.00233 0.00060
Y9 -0.00056 0.00081 0.00001
Y10 0.00106 -0.00097 -0.00222
Y11 -0.00372 -0.00072 0.00184
Y12 0.00785 0.03877 -0.00615
Ag1 0.00034 0.00166 -0.00134
Ag2 -0.00091 0.00016 0.00037
Au1 -0.00096 0.00049 0.00096
Au2 -0.00169 -0.00032 -0.00041

Br9 moved by -0.00374 -0.01453 -0.00002
K1 0.00019 0.00036 0.00010
K2 0.00045 -0.00162 -0.00067
Br1 0.00049 -0.00049 0.00087
Br2 0.00019 -0.00120 0.00016
Br3 -0.00104 0.00050 -0.00054
Br4 0.00022 0.00100 -0.00039
Br5 0.00365 0.00101 0.00581
Br6 -0.00208 -0.00080 -0.00355
Br7 -0.00032 0.00129 -0.00096
Br8 -0.00044 0.00022 -0.00021
Br9 0.01931 0.06905 -0.00673
Br10 0.00084 -0.00145 -0.00448
Br11 0.00073 -0.00035 0.00094
Br12 0.00088 -0.00021 0.00086
Br13 0.00125 -0.00103 -0.00024
Br14 -0.00019 0.00094 -0.00040
Br15 0.00049 -0.00004 0.00067
Br16 0.00048 -0.00058 0.00002
Br17 -0.00025 0.00020 -0.00089
Br18 -0.00048 0.00078 -0.00055
Br19 -0.00059 0.00003 -0.00111
Br20 -0.00115 -0.00066 -0.00009
Br21 -0.00068 -0.00025 -0.00014
Br22 0.00126 -0.00363 -0.00062
Br23 -0.00033 -0.00117 0.00029
Br24 0.00036 -0.00036 0.00021
Br25 -0.00002 -0.00106 0.00011
Br26 0.00106 -0.00085 0.00077
Br27 0.00041 -0.00044 0.00029
Br28 -0.00049 -0.00050 0.00087
Br29 -0.00280 -0.00312 -0.00116
Br30 0.00137 -0.00203 0.00026
Br31 -0.00305 0.00241 0.00055
Br32 -0.00101 0.00104 -0.00094
Br33 -0.00080 -0.00009 -0.00143
Br34 0.00123 -0.00334 -0.00399
Br35 -0.00002 0.00084 -0.00023
Br36 -0.00061 0.00018 0.00070
Br37 -0.00028 -0.00048 0.00007
Br38 -0.00104 -0.00316 -0.00401
Br39 0.00020 -0.00135 0.00115
Br40 0.00029 -0.00026 0.00086
Br41 -0.00456 -0.00243 0.00274
Br42 -0.00503 -0.00554 0.00378
Y1 -0.00045 -0.00057 -0.00035
Y2 -0.00283 -0.00649 0.00040
Y3 -0.00095 0.00023 -0.00020
Y4 0.00033 0.00105 0.00248
Y5 -0.00018 0.00202 0.00010
Y6 0.00114 -0.00020 -0.00019
Y7 -0.00144 -0.00052 0.00009
Y8 0.00132 0.00024 0.00076
Y9 0.00005 -0.00014 -0.00122
Y10 -0.00020 0.00202 0.00421
Y11 0.00301 0.00126 -0.00227
Y12 -0.00721 -0.04179 0.00804
Ag1 0.00028 0.00164 -0.00108
Ag2 0.00018 0.00025 -0.00017
Au1 0.00060 -0.00059 0.00159
Au2 -0.00172 0.00023 -0.00098

Br9 moved by 0.00167 0.00175 0.01480
K1 0.00046 0.00034 -0.00048
K2 -0.00802 0.00209 0.00749
Br1 0.00056 -0.00022 0.00110
Br2 0.00028 -0.00155 0.00054
Br3 -0.00106 0.00082 -0.00046
Br4 0.00022 0.00094 -0.00028
Br5 0.00058 -0.00650 0.00401
Br6 0.00083 0.00202 0.00583
Br7 0.00401 -0.00023 0.00096
Br8 -0.00026 0.00026 0.00059
Br9 -0.02480 0.00246 -0.06471
Br10 -0.00002 0.00334 0.00817
Br11 0.00073 -0.00045 0.00111
Br12 0.00084 -0.00016 0.00149
Br13 0.00025 -0.00107 0.00095
Br14 -0.00090 0.00038 0.00044
Br15 0.00017 -0.00028 0.00143
Br16 0.00067 -0.00098 -0.00032
Br17 -0.00086 0.00088 0.00006
Br18 -0.00068 0.00038 -0.00043
Br19 0.00012 0.00091 0.00033
Br20 -0.00117 -0.00029 0.00052
Br21 0.00003 0.00069 -0.00058
Br22 -0.00055 0.00014 -0.00136
Br23 0.00018 -0.00016 0.00069
Br24 0.00032 -0.00003 0.00090
Br25 0.00047 -0.00033 -0.00005
Br26 0.00108 -0.00073 0.00020
Br27 0.00046 -0.00021 0.00025
Br28 -0.00042 -0.00081 0.00117
Br29 0.00263 0.00159 0.00030
Br30 0.00162 -0.00140 0.00011
Br31 0.00157 0.00021 -0.00170
Br32 -0.00037 0.00139 -0.00096
Br33 -0.00043 0.00095 -0.00093
Br34 -0.00149 0.00244 -0.00131
Br35 -0.00008 0.00058 0.00005
Br36 -0.00051 0.00004 -0.00011
Br37 0.00006 0.00006 0.00092
Br38 0.00160 0.00259 0.00072
Br39 0.00019 -0.00169 0.00147
Br40 0.00113 -0.00056 0.00028
Br41 -0.00002 -0.00164 -0.00045
Br42 -0.00012 0.00201 -0.00054
Y1 -0.00102 -0.00001 -0.00151
Y2 0.02383 0.00034 0.03042
Y3 -0.00021 0.00078 -0.00220
Y4 0.00069 -0.00114 -0.00329
Y5 -0.00056 0.00004 0.00091
Y6 0.00090 -0.00143 -0.00139
Y7 -0.00120 0.00010 0.00094
Y8 0.00110 -0.00063 -0.00057
Y9 -0.00037 0.00063 -0.00122
Y10 0.00097 -0.00119 -0.00062
Y11 -0.00088 0.00036 0.00082
Y12 0.00026 -0.00768 0.01040
Ag1 0.00030 0.00169 -0.00169
Ag2 -0.00099 0.00003 0.00107
Au1 -0.00041 -0.00002 0.00116
Au2 -0.00172 -0.00012 -0.00065

Br9 moved by -0.00167 -0.00175 -0.01480
K1 0.00016 0.00056 0.00041
K2 0.00805 -0.00378 -0.00686
Br1 0.00049 -0.00005 0.00045
Br2 0.00028 -0.00125 -0.00019
Br3 -0.00101 0.00053 -0.00059
Br4 0.00029 0.00120 -0.00064
Br5 -0.00131 0.00878 -0.00587
Br6 -0.00263 -0.00129 -0.00602
Br7 -0.00452 0.00197 -0.00287
Br8 -0.00029 -0.00006 -0.00080
Br9 0.02412 -0.00402 0.06472
Br10 0.00114 -0.00363 -0.00720
Br11 0.00060 -0.00030 0.00054
Br12 0.00090 -0.00045 0.00019
Br13 0.00149 -0.00106 -0.00050
Br14 0.00012 0.00080 -0.00062
Br15 0.00012 -0.00106 0.00057
Br16 0.00080 -0.00050 -0.00026
Br17 -0.00030 0.00023 -0.00083
Br18 0.00000 0.00031 -0.00065
Br19 -0.00074 -0.00010 -0.00158
Br20 -0.00101 -0.00065 -0.00064
Br21 0.00004 0.00051 0.00010
Br22 -0.00109 0.00033 -0.00004
Br23 -0.00046 -0.00125 0.00007
Br24 0.00045 -0.00038 -0.00043
Br25 0.00051 -0.00024 0.00066
Br26 0.00073 -0.00042 0.00129
Br27 0.00046 0.00008 0.00008
Br28 -0.00088 0.00256 -0.00174
Br29 -0.00035 -0.00270 0.00094
Br30 0.00105 -0.00144 0.00030
Br31 -0.00351 0.00178 0.00232
Br32 -0.00101 0.00118 -0.00086
Br33 -0.00056 0.00025 -0.00126
Br34 -0.00041 -0.00191 -0.00130
Br35 -0.00011 0.00075 -0.00056
Br36 -0.00033 0.00004 0.00015
Br37 -0.00013 -0.00010 0.00004
Br38 -0.00057 -0.00330 -0.00114
Br39 0.00005 -0.00151 0.00081
Br40 0.00054 -0.00032 0.00039
Br41 0.00112 -0.00025 0.00033
Br42 -0.00137 -0.00003 0.00028
Y1 -0.00062 0.00036 0.00144
Y2 -0.02109 -0.00111 -0.02964
Y3 -0.00124 0.00057 0.00101
Y4 -0.00010 0.00165 0.00362
Y5 0.00078 0.00027 -0.00181
Y6 0.00104 -0.00043 0.00084
Y7 -0.00011 -0.00193 0.00039
Y8 0.00039 -0.00149 0.00192
Y9 -0.00015 0.00005 0.00003
Y10 -0.00010 0.00225 0.00257
Y11 0.00009 0.00017 -0.00120
Y12 0.00122 0.00790 -0.00935
Ag1 0.00031 0.00160 -0.00073
Ag2 0.00027 0.00037 -0.00088
Au1 0.00006 -0.00010 0.00138
Au2 -0.00169 0.00003 -0.00073

Br10 moved by 0.01500 0.00005 0.00001
K1 0.00024 0.00049 0.00000
K2 0.00010 -0.00077 0.00071
Br1 0.00066 0.00004 0.00076
Br2 0.00056 -0.00159 0.00018
Br3 -0.00092 0.00073 -0.00063
Br4 0.00039 0.00102 -0.00054
Br5 -0.00168 -0.00077 -0.00134
Br6 0.00731 -0.00149 0.00305
Br7 -0.00008 0.00103 -0.00101
Br8 -0.00022 0.00012 -0.00043
Br9 -0.00101 -0.00044 0.00040
Br10 -0.08370 0.02138 -0.00742
Br11 0.00077 -0.00027 0.00083
Br12 0.00105 -0.00034 0.00064
Br13 0.00035 -0.00142 -0.00299
Br14 -0.00167 0.00040 -0.00030
Br15 0.00010 -0.00074 0.00101
Br16 0.00088 -0.00073 -0.00061
Br17 -0.00055 0.00054 -0.00037
Br18 -0.00021 0.00040 -0.00082
Br19 0.00170 0.00141 0.00104
Br20 -0.00107 -0.00027 0.00012
Br21 0.00057 -0.00123 0.00039
Br22 -0.00027 0.00012 0.00010
Br23 0.00104 0.00153 0.00145
Br24 0.00027 -0.00006 0.00038
Br25 0.00055 -0.00057 0.00053
Br26 0.00109 -0.00061 0.00099
Br27 0.00036 -0.00011 0.00031
Br28 -0.00079 0.00091 -0.00015
Br29 0.00553 0.00187 -0.00239
Br30 0.00162 -0.00154 0.00018
Br31 0.00428 -0.00028 -0.00307
Br32 0.00450 0.00026 0.00031
Br33 -0.00053 0.00060 -0.00112
Br34 -0.00106 0.00026 -0.00134
Br35 -0.00003 0.00084 -0.00035
Br36 -0.00045 0.00000 -0.00007
Br37 -0.00007 0.00001 0.00045
Br38 0.00045 -0.00031 -0.00023
Br39 0.00091 -0.00097 0.00070
Br40 0.00123 -0.00075 0.00027
Br41 0.00044 -0.00080 0.00006
Br42 -0.00101 0.00092 -0.00004
Y1 -0.00129 0.00005 0.00035
Y2 0.04167 -0.02011 -0.01672
Y3 -0.00111 -0.00039 0.00088
Y4 0.02368 0.00240 0.02621
Y5 -0.00131 0.00082 -0.00122
Y6 0.00032 -0.00192 -0.00041
Y7 -0.00091 -0.00121 -0.00008
Y8 0.00100 -0.00118 0.00050
Y9 -0.00097 0.00007 -0.00048
Y10 0.00053 0.00058 0.00102
Y11 -0.00021 0.00120 -0.00036
Y12 0.00162 -0.00032 0.00077
Ag1 0.00023 0.00172 -0.00122
Ag2 -0.00106 -0.00059 0.00030
Au1 -0.00199 0.00014 0.00157
Au2 -0.00180 -0.00007 -0.00075

Br10 moved by -0.01500 -0.00005 -0.00001
K1 0.00038 0.00041 -0.00007
K2 -0.00039 -0.00085 0.00008
Br1 0.00039 -0.00032 0.00080
Br2 -0.00001 -0.00121 0.00018
Br3 -0.00116 0.00062 -0.00042
Br4 0.00012 0.00111 -0.00037
Br5 0.00091 0.00323 -0.00059
Br6 -0.00891 0.00214 -0.00323
Br7 -0.00034 0.00070 -0.00090
Br8 -0.00032 0.00007 0.00021
Br9 0.00231 -0.00075 0.00121
Br10 0.08294 -0.02075 0.00862
Br11 0.00056 -0.00047 0.00081
Br12 0.00069 -0.00027 0.00104
Br13 0.00142 -0.00070 0.00346
Br14 0.00092 0.00081 0.00007
Br15 0.00020 -0.00060 0.00098
Br16 0.00060 -0.00075 0.00003
Br17 -0.00062 0.00058 -0.00040
Br18 -0.00047 0.00030 -0.00027
Br19 -0.00235 -0.00062 -0.00234
Br20 -0.00112 -0.00067 -0.00025
Br21 -0.00050 0.00244 -0.00087
Br22 -0.00138 0.00037 -0.00151
Br23 -0.00135 -0.00295 -0.00069
Br24 0.00050 -0.00036 0.00008
Br25 0.00042 -0.00001 0.00008
Br26 0.00072 -0.00054 0.00050
Br27 0.00057 -0.00002 0.00001
Br28 -0.00049 0.00080 -0.00038
Br29 -0.00324 -0.00297 0.00357
Br30 0.00105 -0.00130 0.00023
Br31 -0.00617 0.00228 0.00369
Br32 -0.00609 0.00236 -0.00220
Br33 -0.00046 0.00059 -0.00108
Br34 -0.00083 0.00026 -0.00131
Br35 -0.00015 0.00049 -0.00016
Br36 -0.00038 0.00008 0.00012
Br37 0.00000 -0.00005 0.00050
Br38 0.00061 -0.00035 -0.00020
Br39 -0.00068 -0.00224 0.00161
Br40 0.00045 -0.00014 0.00040
Br41 0.00063 -0.00112 -0.00015
Br42 -0.00051 0.00100 -0.00018
Y1 -0.00035 0.00030 -0.00042
Y2 -0.03893 0.01787 0.01458
Y3 -0.00039 0.00175 -0.00208
Y4 -0.02291 -0.00174 -0.02492
Y5 0.00153 -0.00053 0.00033
Y6 0.00165 0.00008 -0.00013
Y7 -0.00041 -0.00061 0.00144
Y8 0.00049 -0.00092 0.00087
Y9 0.00046 0.00063 -0.00074
Y10 0.00034 0.00048 0.00095
Y11 -0.00055 -0.00063 -0.00005
Y12 -0.00017 0.00041 0.00039
Ag1 0.00040 0.00158 -0.00120
Ag2 0.00033 0.00099 -0.00009
Au1 0.00167 -0.00027 0.00097
Au2 -0.00162 -0.00002 -0.00063

Br10 moved by 0.00374 0.01453 0.00002
K1 0.00032 0.00044 -0.00015
K2 0.00000 -0.00075 0.00001
Br1 0.00085 0.00039 0.00076
Br2 0.00032 -0.00138 0.00017
Br3 -0.00079 0.00064 -0.00072
Br4 0.00029 0.00120 -0.00051
Br5 -0.00145 0.00623 0.00120
Br6 -0.00099 -0.00180 -0.00138
Br7 -0.00020 0.00076 -0.00079
Br8 -0.00024 0.00002 0.00006
Br9 0.00034 0.00066 0.00395
Br10 0.00029 -0.02257 -0.01878
Br11 0.00068 -0.00042 0.00099
Br12 0.00088 -0.00036 0.00103
Br13 -0.00045 -0.00145 0.00250
Br14 -0.00083 0.00051 -0.00277
Br15 0.00014 -0.00069 0.00117
Br16 0.00073 -0.00083 -0.00015
Br17 -0.00064 0.00068 -0.00022
Br18 -0.00043 0.00026 -0.00030
Br19 0.00136 0.00168 0.00101
Br20 -0.00094 -0.00016 0.00049
Br21 -0.00089 0.00312 -0.00062
Br22 -0.00084 0.00042 -0.00098
Br23 0.00365 0.00298 0.00333
Br24 0.00035 0.00000 0.00067
Br25 0.00054 -0.00012 0.00016
Br26 0.00091 -0.00057 0.00072
Br27 0.00039 -0.00006 0.00026
Br28 -0.00070 0.00074 -0.00012
Br29 0.00409 -0.00070 -0.00113
Br30 0.00122 -0.00128 0.00007
Br31 -0.00305 0.00223 0.00179
Br32 -0.00017 0.00104 -0.00071
Br33 -0.00042 0.00073 -0.00096
Br34 -0.00099 0.00055 -0.00088
Br35 -0.00013 0.00057 -0.00024
Br36 -0.00046 0.00004 -0.00013
Br37 0.00003 0.00013 0.00061
Br38 0.00063 -0.00012 0.00025
Br39 0.00026 -0.00156 0.00091
Br40 0.00078 -0.00037 0.00017
Br41 0.00083 -0.00065 -0.00023
Br42 -0.00043 0.00136 -0.00028
Y1 -0.00079 0.00034 -0.00064
Y2 -0.00493 0.00553 0.00418
Y3 -0.00090 0.00206 -0.00071
Y4 0.00581 0.00402 0.00968
Y5 0.00014 0.00024 0.00004
Y6 -0.00060 -0.00220 -0.00161
Y7 -0.00067 -0.00070 0.00036
Y8 0.00081 -0.00131 0.00001
Y9 -0.00028 0.00021 -0.00028
Y10 0.00046 0.00017 0.00036
Y11 -0.00074 -0.00068 0.00045
Y12 -0.00084 -0.00142 -0.00092
Ag1 0.00028 0.00156 -0.00130
Ag2 -0.00028 0.00073 -0.00004
Au1 -0.00050 0.00007 0.00081
Au2 -0.00180 -0.00016 -0.00058

Br10 moved by -0.00374 -0.01453 -0.00002
K1 0.00030 0.00045 0.00008
K2 -0.00029 -0.00087 0.00079
Br1 0.00020 -0.00066 0.00080
Br2 0.00024 -0.00142 0.00018
Br3 -0.00128 0.00071 -0.00034
Br4 0.00022 0.00093 -0.00040
Br5 0.00075 -0.00393 -0.00319
Br6 -0.00086 0.00252 0.00109
Br7 -0.00023 0.00096 -0.00111
Br8 -0.00031 0.00018 -0.00028
Br9 0.00098 -0.00185 -0.00239
Br10 0.00092 0.02209 0.01954
Br11 0.00065 -0.00032 0.00065
Br12 0.00086 -0.00025 0.00065
Br13 0.00220 -0.00069 -0.00204
Br14 0.00006 0.00066 0.00262
Br15 0.00017 -0.00065 0.00082
Br16 0.00074 -0.00064 -0.00042
Br17 -0.00052 0.00043 -0.00054
Br18 -0.00025 0.00044 -0.00078
Br19 -0.00201 -0.00089 -0.00230
Br20 -0.00125 -0.00078 -0.00060
Br21 0.00091 -0.00184 0.00014
Br22 -0.00081 0.00007 -0.00043
Br23 -0.00383 -0.00431 -0.00248
Br24 0.00042 -0.00041 -0.00020
Br25 0.00044 -0.00045 0.00045
Br26 0.00089 -0.00058 0.00077
Br27 0.00054 -0.00007 0.00007
Br28 -0.00059 0.00097 -0.00041
Br29 -0.00178 -0.00042 0.00235
Br30 0.00144 -0.00157 0.00034
Br31 0.00107 -0.00022 -0.00112
Br32 -0.00119 0.00153 -0.00111
Br33 -0.00057 0.00046 -0.00124
Br34 -0.00090 -0.00003 -0.00177
Br35 -0.00005 0.00076 -0.00027
Br36 -0.00038 0.00004 0.00018
Br37 -0.00010 -0.00017 0.00035
Br38 0.00043 -0.00054 -0.00068
Br39 -0.00003 -0.00164 0.00138
Br40 0.00089 -0.00052 0.00050
Br41 0.00024 -0.00126 0.00014
Br42 -0.00109 0.00056 0.00006
Y1 -0.00084 0.00001 0.00057
Y2 0.00590 -0.00638 -0.00500
Y3 -0.00056 -0.00071 -0.00048
Y4 -0.00531 -0.00362 -0.00935
Y5 0.00008 0.00007 -0.00093
Y6 0.00254 0.00036 0.00103
Y7 -0.00064 -0.00112 0.00098
Y8 0.00069 -0.00079 0.00135
Y9 -0.00023 0.00047 -0.00092
Y10 0.00041 0.00089 0.00161
Y11 -0.00002 0.00123 -0.00085
Y12 0.00232 0.00150 0.00210
Ag1 0.00034 0.00174 -0.00112
Ag2 -0.00044 -0.00033 0.00024
Au1 0.00015 -0.00019 0.00174
Au2 -0.00162 0.00007 -0.00081

Br10 moved by 0.00167 0.00175 0.01480
K1 0.00034 0.00051 -0.00051
K2 0.00018 -0.00094 -0.00073
Br1 0.00093 0.00041 0.00053
Br2 0.00047 -0.00161 0.00009
Br3 -0.00059 0.00073 -0.00122
Br4 0.00028 0.00118 -0.00060
Br5 -0.00043 0.00463 -0.00093
Br6 0.00338 -0.00212 -0.00459
Br7 -0.00013 0.00078 -0.00028
Br8 -0.00058 0.00037 0.00112
Br9 0.00005 0.00455 0.00816
Br10 -0.01521 -0.01869 -0.07636
Br11 0.00087 -0.00029 0.00161
Br12 0.00060 -0.00013 0.00179
Br13 -0.00279 0.00025 0.00665
Br14 -0.00162 -0.00323 0.00503
Br15 0.00010 -0.00087 0.00162
Br16 0.00047 -0.00062 0.00059
Br17 -0.00069 0.00073 0.00012
Br18 -0.00059 0.00021 0.00020
Br19 0.00563 0.00377 0.00577
Br20 -0.00087 0.00016 0.00079
Br21 -0.00011 0.00072 -0.00078
Br22 -0.00005 -0.00015 0.00061
Br23 0.00298 0.00351 0.00099
Br24 0.00039 0.00023 0.00104
Br25 0.00045 -0.00028 0.00000
Br26 0.00081 -0.00061 0.00105
Br27 0.00017 -0.00024 0.00064
Br28 -0.00096 0.00059 0.00027
Br29 -0.00274 -0.00237 0.00155
Br30 0.00132 -0.00161 -0.00012
Br31 -0.00504 0.00238 0.00361
Br32 0.00102 0.00060 -0.00086
Br33 -0.00035 0.00064 -0.00045
Br34 -0.00102 0.00086 -0.00051
Br35 -0.00058 0.00012 -0.00022
Br36 -0.00052 -0.00007 -0.00078
Br37 0.00012 -0.00003 0.00107
Br38 0.00067 0.00017 0.00072
Br39 -0.00047 -0.00199 0.00071
Br40 0.00084 -0.00065 -0.00045
Br41 0.00097 -0.00038 -0.00037
Br42 -0.00027 0.00154 -0.00047
Y1 -0.00024 -0.00029 -0.00266
Y2 -0.00643 0.00572 0.01084
Y3 0.00266 0.00239 -0.00231
Y4 0.02071 0.00512 0.03956
Y5 -0.00012 0.00115 0.00039
Y6 -0.00144 -0.00410 -0.00050
Y7 -0.00081 -0.00079 -0.00150
Y8 0.00102 -0.00121 -0.00138
Y9 -0.00023 0.00083 0.00071
Y10 0.00056 0.00023 -0.00101
Y11 -0.00072 -0.00033 0.00161
Y12 -0.00090 -0.00341 -0.00024
Ag1 0.00026 0.00170 -0.00150
Ag2 0.00004 0.00071 -0.00060
Au1 -0.00005 -0.00031 0.00278
Au2 -0.00171 -0.00021 -0.00028

Br10 moved by -0.00167 -0.00175 -0.01480
K1 0.00028 0.00038 0.00043
K2 -0.00048 -0.00068 0.00152
Br1 0.00012 -0.00068 0.00102
Br2 0.00009 -0.00120 0.00026
Br3 -0.00148 0.00062 0.00016
Br4 0.00023 0.00096 -0.00032
Br5 -0.00032 -0.00217 -0.00098
Br6 -0.00520 0.00283 0.00427
Br7 -0.00030 0.00095 -0.00162
Br8 0.00003 -0.00017 -0.00133
Br9 0.00130 -0.00590 -0.00681
Br10 0.01413 0.01811 0.07452
Br11 0.00047 -0.00045 0.00003
Br12 0.00114 -0.00048 -0.00010
Br13 0.00446 -0.00232 -0.00603
Br14 0.00084 0.00433 -0.00512
Br15 0.00020 -0.00047 0.00038
Br16 0.00100 -0.00085 -0.00117
Br17 -0.00048 0.00038 -0.00089
Br18 -0.00010 0.00048 -0.00127
Br19 -0.00617 -0.00292 -0.00691
Br20 -0.00130 -0.00109 -0.00091
Br21 0.00018 0.00045 0.00030
Br22 -0.00161 0.00066 -0.00204
Br23 -0.00324 -0.00489 -0.00024
Br24 0.00038 -0.00064 -0.00057
Br25 0.00052 -0.00030 0.00062
Br26 0.00099 -0.00054 0.00044
Br27 0.00075 0.00010 -0.00031
Br28 -0.00034 0.00111 -0.00079
Br29 0.00502 0.00124 -0.00028
Br30 0.00135 -0.00124 0.00052
Br31 0.00307 -0.00036 -0.00297
Br32 -0.00242 0.00196 -0.00098
Br33 -0.00064 0.00056 -0.00173
Br34 -0.00087 -0.00034 -0.00213
Br35 0.00039 0.00120 -0.00030
Br36 -0.00031 0.00015 0.00082
Br37 -0.00018 -0.00001 -0.00011
Br38 0.00039 -0.00082 -0.00114
Br39 0.00071 -0.00120 0.00156
Br40 0.00083 -0.00024 0.00112
Br41 0.00010 -0.00154 0.00028
Br42 -0.00125 0.00038 0.00025
Y1 -0.00139 0.00064 0.00257
Y2 0.00797 -0.00696 -0.01176
Y3 -0.00409 -0.00102 0.00114
Y4 -0.01841 -0.00415 -0.03661
Y5 0.00033 -0.00083 -0.00130
Y6 0.00336 0.00221 -0.00003
Y7 -0.00050 -0.00104 0.00283
Y8 0.00048 -0.00090 0.00272
Y9 -0.00028 -0.00016 -0.00189
Y10 0.00031 0.00083 0.00296
Y11 -0.00002 0.00089 -0.00201
Y12 0.00236 0.00351 0.00136
Ag1 0.00036 0.00160 -0.00092
Ag2 -0.00077 -0.00031 0.00080
Au1 -0.00030 0.00020 -0.00022
Au2 -0.00170 0.00012 -0.00110

Br11 moved by 0.01500 0.00005 0.00001
K1 0.00020 -0.00024 -0.00012
K2 -0.00107 -0.00076 0.00052
Br1 0.00060 -0.00013 0.00078
Br2 0.00033 -0.00123 0.00026
Br3 -0.00099 0.00058 -0.00050
Br4 0.00023 0.00090 -0.00024
Br5 -0.00030 0.00124 -0.00092
Br6 -0.00092 0.00036 -0.00002
Br7 -0.00290 -0.00147 -0.00006
Br8 -0.00153 -0.00053 0.00021
Br9 0.00075 -0.00069 0.00085
Br10 0.00067 -0.00020 0.00057
Br11 -0.03793 -0.02303 -0.01789
Br12 0.00153 0.00185 0.00248
Br13 0.00056 -0.00106 0.00035
Br14 -0.00066 0.00067 0.00011
Br15 0.00040 -0.00050 0.00092
Br16 0.00749 0.00138 -0.00614
Br17 0.00042 -0.00101 -0.00074
Br18 0.00180 0.00410 -0.00294
Br19 -0.00039 0.00032 -0.00059
Br20 -0.00012 -0.00075 -0.00042
Br21 0.00005 0.00080 0.00004
Br22 0.00085 0.00108 0.00406
Br23 -0.00016 -0.00081 0.00043
Br24 0.00145 -0.00002 -0.00081
Br25 0.00051 0.00003 0.00040
Br26 -0.00072 -0.00033 0.00121
Br27 0.00327 0.00363 0.00058
Br28 0.00640 0.00063 0.00124
Br29 0.00121 -0.00063 0.00057
Br30 0.00111 -0.00135 0.00038
Br31 -0.00077 0.00099 -0.00007
Br32 -0.00086 0.00119 -0.00078
Br33 0.00003 0.00100 -0.00100
Br34 -0.00080 0.00034 -0.00139
Br35 -0.00011 0.00101 -0.00024
Br36 -0.00045 0.00013 0.00018
Br37 0.00032 0.00044 0.00031
Br38 0.00059 -0.00032 -0.00028
Br39 0.00021 -0.00141 0.00139
Br40 0.00079 -0.00035 0.00049
Br41 0.00053 -0.00094 -0.00001
Br42 -0.00075 0.00108 -0.00010
Y1 0.00679 0.01134 -0.00187
Y2 0.00004 -0.00031 -0.00047
Y3 0.00028 -0.00045 -0.00170
Y4 0.00067 0.00032 -0.00024
Y5 0.00160 -0.00065 -0.00166
Y6 0.00045 -0.00062 -0.00031
Y7 0.01265 0.00497 0.01957
Y8 -0.00209 -0.00234 0.00285
Y9 -0.00017 0.00007 -0.00083
Y10 -0.00015 -0.00011 0.00120
Y11 -0.00037 -0.00007 -0.00052
Y12 0.00062 0.00008 0.00063
Ag1 0.00018 0.00170 -0.00123
Ag2 0.00059 0.00011 0.00112
Au1 -0.00022 -0.00010 0.00123
Au2 -0.00173 0.00005 -0.00081

Br11 moved by -0.01500 -0.00005 -0.00001
K1 0.00042 0.00114 0.00005
K2 0.00077 -0.00085 0.00027
Br1 0.00044 -0.00015 0.00078
Br2 0.00023 -0.00157 0.00009
Br3 -0.00108 0.00078 -0.00055
Br4 0.00028 0.00124 -0.00067
Br5 -0.00046 0.00119 -0.00103
Br6 -0.00088 0.00036 -0.00026
Br7 0.00247 0.00322 -0.00188
Br8 0.00098 0.00074 -0.00042
Br9 0.00055 -0.00051 0.00073
Br10 0.00046 -0.00018 0.00019
Br11 0.03912 0.02233 0.01861
Br12 0.00020 -0.00250 -0.00080
Br13 0.00119 -0.00107 0.00010
Br14 -0.00012 0.00052 -0.00028
Br15 -0.00010 -0.00083 0.00107
Br16 -0.00616 -0.00293 0.00571
Br17 -0.00159 0.00215 -0.00002
Br18 -0.00249 -0.00339 0.00185
Br19 -0.00023 0.00048 -0.00067
Br20 -0.00209 -0.00018 0.00030
Br21 0.00001 0.00039 -0.00052
Br22 -0.00248 -0.00060 -0.00547
Br23 -0.00013 -0.00061 0.00034
Br24 -0.00065 -0.00038 0.00126
Br25 0.00046 -0.00061 0.00021
Br26 0.00253 -0.00082 0.00027
Br27 -0.00232 -0.00371 -0.00022
Br28 -0.00751 0.00106 -0.00169
Br29 0.00106 -0.00050 0.00067
Br30 0.00155 -0.00150 0.00003
Br31 -0.00116 0.00102 0.00071
Br32 -0.00051 0.00137 -0.00105
Br33 -0.00102 0.00020 -0.00119
Br34 -0.00109 0.00017 -0.00126
Br35 -0.00008 0.00032 -0.00028
Br36 -0.00039 -0.00005 -0.00014
Br37 -0.00039 -0.00047 0.00064
Br38 0.00047 -0.00034 -0.00015
Br39 0.00003 -0.00178 0.00089
Br40 0.00088 -0.00054 0.00019
Br41 0.00054 -0.00097 -0.00008
Br42 -0.00077 0.00084 -0.00012
Y1 -0.00838 -0.01129 0.00188
Y2 0.00102 -0.00071 -0.00036
Y3 -0.00175 0.00180 0.00050
Y4 -0.00010 0.00021 0.00059
Y5 -0.00137 0.00097 0.00077
Y6 0.00149 -0.00123 -0.00024
Y7 -0.01387 -0.00659 -0.01754
Y8 0.00359 0.00022 -0.00148
Y9 -0.00034 0.00061 -0.00037
Y10 0.00102 0.00117 0.00077
Y11 -0.00039 0.00062 0.00012
Y12 0.00085 0.00000 0.00053
Ag1 0.00044 0.00159 -0.00120
Ag2 -0.00133 0.00029 -0.00093
Au1 -0.00014 -0.00002 0.00132
Au2 -0.00168 -0.00014 -0.00057

Br11 moved by 0.00374 0.01453 0.00002
K1 -0.00019 -0.00089 -0.00031
K2 -0.00125 -0.00066 0.00062
Br1 0.00063 -0.00010 0.00070
Br2 0.00040 -0.00103 0.00023
Br3 -0.00089 0.00051 -0.00053
Br4 0.00022 0.00220 -0.00171
Br5 -0.00033 0.00129 -0.00098
Br6 -0.00096 0.00030 -0.00009
Br7 -0.00254 -0.00034 -0.00617
Br8 -0.00212 0.00625 0.00293
Br9 0.00067 -0.00064 0.00074
Br10 0.00069 -0.00027 0.00050
Br11 -0.03013 -0.06710 0.00888
Br12 0.00227 0.00204 0.00370
Br13 0.00048 -0.00127 0.00095
Br14 -0.00088 0.00057 0.00040
Br15 0.00039 0.00004 0.00086
Br16 0.00550 -0.00147 -0.00419
Br17 -0.00283 0.00367 0.00004
Br18 0.00304 0.00790 -0.00513
Br19 -0.00037 0.00010 -0.00062
Br20 -0.00043 -0.00071 -0.00041
Br21 0.00018 0.00096 0.00018
Br22 0.00064 0.00152 0.00432
Br23 -0.00023 -0.00095 0.00035
Br24 0.00156 -0.00022 -0.00074
Br25 0.00062 0.00022 0.00037
Br26 -0.00040 -0.00004 0.00361
Br27 0.00584 0.00499 0.00156
Br28 0.00221 -0.00045 -0.00025
Br29 0.00117 -0.00072 0.00058
Br30 0.00105 -0.00133 0.00055
Br31 -0.00063 0.00086 -0.00018
Br32 -0.00084 0.00096 -0.00078
Br33 0.00004 0.00086 -0.00089
Br34 -0.00086 0.00050 -0.00124
Br35 0.00018 0.00140 -0.00001
Br36 -0.00041 0.00019 0.00010
Br37 0.00022 0.00069 0.00022
Br38 0.00021 -0.00004 -0.00009
Br39 0.00048 -0.00115 0.00166
Br40 0.00082 -0.00029 0.00039
Br41 0.00053 -0.00067 -0.00014
Br42 -0.00072 0.00120 -0.00016
Y1 0.01412 0.03695 -0.01126
Y2 0.00007 -0.00009 -0.00018
Y3 -0.00051 -0.00044 -0.00425
Y4 0.00068 0.00075 -0.00029
Y5 0.00099 -0.00074 -0.00271
Y6 0.00025 -0.00012 0.00024
Y7 0.00522 0.00661 0.00544
Y8 -0.00291 -0.00113 0.00222
Y9 -0.00058 -0.00075 -0.00070
Y10 0.00104 -0.00142 0.00044
Y11 -0.00054 -0.00041 -0.00028
Y12 0.00088 -0.00030 0.00079
Ag1 0.00048 0.00140 -0.00076
Ag2 -0.00024 0.00075 0.00110
Au1 -0.00025 -0.00005 0.00122
Au2 -0.00175 0.00011 -0.00083

Br11 moved by -0.00374 -0.01453 -0.00002
K1 0.00082 0.00180 0.00024
K2 0.00097 -0.00096 0.00017
Br1 0.00042 -0.00018 0.00086
Br2 0.00016 -0.00178 0.00012
Br3 -0.00118 0.00084 -0.00052
Br4 0.00029 -0.00005 0.00077
Br5 -0.00043 0.00114 -0.00096
Br6 -0.00085 0.00042 -0.00019
Br7 0.00213 0.00209 0.00429
Br8 0.00163 -0.00620 -0.00319
Br9 0.00064 -0.00056 0.00085
Br10 0.00044 -0.00011 0.00026
Br11 0.03266 0.06918 -0.00866
Br12 -0.00057 -0.00270 -0.00206
Br13 0.00127 -0.00085 -0.00051
Br14 0.00011 0.00062 -0.00059
Br15 -0.00009 -0.00138 0.00114
Br16 -0.00405 0.00004 0.00364
Br17 0.00161 -0.00250 -0.00080
Br18 -0.00377 -0.00735 0.00412
Br19 -0.00025 0.00071 -0.00064
Br20 -0.00175 -0.00023 0.00030
Br21 -0.00012 0.00023 -0.00067
Br22 -0.00229 -0.00102 -0.00577
Br23 -0.00006 -0.00047 0.00042
Br24 -0.00078 -0.00020 0.00120
Br25 0.00035 -0.00080 0.00024
Br26 0.00222 -0.00113 -0.00214
Br27 -0.00478 -0.00500 -0.00114
Br28 -0.00355 0.00213 -0.00029
Br29 0.00109 -0.00040 0.00066
Br30 0.00162 -0.00151 -0.00015
Br31 -0.00130 0.00115 0.00082
Br32 -0.00054 0.00161 -0.00106
Br33 -0.00103 0.00033 -0.00130
Br34 -0.00103 0.00001 -0.00140
Br35 -0.00037 -0.00007 -0.00051
Br36 -0.00042 -0.00011 -0.00006
Br37 -0.00029 -0.00073 0.00073
Br38 0.00085 -0.00062 -0.00033
Br39 -0.00025 -0.00205 0.00062
Br40 0.00085 -0.00060 0.00028
Br41 0.00054 -0.00124 0.00005
Br42 -0.00080 0.00072 -0.00006
Y1 -0.01704 -0.03932 0.01232
Y2 0.00098 -0.00093 -0.00065
Y3 -0.00096 0.00178 0.00310
Y4 -0.00010 -0.00023 0.00063
Y5 -0.00077 0.00107 0.00183
Y6 0.00169 -0.00173 -0.00080
Y7 -0.00643 -0.00850 -0.00385
Y8 0.00440 -0.00092 -0.00086
Y9 0.00007 0.00144 -0.00050
Y10 -0.00018 0.00249 0.00153
Y11 -0.00022 0.00097 -0.00013
Y12 0.00058 0.00038 0.00036
Ag1 0.00014 0.00190 -0.00166
Ag2 -0.00049 -0.00036 -0.00090
Au1 -0.00010 -0.00008 0.00133
Au2 -0.00166 -0.00020 -0.00055

Br11 moved by 0.00167 0.00175 0.01480
K1 0.00028 0.00010 0.00033
K2 -0.00041 -0.00054 0.00067
Br1 0.00052 -0.00015 0.00105
Br2 0.00037 -0.00136 0.00028
Br3 -0.00121 0.00061 -0.00019
Br4 0.00031 -0.00061 0.00141
Br5 -0.00032 0.00118 -0.00078
Br6 -0.00106 0.00050 0.00050
Br7 -0.00091 -0.00501 0.00419
Br8 -0.00071 0.00307 -0.00009
Br9 0.00083 -0.00077 0.00107
Br10 0.00061 -0.00004 0.00118
Br11 -0.02530 0.00281 -0.07873
Br12 0.00182 0.00206 0.00122
Br13 -0.00007 -0.00006 0.00177
Br14 -0.00080 0.00071 0.00025
Br15 0.00025 -0.00062 0.00068
Br16 -0.00145 -0.00212 -0.00099
Br17 -0.00038 0.00054 -0.00104
Br18 0.00030 0.00172 -0.00119
Br19 -0.00033 0.00037 -0.00041
Br20 -0.00031 -0.00078 -0.00043
Br21 0.00029 0.00102 0.00059
Br22 0.00120 0.00160 0.00683
Br23 -0.00015 -0.00081 0.00072
Br24 -0.00041 -0.00045 0.00005
Br25 0.00071 0.00028 0.00070
Br26 -0.00075 0.00083 0.00415
Br27 0.00292 0.00304 -0.00129
Br28 0.00322 0.00055 -0.00148
Br29 0.00111 -0.00066 0.00076
Br30 0.00091 -0.00120 0.00074
Br31 -0.00107 0.00100 0.00038
Br32 -0.00096 0.00122 -0.00060
Br33 -0.00026 0.00087 -0.00158
Br34 -0.00094 0.00019 -0.00164
Br35 0.00003 0.00110 -0.00012
Br36 -0.00045 0.00022 0.00067
Br37 0.00018 0.00032 0.00004
Br38 0.00072 -0.00054 -0.00063
Br39 0.00034 -0.00146 0.00166
Br40 0.00079 -0.00027 0.00100
Br41 0.00054 -0.00117 0.00015
Br42 -0.00079 0.00106 -0.00002
Y1 -0.00633 -0.01558 0.01434
Y2 0.00043 -0.00038 -0.00153
Y3 -0.00061 -0.00116 -0.00255
Y4 0.00143 -0.00009 -0.00149
Y5 0.00156 -0.00141 -0.00379
Y6 0.00121 -0.00108 -0.00138
Y7 0.02557 0.00888 0.05223
Y8 -0.00098 -0.00136 0.00396
Y9 -0.00003 0.00079 -0.00174
Y10 -0.00031 0.00039 0.00241
Y11 -0.00046 -0.00021 -0.00153
Y12 0.00057 0.00043 0.00056
Ag1 -0.00012 0.00201 -0.00127
Ag2 0.00089 0.00038 -0.00015
Au1 -0.00022 -0.00015 0.00113
Au2 -0.00181 0.00014 -0.00101

Br11 moved by -0.00167 -0.00175 -0.01480
K1 0.00035 0.00080 -0.00042
K2 0.00010 -0.00108 0.00013
Br1 0.00053 -0.00013 0.00051
Br2 0.00019 -0.00144 0.00008
Br3 -0.00087 0.00074 -0.00087
Br4 0.00020 0.00281 -0.00238
Br5 -0.00044 0.00124 -0.00117
Br6 -0.00075 0.00021 -0.00078
Br7 0.00048 0.00661 -0.00599
Br8 0.00016 -0.00284 -0.00007
Br9 0.00048 -0.00043 0.00051
Br10 0.00054 -0.00035 -0.00042
Br11 0.02460 -0.00437 0.07758
Br12 -0.00010 -0.00271 0.00048
Br13 0.00184 -0.00210 -0.00138
Br14 0.00002 0.00047 -0.00042
Br15 0.00006 -0.00071 0.00131
Br16 0.00295 0.00065 0.00036
Br17 -0.00077 0.00055 0.00027
Br18 -0.00096 -0.00095 0.00006
Br19 -0.00030 0.00043 -0.00084
Br20 -0.00188 -0.00016 0.00031
Br21 -0.00023 0.00018 -0.00107
Br22 -0.00282 -0.00110 -0.00811
Br23 -0.00013 -0.00061 0.00004
Br24 0.00119 0.00004 0.00042
Br25 0.00027 -0.00084 -0.00009
Br26 0.00253 -0.00196 -0.00260
Br27 -0.00199 -0.00315 0.00160
Br28 -0.00450 0.00114 0.00093
Br29 0.00116 -0.00047 0.00049
Br30 0.00176 -0.00165 -0.00033
Br31 -0.00086 0.00100 0.00025
Br32 -0.00042 0.00134 -0.00123
Br33 -0.00073 0.00032 -0.00061
Br34 -0.00095 0.00032 -0.00102
Br35 -0.00021 0.00023 -0.00039
Br36 -0.00039 -0.00014 -0.00063
Br37 -0.00024 -0.00035 0.00092
Br38 0.00033 -0.00012 0.00020
Br39 -0.00010 -0.00173 0.00063
Br40 0.00088 -0.00061 -0.00033
Br41 0.00053 -0.00074 -0.00024
Br42 -0.00073 0.00087 -0.00020
Y1 0.00468 0.01588 -0.01459
Y2 0.00061 -0.00063 0.00071
Y3 -0.00086 0.00252 0.00133
Y4 -0.00088 0.00062 0.00184
Y5 -0.00131 0.00171 0.00287
Y6 0.00073 -0.00077 0.00082
Y7 -0.02494 -0.00986 -0.04794
Y8 0.00247 -0.00074 -0.00261
Y9 -0.00048 -0.00013 0.00054
Y10 0.00118 0.00067 -0.00044
Y11 -0.00030 0.00075 0.00113
Y12 0.00090 -0.00034 0.00061
Ag1 0.00074 0.00129 -0.00116
Ag2 -0.00161 0.00002 0.00037
Au1 -0.00014 0.00003 0.00142
Au2 -0.00161 -0.00024 -0.00037

Br12 moved by 0.01500 0.00005 0.00001
K1 0.00074 0.00001 -0.00021
K2 -0.00059 -0.00088 0.00134
Br1 0.00065 -0.00033 0.00094
Br2 0.00068 -0.00004 0.00103
Br3 -0.00076 0.00014 0.00033
Br4 -0.00002 0.00111 -0.00039
Br5 -0.00038 0.00118 -0.00104
Br6 -0.00055 0.00035 -0.00047
Br7 0.00094 0.00155 0.00066
Br8 0.00976 -0.00220 0.00423
Br9 0.00076 -0.00064 0.00076
Br10 0.00075 -0.00022 0.00009
Br11 0.00133 0.00092 0.00157
Br12 -0.07182 0.01294 -0.01241
Br13 0.00345 0.00031 -0.00179
Br14 0.00425 0.00021 -0.00185
Br15 0.00140 -0.00008 0.00067
Br16 -0.00061 -0.00102 -0.00174
Br17 -0.00032 0.00069 -0.00053
Br18 -0.00204 -0.00016 -0.00108
Br19 0.00173 0.00038 0.00054
Br20 0.00018 -0.00188 -0.00019
Br21 -0.00006 0.00059 -0.00028
Br22 -0.00081 0.00039 -0.00052
Br23 0.00036 -0.00032 0.00048
Br24 0.00070 -0.00031 0.00024
Br25 0.00042 -0.00028 0.00025
Br26 0.00070 -0.00051 0.00081
Br27 0.00071 0.00004 0.00008
Br28 -0.00040 0.00096 -0.00038
Br29 0.00121 -0.00048 0.00057
Br30 0.00126 -0.00151 0.00052
Br31 -0.00087 0.00103 0.00015
Br32 -0.00079 0.00140 -0.00084
Br33 -0.00037 0.00062 -0.00115
Br34 -0.00083 0.00021 -0.00144
Br35 -0.00119 -0.00110 -0.00030
Br36 -0.00054 0.00004 -0.00001
Br37 0.00013 -0.00028 0.00055
Br38 0.00076 -0.00042 -0.00023
Br39 -0.00153 -0.00197 0.00034
Br40 0.00073 -0.00047 0.00034
Br41 0.00054 -0.00101 -0.00004
Br42 -0.00075 0.00092 -0.00011
Y1 0.02330 0.00447 0.02445
Y2 0.00016 -0.00048 -0.00004
Y3 0.03129 -0.01252 -0.01448
Y4 -0.00225 -0.00123 0.00076
Y5 0.00049 -0.00001 -0.00055
Y6 -0.00008 -0.00047 -0.00101
Y7 -0.00114 -0.00181 0.00027
Y8 -0.00028 -0.00055 0.00110
Y9 0.00111 0.00022 -0.00089
Y10 -0.00039 0.00037 0.00129
Y11 -0.00026 0.00033 -0.00009
Y12 0.00055 0.00021 0.00063
Ag1 0.00032 0.00150 -0.00126
Ag2 0.00020 -0.00001 0.00032
Au1 -0.00015 -0.00015 0.00122
Au2 -0.00179 0.00025 -0.00119

Br12 moved by -0.01500 -0.00005 -0.00001
K1 -0.00014 0.00088 0.00013
K2 0.00029 -0.00074 -0.00056
Br1 0.00040 0.00006 0.00062
Br2 -0.00013 -0.00279 -0.00069
Br3 -0.00131 0.00120 -0.00138
Br4 0.00054 0.00102 -0.00052
Br5 -0.00038 0.00125 -0.00090
Br6 -0.00125 0.00036 0.00019
Br7 -0.00138 0.00016 -0.00259
Br8 -0.01004 0.00232 -0.00433
Br9 0.00055 -0.00056 0.00082
Br10 0.00039 -0.00016 0.00066
Br11 -0.00001 -0.00168 0.00007
Br12 0.07186 -0.01282 0.01431
Br13 -0.00168 -0.00242 0.00222
Br14 -0.00499 0.00098 0.00167
Br15 -0.00112 -0.00128 0.00134
Br16 0.00210 -0.00046 0.00116
Br17 -0.00084 0.00042 -0.00024
Br18 0.00137 0.00087 -0.00005
Br19 -0.00244 0.00044 -0.00183
Br20 -0.00237 0.00097 0.00008
Br21 0.00012 0.00061 -0.00021
Br22 -0.00084 0.00010 -0.00089
Br23 -0.00065 -0.00110 0.00029
Br24 0.00007 -0.00010 0.00022
Br25 0.00055 -0.00029 0.00036
Br26 0.00111 -0.00064 0.00068
Br27 0.00021 -0.00018 0.00025
Br28 -0.00090 0.00074 -0.00015
Br29 0.00105 -0.00064 0.00067
Br30 0.00140 -0.00133 -0.00012
Br31 -0.00106 0.00098 0.00049
Br32 -0.00059 0.00116 -0.00100
Br33 -0.00062 0.00057 -0.00104
Br34 -0.00106 0.00031 -0.00120
Br35 0.00099 0.00245 -0.00020
Br36 -0.00030 0.00004 0.00006
Br37 -0.00020 0.00024 0.00040
Br38 0.00029 -0.00024 -0.00020
Br39 0.00176 -0.00121 0.00195
Br40 0.00094 -0.00042 0.00034
Br41 0.00054 -0.00090 -0.00005
Br42 -0.00077 0.00100 -0.00011
Y1 -0.02475 -0.00392 -0.02362
Y2 0.00089 -0.00054 -0.00078
Y3 -0.03141 0.01298 0.01217
Y4 0.00283 0.00175 -0.00039
Y5 -0.00027 0.00033 -0.00034
Y6 0.00203 -0.00139 0.00047
Y7 -0.00016 0.00000 0.00109
Y8 0.00179 -0.00155 0.00024
Y9 -0.00164 0.00046 -0.00032
Y10 0.00127 0.00070 0.00066
Y11 -0.00049 0.00022 -0.00031
Y12 0.00092 -0.00013 0.00054
Ag1 0.00030 0.00181 -0.00116
Ag2 -0.00093 0.00041 -0.00012
Au1 -0.00020 0.00003 0.00133
Au2 -0.00162 -0.00034 -0.00019

Br12 moved by 0.00374 0.01453 0.00002
K1 0.00060 0.00574 -0.00170
K2 -0.00009 -0.00042 0.00053
Br1 0.00063 0.00015 0.00076
Br2 0.00107 -0.00018 0.00078
Br3 -0.00128 0.00179 -0.00212
Br4 0.00040 0.00163 -0.00055
Br5 -0.00038 0.00115 -0.00085
Br6 -0.00083 0.00028 -0.00001
Br7 0.00118 0.00186 0.00095
Br8 -0.00021 -0.00264 -0.00119
Br9 0.00071 -0.00071 0.00094
Br10 0.00058 -0.00025 0.00049
Br11 0.00296 0.00180 0.00291
Br12 -0.00438 -0.02609 -0.01385
Br13 0.00250 -0.00185 -0.00089
Br14 -0.00204 0.00093 0.00055
Br15 0.00051 -0.00050 0.00073
Br16 0.00008 -0.00017 0.00152
Br17 -0.00027 0.00089 -0.00060
Br18 -0.00154 -0.00098 -0.00226
Br19 -0.00021 0.00031 -0.00056
Br20 -0.00224 0.00127 -0.00003
Br21 0.00014 0.00075 -0.00010
Br22 -0.00066 0.00049 -0.00019
Br23 -0.00017 -0.00078 0.00040
Br24 0.00022 -0.00012 0.00002
Br25 0.00060 -0.00012 0.00045
Br26 0.00087 -0.00034 0.00106
Br27 0.00070 0.00052 0.00003
Br28 -0.00033 0.00097 -0.00037
Br29 0.00109 -0.00063 0.00072
Br30 0.00133 -0.00129 0.00015
Br31 -0.00107 0.00090 0.00049
Br32 -0.00067 0.00129 -0.00085
Br33 -0.00039 0.00084 -0.00121
Br34 -0.00096 0.00024 -0.00141
Br35 -0.00115 0.00395 0.00126
Br36 -0.00043 0.00030 0.00054
Br37 0.00000 0.00023 0.00031
Br38 0.00062 -0.00036 -0.00024
Br39 -0.00006 -0.00095 0.00292
Br40 0.00089 -0.00028 0.00078
Br41 0.00046 -0.00101 0.00007
Br42 -0.00084 0.00099 -0.00001
Y1 0.00684 0.00677 0.01005
Y2 0.00058 -0.00040 -0.00095
Y3 -0.00243 0.00726 0.00288
Y4 -0.00016 0.00135 0.00005
Y5 0.00008 -0.00015 -0.00095
Y6 0.00114 -0.00092 0.00003
Y7 -0.00190 -0.00228 -0.00064
Y8 0.00090 -0.00176 0.00101
Y9 -0.00115 -0.00111 -0.00210
Y10 0.00007 0.00021 0.00152
Y11 -0.00041 -0.00003 -0.00086
Y12 0.00078 0.00021 0.00039
Ag1 0.00014 0.00118 -0.00102
Ag2 -0.00033 0.00036 -0.00041
Au1 -0.00022 -0.00003 0.00128
Au2 -0.00187 -0.00026 -0.00061

Br12 moved by -0.00374 -0.01453 -0.00002
K1 -0.00008 -0.00523 0.00180
K2 -0.00021 -0.00119 0.00027
Br1 0.00042 -0.00043 0.00079
Br2 -0.00054 -0.00266 -0.00045
Br3 -0.00080 -0.00043 0.00104
Br4 0.00011 0.00051 -0.00036
Br5 -0.00038 0.00127 -0.00109
Br6 -0.00098 0.00043 -0.00027
Br7 -0.00161 -0.00014 -0.00287
Br8 -0.00039 0.00284 0.00095
Br9 0.00059 -0.00049 0.00065
Br10 0.00056 -0.00014 0.00027
Br11 -0.00157 -0.00250 -0.00122
Br12 0.00637 0.02585 0.01528
Br13 -0.00073 -0.00028 0.00133
Br14 0.00122 0.00026 -0.00071
Br15 -0.00022 -0.00083 0.00126
Br16 0.00140 -0.00131 -0.00209
Br17 -0.00090 0.00022 -0.00016
Br18 0.00086 0.00168 0.00118
Br19 -0.00041 0.00049 -0.00071
Br20 0.00002 -0.00215 -0.00008
Br21 -0.00008 0.00045 -0.00038
Br22 -0.00098 0.00000 -0.00121
Br23 -0.00012 -0.00064 0.00037
Br24 0.00055 -0.00030 0.00044
Br25 0.00038 -0.00045 0.00016
Br26 0.00093 -0.00081 0.00043
Br27 0.00023 -0.00065 0.00030
Br28 -0.00095 0.00073 -0.00015
Br29 0.00118 -0.00050 0.00052
Br30 0.00134 -0.00155 0.00025
Br31 -0.00086 0.00111 0.00015
Br32 -0.00071 0.00128 -0.00098
Br33 -0.00061 0.00036 -0.00098
Br34 -0.00093 0.00027 -0.00124
Br35 0.00101 -0.00269 -0.00180
Br36 -0.00040 -0.00022 -0.00050
Br37 -0.00007 -0.00026 0.00065
Br38 0.00044 -0.00030 -0.00018
Br39 0.00031 -0.00224 -0.00064
Br40 0.00078 -0.00060 -0.00011
Br41 0.00061 -0.00090 -0.00016
Br42 -0.00068 0.00094 -0.00022
Y1 -0.00848 -0.00653 -0.00999
Y2 0.00047 -0.00062 0.00012
Y3 0.00089 -0.00581 -0.00405
Y4 0.00075 -0.00081 0.00030
Y5 0.00014 0.00047 0.00006
Y6 0.00080 -0.00093 -0.00058
Y7 0.00058 0.00046 0.00197
Y8 0.00059 -0.00034 0.00034
Y9 0.00064 0.00179 0.00091
Y10 0.00081 0.00085 0.00044
Y11 -0.00034 0.00058 0.00046
Y12 0.00069 -0.00013 0.00078
Ag1 0.00048 0.00212 -0.00140
Ag2 -0.00040 0.00004 0.00061
Au1 -0.00013 -0.00009 0.00127
Au2 -0.00155 0.00016 -0.00077

Br12 moved by 0.00167 0.00175 0.01480
K1 0.00011 -0.00071 0.00294
K2 0.00091 -0.00058 -0.00019
Br1 0.00063 -0.00005 0.00059
Br2 0.00105 -0.00016 0.00028
Br3 -0.00032 -0.00131 0.00266
Br4 0.00048 0.00175 -0.00076
Br5 -0.00026 0.00120 -0.00046
Br6 -0.00123 0.00051 0.00091
Br7 0.00355 0.00331 0.00429
Br8 0.00469 -0.00251 -0.00431
Br9 0.00088 -0.00069 0.00144
Br10 0.00038 0.00004 0.00131
Br11 0.00261 0.00253 0.00101
Br12 -0.01984 -0.01398 -0.06934
Br13 -0.00210 -0.00244 0.00181
Br14 -0.00527 0.00125 0.00199
Br15 0.00003 -0.00096 0.00082
Br16 -0.00080 0.00161 0.00347
Br17 -0.00061 0.00048 -0.00086
Br18 -0.00060 -0.00337 0.00411
Br19 -0.00006 0.00001 -0.00066
Br20 -0.00130 -0.00026 -0.00077
Br21 0.00018 0.00063 0.00029
Br22 -0.00067 0.00069 0.00013
Br23 -0.00040 -0.00110 0.00044
Br24 0.00034 -0.00033 -0.00054
Br25 0.00065 -0.00027 0.00094
Br26 0.00093 -0.00008 0.00150
Br27 0.00099 0.00047 -0.00020
Br28 -0.00020 0.00120 -0.00059
Br29 0.00108 -0.00058 0.00094
Br30 0.00106 -0.00145 0.00089
Br31 -0.00154 0.00120 0.00123
Br32 -0.00077 0.00138 -0.00062
Br33 -0.00053 0.00075 -0.00142
Br34 -0.00107 0.00019 -0.00111
Br35 -0.00012 0.00352 -0.00061
Br36 -0.00042 0.00052 0.00081
Br37 -0.00012 0.00005 0.00000
Br38 0.00081 -0.00040 0.00002
Br39 0.00009 0.00164 0.00548
Br40 0.00091 -0.00010 0.00108
Br41 0.00029 -0.00115 0.00038
Br42 -0.00098 0.00085 0.00022
Y1 0.01986 0.00680 0.03833
Y2 0.00105 -0.00103 -0.00276
Y3 -0.00349 0.00504 0.01014
Y4 0.00231 0.00125 -0.00148
Y5 0.00052 -0.00017 -0.00238
Y6 0.00069 -0.00021 0.00106
Y7 -0.00226 -0.00362 -0.00004
Y8 0.00050 -0.00157 0.00240
Y9 -0.00141 -0.00262 -0.00126
Y10 0.00033 0.00090 0.00169
Y11 -0.00039 0.00010 -0.00208
Y12 0.00072 0.00034 -0.00083
Ag1 0.00015 0.00122 -0.00050
Ag2 -0.00014 0.00004 -0.00132
Au1 -0.00032 -0.00013 0.00115
Au2 -0.00157 0.00035 -0.00167

Br12 moved by -0.00167 -0.00175 -0.01480
K1 0.00050 0.00158 -0.00300
K2 -0.00119 -0.00104 0.00099
Br1 0.00041 -0.00023 0.00098
Br2 -0.00050 -0.00265 0.00007
Br3 -0.00177 0.00272 -0.00381
Br4 0.00003 0.00039 -0.00015
Br5 -0.00050 0.00122 -0.00148
Br6 -0.00058 0.00020 -0.00118
Br7 -0.00393 -0.00156 -0.00611
Br8 -0.00526 0.00270 0.00404
Br9 0.00043 -0.00051 0.00014
Br10 0.00075 -0.00042 -0.00054
Br11 -0.00127 -0.00325 0.00061
Br12 0.01943 0.01295 0.06878
Br13 0.00385 0.00031 -0.00135
Br14 0.00448 -0.00006 -0.00218
Br15 0.00027 -0.00037 0.00116
Br16 0.00225 -0.00304 -0.00398
Br17 -0.00056 0.00063 0.00009
Br18 -0.00008 0.00400 -0.00511
Br19 -0.00057 0.00080 -0.00059
Br20 -0.00087 -0.00069 0.00065
Br21 -0.00012 0.00057 -0.00077
Br22 -0.00098 -0.00020 -0.00154
Br23 0.00011 -0.00032 0.00033
Br24 0.00043 -0.00008 0.00101
Br25 0.00033 -0.00030 -0.00032
Br26 0.00088 -0.00106 -0.00001
Br27 -0.00006 -0.00059 0.00053
Br28 -0.00109 0.00051 0.00006
Br29 0.00119 -0.00055 0.00030
Br30 0.00161 -0.00139 -0.00049
Br31 -0.00040 0.00081 -0.00058
Br32 -0.00061 0.00119 -0.00121
Br33 -0.00046 0.00044 -0.00078
Br34 -0.00082 0.00033 -0.00155
Br35 -0.00006 -0.00217 0.00012
Br36 -0.00041 -0.00044 -0.00076
Br37 0.00005 -0.00009 0.00095
Br38 0.00025 -0.00026 -0.00045
Br39 0.00019 -0.00491 -0.00332
Br40 0.00077 -0.00079 -0.00041
Br41 0.00078 -0.00076 -0.00047
Br42 -0.00054 0.00107 -0.00044
Y1 -0.01980 -0.00582 -0.03594
Y2 0.00001 0.00001 0.00191
Y3 0.00249 -0.00389 -0.01150
Y4 -0.00174 -0.00073 0.00181
Y5 -0.00030 0.00048 0.00148
Y6 0.00126 -0.00163 -0.00163
Y7 0.00093 0.00176 0.00140
Y8 0.00099 -0.00054 -0.00103
Y9 0.00090 0.00331 0.00002
Y10 0.00053 0.00014 0.00029
Y11 -0.00037 0.00046 0.00167
Y12 0.00074 -0.00025 0.00200
Ag1 0.00047 0.00208 -0.00192
Ag2 -0.00058 0.00036 0.00151
Au1 -0.00003 0.00001 0.00140
Au2 -0.00185 -0.00044 0.00029

Br13 moved by 0.01500 0.00005 0.00001
K1 -0.00019 0.00011 0.00029
K2 -0.00032 -0.00077 0.00072
Br1 0.00096 0.00024 0.00090
Br2 0.00096 -0.00154 0.00015
Br3 0.00236 -0.00032 -0.00003
Br4 0.00078 0.00068 -0.00049
Br5 -0.00067 0.00076 -0.00129
Br6 0.00390 -0.00297 -0.00543
Br7 -0.00035 0.00077 -0.00143
Br8 -0.00133 -0.00006 -0.00156
Br9 0.00039 -0.00091 0.00023
Br10 0.00002 -0.00141 -0.00308
Br11 0.00035 -0.00070 -0.00007
Br12 0.00341 0.00068 -0.00256
Br13 -0.06270 0.01028 0.02567
Br14 -0.00338 -0.00465 0.00147
Br15 0.00022 -0.00066 0.00092
Br16 0.00103 -0.00099 -0.00079
Br17 -0.00041 0.00056 -0.00050
Br18 -0.00023 0.00057 -0.00110
Br19 0.00489 0.00178 0.00170
Br20 -0.00085 -0.00019 0.00042
Br21 0.00008 0.00058 -0.00020
Br22 -0.00097 0.00021 -0.00107
Br23 0.00363 0.00242 -0.00068
Br24 0.00050 0.00042 0.00082
Br25 0.00050 -0.00024 0.00030
Br26 0.00097 -0.00064 0.00044
Br27 0.00030 0.00005 0.00013
Br28 -0.00084 0.00092 -0.00024
Br29 0.00131 -0.00037 0.00036
Br30 0.00139 -0.00143 0.00024
Br31 -0.00051 0.00076 -0.00039
Br32 -0.00057 0.00131 -0.00102
Br33 -0.00049 0.00064 -0.00113
Br34 -0.00094 0.00017 -0.00154
Br35 0.00198 0.00479 -0.00073
Br36 -0.00070 0.00046 0.00049
Br37 -0.00006 0.00012 0.00044
Br38 0.00040 -0.00038 -0.00055
Br39 0.00278 0.00203 0.00283
Br40 0.00117 -0.00026 0.00090
Br41 0.00040 -0.00096 0.00000
Br42 -0.00088 0.00105 -0.00011
Y1 -0.00072 0.00076 0.00284
Y2 0.00067 0.00062 0.00273
Y3 0.00751 0.00565 -0.00496
Y4 0.03852 -0.01560 -0.01461
Y5 -0.00006 -0.00001 -0.00012
Y6 -0.00178 -0.00336 -0.00119
Y7 -0.00008 -0.00072 0.00174
Y8 0.00091 -0.00144 0.00031
Y9 -0.00189 -0.00147 -0.00164
Y10 0.00040 0.00051 0.00136
Y11 -0.00020 0.00001 -0.00049
Y12 0.00119 0.00035 0.00126
Ag1 -0.00009 0.00167 -0.00129
Ag2 -0.00053 0.00015 0.00048
Au1 -0.00035 -0.00021 0.00135
Au2 -0.00177 0.00019 -0.00119

Br13 moved by -0.01500 -0.00005 -0.00001
K1 0.00081 0.00079 -0.00036
K2 0.00003 -0.00084 0.00007
Br1 0.00009 -0.00051 0.00066
Br2 -0.00040 -0.00127 0.00020
Br3 -0.00456 0.00170 -0.00106
Br4 -0.00026 0.00146 -0.00042
Br5 -0.00009 0.00166 -0.00066
Br6 -0.00563 0.00364 0.00508
Br7 -0.00007 0.00095 -0.00048
Br8 0.00080 0.00027 0.00130
Br9 0.00092 -0.00029 0.00135
Br10 0.00108 0.00104 0.00385
Br11 0.00098 -0.00004 0.00171
Br12 -0.00172 -0.00134 0.00430
Br13 0.06218 -0.01107 -0.02401
Br14 0.00255 0.00583 -0.00164
Br15 0.00008 -0.00068 0.00108
Br16 0.00044 -0.00049 0.00021
Br17 -0.00076 0.00055 -0.00027
Br18 -0.00045 0.00013 0.00002
Br19 -0.00540 -0.00097 -0.00292
Br20 -0.00134 -0.00075 -0.00053
Br21 -0.00001 0.00061 -0.00028
Br22 -0.00067 0.00028 -0.00034
Br23 -0.00386 -0.00379 0.00141
Br24 0.00026 -0.00083 -0.00035
Br25 0.00048 -0.00033 0.00032
Br26 0.00084 -0.00051 0.00104
Br27 0.00063 -0.00018 0.00020
Br28 -0.00045 0.00079 -0.00029
Br29 0.00096 -0.00076 0.00088
Br30 0.00128 -0.00141 0.00016
Br31 -0.00143 0.00125 0.00103
Br32 -0.00081 0.00126 -0.00081
Br33 -0.00051 0.00056 -0.00106
Br34 -0.00096 0.00035 -0.00111
Br35 -0.00216 -0.00341 0.00022
Br36 -0.00014 -0.00037 -0.00044
Br37 -0.00001 -0.00015 0.00051
Br38 0.00065 -0.00028 0.00012
Br39 -0.00254 -0.00526 -0.00054
Br40 0.00051 -0.00063 -0.00022
Br41 0.00068 -0.00095 -0.00009
Br42 -0.00064 0.00087 -0.00012
Y1 -0.00095 -0.00041 -0.00290
Y2 0.00041 -0.00163 -0.00353
Y3 -0.00893 -0.00450 0.00384
Y4 -0.03569 0.01499 0.01373
Y5 0.00028 0.00032 -0.00077
Y6 0.00372 0.00148 0.00062
Y7 -0.00123 -0.00110 -0.00038
Y8 0.00060 -0.00066 0.00105
Y9 0.00137 0.00215 0.00042
Y10 0.00048 0.00055 0.00061
Y11 -0.00055 0.00055 0.00009
Y12 0.00028 -0.00027 -0.00009
Ag1 0.00071 0.00163 -0.00113
Ag2 -0.00020 0.00025 -0.00028
Au1 0.00000 0.00009 0.00121
Au2 -0.00164 -0.00028 -0.00019

Br13 moved by 0.00374 0.01453 0.00002
K1 -0.00022 0.00030 0.00040
K2 -0.00024 -0.00072 0.00057
Br1 0.00084 0.00071 0.00078
Br2 0.00064 -0.00096 0.00012
Br3 -0.00080 0.00087 -0.00050
Br4 0.00002 0.00469 -0.00030
Br5 -0.00040 0.00104 -0.00094
Br6 -0.00002 0.00001 -0.00087
Br7 -0.00031 0.00057 -0.00119
Br8 -0.00059 -0.00015 -0.00409
Br9 0.00061 -0.00071 0.00066
Br10 0.00007 -0.00077 0.00088
Br11 0.00059 -0.00067 0.00163
Br12 0.00283 -0.00117 -0.00137
Br13 -0.00347 -0.08235 0.01293
Br14 -0.00619 0.00559 0.00149
Br15 0.00018 -0.00058 0.00086
Br16 0.00090 -0.00105 -0.00057
Br17 -0.00058 0.00071 -0.00042
Br18 -0.00023 0.00032 -0.00088
Br19 0.00153 0.00005 -0.00004
Br20 -0.00088 -0.00031 0.00033
Br21 -0.00009 0.00152 -0.00137
Br22 -0.00080 0.00018 -0.00087
Br23 0.00322 0.00018 -0.00045
Br24 0.00099 0.00051 0.00117
Br25 0.00052 0.00000 0.00012
Br26 0.00086 -0.00063 0.00054
Br27 0.00041 0.00026 0.00011
Br28 -0.00063 0.00085 -0.00022
Br29 0.00111 -0.00067 0.00058
Br30 0.00134 -0.00140 0.00010
Br31 -0.00088 0.00083 0.00016
Br32 -0.00071 0.00115 -0.00100
Br33 -0.00040 0.00080 -0.00108
Br34 -0.00099 0.00027 -0.00149
Br35 0.00283 0.00755 -0.00094
Br36 -0.00049 0.00051 0.00065
Br37 -0.00001 0.00039 0.00034
Br38 0.00043 -0.00031 -0.00045
Br39 0.00336 0.00150 0.00342
Br40 0.00096 -0.00002 0.00096
Br41 0.00055 -0.00077 -0.00009
Br42 -0.00071 0.00119 -0.00016
Y1 -0.00114 0.00224 0.00147
Y2 0.00039 0.00008 -0.00006
Y3 0.01289 0.05056 -0.01569
Y4 -0.01293 0.01564 0.00578
Y5 0.00050 0.00043 0.00064
Y6 -0.00076 -0.00261 -0.00151
Y7 -0.00084 -0.00095 0.00059
Y8 0.00043 -0.00197 -0.00018
Y9 -0.00252 -0.00292 -0.00195
Y10 0.00061 0.00020 0.00147
Y11 -0.00072 -0.00122 -0.00053
Y12 0.00082 -0.00007 0.00086
Ag1 0.00043 0.00122 -0.00132
Ag2 -0.00039 0.00031 0.00028
Au1 -0.00020 -0.00001 0.00130
Au2 -0.00173 -0.00024 -0.00066

Br13 moved by -0.00374 -0.01453 -0.00002
K1 0.00085 0.00059 -0.00048
K2 -0.00005 -0.00089 0.00022
Br1 0.00021 -0.00099 0.00077
Br2 -0.00009 -0.00184 0.00023
Br3 -0.00126 0.00048 -0.00055
Br4 0.00045 -0.00246 -0.00060
Br5 -0.00036 0.00139 -0.00100
Br6 -0.00184 0.00075 0.00065
Br7 -0.00012 0.00115 -0.00071
Br8 0.00006 0.00037 0.00389
Br9 0.00070 -0.00048 0.00094
Br10 0.00104 0.00042 -0.00007
Br11 0.00074 -0.00008 0.00002
Br12 -0.00110 0.00057 0.00307
Br13 0.00645 0.08333 -0.01392
Br14 0.00553 -0.00450 -0.00169
Br15 0.00012 -0.00075 0.00114
Br16 0.00057 -0.00042 -0.00001
Br17 -0.00059 0.00040 -0.00034
Br18 -0.00046 0.00038 -0.00020
Br19 -0.00220 0.00073 -0.00124
Br20 -0.00130 -0.00064 -0.00045
Br21 0.00015 -0.00032 0.00087
Br22 -0.00084 0.00031 -0.00053
Br23 -0.00346 -0.00161 0.00119
Br24 -0.00018 -0.00091 -0.00069
Br25 0.00045 -0.00057 0.00049
Br26 0.00094 -0.00053 0.00095
Br27 0.00051 -0.00040 0.00022
Br28 -0.00066 0.00085 -0.00031
Br29 0.00116 -0.00046 0.00067
Br30 0.00132 -0.00145 0.00031
Br31 -0.00106 0.00118 0.00049
Br32 -0.00067 0.00141 -0.00084
Br33 -0.00059 0.00040 -0.00111
Br34 -0.00090 0.00025 -0.00115
Br35 -0.00306 -0.00634 0.00043
Br36 -0.00035 -0.00043 -0.00062
Br37 -0.00006 -0.00042 0.00062
Br38 0.00063 -0.00034 0.00003
Br39 -0.00317 -0.00473 -0.00118
Br40 0.00071 -0.00087 -0.00029
Br41 0.00052 -0.00114 -0.00001
Br42 -0.00080 0.00073 -0.00007
Y1 -0.00050 -0.00189 -0.00156
Y2 0.00068 -0.00112 -0.00081
Y3 -0.01555 -0.05246 0.01586
Y4 0.01350 -0.01492 -0.00540
Y5 -0.00027 -0.00010 -0.00153
Y6 0.00269 0.00079 0.00096
Y7 -0.00047 -0.00087 0.00075
Y8 0.00107 -0.00012 0.00152
Y9 0.00204 0.00361 0.00079
Y10 0.00027 0.00085 0.00048
Y11 -0.00003 0.00177 0.00014
Y12 0.00064 0.00014 0.00029
Ag1 0.00019 0.00207 -0.00110
Ag2 -0.00034 0.00009 -0.00008
Au1 -0.00015 -0.00011 0.00125
Au2 -0.00168 0.00015 -0.00072

Br13 moved by 0.00167 0.00175 0.01480
K1 0.00057 0.00069 -0.00011
K2 -0.00003 -0.00084 0.00006
Br1 0.00043 -0.00020 0.00060
Br2 0.00019 -0.00137 -0.00004
Br3 -0.00034 0.00064 -0.00069
Br4 0.00012 0.00165 -0.00061
Br5 -0.00019 0.00164 -0.00074
Br6 -0.00234 0.00138 0.00170
Br7 -0.00014 0.00098 -0.00054
Br8 -0.00092 -0.00234 0.00432
Br9 0.00081 -0.00022 0.00138
Br10 -0.00269 0.00273 0.00640
Br11 0.00075 0.00029 0.00235
Br12 -0.00067 -0.00096 0.00217
Br13 0.01957 -0.00287 -0.02461
Br14 0.00024 0.00185 -0.00250
Br15 0.00014 -0.00079 0.00113
Br16 0.00043 -0.00051 0.00014
Br17 -0.00063 0.00052 -0.00035
Br18 -0.00064 0.00016 -0.00007
Br19 0.00050 0.00003 -0.00208
Br20 -0.00116 -0.00053 -0.00029
Br21 0.00010 -0.00003 0.00071
Br22 -0.00072 0.00032 -0.00030
Br23 -0.00186 -0.00196 0.00036
Br24 0.00070 -0.00016 0.00015
Br25 0.00052 -0.00034 0.00045
Br26 0.00085 -0.00050 0.00110
Br27 0.00050 -0.00012 0.00023
Br28 -0.00063 0.00086 -0.00023
Br29 0.00092 -0.00075 0.00076
Br30 0.00129 -0.00143 0.00019
Br31 -0.00151 0.00125 0.00098
Br32 -0.00078 0.00117 -0.00104
Br33 -0.00047 0.00057 -0.00099
Br34 -0.00095 0.00035 -0.00104
Br35 -0.00093 -0.00123 0.00016
Br36 -0.00036 -0.00004 -0.00019
Br37 0.00001 -0.00011 0.00053
Br38 0.00069 -0.00027 0.00025
Br39 0.00059 -0.00026 0.00006
Br40 0.00076 -0.00042 0.00014
Br41 0.00052 -0.00092 0.00001
Br42 -0.00076 0.00094 -0.00005
Y1 0.00044 -0.00095 -0.00222
Y2 0.00212 -0.00184 -0.00251
Y3 -0.00291 -0.00261 0.00505
Y4 -0.01213 0.00656 0.00937
Y5 0.00003 0.00031 -0.00103
Y6 0.00146 -0.00083 0.00106
Y7 -0.00095 -0.00118 -0.00038
Y8 0.00064 -0.00096 0.00063
Y9 0.00006 0.00004 0.00064
Y10 0.00033 0.00076 0.00051
Y11 -0.00031 0.00043 -0.00022
Y12 0.00046 -0.00040 -0.00024
Ag1 0.00039 0.00163 -0.00107
Ag2 -0.00024 0.00024 -0.00028
Au1 -0.00018 0.00002 0.00134
Au2 -0.00170 -0.00007 -0.00053

Br13 moved by -0.00167 -0.00175 -0.01480
K1 0.00006 0.00021 0.00004
K2 -0.00026 -0.00077 0.00074
Br1 0.00061 -0.00008 0.00096
Br2 0.00037 -0.00142 0.00039
Br3 -0.00174 0.00072 -0.00036
Br4 0.00040 0.00049 -0.00031
Br5 -0.00056 0.00079 -0.00120
Br6 0.00051 -0.00065 -0.00196
Br7 -0.00028 0.00074 -0.00136
Br8 0.00037 0.00245 -0.00445
Br9 0.00050 -0.00099 0.00020
Br10 0.00392 -0.00320 -0.00581
Br11 0.00057 -0.00101 -0.00065
Br12 0.00240 0.00033 -0.00049
Br13 -0.01804 0.00057 0.02510
Br14 -0.00104 -0.00063 0.00233
Br15 0.00016 -0.00054 0.00086
Br16 0.00104 -0.00097 -0.00072
Br17 -0.00054 0.00059 -0.00041
Br18 -0.00005 0.00053 -0.00101
Br19 -0.00111 0.00077 0.00082
Br20 -0.00103 -0.00042 0.00018
Br21 -0.00004 0.00125 -0.00122
Br22 -0.00093 0.00017 -0.00110
Br23 0.00158 0.00054 0.00041
Br24 0.00008 -0.00025 0.00032
Br25 0.00046 -0.00023 0.00017
Br26 0.00096 -0.00065 0.00039
Br27 0.00042 -0.00002 0.00009
Br28 -0.00066 0.00085 -0.00030
Br29 0.00136 -0.00038 0.00048
Br30 0.00137 -0.00141 0.00022
Br31 -0.00042 0.00076 -0.00034
Br32 -0.00059 0.00139 -0.00079
Br33 -0.00052 0.00062 -0.00120
Br34 -0.00094 0.00016 -0.00161
Br35 0.00076 0.00260 -0.00068
Br36 -0.00048 0.00013 0.00024
Br37 -0.00008 0.00007 0.00042
Br38 0.00037 -0.00038 -0.00068
Br39 -0.00036 -0.00295 0.00222
Br40 0.00092 -0.00046 0.00053
Br41 0.00055 -0.00099 -0.00011
Br42 -0.00076 0.00098 -0.00017
Y1 -0.00207 0.00130 0.00215
Y2 -0.00109 0.00083 0.00168
Y3 0.00147 0.00417 -0.00637
Y4 0.01287 -0.00603 -0.00892
Y5 0.00020 0.00001 0.00013
Y6 0.00048 -0.00102 -0.00161
Y7 -0.00037 -0.00064 0.00173
Y8 0.00086 -0.00115 0.00073
Y9 -0.00059 0.00062 -0.00185
Y10 0.00054 0.00030 0.00145
Y11 -0.00044 0.00012 -0.00019
Y12 0.00101 0.00049 0.00140
Ag1 0.00023 0.00167 -0.00135
Ag2 -0.00049 0.00016 0.00048
Au1 -0.00018 -0.00014 0.00121
Au2 -0.00172 -0.00002 -0.00085

Br14 moved by 0.01500 0.00005 0.00001
K1 -0.00039 0.00010 0.00025
K2 -0.00036 -0.00081 0.00073
Br1 0.00103 -0.00031 0.00099
Br2 0.00386 -0.00228 0.00036
Br3 -0.00065 0.00058 -0.00055
Br4 0.00070 0.00134 -0.00047
Br5 -0.00071 0.00093 -0.00168
Br6 0.00230 0.00153 -0.00437
Br7 -0.00038 0.00063 -0.00147
Br8 -0.00061 -0.00119 -0.00368
Br9 0.00040 -0.00074 0.00032
Br10 -0.00073 -0.00033 -0.00069
Br11 0.00040 -0.00081 0.00049
Br12 0.00546 -0.00315 -0.00424
Br13 -0.00207 -0.00633 0.00183
Br14 -0.06502 0.01147 0.02509
Br15 0.00018 -0.00063 0.00085
Br16 0.00107 -0.00113 -0.00096
Br17 -0.00043 0.00059 -0.00044
Br18 -0.00016 0.00057 -0.00110
Br19 0.00240 0.00426 0.00089
Br20 -0.00081 -0.00018 0.00051
Br21 0.00007 0.00072 -0.00030
Br22 -0.00092 0.00020 -0.00102
Br23 0.00212 0.00324 -0.00031
Br24 0.00003 0.00022 0.00070
Br25 0.00051 -0.00022 0.00028
Br26 0.00097 -0.00065 0.00046
Br27 0.00031 0.00010 0.00012
Br28 -0.00078 0.00086 -0.00023
Br29 0.00116 -0.00036 0.00030
Br30 0.00145 -0.00143 0.00019
Br31 -0.00058 0.00082 -0.00021
Br32 -0.00051 0.00130 -0.00099
Br33 -0.00050 0.00060 -0.00111
Br34 -0.00095 0.00018 -0.00157
Br35 0.00472 0.00422 -0.00188
Br36 -0.00048 0.00043 0.00046
Br37 -0.00007 -0.00002 0.00054
Br38 0.00035 -0.00036 -0.00059
Br39 0.00491 -0.00024 0.00367
Br40 0.00112 -0.00023 0.00085
Br41 0.00035 -0.00091 -0.00001
Br42 -0.00090 0.00103 -0.00012
Y1 -0.00074 0.00161 0.00304
Y2 0.00090 -0.00013 0.00245
Y3 0.03857 -0.01547 -0.01461
Y4 0.00761 0.00465 -0.00344
Y5 -0.00018 0.00002 -0.00001
Y6 -0.00057 -0.00300 -0.00135
Y7 -0.00034 -0.00070 0.00145
Y8 0.00104 -0.00136 0.00038
Y9 -0.00310 -0.00183 -0.00165
Y10 0.00049 0.00050 0.00124
Y11 -0.00028 -0.00005 -0.00049
Y12 0.00144 0.00027 0.00154
Ag1 -0.00012 0.00188 -0.00150
Ag2 -0.00050 0.00020 0.00052
Au1 -0.00030 -0.00022 0.00145
Au2 -0.00179 0.00003 -0.00089

Br14 moved by -0.01500 -0.00005 -0.00001
K1 0.00102 0.00080 -0.00033
K2 0.00007 -0.00081 0.00007
Br1 0.00001 0.00004 0.00057
Br2 -0.00321 -0.00055 0.00001
Br3 -0.00142 0.00078 -0.00050
Br4 -0.00019 0.00079 -0.00044
Br5 -0.00005 0.00150 -0.00026
Br6 -0.00405 -0.00077 0.00401
Br7 -0.00005 0.00109 -0.00042
Br8 0.00010 0.00138 0.00346
Br9 0.00090 -0.00046 0.00126
Br10 0.00186 -0.00007 0.00150
Br11 0.00094 0.00007 0.00116
Br12 -0.00379 0.00258 0.00600
Br13 0.00387 0.00421 -0.00139
Br14 0.06670 -0.01165 -0.02652
Br15 0.00011 -0.00070 0.00114
Br16 0.00040 -0.00034 0.00039
Br17 -0.00074 0.00052 -0.00032
Br18 -0.00052 0.00013 0.00002
Br19 -0.00302 -0.00342 -0.00215
Br20 -0.00137 -0.00076 -0.00063
Br21 0.00000 0.00047 -0.00018
Br22 -0.00072 0.00029 -0.00038
Br23 -0.00241 -0.00470 0.00108
Br24 0.00074 -0.00064 -0.00024
Br25 0.00047 -0.00036 0.00034
Br26 0.00084 -0.00050 0.00103
Br27 0.00061 -0.00024 0.00021
Br28 -0.00051 0.00084 -0.00030
Br29 0.00110 -0.00077 0.00094
Br30 0.00122 -0.00141 0.00022
Br31 -0.00135 0.00119 0.00085
Br32 -0.00086 0.00126 -0.00084
Br33 -0.00049 0.00059 -0.00108
Br34 -0.00094 0.00034 -0.00108
Br35 -0.00500 -0.00296 0.00141
Br36 -0.00034 -0.00035 -0.00042
Br37 0.00000 -0.00001 0.00040
Br38 0.00071 -0.00030 0.00017
Br39 -0.00477 -0.00296 -0.00142
Br40 0.00056 -0.00066 -0.00018
Br41 0.00073 -0.00100 -0.00008
Br42 -0.00062 0.00089 -0.00010
Y1 -0.00092 -0.00126 -0.00315
Y2 0.00020 -0.00089 -0.00329
Y3 -0.04245 0.01804 0.01467
Y4 -0.00706 -0.00394 0.00373
Y5 0.00040 0.00029 -0.00089
Y6 0.00252 0.00114 0.00081
Y7 -0.00098 -0.00112 -0.00011
Y8 0.00046 -0.00075 0.00098
Y9 0.00260 0.00254 0.00046
Y10 0.00038 0.00056 0.00073
Y11 -0.00048 0.00061 0.00009
Y12 0.00003 -0.00019 -0.00038
Ag1 0.00074 0.00142 -0.00092
Ag2 -0.00023 0.00020 -0.00032
Au1 -0.00005 0.00009 0.00110
Au2 -0.00162 -0.00012 -0.00049

Br14 moved by 0.00374 0.01453 0.00002
K1 0.00004 0.00058 0.00037
K2 -0.00016 -0.00069 0.00056
Br1 0.00073 0.00279 0.00094
Br2 0.00029 -0.00115 0.00028
Br3 -0.00082 0.00091 -0.00062
Br4 0.00048 0.00193 -0.00049
Br5 -0.00045 0.00082 -0.00048
Br6 0.00129 -0.00051 -0.00259
Br7 -0.00022 0.00079 -0.00111
Br8 -0.00059 -0.00058 0.00005
Br9 0.00051 -0.00095 0.00051
Br10 0.00004 -0.00025 -0.00358
Br11 0.00067 -0.00053 0.00085
Br12 0.00167 -0.00061 0.00017
Br13 -0.00501 0.00402 0.00167
Br14 -0.00593 -0.08229 0.01652
Br15 0.00008 -0.00080 0.00083
Br16 0.00083 -0.00089 -0.00044
Br17 -0.00063 0.00068 -0.00049
Br18 -0.00036 0.00023 -0.00069
Br19 0.00308 0.00378 0.00153
Br20 -0.00095 0.00008 0.00053
Br21 0.00011 0.00095 -0.00041
Br22 -0.00088 0.00024 -0.00093
Br23 0.00322 0.00629 -0.00071
Br24 0.00027 0.00027 0.00089
Br25 0.00060 -0.00008 0.00033
Br26 0.00093 -0.00056 0.00054
Br27 0.00051 0.00025 0.00005
Br28 -0.00060 0.00107 -0.00034
Br29 0.00125 -0.00058 0.00048
Br30 0.00138 -0.00136 0.00010
Br31 -0.00077 0.00074 0.00002
Br32 -0.00062 0.00133 -0.00096
Br33 -0.00049 0.00087 -0.00134
Br34 -0.00100 0.00021 -0.00155
Br35 0.00453 0.00190 -0.00175
Br36 -0.00021 0.00045 0.00072
Br37 -0.00012 0.00129 -0.00096
Br38 0.00053 -0.00041 -0.00043
Br39 0.00190 -0.00200 0.00177
Br40 0.00105 -0.00030 0.00084
Br41 0.00053 -0.00095 0.00000
Br42 -0.00080 0.00120 -0.00011
Y1 -0.00104 0.00082 0.00043
Y2 0.00025 0.00130 0.00099
Y3 -0.01402 0.01617 0.00478
Y4 0.01340 0.05193 -0.01553
Y5 0.00005 -0.00007 0.00012
Y6 -0.00139 -0.00454 -0.00190
Y7 -0.00071 -0.00111 0.00103
Y8 0.00047 -0.00269 0.00038
Y9 -0.00186 -0.00124 -0.00227
Y10 0.00094 0.00072 0.00209
Y11 -0.00065 -0.00056 -0.00097
Y12 0.00063 0.00012 0.00055
Ag1 0.00048 0.00108 -0.00115
Ag2 -0.00043 0.00028 0.00030
Au1 -0.00023 -0.00011 0.00129
Au2 -0.00180 -0.00028 -0.00071

Br14 moved by -0.00374 -0.01453 -0.00002
K1 0.00058 0.00030 -0.00044
K2 -0.00014 -0.00092 0.00024
Br1 0.00035 -0.00313 0.00061
Br2 0.00026 -0.00165 0.00007
Br3 -0.00125 0.00044 -0.00043
Br4 0.00003 0.00022 -0.00043
Br5 -0.00031 0.00161 -0.00147
Br6 -0.00308 0.00121 0.00229
Br7 -0.00020 0.00093 -0.00080
Br8 0.00007 0.00074 -0.00032
Br9 0.00080 -0.00025 0.00106
Br10 0.00108 -0.00014 0.00432
Br11 0.00066 -0.00022 0.00078
Br12 0.00012 -0.00004 0.00146
Br13 0.00664 -0.00605 -0.00120
Br14 0.00401 0.08048 -0.01530
Br15 0.00022 -0.00053 0.00117
Br16 0.00064 -0.00059 -0.00014
Br17 -0.00054 0.00043 -0.00028
Br18 -0.00032 0.00047 -0.00040
Br19 -0.00365 -0.00293 -0.00275
Br20 -0.00123 -0.00102 -0.00064
Br21 -0.00005 0.00025 -0.00008
Br22 -0.00077 0.00025 -0.00048
Br23 -0.00345 -0.00759 0.00147
Br24 0.00050 -0.00068 -0.00042
Br25 0.00037 -0.00050 0.00028
Br26 0.00088 -0.00059 0.00095
Br27 0.00041 -0.00038 0.00028
Br28 -0.00069 0.00063 -0.00018
Br29 0.00102 -0.00054 0.00076
Br30 0.00128 -0.00148 0.00031
Br31 -0.00115 0.00126 0.00061
Br32 -0.00075 0.00123 -0.00088
Br33 -0.00050 0.00033 -0.00085
Br34 -0.00089 0.00031 -0.00110
Br35 -0.00481 -0.00058 0.00128
Br36 -0.00064 -0.00037 -0.00068
Br37 0.00006 -0.00134 0.00195
Br38 0.00052 -0.00025 0.00000
Br39 -0.00161 -0.00116 0.00054
Br40 0.00062 -0.00058 -0.00016
Br41 0.00054 -0.00096 -0.00010
Br42 -0.00072 0.00072 -0.00012
Y1 -0.00061 -0.00045 -0.00046
Y2 0.00081 -0.00232 -0.00181
Y3 0.01258 -0.01502 -0.00600
Y4 -0.01170 -0.04829 0.01451
Y5 0.00017 0.00039 -0.00101
Y6 0.00331 0.00268 0.00132
Y7 -0.00060 -0.00071 0.00033
Y8 0.00103 0.00059 0.00096
Y9 0.00135 0.00189 0.00107
Y10 -0.00007 0.00032 -0.00012
Y11 -0.00010 0.00111 0.00057
Y12 0.00084 -0.00003 0.00062
Ag1 0.00013 0.00222 -0.00127
Ag2 -0.00030 0.00012 -0.00009
Au1 -0.00012 -0.00001 0.00126
Au2 -0.00161 0.00020 -0.00068

Br14 moved by 0.00167 0.00175 0.01480
K1 0.00058 0.00063 -0.00010
K2 -0.00003 -0.00083 0.00008
Br1 0.00045 0.00024 0.00064
Br2 0.00059 -0.00142 0.00006
Br3 -0.00106 0.00068 -0.00071
Br4 0.00016 0.00106 -0.00059
Br5 -0.00021 0.00166 -0.00009
Br6 -0.00287 -0.00040 0.00152
Br7 -0.00015 0.00110 -0.00047
Br8 -0.00333 0.00286 0.00546
Br9 0.00081 -0.00039 0.00119
Br10 0.00022 -0.00287 0.00518
Br11 0.00083 0.00003 0.00105
Br12 -0.00038 0.00050 0.00249
Br13 0.00147 0.00032 -0.00221
Br14 0.01917 0.00149 -0.02462
Br15 0.00006 -0.00081 0.00097
Br16 0.00032 -0.00035 0.00030
Br17 -0.00060 0.00053 -0.00037
Br18 -0.00063 0.00014 -0.00013
Br19 0.00026 0.00186 -0.00173
Br20 -0.00111 -0.00045 -0.00025
Br21 0.00006 0.00050 -0.00015
Br22 -0.00070 0.00029 -0.00030
Br23 -0.00105 -0.00248 0.00088
Br24 0.00047 -0.00031 0.00002
Br25 0.00051 -0.00033 0.00040
Br26 0.00086 -0.00050 0.00105
Br27 0.00047 -0.00012 0.00025
Br28 -0.00068 0.00086 -0.00018
Br29 0.00091 -0.00074 0.00081
Br30 0.00128 -0.00144 0.00019
Br31 -0.00136 0.00117 0.00077
Br32 -0.00078 0.00119 -0.00090
Br33 -0.00047 0.00054 -0.00093
Br34 -0.00095 0.00035 -0.00099
Br35 -0.00214 -0.00071 -0.00023
Br36 -0.00029 -0.00006 -0.00015
Br37 -0.00002 -0.00104 0.00174
Br38 0.00066 -0.00025 0.00021
Br39 0.00082 -0.00205 -0.00039
Br40 0.00074 -0.00049 0.00009
Br41 0.00055 -0.00092 -0.00002
Br42 -0.00073 0.00094 -0.00006
Y1 0.00057 -0.00137 -0.00204
Y2 0.00183 -0.00154 -0.00254
Y3 -0.01329 0.00698 0.00836
Y4 -0.00191 -0.00410 0.00607
Y5 0.00011 0.00040 -0.00089
Y6 0.00116 -0.00114 0.00100
Y7 -0.00080 -0.00122 -0.00017
Y8 0.00079 -0.00084 0.00065
Y9 0.00036 0.00029 0.00067
Y10 0.00024 0.00070 0.00035
Y11 -0.00044 0.00036 -0.00023
Y12 0.00036 -0.00032 -0.00041
Ag1 0.00034 0.00162 -0.00104
Ag2 -0.00025 0.00019 -0.00030
Au1 -0.00017 0.00005 0.00131
Au2 -0.00163 -0.00007 -0.00058

Br14 moved by -0.00167 -0.00175 -0.01480
K1 0.00005 0.00026 0.00003
K2 -0.00026 -0.00079 0.00072
Br1 0.00059 -0.00052 0.00092
Br2 -0.00003 -0.00138 0.00029
Br3 -0.00102 0.00067 -0.00034
Br4 0.00035 0.00108 -0.00032
Br5 -0.00055 0.00076 -0.00188
Br6 0.00108 0.00113 -0.00180
Br7 -0.00028 0.00062 -0.00143
Br8 0.00270 -0.00259 -0.00554
Br9 0.00049 -0.00082 0.00039
Br10 0.00091 0.00258 -0.00452
Br11 0.00050 -0.00077 0.00059
Br12 0.00215 -0.00113 -0.00082
Br13 0.00030 -0.00248 0.00265
Br14 -0.01978 -0.00015 0.02441
Br15 0.00024 -0.00052 0.00102
Br16 0.00115 -0.00112 -0.00088
Br17 -0.00057 0.00058 -0.00040
Br18 -0.00006 0.00055 -0.00095
Br19 -0.00087 -0.00105 0.00047
Br20 -0.00107 -0.00050 0.00013
Br21 0.00000 0.00069 -0.00034
Br22 -0.00095 0.00020 -0.00110
Br23 0.00074 0.00101 -0.00011
Br24 0.00030 -0.00011 0.00045
Br25 0.00047 -0.00024 0.00022
Br26 0.00095 -0.00065 0.00044
Br27 0.00046 -0.00001 0.00008
Br28 -0.00061 0.00085 -0.00035
Br29 0.00136 -0.00039 0.00043
Br30 0.00138 -0.00140 0.00021
Br31 -0.00057 0.00084 -0.00013
Br32 -0.00060 0.00138 -0.00093
Br33 -0.00053 0.00065 -0.00126
Br34 -0.00094 0.00016 -0.00166
Br35 0.00195 0.00205 -0.00029
Br36 -0.00055 0.00014 0.00019
Br37 -0.00005 0.00097 -0.00075
Br38 0.00040 -0.00041 -0.00064
Br39 -0.00059 -0.00114 0.00267
Br40 0.00093 -0.00040 0.00058
Br41 0.00052 -0.00099 -0.00008
Br42 -0.00079 0.00098 -0.00017
Y1 -0.00219 0.00171 0.00197
Y2 -0.00078 0.00053 0.00171
Y3 0.01170 -0.00566 -0.00967
Y4 0.00248 0.00444 -0.00560
Y5 0.00012 -0.00008 0.00000
Y6 0.00080 -0.00069 -0.00154
Y7 -0.00051 -0.00061 0.00153
Y8 0.00071 -0.00126 0.00070
Y9 -0.00087 0.00039 -0.00188
Y10 0.00063 0.00035 0.00162
Y11 -0.00032 0.00020 -0.00017
Y12 0.00111 0.00041 0.00157
Ag1 0.00027 0.00168 -0.00138
Ag2 -0.00048 0.00021 0.00050
Au1 -0.00018 -0.00017 0.00125
Au2 -0.00178 -0.00002 -0.00081

Br15 moved by 0.01500 0.00005 0.00001
K1 0.01111 -0.00483 -0.00167
K2 0.00436 0.00361 0.00857
Br1 0.00047 -0.00007 0.00088
Br2 0.00085 -0.00242 -0.00159
Br3 -0.00108 0.00074 -0.00053
Br4 0.00028 0.00088 -0.00045
Br5 -0.00064 0.00105 -0.00121
Br6 -0.00096 0.00036 -0.00021
Br7 0.00007 0.00104 -0.00085
Br8 0.00442 -0.00110 0.00093
Br9 0.00027 -0.00085 0.00089
Br10 0.00052 -0.00020 0.00033
Br11 0.00092 -0.00018 0.00087
Br12 0.00214 -0.00025 0.00056
Br13 0.00095 -0.00105 0.00021
Br14 -0.00035 0.00051 -0.00017
Br15 -0.03519 -0.01894 0.00536
Br16 0.00112 -0.00049 -0.00023
Br17 -0.00254 -0.00109 0.00040
Br18 0.00121 0.00122 -0.00036
Br19 -0.00042 0.00051 -0.00078
Br20 -0.00141 -0.00015 0.00020
Br21 0.00006 0.00062 -0.00028
Br22 -0.00070 0.00024 -0.00073
Br23 -0.00014 -0.00061 0.00036
Br24 0.00054 0.00019 0.00074
Br25 0.00054 -0.00025 0.00025
Br26 0.00100 -0.00054 0.00075
Br27 0.00091 -0.00003 0.00002
Br28 -0.00026 0.00135 -0.00042
Br29 0.00108 -0.00049 0.00062
Br30 0.00134 -0.00140 0.00017
Br31 -0.00098 0.00108 0.00070
Br32 -0.00066 0.00132 -0.00093
Br33 0.00149 0.00343 -0.00138
Br34 -0.00269 -0.00051 -0.00099
Br35 0.00038 0.00071 -0.00067
Br36 -0.00029 -0.00006 -0.00022
Br37 0.00283 0.00495 0.00174
Br38 0.00275 0.00045 -0.00459
Br39 0.00026 -0.00155 0.00113
Br40 0.00095 -0.00055 0.00011
Br41 0.00070 -0.00104 -0.00034
Br42 -0.00065 0.00105 -0.00043
Y1 -0.00302 -0.00068 0.00057
Y2 0.00093 -0.00055 -0.00049
Y3 -0.00195 0.00060 -0.00101
Y4 0.00050 0.00031 0.00037
Y5 -0.00003 0.00012 -0.00034
Y6 0.00110 -0.00147 -0.00049
Y7 -0.00109 -0.00112 0.00063
Y8 -0.00044 -0.00355 0.00017
Y9 -0.00087 0.00086 0.00005
Y10 0.01044 0.01620 -0.00845
Y11 -0.00079 0.00030 0.00025
Y12 0.00232 0.00052 0.00267
Ag1 0.00080 0.00186 -0.00129
Ag2 -0.00058 0.00007 -0.00005
Au1 -0.00014 -0.00008 0.00130
Au2 -0.00169 -0.00010 -0.00064

Br15 moved by -0.01500 -0.00005 -0.00001
K1 -0.00987 0.00539 0.00144
K2 -0.00464 -0.00511 -0.00760
Br1 0.00058 -0.00021 0.00068
Br2 -0.00029 -0.00040 0.00193
Br3 -0.00099 0.00062 -0.00053
Br4 0.00023 0.00126 -0.00046
Br5 -0.00012 0.00138 -0.00074
Br6 -0.00085 0.00035 -0.00007
Br7 -0.00049 0.00068 -0.00104
Br8 -0.00514 0.00134 -0.00119
Br9 0.00104 -0.00035 0.00069
Br10 0.00062 -0.00019 0.00042
Br11 0.00042 -0.00055 0.00078
Br12 -0.00038 -0.00036 0.00111
Br13 0.00081 -0.00108 0.00024
Br14 -0.00042 0.00067 -0.00001
Br15 0.03495 0.01798 -0.00339
Br16 0.00035 -0.00099 -0.00034
Br17 0.00135 0.00222 -0.00117
Br18 -0.00187 -0.00051 -0.00071
Br19 -0.00021 0.00029 -0.00048
Br20 -0.00077 -0.00079 -0.00031
Br21 0.00000 0.00058 -0.00020
Br22 -0.00094 0.00024 -0.00068
Br23 -0.00015 -0.00081 0.00040
Br24 0.00024 -0.00060 -0.00027
Br25 0.00044 -0.00033 0.00036
Br26 0.00081 -0.00061 0.00074
Br27 0.00002 -0.00011 0.00030
Br28 -0.00103 0.00035 -0.00011
Br29 0.00120 -0.00063 0.00063
Br30 0.00132 -0.00145 0.00023
Br31 -0.00095 0.00092 -0.00006
Br32 -0.00072 0.00125 -0.00090
Br33 -0.00247 -0.00218 -0.00082
Br34 0.00079 0.00103 -0.00169
Br35 -0.00056 0.00061 0.00015
Br36 -0.00054 0.00014 0.00026
Br37 -0.00293 -0.00507 -0.00079
Br38 -0.00173 -0.00114 0.00423
Br39 -0.00003 -0.00165 0.00115
Br40 0.00072 -0.00034 0.00056
Br41 0.00037 -0.00088 0.00024
Br42 -0.00087 0.00087 0.00021
Y1 0.00138 0.00101 -0.00065
Y2 0.00012 -0.00047 -0.00034
Y3 0.00048 0.00075 -0.00017
Y4 0.00007 0.00022 -0.00001
Y5 0.00026 0.00020 -0.00055
Y6 0.00084 -0.00039 -0.00006
Y7 -0.00022 -0.00071 0.00071
Y8 0.00193 0.00145 0.00116
Y9 0.00036 -0.00018 -0.00125
Y10 -0.00940 -0.01530 0.01047
Y11 0.00004 0.00026 -0.00065
Y12 -0.00087 -0.00043 -0.00150
Ag1 -0.00017 0.00144 -0.00114
Ag2 -0.00015 0.00032 0.00026
Au1 -0.00022 -0.00004 0.00126
Au2 -0.00173 0.00000 -0.00074

Br15 moved by 0.00374 0.01453 0.00002
K1 -0.00256 0.00424 0.00047
K2 0.00511 0.00409 0.00899
Br1 0.00060 0.00030 0.00088
Br2 0.00008 -0.00215 0.00065
Br3 -0.00101 0.00084 -0.00064
Br4 0.00005 0.00078 -0.00011
Br5 -0.00064 0.00076 -0.00126
Br6 -0.00085 0.00031 -0.00032
Br7 0.00007 0.00117 -0.00078
Br8 -0.00049 0.00001 -0.00031
Br9 0.00032 -0.00122 0.00129
Br10 0.00049 -0.00020 0.00018
Br11 0.00089 0.00034 0.00078
Br12 0.00177 -0.00028 0.00041
Br13 0.00090 -0.00098 0.00009
Br14 -0.00035 0.00043 -0.00024
Br15 -0.02563 -0.08208 0.02508
Br16 0.00118 -0.00009 -0.00005
Br17 -0.00424 0.00610 0.00143
Br18 0.00085 0.00037 -0.00026
Br19 -0.00051 0.00214 -0.00278
Br20 -0.00112 0.00023 0.00055
Br21 0.00003 0.00065 -0.00034
Br22 -0.00077 0.00036 -0.00063
Br23 -0.00008 -0.00029 0.00015
Br24 0.00064 0.00049 0.00109
Br25 0.00049 -0.00025 0.00019
Br26 0.00074 -0.00028 0.00071
Br27 0.00091 0.00061 -0.00006
Br28 -0.00066 0.00350 -0.00049
Br29 0.00111 -0.00037 0.00061
Br30 0.00133 -0.00128 0.00009
Br31 -0.00085 0.00104 0.00097
Br32 -0.00067 0.00142 -0.00096
Br33 0.00369 0.00835 -0.00184
Br34 -0.00175 -0.00098 -0.00499
Br35 -0.00001 0.00023 -0.00025
Br36 -0.00035 -0.00007 -0.00015
Br37 0.00489 0.00597 0.00308
Br38 0.00264 -0.00194 -0.00335
Br39 -0.00007 -0.00186 0.00093
Br40 0.00096 -0.00057 0.00020
Br41 0.00082 -0.00118 -0.00035
Br42 -0.00051 0.00092 -0.00041
Y1 -0.00208 -0.00140 -0.00072
Y2 0.00064 -0.00055 -0.00080
Y3 -0.00113 0.00171 0.00058
Y4 0.00095 0.00043 0.00148
Y5 0.00018 -0.00006 -0.00004
Y6 0.00045 -0.00294 -0.00065
Y7 0.00007 -0.00251 0.00029
Y8 -0.00220 -0.00606 -0.00090
Y9 -0.00056 0.00121 -0.00052
Y10 0.01804 0.05692 -0.02763
Y11 -0.00079 0.00041 0.00028
Y12 0.00082 0.00195 0.00254
Ag1 0.00056 0.00169 -0.00280
Ag2 -0.00058 -0.00004 -0.00019
Au1 -0.00010 -0.00012 0.00131
Au2 -0.00169 -0.00023 -0.00050

Br15 moved by -0.00374 -0.01453 -0.00002
K1 0.00319 -0.00331 -0.00055
K2 -0.00525 -0.00562 -0.00787
Br1 0.00045 -0.00056 0.00068
Br2 0.00045 -0.00063 -0.00027
Br3 -0.00106 0.00051 -0.00042
Br4 0.00046 0.00136 -0.00080
Br5 -0.00012 0.00166 -0.00068
Br6 -0.00096 0.00041 0.00005
Br7 -0.00049 0.00054 -0.00112
Br8 -0.00002 0.00018 0.00009
Br9 0.00099 0.00002 0.00029
Br10 0.00065 -0.00019 0.00058
Br11 0.00044 -0.00109 0.00086
Br12 -0.00002 -0.00034 0.00126
Br13 0.00085 -0.00115 0.00036
Br14 -0.00043 0.00075 0.00006
Br15 0.02713 0.08418 -0.02553
Br16 0.00030 -0.00139 -0.00053
Br17 0.00313 -0.00508 -0.00221
Br18 -0.00154 0.00031 -0.00083
Br19 -0.00012 -0.00130 0.00147
Br20 -0.00106 -0.00117 -0.00067
Br21 0.00003 0.00055 -0.00014
Br22 -0.00088 0.00013 -0.00077
Br23 -0.00021 -0.00113 0.00061
Br24 0.00013 -0.00090 -0.00063
Br25 0.00049 -0.00032 0.00042
Br26 0.00106 -0.00087 0.00078
Br27 0.00000 -0.00074 0.00039
Br28 -0.00065 -0.00176 -0.00004
Br29 0.00117 -0.00076 0.00064
Br30 0.00133 -0.00156 0.00031
Br31 -0.00108 0.00096 -0.00032
Br32 -0.00071 0.00115 -0.00087
Br33 -0.00474 -0.00726 -0.00035
Br34 -0.00012 0.00153 0.00232
Br35 -0.00018 0.00109 -0.00026
Br36 -0.00049 0.00016 0.00020
Br37 -0.00507 -0.00611 -0.00217
Br38 -0.00158 0.00131 0.00292
Br39 0.00031 -0.00134 0.00135
Br40 0.00071 -0.00031 0.00048
Br41 0.00026 -0.00074 0.00025
Br42 -0.00101 0.00101 0.00019
Y1 0.00042 0.00178 0.00065
Y2 0.00042 -0.00046 -0.00003
Y3 -0.00034 -0.00035 -0.00178
Y4 -0.00036 0.00011 -0.00113
Y5 0.00005 0.00037 -0.00086
Y6 0.00148 0.00108 0.00011
Y7 -0.00136 0.00069 0.00105
Y8 0.00372 0.00396 0.00230
Y9 0.00007 -0.00055 -0.00071
Y10 -0.01845 -0.05925 0.03177
Y11 0.00003 0.00015 -0.00069
Y12 0.00064 -0.00186 -0.00137
Ag1 0.00005 0.00159 0.00038
Ag2 -0.00015 0.00044 0.00038
Au1 -0.00026 0.00000 0.00124
Au2 -0.00173 0.00014 -0.00089

Br15 moved by 0.00167 0.00175 0.01480
K1 -0.00050 0.00097 0.00085
K2 0.00988 0.00813 0.01871
Br1 0.00059 -0.00005 0.00099
Br2 -0.00204 0.00073 0.00413
Br3 -0.00116 0.00066 -0.00024
Br4 0.00022 0.00137 -0.00044
Br5 -0.00018 0.00144 -0.00048
Br6 -0.00088 0.00051 0.00042
Br7 -0.00018 0.00091 -0.00125
Br8 0.00143 -0.00050 -0.00027
Br9 0.00072 -0.00040 0.00124
Br10 0.00057 -0.00002 0.00095
Br11 0.00064 -0.00039 0.00053
Br12 0.00075 -0.00048 0.00066
Br13 0.00080 -0.00118 0.00036
Br14 -0.00052 0.00043 -0.00010
Br15 -0.00183 0.01240 -0.04358
Br16 0.00119 -0.00072 -0.00076
Br17 -0.00024 0.00123 -0.00213
Br18 0.00011 0.00066 -0.00116
Br19 -0.00019 -0.00097 0.00117
Br20 -0.00113 -0.00049 -0.00023
Br21 0.00007 0.00056 -0.00006
Br22 -0.00089 0.00023 -0.00083
Br23 -0.00011 -0.00087 0.00071
Br24 0.00039 -0.00014 0.00009
Br25 0.00052 -0.00035 0.00056
Br26 0.00100 -0.00063 0.00062
Br27 0.00059 0.00005 -0.00008
Br28 -0.00050 0.00122 -0.00049
Br29 0.00119 -0.00052 0.00072
Br30 0.00135 -0.00159 0.00037
Br31 -0.00082 0.00120 0.00076
Br32 -0.00066 0.00127 -0.00087
Br33 -0.00166 -0.00147 -0.00072
Br34 -0.00167 -0.00189 0.00342
Br35 -0.00022 0.00068 -0.00014
Br36 -0.00062 0.00025 0.00066
Br37 0.00185 0.00351 -0.00064
Br38 -0.00164 -0.00124 0.00139
Br39 0.00009 -0.00168 0.00136
Br40 0.00072 -0.00024 0.00100
Br41 0.00006 -0.00097 0.00034
Br42 -0.00121 0.00075 0.00036
Y1 -0.00150 0.00042 0.00189
Y2 0.00035 -0.00111 -0.00179
Y3 -0.00081 0.00080 -0.00120
Y4 -0.00002 0.00032 -0.00119
Y5 0.00001 0.00039 -0.00075
Y6 0.00136 -0.00056 -0.00064
Y7 -0.00076 -0.00102 0.00140
Y8 0.00074 -0.00203 0.00262
Y9 0.00095 -0.00058 -0.00193
Y10 -0.00637 -0.01950 0.01783
Y11 0.00005 0.00022 -0.00140
Y12 0.00228 -0.00058 -0.00184
Ag1 0.00028 0.00082 -0.00122
Ag2 -0.00050 0.00002 0.00012
Au1 -0.00025 -0.00004 0.00119
Au2 -0.00170 0.00010 -0.00100

Br15 moved by -0.00167 -0.00175 -0.01480
K1 0.00109 -0.00004 -0.00092
K2 -0.00965 -0.00924 -0.01717
Br1 0.00046 -0.00022 0.00057
Br2 0.00267 -0.00359 -0.00392
Br3 -0.00091 0.00069 -0.00081
Br4 0.00029 0.00077 -0.00047
Br5 -0.00059 0.00099 -0.00147
Br6 -0.00093 0.00020 -0.00070
Br7 -0.00025 0.00081 -0.00064
Br8 -0.00198 0.00070 0.00007
Br9 0.00058 -0.00080 0.00034
Br10 0.00057 -0.00036 -0.00019
Br11 0.00069 -0.00035 0.00111
Br12 0.00099 -0.00013 0.00103
Br13 0.00094 -0.00095 0.00008
Br14 -0.00026 0.00076 -0.00007
Br15 0.00173 -0.01401 0.04512
Br16 0.00027 -0.00075 0.00018
Br17 -0.00094 -0.00008 0.00138
Br18 -0.00080 0.00003 0.00008
Br19 -0.00043 0.00182 -0.00248
Br20 -0.00105 -0.00045 0.00012
Br21 0.00000 0.00063 -0.00043
Br22 -0.00076 0.00026 -0.00058
Br23 -0.00017 -0.00055 0.00005
Br24 0.00038 -0.00027 0.00038
Br25 0.00045 -0.00022 0.00004
Br26 0.00081 -0.00052 0.00086
Br27 0.00033 -0.00018 0.00041
Br28 -0.00078 0.00049 -0.00003
Br29 0.00107 -0.00060 0.00052
Br30 0.00131 -0.00126 0.00004
Br31 -0.00111 0.00081 -0.00012
Br32 -0.00071 0.00130 -0.00096
Br33 0.00070 0.00272 -0.00147
Br34 -0.00022 0.00234 -0.00598
Br35 0.00003 0.00065 -0.00036
Br36 -0.00021 -0.00017 -0.00062
Br37 -0.00194 -0.00357 0.00162
Br38 0.00268 0.00056 -0.00183
Br39 0.00016 -0.00151 0.00092
Br40 0.00095 -0.00065 -0.00033
Br41 0.00101 -0.00094 -0.00044
Br42 -0.00031 0.00117 -0.00058
Y1 -0.00013 -0.00007 -0.00197
Y2 0.00071 0.00009 0.00096
Y3 -0.00064 0.00055 0.00001
Y4 0.00060 0.00021 0.00154
Y5 0.00021 -0.00007 -0.00014
Y6 0.00058 -0.00131 0.00008
Y7 -0.00055 -0.00081 -0.00005
Y8 0.00075 -0.00008 -0.00129
Y9 -0.00148 0.00128 0.00072
Y10 0.00712 0.02034 -0.01610
Y11 -0.00081 0.00034 0.00101
Y12 -0.00081 0.00067 0.00302
Ag1 0.00034 0.00249 -0.00122
Ag2 -0.00023 0.00038 0.00008
Au1 -0.00010 -0.00008 0.00136
Au2 -0.00171 -0.00019 -0.00038

Br16 moved by 0.01500 0.00005 0.00001
K1 0.00082 0.00052 -0.00001
K2 0.00645 0.00899 -0.00283
Br1 0.00055 -0.00030 0.00100
Br2 0.00013 -0.00145 0.00019
Br3 -0.00110 0.00075 -0.00053
Br4 0.00014 0.00114 -0.00049
Br5 -0.00028 0.00132 -0.00102
Br6 -0.00082 0.00034 -0.00039
Br7 0.00964 0.00031 0.00024
Br8 0.00374 -0.00256 -0.00426
Br9 0.00119 -0.00047 0.00065
Br10 0.00071 -0.00024 0.00010
Br11 0.00755 0.00283 -0.00262
Br12 -0.00049 -0.00063 -0.00049
Br13 0.00117 -0.00097 -0.00013
Br14 -0.00005 0.00061 -0.00055
Br15 0.00053 -0.00031 0.00138
Br16 -0.06894 0.02404 0.00329
Br17 -0.00079 0.00047 -0.00025
Br18 -0.00219 -0.00285 0.00029
Br19 -0.00016 0.00059 -0.00065
Br20 -0.00007 -0.00195 0.00329
Br21 0.00005 0.00060 -0.00018
Br22 -0.00058 0.00047 -0.00024
Br23 0.00005 -0.00056 0.00045
Br24 0.00082 -0.00025 0.00040
Br25 0.00054 -0.00024 0.00042
Br26 0.00303 0.00276 0.00270
Br27 0.00119 0.00016 -0.00004
Br28 0.00226 0.00003 -0.00043
Br29 0.00113 -0.00043 0.00003
Br30 0.00123 -0.00145 0.00026
Br31 -0.00095 0.00127 0.00009
Br32 -0.00094 0.00120 -0.00092
Br33 0.00054 -0.00200 -0.00076
Br34 -0.00068 0.00052 -0.00146
Br35 -0.00029 0.00039 -0.00044
Br36 -0.00039 -0.00002 -0.00006
Br37 0.00011 -0.00029 0.00073
Br38 0.00092 -0.00068 -0.00021
Br39 -0.00014 -0.00177 0.00078
Br40 0.00077 -0.00045 0.00021
Br41 0.00068 -0.00103 -0.00006
Br42 -0.00061 0.00092 -0.00017
Y1 0.03317 -0.02382 -0.01573
Y2 0.00002 -0.00088 0.00052
Y3 0.00010 0.00122 0.00175
Y4 -0.00039 0.00001 0.00073
Y5 0.00031 0.00030 -0.00102
Y6 0.00033 -0.00125 -0.00112
Y7 -0.00349 -0.00371 -0.00013
Y8 -0.00102 0.00008 -0.00029
Y9 0.00001 0.00049 -0.00030
Y10 0.00028 0.00130 0.00058
Y11 -0.00052 0.00033 -0.00018
Y12 0.00002 -0.00001 0.00055
Ag1 0.00054 0.00184 -0.00137
Ag2 0.00571 -0.00487 0.01801
Au1 0.00018 -0.00030 0.00129
Au2 -0.00172 -0.00003 -0.00062

Br16 moved by -0.01500 -0.00005 -0.00001
K1 -0.00020 0.00037 -0.00006
K2 -0.00689 -0.01096 0.00373
Br1 0.00050 0.00003 0.00055
Br2 0.00043 -0.00136 0.00016
Br3 -0.00097 0.00060 -0.00053
Br4 0.00037 0.00100 -0.00043
Br5 -0.00048 0.00111 -0.00092
Br6 -0.00099 0.00038 0.00011
Br7 -0.00991 0.00137 -0.00209
Br8 -0.00424 0.00275 0.00402
Br9 0.00012 -0.00073 0.00094
Br10 0.00043 -0.00015 0.00066
Br11 -0.00609 -0.00352 0.00414
Br12 0.00222 0.00003 0.00219
Br13 0.00058 -0.00115 0.00057
Br14 -0.00072 0.00058 0.00037
Br15 -0.00023 -0.00103 0.00062
Br16 0.06906 -0.02383 -0.00331
Br17 -0.00038 0.00063 -0.00052
Br18 0.00148 0.00357 -0.00136
Br19 -0.00047 0.00022 -0.00062
Br20 -0.00210 0.00102 -0.00344
Br21 0.00002 0.00060 -0.00030
Br22 -0.00108 0.00002 -0.00116
Br23 -0.00034 -0.00086 0.00031
Br24 -0.00005 -0.00017 0.00006
Br25 0.00043 -0.00033 0.00019
Br26 -0.00123 -0.00387 -0.00117
Br27 -0.00027 -0.00029 0.00037
Br28 -0.00364 0.00170 -0.00010
Br29 0.00115 -0.00069 0.00122
Br30 0.00143 -0.00139 0.00014
Br31 -0.00095 0.00076 0.00052
Br32 -0.00044 0.00137 -0.00091
Br33 -0.00154 0.00326 -0.00143
Br34 -0.00121 0.00000 -0.00118
Br35 0.00010 0.00093 -0.00007
Br36 -0.00045 0.00010 0.00010
Br37 -0.00018 0.00026 0.00023
Br38 0.00013 0.00003 -0.00021
Br39 0.00038 -0.00143 0.00150
Br40 0.00090 -0.00043 0.00046
Br41 0.00039 -0.00088 -0.00003
Br42 -0.00091 0.00100 -0.00005
Y1 -0.03354 0.02280 0.01462
Y2 0.00100 -0.00013 -0.00135
Y3 -0.00155 0.00013 -0.00292
Y4 0.00096 0.00051 -0.00037
Y5 -0.00007 0.00002 0.00014
Y6 0.00161 -0.00060 0.00058
Y7 0.00224 0.00187 0.00144
Y8 0.00253 -0.00220 0.00166
Y9 -0.00052 0.00019 -0.00090
Y10 0.00058 -0.00025 0.00138
Y11 -0.00023 0.00023 -0.00022
Y12 0.00144 0.00010 0.00060
Ag1 0.00008 0.00146 -0.00105
Ag2 -0.00648 0.00514 -0.01735
Au1 -0.00054 0.00019 0.00125
Au2 -0.00169 -0.00006 -0.00076

Br16 moved by 0.00374 0.01453 0.00002
K1 -0.00001 -0.00024 -0.00057
K2 0.01097 0.01739 -0.00485
Br1 0.00055 0.00000 0.00071
Br2 0.00032 -0.00124 0.00027
Br3 -0.00100 0.00063 -0.00046
Br4 0.00031 0.00126 -0.00050
Br5 -0.00036 0.00120 -0.00105
Br6 -0.00098 0.00026 -0.00008
Br7 -0.00056 -0.00054 -0.00159
Br8 -0.00186 0.00171 0.00184
Br9 0.00078 -0.00073 0.00054
Br10 0.00062 -0.00030 0.00044
Br11 0.00447 -0.00088 -0.00148
Br12 0.00026 0.00026 0.00275
Br13 0.00071 -0.00129 0.00042
Br14 -0.00069 0.00055 0.00022
Br15 0.00049 0.00001 0.00101
Br16 0.00702 -0.05230 0.00369
Br17 -0.00069 0.00078 -0.00031
Br18 -0.00277 0.00620 -0.00029
Br19 -0.00038 0.00022 -0.00059
Br20 -0.00227 0.00035 -0.00278
Br21 0.00029 0.00084 -0.00003
Br22 -0.00058 0.00016 -0.00058
Br23 -0.00028 -0.00088 0.00036
Br24 0.00035 -0.00019 0.00012
Br25 0.00076 0.00016 0.00041
Br26 0.00564 0.00358 0.00390
Br27 0.00050 0.00024 0.00001
Br28 -0.00043 0.00079 -0.00026
Br29 0.00079 -0.00085 0.00103
Br30 0.00125 -0.00131 0.00034
Br31 0.00004 0.00179 -0.00127
Br32 -0.00069 0.00122 -0.00085
Br33 -0.00183 0.00354 -0.00115
Br34 -0.00075 0.00061 -0.00145
Br35 -0.00001 0.00088 -0.00007
Br36 -0.00042 0.00014 0.00012
Br37 0.00006 0.00036 0.00040
Br38 0.00041 -0.00012 -0.00028
Br39 0.00027 -0.00144 0.00144
Br40 0.00080 -0.00036 0.00039
Br41 0.00062 -0.00087 -0.00011
Br42 -0.00071 0.00111 -0.00018
Y1 -0.01443 0.01780 0.00770
Y2 0.00030 0.00055 -0.00010
Y3 -0.00042 0.00034 -0.00212
Y4 0.00050 0.00059 -0.00018
Y5 -0.00067 -0.00039 -0.00204
Y6 0.00120 -0.00056 0.00010
Y7 -0.00223 -0.00048 0.00074
Y8 0.00112 -0.00160 0.00107
Y9 -0.00037 -0.00009 -0.00080
Y10 0.00011 -0.00138 0.00117
Y11 -0.00044 -0.00009 -0.00028
Y12 0.00050 -0.00014 0.00102
Ag1 0.00025 0.00145 -0.00113
Ag2 -0.00437 0.00111 -0.00572
Au1 -0.00031 0.00022 0.00171
Au2 -0.00173 -0.00002 -0.00077

Br16 moved by -0.00374 -0.01453 -0.00002
K1 0.00063 0.00113 0.00050
K2 -0.01193 -0.01983 0.00597
Br1 0.00050 -0.00028 0.00085
Br2 0.00024 -0.00156 0.00008
Br3 -0.00107 0.00072 -0.00060
Br4 0.00020 0.00088 -0.00041
Br5 -0.00040 0.00123 -0.00090
Br6 -0.00083 0.00045 -0.00020
Br7 0.00006 0.00226 -0.00030
Br8 0.00129 -0.00151 -0.00203
Br9 0.00052 -0.00047 0.00104
Br10 0.00052 -0.00008 0.00032
Br11 -0.00310 0.00012 0.00309
Br12 0.00148 -0.00086 -0.00106
Br13 0.00104 -0.00084 0.00003
Br14 -0.00010 0.00064 -0.00040
Br15 -0.00018 -0.00134 0.00099
Br16 -0.00524 0.05138 -0.00434
Br17 -0.00048 0.00034 -0.00046
Br18 0.00216 -0.00564 -0.00080
Br19 -0.00024 0.00058 -0.00067
Br20 0.00008 -0.00129 0.00264
Br21 -0.00023 0.00035 -0.00045
Br22 -0.00106 0.00033 -0.00082
Br23 -0.00001 -0.00054 0.00040
Br24 0.00042 -0.00022 0.00034
Br25 0.00022 -0.00073 0.00021
Br26 -0.00370 -0.00463 -0.00230
Br27 0.00042 -0.00038 0.00032
Br28 -0.00086 0.00090 -0.00026
Br29 0.00148 -0.00028 0.00022
Br30 0.00142 -0.00153 0.00007
Br31 -0.00196 0.00023 0.00189
Br32 -0.00068 0.00134 -0.00097
Br33 0.00078 -0.00227 -0.00103
Br34 -0.00114 -0.00009 -0.00120
Br35 -0.00018 0.00045 -0.00044
Br36 -0.00041 -0.00005 -0.00008
Br37 -0.00013 -0.00039 0.00055
Br38 0.00065 -0.00053 -0.00015
Br39 -0.00002 -0.00175 0.00085
Br40 0.00087 -0.00053 0.00028
Br41 0.00046 -0.00104 0.00001
Br42 -0.00081 0.00081 -0.00005
Y1 0.01311 -0.01737 -0.00793
Y2 0.00074 -0.00156 -0.00073
Y3 -0.00104 0.00100 0.00092
Y4 0.00008 -0.00006 0.00053
Y5 0.00089 0.00071 0.00113
Y6 0.00074 -0.00128 -0.00064
Y7 0.00091 -0.00131 0.00060
Y8 0.00039 -0.00051 0.00029
Y9 -0.00014 0.00077 -0.00040
Y10 0.00076 0.00242 0.00080
Y11 -0.00032 0.00064 -0.00012
Y12 0.00097 0.00022 0.00013
Ag1 0.00036 0.00185 -0.00129
Ag2 0.00360 -0.00060 0.00576
Au1 -0.00005 -0.00034 0.00084
Au2 -0.00168 -0.00007 -0.00062

Br16 moved by 0.00167 0.00175 0.01480
K1 0.00008 -0.00019 0.00004
K2 -0.00149 -0.00224 0.00151
Br1 0.00053 -0.00025 0.00129
Br2 0.00030 -0.00124 0.00039
Br3 -0.00119 0.00072 -0.00003
Br4 0.00023 0.00097 -0.00026
Br5 -0.00084 0.00084 -0.00089
Br6 -0.00115 0.00056 0.00074
Br7 0.00667 -0.00034 -0.00428
Br8 -0.00261 0.00186 0.00286
Br9 0.00050 -0.00087 0.00077
Br10 0.00027 0.00001 0.00125
Br11 -0.00415 -0.00265 0.00056
Br12 -0.00073 0.00191 0.00455
Br13 0.00038 -0.00124 0.00072
Br14 -0.00106 0.00061 0.00058
Br15 0.00028 -0.00033 0.00053
Br16 -0.00159 -0.00145 -0.05445
Br17 -0.00047 0.00057 -0.00069
Br18 -0.00009 0.00187 -0.00291
Br19 -0.00018 0.00044 -0.00021
Br20 0.00198 -0.00395 0.00641
Br21 0.00025 0.00070 0.00003
Br22 -0.00071 0.00013 -0.00112
Br23 0.00006 -0.00067 0.00092
Br24 0.00045 -0.00021 0.00023
Br25 0.00075 -0.00004 0.00054
Br26 0.00565 0.00376 0.00194
Br27 0.00069 0.00001 -0.00032
Br28 -0.00004 0.00098 -0.00082
Br29 0.00027 -0.00054 0.00193
Br30 0.00131 -0.00124 0.00041
Br31 -0.00308 -0.00219 0.00493
Br32 -0.00085 0.00126 -0.00112
Br33 -0.00097 0.00133 -0.00168
Br34 -0.00104 0.00012 -0.00177
Br35 0.00008 0.00111 0.00006
Br36 -0.00039 0.00019 0.00050
Br37 -0.00007 0.00001 0.00015
Br38 0.00048 -0.00050 -0.00073
Br39 0.00040 -0.00126 0.00189
Br40 0.00105 -0.00039 0.00094
Br41 0.00054 -0.00107 -0.00002
Br42 -0.00082 0.00094 -0.00008
Y1 -0.01043 0.00980 0.01054
Y2 0.00285 -0.00066 -0.00260
Y3 0.00054 -0.00044 -0.00341
Y4 0.00082 0.00014 -0.00161
Y5 -0.00074 -0.00036 -0.00188
Y6 0.00068 -0.00124 -0.00202
Y7 -0.00137 -0.00125 0.00510
Y8 0.00023 -0.00071 0.00222
Y9 -0.00045 -0.00003 -0.00180
Y10 0.00026 0.00011 0.00232
Y11 -0.00061 0.00030 -0.00095
Y12 0.00104 0.00061 0.00118
Ag1 0.00037 0.00180 -0.00127
Ag2 0.00896 -0.00620 0.02771
Au1 -0.00004 0.00000 0.00217
Au2 -0.00176 0.00005 -0.00101

Br16 moved by -0.00167 -0.00175 -0.01480
K1 0.00054 0.00109 -0.00012
K2 0.00125 0.00072 -0.00076
Br1 0.00052 -0.00002 0.00026
Br2 0.00026 -0.00156 -0.00003
Br3 -0.00088 0.00063 -0.00102
Br4 0.00029 0.00116 -0.00065
Br5 0.00008 0.00159 -0.00106
Br6 -0.00066 0.00015 -0.00102
Br7 -0.00703 0.00205 0.00236
Br8 0.00204 -0.00166 -0.00306
Br9 0.00080 -0.00034 0.00080
Br10 0.00087 -0.00039 -0.00049
Br11 0.00551 0.00191 0.00110
Br12 0.00252 -0.00258 -0.00294
Br13 0.00137 -0.00088 -0.00028
Br14 0.00029 0.00058 -0.00076
Br15 0.00002 -0.00100 0.00146
Br16 0.00167 0.00048 0.05213
Br17 -0.00070 0.00054 -0.00008
Br18 -0.00061 -0.00115 0.00184
Br19 -0.00044 0.00036 -0.00104
Br20 -0.00425 0.00314 -0.00674
Br21 -0.00019 0.00049 -0.00051
Br22 -0.00093 0.00035 -0.00029
Br23 -0.00034 -0.00075 -0.00016
Br24 0.00032 -0.00021 0.00024
Br25 0.00023 -0.00053 0.00007
Br26 -0.00376 -0.00483 -0.00045
Br27 0.00023 -0.00015 0.00065
Br28 -0.00125 0.00072 0.00029
Br29 0.00197 -0.00058 -0.00066
Br30 0.00135 -0.00161 0.00000
Br31 0.00112 0.00412 -0.00422
Br32 -0.00053 0.00130 -0.00072
Br33 -0.00002 -0.00015 -0.00051
Br34 -0.00085 0.00040 -0.00088
Br35 -0.00027 0.00021 -0.00058
Br36 -0.00045 -0.00011 -0.00046
Br37 0.00000 -0.00004 0.00081
Br38 0.00058 -0.00016 0.00030
Br39 -0.00016 -0.00194 0.00039
Br40 0.00062 -0.00049 -0.00027
Br41 0.00053 -0.00084 -0.00008
Br42 -0.00070 0.00098 -0.00014
Y1 0.00909 -0.00962 -0.01058
Y2 -0.00178 -0.00036 0.00177
Y3 -0.00202 0.00180 0.00223
Y4 -0.00025 0.00038 0.00195
Y5 0.00097 0.00068 0.00098
Y6 0.00126 -0.00060 0.00147
Y7 0.00006 -0.00056 -0.00374
Y8 0.00126 -0.00138 -0.00088
Y9 -0.00006 0.00071 0.00059
Y10 0.00061 0.00094 -0.00035
Y11 -0.00015 0.00025 0.00055
Y12 0.00043 -0.00053 -0.00001
Ag1 0.00024 0.00150 -0.00115
Ag2 -0.00866 0.00600 -0.02561
Au1 -0.00031 -0.00010 0.00042
Au2 -0.00165 -0.00014 -0.00037

Br17 moved by 0.01500 0.00005 0.00001
K1 0.00686 0.01066 -0.00310
K2 0.00037 -0.00068 0.00046
Br1 0.00027 -0.00025 0.00098
Br2 0.00004 -0.00109 -0.00034
Br3 -0.00110 0.00071 -0.00055
Br4 0.00148 0.00104 -0.00227
Br5 -0.00065 0.00101 -0.00135
Br6 -0.00100 0.00033 -0.00030
Br7 -0.00007 0.00062 -0.00071
Br8 0.00013 -0.00022 -0.00007
Br9 0.00045 -0.00089 0.00057
Br10 0.00060 -0.00026 0.00028
Br11 0.00168 -0.00294 0.00121
Br12 0.00113 -0.00004 0.00075
Br13 0.00105 -0.00110 0.00016
Br14 -0.00023 0.00051 -0.00011
Br15 -0.00178 -0.00396 0.00196
Br16 0.00053 -0.00079 -0.00014
Br17 -0.06491 0.02030 0.01660
Br18 -0.00002 0.00067 -0.00014
Br19 -0.00024 0.00045 -0.00049
Br20 0.00072 0.00269 0.00185
Br21 0.00016 0.00070 -0.00024
Br22 -0.00041 0.00020 -0.00052
Br23 -0.00013 -0.00071 0.00043
Br24 0.00067 0.00008 0.00077
Br25 0.00060 -0.00013 0.00024
Br26 0.00159 -0.00151 0.00294
Br27 0.00307 -0.00090 -0.00001
Br28 0.00011 0.00104 -0.00044
Br29 0.00099 -0.00056 0.00060
Br30 0.00126 -0.00133 0.00023
Br31 -0.00111 0.00096 0.00032
Br32 -0.00069 0.00120 -0.00081
Br33 0.00591 0.00380 -0.00457
Br34 -0.00220 -0.00019 -0.00282
Br35 0.00051 0.00086 -0.00036
Br36 -0.00020 0.00000 -0.00040
Br37 0.00839 -0.00019 0.00267
Br38 0.00436 -0.00289 -0.00457
Br39 0.00028 -0.00140 0.00108
Br40 0.00092 -0.00048 -0.00006
Br41 0.00092 -0.00095 -0.00056
Br42 -0.00042 0.00106 -0.00053
Y1 -0.00092 0.00100 -0.00052
Y2 0.00085 -0.00028 -0.00001
Y3 -0.00148 0.00053 -0.00067
Y4 0.00011 0.00031 0.00020
Y5 -0.00032 -0.00008 -0.00113
Y6 0.00118 -0.00072 -0.00078
Y7 -0.00249 0.00034 -0.00052
Y8 -0.00228 -0.00420 -0.00030
Y9 -0.00107 -0.00068 0.00073
Y10 0.03568 -0.02384 -0.01576
Y11 -0.00107 0.00009 0.00058
Y12 0.00150 0.00063 0.00318
Ag1 0.00250 0.00126 0.00565
Ag2 -0.00029 0.00038 0.00000
Au1 -0.00007 -0.00006 0.00131
Au2 -0.00171 -0.00008 -0.00058

Br17 moved by -0.01500 -0.00005 -0.00001
K1 -0.00612 -0.00941 0.00294
K2 -0.00066 -0.00094 0.00033
Br1 0.00077 -0.00002 0.00058
Br2 0.00049 -0.00174 0.00072
Br3 -0.00097 0.00065 -0.00050
Br4 -0.00099 0.00109 0.00136
Br5 -0.00011 0.00142 -0.00059
Br6 -0.00081 0.00038 0.00003
Br7 -0.00036 0.00110 -0.00118
Br8 -0.00068 0.00041 -0.00015
Br9 0.00086 -0.00031 0.00102
Br10 0.00054 -0.00012 0.00049
Br11 -0.00033 0.00214 0.00043
Br12 0.00061 -0.00057 0.00093
Br13 0.00070 -0.00102 0.00028
Br14 -0.00054 0.00068 -0.00007
Br15 0.00210 0.00261 0.00002
Br16 0.00094 -0.00068 -0.00044
Br17 0.06517 -0.02087 -0.01834
Br18 -0.00066 0.00003 -0.00094
Br19 -0.00038 0.00035 -0.00076
Br20 -0.00289 -0.00368 -0.00199
Br21 -0.00009 0.00050 -0.00024
Br22 -0.00124 0.00029 -0.00088
Br23 -0.00015 -0.00070 0.00034
Br24 0.00011 -0.00050 -0.00031
Br25 0.00037 -0.00045 0.00037
Br26 0.00021 0.00035 -0.00143
Br27 -0.00207 0.00075 0.00034
Br28 -0.00139 0.00066 -0.00009
Br29 0.00128 -0.00057 0.00065
Br30 0.00141 -0.00151 0.00017
Br31 -0.00083 0.00105 0.00032
Br32 -0.00069 0.00136 -0.00102
Br33 -0.00701 -0.00265 0.00250
Br34 0.00032 0.00070 0.00017
Br35 -0.00070 0.00047 -0.00016
Br36 -0.00064 0.00009 0.00045
Br37 -0.00864 0.00021 -0.00179
Br38 -0.00333 0.00224 0.00417
Br39 -0.00004 -0.00179 0.00120
Br40 0.00075 -0.00040 0.00074
Br41 0.00015 -0.00096 0.00047
Br42 -0.00110 0.00086 0.00031
Y1 -0.00071 -0.00065 0.00045
Y2 0.00021 -0.00074 -0.00083
Y3 0.00002 0.00082 -0.00050
Y4 0.00045 0.00021 0.00014
Y5 0.00055 0.00040 0.00023
Y6 0.00075 -0.00114 0.00021
Y7 0.00117 -0.00215 0.00185
Y8 0.00372 0.00213 0.00168
Y9 0.00059 0.00136 -0.00194
Y10 -0.03614 0.02634 0.01883
Y11 0.00032 0.00047 -0.00099
Y12 -0.00005 -0.00054 -0.00203
Ag1 -0.00179 0.00203 -0.00815
Ag2 -0.00044 0.00002 0.00020
Au1 -0.00028 -0.00006 0.00124
Au2 -0.00170 -0.00001 -0.00081

Br17 moved by 0.00374 0.01453 0.00002
K1 0.01197 0.02026 -0.00481
K2 -0.00047 -0.00156 -0.00013
Br1 0.00045 -0.00027 0.00094
Br2 0.00064 -0.00118 -0.00087
Br3 -0.00114 0.00075 -0.00033
Br4 -0.00111 0.00050 0.00107
Br5 -0.00022 0.00139 -0.00066
Br6 -0.00090 0.00045 -0.00005
Br7 -0.00015 0.00120 -0.00104
Br8 -0.00041 0.00031 -0.00019
Br9 0.00075 -0.00035 0.00100
Br10 0.00056 -0.00008 0.00051
Br11 -0.00060 0.00244 0.00068
Br12 0.00106 0.00006 0.00070
Br13 0.00092 -0.00092 0.00016
Br14 -0.00032 0.00069 -0.00014
Br15 -0.00198 0.00457 0.00135
Br16 0.00061 -0.00052 -0.00026
Br17 0.00317 -0.05138 -0.00380
Br18 0.00004 0.00113 -0.00055
Br19 -0.00002 0.00086 -0.00049
Br20 0.00409 0.00413 0.00270
Br21 -0.00006 0.00046 -0.00023
Br22 -0.00087 0.00025 -0.00083
Br23 0.00008 -0.00047 0.00058
Br24 0.00062 -0.00031 0.00030
Br25 0.00043 -0.00048 0.00039
Br26 0.00023 -0.00003 -0.00095
Br27 0.00069 -0.00019 0.00014
Br28 -0.00062 0.00115 -0.00045
Br29 0.00117 -0.00045 0.00063
Br30 0.00138 -0.00150 0.00022
Br31 -0.00091 0.00116 0.00041
Br32 -0.00068 0.00135 -0.00096
Br33 0.00295 -0.00006 -0.00348
Br34 -0.00162 0.00088 0.00065
Br35 0.00000 0.00051 -0.00057
Br36 -0.00045 -0.00005 0.00021
Br37 -0.00018 -0.00182 -0.00031
Br38 -0.00113 0.00127 0.00189
Br39 0.00005 -0.00169 0.00107
Br40 0.00083 -0.00050 0.00046
Br41 0.00020 -0.00098 0.00031
Br42 -0.00095 0.00070 0.00012
Y1 -0.00116 -0.00190 0.00023
Y2 0.00038 -0.00094 -0.00072
Y3 -0.00092 0.00052 -0.00009
Y4 0.00022 -0.00010 0.00006
Y5 0.00025 0.00055 -0.00011
Y6 0.00019 -0.00145 -0.00197
Y7 -0.00011 -0.00135 0.00122
Y8 -0.00111 -0.00035 0.00095
Y9 -0.00015 0.00194 -0.00067
Y10 -0.01425 0.01943 0.01035
Y11 -0.00019 0.00058 -0.00071
Y12 0.00116 -0.00030 -0.00118
Ag1 -0.00019 0.00183 -0.00344
Ag2 -0.00034 -0.00005 0.00020
Au1 -0.00017 -0.00008 0.00127
Au2 -0.00172 0.00000 -0.00080

Br17 moved by -0.00374 -0.01453 -0.00002
K1 -0.01066 -0.01847 0.00444
K2 0.00018 -0.00005 0.00092
Br1 0.00059 0.00000 0.00060
Br2 -0.00010 -0.00164 0.00123
Br3 -0.00093 0.00060 -0.00073
Br4 0.00162 0.00165 -0.00198
Br5 -0.00054 0.00103 -0.00129
Br6 -0.00091 0.00026 -0.00022
Br7 -0.00027 0.00052 -0.00086
Br8 -0.00013 -0.00012 -0.00003
Br9 0.00056 -0.00085 0.00058
Br10 0.00058 -0.00030 0.00025
Br11 0.00198 -0.00325 0.00096
Br12 0.00068 -0.00067 0.00098
Br13 0.00083 -0.00121 0.00029
Br14 -0.00046 0.00050 -0.00004
Br15 0.00222 -0.00580 0.00065
Br16 0.00086 -0.00096 -0.00032
Br17 -0.00460 0.05182 0.00315
Br18 -0.00072 -0.00045 -0.00053
Br19 -0.00061 -0.00006 -0.00078
Br20 -0.00642 -0.00521 -0.00292
Br21 0.00013 0.00073 -0.00025
Br22 -0.00078 0.00024 -0.00057
Br23 -0.00037 -0.00095 0.00019
Br24 0.00015 -0.00010 0.00016
Br25 0.00055 -0.00010 0.00022
Br26 0.00158 -0.00112 0.00246
Br27 0.00024 0.00006 0.00019
Br28 -0.00067 0.00056 -0.00008
Br29 0.00110 -0.00067 0.00062
Br30 0.00128 -0.00134 0.00019
Br31 -0.00102 0.00084 0.00023
Br32 -0.00069 0.00121 -0.00087
Br33 -0.00398 0.00127 0.00132
Br34 -0.00028 -0.00036 -0.00330
Br35 -0.00019 0.00081 0.00006
Br36 -0.00038 0.00013 -0.00016
Br37 0.00017 0.00180 0.00126
Br38 0.00221 -0.00193 -0.00234
Br39 0.00018 -0.00151 0.00121
Br40 0.00084 -0.00039 0.00021
Br41 0.00087 -0.00093 -0.00041
Br42 -0.00057 0.00122 -0.00034
Y1 -0.00047 0.00226 -0.00031
Y2 0.00067 -0.00008 -0.00011
Y3 -0.00054 0.00084 -0.00110
Y4 0.00036 0.00063 0.00029
Y5 -0.00003 -0.00023 -0.00079
Y6 0.00176 -0.00040 0.00144
Y7 -0.00121 -0.00048 0.00012
Y8 0.00261 -0.00179 0.00040
Y9 -0.00035 -0.00127 -0.00055
Y10 0.01478 -0.01846 -0.00822
Y11 -0.00057 -0.00003 0.00031
Y12 0.00031 0.00039 0.00235
Ag1 0.00084 0.00145 0.00111
Ag2 -0.00039 0.00045 0.00000
Au1 -0.00018 -0.00004 0.00128
Au2 -0.00169 -0.00009 -0.00058

Br17 moved by 0.00167 0.00175 0.01480
K1 -0.00094 -0.00066 0.00094
K2 -0.00042 -0.00152 0.00044
Br1 -0.00053 -0.00033 0.00012
Br2 -0.00214 -0.00487 0.00399
Br3 -0.00113 0.00072 -0.00013
Br4 -0.00392 0.00131 0.00447
Br5 -0.00010 0.00158 -0.00026
Br6 -0.00077 0.00043 0.00050
Br7 -0.00023 0.00088 -0.00129
Br8 -0.00037 -0.00003 -0.00065
Br9 0.00083 -0.00013 0.00117
Br10 0.00059 -0.00002 0.00087
Br11 0.00024 0.00029 0.00016
Br12 0.00077 -0.00042 0.00038
Br13 0.00078 -0.00106 0.00026
Br14 -0.00043 0.00051 -0.00007
Br15 0.00052 0.00133 -0.00092
Br16 0.00084 -0.00067 -0.00060
Br17 0.01227 -0.01192 -0.03933
Br18 -0.00016 0.00076 -0.00102
Br19 -0.00005 0.00065 -0.00037
Br20 0.00425 0.00403 0.00035
Br21 0.00029 0.00063 0.00034
Br22 -0.00076 0.00024 -0.00072
Br23 0.00001 -0.00063 0.00067
Br24 0.00045 -0.00038 -0.00023
Br25 0.00064 -0.00024 0.00077
Br26 0.00289 -0.00280 0.00480
Br27 0.00096 -0.00004 -0.00036
Br28 -0.00042 0.00090 -0.00077
Br29 0.00117 -0.00060 0.00075
Br30 0.00124 -0.00147 0.00044
Br31 -0.00093 0.00118 0.00051
Br32 -0.00069 0.00118 -0.00067
Br33 -0.00537 -0.00178 -0.00115
Br34 -0.00266 0.00253 0.00241
Br35 -0.00038 0.00031 -0.00043
Br36 -0.00085 0.00017 0.00113
Br37 0.00394 -0.00120 -0.00283
Br38 -0.00157 0.00126 0.00277
Br39 -0.00045 -0.00212 0.00127
Br40 0.00071 -0.00025 0.00135
Br41 -0.00017 -0.00093 0.00067
Br42 -0.00129 0.00076 0.00045
Y1 -0.00101 -0.00045 0.00137
Y2 0.00027 -0.00097 -0.00164
Y3 -0.00034 0.00124 0.00011
Y4 0.00019 0.00028 -0.00063
Y5 -0.00036 0.00000 -0.00216
Y6 0.00024 -0.00152 -0.00195
Y7 -0.00114 -0.00045 0.00227
Y8 -0.00011 -0.00057 0.00519
Y9 0.00233 0.00169 -0.00306
Y10 -0.01171 0.01237 0.01322
Y11 0.00014 0.00014 -0.00228
Y12 0.00218 -0.00105 -0.00243
Ag1 0.00501 0.00138 0.01160
Ag2 -0.00025 0.00028 0.00011
Au1 -0.00027 -0.00004 0.00113
Au2 -0.00178 0.00009 -0.00106

Br17 moved by -0.00167 -0.00175 -0.01480
K1 0.00152 0.00147 -0.00099
K2 0.00012 -0.00010 0.00036
Br1 0.00162 0.00008 0.00146
Br2 0.00274 0.00214 -0.00371
Br3 -0.00094 0.00063 -0.00092
Br4 0.00452 0.00081 -0.00549
Br5 -0.00066 0.00085 -0.00168
Br6 -0.00104 0.00028 -0.00077
Br7 -0.00020 0.00084 -0.00062
Br8 -0.00018 0.00023 0.00043
Br9 0.00048 -0.00107 0.00041
Br10 0.00055 -0.00036 -0.00011
Br11 0.00109 -0.00103 0.00149
Br12 0.00097 -0.00019 0.00130
Br13 0.00097 -0.00106 0.00019
Br14 -0.00035 0.00068 -0.00011
Br15 -0.00020 -0.00270 0.00291
Br16 0.00063 -0.00080 0.00002
Br17 -0.01261 0.01303 0.03999
Br18 -0.00052 -0.00006 -0.00006
Br19 -0.00057 0.00015 -0.00089
Br20 -0.00652 -0.00506 -0.00046
Br21 -0.00023 0.00056 -0.00082
Br22 -0.00089 0.00025 -0.00069
Br23 -0.00029 -0.00079 0.00009
Br24 0.00032 -0.00003 0.00070
Br25 0.00033 -0.00033 -0.00016
Br26 -0.00103 0.00156 -0.00318
Br27 -0.00004 -0.00009 0.00069
Br28 -0.00087 0.00081 0.00025
Br29 0.00110 -0.00052 0.00050
Br30 0.00142 -0.00137 -0.00003
Br31 -0.00100 0.00082 0.00013
Br32 -0.00069 0.00138 -0.00116
Br33 0.00435 0.00296 -0.00106
Br34 0.00073 -0.00196 -0.00499
Br35 0.00020 0.00102 -0.00008
Br36 0.00002 -0.00008 -0.00109
Br37 -0.00403 0.00117 0.00381
Br38 0.00265 -0.00194 -0.00322
Br39 0.00070 -0.00107 0.00101
Br40 0.00096 -0.00064 -0.00068
Br41 0.00124 -0.00098 -0.00077
Br42 -0.00023 0.00116 -0.00068
Y1 -0.00063 0.00080 -0.00144
Y2 0.00078 -0.00005 0.00082
Y3 -0.00112 0.00011 -0.00130
Y4 0.00039 0.00024 0.00097
Y5 0.00059 0.00032 0.00127
Y6 0.00170 -0.00034 0.00141
Y7 -0.00016 -0.00139 -0.00092
Y8 0.00161 -0.00154 -0.00384
Y9 -0.00284 -0.00102 0.00185
Y10 0.01219 -0.01109 -0.01129
Y11 -0.00089 0.00042 0.00188
Y12 -0.00069 0.00113 0.00360
Ag1 -0.00489 0.00192 -0.01550
Ag2 -0.00048 0.00012 0.00009
Au1 -0.00008 -0.00008 0.00142
Au2 -0.00163 -0.00018 -0.00033

Br18 moved by 0.01500 0.00005 0.00001
K1 0.00439 0.00419 0.00689
K2 0.00914 -0.00528 -0.00082
Br1 0.00056 -0.00009 0.00076
Br2 0.00026 -0.00131 0.00057
Br3 -0.00103 0.00069 -0.00057
Br4 0.00019 0.00121 -0.00047
Br5 -0.00025 0.00127 -0.00099
Br6 -0.00081 0.00024 -0.00036
Br7 0.00294 0.00639 0.00059
Br8 0.00205 0.00075 -0.00441
Br9 0.00107 -0.00057 0.00040
Br10 0.00070 -0.00032 0.00013
Br11 0.00280 0.00259 0.00087
Br12 -0.00083 -0.00112 0.00087
Br13 0.00099 -0.00097 -0.00010
Br14 -0.00021 0.00052 -0.00039
Br15 0.00168 0.00017 0.00118
Br16 -0.00109 -0.00280 0.00043
Br17 -0.00026 0.00087 -0.00028
Br18 -0.03502 -0.01854 0.00597
Br19 -0.00025 0.00044 -0.00068
Br20 -0.00099 -0.00043 -0.00005
Br21 0.00003 0.00069 -0.00026
Br22 -0.00067 0.00064 -0.00019
Br23 -0.00011 -0.00068 0.00034
Br24 0.00051 -0.00020 0.00022
Br25 0.00045 -0.00017 0.00019
Br26 0.00062 -0.00026 0.00101
Br27 0.00087 0.00051 0.00003
Br28 -0.00016 0.00086 -0.00040
Br29 0.00111 -0.00068 0.00061
Br30 0.00129 -0.00136 0.00021
Br31 -0.00042 0.00004 -0.00156
Br32 -0.00077 0.00136 -0.00087
Br33 -0.00024 0.00077 -0.00105
Br34 0.00040 0.00036 -0.00168
Br35 -0.00049 0.00040 -0.00017
Br36 -0.00047 0.00003 -0.00003
Br37 0.00023 0.00014 0.00062
Br38 0.00476 -0.00145 0.00073
Br39 -0.00015 -0.00176 0.00088
Br40 0.00076 -0.00043 0.00026
Br41 0.00060 -0.00105 -0.00012
Br42 -0.00069 0.00098 -0.00014
Y1 0.00952 0.01603 -0.01064
Y2 -0.00007 -0.00003 0.00028
Y3 0.00069 0.00121 0.00144
Y4 -0.00015 0.00026 0.00063
Y5 0.00027 -0.00038 -0.00066
Y6 0.00083 -0.00098 -0.00018
Y7 -0.00190 -0.00336 0.00011
Y8 0.00031 -0.00123 0.00061
Y9 0.00016 0.00026 -0.00065
Y10 -0.00163 -0.00042 0.00143
Y11 -0.00018 0.00032 -0.00001
Y12 -0.00053 0.00003 0.00023
Ag1 0.00027 0.00151 -0.00137
Ag2 0.00076 0.00029 -0.00007
Au1 -0.00013 -0.00005 0.00130
Au2 -0.00170 -0.00009 -0.00063

Br18 moved by -0.01500 -0.00005 -0.00001
K1 -0.00378 -0.00340 -0.00712
K2 -0.01002 0.00398 0.00175
Br1 0.00049 -0.00019 0.00080
Br2 0.00030 -0.00149 -0.00022
Br3 -0.00104 0.00066 -0.00048
Br4 0.00032 0.00092 -0.00044
Br5 -0.00051 0.00116 -0.00096
Br6 -0.00100 0.00047 0.00009
Br7 -0.00332 -0.00458 -0.00247
Br8 -0.00256 -0.00053 0.00413
Br9 0.00023 -0.00064 0.00119
Br10 0.00044 -0.00006 0.00063
Br11 -0.00149 -0.00338 0.00078
Br12 0.00257 0.00050 0.00084
Br13 0.00076 -0.00115 0.00055
Br14 -0.00057 0.00066 0.00021
Br15 -0.00140 -0.00151 0.00081
Br16 0.00258 0.00130 -0.00101
Br17 -0.00090 0.00024 -0.00049
Br18 0.03486 0.01881 -0.00699
Br19 -0.00038 0.00036 -0.00058
Br20 -0.00119 -0.00051 -0.00007
Br21 0.00003 0.00050 -0.00022
Br22 -0.00098 -0.00015 -0.00122
Br23 -0.00018 -0.00073 0.00042
Br24 0.00026 -0.00021 0.00025
Br25 0.00052 -0.00040 0.00042
Br26 0.00118 -0.00089 0.00047
Br27 0.00005 -0.00065 0.00030
Br28 -0.00114 0.00085 -0.00013
Br29 0.00116 -0.00045 0.00063
Br30 0.00138 -0.00148 0.00020
Br31 -0.00151 0.00198 0.00221
Br32 -0.00060 0.00121 -0.00096
Br33 -0.00075 0.00042 -0.00114
Br34 -0.00231 0.00015 -0.00095
Br35 0.00030 0.00092 -0.00034
Br36 -0.00036 0.00005 0.00008
Br37 -0.00030 -0.00017 0.00033
Br38 -0.00356 0.00075 -0.00112
Br39 0.00039 -0.00143 0.00141
Br40 0.00091 -0.00045 0.00042
Br41 0.00047 -0.00086 0.00003
Br42 -0.00083 0.00094 -0.00008
Y1 -0.01131 -0.01548 0.01047
Y2 0.00113 -0.00099 -0.00111
Y3 -0.00213 0.00014 -0.00263
Y4 0.00073 0.00026 -0.00028
Y5 -0.00004 0.00070 -0.00024
Y6 0.00111 -0.00088 -0.00037
Y7 0.00059 0.00153 0.00125
Y8 0.00119 -0.00087 0.00075
Y9 -0.00068 0.00042 -0.00056
Y10 0.00252 0.00150 0.00054
Y11 -0.00058 0.00023 -0.00040
Y12 0.00201 0.00006 0.00092
Ag1 0.00035 0.00179 -0.00105
Ag2 -0.00149 0.00011 0.00028
Au1 -0.00023 -0.00007 0.00125
Au2 -0.00171 0.00000 -0.00076

Br18 moved by 0.00374 0.01453 0.00002
K1 0.00469 0.00462 0.00685
K2 -0.00297 0.00285 0.00089
Br1 0.00057 0.00008 0.00069
Br2 0.00039 -0.00135 0.00085
Br3 -0.00104 0.00075 -0.00064
Br4 0.00026 0.00145 -0.00054
Br5 -0.00058 0.00095 -0.00118
Br6 -0.00083 0.00022 -0.00028
Br7 0.00509 0.00705 0.00157
Br8 0.00184 -0.00175 -0.00301
Br9 0.00075 -0.00102 0.00077
Br10 0.00065 -0.00033 0.00020
Br11 0.00482 0.00710 0.00095
Br12 -0.00006 -0.00172 -0.00256
Br13 0.00111 -0.00113 -0.00005
Br14 -0.00013 0.00040 -0.00037
Br15 0.00137 -0.00064 0.00128
Br16 -0.00289 0.00553 0.00092
Br17 -0.00020 0.00134 -0.00007
Br18 -0.02752 -0.08090 0.02749
Br19 -0.00032 0.00042 -0.00074
Br20 -0.00129 -0.00016 -0.00017
Br21 0.00010 0.00099 -0.00045
Br22 -0.00059 0.00089 0.00013
Br23 -0.00016 -0.00067 0.00028
Br24 0.00043 -0.00009 0.00029
Br25 0.00041 0.00121 -0.00133
Br26 0.00091 0.00007 0.00137
Br27 0.00059 0.00223 -0.00006
Br28 -0.00020 0.00144 -0.00046
Br29 0.00106 -0.00075 0.00075
Br30 0.00137 -0.00121 0.00012
Br31 -0.00142 0.00024 0.00098
Br32 -0.00067 0.00159 -0.00089
Br33 -0.00029 0.00135 -0.00114
Br34 0.00007 0.00033 -0.00184
Br35 -0.00044 0.00005 0.00026
Br36 -0.00050 0.00003 -0.00018
Br37 0.00026 0.00035 0.00069
Br38 0.00022 -0.00035 -0.00043
Br39 -0.00012 -0.00202 0.00085
Br40 0.00087 -0.00051 0.00017
Br41 0.00063 -0.00112 -0.00020
Br42 -0.00072 0.00108 -0.00026
Y1 0.01852 0.05634 -0.03207
Y2 0.00027 0.00020 -0.00021
Y3 -0.00064 0.00258 0.00116
Y4 -0.00010 0.00039 0.00064
Y5 -0.00039 -0.00179 -0.00079
Y6 0.00109 -0.00114 0.00017
Y7 -0.00346 -0.00551 -0.00104
Y8 0.00139 -0.00259 0.00034
Y9 -0.00015 0.00015 -0.00095
Y10 -0.00084 -0.00115 0.00020
Y11 0.00015 0.00039 0.00101
Y12 0.00026 0.00101 0.00189
Ag1 0.00023 0.00133 -0.00148
Ag2 0.00000 0.00117 -0.00117
Au1 -0.00017 -0.00006 0.00128
Au2 -0.00168 -0.00023 -0.00051

Br18 moved by -0.00374 -0.01453 -0.00002
K1 -0.00421 -0.00381 -0.00721
K2 0.00267 -0.00450 -0.00009
Br1 0.00048 -0.00035 0.00086
Br2 0.00016 -0.00145 -0.00050
Br3 -0.00103 0.00060 -0.00041
Br4 0.00026 0.00069 -0.00037
Br5 -0.00017 0.00148 -0.00076
Br6 -0.00098 0.00049 -0.00001
Br7 -0.00539 -0.00522 -0.00342
Br8 -0.00239 0.00191 0.00280
Br9 0.00057 -0.00018 0.00080
Br10 0.00049 -0.00006 0.00056
Br11 -0.00345 -0.00776 0.00070
Br12 0.00178 0.00108 0.00426
Br13 0.00063 -0.00101 0.00050
Br14 -0.00065 0.00079 0.00019
Br15 -0.00107 -0.00068 0.00072
Br16 0.00429 -0.00689 -0.00150
Br17 -0.00098 -0.00023 -0.00069
Br18 0.02562 0.07843 -0.02618
Br19 -0.00030 0.00038 -0.00052
Br20 -0.00089 -0.00078 0.00005
Br21 -0.00004 0.00020 -0.00003
Br22 -0.00105 -0.00040 -0.00152
Br23 -0.00013 -0.00075 0.00049
Br24 0.00035 -0.00032 0.00017
Br25 0.00057 -0.00181 0.00198
Br26 0.00089 -0.00123 0.00012
Br27 0.00035 -0.00239 0.00038
Br28 -0.00108 0.00025 -0.00006
Br29 0.00121 -0.00038 0.00049
Br30 0.00129 -0.00163 0.00028
Br31 -0.00049 0.00174 -0.00038
Br32 -0.00071 0.00097 -0.00094
Br33 -0.00070 -0.00015 -0.00105
Br34 -0.00198 0.00019 -0.00080
Br35 0.00026 0.00128 -0.00078
Br36 -0.00033 0.00005 0.00022
Br37 -0.00032 -0.00038 0.00027
Br38 0.00081 -0.00030 0.00000
Br39 0.00036 -0.00118 0.00143
Br40 0.00080 -0.00038 0.00050
Br41 0.00045 -0.00079 0.00011
Br42 -0.00080 0.00085 0.00004
Y1 -0.01887 -0.05296 0.02979
Y2 0.00076 -0.00120 -0.00061
Y3 -0.00081 -0.00123 -0.00235
Y4 0.00067 0.00014 -0.00029
Y5 0.00063 0.00212 -0.00011
Y6 0.00086 -0.00070 -0.00072
Y7 0.00213 0.00369 0.00235
Y8 0.00009 0.00049 0.00102
Y9 -0.00036 0.00053 -0.00025
Y10 0.00173 0.00218 0.00176
Y11 -0.00091 0.00015 -0.00141
Y12 0.00122 -0.00093 -0.00072
Ag1 0.00039 0.00197 -0.00094
Ag2 -0.00072 -0.00072 0.00139
Au1 -0.00019 -0.00006 0.00127
Au2 -0.00173 0.00014 -0.00088

Br18 moved by 0.00167 0.00175 0.01480
K1 0.00861 0.00764 0.01549
K2 -0.00081 -0.00043 0.00141
Br1 0.00056 -0.00011 0.00092
Br2 0.00041 -0.00118 0.00069
Br3 -0.00105 0.00059 -0.00022
Br4 0.00027 0.00110 -0.00029
Br5 -0.00048 0.00109 -0.00079
Br6 -0.00105 0.00060 0.00060
Br7 0.00235 0.00475 -0.00221
Br8 -0.00253 -0.00064 0.00167
Br9 0.00051 -0.00060 0.00087
Br10 0.00031 0.00010 0.00107
Br11 -0.00102 -0.00336 0.00096
Br12 0.00011 -0.00214 0.00525
Br13 0.00036 -0.00127 0.00072
Br14 -0.00090 0.00056 0.00033
Br15 0.00060 -0.00035 0.00038
Br16 0.00098 -0.00012 -0.00257
Br17 -0.00011 0.00056 -0.00085
Br18 0.00009 0.01502 -0.04416
Br19 -0.00027 0.00034 -0.00033
Br20 -0.00100 -0.00052 -0.00021
Br21 0.00009 0.00046 0.00005
Br22 -0.00082 0.00030 -0.00091
Br23 -0.00013 -0.00077 0.00061
Br24 0.00029 -0.00021 0.00014
Br25 0.00058 -0.00140 0.00173
Br26 0.00091 -0.00058 0.00051
Br27 0.00057 0.00021 -0.00008
Br28 -0.00052 0.00102 -0.00055
Br29 0.00107 -0.00034 0.00068
Br30 0.00127 -0.00139 0.00037
Br31 -0.00382 0.00307 0.00513
Br32 -0.00065 0.00134 -0.00081
Br33 -0.00052 0.00058 -0.00141
Br34 -0.00111 0.00006 -0.00154
Br35 -0.00002 0.00089 0.00021
Br36 -0.00042 0.00020 0.00063
Br37 -0.00004 0.00006 0.00016
Br38 0.00198 -0.00088 -0.00045
Br39 0.00036 -0.00137 0.00173
Br40 0.00090 -0.00032 0.00093
Br41 0.00045 -0.00116 -0.00003
Br42 -0.00083 0.00084 0.00003
Y1 -0.00791 -0.01900 0.01886
Y2 0.00192 -0.00150 -0.00192
Y3 0.00072 -0.00005 -0.00321
Y4 0.00079 0.00022 -0.00114
Y5 0.00036 0.00055 -0.00074
Y6 0.00099 -0.00075 -0.00070
Y7 -0.00050 -0.00194 0.00304
Y8 0.00068 -0.00119 0.00140
Y9 -0.00039 -0.00023 -0.00205
Y10 -0.00021 0.00070 0.00294
Y11 -0.00065 0.00036 -0.00154
Y12 0.00068 0.00023 0.00014
Ag1 0.00017 0.00150 -0.00123
Ag2 -0.00027 -0.00099 0.00019
Au1 -0.00016 -0.00020 0.00112
Au2 -0.00175 0.00006 -0.00099

Br18 moved by -0.00167 -0.00175 -0.01480
K1 -0.00846 -0.00719 -0.01623
K2 0.00055 -0.00122 -0.00062
Br1 0.00049 -0.00016 0.00064
Br2 0.00014 -0.00162 -0.00034
Br3 -0.00103 0.00076 -0.00083
Br4 0.00024 0.00104 -0.00062
Br5 -0.00029 0.00134 -0.00115
Br6 -0.00076 0.00012 -0.00087
Br7 -0.00274 -0.00299 0.00029
Br8 0.00200 0.00085 -0.00188
Br9 0.00079 -0.00061 0.00070
Br10 0.00082 -0.00048 -0.00030
Br11 0.00233 0.00258 0.00067
Br12 0.00162 0.00159 -0.00365
Br13 0.00138 -0.00086 -0.00028
Br14 0.00012 0.00063 -0.00050
Br15 -0.00029 -0.00098 0.00161
Br16 0.00050 -0.00139 0.00197
Br17 -0.00105 0.00055 0.00008
Br18 -0.00048 -0.01424 0.04352
Br19 -0.00035 0.00047 -0.00093
Br20 -0.00118 -0.00042 0.00009
Br21 -0.00002 0.00073 -0.00053
Br22 -0.00083 0.00019 -0.00050
Br23 -0.00015 -0.00065 0.00016
Br24 0.00048 -0.00020 0.00032
Br25 0.00040 0.00079 -0.00108
Br26 0.00089 -0.00057 0.00098
Br27 0.00035 -0.00035 0.00041
Br28 -0.00077 0.00068 0.00002
Br29 0.00119 -0.00078 0.00056
Br30 0.00140 -0.00145 0.00003
Br31 0.00180 -0.00100 -0.00433
Br32 -0.00073 0.00123 -0.00102
Br33 -0.00047 0.00061 -0.00078
Br34 -0.00078 0.00045 -0.00111
Br35 -0.00017 0.00045 -0.00072
Br36 -0.00042 -0.00012 -0.00058
Br37 -0.00003 -0.00009 0.00079
Br38 -0.00092 0.00022 0.00001
Br39 -0.00011 -0.00182 0.00055
Br40 0.00077 -0.00057 -0.00025
Br41 0.00063 -0.00076 -0.00006
Br42 -0.00069 0.00108 -0.00025
Y1 0.00646 0.01971 -0.01877
Y2 -0.00085 0.00047 0.00109
Y3 -0.00219 0.00140 0.00201
Y4 -0.00021 0.00030 0.00148
Y5 -0.00013 -0.00022 -0.00015
Y6 0.00095 -0.00111 0.00014
Y7 -0.00081 0.00012 -0.00167
Y8 0.00082 -0.00092 -0.00005
Y9 -0.00012 0.00091 0.00084
Y10 0.00108 0.00035 -0.00096
Y11 -0.00011 0.00019 0.00113
Y12 0.00079 -0.00015 0.00103
Ag1 0.00045 0.00180 -0.00119
Ag2 -0.00046 0.00138 0.00002
Au1 -0.00019 0.00008 0.00142
Au2 -0.00167 -0.00015 -0.00039

Br19 moved by 0.01500 0.00005 0.00001
K1 0.00015 0.00047 -0.00001
K2 -0.00016 -0.00077 0.00014
Br1 0.00253 0.00331 -0.00013
Br2 0.00068 -0.00187 -0.00002
Br3 0.00346 0.00317 -0.00548
Br4 0.00063 0.00123 -0.00065
Br5 -0.00029 0.00157 -0.00077
Br6 -0.00265 0.00069 0.00008
Br7 -0.00017 0.00080 -0.00087
Br8 0.00025 -0.00004 -0.00071
Br9 0.00068 -0.00032 0.00119
Br10 0.00258 0.00102 0.00599
Br11 0.00059 -0.00041 0.00082
Br12 0.00299 -0.00075 0.00093
Br13 0.00597 -0.00046 0.00036
Br14 0.00231 0.00336 -0.00016
Br15 0.00005 -0.00084 0.00115
Br16 0.00089 -0.00085 -0.00016
Br17 -0.00052 0.00084 -0.00016
Br18 -0.00028 0.00032 -0.00050
Br19 -0.04199 -0.01497 -0.03146
Br20 0.00037 0.00387 0.00252
Br21 0.00025 0.00063 -0.00016
Br22 -0.00071 0.00024 -0.00049
Br23 -0.00299 -0.00380 0.00142
Br24 -0.00058 -0.00225 -0.00014
Br25 0.00059 -0.00025 0.00038
Br26 0.00091 -0.00059 0.00087
Br27 0.00021 0.00002 0.00031
Br28 -0.00094 0.00088 -0.00008
Br29 0.00090 -0.00076 0.00073
Br30 0.00122 -0.00137 -0.00024
Br31 -0.00133 0.00109 0.00065
Br32 -0.00055 0.00102 -0.00107
Br33 -0.00049 0.00071 -0.00087
Br34 -0.00103 0.00040 -0.00113
Br35 0.00030 0.00109 -0.00043
Br36 -0.00029 0.00005 -0.00001
Br37 -0.00016 0.00030 0.00053
Br38 0.00046 -0.00020 0.00003
Br39 0.00061 -0.00124 0.00124
Br40 0.00090 -0.00040 0.00030
Br41 0.00054 -0.00087 -0.00002
Br42 -0.00077 0.00098 -0.00006
Y1 -0.00155 0.00046 -0.00013
Y2 0.00225 -0.00156 -0.00203
Y3 -0.00392 -0.00074 0.00152
Y4 0.02207 0.00618 0.02650
Y5 -0.00054 0.00043 -0.00034
Y6 0.00558 0.00218 0.00016
Y7 -0.00035 -0.00090 0.00027
Y8 0.00242 -0.00229 -0.00013
Y9 -0.00094 -0.00020 -0.00026
Y10 0.00074 0.00028 0.00056
Y11 -0.00053 0.00023 -0.00029
Y12 0.00073 -0.00037 0.00011
Ag1 -0.00018 0.00123 -0.00123
Ag2 -0.00037 0.00030 -0.00010
Au1 -0.00019 0.00016 0.00146
Au2 -0.00035 -0.00045 0.00004

Br19 moved by -0.01500 -0.00005 -0.00001
K1 0.00047 0.00043 -0.00006
K2 -0.00014 -0.00084 0.00066
Br1 -0.00148 -0.00362 0.00170
Br2 -0.00012 -0.00094 0.00037
Br3 -0.00545 -0.00174 0.00430
Br4 -0.00012 0.00090 -0.00027
Br5 -0.00047 0.00086 -0.00118
Br6 0.00086 0.00003 -0.00034
Br7 -0.00026 0.00093 -0.00103
Br8 -0.00079 0.00023 0.00050
Br9 0.00063 -0.00088 0.00039
Br10 -0.00147 -0.00141 -0.00525
Br11 0.00075 -0.00033 0.00082
Br12 -0.00118 0.00012 0.00078
Br13 -0.00433 -0.00167 0.00005
Br14 -0.00311 -0.00221 -0.00004
Br15 0.00025 -0.00050 0.00084
Br16 0.00058 -0.00062 -0.00042
Br17 -0.00065 0.00027 -0.00061
Br18 -0.00041 0.00038 -0.00058
Br19 0.04171 0.01592 0.03149
Br20 -0.00253 -0.00474 -0.00260
Br21 -0.00019 0.00056 -0.00032
Br22 -0.00094 0.00025 -0.00091
Br23 0.00273 0.00236 -0.00062
Br24 0.00135 0.00181 0.00059
Br25 0.00039 -0.00032 0.00023
Br26 0.00089 -0.00056 0.00062
Br27 0.00072 -0.00015 0.00002
Br28 -0.00035 0.00083 -0.00045
Br29 0.00137 -0.00037 0.00052
Br30 0.00144 -0.00147 0.00064
Br31 -0.00061 0.00092 -0.00001
Br32 -0.00082 0.00155 -0.00076
Br33 -0.00051 0.00048 -0.00132
Br34 -0.00087 0.00011 -0.00152
Br35 -0.00049 0.00023 -0.00009
Br36 -0.00054 0.00003 0.00005
Br37 0.00008 -0.00034 0.00042
Br38 0.00059 -0.00046 -0.00046
Br39 -0.00038 -0.00196 0.00104
Br40 0.00077 -0.00048 0.00037
Br41 0.00053 -0.00105 -0.00008
Br42 -0.00075 0.00094 -0.00016
Y1 -0.00010 -0.00011 0.00005
Y2 -0.00120 0.00055 0.00119
Y3 0.00247 0.00211 -0.00272
Y4 -0.02193 -0.00596 -0.02735
Y5 0.00076 -0.00012 -0.00055
Y6 -0.00364 -0.00391 -0.00074
Y7 -0.00097 -0.00092 0.00108
Y8 -0.00090 0.00019 0.00150
Y9 0.00043 0.00089 -0.00095
Y10 0.00013 0.00079 0.00140
Y11 -0.00022 0.00032 -0.00011
Y12 0.00074 0.00046 0.00106
Ag1 0.00080 0.00206 -0.00119
Ag2 -0.00036 0.00010 0.00030
Au1 -0.00016 -0.00028 0.00109
Au2 -0.00304 0.00035 -0.00142

Br19 moved by 0.00374 0.01453 0.00002
K1 0.00037 0.00019 0.00011
K2 -0.00010 -0.00071 0.00035
Br1 0.00420 0.00794 -0.00101
Br2 -0.00037 0.00084 0.00033
Br3 0.00277 0.00083 -0.00372
Br4 0.00052 0.00174 -0.00065
Br5 -0.00017 0.00171 -0.00078
Br6 -0.00169 0.00146 0.00368
Br7 -0.00024 0.00066 -0.00096
Br8 0.00026 -0.00008 -0.00068
Br9 0.00087 -0.00021 0.00133
Br10 0.00206 0.00114 0.00486
Br11 0.00057 -0.00067 0.00083
Br12 0.00136 -0.00050 0.00048
Br13 0.00351 -0.00159 -0.00018
Br14 0.00395 0.00366 0.00059
Br15 0.00023 0.00097 -0.00052
Br16 0.00095 -0.00099 -0.00021
Br17 -0.00052 0.00107 -0.00014
Br18 -0.00028 0.00035 -0.00060
Br19 -0.02595 -0.05922 0.00196
Br20 0.00185 0.00425 0.00391
Br21 0.00013 0.00066 -0.00029
Br22 -0.00072 0.00019 -0.00057
Br23 -0.00341 -0.00204 -0.00467
Br24 -0.00249 0.00685 0.00333
Br25 0.00055 -0.00022 0.00030
Br26 0.00088 -0.00065 0.00082
Br27 0.00000 -0.00008 0.00064
Br28 -0.00088 0.00048 0.00020
Br29 0.00096 -0.00099 0.00079
Br30 0.00137 -0.00150 -0.00012
Br31 -0.00137 0.00108 0.00081
Br32 -0.00058 0.00095 -0.00107
Br33 -0.00021 0.00102 -0.00060
Br34 -0.00096 0.00047 -0.00126
Br35 0.00023 0.00142 -0.00048
Br36 -0.00061 0.00021 0.00004
Br37 0.00018 0.00069 0.00087
Br38 0.00051 -0.00015 -0.00008
Br39 0.00063 -0.00127 0.00125
Br40 0.00080 -0.00030 0.00039
Br41 0.00058 -0.00077 -0.00009
Br42 -0.00073 0.00122 -0.00018
Y1 -0.00146 0.00113 0.00058
Y2 0.00101 -0.00145 -0.00306
Y3 -0.00406 0.00012 0.00079
Y4 0.00833 0.00740 0.00702
Y5 -0.00039 0.00057 -0.00010
Y6 0.00868 0.02627 -0.01129
Y7 -0.00040 -0.00044 0.00021
Y8 0.00119 -0.00197 -0.00286
Y9 0.00010 -0.00124 -0.00073
Y10 0.00018 -0.00083 0.00063
Y11 -0.00024 -0.00009 -0.00005
Y12 0.00053 -0.00064 0.00039
Ag1 -0.00075 0.00059 -0.00154
Ag2 -0.00035 0.00038 -0.00008
Au1 -0.00022 0.00029 0.00134
Au2 -0.00117 -0.00016 -0.00032

Br19 moved by -0.00374 -0.01453 -0.00002
K1 0.00025 0.00070 -0.00018
K2 -0.00019 -0.00090 0.00044
Br1 -0.00309 -0.00807 0.00254
Br2 0.00095 -0.00369 0.00001
Br3 -0.00480 0.00050 0.00264
Br4 0.00000 0.00040 -0.00027
Br5 -0.00059 0.00072 -0.00116
Br6 -0.00011 -0.00073 -0.00394
Br7 -0.00019 0.00106 -0.00094
Br8 -0.00081 0.00027 0.00047
Br9 0.00044 -0.00098 0.00026
Br10 -0.00091 -0.00153 -0.00405
Br11 0.00076 -0.00008 0.00081
Br12 0.00037 -0.00011 0.00120
Br13 -0.00173 -0.00052 0.00062
Br14 -0.00482 -0.00253 -0.00082
Br15 0.00008 -0.00233 0.00256
Br16 0.00052 -0.00048 -0.00037
Br17 -0.00065 0.00004 -0.00063
Br18 -0.00040 0.00035 -0.00048
Br19 0.02456 0.05748 -0.00212
Br20 -0.00394 -0.00508 -0.00394
Br21 -0.00007 0.00053 -0.00019
Br22 -0.00093 0.00030 -0.00084
Br23 0.00310 0.00059 0.00541
Br24 0.00317 -0.00710 -0.00282
Br25 0.00043 -0.00035 0.00031
Br26 0.00093 -0.00050 0.00067
Br27 0.00092 -0.00005 -0.00030
Br28 -0.00040 0.00122 -0.00073
Br29 0.00130 -0.00014 0.00045
Br30 0.00129 -0.00135 0.00052
Br31 -0.00057 0.00093 -0.00017
Br32 -0.00080 0.00162 -0.00076
Br33 -0.00078 0.00018 -0.00159
Br34 -0.00094 0.00005 -0.00138
Br35 -0.00042 -0.00008 -0.00003
Br36 -0.00022 -0.00013 0.00000
Br37 -0.00025 -0.00072 0.00009
Br38 0.00054 -0.00051 -0.00034
Br39 -0.00039 -0.00192 0.00103
Br40 0.00087 -0.00059 0.00028
Br41 0.00049 -0.00114 -0.00001
Br42 -0.00079 0.00071 -0.00005
Y1 -0.00018 -0.00077 -0.00065
Y2 0.00005 0.00042 0.00221
Y3 0.00261 0.00118 -0.00198
Y4 -0.00785 -0.00676 -0.00686
Y5 0.00061 -0.00025 -0.00080
Y6 -0.00594 -0.02591 0.00975
Y7 -0.00092 -0.00138 0.00113
Y8 0.00032 -0.00011 0.00419
Y9 -0.00062 0.00191 -0.00047
Y10 0.00069 0.00188 0.00133
Y11 -0.00051 0.00065 -0.00035
Y12 0.00094 0.00073 0.00078
Ag1 0.00136 0.00270 -0.00089
Ag2 -0.00038 0.00002 0.00027
Au1 -0.00013 -0.00041 0.00120
Au2 -0.00224 0.00007 -0.00106

Br19 moved by 0.00167 0.00175 0.01480
K1 0.00005 0.00067 -0.00004
K2 -0.00025 -0.00079 -0.00036
Br1 0.00057 0.00014 0.00073
Br2 0.00053 -0.00150 -0.00025
Br3 -0.00289 -0.00024 -0.00071
Br4 0.00047 0.00113 -0.00079
Br5 -0.00007 0.00180 -0.00052
Br6 -0.00202 0.00270 0.00494
Br7 -0.00020 0.00079 -0.00056
Br8 -0.00037 0.00000 -0.00057
Br9 0.00095 -0.00012 0.00176
Br10 0.00256 0.00131 0.00733
Br11 0.00068 -0.00041 0.00103
Br12 0.00228 -0.00059 0.00067
Br13 0.00389 -0.00105 -0.00151
Br14 0.00185 0.00298 -0.00148
Br15 0.00000 -0.00264 0.00294
Br16 0.00076 -0.00073 0.00014
Br17 -0.00044 0.00076 -0.00011
Br18 -0.00038 0.00024 -0.00023
Br19 -0.03666 0.00256 -0.07932
Br20 0.00122 0.00435 0.00125
Br21 0.00016 0.00047 0.00008
Br22 -0.00079 0.00039 0.00005
Br23 -0.00028 -0.00694 0.00483
Br24 -0.00054 0.00290 -0.00014
Br25 0.00055 -0.00033 0.00052
Br26 0.00075 -0.00047 0.00137
Br27 0.00006 0.00004 0.00048
Br28 -0.00143 0.00136 0.00067
Br29 0.00090 -0.00080 0.00089
Br30 0.00122 -0.00140 0.00018
Br31 -0.00153 0.00128 0.00114
Br32 -0.00071 0.00109 -0.00088
Br33 -0.00039 0.00066 -0.00057
Br34 -0.00102 0.00045 -0.00061
Br35 0.00010 0.00099 -0.00070
Br36 -0.00018 -0.00014 -0.00030
Br37 0.00000 0.00042 0.00059
Br38 0.00046 -0.00009 0.00051
Br39 0.00030 -0.00141 0.00069
Br40 0.00075 -0.00045 0.00004
Br41 0.00049 -0.00091 0.00007
Br42 -0.00079 0.00080 0.00007
Y1 -0.00103 0.00011 -0.00119
Y2 0.00153 -0.00221 -0.00402
Y3 -0.00289 0.00022 0.00247
Y4 0.03255 0.00759 0.05087
Y5 0.00009 0.00036 -0.00149
Y6 -0.00122 -0.01402 0.01338
Y7 0.00029 -0.00122 -0.00094
Y8 0.00148 -0.00297 -0.00128
Y9 -0.00090 0.00012 0.00081
Y10 0.00093 0.00088 -0.00029
Y11 -0.00050 0.00059 -0.00039
Y12 0.00061 -0.00045 -0.00079
Ag1 0.00014 0.00140 -0.00070
Ag2 -0.00027 0.00027 -0.00053
Au1 -0.00016 0.00011 0.00127
Au2 -0.00130 -0.00008 -0.00048

Br19 moved by -0.00167 -0.00175 -0.01480
K1 0.00057 0.00023 -0.00002
K2 -0.00004 -0.00082 0.00115
Br1 0.00044 -0.00050 0.00085
Br2 0.00002 -0.00130 0.00060
Br3 0.00080 0.00158 -0.00030
Br4 0.00004 0.00100 -0.00012
Br5 -0.00069 0.00062 -0.00142
Br6 0.00023 -0.00203 -0.00531
Br7 -0.00023 0.00094 -0.00134
Br8 -0.00018 0.00020 0.00035
Br9 0.00036 -0.00109 -0.00018
Br10 -0.00144 -0.00171 -0.00667
Br11 0.00065 -0.00034 0.00061
Br12 -0.00052 -0.00003 0.00101
Br13 -0.00214 -0.00107 0.00198
Br14 -0.00263 -0.00181 0.00132
Br15 0.00029 0.00125 -0.00090
Br16 0.00071 -0.00075 -0.00072
Br17 -0.00073 0.00035 -0.00066
Br18 -0.00031 0.00045 -0.00085
Br19 0.03837 -0.00117 0.08072
Br20 -0.00335 -0.00521 -0.00137
Br21 -0.00010 0.00072 -0.00056
Br22 -0.00086 0.00011 -0.00145
Br23 -0.00002 0.00563 -0.00415
Br24 0.00132 -0.00335 0.00055
Br25 0.00043 -0.00025 0.00009
Br26 0.00105 -0.00068 0.00013
Br27 0.00086 -0.00017 -0.00016
Br28 0.00013 0.00037 -0.00116
Br29 0.00138 -0.00032 0.00036
Br30 0.00145 -0.00145 0.00023
Br31 -0.00040 0.00073 -0.00050
Br32 -0.00067 0.00148 -0.00095
Br33 -0.00060 0.00053 -0.00162
Br34 -0.00087 0.00006 -0.00204
Br35 -0.00029 0.00033 0.00019
Br36 -0.00066 0.00022 0.00035
Br37 -0.00008 -0.00046 0.00036
Br38 0.00059 -0.00057 -0.00093
Br39 -0.00006 -0.00179 0.00159
Br40 0.00092 -0.00043 0.00063
Br41 0.00058 -0.00101 -0.00016
Br42 -0.00073 0.00112 -0.00029
Y1 -0.00061 0.00024 0.00111
Y2 -0.00049 0.00121 0.00321
Y3 0.00144 0.00114 -0.00364
Y4 -0.03433 -0.00774 -0.05320
Y5 0.00015 -0.00005 0.00058
Y6 0.00321 0.01229 -0.01378
Y7 -0.00159 -0.00061 0.00228
Y8 0.00003 0.00085 0.00266
Y9 0.00039 0.00056 -0.00202
Y10 -0.00005 0.00019 0.00225
Y11 -0.00026 -0.00003 -0.00002
Y12 0.00085 0.00054 0.00195
Ag1 0.00049 0.00190 -0.00171
Ag2 -0.00046 0.00013 0.00073
Au1 -0.00019 -0.00024 0.00128
Au2 -0.00213 -0.00001 -0.00092

Br20 moved by 0.01500 0.00005 0.00001
K1 -0.00003 0.00053 -0.00015
K2 0.00020 -0.00083 0.00036
Br1 -0.00224 -0.00084 -0.00141
Br2 0.00025 -0.00144 0.00017
Br3 -0.00190 0.00081 -0.00239
Br4 0.00210 0.00150 -0.00133
Br5 -0.00044 0.00127 -0.00105
Br6 -0.00103 0.00047 -0.00003
Br7 0.00048 0.00125 -0.00104
Br8 0.00009 -0.00001 -0.00008
Br9 0.00059 -0.00052 0.00071
Br10 0.00060 -0.00004 0.00058
Br11 0.00167 0.00005 0.00146
Br12 0.00215 -0.00181 0.00065
Br13 0.00112 -0.00090 0.00011
Br14 -0.00011 0.00067 -0.00015
Br15 -0.00017 -0.00061 0.00099
Br16 0.00174 -0.00222 0.00293
Br17 0.00123 0.00557 0.00433
Br18 -0.00024 0.00011 -0.00043
Br19 0.00115 0.00303 0.00122
Br20 -0.07612 0.02045 -0.01258
Br21 0.00010 0.00060 -0.00029
Br22 -0.00059 0.00016 -0.00113
Br23 0.00104 -0.00001 0.00142
Br24 0.00870 -0.00225 0.00469
Br25 0.00051 -0.00030 0.00020
Br26 0.00146 -0.00057 0.00039
Br27 0.00549 -0.00103 -0.00206
Br28 0.00187 0.00230 -0.00257
Br29 0.00102 -0.00054 0.00064
Br30 0.00144 -0.00134 0.00002
Br31 -0.00114 0.00091 0.00055
Br32 -0.00058 0.00126 -0.00104
Br33 -0.00207 -0.00031 -0.00256
Br34 -0.00119 0.00029 -0.00125
Br35 0.00011 0.00040 -0.00012
Br36 -0.00019 0.00001 -0.00008
Br37 -0.00141 -0.00264 0.00053
Br38 0.00034 -0.00033 -0.00023
Br39 0.00025 -0.00161 0.00114
Br40 0.00092 -0.00050 0.00020
Br41 0.00055 -0.00097 -0.00006
Br42 -0.00074 0.00089 -0.00014
Y1 -0.00230 0.00053 -0.00060
Y2 0.00085 -0.00072 -0.00050
Y3 -0.00181 0.00116 -0.00021
Y4 -0.00032 -0.00063 -0.00029
Y5 -0.00044 0.00022 0.00001
Y6 0.02133 -0.00075 0.02174
Y7 -0.00333 -0.00234 0.00188
Y8 0.03910 -0.01816 -0.01423
Y9 -0.00110 -0.00024 -0.00031
Y10 0.00328 0.00034 0.00065
Y11 -0.00056 0.00041 -0.00001
Y12 0.00094 0.00003 0.00075
Ag1 -0.00012 -0.00049 -0.00046
Ag2 -0.00086 0.00029 -0.00041
Au1 -0.00010 -0.00001 0.00134
Au2 -0.00153 -0.00056 -0.00048

Br20 moved by -0.01500 -0.00005 -0.00001
K1 0.00066 0.00036 0.00008
K2 -0.00049 -0.00079 0.00043
Br1 0.00327 0.00052 0.00302
Br2 0.00030 -0.00137 0.00019
Br3 -0.00019 0.00054 0.00132
Br4 -0.00156 0.00065 0.00039
Br5 -0.00031 0.00116 -0.00089
Br6 -0.00078 0.00024 -0.00024
Br7 -0.00091 0.00047 -0.00086
Br8 -0.00063 0.00021 -0.00013
Br9 0.00072 -0.00068 0.00087
Br10 0.00054 -0.00034 0.00019
Br11 -0.00030 -0.00080 0.00020
Br12 -0.00040 0.00117 0.00102
Br13 0.00063 -0.00122 0.00034
Br14 -0.00066 0.00052 -0.00003
Br15 0.00047 -0.00071 0.00100
Br16 -0.00029 0.00074 -0.00349
Br17 -0.00237 -0.00437 -0.00502
Br18 -0.00044 0.00058 -0.00065
Br19 -0.00176 -0.00223 -0.00248
Br20 0.07585 -0.02258 0.01187
Br21 -0.00004 0.00060 -0.00019
Br22 -0.00106 0.00033 -0.00026
Br23 -0.00129 -0.00139 -0.00061
Br24 -0.00815 0.00190 -0.00434
Br25 0.00047 -0.00028 0.00041
Br26 0.00034 -0.00058 0.00111
Br27 -0.00461 0.00090 0.00240
Br28 -0.00318 -0.00061 0.00207
Br29 0.00125 -0.00059 0.00060
Br30 0.00123 -0.00150 0.00038
Br31 -0.00079 0.00110 0.00010
Br32 -0.00080 0.00131 -0.00079
Br33 0.00108 0.00150 0.00037
Br34 -0.00071 0.00023 -0.00140
Br35 -0.00029 0.00093 -0.00039
Br36 -0.00064 0.00007 0.00012
Br37 0.00136 0.00259 0.00041
Br38 0.00072 -0.00032 -0.00019
Br39 -0.00001 -0.00158 0.00114
Br40 0.00075 -0.00039 0.00047
Br41 0.00052 -0.00094 -0.00003
Br42 -0.00078 0.00103 -0.00008
Y1 0.00066 -0.00017 0.00052
Y2 0.00021 -0.00030 -0.00035
Y3 0.00033 0.00019 -0.00097
Y4 0.00087 0.00114 0.00061
Y5 0.00067 0.00010 -0.00091
Y6 -0.01944 -0.00115 -0.02301
Y7 0.00201 0.00052 -0.00055
Y8 -0.03928 0.01728 0.01686
Y9 0.00059 0.00090 -0.00089
Y10 -0.00238 0.00070 0.00132
Y11 -0.00019 0.00014 -0.00039
Y12 0.00052 0.00005 0.00041
Ag1 0.00074 0.00378 -0.00196
Ag2 0.00013 0.00011 0.00061
Au1 -0.00025 -0.00011 0.00121
Au2 -0.00188 0.00046 -0.00091

Br20 moved by 0.00374 0.01453 0.00002
K1 0.00014 0.00001 0.00019
K2 -0.00021 -0.00103 0.00042
Br1 -0.00211 -0.00071 -0.00428
Br2 0.00019 -0.00130 0.00014
Br3 -0.00147 0.00069 0.00118
Br4 0.00111 0.00128 -0.00102
Br5 -0.00027 0.00142 -0.00088
Br6 -0.00098 0.00056 0.00027
Br7 -0.00031 0.00081 -0.00096
Br8 -0.00048 0.00024 -0.00026
Br9 0.00074 -0.00042 0.00092
Br10 0.00077 0.00011 0.00099
Br11 0.00064 -0.00044 0.00073
Br12 -0.00017 0.00136 0.00091
Br13 0.00121 -0.00093 0.00010
Br14 -0.00004 0.00109 -0.00017
Br15 0.00038 -0.00004 0.00086
Br16 -0.00044 0.00009 -0.00293
Br17 0.00300 0.00574 0.00452
Br18 -0.00028 0.00059 -0.00060
Br19 0.00415 0.00459 0.00358
Br20 0.00071 -0.02771 -0.01236
Br21 0.00000 0.00048 -0.00013
Br22 -0.00083 0.00018 -0.00064
Br23 0.00081 0.00005 0.00139
Br24 0.00080 -0.00237 -0.00063
Br25 0.00047 -0.00036 0.00040
Br26 0.00097 -0.00072 0.00087
Br27 -0.00099 0.00039 0.00087
Br28 0.00089 -0.00006 -0.00124
Br29 0.00116 -0.00056 0.00068
Br30 0.00134 -0.00156 0.00032
Br31 -0.00095 0.00114 0.00034
Br32 -0.00073 0.00124 -0.00082
Br33 -0.00055 0.00093 -0.00008
Br34 -0.00095 0.00051 -0.00082
Br35 -0.00007 0.00091 -0.00041
Br36 -0.00038 0.00005 -0.00002
Br37 -0.00149 0.00413 0.00238
Br38 0.00044 -0.00003 0.00029
Br39 0.00020 -0.00138 0.00109
Br40 0.00082 -0.00043 0.00029
Br41 0.00044 -0.00091 0.00004
Br42 -0.00083 0.00092 -0.00002
Y1 -0.00064 0.00004 0.00024
Y2 0.00048 -0.00093 -0.00092
Y3 -0.00061 -0.00002 -0.00035
Y4 -0.00130 -0.00083 -0.00163
Y5 0.00023 0.00032 -0.00092
Y6 0.00351 0.00278 0.00364
Y7 -0.00096 0.00033 0.00066
Y8 -0.00726 0.00687 0.00631
Y9 -0.00049 -0.00022 -0.00023
Y10 0.00026 -0.00107 -0.00075
Y11 -0.00030 0.00043 -0.00031
Y12 0.00079 -0.00025 0.00001
Ag1 0.00185 0.00329 -0.00190
Ag2 -0.00022 0.00014 0.00025
Au1 -0.00021 -0.00005 0.00123
Au2 -0.00195 0.00059 -0.00082

Br20 moved by -0.00374 -0.01453 -0.00002
K1 0.00049 0.00089 -0.00026
K2 -0.00009 -0.00058 0.00037
Br1 0.00312 0.00044 0.00576
Br2 0.00036 -0.00152 0.00022
Br3 -0.00061 0.00067 -0.00223
Br4 -0.00057 0.00086 0.00010
Br5 -0.00049 0.00101 -0.00106
Br6 -0.00082 0.00016 -0.00055
Br7 -0.00011 0.00091 -0.00094
Br8 -0.00007 -0.00004 0.00004
Br9 0.00057 -0.00078 0.00067
Br10 0.00037 -0.00049 -0.00023
Br11 0.00070 -0.00031 0.00092
Br12 0.00196 -0.00203 0.00076
Br13 0.00054 -0.00120 0.00035
Br14 -0.00074 0.00010 -0.00001
Br15 -0.00008 -0.00130 0.00113
Br16 0.00192 -0.00155 0.00236
Br17 -0.00404 -0.00448 -0.00513
Br18 -0.00040 0.00010 -0.00048
Br19 -0.00489 -0.00390 -0.00494
Br20 -0.00320 0.02667 0.01217
Br21 0.00006 0.00071 -0.00035
Br22 -0.00082 0.00031 -0.00076
Br23 -0.00107 -0.00145 -0.00060
Br24 0.00002 0.00195 0.00111
Br25 0.00050 -0.00021 0.00021
Br26 0.00083 -0.00044 0.00062
Br27 0.00196 -0.00052 -0.00056
Br28 -0.00220 0.00177 0.00073
Br29 0.00110 -0.00057 0.00057
Br30 0.00133 -0.00129 0.00009
Br31 -0.00098 0.00087 0.00029
Br32 -0.00064 0.00132 -0.00101
Br33 -0.00046 0.00025 -0.00211
Br34 -0.00095 0.00001 -0.00182
Br35 -0.00012 0.00041 -0.00010
Br36 -0.00046 0.00003 0.00007
Br37 0.00135 -0.00406 -0.00138
Br38 0.00061 -0.00063 -0.00071
Br39 0.00004 -0.00182 0.00119
Br40 0.00086 -0.00046 0.00039
Br41 0.00063 -0.00100 -0.00013
Br42 -0.00069 0.00100 -0.00020
Y1 -0.00100 0.00032 -0.00031
Y2 0.00058 -0.00009 0.00009
Y3 -0.00084 0.00137 -0.00083
Y4 0.00187 0.00135 0.00199
Y5 -0.00001 0.00000 0.00002
Y6 -0.00146 -0.00459 -0.00409
Y7 -0.00036 -0.00217 0.00069
Y8 0.00881 -0.00914 -0.00496
Y9 -0.00001 0.00089 -0.00097
Y10 0.00063 0.00213 0.00271
Y11 -0.00045 0.00013 -0.00009
Y12 0.00068 0.00033 0.00115
Ag1 -0.00113 0.00015 -0.00062
Ag2 -0.00051 0.00026 -0.00005
Au1 -0.00014 -0.00007 0.00132
Au2 -0.00147 -0.00069 -0.00057

Br20 moved by 0.00167 0.00175 0.01480
K1 0.00033 0.00016 0.00059
K2 -0.00015 -0.00047 0.00007
Br1 0.00062 -0.00499 0.00549
Br2 0.00007 -0.00167 -0.00012
Br3 -0.00269 0.00224 0.00367
Br4 -0.00007 0.00087 -0.00048
Br5 -0.00020 0.00124 -0.00042
Br6 -0.00097 0.00072 0.00058
Br7 -0.00020 0.00054 -0.00084
Br8 -0.00030 -0.00007 -0.00086
Br9 0.00082 -0.00059 0.00136
Br10 0.00077 0.00036 0.00124
Br11 0.00038 -0.00061 0.00056
Br12 0.00071 -0.00016 0.00014
Br13 0.00140 -0.00076 -0.00012
Br14 0.00023 0.00111 -0.00041
Br15 0.00040 -0.00003 0.00071
Br16 0.00405 -0.00445 0.00638
Br17 0.00189 0.00397 0.00048
Br18 -0.00032 0.00024 -0.00068
Br19 0.00285 0.00446 0.00067
Br20 -0.01812 -0.01128 -0.07550
Br21 0.00013 0.00047 0.00035
Br22 -0.00105 0.00048 0.00026
Br23 0.00471 0.00253 0.00522
Br24 0.00470 -0.00254 -0.00406
Br25 0.00057 -0.00030 0.00082
Br26 0.00057 -0.00040 0.00179
Br27 -0.00381 0.00096 0.00234
Br28 -0.00359 -0.00029 0.00168
Br29 0.00118 -0.00051 0.00093
Br30 0.00102 -0.00139 0.00071
Br31 -0.00130 0.00106 0.00099
Br32 -0.00093 0.00143 -0.00052
Br33 -0.00017 0.00320 0.00172
Br34 -0.00089 0.00055 -0.00062
Br35 -0.00020 0.00075 -0.00073
Br36 -0.00019 0.00000 0.00028
Br37 0.00023 0.00298 -0.00009
Br38 0.00052 0.00016 0.00054
Br39 0.00003 -0.00148 0.00085
Br40 0.00072 -0.00039 0.00053
Br41 0.00031 -0.00106 0.00028
Br42 -0.00101 0.00084 0.00027
Y1 -0.00128 0.00110 0.00156
Y2 0.00078 -0.00093 -0.00214
Y3 -0.00109 0.00021 0.00106
Y4 -0.00159 -0.00257 -0.00044
Y5 0.00091 -0.00024 -0.00288
Y6 0.01826 0.00040 0.03886
Y7 0.00154 -0.00018 -0.00106
Y8 -0.00698 0.00444 0.01198
Y9 -0.00007 0.00066 -0.00017
Y10 -0.00046 -0.00237 0.00043
Y11 -0.00031 0.00051 -0.00156
Y12 0.00067 -0.00006 -0.00116
Ag1 -0.00058 0.00062 0.00067
Ag2 -0.00066 0.00023 -0.00118
Au1 -0.00028 -0.00025 0.00106
Au2 -0.00195 0.00057 -0.00106

Br20 moved by -0.00167 -0.00175 -0.01480
K1 0.00029 0.00074 -0.00067
K2 -0.00015 -0.00114 0.00073
Br1 0.00045 0.00483 -0.00399
Br2 0.00049 -0.00113 0.00048
Br3 0.00065 -0.00094 -0.00483
Br4 0.00057 0.00126 -0.00042
Br5 -0.00056 0.00118 -0.00153
Br6 -0.00084 -0.00001 -0.00086
Br7 -0.00022 0.00118 -0.00106
Br8 -0.00024 0.00027 0.00064
Br9 0.00048 -0.00061 0.00022
Br10 0.00036 -0.00075 -0.00048
Br11 0.00095 -0.00013 0.00108
Br12 0.00102 -0.00044 0.00155
Br13 0.00034 -0.00137 0.00057
Br14 -0.00102 0.00007 0.00024
Br15 -0.00010 -0.00130 0.00128
Br16 -0.00250 0.00285 -0.00676
Br17 -0.00302 -0.00283 -0.00127
Br18 -0.00037 0.00045 -0.00041
Br19 -0.00350 -0.00370 -0.00192
Br20 0.01783 0.01039 0.07806
Br21 -0.00007 0.00072 -0.00083
Br22 -0.00060 0.00001 -0.00167
Br23 -0.00507 -0.00400 -0.00455
Br24 -0.00393 0.00214 0.00457
Br25 0.00041 -0.00027 -0.00021
Br26 0.00123 -0.00075 -0.00031
Br27 0.00476 -0.00110 -0.00201
Br28 0.00229 0.00199 -0.00221
Br29 0.00109 -0.00062 0.00031
Br30 0.00165 -0.00145 -0.00030
Br31 -0.00064 0.00095 -0.00035
Br32 -0.00045 0.00113 -0.00131
Br33 -0.00085 -0.00195 -0.00384
Br34 -0.00100 -0.00004 -0.00204
Br35 0.00002 0.00058 0.00022
Br36 -0.00065 0.00009 -0.00023
Br37 -0.00029 -0.00305 0.00102
Br38 0.00054 -0.00081 -0.00098
Br39 0.00021 -0.00171 0.00144
Br40 0.00095 -0.00049 0.00015
Br41 0.00076 -0.00085 -0.00037
Br42 -0.00051 0.00109 -0.00049
Y1 -0.00034 -0.00076 -0.00162
Y2 0.00027 -0.00008 0.00132
Y3 -0.00035 0.00114 -0.00227
Y4 0.00218 0.00314 0.00077
Y5 -0.00069 0.00056 0.00200
Y6 -0.01789 -0.00244 -0.04217
Y7 -0.00285 -0.00165 0.00243
Y8 0.00808 -0.00637 -0.01058
Y9 -0.00043 0.00003 -0.00106
Y10 0.00132 0.00343 0.00157
Y11 -0.00044 0.00004 0.00116
Y12 0.00079 0.00014 0.00234
Ag1 0.00123 0.00273 -0.00310
Ag2 -0.00008 0.00017 0.00139
Au1 -0.00008 0.00014 0.00149
Au2 -0.00147 -0.00067 -0.00032

Br21 moved by 0.01500 0.00005 0.00001
K1 0.00032 0.00044 -0.00020
K2 -0.00026 -0.00088 0.00042
Br1 0.00051 -0.00051 0.00054
Br2 -0.00004 -0.00119 0.00043
Br3 -0.00022 0.00091 -0.00170
Br4 -0.00007 0.00106 -0.00020
Br5 0.00000 0.00144 -0.00090
Br6 -0.00070 0.00038 -0.00029
Br7 -0.00030 0.00113 -0.00077
Br8 -0.00034 0.00023 0.00012
Br9 0.00115 0.00000 0.00065
Br10 0.00110 -0.00126 0.00030
Br11 0.00069 -0.00022 0.00107
Br12 0.00078 -0.00017 0.00099
Br13 0.00092 -0.00119 0.00030
Br14 -0.00036 0.00067 -0.00007
Br15 0.00018 -0.00068 0.00103
Br16 0.00075 -0.00047 -0.00010
Br17 -0.00046 0.00043 -0.00012
Br18 -0.00034 0.00042 -0.00049
Br19 -0.00009 0.00045 -0.00053
Br20 -0.00102 -0.00052 0.00004
Br21 -0.04007 -0.01619 -0.02968
Br22 -0.00251 0.00037 -0.00108
Br23 0.00312 -0.00109 0.00172
Br24 0.00053 -0.00023 0.00036
Br25 -0.00244 -0.00306 0.00084
Br26 0.00231 0.00070 0.00578
Br27 0.00024 -0.00018 0.00038
Br28 -0.00090 0.00090 -0.00010
Br29 0.00153 -0.00020 0.00072
Br30 0.00446 -0.00258 0.00129
Br31 -0.00066 0.00126 0.00020
Br32 0.00115 0.00434 -0.00003
Br33 -0.00051 0.00050 -0.00105
Br34 -0.00043 0.00008 -0.00155
Br35 -0.00004 0.00089 0.00002
Br36 0.00082 0.00335 0.00245
Br37 -0.00001 -0.00010 0.00052
Br38 0.00061 -0.00040 -0.00073
Br39 0.00012 -0.00118 0.00124
Br40 -0.00048 -0.00157 0.00053
Br41 0.00264 0.00193 -0.00189
Br42 0.00292 0.00344 -0.00270
Y1 -0.00062 -0.00023 -0.00044
Y2 -0.00032 -0.00113 -0.00010
Y3 -0.00062 0.00038 -0.00099
Y4 0.00004 0.00040 0.00015
Y5 0.02079 0.00512 0.02437
Y6 -0.00049 -0.00052 0.00021
Y7 0.00091 -0.00169 -0.00048
Y8 0.00083 -0.00095 0.00028
Y9 0.00122 -0.00102 -0.00185
Y10 0.00007 0.00085 0.00108
Y11 0.00539 0.00716 -0.00027
Y12 -0.00149 -0.00137 0.00207
Ag1 0.00058 0.00162 -0.00142
Ag2 -0.00056 -0.00041 -0.00012
Au1 -0.00068 -0.00018 0.00099
Au2 0.00035 0.00058 -0.00124

Br21 moved by -0.01500 -0.00005 -0.00001
K1 0.00030 0.00046 0.00013
K2 -0.00003 -0.00073 0.00037
Br1 0.00054 0.00024 0.00102
Br2 0.00060 -0.00162 -0.00008
Br3 -0.00187 0.00043 0.00067
Br4 0.00058 0.00108 -0.00072
Br5 -0.00076 0.00099 -0.00104
Br6 -0.00111 0.00033 0.00001
Br7 -0.00012 0.00060 -0.00113
Br8 -0.00021 -0.00003 -0.00033
Br9 0.00015 -0.00120 0.00093
Br10 0.00004 0.00086 0.00046
Br11 0.00065 -0.00053 0.00057
Br12 0.00096 -0.00044 0.00070
Br13 0.00083 -0.00093 0.00014
Br14 -0.00042 0.00052 -0.00011
Br15 0.00012 -0.00066 0.00096
Br16 0.00072 -0.00100 -0.00048
Br17 -0.00071 0.00068 -0.00065
Br18 -0.00034 0.00027 -0.00059
Br19 -0.00053 0.00035 -0.00073
Br20 -0.00116 -0.00042 -0.00015
Br21 0.04062 0.01758 0.03031
Br22 0.00087 0.00013 -0.00029
Br23 -0.00331 -0.00036 -0.00090
Br24 0.00024 -0.00018 0.00011
Br25 0.00345 0.00247 -0.00019
Br26 -0.00053 -0.00186 -0.00431
Br27 0.00068 0.00005 -0.00005
Br28 -0.00039 0.00081 -0.00043
Br29 0.00074 -0.00093 0.00052
Br30 -0.00187 -0.00023 -0.00095
Br31 -0.00127 0.00074 0.00044
Br32 -0.00254 -0.00181 -0.00182
Br33 -0.00049 0.00069 -0.00114
Br34 -0.00147 0.00044 -0.00110
Br35 -0.00015 0.00044 -0.00054
Br36 -0.00164 -0.00321 -0.00239
Br37 -0.00006 0.00006 0.00044
Br38 0.00045 -0.00026 0.00030
Br39 0.00012 -0.00201 0.00104
Br40 0.00215 0.00067 0.00013
Br41 -0.00157 -0.00387 0.00182
Br42 -0.00439 -0.00146 0.00243
Y1 -0.00101 0.00059 0.00037
Y2 0.00138 0.00011 -0.00073
Y3 -0.00084 0.00098 -0.00020
Y4 0.00054 0.00013 0.00021
Y5 -0.02101 -0.00507 -0.02641
Y6 0.00244 -0.00134 -0.00078
Y7 -0.00223 -0.00014 0.00182
Y8 0.00067 -0.00115 0.00107
Y9 -0.00171 0.00171 0.00066
Y10 0.00081 0.00021 0.00088
Y11 -0.00618 -0.00647 -0.00015
Y12 0.00296 0.00143 -0.00091
Ag1 0.00004 0.00168 -0.00100
Ag2 -0.00016 0.00082 0.00032
Au1 0.00033 0.00007 0.00157
Au2 -0.00385 -0.00070 -0.00011

Br21 moved by 0.00374 0.01453 0.00002
K1 0.00032 0.00045 -0.00013
K2 -0.00020 -0.00102 0.00047
Br1 0.00049 -0.00080 0.00062
Br2 -0.00017 -0.00119 0.00074
Br3 -0.00033 0.00069 -0.00145
Br4 -0.00014 0.00047 0.00033
Br5 0.00015 0.00186 -0.00081
Br6 -0.00109 0.00066 -0.00017
Br7 -0.00020 0.00130 -0.00075
Br8 -0.00028 0.00028 -0.00003
Br9 0.00137 0.00025 0.00070
Br10 -0.00106 0.00244 0.00035
Br11 0.00087 -0.00002 0.00124
Br12 0.00084 -0.00012 0.00089
Br13 0.00087 -0.00018 -0.00048
Br14 -0.00026 0.00093 -0.00023
Br15 0.00018 -0.00063 0.00096
Br16 0.00074 -0.00043 -0.00017
Br17 -0.00045 0.00036 -0.00027
Br18 -0.00025 0.00074 -0.00071
Br19 -0.00022 0.00047 -0.00074
Br20 -0.00107 -0.00060 -0.00014
Br21 -0.02670 -0.07124 0.00792
Br22 -0.00147 0.00114 0.00292
Br23 0.00031 -0.00064 0.00023
Br24 0.00057 -0.00031 0.00025
Br25 -0.00310 -0.00161 -0.00538
Br26 0.00190 0.00065 0.00458
Br27 0.00031 -0.00043 0.00045
Br28 -0.00099 0.00090 0.00010
Br29 0.00170 -0.00030 0.00060
Br30 0.00296 -0.00268 0.00038
Br31 -0.00084 0.00171 0.00029
Br32 0.00327 0.00515 0.00126
Br33 -0.00058 0.00036 -0.00112
Br34 -0.00042 0.00005 -0.00171
Br35 0.00017 0.00111 0.00021
Br36 0.00205 0.00362 0.00411
Br37 -0.00007 -0.00020 0.00045
Br38 0.00071 -0.00050 -0.00093
Br39 0.00043 -0.00086 0.00152
Br40 -0.00177 0.00516 0.00324
Br41 0.00462 0.00562 -0.00404
Br42 0.00300 0.00163 -0.00238
Y1 -0.00087 -0.00063 -0.00014
Y2 0.00084 -0.00247 -0.00089
Y3 -0.00119 -0.00047 -0.00085
Y4 0.00077 -0.00022 0.00082
Y5 0.00680 0.00775 0.00481
Y6 -0.00008 0.00011 0.00073
Y7 -0.00028 -0.00163 -0.00158
Y8 0.00087 -0.00063 0.00041
Y9 0.00046 -0.00047 -0.00449
Y10 0.00009 0.00112 0.00149
Y11 0.01178 0.04196 -0.01450
Y12 -0.00277 -0.00078 0.00253
Ag1 0.00048 0.00179 -0.00137
Ag2 -0.00069 -0.00065 -0.00027
Au1 -0.00099 0.00047 0.00122
Au2 -0.00134 0.00045 -0.00109

Br21 moved by -0.00374 -0.01453 -0.00002
K1 0.00031 0.00045 0.00006
K2 -0.00009 -0.00060 0.00033
Br1 0.00056 0.00052 0.00093
Br2 0.00073 -0.00161 -0.00038
Br3 -0.00175 0.00066 0.00041
Br4 0.00065 0.00164 -0.00125
Br5 -0.00091 0.00057 -0.00113
Br6 -0.00072 0.00005 -0.00011
Br7 -0.00022 0.00043 -0.00115
Br8 -0.00027 -0.00009 -0.00019
Br9 -0.00006 -0.00144 0.00088
Br10 0.00224 -0.00291 0.00041
Br11 0.00047 -0.00072 0.00040
Br12 0.00090 -0.00049 0.00079
Br13 0.00089 -0.00196 0.00094
Br14 -0.00052 0.00026 0.00005
Br15 0.00012 -0.00071 0.00103
Br16 0.00073 -0.00105 -0.00041
Br17 -0.00071 0.00075 -0.00049
Br18 -0.00043 -0.00004 -0.00037
Br19 -0.00040 0.00034 -0.00052
Br20 -0.00111 -0.00035 0.00003
Br21 0.02578 0.06934 -0.00705
Br22 -0.00018 -0.00063 -0.00430
Br23 -0.00061 -0.00077 0.00053
Br24 0.00020 -0.00010 0.00022
Br25 0.00405 0.00099 0.00596
Br26 -0.00008 -0.00181 -0.00303
Br27 0.00061 0.00029 -0.00012
Br28 -0.00030 0.00081 -0.00063
Br29 0.00057 -0.00082 0.00064
Br30 -0.00026 -0.00016 0.00003
Br31 -0.00109 0.00029 0.00034
Br32 -0.00476 -0.00270 -0.00318
Br33 -0.00041 0.00083 -0.00107
Br34 -0.00146 0.00046 -0.00095
Br35 -0.00035 0.00022 -0.00072
Br36 -0.00282 -0.00346 -0.00399
Br37 0.00000 0.00016 0.00050
Br38 0.00035 -0.00016 0.00049
Br39 -0.00019 -0.00233 0.00077
Br40 0.00338 -0.00594 -0.00253
Br41 -0.00348 -0.00742 0.00389
Br42 -0.00449 0.00027 0.00214
Y1 -0.00076 0.00098 0.00007
Y2 0.00022 0.00144 0.00006
Y3 -0.00027 0.00182 -0.00034
Y4 -0.00019 0.00073 -0.00047
Y5 -0.00665 -0.00734 -0.00586
Y6 0.00202 -0.00196 -0.00128
Y7 -0.00103 -0.00021 0.00290
Y8 0.00063 -0.00147 0.00094
Y9 -0.00096 0.00117 0.00325
Y10 0.00077 -0.00006 0.00048
Y11 -0.01150 -0.03845 0.01292
Y12 0.00419 0.00088 -0.00134
Ag1 0.00014 0.00151 -0.00105
Ag2 -0.00004 0.00104 0.00048
Au1 0.00065 -0.00061 0.00133
Au2 -0.00206 -0.00054 -0.00030

Br21 moved by 0.00167 0.00175 0.01480
K1 0.00029 0.00043 -0.00048
K2 -0.00021 -0.00084 0.00036
Br1 0.00056 -0.00021 0.00078
Br2 -0.00005 -0.00111 0.00052
Br3 -0.00114 0.00062 -0.00041
Br4 -0.00029 0.00209 0.00146
Br5 -0.00042 0.00108 -0.00132
Br6 -0.00074 0.00026 -0.00062
Br7 -0.00005 0.00132 -0.00065
Br8 -0.00034 0.00030 0.00052
Br9 0.00062 -0.00051 0.00046
Br10 0.00103 -0.00050 -0.00018
Br11 0.00096 0.00004 0.00165
Br12 0.00082 -0.00012 0.00138
Br13 0.00092 -0.00214 0.00126
Br14 -0.00043 0.00049 0.00001
Br15 0.00012 -0.00076 0.00120
Br16 0.00079 -0.00048 -0.00002
Br17 -0.00056 0.00053 0.00023
Br18 -0.00035 0.00019 -0.00024
Br19 -0.00020 0.00034 -0.00032
Br20 -0.00114 -0.00036 0.00052
Br21 -0.03495 0.00635 -0.07488
Br22 -0.00181 0.00269 0.00462
Br23 0.00163 -0.00113 0.00161
Br24 0.00039 -0.00007 0.00086
Br25 0.00061 -0.00638 0.00475
Br26 0.00233 0.00100 0.00678
Br27 0.00000 -0.00029 0.00072
Br28 -0.00121 0.00092 0.00035
Br29 0.00140 -0.00045 0.00047
Br30 0.00338 -0.00222 -0.00124
Br31 -0.00064 0.00098 -0.00001
Br32 0.00083 0.00390 -0.00128
Br33 -0.00048 0.00049 -0.00077
Br34 -0.00072 0.00019 -0.00138
Br35 0.00003 0.00081 0.00013
Br36 0.00111 0.00345 0.00085
Br37 -0.00001 -0.00010 0.00077
Br38 0.00046 -0.00032 -0.00032
Br39 0.00020 -0.00121 0.00131
Br40 0.00015 0.00195 0.00000
Br41 0.00088 -0.00030 -0.00025
Br42 -0.00081 0.00069 -0.00054
Y1 -0.00073 -0.00030 -0.00121
Y2 -0.00018 -0.00047 0.00110
Y3 -0.00049 0.00088 -0.00163
Y4 -0.00023 0.00136 -0.00015
Y5 0.02930 0.00580 0.04551
Y6 0.00039 -0.00123 -0.00153
Y7 0.00011 -0.00225 -0.00272
Y8 0.00120 -0.00102 -0.00083
Y9 0.00035 -0.00137 -0.00211
Y10 0.00039 0.00075 0.00031
Y11 -0.00282 -0.01518 0.01386
Y12 0.00041 0.00004 0.00147
Ag1 0.00073 0.00150 -0.00179
Ag2 -0.00067 -0.00026 0.00018
Au1 -0.00024 0.00028 0.00142
Au2 -0.00049 -0.00013 -0.00053

Br21 moved by -0.00167 -0.00175 -0.01480
K1 0.00033 0.00046 0.00041
K2 -0.00008 -0.00077 0.00043
Br1 0.00048 -0.00006 0.00078
Br2 0.00061 -0.00169 -0.00017
Br3 -0.00094 0.00073 -0.00064
Br4 0.00079 0.00009 -0.00231
Br5 -0.00034 0.00134 -0.00062
Br6 -0.00106 0.00045 0.00034
Br7 -0.00038 0.00040 -0.00124
Br8 -0.00021 -0.00010 -0.00073
Br9 0.00068 -0.00070 0.00113
Br10 0.00010 0.00013 0.00093
Br11 0.00037 -0.00079 -0.00001
Br12 0.00092 -0.00049 0.00031
Br13 0.00083 -0.00003 -0.00077
Br14 -0.00035 0.00070 -0.00019
Br15 0.00018 -0.00058 0.00080
Br16 0.00068 -0.00099 -0.00056
Br17 -0.00061 0.00058 -0.00100
Br18 -0.00033 0.00050 -0.00084
Br19 -0.00042 0.00046 -0.00094
Br20 -0.00105 -0.00058 -0.00064
Br21 0.03718 -0.00462 0.07677
Br22 0.00019 -0.00225 -0.00614
Br23 -0.00188 -0.00029 -0.00084
Br24 0.00038 -0.00035 -0.00039
Br25 0.00035 0.00593 -0.00422
Br26 -0.00053 -0.00217 -0.00538
Br27 0.00093 0.00016 -0.00039
Br28 -0.00008 0.00078 -0.00088
Br29 0.00087 -0.00068 0.00077
Br30 -0.00072 -0.00061 0.00167
Br31 -0.00129 0.00102 0.00065
Br32 -0.00221 -0.00136 -0.00054
Br33 -0.00051 0.00070 -0.00142
Br34 -0.00118 0.00033 -0.00126
Br35 -0.00022 0.00052 -0.00065
Br36 -0.00191 -0.00331 -0.00081
Br37 -0.00006 0.00007 0.00019
Br38 0.00059 -0.00034 -0.00010
Br39 0.00004 -0.00199 0.00096
Br40 0.00153 -0.00287 0.00063
Br41 0.00015 -0.00167 0.00019
Br42 -0.00075 0.00121 0.00034
Y1 -0.00090 0.00066 0.00113
Y2 0.00125 -0.00054 -0.00193
Y3 -0.00096 0.00048 0.00044
Y4 0.00079 -0.00082 0.00051
Y5 -0.03126 -0.00604 -0.04884
Y6 0.00155 -0.00062 0.00098
Y7 -0.00144 0.00043 0.00408
Y8 0.00030 -0.00109 0.00218
Y9 -0.00085 0.00204 0.00094
Y10 0.00049 0.00030 0.00164
Y11 0.00208 0.01574 -0.01406
Y12 0.00109 0.00007 -0.00034
Ag1 -0.00010 0.00180 -0.00063
Ag2 -0.00006 0.00066 0.00001
Au1 -0.00012 -0.00040 0.00114
Au2 -0.00290 0.00004 -0.00086

Br22 moved by 0.01500 0.00005 0.00001
K1 0.00030 0.00043 -0.00005
K2 -0.00058 -0.00061 0.00056
Br1 0.00058 -0.00019 0.00060
Br2 0.00030 -0.00145 0.00018
Br3 -0.00088 0.00067 -0.00077
Br4 0.00022 0.00101 -0.00043
Br5 -0.00024 0.00091 -0.00069
Br6 -0.00065 0.00037 0.00006
Br7 0.00063 0.00277 0.00021
Br8 -0.00039 0.00025 0.00001
Br9 0.00109 -0.00290 0.00128
Br10 0.00113 -0.00035 0.00113
Br11 0.00234 0.00073 0.00257
Br12 0.00089 -0.00014 0.00098
Br13 0.00072 -0.00100 0.00034
Br14 -0.00049 0.00056 0.00006
Br15 0.00027 -0.00064 0.00091
Br16 0.00099 -0.00055 -0.00023
Br17 -0.00016 0.00040 -0.00035
Br18 -0.00019 0.00055 -0.00058
Br19 -0.00020 0.00048 -0.00062
Br20 -0.00086 -0.00053 -0.00030
Br21 -0.00165 0.00037 -0.00104
Br22 -0.07775 0.01532 -0.01178
Br23 0.00002 -0.00056 0.00034
Br24 0.00041 -0.00021 -0.00014
Br25 -0.00053 -0.00328 -0.00029
Br26 0.01023 -0.00222 0.00446
Br27 -0.00054 -0.00029 -0.00008
Br28 -0.00099 0.00060 -0.00315
Br29 0.00436 -0.00076 0.00160
Br30 0.00522 -0.00315 -0.00087
Br31 -0.00056 0.00085 0.00021
Br32 0.00306 0.00367 -0.00383
Br33 0.00052 0.00152 -0.00217
Br34 -0.00061 -0.00001 -0.00138
Br35 -0.00014 0.00071 -0.00031
Br36 -0.00056 0.00002 0.00000
Br37 0.00004 0.00019 0.00030
Br38 0.00050 -0.00034 -0.00034
Br39 0.00007 -0.00156 0.00108
Br40 0.00073 -0.00044 0.00028
Br41 0.00015 -0.00099 0.00008
Br42 -0.00059 0.00163 0.00015
Y1 -0.00125 -0.00077 -0.00024
Y2 -0.00098 0.00004 -0.00125
Y3 -0.00045 0.00054 -0.00070
Y4 0.00002 0.00001 -0.00049
Y5 0.03526 -0.01253 -0.01510
Y6 0.00039 -0.00091 0.00020
Y7 0.02240 0.00160 0.02713
Y8 0.00056 -0.00191 0.00226
Y9 -0.00017 0.00037 -0.00052
Y10 -0.00040 0.00001 0.00128
Y11 0.00091 0.00006 -0.00020
Y12 0.00093 0.00084 0.00044
Ag1 0.00026 0.00167 -0.00123
Ag2 -0.00091 -0.00040 0.00019
Au1 -0.00140 -0.00009 0.00072
Au2 -0.00139 -0.00034 -0.00049

Br22 moved by -0.01500 -0.00005 -0.00001
K1 0.00032 0.00047 -0.00002
K2 0.00029 -0.00100 0.00024
Br1 0.00047 -0.00009 0.00096
Br2 0.00026 -0.00135 0.00017
Br3 -0.00119 0.00068 -0.00028
Br4 0.00029 0.00113 -0.00048
Br5 -0.00052 0.00151 -0.00125
Br6 -0.00116 0.00034 -0.00033
Br7 -0.00104 -0.00105 -0.00211
Br8 -0.00015 -0.00005 -0.00022
Br9 0.00020 0.00169 0.00030
Br10 0.00001 -0.00004 -0.00036
Br11 -0.00099 -0.00145 -0.00088
Br12 0.00085 -0.00046 0.00071
Br13 0.00102 -0.00112 0.00011
Br14 -0.00029 0.00063 -0.00023
Br15 0.00003 -0.00069 0.00108
Br16 0.00049 -0.00092 -0.00035
Br17 -0.00100 0.00071 -0.00042
Br18 -0.00049 0.00015 -0.00051
Br19 -0.00043 0.00032 -0.00064
Br20 -0.00132 -0.00041 0.00019
Br21 0.00172 0.00082 0.00054
Br22 0.07791 -0.01567 0.00999
Br23 -0.00031 -0.00086 0.00043
Br24 0.00036 -0.00020 0.00061
Br25 0.00152 0.00268 0.00088
Br26 -0.00867 0.00113 -0.00309
Br27 0.00144 0.00014 0.00046
Br28 -0.00032 0.00110 0.00261
Br29 -0.00196 -0.00039 -0.00031
Br30 -0.00259 0.00031 0.00127
Br31 -0.00137 0.00115 0.00043
Br32 -0.00445 -0.00114 0.00206
Br33 -0.00148 -0.00031 -0.00007
Br34 -0.00128 0.00053 -0.00127
Br35 -0.00005 0.00062 -0.00020
Br36 -0.00028 0.00006 0.00004
Br37 -0.00012 -0.00022 0.00065
Br38 0.00055 -0.00031 -0.00009
Br39 0.00017 -0.00163 0.00120
Br40 0.00094 -0.00045 0.00039
Br41 0.00092 -0.00092 -0.00017
Br42 -0.00092 0.00032 -0.00037
Y1 -0.00040 0.00111 0.00015
Y2 0.00204 -0.00104 0.00042
Y3 -0.00100 0.00081 -0.00050
Y4 0.00055 0.00052 0.00083
Y5 -0.03664 0.01382 0.01547
Y6 0.00155 -0.00094 -0.00076
Y7 -0.02379 -0.00357 -0.02667
Y8 0.00097 -0.00020 -0.00090
Y9 -0.00034 0.00031 -0.00070
Y10 0.00127 0.00104 0.00069
Y11 -0.00164 0.00049 -0.00020
Y12 0.00054 -0.00077 0.00073
Ag1 0.00036 0.00163 -0.00119
Ag2 0.00017 0.00081 0.00002
Au1 0.00102 -0.00003 0.00182
Au2 -0.00203 0.00025 -0.00090

Br22 moved by 0.00374 0.01453 0.00002
K1 0.00031 0.00035 -0.00008
K2 -0.00008 -0.00097 0.00049
Br1 0.00052 -0.00016 0.00091
Br2 0.00021 -0.00132 0.00031
Br3 -0.00108 0.00064 -0.00045
Br4 0.00020 0.00103 -0.00028
Br5 -0.00034 0.00141 -0.00113
Br6 -0.00089 0.00037 -0.00017
Br7 0.00292 0.00391 0.00172
Br8 -0.00030 0.00032 0.00026
Br9 -0.00041 0.00301 0.00045
Br10 0.00059 -0.00003 0.00016
Br11 0.00191 0.00097 0.00238
Br12 0.00101 -0.00005 0.00127
Br13 0.00080 -0.00111 0.00034
Br14 -0.00046 0.00059 0.00000
Br15 0.00018 -0.00055 0.00095
Br16 0.00101 -0.00083 -0.00039
Br17 -0.00053 0.00053 -0.00037
Br18 0.00007 0.00095 -0.00060
Br19 -0.00029 0.00037 -0.00048
Br20 -0.00111 -0.00053 0.00013
Br21 -0.00029 0.00140 0.00188
Br22 -0.00525 -0.02334 -0.01851
Br23 -0.00014 -0.00079 0.00054
Br24 0.00038 -0.00025 0.00039
Br25 -0.00187 0.00701 0.00266
Br26 0.00141 -0.00285 -0.00007
Br27 0.00003 -0.00061 -0.00145
Br28 -0.00181 0.00081 0.00172
Br29 0.00135 -0.00062 0.00075
Br30 0.00042 -0.00067 0.00057
Br31 -0.00096 0.00114 0.00019
Br32 0.00233 0.00124 -0.00290
Br33 -0.00010 0.00075 -0.00157
Br34 -0.00098 0.00033 -0.00147
Br35 -0.00002 0.00081 -0.00014
Br36 -0.00028 0.00021 0.00046
Br37 -0.00008 -0.00012 0.00050
Br38 0.00048 -0.00031 -0.00036
Br39 0.00020 -0.00146 0.00126
Br40 0.00080 -0.00018 0.00084
Br41 0.00087 -0.00057 -0.00023
Br42 -0.00010 0.00180 -0.00011
Y1 -0.00219 -0.00098 -0.00124
Y2 0.00060 -0.00036 -0.00004
Y3 -0.00072 0.00046 -0.00114
Y4 0.00027 0.00042 -0.00015
Y5 -0.00156 0.00474 0.00255
Y6 0.00103 -0.00090 -0.00083
Y7 0.00592 0.00303 0.01135
Y8 0.00079 0.00012 0.00048
Y9 -0.00027 0.00007 -0.00123
Y10 0.00039 0.00044 0.00126
Y11 -0.00203 -0.00099 -0.00189
Y12 0.00029 -0.00100 0.00123
Ag1 0.00033 0.00166 -0.00133
Ag2 -0.00113 0.00021 0.00047
Au1 -0.00050 0.00028 0.00090
Au2 -0.00189 0.00014 -0.00073

Br22 moved by -0.00374 -0.01453 -0.00002
K1 0.00031 0.00055 0.00001
K2 -0.00021 -0.00065 0.00031
Br1 0.00053 -0.00011 0.00065
Br2 0.00034 -0.00148 0.00005
Br3 -0.00099 0.00071 -0.00061
Br4 0.00032 0.00110 -0.00063
Br5 -0.00042 0.00101 -0.00081
Br6 -0.00092 0.00034 -0.00011
Br7 -0.00343 -0.00227 -0.00371
Br8 -0.00025 -0.00012 -0.00048
Br9 0.00177 -0.00435 0.00113
Br10 0.00055 -0.00036 0.00061
Br11 -0.00055 -0.00170 -0.00071
Br12 0.00073 -0.00056 0.00041
Br13 0.00095 -0.00102 0.00011
Br14 -0.00032 0.00059 -0.00017
Br15 0.00012 -0.00079 0.00104
Br16 0.00046 -0.00064 -0.00019
Br17 -0.00064 0.00058 -0.00039
Br18 -0.00076 -0.00025 -0.00048
Br19 -0.00034 0.00044 -0.00078
Br20 -0.00107 -0.00042 -0.00025
Br21 0.00033 -0.00021 -0.00235
Br22 0.00342 0.02383 0.01709
Br23 -0.00014 -0.00063 0.00023
Br24 0.00039 -0.00016 0.00008
Br25 0.00275 -0.00740 -0.00201
Br26 0.00044 0.00170 0.00158
Br27 0.00089 0.00048 0.00176
Br28 0.00052 0.00091 -0.00226
Br29 0.00091 -0.00051 0.00049
Br30 0.00228 -0.00219 -0.00018
Br31 -0.00097 0.00086 0.00045
Br32 -0.00375 0.00132 0.00111
Br33 -0.00088 0.00045 -0.00063
Br34 -0.00092 0.00018 -0.00119
Br35 -0.00017 0.00052 -0.00037
Br36 -0.00055 -0.00013 -0.00042
Br37 0.00001 0.00008 0.00046
Br38 0.00058 -0.00034 -0.00007
Br39 0.00004 -0.00173 0.00102
Br40 0.00087 -0.00071 -0.00017
Br41 0.00020 -0.00134 0.00014
Br42 -0.00140 0.00015 -0.00010
Y1 0.00056 0.00131 0.00119
Y2 0.00046 -0.00066 -0.00080
Y3 -0.00074 0.00088 -0.00005
Y4 0.00031 0.00010 0.00049
Y5 0.00193 -0.00454 -0.00350
Y6 0.00091 -0.00095 0.00027
Y7 -0.00713 -0.00472 -0.00997
Y8 0.00071 -0.00223 0.00088
Y9 -0.00024 0.00061 0.00002
Y10 0.00048 0.00062 0.00071
Y11 0.00127 0.00156 0.00148
Y12 0.00118 0.00109 -0.00007
Ag1 0.00029 0.00164 -0.00109
Ag2 0.00040 0.00018 -0.00027
Au1 0.00014 -0.00041 0.00166
Au2 -0.00153 -0.00024 -0.00065

Br22 moved by 0.00167 0.00175 0.01480
K1 0.00006 0.00067 -0.00033
K2 -0.00007 -0.00118 0.00105
Br1 0.00049 -0.00008 0.00139
Br2 0.00014 -0.00133 0.00059
Br3 -0.00141 0.00078 0.00014
Br4 0.00012 0.00085 0.00017
Br5 -0.00042 0.00138 -0.00127
Br6 -0.00101 0.00038 0.00021
Br7 0.00271 0.00467 -0.00060
Br8 -0.00029 0.00062 0.00069
Br9 0.00052 -0.00040 0.00014
Br10 0.00141 -0.00068 0.00172
Br11 0.00560 0.00377 0.00757
Br12 0.00107 0.00021 0.00166
Br13 0.00050 -0.00115 0.00069
Br14 -0.00072 0.00044 0.00039
Br15 0.00014 -0.00057 0.00086
Br16 0.00124 -0.00073 -0.00076
Br17 -0.00037 0.00036 -0.00039
Br18 0.00023 0.00114 -0.00090
Br19 -0.00009 0.00049 0.00010
Br20 -0.00150 -0.00031 0.00094
Br21 -0.00057 0.00450 0.00500
Br22 -0.01722 -0.01648 -0.07468
Br23 -0.00004 -0.00073 0.00105
Br24 -0.00001 0.00004 0.00143
Br25 -0.00015 0.00368 -0.00023
Br26 0.00632 -0.00279 -0.00347
Br27 -0.00089 -0.00327 0.00426
Br28 -0.00412 0.00241 0.00487
Br29 0.00198 -0.00070 0.00091
Br30 -0.00283 0.00090 0.00166
Br31 -0.00088 0.00072 -0.00018
Br32 -0.00480 -0.00041 0.00039
Br33 -0.00132 0.00002 -0.00128
Br34 -0.00091 0.00005 -0.00214
Br35 0.00008 0.00062 0.00038
Br36 -0.00026 0.00044 0.00087
Br37 -0.00050 -0.00056 0.00059
Br38 0.00040 -0.00048 -0.00110
Br39 0.00035 -0.00157 0.00179
Br40 0.00075 0.00007 0.00114
Br41 0.00097 -0.00040 -0.00042
Br42 -0.00017 0.00200 -0.00032
Y1 -0.00309 -0.00331 -0.00014
Y2 0.00019 0.00038 0.00026
Y3 -0.00059 0.00055 -0.00255
Y4 0.00012 0.00022 -0.00199
Y5 -0.00361 0.00306 0.01169
Y6 0.00176 -0.00153 -0.00285
Y7 0.02035 0.00391 0.04114
Y8 0.00390 0.00039 -0.00151
Y9 -0.00023 0.00017 -0.00251
Y10 0.00054 0.00132 0.00214
Y11 -0.00187 -0.00308 -0.00110
Y12 0.00044 -0.00081 0.00253
Ag1 0.00033 0.00173 -0.00179
Ag2 -0.00110 0.00032 0.00161
Au1 0.00019 -0.00094 0.00154
Au2 -0.00185 0.00022 -0.00106

Br22 moved by -0.00167 -0.00175 -0.01480
K1 0.00057 0.00023 0.00026
K2 -0.00022 -0.00043 -0.00026
Br1 0.00056 -0.00020 0.00016
Br2 0.00042 -0.00147 -0.00024
Br3 -0.00067 0.00057 -0.00120
Br4 0.00040 0.00129 -0.00109
Br5 -0.00034 0.00105 -0.00067
Br6 -0.00079 0.00033 -0.00049
Br7 -0.00316 -0.00298 -0.00128
Br8 -0.00026 -0.00043 -0.00091
Br9 0.00077 -0.00077 0.00144
Br10 -0.00027 0.00027 -0.00093
Br11 -0.00434 -0.00458 -0.00604
Br12 0.00067 -0.00082 0.00002
Br13 0.00126 -0.00098 -0.00025
Br14 -0.00006 0.00074 -0.00057
Br15 0.00016 -0.00076 0.00114
Br16 0.00022 -0.00074 0.00019
Br17 -0.00081 0.00075 -0.00037
Br18 -0.00091 -0.00045 -0.00018
Br19 -0.00053 0.00032 -0.00137
Br20 -0.00068 -0.00063 -0.00106
Br21 0.00059 -0.00321 -0.00533
Br22 0.01787 0.01729 0.07614
Br23 -0.00024 -0.00069 -0.00029
Br24 0.00079 -0.00046 -0.00097
Br25 0.00112 -0.00430 0.00079
Br26 -0.00451 0.00165 0.00502
Br27 0.00182 0.00320 -0.00400
Br28 0.00289 -0.00077 -0.00552
Br29 0.00030 -0.00042 0.00033
Br30 0.00551 -0.00374 -0.00125
Br31 -0.00106 0.00129 0.00081
Br32 0.00341 0.00297 -0.00223
Br33 0.00034 0.00118 -0.00090
Br34 -0.00098 0.00047 -0.00050
Br35 -0.00027 0.00071 -0.00090
Br36 -0.00058 -0.00036 -0.00084
Br37 0.00043 0.00053 0.00037
Br38 0.00066 -0.00018 0.00068
Br39 -0.00011 -0.00162 0.00048
Br40 0.00092 -0.00096 -0.00047
Br41 0.00010 -0.00151 0.00032
Br42 -0.00134 -0.00007 0.00010
Y1 0.00147 0.00370 0.00004
Y2 0.00088 -0.00140 -0.00108
Y3 -0.00087 0.00080 0.00137
Y4 0.00045 0.00030 0.00235
Y5 0.00338 -0.00255 -0.01244
Y6 0.00018 -0.00032 0.00231
Y7 -0.02347 -0.00622 -0.04272
Y8 -0.00244 -0.00252 0.00285
Y9 -0.00029 0.00050 0.00132
Y10 0.00034 -0.00025 -0.00019
Y11 0.00112 0.00363 0.00075
Y12 0.00102 0.00089 -0.00137
Ag1 0.00029 0.00157 -0.00063
Ag2 0.00038 0.00007 -0.00142
Au1 -0.00054 0.00081 0.00101
Au2 -0.00155 -0.00031 -0.00032

Br23 moved by 0.01500 0.00005 0.00001
K1 0.00020 0.00038 0.00001
K2 -0.00012 -0.00079 0.00027
Br1 0.00217 0.00263 0.00123
Br2 0.00057 -0.00118 0.00005
Br3 0.00357 -0.00122 0.00141
Br4 0.00057 0.00132 -0.00058
Br5 -0.00037 0.00161 -0.00083
Br6 -0.00207 -0.00056 0.00020
Br7 -0.00017 0.00079 -0.00094
Br8 -0.00016 0.00001 -0.00063
Br9 0.00068 -0.00041 0.00109
Br10 0.00175 0.00334 0.00298
Br11 0.00065 -0.00046 0.00082
Br12 0.00137 -0.00046 0.00055
Br13 0.00460 0.00140 -0.00222
Br14 0.00189 0.00350 -0.00161
Br15 0.00015 -0.00060 0.00102
Br16 0.00093 -0.00092 -0.00008
Br17 -0.00058 0.00078 -0.00026
Br18 -0.00030 0.00032 -0.00053
Br19 -0.00318 -0.00222 -0.00017
Br20 0.00008 0.00020 0.00471
Br21 0.00320 0.00026 0.00119
Br22 -0.00066 0.00020 -0.00062
Br23 -0.04149 -0.01620 -0.02752
Br24 -0.00126 -0.00019 -0.00012
Br25 0.00072 -0.00019 0.00042
Br26 0.00099 -0.00063 0.00082
Br27 0.00024 -0.00003 0.00030
Br28 -0.00083 0.00076 -0.00008
Br29 0.00072 -0.00074 0.00047
Br30 0.00212 -0.00131 -0.00081
Br31 -0.00134 0.00109 0.00061
Br32 -0.00058 0.00086 -0.00123
Br33 -0.00048 0.00073 -0.00090
Br34 -0.00105 0.00040 -0.00122
Br35 0.00039 0.00123 -0.00044
Br36 0.00009 -0.00106 0.00001
Br37 -0.00010 0.00023 0.00062
Br38 0.00048 -0.00022 -0.00002
Br39 0.00053 -0.00143 0.00126
Br40 0.00096 -0.00046 0.00029
Br41 0.00056 -0.00091 -0.00001
Br42 -0.00075 0.00082 0.00000
Y1 -0.00126 0.00055 0.00020
Y2 0.00225 -0.00179 -0.00176
Y3 -0.00305 -0.00073 0.00084
Y4 0.00556 0.00604 -0.00023
Y5 -0.00170 0.00047 0.00036
Y6 0.02209 0.00506 0.02353
Y7 -0.00059 -0.00082 0.00041
Y8 0.00221 -0.00187 -0.00030
Y9 -0.00096 -0.00008 -0.00034
Y10 0.00061 0.00013 0.00069
Y11 -0.00058 0.00040 -0.00035
Y12 0.00085 -0.00022 0.00019
Ag1 -0.00036 0.00120 -0.00147
Ag2 -0.00035 0.00031 -0.00004
Au1 0.00012 0.00013 0.00153
Au2 0.00045 0.00053 -0.00277

Br23 moved by -0.01500 -0.00005 -0.00001
K1 0.00042 0.00051 -0.00008
K2 -0.00017 -0.00082 0.00053
Br1 -0.00111 -0.00289 0.00034
Br2 -0.00001 -0.00162 0.00030
Br3 -0.00552 0.00252 -0.00238
Br4 -0.00005 0.00081 -0.00033
Br5 -0.00039 0.00082 -0.00112
Br6 0.00026 0.00129 -0.00047
Br7 -0.00026 0.00093 -0.00096
Br8 -0.00038 0.00018 0.00042
Br9 0.00063 -0.00079 0.00049
Br10 -0.00063 -0.00379 -0.00224
Br11 0.00068 -0.00029 0.00082
Br12 0.00037 -0.00015 0.00114
Br13 -0.00290 -0.00358 0.00271
Br14 -0.00265 -0.00227 0.00141
Br15 0.00015 -0.00074 0.00098
Br16 0.00054 -0.00055 -0.00049
Br17 -0.00059 0.00033 -0.00051
Br18 -0.00038 0.00037 -0.00055
Br19 0.00253 0.00304 -0.00113
Br20 -0.00225 -0.00114 -0.00481
Br21 -0.00324 0.00096 -0.00172
Br22 -0.00099 0.00029 -0.00079
Br23 0.04062 0.01457 0.02724
Br24 0.00202 -0.00023 0.00056
Br25 0.00026 -0.00038 0.00019
Br26 0.00081 -0.00053 0.00067
Br27 0.00069 -0.00011 0.00002
Br28 -0.00045 0.00095 -0.00044
Br29 0.00155 -0.00038 0.00078
Br30 0.00056 -0.00153 0.00119
Br31 -0.00060 0.00092 0.00003
Br32 -0.00080 0.00170 -0.00060
Br33 -0.00051 0.00046 -0.00130
Br34 -0.00084 0.00012 -0.00143
Br35 -0.00057 0.00010 -0.00007
Br36 -0.00093 0.00115 0.00004
Br37 0.00002 -0.00027 0.00034
Br38 0.00058 -0.00044 -0.00041
Br39 -0.00029 -0.00177 0.00103
Br40 0.00071 -0.00043 0.00038
Br41 0.00051 -0.00100 -0.00008
Br42 -0.00077 0.00110 -0.00022
Y1 -0.00037 -0.00020 -0.00028
Y2 -0.00122 0.00077 0.00091
Y3 0.00157 0.00211 -0.00203
Y4 -0.00496 -0.00562 0.00059
Y5 0.00191 -0.00015 -0.00123
Y6 -0.01968 -0.00660 -0.02299
Y7 -0.00073 -0.00100 0.00094
Y8 -0.00070 -0.00024 0.00166
Y9 0.00046 0.00076 -0.00086
Y10 0.00027 0.00092 0.00128
Y11 -0.00018 0.00015 -0.00005
Y12 0.00061 0.00031 0.00098
Ag1 0.00098 0.00209 -0.00095
Ag2 -0.00037 0.00009 0.00024
Au1 -0.00047 -0.00025 0.00101
Au2 -0.00375 -0.00060 0.00132

Br23 moved by 0.00374 0.01453 0.00002
K1 0.00025 0.00023 0.00006
K2 -0.00012 -0.00078 0.00033
Br1 0.00345 0.00294 0.00247
Br2 0.00035 -0.00066 0.00012
Br3 0.00082 -0.00097 -0.00010
Br4 0.00059 0.00139 -0.00056
Br5 -0.00005 0.00196 -0.00056
Br6 -0.00323 0.00531 0.00288
Br7 -0.00023 0.00070 -0.00099
Br8 -0.00007 -0.00009 -0.00084
Br9 0.00092 -0.00017 0.00132
Br10 0.00299 0.00374 0.00450
Br11 0.00057 -0.00061 0.00076
Br12 0.00137 -0.00050 0.00037
Br13 0.00479 -0.00031 -0.00196
Br14 0.00397 0.00721 -0.00329
Br15 0.00024 -0.00025 0.00079
Br16 0.00093 -0.00099 -0.00019
Br17 -0.00059 0.00085 -0.00030
Br18 -0.00031 0.00038 -0.00060
Br19 -0.00398 -0.00078 -0.00625
Br20 -0.00014 0.00028 0.00417
Br21 0.00048 0.00066 -0.00026
Br22 -0.00064 0.00012 -0.00070
Br23 -0.02465 -0.06623 0.00756
Br24 -0.00031 0.00066 0.00396
Br25 0.00058 -0.00020 0.00022
Br26 0.00091 -0.00072 0.00067
Br27 0.00012 -0.00004 0.00052
Br28 -0.00079 0.00051 0.00001
Br29 0.00079 -0.00087 0.00145
Br30 0.00197 -0.00157 -0.00055
Br31 -0.00152 0.00108 0.00090
Br32 -0.00059 0.00069 -0.00118
Br33 -0.00031 0.00094 -0.00070
Br34 -0.00098 0.00046 -0.00130
Br35 0.00060 0.00150 -0.00041
Br36 -0.00243 0.00306 -0.00004
Br37 0.00003 0.00045 0.00064
Br38 0.00053 -0.00016 -0.00016
Br39 0.00069 -0.00096 0.00137
Br40 0.00050 -0.00018 0.00041
Br41 0.00064 -0.00064 -0.00017
Br42 -0.00077 0.00188 -0.00082
Y1 -0.00123 0.00084 0.00063
Y2 0.00136 -0.00172 -0.00424
Y3 -0.00438 -0.00029 0.00133
Y4 0.01046 0.03706 -0.01427
Y5 -0.00107 0.00101 0.00075
Y6 0.00868 0.00681 0.00510
Y7 -0.00051 -0.00050 0.00049
Y8 0.00114 -0.00192 -0.00152
Y9 0.00021 -0.00132 -0.00116
Y10 0.00036 -0.00034 0.00095
Y11 0.00029 -0.00015 0.00046
Y12 0.00026 -0.00111 0.00035
Ag1 -0.00053 0.00101 -0.00176
Ag2 -0.00032 0.00041 -0.00003
Au1 -0.00012 0.00050 0.00132
Au2 -0.00199 0.00036 -0.00191

Br23 moved by -0.00374 -0.01453 -0.00002
K1 0.00037 0.00066 -0.00013
K2 -0.00017 -0.00084 0.00046
Br1 -0.00234 -0.00318 -0.00085
Br2 0.00021 -0.00215 0.00023
Br3 -0.00292 0.00232 -0.00096
Br4 -0.00007 0.00074 -0.00035
Br5 -0.00071 0.00046 -0.00138
Br6 0.00148 -0.00470 -0.00319
Br7 -0.00019 0.00103 -0.00091
Br8 -0.00048 0.00029 0.00063
Br9 0.00039 -0.00103 0.00026
Br10 -0.00192 -0.00421 -0.00382
Br11 0.00077 -0.00014 0.00089
Br12 0.00036 -0.00010 0.00132
Br13 -0.00309 -0.00180 0.00242
Br14 -0.00482 -0.00613 0.00316
Br15 0.00006 -0.00108 0.00121
Br16 0.00054 -0.00048 -0.00038
Br17 -0.00058 0.00026 -0.00047
Br18 -0.00038 0.00032 -0.00048
Br19 0.00339 0.00163 0.00502
Br20 -0.00204 -0.00121 -0.00432
Br21 -0.00041 0.00053 -0.00021
Br22 -0.00101 0.00037 -0.00070
Br23 0.02529 0.06783 -0.00827
Br24 0.00107 -0.00109 -0.00351
Br25 0.00040 -0.00038 0.00039
Br26 0.00090 -0.00043 0.00083
Br27 0.00080 -0.00010 -0.00019
Br28 -0.00050 0.00119 -0.00054
Br29 0.00148 -0.00024 -0.00020
Br30 0.00070 -0.00127 0.00095
Br31 -0.00041 0.00093 -0.00026
Br32 -0.00079 0.00187 -0.00065
Br33 -0.00069 0.00025 -0.00149
Br34 -0.00091 0.00006 -0.00135
Br35 -0.00080 -0.00017 -0.00010
Br36 0.00155 -0.00289 0.00009
Br37 -0.00010 -0.00049 0.00032
Br38 0.00053 -0.00050 -0.00027
Br39 -0.00046 -0.00223 0.00091
Br40 0.00117 -0.00072 0.00025
Br41 0.00043 -0.00128 0.00008
Br42 -0.00076 0.00005 0.00059
Y1 -0.00040 -0.00050 -0.00071
Y2 -0.00032 0.00069 0.00344
Y3 0.00296 0.00163 -0.00254
Y4 -0.01084 -0.03936 0.01589
Y5 0.00129 -0.00070 -0.00166
Y6 -0.00661 -0.00873 -0.00544
Y7 -0.00081 -0.00133 0.00085
Y8 0.00036 -0.00017 0.00289
Y9 -0.00072 0.00201 -0.00004
Y10 0.00051 0.00140 0.00101
Y11 -0.00104 0.00073 -0.00086
Y12 0.00121 0.00120 0.00082
Ag1 0.00114 0.00230 -0.00067
Ag2 -0.00041 -0.00002 0.00023
Au1 -0.00022 -0.00062 0.00124
Au2 -0.00144 -0.00045 0.00053

Br23 moved by 0.00167 0.00175 0.01480
K1 0.00024 0.00042 -0.00010
K2 -0.00017 -0.00081 -0.00007
Br1 0.00190 0.00264 -0.00033
Br2 0.00063 -0.00140 -0.00017
Br3 0.00087 -0.00018 -0.00246
Br4 0.00061 0.00128 -0.00086
Br5 -0.00028 0.00162 -0.00079
Br6 -0.00138 0.00245 -0.00039
Br7 -0.00019 0.00078 -0.00062
Br8 -0.00033 0.00012 -0.00016
Br9 0.00078 -0.00047 0.00117
Br10 0.00199 0.00324 0.00128
Br11 0.00070 -0.00045 0.00115
Br12 0.00107 -0.00035 0.00080
Br13 0.00064 -0.00133 -0.00009
Br14 -0.00034 0.00073 0.00007
Br15 0.00014 -0.00084 0.00133
Br16 0.00084 -0.00082 0.00027
Br17 -0.00054 0.00080 -0.00010
Br18 -0.00037 0.00025 -0.00031
Br19 0.00004 -0.00542 0.00378
Br20 0.00012 0.00043 0.00556
Br21 0.00163 0.00009 0.00101
Br22 -0.00084 0.00040 -0.00004
Br23 -0.03451 0.00481 -0.07188
Br24 -0.00041 0.00227 0.00597
Br25 0.00053 -0.00040 0.00059
Br26 0.00083 -0.00046 0.00142
Br27 -0.00011 -0.00005 0.00081
Br28 -0.00111 0.00063 0.00031
Br29 0.00061 0.00083 0.00286
Br30 0.00108 -0.00147 0.00043
Br31 -0.00128 0.00125 0.00070
Br32 -0.00063 0.00120 -0.00098
Br33 -0.00020 0.00095 -0.00021
Br34 -0.00099 0.00043 -0.00074
Br35 -0.00016 0.00072 -0.00057
Br36 -0.00005 -0.00020 -0.00060
Br37 0.00018 0.00046 0.00086
Br38 0.00048 -0.00014 0.00045
Br39 0.00007 -0.00169 0.00074
Br40 0.00092 -0.00061 -0.00012
Br41 0.00049 -0.00107 0.00007
Br42 -0.00075 -0.00011 0.00089
Y1 -0.00090 0.00040 -0.00078
Y2 0.00116 -0.00231 -0.00168
Y3 -0.00083 0.00061 0.00021
Y4 -0.00194 -0.01505 0.01440
Y5 -0.00017 -0.00013 -0.00198
Y6 0.02975 0.00579 0.04318
Y7 -0.00013 -0.00085 -0.00093
Y8 0.00133 -0.00242 -0.00279
Y9 -0.00093 0.00031 0.00101
Y10 0.00048 0.00007 -0.00030
Y11 -0.00083 0.00149 -0.00038
Y12 0.00097 0.00031 -0.00050
Ag1 -0.00027 0.00121 -0.00122
Ag2 -0.00029 0.00016 -0.00048
Au1 0.00028 -0.00002 0.00138
Au2 -0.00037 -0.00011 -0.00003

Br23 moved by -0.00167 -0.00175 -0.01480
K1 0.00039 0.00047 0.00004
K2 -0.00013 -0.00081 0.00086
Br1 -0.00084 -0.00288 0.00187
Br2 -0.00008 -0.00140 0.00052
Br3 -0.00294 0.00152 0.00139
Br4 -0.00009 0.00085 -0.00005
Br5 -0.00047 0.00081 -0.00115
Br6 -0.00043 -0.00171 0.00016
Br7 -0.00023 0.00094 -0.00128
Br8 -0.00021 0.00007 -0.00006
Br9 0.00053 -0.00073 0.00041
Br10 -0.00089 -0.00368 -0.00051
Br11 0.00064 -0.00029 0.00049
Br12 0.00068 -0.00026 0.00087
Br13 0.00114 -0.00077 0.00051
Br14 -0.00040 0.00052 -0.00028
Br15 0.00016 -0.00050 0.00066
Br16 0.00063 -0.00065 -0.00085
Br17 -0.00062 0.00031 -0.00067
Br18 -0.00031 0.00044 -0.00077
Br19 -0.00065 0.00611 -0.00496
Br20 -0.00229 -0.00136 -0.00560
Br21 -0.00160 0.00111 -0.00150
Br22 -0.00081 0.00009 -0.00136
Br23 0.03227 -0.00672 0.07060
Br24 0.00116 -0.00263 -0.00538
Br25 0.00045 -0.00017 0.00002
Br26 0.00098 -0.00069 0.00007
Br27 0.00103 -0.00009 -0.00048
Br28 -0.00018 0.00107 -0.00083
Br29 0.00167 -0.00202 -0.00172
Br30 0.00159 -0.00137 -0.00003
Br31 -0.00065 0.00075 -0.00005
Br32 -0.00074 0.00137 -0.00085
Br33 -0.00079 0.00025 -0.00197
Br34 -0.00090 0.00008 -0.00190
Br35 -0.00002 0.00061 0.00005
Br36 -0.00078 0.00027 0.00066
Br37 -0.00025 -0.00049 0.00010
Br38 0.00058 -0.00052 -0.00088
Br39 0.00018 -0.00150 0.00155
Br40 0.00075 -0.00027 0.00080
Br41 0.00058 -0.00084 -0.00016
Br42 -0.00078 0.00207 -0.00114
Y1 -0.00074 -0.00004 0.00072
Y2 -0.00012 0.00130 0.00082
Y3 -0.00067 0.00072 -0.00138
Y4 0.00248 0.01549 -0.01425
Y5 0.00040 0.00045 0.00109
Y6 -0.02580 -0.00704 -0.04157
Y7 -0.00117 -0.00097 0.00229
Y8 0.00019 0.00031 0.00413
Y9 0.00042 0.00036 -0.00222
Y10 0.00039 0.00098 0.00227
Y11 0.00008 -0.00095 -0.00003
Y12 0.00049 -0.00024 0.00166
Ag1 0.00089 0.00208 -0.00120
Ag2 -0.00044 0.00024 0.00068
Au1 -0.00064 -0.00010 0.00116
Au2 -0.00306 0.00001 -0.00134

Br24 moved by 0.01500 0.00005 0.00001
K1 -0.00009 0.00061 0.00011
K2 -0.00012 -0.00084 0.00040
Br1 0.00307 0.00215 -0.00125
Br2 0.00075 -0.00159 0.00005
Br3 0.00265 -0.00168 -0.00222
Br4 0.00434 -0.00009 0.00048
Br5 -0.00042 0.00123 -0.00100
Br6 -0.00102 0.00037 -0.00016
Br7 -0.00007 0.00106 -0.00115
Br8 -0.00027 0.00008 -0.00022
Br9 0.00060 -0.00056 0.00073
Br10 0.00045 -0.00020 0.00040
Br11 0.00170 0.00056 -0.00020
Br12 0.00119 -0.00056 0.00079
Br13 0.00099 -0.00050 0.00045
Br14 -0.00074 0.00057 0.00004
Br15 0.00030 -0.00044 0.00096
Br16 0.00117 -0.00089 -0.00026
Br17 -0.00031 0.00072 -0.00036
Br18 -0.00022 0.00035 -0.00065
Br19 -0.00128 -0.00224 -0.00113
Br20 0.00745 -0.00228 0.00362
Br21 0.00018 0.00075 -0.00027
Br22 -0.00080 0.00024 -0.00111
Br23 -0.00178 -0.00099 -0.00017
Br24 -0.08392 0.01590 -0.01263
Br25 0.00061 -0.00019 0.00032
Br26 0.00115 -0.00062 0.00046
Br27 0.00024 -0.00033 -0.00262
Br28 -0.00156 0.00073 -0.00066
Br29 0.00108 -0.00064 0.00061
Br30 0.00148 -0.00144 -0.00004
Br31 -0.00098 0.00092 0.00033
Br32 -0.00054 0.00122 -0.00106
Br33 0.00115 0.00161 0.00070
Br34 -0.00093 0.00043 -0.00120
Br35 0.00037 -0.00145 0.00018
Br36 0.00009 -0.00006 0.00078
Br37 0.00097 0.00211 0.00178
Br38 0.00041 -0.00019 -0.00011
Br39 0.00027 -0.00190 0.00144
Br40 0.00104 -0.00046 0.00058
Br41 0.00044 -0.00100 0.00009
Br42 -0.00091 0.00102 0.00001
Y1 -0.00172 -0.00034 0.00030
Y2 0.00066 -0.00046 -0.00035
Y3 -0.00055 0.00144 -0.00084
Y4 0.00147 -0.00014 -0.00004
Y5 -0.00056 0.00011 0.00007
Y6 0.04167 -0.01472 -0.01828
Y7 -0.00100 -0.00180 0.00239
Y8 0.02613 0.00248 0.03091
Y9 -0.00148 0.00115 -0.00143
Y10 -0.00006 -0.00041 0.00081
Y11 -0.00064 0.00003 -0.00090
Y12 0.00101 -0.00009 0.00049
Ag1 -0.00093 0.00123 -0.00104
Ag2 -0.00053 0.00028 0.00011
Au1 -0.00017 0.00006 0.00136
Au2 -0.00149 -0.00030 -0.00037

Br24 moved by -0.01500 -0.00005 -0.00001
K1 0.00072 0.00028 -0.00018
K2 -0.00017 -0.00077 0.00039
Br1 -0.00200 -0.00240 0.00277
Br2 -0.00020 -0.00120 0.00030
Br3 -0.00468 0.00301 0.00116
Br4 -0.00399 0.00228 -0.00144
Br5 -0.00034 0.00120 -0.00094
Br6 -0.00079 0.00035 -0.00012
Br7 -0.00035 0.00066 -0.00074
Br8 -0.00027 0.00012 0.00000
Br9 0.00070 -0.00064 0.00085
Br10 0.00068 -0.00018 0.00036
Br11 -0.00040 -0.00133 0.00188
Br12 0.00055 -0.00005 0.00090
Br13 0.00075 -0.00165 -0.00001
Br14 -0.00004 0.00062 -0.00021
Br15 0.00000 -0.00090 0.00104
Br16 0.00030 -0.00058 -0.00032
Br17 -0.00087 0.00039 -0.00040
Br18 -0.00047 0.00034 -0.00043
Br19 0.00064 0.00306 -0.00011
Br20 -0.00941 0.00127 -0.00362
Br21 -0.00012 0.00045 -0.00021
Br22 -0.00085 0.00025 -0.00030
Br23 0.00149 -0.00042 0.00095
Br24 0.08282 -0.01550 0.01348
Br25 0.00037 -0.00038 0.00029
Br26 0.00066 -0.00053 0.00103
Br27 0.00070 0.00020 0.00297
Br28 0.00029 0.00099 0.00009
Br29 0.00118 -0.00049 0.00063
Br30 0.00118 -0.00141 0.00045
Br31 -0.00095 0.00109 0.00031
Br32 -0.00084 0.00135 -0.00077
Br33 -0.00216 -0.00044 -0.00293
Br34 -0.00096 0.00008 -0.00145
Br35 -0.00055 0.00279 -0.00069
Br36 -0.00093 0.00015 -0.00075
Br37 -0.00106 -0.00214 -0.00082
Br38 0.00065 -0.00047 -0.00032
Br39 -0.00003 -0.00130 0.00084
Br40 0.00063 -0.00042 0.00009
Br41 0.00063 -0.00092 -0.00019
Br42 -0.00061 0.00091 -0.00023
Y1 0.00009 0.00071 -0.00038
Y2 0.00039 -0.00056 -0.00048
Y3 -0.00091 -0.00008 -0.00036
Y4 -0.00092 0.00067 0.00038
Y5 0.00078 0.00021 -0.00096
Y6 -0.03802 0.01190 0.01637
Y7 -0.00034 -0.00002 -0.00105
Y8 -0.02452 -0.00443 -0.02859
Y9 0.00097 -0.00049 0.00023
Y10 0.00095 0.00148 0.00117
Y11 -0.00012 0.00052 0.00051
Y12 0.00046 0.00018 0.00068
Ag1 0.00157 0.00206 -0.00139
Ag2 -0.00019 0.00012 0.00009
Au1 -0.00018 -0.00018 0.00119
Au2 -0.00192 0.00021 -0.00101

Br24 moved by 0.00374 0.01453 0.00002
K1 0.00036 0.00030 0.00008
K2 -0.00015 -0.00092 0.00035
Br1 0.00226 -0.00097 -0.00068
Br2 0.00024 -0.00123 0.00006
Br3 -0.00156 0.00139 -0.00010
Br4 0.00058 0.00091 -0.00048
Br5 -0.00029 0.00134 -0.00083
Br6 -0.00094 0.00059 0.00034
Br7 -0.00026 0.00077 -0.00093
Br8 -0.00034 0.00011 -0.00024
Br9 0.00073 -0.00046 0.00092
Br10 0.00068 -0.00003 0.00078
Br11 0.00110 -0.00020 0.00032
Br12 0.00085 -0.00025 0.00070
Br13 0.00150 -0.00037 0.00019
Br14 -0.00006 0.00096 -0.00025
Br15 0.00057 -0.00001 0.00094
Br16 0.00081 -0.00075 -0.00028
Br17 -0.00023 0.00042 -0.00056
Br18 -0.00031 0.00046 -0.00058
Br19 -0.00249 0.00713 0.00163
Br20 -0.00101 -0.00256 -0.00104
Br21 0.00005 0.00053 -0.00010
Br22 -0.00082 0.00020 -0.00055
Br23 -0.00053 0.00010 0.00254
Br24 -0.00501 -0.02312 -0.01943
Br25 0.00050 -0.00033 0.00045
Br26 0.00087 -0.00063 0.00094
Br27 -0.00072 -0.00019 0.00208
Br28 -0.00105 0.00035 -0.00176
Br29 0.00113 -0.00055 0.00072
Br30 0.00130 -0.00145 0.00030
Br31 -0.00103 0.00109 0.00045
Br32 -0.00071 0.00126 -0.00085
Br33 0.00080 0.00195 0.00067
Br34 -0.00078 0.00055 -0.00083
Br35 -0.00119 0.00422 -0.00054
Br36 -0.00041 0.00026 -0.00025
Br37 0.00350 0.00370 0.00378
Br38 0.00050 -0.00009 0.00019
Br39 0.00014 -0.00146 0.00099
Br40 0.00084 -0.00044 0.00035
Br41 0.00046 -0.00095 0.00005
Br42 -0.00085 0.00092 0.00002
Y1 -0.00087 0.00006 0.00023
Y2 0.00049 -0.00082 -0.00100
Y3 -0.00111 -0.00025 0.00003
Y4 -0.00142 -0.00101 -0.00148
Y5 0.00021 0.00021 -0.00099
Y6 -0.00053 0.00383 0.00249
Y7 -0.00060 0.00032 0.00050
Y8 0.00838 0.00304 0.01260
Y9 -0.00027 0.00062 -0.00036
Y10 -0.00120 -0.00077 -0.00043
Y11 -0.00039 0.00041 -0.00056
Y12 0.00075 -0.00019 -0.00005
Ag1 -0.00018 0.00169 -0.00093
Ag2 -0.00035 0.00020 -0.00001
Au1 -0.00018 -0.00006 0.00124
Au2 -0.00177 0.00017 -0.00080

Br24 moved by -0.00374 -0.01453 -0.00002
K1 0.00027 0.00059 -0.00015
K2 -0.00015 -0.00070 0.00044
Br1 -0.00119 0.00069 0.00222
Br2 0.00031 -0.00158 0.00029
Br3 -0.00055 -0.00002 -0.00094
Br4 -0.00006 0.00123 -0.00043
Br5 -0.00047 0.00108 -0.00111
Br6 -0.00086 0.00012 -0.00062
Br7 -0.00016 0.00095 -0.00097
Br8 -0.00021 0.00009 0.00003
Br9 0.00057 -0.00074 0.00066
Br10 0.00045 -0.00036 -0.00002
Br11 0.00022 -0.00055 0.00134
Br12 0.00089 -0.00036 0.00098
Br13 0.00023 -0.00177 0.00025
Br14 -0.00072 0.00023 0.00007
Br15 -0.00027 -0.00132 0.00106
Br16 0.00066 -0.00072 -0.00030
Br17 -0.00094 0.00069 -0.00020
Br18 -0.00037 0.00023 -0.00050
Br19 0.00196 -0.00651 -0.00293
Br20 -0.00122 0.00162 0.00091
Br21 0.00001 0.00066 -0.00039
Br22 -0.00082 0.00029 -0.00085
Br23 0.00026 -0.00151 -0.00178
Br24 0.00603 0.02270 0.01983
Br25 0.00047 -0.00024 0.00016
Br26 0.00093 -0.00052 0.00055
Br27 0.00165 0.00005 -0.00174
Br28 -0.00023 0.00135 0.00126
Br29 0.00114 -0.00057 0.00053
Br30 0.00137 -0.00139 0.00011
Br31 -0.00091 0.00092 0.00019
Br32 -0.00066 0.00131 -0.00098
Br33 -0.00182 -0.00077 -0.00289
Br34 -0.00111 -0.00003 -0.00181
Br35 0.00095 -0.00276 0.00003
Br36 -0.00042 -0.00017 0.00028
Br37 -0.00348 -0.00363 -0.00273
Br38 0.00056 -0.00057 -0.00062
Br39 0.00010 -0.00173 0.00129
Br40 0.00083 -0.00045 0.00032
Br41 0.00061 -0.00096 -0.00015
Br42 -0.00067 0.00100 -0.00024
Y1 -0.00077 0.00029 -0.00031
Y2 0.00056 -0.00020 0.00017
Y3 -0.00035 0.00160 -0.00122
Y4 0.00200 0.00152 0.00184
Y5 0.00002 0.00011 0.00010
Y6 0.00228 -0.00558 -0.00297
Y7 -0.00072 -0.00214 0.00084
Y8 -0.00698 -0.00529 -0.01125
Y9 -0.00025 0.00005 -0.00085
Y10 0.00206 0.00184 0.00237
Y11 -0.00036 0.00015 0.00017
Y12 0.00072 0.00027 0.00121
Ag1 0.00081 0.00161 -0.00149
Ag2 -0.00038 0.00020 0.00021
Au1 -0.00017 -0.00006 0.00132
Au2 -0.00164 -0.00026 -0.00058

Br24 moved by 0.00167 0.00175 0.01480
K1 0.00036 0.00012 0.00060
K2 -0.00043 -0.00056 0.00008
Br1 -0.00319 -0.00287 0.00153
Br2 0.00027 -0.00155 -0.00022
Br3 -0.00491 0.00343 0.00173
Br4 0.00166 0.00052 -0.00051
Br5 -0.00015 0.00130 -0.00042
Br6 -0.00099 0.00084 0.00068
Br7 -0.00067 0.00037 -0.00077
Br8 -0.00038 -0.00006 -0.00093
Br9 0.00086 -0.00061 0.00145
Br10 0.00072 0.00023 0.00117
Br11 -0.00022 -0.00100 0.00068
Br12 0.00090 -0.00054 0.00006
Br13 0.00153 -0.00014 0.00000
Br14 0.00008 0.00118 -0.00043
Br15 0.00071 0.00019 0.00069
Br16 0.00095 -0.00091 -0.00030
Br17 0.00002 0.00049 -0.00093
Br18 -0.00034 0.00043 -0.00065
Br19 -0.00103 0.00426 -0.00106
Br20 0.00407 -0.00290 -0.00449
Br21 0.00017 0.00058 0.00039
Br22 -0.00120 0.00049 0.00050
Br23 -0.00065 0.00320 0.00577
Br24 -0.02112 -0.01850 -0.07887
Br25 0.00068 -0.00023 0.00102
Br26 0.00045 -0.00045 0.00180
Br27 -0.00304 0.00133 0.00545
Br28 -0.00194 -0.00225 0.00384
Br29 0.00121 -0.00054 0.00097
Br30 0.00101 -0.00134 0.00072
Br31 -0.00112 0.00117 0.00076
Br32 -0.00087 0.00134 -0.00058
Br33 0.00426 0.00451 0.00603
Br34 -0.00073 0.00078 -0.00046
Br35 -0.00021 0.00092 -0.00091
Br36 0.00053 -0.00044 0.00151
Br37 0.00303 0.00450 0.00106
Br38 0.00053 0.00021 0.00063
Br39 0.00006 -0.00144 0.00082
Br40 0.00081 -0.00038 0.00061
Br41 0.00021 -0.00110 0.00044
Br42 -0.00115 0.00088 0.00040
Y1 -0.00075 0.00094 0.00101
Y2 0.00046 -0.00096 -0.00220
Y3 -0.00105 -0.00012 0.00129
Y4 -0.00132 -0.00323 -0.00064
Y5 0.00095 -0.00029 -0.00300
Y6 -0.00362 0.00216 0.01114
Y7 0.00263 0.00071 -0.00154
Y8 0.02632 0.00524 0.04722
Y9 -0.00062 0.00100 0.00010
Y10 -0.00205 -0.00299 0.00060
Y11 -0.00062 0.00022 -0.00240
Y12 0.00088 -0.00013 -0.00143
Ag1 0.00031 0.00179 0.00060
Ag2 -0.00022 0.00021 -0.00051
Au1 -0.00030 -0.00022 0.00105
Au2 -0.00175 0.00019 -0.00117

Br24 moved by -0.00167 -0.00175 -0.01480
K1 0.00026 0.00077 -0.00066
K2 0.00014 -0.00105 0.00072
Br1 0.00424 0.00259 0.00005
Br2 0.00028 -0.00125 0.00057
Br3 0.00282 -0.00207 -0.00279
Br4 -0.00115 0.00161 -0.00040
Br5 -0.00060 0.00112 -0.00152
Br6 -0.00082 -0.00013 -0.00095
Br7 0.00024 0.00134 -0.00114
Br8 -0.00016 0.00025 0.00071
Br9 0.00045 -0.00059 0.00014
Br10 0.00042 -0.00061 -0.00040
Br11 0.00154 0.00026 0.00095
Br12 0.00084 -0.00007 0.00161
Br13 0.00021 -0.00200 0.00045
Br14 -0.00086 0.00001 0.00025
Br15 -0.00041 -0.00151 0.00129
Br16 0.00052 -0.00057 -0.00029
Br17 -0.00118 0.00062 0.00015
Br18 -0.00034 0.00027 -0.00043
Br19 0.00041 -0.00341 -0.00015
Br20 -0.00626 0.00195 0.00431
Br21 -0.00011 0.00061 -0.00087
Br22 -0.00046 0.00000 -0.00190
Br23 0.00041 -0.00472 -0.00517
Br24 0.01943 0.01770 0.07638
Br25 0.00030 -0.00034 -0.00041
Br26 0.00135 -0.00070 -0.00031
Br27 0.00390 -0.00142 -0.00500
Br28 0.00064 0.00390 -0.00430
Br29 0.00106 -0.00059 0.00028
Br30 0.00166 -0.00150 -0.00032
Br31 -0.00082 0.00084 -0.00012
Br32 -0.00051 0.00122 -0.00125
Br33 -0.00519 -0.00325 -0.00810
Br34 -0.00116 -0.00026 -0.00219
Br35 0.00003 0.00037 0.00040
Br36 -0.00138 0.00055 -0.00150
Br37 -0.00308 -0.00449 -0.00013
Br38 0.00052 -0.00086 -0.00106
Br39 0.00018 -0.00175 0.00147
Br40 0.00086 -0.00050 0.00007
Br41 0.00086 -0.00081 -0.00053
Br42 -0.00037 0.00104 -0.00062
Y1 -0.00089 -0.00060 -0.00107
Y2 0.00060 -0.00006 0.00136
Y3 -0.00041 0.00148 -0.00247
Y4 0.00188 0.00377 0.00094
Y5 -0.00072 0.00061 0.00209
Y6 0.00606 -0.00421 -0.01185
Y7 -0.00392 -0.00251 0.00290
Y8 -0.02286 -0.00680 -0.04282
Y9 0.00010 -0.00032 -0.00132
Y10 0.00291 0.00401 0.00139
Y11 -0.00013 0.00033 0.00199
Y12 0.00059 0.00021 0.00258
Ag1 0.00031 0.00152 -0.00301
Ag2 -0.00051 0.00019 0.00071
Au1 -0.00006 0.00010 0.00150
Au2 -0.00166 -0.00028 -0.00021

Br25 moved by 0.01500 0.00005 0.00001
K1 0.00031 0.00047 -0.00025
K2 -0.00026 -0.00083 0.00043
Br1 0.00060 -0.00044 0.00069
Br2 -0.00002 -0.00124 0.00045
Br3 -0.00106 0.00072 -0.00095
Br4 0.00000 0.00086 -0.00016
Br5 0.00006 0.00159 -0.00088
Br6 -0.00079 0.00044 -0.00022
Br7 -0.00035 0.00116 -0.00086
Br8 -0.00033 0.00022 0.00009
Br9 0.00103 -0.00017 0.00068
Br10 0.00063 -0.00016 0.00033
Br11 0.00070 -0.00024 0.00103
Br12 0.00081 -0.00018 0.00100
Br13 0.00088 -0.00103 0.00025
Br14 -0.00037 0.00071 -0.00009
Br15 0.00020 -0.00068 0.00103
Br16 0.00079 -0.00047 -0.00006
Br17 -0.00047 0.00047 -0.00023
Br18 -0.00038 0.00028 -0.00044
Br19 -0.00021 0.00044 -0.00058
Br20 -0.00107 -0.00049 0.00002
Br21 -0.00293 -0.00234 0.00053
Br22 -0.00185 -0.00184 -0.00096
Br23 0.00009 -0.00068 0.00039
Br24 0.00050 -0.00022 0.00041
Br25 -0.03893 -0.01891 -0.02249
Br26 0.00195 0.00293 0.00288
Br27 0.00021 -0.00007 0.00034
Br28 -0.00089 0.00094 -0.00012
Br29 0.00153 -0.00029 0.00064
Br30 0.00667 0.00161 -0.00414
Br31 -0.00061 0.00064 0.00018
Br32 0.00022 0.00479 -0.00211
Br33 -0.00057 0.00054 -0.00108
Br34 0.00054 -0.00006 -0.00141
Br35 -0.00006 0.00093 0.00007
Br36 0.00176 0.00103 0.00526
Br37 -0.00001 -0.00009 0.00054
Br38 0.00095 -0.00041 -0.00079
Br39 0.00018 -0.00124 0.00128
Br40 -0.00087 -0.00015 0.00039
Br41 0.00328 0.00206 0.00005
Br42 0.00505 0.00144 0.00031
Y1 -0.00059 -0.00017 -0.00040
Y2 -0.00010 -0.00125 -0.00019
Y3 -0.00075 0.00025 -0.00095
Y4 0.00013 0.00019 0.00019
Y5 0.00860 0.00787 -0.00156
Y6 0.00029 -0.00055 -0.00009
Y7 0.00086 -0.00199 -0.00019
Y8 0.00098 -0.00101 0.00030
Y9 0.00123 -0.00053 -0.00209
Y10 -0.00012 0.00079 0.00093
Y11 0.01572 0.00503 0.02023
Y12 -0.00209 -0.00135 0.00261
Ag1 0.00043 0.00167 -0.00141
Ag2 -0.00047 -0.00038 0.00002
Au1 -0.00049 -0.00013 0.00124
Au2 -0.00053 -0.00046 -0.00006

Br25 moved by -0.01500 -0.00005 -0.00001
K1 0.00031 0.00043 0.00017
K2 -0.00003 -0.00079 0.00037
Br1 0.00045 0.00016 0.00087
Br2 0.00057 -0.00156 -0.00010
Br3 -0.00101 0.00063 -0.00010
Br4 0.00052 0.00127 -0.00075
Br5 -0.00082 0.00084 -0.00106
Br6 -0.00102 0.00027 -0.00006
Br7 -0.00007 0.00056 -0.00104
Br8 -0.00022 -0.00003 -0.00031
Br9 0.00027 -0.00102 0.00091
Br10 0.00050 -0.00023 0.00043
Br11 0.00064 -0.00050 0.00062
Br12 0.00093 -0.00043 0.00069
Br13 0.00087 -0.00110 0.00020
Br14 -0.00041 0.00048 -0.00009
Br15 0.00010 -0.00065 0.00097
Br16 0.00068 -0.00100 -0.00052
Br17 -0.00070 0.00064 -0.00054
Br18 -0.00031 0.00041 -0.00064
Br19 -0.00041 0.00037 -0.00068
Br20 -0.00111 -0.00045 -0.00014
Br21 0.00296 0.00355 -0.00105
Br22 0.00020 0.00235 -0.00043
Br23 -0.00038 -0.00074 0.00038
Br24 0.00027 -0.00019 0.00005
Br25 0.03964 0.01833 0.02204
Br26 -0.00015 -0.00414 -0.00141
Br27 0.00072 -0.00006 -0.00001
Br28 -0.00040 0.00077 -0.00040
Br29 0.00074 -0.00083 0.00060
Br30 -0.00413 -0.00456 0.00467
Br31 -0.00132 0.00137 0.00046
Br32 -0.00160 -0.00220 0.00027
Br33 -0.00042 0.00065 -0.00111
Br34 -0.00248 0.00059 -0.00126
Br35 -0.00013 0.00040 -0.00059
Br36 -0.00257 -0.00095 -0.00521
Br37 -0.00006 0.00006 0.00042
Br38 0.00011 -0.00024 0.00036
Br39 0.00006 -0.00195 0.00101
Br40 0.00253 -0.00074 0.00027
Br41 -0.00218 -0.00392 -0.00012
Br42 -0.00643 0.00048 -0.00049
Y1 -0.00105 0.00051 0.00033
Y2 0.00115 0.00023 -0.00064
Y3 -0.00072 0.00109 -0.00023
Y4 0.00045 0.00034 0.00016
Y5 -0.00833 -0.00773 0.00071
Y6 0.00165 -0.00130 -0.00047
Y7 -0.00219 0.00016 0.00152
Y8 0.00052 -0.00109 0.00105
Y9 -0.00173 0.00121 0.00089
Y10 0.00100 0.00027 0.00104
Y11 -0.01618 -0.00423 -0.01973
Y12 0.00356 0.00142 -0.00143
Ag1 0.00019 0.00163 -0.00101
Ag2 -0.00026 0.00078 0.00018
Au1 0.00013 0.00001 0.00131
Au2 -0.00291 0.00038 -0.00133

Br25 moved by 0.00374 0.01453 0.00002
K1 0.00036 0.00052 -0.00005
K2 -0.00006 -0.00110 0.00054
Br1 0.00053 -0.00059 0.00064
Br2 -0.00006 -0.00123 0.00064
Br3 -0.00089 0.00063 -0.00092
Br4 0.00003 0.00052 -0.00011
Br5 0.00012 0.00156 -0.00087
Br6 -0.00085 0.00059 -0.00017
Br7 -0.00002 0.00153 -0.00059
Br8 -0.00028 0.00028 -0.00001
Br9 0.00100 0.00021 0.00060
Br10 0.00031 0.00005 0.00038
Br11 0.00098 0.00009 0.00133
Br12 0.00086 -0.00011 0.00087
Br13 0.00092 -0.00078 0.00014
Br14 -0.00032 0.00081 -0.00016
Br15 0.00020 -0.00065 0.00093
Br16 0.00079 -0.00024 -0.00005
Br17 -0.00040 0.00030 -0.00029
Br18 -0.00025 0.00182 -0.00179
Br19 -0.00025 0.00046 -0.00067
Br20 -0.00110 -0.00055 -0.00004
Br21 -0.00336 -0.00072 -0.00568
Br22 -0.00395 0.00758 0.00251
Br23 0.00000 -0.00063 0.00025
Br24 0.00051 -0.00028 0.00033
Br25 -0.02664 -0.06675 0.00929
Br26 0.00318 0.00333 0.00432
Br27 0.00025 -0.00054 0.00064
Br28 -0.00112 0.00086 0.00023
Br29 0.00150 -0.00002 0.00059
Br30 0.00582 -0.00103 -0.00257
Br31 -0.00165 0.00325 0.00055
Br32 0.00084 0.00776 -0.00289
Br33 -0.00058 0.00027 -0.00105
Br34 -0.00051 0.00008 -0.00164
Br35 0.00013 0.00108 0.00020
Br36 0.00127 0.00128 0.00457
Br37 -0.00009 -0.00025 0.00045
Br38 0.00107 -0.00046 -0.00078
Br39 0.00031 -0.00108 0.00127
Br40 0.00012 0.00063 0.00422
Br41 0.00537 0.00278 0.00085
Br42 0.00191 0.00030 -0.00035
Y1 -0.00110 -0.00117 -0.00028
Y2 0.00091 -0.00234 -0.00070
Y3 -0.00096 -0.00007 -0.00071
Y4 0.00040 -0.00016 0.00043
Y5 0.01400 0.03612 -0.01397
Y6 0.00036 -0.00036 0.00022
Y7 -0.00022 -0.00172 -0.00309
Y8 0.00093 -0.00054 0.00023
Y9 0.00012 -0.00033 -0.00326
Y10 -0.00013 0.00148 0.00160
Y11 0.00452 0.00705 0.00262
Y12 -0.00258 -0.00037 0.00189
Ag1 0.00044 0.00177 -0.00138
Ag2 -0.00090 -0.00101 0.00001
Au1 -0.00069 0.00031 0.00126
Au2 -0.00109 -0.00024 -0.00055

Br25 moved by -0.00374 -0.01453 -0.00002
K1 0.00026 0.00038 -0.00002
K2 -0.00024 -0.00051 0.00026
Br1 0.00052 0.00031 0.00091
Br2 0.00062 -0.00157 -0.00029
Br3 -0.00118 0.00072 -0.00013
Br4 0.00049 0.00161 -0.00081
Br5 -0.00088 0.00086 -0.00107
Br6 -0.00096 0.00013 -0.00010
Br7 -0.00040 0.00019 -0.00131
Br8 -0.00026 -0.00008 -0.00021
Br9 0.00031 -0.00142 0.00098
Br10 0.00082 -0.00043 0.00038
Br11 0.00035 -0.00084 0.00031
Br12 0.00088 -0.00050 0.00081
Br13 0.00083 -0.00135 0.00031
Br14 -0.00046 0.00037 -0.00002
Br15 0.00010 -0.00069 0.00106
Br16 0.00068 -0.00124 -0.00053
Br17 -0.00077 0.00081 -0.00048
Br18 -0.00044 -0.00111 0.00068
Br19 -0.00037 0.00034 -0.00059
Br20 -0.00109 -0.00039 -0.00007
Br21 0.00345 0.00196 0.00523
Br22 0.00239 -0.00726 -0.00396
Br23 -0.00029 -0.00078 0.00051
Br24 0.00026 -0.00014 0.00014
Br25 0.02867 0.06919 -0.01005
Br26 -0.00144 -0.00457 -0.00290
Br27 0.00068 0.00041 -0.00031
Br28 -0.00017 0.00085 -0.00076
Br29 0.00077 -0.00111 0.00065
Br30 -0.00320 -0.00180 0.00300
Br31 -0.00031 -0.00119 0.00009
Br32 -0.00224 -0.00530 0.00108
Br33 -0.00041 0.00092 -0.00114
Br34 -0.00138 0.00043 -0.00101
Br35 -0.00032 0.00024 -0.00072
Br36 -0.00212 -0.00119 -0.00458
Br37 0.00002 0.00021 0.00050
Br38 -0.00001 -0.00019 0.00035
Br39 -0.00007 -0.00212 0.00102
Br40 0.00155 -0.00154 -0.00356
Br41 -0.00418 -0.00461 -0.00088
Br42 -0.00347 0.00160 0.00013
Y1 -0.00054 0.00153 0.00021
Y2 0.00015 0.00133 -0.00013
Y3 -0.00050 0.00142 -0.00048
Y4 0.00018 0.00069 -0.00009
Y5 -0.01492 -0.03859 0.01431
Y6 0.00159 -0.00149 -0.00078
Y7 -0.00110 -0.00012 0.00446
Y8 0.00058 -0.00157 0.00112
Y9 -0.00064 0.00102 0.00207
Y10 0.00100 -0.00042 0.00036
Y11 -0.00518 -0.00656 -0.00284
Y12 0.00403 0.00050 -0.00072
Ag1 0.00018 0.00152 -0.00104
Ag2 0.00017 0.00142 0.00020
Au1 0.00035 -0.00044 0.00129
Au2 -0.00233 0.00015 -0.00082

Br25 moved by 0.00167 0.00175 0.01480
K1 0.00022 0.00046 -0.00073
K2 -0.00035 -0.00063 0.00039
Br1 0.00055 -0.00039 0.00096
Br2 -0.00022 -0.00108 0.00093
Br3 -0.00110 0.00073 -0.00060
Br4 -0.00014 0.00071 0.00017
Br5 -0.00025 0.00139 -0.00138
Br6 -0.00093 0.00036 -0.00045
Br7 -0.00018 0.00127 -0.00083
Br8 -0.00034 0.00034 0.00055
Br9 0.00081 -0.00029 0.00038
Br10 0.00076 -0.00037 0.00007
Br11 0.00080 -0.00026 0.00128
Br12 0.00081 -0.00011 0.00148
Br13 0.00087 -0.00121 0.00038
Br14 -0.00041 0.00066 -0.00001
Br15 0.00010 -0.00077 0.00127
Br16 0.00086 -0.00058 -0.00003
Br17 -0.00062 0.00062 0.00010
Br18 -0.00045 -0.00112 0.00092
Br19 -0.00022 0.00039 -0.00043
Br20 -0.00119 -0.00036 0.00047
Br21 -0.00009 -0.00579 0.00434
Br22 -0.00188 0.00352 -0.00105
Br23 0.00001 -0.00082 0.00065
Br24 0.00043 -0.00007 0.00095
Br25 -0.02904 0.00532 -0.07414
Br26 0.00264 0.00339 0.00152
Br27 -0.00028 0.00047 0.00108
Br28 -0.00102 0.00097 0.00003
Br29 0.00124 -0.00054 0.00050
Br30 -0.00030 -0.00217 -0.00015
Br31 -0.00074 0.00090 -0.00006
Br32 -0.00069 0.00168 -0.00083
Br33 -0.00049 0.00055 -0.00089
Br34 0.00020 0.00004 -0.00153
Br35 0.00018 0.00115 0.00061
Br36 0.00193 0.00140 0.00715
Br37 0.00000 -0.00009 0.00083
Br38 0.00037 -0.00043 -0.00062
Br39 0.00041 -0.00105 0.00158
Br40 -0.00029 0.00204 0.00544
Br41 0.00271 0.00142 -0.00135
Br42 0.00213 0.00099 -0.00161
Y1 -0.00039 0.00039 -0.00120
Y2 -0.00001 -0.00066 0.00090
Y3 -0.00087 0.00017 -0.00184
Y4 0.00011 0.00053 0.00002
Y5 -0.00273 -0.01498 0.01455
Y6 0.00074 -0.00070 -0.00116
Y7 -0.00011 -0.00275 -0.00129
Y8 0.00158 -0.00136 -0.00085
Y9 0.00072 -0.00096 -0.00422
Y10 0.00032 0.00044 -0.00008
Y11 0.02621 0.00612 0.04503
Y12 -0.00109 -0.00033 0.00343
Ag1 0.00053 0.00166 -0.00182
Ag2 -0.00047 -0.00005 0.00042
Au1 -0.00004 -0.00005 0.00133
Au2 -0.00132 -0.00014 -0.00056

Br25 moved by -0.00167 -0.00175 -0.01480
K1 0.00040 0.00044 0.00067
K2 0.00006 -0.00099 0.00040
Br1 0.00050 0.00012 0.00059
Br2 0.00078 -0.00172 -0.00058
Br3 -0.00097 0.00062 -0.00046
Br4 0.00065 0.00143 -0.00108
Br5 -0.00051 0.00104 -0.00056
Br6 -0.00088 0.00035 0.00017
Br7 -0.00024 0.00045 -0.00106
Br8 -0.00021 -0.00014 -0.00076
Br9 0.00050 -0.00091 0.00121
Br10 0.00037 -0.00002 0.00069
Br11 0.00054 -0.00048 0.00036
Br12 0.00093 -0.00050 0.00021
Br13 0.00088 -0.00091 0.00007
Br14 -0.00037 0.00053 -0.00017
Br15 0.00019 -0.00056 0.00072
Br16 0.00061 -0.00089 -0.00055
Br17 -0.00055 0.00049 -0.00087
Br18 -0.00024 0.00186 -0.00203
Br19 -0.00040 0.00041 -0.00084
Br20 -0.00098 -0.00058 -0.00058
Br21 0.00017 0.00686 -0.00474
Br22 0.00023 -0.00299 -0.00029
Br23 -0.00029 -0.00060 0.00011
Br24 0.00035 -0.00035 -0.00049
Br25 0.02802 -0.00643 0.07235
Br26 -0.00087 -0.00462 -0.00002
Br27 0.00122 -0.00063 -0.00078
Br28 -0.00027 0.00073 -0.00056
Br29 0.00103 -0.00058 0.00074
Br30 0.00300 -0.00065 0.00051
Br31 -0.00119 0.00110 0.00069
Br32 -0.00067 0.00095 -0.00102
Br33 -0.00050 0.00064 -0.00130
Br34 -0.00211 0.00048 -0.00111
Br35 -0.00037 0.00019 -0.00112
Br36 -0.00274 -0.00131 -0.00700
Br37 -0.00007 0.00005 0.00013
Br38 0.00070 -0.00022 0.00019
Br39 -0.00017 -0.00214 0.00070
Br40 0.00194 -0.00288 -0.00467
Br41 -0.00163 -0.00331 0.00124
Br42 -0.00365 0.00092 0.00137
Y1 -0.00125 -0.00005 0.00113
Y2 0.00106 -0.00037 -0.00172
Y3 -0.00059 0.00117 0.00066
Y4 0.00046 0.00000 0.00034
Y5 0.00295 0.01521 -0.01564
Y6 0.00119 -0.00115 0.00063
Y7 -0.00122 0.00094 0.00260
Y8 -0.00009 -0.00074 0.00220
Y9 -0.00121 0.00163 0.00299
Y10 0.00055 0.00062 0.00204
Y11 -0.02498 -0.00498 -0.04300
Y12 0.00255 0.00041 -0.00228
Ag1 0.00009 0.00164 -0.00059
Ag2 -0.00026 0.00045 -0.00023
Au1 -0.00032 -0.00007 0.00122
Au2 -0.00208 0.00004 -0.00082

Br26 moved by 0.01500 0.00005 0.00001
K1 0.00058 0.00042 -0.00007
K2 -0.00054 -0.00068 0.00026
Br1 0.00057 -0.00016 0.00055
Br2 0.00014 -0.00142 0.00029
Br3 -0.00092 0.00073 -0.00090
Br4 0.00012 0.00116 -0.00039
Br5 -0.00022 0.00121 -0.00090
Br6 -0.00050 0.00044 -0.00048
Br7 -0.00168 -0.00144 -0.00060
Br8 -0.00045 0.00010 -0.00013
Br9 0.00086 -0.00082 0.00097
Br10 0.00075 -0.00023 0.00028
Br11 -0.00096 -0.00130 -0.00053
Br12 0.00067 -0.00028 0.00089
Br13 0.00094 -0.00112 0.00017
Br14 -0.00032 0.00060 -0.00014
Br15 0.00024 -0.00086 0.00111
Br16 0.00285 0.00350 0.00371
Br17 0.00011 -0.00032 0.00161
Br18 -0.00062 0.00043 -0.00051
Br19 -0.00030 0.00038 -0.00078
Br20 -0.00053 -0.00054 -0.00045
Br21 0.00144 0.00125 0.00095
Br22 0.00875 -0.00173 0.00400
Br23 -0.00005 -0.00073 0.00030
Br24 0.00063 -0.00030 -0.00024
Br25 0.00153 0.00184 0.00172
Br26 -0.07810 0.01850 -0.00854
Br27 0.00267 0.00144 -0.00190
Br28 0.00455 -0.00051 -0.00225
Br29 0.00231 0.00003 0.00046
Br30 0.00054 -0.00194 -0.00251
Br31 -0.00111 0.00085 0.00051
Br32 -0.00227 0.00092 -0.00140
Br33 0.00045 0.00095 -0.00051
Br34 0.00002 -0.00065 -0.00143
Br35 -0.00014 0.00076 -0.00035
Br36 -0.00037 0.00019 0.00022
Br37 0.00051 0.00040 0.00045
Br38 0.00084 -0.00040 -0.00015
Br39 0.00006 -0.00153 0.00105
Br40 0.00068 -0.00030 0.00044
Br41 0.00077 -0.00085 -0.00010
Br42 -0.00054 0.00112 -0.00021
Y1 0.00146 0.00007 -0.00058
Y2 -0.00046 -0.00117 -0.00050
Y3 -0.00059 0.00061 -0.00037
Y4 -0.00007 0.00047 0.00053
Y5 0.02037 0.00196 0.02259
Y6 0.00035 -0.00077 0.00034
Y7 0.04010 -0.01714 -0.01687
Y8 -0.00174 -0.00231 0.00194
Y9 0.00002 0.00012 -0.00061
Y10 -0.00084 0.00082 0.00042
Y11 -0.00096 -0.00067 -0.00067
Y12 -0.00023 0.00041 0.00079
Ag1 0.00028 0.00155 -0.00157
Ag2 -0.00043 -0.00215 0.00000
Au1 0.00032 -0.00050 0.00031
Au2 -0.00156 -0.00040 -0.00018

Br26 moved by -0.01500 -0.00005 -0.00001
K1 0.00004 0.00048 -0.00001
K2 0.00024 -0.00093 0.00053
Br1 0.00048 -0.00012 0.00100
Br2 0.00042 -0.00138 0.00006
Br3 -0.00116 0.00062 -0.00015
Br4 0.00040 0.00097 -0.00052
Br5 -0.00054 0.00122 -0.00104
Br6 -0.00131 0.00027 0.00021
Br7 0.00124 0.00319 -0.00128
Br8 -0.00010 0.00009 -0.00009
Br9 0.00044 -0.00038 0.00061
Br10 0.00038 -0.00015 0.00049
Br11 0.00228 0.00056 0.00218
Br12 0.00107 -0.00033 0.00079
Br13 0.00081 -0.00101 0.00028
Br14 -0.00046 0.00058 -0.00004
Br15 0.00005 -0.00048 0.00089
Br16 -0.00141 -0.00507 -0.00436
Br17 -0.00127 0.00143 -0.00239
Br18 -0.00006 0.00026 -0.00057
Br19 -0.00032 0.00043 -0.00048
Br20 -0.00165 -0.00040 0.00033
Br21 -0.00140 -0.00007 -0.00148
Br22 -0.01015 0.00216 -0.00529
Br23 -0.00023 -0.00069 0.00047
Br24 0.00014 -0.00011 0.00070
Br25 -0.00058 -0.00241 -0.00112
Br26 0.07791 -0.01861 0.01066
Br27 -0.00174 -0.00155 0.00222
Br28 -0.00579 0.00221 0.00172
Br29 -0.00007 -0.00117 0.00079
Br30 0.00215 -0.00089 0.00293
Br31 -0.00082 0.00116 0.00012
Br32 0.00091 0.00166 -0.00046
Br33 -0.00148 0.00025 -0.00170
Br34 -0.00192 0.00119 -0.00121
Br35 -0.00005 0.00057 -0.00016
Br36 -0.00047 -0.00011 -0.00018
Br37 -0.00058 -0.00043 0.00050
Br38 0.00022 -0.00025 -0.00028
Br39 0.00018 -0.00167 0.00123
Br40 0.00099 -0.00059 0.00023
Br41 0.00029 -0.00107 0.00001
Br42 -0.00099 0.00080 0.00000
Y1 -0.00312 0.00029 0.00051
Y2 0.00151 0.00017 -0.00034
Y3 -0.00087 0.00074 -0.00081
Y4 0.00064 0.00005 -0.00018
Y5 -0.02008 -0.00154 -0.02271
Y6 0.00159 -0.00108 -0.00088
Y7 -0.03967 0.01420 0.01686
Y8 0.00325 0.00020 -0.00057
Y9 -0.00053 0.00056 -0.00059
Y10 0.00172 0.00023 0.00155
Y11 0.00023 0.00124 0.00029
Y12 0.00171 -0.00032 0.00037
Ag1 0.00034 0.00175 -0.00085
Ag2 -0.00031 0.00257 0.00020
Au1 -0.00066 0.00039 0.00222
Au2 -0.00185 0.00031 -0.00121

Br26 moved by 0.00374 0.01453 0.00002
K1 0.00028 0.00022 0.00000
K2 -0.00034 -0.00122 0.00057
Br1 0.00052 -0.00021 0.00092
Br2 0.00025 -0.00126 0.00023
Br3 -0.00104 0.00053 -0.00049
Br4 0.00023 0.00104 -0.00035
Br5 -0.00026 0.00148 -0.00102
Br6 -0.00074 0.00045 -0.00033
Br7 -0.00252 0.00568 0.00137
Br8 -0.00035 0.00038 0.00039
Br9 0.00069 -0.00038 0.00065
Br10 0.00058 -0.00019 0.00032
Br11 0.00050 -0.00011 0.00177
Br12 0.00088 -0.00008 0.00130
Br13 0.00083 -0.00111 0.00030
Br14 -0.00045 0.00063 -0.00003
Br15 0.00020 -0.00043 0.00093
Br16 0.00440 0.00354 0.00410
Br17 -0.00131 0.00111 -0.00201
Br18 -0.00011 0.00094 -0.00064
Br19 -0.00032 0.00033 -0.00056
Br20 -0.00095 -0.00063 0.00004
Br21 0.00162 0.00167 0.00136
Br22 -0.00011 -0.00210 -0.00133
Br23 -0.00017 -0.00084 0.00050
Br24 0.00040 -0.00027 0.00025
Br25 0.00421 0.00335 0.00388
Br26 -0.00037 -0.02474 -0.01703
Br27 0.00200 -0.00098 -0.00083
Br28 -0.00157 0.00133 0.00012
Br29 0.00188 -0.00044 0.00048
Br30 0.00028 -0.00126 0.00295
Br31 -0.00105 0.00079 0.00031
Br32 -0.00216 0.00074 -0.00271
Br33 -0.00049 0.00057 -0.00116
Br34 -0.00161 0.00130 -0.00129
Br35 -0.00001 0.00084 -0.00015
Br36 -0.00019 0.00036 0.00065
Br37 -0.00004 -0.00003 0.00045
Br38 0.00032 -0.00015 -0.00036
Br39 0.00022 -0.00141 0.00124
Br40 0.00074 -0.00020 0.00075
Br41 0.00090 -0.00042 -0.00017
Br42 -0.00043 0.00113 -0.00025
Y1 -0.00116 -0.00116 -0.00173
Y2 0.00019 -0.00106 -0.00018
Y3 -0.00072 0.00039 -0.00111
Y4 0.00024 0.00050 0.00014
Y5 0.00377 0.00389 0.00588
Y6 0.00099 -0.00076 -0.00068
Y7 -0.00711 0.00575 0.00583
Y8 0.00025 -0.00001 0.00081
Y9 -0.00023 -0.00003 -0.00115
Y10 0.00062 0.00032 0.00121
Y11 -0.00196 -0.00107 -0.00191
Y12 0.00080 -0.00067 0.00090
Ag1 0.00033 0.00168 -0.00113
Ag2 -0.00024 0.00139 -0.00034
Au1 0.00082 0.00021 -0.00091
Au2 -0.00195 0.00068 -0.00074

Br26 moved by -0.00374 -0.01453 -0.00002
K1 0.00035 0.00067 -0.00007
K2 0.00005 -0.00040 0.00022
Br1 0.00052 -0.00007 0.00064
Br2 0.00031 -0.00154 0.00012
Br3 -0.00103 0.00082 -0.00057
Br4 0.00028 0.00110 -0.00056
Br5 -0.00049 0.00094 -0.00092
Br6 -0.00107 0.00027 0.00006
Br7 0.00218 -0.00408 -0.00333
Br8 -0.00020 -0.00019 -0.00061
Br9 0.00062 -0.00082 0.00093
Br10 0.00055 -0.00020 0.00044
Br11 0.00084 -0.00062 -0.00012
Br12 0.00086 -0.00053 0.00038
Br13 0.00092 -0.00101 0.00015
Br14 -0.00033 0.00056 -0.00015
Br15 0.00010 -0.00091 0.00106
Br16 -0.00306 -0.00515 -0.00483
Br17 0.00014 0.00000 0.00123
Br18 -0.00057 -0.00025 -0.00044
Br19 -0.00030 0.00048 -0.00070
Br20 -0.00124 -0.00031 -0.00015
Br21 -0.00158 -0.00048 -0.00187
Br22 -0.00160 0.00259 -0.00009
Br23 -0.00012 -0.00057 0.00027
Br24 0.00037 -0.00014 0.00022
Br25 -0.00314 -0.00384 -0.00319
Br26 0.00247 0.02376 0.01851
Br27 -0.00106 0.00084 0.00115
Br28 0.00022 0.00039 -0.00062
Br29 0.00038 -0.00069 0.00077
Br30 0.00239 -0.00160 -0.00253
Br31 -0.00087 0.00123 0.00032
Br32 0.00081 0.00183 0.00091
Br33 -0.00051 0.00062 -0.00103
Br34 -0.00031 -0.00074 -0.00135
Br35 -0.00017 0.00048 -0.00036
Br36 -0.00065 -0.00028 -0.00060
Br37 -0.00003 -0.00001 0.00051
Br38 0.00074 -0.00051 -0.00006
Br39 0.00002 -0.00179 0.00105
Br40 0.00094 -0.00068 -0.00008
Br41 0.00018 -0.00149 0.00008
Br42 -0.00109 0.00079 0.00003
Y1 -0.00048 0.00150 0.00167
Y2 0.00087 0.00005 -0.00065
Y3 -0.00074 0.00096 -0.00007
Y4 0.00033 0.00002 0.00020
Y5 -0.00362 -0.00367 -0.00677
Y6 0.00095 -0.00109 0.00012
Y7 0.00570 -0.00742 -0.00446
Y8 0.00127 -0.00208 0.00054
Y9 -0.00028 0.00071 -0.00006
Y10 0.00025 0.00074 0.00076
Y11 0.00121 0.00164 0.00149
Y12 0.00067 0.00076 0.00026
Ag1 0.00029 0.00162 -0.00129
Ag2 -0.00054 -0.00112 0.00061
Au1 -0.00119 -0.00032 0.00351
Au2 -0.00147 -0.00077 -0.00064

Br26 moved by 0.00167 0.00175 0.01480
K1 0.00029 0.00075 -0.00039
K2 -0.00017 -0.00119 0.00105
Br1 0.00050 0.00002 0.00147
Br2 0.00002 -0.00142 0.00073
Br3 -0.00140 0.00069 0.00025
Br4 0.00004 0.00091 0.00014
Br5 -0.00047 0.00134 -0.00130
Br6 -0.00129 0.00026 0.00031
Br7 -0.00014 0.00394 -0.00156
Br8 -0.00033 0.00063 0.00069
Br9 0.00050 -0.00058 0.00026
Br10 0.00083 -0.00028 0.00065
Br11 0.00098 0.00236 0.00378
Br12 0.00091 0.00003 0.00162
Br13 0.00058 -0.00121 0.00063
Br14 -0.00067 0.00046 0.00027
Br15 0.00017 -0.00069 0.00088
Br16 0.00324 0.00278 0.00125
Br17 0.00152 -0.00171 0.00355
Br18 -0.00007 0.00100 -0.00088
Br19 -0.00018 0.00043 -0.00003
Br20 -0.00138 -0.00028 0.00099
Br21 0.00535 0.00340 0.00532
Br22 0.00376 -0.00199 -0.00487
Br23 -0.00006 -0.00083 0.00107
Br24 0.00012 0.00004 0.00126
Br25 0.00313 0.00348 0.00100
Br26 -0.01599 -0.01773 -0.07524
Br27 -0.00236 -0.00137 0.00203
Br28 -0.00525 0.00225 0.00181
Br29 0.00048 -0.00101 0.00059
Br30 -0.00109 0.00103 0.00565
Br31 -0.00090 0.00068 -0.00023
Br32 -0.00048 -0.00165 0.00136
Br33 -0.00076 0.00036 -0.00136
Br34 -0.00095 0.00019 -0.00209
Br35 0.00005 0.00066 0.00031
Br36 -0.00019 0.00059 0.00093
Br37 -0.00021 -0.00039 0.00060
Br38 0.00047 -0.00048 -0.00103
Br39 0.00032 -0.00160 0.00178
Br40 0.00079 -0.00004 0.00106
Br41 0.00115 -0.00043 -0.00043
Br42 -0.00028 0.00134 -0.00048
Y1 -0.00159 -0.00296 -0.00061
Y2 0.00083 0.00038 0.00026
Y3 -0.00071 0.00060 -0.00242
Y4 0.00049 0.00047 -0.00140
Y5 0.01914 0.00590 0.04045
Y6 0.00171 -0.00155 -0.00291
Y7 -0.00757 0.00348 0.01172
Y8 0.00287 -0.00028 -0.00115
Y9 0.00002 0.00018 -0.00248
Y10 -0.00007 0.00150 0.00243
Y11 -0.00226 -0.00282 -0.00081
Y12 0.00039 -0.00047 0.00244
Ag1 0.00026 0.00161 -0.00230
Ag2 -0.00093 -0.00045 0.00171
Au1 -0.00100 -0.00078 0.00287
Au2 -0.00215 0.00045 -0.00119

Br26 moved by -0.00167 -0.00175 -0.01480
K1 0.00033 0.00015 0.00031
K2 -0.00013 -0.00042 -0.00026
Br1 0.00055 -0.00029 0.00009
Br2 0.00054 -0.00138 -0.00038
Br3 -0.00067 0.00066 -0.00130
Br4 0.00047 0.00123 -0.00105
Br5 -0.00029 0.00109 -0.00065
Br6 -0.00051 0.00045 -0.00059
Br7 -0.00030 -0.00218 -0.00030
Br8 -0.00022 -0.00043 -0.00090
Br9 0.00080 -0.00062 0.00132
Br10 0.00031 -0.00010 0.00011
Br11 0.00038 -0.00316 -0.00221
Br12 0.00082 -0.00064 0.00007
Br13 0.00117 -0.00092 -0.00018
Br14 -0.00010 0.00072 -0.00044
Br15 0.00013 -0.00064 0.00112
Br16 -0.00181 -0.00430 -0.00181
Br17 -0.00274 0.00289 -0.00443
Br18 -0.00061 -0.00030 -0.00020
Br19 -0.00044 0.00037 -0.00123
Br20 -0.00080 -0.00066 -0.00110
Br21 -0.00520 -0.00216 -0.00569
Br22 -0.00541 0.00248 0.00342
Br23 -0.00022 -0.00059 -0.00030
Br24 0.00065 -0.00046 -0.00078
Br25 -0.00214 -0.00401 -0.00041
Br26 0.01588 0.01629 0.07402
Br27 0.00330 0.00124 -0.00170
Br28 0.00395 -0.00055 -0.00235
Br29 0.00179 -0.00012 0.00065
Br30 0.00369 -0.00379 -0.00509
Br31 -0.00103 0.00132 0.00086
Br32 -0.00089 0.00415 -0.00315
Br33 -0.00023 0.00083 -0.00082
Br34 -0.00093 0.00031 -0.00057
Br35 -0.00023 0.00067 -0.00082
Br36 -0.00064 -0.00050 -0.00088
Br37 0.00015 0.00035 0.00036
Br38 0.00059 -0.00018 0.00060
Br39 -0.00008 -0.00160 0.00050
Br40 0.00088 -0.00085 -0.00039
Br41 -0.00007 -0.00148 0.00034
Br42 -0.00123 0.00059 0.00025
Y1 -0.00004 0.00331 0.00050
Y2 0.00022 -0.00140 -0.00107
Y3 -0.00075 0.00075 0.00123
Y4 0.00008 0.00006 0.00175
Y5 -0.01733 -0.00514 -0.03864
Y6 0.00023 -0.00030 0.00234
Y7 0.00667 -0.00547 -0.01044
Y8 -0.00138 -0.00183 0.00249
Y9 -0.00053 0.00049 0.00126
Y10 0.00093 -0.00043 -0.00048
Y11 0.00149 0.00333 0.00043
Y12 0.00106 0.00055 -0.00126
Ag1 0.00036 0.00169 -0.00013
Ag2 0.00020 0.00082 -0.00151
Au1 0.00063 0.00063 -0.00030
Au2 -0.00126 -0.00053 -0.00019

Br27 moved by 0.01500 0.00005 0.00001
K1 -0.00019 0.00106 -0.00059
K2 -0.00055 -0.00066 0.00019
Br1 0.00057 -0.00003 0.00016
Br2 0.00048 -0.00137 0.00014
Br3 -0.00072 0.00046 -0.00110
Br4 0.00029 0.00111 -0.00052
Br5 -0.00036 0.00125 -0.00100
Br6 -0.00084 0.00028 -0.00040
Br7 0.00171 0.00411 -0.00154
Br8 -0.00054 0.00054 0.00035
Br9 0.00062 -0.00054 0.00079
Br10 0.00047 -0.00024 0.00010
Br11 0.00346 0.00439 0.00244
Br12 0.00112 -0.00013 0.00132
Br13 0.00071 -0.00107 0.00029
Br14 -0.00054 0.00069 -0.00008
Br15 0.00059 -0.00031 0.00104
Br16 0.00147 -0.00089 -0.00012
Br17 0.00196 0.00013 -0.00012
Br18 0.00007 0.00037 -0.00048
Br19 -0.00056 -0.00001 -0.00096
Br20 0.00400 -0.00331 -0.00466
Br21 -0.00018 0.00050 -0.00067
Br22 -0.00181 0.00006 -0.00197
Br23 -0.00037 -0.00100 -0.00014
Br24 0.00014 -0.00136 -0.00312
Br25 0.00023 -0.00044 -0.00041
Br26 0.00310 0.00042 -0.00247
Br27 -0.05454 0.00414 0.02156
Br28 -0.00275 -0.00352 0.00161
Br29 0.00129 -0.00058 0.00055
Br30 0.00157 -0.00153 -0.00013
Br31 -0.00078 0.00094 0.00022
Br32 -0.00060 0.00137 -0.00121
Br33 0.00660 0.00151 0.00191
Br34 -0.00072 0.00054 -0.00089
Br35 -0.00017 0.00054 -0.00003
Br36 -0.00058 0.00001 -0.00030
Br37 0.00473 0.00317 -0.00138
Br38 0.00044 0.00012 0.00020
Br39 0.00014 -0.00158 0.00113
Br40 0.00084 -0.00053 0.00008
Br41 0.00039 -0.00087 -0.00007
Br42 -0.00095 0.00102 -0.00007
Y1 -0.00221 -0.00149 -0.00076
Y2 0.00035 -0.00052 -0.00003
Y3 -0.00049 0.00049 -0.00092
Y4 0.00072 0.00059 0.00084
Y5 0.00014 0.00036 0.00202
Y6 0.00073 0.00006 0.00263
Y7 0.00772 0.00654 -0.00517
Y8 0.02835 -0.01472 -0.00891
Y9 -0.00037 0.00027 -0.00032
Y10 -0.00215 -0.00188 0.00019
Y11 0.00030 0.00052 0.00073
Y12 0.00090 -0.00025 0.00035
Ag1 -0.00037 0.00140 -0.00123
Ag2 -0.00098 0.00003 0.00021
Au1 -0.00025 -0.00001 0.00130
Au2 -0.00162 -0.00014 -0.00054

Br27 moved by -0.01500 -0.00005 -0.00001
K1 0.00080 -0.00015 0.00051
K2 0.00026 -0.00095 0.00060
Br1 0.00048 -0.00024 0.00139
Br2 0.00008 -0.00143 0.00021
Br3 -0.00135 0.00089 0.00004
Br4 0.00022 0.00103 -0.00039
Br5 -0.00040 0.00118 -0.00094
Br6 -0.00097 0.00043 0.00013
Br7 -0.00213 -0.00234 -0.00036
Br8 0.00000 -0.00034 -0.00056
Br9 0.00068 -0.00066 0.00079
Br10 0.00067 -0.00014 0.00066
Br11 -0.00213 -0.00517 -0.00080
Br12 0.00062 -0.00048 0.00036
Br13 0.00104 -0.00106 0.00016
Br14 -0.00024 0.00050 -0.00010
Br15 -0.00029 -0.00102 0.00096
Br16 0.00001 -0.00059 -0.00046
Br17 -0.00318 0.00099 -0.00065
Br18 -0.00075 0.00032 -0.00060
Br19 -0.00006 0.00081 -0.00030
Br20 -0.00611 0.00233 0.00449
Br21 0.00025 0.00069 0.00019
Br22 0.00017 0.00045 0.00052
Br23 0.00008 -0.00041 0.00090
Br24 0.00060 0.00095 0.00358
Br25 0.00074 -0.00013 0.00101
Br26 -0.00132 -0.00161 0.00401
Br27 0.05348 -0.00305 -0.02033
Br28 0.00142 0.00522 -0.00213
Br29 0.00098 -0.00055 0.00070
Br30 0.00110 -0.00131 0.00054
Br31 -0.00115 0.00106 0.00042
Br32 -0.00077 0.00120 -0.00062
Br33 -0.00741 -0.00033 -0.00402
Br34 -0.00118 -0.00002 -0.00175
Br35 -0.00002 0.00079 -0.00047
Br36 -0.00026 0.00007 0.00034
Br37 -0.00471 -0.00315 0.00228
Br38 0.00061 -0.00077 -0.00062
Br39 0.00010 -0.00162 0.00116
Br40 0.00083 -0.00036 0.00059
Br41 0.00069 -0.00104 -0.00002
Br42 -0.00057 0.00090 -0.00015
Y1 0.00056 0.00184 0.00068
Y2 0.00071 -0.00050 -0.00080
Y3 -0.00097 0.00086 -0.00027
Y4 -0.00014 -0.00007 -0.00049
Y5 0.00006 -0.00004 -0.00291
Y6 0.00123 -0.00191 -0.00315
Y7 -0.00895 -0.00854 0.00659
Y8 -0.02514 0.01159 0.00932
Y9 -0.00015 0.00040 -0.00088
Y10 0.00303 0.00291 0.00175
Y11 -0.00105 0.00004 -0.00112
Y12 0.00058 0.00033 0.00082
Ag1 0.00098 0.00189 -0.00119
Ag2 0.00025 0.00037 -0.00001
Au1 -0.00010 -0.00011 0.00124
Au2 -0.00179 0.00005 -0.00084

Br27 moved by 0.00374 0.01453 0.00002
K1 0.00154 -0.00103 0.00047
K2 0.00011 -0.00142 0.00043
Br1 0.00041 -0.00047 0.00056
Br2 0.00024 -0.00132 -0.00003
Br3 -0.00097 0.00059 -0.00063
Br4 0.00014 0.00081 -0.00059
Br5 -0.00027 0.00142 -0.00097
Br6 -0.00090 0.00037 -0.00036
Br7 0.00270 0.00720 -0.00192
Br8 -0.00042 0.00068 0.00054
Br9 0.00066 -0.00022 0.00061
Br10 0.00050 -0.00019 0.00015
Br11 0.00486 0.00485 0.00334
Br12 0.00104 0.00030 0.00140
Br13 0.00095 -0.00076 0.00014
Br14 -0.00026 0.00089 -0.00019
Br15 0.00029 0.00008 0.00104
Br16 0.00113 -0.00051 -0.00023
Br17 -0.00074 0.00052 -0.00022
Br18 0.00031 0.00253 -0.00057
Br19 -0.00029 0.00027 -0.00061
Br20 -0.00080 -0.00046 -0.00014
Br21 -0.00013 0.00024 -0.00051
Br22 -0.00127 -0.00028 -0.00409
Br23 -0.00016 -0.00076 0.00027
Br24 0.00005 -0.00054 0.00081
Br25 0.00042 -0.00080 0.00072
Br26 0.00289 -0.00160 -0.00135
Br27 -0.00874 -0.07946 0.02015
Br28 -0.00549 0.00546 0.00056
Br29 0.00118 -0.00053 0.00054
Br30 0.00150 -0.00165 0.00001
Br31 -0.00083 0.00110 0.00020
Br32 -0.00056 0.00118 -0.00111
Br33 0.00120 -0.00036 -0.00034
Br34 -0.00077 0.00044 -0.00089
Br35 -0.00018 0.00213 -0.00215
Br36 -0.00041 -0.00007 -0.00028
Br37 0.00409 0.00057 -0.00105
Br38 0.00085 0.00020 0.00061
Br39 0.00008 -0.00125 0.00084
Br40 0.00079 -0.00049 0.00006
Br41 0.00049 -0.00069 -0.00008
Br42 -0.00076 0.00095 -0.00008
Y1 -0.00298 -0.00368 -0.00099
Y2 0.00058 -0.00073 0.00017
Y3 -0.00116 -0.00126 -0.00075
Y4 0.00026 0.00005 0.00051
Y5 -0.00032 0.00184 0.00106
Y6 0.00078 -0.00038 -0.00008
Y7 0.01312 0.05014 -0.01984
Y8 -0.01121 0.01453 0.00473
Y9 0.00039 0.00068 0.00069
Y10 -0.00094 -0.00082 -0.00050
Y11 -0.00049 0.00041 -0.00012
Y12 0.00049 -0.00077 -0.00024
Ag1 0.00012 0.00192 -0.00086
Ag2 -0.00123 0.00014 0.00049
Au1 -0.00018 0.00000 0.00131
Au2 -0.00169 0.00000 -0.00065

Br27 moved by -0.00374 -0.01453 -0.00002
K1 -0.00091 0.00193 -0.00054
K2 -0.00040 -0.00019 0.00037
Br1 0.00064 0.00019 0.00100
Br2 0.00031 -0.00148 0.00038
Br3 -0.00111 0.00076 -0.00041
Br4 0.00038 0.00132 -0.00032
Br5 -0.00049 0.00101 -0.00097
Br6 -0.00091 0.00035 0.00009
Br7 -0.00316 -0.00557 0.00002
Br8 -0.00013 -0.00048 -0.00076
Br9 0.00065 -0.00098 0.00098
Br10 0.00064 -0.00020 0.00061
Br11 -0.00361 -0.00569 -0.00176
Br12 0.00070 -0.00091 0.00028
Br13 0.00081 -0.00136 0.00031
Br14 -0.00052 0.00030 0.00001
Br15 0.00000 -0.00142 0.00096
Br16 0.00033 -0.00096 -0.00036
Br17 -0.00042 0.00058 -0.00055
Br18 -0.00100 -0.00181 -0.00051
Br19 -0.00033 0.00054 -0.00065
Br20 -0.00144 -0.00045 0.00007
Br21 0.00019 0.00095 0.00003
Br22 -0.00036 0.00079 0.00270
Br23 -0.00013 -0.00065 0.00050
Br24 0.00069 0.00015 -0.00029
Br25 0.00056 0.00023 -0.00011
Br26 -0.00110 0.00046 0.00285
Br27 0.01073 0.08237 -0.02149
Br28 0.00429 -0.00384 -0.00110
Br29 0.00109 -0.00059 0.00070
Br30 0.00116 -0.00120 0.00040
Br31 -0.00110 0.00091 0.00045
Br32 -0.00082 0.00138 -0.00072
Br33 -0.00225 0.00152 -0.00187
Br34 -0.00112 0.00007 -0.00176
Br35 -0.00002 -0.00079 0.00160
Br36 -0.00042 0.00015 0.00033
Br37 -0.00409 -0.00062 0.00197
Br38 0.00023 -0.00085 -0.00102
Br39 0.00016 -0.00195 0.00144
Br40 0.00089 -0.00040 0.00061
Br41 0.00058 -0.00122 -0.00001
Br42 -0.00076 0.00097 -0.00014
Y1 0.00136 0.00402 0.00095
Y2 0.00048 -0.00029 -0.00100
Y3 -0.00031 0.00260 -0.00043
Y4 0.00031 0.00047 -0.00017
Y5 0.00054 -0.00152 -0.00197
Y6 0.00118 -0.00149 -0.00052
Y7 -0.01556 -0.05500 0.02291
Y8 0.01282 -0.01649 -0.00341
Y9 -0.00089 0.00001 -0.00189
Y10 0.00181 0.00192 0.00246
Y11 -0.00027 0.00015 -0.00029
Y12 0.00097 0.00087 0.00140
Ag1 0.00050 0.00139 -0.00157
Ag2 0.00052 0.00025 -0.00029
Au1 -0.00017 -0.00012 0.00124
Au2 -0.00172 -0.00009 -0.00074

Br27 moved by 0.00167 0.00175 0.01480
K1 0.00034 0.00041 0.00034
K2 -0.00011 -0.00079 0.00057
Br1 0.00036 -0.00029 0.00117
Br2 0.00025 -0.00144 0.00023
Br3 -0.00144 0.00095 -0.00001
Br4 0.00024 0.00094 -0.00045
Br5 -0.00036 0.00118 -0.00088
Br6 -0.00096 0.00044 0.00021
Br7 -0.00144 -0.00177 -0.00034
Br8 -0.00022 -0.00003 -0.00037
Br9 0.00071 -0.00069 0.00087
Br10 0.00070 -0.00014 0.00078
Br11 0.00179 0.00192 -0.00038
Br12 0.00083 -0.00034 0.00061
Br13 0.00083 -0.00108 0.00030
Br14 -0.00043 0.00053 0.00000
Br15 0.00007 -0.00074 0.00080
Br16 0.00064 -0.00083 -0.00072
Br17 -0.00057 0.00054 -0.00085
Br18 -0.00036 0.00043 -0.00075
Br19 -0.00019 0.00079 -0.00040
Br20 -0.00286 0.00060 0.00183
Br21 0.00020 0.00078 0.00019
Br22 -0.00123 -0.00144 0.00317
Br23 -0.00003 -0.00041 0.00092
Br24 -0.00240 0.00228 0.00518
Br25 0.00063 0.00009 0.00117
Br26 -0.00072 -0.00111 0.00239
Br27 0.01543 0.00641 -0.02517
Br28 0.00043 0.00143 -0.00248
Br29 0.00107 -0.00061 0.00070
Br30 0.00103 -0.00130 0.00050
Br31 -0.00104 0.00099 0.00036
Br32 -0.00094 0.00120 -0.00066
Br33 0.00169 0.00029 -0.00209
Br34 -0.00102 0.00020 -0.00158
Br35 -0.00007 -0.00044 0.00126
Br36 -0.00030 0.00014 0.00048
Br37 -0.00237 -0.00137 0.00068
Br38 0.00067 -0.00043 -0.00043
Br39 0.00019 -0.00170 0.00137
Br40 0.00083 -0.00032 0.00074
Br41 0.00057 -0.00101 0.00003
Br42 -0.00075 0.00102 -0.00010
Y1 -0.00060 0.00008 0.00160
Y2 0.00049 -0.00035 -0.00096
Y3 -0.00062 0.00113 -0.00064
Y4 0.00012 -0.00012 -0.00067
Y5 0.00141 -0.00065 -0.00270
Y6 0.00254 -0.00203 -0.00232
Y7 -0.00443 -0.00957 0.00877
Y8 -0.00759 0.00330 0.00791
Y9 -0.00051 0.00043 -0.00146
Y10 0.00093 0.00045 0.00270
Y11 -0.00074 -0.00012 -0.00129
Y12 0.00066 0.00015 0.00061
Ag1 0.00052 0.00178 -0.00117
Ag2 0.00006 0.00035 0.00010
Au1 -0.00018 -0.00015 0.00122
Au2 -0.00178 0.00005 -0.00087

Br27 moved by -0.00167 -0.00175 -0.01480
K1 0.00029 0.00049 -0.00041
K2 -0.00018 -0.00083 0.00023
Br1 0.00069 0.00002 0.00039
Br2 0.00031 -0.00136 0.00013
Br3 -0.00063 0.00040 -0.00105
Br4 0.00027 0.00119 -0.00046
Br5 -0.00040 0.00125 -0.00107
Br6 -0.00085 0.00028 -0.00048
Br7 0.00103 0.00352 -0.00156
Br8 -0.00033 0.00023 0.00016
Br9 0.00060 -0.00051 0.00071
Br10 0.00044 -0.00025 -0.00002
Br11 -0.00047 -0.00268 0.00202
Br12 0.00092 -0.00027 0.00108
Br13 0.00092 -0.00105 0.00015
Br14 -0.00035 0.00065 -0.00018
Br15 0.00023 -0.00059 0.00120
Br16 0.00083 -0.00064 0.00014
Br17 -0.00060 0.00057 0.00008
Br18 -0.00032 0.00028 -0.00033
Br19 -0.00043 0.00001 -0.00086
Br20 0.00065 -0.00153 -0.00194
Br21 -0.00014 0.00041 -0.00067
Br22 -0.00042 0.00187 -0.00450
Br23 -0.00026 -0.00101 -0.00016
Br24 0.00325 -0.00276 -0.00484
Br25 0.00034 -0.00065 -0.00053
Br26 0.00251 -0.00005 -0.00089
Br27 -0.01466 -0.00653 0.02564
Br28 -0.00174 0.00031 0.00195
Br29 0.00120 -0.00052 0.00054
Br30 0.00163 -0.00155 -0.00009
Br31 -0.00089 0.00101 0.00028
Br32 -0.00044 0.00136 -0.00117
Br33 -0.00267 0.00090 -0.00010
Br34 -0.00087 0.00032 -0.00107
Br35 -0.00011 0.00181 -0.00182
Br36 -0.00054 -0.00006 -0.00043
Br37 0.00231 0.00133 0.00028
Br38 0.00039 -0.00022 0.00001
Br39 0.00005 -0.00149 0.00091
Br40 0.00084 -0.00056 -0.00007
Br41 0.00050 -0.00090 -0.00012
Br42 -0.00077 0.00090 -0.00013
Y1 -0.00104 0.00025 -0.00168
Y2 0.00056 -0.00066 0.00013
Y3 -0.00084 0.00022 -0.00055
Y4 0.00046 0.00065 0.00102
Y5 -0.00118 0.00096 0.00180
Y6 -0.00061 0.00019 0.00176
Y7 0.00308 0.00779 -0.00758
Y8 0.00922 -0.00541 -0.00649
Y9 0.00000 0.00026 0.00025
Y10 -0.00006 0.00061 -0.00074
Y11 -0.00001 0.00067 0.00089
Y12 0.00080 -0.00007 0.00055
Ag1 0.00010 0.00152 -0.00125
Ag2 -0.00079 0.00005 0.00010
Au1 -0.00017 0.00003 0.00133
Au2 -0.00163 -0.00014 -0.00052

Br28 moved by 0.01500 0.00005 0.00001
K1 -0.00012 0.00060 -0.00021
K2 -0.00062 -0.00018 -0.00016
Br1 0.00048 0.00000 0.00017
Br2 0.00047 -0.00144 0.00006
Br3 -0.00080 0.00056 -0.00095
Br4 0.00038 0.00101 -0.00053
Br5 -0.00034 0.00123 -0.00095
Br6 -0.00084 0.00029 -0.00043
Br7 0.00483 0.00370 -0.00312
Br8 -0.00039 0.00050 0.00025
Br9 0.00060 -0.00074 0.00104
Br10 0.00042 -0.00021 0.00009
Br11 0.00753 0.00081 0.00377
Br12 0.00112 -0.00005 0.00123
Br13 0.00068 -0.00099 0.00025
Br14 -0.00052 0.00067 -0.00012
Br15 0.00053 -0.00077 0.00111
Br16 0.00371 -0.00128 0.00006
Br17 0.00016 0.00039 -0.00022
Br18 0.00015 0.00068 -0.00051
Br19 -0.00061 0.00023 -0.00136
Br20 0.00145 0.00050 -0.00346
Br21 -0.00022 0.00031 -0.00075
Br22 -0.00114 -0.00087 -0.00408
Br23 -0.00033 -0.00081 -0.00006
Br24 -0.00055 -0.00040 -0.00093
Br25 0.00025 -0.00071 0.00000
Br26 0.00604 -0.00281 -0.00420
Br27 -0.00160 -0.00456 0.00203
Br28 -0.05759 0.00912 0.02073
Br29 0.00130 -0.00055 0.00051
Br30 0.00167 -0.00164 -0.00031
Br31 -0.00067 0.00100 0.00030
Br32 -0.00051 0.00132 -0.00123
Br33 0.00225 0.00539 0.00048
Br34 -0.00073 0.00047 -0.00081
Br35 -0.00013 0.00071 -0.00026
Br36 -0.00052 -0.00001 -0.00026
Br37 0.00181 0.00341 0.00004
Br38 0.00024 0.00011 0.00024
Br39 0.00012 -0.00157 0.00108
Br40 0.00085 -0.00054 0.00011
Br41 0.00035 -0.00086 -0.00003
Br42 -0.00093 0.00092 -0.00002
Y1 -0.00335 -0.00227 -0.00057
Y2 0.00030 -0.00062 -0.00024
Y3 -0.00057 0.00041 -0.00073
Y4 0.00096 0.00049 0.00114
Y5 -0.00012 0.00116 0.00239
Y6 0.00111 -0.00066 0.00219
Y7 0.02916 -0.01652 -0.00902
Y8 0.00826 0.00374 -0.00405
Y9 -0.00043 0.00037 -0.00018
Y10 -0.00094 -0.00103 0.00014
Y11 0.00008 0.00062 0.00043
Y12 0.00103 -0.00008 0.00013
Ag1 -0.00014 0.00139 -0.00101
Ag2 -0.00167 0.00021 0.00003
Au1 -0.00029 0.00000 0.00133
Au2 -0.00161 -0.00015 -0.00054

Br28 moved by -0.01500 -0.00005 -0.00001
K1 0.00074 0.00029 0.00014
K2 0.00035 -0.00145 0.00096
Br1 0.00056 -0.00028 0.00139
Br2 0.00009 -0.00136 0.00029
Br3 -0.00128 0.00079 -0.00010
Br4 0.00014 0.00112 -0.00038
Br5 -0.00042 0.00120 -0.00100
Br6 -0.00097 0.00042 0.00015
Br7 -0.00535 -0.00203 0.00128
Br8 -0.00015 -0.00031 -0.00046
Br9 0.00071 -0.00046 0.00053
Br10 0.00072 -0.00018 0.00068
Br11 -0.00637 -0.00154 -0.00220
Br12 0.00062 -0.00056 0.00045
Br13 0.00107 -0.00113 0.00020
Br14 -0.00025 0.00051 -0.00006
Br15 -0.00024 -0.00057 0.00088
Br16 -0.00218 -0.00021 -0.00063
Br17 -0.00133 0.00072 -0.00055
Br18 -0.00083 0.00001 -0.00057
Br19 -0.00002 0.00057 0.00011
Br20 -0.00360 -0.00140 0.00329
Br21 0.00028 0.00089 0.00027
Br22 -0.00048 0.00136 0.00267
Br23 0.00005 -0.00061 0.00083
Br24 0.00130 -0.00003 0.00144
Br25 0.00073 0.00014 0.00061
Br26 -0.00431 0.00168 0.00575
Br27 0.00257 0.00444 -0.00171
Br28 0.05840 -0.00876 -0.02221
Br29 0.00096 -0.00058 0.00074
Br30 0.00100 -0.00120 0.00072
Br31 -0.00127 0.00100 0.00035
Br32 -0.00086 0.00124 -0.00060
Br33 -0.00324 -0.00415 -0.00267
Br34 -0.00116 0.00004 -0.00184
Br35 -0.00006 0.00062 -0.00025
Br36 -0.00031 0.00009 0.00031
Br37 -0.00188 -0.00350 0.00092
Br38 0.00081 -0.00076 -0.00067
Br39 0.00012 -0.00163 0.00120
Br40 0.00082 -0.00035 0.00056
Br41 0.00073 -0.00105 -0.00007
Br42 -0.00059 0.00100 -0.00020
Y1 0.00170 0.00265 0.00051
Y2 0.00076 -0.00039 -0.00059
Y3 -0.00090 0.00094 -0.00046
Y4 -0.00039 0.00003 -0.00080
Y5 0.00033 -0.00085 -0.00331
Y6 0.00086 -0.00119 -0.00274
Y7 -0.03237 0.01587 0.01136
Y8 -0.00681 -0.00567 0.00533
Y9 -0.00009 0.00031 -0.00103
Y10 0.00183 0.00209 0.00184
Y11 -0.00083 -0.00007 -0.00083
Y12 0.00043 0.00016 0.00104
Ag1 0.00077 0.00190 -0.00140
Ag2 0.00096 0.00020 0.00016
Au1 -0.00006 -0.00012 0.00123
Au2 -0.00180 0.00006 -0.00085

Br28 moved by 0.00374 0.01453 0.00002
K1 0.00056 -0.00013 -0.00003
K2 0.00103 -0.00223 0.00081
Br1 0.00056 -0.00024 0.00037
Br2 0.00034 -0.00124 0.00008
Br3 -0.00085 0.00047 -0.00077
Br4 0.00026 0.00114 -0.00057
Br5 -0.00039 0.00157 -0.00123
Br6 -0.00095 0.00028 -0.00045
Br7 0.00408 0.00127 -0.00272
Br8 -0.00008 0.00052 0.00059
Br9 0.00054 0.00074 -0.00093
Br10 0.00059 -0.00033 0.00006
Br11 0.00222 -0.00131 0.00146
Br12 0.00104 -0.00014 0.00126
Br13 0.00089 -0.00106 0.00023
Br14 -0.00041 0.00083 -0.00012
Br15 0.00073 0.00180 0.00103
Br16 0.00065 -0.00071 0.00000
Br17 -0.00021 0.00076 -0.00035
Br18 -0.00022 0.00103 -0.00044
Br19 -0.00036 -0.00002 -0.00029
Br20 0.00095 -0.00152 -0.00203
Br21 0.00001 0.00055 -0.00031
Br22 -0.00114 -0.00003 0.00002
Br23 -0.00028 -0.00105 0.00010
Br24 0.00002 -0.00073 -0.00302
Br25 0.00051 -0.00041 0.00034
Br26 0.00090 -0.00034 0.00091
Br27 -0.00435 0.00459 0.00098
Br28 -0.00668 -0.07333 0.01773
Br29 0.00103 -0.00070 0.00052
Br30 0.00135 -0.00153 0.00018
Br31 -0.00090 0.00102 0.00005
Br32 -0.00071 0.00106 -0.00101
Br33 0.00371 0.00584 0.00135
Br34 -0.00076 0.00089 -0.00076
Br35 -0.00009 0.00103 -0.00045
Br36 -0.00049 0.00004 -0.00021
Br37 0.00279 0.00672 -0.00015
Br38 0.00041 0.00023 0.00042
Br39 0.00020 -0.00141 0.00111
Br40 0.00079 -0.00043 0.00014
Br41 0.00064 -0.00064 -0.00015
Br42 -0.00070 0.00124 -0.00018
Y1 -0.00195 -0.00101 -0.00149
Y2 0.00112 -0.00015 0.00096
Y3 -0.00093 -0.00014 -0.00123
Y4 0.00016 0.00040 0.00029
Y5 -0.00004 0.00060 -0.00039
Y6 0.00047 0.00063 0.00125
Y7 -0.01347 0.01474 0.00462
Y8 0.01261 0.04372 -0.01813
Y9 -0.00016 0.00009 0.00000
Y10 -0.00194 -0.00342 -0.00021
Y11 -0.00037 0.00005 0.00012
Y12 0.00033 -0.00183 0.00031
Ag1 -0.00007 0.00158 -0.00090
Ag2 -0.00115 0.00064 0.00054
Au1 -0.00015 0.00000 0.00132
Au2 -0.00170 0.00001 -0.00065

Br28 moved by -0.00374 -0.01453 -0.00002
K1 0.00006 0.00102 -0.00005
K2 -0.00134 0.00061 -0.00002
Br1 0.00049 -0.00003 0.00118
Br2 0.00022 -0.00156 0.00027
Br3 -0.00122 0.00088 -0.00029
Br4 0.00025 0.00099 -0.00034
Br5 -0.00036 0.00085 -0.00071
Br6 -0.00085 0.00044 0.00017
Br7 -0.00458 0.00046 0.00086
Br8 -0.00048 -0.00033 -0.00081
Br9 0.00078 -0.00195 0.00255
Br10 0.00055 -0.00006 0.00070
Br11 -0.00083 0.00059 0.00021
Br12 0.00071 -0.00046 0.00043
Br13 0.00086 -0.00107 0.00021
Br14 -0.00037 0.00036 -0.00006
Br15 -0.00042 -0.00317 0.00096
Br16 0.00081 -0.00075 -0.00058
Br17 -0.00095 0.00035 -0.00042
Br18 -0.00046 -0.00033 -0.00064
Br19 -0.00027 0.00082 -0.00098
Br20 -0.00312 0.00057 0.00190
Br21 0.00005 0.00064 -0.00018
Br22 -0.00049 0.00050 -0.00148
Br23 0.00000 -0.00037 0.00066
Br24 0.00074 0.00030 0.00347
Br25 0.00046 -0.00017 0.00027
Br26 0.00096 -0.00084 0.00053
Br27 0.00518 -0.00464 -0.00064
Br28 0.00447 0.07246 -0.01678
Br29 0.00124 -0.00042 0.00072
Br30 0.00132 -0.00132 0.00022
Br31 -0.00104 0.00099 0.00059
Br32 -0.00067 0.00151 -0.00083
Br33 -0.00462 -0.00455 -0.00349
Br34 -0.00113 -0.00038 -0.00188
Br35 -0.00010 0.00030 -0.00007
Br36 -0.00035 0.00004 0.00025
Br37 -0.00282 -0.00666 0.00111
Br38 0.00065 -0.00088 -0.00085
Br39 0.00003 -0.00179 0.00117
Br40 0.00088 -0.00046 0.00053
Br41 0.00043 -0.00127 0.00006
Br42 -0.00082 0.00068 -0.00004
Y1 0.00032 0.00132 0.00142
Y2 -0.00008 -0.00088 -0.00179
Y3 -0.00052 0.00148 0.00005
Y4 0.00041 0.00013 0.00006
Y5 0.00025 -0.00026 -0.00047
Y6 0.00147 -0.00248 -0.00179
Y7 0.01204 -0.01672 -0.00326
Y8 -0.01015 -0.04325 0.01796
Y9 -0.00035 0.00059 -0.00119
Y10 0.00280 0.00448 0.00214
Y11 -0.00038 0.00052 -0.00052
Y12 0.00114 0.00192 0.00084
Ag1 0.00069 0.00172 -0.00151
Ag2 0.00042 -0.00025 -0.00034
Au1 -0.00020 -0.00012 0.00124
Au2 -0.00171 -0.00010 -0.00073

Br28 moved by 0.00167 0.00175 0.01480
K1 0.00035 0.00047 0.00013
K2 -0.00006 -0.00093 0.00087
Br1 0.00035 -0.00030 0.00128
Br2 0.00021 -0.00144 0.00024
Br3 -0.00135 0.00082 -0.00011
Br4 0.00022 0.00093 -0.00033
Br5 -0.00032 0.00111 -0.00078
Br6 -0.00094 0.00047 0.00030
Br7 -0.00259 -0.00025 -0.00062
Br8 -0.00015 -0.00003 -0.00031
Br9 0.00069 -0.00165 0.00221
Br10 0.00068 -0.00009 0.00082
Br11 0.00286 -0.00074 -0.00019
Br12 0.00079 -0.00035 0.00062
Br13 0.00089 -0.00102 0.00025
Br14 -0.00037 0.00054 0.00000
Br15 0.00010 -0.00057 0.00082
Br16 0.00080 -0.00074 -0.00077
Br17 -0.00065 0.00042 -0.00084
Br18 -0.00042 0.00029 -0.00078
Br19 -0.00015 0.00076 0.00018
Br20 -0.00292 -0.00093 0.00168
Br21 0.00017 0.00090 0.00027
Br22 -0.00378 0.00291 0.00436
Br23 0.00000 -0.00052 0.00084
Br24 -0.00009 -0.00170 0.00399
Br25 0.00060 0.00013 0.00051
Br26 -0.00063 0.00014 0.00255
Br27 0.00157 0.00048 -0.00205
Br28 0.01517 0.00493 -0.02547
Br29 0.00109 -0.00060 0.00059
Br30 0.00090 -0.00115 0.00060
Br31 -0.00102 0.00099 0.00036
Br32 -0.00089 0.00123 -0.00073
Br33 0.00067 0.00290 -0.00227
Br34 -0.00098 0.00020 -0.00160
Br35 -0.00004 0.00058 -0.00018
Br36 -0.00029 0.00010 0.00046
Br37 -0.00130 -0.00301 0.00098
Br38 0.00058 -0.00047 -0.00052
Br39 0.00015 -0.00164 0.00128
Br40 0.00083 -0.00034 0.00066
Br41 0.00051 -0.00102 0.00004
Br42 -0.00080 0.00096 -0.00004
Y1 -0.00052 -0.00002 0.00157
Y2 0.00025 -0.00049 -0.00128
Y3 -0.00081 0.00080 -0.00067
Y4 -0.00005 -0.00012 -0.00093
Y5 0.00175 -0.00101 -0.00227
Y6 0.00223 -0.00177 -0.00258
Y7 -0.01050 0.00426 0.00842
Y8 -0.00225 -0.00785 0.00808
Y9 -0.00029 0.00055 -0.00123
Y10 0.00076 0.00051 0.00279
Y11 -0.00058 -0.00011 -0.00105
Y12 0.00086 0.00053 0.00064
Ag1 0.00056 0.00188 -0.00125
Ag2 0.00014 0.00018 0.00013
Au1 -0.00021 -0.00014 0.00119
Au2 -0.00178 0.00004 -0.00087

Br28 moved by -0.00167 -0.00175 -0.01480
K1 0.00027 0.00043 -0.00020
K2 -0.00024 -0.00068 -0.00008
Br1 0.00070 0.00003 0.00028
Br2 0.00035 -0.00136 0.00012
Br3 -0.00073 0.00053 -0.00094
Br4 0.00029 0.00121 -0.00059
Br5 -0.00044 0.00132 -0.00116
Br6 -0.00087 0.00025 -0.00058
Br7 0.00215 0.00198 -0.00128
Br8 -0.00040 0.00023 0.00009
Br9 0.00062 0.00041 -0.00058
Br10 0.00046 -0.00029 -0.00006
Br11 -0.00154 0.00000 0.00183
Br12 0.00095 -0.00026 0.00107
Br13 0.00086 -0.00111 0.00019
Br14 -0.00041 0.00065 -0.00017
Br15 0.00020 -0.00077 0.00118
Br16 0.00067 -0.00074 0.00019
Br17 -0.00052 0.00068 0.00007
Br18 -0.00027 0.00041 -0.00031
Br19 -0.00046 0.00003 -0.00147
Br20 0.00075 0.00000 -0.00181
Br21 -0.00011 0.00030 -0.00075
Br22 0.00206 -0.00235 -0.00564
Br23 -0.00029 -0.00090 -0.00007
Br24 0.00087 0.00135 -0.00360
Br25 0.00037 -0.00070 0.00010
Br26 0.00246 -0.00131 -0.00108
Br27 -0.00063 -0.00065 0.00239
Br28 -0.01635 -0.00327 0.02487
Br29 0.00118 -0.00053 0.00065
Br30 0.00176 -0.00169 -0.00019
Br31 -0.00091 0.00101 0.00027
Br32 -0.00049 0.00134 -0.00111
Br33 -0.00166 -0.00169 0.00008
Br34 -0.00091 0.00032 -0.00105
Br35 -0.00015 0.00075 -0.00034
Br36 -0.00055 -0.00002 -0.00041
Br37 0.00122 0.00295 -0.00003
Br38 0.00048 -0.00018 0.00009
Br39 0.00009 -0.00156 0.00101
Br40 0.00084 -0.00054 0.00001
Br41 0.00057 -0.00089 -0.00013
Br42 -0.00072 0.00096 -0.00018
Y1 -0.00112 0.00037 -0.00164
Y2 0.00080 -0.00053 0.00045
Y3 -0.00065 0.00055 -0.00052
Y4 0.00062 0.00065 0.00128
Y5 -0.00151 0.00132 0.00138
Y6 -0.00030 -0.00007 0.00203
Y7 0.00906 -0.00609 -0.00716
Y8 0.00379 0.00574 -0.00661
Y9 -0.00022 0.00013 0.00002
Y10 0.00013 0.00057 -0.00083
Y11 -0.00018 0.00066 0.00065
Y12 0.00061 -0.00044 0.00053
Ag1 0.00006 0.00141 -0.00118
Ag2 -0.00087 0.00021 0.00007
Au1 -0.00014 0.00002 0.00136
Au2 -0.00163 -0.00013 -0.00052

Br29 moved by 0.01500 0.00005 0.00001
K1 0.00035 0.00045 -0.00003
K2 0.00038 -0.00112 0.00011
Br1 0.00041 0.00001 0.00098
Br2 0.00028 -0.00138 0.00020
Br3 -0.00130 0.00080 -0.00012
Br4 0.00029 0.00111 -0.00044
Br5 0.00090 0.00325 -0.00104
Br6 -0.00290 -0.00103 0.00063
Br7 -0.00015 0.00095 -0.00101
Br8 -0.00019 0.00005 -0.00018
Br9 0.00278 0.00294 0.00164
Br10 0.00492 0.00167 -0.00421
Br11 0.00074 -0.00035 0.00079
Br12 0.00095 -0.00037 0.00079
Br13 0.00105 -0.00113 -0.00001
Br14 -0.00036 0.00071 -0.00033
Br15 0.00009 -0.00068 0.00107
Br16 0.00073 -0.00110 -0.00111
Br17 -0.00073 0.00063 -0.00034
Br18 -0.00037 0.00028 -0.00059
Br19 -0.00054 0.00028 -0.00083
Br20 -0.00121 -0.00041 -0.00001
Br21 0.00042 0.00108 -0.00007
Br22 0.00226 -0.00033 -0.00017
Br23 -0.00055 -0.00096 -0.00008
Br24 0.00033 -0.00020 0.00031
Br25 0.00088 -0.00001 0.00033
Br26 0.00209 -0.00011 -0.00011
Br27 0.00062 -0.00006 0.00008
Br28 -0.00047 0.00070 -0.00031
Br29 -0.13882 0.01307 -0.03392
Br30 0.00254 0.00099 0.00021
Br31 -0.00347 -0.00256 0.00097
Br32 0.00802 0.00248 0.00319
Br33 -0.00048 0.00046 -0.00078
Br34 -0.00124 0.00043 -0.00124
Br35 -0.00004 0.00068 -0.00023
Br36 -0.00026 0.00005 0.00003
Br37 -0.00003 -0.00003 0.00060
Br38 0.00062 -0.00012 0.00011
Br39 0.00023 -0.00159 0.00119
Br40 0.00098 -0.00043 0.00039
Br41 0.00104 -0.00093 -0.00024
Br42 -0.00025 0.00046 -0.00030
Y1 -0.00116 0.00038 0.00037
Y2 0.00344 -0.00113 -0.00005
Y3 -0.00115 0.00065 -0.00043
Y4 0.00141 0.00033 0.00176
Y5 -0.00110 -0.00141 0.00059
Y6 0.00191 -0.00095 -0.00055
Y7 -0.00150 -0.00071 0.00092
Y8 0.00061 -0.00109 0.00027
Y9 -0.00039 0.00032 -0.00067
Y10 0.00081 0.00060 0.00073
Y11 -0.00133 0.00002 -0.00010
Y12 -0.00003 -0.00163 0.00036
Ag1 0.00031 0.00161 -0.00126
Ag2 0.00108 0.00016 -0.00126
Au1 0.11722 -0.01649 0.03264
Au2 -0.00066 0.00074 0.00079

Br29 moved by -0.01500 -0.00005 -0.00001
K1 0.00027 0.00044 -0.00004
K2 -0.00068 -0.00050 0.00068
Br1 0.00065 -0.00029 0.00058
Br2 0.00028 -0.00142 0.00015
Br3 -0.00077 0.00055 -0.00093
Br4 0.00023 0.00102 -0.00048
Br5 -0.00164 -0.00080 -0.00091
Br6 0.00110 0.00174 -0.00091
Br7 -0.00029 0.00077 -0.00088
Br8 -0.00036 0.00015 -0.00003
Br9 -0.00150 -0.00422 -0.00007
Br10 -0.00386 -0.00213 0.00510
Br11 0.00059 -0.00039 0.00086
Br12 0.00079 -0.00024 0.00090
Br13 0.00070 -0.00099 0.00046
Br14 -0.00042 0.00048 0.00016
Br15 0.00021 -0.00065 0.00093
Br16 0.00075 -0.00038 0.00053
Br17 -0.00044 0.00048 -0.00043
Br18 -0.00032 0.00042 -0.00049
Br19 -0.00008 0.00052 -0.00042
Br20 -0.00097 -0.00053 -0.00011
Br21 -0.00036 0.00012 -0.00041
Br22 -0.00407 0.00085 -0.00129
Br23 0.00027 -0.00046 0.00084
Br24 0.00044 -0.00021 0.00015
Br25 0.00009 -0.00056 0.00028
Br26 -0.00029 -0.00104 0.00160
Br27 0.00031 -0.00008 0.00025
Br28 -0.00082 0.00101 -0.00021
Br29 0.13297 -0.01318 0.03222
Br30 0.00013 -0.00380 0.00020
Br31 0.00156 0.00456 -0.00033
Br32 -0.00893 -0.00002 -0.00490
Br33 -0.00051 0.00073 -0.00141
Br34 -0.00065 0.00009 -0.00141
Br35 -0.00015 0.00065 -0.00028
Br36 -0.00058 0.00003 0.00002
Br37 -0.00004 0.00000 0.00036
Br38 0.00044 -0.00054 -0.00054
Br39 0.00001 -0.00161 0.00109
Br40 0.00069 -0.00045 0.00028
Br41 0.00003 -0.00098 0.00015
Br42 -0.00127 0.00147 0.00008
Y1 -0.00047 -0.00003 -0.00046
Y2 -0.00240 0.00029 -0.00086
Y3 -0.00030 0.00070 -0.00076
Y4 -0.00087 0.00019 -0.00144
Y5 0.00138 0.00172 -0.00149
Y6 0.00002 -0.00090 0.00000
Y7 0.00021 -0.00110 0.00044
Y8 0.00089 -0.00101 0.00109
Y9 -0.00012 0.00036 -0.00053
Y10 0.00006 0.00045 0.00123
Y11 0.00059 0.00053 -0.00030
Y12 0.00149 0.00173 0.00079
Ag1 0.00031 0.00169 -0.00116
Ag2 -0.00177 0.00021 0.00142
Au1 -0.10977 0.01536 -0.02718
Au2 -0.00274 -0.00082 -0.00215

Br29 moved by 0.00374 0.01453 0.00002
K1 0.00032 0.00038 -0.00003
K2 -0.00004 -0.00089 -0.00046
Br1 0.00049 0.00025 0.00096
Br2 0.00024 -0.00123 0.00005
Br3 -0.00122 0.00072 -0.00007
Br4 0.00031 0.00124 -0.00052
Br5 0.00317 0.00763 -0.00066
Br6 -0.00172 0.00004 -0.00360
Br7 -0.00029 0.00059 -0.00086
Br8 -0.00022 0.00002 -0.00021
Br9 0.00360 0.00222 0.00258
Br10 0.00398 -0.00046 -0.00271
Br11 0.00062 -0.00051 0.00074
Br12 0.00097 -0.00040 0.00082
Br13 0.00110 -0.00123 -0.00001
Br14 -0.00018 0.00055 -0.00033
Br15 0.00020 -0.00049 0.00103
Br16 0.00085 -0.00114 -0.00044
Br17 -0.00062 0.00068 -0.00042
Br18 -0.00046 0.00018 -0.00030
Br19 -0.00055 0.00000 -0.00085
Br20 -0.00110 -0.00045 0.00000
Br21 0.00047 0.00089 -0.00014
Br22 -0.00022 0.00009 -0.00068
Br23 -0.00042 -0.00104 0.00172
Br24 0.00030 -0.00018 0.00029
Br25 0.00084 0.00025 0.00025
Br26 0.00178 -0.00048 0.00003
Br27 0.00049 -0.00003 0.00010
Br28 -0.00059 0.00067 -0.00030
Br29 -0.01935 -0.05913 0.01511
Br30 0.00274 0.00098 0.00023
Br31 -0.00472 0.00459 0.00198
Br32 -0.00011 -0.00252 0.00032
Br33 -0.00059 0.00127 -0.00205
Br34 -0.00106 0.00063 -0.00097
Br35 -0.00009 0.00070 -0.00031
Br36 -0.00035 0.00011 0.00004
Br37 0.00000 0.00017 0.00041
Br38 0.00065 0.00002 0.00034
Br39 0.00014 -0.00161 0.00109
Br40 0.00066 -0.00027 0.00030
Br41 0.00087 -0.00055 -0.00019
Br42 -0.00116 0.00455 0.00004
Y1 -0.00104 0.00076 -0.00001
Y2 0.00651 0.03601 -0.01434
Y3 -0.00113 0.00078 -0.00028
Y4 0.00027 0.00211 0.00181
Y5 -0.00221 -0.00071 -0.00013
Y6 0.00133 -0.00108 -0.00107
Y7 -0.00119 -0.00024 0.00114
Y8 0.00096 -0.00095 0.00103
Y9 -0.00012 0.00011 -0.00033
Y10 0.00030 -0.00040 0.00075
Y11 -0.00026 -0.00066 -0.00044
Y12 -0.00131 -0.00259 -0.00108
Ag1 0.00023 0.00152 -0.00118
Ag2 -0.00126 0.00235 0.00085
Au1 0.01035 0.00573 0.00065
Au2 -0.00116 0.00044 0.00031

Br29 moved by -0.00374 -0.01453 -0.00002
K1 0.00030 0.00051 -0.00004
K2 -0.00025 -0.00073 0.00126
Br1 0.00056 -0.00053 0.00060
Br2 0.00032 -0.00158 0.00030
Br3 -0.00085 0.00063 -0.00099
Br4 0.00021 0.00089 -0.00039
Br5 -0.00398 -0.00531 -0.00129
Br6 -0.00006 0.00069 0.00335
Br7 -0.00014 0.00113 -0.00104
Br8 -0.00033 0.00018 -0.00001
Br9 -0.00235 -0.00346 -0.00103
Br10 -0.00289 0.00008 0.00351
Br11 0.00071 -0.00024 0.00090
Br12 0.00077 -0.00020 0.00087
Br13 0.00064 -0.00089 0.00047
Br14 -0.00059 0.00064 0.00016
Br15 0.00010 -0.00084 0.00097
Br16 0.00061 -0.00032 -0.00012
Br17 -0.00055 0.00043 -0.00034
Br18 -0.00023 0.00052 -0.00078
Br19 -0.00007 0.00081 -0.00041
Br20 -0.00108 -0.00049 -0.00012
Br21 -0.00042 0.00030 -0.00034
Br22 -0.00144 0.00040 -0.00073
Br23 0.00013 -0.00038 -0.00095
Br24 0.00047 -0.00024 0.00018
Br25 0.00013 -0.00083 0.00036
Br26 0.00002 -0.00067 0.00146
Br27 0.00044 -0.00010 0.00023
Br28 -0.00070 0.00104 -0.00023
Br29 0.02271 0.06067 -0.01494
Br30 -0.00005 -0.00381 0.00019
Br31 0.00288 -0.00265 -0.00137
Br32 -0.00126 0.00500 -0.00218
Br33 -0.00041 -0.00007 -0.00016
Br34 -0.00083 -0.00011 -0.00168
Br35 -0.00010 0.00063 -0.00020
Br36 -0.00049 -0.00003 0.00000
Br37 -0.00007 -0.00020 0.00054
Br38 0.00041 -0.00068 -0.00077
Br39 0.00010 -0.00158 0.00119
Br40 0.00101 -0.00061 0.00037
Br41 0.00019 -0.00136 0.00010
Br42 -0.00041 -0.00252 -0.00025
Y1 -0.00059 -0.00042 -0.00008
Y2 -0.00602 -0.03958 0.01465
Y3 -0.00033 0.00057 -0.00091
Y4 0.00030 -0.00159 -0.00147
Y5 0.00246 0.00105 -0.00079
Y6 0.00060 -0.00077 0.00053
Y7 -0.00011 -0.00158 0.00021
Y8 0.00054 -0.00115 0.00033
Y9 -0.00039 0.00056 -0.00088
Y10 0.00057 0.00146 0.00122
Y11 -0.00049 0.00123 0.00003
Y12 0.00279 0.00269 0.00228
Ag1 0.00039 0.00178 -0.00124
Ag2 0.00056 -0.00198 -0.00065
Au1 -0.01116 -0.00581 0.00185
Au2 -0.00226 -0.00054 -0.00171

Br29 moved by 0.00167 0.00175 0.01480
K1 0.00030 0.00042 -0.00018
K2 -0.00017 -0.00146 -0.00011
Br1 0.00051 -0.00004 0.00095
Br2 0.00039 -0.00156 0.00032
Br3 -0.00109 0.00077 -0.00042
Br4 0.00028 0.00103 -0.00043
Br5 -0.00121 -0.00004 -0.00083
Br6 -0.00210 -0.00210 0.00313
Br7 -0.00032 0.00079 -0.00089
Br8 -0.00035 0.00021 0.00017
Br9 0.00199 0.00164 0.00048
Br10 -0.00160 -0.00109 0.00098
Br11 0.00062 -0.00041 0.00095
Br12 0.00084 -0.00021 0.00114
Br13 0.00066 -0.00107 0.00034
Br14 -0.00067 0.00054 0.00009
Br15 0.00015 -0.00066 0.00111
Br16 0.00017 -0.00026 0.00090
Br17 -0.00063 0.00059 -0.00026
Br18 -0.00037 0.00046 -0.00047
Br19 -0.00026 0.00049 -0.00044
Br20 -0.00108 -0.00041 0.00025
Br21 0.00021 0.00062 -0.00037
Br22 0.00043 0.00007 -0.00046
Br23 -0.00038 0.00013 0.00276
Br24 0.00036 -0.00010 0.00058
Br25 0.00058 -0.00023 0.00019
Br26 0.00094 -0.00063 0.00059
Br27 0.00041 -0.00012 0.00024
Br28 -0.00073 0.00074 -0.00028
Br29 -0.04555 0.01705 -0.03101
Br30 0.00207 -0.00038 -0.00012
Br31 -0.00129 0.00196 -0.00094
Br32 -0.00011 0.00188 -0.00402
Br33 -0.00036 -0.00004 -0.00002
Br34 -0.00101 0.00034 -0.00135
Br35 -0.00009 0.00064 -0.00018
Br36 -0.00043 0.00000 -0.00014
Br37 -0.00002 -0.00006 0.00065
Br38 0.00051 -0.00025 -0.00015
Br39 0.00015 -0.00163 0.00124
Br40 0.00096 -0.00052 0.00015
Br41 0.00068 -0.00093 -0.00019
Br42 -0.00073 0.00126 -0.00029
Y1 -0.00029 -0.00031 -0.00069
Y2 -0.00050 -0.01069 0.00727
Y3 -0.00054 0.00065 -0.00111
Y4 0.00152 -0.00021 -0.00056
Y5 -0.00021 0.00035 0.00034
Y6 0.00093 -0.00125 -0.00106
Y7 -0.00060 -0.00076 0.00046
Y8 0.00067 -0.00106 0.00004
Y9 -0.00042 0.00053 -0.00058
Y10 0.00061 0.00061 0.00072
Y11 -0.00080 0.00033 0.00038
Y12 0.00097 -0.00048 0.00135
Ag1 0.00030 0.00170 -0.00139
Ag2 -0.00012 -0.00004 -0.00014
Au1 0.04682 -0.00750 0.02069
Au2 -0.00097 0.00074 0.00064

Br29 moved by -0.00167 -0.00175 -0.01480
K1 0.00033 0.00048 0.00011
K2 -0.00012 -0.00014 0.00091
Br1 0.00054 -0.00023 0.00061
Br2 0.00017 -0.00124 0.00003
Br3 -0.00098 0.00058 -0.00064
Br4 0.00023 0.00110 -0.00048
Br5 0.00047 0.00250 -0.00110
Br6 0.00030 0.00277 -0.00336
Br7 -0.00011 0.00093 -0.00101
Br8 -0.00019 -0.00002 -0.00039
Br9 -0.00070 -0.00289 0.00111
Br10 0.00273 0.00071 -0.00025
Br11 0.00072 -0.00033 0.00069
Br12 0.00090 -0.00040 0.00054
Br13 0.00109 -0.00105 0.00010
Br14 -0.00010 0.00065 -0.00028
Br15 0.00015 -0.00067 0.00088
Br16 0.00132 -0.00123 -0.00152
Br17 -0.00054 0.00052 -0.00051
Br18 -0.00032 0.00024 -0.00061
Br19 -0.00037 0.00032 -0.00083
Br20 -0.00110 -0.00053 -0.00037
Br21 -0.00015 0.00057 -0.00011
Br22 -0.00212 0.00043 -0.00095
Br23 0.00007 -0.00151 -0.00190
Br24 0.00041 -0.00031 -0.00012
Br25 0.00039 -0.00034 0.00043
Br26 0.00086 -0.00052 0.00091
Br27 0.00052 -0.00001 0.00009
Br28 -0.00055 0.00096 -0.00025
Br29 0.04694 -0.01813 0.03259
Br30 0.00060 -0.00246 0.00052
Br31 -0.00064 0.00006 0.00160
Br32 -0.00120 0.00065 0.00213
Br33 -0.00063 0.00127 -0.00222
Br34 -0.00088 0.00018 -0.00129
Br35 -0.00010 0.00069 -0.00034
Br36 -0.00041 0.00008 0.00018
Br37 -0.00005 0.00002 0.00030
Br38 0.00055 -0.00041 -0.00027
Br39 0.00009 -0.00156 0.00104
Br40 0.00071 -0.00036 0.00052
Br41 0.00039 -0.00098 0.00010
Br42 -0.00079 0.00066 0.00007
Y1 -0.00136 0.00067 0.00062
Y2 0.00154 0.00975 -0.00831
Y3 -0.00092 0.00070 -0.00007
Y4 -0.00094 0.00073 0.00094
Y5 0.00046 -0.00003 -0.00126
Y6 0.00102 -0.00060 0.00052
Y7 -0.00071 -0.00106 0.00091
Y8 0.00083 -0.00104 0.00133
Y9 -0.00009 0.00015 -0.00062
Y10 0.00026 0.00044 0.00125
Y11 0.00005 0.00023 -0.00079
Y12 0.00048 0.00057 -0.00021
Ag1 0.00032 0.00160 -0.00103
Ag2 -0.00062 0.00045 0.00035
Au1 -0.04628 0.00726 -0.01829
Au2 -0.00243 -0.00083 -0.00202

Br30 moved by 0.01500 0.00005 0.00001
K1 0.00036 0.00039 0.00006
K2 -0.00013 -0.00075 0.00029
Br1 0.00059 -0.00039 -0.00022
Br2 0.00017 -0.00140 0.00016
Br3 -0.00599 0.00095 -0.00026
Br4 0.00013 0.00110 -0.00041
Br5 0.00026 -0.00125 -0.00082
Br6 -0.00089 0.00032 -0.00018
Br7 -0.00040 0.00057 -0.00106
Br8 -0.00027 0.00003 -0.00025
Br9 0.00083 -0.00069 0.00107
Br10 0.00085 -0.00038 0.00036
Br11 0.00045 -0.00061 0.00044
Br12 0.00080 -0.00029 0.00057
Br13 0.00093 -0.00107 0.00018
Br14 -0.00027 0.00062 -0.00016
Br15 0.00016 -0.00067 0.00101
Br16 0.00063 -0.00080 -0.00029
Br17 -0.00066 0.00062 -0.00048
Br18 -0.00039 0.00040 -0.00061
Br19 -0.00042 0.00047 -0.00074
Br20 -0.00098 -0.00049 -0.00039
Br21 0.00322 0.00144 0.00139
Br22 0.00312 -0.00172 -0.00516
Br23 0.00064 -0.00025 -0.00002
Br24 0.00054 -0.00029 -0.00011
Br25 0.00593 0.00301 -0.00241
Br26 0.00009 -0.00145 -0.00147
Br27 0.00070 0.00005 -0.00018
Br28 -0.00031 0.00078 -0.00073
Br29 0.00234 0.00057 0.00110
Br30 -0.05984 0.03850 0.00330
Br31 -0.00103 0.00121 0.00049
Br32 -0.00195 -0.00052 -0.00016
Br33 -0.00045 0.00072 -0.00127
Br34 -0.00079 -0.00026 -0.00034
Br35 -0.00009 0.00070 -0.00029
Br36 -0.00026 0.00024 0.00037
Br37 0.00004 0.00006 0.00036
Br38 0.00073 -0.00033 -0.00006
Br39 0.00012 -0.00151 0.00116
Br40 0.00111 0.00019 0.00083
Br41 0.00092 -0.00083 -0.00014
Br42 0.00421 -0.00008 0.00027
Y1 -0.00060 0.00039 0.00032
Y2 0.00042 -0.00028 -0.00059
Y3 -0.00074 0.00058 -0.00036
Y4 -0.00007 -0.00008 0.00034
Y5 0.04020 -0.02446 -0.01087
Y6 0.00045 -0.00145 0.00098
Y7 -0.00006 -0.00016 0.00306
Y8 0.00026 -0.00118 0.00138
Y9 -0.00011 0.00022 -0.00071
Y10 0.00031 0.00027 0.00082
Y11 -0.00234 -0.00160 -0.00100
Y12 0.00009 0.00014 -0.00013
Ag1 0.00059 0.00169 -0.00092
Ag2 -0.00002 0.00026 -0.00020
Au1 -0.00096 -0.00140 0.00107
Au2 0.00784 -0.00987 0.01158

Br30 moved by -0.01500 -0.00005 -0.00001
K1 0.00026 0.00050 -0.00013
K2 -0.00017 -0.00087 0.00050
Br1 0.00047 0.00011 0.00176
Br2 0.00038 -0.00140 0.00019
Br3 0.00395 0.00040 -0.00078
Br4 0.00039 0.00103 -0.00051
Br5 -0.00101 0.00371 -0.00112
Br6 -0.00092 0.00039 -0.00010
Br7 -0.00003 0.00115 -0.00084
Br8 -0.00028 0.00017 0.00003
Br9 0.00048 -0.00051 0.00051
Br10 0.00029 -0.00001 0.00041
Br11 0.00088 -0.00014 0.00120
Br12 0.00094 -0.00032 0.00111
Br13 0.00082 -0.00106 0.00027
Br14 -0.00051 0.00057 -0.00002
Br15 0.00014 -0.00066 0.00098
Br16 0.00084 -0.00067 -0.00029
Br17 -0.00051 0.00048 -0.00030
Br18 -0.00030 0.00030 -0.00047
Br19 -0.00020 0.00033 -0.00052
Br20 -0.00120 -0.00045 0.00027
Br21 -0.00310 -0.00025 -0.00185
Br22 -0.00470 0.00219 0.00370
Br23 -0.00091 -0.00116 0.00079
Br24 0.00024 -0.00013 0.00057
Br25 -0.00488 -0.00353 0.00293
Br26 0.00169 0.00030 0.00296
Br27 0.00022 -0.00018 0.00051
Br28 -0.00098 0.00092 0.00020
Br29 -0.00007 -0.00170 0.00015
Br30 0.06081 -0.04027 -0.00138
Br31 -0.00090 0.00081 0.00015
Br32 0.00053 0.00308 -0.00165
Br33 -0.00054 0.00047 -0.00093
Br34 -0.00112 0.00078 -0.00232
Br35 -0.00010 0.00062 -0.00023
Br36 -0.00058 -0.00016 -0.00032
Br37 -0.00011 -0.00010 0.00059
Br38 0.00033 -0.00033 -0.00037
Br39 0.00012 -0.00168 0.00112
Br40 0.00055 -0.00106 -0.00014
Br41 0.00015 -0.00108 0.00004
Br42 -0.00594 0.00205 -0.00053
Y1 -0.00103 -0.00004 -0.00039
Y2 0.00061 -0.00076 -0.00025
Y3 -0.00072 0.00076 -0.00083
Y4 0.00064 0.00060 0.00000
Y5 -0.03802 0.02321 0.00922
Y6 0.00147 -0.00040 -0.00152
Y7 -0.00124 -0.00166 -0.00169
Y8 0.00123 -0.00092 -0.00001
Y9 -0.00040 0.00046 -0.00049
Y10 0.00057 0.00080 0.00117
Y11 0.00162 0.00213 0.00059
Y12 0.00138 -0.00006 0.00129
Ag1 0.00003 0.00161 -0.00149
Ag2 -0.00071 0.00014 0.00040
Au1 0.00063 0.00132 0.00149
Au2 -0.01151 0.01013 -0.01362

Br30 moved by 0.00374 0.01453 0.00002
K1 0.00025 0.00040 -0.00001
K2 -0.00031 -0.00110 0.00027
Br1 0.00054 -0.00041 0.00088
Br2 0.00023 -0.00129 0.00025
Br3 -0.00132 -0.00081 -0.00521
Br4 0.00023 0.00098 -0.00035
Br5 -0.00169 0.00594 -0.00046
Br6 -0.00068 0.00037 -0.00054
Br7 -0.00022 0.00082 -0.00079
Br8 -0.00033 0.00017 -0.00006
Br9 0.00092 -0.00007 0.00079
Br10 0.00052 -0.00006 0.00019
Br11 0.00068 -0.00036 0.00093
Br12 0.00077 -0.00015 0.00074
Br13 0.00088 -0.00104 0.00020
Br14 -0.00037 0.00067 -0.00013
Br15 0.00017 -0.00053 0.00082
Br16 0.00068 -0.00063 -0.00012
Br17 -0.00051 0.00047 -0.00045
Br18 -0.00029 0.00056 -0.00056
Br19 -0.00029 0.00033 -0.00063
Br20 -0.00099 -0.00063 -0.00010
Br21 -0.00032 -0.00016 -0.00039
Br22 -0.00154 0.00095 0.00053
Br23 0.00016 -0.00077 0.00024
Br24 0.00041 -0.00025 0.00023
Br25 0.00485 0.00014 -0.00141
Br26 0.00019 -0.00048 0.00259
Br27 0.00041 -0.00024 0.00024
Br28 -0.00078 0.00079 -0.00009
Br29 0.00371 0.00150 0.00128
Br30 0.02436 -0.07898 0.06163
Br31 -0.00034 0.00195 0.00047
Br32 -0.00334 0.00322 -0.00027
Br33 -0.00061 0.00045 -0.00122
Br34 -0.00185 0.00253 -0.00489
Br35 -0.00001 0.00081 -0.00018
Br36 -0.00033 0.00010 0.00031
Br37 -0.00011 -0.00011 0.00041
Br38 0.00048 -0.00029 -0.00036
Br39 0.00021 -0.00137 0.00116
Br40 0.00171 0.00021 0.00118
Br41 0.00053 -0.00052 -0.00009
Br42 -0.00077 0.00125 0.00006
Y1 -0.00070 -0.00014 -0.00023
Y2 -0.00094 -0.00256 0.00039
Y3 -0.00064 0.00043 -0.00063
Y4 0.00020 0.00049 0.00043
Y5 -0.01776 0.01425 0.00423
Y6 0.00052 -0.00009 -0.00075
Y7 -0.00070 -0.00076 0.00002
Y8 0.00079 -0.00073 0.00069
Y9 -0.00046 0.00005 -0.00140
Y10 0.00068 0.00086 0.00171
Y11 -0.00095 -0.00006 -0.00129
Y12 0.00084 -0.00138 0.00085
Ag1 0.00028 0.00166 -0.00130
Ag2 -0.00033 -0.00027 -0.00053
Au1 0.00113 0.00608 0.00381
Au2 -0.00781 0.04782 -0.06306

Br30 moved by -0.00374 -0.01453 -0.00002
K1 0.00037 0.00050 -0.00006
K2 0.00002 -0.00052 0.00052
Br1 0.00051 0.00013 0.00067
Br2 0.00033 -0.00151 0.00010
Br3 -0.00070 0.00216 0.00430
Br4 0.00028 0.00115 -0.00056
Br5 0.00087 -0.00336 -0.00145
Br6 -0.00113 0.00034 0.00027
Br7 -0.00021 0.00091 -0.00110
Br8 -0.00021 0.00003 -0.00016
Br9 0.00039 -0.00113 0.00079
Br10 0.00062 -0.00032 0.00058
Br11 0.00065 -0.00039 0.00071
Br12 0.00097 -0.00046 0.00095
Br13 0.00087 -0.00109 0.00024
Br14 -0.00041 0.00053 -0.00005
Br15 0.00012 -0.00080 0.00117
Br16 0.00079 -0.00084 -0.00046
Br17 -0.00065 0.00063 -0.00032
Br18 -0.00039 0.00014 -0.00052
Br19 -0.00033 0.00048 -0.00063
Br20 -0.00120 -0.00031 -0.00001
Br21 0.00036 0.00134 -0.00009
Br22 -0.00013 -0.00045 -0.00191
Br23 -0.00044 -0.00065 0.00052
Br24 0.00036 -0.00016 0.00023
Br25 -0.00381 -0.00072 0.00200
Br26 0.00161 -0.00065 -0.00108
Br27 0.00051 0.00010 0.00009
Br28 -0.00051 0.00092 -0.00044
Br29 -0.00151 -0.00267 -0.00005
Br30 -0.02227 0.07681 -0.06357
Br31 -0.00159 0.00006 0.00016
Br32 0.00201 -0.00070 -0.00156
Br33 -0.00038 0.00074 -0.00097
Br34 -0.00008 -0.00197 0.00214
Br35 -0.00018 0.00052 -0.00033
Br36 -0.00050 -0.00002 -0.00027
Br37 0.00004 0.00007 0.00054
Br38 0.00057 -0.00036 -0.00007
Br39 0.00003 -0.00182 0.00113
Br40 0.00000 -0.00108 -0.00048
Br41 0.00054 -0.00139 0.00000
Br42 -0.00075 0.00067 -0.00027
Y1 -0.00093 0.00048 0.00016
Y2 0.00199 0.00153 -0.00123
Y3 -0.00082 0.00092 -0.00056
Y4 0.00037 0.00002 -0.00008
Y5 0.01817 -0.01373 -0.00518
Y6 0.00142 -0.00176 0.00022
Y7 -0.00060 -0.00108 0.00131
Y8 0.00071 -0.00136 0.00067
Y9 -0.00005 0.00063 0.00019
Y10 0.00021 0.00021 0.00028
Y11 0.00019 0.00063 0.00088
Y12 0.00065 0.00144 0.00032
Ag1 0.00034 0.00164 -0.00112
Ag2 -0.00040 0.00066 0.00073
Au1 -0.00151 -0.00640 -0.00130
Au2 0.00482 -0.04870 0.06402

Br30 moved by 0.00167 0.00175 0.01480
K1 0.00033 0.00054 -0.00023
K2 -0.00013 -0.00083 0.00035
Br1 0.00008 0.00083 0.00258
Br2 0.00033 -0.00139 0.00019
Br3 -0.00222 -0.00577 0.00552
Br4 0.00034 0.00115 -0.00048
Br5 -0.00083 0.00214 -0.00101
Br6 -0.00076 0.00028 -0.00063
Br7 -0.00012 0.00119 -0.00078
Br8 -0.00023 0.00018 0.00015
Br9 0.00062 -0.00058 0.00073
Br10 0.00056 -0.00032 0.00005
Br11 0.00082 -0.00008 0.00128
Br12 0.00116 -0.00042 0.00148
Br13 0.00092 -0.00118 0.00021
Br14 -0.00039 0.00050 -0.00010
Br15 0.00013 -0.00075 0.00116
Br16 0.00078 -0.00061 -0.00008
Br17 -0.00055 0.00056 -0.00017
Br18 -0.00033 0.00029 -0.00037
Br19 -0.00075 0.00018 -0.00059
Br20 -0.00125 -0.00033 0.00041
Br21 0.00135 0.00046 -0.00169
Br22 -0.00166 0.00083 0.00059
Br23 -0.00103 -0.00119 0.00074
Br24 0.00016 -0.00006 0.00073
Br25 -0.00288 -0.00169 0.00026
Br26 -0.00190 0.00278 0.00597
Br27 0.00014 -0.00019 0.00049
Br28 -0.00114 0.00095 0.00016
Br29 0.00155 -0.00021 0.00042
Br30 0.00124 0.05766 -0.10742
Br31 -0.00106 0.00081 0.00039
Br32 0.00047 0.00133 -0.00173
Br33 -0.00055 0.00056 -0.00098
Br34 -0.00010 -0.00260 0.00310
Br35 -0.00009 0.00059 -0.00021
Br36 -0.00048 -0.00006 -0.00034
Br37 -0.00002 -0.00002 0.00075
Br38 0.00046 -0.00028 -0.00015
Br39 0.00017 -0.00179 0.00115
Br40 0.00150 -0.00007 0.00041
Br41 0.00048 -0.00103 -0.00013
Br42 0.00005 0.00080 -0.00027
Y1 -0.00105 -0.00026 -0.00089
Y2 0.00048 -0.00037 0.00005
Y3 -0.00106 0.00102 -0.00090
Y4 0.00048 0.00094 0.00070
Y5 -0.00663 0.00391 0.00404
Y6 0.00269 -0.00179 -0.00134
Y7 0.00061 -0.00183 -0.00097
Y8 0.00118 -0.00110 -0.00030
Y9 -0.00035 0.00046 -0.00045
Y10 0.00038 0.00056 0.00057
Y11 0.00006 0.00032 0.00171
Y12 0.00081 -0.00010 0.00035
Ag1 0.00009 0.00156 -0.00159
Ag2 -0.00051 0.00004 0.00015
Au1 -0.00076 -0.00035 0.00043
Au2 0.00843 -0.05619 0.08654

Br30 moved by -0.00167 -0.00175 -0.01480
K1 0.00030 0.00035 0.00016
K2 -0.00016 -0.00078 0.00044
Br1 0.00096 -0.00109 -0.00100
Br2 0.00022 -0.00141 0.00016
Br3 0.00018 0.00690 -0.00633
Br4 0.00018 0.00098 -0.00044
Br5 0.00008 0.00028 -0.00095
Br6 -0.00104 0.00043 0.00036
Br7 -0.00031 0.00053 -0.00112
Br8 -0.00032 0.00001 -0.00037
Br9 0.00069 -0.00062 0.00085
Br10 0.00057 -0.00006 0.00071
Br11 0.00051 -0.00067 0.00036
Br12 0.00058 -0.00019 0.00021
Br13 0.00083 -0.00095 0.00024
Br14 -0.00039 0.00069 -0.00008
Br15 0.00017 -0.00058 0.00083
Br16 0.00069 -0.00087 -0.00049
Br17 -0.00062 0.00055 -0.00060
Br18 -0.00035 0.00040 -0.00071
Br19 0.00013 0.00062 -0.00067
Br20 -0.00094 -0.00061 -0.00053
Br21 -0.00128 0.00072 0.00121
Br22 -0.00001 -0.00033 -0.00197
Br23 0.00074 -0.00023 0.00003
Br24 0.00061 -0.00035 -0.00027
Br25 0.00388 0.00112 0.00037
Br26 0.00380 -0.00405 -0.00464
Br27 0.00078 0.00006 -0.00016
Br28 -0.00014 0.00075 -0.00069
Br29 0.00072 -0.00093 0.00083
Br30 0.00115 -0.05678 0.10385
Br31 -0.00087 0.00121 0.00025
Br32 -0.00185 0.00124 -0.00009
Br33 -0.00044 0.00064 -0.00121
Br34 -0.00183 0.00325 -0.00592
Br35 -0.00010 0.00074 -0.00031
Br36 -0.00035 0.00014 0.00038
Br37 -0.00005 -0.00001 0.00020
Br38 0.00060 -0.00038 -0.00028
Br39 0.00007 -0.00141 0.00113
Br40 0.00018 -0.00080 0.00028
Br41 0.00059 -0.00087 0.00004
Br42 -0.00158 0.00112 0.00006
Y1 -0.00058 0.00061 0.00081
Y2 0.00057 -0.00065 -0.00088
Y3 -0.00040 0.00033 -0.00028
Y4 0.00009 -0.00041 -0.00035
Y5 0.00673 -0.00347 -0.00488
Y6 -0.00075 -0.00008 0.00080
Y7 -0.00195 0.00002 0.00231
Y8 0.00032 -0.00100 0.00166
Y9 -0.00016 0.00022 -0.00075
Y10 0.00050 0.00051 0.00140
Y11 -0.00081 0.00024 -0.00212
Y12 0.00066 0.00017 0.00082
Ag1 0.00053 0.00174 -0.00083
Ag2 -0.00021 0.00036 0.00005
Au1 0.00042 0.00029 0.00214
Au2 -0.01155 0.05236 -0.08403

Br31 moved by 0.01500 0.00005 0.00001
K1 0.00057 0.00058 0.00021
K2 0.00456 -0.00122 0.00458
Br1 0.00043 0.00003 0.00074
Br2 0.00017 -0.00127 0.00009
Br3 -0.00116 0.00070 -0.00025
Br4 0.00027 0.00111 -0.00044
Br5 0.00418 0.00455 -0.00230
Br6 -0.00244 -0.00042 -0.00251
Br7 0.00203 0.00200 -0.00280
Br8 0.00000 -0.00011 -0.00072
Br9 0.00619 0.00009 0.00264
Br10 0.00577 -0.00364 -0.00389
Br11 0.00086 -0.00007 0.00065
Br12 0.00097 -0.00044 0.00027
Br13 0.00134 -0.00109 -0.00038
Br14 0.00000 0.00069 -0.00054
Br15 0.00013 -0.00054 0.00114
Br16 0.00073 0.00030 -0.00253
Br17 -0.00072 0.00065 -0.00034
Br18 0.00020 -0.00027 -0.00338
Br19 -0.00067 0.00008 -0.00112
Br20 -0.00126 -0.00041 -0.00038
Br21 0.00034 0.00065 0.00005
Br22 -0.00042 0.00015 -0.00064
Br23 -0.00051 -0.00118 0.00016
Br24 0.00037 -0.00026 0.00009
Br25 0.00084 -0.00106 0.00058
Br26 0.00075 -0.00064 0.00084
Br27 0.00065 0.00002 0.00006
Br28 -0.00034 0.00085 -0.00035
Br29 -0.00137 -0.00383 0.00096
Br30 0.00126 -0.00076 0.00003
Br31 -0.06590 0.01530 0.03035
Br32 0.00103 0.00285 -0.00018
Br33 -0.00043 0.00078 -0.00104
Br34 -0.00040 0.00118 -0.00049
Br35 -0.00002 0.00071 -0.00036
Br36 -0.00016 0.00002 0.00016
Br37 0.00004 0.00010 0.00052
Br38 0.00085 -0.00008 0.00037
Br39 0.00017 -0.00152 0.00100
Br40 0.00107 -0.00102 0.00147
Br41 0.00401 -0.00196 0.00001
Br42 -0.00016 0.00123 -0.00029
Y1 -0.00171 0.00000 0.00193
Y2 0.03922 -0.01727 -0.02175
Y3 -0.00148 0.00061 0.00042
Y4 0.00086 0.00127 0.00298
Y5 -0.00052 -0.00066 -0.00034
Y6 0.00159 -0.00072 0.00005
Y7 -0.00144 -0.00206 0.00071
Y8 0.00072 -0.00121 0.00085
Y9 -0.00044 0.00012 -0.00078
Y10 0.00034 0.00013 0.00047
Y11 -0.00129 0.00088 -0.00092
Y12 -0.00272 -0.00271 -0.00068
Ag1 0.00035 0.00156 -0.00111
Ag2 0.00430 0.00627 -0.00655
Au1 0.00010 0.00131 0.00327
Au2 -0.00167 -0.00035 -0.00061

Br31 moved by -0.01500 -0.00005 -0.00001
K1 0.00006 0.00032 -0.00029
K2 -0.00490 -0.00039 -0.00394
Br1 0.00062 -0.00031 0.00081
Br2 0.00039 -0.00154 0.00026
Br3 -0.00091 0.00065 -0.00080
Br4 0.00024 0.00102 -0.00048
Br5 -0.00502 -0.00217 0.00041
Br6 0.00066 0.00112 0.00222
Br7 -0.00241 -0.00027 0.00085
Br8 -0.00055 0.00030 0.00050
Br9 -0.00500 -0.00127 -0.00108
Br10 -0.00469 0.00328 0.00468
Br11 0.00047 -0.00067 0.00099
Br12 0.00077 -0.00017 0.00142
Br13 0.00041 -0.00104 0.00083
Br14 -0.00078 0.00050 0.00037
Br15 0.00017 -0.00079 0.00086
Br16 0.00073 -0.00177 0.00199
Br17 -0.00044 0.00046 -0.00042
Br18 -0.00089 0.00097 0.00228
Br19 0.00005 0.00072 -0.00014
Br20 -0.00091 -0.00053 0.00026
Br21 -0.00028 0.00055 -0.00053
Br22 -0.00123 0.00035 -0.00076
Br23 0.00023 -0.00023 0.00060
Br24 0.00040 -0.00015 0.00038
Br25 0.00013 0.00048 0.00002
Br26 0.00105 -0.00052 0.00065
Br27 0.00027 -0.00016 0.00027
Br28 -0.00094 0.00086 -0.00018
Br29 0.00366 0.00270 0.00028
Br30 0.00140 -0.00209 0.00038
Br31 0.06575 -0.01489 -0.03081
Br32 -0.00239 -0.00026 -0.00163
Br33 -0.00057 0.00042 -0.00115
Br34 -0.00148 -0.00068 -0.00217
Br35 -0.00017 0.00061 -0.00015
Br36 -0.00068 0.00006 -0.00011
Br37 -0.00011 -0.00013 0.00044
Br38 0.00021 -0.00059 -0.00081
Br39 0.00007 -0.00167 0.00129
Br40 0.00059 0.00014 -0.00080
Br41 -0.00282 0.00001 -0.00009
Br42 -0.00137 0.00068 0.00006
Y1 0.00010 0.00033 -0.00200
Y2 -0.03993 0.01747 0.02243
Y3 0.00002 0.00074 -0.00161
Y4 -0.00030 -0.00075 -0.00266
Y5 0.00076 0.00098 -0.00055
Y6 0.00035 -0.00113 -0.00061
Y7 0.00013 0.00022 0.00064
Y8 0.00078 -0.00089 0.00050
Y9 -0.00007 0.00057 -0.00043
Y10 0.00053 0.00092 0.00149
Y11 0.00056 -0.00032 0.00052
Y12 0.00417 0.00283 0.00188
Ag1 0.00027 0.00174 -0.00131
Ag2 -0.00492 -0.00542 0.00647
Au1 -0.00047 -0.00146 -0.00075
Au2 -0.00174 0.00026 -0.00078

Br31 moved by 0.00374 0.01453 0.00002
K1 0.00033 0.00039 -0.00021
K2 0.00012 -0.00007 -0.00004
Br1 0.00053 0.00023 0.00090
Br2 0.00038 -0.00147 0.00011
Br3 -0.00116 0.00083 -0.00013
Br4 0.00032 0.00127 -0.00063
Br5 0.00317 0.00159 -0.00247
Br6 -0.00138 0.00023 0.00071
Br7 0.00027 0.00148 -0.00153
Br8 -0.00024 -0.00002 -0.00005
Br9 0.00137 -0.00166 0.00071
Br10 0.00065 0.00047 0.00060
Br11 0.00070 -0.00044 0.00080
Br12 0.00092 -0.00045 0.00091
Br13 0.00075 -0.00118 0.00035
Br14 -0.00047 0.00040 0.00001
Br15 0.00023 -0.00061 0.00121
Br16 0.00098 0.00025 -0.00408
Br17 -0.00067 0.00075 -0.00021
Br18 -0.00114 -0.00031 0.00092
Br19 -0.00032 0.00037 -0.00050
Br20 -0.00123 -0.00030 -0.00009
Br21 0.00035 0.00126 -0.00029
Br22 -0.00087 0.00039 -0.00098
Br23 -0.00015 -0.00078 0.00056
Br24 0.00030 -0.00012 0.00036
Br25 0.00023 0.00180 0.00005
Br26 0.00071 -0.00078 0.00049
Br27 0.00045 0.00007 0.00012
Br28 -0.00057 0.00086 -0.00030
Br29 -0.00301 0.00318 0.00151
Br30 0.00151 -0.00035 -0.00017
Br31 -0.00312 -0.04944 0.00675
Br32 0.00166 0.00300 -0.00022
Br33 -0.00034 0.00094 -0.00107
Br34 0.00054 0.00152 -0.00021
Br35 -0.00023 0.00053 -0.00033
Br36 -0.00051 0.00010 -0.00012
Br37 0.00012 0.00021 0.00065
Br38 0.00073 -0.00026 0.00009
Br39 0.00003 -0.00180 0.00112
Br40 -0.00036 0.00070 -0.00182
Br41 0.00068 -0.00081 -0.00004
Br42 -0.00070 0.00151 -0.00019
Y1 -0.00127 0.00183 -0.00004
Y2 -0.01472 0.01169 0.01004
Y3 -0.00072 0.00100 -0.00077
Y4 0.00050 0.00050 -0.00044
Y5 -0.00143 -0.00245 0.00084
Y6 0.00136 -0.00134 -0.00076
Y7 -0.00068 -0.00113 0.00096
Y8 0.00090 -0.00139 0.00057
Y9 0.00011 0.00067 0.00037
Y10 -0.00009 -0.00024 -0.00018
Y11 0.00035 -0.00098 -0.00005
Y12 -0.00101 -0.00058 -0.00011
Ag1 0.00022 0.00157 -0.00126
Ag2 0.01559 0.02283 -0.01682
Au1 0.00100 0.00505 0.00483
Au2 -0.00166 -0.00052 -0.00039

Br31 moved by -0.00374 -0.01453 -0.00002
K1 0.00029 0.00050 0.00014
K2 -0.00038 -0.00156 0.00088
Br1 0.00052 -0.00051 0.00066
Br2 0.00018 -0.00133 0.00025
Br3 -0.00091 0.00053 -0.00091
Br4 0.00020 0.00086 -0.00028
Br5 -0.00399 0.00084 0.00056
Br6 -0.00043 0.00048 -0.00100
Br7 -0.00070 0.00025 -0.00036
Br8 -0.00031 0.00022 -0.00016
Br9 -0.00003 0.00047 0.00088
Br10 0.00054 -0.00089 0.00012
Br11 0.00063 -0.00030 0.00085
Br12 0.00082 -0.00016 0.00078
Br13 0.00100 -0.00095 0.00009
Br14 -0.00031 0.00079 -0.00019
Br15 0.00008 -0.00072 0.00078
Br16 0.00049 -0.00170 0.00345
Br17 -0.00050 0.00036 -0.00056
Br18 0.00046 0.00102 -0.00200
Br19 -0.00030 0.00043 -0.00076
Br20 -0.00095 -0.00064 -0.00002
Br21 -0.00029 -0.00006 -0.00019
Br22 -0.00078 0.00009 -0.00043
Br23 -0.00013 -0.00064 0.00021
Br24 0.00047 -0.00030 0.00011
Br25 0.00077 -0.00244 0.00056
Br26 0.00108 -0.00039 0.00099
Br27 0.00047 -0.00021 0.00021
Br28 -0.00072 0.00084 -0.00023
Br29 0.00516 -0.00421 -0.00024
Br30 0.00116 -0.00248 0.00057
Br31 0.00012 0.05029 -0.00510
Br32 -0.00297 -0.00041 -0.00159
Br33 -0.00066 0.00025 -0.00112
Br34 -0.00248 -0.00105 -0.00248
Br35 0.00004 0.00080 -0.00018
Br36 -0.00032 -0.00002 0.00017
Br37 -0.00020 -0.00025 0.00031
Br38 0.00032 -0.00040 -0.00052
Br39 0.00021 -0.00139 0.00116
Br40 0.00205 -0.00159 0.00253
Br41 0.00040 -0.00110 -0.00005
Br42 -0.00081 0.00042 -0.00004
Y1 -0.00037 -0.00150 -0.00006
Y2 0.01581 -0.01300 -0.01092
Y3 -0.00074 0.00035 -0.00042
Y4 0.00007 0.00004 0.00080
Y5 0.00166 0.00278 -0.00171
Y6 0.00059 -0.00051 0.00020
Y7 -0.00062 -0.00067 0.00039
Y8 0.00060 -0.00071 0.00078
Y9 -0.00062 0.00000 -0.00159
Y10 0.00097 0.00130 0.00216
Y11 -0.00112 0.00154 -0.00036
Y12 0.00249 0.00064 0.00128
Ag1 0.00040 0.00173 -0.00116
Ag2 -0.01532 -0.02112 0.01594
Au1 -0.00132 -0.00503 -0.00219
Au2 -0.00176 0.00042 -0.00100

Br31 moved by 0.00167 0.00175 0.01480
K1 0.00020 0.00017 -0.00060
K2 0.00376 -0.00198 0.00824
Br1 0.00056 -0.00015 0.00101
Br2 0.00026 -0.00147 0.00050
Br3 -0.00108 0.00079 -0.00045
Br4 0.00021 0.00091 -0.00021
Br5 -0.00321 -0.00079 -0.00133
Br6 -0.00258 0.00255 0.00419
Br7 -0.00111 0.00010 -0.00043
Br8 -0.00059 0.00033 0.00077
Br9 0.00159 -0.00101 -0.00108
Br10 -0.00234 0.00194 0.00345
Br11 0.00031 -0.00077 0.00096
Br12 0.00072 -0.00011 0.00170
Br13 0.00019 -0.00107 0.00093
Br14 -0.00089 0.00041 0.00041
Br15 0.00053 -0.00009 0.00136
Br16 0.00055 -0.00208 0.00384
Br17 -0.00061 0.00068 -0.00018
Br18 -0.00223 0.00137 0.00413
Br19 -0.00001 0.00079 0.00008
Br20 -0.00090 -0.00048 0.00056
Br21 -0.00002 0.00068 -0.00055
Br22 -0.00090 0.00015 -0.00120
Br23 0.00011 -0.00024 0.00067
Br24 0.00039 -0.00007 0.00065
Br25 0.00035 0.00017 -0.00009
Br26 0.00106 -0.00066 0.00016
Br27 0.00038 -0.00015 0.00021
Br28 -0.00063 0.00058 -0.00020
Br29 0.00108 0.00116 -0.00078
Br30 0.00152 -0.00112 0.00018
Br31 0.02406 -0.00562 -0.04252
Br32 -0.00030 0.00155 -0.00109
Br33 -0.00041 0.00063 -0.00102
Br34 0.00013 0.00095 -0.00122
Br35 -0.00003 0.00066 0.00011
Br36 -0.00044 0.00006 -0.00003
Br37 0.00007 0.00004 0.00067
Br38 0.00047 -0.00043 -0.00066
Br39 0.00020 -0.00161 0.00146
Br40 0.00212 -0.00233 0.00281
Br41 0.00086 -0.00084 -0.00023
Br42 -0.00076 0.00102 -0.00034
Y1 0.00110 0.00045 -0.00215
Y2 -0.01988 0.01032 0.01584
Y3 -0.00016 0.00066 -0.00225
Y4 0.00139 -0.00102 -0.00266
Y5 -0.00042 -0.00039 0.00070
Y6 0.00075 -0.00142 -0.00136
Y7 -0.00040 0.00011 0.00123
Y8 0.00065 -0.00083 0.00002
Y9 -0.00055 0.00042 -0.00155
Y10 0.00002 -0.00003 0.00064
Y11 -0.00050 0.00007 0.00098
Y12 0.00115 0.00005 0.00321
Ag1 0.00035 0.00173 -0.00158
Ag2 -0.00495 -0.00516 0.00352
Au1 0.00055 0.00051 0.00118
Au2 -0.00171 -0.00011 -0.00063

Br31 moved by -0.00167 -0.00175 -0.01480
K1 0.00043 0.00073 0.00053
K2 -0.00437 0.00042 -0.00797
Br1 0.00049 -0.00012 0.00054
Br2 0.00029 -0.00134 -0.00015
Br3 -0.00099 0.00056 -0.00060
Br4 0.00030 0.00123 -0.00070
Br5 0.00243 0.00321 -0.00062
Br6 0.00072 -0.00178 -0.00437
Br7 0.00069 0.00162 -0.00146
Br8 0.00004 -0.00014 -0.00099
Br9 -0.00027 -0.00020 0.00267
Br10 0.00349 -0.00233 -0.00269
Br11 0.00103 0.00002 0.00068
Br12 0.00103 -0.00050 -0.00002
Br13 0.00155 -0.00106 -0.00048
Br14 0.00011 0.00077 -0.00059
Br15 -0.00023 -0.00125 0.00063
Br16 0.00091 0.00063 -0.00445
Br17 -0.00056 0.00043 -0.00059
Br18 0.00161 -0.00071 -0.00536
Br19 -0.00061 0.00001 -0.00134
Br20 -0.00128 -0.00046 -0.00068
Br21 0.00008 0.00051 0.00006
Br22 -0.00074 0.00034 -0.00020
Br23 -0.00040 -0.00118 0.00010
Br24 0.00039 -0.00034 -0.00019
Br25 0.00063 -0.00075 0.00071
Br26 0.00075 -0.00049 0.00133
Br27 0.00055 0.00001 0.00012
Br28 -0.00066 0.00113 -0.00033
Br29 0.00120 -0.00230 0.00201
Br30 0.00115 -0.00172 0.00023
Br31 -0.02521 0.00731 0.04360
Br32 -0.00108 0.00101 -0.00075
Br33 -0.00058 0.00056 -0.00117
Br34 -0.00204 -0.00044 -0.00142
Br35 -0.00016 0.00067 -0.00062
Br36 -0.00040 0.00002 0.00008
Br37 -0.00014 -0.00007 0.00028
Br38 0.00058 -0.00023 0.00024
Br39 0.00004 -0.00158 0.00082
Br40 -0.00043 0.00138 -0.00207
Br41 0.00021 -0.00108 0.00013
Br42 -0.00076 0.00090 0.00012
Y1 -0.00274 -0.00011 0.00208
Y2 0.02034 -0.01110 -0.01663
Y3 -0.00129 0.00069 0.00107
Y4 -0.00080 0.00153 0.00301
Y5 0.00064 0.00072 -0.00161
Y6 0.00119 -0.00043 0.00081
Y7 -0.00091 -0.00193 0.00011
Y8 0.00085 -0.00128 0.00133
Y9 0.00004 0.00026 0.00035
Y10 0.00085 0.00110 0.00131
Y11 -0.00025 0.00048 -0.00138
Y12 0.00032 0.00003 -0.00205
Ag1 0.00027 0.00157 -0.00084
Ag2 0.00431 0.00570 -0.00324
Au1 -0.00090 -0.00065 0.00134
Au2 -0.00170 0.00002 -0.00075

Br32 moved by 0.01500 0.00005 0.00001
K1 0.00036 0.00041 -0.00003
K2 -0.00026 -0.00085 0.00016
Br1 0.00072 -0.00059 0.00013
Br2 0.00010 -0.00138 0.00024
Br3 -0.00077 0.00047 -0.00229
Br4 0.00011 0.00099 -0.00034
Br5 0.00002 0.00143 -0.00088
Br6 0.00015 0.00068 -0.00090
Br7 -0.00065 0.00079 -0.00098
Br8 -0.00028 0.00009 -0.00008
Br9 0.00084 -0.00032 0.00106
Br10 0.00598 -0.00105 0.00167
Br11 0.00049 -0.00048 0.00058
Br12 0.00077 -0.00026 0.00077
Br13 0.00100 -0.00111 0.00012
Br14 -0.00021 0.00062 -0.00020
Br15 0.00018 -0.00065 0.00102
Br16 0.00048 -0.00068 -0.00043
Br17 -0.00058 0.00056 -0.00039
Br18 -0.00043 0.00039 -0.00050
Br19 -0.00018 0.00048 -0.00067
Br20 -0.00098 -0.00055 -0.00031
Br21 0.00188 0.00432 0.00067
Br22 0.00296 0.00246 -0.00561
Br23 -0.00003 -0.00064 0.00042
Br24 0.00054 -0.00027 0.00004
Br25 0.00139 0.00107 0.00003
Br26 -0.00069 -0.00171 0.00126
Br27 0.00055 0.00005 -0.00012
Br28 -0.00047 0.00079 -0.00048
Br29 0.00939 -0.00213 0.00033
Br30 0.00009 -0.00385 0.00181
Br31 0.00075 0.00296 0.00028
Br32 -0.13900 0.02909 -0.02004
Br33 -0.00041 0.00065 -0.00114
Br34 -0.00072 0.00023 -0.00118
Br35 -0.00007 0.00065 -0.00016
Br36 -0.00025 0.00024 0.00036
Br37 0.00002 0.00000 0.00043
Br38 0.00067 -0.00036 -0.00025
Br39 0.00012 -0.00163 0.00135
Br40 0.00057 -0.00024 0.00052
Br41 0.00098 -0.00163 -0.00026
Br42 -0.00035 0.00089 -0.00025
Y1 -0.00037 0.00024 -0.00002
Y2 -0.00060 -0.00180 0.00064
Y3 -0.00102 0.00055 -0.00091
Y4 -0.00026 0.00035 0.00033
Y5 0.00280 -0.00325 0.00021
Y6 -0.00007 -0.00089 0.00055
Y7 0.00053 -0.00072 0.00247
Y8 0.00036 -0.00105 0.00107
Y9 0.00012 0.00051 -0.00096
Y10 0.00027 0.00049 0.00096
Y11 -0.00109 -0.00102 -0.00035
Y12 -0.00039 0.00012 0.00063
Ag1 0.00051 0.00169 -0.00108
Ag2 0.00078 0.00066 0.00260
Au1 0.11487 -0.02179 0.02297
Au2 -0.00122 -0.00402 -0.00486

Br32 moved by -0.01500 -0.00005 -0.00001
K1 0.00026 0.00049 -0.00004
K2 -0.00004 -0.00077 0.00063
Br1 0.00033 0.00031 0.00142
Br2 0.00045 -0.00142 0.00011
Br3 -0.00130 0.00088 0.00125
Br4 0.00040 0.00114 -0.00057
Br5 -0.00078 0.00099 -0.00106
Br6 -0.00196 0.00002 0.00063
Br7 0.00021 0.00093 -0.00091
Br8 -0.00027 0.00011 -0.00013
Br9 0.00047 -0.00088 0.00052
Br10 -0.00461 0.00062 -0.00082
Br11 0.00084 -0.00026 0.00106
Br12 0.00097 -0.00035 0.00092
Br13 0.00075 -0.00102 0.00033
Br14 -0.00056 0.00057 0.00002
Br15 0.00012 -0.00068 0.00098
Br16 0.00099 -0.00079 -0.00014
Br17 -0.00059 0.00055 -0.00038
Br18 -0.00026 0.00031 -0.00058
Br19 -0.00044 0.00033 -0.00059
Br20 -0.00120 -0.00040 0.00019
Br21 -0.00180 -0.00305 -0.00114
Br22 -0.00456 -0.00190 0.00408
Br23 -0.00025 -0.00078 0.00035
Br24 0.00024 -0.00014 0.00042
Br25 -0.00044 -0.00168 0.00058
Br26 0.00248 0.00056 0.00023
Br27 0.00038 -0.00018 0.00044
Br28 -0.00082 0.00092 -0.00005
Br29 -0.00758 0.00107 0.00076
Br30 0.00257 0.00103 -0.00141
Br31 -0.00267 -0.00095 0.00035
Br32 0.14620 -0.02871 0.01959
Br33 -0.00058 0.00054 -0.00105
Br34 -0.00117 0.00028 -0.00147
Br35 -0.00012 0.00068 -0.00035
Br36 -0.00058 -0.00016 -0.00031
Br37 -0.00009 -0.00003 0.00053
Br38 0.00039 -0.00030 -0.00018
Br39 0.00012 -0.00156 0.00093
Br40 0.00110 -0.00064 0.00015
Br41 0.00009 -0.00028 0.00016
Br42 -0.00116 0.00103 0.00002
Y1 -0.00126 0.00010 -0.00006
Y2 0.00160 0.00080 -0.00147
Y3 -0.00044 0.00079 -0.00029
Y4 0.00082 0.00017 0.00001
Y5 -0.00250 0.00329 -0.00100
Y6 0.00200 -0.00096 -0.00109
Y7 -0.00181 -0.00110 -0.00110
Y8 0.00114 -0.00105 0.00030
Y9 -0.00062 0.00017 -0.00024
Y10 0.00060 0.00057 0.00101
Y11 0.00035 0.00157 -0.00004
Y12 0.00185 -0.00003 0.00054
Ag1 0.00011 0.00161 -0.00134
Ag2 -0.00150 -0.00028 -0.00246
Au1 -0.12370 0.02398 -0.02171
Au2 -0.00217 0.00394 0.00349

Br32 moved by 0.00374 0.01453 0.00002
K1 0.00028 0.00035 0.00002
K2 -0.00034 -0.00099 0.00005
Br1 0.00047 0.00018 0.00130
Br2 0.00030 -0.00120 0.00015
Br3 -0.00138 0.00052 0.00044
Br4 0.00028 0.00128 -0.00043
Br5 0.00001 0.00188 -0.00100
Br6 -0.00015 0.00045 -0.00089
Br7 -0.00106 0.00064 0.00101
Br8 -0.00030 0.00014 -0.00008
Br9 0.00102 -0.00037 0.00091
Br10 0.00088 -0.00038 0.00014
Br11 0.00054 -0.00070 0.00075
Br12 0.00096 -0.00032 0.00091
Br13 0.00093 -0.00121 0.00010
Br14 -0.00033 0.00064 -0.00022
Br15 0.00019 -0.00054 0.00097
Br16 0.00059 -0.00076 -0.00033
Br17 -0.00066 0.00064 -0.00048
Br18 -0.00029 0.00065 -0.00052
Br19 -0.00053 0.00015 -0.00077
Br20 -0.00108 -0.00052 0.00004
Br21 0.00350 0.00471 0.00188
Br22 0.00246 0.00015 -0.00376
Br23 -0.00052 -0.00118 0.00041
Br24 0.00036 -0.00023 0.00025
Br25 0.00411 0.00577 -0.00046
Br26 0.00014 -0.00132 -0.00188
Br27 0.00057 -0.00016 0.00002
Br28 -0.00056 0.00060 -0.00035
Br29 0.00447 -0.00504 0.00150
Br30 -0.00075 0.00039 0.00056
Br31 0.00096 0.00281 0.00025
Br32 -0.00864 -0.06577 0.01694
Br33 -0.00047 0.00060 -0.00110
Br34 -0.00106 0.00049 -0.00133
Br35 -0.00006 0.00092 -0.00037
Br36 -0.00021 0.00044 0.00055
Br37 -0.00005 0.00001 0.00049
Br38 0.00054 -0.00024 -0.00016
Br39 0.00002 -0.00052 -0.00042
Br40 0.00068 -0.00010 0.00075
Br41 0.00015 0.00325 0.00030
Br42 -0.00044 0.00142 -0.00027
Y1 -0.00109 -0.00001 -0.00085
Y2 -0.00113 -0.00172 0.00001
Y3 -0.00053 0.00080 -0.00008
Y4 0.00009 0.00122 0.00117
Y5 0.00454 0.04479 -0.01574
Y6 0.00165 -0.00059 -0.00108
Y7 -0.00051 0.00097 0.00187
Y8 0.00057 -0.00093 0.00072
Y9 -0.00044 -0.00072 -0.00090
Y10 0.00058 0.00037 0.00109
Y11 -0.00266 -0.00260 -0.00153
Y12 0.00085 -0.00089 0.00033
Ag1 0.00024 0.00155 -0.00126
Ag2 -0.00127 -0.00037 -0.00105
Au1 -0.00280 0.00799 -0.00076
Au2 -0.00358 0.00262 0.00222

Br32 moved by -0.00374 -0.01453 -0.00002
K1 0.00034 0.00055 -0.00009
K2 0.00005 -0.00063 0.00074
Br1 0.00058 -0.00045 0.00026
Br2 0.00025 -0.00160 0.00020
Br3 -0.00069 0.00082 -0.00150
Br4 0.00023 0.00086 -0.00048
Br5 -0.00077 0.00055 -0.00095
Br6 -0.00164 0.00027 0.00060
Br7 0.00065 0.00108 -0.00292
Br8 -0.00025 0.00006 -0.00014
Br9 0.00029 -0.00083 0.00067
Br10 0.00027 0.00000 0.00063
Br11 0.00079 -0.00004 0.00089
Br12 0.00078 -0.00029 0.00078
Br13 0.00082 -0.00092 0.00035
Br14 -0.00045 0.00055 0.00004
Br15 0.00011 -0.00080 0.00103
Br16 0.00088 -0.00071 -0.00024
Br17 -0.00051 0.00046 -0.00029
Br18 -0.00039 0.00005 -0.00056
Br19 -0.00009 0.00065 -0.00049
Br20 -0.00110 -0.00042 -0.00015
Br21 -0.00335 -0.00344 -0.00231
Br22 -0.00407 0.00033 0.00234
Br23 0.00023 -0.00024 0.00035
Br24 0.00041 -0.00018 0.00021
Br25 -0.00307 -0.00623 0.00107
Br26 0.00164 0.00015 0.00336
Br27 0.00036 0.00002 0.00031
Br28 -0.00073 0.00111 -0.00018
Br29 -0.00220 0.00391 -0.00029
Br30 0.00337 -0.00322 -0.00015
Br31 -0.00290 -0.00080 0.00038
Br32 0.00617 0.06553 -0.01771
Br33 -0.00052 0.00060 -0.00109
Br34 -0.00083 0.00003 -0.00132
Br35 -0.00013 0.00041 -0.00014
Br36 -0.00062 -0.00035 -0.00050
Br37 -0.00002 -0.00004 0.00046
Br38 0.00051 -0.00042 -0.00027
Br39 0.00022 -0.00269 0.00274
Br40 0.00099 -0.00078 -0.00007
Br41 0.00097 -0.00530 -0.00042
Br42 -0.00107 0.00050 0.00005
Y1 -0.00054 0.00035 0.00078
Y2 0.00217 0.00068 -0.00083
Y3 -0.00093 0.00054 -0.00111
Y4 0.00048 -0.00069 -0.00083
Y5 -0.00401 -0.04163 0.01364
Y6 0.00028 -0.00125 0.00053
Y7 -0.00080 -0.00279 -0.00052
Y8 0.00093 -0.00117 0.00064
Y9 -0.00007 0.00140 -0.00031
Y10 0.00030 0.00069 0.00088
Y11 0.00189 0.00315 0.00110
Y12 0.00061 0.00097 0.00084
Ag1 0.00038 0.00175 -0.00116
Ag2 0.00055 0.00076 0.00125
Au1 0.00310 -0.00813 0.00347
Au2 0.00013 -0.00270 -0.00358

Br32 moved by 0.00167 0.00175 0.01480
K1 0.00031 0.00048 -0.00019
K2 -0.00025 -0.00088 0.00032
Br1 0.00047 0.00028 0.00129
Br2 0.00026 -0.00136 0.00025
Br3 -0.00199 0.00109 0.00172
Br4 0.00026 0.00108 -0.00037
Br5 -0.00021 0.00143 -0.00106
Br6 -0.00116 0.00028 -0.00034
Br7 -0.00106 0.00150 0.00174
Br8 -0.00026 0.00022 0.00021
Br9 0.00084 -0.00056 0.00076
Br10 0.00229 -0.00040 0.00039
Br11 0.00077 -0.00031 0.00108
Br12 0.00095 -0.00026 0.00113
Br13 0.00079 -0.00114 0.00009
Br14 -0.00044 0.00058 -0.00009
Br15 0.00014 -0.00069 0.00105
Br16 0.00070 -0.00067 -0.00050
Br17 -0.00049 0.00050 -0.00015
Br18 -0.00030 0.00040 -0.00043
Br19 -0.00048 0.00026 -0.00058
Br20 -0.00121 -0.00035 0.00033
Br21 0.00148 0.00344 -0.00063
Br22 -0.00302 -0.00089 0.00033
Br23 -0.00049 -0.00094 0.00038
Br24 0.00025 -0.00011 0.00056
Br25 -0.00019 -0.00119 0.00062
Br26 0.00022 -0.00246 0.00297
Br27 0.00019 -0.00019 0.00043
Br28 -0.00093 0.00080 -0.00007
Br29 0.00619 -0.00098 -0.00285
Br30 0.00172 -0.00094 -0.00059
Br31 0.00012 0.00189 0.00000
Br32 -0.03288 0.01850 -0.02486
Br33 -0.00050 0.00055 -0.00095
Br34 -0.00087 0.00026 -0.00149
Br35 -0.00004 0.00063 -0.00009
Br36 -0.00040 0.00014 0.00004
Br37 -0.00003 -0.00005 0.00061
Br38 0.00050 -0.00034 -0.00033
Br39 0.00021 -0.00273 0.00280
Br40 0.00080 -0.00040 0.00030
Br41 0.00058 -0.00021 -0.00018
Br42 -0.00064 0.00092 -0.00023
Y1 -0.00123 -0.00011 -0.00090
Y2 0.00024 -0.00136 0.00044
Y3 -0.00096 0.00063 -0.00106
Y4 0.00061 0.00056 0.00052
Y5 -0.00079 -0.01044 0.00559
Y6 0.00222 -0.00127 -0.00146
Y7 0.00037 -0.00099 -0.00041
Y8 0.00103 -0.00108 -0.00001
Y9 -0.00015 0.00034 -0.00076
Y10 0.00038 0.00072 0.00086
Y11 -0.00034 -0.00014 0.00070
Y12 0.00035 0.00010 0.00101
Ag1 0.00021 0.00159 -0.00150
Ag2 0.00027 0.00047 0.00190
Au1 0.02822 -0.00765 0.01154
Au2 -0.00264 0.00146 0.00013

Br32 moved by -0.00167 -0.00175 -0.01480
K1 0.00032 0.00042 0.00012
K2 -0.00004 -0.00074 0.00048
Br1 0.00058 -0.00055 0.00027
Br2 0.00030 -0.00145 0.00010
Br3 -0.00011 0.00027 -0.00271
Br4 0.00025 0.00106 -0.00054
Br5 -0.00054 0.00099 -0.00089
Br6 -0.00064 0.00043 0.00006
Br7 0.00067 0.00020 -0.00374
Br8 -0.00029 -0.00002 -0.00043
Br9 0.00047 -0.00064 0.00082
Br10 -0.00111 0.00001 0.00038
Br11 0.00056 -0.00043 0.00056
Br12 0.00079 -0.00035 0.00056
Br13 0.00096 -0.00099 0.00036
Br14 -0.00034 0.00061 -0.00009
Br15 0.00016 -0.00065 0.00095
Br16 0.00078 -0.00080 -0.00006
Br17 -0.00068 0.00061 -0.00061
Br18 -0.00039 0.00029 -0.00065
Br19 -0.00014 0.00054 -0.00067
Br20 -0.00097 -0.00059 -0.00044
Br21 -0.00140 -0.00221 0.00014
Br22 0.00139 0.00138 -0.00172
Br23 0.00021 -0.00047 0.00038
Br24 0.00052 -0.00030 -0.00009
Br25 0.00114 0.00058 -0.00002
Br26 0.00158 0.00135 -0.00151
Br27 0.00074 0.00006 -0.00010
Br28 -0.00036 0.00090 -0.00046
Br29 -0.00398 -0.00015 0.00408
Br30 0.00095 -0.00192 0.00099
Br31 -0.00206 0.00011 0.00064
Br32 0.03131 -0.01582 0.02249
Br33 -0.00050 0.00064 -0.00124
Br34 -0.00102 0.00026 -0.00116
Br35 -0.00014 0.00070 -0.00042
Br36 -0.00044 -0.00006 0.00000
Br37 -0.00004 0.00001 0.00034
Br38 0.00056 -0.00031 -0.00010
Br39 0.00003 -0.00052 -0.00046
Br40 0.00087 -0.00049 0.00037
Br41 0.00049 -0.00171 0.00009
Br42 -0.00088 0.00100 0.00001
Y1 -0.00039 0.00045 0.00082
Y2 0.00081 0.00035 -0.00126
Y3 -0.00050 0.00071 -0.00013
Y4 -0.00004 -0.00004 -0.00018
Y5 0.00103 0.01068 -0.00631
Y6 -0.00027 -0.00059 0.00090
Y7 -0.00169 -0.00083 0.00174
Y8 0.00047 -0.00103 0.00136
Y9 -0.00036 0.00034 -0.00044
Y10 0.00049 0.00034 0.00110
Y11 -0.00040 0.00071 -0.00108
Y12 0.00111 -0.00001 0.00015
Ag1 0.00041 0.00171 -0.00092
Ag2 -0.00107 -0.00011 -0.00178
Au1 -0.02834 0.00758 -0.00847
Au2 -0.00078 -0.00156 -0.00155

Br33 moved by 0.01500 0.00005 0.00001
K1 -0.00058 0.00042 0.00009
K2 -0.00021 -0.00149 0.00032
Br1 0.00037 -0.00033 0.00103
Br2 0.00049 -0.00138 -0.00016
Br3 -0.00124 0.00078 -0.00032
Br4 0.00059 0.00087 -0.00066
Br5 -0.00031 0.00139 -0.00077
Br6 -0.00094 0.00044 0.00000
Br7 0.00016 0.00125 -0.00113
Br8 -0.00020 0.00010 -0.00017
Br9 0.00062 -0.00028 0.00082
Br10 0.00053 -0.00011 0.00052
Br11 0.00119 0.00005 0.00095
Br12 0.00100 -0.00022 0.00078
Br13 0.00089 -0.00097 0.00023
Br14 -0.00039 0.00060 -0.00006
Br15 0.00213 0.00319 -0.00088
Br16 0.00178 -0.00236 -0.00070
Br17 0.00594 0.00250 -0.00635
Br18 -0.00009 0.00050 -0.00061
Br19 -0.00030 0.00070 -0.00056
Br20 -0.00267 -0.00011 0.00044
Br21 0.00002 0.00051 -0.00022
Br22 0.00017 0.00038 -0.00166
Br23 -0.00013 -0.00051 0.00066
Br24 0.00203 0.00072 0.00475
Br25 0.00041 -0.00036 0.00033
Br26 0.00189 -0.00082 0.00040
Br27 0.00738 -0.00008 0.00154
Br28 0.00209 0.00444 0.00017
Br29 0.00115 -0.00066 0.00077
Br30 0.00138 -0.00156 0.00016
Br31 -0.00090 0.00115 0.00038
Br32 -0.00060 0.00128 -0.00093
Br33 -0.03700 -0.01973 -0.01685
Br34 -0.00027 0.00263 0.00026
Br35 0.00001 0.00059 -0.00019
Br36 -0.00031 0.00004 0.00019
Br37 -0.00268 -0.00262 0.00126
Br38 -0.00056 -0.00127 -0.00011
Br39 0.00021 -0.00157 0.00120
Br40 0.00083 -0.00044 0.00041
Br41 0.00029 -0.00087 0.00012
Br42 -0.00105 0.00094 -0.00001
Y1 -0.00141 -0.00042 0.00022
Y2 0.00061 -0.00076 -0.00063
Y3 -0.00084 0.00074 -0.00058
Y4 0.00031 -0.00006 -0.00011
Y5 -0.00047 0.00046 -0.00044
Y6 0.00239 -0.00165 -0.00149
Y7 -0.00347 -0.00234 0.00274
Y8 0.01287 0.00406 0.01735
Y9 -0.00078 0.00048 -0.00063
Y10 0.00772 0.01031 -0.00112
Y11 -0.00006 0.00032 -0.00056
Y12 0.00186 -0.00103 -0.00043
Ag1 0.00069 0.00189 -0.00026
Ag2 -0.00055 0.00022 0.00013
Au1 -0.00024 -0.00001 0.00118
Au2 -0.00170 0.00004 -0.00083

Br33 moved by -0.01500 -0.00005 -0.00001
K1 0.00120 0.00047 -0.00017
K2 -0.00008 -0.00012 0.00048
Br1 0.00068 0.00006 0.00052
Br2 0.00007 -0.00142 0.00051
Br3 -0.00083 0.00058 -0.00073
Br4 -0.00007 0.00126 -0.00025
Br5 -0.00045 0.00104 -0.00117
Br6 -0.00086 0.00027 -0.00027
Br7 -0.00058 0.00047 -0.00076
Br8 -0.00034 0.00009 -0.00005
Br9 0.00068 -0.00092 0.00076
Br10 0.00060 -0.00028 0.00024
Br11 0.00014 -0.00079 0.00069
Br12 0.00074 -0.00039 0.00090
Br13 0.00086 -0.00116 0.00021
Br14 -0.00038 0.00058 -0.00012
Br15 -0.00182 -0.00455 0.00288
Br16 -0.00030 0.00085 0.00012
Br17 -0.00698 -0.00133 0.00544
Br18 -0.00059 0.00020 -0.00047
Br19 -0.00032 0.00011 -0.00070
Br20 0.00049 -0.00083 -0.00055
Br21 0.00004 0.00068 -0.00026
Br22 -0.00184 0.00009 0.00028
Br23 -0.00016 -0.00090 0.00011
Br24 -0.00127 -0.00113 -0.00427
Br25 0.00056 -0.00022 0.00028
Br26 -0.00005 -0.00034 0.00110
Br27 -0.00664 -0.00003 -0.00129
Br28 -0.00340 -0.00279 -0.00073
Br29 0.00112 -0.00047 0.00048
Br30 0.00129 -0.00129 0.00025
Br31 -0.00104 0.00085 0.00026
Br32 -0.00077 0.00128 -0.00090
Br33 0.03616 0.02090 0.01552
Br34 -0.00161 -0.00207 -0.00289
Br35 -0.00020 0.00074 -0.00032
Br36 -0.00053 0.00004 -0.00015
Br37 0.00263 0.00256 -0.00026
Br38 0.00162 0.00060 -0.00033
Br39 0.00003 -0.00162 0.00108
Br40 0.00084 -0.00045 0.00026
Br41 0.00079 -0.00104 -0.00022
Br42 -0.00047 0.00098 -0.00021
Y1 -0.00022 0.00077 -0.00029
Y2 0.00045 -0.00026 -0.00020
Y3 -0.00062 0.00061 -0.00061
Y4 0.00027 0.00058 0.00046
Y5 0.00069 -0.00014 -0.00045
Y6 -0.00045 -0.00021 0.00092
Y7 0.00215 0.00053 -0.00141
Y8 -0.01144 -0.00636 -0.01662
Y9 0.00027 0.00020 -0.00057
Y10 -0.00690 -0.00899 0.00301
Y11 -0.00070 0.00023 0.00016
Y12 -0.00038 0.00112 0.00160
Ag1 -0.00006 0.00141 -0.00216
Ag2 -0.00017 0.00018 0.00007
Au1 -0.00011 -0.00011 0.00137
Au2 -0.00171 -0.00013 -0.00056

Br33 moved by 0.00374 0.01453 0.00002
K1 -0.00078 0.00052 0.00021
K2 -0.00063 -0.00220 0.00011
Br1 0.00033 -0.00070 0.00101
Br2 0.00058 -0.00150 -0.00024
Br3 -0.00125 0.00078 -0.00020
Br4 0.00048 0.00077 -0.00060
Br5 -0.00003 0.00165 -0.00050
Br6 -0.00088 0.00052 -0.00011
Br7 -0.00004 0.00147 -0.00118
Br8 -0.00063 0.00041 0.00003
Br9 0.00090 0.00010 0.00104
Br10 0.00056 -0.00004 0.00044
Br11 0.00118 -0.00010 0.00106
Br12 0.00092 -0.00005 0.00095
Br13 0.00092 -0.00085 0.00017
Br14 -0.00039 0.00086 -0.00017
Br15 0.00336 0.00748 -0.00270
Br16 -0.00154 0.00239 0.00020
Br17 0.00416 -0.00046 -0.00437
Br18 -0.00011 0.00109 -0.00068
Br19 -0.00020 0.00087 -0.00060
Br20 -0.00237 0.00019 0.00263
Br21 -0.00006 0.00036 -0.00030
Br22 0.00031 0.00020 -0.00160
Br23 -0.00001 -0.00034 0.00075
Br24 0.00179 0.00113 0.00495
Br25 0.00041 -0.00061 0.00031
Br26 0.00148 -0.00075 0.00040
Br27 0.00314 -0.00123 0.00026
Br28 0.00458 0.00570 0.00106
Br29 0.00101 0.00012 -0.00004
Br30 0.00147 -0.00163 0.00016
Br31 -0.00078 0.00135 0.00032
Br32 -0.00061 0.00127 -0.00097
Br33 -0.02965 -0.06467 0.00908
Br34 0.00057 0.00293 0.00146
Br35 -0.00007 0.00065 -0.00032
Br36 -0.00030 -0.00002 0.00012
Br37 -0.00279 -0.00183 -0.00472
Br38 -0.00142 0.00625 0.00279
Br39 0.00016 -0.00152 0.00112
Br40 0.00082 -0.00049 0.00034
Br41 0.00005 -0.00096 0.00044
Br42 -0.00115 0.00070 0.00063
Y1 -0.00012 -0.00174 -0.00059
Y2 0.00018 -0.00150 -0.00056
Y3 -0.00056 0.00034 -0.00040
Y4 0.00014 -0.00039 0.00017
Y5 -0.00058 0.00103 0.00010
Y6 0.00177 -0.00159 -0.00246
Y7 -0.00420 -0.00098 0.00200
Y8 0.00644 0.00687 0.00476
Y9 -0.00072 0.00070 -0.00038
Y10 0.01465 0.03532 -0.01232
Y11 -0.00004 0.00076 -0.00058
Y12 0.00100 -0.00087 -0.00318
Ag1 0.00044 0.00225 -0.00037
Ag2 -0.00019 -0.00012 0.00059
Au1 0.00000 0.00000 0.00129
Au2 -0.00170 0.00012 -0.00083

Br33 moved by -0.00374 -0.01453 -0.00002
K1 0.00139 0.00038 -0.00028
K2 0.00032 0.00058 0.00068
Br1 0.00072 0.00043 0.00055
Br2 -0.00002 -0.00130 0.00059
Br3 -0.00082 0.00058 -0.00085
Br4 0.00003 0.00137 -0.00032
Br5 -0.00072 0.00078 -0.00144
Br6 -0.00093 0.00020 -0.00017
Br7 -0.00039 0.00026 -0.00072
Br8 0.00008 -0.00021 -0.00026
Br9 0.00041 -0.00130 0.00054
Br10 0.00057 -0.00034 0.00032
Br11 0.00015 -0.00064 0.00058
Br12 0.00082 -0.00056 0.00074
Br13 0.00083 -0.00128 0.00027
Br14 -0.00039 0.00032 -0.00001
Br15 -0.00301 -0.00867 0.00464
Br16 0.00306 -0.00393 -0.00079
Br17 -0.00531 0.00153 0.00358
Br18 -0.00057 -0.00040 -0.00041
Br19 -0.00042 -0.00006 -0.00066
Br20 0.00018 -0.00112 -0.00273
Br21 0.00013 0.00083 -0.00018
Br22 -0.00197 0.00029 0.00021
Br23 -0.00027 -0.00107 0.00002
Br24 -0.00101 -0.00155 -0.00444
Br25 0.00056 0.00004 0.00030
Br26 0.00032 -0.00040 0.00109
Br27 -0.00216 0.00112 0.00008
Br28 -0.00600 -0.00412 -0.00167
Br29 0.00126 -0.00125 0.00130
Br30 0.00120 -0.00121 0.00025
Br31 -0.00115 0.00067 0.00032
Br32 -0.00076 0.00130 -0.00086
Br33 0.02761 0.06330 -0.00981
Br34 -0.00243 -0.00236 -0.00407
Br35 -0.00012 0.00068 -0.00020
Br36 -0.00053 0.00010 -0.00008
Br37 0.00270 0.00175 0.00566
Br38 0.00242 -0.00674 -0.00318
Br39 0.00007 -0.00167 0.00116
Br40 0.00085 -0.00040 0.00034
Br41 0.00102 -0.00096 -0.00053
Br42 -0.00037 0.00121 -0.00085
Y1 -0.00151 0.00208 0.00051
Y2 0.00087 0.00047 -0.00027
Y3 -0.00090 0.00101 -0.00078
Y4 0.00044 0.00091 0.00018
Y5 0.00081 -0.00072 -0.00099
Y6 0.00018 -0.00027 0.00189
Y7 0.00290 -0.00089 -0.00065
Y8 -0.00503 -0.00891 -0.00364
Y9 0.00021 -0.00002 -0.00083
Y10 -0.01264 -0.03181 0.01309
Y11 -0.00072 -0.00020 0.00018
Y12 0.00048 0.00097 0.00432
Ag1 0.00018 0.00105 -0.00205
Ag2 -0.00054 0.00051 -0.00039
Au1 -0.00036 -0.00012 0.00126
Au2 -0.00171 -0.00021 -0.00055

Br33 moved by 0.00167 0.00175 0.01480
K1 0.00016 0.00070 0.00022
K2 -0.00014 -0.00112 0.00086
Br1 0.00033 -0.00027 0.00148
Br2 0.00019 -0.00145 0.00030
Br3 -0.00148 0.00092 0.00017
Br4 0.00033 0.00079 -0.00027
Br5 -0.00017 0.00139 -0.00055
Br6 -0.00099 0.00050 0.00054
Br7 -0.00002 0.00112 -0.00141
Br8 -0.00007 -0.00011 -0.00051
Br9 0.00077 -0.00018 0.00094
Br10 0.00054 -0.00002 0.00103
Br11 0.00087 -0.00012 0.00035
Br12 0.00083 -0.00037 0.00055
Br13 0.00085 -0.00100 0.00033
Br14 -0.00041 0.00038 0.00011
Br15 0.00040 -0.00011 0.00090
Br16 0.00087 -0.00062 -0.00087
Br17 -0.00298 -0.00096 -0.00079
Br18 -0.00025 0.00040 -0.00088
Br19 -0.00008 0.00093 -0.00017
Br20 -0.00281 0.00103 0.00306
Br21 0.00006 0.00053 0.00008
Br22 -0.00165 0.00004 -0.00094
Br23 0.00007 -0.00030 0.00126
Br24 0.00246 0.00137 0.00781
Br25 0.00049 -0.00029 0.00050
Br26 0.00165 -0.00084 0.00036
Br27 0.00428 -0.00018 -0.00103
Br28 0.00176 0.00380 -0.00165
Br29 0.00143 -0.00156 0.00176
Br30 0.00118 -0.00155 0.00034
Br31 -0.00088 0.00106 0.00039
Br32 -0.00072 0.00129 -0.00077
Br33 -0.02198 0.00538 -0.07604
Br34 0.00010 0.00278 -0.00111
Br35 0.00007 0.00049 0.00004
Br36 -0.00039 0.00022 0.00090
Br37 -0.00062 -0.00579 0.00525
Br38 0.00006 0.00250 -0.00052
Br39 0.00020 -0.00165 0.00140
Br40 0.00071 -0.00026 0.00098
Br41 0.00015 -0.00080 0.00025
Br42 -0.00179 0.00214 0.00163
Y1 -0.00150 0.00007 0.00145
Y2 0.00069 -0.00022 -0.00144
Y3 -0.00089 0.00111 -0.00076
Y4 0.00020 -0.00017 -0.00122
Y5 0.00026 -0.00003 -0.00149
Y6 0.00256 -0.00248 -0.00379
Y7 -0.00230 -0.00130 0.00407
Y8 0.02270 0.00651 0.04635
Y9 -0.00031 0.00055 -0.00189
Y10 -0.00433 -0.01454 0.01677
Y11 0.00076 -0.00019 -0.00195
Y12 0.00089 -0.00193 -0.00118
Ag1 0.00085 0.00190 -0.00131
Ag2 -0.00058 0.00041 0.00016
Au1 -0.00060 -0.00005 0.00103
Au2 -0.00177 0.00015 -0.00106

Br33 moved by -0.00167 -0.00175 -0.01480
K1 0.00048 0.00020 -0.00030
K2 -0.00015 -0.00049 -0.00005
Br1 0.00072 0.00000 0.00008
Br2 0.00037 -0.00135 0.00006
Br3 -0.00059 0.00043 -0.00123
Br4 0.00018 0.00135 -0.00064
Br5 -0.00059 0.00103 -0.00140
Br6 -0.00082 0.00021 -0.00081
Br7 -0.00041 0.00060 -0.00049
Br8 -0.00048 0.00031 0.00030
Br9 0.00053 -0.00102 0.00064
Br10 0.00059 -0.00036 -0.00026
Br11 0.00046 -0.00063 0.00130
Br12 0.00091 -0.00024 0.00114
Br13 0.00090 -0.00113 0.00012
Br14 -0.00037 0.00081 -0.00028
Br15 -0.00014 -0.00130 0.00113
Br16 0.00059 -0.00083 0.00029
Br17 0.00179 0.00207 0.00007
Br18 -0.00043 0.00030 -0.00020
Br19 -0.00055 -0.00013 -0.00109
Br20 0.00066 -0.00199 -0.00322
Br21 0.00000 0.00066 -0.00056
Br22 -0.00001 0.00045 -0.00047
Br23 -0.00035 -0.00113 -0.00050
Br24 -0.00172 -0.00180 -0.00746
Br25 0.00049 -0.00029 0.00011
Br26 0.00017 -0.00032 0.00113
Br27 -0.00336 0.00006 0.00138
Br28 -0.00305 -0.00211 0.00114
Br29 0.00084 0.00039 -0.00048
Br30 0.00148 -0.00130 0.00007
Br31 -0.00105 0.00094 0.00025
Br32 -0.00066 0.00128 -0.00106
Br33 0.02286 -0.00352 0.07661
Br34 -0.00197 -0.00222 -0.00155
Br35 -0.00026 0.00084 -0.00055
Br36 -0.00045 -0.00014 -0.00085
Br37 0.00055 0.00587 -0.00439
Br38 0.00100 -0.00320 0.00004
Br39 0.00004 -0.00155 0.00088
Br40 0.00096 -0.00063 -0.00030
Br41 0.00093 -0.00111 -0.00035
Br42 0.00025 -0.00018 -0.00178
Y1 -0.00012 0.00029 -0.00153
Y2 0.00037 -0.00078 0.00062
Y3 -0.00057 0.00024 -0.00044
Y4 0.00037 0.00071 0.00156
Y5 -0.00004 0.00034 0.00060
Y6 -0.00065 0.00065 0.00326
Y7 0.00099 -0.00052 -0.00271
Y8 -0.02304 -0.00941 -0.04785
Y9 -0.00019 0.00012 0.00067
Y10 0.00524 0.01573 -0.01465
Y11 -0.00150 0.00073 0.00155
Y12 0.00059 0.00200 0.00238
Ag1 -0.00024 0.00139 -0.00113
Ag2 -0.00015 -0.00001 0.00005
Au1 0.00024 -0.00007 0.00152
Au2 -0.00165 -0.00024 -0.00033

Br34 moved by 0.01500 0.00005 0.00001
K1 -0.00015 0.00037 0.00102
K2 0.00035 -0.00128 0.00021
Br1 0.00050 -0.00001 0.00087
Br2 0.00039 -0.00141 0.00000
Br3 -0.00114 0.00055 -0.00012
Br4 0.00043 0.00115 -0.00064
Br5 -0.00196 0.00069 -0.00184
Br6 -0.00104 0.00031 -0.00014
Br7 0.00003 0.00069 -0.00091
Br8 -0.00003 0.00000 -0.00014
Br9 -0.00044 -0.00254 0.00060
Br10 0.00046 -0.00021 0.00032
Br11 0.00081 -0.00032 0.00080
Br12 0.00099 -0.00035 0.00071
Br13 0.00089 -0.00111 0.00023
Br14 -0.00039 0.00053 -0.00009
Br15 -0.00159 -0.00108 0.00053
Br16 0.00100 -0.00060 -0.00043
Br17 -0.00185 0.00019 -0.00191
Br18 0.00102 0.00108 -0.00095
Br19 -0.00039 0.00041 -0.00070
Br20 -0.00133 -0.00041 0.00002
Br21 0.00055 0.00100 -0.00011
Br22 -0.00049 0.00013 -0.00070
Br23 -0.00025 -0.00072 0.00035
Br24 0.00040 -0.00004 0.00043
Br25 0.00203 -0.00024 0.00132
Br26 0.00188 -0.00151 0.00073
Br27 0.00070 0.00006 0.00005
Br28 -0.00043 0.00099 -0.00034
Br29 0.00084 -0.00060 0.00059
Br30 0.00150 -0.00237 0.00116
Br31 -0.00043 0.00244 0.00120
Br32 -0.00047 0.00111 -0.00084
Br33 0.00018 0.00198 -0.00028
Br34 -0.07099 0.01212 -0.01051
Br35 0.00001 0.00062 -0.00030
Br36 -0.00022 0.00001 -0.00032
Br37 0.00138 0.00081 0.00198
Br38 0.01076 -0.00238 0.00411
Br39 0.00012 -0.00164 0.00106
Br40 0.00122 -0.00046 0.00000
Br41 0.00546 -0.00172 -0.00205
Br42 0.00140 0.00243 -0.00191
Y1 -0.00167 -0.00007 0.00032
Y2 0.00204 -0.00046 -0.00068
Y3 -0.00091 0.00086 -0.00052
Y4 0.00043 0.00033 0.00030
Y5 -0.00107 0.00063 -0.00106
Y6 0.00138 -0.00115 -0.00040
Y7 -0.00161 -0.00053 0.00103
Y8 0.00029 -0.00207 0.00028
Y9 -0.00063 0.00033 -0.00018
Y10 0.02180 0.00426 0.02126
Y11 -0.00284 -0.00124 0.00058
Y12 0.03312 -0.01166 -0.01335
Ag1 0.00047 0.00159 -0.00085
Ag2 -0.00065 0.00013 0.00018
Au1 -0.00016 0.00004 0.00132
Au2 -0.00167 0.00033 -0.00130

Br34 moved by -0.01500 -0.00005 -0.00001
K1 0.00078 0.00052 -0.00108
K2 -0.00063 -0.00033 0.00059
Br1 0.00055 -0.00026 0.00069
Br2 0.00016 -0.00139 0.00036
Br3 -0.00093 0.00080 -0.00093
Br4 0.00008 0.00098 -0.00027
Br5 0.00121 0.00173 -0.00011
Br6 -0.00077 0.00040 -0.00014
Br7 -0.00046 0.00103 -0.00099
Br8 -0.00052 0.00020 -0.00007
Br9 0.00176 0.00132 0.00097
Br10 0.00068 -0.00018 0.00044
Br11 0.00052 -0.00043 0.00084
Br12 0.00075 -0.00026 0.00097
Br13 0.00086 -0.00102 0.00022
Br14 -0.00039 0.00065 -0.00009
Br15 0.00189 -0.00028 0.00152
Br16 0.00047 -0.00088 -0.00015
Br17 0.00066 0.00092 0.00114
Br18 -0.00168 -0.00036 -0.00015
Br19 -0.00023 0.00039 -0.00056
Br20 -0.00085 -0.00053 -0.00014
Br21 -0.00049 0.00019 -0.00037
Br22 -0.00115 0.00036 -0.00071
Br23 -0.00003 -0.00070 0.00041
Br24 0.00037 -0.00037 0.00004
Br25 -0.00100 -0.00035 -0.00067
Br26 -0.00006 0.00033 0.00076
Br27 0.00023 -0.00019 0.00028
Br28 -0.00086 0.00072 -0.00019
Br29 0.00143 -0.00052 0.00065
Br30 0.00116 -0.00046 -0.00077
Br31 -0.00150 -0.00040 -0.00055
Br32 -0.00091 0.00146 -0.00099
Br33 -0.00116 -0.00078 -0.00191
Br34 0.07094 -0.01235 0.00746
Br35 -0.00020 0.00071 -0.00021
Br36 -0.00061 0.00007 0.00037
Br37 -0.00143 -0.00083 -0.00099
Br38 -0.00998 0.00180 -0.00466
Br39 0.00011 -0.00155 0.00123
Br40 0.00045 -0.00042 0.00068
Br41 -0.00444 -0.00019 0.00196
Br42 -0.00293 -0.00052 0.00170
Y1 0.00003 0.00040 -0.00038
Y2 -0.00097 -0.00056 -0.00015
Y3 -0.00055 0.00049 -0.00067
Y4 0.00014 0.00020 0.00004
Y5 0.00130 -0.00030 0.00016
Y6 0.00056 -0.00070 -0.00016
Y7 0.00028 -0.00130 0.00033
Y8 0.00120 -0.00004 0.00106
Y9 0.00012 0.00034 -0.00104
Y10 -0.02108 -0.00340 -0.02009
Y11 0.00208 0.00181 -0.00100
Y12 -0.03312 0.01262 0.01574
Ag1 0.00015 0.00171 -0.00158
Ag2 -0.00008 0.00027 0.00002
Au1 -0.00019 -0.00016 0.00123
Au2 -0.00174 -0.00042 -0.00008

Br34 moved by 0.00374 0.01453 0.00002
K1 0.00035 0.00085 0.00011
K2 0.00025 0.00530 -0.00150
Br1 0.00053 -0.00010 0.00093
Br2 0.00021 -0.00157 0.00032
Br3 -0.00102 0.00086 -0.00063
Br4 0.00012 0.00096 -0.00023
Br5 -0.00058 0.00174 0.00058
Br6 -0.00081 0.00055 0.00030
Br7 -0.00015 0.00109 -0.00111
Br8 -0.00019 0.00006 -0.00016
Br9 -0.00049 0.00274 0.00254
Br10 0.00054 0.00009 0.00092
Br11 0.00079 -0.00014 0.00072
Br12 0.00085 -0.00032 0.00075
Br13 0.00079 -0.00104 0.00032
Br14 -0.00047 0.00055 0.00002
Br15 -0.00103 -0.00183 -0.00098
Br16 0.00105 -0.00041 -0.00052
Br17 -0.00134 0.00120 0.00140
Br18 0.00010 0.00057 -0.00085
Br19 -0.00019 0.00058 -0.00049
Br20 -0.00113 -0.00021 0.00022
Br21 -0.00001 0.00054 -0.00024
Br22 -0.00100 0.00036 -0.00089
Br23 -0.00004 -0.00055 0.00051
Br24 0.00056 0.00008 0.00074
Br25 0.00055 -0.00037 0.00039
Br26 0.00026 0.00042 0.00063
Br27 0.00079 0.00008 0.00003
Br28 -0.00038 0.00147 -0.00043
Br29 0.00122 -0.00024 0.00063
Br30 0.00087 0.00071 -0.00262
Br31 0.00008 0.00243 0.00101
Br32 -0.00066 0.00148 -0.00093
Br33 0.00191 0.00298 0.00103
Br34 -0.00686 -0.02580 -0.01243
Br35 -0.00004 0.00055 -0.00013
Br36 -0.00042 -0.00001 0.00013
Br37 0.00159 0.00118 0.00241
Br38 0.00083 -0.00302 -0.00110
Br39 0.00012 -0.00166 0.00126
Br40 0.00096 -0.00052 0.00045
Br41 -0.00063 -0.00057 0.00046
Br42 0.00046 0.00017 -0.00099
Y1 -0.00118 -0.00017 0.00053
Y2 -0.00042 -0.00184 -0.00213
Y3 -0.00067 0.00086 -0.00077
Y4 0.00024 -0.00004 -0.00045
Y5 0.00037 0.00018 -0.00029
Y6 0.00094 -0.00127 -0.00077
Y7 -0.00058 -0.00162 0.00103
Y8 -0.00054 -0.00257 -0.00060
Y9 -0.00020 0.00055 -0.00113
Y10 0.00714 0.00668 0.00938
Y11 -0.00083 0.00120 -0.00030
Y12 -0.00028 0.00596 0.00367
Ag1 0.00037 0.00169 -0.00178
Ag2 -0.00056 -0.00027 0.00033
Au1 -0.00015 -0.00016 0.00125
Au2 -0.00202 -0.00041 -0.00053

Br34 moved by -0.00374 -0.01453 -0.00002
K1 0.00027 0.00005 -0.00018
K2 -0.00044 -0.00650 0.00212
Br1 0.00052 -0.00017 0.00062
Br2 0.00035 -0.00124 0.00003
Br3 -0.00106 0.00049 -0.00042
Br4 0.00039 0.00118 -0.00068
Br5 -0.00019 0.00068 -0.00252
Br6 -0.00100 0.00016 -0.00058
Br7 -0.00027 0.00063 -0.00079
Br8 -0.00036 0.00013 -0.00006
Br9 0.00175 -0.00387 -0.00093
Br10 0.00060 -0.00048 -0.00016
Br11 0.00055 -0.00061 0.00093
Br12 0.00089 -0.00029 0.00094
Br13 0.00096 -0.00109 0.00013
Br14 -0.00031 0.00063 -0.00019
Br15 0.00132 0.00049 0.00297
Br16 0.00042 -0.00106 -0.00006
Br17 0.00017 -0.00008 -0.00218
Br18 -0.00077 0.00013 -0.00023
Br19 -0.00043 0.00022 -0.00077
Br20 -0.00106 -0.00073 -0.00034
Br21 0.00007 0.00066 -0.00024
Br22 -0.00065 0.00013 -0.00051
Br23 -0.00025 -0.00087 0.00025
Br24 0.00021 -0.00049 -0.00028
Br25 0.00043 -0.00021 0.00023
Br26 0.00157 -0.00161 0.00086
Br27 0.00013 -0.00021 0.00030
Br28 -0.00091 0.00024 -0.00010
Br29 0.00105 -0.00088 0.00061
Br30 0.00181 -0.00357 0.00308
Br31 -0.00199 -0.00038 -0.00034
Br32 -0.00072 0.00109 -0.00091
Br33 -0.00296 -0.00183 -0.00328
Br34 0.00469 0.02593 0.01007
Br35 -0.00014 0.00078 -0.00039
Br36 -0.00042 0.00009 -0.00009
Br37 -0.00165 -0.00121 -0.00144
Br38 0.00029 0.00236 0.00070
Br39 0.00012 -0.00153 0.00102
Br40 0.00071 -0.00037 0.00022
Br41 0.00175 -0.00134 -0.00057
Br42 -0.00200 0.00176 0.00078
Y1 -0.00047 0.00052 -0.00060
Y2 0.00147 0.00083 0.00129
Y3 -0.00079 0.00049 -0.00042
Y4 0.00033 0.00057 0.00080
Y5 -0.00014 0.00014 -0.00061
Y6 0.00100 -0.00059 0.00022
Y7 -0.00073 -0.00021 0.00032
Y8 0.00204 0.00046 0.00197
Y9 -0.00031 0.00013 -0.00007
Y10 -0.00628 -0.00554 -0.00756
Y11 0.00006 -0.00066 -0.00009
Y12 0.00187 -0.00598 -0.00256
Ag1 0.00025 0.00161 -0.00064
Ag2 -0.00017 0.00067 -0.00013
Au1 -0.00021 0.00003 0.00130
Au2 -0.00139 0.00032 -0.00086

Br34 moved by 0.00167 0.00175 0.01480
K1 0.00139 0.00069 -0.00071
K2 -0.00029 -0.00182 0.00330
Br1 0.00054 0.00006 0.00147
Br2 -0.00023 -0.00133 0.00100
Br3 -0.00144 0.00058 0.00048
Br4 -0.00009 0.00093 0.00018
Br5 -0.00036 0.00434 0.00312
Br6 -0.00082 0.00073 0.00064
Br7 -0.00024 0.00098 -0.00146
Br8 0.00000 0.00003 0.00010
Br9 0.00054 0.00230 0.00064
Br10 0.00054 0.00030 0.00119
Br11 0.00062 -0.00024 0.00050
Br12 0.00076 -0.00037 0.00106
Br13 0.00065 -0.00118 0.00055
Br14 -0.00064 0.00041 0.00031
Br15 0.00022 -0.00462 0.00578
Br16 0.00066 -0.00078 -0.00074
Br17 -0.00225 0.00297 0.00326
Br18 -0.00054 -0.00001 -0.00073
Br19 -0.00011 0.00043 0.00007
Br20 -0.00104 0.00006 0.00062
Br21 -0.00015 0.00029 -0.00023
Br22 -0.00087 0.00012 -0.00152
Br23 -0.00003 -0.00070 0.00096
Br24 0.00053 0.00031 0.00111
Br25 0.00055 -0.00059 0.00023
Br26 0.00079 -0.00047 -0.00002
Br27 0.00094 0.00029 -0.00020
Br28 -0.00009 0.00138 -0.00067
Br29 0.00120 -0.00019 0.00054
Br30 0.00229 -0.00514 0.00485
Br31 0.00003 0.00224 0.00036
Br32 -0.00052 0.00125 -0.00109
Br33 0.00139 0.00341 -0.00100
Br34 -0.01526 -0.01076 -0.06604
Br35 0.00009 0.00054 0.00036
Br36 -0.00063 0.00023 0.00098
Br37 0.00426 0.00286 0.00569
Br38 0.00541 -0.00272 -0.00437
Br39 0.00025 -0.00164 0.00172
Br40 0.00060 -0.00031 0.00132
Br41 -0.00416 -0.00005 0.00217
Br42 -0.00317 -0.00048 0.00133
Y1 -0.00090 0.00056 0.00069
Y2 -0.00075 -0.00343 -0.00127
Y3 -0.00074 0.00101 -0.00204
Y4 0.00026 0.00012 -0.00175
Y5 -0.00044 0.00081 0.00112
Y6 0.00150 -0.00150 -0.00232
Y7 -0.00096 -0.00149 0.00247
Y8 -0.00088 -0.00400 0.00021
Y9 0.00034 0.00016 -0.00299
Y10 0.01562 0.00543 0.03092
Y11 0.00143 0.00125 -0.00188
Y12 -0.00429 0.00499 0.01220
Ag1 0.00044 0.00145 -0.00270
Ag2 -0.00054 -0.00024 0.00096
Au1 -0.00017 0.00009 0.00123
Au2 -0.00123 0.00046 -0.00192

Br34 moved by -0.00167 -0.00175 -0.01480
K1 -0.00078 0.00020 0.00063
K2 0.00000 0.00022 -0.00251
Br1 0.00051 -0.00034 0.00009
Br2 0.00079 -0.00147 -0.00065
Br3 -0.00063 0.00077 -0.00153
Br4 0.00061 0.00121 -0.00110
Br5 -0.00044 -0.00185 -0.00496
Br6 -0.00099 -0.00002 -0.00092
Br7 -0.00018 0.00074 -0.00044
Br8 -0.00055 0.00017 -0.00031
Br9 0.00077 -0.00352 0.00091
Br10 0.00060 -0.00068 -0.00044
Br11 0.00071 -0.00051 0.00115
Br12 0.00098 -0.00024 0.00063
Br13 0.00110 -0.00095 -0.00010
Br14 -0.00014 0.00078 -0.00049
Br15 0.00007 0.00337 -0.00388
Br16 0.00081 -0.00070 0.00017
Br17 0.00110 -0.00190 -0.00409
Br18 -0.00015 0.00069 -0.00034
Br19 -0.00051 0.00037 -0.00134
Br20 -0.00114 -0.00100 -0.00074
Br21 0.00021 0.00090 -0.00026
Br22 -0.00078 0.00037 0.00012
Br23 -0.00025 -0.00072 -0.00020
Br24 0.00024 -0.00072 -0.00064
Br25 0.00043 0.00002 0.00038
Br26 0.00101 -0.00068 0.00151
Br27 -0.00002 -0.00043 0.00054
Br28 -0.00120 0.00033 0.00015
Br29 0.00107 -0.00094 0.00070
Br30 0.00040 0.00219 -0.00432
Br31 -0.00195 -0.00022 0.00027
Br32 -0.00086 0.00132 -0.00074
Br33 -0.00240 -0.00224 -0.00117
Br34 0.01534 0.01173 0.06536
Br35 -0.00028 0.00079 -0.00088
Br36 -0.00021 -0.00015 -0.00094
Br37 -0.00440 -0.00293 -0.00482
Br38 -0.00433 0.00207 0.00400
Br39 -0.00001 -0.00155 0.00056
Br40 0.00108 -0.00058 -0.00066
Br41 0.00525 -0.00187 -0.00225
Br42 0.00165 0.00240 -0.00156
Y1 -0.00073 -0.00020 -0.00078
Y2 0.00180 0.00241 0.00048
Y3 -0.00071 0.00034 0.00085
Y4 0.00031 0.00041 0.00211
Y5 0.00067 -0.00050 -0.00199
Y6 0.00045 -0.00035 0.00178
Y7 -0.00034 -0.00033 -0.00114
Y8 0.00240 0.00193 0.00113
Y9 -0.00085 0.00052 0.00180
Y10 -0.01621 -0.00496 -0.03116
Y11 -0.00219 -0.00069 0.00150
Y12 0.00526 -0.00471 -0.01087
Ag1 0.00018 0.00185 0.00030
Ag2 -0.00019 0.00064 -0.00075
Au1 -0.00018 -0.00021 0.00132
Au2 -0.00217 -0.00056 0.00052

Br35 moved by 0.01500 0.00005 0.00001
K1 0.01281 -0.00338 -0.00886
K2 -0.00015 -0.00072 0.00038
Br1 0.00082 0.00030 0.00085
Br2 0.00518 -0.00213 0.00067
Br3 -0.00092 0.00073 -0.00057
Br4 0.00219 0.00443 0.00006
Br5 -0.00036 0.00113 -0.00093
Br6 -0.00038 0.00025 -0.00055
Br7 -0.00027 0.00095 -0.00075
Br8 0.00034 0.00313 0.00235
Br9 0.00065 -0.00067 0.00081
Br10 0.00063 -0.00025 -0.00011
Br11 0.00065 -0.00008 0.00091
Br12 -0.00022 -0.00113 0.00104
Br13 0.00294 0.00144 -0.00116
Br14 0.00452 0.00422 -0.00317
Br15 0.00062 -0.00070 0.00082
Br16 0.00054 -0.00060 -0.00011
Br17 0.00003 0.00050 -0.00074
Br18 -0.00074 0.00008 -0.00039
Br19 0.00008 0.00064 -0.00050
Br20 -0.00089 -0.00049 -0.00019
Br21 0.00009 0.00085 -0.00015
Br22 -0.00087 0.00033 -0.00053
Br23 0.00034 -0.00011 0.00019
Br24 0.00084 -0.00142 0.00021
Br25 0.00052 -0.00007 0.00055
Br26 0.00086 -0.00048 0.00088
Br27 0.00038 -0.00012 0.00019
Br28 -0.00068 0.00086 -0.00021
Br29 0.00119 -0.00057 0.00062
Br30 0.00133 -0.00133 0.00020
Br31 -0.00089 0.00084 0.00039
Br32 -0.00066 0.00131 -0.00087
Br33 -0.00039 0.00060 -0.00094
Br34 -0.00084 0.00028 -0.00115
Br35 -0.05543 -0.00660 -0.01666
Br36 -0.00196 0.00006 -0.00036
Br37 0.00635 -0.00180 0.00425
Br38 0.00064 -0.00031 -0.00003
Br39 -0.00253 -0.00461 0.00233
Br40 0.00188 0.00019 0.00524
Br41 0.00030 -0.00105 0.00015
Br42 -0.00102 0.00099 0.00008
Y1 0.00087 -0.00077 -0.00105
Y2 0.00012 -0.00019 -0.00015
Y3 0.00331 0.00503 -0.00004
Y4 -0.00183 -0.00139 0.00169
Y5 0.00005 -0.00020 -0.00069
Y6 0.00031 -0.00150 -0.00007
Y7 -0.00054 -0.00107 0.00034
Y8 0.00092 -0.00053 0.00065
Y9 0.02100 0.00418 0.01578
Y10 -0.00071 0.00029 0.00049
Y11 0.00114 -0.00057 -0.00129
Y12 0.00086 0.00012 0.00019
Ag1 -0.00081 0.00107 -0.00065
Ag2 -0.00029 0.00024 -0.00002
Au1 -0.00021 -0.00008 0.00126
Au2 -0.00174 -0.00013 -0.00068

Br35 moved by -0.01500 -0.00005 -0.00001
K1 -0.01262 0.00445 0.00924
K2 -0.00015 -0.00089 0.00041
Br1 0.00023 -0.00057 0.00071
Br2 -0.00473 -0.00065 -0.00034
Br3 -0.00115 0.00062 -0.00049
Br4 -0.00170 -0.00234 -0.00099
Br5 -0.00040 0.00130 -0.00101
Br6 -0.00143 0.00047 0.00027
Br7 -0.00016 0.00077 -0.00115
Br8 -0.00088 -0.00290 -0.00255
Br9 0.00065 -0.00053 0.00077
Br10 0.00051 -0.00014 0.00087
Br11 0.00068 -0.00067 0.00073
Br12 0.00196 0.00051 0.00064
Br13 -0.00121 -0.00361 0.00163
Br14 -0.00520 -0.00293 0.00292
Br15 -0.00032 -0.00064 0.00117
Br16 0.00093 -0.00088 -0.00047
Br17 -0.00119 0.00061 -0.00003
Br18 0.00005 0.00061 -0.00069
Br19 -0.00071 0.00017 -0.00076
Br20 -0.00129 -0.00045 0.00007
Br21 -0.00002 0.00034 -0.00034
Br22 -0.00078 0.00016 -0.00087
Br23 -0.00062 -0.00131 0.00057
Br24 -0.00007 0.00100 0.00026
Br25 0.00046 -0.00051 0.00006
Br26 0.00095 -0.00067 0.00061
Br27 0.00054 0.00000 0.00013
Br28 -0.00061 0.00084 -0.00032
Br29 0.00108 -0.00055 0.00063
Br30 0.00133 -0.00151 0.00021
Br31 -0.00104 0.00116 0.00024
Br32 -0.00071 0.00125 -0.00096
Br33 -0.00060 0.00060 -0.00125
Br34 -0.00105 0.00024 -0.00150
Br35 0.05615 0.00810 0.01666
Br36 0.00112 0.00003 0.00043
Br37 -0.00618 0.00170 -0.00315
Br38 0.00041 -0.00035 -0.00040
Br39 0.00280 0.00139 -0.00001
Br40 -0.00023 -0.00108 -0.00461
Br41 0.00078 -0.00086 -0.00025
Br42 -0.00050 0.00094 -0.00030
Y1 -0.00249 0.00112 0.00099
Y2 0.00093 -0.00083 -0.00067
Y3 -0.00481 -0.00371 -0.00113
Y4 0.00241 0.00188 -0.00134
Y5 0.00018 0.00052 -0.00020
Y6 0.00163 -0.00035 -0.00049
Y7 -0.00077 -0.00075 0.00101
Y8 0.00059 -0.00157 0.00071
Y9 -0.02217 -0.00377 -0.01806
Y10 0.00158 0.00076 0.00147
Y11 -0.00191 0.00113 0.00089
Y12 0.00061 -0.00003 0.00098
Ag1 0.00143 0.00224 -0.00177
Ag2 -0.00044 0.00016 0.00022
Au1 -0.00014 -0.00004 0.00129
Au2 -0.00167 0.00004 -0.00070

Br35 moved by 0.00374 0.01453 0.00002
K1 -0.00060 0.00139 0.00124
K2 -0.00003 -0.00072 0.00028
Br1 0.00085 0.00030 0.00087
Br2 0.00244 -0.00304 -0.00012
Br3 -0.00115 0.00099 -0.00052
Br4 0.00416 0.00526 0.00116
Br5 -0.00046 0.00097 -0.00100
Br6 -0.00038 0.00018 -0.00069
Br7 -0.00003 0.00127 -0.00058
Br8 0.00152 0.00358 0.00392
Br9 0.00058 -0.00078 0.00074
Br10 0.00076 -0.00035 -0.00028
Br11 0.00099 0.00035 0.00116
Br12 -0.00116 0.00328 0.00345
Br13 0.00538 0.00555 -0.00318
Br14 0.00433 0.00183 -0.00265
Br15 0.00032 -0.00112 0.00101
Br16 0.00042 -0.00042 0.00020
Br17 -0.00024 0.00034 -0.00082
Br18 -0.00069 -0.00027 -0.00019
Br19 0.00020 0.00110 -0.00039
Br20 -0.00130 -0.00016 -0.00001
Br21 0.00026 0.00106 -0.00015
Br22 -0.00079 0.00040 -0.00072
Br23 0.00052 0.00014 0.00024
Br24 -0.00154 0.00344 0.00025
Br25 0.00075 0.00013 0.00077
Br26 0.00098 -0.00040 0.00074
Br27 0.00032 0.00140 -0.00108
Br28 -0.00061 0.00121 -0.00038
Br29 0.00116 -0.00053 0.00059
Br30 0.00137 -0.00127 0.00011
Br31 -0.00090 0.00082 0.00034
Br32 -0.00070 0.00155 -0.00097
Br33 -0.00054 0.00060 -0.00122
Br34 -0.00096 0.00016 -0.00139
Br35 -0.02137 -0.07455 0.00948
Br36 -0.00080 0.00120 0.00451
Br37 -0.00001 -0.00048 0.00041
Br38 0.00069 -0.00045 -0.00013
Br39 -0.00390 -0.00165 -0.00557
Br40 0.00177 0.00017 0.00443
Br41 0.00034 -0.00131 0.00026
Br42 -0.00114 0.00094 0.00035
Y1 -0.00009 -0.00147 -0.00339
Y2 0.00019 0.00006 0.00022
Y3 0.00828 0.04674 -0.01229
Y4 -0.00326 -0.00069 0.00211
Y5 -0.00024 -0.00056 -0.00043
Y6 0.00148 -0.00268 -0.00094
Y7 -0.00123 -0.00222 0.00065
Y8 0.00156 -0.00149 0.00120
Y9 0.00472 0.00740 -0.00053
Y10 -0.00002 0.00139 0.00139
Y11 -0.00018 -0.00057 -0.00259
Y12 0.00095 0.00047 0.00025
Ag1 -0.00086 0.00171 -0.00081
Ag2 -0.00033 0.00024 -0.00002
Au1 -0.00008 -0.00014 0.00128
Au2 -0.00173 -0.00031 -0.00053

Br35 moved by -0.00374 -0.01453 -0.00002
K1 0.00129 -0.00052 -0.00136
K2 -0.00027 -0.00089 0.00052
Br1 0.00020 -0.00057 0.00069
Br2 -0.00183 0.00024 0.00048
Br3 -0.00092 0.00037 -0.00053
Br4 -0.00375 -0.00320 -0.00213
Br5 -0.00030 0.00146 -0.00095
Br6 -0.00142 0.00053 0.00041
Br7 -0.00040 0.00045 -0.00132
Br8 -0.00202 -0.00331 -0.00406
Br9 0.00073 -0.00042 0.00084
Br10 0.00038 -0.00004 0.00103
Br11 0.00034 -0.00109 0.00049
Br12 0.00285 -0.00383 -0.00173
Br13 -0.00355 -0.00756 0.00357
Br14 -0.00504 -0.00065 0.00244
Br15 -0.00001 -0.00022 0.00098
Br16 0.00104 -0.00106 -0.00077
Br17 -0.00093 0.00077 0.00005
Br18 0.00000 0.00095 -0.00089
Br19 -0.00082 -0.00030 -0.00086
Br20 -0.00089 -0.00078 -0.00010
Br21 -0.00020 0.00014 -0.00033
Br22 -0.00086 0.00009 -0.00068
Br23 -0.00080 -0.00155 0.00052
Br24 0.00237 -0.00399 0.00021
Br25 0.00022 -0.00070 -0.00015
Br26 0.00082 -0.00076 0.00075
Br27 0.00061 -0.00154 0.00143
Br28 -0.00068 0.00050 -0.00015
Br29 0.00111 -0.00059 0.00066
Br30 0.00130 -0.00158 0.00030
Br31 -0.00104 0.00119 0.00029
Br32 -0.00068 0.00101 -0.00086
Br33 -0.00045 0.00059 -0.00097
Br34 -0.00093 0.00036 -0.00126
Br35 0.02029 0.07266 -0.00871
Br36 -0.00003 -0.00110 -0.00446
Br37 -0.00009 0.00045 0.00053
Br38 0.00037 -0.00021 -0.00029
Br39 0.00409 -0.00158 0.00780
Br40 -0.00009 -0.00106 -0.00372
Br41 0.00073 -0.00061 -0.00035
Br42 -0.00038 0.00099 -0.00057
Y1 -0.00153 0.00182 0.00329
Y2 0.00086 -0.00107 -0.00105
Y3 -0.00888 -0.04216 0.01010
Y4 0.00378 0.00123 -0.00173
Y5 0.00046 0.00087 -0.00047
Y6 0.00046 0.00081 0.00039
Y7 -0.00009 0.00039 0.00069
Y8 -0.00005 -0.00064 0.00016
Y9 -0.00533 -0.00670 -0.00085
Y10 0.00089 -0.00033 0.00059
Y11 -0.00057 0.00112 0.00217
Y12 0.00052 -0.00039 0.00092
Ag1 0.00149 0.00157 -0.00162
Ag2 -0.00040 0.00016 0.00022
Au1 -0.00027 0.00002 0.00127
Au2 -0.00169 0.00022 -0.00085

Br35 moved by 0.00167 0.00175 0.01480
K1 -0.00768 0.00354 0.00661
K2 0.00000 -0.00091 -0.00003
Br1 0.00078 0.00004 0.00049
Br2 0.00253 -0.00227 -0.00171
Br3 -0.00079 0.00058 -0.00065
Br4 0.00172 0.00378 -0.00168
Br5 -0.00031 0.00115 -0.00067
Br6 -0.00070 0.00027 -0.00012
Br7 -0.00018 0.00091 -0.00052
Br8 0.00103 0.00358 0.00093
Br9 0.00068 -0.00066 0.00109
Br10 0.00050 -0.00017 0.00031
Br11 0.00072 -0.00001 0.00097
Br12 0.00049 0.00162 0.00061
Br13 0.00109 -0.00068 0.00026
Br14 -0.00106 -0.00010 -0.00029
Br15 -0.00020 -0.00061 0.00113
Br16 0.00050 -0.00045 0.00010
Br17 -0.00059 0.00023 -0.00059
Br18 -0.00034 0.00077 -0.00009
Br19 -0.00039 0.00032 -0.00100
Br20 -0.00097 -0.00063 -0.00053
Br21 0.00034 0.00108 0.00009
Br22 -0.00088 0.00040 -0.00006
Br23 -0.00021 -0.00067 0.00008
Br24 0.00062 -0.00025 -0.00043
Br25 0.00085 0.00016 0.00116
Br26 0.00081 -0.00041 0.00131
Br27 0.00066 -0.00189 0.00179
Br28 -0.00065 0.00071 -0.00017
Br29 0.00117 -0.00062 0.00070
Br30 0.00131 -0.00131 0.00024
Br31 -0.00106 0.00092 0.00071
Br32 -0.00059 0.00117 -0.00074
Br33 -0.00043 0.00052 -0.00080
Br34 -0.00098 0.00039 -0.00071
Br35 -0.02267 0.00499 -0.06149
Br36 -0.00089 0.00303 0.00688
Br37 0.00399 -0.00127 0.00251
Br38 0.00056 -0.00018 0.00047
Br39 0.00127 -0.00883 0.00661
Br40 0.00178 0.00032 0.00559
Br41 0.00006 -0.00116 0.00048
Br42 -0.00133 0.00095 0.00058
Y1 -0.00015 -0.00165 -0.00154
Y2 0.00042 -0.00035 -0.00107
Y3 -0.00167 -0.00960 0.01000
Y4 0.00009 0.00040 0.00098
Y5 -0.00003 -0.00029 -0.00151
Y6 0.00051 -0.00095 0.00104
Y7 -0.00025 -0.00039 -0.00052
Y8 0.00033 0.00004 0.00095
Y9 0.02142 0.00333 0.02741
Y10 0.00012 0.00039 -0.00048
Y11 0.00006 -0.00104 -0.00349
Y12 0.00120 0.00012 -0.00099
Ag1 -0.00028 0.00158 -0.00033
Ag2 -0.00027 0.00021 -0.00037
Au1 -0.00033 -0.00002 0.00123
Au2 -0.00173 -0.00009 -0.00069

Br35 moved by -0.00167 -0.00175 -0.01480
K1 0.00802 -0.00258 -0.00655
K2 -0.00029 -0.00070 0.00082
Br1 0.00026 -0.00031 0.00107
Br2 -0.00197 -0.00052 0.00208
Br3 -0.00128 0.00078 -0.00040
Br4 -0.00122 -0.00166 0.00078
Br5 -0.00045 0.00128 -0.00127
Br6 -0.00111 0.00044 -0.00014
Br7 -0.00024 0.00081 -0.00138
Br8 -0.00154 -0.00332 -0.00115
Br9 0.00063 -0.00054 0.00049
Br10 0.00064 -0.00021 0.00046
Br11 0.00061 -0.00074 0.00067
Br12 0.00125 -0.00225 0.00104
Br13 0.00061 -0.00151 0.00022
Br14 0.00025 0.00127 0.00013
Br15 0.00049 -0.00072 0.00087
Br16 0.00097 -0.00102 -0.00068
Br17 -0.00058 0.00088 -0.00017
Br18 -0.00035 -0.00007 -0.00099
Br19 -0.00024 0.00048 -0.00026
Br20 -0.00121 -0.00032 0.00041
Br21 -0.00028 0.00011 -0.00057
Br22 -0.00077 0.00009 -0.00134
Br23 -0.00008 -0.00075 0.00069
Br24 0.00015 -0.00015 0.00089
Br25 0.00013 -0.00074 -0.00055
Br26 0.00099 -0.00074 0.00018
Br27 0.00026 0.00171 -0.00141
Br28 -0.00064 0.00100 -0.00036
Br29 0.00110 -0.00050 0.00054
Br30 0.00136 -0.00153 0.00017
Br31 -0.00088 0.00109 -0.00007
Br32 -0.00079 0.00139 -0.00109
Br33 -0.00056 0.00067 -0.00139
Br34 -0.00091 0.00013 -0.00193
Br35 0.02435 -0.00320 0.06235
Br36 0.00007 -0.00304 -0.00702
Br37 -0.00398 0.00121 -0.00154
Br38 0.00050 -0.00047 -0.00090
Br39 -0.00107 0.00578 -0.00443
Br40 -0.00011 -0.00121 -0.00498
Br41 0.00102 -0.00075 -0.00057
Br42 -0.00019 0.00097 -0.00080
Y1 -0.00148 0.00200 0.00149
Y2 0.00064 -0.00067 0.00023
Y3 0.00021 0.01084 -0.01102
Y4 0.00051 0.00014 -0.00066
Y5 0.00026 0.00061 0.00061
Y6 0.00144 -0.00090 -0.00159
Y7 -0.00106 -0.00142 0.00187
Y8 0.00116 -0.00213 0.00041
Y9 -0.02354 -0.00303 -0.03005
Y10 0.00075 0.00067 0.00244
Y11 -0.00082 0.00161 0.00311
Y12 0.00026 -0.00004 0.00215
Ag1 0.00090 0.00172 -0.00209
Ag2 -0.00046 0.00019 0.00057
Au1 -0.00002 -0.00010 0.00131
Au2 -0.00168 0.00000 -0.00070

Br36 moved by 0.01500 0.00005 0.00001
K1 0.00058 0.00053 0.00031
K2 -0.00022 -0.00077 0.00044
Br1 0.00257 -0.00017 0.00175
Br2 0.00477 -0.00373 -0.00248
Br3 -0.00075 0.00052 -0.00059
Br4 0.00273 0.00311 -0.00320
Br5 0.00048 0.00204 -0.00160
Br6 -0.00054 0.00009 -0.00021
Br7 -0.00025 0.00090 -0.00097
Br8 -0.00036 0.00013 -0.00008
Br9 0.00069 -0.00042 0.00067
Br10 0.00053 -0.00023 0.00028
Br11 0.00063 -0.00036 0.00080
Br12 0.00075 -0.00029 0.00085
Br13 0.00059 -0.00106 0.00032
Br14 -0.00046 0.00084 0.00003
Br15 0.00027 -0.00063 0.00077
Br16 0.00077 -0.00075 -0.00026
Br17 -0.00036 0.00046 -0.00084
Br18 -0.00040 0.00027 -0.00052
Br19 -0.00019 0.00017 -0.00037
Br20 -0.00086 -0.00049 0.00015
Br21 0.00128 0.00281 0.00090
Br22 -0.00096 0.00042 -0.00054
Br23 0.00037 -0.00290 0.00095
Br24 0.00089 -0.00033 0.00116
Br25 0.00266 0.00092 0.00232
Br26 0.00095 -0.00035 0.00095
Br27 0.00030 -0.00002 0.00030
Br28 -0.00075 0.00081 -0.00011
Br29 0.00130 -0.00053 0.00059
Br30 0.00150 -0.00138 0.00011
Br31 -0.00071 0.00084 0.00029
Br32 -0.00052 0.00146 -0.00093
Br33 -0.00039 0.00069 -0.00109
Br34 -0.00075 0.00021 -0.00155
Br35 -0.00163 0.00066 -0.00057
Br36 -0.07774 0.01355 -0.01587
Br37 0.00005 0.00012 0.00047
Br38 0.00056 -0.00031 -0.00056
Br39 -0.00091 -0.00365 0.00066
Br40 0.00816 -0.00222 0.00351
Br41 -0.00076 -0.00127 -0.00020
Br42 -0.00140 0.00073 -0.00304
Y1 -0.00072 0.00017 -0.00002
Y2 -0.00034 -0.00099 -0.00024
Y3 0.00017 0.00016 -0.00064
Y4 0.00048 0.00118 -0.00011
Y5 -0.00081 -0.00110 -0.00065
Y6 -0.00063 -0.00012 -0.00122
Y7 -0.00038 -0.00105 0.00049
Y8 0.00045 -0.00130 -0.00011
Y9 0.03479 -0.01144 -0.01358
Y10 -0.00012 0.00047 0.00134
Y11 0.02726 0.00320 0.03021
Y12 0.00052 -0.00100 0.00215
Ag1 -0.00063 0.00121 -0.00120
Ag2 -0.00035 0.00021 0.00009
Au1 -0.00030 0.00000 0.00124
Au2 -0.00187 -0.00004 -0.00071

Br36 moved by -0.01500 -0.00005 -0.00001
K1 0.00004 0.00037 -0.00038
K2 -0.00008 -0.00084 0.00036
Br1 -0.00144 -0.00012 -0.00015
Br2 -0.00426 0.00094 0.00284
Br3 -0.00132 0.00082 -0.00047
Br4 -0.00222 -0.00099 0.00232
Br5 -0.00122 0.00041 -0.00038
Br6 -0.00127 0.00063 -0.00007
Br7 -0.00017 0.00082 -0.00093
Br8 -0.00019 0.00006 -0.00014
Br9 0.00061 -0.00078 0.00091
Br10 0.00060 -0.00016 0.00048
Br11 0.00070 -0.00039 0.00085
Br12 0.00099 -0.00032 0.00083
Br13 0.00115 -0.00107 0.00014
Br14 -0.00032 0.00036 -0.00020
Br15 0.00003 -0.00071 0.00122
Br16 0.00070 -0.00073 -0.00032
Br17 -0.00080 0.00065 0.00007
Br18 -0.00029 0.00042 -0.00056
Br19 -0.00044 0.00064 -0.00089
Br20 -0.00132 -0.00045 -0.00027
Br21 -0.00120 -0.00161 -0.00138
Br22 -0.00069 0.00007 -0.00086
Br23 -0.00066 0.00146 -0.00019
Br24 -0.00013 -0.00008 -0.00069
Br25 -0.00167 -0.00147 -0.00167
Br26 0.00085 -0.00080 0.00055
Br27 0.00063 -0.00011 0.00003
Br28 -0.00054 0.00090 -0.00041
Br29 0.00098 -0.00059 0.00065
Br30 0.00117 -0.00147 0.00029
Br31 -0.00122 0.00117 0.00035
Br32 -0.00085 0.00112 -0.00090
Br33 -0.00061 0.00051 -0.00110
Br34 -0.00114 0.00031 -0.00110
Br35 0.00145 0.00065 0.00003
Br36 0.07885 -0.01422 0.01582
Br37 -0.00012 -0.00015 0.00049
Br38 0.00050 -0.00035 0.00014
Br39 0.00116 0.00043 0.00161
Br40 -0.00668 0.00138 -0.00293
Br41 0.00182 -0.00067 0.00016
Br42 -0.00015 0.00119 0.00280
Y1 -0.00092 0.00018 -0.00005
Y2 0.00139 -0.00005 -0.00058
Y3 -0.00161 0.00118 -0.00054
Y4 0.00011 -0.00066 0.00046
Y5 0.00101 0.00140 -0.00025
Y6 0.00256 -0.00170 0.00065
Y7 -0.00093 -0.00078 0.00085
Y8 0.00105 -0.00080 0.00146
Y9 -0.03686 0.01305 0.01359
Y10 0.00100 0.00059 0.00062
Y11 -0.02824 -0.00280 -0.03171
Y12 0.00098 0.00108 -0.00098
Ag1 0.00124 0.00209 -0.00123
Ag2 -0.00038 0.00018 0.00011
Au1 -0.00005 -0.00012 0.00131
Au2 -0.00155 -0.00005 -0.00068

Br36 moved by 0.00374 0.01453 0.00002
K1 0.00048 0.00050 -0.00036
K2 -0.00013 -0.00081 0.00030
Br1 0.00071 -0.00023 0.00080
Br2 -0.00074 -0.00054 0.00088
Br3 -0.00113 0.00079 -0.00072
Br4 0.00230 0.00028 -0.00218
Br5 -0.00012 0.00136 -0.00131
Br6 -0.00090 0.00042 -0.00030
Br7 -0.00017 0.00099 -0.00083
Br8 -0.00019 0.00031 0.00033
Br9 0.00061 -0.00068 0.00078
Br10 0.00052 -0.00019 0.00025
Br11 0.00074 -0.00024 0.00097
Br12 0.00084 -0.00004 0.00128
Br13 0.00121 -0.00070 0.00007
Br14 -0.00003 0.00097 -0.00024
Br15 0.00008 -0.00075 0.00117
Br16 0.00069 -0.00063 -0.00014
Br17 -0.00057 0.00045 -0.00036
Br18 -0.00037 0.00032 -0.00037
Br19 -0.00027 0.00051 -0.00076
Br20 -0.00106 -0.00046 -0.00005
Br21 0.00346 0.00383 0.00264
Br22 -0.00088 0.00046 -0.00029
Br23 -0.00107 0.00195 0.00003
Br24 0.00041 0.00000 -0.00003
Br25 0.00200 0.00101 0.00193
Br26 0.00106 -0.00024 0.00128
Br27 0.00039 -0.00016 0.00031
Br28 -0.00072 0.00086 -0.00016
Br29 0.00118 -0.00049 0.00056
Br30 0.00157 -0.00140 0.00005
Br31 -0.00092 0.00103 0.00032
Br32 -0.00045 0.00167 -0.00089
Br33 -0.00047 0.00056 -0.00091
Br34 -0.00093 0.00020 -0.00118
Br35 -0.00048 0.00181 0.00252
Br36 -0.00655 -0.02044 -0.01922
Br37 0.00001 -0.00009 0.00063
Br38 0.00057 -0.00041 -0.00008
Br39 -0.00131 0.00425 0.00346
Br40 0.00088 -0.00245 -0.00081
Br41 0.00001 -0.00120 -0.00235
Br42 -0.00201 0.00055 0.00197
Y1 -0.00079 -0.00016 -0.00065
Y2 0.00044 -0.00071 -0.00011
Y3 -0.00238 -0.00063 -0.00212
Y4 -0.00011 -0.00065 0.00080
Y5 -0.00154 -0.00117 -0.00183
Y6 0.00093 -0.00058 0.00009
Y7 -0.00059 -0.00116 0.00000
Y8 0.00070 -0.00090 0.00028
Y9 -0.00157 0.00415 0.00173
Y10 0.00040 0.00068 0.00047
Y11 0.00772 0.00469 0.01220
Y12 0.00059 0.00139 0.00060
Ag1 0.00013 0.00218 -0.00127
Ag2 -0.00037 0.00010 0.00002
Au1 -0.00015 -0.00006 0.00131
Au2 -0.00170 -0.00012 -0.00052

Br36 moved by -0.00374 -0.01453 -0.00002
K1 0.00014 0.00039 0.00029
K2 -0.00016 -0.00081 0.00049
Br1 0.00034 -0.00004 0.00076
Br2 0.00134 -0.00228 -0.00055
Br3 -0.00095 0.00056 -0.00033
Br4 -0.00182 0.00186 0.00129
Br5 -0.00063 0.00108 -0.00065
Br6 -0.00091 0.00029 0.00002
Br7 -0.00026 0.00073 -0.00107
Br8 -0.00036 -0.00011 -0.00054
Br9 0.00070 -0.00052 0.00080
Br10 0.00062 -0.00020 0.00051
Br11 0.00059 -0.00050 0.00067
Br12 0.00090 -0.00057 0.00040
Br13 0.00054 -0.00143 0.00037
Br14 -0.00074 0.00023 0.00006
Br15 0.00022 -0.00059 0.00082
Br16 0.00078 -0.00084 -0.00044
Br17 -0.00059 0.00066 -0.00041
Br18 -0.00032 0.00037 -0.00071
Br19 -0.00035 0.00029 -0.00050
Br20 -0.00112 -0.00048 -0.00007
Br21 -0.00348 -0.00271 -0.00320
Br22 -0.00077 0.00003 -0.00112
Br23 0.00083 -0.00347 0.00073
Br24 0.00036 -0.00042 0.00051
Br25 -0.00100 -0.00157 -0.00129
Br26 0.00074 -0.00091 0.00021
Br27 0.00053 0.00003 0.00002
Br28 -0.00057 0.00085 -0.00037
Br29 0.00109 -0.00064 0.00068
Br30 0.00110 -0.00144 0.00035
Br31 -0.00101 0.00098 0.00032
Br32 -0.00093 0.00090 -0.00094
Br33 -0.00053 0.00063 -0.00128
Br34 -0.00096 0.00031 -0.00146
Br35 0.00028 -0.00049 -0.00302
Br36 0.00550 0.02049 0.01928
Br37 -0.00008 0.00006 0.00032
Br38 0.00049 -0.00024 -0.00035
Br39 0.00148 -0.00729 -0.00113
Br40 0.00083 0.00156 0.00150
Br41 0.00106 -0.00071 0.00223
Br42 0.00048 0.00138 -0.00219
Y1 -0.00085 0.00051 0.00058
Y2 0.00061 -0.00031 -0.00072
Y3 0.00091 0.00199 0.00092
Y4 0.00068 0.00117 -0.00045
Y5 0.00176 0.00148 0.00095
Y6 0.00102 -0.00127 -0.00064
Y7 -0.00073 -0.00067 0.00135
Y8 0.00080 -0.00120 0.00107
Y9 0.00122 -0.00358 -0.00299
Y10 0.00047 0.00038 0.00149
Y11 -0.00837 -0.00398 -0.01258
Y12 0.00088 -0.00131 0.00056
Ag1 0.00049 0.00112 -0.00116
Ag2 -0.00036 0.00030 0.00018
Au1 -0.00020 -0.00007 0.00124
Au2 -0.00171 0.00003 -0.00086

Br36 moved by 0.00167 0.00175 0.01480
K1 0.00061 0.00025 -0.00118
K2 -0.00012 -0.00074 -0.00008
Br1 0.00081 -0.00076 0.00066
Br2 -0.00372 0.00100 0.00304
Br3 -0.00089 0.00064 -0.00109
Br4 -0.00350 -0.00110 0.00169
Br5 -0.00102 0.00078 -0.00129
Br6 -0.00082 0.00012 -0.00099
Br7 -0.00010 0.00083 -0.00035
Br8 -0.00016 0.00061 0.00079
Br9 0.00014 -0.00115 0.00078
Br10 0.00047 -0.00033 -0.00041
Br11 0.00083 -0.00031 0.00146
Br12 0.00082 0.00027 0.00162
Br13 0.00135 -0.00049 -0.00012
Br14 0.00008 0.00126 -0.00039
Br15 -0.00009 -0.00079 0.00168
Br16 0.00065 -0.00060 0.00021
Br17 -0.00098 0.00083 0.00070
Br18 -0.00040 0.00015 0.00011
Br19 -0.00033 0.00043 -0.00095
Br20 -0.00117 -0.00049 0.00022
Br21 0.00292 0.00467 0.00036
Br22 -0.00086 0.00074 0.00016
Br23 -0.00024 -0.00061 -0.00024
Br24 0.00119 -0.00067 0.00177
Br25 0.00596 0.00327 0.00671
Br26 0.00112 0.00007 0.00164
Br27 0.00012 -0.00030 0.00071
Br28 -0.00094 0.00068 0.00025
Br29 0.00116 -0.00053 0.00045
Br30 0.00171 -0.00121 -0.00024
Br31 -0.00081 0.00081 0.00027
Br32 -0.00032 0.00179 -0.00098
Br33 -0.00032 0.00066 -0.00022
Br34 -0.00126 0.00045 -0.00035
Br35 -0.00069 0.00554 0.00660
Br36 -0.02182 -0.01666 -0.07932
Br37 0.00012 -0.00005 0.00114
Br38 0.00023 -0.00006 0.00109
Br39 -0.00025 0.00195 0.00106
Br40 0.00506 -0.00285 -0.00419
Br41 -0.00079 -0.00448 0.00447
Br42 -0.00429 0.00203 0.00593
Y1 -0.00065 -0.00009 -0.00206
Y2 0.00056 0.00004 0.00092
Y3 -0.00230 -0.00277 -0.00132
Y4 -0.00011 -0.00035 0.00199
Y5 -0.00231 -0.00338 -0.00082
Y6 0.00025 0.00034 0.00062
Y7 -0.00040 -0.00106 -0.00153
Y8 0.00052 -0.00103 -0.00163
Y9 -0.00408 0.00302 0.00917
Y10 0.00112 -0.00002 -0.00164
Y11 0.02490 0.00609 0.04545
Y12 0.00414 0.00186 -0.00142
Ag1 0.00118 0.00168 -0.00191
Ag2 -0.00047 0.00033 -0.00026
Au1 -0.00019 -0.00002 0.00142
Au2 -0.00162 -0.00024 -0.00017

Br36 moved by -0.00167 -0.00175 -0.01480
K1 0.00002 0.00064 0.00111
K2 -0.00017 -0.00087 0.00088
Br1 0.00024 0.00049 0.00089
Br2 0.00430 -0.00381 -0.00268
Br3 -0.00118 0.00071 0.00004
Br4 0.00399 0.00323 -0.00261
Br5 0.00026 0.00164 -0.00064
Br6 -0.00098 0.00060 0.00071
Br7 -0.00032 0.00089 -0.00156
Br8 -0.00038 -0.00041 -0.00102
Br9 0.00117 -0.00005 0.00081
Br10 0.00067 -0.00006 0.00118
Br11 0.00050 -0.00043 0.00018
Br12 0.00092 -0.00087 0.00006
Br13 0.00040 -0.00164 0.00056
Br14 -0.00086 -0.00007 0.00021
Br15 0.00039 -0.00054 0.00031
Br16 0.00082 -0.00087 -0.00079
Br17 -0.00018 0.00028 -0.00147
Br18 -0.00028 0.00055 -0.00119
Br19 -0.00030 0.00038 -0.00031
Br20 -0.00101 -0.00045 -0.00035
Br21 -0.00287 -0.00351 -0.00082
Br22 -0.00078 -0.00025 -0.00157
Br23 -0.00006 -0.00078 0.00100
Br24 -0.00041 0.00023 -0.00127
Br25 -0.00506 -0.00390 -0.00620
Br26 0.00068 -0.00122 -0.00015
Br27 0.00080 0.00017 -0.00038
Br28 -0.00035 0.00102 -0.00077
Br29 0.00111 -0.00059 0.00080
Br30 0.00095 -0.00164 0.00065
Br31 -0.00113 0.00120 0.00037
Br32 -0.00106 0.00077 -0.00085
Br33 -0.00068 0.00054 -0.00197
Br34 -0.00063 0.00007 -0.00230
Br35 0.00046 -0.00408 -0.00690
Br36 0.02354 0.01704 0.08229
Br37 -0.00019 0.00002 -0.00019
Br38 0.00083 -0.00060 -0.00152
Br39 0.00048 -0.00518 0.00118
Br40 -0.00337 0.00197 0.00491
Br41 0.00187 0.00264 -0.00463
Br42 0.00284 -0.00016 -0.00630
Y1 -0.00099 0.00043 0.00199
Y2 0.00050 -0.00105 -0.00177
Y3 0.00084 0.00410 0.00018
Y4 0.00068 0.00087 -0.00164
Y5 0.00256 0.00374 -0.00010
Y6 0.00170 -0.00219 -0.00115
Y7 -0.00092 -0.00076 0.00289
Y8 0.00097 -0.00107 0.00300
Y9 0.00313 -0.00216 -0.01026
Y10 -0.00025 0.00108 0.00362
Y11 -0.02775 -0.00603 -0.04887
Y12 -0.00270 -0.00179 0.00256
Ag1 -0.00057 0.00162 -0.00051
Ag2 -0.00026 0.00007 0.00046
Au1 -0.00016 -0.00010 0.00113
Au2 -0.00179 0.00015 -0.00122

Br37 moved by 0.01500 0.00005 0.00001
K1 -0.00078 0.00021 0.00035
K2 -0.00031 -0.00140 0.00023
Br1 -0.00031 -0.00114 -0.00030
Br2 0.00116 -0.00101 -0.00040
Br3 -0.00122 0.00076 -0.00034
Br4 0.00060 0.00104 -0.00067
Br5 -0.00035 0.00140 -0.00076
Br6 -0.00095 0.00043 -0.00001
Br7 0.00026 0.00135 -0.00117
Br8 0.00011 -0.00090 -0.00021
Br9 0.00063 -0.00034 0.00086
Br10 0.00053 -0.00012 0.00053
Br11 0.00102 -0.00020 0.00097
Br12 0.00104 -0.00031 0.00074
Br13 0.00085 -0.00103 0.00027
Br14 -0.00043 0.00052 -0.00006
Br15 0.00305 0.00379 0.00210
Br16 0.00088 -0.00068 -0.00035
Br17 0.00805 -0.00186 0.00303
Br18 -0.00008 0.00058 -0.00060
Br19 -0.00043 0.00066 -0.00060
Br20 -0.00248 -0.00156 0.00051
Br21 0.00005 0.00055 -0.00021
Br22 -0.00074 0.00017 -0.00117
Br23 -0.00020 -0.00063 0.00059
Br24 0.00139 0.00312 0.00283
Br25 0.00051 -0.00035 0.00034
Br26 0.00145 -0.00072 0.00052
Br27 0.00514 0.00291 -0.00307
Br28 0.00121 0.00331 -0.00206
Br29 0.00113 -0.00052 0.00063
Br30 0.00141 -0.00152 0.00022
Br31 -0.00089 0.00115 0.00040
Br32 -0.00064 0.00125 -0.00092
Br33 -0.00316 -0.00155 -0.00117
Br34 0.00047 0.00157 0.00277
Br35 0.00606 -0.00088 0.00319
Br36 -0.00033 0.00007 0.00017
Br37 -0.04752 -0.01731 -0.02952
Br38 -0.00079 -0.00004 -0.00012
Br39 0.00026 -0.00165 0.00134
Br40 0.00091 -0.00044 0.00053
Br41 0.00030 -0.00092 0.00012
Br42 -0.00095 0.00086 0.00006
Y1 -0.00133 -0.00017 0.00015
Y2 0.00056 -0.00083 -0.00065
Y3 -0.00059 0.00110 -0.00055
Y4 0.00045 0.00010 -0.00012
Y5 -0.00028 0.00038 -0.00037
Y6 0.00275 -0.00151 -0.00145
Y7 -0.00284 -0.00237 0.00221
Y8 0.00593 0.00722 -0.00054
Y9 -0.00135 0.00014 -0.00099
Y10 0.01998 0.00547 0.02452
Y11 -0.00028 0.00033 -0.00053
Y12 0.00201 -0.00059 -0.00044
Ag1 0.00148 0.00191 -0.00144
Ag2 -0.00051 0.00016 0.00016
Au1 -0.00019 -0.00003 0.00126
Au2 -0.00170 0.00005 -0.00082

Br37 moved by -0.01500 -0.00005 -0.00001
K1 0.00140 0.00068 -0.00042
K2 0.00002 -0.00022 0.00056
Br1 0.00135 0.00085 0.00185
Br2 -0.00059 -0.00178 0.00074
Br3 -0.00086 0.00059 -0.00071
Br4 -0.00009 0.00110 -0.00023
Br5 -0.00041 0.00103 -0.00118
Br6 -0.00085 0.00028 -0.00026
Br7 -0.00069 0.00036 -0.00073
Br8 -0.00066 0.00110 -0.00001
Br9 0.00067 -0.00086 0.00072
Br10 0.00061 -0.00027 0.00023
Br11 0.00031 -0.00055 0.00067
Br12 0.00071 -0.00030 0.00095
Br13 0.00090 -0.00110 0.00018
Br14 -0.00035 0.00067 -0.00011
Br15 -0.00272 -0.00505 -0.00007
Br16 0.00059 -0.00080 -0.00023
Br17 -0.00899 0.00291 -0.00368
Br18 -0.00060 0.00011 -0.00048
Br19 -0.00019 0.00015 -0.00065
Br20 0.00030 0.00063 -0.00062
Br21 0.00001 0.00064 -0.00027
Br22 -0.00091 0.00031 -0.00023
Br23 -0.00008 -0.00079 0.00017
Br24 -0.00063 -0.00359 -0.00238
Br25 0.00047 -0.00022 0.00027
Br26 0.00036 -0.00043 0.00098
Br27 -0.00430 -0.00312 0.00347
Br28 -0.00249 -0.00157 0.00150
Br29 0.00113 -0.00060 0.00061
Br30 0.00126 -0.00133 0.00018
Br31 -0.00104 0.00086 0.00024
Br32 -0.00074 0.00131 -0.00092
Br33 0.00215 0.00276 -0.00106
Br34 -0.00234 -0.00105 -0.00540
Br35 -0.00648 0.00227 -0.00384
Br36 -0.00051 0.00001 -0.00012
Br37 0.04704 0.01707 0.02957
Br38 0.00184 -0.00062 -0.00031
Br39 -0.00002 -0.00155 0.00094
Br40 0.00076 -0.00045 0.00014
Br41 0.00077 -0.00099 -0.00021
Br42 -0.00057 0.00106 -0.00028
Y1 -0.00030 0.00052 -0.00023
Y2 0.00050 -0.00019 -0.00018
Y3 -0.00087 0.00025 -0.00065
Y4 0.00012 0.00042 0.00047
Y5 0.00050 -0.00007 -0.00053
Y6 -0.00082 -0.00034 0.00088
Y7 0.00152 0.00057 -0.00087
Y8 -0.00433 -0.00935 0.00188
Y9 0.00084 0.00054 -0.00021
Y10 -0.01877 -0.00416 -0.02156
Y11 -0.00048 0.00023 0.00013
Y12 -0.00054 0.00067 0.00161
Ag1 -0.00078 0.00136 -0.00105
Ag2 -0.00022 0.00024 0.00004
Au1 -0.00016 -0.00009 0.00129
Au2 -0.00171 -0.00014 -0.00057

Br37 moved by 0.00374 0.01453 0.00002
K1 -0.00060 0.00073 0.00007
K2 -0.00028 -0.00180 0.00009
Br1 -0.00008 -0.00098 0.00139
Br2 0.00082 -0.00141 -0.00029
Br3 -0.00133 0.00080 -0.00012
Br4 0.00038 0.00065 -0.00046
Br5 -0.00015 0.00157 -0.00060
Br6 -0.00088 0.00050 -0.00011
Br7 0.00038 0.00153 -0.00113
Br8 -0.00206 0.00317 0.00007
Br9 0.00074 -0.00010 0.00083
Br10 0.00059 -0.00003 0.00039
Br11 0.00119 0.00027 0.00106
Br12 0.00066 0.00000 0.00087
Br13 0.00100 -0.00069 0.00009
Br14 -0.00041 0.00190 -0.00124
Br15 0.00578 0.00530 0.00367
Br16 0.00050 -0.00028 -0.00030
Br17 0.00131 -0.00180 -0.00051
Br18 -0.00013 0.00073 -0.00054
Br19 -0.00004 0.00109 -0.00030
Br20 -0.00395 0.00395 0.00275
Br21 -0.00004 0.00043 -0.00029
Br22 -0.00060 0.00008 -0.00135
Br23 0.00008 -0.00028 0.00082
Br24 0.00265 0.00371 0.00464
Br25 0.00042 -0.00051 0.00028
Br26 0.00144 -0.00073 0.00029
Br27 0.00468 0.00050 -0.00228
Br28 0.00311 0.00723 -0.00466
Br29 0.00112 -0.00036 0.00056
Br30 0.00143 -0.00155 0.00021
Br31 -0.00084 0.00124 0.00036
Br32 -0.00066 0.00130 -0.00095
Br33 -0.00365 -0.00106 -0.00639
Br34 0.00019 0.00157 0.00231
Br35 -0.00020 0.00024 -0.00039
Br36 -0.00026 -0.00006 0.00002
Br37 -0.02779 -0.07682 0.01063
Br38 0.00013 0.00063 0.00281
Br39 0.00011 -0.00155 0.00102
Br40 0.00084 -0.00053 0.00022
Br41 0.00020 -0.00094 0.00032
Br42 -0.00093 0.00060 0.00014
Y1 -0.00013 -0.00177 -0.00075
Y2 0.00038 -0.00114 -0.00041
Y3 -0.00007 0.00023 0.00017
Y4 -0.00025 -0.00093 0.00003
Y5 -0.00021 0.00063 0.00001
Y6 0.00203 -0.00152 -0.00379
Y7 -0.00403 -0.00156 0.00259
Y8 0.01365 0.04572 -0.01503
Y9 -0.00075 0.00109 -0.00011
Y10 0.00656 0.00798 0.00495
Y11 -0.00023 0.00070 -0.00038
Y12 0.00105 -0.00061 -0.00165
Ag1 -0.00061 0.00290 -0.00042
Ag2 -0.00045 0.00001 0.00031
Au1 -0.00010 -0.00006 0.00128
Au2 -0.00173 0.00012 -0.00082

Br37 moved by -0.00374 -0.01453 -0.00002
K1 0.00122 0.00018 -0.00014
K2 -0.00002 0.00019 0.00070
Br1 0.00114 0.00074 0.00019
Br2 -0.00027 -0.00140 0.00065
Br3 -0.00074 0.00055 -0.00093
Br4 0.00013 0.00150 -0.00045
Br5 -0.00061 0.00085 -0.00135
Br6 -0.00092 0.00021 -0.00017
Br7 -0.00082 0.00019 -0.00077
Br8 0.00146 -0.00288 -0.00027
Br9 0.00056 -0.00111 0.00076
Br10 0.00055 -0.00035 0.00037
Br11 0.00013 -0.00101 0.00058
Br12 0.00108 -0.00062 0.00081
Br13 0.00075 -0.00145 0.00036
Br14 -0.00038 -0.00069 0.00102
Br15 -0.00532 -0.00649 -0.00158
Br16 0.00097 -0.00119 -0.00028
Br17 -0.00256 0.00291 -0.00030
Br18 -0.00056 -0.00004 -0.00054
Br19 -0.00059 -0.00029 -0.00096
Br20 0.00184 -0.00499 -0.00290
Br21 0.00010 0.00077 -0.00019
Br22 -0.00105 0.00041 -0.00004
Br23 -0.00037 -0.00114 -0.00006
Br24 -0.00195 -0.00423 -0.00427
Br25 0.00055 -0.00006 0.00033
Br26 0.00036 -0.00042 0.00120
Br27 -0.00380 -0.00061 0.00264
Br28 -0.00447 -0.00565 0.00421
Br29 0.00115 -0.00076 0.00068
Br30 0.00124 -0.00129 0.00020
Br31 -0.00109 0.00077 0.00028
Br32 -0.00072 0.00127 -0.00088
Br33 0.00268 0.00230 0.00422
Br34 -0.00209 -0.00106 -0.00500
Br35 0.00005 0.00108 -0.00010
Br36 -0.00057 0.00015 0.00002
Br37 0.02868 0.08012 -0.01119
Br38 0.00093 -0.00130 -0.00324
Br39 0.00013 -0.00164 0.00126
Br40 0.00083 -0.00036 0.00046
Br41 0.00088 -0.00097 -0.00041
Br42 -0.00059 0.00132 -0.00036
Y1 -0.00150 0.00213 0.00067
Y2 0.00067 0.00012 -0.00043
Y3 -0.00139 0.00115 -0.00135
Y4 0.00082 0.00146 0.00033
Y5 0.00044 -0.00032 -0.00091
Y6 -0.00011 -0.00036 0.00327
Y7 0.00277 -0.00028 -0.00127
Y8 -0.01318 -0.05111 0.01772
Y9 0.00025 -0.00041 -0.00111
Y10 -0.00562 -0.00697 -0.00282
Y11 -0.00052 -0.00014 -0.00002
Y12 0.00041 0.00070 0.00283
Ag1 0.00125 0.00039 -0.00201
Ag2 -0.00028 0.00039 -0.00012
Au1 -0.00025 -0.00007 0.00127
Au2 -0.00168 -0.00022 -0.00057

Br37 moved by 0.00167 0.00175 0.01480
K1 -0.00025 0.00047 0.00078
K2 -0.00047 -0.00133 0.00040
Br1 0.00076 0.00219 0.00422
Br2 -0.00015 -0.00186 0.00041
Br3 -0.00134 0.00092 -0.00018
Br4 0.00054 0.00110 -0.00063
Br5 -0.00004 0.00160 -0.00019
Br6 -0.00094 0.00051 0.00041
Br7 -0.00028 0.00089 -0.00118
Br8 -0.00014 0.00002 -0.00080
Br9 0.00087 -0.00016 0.00118
Br10 0.00054 -0.00003 0.00097
Br11 0.00060 -0.00050 0.00047
Br12 0.00093 -0.00046 0.00038
Br13 0.00085 -0.00114 0.00029
Br14 -0.00032 -0.00074 0.00117
Br15 0.00230 0.00277 -0.00016
Br16 0.00097 -0.00082 -0.00064
Br17 0.00254 -0.00129 -0.00354
Br18 -0.00015 0.00059 -0.00090
Br19 -0.00023 0.00089 -0.00052
Br20 -0.00151 0.00190 -0.00044
Br21 0.00006 0.00054 0.00004
Br22 -0.00096 0.00028 -0.00071
Br23 0.00002 -0.00052 0.00080
Br24 0.00200 0.00349 0.00108
Br25 0.00054 -0.00036 0.00065
Br26 0.00099 -0.00063 0.00080
Br27 -0.00043 -0.00082 0.00011
Br28 -0.00045 0.00133 -0.00035
Br29 0.00125 -0.00063 0.00079
Br30 0.00124 -0.00148 0.00049
Br31 -0.00090 0.00121 0.00050
Br32 -0.00073 0.00131 -0.00078
Br33 -0.00033 -0.00534 0.00369
Br34 0.00077 0.00212 0.00439
Br35 0.00402 -0.00051 0.00174
Br36 -0.00040 0.00019 0.00068
Br37 -0.03743 0.00755 -0.07261
Br38 -0.00010 0.00166 0.00355
Br39 0.00012 -0.00176 0.00146
Br40 0.00079 -0.00030 0.00102
Br41 -0.00004 -0.00094 0.00056
Br42 -0.00125 0.00078 0.00042
Y1 -0.00123 0.00019 0.00135
Y2 0.00041 -0.00094 -0.00157
Y3 -0.00089 0.00191 -0.00046
Y4 0.00049 0.00038 -0.00077
Y5 0.00025 0.00028 -0.00129
Y6 0.00141 -0.00319 -0.00147
Y7 -0.00068 -0.00071 0.00133
Y8 -0.00200 -0.01631 0.01481
Y9 -0.00046 -0.00009 -0.00223
Y10 0.02744 0.00579 0.04591
Y11 0.00010 0.00026 -0.00177
Y12 0.00147 -0.00104 -0.00268
Ag1 0.00217 0.00088 -0.00117
Ag2 -0.00036 0.00013 0.00007
Au1 -0.00033 -0.00010 0.00113
Au2 -0.00167 -0.00009 -0.00105

Br37 moved by -0.00167 -0.00175 -0.01480
K1 0.00086 0.00043 -0.00086
K2 0.00018 -0.00029 0.00040
Br1 0.00030 -0.00252 -0.00276
Br2 0.00072 -0.00093 -0.00006
Br3 -0.00074 0.00043 -0.00087
Br4 -0.00003 0.00104 -0.00028
Br5 -0.00072 0.00083 -0.00175
Br6 -0.00087 0.00020 -0.00069
Br7 -0.00014 0.00083 -0.00072
Br8 -0.00040 0.00017 0.00059
Br9 0.00044 -0.00104 0.00040
Br10 0.00059 -0.00035 -0.00021
Br11 0.00074 -0.00024 0.00118
Br12 0.00081 -0.00015 0.00131
Br13 0.00090 -0.00098 0.00016
Br14 -0.00046 0.00198 -0.00139
Br15 -0.00200 -0.00408 0.00213
Br16 0.00051 -0.00065 0.00006
Br17 -0.00372 0.00239 0.00274
Br18 -0.00053 0.00010 -0.00019
Br19 -0.00039 -0.00009 -0.00074
Br20 -0.00069 -0.00281 0.00036
Br21 0.00000 0.00066 -0.00053
Br22 -0.00068 0.00021 -0.00071
Br23 -0.00030 -0.00089 -0.00004
Br24 -0.00127 -0.00398 -0.00061
Br25 0.00043 -0.00021 -0.00004
Br26 0.00082 -0.00052 0.00068
Br27 0.00138 0.00070 0.00019
Br28 -0.00080 0.00044 -0.00022
Br29 0.00102 -0.00049 0.00045
Br30 0.00143 -0.00136 -0.00009
Br31 -0.00103 0.00080 0.00013
Br32 -0.00064 0.00126 -0.00105
Br33 -0.00066 0.00640 -0.00578
Br34 -0.00265 -0.00158 -0.00695
Br35 -0.00428 0.00186 -0.00226
Br36 -0.00043 -0.00011 -0.00063
Br37 0.03546 -0.00814 0.07142
Br38 0.00114 -0.00227 -0.00391
Br39 0.00012 -0.00143 0.00082
Br40 0.00088 -0.00059 -0.00035
Br41 0.00111 -0.00097 -0.00065
Br42 -0.00027 0.00114 -0.00064
Y1 -0.00041 0.00016 -0.00142
Y2 0.00064 -0.00008 0.00074
Y3 -0.00057 -0.00057 -0.00075
Y4 0.00008 0.00014 0.00111
Y5 -0.00003 0.00005 0.00040
Y6 0.00053 0.00135 0.00088
Y7 -0.00067 -0.00113 0.00005
Y8 0.00350 0.01421 -0.01365
Y9 -0.00006 0.00078 0.00103
Y10 -0.02460 -0.00417 -0.04161
Y11 -0.00085 0.00030 0.00137
Y12 0.00001 0.00112 0.00383
Ag1 -0.00156 0.00242 -0.00125
Ag2 -0.00037 0.00027 0.00013
Au1 -0.00002 -0.00002 0.00141
Au2 -0.00174 0.00001 -0.00033

Br38 moved by 0.01500 0.00005 0.00001
K1 -0.00052 0.00012 -0.00001
K2 -0.00088 -0.00160 0.00052
Br1 0.00050 -0.00020 0.00081
Br2 0.00054 -0.00142 -0.00011
Br3 -0.00103 0.00063 -0.00047
Br4 0.00046 0.00111 -0.00067
Br5 0.00122 0.00206 0.00026
Br6 -0.00088 0.00048 -0.00002
Br7 0.00033 -0.00099 -0.00076
Br8 0.00037 -0.00026 0.00122
Br9 0.00119 0.00087 0.00166
Br10 0.00049 -0.00007 0.00051
Br11 0.00073 -0.00071 0.00105
Br12 0.00111 -0.00028 0.00110
Br13 0.00075 -0.00114 0.00041
Br14 -0.00057 0.00064 0.00005
Br15 0.00239 0.00094 -0.00165
Br16 0.00113 -0.00096 -0.00036
Br17 0.00328 -0.00216 -0.00263
Br18 0.00373 -0.00099 0.00059
Br19 -0.00038 0.00040 -0.00069
Br20 -0.00128 -0.00051 -0.00004
Br21 0.00011 0.00077 -0.00033
Br22 -0.00085 0.00020 -0.00083
Br23 -0.00020 -0.00070 0.00033
Br24 0.00027 -0.00020 0.00025
Br25 0.00090 0.00016 0.00005
Br26 0.00121 -0.00087 0.00069
Br27 0.00038 0.00027 0.00027
Br28 -0.00093 0.00080 -0.00017
Br29 0.00122 -0.00046 0.00058
Br30 0.00153 -0.00152 0.00012
Br31 -0.00065 0.00114 0.00021
Br32 -0.00055 0.00126 -0.00096
Br33 -0.00159 -0.00107 -0.00123
Br34 0.00957 -0.00219 0.00278
Br35 0.00002 0.00080 -0.00026
Br36 -0.00038 0.00007 -0.00029
Br37 -0.00135 -0.00008 0.00002
Br38 -0.07485 0.02204 -0.01246
Br39 0.00027 -0.00150 0.00121
Br40 0.00103 -0.00049 0.00013
Br41 0.00007 -0.00113 -0.00295
Br42 -0.00181 0.00075 -0.00057
Y1 -0.00176 0.00142 -0.00092
Y2 -0.00002 -0.00137 -0.00053
Y3 -0.00103 0.00040 -0.00150
Y4 0.00057 0.00020 0.00007
Y5 -0.00054 -0.00010 -0.00027
Y6 0.00111 -0.00088 -0.00018
Y7 -0.00058 -0.00024 0.00052
Y8 0.00169 -0.00120 0.00051
Y9 -0.00079 0.00021 -0.00024
Y10 0.03505 -0.01593 -0.01478
Y11 -0.00079 -0.00063 0.00101
Y12 0.02334 0.00202 0.02877
Ag1 0.00043 0.00170 -0.00058
Ag2 -0.00086 0.00031 0.00033
Au1 -0.00026 0.00002 0.00127
Au2 -0.00167 0.00007 -0.00085

Br38 moved by -0.01500 -0.00005 -0.00001
K1 0.00115 0.00078 -0.00006
K2 0.00060 -0.00001 0.00027
Br1 0.00054 -0.00008 0.00075
Br2 0.00002 -0.00138 0.00046
Br3 -0.00104 0.00073 -0.00058
Br4 0.00006 0.00103 -0.00024
Br5 -0.00200 0.00035 -0.00225
Br6 -0.00093 0.00023 -0.00026
Br7 -0.00075 0.00273 -0.00114
Br8 -0.00091 0.00046 -0.00144
Br9 0.00010 -0.00208 -0.00008
Br10 0.00065 -0.00032 0.00024
Br11 0.00061 -0.00003 0.00059
Br12 0.00064 -0.00033 0.00058
Br13 0.00100 -0.00099 0.00004
Br14 -0.00021 0.00054 -0.00023
Br15 -0.00207 -0.00226 0.00361
Br16 0.00034 -0.00051 -0.00022
Br17 -0.00441 0.00325 0.00186
Br18 -0.00459 0.00176 -0.00172
Br19 -0.00025 0.00040 -0.00057
Br20 -0.00090 -0.00043 -0.00008
Br21 -0.00005 0.00043 -0.00015
Br22 -0.00080 0.00029 -0.00057
Br23 -0.00009 -0.00072 0.00043
Br24 0.00050 -0.00021 0.00021
Br25 0.00007 -0.00074 0.00059
Br26 0.00059 -0.00028 0.00081
Br27 0.00055 -0.00042 0.00005
Br28 -0.00036 0.00090 -0.00035
Br29 0.00104 -0.00067 0.00066
Br30 0.00113 -0.00133 0.00029
Br31 -0.00129 0.00087 0.00043
Br32 -0.00083 0.00130 -0.00087
Br33 0.00059 0.00229 -0.00094
Br34 -0.01117 0.00263 -0.00531
Br35 -0.00021 0.00052 -0.00026
Br36 -0.00045 0.00001 0.00033
Br37 0.00128 0.00005 0.00095
Br38 0.07451 -0.02178 0.01231
Br39 -0.00003 -0.00170 0.00107
Br40 0.00065 -0.00039 0.00054
Br41 0.00102 -0.00078 0.00288
Br42 0.00031 0.00120 0.00031
Y1 0.00013 -0.00109 0.00086
Y2 0.00109 0.00037 -0.00029
Y3 -0.00043 0.00095 0.00032
Y4 0.00000 0.00033 0.00029
Y5 0.00076 0.00043 -0.00063
Y6 0.00083 -0.00097 -0.00036
Y7 -0.00074 -0.00157 0.00082
Y8 -0.00021 -0.00090 0.00084
Y9 0.00028 0.00047 -0.00096
Y10 -0.03298 0.01595 0.01563
Y11 0.00000 0.00119 -0.00142
Y12 -0.02183 -0.00184 -0.02677
Ag1 0.00019 0.00160 -0.00183
Ag2 0.00013 0.00009 -0.00014
Au1 -0.00009 -0.00014 0.00128
Au2 -0.00175 -0.00017 -0.00054

Br38 moved by 0.00374 0.01453 0.00002
K1 0.00031 0.00073 -0.00007
K2 -0.00090 -0.00099 0.00080
Br1 0.00053 -0.00008 0.00102
Br2 0.00020 -0.00154 0.00032
Br3 -0.00112 0.00074 -0.00039
Br4 0.00016 0.00096 -0.00026
Br5 0.00106 0.00238 0.00045
Br6 -0.00075 0.00064 0.00037
Br7 -0.00133 0.00411 -0.00112
Br8 -0.00045 0.00051 -0.00103
Br9 0.00324 0.00197 0.00340
Br10 0.00056 0.00004 0.00088
Br11 0.00069 -0.00017 0.00063
Br12 0.00084 -0.00030 0.00085
Br13 0.00080 -0.00106 0.00033
Br14 -0.00046 0.00053 0.00004
Br15 0.00149 -0.00210 -0.00042
Br16 0.00049 -0.00051 -0.00047
Br17 -0.00214 0.00213 0.00066
Br18 -0.00037 0.00025 -0.00070
Br19 -0.00020 0.00055 -0.00044
Br20 -0.00115 -0.00018 0.00039
Br21 -0.00002 0.00049 -0.00023
Br22 -0.00085 0.00025 -0.00088
Br23 -0.00005 -0.00056 0.00053
Br24 0.00049 0.00000 0.00072
Br25 0.00051 -0.00029 0.00016
Br26 0.00091 -0.00045 0.00057
Br27 0.00087 0.00043 -0.00001
Br28 -0.00030 0.00129 -0.00048
Br29 0.00137 -0.00024 0.00063
Br30 0.00139 -0.00141 0.00023
Br31 -0.00064 0.00104 0.00017
Br32 -0.00068 0.00138 -0.00095
Br33 -0.00166 0.00682 0.00095
Br34 -0.00040 -0.00251 -0.00219
Br35 -0.00004 0.00057 -0.00010
Br36 -0.00039 -0.00004 0.00022
Br37 -0.00008 0.00086 0.00215
Br38 0.00325 -0.02218 -0.01699
Br39 0.00014 -0.00165 0.00131
Br40 0.00084 -0.00050 0.00056
Br41 -0.00075 -0.00132 0.00207
Br42 -0.00127 0.00054 -0.00235
Y1 -0.00069 0.00024 0.00044
Y2 -0.00103 -0.00163 -0.00176
Y3 -0.00071 0.00086 -0.00095
Y4 0.00026 -0.00001 -0.00052
Y5 0.00006 0.00007 -0.00020
Y6 0.00101 -0.00129 -0.00097
Y7 -0.00116 -0.00204 0.00155
Y8 -0.00074 -0.00253 -0.00113
Y9 -0.00020 0.00050 -0.00125
Y10 -0.00464 0.00730 0.00527
Y11 -0.00044 0.00165 -0.00044
Y12 0.00575 0.00414 0.00958
Ag1 0.00043 0.00168 -0.00172
Ag2 -0.00016 -0.00001 0.00028
Au1 -0.00014 -0.00005 0.00125
Au2 -0.00171 -0.00004 -0.00075

Br38 moved by -0.00374 -0.01453 -0.00002
K1 0.00032 0.00017 0.00000
K2 0.00061 -0.00062 0.00000
Br1 0.00052 -0.00020 0.00053
Br2 0.00036 -0.00126 0.00003
Br3 -0.00096 0.00061 -0.00067
Br4 0.00035 0.00117 -0.00065
Br5 -0.00185 0.00003 -0.00242
Br6 -0.00106 0.00008 -0.00065
Br7 0.00086 -0.00227 -0.00077
Br8 -0.00010 -0.00031 0.00080
Br9 -0.00187 -0.00312 -0.00175
Br10 0.00057 -0.00043 -0.00011
Br11 0.00064 -0.00057 0.00101
Br12 0.00090 -0.00031 0.00083
Br13 0.00095 -0.00107 0.00012
Br14 -0.00032 0.00065 -0.00021
Br15 -0.00117 0.00075 0.00240
Br16 0.00098 -0.00097 -0.00011
Br17 0.00094 -0.00100 -0.00140
Br18 -0.00031 0.00044 -0.00038
Br19 -0.00042 0.00026 -0.00082
Br20 -0.00104 -0.00076 -0.00051
Br21 0.00008 0.00071 -0.00025
Br22 -0.00080 0.00024 -0.00052
Br23 -0.00023 -0.00086 0.00023
Br24 0.00028 -0.00041 -0.00026
Br25 0.00046 -0.00028 0.00045
Br26 0.00090 -0.00070 0.00092
Br27 0.00005 -0.00057 0.00033
Br28 -0.00100 0.00041 -0.00004
Br29 0.00091 -0.00089 0.00061
Br30 0.00128 -0.00143 0.00018
Br31 -0.00130 0.00096 0.00047
Br32 -0.00070 0.00119 -0.00088
Br33 0.00073 -0.00580 -0.00318
Br34 -0.00155 0.00303 -0.00047
Br35 -0.00014 0.00075 -0.00041
Br36 -0.00045 0.00012 -0.00017
Br37 0.00002 -0.00090 -0.00120
Br38 -0.00206 0.02154 0.01667
Br39 0.00010 -0.00154 0.00097
Br40 0.00083 -0.00039 0.00011
Br41 0.00183 -0.00061 -0.00216
Br42 -0.00024 0.00137 0.00216
Y1 -0.00095 0.00010 -0.00051
Y2 0.00208 0.00063 0.00091
Y3 -0.00075 0.00049 -0.00023
Y4 0.00032 0.00053 0.00087
Y5 0.00017 0.00024 -0.00070
Y6 0.00094 -0.00056 0.00042
Y7 -0.00016 0.00021 -0.00021
Y8 0.00225 0.00043 0.00250
Y9 -0.00031 0.00018 0.00005
Y10 0.00550 -0.00613 -0.00333
Y11 -0.00032 -0.00109 0.00004
Y12 -0.00438 -0.00415 -0.00850
Ag1 0.00018 0.00162 -0.00070
Ag2 -0.00056 0.00041 -0.00008
Au1 -0.00021 -0.00007 0.00131
Au2 -0.00171 -0.00005 -0.00063

Br38 moved by 0.00167 0.00175 0.01480
K1 0.00092 0.00060 -0.00028
K2 -0.00029 -0.00069 0.00196
Br1 0.00059 -0.00003 0.00152
Br2 -0.00022 -0.00131 0.00103
Br3 -0.00123 0.00077 -0.00010
Br4 -0.00004 0.00086 0.00017
Br5 0.00554 0.00486 0.00529
Br6 -0.00069 0.00097 0.00085
Br7 -0.00033 0.00136 -0.00170
Br8 0.00111 -0.00117 0.00270
Br9 0.00319 0.00312 0.00146
Br10 0.00055 0.00033 0.00133
Br11 0.00061 -0.00024 0.00039
Br12 0.00087 -0.00033 0.00111
Br13 0.00053 -0.00123 0.00077
Br14 -0.00079 0.00047 0.00042
Br15 -0.00384 -0.00278 0.00297
Br16 0.00074 -0.00080 -0.00082
Br17 -0.00479 0.00379 0.00265
Br18 0.00091 -0.00023 -0.00074
Br19 -0.00006 0.00049 0.00007
Br20 -0.00113 0.00008 0.00070
Br21 -0.00048 0.00000 -0.00023
Br22 -0.00096 0.00013 -0.00159
Br23 0.00006 -0.00068 0.00104
Br24 0.00049 0.00020 0.00109
Br25 -0.00004 -0.00068 -0.00003
Br26 0.00099 -0.00076 -0.00008
Br27 0.00090 0.00075 -0.00020
Br28 -0.00017 0.00143 -0.00070
Br29 0.00149 -0.00003 0.00059
Br30 0.00152 -0.00162 0.00027
Br31 -0.00032 0.00118 -0.00025
Br32 -0.00071 0.00136 -0.00104
Br33 -0.00063 0.00426 -0.00148
Br34 0.00429 -0.00230 -0.00556
Br35 0.00010 0.00070 0.00042
Br36 -0.00076 0.00026 0.00134
Br37 -0.00005 0.00310 0.00396
Br38 -0.01856 -0.01521 -0.07896
Br39 0.00043 -0.00150 0.00200
Br40 0.00053 -0.00027 0.00144
Br41 -0.00330 0.00022 0.00588
Br42 -0.00242 -0.00289 0.00431
Y1 -0.00143 0.00111 0.00113
Y2 -0.00189 -0.00403 -0.00120
Y3 -0.00114 0.00057 -0.00311
Y4 0.00050 0.00004 -0.00204
Y5 0.00021 0.00074 0.00062
Y6 0.00109 -0.00137 -0.00227
Y7 -0.00111 -0.00178 0.00293
Y8 -0.00062 -0.00420 -0.00026
Y9 0.00042 0.00004 -0.00332
Y10 -0.00439 0.00425 0.01058
Y11 0.00297 0.00205 -0.00245
Y12 0.02274 0.00467 0.04695
Ag1 0.00054 0.00147 -0.00252
Ag2 -0.00048 -0.00015 0.00089
Au1 -0.00019 -0.00002 0.00117
Au2 -0.00177 0.00010 -0.00104

Br38 moved by -0.00167 -0.00175 -0.01480
K1 -0.00029 0.00029 0.00020
K2 0.00000 -0.00092 -0.00116
Br1 0.00046 -0.00025 0.00003
Br2 0.00077 -0.00149 -0.00067
Br3 -0.00084 0.00058 -0.00095
Br4 0.00056 0.00128 -0.00108
Br5 -0.00622 -0.00237 -0.00712
Br6 -0.00111 -0.00025 -0.00112
Br7 -0.00009 0.00034 -0.00020
Br8 -0.00167 0.00142 -0.00299
Br9 -0.00186 -0.00428 0.00010
Br10 0.00059 -0.00071 -0.00056
Br11 0.00072 -0.00051 0.00125
Br12 0.00087 -0.00028 0.00058
Br13 0.00122 -0.00089 -0.00033
Br14 0.00001 0.00072 -0.00060
Br15 0.00417 0.00146 -0.00097
Br16 0.00073 -0.00068 0.00024
Br17 0.00360 -0.00267 -0.00343
Br18 -0.00159 0.00092 -0.00033
Br19 -0.00056 0.00031 -0.00133
Br20 -0.00105 -0.00102 -0.00081
Br21 0.00053 0.00119 -0.00025
Br22 -0.00069 0.00036 0.00019
Br23 -0.00034 -0.00073 -0.00027
Br24 0.00028 -0.00061 -0.00061
Br25 0.00101 0.00011 0.00063
Br26 0.00081 -0.00040 0.00157
Br27 0.00002 -0.00089 0.00053
Br28 -0.00112 0.00027 0.00018
Br29 0.00078 -0.00109 0.00066
Br30 0.00115 -0.00123 0.00014
Br31 -0.00161 0.00082 0.00088
Br32 -0.00067 0.00121 -0.00079
Br33 -0.00036 -0.00302 -0.00067
Br34 -0.00620 0.00281 0.00286
Br35 -0.00029 0.00063 -0.00093
Br36 -0.00008 -0.00018 -0.00129
Br37 0.00001 -0.00321 -0.00309
Br38 0.01729 0.01435 0.07549
Br39 -0.00019 -0.00169 0.00029
Br40 0.00114 -0.00062 -0.00076
Br41 0.00430 -0.00208 -0.00583
Br42 0.00088 0.00475 -0.00447
Y1 -0.00022 -0.00075 -0.00123
Y2 0.00292 0.00296 0.00038
Y3 -0.00032 0.00078 0.00191
Y4 0.00008 0.00048 0.00238
Y5 0.00001 -0.00043 -0.00150
Y6 0.00086 -0.00047 0.00171
Y7 -0.00020 -0.00003 -0.00159
Y8 0.00212 0.00211 0.00157
Y9 -0.00093 0.00064 0.00211
Y10 0.00575 -0.00348 -0.00877
Y11 -0.00369 -0.00147 0.00206
Y12 -0.01945 -0.00420 -0.04269
Ag1 0.00007 0.00183 0.00010
Ag2 -0.00026 0.00055 -0.00069
Au1 -0.00016 -0.00010 0.00139
Au2 -0.00165 -0.00019 -0.00035

Br39 moved by 0.01500 0.00005 0.00001
K1 0.00090 0.00067 0.00037
K2 -0.00010 -0.00078 0.00024
Br1 0.00100 0.00029 0.00086
Br2 0.00490 0.00127 -0.00359
Br3 -0.00042 -0.00059 -0.00070
Br4 0.00151 0.00497 -0.00239
Br5 -0.00042 0.00116 -0.00093
Br6 0.00129 -0.00010 -0.00011
Br7 -0.00024 0.00105 -0.00063
Br8 0.00120 0.00140 0.00575
Br9 0.00068 -0.00069 0.00087
Br10 0.00137 -0.00024 -0.00031
Br11 0.00075 -0.00002 0.00099
Br12 -0.00078 -0.00007 0.00095
Br13 0.00355 0.00165 0.00009
Br14 0.00450 0.00116 0.00003
Br15 0.00030 -0.00090 0.00097
Br16 0.00047 -0.00052 0.00000
Br17 -0.00042 0.00045 -0.00097
Br18 -0.00061 0.00016 -0.00025
Br19 0.00018 0.00081 -0.00055
Br20 -0.00096 -0.00042 -0.00017
Br21 0.00004 0.00092 -0.00019
Br22 -0.00088 0.00034 -0.00047
Br23 0.00027 -0.00022 0.00022
Br24 0.00053 -0.00022 0.00015
Br25 0.00055 -0.00011 0.00057
Br26 0.00085 -0.00046 0.00094
Br27 0.00048 -0.00011 0.00024
Br28 -0.00064 0.00094 -0.00024
Br29 0.00124 -0.00057 0.00064
Br30 0.00133 -0.00133 0.00024
Br31 -0.00092 0.00090 0.00041
Br32 -0.00069 0.00118 -0.00081
Br33 -0.00041 0.00062 -0.00103
Br34 -0.00094 0.00025 -0.00119
Br35 -0.00277 -0.00277 0.00160
Br36 -0.00145 -0.00110 -0.00008
Br37 0.00010 -0.00007 0.00047
Br38 0.00068 -0.00035 0.00009
Br39 -0.03952 -0.01526 -0.02934
Br40 0.00166 0.00227 0.00247
Br41 0.00019 -0.00093 0.00017
Br42 -0.00104 0.00102 0.00010
Y1 0.00088 -0.00118 -0.00161
Y2 -0.00033 -0.00022 -0.00055
Y3 0.02037 0.00669 0.02432
Y4 -0.00304 -0.00109 0.00230
Y5 0.00018 -0.00005 -0.00078
Y6 0.00020 -0.00166 0.00009
Y7 -0.00063 -0.00120 0.00019
Y8 0.00053 -0.00100 0.00069
Y9 0.00506 0.00304 0.00077
Y10 -0.00012 0.00093 0.00089
Y11 0.00104 -0.00097 -0.00126
Y12 0.00108 0.00006 0.00001
Ag1 -0.00021 0.00086 -0.00077
Ag2 -0.00029 0.00022 -0.00013
Au1 -0.00030 0.00004 0.00111
Au2 -0.00176 -0.00015 -0.00075

Br39 moved by -0.01500 -0.00005 -0.00001
K1 -0.00029 0.00022 -0.00044
K2 -0.00019 -0.00083 0.00055
Br1 0.00004 -0.00057 0.00070
Br2 -0.00443 -0.00415 0.00403
Br3 -0.00164 0.00195 -0.00035
Br4 -0.00101 -0.00281 0.00146
Br5 -0.00034 0.00127 -0.00101
Br6 -0.00317 0.00083 -0.00019
Br7 -0.00019 0.00067 -0.00127
Br8 -0.00173 -0.00120 -0.00595
Br9 0.00062 -0.00051 0.00071
Br10 -0.00023 -0.00013 0.00106
Br11 0.00058 -0.00073 0.00065
Br12 0.00251 -0.00054 0.00071
Br13 -0.00178 -0.00375 0.00037
Br14 -0.00519 0.00003 -0.00017
Br15 0.00000 -0.00044 0.00102
Br16 0.00100 -0.00095 -0.00058
Br17 -0.00075 0.00066 0.00021
Br18 -0.00008 0.00053 -0.00083
Br19 -0.00080 0.00000 -0.00071
Br20 -0.00122 -0.00052 0.00005
Br21 0.00003 0.00027 -0.00029
Br22 -0.00077 0.00015 -0.00093
Br23 -0.00055 -0.00119 0.00054
Br24 0.00024 -0.00019 0.00031
Br25 0.00043 -0.00047 0.00004
Br26 0.00096 -0.00069 0.00055
Br27 0.00044 -0.00002 0.00009
Br28 -0.00065 0.00076 -0.00029
Br29 0.00102 -0.00055 0.00060
Br30 0.00133 -0.00152 0.00017
Br31 -0.00102 0.00111 0.00023
Br32 -0.00069 0.00138 -0.00101
Br33 -0.00059 0.00057 -0.00116
Br34 -0.00095 0.00026 -0.00145
Br35 0.00255 0.00412 -0.00215
Br36 0.00062 0.00120 0.00014
Br37 -0.00018 0.00003 0.00049
Br38 0.00038 -0.00031 -0.00052
Br39 0.03942 0.01195 0.03041
Br40 0.00000 -0.00320 -0.00182
Br41 0.00088 -0.00098 -0.00026
Br42 -0.00048 0.00090 -0.00032
Y1 -0.00250 0.00153 0.00154
Y2 0.00138 -0.00080 -0.00027
Y3 -0.02140 -0.00504 -0.02439
Y4 0.00361 0.00159 -0.00194
Y5 0.00004 0.00036 -0.00012
Y6 0.00174 -0.00020 -0.00064
Y7 -0.00069 -0.00063 0.00116
Y8 0.00098 -0.00110 0.00067
Y9 -0.00557 -0.00254 -0.00194
Y10 0.00099 0.00013 0.00107
Y11 -0.00182 0.00152 0.00084
Y12 0.00039 0.00003 0.00115
Ag1 0.00082 0.00245 -0.00165
Ag2 -0.00044 0.00018 0.00033
Au1 -0.00005 -0.00016 0.00144
Au2 -0.00165 0.00006 -0.00064

Br39 moved by 0.00374 0.01453 0.00002
K1 0.00046 0.00117 0.00059
K2 -0.00004 -0.00072 0.00028
Br1 0.00095 0.00079 0.00092
Br2 0.00444 -0.00118 -0.00284
Br3 -0.00293 0.00422 -0.00034
Br4 0.00236 0.00871 -0.00404
Br5 -0.00046 0.00089 -0.00094
Br6 -0.00024 0.00016 -0.00046
Br7 -0.00008 0.00117 -0.00060
Br8 0.00081 0.00145 0.00444
Br9 0.00057 -0.00084 0.00076
Br10 0.00138 -0.00032 -0.00023
Br11 0.00087 0.00012 0.00093
Br12 0.00009 0.00049 0.00403
Br13 0.00510 0.00184 0.00087
Br14 0.00212 -0.00003 -0.00057
Br15 0.00024 -0.00100 0.00093
Br16 0.00051 -0.00049 0.00011
Br17 -0.00036 0.00039 -0.00105
Br18 -0.00057 -0.00008 -0.00019
Br19 0.00016 0.00073 -0.00049
Br20 -0.00108 -0.00024 0.00000
Br21 0.00043 0.00131 0.00003
Br22 -0.00080 0.00039 -0.00064
Br23 0.00012 0.00000 0.00016
Br24 0.00013 0.00000 0.00038
Br25 0.00084 0.00018 0.00081
Br26 0.00095 -0.00037 0.00076
Br27 0.00048 0.00027 0.00004
Br28 -0.00061 0.00106 -0.00032
Br29 0.00117 -0.00058 0.00059
Br30 0.00141 -0.00120 -0.00001
Br31 -0.00088 0.00075 0.00035
Br32 -0.00072 0.00235 -0.00211
Br33 -0.00045 0.00067 -0.00114
Br34 -0.00099 0.00020 -0.00133
Br35 -0.00364 0.00053 -0.00668
Br36 -0.00264 0.00596 0.00295
Br37 -0.00005 0.00003 0.00031
Br38 0.00066 -0.00041 -0.00005
Br39 -0.02235 -0.05557 0.00247
Br40 0.00258 0.00237 0.00372
Br41 0.00019 -0.00123 0.00048
Br42 -0.00124 0.00093 0.00040
Y1 -0.00038 -0.00111 -0.00236
Y2 -0.00021 0.00042 0.00011
Y3 0.00682 0.00821 0.00573
Y4 -0.00307 -0.00009 0.00150
Y5 -0.00046 -0.00094 -0.00057
Y6 0.00164 -0.00276 -0.00066
Y7 -0.00086 -0.00156 0.00062
Y8 0.00087 -0.00152 0.00089
Y9 0.00831 0.02270 -0.00670
Y10 0.00001 0.00108 0.00129
Y11 -0.00007 -0.00092 -0.00372
Y12 0.00112 0.00049 0.00004
Ag1 -0.00069 0.00135 -0.00066
Ag2 -0.00028 0.00032 0.00003
Au1 0.00003 -0.00012 0.00128
Au2 -0.00168 -0.00045 -0.00011

Br39 moved by -0.00374 -0.01453 -0.00002
K1 0.00016 -0.00028 -0.00066
K2 -0.00025 -0.00090 0.00052
Br1 0.00009 -0.00106 0.00064
Br2 -0.00392 -0.00160 0.00322
Br3 0.00080 -0.00276 -0.00070
Br4 -0.00188 -0.00672 0.00319
Br5 -0.00030 0.00153 -0.00100
Br6 -0.00156 0.00055 0.00018
Br7 -0.00035 0.00054 -0.00130
Br8 -0.00137 -0.00125 -0.00470
Br9 0.00074 -0.00036 0.00082
Br10 -0.00024 -0.00006 0.00099
Br11 0.00046 -0.00087 0.00071
Br12 0.00165 -0.00111 -0.00236
Br13 -0.00327 -0.00392 -0.00038
Br14 -0.00294 0.00120 0.00039
Br15 0.00006 -0.00033 0.00106
Br16 0.00097 -0.00099 -0.00069
Br17 -0.00081 0.00072 0.00029
Br18 -0.00012 0.00077 -0.00090
Br19 -0.00079 0.00006 -0.00077
Br20 -0.00111 -0.00071 -0.00012
Br21 -0.00037 -0.00012 -0.00052
Br22 -0.00084 0.00009 -0.00076
Br23 -0.00041 -0.00143 0.00061
Br24 0.00064 -0.00041 0.00010
Br25 0.00013 -0.00076 -0.00021
Br26 0.00085 -0.00078 0.00073
Br27 0.00044 -0.00040 0.00029
Br28 -0.00068 0.00065 -0.00020
Br29 0.00110 -0.00055 0.00065
Br30 0.00125 -0.00165 0.00041
Br31 -0.00106 0.00125 0.00029
Br32 -0.00066 0.00022 0.00025
Br33 -0.00054 0.00052 -0.00105
Br34 -0.00090 0.00031 -0.00132
Br35 0.00349 0.00082 0.00621
Br36 0.00187 -0.00603 -0.00295
Br37 -0.00002 -0.00006 0.00064
Br38 0.00039 -0.00024 -0.00038
Br39 0.02341 0.05473 -0.00116
Br40 -0.00096 -0.00332 -0.00311
Br41 0.00088 -0.00068 -0.00057
Br42 -0.00027 0.00100 -0.00063
Y1 -0.00126 0.00148 0.00230
Y2 0.00126 -0.00144 -0.00095
Y3 -0.00817 -0.00695 -0.00671
Y4 0.00364 0.00065 -0.00114
Y5 0.00069 0.00126 -0.00031
Y6 0.00031 0.00092 0.00010
Y7 -0.00045 -0.00026 0.00072
Y8 0.00062 -0.00059 0.00046
Y9 -0.00971 -0.02415 0.00624
Y10 0.00087 -0.00002 0.00068
Y11 -0.00069 0.00146 0.00335
Y12 0.00035 -0.00041 0.00112
Ag1 0.00132 0.00194 -0.00177
Ag2 -0.00045 0.00008 0.00017
Au1 -0.00038 0.00000 0.00127
Au2 -0.00174 0.00036 -0.00128

Br39 moved by 0.00167 0.00175 0.01480
K1 0.00110 0.00081 -0.00039
K2 -0.00001 -0.00081 -0.00011
Br1 0.00057 -0.00017 0.00044
Br2 -0.00050 -0.00232 -0.00059
Br3 -0.00078 0.00098 -0.00085
Br4 0.00062 0.00244 -0.00097
Br5 -0.00034 0.00121 -0.00077
Br6 0.00051 0.00000 -0.00036
Br7 -0.00007 0.00119 -0.00006
Br8 0.00109 0.00169 0.00702
Br9 0.00070 -0.00066 0.00112
Br10 0.00028 -0.00034 -0.00011
Br11 0.00094 0.00018 0.00128
Br12 -0.00017 0.00185 0.00553
Br13 0.00326 0.00143 -0.00121
Br14 0.00282 0.00054 -0.00196
Br15 0.00016 -0.00094 0.00123
Br16 0.00033 -0.00029 0.00052
Br17 -0.00060 0.00047 -0.00037
Br18 -0.00065 0.00005 0.00017
Br19 -0.00011 0.00056 -0.00107
Br20 -0.00108 -0.00048 -0.00035
Br21 0.00018 0.00106 -0.00008
Br22 -0.00089 0.00041 -0.00003
Br23 0.00004 -0.00037 -0.00010
Br24 0.00066 -0.00041 -0.00009
Br25 0.00067 -0.00012 0.00080
Br26 0.00082 -0.00042 0.00140
Br27 0.00045 -0.00033 0.00042
Br28 -0.00070 0.00087 -0.00013
Br29 0.00120 -0.00063 0.00073
Br30 0.00136 -0.00138 0.00019
Br31 -0.00110 0.00098 0.00067
Br32 -0.00048 -0.00024 0.00072
Br33 -0.00042 0.00057 -0.00084
Br34 -0.00104 0.00039 -0.00074
Br35 0.00045 -0.00683 0.00540
Br36 -0.00125 0.00314 0.00010
Br37 0.00017 -0.00019 0.00077
Br38 0.00062 -0.00018 0.00066
Br39 -0.03647 -0.00014 -0.07375
Br40 0.00214 0.00264 0.00141
Br41 -0.00028 -0.00036 0.00094
Br42 -0.00116 0.00107 0.00024
Y1 0.00018 -0.00186 -0.00377
Y2 0.00029 -0.00062 -0.00138
Y3 0.03117 0.00854 0.04862
Y4 -0.00204 -0.00014 0.00344
Y5 0.00022 0.00048 -0.00141
Y6 0.00028 -0.00098 0.00107
Y7 -0.00066 -0.00120 -0.00078
Y8 0.00055 -0.00063 0.00043
Y9 -0.00237 -0.01157 0.01133
Y10 0.00022 0.00075 -0.00013
Y11 0.00008 -0.00161 -0.00217
Y12 0.00168 -0.00030 -0.00113
Ag1 0.00013 0.00171 -0.00087
Ag2 -0.00033 0.00021 -0.00060
Au1 -0.00063 0.00020 0.00116
Au2 -0.00180 0.00009 -0.00065

Br39 moved by -0.00167 -0.00175 -0.01480
K1 -0.00047 0.00009 0.00033
K2 -0.00029 -0.00080 0.00091
Br1 0.00049 -0.00010 0.00112
Br2 0.00109 -0.00046 0.00091
Br3 -0.00128 0.00036 -0.00021
Br4 -0.00009 -0.00023 0.00002
Br5 -0.00042 0.00122 -0.00117
Br6 -0.00232 0.00072 0.00009
Br7 -0.00035 0.00053 -0.00183
Br8 -0.00163 -0.00148 -0.00715
Br9 0.00060 -0.00054 0.00046
Br10 0.00086 -0.00005 0.00087
Br11 0.00039 -0.00092 0.00036
Br12 0.00189 -0.00241 -0.00376
Br13 -0.00150 -0.00354 0.00165
Br14 -0.00360 0.00063 0.00176
Br15 0.00014 -0.00040 0.00076
Br16 0.00114 -0.00118 -0.00110
Br17 -0.00056 0.00064 -0.00040
Br18 -0.00003 0.00064 -0.00126
Br19 -0.00051 0.00025 -0.00018
Br20 -0.00110 -0.00046 0.00023
Br21 -0.00011 0.00013 -0.00040
Br22 -0.00076 0.00008 -0.00138
Br23 -0.00032 -0.00104 0.00087
Br24 0.00011 -0.00001 0.00055
Br25 0.00031 -0.00045 -0.00019
Br26 0.00099 -0.00073 0.00009
Br27 0.00047 0.00020 -0.00009
Br28 -0.00059 0.00083 -0.00040
Br29 0.00107 -0.00049 0.00052
Br30 0.00130 -0.00147 0.00022
Br31 -0.00084 0.00103 -0.00003
Br32 -0.00089 0.00286 -0.00261
Br33 -0.00057 0.00062 -0.00136
Br34 -0.00085 0.00012 -0.00191
Br35 -0.00061 0.00802 -0.00582
Br36 0.00041 -0.00303 0.00000
Br37 -0.00024 0.00015 0.00018
Br38 0.00044 -0.00048 -0.00109
Br39 0.03444 -0.00365 0.07353
Br40 -0.00050 -0.00359 -0.00073
Br41 0.00137 -0.00158 -0.00107
Br42 -0.00036 0.00085 -0.00046
Y1 -0.00180 0.00220 0.00368
Y2 0.00076 -0.00040 0.00055
Y3 -0.03041 -0.00653 -0.04727
Y4 0.00260 0.00066 -0.00311
Y5 0.00001 -0.00018 0.00051
Y6 0.00166 -0.00087 -0.00162
Y7 -0.00066 -0.00063 0.00214
Y8 0.00094 -0.00147 0.00094
Y9 0.00185 0.01218 -0.01267
Y10 0.00065 0.00031 0.00210
Y11 -0.00085 0.00218 0.00174
Y12 -0.00023 0.00039 0.00229
Ag1 0.00048 0.00157 -0.00154
Ag2 -0.00039 0.00019 0.00080
Au1 0.00029 -0.00033 0.00138
Au2 -0.00161 -0.00019 -0.00074

Br40 moved by 0.01500 0.00005 0.00001
K1 0.00055 0.00041 0.00006
K2 -0.00029 -0.00088 0.00023
Br1 0.00122 0.00049 0.00046
Br2 -0.00103 -0.00145 -0.00174
Br3 -0.00103 0.00069 -0.00057
Br4 -0.00095 0.00063 -0.00075
Br5 0.00165 0.00147 0.00016
Br6 0.00059 -0.00133 -0.00046
Br7 -0.00030 0.00085 -0.00094
Br8 -0.00028 0.00022 0.00003
Br9 0.00123 -0.00019 0.00097
Br10 0.00095 -0.00035 0.00036
Br11 0.00062 -0.00038 0.00078
Br12 0.00077 -0.00022 0.00091
Br13 0.00120 -0.00102 0.00010
Br14 -0.00011 0.00074 -0.00024
Br15 0.00026 -0.00057 0.00085
Br16 0.00067 -0.00075 -0.00007
Br17 -0.00050 0.00052 -0.00052
Br18 -0.00042 0.00040 -0.00047
Br19 -0.00024 0.00035 -0.00072
Br20 -0.00101 -0.00051 -0.00018
Br21 -0.00128 -0.00170 -0.00050
Br22 -0.00092 0.00023 -0.00077
Br23 -0.00002 -0.00109 0.00050
Br24 0.00059 -0.00026 0.00019
Br25 -0.00122 -0.00058 -0.00058
Br26 0.00075 -0.00064 0.00073
Br27 0.00046 -0.00012 0.00017
Br28 -0.00063 0.00081 -0.00027
Br29 0.00128 -0.00078 0.00076
Br30 0.00161 -0.00062 0.00074
Br31 -0.00072 -0.00030 0.00173
Br32 -0.00095 0.00119 -0.00091
Br33 -0.00050 0.00058 -0.00122
Br34 -0.00056 0.00029 -0.00161
Br35 0.00095 0.00135 0.00048
Br36 0.00710 -0.00188 0.00371
Br37 0.00004 -0.00003 0.00043
Br38 0.00072 -0.00037 -0.00054
Br39 0.00095 0.00002 0.00220
Br40 -0.08133 0.02440 -0.00947
Br41 0.00332 0.00062 -0.00242
Br42 0.00440 0.00057 -0.00264
Y1 -0.00056 0.00005 -0.00015
Y2 -0.00133 0.00038 -0.00136
Y3 -0.00126 -0.00011 -0.00083
Y4 -0.00091 0.00093 0.00079
Y5 0.00151 0.00010 -0.00043
Y6 0.00030 -0.00120 -0.00016
Y7 -0.00053 -0.00083 0.00078
Y8 0.00060 -0.00092 0.00079
Y9 0.02437 0.00098 0.02756
Y10 0.00007 0.00054 0.00138
Y11 0.04380 -0.02031 -0.01826
Y12 -0.00196 -0.00169 0.00118
Ag1 0.00028 0.00130 -0.00068
Ag2 0.00004 0.00058 -0.00014
Au1 -0.00016 -0.00010 0.00112
Au2 -0.00183 -0.00047 -0.00058

Br40 moved by -0.01500 -0.00005 -0.00001
K1 0.00007 0.00049 -0.00012
K2 0.00000 -0.00074 0.00056
Br1 -0.00019 -0.00077 0.00111
Br2 0.00162 -0.00135 0.00209
Br3 -0.00104 0.00066 -0.00048
Br4 0.00147 0.00154 -0.00020
Br5 -0.00249 0.00098 -0.00214
Br6 -0.00241 0.00208 0.00020
Br7 -0.00013 0.00087 -0.00097
Br8 -0.00027 -0.00003 -0.00026
Br9 0.00007 -0.00101 0.00061
Br10 0.00018 -0.00003 0.00040
Br11 0.00071 -0.00037 0.00086
Br12 0.00097 -0.00039 0.00077
Br13 0.00054 -0.00111 0.00035
Br14 -0.00067 0.00044 0.00006
Br15 0.00004 -0.00076 0.00114
Br16 0.00080 -0.00072 -0.00052
Br17 -0.00067 0.00059 -0.00025
Br18 -0.00027 0.00029 -0.00061
Br19 -0.00038 0.00045 -0.00054
Br20 -0.00117 -0.00043 0.00007
Br21 0.00133 0.00291 0.00004
Br22 -0.00072 0.00026 -0.00063
Br23 -0.00027 -0.00033 0.00027
Br24 0.00018 -0.00016 0.00028
Br25 0.00219 0.00001 0.00120
Br26 0.00106 -0.00052 0.00076
Br27 0.00046 -0.00001 0.00016
Br28 -0.00066 0.00090 -0.00026
Br29 0.00099 -0.00034 0.00049
Br30 0.00105 -0.00225 -0.00035
Br31 -0.00120 0.00231 -0.00110
Br32 -0.00042 0.00137 -0.00092
Br33 -0.00049 0.00062 -0.00098
Br34 -0.00133 0.00023 -0.00104
Br35 -0.00116 -0.00004 -0.00103
Br36 -0.00775 0.00191 -0.00358
Br37 -0.00011 0.00000 0.00053
Br38 0.00034 -0.00029 0.00011
Br39 -0.00073 -0.00322 0.00008
Br40 0.08097 -0.02411 0.01064
Br41 -0.00223 -0.00251 0.00230
Br42 -0.00588 0.00136 0.00241
Y1 -0.00108 0.00030 0.00008
Y2 0.00240 -0.00143 0.00054
Y3 -0.00018 0.00148 -0.00034
Y4 0.00150 -0.00040 -0.00046
Y5 -0.00131 0.00023 -0.00048
Y6 0.00165 -0.00064 -0.00040
Y7 -0.00078 -0.00099 0.00058
Y8 0.00090 -0.00119 0.00056
Y9 -0.02477 -0.00023 -0.02789
Y10 0.00081 0.00053 0.00060
Y11 -0.04276 0.01960 0.01649
Y12 0.00344 0.00176 0.00001
Ag1 0.00033 0.00200 -0.00174
Ag2 -0.00077 -0.00018 0.00034
Au1 -0.00020 -0.00002 0.00142
Au2 -0.00158 0.00039 -0.00081

Br40 moved by 0.00374 0.01453 0.00002
K1 0.00032 0.00049 -0.00037
K2 -0.00014 -0.00080 0.00033
Br1 0.00061 -0.00018 0.00059
Br2 -0.00037 -0.00129 0.00174
Br3 -0.00103 0.00069 -0.00070
Br4 -0.00062 0.00024 -0.00228
Br5 -0.00033 0.00115 -0.00099
Br6 -0.00210 0.00221 -0.00001
Br7 -0.00016 0.00097 -0.00083
Br8 -0.00017 0.00035 0.00044
Br9 0.00066 -0.00064 0.00075
Br10 0.00037 -0.00008 0.00019
Br11 0.00075 -0.00024 0.00095
Br12 0.00082 -0.00012 0.00118
Br13 0.00114 -0.00067 0.00015
Br14 -0.00011 0.00072 -0.00020
Br15 0.00008 -0.00075 0.00118
Br16 0.00071 -0.00065 -0.00019
Br17 -0.00060 0.00050 -0.00021
Br18 -0.00035 0.00030 -0.00039
Br19 -0.00026 0.00053 -0.00068
Br20 -0.00112 -0.00046 -0.00004
Br21 -0.00136 0.00579 0.00148
Br22 -0.00085 0.00050 -0.00024
Br23 -0.00013 -0.00053 0.00022
Br24 0.00042 -0.00021 0.00028
Br25 0.00035 0.00065 0.00234
Br26 0.00100 -0.00039 0.00110
Br27 0.00038 -0.00010 0.00030
Br28 -0.00073 0.00088 -0.00016
Br29 0.00118 -0.00045 0.00055
Br30 0.00199 -0.00074 0.00056
Br31 -0.00148 0.00197 -0.00125
Br32 -0.00056 0.00155 -0.00093
Br33 -0.00049 0.00055 -0.00094
Br34 -0.00087 0.00020 -0.00125
Br35 0.00077 0.00129 0.00055
Br36 -0.00032 -0.00198 -0.00106
Br37 -0.00001 -0.00011 0.00062
Br38 0.00053 -0.00038 -0.00011
Br39 0.00301 0.00100 0.00394
Br40 0.00426 -0.02145 -0.01584
Br41 0.00224 -0.00180 -0.00121
Br42 -0.00268 0.00142 0.00090
Y1 -0.00077 -0.00011 -0.00059
Y2 0.00061 -0.00042 -0.00006
Y3 -0.00194 -0.00022 -0.00205
Y4 0.00044 -0.00030 0.00048
Y5 -0.00144 -0.00124 -0.00180
Y6 0.00089 -0.00096 -0.00001
Y7 -0.00068 -0.00118 0.00004
Y8 0.00083 -0.00095 0.00037
Y9 0.00456 0.00454 0.00775
Y10 0.00050 0.00067 0.00049
Y11 -0.00595 0.00740 0.00471
Y12 0.00044 0.00121 0.00055
Ag1 0.00026 0.00209 -0.00118
Ag2 -0.00041 0.00008 0.00005
Au1 -0.00016 -0.00016 0.00134
Au2 -0.00192 -0.00040 -0.00055

Br40 moved by -0.00374 -0.01453 -0.00002
K1 0.00030 0.00041 0.00030
K2 -0.00015 -0.00082 0.00047
Br1 0.00043 -0.00009 0.00097
Br2 0.00093 -0.00152 -0.00138
Br3 -0.00105 0.00066 -0.00035
Br4 0.00114 0.00189 0.00139
Br5 -0.00043 0.00128 -0.00095
Br6 0.00025 -0.00143 -0.00025
Br7 -0.00026 0.00075 -0.00107
Br8 -0.00037 -0.00015 -0.00065
Br9 0.00065 -0.00056 0.00083
Br10 0.00077 -0.00031 0.00057
Br11 0.00058 -0.00050 0.00069
Br12 0.00092 -0.00049 0.00050
Br13 0.00061 -0.00145 0.00030
Br14 -0.00067 0.00047 0.00003
Br15 0.00022 -0.00059 0.00081
Br16 0.00076 -0.00082 -0.00039
Br17 -0.00056 0.00061 -0.00056
Br18 -0.00033 0.00040 -0.00069
Br19 -0.00037 0.00028 -0.00058
Br20 -0.00106 -0.00049 -0.00008
Br21 0.00150 -0.00473 -0.00199
Br22 -0.00080 -0.00001 -0.00116
Br23 -0.00016 -0.00089 0.00055
Br24 0.00035 -0.00021 0.00018
Br25 0.00064 -0.00122 -0.00174
Br26 0.00080 -0.00076 0.00039
Br27 0.00055 -0.00003 0.00003
Br28 -0.00055 0.00083 -0.00037
Br29 0.00109 -0.00067 0.00069
Br30 0.00065 -0.00213 -0.00018
Br31 -0.00047 0.00005 0.00185
Br32 -0.00081 0.00102 -0.00090
Br33 -0.00050 0.00065 -0.00125
Br34 -0.00102 0.00032 -0.00140
Br35 -0.00098 0.00002 -0.00109
Br36 -0.00056 0.00207 0.00110
Br37 -0.00006 0.00007 0.00033
Br38 0.00053 -0.00028 -0.00032
Br39 -0.00270 -0.00414 -0.00159
Br40 -0.00236 0.02050 0.01663
Br41 -0.00114 -0.00012 0.00110
Br42 0.00113 0.00050 -0.00110
Y1 -0.00087 0.00046 0.00051
Y2 0.00044 -0.00060 -0.00077
Y3 0.00048 0.00158 0.00085
Y4 0.00013 0.00082 -0.00014
Y5 0.00167 0.00155 0.00092
Y6 0.00105 -0.00090 -0.00054
Y7 -0.00064 -0.00065 0.00131
Y8 0.00067 -0.00115 0.00099
Y9 -0.00521 -0.00395 -0.00907
Y10 0.00037 0.00039 0.00147
Y11 0.00508 -0.00666 -0.00509
Y12 0.00104 -0.00111 0.00061
Ag1 0.00035 0.00121 -0.00124
Ag2 -0.00032 0.00031 0.00015
Au1 -0.00020 0.00004 0.00121
Au2 -0.00149 0.00031 -0.00083

Br40 moved by 0.00167 0.00175 0.01480
K1 0.00039 0.00020 -0.00135
K2 -0.00020 -0.00082 -0.00021
Br1 0.00000 -0.00077 0.00047
Br2 -0.00215 0.00052 0.00477
Br3 -0.00095 0.00067 -0.00109
Br4 -0.00038 -0.00321 0.00305
Br5 -0.00019 0.00089 -0.00102
Br6 -0.00117 0.00055 -0.00098
Br7 -0.00014 0.00085 -0.00038
Br8 -0.00016 0.00068 0.00089
Br9 0.00030 -0.00101 0.00084
Br10 0.00052 -0.00034 -0.00041
Br11 0.00082 -0.00034 0.00148
Br12 0.00085 0.00017 0.00158
Br13 0.00149 -0.00051 -0.00011
Br14 0.00018 0.00100 -0.00046
Br15 -0.00007 -0.00076 0.00171
Br16 0.00060 -0.00064 0.00035
Br17 -0.00098 0.00078 0.00067
Br18 -0.00043 0.00020 0.00010
Br19 -0.00034 0.00048 -0.00094
Br20 -0.00122 -0.00049 0.00014
Br21 -0.00006 0.00396 -0.00072
Br22 -0.00089 0.00080 0.00010
Br23 -0.00018 -0.00062 -0.00009
Br24 0.00065 -0.00026 0.00048
Br25 0.00040 0.00371 0.00499
Br26 0.00101 -0.00017 0.00146
Br27 0.00020 -0.00030 0.00064
Br28 -0.00088 0.00071 0.00012
Br29 0.00121 -0.00062 0.00044
Br30 0.00191 -0.00056 0.00021
Br31 0.00011 -0.00146 0.00282
Br32 -0.00052 0.00168 -0.00101
Br33 -0.00042 0.00057 -0.00045
Br34 -0.00125 0.00046 -0.00033
Br35 0.00499 0.00372 0.00434
Br36 0.00338 -0.00235 -0.00451
Br37 0.00017 -0.00020 0.00118
Br38 0.00034 -0.00005 0.00087
Br39 0.00265 0.00179 0.00203
Br40 -0.01637 -0.01497 -0.07668
Br41 -0.00276 -0.00226 0.00184
Br42 -0.00521 0.00156 0.00243
Y1 -0.00045 -0.00008 -0.00204
Y2 0.00004 0.00043 0.00132
Y3 -0.00254 -0.00237 -0.00147
Y4 -0.00011 -0.00030 0.00190
Y5 -0.00146 -0.00325 -0.00076
Y6 0.00079 -0.00018 0.00057
Y7 -0.00060 -0.00107 -0.00137
Y8 0.00086 -0.00070 -0.00088
Y9 0.02206 0.00402 0.04492
Y10 0.00103 0.00005 -0.00152
Y11 -0.00742 0.00692 0.01246
Y12 0.00291 0.00095 -0.00124
Ag1 0.00160 0.00223 -0.00212
Ag2 -0.00015 0.00060 -0.00037
Au1 -0.00016 -0.00009 0.00141
Au2 -0.00166 -0.00041 -0.00003

Br40 moved by -0.00167 -0.00175 -0.01480
K1 0.00024 0.00069 0.00127
K2 -0.00009 -0.00080 0.00100
Br1 0.00104 0.00049 0.00108
Br2 0.00267 -0.00327 -0.00431
Br3 -0.00112 0.00068 0.00003
Br4 0.00089 0.00527 -0.00392
Br5 -0.00057 0.00153 -0.00092
Br6 -0.00063 0.00015 0.00070
Br7 -0.00028 0.00088 -0.00151
Br8 -0.00039 -0.00048 -0.00110
Br9 0.00101 -0.00020 0.00074
Br10 0.00062 -0.00004 0.00117
Br11 0.00051 -0.00040 0.00017
Br12 0.00089 -0.00078 0.00010
Br13 0.00027 -0.00161 0.00056
Br14 -0.00095 0.00019 0.00028
Br15 0.00037 -0.00058 0.00028
Br16 0.00087 -0.00084 -0.00093
Br17 -0.00019 0.00034 -0.00143
Br18 -0.00026 0.00050 -0.00118
Br19 -0.00029 0.00033 -0.00032
Br20 -0.00096 -0.00045 -0.00026
Br21 0.00012 -0.00272 0.00027
Br22 -0.00076 -0.00031 -0.00150
Br23 -0.00011 -0.00079 0.00085
Br24 0.00012 -0.00015 -0.00002
Br25 0.00062 -0.00438 -0.00452
Br26 0.00080 -0.00099 0.00004
Br27 0.00073 0.00016 -0.00031
Br28 -0.00041 0.00099 -0.00064
Br29 0.00106 -0.00051 0.00080
Br30 0.00075 -0.00230 0.00019
Br31 -0.00206 0.00354 -0.00225
Br32 -0.00086 0.00089 -0.00082
Br33 -0.00057 0.00062 -0.00174
Br34 -0.00065 0.00006 -0.00231
Br35 -0.00509 -0.00234 -0.00477
Br36 -0.00423 0.00243 0.00450
Br37 -0.00024 0.00017 -0.00021
Br38 0.00071 -0.00060 -0.00128
Br39 -0.00239 -0.00495 0.00023
Br40 0.01579 0.01397 0.07454
Br41 0.00383 0.00034 -0.00192
Br42 0.00365 0.00037 -0.00265
Y1 -0.00118 0.00042 0.00195
Y2 0.00100 -0.00144 -0.00216
Y3 0.00106 0.00368 0.00031
Y4 0.00067 0.00083 -0.00153
Y5 0.00168 0.00358 -0.00017
Y6 0.00115 -0.00168 -0.00110
Y7 -0.00071 -0.00075 0.00271
Y8 0.00063 -0.00139 0.00223
Y9 -0.02079 -0.00308 -0.04320
Y10 -0.00016 0.00101 0.00347
Y11 0.00713 -0.00657 -0.01293
Y12 -0.00144 -0.00086 0.00239
Ag1 -0.00097 0.00108 -0.00030
Ag2 -0.00058 -0.00020 0.00057
Au1 -0.00020 -0.00003 0.00115
Au2 -0.00175 0.00031 -0.00135

Br41 moved by 0.01500 0.00005 0.00001
K1 0.00009 0.00045 0.00031
K2 -0.00083 -0.00120 0.00068
Br1 0.00059 -0.00011 0.00068
Br2 0.00064 -0.00158 -0.00032
Br3 -0.00093 0.00063 -0.00056
Br4 0.00044 0.00134 -0.00096
Br5 0.00458 0.00265 0.00133
Br6 -0.00058 0.00060 0.00035
Br7 -0.00031 0.00078 -0.00075
Br8 -0.00045 0.00007 -0.00047
Br9 0.00610 0.00328 -0.00088
Br10 0.00047 0.00014 0.00079
Br11 0.00066 -0.00037 0.00082
Br12 0.00087 -0.00039 0.00060
Br13 0.00073 -0.00101 0.00022
Br14 -0.00058 0.00064 -0.00005
Br15 0.00032 -0.00042 0.00046
Br16 0.00088 -0.00069 -0.00031
Br17 -0.00020 0.00011 -0.00109
Br18 -0.00028 0.00042 -0.00065
Br19 -0.00031 0.00045 -0.00068
Br20 -0.00107 -0.00057 -0.00027
Br21 0.00214 0.00429 -0.00054
Br22 -0.00122 0.00069 -0.00027
Br23 -0.00012 -0.00060 0.00032
Br24 0.00029 -0.00026 -0.00008
Br25 0.00321 0.00393 0.00170
Br26 0.00114 -0.00027 0.00130
Br27 0.00031 -0.00008 0.00022
Br28 -0.00084 0.00101 -0.00029
Br29 0.00164 -0.00034 0.00069
Br30 0.00172 -0.00152 0.00012
Br31 0.00240 0.00028 0.00034
Br32 -0.00024 0.00076 -0.00085
Br33 -0.00075 0.00016 -0.00141
Br34 0.00405 -0.00225 -0.00639
Br35 -0.00033 0.00053 -0.00070
Br36 -0.00170 -0.00016 -0.00119
Br37 -0.00027 -0.00030 -0.00004
Br38 0.00004 -0.00153 -0.00386
Br39 -0.00022 -0.00186 0.00038
Br40 0.00359 0.00057 -0.00341
Br41 -0.06435 0.01147 0.02706
Br42 -0.00342 -0.00438 0.00160
Y1 -0.00077 0.00010 0.00015
Y2 -0.00254 -0.00289 -0.00157
Y3 0.00001 0.00095 0.00038
Y4 0.00038 0.00000 -0.00003
Y5 -0.00152 -0.00190 -0.00142
Y6 0.00086 -0.00097 0.00015
Y7 -0.00031 -0.00113 0.00033
Y8 0.00112 -0.00078 0.00138
Y9 0.00006 0.00055 0.00220
Y10 0.00047 0.00197 0.00397
Y11 0.00686 0.00403 -0.00417
Y12 0.04038 -0.01762 -0.01450
Ag1 0.00009 0.00165 -0.00079
Ag2 -0.00058 0.00047 -0.00030
Au1 -0.00069 0.00020 0.00115
Au2 -0.00171 0.00004 -0.00088

Br41 moved by -0.01500 -0.00005 -0.00001
K1 0.00053 0.00045 -0.00038
K2 0.00053 -0.00042 0.00012
Br1 0.00046 -0.00016 0.00088
Br2 -0.00008 -0.00122 0.00067
Br3 -0.00114 0.00073 -0.00049
Br4 0.00008 0.00079 0.00004
Br5 -0.00524 -0.00022 -0.00323
Br6 -0.00122 0.00012 -0.00062
Br7 -0.00012 0.00093 -0.00114
Br8 -0.00009 0.00012 0.00025
Br9 -0.00469 -0.00441 0.00241
Br10 0.00066 -0.00052 -0.00003
Br11 0.00067 -0.00037 0.00082
Br12 0.00087 -0.00022 0.00108
Br13 0.00101 -0.00112 0.00023
Br14 -0.00020 0.00055 -0.00013
Br15 -0.00002 -0.00091 0.00153
Br16 0.00059 -0.00078 -0.00027
Br17 -0.00097 0.00100 0.00032
Br18 -0.00040 0.00027 -0.00043
Br19 -0.00032 0.00036 -0.00058
Br20 -0.00111 -0.00037 0.00016
Br21 -0.00206 -0.00304 0.00006
Br22 -0.00043 -0.00021 -0.00114
Br23 -0.00016 -0.00081 0.00044
Br24 0.00048 -0.00015 0.00054
Br25 -0.00225 -0.00455 -0.00109
Br26 0.00066 -0.00089 0.00019
Br27 0.00061 -0.00006 0.00011
Br28 -0.00045 0.00069 -0.00023
Br29 0.00063 -0.00078 0.00056
Br30 0.00095 -0.00132 0.00029
Br31 -0.00443 0.00175 0.00028
Br32 -0.00112 0.00180 -0.00098
Br33 -0.00025 0.00103 -0.00078
Br34 -0.00586 0.00274 0.00367
Br35 0.00015 0.00080 0.00019
Br36 0.00088 0.00026 0.00118
Br37 0.00020 0.00027 0.00099
Br38 0.00098 0.00088 0.00344
Br39 0.00046 -0.00133 0.00190
Br40 -0.00197 -0.00150 0.00415
Br41 0.06309 -0.01204 -0.02590
Br42 0.00185 0.00629 -0.00181
Y1 -0.00087 0.00025 -0.00023
Y2 0.00360 0.00184 0.00072
Y3 -0.00147 0.00041 -0.00156
Y4 0.00020 0.00052 0.00038
Y5 0.00173 0.00222 0.00051
Y6 0.00108 -0.00088 -0.00070
Y7 -0.00100 -0.00069 0.00102
Y8 0.00038 -0.00132 -0.00002
Y9 -0.00060 0.00013 -0.00341
Y10 0.00043 -0.00090 -0.00198
Y11 -0.00758 -0.00363 0.00382
Y12 -0.03665 0.01649 0.01442
Ag1 0.00053 0.00165 -0.00163
Ag2 -0.00015 -0.00007 0.00050
Au1 0.00034 -0.00032 0.00140
Au2 -0.00170 -0.00013 -0.00051

Br41 moved by 0.00374 0.01453 0.00002
K1 0.00031 0.00057 0.00012
K2 -0.00038 -0.00065 0.00083
Br1 0.00051 -0.00006 0.00069
Br2 0.00049 -0.00169 -0.00012
Br3 -0.00102 0.00073 -0.00056
Br4 0.00046 0.00110 -0.00079
Br5 0.00106 0.00073 -0.00047
Br6 -0.00067 0.00053 0.00036
Br7 -0.00029 0.00225 -0.00249
Br8 -0.00026 0.00000 -0.00034
Br9 0.00586 0.00085 -0.00081
Br10 0.00070 0.00015 0.00100
Br11 0.00068 -0.00009 0.00058
Br12 0.00082 -0.00037 0.00060
Br13 0.00084 -0.00087 0.00024
Br14 -0.00039 0.00060 -0.00005
Br15 0.00011 -0.00081 0.00088
Br16 0.00070 -0.00063 -0.00041
Br17 -0.00049 0.00042 -0.00052
Br18 -0.00042 0.00022 -0.00074
Br19 -0.00022 0.00057 -0.00062
Br20 -0.00110 -0.00045 -0.00022
Br21 0.00332 0.00725 -0.00064
Br22 -0.00095 0.00075 -0.00010
Br23 -0.00009 -0.00038 0.00021
Br24 0.00032 -0.00021 0.00002
Br25 0.00402 0.00369 0.00227
Br26 0.00106 0.00001 0.00133
Br27 0.00051 0.00018 0.00009
Br28 -0.00060 0.00118 -0.00038
Br29 0.00128 -0.00011 0.00061
Br30 0.00155 -0.00104 0.00004
Br31 -0.00107 0.00121 0.00051
Br32 -0.00127 0.00567 -0.00061
Br33 -0.00048 0.00047 -0.00102
Br34 -0.00048 0.00023 -0.00164
Br35 -0.00024 0.00030 -0.00052
Br36 -0.00102 -0.00017 -0.00370
Br37 -0.00005 -0.00008 0.00036
Br38 0.00023 -0.00092 0.00010
Br39 0.00006 -0.00195 0.00159
Br40 0.00303 -0.00141 -0.00190
Br41 -0.00321 -0.07941 0.01588
Br42 -0.00640 0.00635 0.00129
Y1 -0.00037 0.00037 0.00108
Y2 -0.00106 -0.00176 -0.00243
Y3 -0.00083 0.00082 -0.00059
Y4 0.00005 -0.00049 -0.00048
Y5 -0.00223 -0.00346 -0.00190
Y6 0.00112 -0.00114 0.00019
Y7 -0.00094 -0.00256 0.00039
Y8 0.00072 -0.00127 0.00098
Y9 -0.00066 0.00185 0.00105
Y10 0.00021 0.00109 0.00128
Y11 0.01043 0.04549 -0.01620
Y12 -0.01208 0.01548 0.00567
Ag1 0.00018 0.00171 -0.00101
Ag2 0.00016 -0.00055 0.00032
Au1 0.00019 -0.00004 0.00130
Au2 -0.00170 -0.00028 -0.00058

Br41 moved by -0.00374 -0.01453 -0.00002
K1 0.00031 0.00032 -0.00020
K2 0.00009 -0.00096 -0.00003
Br1 0.00054 -0.00021 0.00087
Br2 0.00006 -0.00111 0.00048
Br3 -0.00105 0.00062 -0.00050
Br4 0.00005 0.00103 -0.00012
Br5 -0.00187 0.00167 -0.00149
Br6 -0.00114 0.00018 -0.00064
Br7 -0.00013 -0.00051 0.00054
Br8 -0.00029 0.00019 0.00013
Br9 -0.00446 -0.00205 0.00235
Br10 0.00045 -0.00054 -0.00024
Br11 0.00065 -0.00066 0.00106
Br12 0.00092 -0.00024 0.00108
Br13 0.00091 -0.00126 0.00022
Br14 -0.00039 0.00059 -0.00013
Br15 0.00018 -0.00053 0.00112
Br16 0.00077 -0.00085 -0.00017
Br17 -0.00069 0.00070 -0.00023
Br18 -0.00027 0.00047 -0.00034
Br19 -0.00040 0.00023 -0.00064
Br20 -0.00108 -0.00049 0.00011
Br21 -0.00330 -0.00616 0.00016
Br22 -0.00069 -0.00026 -0.00131
Br23 -0.00019 -0.00104 0.00055
Br24 0.00045 -0.00021 0.00045
Br25 -0.00311 -0.00432 -0.00170
Br26 0.00074 -0.00116 0.00016
Br27 0.00042 -0.00031 0.00024
Br28 -0.00069 0.00052 -0.00015
Br29 0.00099 -0.00103 0.00064
Br30 0.00112 -0.00180 0.00036
Br31 -0.00087 0.00079 0.00013
Br32 -0.00016 -0.00296 -0.00120
Br33 -0.00051 0.00073 -0.00116
Br34 -0.00147 0.00032 -0.00095
Br35 0.00005 0.00102 0.00001
Br36 0.00020 0.00027 0.00376
Br37 -0.00001 0.00005 0.00060
Br38 0.00081 0.00030 -0.00047
Br39 0.00018 -0.00125 0.00070
Br40 -0.00138 0.00054 0.00259
Br41 0.00529 0.08016 -0.01746
Br42 0.00500 -0.00454 -0.00153
Y1 -0.00126 0.00000 -0.00115
Y2 0.00212 0.00078 0.00159
Y3 -0.00063 0.00053 -0.00060
Y4 0.00052 0.00102 0.00082
Y5 0.00248 0.00377 0.00104
Y6 0.00083 -0.00071 -0.00075
Y7 -0.00037 0.00072 0.00097
Y8 0.00077 -0.00084 0.00037
Y9 0.00015 -0.00117 -0.00227
Y10 0.00068 -0.00006 0.00065
Y11 -0.01221 -0.04777 0.01725
Y12 0.01356 -0.01520 -0.00449
Ag1 0.00044 0.00159 -0.00142
Ag2 -0.00089 0.00095 -0.00011
Au1 -0.00053 -0.00007 0.00125
Au2 -0.00171 0.00018 -0.00080

Br41 moved by 0.00167 0.00175 0.01480
K1 0.00043 0.00042 -0.00038
K2 0.00011 -0.00060 0.00032
Br1 0.00051 -0.00025 0.00092
Br2 -0.00010 -0.00121 0.00061
Br3 -0.00107 0.00068 -0.00054
Br4 -0.00009 0.00081 0.00002
Br5 0.00047 0.00086 -0.00230
Br6 -0.00100 0.00031 -0.00039
Br7 -0.00016 -0.00019 0.00030
Br8 -0.00015 0.00018 0.00033
Br9 -0.00157 -0.00209 0.00068
Br10 0.00068 -0.00034 0.00018
Br11 0.00070 -0.00044 0.00099
Br12 0.00087 -0.00020 0.00120
Br13 0.00090 -0.00109 0.00029
Br14 -0.00037 0.00064 -0.00006
Br15 -0.00012 -0.00090 0.00139
Br16 0.00073 -0.00078 -0.00027
Br17 -0.00105 0.00100 0.00026
Br18 -0.00042 0.00020 -0.00053
Br19 -0.00027 0.00038 -0.00052
Br20 -0.00111 -0.00038 0.00022
Br21 -0.00121 -0.00185 0.00010
Br22 -0.00075 0.00012 -0.00095
Br23 -0.00010 -0.00080 0.00048
Br24 0.00051 -0.00015 0.00064
Br25 0.00121 0.00140 -0.00075
Br26 0.00089 -0.00059 0.00050
Br27 0.00043 -0.00006 0.00024
Br28 -0.00064 0.00079 -0.00018
Br29 0.00100 -0.00059 0.00052
Br30 0.00130 -0.00141 0.00010
Br31 -0.00065 0.00096 0.00016
Br32 -0.00093 0.00218 -0.00104
Br33 -0.00035 0.00100 -0.00088
Br34 -0.00248 0.00109 0.00055
Br35 0.00006 0.00087 0.00015
Br36 -0.00077 -0.00234 0.00436
Br37 0.00010 0.00028 0.00097
Br38 -0.00239 0.00236 0.00529
Br39 0.00029 -0.00117 0.00208
Br40 -0.00101 -0.00107 0.00198
Br41 0.02085 0.00065 -0.02575
Br42 -0.00005 0.00238 -0.00266
Y1 -0.00104 0.00035 -0.00073
Y2 0.00114 -0.00057 0.00100
Y3 -0.00113 0.00028 -0.00165
Y4 0.00021 0.00033 0.00009
Y5 0.00055 -0.00004 0.00107
Y6 0.00086 -0.00071 -0.00075
Y7 -0.00061 -0.00062 0.00069
Y8 0.00057 -0.00140 -0.00015
Y9 0.00093 -0.00042 -0.00285
Y10 0.00179 -0.00102 -0.00105
Y11 -0.00293 -0.00535 0.00655
Y12 -0.01187 0.00638 0.00974
Ag1 0.00048 0.00161 -0.00165
Ag2 -0.00051 0.00026 0.00034
Au1 -0.00004 -0.00009 0.00135
Au2 -0.00166 -0.00007 -0.00059

Br41 moved by -0.00167 -0.00175 -0.01480
K1 0.00019 0.00048 0.00031
K2 -0.00041 -0.00101 0.00047
Br1 0.00054 -0.00002 0.00064
Br2 0.00065 -0.00159 -0.00026
Br3 -0.00100 0.00067 -0.00051
Br4 0.00061 0.00132 -0.00093
Br5 -0.00122 0.00156 0.00036
Br6 -0.00081 0.00040 0.00011
Br7 -0.00026 0.00195 -0.00224
Br8 -0.00040 0.00001 -0.00054
Br9 0.00288 0.00088 0.00091
Br10 0.00046 -0.00004 0.00059
Br11 0.00063 -0.00030 0.00065
Br12 0.00087 -0.00041 0.00048
Br13 0.00085 -0.00104 0.00016
Br14 -0.00041 0.00055 -0.00012
Br15 0.00043 -0.00044 0.00061
Br16 0.00074 -0.00070 -0.00031
Br17 -0.00012 0.00011 -0.00103
Br18 -0.00026 0.00049 -0.00055
Br19 -0.00035 0.00043 -0.00074
Br20 -0.00107 -0.00056 -0.00033
Br21 0.00129 0.00308 -0.00058
Br22 -0.00090 0.00037 -0.00045
Br23 -0.00019 -0.00062 0.00028
Br24 0.00027 -0.00027 -0.00018
Br25 -0.00025 -0.00198 0.00136
Br26 0.00092 -0.00056 0.00100
Br27 0.00049 -0.00007 0.00009
Br28 -0.00065 0.00091 -0.00034
Br29 0.00127 -0.00054 0.00073
Br30 0.00136 -0.00144 0.00030
Br31 -0.00128 0.00105 0.00048
Br32 -0.00045 0.00039 -0.00080
Br33 -0.00064 0.00019 -0.00131
Br34 0.00056 -0.00056 -0.00318
Br35 -0.00025 0.00046 -0.00066
Br36 -0.00007 0.00234 -0.00423
Br37 -0.00017 -0.00032 -0.00001
Br38 0.00353 -0.00309 -0.00586
Br39 -0.00006 -0.00201 0.00024
Br40 0.00266 0.00016 -0.00130
Br41 -0.01994 -0.00261 0.02571
Br42 -0.00149 -0.00042 0.00245
Y1 -0.00059 0.00000 0.00065
Y2 -0.00008 -0.00045 -0.00183
Y3 -0.00034 0.00106 0.00046
Y4 0.00037 0.00019 0.00026
Y5 -0.00034 0.00034 -0.00197
Y6 0.00108 -0.00114 0.00020
Y7 -0.00070 -0.00121 0.00065
Y8 0.00093 -0.00070 0.00150
Y9 -0.00143 0.00110 0.00164
Y10 -0.00094 0.00209 0.00301
Y11 0.00215 0.00600 -0.00708
Y12 0.01351 -0.00628 -0.00847
Ag1 0.00014 0.00168 -0.00077
Ag2 -0.00022 0.00014 -0.00014
Au1 -0.00031 -0.00003 0.00120
Au2 -0.00175 -0.00002 -0.00079

Br42 moved by 0.01500 0.00005 0.00001
K1 0.00015 0.00049 0.00030
K2 -0.00059 -0.00114 0.00070
Br1 0.00056 -0.00004 0.00069
Br2 0.00070 -0.00169 -0.00049
Br3 -0.00102 0.00063 -0.00045
Br4 0.00052 0.00134 -0.00096
Br5 0.00241 0.00512 0.00066
Br6 -0.00057 0.00057 0.00040
Br7 -0.00024 0.00096 -0.00096
Br8 -0.00039 0.00005 -0.00043
Br9 0.00264 0.00325 0.00074
Br10 0.00031 0.00022 0.00086
Br11 0.00067 -0.00033 0.00079
Br12 0.00088 -0.00039 0.00063
Br13 0.00076 -0.00099 0.00023
Br14 -0.00053 0.00059 -0.00004
Br15 0.00025 -0.00044 0.00050
Br16 0.00088 -0.00072 -0.00037
Br17 -0.00025 0.00027 -0.00092
Br18 -0.00027 0.00038 -0.00063
Br19 -0.00032 0.00044 -0.00066
Br20 -0.00107 -0.00055 -0.00030
Br21 0.00366 0.00350 -0.00102
Br22 -0.00065 0.00087 -0.00020
Br23 -0.00013 -0.00071 0.00039
Br24 0.00024 -0.00026 -0.00014
Br25 0.00615 0.00101 0.00241
Br26 0.00113 -0.00029 0.00117
Br27 0.00027 -0.00002 0.00019
Br28 -0.00082 0.00095 -0.00030
Br29 0.00164 -0.00107 0.00065
Br30 0.00650 -0.00276 0.00063
Br31 -0.00036 0.00091 0.00026
Br32 -0.00028 0.00150 -0.00087
Br33 -0.00078 0.00027 -0.00205
Br34 0.00124 0.00099 -0.00412
Br35 -0.00035 0.00034 -0.00077
Br36 -0.00102 -0.00109 -0.00338
Br37 -0.00023 -0.00014 0.00002
Br38 -0.00054 -0.00060 -0.00172
Br39 -0.00016 -0.00203 0.00082
Br40 0.00594 -0.00371 -0.00431
Br41 -0.00207 -0.00614 0.00160
Br42 -0.05826 0.00807 0.02365
Y1 -0.00085 0.00013 0.00033
Y2 -0.00120 -0.00245 -0.00148
Y3 -0.00028 0.00102 0.00007
Y4 0.00043 -0.00001 -0.00008
Y5 -0.00289 -0.00221 -0.00125
Y6 0.00105 -0.00107 0.00003
Y7 -0.00049 -0.00124 0.00035
Y8 0.00134 -0.00081 0.00171
Y9 -0.00024 0.00123 0.00252
Y10 0.00041 0.00107 0.00359
Y11 0.02965 -0.01276 -0.01308
Y12 0.00924 0.00725 -0.00506
Ag1 0.00004 0.00162 -0.00082
Ag2 -0.00050 0.00016 0.00001
Au1 -0.00062 0.00023 0.00111
Au2 -0.00170 0.00022 -0.00115

Br42 moved by -0.01500 -0.00005 -0.00001
K1 0.00047 0.00041 -0.00037
K2 0.00030 -0.00047 0.00010
Br1 0.00049 -0.00024 0.00087
Br2 -0.00014 -0.00111 0.00085
Br3 -0.00106 0.00072 -0.00061
Br4 -0.00001 0.00080 0.00005
Br5 -0.00316 -0.00266 -0.00260
Br6 -0.00123 0.00014 -0.00068
Br7 -0.00018 0.00076 -0.00094
Br8 -0.00015 0.00015 0.00022
Br9 -0.00134 -0.00450 0.00084
Br10 0.00082 -0.00060 -0.00010
Br11 0.00066 -0.00041 0.00086
Br12 0.00086 -0.00022 0.00106
Br13 0.00099 -0.00114 0.00022
Br14 -0.00025 0.00060 -0.00013
Br15 0.00004 -0.00090 0.00149
Br16 0.00059 -0.00075 -0.00021
Br17 -0.00093 0.00084 0.00016
Br18 -0.00041 0.00032 -0.00046
Br19 -0.00031 0.00037 -0.00060
Br20 -0.00112 -0.00039 0.00019
Br21 -0.00366 -0.00235 0.00057
Br22 -0.00099 -0.00040 -0.00121
Br23 -0.00015 -0.00070 0.00037
Br24 0.00054 -0.00016 0.00061
Br25 -0.00532 -0.00158 -0.00184
Br26 0.00068 -0.00086 0.00032
Br27 0.00065 -0.00012 0.00014
Br28 -0.00047 0.00075 -0.00023
Br29 0.00062 -0.00006 0.00059
Br30 -0.00365 -0.00012 -0.00019
Br31 -0.00158 0.00110 0.00038
Br32 -0.00110 0.00106 -0.00097
Br33 -0.00021 0.00093 -0.00013
Br34 -0.00310 -0.00044 0.00143
Br35 0.00017 0.00099 0.00026
Br36 0.00022 0.00116 0.00342
Br37 0.00016 0.00011 0.00094
Br38 0.00158 -0.00008 0.00134
Br39 0.00040 -0.00116 0.00147
Br40 -0.00435 0.00286 0.00504
Br41 0.00319 0.00423 -0.00170
Br42 0.05866 -0.00736 -0.02503
Y1 -0.00079 0.00022 -0.00041
Y2 0.00227 0.00143 0.00067
Y3 -0.00118 0.00033 -0.00126
Y4 0.00014 0.00053 0.00043
Y5 0.00311 0.00257 0.00037
Y6 0.00090 -0.00078 -0.00059
Y7 -0.00083 -0.00058 0.00099
Y8 0.00016 -0.00129 -0.00037
Y9 -0.00029 -0.00056 -0.00376
Y10 0.00050 -0.00002 -0.00163
Y11 -0.03229 0.01433 0.01385
Y12 -0.00782 -0.00696 0.00616
Ag1 0.00058 0.00168 -0.00160
Ag2 -0.00023 0.00024 0.00019
Au1 0.00027 -0.00035 0.00144
Au2 -0.00170 -0.00031 -0.00024

Br42 moved by 0.00374 0.01453 0.00002
K1 0.00021 0.00053 0.00015
K2 -0.00065 -0.00101 0.00084
Br1 0.00041 -0.00037 0.00067
Br2 0.00038 -0.00156 0.00003
Br3 -0.00103 0.00072 -0.00064
Br4 0.00030 0.00095 -0.00057
Br5 0.00318 0.00489 0.00131
Br6 -0.00069 0.00085 0.00046
Br7 -0.00018 0.00124 -0.00105
Br8 -0.00038 0.00012 -0.00035
Br9 0.00362 0.00621 0.00082
Br10 0.00047 0.00032 0.00103
Br11 0.00078 -0.00015 0.00087
Br12 0.00083 -0.00029 0.00068
Br13 0.00093 -0.00084 0.00018
Br14 -0.00035 0.00081 -0.00013
Br15 0.00027 -0.00068 0.00066
Br16 0.00074 -0.00057 -0.00034
Br17 -0.00040 0.00020 -0.00069
Br18 -0.00031 0.00047 -0.00069
Br19 -0.00029 0.00066 -0.00082
Br20 -0.00115 -0.00051 -0.00023
Br21 0.00328 0.00140 -0.00095
Br22 -0.00017 0.00105 0.00028
Br23 -0.00027 0.00024 -0.00076
Br24 0.00040 -0.00027 0.00006
Br25 0.00241 -0.00072 0.00092
Br26 0.00112 -0.00037 0.00119
Br27 0.00047 -0.00008 0.00023
Br28 -0.00073 0.00117 -0.00030
Br29 0.00079 0.00291 0.00055
Br30 0.00156 -0.00119 0.00020
Br31 -0.00055 0.00145 0.00028
Br32 -0.00066 0.00182 -0.00099
Br33 -0.00058 0.00026 -0.00017
Br34 0.00103 -0.00074 -0.00346
Br35 -0.00014 0.00055 -0.00039
Br36 -0.00079 -0.00061 0.00029
Br37 -0.00018 -0.00038 0.00023
Br38 0.00004 -0.00076 -0.00428
Br39 0.00011 -0.00176 0.00116
Br40 0.00176 -0.00072 -0.00029
Br41 -0.00536 0.00458 0.00153
Br42 -0.00821 -0.08599 0.01586
Y1 -0.00065 -0.00020 0.00044
Y2 -0.00196 -0.00394 -0.00197
Y3 -0.00065 0.00058 -0.00030
Y4 -0.00009 -0.00125 -0.00004
Y5 -0.00161 -0.00140 -0.00169
Y6 0.00145 -0.00057 0.00076
Y7 -0.00096 -0.00181 -0.00030
Y8 0.00060 -0.00103 0.00052
Y9 -0.00049 0.00087 -0.00018
Y10 0.00008 0.00266 0.00260
Y11 -0.01311 0.01517 0.00563
Y12 0.01672 0.05594 -0.01874
Ag1 0.00028 0.00174 -0.00101
Ag2 -0.00026 -0.00031 0.00008
Au1 0.00018 -0.00012 0.00138
Au2 -0.00153 -0.00020 -0.00050

Br42 moved by -0.00374 -0.01453 -0.00002
K1 0.00041 0.00037 -0.00022
K2 0.00035 -0.00060 -0.00004
Br1 0.00064 0.00010 0.00089
Br2 0.00018 -0.00125 0.00031
Br3 -0.00104 0.00063 -0.00041
Br4 0.00022 0.00119 -0.00035
Br5 -0.00389 -0.00242 -0.00322
Br6 -0.00111 -0.00013 -0.00073
Br7 -0.00024 0.00048 -0.00085
Br8 -0.00016 0.00007 0.00013
Br9 -0.00228 -0.00731 0.00077
Br10 0.00067 -0.00070 -0.00026
Br11 0.00055 -0.00059 0.00077
Br12 0.00091 -0.00032 0.00100
Br13 0.00082 -0.00129 0.00027
Br14 -0.00043 0.00037 -0.00004
Br15 0.00003 -0.00066 0.00133
Br16 0.00073 -0.00090 -0.00024
Br17 -0.00077 0.00091 -0.00008
Br18 -0.00038 0.00023 -0.00039
Br19 -0.00033 0.00014 -0.00043
Br20 -0.00103 -0.00043 0.00011
Br21 -0.00327 -0.00020 0.00050
Br22 -0.00152 -0.00058 -0.00170
Br23 -0.00001 -0.00166 0.00155
Br24 0.00037 -0.00014 0.00040
Br25 -0.00138 0.00017 -0.00029
Br26 0.00069 -0.00077 0.00031
Br27 0.00045 -0.00005 0.00010
Br28 -0.00056 0.00053 -0.00023
Br29 0.00153 -0.00416 0.00069
Br30 0.00109 -0.00164 0.00021
Br31 -0.00138 0.00055 0.00036
Br32 -0.00072 0.00075 -0.00084
Br33 -0.00041 0.00093 -0.00203
Br34 -0.00291 0.00124 0.00080
Br35 -0.00006 0.00077 -0.00013
Br36 -0.00002 0.00066 -0.00031
Br37 0.00011 0.00035 0.00072
Br38 0.00100 0.00008 0.00383
Br39 0.00013 -0.00144 0.00111
Br40 -0.00003 -0.00021 0.00091
Br41 0.00632 -0.00639 -0.00160
Br42 0.00546 0.08473 -0.01450
Y1 -0.00098 0.00055 -0.00050
Y2 0.00299 0.00293 0.00110
Y3 -0.00080 0.00078 -0.00088
Y4 0.00067 0.00178 0.00038
Y5 0.00184 0.00167 0.00079
Y6 0.00049 -0.00129 -0.00131
Y7 -0.00035 -0.00002 0.00166
Y8 0.00090 -0.00108 0.00085
Y9 -0.00004 -0.00017 -0.00098
Y10 0.00079 -0.00160 -0.00063
Y11 0.01231 -0.01479 -0.00605
Y12 -0.01401 -0.05253 0.01836
Ag1 0.00034 0.00156 -0.00140
Ag2 -0.00046 0.00071 0.00013
Au1 -0.00054 0.00000 0.00116
Au2 -0.00188 0.00010 -0.00089

Br42 moved by 0.00167 0.00175 0.01480
K1 0.00042 0.00041 -0.00039
K2 0.00012 -0.00057 0.00030
Br1 0.00050 -0.00028 0.00085
Br2 -0.00022 -0.00107 0.00081
Br3 -0.00104 0.00069 -0.00057
Br4 -0.00006 0.00078 -0.00005
Br5 0.00029 0.00281 -0.00196
Br6 -0.00099 0.00037 -0.00036
Br7 -0.00014 0.00081 -0.00093
Br8 -0.00012 0.00016 0.00035
Br9 -0.00040 -0.00302 0.00097
Br10 0.00061 -0.00029 0.00015
Br11 0.00069 -0.00040 0.00092
Br12 0.00087 -0.00021 0.00113
Br13 0.00088 -0.00108 0.00029
Br14 -0.00040 0.00063 -0.00004
Br15 -0.00014 -0.00088 0.00145
Br16 0.00069 -0.00077 -0.00025
Br17 -0.00095 0.00083 0.00011
Br18 -0.00036 0.00022 -0.00041
Br19 -0.00026 0.00036 -0.00048
Br20 -0.00113 -0.00038 0.00027
Br21 -0.00181 -0.00072 -0.00035
Br22 -0.00048 0.00031 -0.00077
Br23 -0.00005 -0.00135 0.00135
Br24 0.00049 -0.00012 0.00066
Br25 0.00157 -0.00058 -0.00094
Br26 0.00084 -0.00064 0.00050
Br27 0.00049 -0.00005 0.00019
Br28 -0.00058 0.00080 -0.00020
Br29 0.00094 0.00002 0.00044
Br30 0.00217 -0.00144 0.00002
Br31 -0.00104 0.00102 0.00010
Br32 -0.00078 0.00124 -0.00101
Br33 -0.00043 0.00125 0.00052
Br34 -0.00231 -0.00024 -0.00011
Br35 0.00007 0.00104 0.00031
Br36 -0.00345 0.00277 0.00596
Br37 0.00010 0.00013 0.00090
Br38 -0.00004 -0.00256 0.00383
Br39 0.00030 -0.00118 0.00139
Br40 -0.00113 0.00091 0.00250
Br41 0.00131 0.00027 -0.00259
Br42 0.01780 0.00066 -0.02598
Y1 -0.00091 0.00040 -0.00052
Y2 0.00097 -0.00083 0.00100
Y3 -0.00101 0.00021 -0.00141
Y4 0.00035 0.00043 0.00014
Y5 0.00076 0.00020 0.00100
Y6 0.00077 -0.00076 -0.00086
Y7 -0.00079 -0.00084 0.00063
Y8 0.00040 -0.00137 -0.00043
Y9 0.00124 -0.00079 -0.00290
Y10 0.00165 -0.00048 -0.00122
Y11 -0.01232 0.00639 0.00878
Y12 -0.00218 -0.00495 0.00749
Ag1 0.00048 0.00165 -0.00162
Ag2 -0.00040 0.00020 0.00025
Au1 -0.00005 -0.00011 0.00137
Au2 -0.00180 -0.00006 -0.00055

Br42 moved by -0.00167 -0.00175 -0.01480
K1 0.00020 0.00049 0.00032
K2 -0.00041 -0.00105 0.00049
Br1 0.00055 0.00000 0.00070
Br2 0.00077 -0.00173 -0.00046
Br3 -0.00103 0.00066 -0.00049
Br4 0.00057 0.00136 -0.00086
Br5 -0.00104 -0.00037 0.00001
Br6 -0.00082 0.00034 0.00008
Br7 -0.00028 0.00092 -0.00097
Br8 -0.00043 0.00004 -0.00056
Br9 0.00169 0.00178 0.00061
Br10 0.00053 -0.00010 0.00061
Br11 0.00064 -0.00035 0.00072
Br12 0.00087 -0.00040 0.00056
Br13 0.00087 -0.00105 0.00016
Br14 -0.00038 0.00056 -0.00014
Br15 0.00044 -0.00046 0.00055
Br16 0.00078 -0.00071 -0.00032
Br17 -0.00022 0.00028 -0.00087
Br18 -0.00033 0.00048 -0.00067
Br19 -0.00036 0.00045 -0.00078
Br20 -0.00105 -0.00056 -0.00039
Br21 0.00186 0.00192 -0.00013
Br22 -0.00118 0.00017 -0.00063
Br23 -0.00023 -0.00009 -0.00055
Br24 0.00028 -0.00030 -0.00020
Br25 -0.00061 0.00001 0.00155
Br26 0.00096 -0.00051 0.00100
Br27 0.00044 -0.00008 0.00015
Br28 -0.00071 0.00090 -0.00033
Br29 0.00133 -0.00115 0.00081
Br30 0.00050 -0.00141 0.00038
Br31 -0.00089 0.00099 0.00053
Br32 -0.00059 0.00133 -0.00082
Br33 -0.00055 -0.00008 -0.00277
Br34 0.00043 0.00077 -0.00254
Br35 -0.00026 0.00029 -0.00082
Br36 0.00253 -0.00261 -0.00576
Br37 -0.00017 -0.00017 0.00006
Br38 0.00111 0.00198 -0.00434
Br39 -0.00006 -0.00201 0.00089
Br40 0.00282 -0.00181 -0.00184
Br41 -0.00022 -0.00222 0.00249
Br42 -0.01902 0.00135 0.02566
Y1 -0.00073 -0.00005 0.00044
Y2 0.00010 -0.00017 -0.00182
Y3 -0.00045 0.00114 0.00023
Y4 0.00022 0.00009 0.00021
Y5 -0.00054 0.00011 -0.00189
Y6 0.00118 -0.00109 0.00031
Y7 -0.00052 -0.00099 0.00072
Y8 0.00110 -0.00073 0.00178
Y9 -0.00173 0.00146 0.00170
Y10 -0.00079 0.00154 0.00318
Y11 0.01131 -0.00580 -0.00925
Y12 0.00363 0.00485 -0.00618
Ag1 0.00014 0.00165 -0.00079
Ag2 -0.00033 0.00020 -0.00005
Au1 -0.00030 -0.00002 0.00118
Au2 -0.00161 -0.00003 -0.00083

Y1 moved by 0.01500 0.00005 0.00001
K1 0.00171 0.00449 0.00151
K2 0.00646 0.00166 -0.00281
Br1 0.00039 0.00017 0.00065
Br2 0.00027 -0.00206 -0.00029
Br3 -0.00124 0.00082 -0.00064
Br4 0.00051 0.00046 -0.00015
Br5 -0.00083 0.00099 -0.00108
Br6 -0.00129 0.00048 0.00035
Br7 0.01857 0.00168 0.01588
Br8 0.03921 -0.01820 -0.01067
Br9 -0.00031 -0.00073 0.00071
Br10 0.00010 -0.00005 0.00100
Br11 0.00821 0.01398 -0.00737
Br12 0.02481 0.00133 0.01767
Br13 0.00099 -0.00142 0.00152
Br14 -0.00029 0.00034 0.00132
Br15 -0.00205 -0.00139 0.00064
Br16 0.03342 -0.02283 -0.01073
Br17 -0.00069 0.00022 -0.00053
Br18 0.01012 0.01707 -0.01100
Br19 -0.00103 -0.00007 -0.00070
Br20 -0.00257 0.00010 -0.00042
Br21 0.00023 0.00049 -0.00016
Br22 -0.00124 -0.00107 -0.00282
Br23 -0.00059 -0.00102 0.00039
Br24 -0.00052 -0.00003 0.00039
Br25 0.00072 -0.00064 0.00076
Br26 0.00320 -0.00152 -0.00020
Br27 -0.00092 -0.00197 0.00077
Br28 -0.00317 0.00032 0.00039
Br29 0.00079 -0.00070 0.00122
Br30 0.00155 -0.00136 -0.00007
Br31 -0.00187 0.00078 0.00239
Br32 -0.00024 0.00088 -0.00135
Br33 -0.00110 0.00147 -0.00183
Br34 -0.00180 0.00011 -0.00130
Br35 0.00159 0.00097 0.00018
Br36 -0.00032 0.00004 0.00018
Br37 -0.00056 0.00082 0.00003
Br38 -0.00042 0.00006 -0.00077
Br39 0.00181 -0.00159 0.00194
Br40 0.00109 -0.00046 0.00068
Br41 0.00059 -0.00050 -0.00033
Br42 -0.00079 0.00114 -0.00022
Y1 -0.12268 -0.00943 0.01392
Y2 0.00300 -0.00051 -0.00170
Y3 -0.01923 0.00156 -0.01098
Y4 0.00235 0.00098 -0.00140
Y5 -0.00118 0.00142 -0.00003
Y6 0.00301 -0.00110 0.00057
Y7 0.00605 0.01233 0.00729
Y8 0.00445 -0.00193 0.00074
Y9 -0.00109 0.00121 -0.00101
Y10 0.00249 -0.00059 0.00199
Y11 -0.00108 -0.00006 -0.00073
Y12 0.00235 -0.00047 0.00159
Ag1 0.00006 0.00167 -0.00116
Ag2 -0.00887 0.00199 -0.00506
Au1 -0.00037 -0.00002 0.00128
Au2 -0.00173 -0.00031 -0.00044

Y1 moved by -0.01500 -0.00005 -0.00001
K1 -0.00108 -0.00361 -0.00158
K2 -0.00682 -0.00331 0.00367
Br1 0.00066 -0.00044 0.00091
Br2 0.00028 -0.00074 0.00064
Br3 -0.00084 0.00053 -0.00042
Br4 0.00000 0.00168 -0.00076
Br5 0.00007 0.00143 -0.00086
Br6 -0.00052 0.00023 -0.00063
Br7 -0.01873 0.00022 -0.01705
Br8 -0.03835 0.01726 0.00935
Br9 0.00162 -0.00048 0.00087
Br10 0.00104 -0.00034 -0.00023
Br11 -0.00695 -0.01453 0.00897
Br12 -0.02327 -0.00213 -0.01673
Br13 0.00076 -0.00071 -0.00106
Br14 -0.00048 0.00084 -0.00151
Br15 0.00235 0.00007 0.00135
Br16 -0.03328 0.02265 0.01114
Br17 -0.00049 0.00089 -0.00024
Br18 -0.01070 -0.01651 0.00999
Br19 0.00041 0.00087 -0.00055
Br20 0.00040 -0.00104 0.00031
Br21 -0.00016 0.00070 -0.00032
Br22 -0.00040 0.00155 0.00142
Br23 0.00030 -0.00040 0.00038
Br24 0.00129 -0.00039 0.00008
Br25 0.00026 0.00006 -0.00014
Br26 -0.00140 0.00036 0.00168
Br27 0.00185 0.00183 -0.00044
Br28 0.00189 0.00137 -0.00092
Br29 0.00148 -0.00042 0.00002
Br30 0.00111 -0.00148 0.00047
Br31 -0.00007 0.00123 -0.00176
Br32 -0.00114 0.00168 -0.00049
Br33 0.00010 -0.00027 -0.00036
Br34 -0.00010 0.00041 -0.00136
Br35 -0.00177 0.00036 -0.00069
Br36 -0.00052 0.00004 -0.00014
Br37 0.00049 -0.00085 0.00093
Br38 0.00147 -0.00071 0.00033
Br39 -0.00156 -0.00161 0.00034
Br40 0.00058 -0.00043 0.00000
Br41 0.00048 -0.00141 0.00024
Br42 -0.00073 0.00079 0.00000
Y1 0.12098 0.00954 -0.01396
Y2 -0.00194 -0.00050 0.00087
Y3 0.01770 -0.00020 0.00978
Y4 -0.00178 -0.00046 0.00174
Y5 0.00141 -0.00109 -0.00086
Y6 -0.00107 -0.00075 -0.00114
Y7 -0.00737 -0.01404 -0.00593
Y8 -0.00296 -0.00015 0.00062
Y9 0.00058 -0.00053 -0.00019
Y10 -0.00160 0.00163 -0.00002
Y11 0.00032 0.00061 0.00032
Y12 -0.00088 0.00055 -0.00042
Ag1 0.00056 0.00163 -0.00126
Ag2 0.00816 -0.00161 0.00526
Au1 0.00001 -0.00010 0.00127
Au2 -0.00168 0.00022 -0.00094

Y1 moved by 0.00374 0.01453 0.00002
K1 0.00463 0.00645 0.00391
K2 0.00466 -0.00482 -0.00176
Br1 0.00042 -0.00046 0.00110
Br2 -0.00002 -0.00238 -0.00044
Br3 -0.00135 0.00099 -0.00065
Br4 -0.00005 -0.00102 0.00042
Br5 -0.00015 0.00153 -0.00086
Br6 -0.00084 0.00056 -0.00051
Br7 0.00745 0.00658 0.00415
Br8 -0.00987 0.00909 0.00383
Br9 0.00017 0.00018 0.00052
Br10 0.00033 0.00004 0.00006
Br11 0.01404 0.03990 -0.02264
Br12 0.01092 0.00576 0.01019
Br13 0.00147 0.00078 -0.00085
Br14 0.00103 0.00081 -0.00145
Br15 -0.00120 -0.00224 0.00141
Br16 -0.01368 0.01694 0.00636
Br17 0.00020 -0.00182 -0.00085
Br18 0.01669 0.05367 -0.02877
Br19 -0.00022 0.00117 -0.00085
Br20 -0.00112 -0.00056 0.00075
Br21 -0.00032 -0.00013 -0.00057
Br22 -0.00184 -0.00099 -0.00447
Br23 0.00011 -0.00020 0.00049
Br24 -0.00035 -0.00015 0.00109
Br25 0.00022 -0.00164 0.00082
Br26 0.00138 -0.00211 -0.00241
Br27 -0.00149 -0.00397 0.00082
Br28 -0.00367 0.00017 0.00004
Br29 0.00125 -0.00006 0.00020
Br30 0.00160 -0.00177 -0.00027
Br31 -0.00135 0.00265 0.00092
Br32 -0.00051 0.00099 -0.00128
Br33 -0.00122 -0.00095 -0.00111
Br34 -0.00139 -0.00006 -0.00089
Br35 -0.00059 -0.00068 -0.00166
Br36 -0.00040 -0.00030 -0.00016
Br37 -0.00049 -0.00168 0.00064
Br38 0.00150 -0.00048 0.00045
Br39 -0.00077 -0.00256 -0.00040
Br40 0.00078 -0.00070 0.00022
Br41 0.00047 -0.00064 0.00004
Br42 -0.00081 0.00064 0.00013
Y1 -0.03985 -0.14046 0.00145
Y2 0.00126 -0.00192 0.00033
Y3 -0.00389 0.00209 0.00983
Y4 0.00001 -0.00118 0.00141
Y5 0.00052 0.00340 0.00272
Y6 0.00147 -0.00269 -0.00240
Y7 0.01481 0.01203 0.01953
Y8 0.00254 0.00297 -0.00034
Y9 0.00099 0.00369 0.00026
Y10 -0.00016 0.00606 0.00185
Y11 -0.00076 0.00075 -0.00093
Y12 0.00059 -0.00145 -0.00164
Ag1 0.00001 0.00278 -0.00164
Ag2 -0.00144 -0.00230 0.00301
Au1 -0.00005 -0.00012 0.00122
Au2 -0.00168 -0.00017 -0.00037

Y1 moved by -0.00374 -0.01453 -0.00002
K1 -0.00406 -0.00562 -0.00403
K2 -0.00497 0.00323 0.00256
Br1 0.00063 0.00018 0.00046
Br2 0.00057 -0.00043 0.00080
Br3 -0.00073 0.00036 -0.00040
Br4 0.00056 0.00315 -0.00132
Br5 -0.00061 0.00089 -0.00108
Br6 -0.00096 0.00016 0.00023
Br7 -0.00793 -0.00490 -0.00612
Br8 0.00931 -0.00879 -0.00405
Br9 0.00114 -0.00138 0.00106
Br10 0.00080 -0.00042 0.00069
Br11 -0.01145 -0.03786 0.02309
Br12 -0.00920 -0.00631 -0.00859
Br13 0.00028 -0.00289 0.00129
Br14 -0.00180 0.00038 0.00125
Br15 0.00151 0.00089 0.00059
Br16 0.01496 -0.01852 -0.00682
Br17 -0.00135 0.00292 0.00008
Br18 -0.01870 -0.05615 0.02986
Br19 -0.00041 -0.00036 -0.00041
Br20 -0.00106 -0.00038 -0.00087
Br21 0.00038 0.00133 0.00008
Br22 0.00018 0.00148 0.00304
Br23 -0.00039 -0.00121 0.00028
Br24 0.00111 -0.00026 -0.00062
Br25 0.00076 0.00107 -0.00021
Br26 0.00043 0.00096 0.00388
Br27 0.00240 0.00384 -0.00049
Br28 0.00235 0.00154 -0.00058
Br29 0.00102 -0.00106 0.00104
Br30 0.00107 -0.00107 0.00067
Br31 -0.00058 -0.00065 -0.00029
Br32 -0.00086 0.00158 -0.00055
Br33 0.00022 0.00215 -0.00108
Br34 -0.00051 0.00058 -0.00176
Br35 0.00039 0.00199 0.00116
Br36 -0.00044 0.00038 0.00020
Br37 0.00042 0.00164 0.00032
Br38 -0.00046 -0.00018 -0.00088
Br39 0.00100 -0.00065 0.00267
Br40 0.00089 -0.00019 0.00045
Br41 0.00060 -0.00128 -0.00013
Br42 -0.00071 0.00128 -0.00035
Y1 0.03843 0.14108 -0.00259
Y2 -0.00020 0.00091 -0.00116
Y3 0.00243 -0.00069 -0.01094
Y4 0.00056 0.00169 -0.00105
Y5 -0.00030 -0.00308 -0.00359
Y6 0.00048 0.00082 0.00183
Y7 -0.01591 -0.01371 -0.01796
Y8 -0.00102 -0.00507 0.00168
Y9 -0.00150 -0.00298 -0.00147
Y10 0.00102 -0.00499 0.00011
Y11 0.00000 -0.00020 0.00054
Y12 0.00088 0.00154 0.00281
Ag1 0.00060 0.00052 -0.00079
Ag2 0.00072 0.00269 -0.00286
Au1 -0.00031 0.00000 0.00133
Au2 -0.00173 0.00007 -0.00101

Y1 moved by 0.00167 0.00175 0.01480
K1 0.00178 0.00430 -0.00368
K2 -0.00299 -0.00229 -0.00060
Br1 0.00045 -0.00015 0.00039
Br2 -0.00016 -0.00273 -0.00023
Br3 -0.00116 0.00115 -0.00173
Br4 0.00007 0.00061 -0.00055
Br5 -0.00039 0.00154 -0.00194
Br6 -0.00037 -0.00022 -0.00273
Br7 0.02058 -0.00168 0.03263
Br8 -0.01545 0.00985 0.01139
Br9 0.00002 -0.00008 -0.00071
Br10 0.00088 -0.00086 -0.00217
Br11 0.00096 -0.00618 0.01352
Br12 0.02689 0.00432 0.03606
Br13 0.00377 -0.00005 -0.00240
Br14 0.00284 0.00027 -0.00244
Br15 0.00041 -0.00177 0.00298
Br16 -0.01340 0.01143 0.01049
Br17 -0.00098 0.00064 0.00096
Br18 -0.00776 -0.02065 0.01837
Br19 -0.00045 0.00111 -0.00188
Br20 -0.00177 -0.00002 0.00161
Br21 -0.00039 0.00050 -0.00140
Br22 -0.00117 -0.00120 -0.00125
Br23 0.00009 -0.00006 -0.00045
Br24 0.00056 0.00000 0.00132
Br25 0.00011 -0.00063 -0.00070
Br26 0.00062 -0.00244 -0.00001
Br27 -0.00059 -0.00150 0.00211
Br28 -0.00174 -0.00062 0.00165
Br29 0.00153 -0.00059 -0.00007
Br30 0.00173 -0.00175 -0.00073
Br31 0.00086 0.00069 -0.00171
Br32 -0.00061 0.00037 -0.00176
Br33 -0.00038 -0.00014 0.00037
Br34 -0.00072 0.00070 -0.00063
Br35 -0.00102 -0.00261 -0.00142
Br36 -0.00039 -0.00063 -0.00194
Br37 0.00005 -0.00092 0.00191
Br38 -0.00032 0.00040 0.00102
Br39 -0.00140 -0.00368 -0.00229
Br40 0.00074 -0.00100 -0.00157
Br41 0.00072 0.00021 -0.00090
Br42 -0.00040 0.00132 -0.00066
Y1 -0.00155 -0.01854 -0.12678
Y2 -0.00111 0.00062 0.00535
Y3 -0.01113 0.01106 0.01872
Y4 -0.00252 0.00007 0.00590
Y5 0.00000 0.00217 0.00339
Y6 0.00107 -0.00296 0.00059
Y7 0.00462 0.01516 -0.01163
Y8 0.00177 0.00056 -0.00451
Y9 0.00082 0.00339 0.00304
Y10 0.00130 0.00170 -0.00402
Y11 -0.00059 -0.00015 0.00372
Y12 0.00123 -0.00211 0.00199
Ag1 0.00058 0.00213 -0.00187
Ag2 -0.00452 0.00231 0.00561
Au1 -0.00011 0.00019 0.00156
Au2 -0.00152 -0.00059 0.00068

Y1 moved by -0.00167 -0.00175 -0.01480
K1 -0.00116 -0.00343 0.00364
K2 0.00271 0.00068 0.00138
Br1 0.00060 -0.00012 0.00117
Br2 0.00072 -0.00007 0.00058
Br3 -0.00091 0.00019 0.00069
Br4 0.00044 0.00153 -0.00037
Br5 -0.00037 0.00089 0.00000
Br6 -0.00144 0.00094 0.00245
Br7 -0.01952 0.00378 -0.03255
Br8 0.01521 -0.00987 -0.01167
Br9 0.00129 -0.00113 0.00230
Br10 0.00025 0.00048 0.00294
Br11 0.00030 0.00524 -0.01172
Br12 -0.02685 -0.00556 -0.03694
Br13 -0.00205 -0.00207 0.00285
Br14 -0.00363 0.00093 0.00227
Br15 -0.00012 0.00044 -0.00099
Br16 0.01463 -0.01276 -0.01103
Br17 -0.00019 0.00047 -0.00173
Br18 0.00695 0.02110 -0.01966
Br19 -0.00017 -0.00030 0.00062
Br20 -0.00040 -0.00094 -0.00173
Br21 0.00046 0.00069 0.00092
Br22 -0.00048 0.00169 -0.00014
Br23 -0.00038 -0.00137 0.00122
Br24 0.00021 -0.00042 -0.00086
Br25 0.00086 0.00006 0.00132
Br26 0.00119 0.00128 0.00151
Br27 0.00152 0.00136 -0.00178
Br28 0.00045 0.00232 -0.00217
Br29 0.00074 -0.00054 0.00132
Br30 0.00093 -0.00110 0.00113
Br31 -0.00279 0.00131 0.00236
Br32 -0.00077 0.00218 -0.00007
Br33 -0.00061 0.00134 -0.00257
Br34 -0.00117 -0.00018 -0.00202
Br35 0.00083 0.00395 0.00091
Br36 -0.00045 0.00071 0.00198
Br37 -0.00013 0.00089 -0.00096
Br38 0.00137 -0.00104 -0.00144
Br39 0.00164 0.00049 0.00458
Br40 0.00093 0.00012 0.00224
Br41 0.00035 -0.00212 0.00081
Br42 -0.00112 0.00060 0.00044
Y1 0.00018 0.01968 0.12758
Y2 0.00216 -0.00164 -0.00619
Y3 0.00981 -0.00986 -0.02011
Y4 0.00310 0.00046 -0.00556
Y5 0.00023 -0.00184 -0.00430
Y6 0.00087 0.00112 -0.00114
Y7 -0.00591 -0.01690 0.01286
Y8 -0.00029 -0.00266 0.00588
Y9 -0.00134 -0.00273 -0.00425
Y10 -0.00042 -0.00065 0.00598
Y11 -0.00017 0.00070 -0.00413
Y12 0.00025 0.00219 -0.00084
Ag1 0.00004 0.00116 -0.00054
Ag2 0.00373 -0.00187 -0.00540
Au1 -0.00024 -0.00031 0.00099
Au2 -0.00190 0.00050 -0.00207

Y2 moved by 0.01500 0.00005 0.00001
K1 0.00015 0.00030 -0.00014
K2 -0.00473 -0.00100 -0.00125
Br1 0.00075 -0.00062 0.00091
Br2 -0.00007 -0.00087 -0.00022
Br3 -0.00078 0.00022 -0.00102
Br4 0.00011 0.00134 -0.00057
Br5 0.00743 0.01542 -0.00654
Br6 0.02622 0.00029 0.02481
Br7 -0.00172 0.00034 -0.00037
Br8 -0.00083 0.00032 0.00058
Br9 0.02113 -0.00255 0.02093
Br10 0.04000 -0.01558 -0.00898
Br11 0.00018 -0.00071 0.00083
Br12 0.00051 -0.00016 0.00139
Br13 0.00101 -0.00125 0.00185
Br14 -0.00004 0.00022 0.00123
Br15 0.00056 -0.00066 0.00077
Br16 0.00025 -0.00084 0.00212
Br17 -0.00026 0.00032 -0.00065
Br18 -0.00094 0.00025 0.00094
Br19 0.00140 0.00045 0.00019
Br20 -0.00078 -0.00061 0.00018
Br21 -0.00082 0.00113 -0.00093
Br22 -0.00233 0.00071 -0.00093
Br23 0.00158 -0.00029 0.00078
Br24 0.00052 -0.00028 0.00015
Br25 -0.00014 0.00026 -0.00023
Br26 -0.00008 -0.00068 0.00118
Br27 0.00028 0.00003 0.00014
Br28 -0.00088 0.00153 -0.00060
Br29 0.00403 0.00521 -0.00142
Br30 0.00124 -0.00292 0.00035
Br31 0.03959 -0.02554 -0.02219
Br32 -0.00177 -0.00015 -0.00090
Br33 -0.00042 0.00022 -0.00090
Br34 0.00057 -0.00110 -0.00264
Br35 -0.00049 0.00042 -0.00030
Br36 -0.00129 0.00017 0.00013
Br37 0.00000 -0.00017 0.00037
Br38 -0.00003 -0.00179 -0.00243
Br39 -0.00073 -0.00213 0.00106
Br40 -0.00103 0.00013 -0.00001
Br41 -0.00254 -0.00181 0.00102
Br42 -0.00250 -0.00116 0.00078
Y1 0.00165 0.00029 -0.00198
Y2 -0.12861 0.00576 0.00221
Y3 0.00137 0.00144 -0.00222
Y4 -0.01984 0.00101 -0.01079
Y5 0.00429 0.00143 -0.00034
Y6 -0.00014 -0.00013 -0.00020
Y7 0.00162 -0.00101 0.00126
Y8 0.00025 -0.00131 0.00072
Y9 0.00189 0.00011 0.00036
Y10 -0.00042 0.00191 0.00210
Y11 0.00333 -0.00047 -0.00059
Y12 0.00893 0.01460 0.00486
Ag1 0.00006 0.00139 -0.00120
Ag2 0.00408 0.00551 -0.00379
Au1 0.00087 0.00238 0.00091
Au2 -0.00161 0.00064 -0.00079

Y2 moved by -0.01500 -0.00005 -0.00001
K1 0.00048 0.00060 0.00006
K2 0.00444 -0.00061 0.00206
Br1 0.00030 0.00034 0.00065
Br2 0.00063 -0.00194 0.00057
Br3 -0.00130 0.00113 -0.00004
Br4 0.00040 0.00079 -0.00035
Br5 -0.00812 -0.01318 0.00460
Br6 -0.02778 0.00058 -0.02413
Br7 0.00129 0.00138 -0.00153
Br8 0.00028 -0.00012 -0.00079
Br9 -0.02040 0.00119 -0.02037
Br10 -0.04057 0.01630 0.01091
Br11 0.00115 -0.00003 0.00082
Br12 0.00123 -0.00045 0.00030
Br13 0.00074 -0.00088 -0.00140
Br14 -0.00074 0.00097 -0.00142
Br15 -0.00025 -0.00068 0.00123
Br16 0.00122 -0.00064 -0.00270
Br17 -0.00091 0.00079 -0.00012
Br18 0.00026 0.00045 -0.00202
Br19 -0.00204 0.00035 -0.00144
Br20 -0.00141 -0.00034 -0.00029
Br21 0.00088 0.00006 0.00045
Br22 0.00069 -0.00022 -0.00047
Br23 -0.00187 -0.00113 -0.00002
Br24 0.00025 -0.00013 0.00032
Br25 0.00112 -0.00084 0.00084
Br26 0.00189 -0.00048 0.00031
Br27 0.00064 -0.00017 0.00019
Br28 -0.00042 0.00017 0.00007
Br29 -0.00178 -0.00646 0.00274
Br30 0.00143 0.00006 0.00006
Br31 -0.03962 0.02626 0.02131
Br32 0.00043 0.00270 -0.00091
Br33 -0.00058 0.00097 -0.00129
Br34 -0.00246 0.00163 -0.00002
Br35 0.00031 0.00090 -0.00022
Br36 0.00045 -0.00009 -0.00009
Br37 -0.00007 0.00014 0.00058
Br38 0.00108 0.00114 0.00200
Br39 0.00097 -0.00106 0.00122
Br40 0.00269 -0.00101 0.00067
Br41 0.00360 -0.00009 -0.00112
Br42 0.00098 0.00308 -0.00100
Y1 -0.00329 0.00006 0.00190
Y2 0.12973 -0.00623 -0.00268
Y3 -0.00283 -0.00009 0.00104
Y4 0.02053 -0.00051 0.01113
Y5 -0.00406 -0.00109 -0.00055
Y6 0.00208 -0.00172 -0.00035
Y7 -0.00293 -0.00081 0.00007
Y8 0.00125 -0.00078 0.00064
Y9 -0.00241 0.00058 -0.00155
Y10 0.00129 -0.00086 -0.00014
Y11 -0.00407 0.00102 0.00019
Y12 -0.00745 -0.01461 -0.00369
Ag1 0.00056 0.00191 -0.00122
Ag2 -0.00481 -0.00510 0.00398
Au1 -0.00131 -0.00248 0.00162
Au2 -0.00181 -0.00073 -0.00060

Y2 moved by 0.00374 0.01453 0.00002
K1 0.00019 0.00050 0.00033
K2 -0.00129 -0.00201 0.00230
Br1 0.00033 -0.00184 0.00117
Br2 -0.00009 -0.00072 0.00009
Br3 -0.00090 0.00020 -0.00093
Br4 0.00013 0.00080 -0.00017
Br5 0.01023 0.04296 -0.02104
Br6 0.00864 0.00366 0.01225
Br7 -0.00039 0.00155 -0.00128
Br8 -0.00047 0.00025 -0.00051
Br9 0.00746 0.00449 0.00590
Br10 -0.00774 0.00642 0.00490
Br11 0.00074 -0.00008 0.00088
Br12 0.00081 -0.00016 0.00046
Br13 0.00199 -0.00078 -0.00084
Br14 0.00006 0.00222 -0.00101
Br15 0.00021 -0.00070 0.00036
Br16 0.00025 0.00039 0.00006
Br17 -0.00028 0.00001 -0.00087
Br18 -0.00002 0.00090 -0.00127
Br19 -0.00090 -0.00025 -0.00190
Br20 -0.00121 -0.00087 -0.00036
Br21 -0.00077 -0.00107 -0.00010
Br22 -0.00067 0.00037 0.00006
Br23 -0.00094 -0.00148 -0.00105
Br24 0.00047 -0.00055 -0.00020
Br25 -0.00038 -0.00180 0.00031
Br26 0.00001 -0.00099 0.00185
Br27 0.00041 -0.00026 0.00034
Br28 -0.00081 0.00142 -0.00036
Br29 0.00134 0.04020 -0.01488
Br30 0.00154 -0.00389 0.00059
Br31 -0.00806 0.01135 0.00540
Br32 -0.00221 0.00005 -0.00150
Br33 -0.00072 -0.00042 -0.00064
Br34 -0.00051 -0.00143 -0.00435
Br35 0.00012 0.00109 -0.00020
Br36 -0.00108 -0.00001 0.00064
Br37 -0.00034 -0.00061 0.00013
Br38 -0.00044 -0.00160 -0.00398
Br39 0.00018 -0.00087 0.00088
Br40 0.00124 -0.00044 0.00109
Br41 -0.00251 -0.00185 0.00050
Br42 -0.00306 -0.00253 0.00035
Y1 -0.00021 -0.00122 0.00076
Y2 -0.02510 -0.10886 -0.01617
Y3 -0.00068 -0.00057 0.00061
Y4 -0.00324 0.00094 0.00975
Y5 0.00248 0.00583 -0.00114
Y6 0.00198 0.00208 0.00156
Y7 -0.00005 -0.00245 -0.00089
Y8 0.00050 -0.00085 0.00055
Y9 0.00021 -0.00127 -0.00292
Y10 0.00076 0.00344 0.00394
Y11 0.00135 0.00425 -0.00057
Y12 0.01651 0.01053 0.01817
Ag1 0.00010 0.00150 -0.00128
Ag2 0.00035 -0.00513 -0.00093
Au1 0.00619 -0.00071 0.00650
Au2 -0.00168 0.00088 -0.00135

Y2 moved by -0.00374 -0.01453 -0.00002
K1 0.00043 0.00040 -0.00041
K2 0.00100 0.00040 -0.00148
Br1 0.00072 0.00157 0.00038
Br2 0.00065 -0.00209 0.00026
Br3 -0.00118 0.00116 -0.00013
Br4 0.00038 0.00133 -0.00075
Br5 -0.01230 -0.04383 0.02012
Br6 -0.01052 -0.00306 -0.01258
Br7 -0.00003 0.00018 -0.00062
Br8 -0.00008 -0.00005 0.00029
Br9 -0.00607 -0.00568 -0.00420
Br10 0.00901 -0.00702 -0.00422
Br11 0.00060 -0.00066 0.00077
Br12 0.00093 -0.00045 0.00123
Br13 -0.00026 -0.00134 0.00130
Br14 -0.00085 -0.00104 0.00084
Br15 0.00009 -0.00064 0.00164
Br16 0.00122 -0.00186 -0.00065
Br17 -0.00089 0.00110 0.00011
Br18 -0.00066 -0.00021 0.00018
Br19 0.00029 0.00107 0.00066
Br20 -0.00097 -0.00007 0.00024
Br21 0.00084 0.00226 -0.00039
Br22 -0.00097 0.00012 -0.00145
Br23 0.00066 0.00009 0.00181
Br24 0.00030 0.00014 0.00066
Br25 0.00135 0.00122 0.00030
Br26 0.00179 -0.00017 -0.00035
Br27 0.00051 0.00012 -0.00001
Br28 -0.00048 0.00028 -0.00017
Br29 0.00148 -0.03865 0.01502
Br30 0.00111 0.00106 -0.00019
Br31 0.00595 -0.00910 -0.00466
Br32 0.00085 0.00251 -0.00033
Br33 -0.00028 0.00161 -0.00155
Br34 -0.00138 0.00194 0.00173
Br35 -0.00031 0.00023 -0.00031
Br36 0.00025 0.00009 -0.00060
Br37 0.00027 0.00057 0.00083
Br38 0.00151 0.00095 0.00358
Br39 0.00006 -0.00233 0.00141
Br40 0.00042 -0.00045 -0.00042
Br41 0.00360 -0.00007 -0.00059
Br42 0.00154 0.00444 -0.00057
Y1 -0.00143 0.00156 -0.00084
Y2 0.02706 0.10874 0.01542
Y3 -0.00077 0.00193 -0.00181
Y4 0.00384 -0.00050 -0.00947
Y5 -0.00222 -0.00549 0.00024
Y6 -0.00004 -0.00395 -0.00210
Y7 -0.00125 0.00061 0.00222
Y8 0.00100 -0.00126 0.00079
Y9 -0.00073 0.00197 0.00173
Y10 0.00012 -0.00238 -0.00199
Y11 -0.00212 -0.00369 0.00017
Y12 -0.01521 -0.01051 -0.01719
Ag1 0.00052 0.00181 -0.00114
Ag2 -0.00110 0.00547 0.00115
Au1 -0.00652 0.00058 -0.00389
Au2 -0.00173 -0.00099 -0.00003

Y2 moved by 0.00167 0.00175 0.01480
K1 0.00030 0.00065 0.00143
K2 -0.00212 0.00089 0.00762
Br1 0.00030 -0.00046 0.00072
Br2 -0.00036 -0.00006 -0.00086
Br3 -0.00124 -0.00012 -0.00007
Br4 0.00026 0.00158 -0.00067
Br5 0.00099 -0.00354 0.00949
Br6 0.03364 0.00453 0.05107
Br7 -0.00057 0.00170 -0.00261
Br8 0.00004 -0.00063 -0.00267
Br9 0.02021 -0.00568 0.03086
Br10 -0.01276 0.00804 0.01217
Br11 0.00058 -0.00011 -0.00032
Br12 0.00120 -0.00091 -0.00146
Br13 0.00412 -0.00146 -0.00218
Br14 0.00254 0.00146 -0.00263
Br15 0.00012 -0.00104 -0.00042
Br16 0.00156 -0.00052 -0.00235
Br17 -0.00012 0.00005 -0.00169
Br18 0.00033 0.00044 -0.00209
Br19 -0.00183 -0.00195 -0.00389
Br20 -0.00115 -0.00102 -0.00173
Br21 0.00018 -0.00012 0.00126
Br22 -0.00175 0.00089 0.00006
Br23 -0.00140 -0.00435 -0.00044
Br24 0.00047 -0.00087 -0.00154
Br25 0.00055 -0.00078 0.00159
Br26 0.00064 -0.00038 0.00155
Br27 0.00082 0.00042 -0.00046
Br28 -0.00051 0.00233 -0.00135
Br29 0.00181 -0.01029 0.00825
Br30 0.00118 -0.00097 0.00064
Br31 -0.02015 0.01629 0.01588
Br32 0.00009 0.00118 -0.00027
Br33 -0.00073 0.00035 -0.00202
Br34 -0.00102 -0.00172 -0.00245
Br35 0.00016 0.00128 -0.00100
Br36 -0.00041 0.00031 0.00140
Br37 -0.00031 -0.00003 -0.00071
Br38 0.00026 -0.00193 -0.00148
Br39 -0.00008 -0.00098 0.00009
Br40 -0.00021 0.00021 0.00218
Br41 -0.00120 -0.00289 0.00186
Br42 -0.00224 -0.00092 0.00170
Y1 -0.00182 0.00110 0.00569
Y2 -0.01101 -0.02992 -0.13883
Y3 -0.00344 0.00047 0.00477
Y4 -0.01154 0.01293 0.02148
Y5 0.00101 0.00052 -0.00417
Y6 0.00262 0.00241 0.00253
Y7 -0.00004 -0.00351 0.00252
Y8 0.00025 -0.00176 0.00446
Y9 0.00094 -0.00242 -0.00083
Y10 0.00013 0.00232 0.00502
Y11 0.00147 0.00212 -0.00552
Y12 0.00570 0.01747 -0.00785
Ag1 0.00009 0.00099 -0.00010
Ag2 -0.00245 -0.00413 0.00123
Au1 -0.00236 0.00208 -0.00152
Au2 -0.00174 0.00045 -0.00132

Y2 moved by -0.00167 -0.00175 -0.01480
K1 0.00032 0.00025 -0.00150
K2 0.00186 -0.00254 -0.00693
Br1 0.00075 0.00018 0.00084
Br2 0.00091 -0.00273 0.00120
Br3 -0.00084 0.00146 -0.00097
Br4 0.00025 0.00056 -0.00024
Br5 -0.00167 0.00626 -0.01160
Br6 -0.03331 -0.00329 -0.04824
Br7 0.00014 0.00002 0.00070
Br8 -0.00059 0.00082 0.00245
Br9 -0.02054 0.00424 -0.03103
Br10 0.01363 -0.00828 -0.01136
Br11 0.00076 -0.00063 0.00196
Br12 0.00054 0.00030 0.00314
Br13 -0.00235 -0.00067 0.00261
Br14 -0.00329 -0.00027 0.00244
Br15 0.00018 -0.00029 0.00242
Br16 -0.00009 -0.00095 0.00176
Br17 -0.00105 0.00106 0.00092
Br18 -0.00102 0.00026 0.00101
Br19 0.00120 0.00274 0.00262
Br20 -0.00103 0.00008 0.00162
Br21 -0.00011 0.00132 -0.00174
Br22 0.00011 -0.00041 -0.00147
Br23 0.00112 0.00291 0.00120
Br24 0.00030 0.00045 0.00201
Br25 0.00042 0.00020 -0.00098
Br26 0.00117 -0.00078 -0.00007
Br27 0.00011 -0.00055 0.00079
Br28 -0.00077 -0.00064 0.00082
Br29 0.00048 0.00902 -0.00681
Br30 0.00149 -0.00187 -0.00024
Br31 0.01878 -0.01452 -0.01532
Br32 -0.00144 0.00138 -0.00155
Br33 -0.00026 0.00084 -0.00017
Br34 -0.00086 0.00225 -0.00020
Br35 -0.00034 0.00005 0.00049
Br36 -0.00043 -0.00023 -0.00135
Br37 0.00024 0.00000 0.00166
Br38 0.00080 0.00127 0.00103
Br39 0.00032 -0.00222 0.00219
Br40 0.00187 -0.00108 -0.00150
Br41 0.00228 0.00099 -0.00196
Br42 0.00072 0.00285 -0.00192
Y1 0.00018 -0.00075 -0.00575
Y2 0.01134 0.02852 0.13643
Y3 0.00196 0.00088 -0.00595
Y4 0.01194 -0.01221 -0.02085
Y5 -0.00081 -0.00021 0.00328
Y6 -0.00066 -0.00424 -0.00309
Y7 -0.00128 0.00168 -0.00116
Y8 0.00126 -0.00034 -0.00310
Y9 -0.00143 0.00309 -0.00039
Y10 0.00073 -0.00127 -0.00304
Y11 -0.00222 -0.00157 0.00510
Y12 -0.00426 -0.01748 0.00911
Ag1 0.00052 0.00231 -0.00232
Ag2 0.00171 0.00452 -0.00101
Au1 0.00196 -0.00222 0.00405
Au2 -0.00167 -0.00054 -0.00007

Y3 moved by 0.01500 0.00005 0.00001
K1 0.00308 0.00342 -0.00297
K2 0.00054 -0.00071 -0.00028
Br1 -0.00009 0.00060 0.00042
Br2 -0.00307 -0.00241 0.00085
Br3 -0.00188 0.00085 -0.00066
Br4 -0.00069 -0.00185 0.00030
Br5 -0.00006 0.00149 -0.00012
Br6 -0.00357 0.00063 0.00245
Br7 0.00104 0.00083 -0.00043
Br8 0.02068 -0.00118 0.01522
Br9 0.00079 -0.00041 0.00127
Br10 0.00021 -0.00028 0.00387
Br11 0.00167 -0.00040 0.00083
Br12 0.03151 -0.00966 -0.00404
Br13 0.00905 0.01167 -0.00446
Br14 0.04140 -0.02414 -0.01509
Br15 -0.00107 -0.00076 0.00106
Br16 0.00156 -0.00063 0.00090
Br17 -0.00134 0.00055 0.00010
Br18 0.00107 0.00007 0.00079
Br19 -0.00350 -0.00223 -0.00215
Br20 -0.00216 -0.00008 -0.00036
Br21 0.00014 0.00009 0.00005
Br22 -0.00055 0.00019 -0.00058
Br23 -0.00245 -0.00392 0.00095
Br24 0.00058 -0.00065 -0.00006
Br25 0.00047 -0.00052 0.00019
Br26 0.00105 -0.00060 0.00075
Br27 0.00070 -0.00058 0.00032
Br28 -0.00048 0.00060 -0.00033
Br29 0.00071 -0.00087 0.00090
Br30 0.00132 -0.00132 -0.00014
Br31 -0.00172 0.00121 0.00095
Br32 -0.00098 0.00157 -0.00114
Br33 -0.00061 0.00080 -0.00127
Br34 -0.00112 0.00036 -0.00133
Br35 0.00399 0.00867 -0.00267
Br36 0.00048 -0.00189 -0.00146
Br37 0.00010 0.00063 0.00023
Br38 0.00023 -0.00023 -0.00061
Br39 0.02080 0.00061 0.02916
Br40 0.00029 -0.00156 -0.00131
Br41 0.00128 -0.00125 -0.00050
Br42 -0.00031 0.00093 -0.00044
Y1 -0.01925 0.00168 -0.00870
Y2 0.00263 -0.00100 -0.00334
Y3 -0.13126 -0.01217 -0.00003
Y4 0.01791 0.01799 -0.01268
Y5 -0.00040 0.00003 -0.00067
Y6 0.00403 -0.00010 0.00072
Y7 -0.00098 -0.00019 0.00070
Y8 0.00056 -0.00187 0.00064
Y9 0.00751 0.01448 0.00077
Y10 0.00212 -0.00015 0.00144
Y11 -0.00075 0.00207 0.00122
Y12 -0.00048 -0.00022 0.00057
Ag1 0.00126 0.00197 -0.00113
Ag2 -0.00059 0.00037 -0.00025
Au1 0.00026 -0.00002 0.00136
Au2 -0.00162 -0.00054 0.00026

Y3 moved by -0.01500 -0.00005 -0.00001
K1 -0.00246 -0.00255 0.00292
K2 -0.00083 -0.00090 0.00107
Br1 0.00113 -0.00086 0.00113
Br2 0.00361 -0.00036 -0.00049
Br3 -0.00018 0.00049 -0.00038
Br4 0.00120 0.00399 -0.00121
Br5 -0.00070 0.00093 -0.00182
Br6 0.00177 0.00008 -0.00272
Br7 -0.00147 0.00089 -0.00147
Br8 -0.02112 0.00147 -0.01488
Br9 0.00051 -0.00079 0.00031
Br10 0.00093 -0.00012 -0.00309
Br11 -0.00034 -0.00034 0.00081
Br12 -0.03118 0.00987 0.00676
Br13 -0.00735 -0.01378 0.00487
Br14 -0.03968 0.02408 0.01365
Br15 0.00137 -0.00057 0.00093
Br16 -0.00009 -0.00084 -0.00147
Br17 0.00017 0.00056 -0.00086
Br18 -0.00176 0.00062 -0.00188
Br19 0.00288 0.00301 0.00090
Br20 -0.00002 -0.00087 0.00024
Br21 -0.00008 0.00111 -0.00053
Br22 -0.00110 0.00030 -0.00082
Br23 0.00216 0.00248 -0.00017
Br24 0.00021 0.00023 0.00052
Br25 0.00050 -0.00006 0.00042
Br26 0.00076 -0.00055 0.00074
Br27 0.00023 0.00044 0.00001
Br28 -0.00081 0.00111 -0.00020
Br29 0.00156 -0.00026 0.00035
Br30 0.00134 -0.00152 0.00055
Br31 -0.00022 0.00080 -0.00031
Br32 -0.00040 0.00100 -0.00068
Br33 -0.00039 0.00040 -0.00092
Br34 -0.00076 0.00015 -0.00132
Br35 -0.00411 -0.00723 0.00209
Br36 -0.00132 0.00198 0.00150
Br37 -0.00017 -0.00066 0.00072
Br38 0.00083 -0.00043 0.00018
Br39 -0.02099 -0.00409 -0.02802
Br40 0.00137 0.00067 0.00197
Br41 -0.00020 -0.00066 0.00040
Br42 -0.00121 0.00100 0.00022
Y1 0.01768 -0.00134 0.00861
Y2 -0.00157 -0.00002 0.00249
Y3 0.12883 0.01393 -0.00009
Y4 -0.01719 -0.01726 0.01286
Y5 0.00063 0.00029 -0.00023
Y6 -0.00210 -0.00174 -0.00127
Y7 -0.00033 -0.00164 0.00064
Y8 0.00092 -0.00024 0.00072
Y9 -0.00798 -0.01387 -0.00198
Y10 -0.00125 0.00121 0.00053
Y11 0.00000 -0.00151 -0.00161
Y12 0.00193 0.00031 0.00059
Ag1 -0.00064 0.00131 -0.00129
Ag2 -0.00013 0.00003 0.00045
Au1 -0.00061 -0.00010 0.00118
Au2 -0.00179 0.00045 -0.00165

Y3 moved by 0.00374 0.01453 0.00002
K1 0.00401 -0.00126 -0.00380
K2 -0.00028 -0.00105 0.00056
Br1 0.00001 -0.00164 0.00063
Br2 -0.00313 -0.00140 0.00064
Br3 -0.00108 -0.00013 -0.00037
Br4 -0.00191 -0.00370 -0.00016
Br5 -0.00025 0.00178 -0.00111
Br6 -0.00300 0.00195 0.00142
Br7 -0.00045 0.00036 -0.00175
Br8 0.00646 0.00324 0.00664
Br9 0.00076 -0.00013 0.00096
Br10 -0.00057 0.00145 0.00284
Br11 -0.00017 -0.00120 -0.00077
Br12 -0.00364 0.00690 0.00411
Br13 0.00829 0.05406 -0.01141
Br14 -0.00669 0.01449 0.00208
Br15 -0.00023 0.00035 0.00102
Br16 0.00147 -0.00117 -0.00110
Br17 -0.00091 0.00043 0.00032
Br18 0.00052 0.00205 -0.00118
Br19 -0.00249 -0.00042 -0.00129
Br20 -0.00089 -0.00119 -0.00054
Br21 -0.00023 -0.00060 0.00019
Br22 -0.00088 0.00005 -0.00076
Br23 -0.00208 -0.00211 0.00069
Br24 0.00117 -0.00143 -0.00058
Br25 0.00008 -0.00098 -0.00009
Br26 0.00088 -0.00085 0.00071
Br27 0.00034 -0.00207 0.00089
Br28 -0.00086 0.00005 -0.00005
Br29 0.00100 -0.00053 0.00066
Br30 0.00124 -0.00162 0.00049
Br31 -0.00122 0.00140 0.00043
Br32 -0.00088 0.00151 -0.00102
Br33 -0.00046 0.00030 -0.00068
Br34 -0.00081 0.00042 -0.00104
Br35 0.00458 0.04434 -0.01596
Br36 -0.00068 -0.00162 -0.00350
Br37 0.00040 -0.00042 0.00165
Br38 0.00019 -0.00005 -0.00042
Br39 0.01101 0.00515 0.01432
Br40 -0.00006 -0.00142 -0.00286
Br41 0.00098 -0.00096 -0.00058
Br42 -0.00032 0.00076 -0.00066
Y1 -0.00459 0.00169 0.00782
Y2 0.00180 -0.00208 -0.00125
Y3 -0.04547 -0.12532 -0.00324
Y4 0.02184 -0.01157 -0.01043
Y5 0.00001 0.00035 -0.00130
Y6 0.00120 0.00356 0.00124
Y7 0.00092 0.00172 0.00160
Y8 -0.00009 0.00236 0.00012
Y9 0.01538 0.01141 0.01305
Y10 0.00033 -0.00123 -0.00093
Y11 0.00048 0.00316 0.00326
Y12 0.00013 -0.00032 0.00138
Ag1 0.00084 0.00268 -0.00138
Ag2 -0.00041 0.00009 0.00037
Au1 0.00000 -0.00019 0.00131
Au2 -0.00160 0.00060 -0.00120

Y3 moved by -0.00374 -0.01453 -0.00002
K1 -0.00342 0.00218 0.00376
K2 -0.00001 -0.00057 0.00023
Br1 0.00104 0.00137 0.00093
Br2 0.00371 -0.00141 -0.00028
Br3 -0.00098 0.00147 -0.00068
Br4 0.00243 0.00582 -0.00074
Br5 -0.00051 0.00065 -0.00083
Br6 0.00119 -0.00122 -0.00168
Br7 0.00003 0.00137 -0.00014
Br8 -0.00709 -0.00309 -0.00696
Br9 0.00055 -0.00108 0.00063
Br10 0.00169 -0.00182 -0.00207
Br11 0.00150 0.00048 0.00240
Br12 0.00550 -0.00766 -0.00248
Br13 -0.00532 -0.05277 0.01056
Br14 0.00566 -0.01304 -0.00217
Br15 0.00053 -0.00170 0.00098
Br16 -0.00001 -0.00029 0.00053
Br17 -0.00025 0.00068 -0.00109
Br18 -0.00121 -0.00137 0.00011
Br19 0.00185 0.00123 0.00002
Br20 -0.00130 0.00025 0.00042
Br21 0.00029 0.00179 -0.00067
Br22 -0.00077 0.00044 -0.00064
Br23 0.00180 0.00070 0.00007
Br24 -0.00041 0.00102 0.00104
Br25 0.00090 0.00041 0.00071
Br26 0.00093 -0.00030 0.00078
Br27 0.00058 0.00195 -0.00057
Br28 -0.00043 0.00167 -0.00048
Br29 0.00127 -0.00060 0.00058
Br30 0.00142 -0.00123 -0.00008
Br31 -0.00072 0.00061 0.00022
Br32 -0.00050 0.00105 -0.00081
Br33 -0.00053 0.00090 -0.00151
Br34 -0.00108 0.00009 -0.00161
Br35 -0.00565 -0.04635 0.01647
Br36 -0.00014 0.00170 0.00358
Br37 -0.00049 0.00039 -0.00071
Br38 0.00087 -0.00061 0.00000
Br39 -0.01077 -0.00825 -0.01207
Br40 0.00174 0.00053 0.00356
Br41 0.00009 -0.00096 0.00049
Br42 -0.00121 0.00115 0.00045
Y1 0.00296 -0.00142 -0.00795
Y2 -0.00074 0.00105 0.00042
Y3 0.04393 0.12663 0.00262
Y4 -0.02113 0.01199 0.01070
Y5 0.00021 -0.00004 0.00040
Y6 0.00075 -0.00542 -0.00180
Y7 -0.00223 -0.00356 -0.00025
Y8 0.00160 -0.00447 0.00125
Y9 -0.01606 -0.01078 -0.01443
Y10 0.00055 0.00231 0.00290
Y11 -0.00124 -0.00260 -0.00368
Y12 0.00133 0.00041 -0.00023
Ag1 -0.00023 0.00062 -0.00104
Ag2 -0.00032 0.00031 -0.00018
Au1 -0.00035 0.00006 0.00124
Au2 -0.00181 -0.00069 -0.00019

Y3 moved by 0.00167 0.00175 0.01480
K1 -0.00204 -0.00245 -0.00053
K2 -0.00080 -0.00072 0.00189
Br1 0.00033 -0.00069 0.00161
Br2 -0.00135 -0.00215 0.00307
Br3 -0.00181 0.00104 -0.00045
Br4 -0.00048 -0.00158 0.00155
Br5 -0.00087 0.00085 -0.00237
Br6 -0.00073 0.00039 -0.00158
Br7 -0.00068 -0.00082 -0.00386
Br8 0.02741 0.00187 0.03862
Br9 0.00024 -0.00081 -0.00067
Br10 0.00185 -0.00050 -0.00088
Br11 -0.00043 -0.00396 -0.00078
Br12 -0.01044 0.00676 0.01233
Br13 -0.00196 -0.00867 0.00659
Br14 -0.01223 0.00949 0.00858
Br15 -0.00042 0.00076 0.00029
Br16 0.00321 -0.00294 -0.00313
Br17 -0.00077 0.00108 0.00040
Br18 0.00190 0.00181 -0.00350
Br19 0.00126 0.00096 0.00189
Br20 -0.00078 -0.00038 0.00146
Br21 -0.00039 0.00025 -0.00114
Br22 -0.00091 -0.00031 -0.00259
Br23 0.00085 0.00048 0.00091
Br24 0.00026 0.00031 0.00194
Br25 0.00008 -0.00041 -0.00096
Br26 0.00113 -0.00120 -0.00104
Br27 0.00014 -0.00043 0.00027
Br28 -0.00079 0.00011 -0.00023
Br29 0.00125 -0.00031 0.00008
Br30 0.00156 -0.00154 -0.00012
Br31 -0.00005 0.00063 -0.00134
Br32 -0.00104 0.00193 -0.00144
Br33 -0.00049 0.00077 -0.00124
Br34 -0.00087 0.00009 -0.00273
Br35 0.00144 -0.00461 0.00933
Br36 -0.00042 -0.00185 -0.00108
Br37 0.00008 0.00076 0.00065
Br38 -0.00044 -0.00042 -0.00266
Br39 0.02605 -0.00082 0.04891
Br40 0.00045 -0.00207 -0.00089
Br41 0.00161 -0.00122 -0.00128
Br42 -0.00001 0.00106 -0.00112
Y1 -0.01314 0.01378 0.01934
Y2 -0.00076 0.00090 0.00460
Y3 -0.01620 -0.01847 -0.13077
Y4 -0.00776 -0.00746 -0.00020
Y5 -0.00018 -0.00027 0.00298
Y6 0.00150 -0.00095 -0.00457
Y7 0.00039 0.00187 0.00478
Y8 0.00059 -0.00126 -0.00105
Y9 0.00514 0.01844 -0.01097
Y10 0.00164 -0.00223 0.00262
Y11 -0.00052 0.00204 0.00416
Y12 0.00051 0.00080 0.00592
Ag1 0.00079 0.00231 -0.00289
Ag2 -0.00078 0.00041 0.00222
Au1 0.00054 -0.00034 0.00138
Au2 -0.00168 -0.00016 -0.00029

Y3 moved by -0.00167 -0.00175 -0.01480
K1 0.00265 0.00333 0.00044
K2 0.00050 -0.00090 -0.00109
Br1 0.00072 0.00041 -0.00005
Br2 0.00192 -0.00064 -0.00273
Br3 -0.00026 0.00029 -0.00060
Br4 0.00100 0.00373 -0.00247
Br5 0.00011 0.00157 0.00042
Br6 -0.00106 0.00032 0.00128
Br7 0.00026 0.00253 0.00194
Br8 -0.02632 -0.00126 -0.03603
Br9 0.00106 -0.00039 0.00225
Br10 -0.00074 0.00011 0.00162
Br11 0.00176 0.00318 0.00241
Br12 0.01188 -0.00722 -0.01056
Br13 0.00366 0.00632 -0.00595
Br14 0.01160 -0.00831 -0.00871
Br15 0.00071 -0.00209 0.00170
Br16 -0.00172 0.00144 0.00253
Br17 -0.00040 0.00004 -0.00116
Br18 -0.00256 -0.00111 0.00241
Br19 -0.00187 -0.00015 -0.00314
Br20 -0.00140 -0.00056 -0.00157
Br21 0.00045 0.00094 0.00065
Br22 -0.00074 0.00080 0.00118
Br23 -0.00112 -0.00188 -0.00015
Br24 0.00052 -0.00072 -0.00146
Br25 0.00089 -0.00016 0.00157
Br26 0.00067 0.00004 0.00253
Br27 0.00078 0.00029 0.00007
Br28 -0.00050 0.00159 -0.00030
Br29 0.00102 -0.00082 0.00116
Br30 0.00111 -0.00131 0.00052
Br31 -0.00188 0.00137 0.00197
Br32 -0.00033 0.00063 -0.00039
Br33 -0.00050 0.00043 -0.00094
Br34 -0.00102 0.00043 0.00007
Br35 -0.00159 0.00629 -0.01001
Br36 -0.00042 0.00195 0.00113
Br37 -0.00015 -0.00078 0.00031
Br38 0.00149 -0.00023 0.00223
Br39 -0.02802 -0.00303 -0.04935
Br40 0.00122 0.00117 0.00155
Br41 -0.00054 -0.00069 0.00119
Br42 -0.00151 0.00086 0.00089
Y1 0.01136 -0.01326 -0.01917
Y2 0.00182 -0.00192 -0.00541
Y3 0.01565 0.01977 0.12902
Y4 0.00827 0.00795 0.00065
Y5 0.00040 0.00059 -0.00386
Y6 0.00043 -0.00091 0.00401
Y7 -0.00170 -0.00368 -0.00342
Y8 0.00090 -0.00085 0.00238
Y9 -0.00567 -0.01783 0.00984
Y10 -0.00076 0.00327 -0.00066
Y11 -0.00024 -0.00149 -0.00455
Y12 0.00097 -0.00071 -0.00474
Ag1 -0.00017 0.00099 0.00046
Ag2 0.00006 -0.00001 -0.00201
Au1 -0.00090 0.00022 0.00117
Au2 -0.00173 0.00006 -0.00109

Y4 moved by 0.01500 0.00005 0.00001
K1 0.00111 0.00054 -0.00011
K2 -0.00009 -0.00086 0.00036
Br1 -0.00087 -0.00319 0.00104
Br2 -0.00111 -0.00019 0.00016
Br3 -0.00273 0.00063 0.00028
Br4 -0.00053 0.00213 -0.00043
Br5 0.00086 0.00126 -0.00082
Br6 0.03541 -0.01388 -0.00651
Br7 -0.00019 0.00096 -0.00044
Br8 -0.00086 0.00019 0.00340
Br9 0.00209 -0.00102 0.00107
Br10 0.02377 -0.00052 0.01728
Br11 0.00105 -0.00007 0.00191
Br12 -0.00167 -0.00012 0.00316
Br13 0.03685 -0.02363 -0.01327
Br14 0.00694 0.01182 -0.00446
Br15 0.00036 -0.00005 0.00058
Br16 0.00006 -0.00035 0.00028
Br17 -0.00075 0.00053 -0.00046
Br18 -0.00078 0.00007 0.00005
Br19 0.02193 0.00322 0.03109
Br20 -0.00168 -0.00196 -0.00174
Br21 -0.00022 0.00115 -0.00079
Br22 -0.00109 0.00029 -0.00084
Br23 0.00508 0.00906 -0.00363
Br24 0.00158 -0.00228 -0.00129
Br25 0.00033 -0.00014 0.00013
Br26 0.00055 -0.00053 0.00099
Br27 0.00089 -0.00021 -0.00004
Br28 0.00003 0.00055 -0.00064
Br29 0.00227 -0.00088 0.00178
Br30 0.00098 -0.00142 0.00044
Br31 -0.00039 0.00107 0.00135
Br32 -0.00123 0.00122 -0.00052
Br33 -0.00048 0.00044 -0.00117
Br34 -0.00080 0.00017 -0.00136
Br35 -0.00220 -0.00242 0.00013
Br36 -0.00023 -0.00042 -0.00035
Br37 0.00014 -0.00062 0.00074
Br38 0.00081 -0.00043 -0.00002
Br39 -0.00320 -0.00419 -0.00053
Br40 -0.00037 0.00003 0.00003
Br41 0.00063 -0.00123 -0.00010
Br42 -0.00062 0.00053 -0.00001
Y1 0.00125 -0.00064 -0.00301
Y2 -0.01969 0.00106 -0.01015
Y3 0.01675 0.01821 -0.01273
Y4 -0.13370 -0.01364 -0.00398
Y5 0.00261 0.00020 -0.00022
Y6 0.00994 0.01564 0.00228
Y7 -0.00164 -0.00114 0.00006
Y8 0.00015 0.00096 0.00208
Y9 0.00308 0.00075 0.00067
Y10 -0.00034 0.00017 0.00082
Y11 -0.00050 -0.00052 -0.00024
Y12 0.00042 0.00104 0.00038
Ag1 0.00091 0.00134 -0.00114
Ag2 0.00010 0.00019 -0.00041
Au1 0.00057 0.00076 -0.00045
Au2 -0.00157 0.00030 -0.00064

Y4 moved by -0.01500 -0.00005 -0.00001
K1 -0.00049 0.00035 0.00004
K2 -0.00021 -0.00075 0.00043
Br1 0.00193 0.00292 0.00052
Br2 0.00166 -0.00260 0.00019
Br3 0.00067 0.00070 -0.00133
Br4 0.00105 0.00000 -0.00049
Br5 -0.00162 0.00117 -0.00112
Br6 -0.03567 0.01361 0.00514
Br7 -0.00023 0.00076 -0.00146
Br8 0.00031 0.00002 -0.00363
Br9 -0.00078 -0.00018 0.00051
Br10 -0.02284 0.00001 -0.01720
Br11 0.00028 -0.00068 -0.00027
Br12 0.00341 -0.00049 -0.00148
Br13 -0.03742 0.02266 0.01494
Br14 -0.00768 -0.01062 0.00432
Br15 -0.00006 -0.00129 0.00141
Br16 0.00141 -0.00113 -0.00086
Br17 -0.00041 0.00058 -0.00030
Br18 0.00010 0.00063 -0.00113
Br19 -0.02209 -0.00213 -0.03114
Br20 -0.00050 0.00102 0.00162
Br21 0.00028 0.00003 0.00031
Br22 -0.00056 0.00020 -0.00056
Br23 -0.00542 -0.01046 0.00444
Br24 -0.00081 0.00187 0.00176
Br25 0.00065 -0.00044 0.00048
Br26 0.00126 -0.00062 0.00050
Br27 0.00003 0.00007 0.00037
Br28 -0.00133 0.00116 0.00012
Br29 -0.00001 -0.00026 -0.00052
Br30 0.00169 -0.00142 -0.00003
Br31 -0.00155 0.00093 -0.00071
Br32 -0.00014 0.00134 -0.00131
Br33 -0.00052 0.00076 -0.00102
Br34 -0.00109 0.00034 -0.00129
Br35 0.00202 0.00376 -0.00066
Br36 -0.00061 0.00050 0.00039
Br37 -0.00020 0.00059 0.00022
Br38 0.00025 -0.00022 -0.00041
Br39 0.00344 0.00102 0.00281
Br40 0.00204 -0.00091 0.00065
Br41 0.00045 -0.00069 0.00001
Br42 -0.00091 0.00140 -0.00021
Y1 -0.00289 0.00099 0.00295
Y2 0.02069 -0.00206 0.00934
Y3 -0.01836 -0.01707 0.01171
Y4 0.13501 0.01386 0.00343
Y5 -0.00239 0.00012 -0.00068
Y6 -0.00802 -0.01740 -0.00282
Y7 0.00034 -0.00068 0.00130
Y8 0.00135 -0.00307 -0.00073
Y9 -0.00358 -0.00009 -0.00189
Y10 0.00121 0.00089 0.00114
Y11 -0.00024 0.00108 -0.00016
Y12 0.00105 -0.00095 0.00079
Ag1 -0.00030 0.00195 -0.00128
Ag2 -0.00083 0.00020 0.00061
Au1 -0.00093 -0.00089 0.00300
Au2 -0.00185 -0.00038 -0.00076

Y4 moved by 0.00374 0.01453 0.00002
K1 0.00062 0.00044 -0.00052
K2 -0.00010 -0.00095 0.00075
Br1 -0.00204 -0.00490 0.00064
Br2 0.00079 -0.00263 0.00018
Br3 -0.00349 0.00126 -0.00009
Br4 -0.00002 -0.00025 -0.00032
Br5 -0.00118 0.00025 -0.00245
Br6 -0.00801 0.00815 0.00392
Br7 -0.00017 0.00125 -0.00089
Br8 -0.00136 0.00177 0.00240
Br9 0.00019 -0.00128 -0.00036
Br10 0.00843 0.00309 0.00868
Br11 0.00081 0.00018 0.00068
Br12 -0.00121 0.00118 0.00238
Br13 -0.00463 0.01214 0.00227
Br14 0.00488 0.05080 -0.01098
Br15 0.00025 -0.00036 0.00092
Br16 0.00032 -0.00025 -0.00029
Br17 -0.00057 0.00017 -0.00034
Br18 -0.00045 0.00040 -0.00045
Br19 0.01106 0.00657 0.01338
Br20 -0.00210 -0.00171 -0.00309
Br21 0.00010 0.00023 0.00074
Br22 -0.00114 0.00048 -0.00078
Br23 0.00721 0.03996 -0.02122
Br24 0.00029 -0.00189 -0.00341
Br25 0.00038 -0.00066 0.00058
Br26 0.00102 -0.00038 0.00096
Br27 0.00089 -0.00039 -0.00027
Br28 -0.00025 0.00086 -0.00077
Br29 0.00148 0.00120 0.00022
Br30 0.00092 -0.00110 0.00092
Br31 0.00017 0.00099 -0.00079
Br32 -0.00074 0.00221 -0.00064
Br33 -0.00080 -0.00002 -0.00145
Br34 -0.00085 -0.00008 -0.00144
Br35 -0.00220 -0.00067 0.00021
Br36 0.00053 -0.00122 -0.00063
Br37 -0.00014 -0.00133 0.00081
Br38 0.00054 -0.00061 -0.00035
Br39 -0.00200 -0.00229 0.00049
Br40 0.00118 -0.00105 -0.00028
Br41 0.00031 -0.00171 0.00012
Br42 -0.00098 -0.00059 0.00028
Y1 0.00040 -0.00164 -0.00085
Y2 -0.00379 0.00044 0.00938
Y3 0.02067 -0.01104 -0.01117
Y4 -0.04626 -0.12187 -0.00707
Y5 0.00072 -0.00153 -0.00286
Y6 0.01925 0.01389 0.01482
Y7 -0.00116 -0.00120 0.00129
Y8 0.00146 0.00198 0.00416
Y9 -0.00029 0.00459 0.00102
Y10 -0.00012 0.00097 0.00041
Y11 -0.00134 0.00335 -0.00060
Y12 0.00221 0.00266 0.00165
Ag1 0.00074 0.00310 -0.00105
Ag2 -0.00039 -0.00027 0.00029
Au1 0.00043 -0.00104 0.00118
Au2 -0.00046 0.00035 -0.00034

Y4 moved by -0.00374 -0.01453 -0.00002
K1 0.00001 0.00046 0.00045
K2 -0.00019 -0.00067 0.00005
Br1 0.00308 0.00464 0.00091
Br2 -0.00025 -0.00017 0.00018
Br3 0.00140 0.00010 -0.00096
Br4 0.00054 0.00239 -0.00059
Br5 0.00042 0.00215 0.00052
Br6 0.00612 -0.00725 -0.00417
Br7 -0.00026 0.00047 -0.00101
Br8 0.00082 -0.00160 -0.00263
Br9 0.00111 0.00007 0.00193
Br10 -0.00722 -0.00339 -0.00784
Br11 0.00052 -0.00092 0.00096
Br12 0.00296 -0.00180 -0.00071
Br13 0.00660 -0.01451 -0.00191
Br14 -0.00679 -0.05287 0.01211
Br15 0.00005 -0.00098 0.00107
Br16 0.00115 -0.00122 -0.00030
Br17 -0.00059 0.00094 -0.00042
Br18 -0.00023 0.00029 -0.00063
Br19 -0.01168 -0.00588 -0.01462
Br20 -0.00009 0.00076 0.00295
Br21 -0.00003 0.00097 -0.00122
Br22 -0.00051 0.00001 -0.00063
Br23 -0.00649 -0.03844 0.02070
Br24 0.00046 0.00147 0.00385
Br25 0.00060 0.00008 0.00004
Br26 0.00079 -0.00077 0.00053
Br27 0.00004 0.00026 0.00059
Br28 -0.00104 0.00085 0.00024
Br29 0.00079 -0.00231 0.00102
Br30 0.00175 -0.00174 -0.00052
Br31 -0.00209 0.00101 0.00142
Br32 -0.00063 0.00037 -0.00119
Br33 -0.00019 0.00121 -0.00075
Br34 -0.00105 0.00060 -0.00120
Br35 0.00201 0.00198 -0.00073
Br36 -0.00135 0.00129 0.00068
Br37 0.00007 0.00129 0.00014
Br38 0.00052 -0.00005 -0.00008
Br39 0.00225 -0.00092 0.00180
Br40 0.00049 0.00016 0.00095
Br41 0.00076 -0.00020 -0.00021
Br42 -0.00054 0.00251 -0.00050
Y1 -0.00204 0.00199 0.00078
Y2 0.00485 -0.00139 -0.01016
Y3 -0.02228 0.01251 0.01006
Y4 0.04667 0.12255 0.00711
Y5 -0.00049 0.00183 0.00195
Y6 -0.01707 -0.01561 -0.01519
Y7 -0.00015 -0.00063 0.00006
Y8 0.00004 -0.00409 -0.00278
Y9 -0.00022 -0.00391 -0.00223
Y10 0.00100 0.00010 0.00156
Y11 0.00057 -0.00278 0.00018
Y12 -0.00074 -0.00255 -0.00049
Ag1 -0.00011 0.00020 -0.00137
Ag2 -0.00033 0.00067 -0.00009
Au1 -0.00078 0.00091 0.00137
Au2 -0.00296 -0.00045 -0.00103

Y4 moved by 0.00167 0.00175 0.01480
K1 0.00047 -0.00001 0.00056
K2 -0.00019 -0.00062 0.00243
Br1 -0.00043 -0.00240 0.00251
Br2 -0.00051 -0.00095 0.00143
Br3 -0.00217 0.00017 0.00263
Br4 0.00002 0.00047 0.00029
Br5 -0.00147 -0.00228 -0.00257
Br6 -0.01305 0.00883 0.01097
Br7 -0.00037 0.00088 -0.00248
Br8 0.00086 -0.00028 -0.00156
Br9 -0.00037 -0.00276 -0.00240
Br10 0.02773 0.00312 0.03631
Br11 0.00031 -0.00064 -0.00068
Br12 0.00097 -0.00038 -0.00045
Br13 -0.01087 0.00795 0.00893
Br14 -0.00257 -0.00654 0.00601
Br15 0.00036 0.00071 -0.00059
Br16 0.00118 -0.00114 -0.00202
Br17 -0.00056 0.00038 -0.00117
Br18 0.00005 0.00069 -0.00189
Br19 0.03059 0.00189 0.05403
Br20 -0.00170 -0.00247 -0.00090
Br21 -0.00001 0.00126 -0.00058
Br22 -0.00153 0.00012 -0.00280
Br23 0.00074 -0.01056 0.01381
Br24 0.00026 -0.00223 -0.00091
Br25 0.00047 -0.00005 0.00013
Br26 0.00124 -0.00067 -0.00081
Br27 0.00120 0.00006 -0.00084
Br28 0.00041 0.00070 -0.00156
Br29 0.00283 0.00088 -0.00041
Br30 0.00143 -0.00117 0.00079
Br31 0.00199 -0.00033 -0.00271
Br32 -0.00058 0.00236 -0.00064
Br33 -0.00081 0.00058 -0.00250
Br34 -0.00079 -0.00046 -0.00321
Br35 0.00096 0.00182 0.00030
Br36 -0.00058 0.00056 0.00167
Br37 -0.00032 -0.00030 -0.00036
Br38 0.00045 -0.00105 -0.00233
Br39 0.00167 -0.00109 0.00386
Br40 0.00139 -0.00032 0.00186
Br41 0.00032 -0.00168 -0.00002
Br42 -0.00102 0.00059 -0.00005
Y1 -0.00206 0.00154 0.00532
Y2 -0.01241 0.01219 0.02071
Y3 -0.00926 -0.00682 -0.00103
Y4 -0.02034 -0.02175 -0.13787
Y5 0.00089 -0.00207 0.00097
Y6 0.00783 0.01811 -0.01318
Y7 -0.00135 -0.00038 0.00588
Y8 0.00061 0.00072 0.00529
Y9 0.00013 0.00065 -0.00549
Y10 -0.00020 -0.00023 0.00497
Y11 -0.00065 0.00004 -0.00164
Y12 0.00213 0.00328 0.00455
Ag1 0.00043 0.00175 -0.00120
Ag2 -0.00083 -0.00003 0.00197
Au1 -0.00030 -0.00099 0.00067
Au2 -0.00262 0.00036 -0.00204

Y4 moved by -0.00167 -0.00175 -0.01480
K1 0.00016 0.00091 -0.00064
K2 -0.00010 -0.00100 -0.00164
Br1 0.00148 0.00211 -0.00095
Br2 0.00106 -0.00184 -0.00108
Br3 0.00008 0.00117 -0.00368
Br4 0.00049 0.00167 -0.00120
Br5 0.00071 0.00473 0.00063
Br6 0.01154 -0.00826 -0.01130
Br7 -0.00006 0.00084 0.00058
Br8 -0.00139 0.00048 0.00137
Br9 0.00168 0.00158 0.00400
Br10 -0.02838 -0.00396 -0.03820
Br11 0.00103 -0.00010 0.00233
Br12 0.00075 -0.00023 0.00216
Br13 0.01245 -0.01006 -0.00853
Br14 0.00183 0.00794 -0.00636
Br15 -0.00006 -0.00204 0.00258
Br16 0.00029 -0.00033 0.00145
Br17 -0.00061 0.00073 0.00041
Br18 -0.00074 0.00000 0.00081
Br19 -0.02886 -0.00042 -0.05243
Br20 -0.00049 0.00153 0.00080
Br21 0.00008 -0.00007 0.00010
Br22 -0.00011 0.00037 0.00140
Br23 -0.00104 0.00896 -0.01283
Br24 0.00050 0.00180 0.00137
Br25 0.00050 -0.00052 0.00048
Br26 0.00057 -0.00049 0.00230
Br27 -0.00028 -0.00019 0.00117
Br28 -0.00170 0.00100 0.00103
Br29 -0.00059 -0.00202 0.00166
Br30 0.00124 -0.00168 -0.00039
Br31 -0.00395 0.00235 0.00337
Br32 -0.00079 0.00020 -0.00120
Br33 -0.00018 0.00062 0.00032
Br34 -0.00110 0.00098 0.00056
Br35 -0.00116 -0.00050 -0.00081
Br36 -0.00026 -0.00048 -0.00164
Br37 0.00025 0.00027 0.00132
Br38 0.00061 0.00039 0.00191
Br39 -0.00145 -0.00211 -0.00159
Br40 0.00028 -0.00057 -0.00119
Br41 0.00076 -0.00023 -0.00007
Br42 -0.00049 0.00134 -0.00018
Y1 0.00042 -0.00119 -0.00542
Y2 0.01365 -0.01341 -0.02186
Y3 0.00786 0.00820 -0.00025
Y4 0.01999 0.02227 0.13847
Y5 -0.00067 0.00240 -0.00186
Y6 -0.00585 -0.01989 0.01254
Y7 0.00003 -0.00144 -0.00455
Y8 0.00090 -0.00281 -0.00394
Y9 -0.00062 0.00003 0.00430
Y10 0.00107 0.00128 -0.00302
Y11 -0.00010 0.00051 0.00126
Y12 -0.00067 -0.00321 -0.00340
Ag1 0.00018 0.00154 -0.00123
Ag2 0.00011 0.00043 -0.00177
Au1 -0.00005 0.00087 0.00190
Au2 -0.00080 -0.00046 0.00065

Y5 moved by 0.01500 0.00005 0.00001
K1 0.00001 0.00052 -0.00010
K2 0.00018 -0.00091 0.00052
Br1 0.00036 0.00098 0.00255
Br2 0.00082 -0.00166 -0.00013
Br3 -0.00194 0.00039 0.00156
Br4 0.00089 0.00070 -0.00116
Br5 -0.00116 0.00188 -0.00164
Br6 -0.00220 0.00014 0.00058
Br7 0.00168 0.00123 -0.00093
Br8 -0.00014 0.00006 -0.00009
Br9 -0.00024 -0.00007 0.00015
Br10 -0.00086 0.00021 0.00027
Br11 0.00215 0.00016 0.00204
Br12 0.00125 -0.00043 0.00122
Br13 0.00070 -0.00062 0.00010
Br14 -0.00068 0.00061 -0.00007
Br15 0.00000 -0.00057 0.00090
Br16 0.00092 -0.00159 -0.00108
Br17 -0.00102 0.00081 -0.00085
Br18 -0.00018 -0.00023 -0.00024
Br19 -0.00096 0.00005 -0.00055
Br20 -0.00165 -0.00021 0.00078
Br21 0.02116 0.00227 0.02848
Br22 0.03595 -0.01124 -0.00754
Br23 -0.00194 -0.00146 0.00038
Br24 -0.00028 0.00006 0.00112
Br25 0.00888 0.01265 -0.00510
Br26 0.02109 -0.00202 0.01685
Br27 0.00051 -0.00052 0.00153
Br28 -0.00086 0.00076 0.00142
Br29 -0.00011 -0.00264 0.00067
Br30 0.03944 -0.02923 -0.00720
Br31 -0.00161 -0.00042 0.00003
Br32 0.00192 0.00527 -0.00266
Br33 -0.00108 0.00003 -0.00081
Br34 -0.00213 0.00083 -0.00181
Br35 -0.00016 0.00032 -0.00036
Br36 -0.00132 -0.00143 -0.00218
Br37 -0.00042 -0.00025 0.00069
Br38 -0.00012 -0.00022 -0.00005
Br39 0.00019 -0.00221 0.00132
Br40 0.00225 -0.00242 -0.00119
Br41 -0.00108 -0.00299 0.00082
Br42 -0.00376 -0.00006 0.00101
Y1 -0.00212 0.00094 -0.00009
Y2 0.00470 0.00085 -0.00012
Y3 -0.00125 0.00071 -0.00083
Y4 0.00279 0.00024 0.00068
Y5 -0.11912 0.00271 -0.01291
Y6 0.00536 -0.00160 -0.00406
Y7 -0.01873 -0.00115 -0.01179
Y8 0.00266 -0.00059 -0.00139
Y9 -0.00099 0.00221 0.00100
Y10 0.00227 0.00068 0.00131
Y11 0.00900 0.01732 0.00359
Y12 0.00431 -0.00051 0.00073
Ag1 -0.00050 0.00165 -0.00128
Ag2 -0.00047 0.00278 0.00150
Au1 0.00102 0.00416 0.00017
Au2 -0.00339 0.00308 -0.00579

Y5 moved by -0.01500 -0.00005 -0.00001
K1 0.00061 0.00037 0.00003
K2 -0.00047 -0.00070 0.00027
Br1 0.00069 -0.00125 -0.00100
Br2 -0.00027 -0.00114 0.00048
Br3 -0.00012 0.00096 -0.00262
Br4 -0.00038 0.00144 0.00025
Br5 0.00040 0.00056 -0.00030
Br6 0.00040 0.00057 -0.00087
Br7 -0.00209 0.00050 -0.00097
Br8 -0.00041 0.00013 -0.00013
Br9 0.00155 -0.00113 0.00143
Br10 0.00199 -0.00059 0.00049
Br11 -0.00081 -0.00090 -0.00039
Br12 0.00049 -0.00018 0.00046
Br13 0.00105 -0.00151 0.00034
Br14 -0.00010 0.00058 -0.00012
Br15 0.00029 -0.00077 0.00110
Br16 0.00054 0.00011 0.00050
Br17 -0.00015 0.00030 0.00008
Br18 -0.00050 0.00092 -0.00084
Br19 0.00034 0.00075 -0.00072
Br20 -0.00053 -0.00074 -0.00090
Br21 -0.02066 -0.00084 -0.02785
Br22 -0.03593 0.01083 0.00504
Br23 0.00165 0.00004 0.00038
Br24 0.00105 -0.00047 -0.00066
Br25 -0.00802 -0.01308 0.00570
Br26 -0.01938 0.00078 -0.01591
Br27 0.00042 0.00038 -0.00119
Br28 -0.00042 0.00095 -0.00195
Br29 0.00236 0.00155 0.00056
Br30 -0.03881 0.02792 0.00841
Br31 -0.00033 0.00245 0.00062
Br32 -0.00334 -0.00248 0.00076
Br33 0.00008 0.00116 -0.00138
Br34 0.00024 -0.00031 -0.00083
Br35 -0.00003 0.00101 -0.00015
Br36 0.00049 0.00151 0.00223
Br37 0.00035 0.00022 0.00026
Br38 0.00118 -0.00044 -0.00038
Br39 0.00005 -0.00098 0.00097
Br40 -0.00058 0.00153 0.00187
Br41 0.00216 0.00107 -0.00092
Br42 0.00225 0.00196 -0.00123
Y1 0.00048 -0.00059 0.00002
Y2 -0.00365 -0.00190 -0.00070
Y3 -0.00022 0.00064 -0.00036
Y4 -0.00222 0.00029 -0.00032
Y5 0.11969 -0.00353 0.01165
Y6 -0.00343 -0.00024 0.00351
Y7 0.01733 -0.00067 0.01312
Y8 -0.00116 -0.00151 0.00274
Y9 0.00048 -0.00153 -0.00221
Y10 -0.00139 0.00037 0.00065
Y11 -0.00976 -0.01665 -0.00397
Y12 -0.00285 0.00060 0.00044
Ag1 0.00112 0.00165 -0.00113
Ag2 -0.00024 -0.00237 -0.00129
Au1 -0.00141 -0.00442 0.00243
Au2 -0.00009 -0.00319 0.00452

Y5 moved by 0.00374 0.01453 0.00002
K1 0.00021 0.00043 -0.00025
K2 -0.00010 0.00020 0.00058
Br1 0.00049 0.00068 0.00086
Br2 0.00074 -0.00194 -0.00036
Br3 -0.00172 0.00162 -0.00039
Br4 0.00063 0.00106 -0.00122
Br5 -0.00136 -0.00039 -0.00100
Br6 -0.00206 -0.00012 0.00124
Br7 -0.00026 0.00032 -0.00266
Br8 -0.00021 -0.00024 -0.00036
Br9 -0.00012 -0.00218 0.00079
Br10 0.00086 -0.00018 0.00126
Br11 0.00024 -0.00095 -0.00024
Br12 0.00080 -0.00060 0.00067
Br13 0.00067 -0.00065 0.00032
Br14 -0.00059 0.00040 0.00019
Br15 0.00008 -0.00085 0.00123
Br16 0.00092 -0.00154 -0.00094
Br17 -0.00093 0.00107 -0.00069
Br18 -0.00082 -0.00162 0.00019
Br19 -0.00021 0.00065 -0.00048
Br20 -0.00117 -0.00026 -0.00027
Br21 0.01017 0.00721 0.01132
Br22 -0.00474 0.00548 0.00106
Br23 -0.00030 -0.00012 -0.00003
Br24 0.00017 -0.00008 0.00001
Br25 0.01060 0.03979 -0.02150
Br26 0.00769 0.00245 0.00973
Br27 0.00067 0.00146 -0.00051
Br28 0.00028 0.00101 -0.00113
Br29 -0.00069 -0.00157 0.00104
Br30 -0.01207 0.01129 0.00215
Br31 -0.00190 -0.00177 0.00008
Br32 -0.00350 0.04483 -0.01597
Br33 -0.00035 0.00126 -0.00134
Br34 -0.00079 0.00031 -0.00084
Br35 -0.00045 -0.00005 -0.00061
Br36 -0.00186 -0.00134 -0.00378
Br37 0.00009 0.00035 0.00057
Br38 0.00010 -0.00032 0.00043
Br39 -0.00006 -0.00280 0.00165
Br40 0.00113 -0.00231 -0.00324
Br41 -0.00186 -0.00456 0.00058
Br42 -0.00383 -0.00023 0.00058
Y1 0.00007 0.00330 0.00143
Y2 0.00275 0.00517 -0.00076
Y3 -0.00098 0.00091 -0.00108
Y4 0.00095 -0.00142 -0.00168
Y5 -0.02664 -0.11494 -0.00978
Y6 0.00208 -0.00176 -0.00016
Y7 -0.00409 -0.00120 0.00832
Y8 0.00095 -0.00214 0.00154
Y9 0.00011 0.00301 0.00307
Y10 0.00078 -0.00128 -0.00085
Y11 0.01804 0.01455 0.01770
Y12 0.00269 0.00401 0.00000
Ag1 -0.00001 0.00170 -0.00077
Ag2 0.00182 0.00344 0.00285
Au1 0.00703 -0.00437 0.00024
Au2 -0.00011 -0.00418 0.00120

Y5 moved by -0.00374 -0.01453 -0.00002
K1 0.00041 0.00046 0.00018
K2 -0.00020 -0.00181 0.00021
Br1 0.00056 -0.00095 0.00070
Br2 -0.00018 -0.00086 0.00071
Br3 -0.00035 -0.00027 -0.00065
Br4 -0.00012 0.00109 0.00031
Br5 0.00061 0.00282 -0.00094
Br6 0.00027 0.00083 -0.00153
Br7 -0.00017 0.00138 0.00077
Br8 -0.00034 0.00043 0.00015
Br9 0.00143 0.00098 0.00080
Br10 0.00027 -0.00021 -0.00051
Br11 0.00108 0.00020 0.00187
Br12 0.00094 -0.00001 0.00102
Br13 0.00108 -0.00148 0.00012
Br14 -0.00019 0.00078 -0.00037
Br15 0.00022 -0.00048 0.00076
Br16 0.00055 0.00005 0.00036
Br17 -0.00024 0.00004 -0.00008
Br18 0.00013 0.00230 -0.00126
Br19 -0.00042 0.00015 -0.00078
Br20 -0.00101 -0.00068 0.00015
Br21 -0.01013 -0.00610 -0.01182
Br22 0.00291 -0.00488 -0.00235
Br23 0.00000 -0.00130 0.00080
Br24 0.00060 -0.00033 0.00046
Br25 -0.00852 -0.03746 0.02086
Br26 -0.00581 -0.00352 -0.00816
Br27 0.00026 -0.00158 0.00083
Br28 -0.00156 0.00069 0.00059
Br29 0.00296 0.00046 0.00019
Br30 0.01468 -0.01433 -0.00171
Br31 -0.00001 0.00377 0.00056
Br32 0.00178 -0.04516 0.01530
Br33 -0.00064 -0.00006 -0.00086
Br34 -0.00109 0.00021 -0.00180
Br35 0.00026 0.00138 0.00009
Br36 0.00101 0.00141 0.00379
Br37 -0.00015 -0.00038 0.00039
Br38 0.00095 -0.00034 -0.00085
Br39 0.00030 -0.00039 0.00062
Br40 0.00053 0.00142 0.00388
Br41 0.00292 0.00265 -0.00067
Br42 0.00229 0.00215 -0.00081
Y1 -0.00170 -0.00293 -0.00152
Y2 -0.00173 -0.00620 -0.00007
Y3 -0.00048 0.00045 -0.00010
Y4 -0.00038 0.00197 0.00205
Y5 0.02622 0.11518 0.00858
Y6 -0.00012 -0.00009 -0.00041
Y7 0.00277 -0.00056 -0.00690
Y8 0.00054 0.00003 -0.00018
Y9 -0.00061 -0.00233 -0.00425
Y10 0.00010 0.00232 0.00280
Y11 -0.01854 -0.01386 -0.01788
Y12 -0.00121 -0.00393 0.00116
Ag1 0.00063 0.00159 -0.00165
Ag2 -0.00255 -0.00302 -0.00267
Au1 -0.00753 0.00422 0.00236
Au2 -0.00329 0.00410 -0.00262

Y5 moved by 0.00167 0.00175 0.01480
K1 0.00032 0.00002 0.00108
K2 -0.00005 -0.00034 0.00000
Br1 0.00049 -0.00105 -0.00080
Br2 0.00079 -0.00176 -0.00083
Br3 0.00054 -0.00004 -0.00181
Br4 0.00072 0.00058 -0.00186
Br5 -0.00024 0.00083 0.00011
Br6 -0.00113 0.00048 0.00083
Br7 -0.00088 -0.00222 -0.00172
Br8 -0.00012 -0.00066 -0.00195
Br9 0.00082 -0.00139 0.00214
Br10 -0.00029 0.00053 0.00133
Br11 -0.00045 -0.00240 -0.00216
Br12 0.00079 -0.00084 -0.00101
Br13 0.00115 0.00005 -0.00051
Br14 -0.00001 0.00104 -0.00060
Br15 0.00023 -0.00029 0.00066
Br16 0.00021 -0.00237 -0.00162
Br17 -0.00133 0.00116 -0.00216
Br18 -0.00059 -0.00022 -0.00067
Br19 -0.00025 0.00074 -0.00169
Br20 -0.00069 -0.00102 -0.00244
Br21 0.02908 0.00074 0.04922
Br22 -0.01330 0.00685 0.01190
Br23 0.00048 0.00033 -0.00141
Br24 0.00081 -0.00085 -0.00224
Br25 0.00122 -0.00881 0.01430
Br26 0.02491 0.00011 0.03873
Br27 0.00292 0.00100 -0.00244
Br28 0.00225 0.00019 -0.00228
Br29 0.00183 -0.00079 0.00135
Br30 -0.00701 0.00511 0.00449
Br31 -0.00104 0.00182 0.00126
Br32 -0.00017 -0.00803 0.00464
Br33 -0.00052 0.00118 -0.00221
Br34 -0.00163 0.00062 0.00027
Br35 -0.00038 0.00063 -0.00135
Br36 -0.00086 -0.00161 -0.00078
Br37 0.00003 0.00045 -0.00040
Br38 0.00060 -0.00012 0.00089
Br39 -0.00022 -0.00184 0.00030
Br40 0.00102 -0.00223 -0.00035
Br41 -0.00084 -0.00282 0.00188
Br42 -0.00217 -0.00033 0.00173
Y1 -0.00042 0.00371 0.00357
Y2 0.00126 -0.00044 -0.00409
Y3 -0.00102 -0.00011 0.00286
Y4 0.00081 -0.00246 0.00167
Y5 -0.02536 -0.01952 -0.12574
Y6 -0.00157 0.00081 0.00699
Y7 -0.01265 0.00938 0.01976
Y8 -0.00148 -0.00099 0.00596
Y9 -0.00050 0.00219 0.00297
Y10 0.00128 -0.00194 0.00149
Y11 0.00568 0.01931 -0.01272
Y12 0.00211 0.00175 -0.00383
Ag1 0.00021 0.00193 0.00097
Ag2 0.00106 0.00309 -0.00255
Au1 -0.00241 -0.00005 0.00012
Au2 -0.00404 0.00085 0.00073

Y5 moved by -0.00167 -0.00175 -0.01480
K1 0.00030 0.00088 -0.00116
K2 -0.00024 -0.00128 0.00080
Br1 0.00056 0.00077 0.00236
Br2 -0.00024 -0.00104 0.00118
Br3 -0.00259 0.00138 0.00075
Br4 -0.00020 0.00154 0.00095
Br5 -0.00052 0.00160 -0.00206
Br6 -0.00069 0.00023 -0.00109
Br7 0.00045 0.00397 -0.00018
Br8 -0.00043 0.00086 0.00173
Br9 0.00049 0.00019 -0.00056
Br10 0.00142 -0.00091 -0.00056
Br11 0.00179 0.00167 0.00381
Br12 0.00095 0.00023 0.00269
Br13 0.00059 -0.00217 0.00096
Br14 -0.00077 0.00015 0.00043
Br15 0.00007 -0.00105 0.00134
Br16 0.00127 0.00090 0.00105
Br17 0.00017 -0.00005 0.00140
Br18 -0.00009 0.00093 -0.00042
Br19 -0.00037 0.00007 0.00044
Br20 -0.00150 0.00008 0.00232
Br21 -0.02687 0.00100 -0.04709
Br22 0.01197 -0.00651 -0.01337
Br23 -0.00076 -0.00174 0.00218
Br24 -0.00004 0.00044 0.00271
Br25 -0.00029 0.00806 -0.01350
Br26 -0.02470 -0.00169 -0.03997
Br27 -0.00201 -0.00114 0.00278
Br28 -0.00357 0.00153 0.00177
Br29 0.00043 -0.00035 -0.00011
Br30 0.00971 -0.00801 -0.00413
Br31 -0.00090 0.00018 -0.00062
Br32 -0.00125 0.01076 -0.00665
Br33 -0.00047 0.00001 0.00002
Br34 -0.00026 -0.00012 -0.00293
Br35 0.00020 0.00069 0.00084
Br36 0.00002 0.00170 0.00084
Br37 -0.00010 -0.00049 0.00136
Br38 0.00045 -0.00054 -0.00132
Br39 0.00046 -0.00135 0.00199
Br40 0.00066 0.00133 0.00103
Br41 0.00191 0.00089 -0.00197
Br42 0.00064 0.00224 -0.00194
Y1 -0.00122 -0.00338 -0.00365
Y2 -0.00018 -0.00057 0.00325
Y3 -0.00044 0.00146 -0.00406
Y4 -0.00022 0.00298 -0.00134
Y5 0.02463 0.01996 0.12529
Y6 0.00350 -0.00266 -0.00754
Y7 0.01152 -0.01137 -0.01866
Y8 0.00299 -0.00111 -0.00461
Y9 0.00000 -0.00151 -0.00419
Y10 -0.00042 0.00301 0.00049
Y11 -0.00641 -0.01868 0.01222
Y12 -0.00065 -0.00167 0.00502
Ag1 0.00041 0.00137 -0.00339
Ag2 -0.00179 -0.00269 0.00278
Au1 0.00211 -0.00006 0.00241
Au2 0.00052 -0.00091 -0.00205

Y6 moved by 0.01500 0.00005 0.00001
K1 0.00058 0.00039 -0.00003
K2 -0.00050 -0.00081 0.00022
Br1 0.01068 0.02414 -0.00784
Br2 -0.00037 -0.00210 0.00035
Br3 0.03454 -0.02369 -0.00971
Br4 -0.00195 0.00038 -0.00013
Br5 -0.00026 0.00073 -0.00081
Br6 0.00052 -0.00131 -0.00175
Br7 -0.00067 0.00064 -0.00063
Br8 -0.00091 0.00027 0.00015
Br9 0.00072 -0.00079 0.00074
Br10 -0.00009 -0.00164 -0.00181
Br11 0.00015 -0.00098 0.00119
Br12 -0.00019 0.00014 0.00062
Br13 -0.00188 -0.00213 0.00116
Br14 -0.00193 -0.00145 0.00051
Br15 0.00028 -0.00124 0.00145
Br16 0.00010 -0.00033 -0.00056
Br17 -0.00036 -0.00031 -0.00105
Br18 -0.00048 0.00050 -0.00052
Br19 0.00432 0.00685 -0.00421
Br20 0.01935 -0.00313 0.01656
Br21 -0.00143 -0.00011 -0.00058
Br22 -0.00140 0.00046 0.00014
Br23 0.02054 0.00167 0.02537
Br24 0.03934 -0.01145 -0.00717
Br25 -0.00019 -0.00074 0.00021
Br26 0.00028 -0.00040 0.00154
Br27 0.00021 -0.00021 0.00180
Br28 -0.00052 0.00031 0.00106
Br29 0.00208 -0.00043 0.00045
Br30 0.00082 -0.00175 0.00204
Br31 -0.00035 0.00124 -0.00001
Br32 -0.00173 0.00225 0.00035
Br33 0.00091 0.00105 0.00031
Br34 -0.00053 0.00012 -0.00082
Br35 -0.00076 0.00135 -0.00073
Br36 -0.00200 0.00040 -0.00057
Br37 0.00174 0.00062 0.00064
Br38 0.00067 -0.00033 -0.00012
Br39 -0.00065 -0.00072 0.00043
Br40 0.00016 -0.00035 0.00022
Br41 0.00043 -0.00078 -0.00017
Br42 -0.00068 0.00144 -0.00038
Y1 0.00122 0.00016 -0.00017
Y2 -0.00058 0.00082 0.00123
Y3 0.00235 0.00013 -0.00033
Y4 0.00926 0.01669 0.00418
Y5 0.00450 0.00016 -0.00350
Y6 -0.11908 -0.01200 -0.00179
Y7 0.00120 -0.00030 -0.00161
Y8 -0.01766 -0.00108 -0.01241
Y9 0.00259 -0.00008 -0.00036
Y10 -0.00085 0.00138 0.00059
Y11 0.00173 0.00032 0.00126
Y12 -0.00006 -0.00017 0.00029
Ag1 0.00303 0.00406 -0.00005
Ag2 -0.00019 -0.00026 -0.00013
Au1 -0.00091 -0.00104 0.00045
Au2 -0.00511 0.00344 -0.00553

Y6 moved by -0.01500 -0.00005 -0.00001
K1 0.00004 0.00050 -0.00004
K2 0.00021 -0.00080 0.00058
Br1 -0.00978 -0.02417 0.00934
Br2 0.00094 -0.00071 0.00000
Br3 -0.03498 0.02371 0.00777
Br4 0.00248 0.00174 -0.00078
Br5 -0.00050 0.00170 -0.00114
Br6 -0.00232 0.00203 0.00147
Br7 0.00024 0.00108 -0.00127
Br8 0.00036 -0.00007 -0.00037
Br9 0.00059 -0.00041 0.00085
Br10 0.00123 0.00126 0.00257
Br11 0.00119 0.00024 0.00045
Br12 0.00192 -0.00075 0.00106
Br13 0.00363 0.00003 -0.00071
Br14 0.00115 0.00264 -0.00069
Br15 0.00002 -0.00010 0.00055
Br16 0.00138 -0.00114 -0.00002
Br17 -0.00080 0.00142 0.00028
Br18 -0.00020 0.00019 -0.00056
Br19 -0.00489 -0.00602 0.00291
Br20 -0.02145 0.00226 -0.01613
Br21 0.00149 0.00130 0.00010
Br22 -0.00024 0.00003 -0.00154
Br23 -0.02126 -0.00335 -0.02566
Br24 -0.04033 0.01193 0.00886
Br25 0.00116 0.00017 0.00040
Br26 0.00153 -0.00076 -0.00005
Br27 0.00071 0.00008 -0.00147
Br28 -0.00077 0.00140 -0.00160
Br29 0.00019 -0.00070 0.00079
Br30 0.00185 -0.00108 -0.00164
Br31 -0.00159 0.00077 0.00065
Br32 0.00035 0.00031 -0.00218
Br33 -0.00192 0.00014 -0.00251
Br34 -0.00136 0.00039 -0.00183
Br35 0.00057 -0.00003 0.00022
Br36 0.00118 -0.00033 0.00062
Br37 -0.00182 -0.00067 0.00031
Br38 0.00039 -0.00033 -0.00031
Br39 0.00089 -0.00248 0.00186
Br40 0.00152 -0.00053 0.00045
Br41 0.00064 -0.00113 0.00008
Br42 -0.00084 0.00048 0.00016
Y1 -0.00286 0.00019 0.00010
Y2 0.00164 -0.00185 -0.00206
Y3 -0.00380 0.00121 -0.00085
Y4 -0.00870 -0.01629 -0.00385
Y5 -0.00428 0.00015 0.00261
Y6 0.12158 0.01063 0.00160
Y7 -0.00251 -0.00152 0.00296
Y8 0.01925 -0.00103 0.01378
Y9 -0.00312 0.00078 -0.00085
Y10 0.00173 -0.00033 0.00136
Y11 -0.00249 0.00024 -0.00167
Y12 0.00153 0.00026 0.00088
Ag1 -0.00246 -0.00077 -0.00239
Ag2 -0.00054 0.00066 0.00033
Au1 0.00056 0.00092 0.00211
Au2 0.00169 -0.00352 0.00411

Y6 moved by 0.00374 0.01453 0.00002
K1 0.00046 0.00154 0.00023
K2 -0.00024 -0.00085 0.00022
Br1 0.02288 0.07432 -0.02439
Br2 -0.00122 -0.00446 0.00041
Br3 -0.01478 0.01401 0.00253
Br4 -0.00239 0.00008 0.00029
Br5 -0.00065 0.00007 -0.00064
Br6 -0.00051 -0.00135 -0.00345
Br7 -0.00016 0.00116 -0.00093
Br8 -0.00060 0.00008 0.00048
Br9 0.00032 -0.00128 0.00041
Br10 -0.00055 -0.00158 -0.00301
Br11 0.00083 0.00020 0.00064
Br12 0.00105 -0.00030 0.00145
Br13 -0.00214 -0.00243 0.00095
Br14 -0.00276 -0.00301 0.00044
Br15 -0.00033 -0.00268 0.00175
Br16 0.00026 -0.00020 -0.00069
Br17 -0.00032 -0.00023 -0.00108
Br18 -0.00043 0.00018 -0.00033
Br19 0.00332 0.02621 -0.01726
Br20 0.00416 0.00249 0.00490
Br21 0.00007 0.00136 -0.00078
Br22 -0.00095 0.00032 -0.00109
Br23 0.01069 0.00628 0.01165
Br24 -0.00250 0.00487 0.00183
Br25 0.00068 0.00007 0.00040
Br26 0.00089 -0.00040 0.00030
Br27 0.00135 0.00021 -0.00066
Br28 -0.00036 0.00220 -0.00097
Br29 0.00135 -0.00068 0.00028
Br30 0.00070 -0.00054 -0.00024
Br31 -0.00061 0.00060 -0.00021
Br32 -0.00091 0.00184 -0.00098
Br33 -0.00084 0.00024 -0.00214
Br34 -0.00106 -0.00006 -0.00170
Br35 -0.00081 -0.00076 -0.00015
Br36 -0.00004 0.00027 0.00102
Br37 -0.00015 -0.00028 -0.00160
Br38 0.00061 -0.00070 -0.00059
Br39 -0.00077 -0.00303 0.00119
Br40 0.00039 -0.00038 0.00107
Br41 0.00046 -0.00111 0.00016
Br42 -0.00089 0.00148 -0.00005
Y1 -0.00048 -0.00153 -0.00184
Y2 0.00101 0.00264 0.00283
Y3 0.00081 0.00482 -0.00115
Y4 0.01834 0.01493 0.01662
Y5 0.00054 -0.00051 0.00066
Y6 -0.04006 -0.13559 -0.00305
Y7 -0.00063 -0.00193 0.00173
Y8 -0.00289 -0.00186 0.00832
Y9 0.00156 0.00434 -0.00156
Y10 0.00143 0.00400 0.00309
Y11 -0.00012 -0.00169 -0.00215
Y12 0.00039 0.00011 0.00022
Ag1 0.00697 0.00442 0.00440
Ag2 -0.00031 0.00021 0.00060
Au1 -0.00029 -0.00051 0.00121
Au2 0.00021 -0.00560 0.00043

Y6 moved by -0.00374 -0.01453 -0.00002
K1 0.00017 -0.00065 -0.00030
K2 -0.00005 -0.00076 0.00058
Br1 -0.02006 -0.06998 0.02425
Br2 0.00175 0.00166 -0.00005
Br3 0.01280 -0.01248 -0.00364
Br4 0.00287 0.00206 -0.00120
Br5 -0.00010 0.00235 -0.00130
Br6 -0.00129 0.00207 0.00320
Br7 -0.00026 0.00056 -0.00097
Br8 0.00006 0.00011 -0.00070
Br9 0.00099 0.00008 0.00118
Br10 0.00170 0.00121 0.00381
Br11 0.00050 -0.00095 0.00101
Br12 0.00069 -0.00031 0.00023
Br13 0.00391 0.00030 -0.00050
Br14 0.00200 0.00420 -0.00061
Br15 0.00063 0.00136 0.00023
Br16 0.00121 -0.00128 0.00011
Br17 -0.00084 0.00135 0.00032
Br18 -0.00026 0.00051 -0.00075
Br19 -0.00475 -0.02768 0.01696
Br20 -0.00643 -0.00343 -0.00521
Br21 0.00000 -0.00016 0.00030
Br22 -0.00069 0.00017 -0.00031
Br23 -0.01101 -0.00760 -0.01096
Br24 0.00347 -0.00536 -0.00146
Br25 0.00029 -0.00064 0.00021
Br26 0.00091 -0.00075 0.00119
Br27 -0.00044 -0.00034 0.00100
Br28 -0.00093 -0.00051 0.00045
Br29 0.00092 -0.00045 0.00097
Br30 0.00197 -0.00230 0.00063
Br31 -0.00133 0.00141 0.00086
Br32 -0.00046 0.00072 -0.00086
Br33 -0.00015 0.00097 -0.00003
Br34 -0.00083 0.00058 -0.00094
Br35 0.00062 0.00210 -0.00037
Br36 -0.00078 -0.00019 -0.00096
Br37 0.00009 0.00027 0.00254
Br38 0.00045 0.00005 0.00017
Br39 0.00101 -0.00016 0.00110
Br40 0.00127 -0.00050 -0.00039
Br41 0.00061 -0.00080 -0.00025
Br42 -0.00064 0.00045 -0.00017
Y1 -0.00116 0.00190 0.00178
Y2 0.00005 -0.00365 -0.00368
Y3 -0.00229 -0.00347 -0.00003
Y4 -0.01802 -0.01456 -0.01649
Y5 -0.00033 0.00083 -0.00154
Y6 0.04110 0.13141 0.00380
Y7 -0.00068 0.00011 -0.00039
Y8 0.00438 -0.00032 -0.00706
Y9 -0.00205 -0.00367 0.00035
Y10 -0.00056 -0.00297 -0.00111
Y11 -0.00064 0.00222 0.00173
Y12 0.00107 -0.00003 0.00094
Ag1 -0.00634 -0.00113 -0.00678
Ag2 -0.00042 0.00019 -0.00040
Au1 -0.00006 0.00040 0.00134
Au2 -0.00365 0.00549 -0.00176

Y6 moved by 0.00167 0.00175 0.01480
K1 0.00042 0.00089 -0.00037
K2 -0.00013 -0.00129 0.00162
Br1 -0.00137 -0.00950 0.00913
Br2 0.00031 -0.00107 0.00114
Br3 -0.01187 0.00844 0.00564
Br4 0.00036 0.00001 0.00107
Br5 -0.00073 0.00091 -0.00175
Br6 -0.00084 -0.00116 -0.00082
Br7 -0.00022 0.00132 -0.00195
Br8 -0.00028 0.00033 0.00092
Br9 0.00029 -0.00071 -0.00034
Br10 0.00024 -0.00179 -0.00028
Br11 0.00061 0.00019 -0.00033
Br12 0.00007 0.00024 0.00227
Br13 -0.00060 -0.00234 0.00194
Br14 -0.00186 -0.00137 0.00157
Br15 -0.00011 -0.00130 0.00083
Br16 -0.00022 -0.00004 -0.00208
Br17 -0.00102 -0.00123 -0.00196
Br18 -0.00027 0.00077 -0.00100
Br19 0.00104 -0.00658 0.01174
Br20 0.02407 -0.00202 0.04150
Br21 0.00039 0.00153 -0.00175
Br22 -0.00041 -0.00041 -0.00323
Br23 0.02481 -0.00055 0.04250
Br24 -0.01401 0.00669 0.01240
Br25 0.00064 0.00018 -0.00066
Br26 0.00146 -0.00110 -0.00187
Br27 0.00342 -0.00056 -0.00211
Br28 0.00184 0.00190 -0.00293
Br29 0.00097 -0.00131 -0.00011
Br30 0.00244 -0.00215 -0.00082
Br31 -0.00054 0.00040 -0.00083
Br32 0.00002 0.00041 -0.00197
Br33 -0.00160 -0.00132 -0.00428
Br34 -0.00104 -0.00027 -0.00331
Br35 -0.00002 -0.00018 0.00110
Br36 -0.00143 0.00070 0.00101
Br37 -0.00105 -0.00332 -0.00041
Br38 0.00064 -0.00110 -0.00216
Br39 0.00031 -0.00218 0.00245
Br40 0.00085 -0.00019 0.00120
Br41 0.00094 -0.00059 -0.00060
Br42 -0.00046 0.00203 -0.00086
Y1 0.00025 -0.00241 0.00078
Y2 0.00056 0.00182 0.00270
Y3 0.00069 0.00243 -0.00521
Y4 0.00567 0.01803 -0.01235
Y5 -0.00320 0.00116 0.00699
Y6 -0.01494 -0.02070 -0.12621
Y7 -0.00312 -0.00100 0.00631
Y8 -0.01121 0.01041 0.02159
Y9 0.00078 0.00157 -0.00504
Y10 0.00088 0.00422 0.00499
Y11 0.00008 -0.00220 0.00112
Y12 0.00047 -0.00065 0.00419
Ag1 0.00084 0.00486 -0.00539
Ag2 -0.00019 0.00042 0.00254
Au1 -0.00018 0.00078 0.00197
Au2 -0.00343 -0.00007 -0.00023

Y6 moved by -0.00167 -0.00175 -0.01480
K1 0.00021 0.00001 0.00029
K2 -0.00016 -0.00033 -0.00082
Br1 0.00234 0.00890 -0.00732
Br2 0.00027 -0.00172 -0.00079
Br3 0.00989 -0.00711 -0.00667
Br4 0.00017 0.00213 -0.00198
Br5 -0.00003 0.00152 -0.00020
Br6 -0.00097 0.00188 0.00054
Br7 -0.00020 0.00040 0.00005
Br8 -0.00027 -0.00013 -0.00113
Br9 0.00101 -0.00049 0.00191
Br10 0.00089 0.00140 0.00103
Br11 0.00072 -0.00093 0.00197
Br12 0.00166 -0.00084 -0.00058
Br13 0.00236 0.00022 -0.00150
Br14 0.00108 0.00257 -0.00175
Br15 0.00041 -0.00004 0.00117
Br16 0.00168 -0.00143 0.00150
Br17 -0.00016 0.00233 0.00119
Br18 -0.00041 -0.00008 -0.00008
Br19 -0.00162 0.00758 -0.01317
Br20 -0.02468 0.00128 -0.03883
Br21 -0.00034 -0.00034 0.00126
Br22 -0.00124 0.00090 0.00182
Br23 -0.02709 -0.00147 -0.04407
Br24 0.01445 -0.00697 -0.01185
Br25 0.00033 -0.00076 0.00127
Br26 0.00035 -0.00005 0.00336
Br27 -0.00247 0.00042 0.00243
Br28 -0.00311 -0.00019 0.00240
Br29 0.00129 0.00019 0.00135
Br30 0.00021 -0.00068 0.00121
Br31 -0.00139 0.00161 0.00146
Br32 -0.00139 0.00217 0.00014
Br33 0.00061 0.00251 0.00208
Br34 -0.00085 0.00078 0.00066
Br35 -0.00016 0.00151 -0.00161
Br36 0.00060 -0.00063 -0.00097
Br37 0.00097 0.00325 0.00137
Br38 0.00042 0.00044 0.00173
Br39 -0.00007 -0.00102 -0.00017
Br40 0.00083 -0.00070 -0.00054
Br41 0.00014 -0.00132 0.00050
Br42 -0.00105 -0.00012 0.00064
Y1 -0.00187 0.00275 -0.00086
Y2 0.00049 -0.00284 -0.00352
Y3 -0.00214 -0.00108 0.00400
Y4 -0.00512 -0.01756 0.01276
Y5 0.00345 -0.00085 -0.00790
Y6 0.01773 0.01922 0.12478
Y7 0.00180 -0.00083 -0.00495
Y8 0.01251 -0.01234 -0.01995
Y9 -0.00130 -0.00089 0.00384
Y10 0.00000 -0.00314 -0.00302
Y11 -0.00084 0.00277 -0.00150
Y12 0.00099 0.00074 -0.00301
Ag1 -0.00027 -0.00157 0.00290
Ag2 -0.00054 -0.00002 -0.00233
Au1 -0.00017 -0.00091 0.00057
Au2 0.00008 -0.00007 -0.00114

Y7 moved by 0.01500 0.00005 0.00001
K1 -0.00023 0.00105 -0.00012
K2 0.00230 -0.00225 0.00134
Br1 0.00029 -0.00032 0.00143
Br2 0.00021 -0.00126 0.00016
Br3 -0.00151 0.00086 0.00012
Br4 0.00042 0.00165 -0.00080
Br5 -0.00065 0.00138 -0.00123
Br6 -0.00126 0.00038 0.00013
Br7 0.00338 0.01016 -0.00415
Br8 0.00069 -0.00177 -0.00140
Br9 0.00071 0.00020 0.00014
Br10 0.00032 -0.00015 0.00025
Br11 0.01388 0.00211 0.02430
Br12 0.00038 -0.00146 -0.00059
Br13 0.00145 -0.00141 -0.00010
Br14 -0.00007 0.00045 -0.00026
Br15 -0.00029 0.00018 0.00084
Br16 -0.00215 -0.00160 -0.00058
Br17 -0.00240 0.00159 -0.00079
Br18 -0.00159 -0.00224 0.00006
Br19 0.00000 0.00059 0.00027
Br20 -0.00376 -0.00009 0.00243
Br21 0.00160 0.00058 0.00036
Br22 0.02232 0.00108 0.01913
Br23 -0.00007 -0.00057 0.00089
Br24 0.00006 -0.00007 0.00358
Br25 0.00201 -0.00024 0.00068
Br26 0.03987 -0.01689 -0.00832
Br27 0.00874 0.01277 -0.00614
Br28 0.03112 -0.02078 -0.01166
Br29 0.00028 -0.00090 0.00081
Br30 0.00193 -0.00163 0.00146
Br31 -0.00176 0.00118 0.00065
Br32 0.00049 0.00113 0.00001
Br33 -0.00330 -0.00237 -0.00209
Br34 -0.00189 0.00057 -0.00157
Br35 0.00002 0.00004 0.00021
Br36 -0.00014 0.00004 0.00025
Br37 -0.00221 -0.00297 0.00107
Br38 0.00062 -0.00087 -0.00062
Br39 0.00015 -0.00182 0.00116
Br40 0.00096 -0.00050 0.00038
Br41 0.00088 -0.00134 0.00000
Br42 -0.00059 0.00060 -0.00023
Y1 0.00591 0.01432 0.00288
Y2 0.00280 -0.00048 -0.00005
Y3 -0.00106 0.00240 0.00031
Y4 -0.00071 -0.00001 -0.00038
Y5 -0.01789 0.00127 -0.01075
Y6 0.00283 -0.00138 -0.00293
Y7 -0.12428 -0.01211 0.00476
Y8 0.01704 0.01410 -0.01416
Y9 -0.00083 -0.00005 -0.00103
Y10 0.00410 0.00136 0.00167
Y11 -0.00099 0.00101 -0.00029
Y12 0.00052 -0.00065 0.00075
Ag1 0.00102 0.00171 -0.00075
Ag2 0.00216 0.00277 -0.00164
Au1 0.00011 0.00042 0.00115
Au2 -0.00189 0.00021 -0.00102

Y7 moved by -0.01500 -0.00005 -0.00001
K1 0.00086 -0.00015 0.00005
K2 -0.00258 0.00062 -0.00055
Br1 0.00076 0.00005 0.00012
Br2 0.00034 -0.00154 0.00020
Br3 -0.00056 0.00049 -0.00117
Br4 0.00009 0.00049 -0.00011
Br5 -0.00011 0.00105 -0.00071
Br6 -0.00054 0.00033 -0.00041
Br7 -0.00372 -0.00839 0.00224
Br8 -0.00124 0.00196 0.00119
Br9 0.00060 -0.00139 0.00143
Br10 0.00082 -0.00024 0.00051
Br11 -0.01266 -0.00308 -0.02335
Br12 0.00136 0.00085 0.00227
Br13 0.00030 -0.00072 0.00054
Br14 -0.00071 0.00073 0.00008
Br15 0.00058 -0.00151 0.00116
Br16 0.00360 0.00016 0.00000
Br17 0.00125 -0.00049 0.00004
Br18 0.00090 0.00293 -0.00114
Br19 -0.00062 0.00021 -0.00152
Br20 0.00158 -0.00085 -0.00254
Br21 -0.00154 0.00062 -0.00084
Br22 -0.02389 -0.00048 -0.01990
Br23 -0.00021 -0.00084 -0.00012
Br24 0.00072 -0.00036 -0.00310
Br25 -0.00104 -0.00035 -0.00008
Br26 -0.03990 0.01681 0.01111
Br27 -0.00791 -0.01288 0.00643
Br28 -0.03044 0.02129 0.01012
Br29 0.00198 -0.00022 0.00043
Br30 0.00074 -0.00121 -0.00104
Br31 -0.00018 0.00083 -0.00001
Br32 -0.00186 0.00143 -0.00184
Br33 0.00230 0.00353 -0.00009
Br34 0.00000 -0.00006 -0.00108
Br35 -0.00021 0.00129 -0.00073
Br36 -0.00069 0.00004 -0.00021
Br37 0.00214 0.00292 -0.00011
Br38 0.00045 0.00021 0.00019
Br39 0.00009 -0.00138 0.00112
Br40 0.00071 -0.00039 0.00029
Br41 0.00020 -0.00057 -0.00010
Br42 -0.00093 0.00132 0.00000
Y1 -0.00750 -0.01403 -0.00300
Y2 -0.00175 -0.00054 -0.00077
Y3 -0.00040 -0.00104 -0.00149
Y4 0.00127 0.00053 0.00072
Y5 0.01818 -0.00096 0.00986
Y6 -0.00089 -0.00047 0.00237
Y7 0.12263 0.01038 -0.00339
Y8 -0.01543 -0.01602 0.01532
Y9 0.00033 0.00073 -0.00017
Y10 -0.00324 -0.00027 0.00030
Y11 0.00023 -0.00045 -0.00011
Y12 0.00094 0.00073 0.00042
Ag1 -0.00040 0.00159 -0.00167
Ag2 -0.00284 -0.00239 0.00185
Au1 -0.00046 -0.00054 0.00139
Au2 -0.00152 -0.00030 -0.00037

Y7 moved by 0.00374 0.01453 0.00002
K1 -0.00081 0.00306 -0.00067
K2 0.00035 0.00006 0.00049
Br1 0.00045 0.00001 0.00096
Br2 0.00022 -0.00171 0.00036
Br3 -0.00129 0.00101 -0.00042
Br4 0.00035 0.00156 -0.00053
Br5 -0.00053 0.00071 -0.00065
Br6 -0.00076 0.00054 0.00022
Br7 0.00348 0.04083 -0.01570
Br8 -0.00011 -0.00178 -0.00310
Br9 0.00109 -0.00090 0.00163
Br10 0.00022 0.00010 0.00047
Br11 0.00957 0.00643 0.01461
Br12 -0.00011 -0.00173 -0.00191
Br13 0.00121 -0.00124 -0.00013
Br14 -0.00011 0.00030 -0.00042
Br15 -0.00015 -0.00201 0.00106
Br16 -0.00267 0.00014 -0.00051
Br17 0.00017 0.00007 -0.00007
Br18 -0.00300 -0.00428 -0.00066
Br19 -0.00023 0.00091 -0.00076
Br20 -0.00315 0.00123 0.00125
Br21 -0.00032 0.00008 -0.00126
Br22 0.00742 0.00363 0.00849
Br23 -0.00004 -0.00028 0.00051
Br24 -0.00057 0.00128 0.00258
Br25 -0.00017 -0.00079 -0.00124
Br26 -0.00428 0.00563 0.00316
Br27 0.01027 0.05543 -0.01758
Br28 -0.00877 0.01549 0.00156
Br29 0.00111 -0.00003 0.00072
Br30 0.00221 -0.00150 -0.00047
Br31 -0.00226 0.00110 0.00152
Br32 -0.00022 0.00307 -0.00100
Br33 -0.00260 0.00018 -0.00161
Br34 -0.00081 -0.00046 -0.00190
Br35 -0.00022 -0.00076 0.00054
Br36 -0.00048 -0.00017 -0.00003
Br37 -0.00200 -0.00102 0.00103
Br38 0.00119 -0.00175 -0.00109
Br39 -0.00014 -0.00223 0.00097
Br40 0.00094 -0.00074 0.00022
Br41 0.00041 -0.00263 0.00047
Br42 -0.00104 0.00007 0.00006
Y1 0.01348 0.01324 0.01371
Y2 0.00100 -0.00200 -0.00267
Y3 -0.00012 0.00356 0.00198
Y4 -0.00018 -0.00003 0.00061
Y5 -0.00463 0.00014 0.00719
Y6 0.00203 -0.00221 -0.00095
Y7 -0.04206 -0.12452 -0.00008
Y8 0.01985 -0.01490 -0.00906
Y9 -0.00082 0.00043 -0.00145
Y10 0.00097 0.00496 0.00241
Y11 0.00120 0.00285 0.00094
Y12 0.00003 0.00332 0.00040
Ag1 0.00063 0.00143 -0.00188
Ag2 0.00620 -0.00261 -0.00313
Au1 0.00014 -0.00019 0.00130
Au2 -0.00156 -0.00040 -0.00049

Y7 moved by -0.00374 -0.01453 -0.00002
K1 0.00142 -0.00216 0.00058
K2 -0.00065 -0.00167 0.00030
Br1 0.00060 -0.00028 0.00060
Br2 0.00034 -0.00110 -0.00001
Br3 -0.00079 0.00034 -0.00064
Br4 0.00017 0.00058 -0.00038
Br5 -0.00023 0.00171 -0.00129
Br6 -0.00105 0.00017 -0.00050
Br7 -0.00473 -0.04199 0.01490
Br8 -0.00044 0.00198 0.00290
Br9 0.00020 -0.00031 -0.00005
Br10 0.00092 -0.00049 0.00029
Br11 -0.00823 -0.00708 -0.01302
Br12 0.00187 0.00113 0.00362
Br13 0.00054 -0.00089 0.00058
Br14 -0.00068 0.00088 0.00025
Br15 0.00045 0.00067 0.00093
Br16 0.00417 -0.00163 -0.00005
Br17 -0.00133 0.00104 -0.00069
Br18 0.00233 0.00498 -0.00042
Br19 -0.00040 -0.00011 -0.00050
Br20 0.00096 -0.00217 -0.00136
Br21 0.00039 0.00113 0.00079
Br22 -0.00914 -0.00322 -0.00993
Br23 -0.00025 -0.00114 0.00026
Br24 0.00133 -0.00169 -0.00210
Br25 0.00115 0.00025 0.00183
Br26 0.00625 -0.00696 -0.00174
Br27 -0.00819 -0.05234 0.01622
Br28 0.00736 -0.01356 -0.00205
Br29 0.00116 -0.00111 0.00053
Br30 0.00045 -0.00134 0.00088
Br31 0.00034 0.00090 -0.00089
Br32 -0.00116 -0.00052 -0.00083
Br33 0.00158 0.00102 -0.00059
Br34 -0.00109 0.00098 -0.00075
Br35 0.00003 0.00209 -0.00104
Br36 -0.00036 0.00025 0.00007
Br37 0.00193 0.00099 -0.00007
Br38 -0.00015 0.00110 0.00066
Br39 0.00038 -0.00096 0.00132
Br40 0.00073 -0.00015 0.00045
Br41 0.00066 0.00073 -0.00056
Br42 -0.00048 0.00186 -0.00029
Y1 -0.01532 -0.01300 -0.01401
Y2 0.00005 0.00100 0.00186
Y3 -0.00134 -0.00221 -0.00318
Y4 0.00076 0.00056 -0.00027
Y5 0.00487 0.00010 -0.00818
Y6 -0.00008 0.00036 0.00039
Y7 0.04058 0.12249 0.00242
Y8 -0.01827 0.01269 0.01036
Y9 0.00031 0.00025 0.00024
Y10 -0.00009 -0.00391 -0.00045
Y11 -0.00195 -0.00232 -0.00133
Y12 0.00144 -0.00325 0.00078
Ag1 -0.00001 0.00187 -0.00054
Ag2 -0.00697 0.00306 0.00335
Au1 -0.00049 0.00007 0.00125
Au2 -0.00186 0.00030 -0.00090

Y7 moved by 0.00167 0.00175 0.01480
K1 0.00082 0.00007 0.00007
K2 -0.00025 0.00004 -0.00147
Br1 0.00063 -0.00016 -0.00055
Br2 0.00037 -0.00137 -0.00049
Br3 -0.00028 0.00048 -0.00205
Br4 0.00041 0.00254 -0.00191
Br5 -0.00038 0.00134 -0.00112
Br6 -0.00056 0.00015 -0.00177
Br7 0.00064 -0.00582 0.00981
Br8 -0.00026 -0.00218 -0.00140
Br9 0.00068 0.00004 0.00105
Br10 -0.00025 -0.00027 -0.00169
Br11 0.02017 0.00022 0.05090
Br12 0.00031 -0.00180 -0.00014
Br13 0.00201 -0.00146 -0.00098
Br14 0.00044 0.00071 -0.00110
Br15 0.00004 -0.00114 0.00177
Br16 -0.00068 -0.00043 0.00412
Br17 -0.00181 0.00143 0.00125
Br18 -0.00132 -0.00200 0.00209
Br19 -0.00067 0.00011 -0.00210
Br20 -0.00035 -0.00056 -0.00155
Br21 -0.00101 -0.00146 -0.00336
Br22 0.02950 0.00497 0.04196
Br23 -0.00038 -0.00076 -0.00113
Br24 0.00194 -0.00063 -0.00156
Br25 -0.00029 -0.00399 -0.00128
Br26 -0.01330 0.00839 0.01211
Br27 -0.00348 -0.01285 0.00894
Br28 -0.00914 0.00749 0.00723
Br29 0.00129 -0.00011 0.00035
Br30 0.00385 -0.00272 -0.00154
Br31 -0.00116 0.00131 0.00101
Br32 0.00124 0.00226 -0.00222
Br33 0.00107 0.00113 0.00183
Br34 -0.00066 0.00047 0.00032
Br35 -0.00043 0.00051 -0.00129
Br36 -0.00058 -0.00063 -0.00208
Br37 0.00107 0.00120 0.00087
Br38 0.00047 0.00039 0.00182
Br39 -0.00039 -0.00162 -0.00030
Br40 0.00096 -0.00115 -0.00165
Br41 0.00021 -0.00140 0.00010
Br42 -0.00109 -0.00010 0.00000
Y1 0.00791 0.02031 -0.01312
Y2 0.00137 -0.00243 0.00132
Y3 -0.00066 0.00209 0.00378
Y4 -0.00046 0.00098 0.00538
Y5 -0.01436 0.01123 0.01907
Y6 -0.00101 0.00054 0.00513
Y7 -0.01145 -0.01893 -0.13850
Y8 -0.00988 -0.00730 0.00255
Y9 -0.00055 -0.00056 0.00352
Y10 0.00093 0.00005 -0.00405
Y11 0.00114 0.00388 0.00413
Y12 0.00058 -0.00004 -0.00153
Ag1 0.00068 0.00110 -0.00051
Ag2 -0.00208 -0.00156 -0.00182
Au1 -0.00019 0.00051 0.00165
Au2 -0.00132 -0.00051 0.00013

Y7 moved by -0.00167 -0.00175 -0.01480
K1 -0.00019 0.00082 -0.00013
K2 -0.00005 -0.00165 0.00226
Br1 0.00042 -0.00011 0.00210
Br2 0.00019 -0.00144 0.00084
Br3 -0.00179 0.00087 0.00099
Br4 0.00011 -0.00041 0.00100
Br5 -0.00038 0.00108 -0.00082
Br6 -0.00125 0.00056 0.00149
Br7 -0.00104 0.00779 -0.01186
Br8 -0.00028 0.00239 0.00119
Br9 0.00063 -0.00122 0.00054
Br10 0.00138 -0.00011 0.00245
Br11 -0.02074 -0.00178 -0.05234
Br12 0.00143 0.00119 0.00182
Br13 -0.00026 -0.00066 0.00142
Br14 -0.00122 0.00048 0.00092
Br15 0.00026 -0.00020 0.00023
Br16 0.00217 -0.00103 -0.00472
Br17 0.00066 -0.00034 -0.00201
Br18 0.00064 0.00271 -0.00318
Br19 0.00005 0.00069 0.00083
Br20 -0.00182 -0.00039 0.00141
Br21 0.00107 0.00264 0.00287
Br22 -0.02932 -0.00397 -0.04034
Br23 0.00010 -0.00065 0.00189
Br24 -0.00118 0.00021 0.00201
Br25 0.00127 0.00339 0.00187
Br26 0.01480 -0.00942 -0.01057
Br27 0.00443 0.01267 -0.00842
Br28 0.00794 -0.00579 -0.00772
Br29 0.00097 -0.00101 0.00090
Br30 -0.00116 -0.00014 0.00193
Br31 -0.00078 0.00070 -0.00037
Br32 -0.00259 0.00032 0.00038
Br33 -0.00206 0.00007 -0.00400
Br34 -0.00123 0.00005 -0.00296
Br35 0.00024 0.00082 0.00077
Br36 -0.00026 0.00071 0.00212
Br37 -0.00113 -0.00122 0.00008
Br38 0.00060 -0.00105 -0.00224
Br39 0.00063 -0.00158 0.00257
Br40 0.00071 0.00026 0.00232
Br41 0.00087 -0.00052 -0.00019
Br42 -0.00043 0.00201 -0.00022
Y1 -0.00960 -0.02006 0.01314
Y2 -0.00030 0.00141 -0.00215
Y3 -0.00080 -0.00075 -0.00496
Y4 0.00104 -0.00046 -0.00502
Y5 0.01440 -0.01077 -0.01972
Y6 0.00296 -0.00239 -0.00566
Y7 0.01053 0.01705 0.13948
Y8 0.01134 0.00519 -0.00110
Y9 0.00005 0.00125 -0.00472
Y10 -0.00007 0.00101 0.00601
Y11 -0.00189 -0.00331 -0.00452
Y12 0.00089 0.00013 0.00267
Ag1 -0.00007 0.00220 -0.00191
Ag2 0.00138 0.00196 0.00200
Au1 -0.00016 -0.00063 0.00090
Au2 -0.00208 0.00042 -0.00152

Y8 moved by 0.01500 0.00005 0.00001
K1 0.00250 -0.00069 0.00073
K2 -0.00084 -0.00012 0.00034
Br1 0.00236 -0.00002 0.00287
Br2 -0.00049 -0.00137 0.00057
Br3 -0.00037 0.00032 0.00054
Br4 -0.00112 0.00107 -0.00006
Br5 -0.00038 0.00097 -0.00097
Br6 -0.00082 0.00031 -0.00005
Br7 -0.00248 -0.00172 -0.00018
Br8 -0.00024 -0.00035 -0.00042
Br9 0.00078 -0.00122 0.00121
Br10 0.00082 -0.00020 0.00062
Br11 -0.00216 -0.00340 -0.00025
Br12 -0.00017 0.00012 0.00066
Br13 0.00103 -0.00144 0.00014
Br14 -0.00010 0.00022 -0.00003
Br15 -0.00103 -0.00344 0.00145
Br16 -0.00104 0.00011 -0.00072
Br17 -0.00359 -0.00061 -0.00078
Br18 -0.00078 0.00113 -0.00066
Br19 0.00134 0.00043 -0.00009
Br20 0.03899 -0.01942 -0.01056
Br21 0.00011 0.00070 0.00019
Br22 -0.00103 0.00034 0.00252
Br23 0.00131 -0.00068 0.00079
Br24 0.02567 0.00112 0.02178
Br25 0.00072 -0.00016 0.00111
Br26 -0.00160 -0.00046 0.00316
Br27 0.02634 -0.01878 -0.00862
Br28 0.00691 0.01079 -0.00536
Br29 0.00100 -0.00031 0.00053
Br30 0.00085 -0.00125 0.00067
Br31 -0.00100 0.00116 0.00021
Br32 -0.00108 0.00119 -0.00057
Br33 0.01171 0.00348 0.02073
Br34 -0.00140 -0.00096 -0.00280
Br35 0.00007 0.00145 -0.00078
Br36 -0.00072 0.00007 -0.00017
Br37 0.00502 0.01266 -0.00442
Br38 0.00148 -0.00212 -0.00151
Br39 -0.00011 -0.00141 0.00095
Br40 0.00068 -0.00032 0.00046
Br41 0.00090 -0.00108 -0.00025
Br42 -0.00017 0.00065 -0.00049
Y1 0.00289 0.00105 0.00048
Y2 0.00002 -0.00064 -0.00086
Y3 -0.00091 -0.00014 -0.00063
Y4 -0.00030 0.00116 0.00000
Y5 0.00203 -0.00012 -0.00289
Y6 -0.01751 0.00010 -0.01028
Y7 0.01551 0.01447 -0.01366
Y8 -0.11975 -0.01401 0.00273
Y9 0.00190 0.00014 -0.00050
Y10 0.00740 0.01558 0.00470
Y11 -0.00136 0.00005 -0.00048
Y12 0.00032 0.00171 0.00167
Ag1 0.00281 0.00379 -0.00381
Ag2 0.00093 0.00001 0.00066
Au1 0.00005 -0.00020 0.00128
Au2 -0.00193 0.00024 -0.00089

Y8 moved by -0.01500 -0.00005 -0.00001
K1 -0.00188 0.00160 -0.00081
K2 0.00054 -0.00149 0.00045
Br1 -0.00131 -0.00026 -0.00132
Br2 0.00105 -0.00144 -0.00022
Br3 -0.00170 0.00103 -0.00160
Br4 0.00163 0.00107 -0.00084
Br5 -0.00038 0.00145 -0.00097
Br6 -0.00098 0.00040 -0.00023
Br7 0.00206 0.00345 -0.00172
Br8 -0.00032 0.00056 0.00021
Br9 0.00053 0.00002 0.00037
Br10 0.00031 -0.00018 0.00014
Br11 0.00350 0.00269 0.00188
Br12 0.00191 -0.00073 0.00103
Br13 0.00072 -0.00069 0.00031
Br14 -0.00068 0.00097 -0.00014
Br15 0.00134 0.00210 0.00054
Br16 0.00250 -0.00156 0.00013
Br17 0.00242 0.00167 0.00001
Br18 0.00010 -0.00044 -0.00042
Br19 -0.00196 0.00039 -0.00117
Br20 -0.03939 0.01729 0.00918
Br21 -0.00005 0.00049 -0.00068
Br22 -0.00062 0.00016 -0.00394
Br23 -0.00159 -0.00074 -0.00002
Br24 -0.02501 -0.00168 -0.02205
Br25 0.00026 -0.00041 -0.00050
Br26 0.00340 -0.00069 -0.00168
Br27 -0.02719 0.01970 0.00989
Br28 -0.00813 -0.00909 0.00486
Br29 0.00127 -0.00082 0.00071
Br30 0.00182 -0.00159 -0.00027
Br31 -0.00093 0.00084 0.00043
Br32 -0.00030 0.00137 -0.00126
Br33 -0.01262 -0.00210 -0.02228
Br34 -0.00049 0.00148 0.00016
Br35 -0.00026 -0.00013 0.00028
Br36 -0.00012 0.00001 0.00022
Br37 -0.00522 -0.01270 0.00540
Br38 -0.00043 0.00147 0.00108
Br39 0.00034 -0.00178 0.00134
Br40 0.00098 -0.00057 0.00022
Br41 0.00017 -0.00083 0.00016
Br42 -0.00136 0.00127 0.00027
Y1 -0.00451 -0.00074 -0.00056
Y2 0.00103 -0.00038 0.00002
Y3 -0.00054 0.00149 -0.00055
Y4 0.00088 -0.00063 0.00035
Y5 -0.00180 0.00044 0.00200
Y6 0.01940 -0.00194 0.00973
Y7 -0.01696 -0.01647 0.01521
Y8 0.12154 0.01206 -0.00121
Y9 -0.00240 0.00054 -0.00072
Y10 -0.00659 -0.01444 -0.00270
Y11 0.00061 0.00050 0.00008
Y12 0.00114 -0.00163 -0.00052
Ag1 -0.00220 -0.00049 0.00138
Ag2 -0.00165 0.00039 -0.00045
Au1 -0.00041 0.00008 0.00127
Au2 -0.00148 -0.00034 -0.00050

Y8 moved by 0.00374 0.01453 0.00002
K1 0.00077 0.00126 -0.00005
K2 -0.00130 0.00198 -0.00024
Br1 0.00162 0.00298 0.00081
Br2 -0.00042 -0.00155 0.00100
Br3 -0.00027 0.00042 -0.00143
Br4 0.00016 0.00208 -0.00050
Br5 -0.00071 0.00053 -0.00123
Br6 -0.00086 0.00009 -0.00026
Br7 -0.00201 0.00014 -0.00028
Br8 0.00058 -0.00134 -0.00091
Br9 0.00053 -0.00200 0.00148
Br10 0.00050 -0.00042 0.00033
Br11 -0.00127 -0.00092 0.00037
Br12 0.00110 -0.00104 0.00034
Br13 0.00054 -0.00199 0.00044
Br14 -0.00061 -0.00107 0.00035
Br15 -0.00256 -0.00575 0.00094
Br16 0.00140 -0.00136 -0.00009
Br17 -0.00443 0.00179 0.00017
Br18 -0.00062 -0.00095 -0.00051
Br19 -0.00109 -0.00023 -0.00216
Br20 -0.00856 0.00747 0.00328
Br21 0.00014 0.00102 -0.00016
Br22 -0.00170 0.00165 0.00145
Br23 -0.00057 -0.00139 -0.00069
Br24 0.01011 0.00350 0.01088
Br25 0.00058 0.00025 0.00014
Br26 -0.00093 0.00079 0.00208
Br27 -0.00559 0.01384 0.00134
Br28 0.00517 0.04428 -0.01299
Br29 0.00107 -0.00039 0.00058
Br30 0.00109 -0.00103 0.00025
Br31 -0.00113 0.00074 0.00056
Br32 -0.00079 0.00138 -0.00087
Br33 0.00757 0.00783 0.01078
Br34 -0.00204 -0.00131 -0.00435
Br35 0.00046 0.00030 0.00069
Br36 -0.00074 0.00026 0.00000
Br37 0.00965 0.05121 -0.02279
Br38 0.00063 -0.00222 -0.00346
Br39 0.00011 -0.00203 0.00156
Br40 0.00093 -0.00035 0.00068
Br41 0.00089 -0.00127 -0.00044
Br42 -0.00038 0.00085 -0.00055
Y1 -0.00078 0.00464 0.00126
Y2 0.00015 -0.00027 -0.00122
Y3 -0.00158 0.00410 -0.00115
Y4 0.00208 0.00303 0.00134
Y5 0.00103 -0.00111 -0.00090
Y6 -0.00368 -0.00140 0.00855
Y7 0.01796 -0.01455 -0.00859
Y8 -0.04174 -0.12810 -0.00145
Y9 -0.00012 -0.00129 -0.00254
Y10 0.01808 0.01551 0.01749
Y11 -0.00086 -0.00003 0.00038
Y12 0.00132 0.00282 0.00366
Ag1 0.00268 -0.00097 -0.00355
Ag2 0.00008 0.00014 -0.00070
Au1 -0.00006 -0.00011 0.00134
Au2 -0.00159 -0.00050 -0.00047

Y8 moved by -0.00374 -0.01453 -0.00002
K1 -0.00014 -0.00037 -0.00003
K2 0.00102 -0.00360 0.00104
Br1 -0.00056 -0.00323 0.00074
Br2 0.00097 -0.00125 -0.00065
Br3 -0.00180 0.00093 0.00037
Br4 0.00035 0.00006 -0.00042
Br5 -0.00005 0.00190 -0.00072
Br6 -0.00095 0.00062 -0.00002
Br7 0.00158 0.00158 -0.00162
Br8 -0.00111 0.00152 0.00070
Br9 0.00078 0.00080 0.00010
Br10 0.00063 0.00003 0.00043
Br11 0.00262 0.00017 0.00128
Br12 0.00064 0.00042 0.00135
Br13 0.00121 -0.00015 0.00001
Br14 -0.00017 0.00225 -0.00053
Br15 0.00284 0.00441 0.00104
Br16 0.00006 -0.00012 -0.00049
Br17 0.00321 -0.00067 -0.00094
Br18 -0.00006 0.00165 -0.00058
Br19 0.00047 0.00101 0.00091
Br20 0.00630 -0.00823 -0.00337
Br21 -0.00008 0.00018 -0.00032
Br22 0.00007 -0.00117 -0.00287
Br23 0.00028 -0.00005 0.00145
Br24 -0.00926 -0.00380 -0.01040
Br25 0.00039 -0.00083 0.00047
Br26 0.00275 -0.00195 -0.00060
Br27 0.00664 -0.01415 -0.00105
Br28 -0.00744 -0.04530 0.01393
Br29 0.00120 -0.00074 0.00066
Br30 0.00158 -0.00181 0.00016
Br31 -0.00081 0.00127 0.00007
Br32 -0.00059 0.00118 -0.00096
Br33 -0.00857 -0.00672 -0.01295
Br34 0.00014 0.00181 0.00168
Br35 -0.00063 0.00102 -0.00119
Br36 -0.00010 -0.00018 0.00005
Br37 -0.00868 -0.04784 0.02235
Br38 0.00043 0.00156 0.00300
Br39 0.00013 -0.00117 0.00073
Br40 0.00074 -0.00054 0.00000
Br41 0.00018 -0.00064 0.00034
Br42 -0.00114 0.00108 0.00032
Y1 -0.00087 -0.00429 -0.00133
Y2 0.00091 -0.00074 0.00039
Y3 0.00011 -0.00273 -0.00005
Y4 -0.00151 -0.00248 -0.00101
Y5 -0.00081 0.00143 0.00001
Y6 0.00560 -0.00038 -0.00900
Y7 -0.01936 0.01284 0.00999
Y8 0.04294 0.12502 0.00238
Y9 -0.00039 0.00195 0.00133
Y10 -0.01696 -0.01429 -0.01528
Y11 0.00010 0.00058 -0.00078
Y12 0.00015 -0.00274 -0.00248
Ag1 -0.00207 0.00424 0.00112
Ag2 -0.00081 0.00026 0.00090
Au1 -0.00030 -0.00001 0.00121
Au2 -0.00182 0.00041 -0.00091

Y8 moved by 0.00167 0.00175 0.01480
K1 0.00028 0.00120 -0.00185
K2 0.00044 -0.00125 0.00052
Br1 0.00263 0.00190 -0.00171
Br2 0.00016 -0.00101 0.00067
Br3 0.00145 -0.00089 -0.00300
Br4 -0.00041 0.00242 -0.00073
Br5 -0.00087 0.00105 -0.00217
Br6 -0.00068 -0.00028 -0.00209
Br7 0.00093 0.00199 -0.00070
Br8 -0.00038 0.00083 0.00180
Br9 0.00026 -0.00080 -0.00029
Br10 0.00040 -0.00085 -0.00156
Br11 0.00233 0.00033 0.00360
Br12 0.00124 -0.00013 0.00240
Br13 0.00049 -0.00197 0.00033
Br14 -0.00069 0.00015 0.00000
Br15 -0.00076 -0.00302 0.00322
Br16 -0.00030 -0.00009 0.00128
Br17 -0.00228 0.00113 0.00423
Br18 -0.00048 -0.00008 0.00023
Br19 -0.00107 -0.00304 -0.00224
Br20 -0.01402 0.00860 0.01138
Br21 -0.00034 0.00049 -0.00164
Br22 0.00062 -0.00018 -0.00246
Br23 -0.00103 -0.00278 -0.00283
Br24 0.03197 0.00462 0.04288
Br25 0.00015 -0.00057 -0.00109
Br26 0.00171 -0.00058 -0.00083
Br27 -0.00715 0.00651 0.00699
Br28 -0.00386 -0.01013 0.00752
Br29 0.00071 -0.00005 -0.00005
Br30 0.00195 -0.00153 -0.00079
Br31 -0.00081 0.00083 -0.00031
Br32 -0.00035 0.00123 -0.00161
Br33 0.01911 0.00201 0.04879
Br34 -0.00149 -0.00124 -0.00208
Br35 -0.00005 0.00122 0.00002
Br36 -0.00125 -0.00013 -0.00220
Br37 0.00032 -0.00953 0.01376
Br38 0.00046 -0.00252 -0.00139
Br39 0.00011 -0.00142 0.00089
Br40 0.00095 -0.00076 -0.00114
Br41 0.00130 -0.00087 -0.00103
Br42 0.00036 0.00049 -0.00137
Y1 -0.00044 -0.00026 -0.00492
Y2 0.00048 -0.00063 0.00324
Y3 -0.00088 0.00046 -0.00230
Y4 0.00183 0.00384 0.00438
Y5 -0.00167 0.00138 0.00464
Y6 -0.01397 0.01017 0.02075
Y7 -0.01160 -0.00746 0.00253
Y8 -0.01226 -0.01961 -0.13980
Y9 0.00058 -0.00182 0.00149
Y10 0.00878 0.02069 -0.01302
Y11 -0.00091 0.00109 0.00501
Y12 0.00085 0.00164 0.00485
Ag1 -0.00117 -0.00045 -0.00303
Ag2 -0.00066 -0.00003 0.00075
Au1 0.00048 0.00017 0.00180
Au2 -0.00148 -0.00047 0.00025

Y8 moved by -0.00167 -0.00175 -0.01480
K1 0.00035 -0.00031 0.00179
K2 -0.00074 -0.00036 0.00026
Br1 -0.00161 -0.00218 0.00327
Br2 0.00040 -0.00179 -0.00032
Br3 -0.00354 0.00226 0.00196
Br4 0.00093 -0.00029 -0.00018
Br5 0.00011 0.00137 0.00023
Br6 -0.00112 0.00099 0.00182
Br7 -0.00136 -0.00028 -0.00120
Br8 -0.00017 -0.00063 -0.00202
Br9 0.00105 -0.00040 0.00188
Br10 0.00074 0.00047 0.00233
Br11 -0.00100 -0.00107 -0.00197
Br12 0.00051 -0.00048 -0.00072
Br13 0.00126 -0.00015 0.00012
Br14 -0.00009 0.00104 -0.00018
Br15 0.00105 0.00167 -0.00121
Br16 0.00175 -0.00137 -0.00186
Br17 0.00109 -0.00003 -0.00497
Br18 -0.00020 0.00078 -0.00131
Br19 0.00044 0.00387 0.00100
Br20 0.01212 -0.00967 -0.01155
Br21 0.00040 0.00070 0.00116
Br22 -0.00225 0.00067 0.00107
Br23 0.00075 0.00137 0.00360
Br24 -0.03317 -0.00560 -0.04557
Br25 0.00083 -0.00001 0.00170
Br26 0.00009 -0.00057 0.00234
Br27 0.00798 -0.00664 -0.00669
Br28 0.00255 0.01186 -0.00820
Br29 0.00156 -0.00107 0.00129
Br30 0.00071 -0.00132 0.00120
Br31 -0.00112 0.00118 0.00095
Br32 -0.00102 0.00134 -0.00022
Br33 -0.01832 -0.00005 -0.04800
Br34 -0.00040 0.00176 -0.00056
Br35 -0.00014 0.00010 -0.00054
Br36 0.00042 0.00021 0.00225
Br37 -0.00042 0.00927 -0.01260
Br38 0.00060 0.00184 0.00097
Br39 0.00013 -0.00178 0.00139
Br40 0.00072 -0.00012 0.00182
Br41 -0.00023 -0.00104 0.00094
Br42 -0.00188 0.00143 0.00114
Y1 -0.00118 0.00060 0.00484
Y2 0.00057 -0.00040 -0.00408
Y3 -0.00057 0.00089 0.00113
Y4 -0.00127 -0.00333 -0.00404
Y5 0.00189 -0.00106 -0.00555
Y6 0.01609 -0.01217 -0.02156
Y7 0.01030 0.00564 -0.00127
Y8 0.01367 0.01768 0.14173
Y9 -0.00110 0.00251 -0.00269
Y10 -0.00787 -0.01952 0.01487
Y11 0.00015 -0.00054 -0.00542
Y12 0.00063 -0.00154 -0.00369
Ag1 0.00178 0.00374 0.00063
Ag2 -0.00007 0.00042 -0.00055
Au1 -0.00083 -0.00029 0.00075
Au2 -0.00193 0.00038 -0.00163

Y9 moved by 0.01500 0.00005 0.00001
K1 -0.00450 0.00010 -0.00224
K2 -0.00030 -0.00097 0.00023
Br1 -0.00195 -0.00273 0.00002
Br2 0.04415 -0.02842 -0.02065
Br3 -0.00086 0.00030 -0.00061
Br4 0.00863 0.01670 -0.00671
Br5 -0.00105 0.00059 -0.00097
Br6 -0.00232 0.00069 -0.00058
Br7 -0.00013 0.00075 -0.00099
Br8 -0.00072 -0.00143 -0.00213
Br9 0.00029 -0.00082 0.00075
Br10 -0.00014 -0.00004 0.00047
Br11 0.00075 -0.00073 0.00109
Br12 0.00225 -0.00159 -0.00034
Br13 -0.00076 -0.00302 0.00097
Br14 -0.00324 -0.00034 0.00097
Br15 -0.00047 -0.00083 0.00232
Br16 0.00100 -0.00093 -0.00050
Br17 -0.00142 0.00088 0.00230
Br18 0.00008 0.00035 -0.00073
Br19 -0.00100 0.00095 -0.00127
Br20 -0.00194 -0.00050 0.00023
Br21 0.00150 0.00095 0.00015
Br22 -0.00073 0.00020 -0.00068
Br23 -0.00086 -0.00005 -0.00030
Br24 -0.00084 0.00010 -0.00003
Br25 0.00197 -0.00028 0.00111
Br26 0.00117 -0.00062 0.00100
Br27 0.00035 0.00063 -0.00017
Br28 -0.00081 0.00099 -0.00029
Br29 0.00100 -0.00039 0.00045
Br30 0.00148 -0.00167 0.00012
Br31 -0.00116 0.00143 -0.00001
Br32 -0.00032 0.00099 -0.00082
Br33 -0.00102 0.00025 -0.00105
Br34 -0.00132 0.00041 -0.00070
Br35 0.02183 0.00041 0.02066
Br36 0.03619 -0.01102 -0.00693
Br37 -0.00113 -0.00025 0.00042
Br38 0.00000 -0.00013 0.00050
Br39 0.00539 0.00643 -0.00257
Br40 0.02533 -0.00178 0.01905
Br41 0.00087 -0.00146 0.00117
Br42 -0.00073 0.00072 0.00142
Y1 -0.00166 0.00169 0.00099
Y2 0.00268 -0.00059 0.00054
Y3 0.00702 0.01501 0.00238
Y4 0.00362 -0.00061 0.00028
Y5 -0.00061 0.00073 -0.00068
Y6 0.00382 0.00021 0.00032
Y7 -0.00124 -0.00135 0.00048
Y8 0.00290 -0.00148 0.00134
Y9 -0.12699 0.00104 0.00746
Y10 0.00340 0.00058 -0.00082
Y11 -0.02069 0.00117 -0.01202
Y12 0.00255 0.00085 -0.00109
Ag1 0.00335 0.00749 -0.00416
Ag2 -0.00068 0.00005 0.00014
Au1 -0.00042 0.00001 0.00147
Au2 -0.00156 0.00038 -0.00077

Y9 moved by -0.01500 -0.00005 -0.00001
K1 0.00512 0.00078 0.00214
K2 0.00000 -0.00065 0.00056
Br1 0.00298 0.00248 0.00152
Br2 -0.04563 0.02711 0.02250
Br3 -0.00122 0.00105 -0.00044
Br4 -0.00801 -0.01444 0.00579
Br5 0.00028 0.00183 -0.00097
Br6 0.00052 0.00002 0.00031
Br7 -0.00030 0.00097 -0.00091
Br8 0.00017 0.00163 0.00191
Br9 0.00102 -0.00038 0.00083
Br10 0.00128 -0.00035 0.00029
Br11 0.00058 -0.00001 0.00056
Br12 -0.00051 0.00097 0.00202
Br13 0.00250 0.00088 -0.00052
Br14 0.00247 0.00151 -0.00115
Br15 0.00076 -0.00050 -0.00032
Br16 0.00046 -0.00054 -0.00008
Br17 0.00024 0.00024 -0.00305
Br18 -0.00076 0.00034 -0.00035
Br19 0.00038 -0.00014 0.00001
Br20 -0.00024 -0.00044 -0.00035
Br21 -0.00142 0.00025 -0.00063
Br22 -0.00091 0.00028 -0.00073
Br23 0.00057 -0.00137 0.00106
Br24 0.00160 -0.00051 0.00049
Br25 -0.00098 -0.00029 -0.00050
Br26 0.00063 -0.00053 0.00049
Br27 0.00058 -0.00076 0.00049
Br28 -0.00047 0.00071 -0.00024
Br29 0.00127 -0.00073 0.00080
Br30 0.00119 -0.00117 0.00029
Br31 -0.00078 0.00058 0.00065
Br32 -0.00106 0.00157 -0.00101
Br33 0.00002 0.00094 -0.00114
Br34 -0.00057 0.00010 -0.00195
Br35 -0.02137 0.00116 -0.02015
Br36 -0.03545 0.01027 0.00594
Br37 0.00106 0.00021 0.00053
Br38 0.00106 -0.00052 -0.00093
Br39 -0.00522 -0.00959 0.00487
Br40 -0.02383 0.00080 -0.01916
Br41 0.00020 -0.00045 -0.00125
Br42 -0.00079 0.00120 -0.00164
Y1 0.00003 -0.00133 -0.00106
Y2 -0.00162 -0.00043 -0.00138
Y3 -0.00846 -0.01354 -0.00355
Y4 -0.00305 0.00115 0.00007
Y5 0.00084 -0.00041 -0.00021
Y6 -0.00187 -0.00209 -0.00087
Y7 -0.00008 -0.00048 0.00086
Y8 -0.00140 -0.00063 0.00003
Y9 0.12650 -0.00141 -0.00939
Y10 -0.00252 0.00049 0.00279
Y11 0.01980 -0.00059 0.01161
Y12 -0.00108 -0.00076 0.00224
Ag1 -0.00269 -0.00424 0.00175
Ag2 -0.00005 0.00035 0.00007
Au1 0.00007 -0.00013 0.00108
Au2 -0.00185 -0.00047 -0.00062

Y9 moved by 0.00374 0.01453 0.00002
K1 -0.00105 -0.00108 0.00245
K2 -0.00026 -0.00073 0.00066
Br1 -0.00123 -0.00121 0.00049
Br2 -0.01147 0.01422 0.00702
Br3 -0.00048 -0.00028 -0.00054
Br4 0.01232 0.07043 -0.02144
Br5 -0.00023 0.00185 -0.00102
Br6 -0.00071 0.00046 0.00061
Br7 -0.00046 0.00027 -0.00108
Br8 -0.00109 -0.00127 -0.00359
Br9 0.00087 -0.00026 0.00098
Br10 0.00012 -0.00022 0.00093
Br11 0.00043 -0.00149 0.00148
Br12 0.00111 -0.00204 -0.00219
Br13 -0.00128 -0.00436 0.00066
Br14 -0.00323 -0.00066 0.00048
Br15 0.00050 0.00004 0.00027
Br16 0.00095 -0.00125 -0.00067
Br17 -0.00178 0.00249 0.00150
Br18 -0.00031 0.00018 -0.00112
Br19 -0.00101 -0.00090 -0.00077
Br20 -0.00185 -0.00089 0.00043
Br21 -0.00093 0.00019 -0.00160
Br22 -0.00077 -0.00005 -0.00083
Br23 -0.00072 -0.00211 0.00042
Br24 0.00087 -0.00005 0.00071
Br25 0.00001 -0.00076 -0.00062
Br26 0.00075 -0.00090 0.00071
Br27 0.00037 0.00046 0.00013
Br28 -0.00066 0.00063 -0.00004
Br29 0.00108 -0.00074 0.00079
Br30 0.00125 -0.00175 0.00035
Br31 -0.00123 0.00150 0.00029
Br32 -0.00043 0.00011 -0.00078
Br33 -0.00049 0.00083 -0.00093
Br34 -0.00104 0.00050 -0.00138
Br35 0.00914 0.00659 0.00683
Br36 -0.00347 0.00436 0.00155
Br37 -0.00050 0.00072 -0.00004
Br38 0.00027 -0.00009 -0.00034
Br39 0.00451 0.02424 -0.01480
Br40 0.00762 0.00335 0.00812
Br41 0.00082 0.00039 -0.00069
Br42 0.00013 0.00120 -0.00098
Y1 -0.00019 0.00367 0.00277
Y2 0.00085 -0.00211 -0.00267
Y3 0.01498 0.01184 0.01557
Y4 0.00152 0.00419 -0.00004
Y5 0.00174 0.00252 0.00084
Y6 0.00124 0.00347 0.00063
Y7 -0.00118 -0.00083 -0.00023
Y8 0.00110 -0.00272 -0.00106
Y9 -0.03017 -0.12391 -0.00463
Y10 0.00195 -0.00168 0.00129
Y11 -0.00378 0.00000 0.00816
Y12 0.00079 -0.00105 0.00118
Ag1 0.00750 -0.00646 -0.00451
Ag2 -0.00048 0.00013 -0.00001
Au1 -0.00070 0.00039 0.00129
Au2 -0.00156 0.00060 -0.00100

Y9 moved by -0.00374 -0.01453 -0.00002
K1 0.00167 0.00196 -0.00254
K2 -0.00003 -0.00089 0.00013
Br1 0.00229 0.00093 0.00107
Br2 0.01208 -0.01737 -0.00668
Br3 -0.00159 0.00162 -0.00051
Br4 -0.01295 -0.07269 0.02250
Br5 -0.00053 0.00059 -0.00092
Br6 -0.00109 0.00025 -0.00088
Br7 0.00004 0.00145 -0.00083
Br8 0.00053 0.00146 0.00334
Br9 0.00043 -0.00094 0.00060
Br10 0.00101 -0.00017 -0.00017
Br11 0.00090 0.00075 0.00015
Br12 0.00063 0.00143 0.00385
Br13 0.00301 0.00224 -0.00021
Br14 0.00243 0.00185 -0.00066
Br15 -0.00020 -0.00138 0.00173
Br16 0.00052 -0.00022 0.00008
Br17 0.00062 -0.00139 -0.00227
Br18 -0.00037 0.00052 0.00004
Br19 0.00038 0.00170 -0.00049
Br20 -0.00032 -0.00005 -0.00055
Br21 0.00099 0.00098 0.00114
Br22 -0.00087 0.00053 -0.00057
Br23 0.00044 0.00069 0.00035
Br24 -0.00011 -0.00036 -0.00025
Br25 0.00096 0.00016 0.00122
Br26 0.00105 -0.00026 0.00078
Br27 0.00055 -0.00059 0.00020
Br28 -0.00063 0.00107 -0.00049
Br29 0.00119 -0.00039 0.00045
Br30 0.00142 -0.00110 0.00006
Br31 -0.00070 0.00051 0.00034
Br32 -0.00094 0.00245 -0.00105
Br33 -0.00050 0.00036 -0.00126
Br34 -0.00085 0.00001 -0.00128
Br35 -0.00932 -0.00532 -0.00733
Br36 0.00243 -0.00418 -0.00139
Br37 0.00044 -0.00076 0.00099
Br38 0.00079 -0.00057 -0.00009
Br39 -0.00342 -0.02523 0.01631
Br40 -0.00585 -0.00420 -0.00735
Br41 0.00026 -0.00228 0.00059
Br42 -0.00163 0.00072 0.00074
Y1 -0.00144 -0.00332 -0.00282
Y2 0.00022 0.00106 0.00183
Y3 -0.01625 -0.01040 -0.01657
Y4 -0.00093 -0.00366 0.00038
Y5 -0.00151 -0.00217 -0.00175
Y6 0.00069 -0.00532 -0.00119
Y7 -0.00014 -0.00099 0.00158
Y8 0.00040 0.00063 0.00243
Y9 0.02991 0.12686 0.00181
Y10 -0.00108 0.00275 0.00068
Y11 0.00300 0.00065 -0.00847
Y12 0.00067 0.00113 0.00000
Ag1 -0.00693 0.00982 0.00211
Ag2 -0.00025 0.00027 0.00021
Au1 0.00034 -0.00051 0.00126
Au2 -0.00185 -0.00069 -0.00039

Y9 moved by 0.00167 0.00175 0.01480
K1 -0.00176 0.00292 0.00794
K2 -0.00015 -0.00063 0.00183
Br1 0.00204 0.00056 0.00306
Br2 -0.02017 0.01378 0.01604
Br3 -0.00142 0.00089 0.00048
Br4 -0.00330 -0.01415 0.01020
Br5 -0.00055 0.00190 -0.00202
Br6 -0.00175 0.00101 0.00169
Br7 -0.00033 0.00095 -0.00219
Br8 -0.00046 -0.00149 -0.00120
Br9 0.00088 -0.00001 0.00009
Br10 0.00059 0.00011 0.00170
Br11 0.00042 -0.00058 -0.00018
Br12 0.00073 -0.00208 -0.00005
Br13 -0.00053 -0.00276 0.00183
Br14 -0.00201 -0.00107 0.00163
Br15 0.00079 -0.00066 -0.00037
Br16 0.00108 -0.00110 -0.00155
Br17 0.00052 0.00042 -0.00248
Br18 -0.00035 -0.00002 -0.00202
Br19 -0.00011 0.00007 0.00070
Br20 -0.00097 -0.00022 0.00041
Br21 -0.00119 -0.00303 -0.00133
Br22 -0.00072 -0.00045 -0.00256
Br23 -0.00001 -0.00147 0.00199
Br24 -0.00048 0.00030 0.00102
Br25 -0.00091 -0.00267 -0.00289
Br26 0.00090 -0.00117 -0.00104
Br27 0.00071 0.00130 -0.00090
Br28 -0.00024 0.00134 -0.00097
Br29 0.00104 -0.00028 0.00062
Br30 0.00123 -0.00226 0.00046
Br31 -0.00119 0.00214 -0.00076
Br32 -0.00098 0.00091 -0.00099
Br33 -0.00057 0.00084 -0.00237
Br34 -0.00056 -0.00034 -0.00364
Br35 0.02027 -0.00262 0.03039
Br36 -0.01116 0.00549 0.01018
Br37 -0.00056 0.00067 -0.00124
Br38 0.00081 -0.00103 -0.00283
Br39 0.00234 -0.00503 0.01169
Br40 0.03007 0.00125 0.04213
Br41 0.00335 0.00015 -0.00269
Br42 0.00243 0.00059 -0.00269
Y1 -0.00122 0.00170 0.00395
Y2 0.00169 -0.00331 -0.00062
Y3 0.00311 0.01688 -0.01062
Y4 0.00196 0.00201 -0.00503
Y5 0.00181 0.00380 0.00269
Y6 0.00149 -0.00133 -0.00446
Y7 -0.00119 -0.00169 0.00480
Y8 0.00108 -0.00329 0.00283
Y9 -0.00563 -0.02000 -0.13529
Y10 -0.00079 0.00175 0.00666
Y11 -0.01345 0.01267 0.02215
Y12 -0.00184 -0.00025 0.00604
Ag1 -0.00219 -0.00141 -0.00119
Ag2 -0.00073 -0.00045 0.00141
Au1 -0.00003 -0.00007 0.00121
Au2 -0.00181 0.00057 -0.00160

Y9 moved by -0.00167 -0.00175 -0.01480
K1 0.00235 -0.00198 -0.00789
K2 -0.00014 -0.00098 -0.00104
Br1 -0.00101 -0.00084 -0.00151
Br2 0.02026 -0.01636 -0.01567
Br3 -0.00065 0.00046 -0.00154
Br4 0.00378 0.01645 -0.01137
Br5 -0.00021 0.00052 0.00008
Br6 -0.00005 -0.00031 -0.00197
Br7 -0.00009 0.00076 0.00030
Br8 -0.00008 0.00169 0.00100
Br9 0.00042 -0.00119 0.00149
Br10 0.00055 -0.00050 -0.00095
Br11 0.00092 -0.00016 0.00183
Br12 0.00100 0.00147 0.00174
Br13 0.00228 0.00063 -0.00139
Br14 0.00122 0.00225 -0.00180
Br15 -0.00048 -0.00067 0.00237
Br16 0.00039 -0.00038 0.00097
Br17 -0.00169 0.00070 0.00174
Br18 -0.00034 0.00071 0.00095
Br19 -0.00051 0.00074 -0.00197
Br20 -0.00122 -0.00072 -0.00052
Br21 0.00126 0.00426 0.00085
Br22 -0.00093 0.00094 0.00116
Br23 -0.00027 0.00005 -0.00123
Br24 0.00125 -0.00071 -0.00055
Br25 0.00189 0.00211 0.00352
Br26 0.00091 0.00002 0.00253
Br27 0.00021 -0.00143 0.00123
Br28 -0.00105 0.00037 0.00045
Br29 0.00122 -0.00085 0.00062
Br30 0.00144 -0.00058 -0.00006
Br31 -0.00074 -0.00014 0.00140
Br32 -0.00039 0.00166 -0.00085
Br33 -0.00042 0.00036 0.00019
Br34 -0.00133 0.00086 0.00100
Br35 -0.01888 0.00433 -0.02930
Br36 0.01055 -0.00551 -0.01020
Br37 0.00050 -0.00070 0.00220
Br38 0.00024 0.00038 0.00241
Br39 -0.00218 0.00160 -0.00930
Br40 -0.03025 -0.00242 -0.04443
Br41 -0.00230 -0.00206 0.00261
Br42 -0.00398 0.00134 0.00249
Y1 -0.00041 -0.00135 -0.00404
Y2 -0.00065 0.00231 -0.00020
Y3 -0.00455 -0.01547 0.00938
Y4 -0.00140 -0.00148 0.00540
Y5 -0.00160 -0.00351 -0.00360
Y6 0.00046 -0.00052 0.00392
Y7 -0.00012 -0.00014 -0.00346
Y8 0.00043 0.00119 -0.00149
Y9 0.00555 0.02062 0.13591
Y10 0.00167 -0.00070 -0.00472
Y11 0.01290 -0.01231 -0.02290
Y12 0.00333 0.00033 -0.00489
Ag1 0.00286 0.00472 -0.00127
Ag2 0.00000 0.00085 -0.00121
Au1 -0.00032 -0.00005 0.00134
Au2 -0.00159 -0.00066 0.00023

Y10 moved by 0.01500 0.00005 0.00001
K1 0.00781 0.00352 -0.00368
K2 0.00100 0.00298 0.00189
Br1 0.00063 -0.00056 -0.00009
Br2 -0.00082 -0.00170 0.00212
Br3 -0.00082 0.00061 -0.00074
Br4 -0.00144 0.00087 0.00136
Br5 0.00114 0.00131 -0.00024
Br6 -0.00065 0.00037 0.00015
Br7 -0.00091 0.00143 -0.00122
Br8 -0.00127 0.00052 -0.00054
Br9 0.00216 -0.00034 0.00112
Br10 0.00067 -0.00019 0.00049
Br11 0.00008 0.00040 0.00005
Br12 0.00004 -0.00047 0.00086
Br13 0.00083 -0.00088 0.00010
Br14 -0.00034 0.00110 -0.00035
Br15 0.01001 0.01584 -0.00898
Br16 0.00059 -0.00105 -0.00041
Br17 0.03604 -0.02431 -0.01420
Br18 -0.00242 -0.00046 -0.00086
Br19 -0.00001 0.00005 -0.00013
Br20 0.00175 -0.00139 -0.00118
Br21 -0.00034 0.00034 -0.00022
Br22 -0.00166 0.00042 -0.00052
Br23 0.00003 -0.00083 0.00042
Br24 -0.00012 -0.00176 -0.00205
Br25 -0.00007 -0.00072 0.00030
Br26 -0.00038 -0.00005 0.00032
Br27 -0.00214 -0.00081 0.00105
Br28 -0.00203 -0.00125 0.00046
Br29 0.00151 -0.00080 0.00079
Br30 0.00120 -0.00114 0.00012
Br31 -0.00106 0.00048 -0.00003
Br32 -0.00085 0.00147 -0.00097
Br33 0.00686 0.01284 -0.00825
Br34 0.02059 0.00176 0.01254
Br35 -0.00124 0.00049 -0.00042
Br36 -0.00098 0.00014 0.00076
Br37 0.01920 0.00116 0.02406
Br38 0.03392 -0.01382 -0.00704
Br39 -0.00043 -0.00189 0.00102
Br40 0.00046 -0.00028 0.00096
Br41 0.00056 -0.00121 0.00136
Br42 -0.00080 0.00061 0.00116
Y1 0.00122 -0.00093 0.00074
Y2 -0.00032 0.00005 -0.00068
Y3 0.00095 0.00012 0.00048
Y4 -0.00048 -0.00011 -0.00034
Y5 0.00194 0.00003 0.00022
Y6 -0.00032 0.00044 0.00017
Y7 0.00302 -0.00131 0.00081
Y8 0.00774 0.01522 0.00643
Y9 0.00270 0.00113 -0.00227
Y10 -0.12189 -0.01047 0.01078
Y11 0.00153 0.00087 -0.00187
Y12 -0.01722 0.00072 -0.00961
Ag1 -0.00291 0.00175 -0.00695
Ag2 0.00002 0.00009 -0.00003
Au1 -0.00040 -0.00017 0.00117
Au2 -0.00188 -0.00024 -0.00038

Y10 moved by -0.01500 -0.00005 -0.00001
K1 -0.00711 -0.00258 0.00354
K2 -0.00131 -0.00458 -0.00110
Br1 0.00042 0.00029 0.00164
Br2 0.00138 -0.00111 -0.00177
Br3 -0.00125 0.00074 -0.00031
Br4 0.00195 0.00127 -0.00227
Br5 -0.00191 0.00112 -0.00171
Br6 -0.00115 0.00035 -0.00042
Br7 0.00049 0.00029 -0.00068
Br8 0.00074 -0.00033 0.00033
Br9 -0.00086 -0.00086 0.00046
Br10 0.00047 -0.00019 0.00027
Br11 0.00125 -0.00115 0.00160
Br12 0.00170 -0.00014 0.00083
Br13 0.00091 -0.00125 0.00035
Br14 -0.00044 0.00009 0.00018
Br15 -0.00983 -0.01709 0.01094
Br16 0.00088 -0.00043 -0.00017
Br17 -0.03578 0.02401 0.01233
Br18 0.00173 0.00113 -0.00021
Br19 -0.00062 0.00075 -0.00114
Br20 -0.00392 0.00046 0.00107
Br21 0.00040 0.00085 -0.00027
Br22 0.00002 0.00007 -0.00088
Br23 -0.00031 -0.00058 0.00035
Br24 0.00089 0.00135 0.00252
Br25 0.00105 0.00015 0.00030
Br26 0.00218 -0.00110 0.00116
Br27 0.00305 0.00070 -0.00072
Br28 0.00074 0.00296 -0.00099
Br29 0.00076 -0.00033 0.00046
Br30 0.00147 -0.00170 0.00028
Br31 -0.00087 0.00153 0.00067
Br32 -0.00052 0.00110 -0.00086
Br33 -0.00776 -0.01179 0.00610
Br34 -0.02232 -0.00107 -0.01457
Br35 0.00106 0.00084 -0.00008
Br36 0.00014 -0.00006 -0.00072
Br37 -0.01957 -0.00143 -0.02403
Br38 -0.03409 0.01411 0.00760
Br39 0.00067 -0.00130 0.00126
Br40 0.00121 -0.00061 -0.00029
Br41 0.00051 -0.00071 -0.00145
Br42 -0.00072 0.00131 -0.00139
Y1 -0.00287 0.00130 -0.00082
Y2 0.00138 -0.00107 -0.00015
Y3 -0.00241 0.00123 -0.00168
Y4 0.00106 0.00064 0.00069
Y5 -0.00172 0.00029 -0.00110
Y6 0.00226 -0.00230 -0.00072
Y7 -0.00433 -0.00054 0.00054
Y8 -0.00624 -0.01745 -0.00511
Y9 -0.00321 -0.00045 0.00106
Y10 0.12262 0.01220 -0.00828
Y11 -0.00228 -0.00031 0.00147
Y12 0.01875 -0.00065 0.01079
Ag1 0.00351 0.00155 0.00453
Ag2 -0.00075 0.00031 0.00023
Au1 0.00005 0.00004 0.00138
Au2 -0.00153 0.00015 -0.00101

Y10 moved by 0.00374 0.01453 0.00002
K1 0.00582 -0.00366 -0.00252
K2 0.00399 0.00522 0.00453
Br1 0.00052 -0.00063 -0.00012
Br2 -0.00024 0.00084 0.00076
Br3 -0.00072 0.00037 -0.00107
Br4 0.00078 0.00196 -0.00149
Br5 -0.00115 0.00034 -0.00238
Br6 -0.00106 0.00005 -0.00027
Br7 -0.00057 -0.00059 -0.00082
Br8 0.00078 -0.00012 0.00052
Br9 0.00024 -0.00182 -0.00058
Br10 0.00064 -0.00057 0.00015
Br11 -0.00010 -0.00198 0.00078
Br12 0.00051 -0.00062 0.00127
Br13 0.00085 -0.00133 0.00046
Br14 -0.00041 0.00093 0.00000
Br15 0.01837 0.05937 -0.03022
Br16 0.00145 -0.00290 -0.00056
Br17 -0.01589 0.01979 0.00752
Br18 -0.00179 -0.00128 -0.00018
Br19 -0.00048 -0.00098 0.00002
Br20 -0.00055 -0.00226 -0.00297
Br21 0.00025 0.00104 -0.00011
Br22 -0.00153 0.00033 0.00016
Br23 -0.00048 -0.00151 0.00008
Br24 -0.00065 -0.00166 -0.00352
Br25 0.00060 0.00049 0.00009
Br26 0.00087 -0.00073 0.00159
Br27 -0.00249 -0.00103 0.00066
Br28 -0.00248 -0.00323 0.00048
Br29 0.00130 -0.00157 0.00084
Br30 0.00104 -0.00096 0.00019
Br31 -0.00137 0.00020 -0.00020
Br32 -0.00077 0.00118 -0.00072
Br33 0.01002 0.03357 -0.02185
Br34 0.00812 0.00575 0.00618
Br35 -0.00061 0.00154 -0.00052
Br36 -0.00062 0.00023 -0.00035
Br37 0.00947 0.00661 0.01013
Br38 -0.00643 0.00684 0.00224
Br39 0.00037 -0.00122 0.00123
Br40 0.00075 -0.00026 0.00000
Br41 0.00193 -0.00080 -0.00140
Br42 -0.00025 0.00286 -0.00108
Y1 -0.00140 0.00570 0.00074
Y2 0.00165 0.00219 0.00083
Y3 -0.00096 -0.00107 -0.00276
Y4 -0.00025 0.00069 -0.00072
Y5 0.00072 -0.00170 -0.00250
Y6 0.00147 0.00269 0.00296
Y7 0.00102 0.00322 -0.00035
Y8 0.01686 0.01409 0.01873
Y9 0.00053 -0.00169 0.00044
Y10 -0.04080 -0.14345 0.00104
Y11 -0.00052 -0.00110 0.00100
Y12 -0.00275 0.00090 0.01065
Ag1 -0.00062 0.00074 0.00247
Ag2 -0.00051 0.00128 -0.00036
Au1 -0.00066 -0.00010 0.00115
Au2 -0.00182 -0.00019 -0.00028

Y10 moved by -0.00374 -0.01453 -0.00002
K1 -0.00518 0.00453 0.00244
K2 -0.00423 -0.00677 -0.00369
Br1 0.00053 0.00035 0.00168
Br2 0.00079 -0.00363 -0.00040
Br3 -0.00135 0.00098 0.00002
Br4 -0.00027 0.00018 0.00057
Br5 0.00040 0.00210 0.00045
Br6 -0.00075 0.00067 0.00000
Br7 0.00014 0.00232 -0.00108
Br8 -0.00131 0.00031 -0.00073
Br9 0.00108 0.00063 0.00215
Br10 0.00049 0.00019 0.00061
Br11 0.00143 0.00123 0.00087
Br12 0.00123 0.00002 0.00042
Br13 0.00090 -0.00079 -0.00001
Br14 -0.00037 0.00026 -0.00017
Br15 -0.01675 -0.05716 0.03006
Br16 0.00000 0.00144 -0.00001
Br17 0.01496 -0.01858 -0.00843
Br18 0.00109 0.00198 -0.00091
Br19 -0.00014 0.00178 -0.00127
Br20 -0.00164 0.00131 0.00287
Br21 -0.00019 0.00015 -0.00037
Br22 -0.00011 0.00016 -0.00157
Br23 0.00020 0.00009 0.00069
Br24 0.00143 0.00125 0.00402
Br25 0.00038 -0.00107 0.00052
Br26 0.00093 -0.00043 -0.00010
Br27 0.00344 0.00089 -0.00033
Br28 0.00121 0.00493 -0.00101
Br29 0.00097 0.00045 0.00040
Br30 0.00163 -0.00188 0.00022
Br31 -0.00056 0.00181 0.00083
Br32 -0.00061 0.00139 -0.00111
Br33 -0.01214 -0.03491 0.02087
Br34 -0.01000 -0.00527 -0.00876
Br35 0.00042 -0.00021 0.00001
Br36 -0.00022 -0.00015 0.00039
Br37 -0.00952 -0.00657 -0.00917
Br38 0.00755 -0.00758 -0.00268
Br39 -0.00012 -0.00197 0.00105
Br40 0.00092 -0.00062 0.00067
Br41 -0.00087 -0.00111 0.00132
Br42 -0.00128 -0.00096 0.00086
Y1 -0.00023 -0.00536 -0.00082
Y2 -0.00060 -0.00322 -0.00166
Y3 -0.00050 0.00241 0.00156
Y4 0.00083 -0.00017 0.00106
Y5 -0.00050 0.00203 0.00162
Y6 0.00048 -0.00453 -0.00353
Y7 -0.00235 -0.00505 0.00171
Y8 -0.01560 -0.01637 -0.01762
Y9 -0.00104 0.00236 -0.00165
Y10 0.04127 0.14361 0.00214
Y11 -0.00023 0.00167 -0.00141
Y12 0.00422 -0.00085 -0.00955
Ag1 0.00124 0.00256 -0.00487
Ag2 -0.00021 -0.00089 0.00056
Au1 0.00031 -0.00002 0.00140
Au2 -0.00159 0.00010 -0.00111

Y10 moved by 0.00167 0.00175 0.01480
K1 -0.00274 -0.00126 -0.00105
K2 0.00119 0.00305 -0.00306
Br1 0.00014 -0.00161 -0.00120
Br2 0.00168 -0.00125 -0.00155
Br3 -0.00035 0.00047 -0.00198
Br4 0.00090 0.00126 -0.00160
Br5 -0.00183 -0.00088 -0.00404
Br6 -0.00093 -0.00025 -0.00204
Br7 -0.00019 0.00001 0.00042
Br8 -0.00116 0.00081 0.00113
Br9 -0.00022 -0.00377 -0.00048
Br10 0.00063 -0.00089 -0.00155
Br11 0.00074 -0.00112 0.00223
Br12 0.00107 0.00011 0.00150
Br13 0.00123 -0.00067 -0.00032
Br14 -0.00014 0.00173 -0.00089
Br15 -0.00615 -0.02013 0.01800
Br16 0.00042 -0.00073 0.00101
Br17 -0.01645 0.01464 0.01203
Br18 -0.00024 -0.00083 0.00149
Br19 -0.00072 -0.00004 -0.00171
Br20 -0.00112 -0.00244 -0.00084
Br21 0.00013 0.00112 -0.00096
Br22 -0.00069 0.00047 0.00053
Br23 -0.00046 -0.00077 -0.00091
Br24 0.00004 -0.00189 -0.00062
Br25 0.00040 0.00042 -0.00085
Br26 0.00023 -0.00017 0.00229
Br27 -0.00087 -0.00155 0.00225
Br28 -0.00182 -0.00079 0.00190
Br29 0.00094 -0.00088 0.00045
Br30 0.00111 -0.00056 -0.00030
Br31 -0.00152 -0.00021 0.00008
Br32 -0.00074 0.00140 -0.00103
Br33 -0.00055 -0.00664 0.01307
Br34 0.02302 0.00469 0.03015
Br35 -0.00073 0.00129 -0.00177
Br36 -0.00013 -0.00054 -0.00256
Br37 0.02446 -0.00134 0.04377
Br38 -0.01272 0.00774 0.00993
Br39 0.00001 -0.00124 -0.00001
Br40 0.00119 -0.00101 -0.00212
Br41 0.00365 -0.00139 -0.00241
Br42 0.00188 0.00215 -0.00274
Y1 0.00027 0.00139 -0.00507
Y2 0.00169 0.00261 0.00330
Y3 -0.00017 -0.00165 0.00108
Y4 0.00000 -0.00026 0.00411
Y5 0.00067 -0.00203 0.00005
Y6 0.00053 0.00185 0.00394
Y7 0.00052 0.00085 -0.00471
Y8 0.00687 0.01785 -0.01284
Y9 -0.00171 0.00092 0.00519
Y10 -0.00482 -0.02073 -0.12891
Y11 -0.00281 0.00015 0.00539
Y12 -0.00968 0.00957 0.02000
Ag1 -0.00188 0.00299 0.00315
Ag2 -0.00035 0.00086 -0.00073
Au1 0.00001 -0.00021 0.00157
Au2 -0.00175 -0.00069 0.00081

Y10 moved by -0.00167 -0.00175 -0.01480
K1 0.00334 0.00215 0.00100
K2 -0.00147 -0.00465 0.00382
Br1 0.00091 0.00134 0.00276
Br2 -0.00113 -0.00155 0.00189
Br3 -0.00172 0.00088 0.00092
Br4 -0.00039 0.00088 0.00067
Br5 0.00106 0.00329 0.00209
Br6 -0.00088 0.00096 0.00176
Br7 -0.00024 0.00171 -0.00232
Br8 0.00062 -0.00062 -0.00135
Br9 0.00153 0.00254 0.00205
Br10 0.00051 0.00050 0.00231
Br11 0.00059 0.00037 -0.00058
Br12 0.00067 -0.00072 0.00018
Br13 0.00052 -0.00146 0.00076
Br14 -0.00064 -0.00055 0.00071
Br15 0.00652 0.01891 -0.01575
Br16 0.00106 -0.00074 -0.00159
Br17 0.01563 -0.01375 -0.01282
Br18 -0.00044 0.00152 -0.00256
Br19 0.00010 0.00084 0.00044
Br20 -0.00107 0.00150 0.00072
Br21 -0.00006 0.00008 0.00048
Br22 -0.00096 0.00002 -0.00193
Br23 0.00018 -0.00065 0.00168
Br24 0.00072 0.00148 0.00108
Br25 0.00058 -0.00099 0.00146
Br26 0.00157 -0.00097 -0.00080
Br27 0.00180 0.00143 -0.00193
Br28 0.00053 0.00251 -0.00244
Br29 0.00133 -0.00025 0.00080
Br30 0.00155 -0.00227 0.00069
Br31 -0.00041 0.00221 0.00056
Br32 -0.00064 0.00117 -0.00080
Br33 -0.00040 0.00799 -0.01543
Br34 -0.02344 -0.00358 -0.03053
Br35 0.00055 0.00004 0.00126
Br36 -0.00071 0.00062 0.00260
Br37 -0.02645 0.00074 -0.04530
Br38 0.01348 -0.00820 -0.01027
Br39 0.00022 -0.00195 0.00228
Br40 0.00049 0.00012 0.00279
Br41 -0.00256 -0.00053 0.00231
Br42 -0.00339 -0.00022 0.00250
Y1 -0.00191 -0.00103 0.00499
Y2 -0.00063 -0.00361 -0.00412
Y3 -0.00130 0.00301 -0.00225
Y4 0.00057 0.00080 -0.00375
Y5 -0.00044 0.00233 -0.00095
Y6 0.00140 -0.00372 -0.00448
Y7 -0.00183 -0.00267 0.00603
Y8 -0.00540 -0.02005 0.01428
Y9 0.00119 -0.00024 -0.00638
Y10 0.00611 0.02147 0.13068
Y11 0.00205 0.00040 -0.00577
Y12 0.01101 -0.00934 -0.01862
Ag1 0.00252 0.00031 -0.00552
Ag2 -0.00038 -0.00046 0.00092
Au1 -0.00037 0.00008 0.00098
Au2 -0.00167 0.00060 -0.00219

Y11 moved by 0.01500 0.00005 0.00001
K1 0.00035 0.00039 -0.00015
K2 0.00057 -0.00066 0.00035
Br1 -0.00029 -0.00048 0.00084
Br2 0.00086 -0.00149 0.00149
Br3 -0.00144 0.00079 -0.00022
Br4 0.00139 0.00056 0.00066
Br5 -0.00344 -0.00150 -0.00238
Br6 -0.00211 0.00082 -0.00038
Br7 -0.00001 0.00033 -0.00075
Br8 0.00001 0.00000 0.00010
Br9 -0.00136 -0.00356 0.00088
Br10 0.00075 -0.00062 0.00005
Br11 0.00068 -0.00054 0.00076
Br12 0.00099 -0.00037 0.00083
Br13 0.00105 -0.00147 0.00032
Br14 -0.00028 0.00028 -0.00012
Br15 -0.00027 -0.00098 0.00151
Br16 0.00059 -0.00076 -0.00050
Br17 -0.00128 0.00093 0.00017
Br18 -0.00014 0.00084 -0.00090
Br19 -0.00047 0.00058 -0.00076
Br20 -0.00128 -0.00035 0.00001
Br21 0.00584 0.01124 -0.00469
Br22 0.00045 -0.00179 -0.00213
Br23 -0.00034 0.00003 -0.00014
Br24 0.00013 -0.00016 0.00001
Br25 0.01629 0.00050 0.02391
Br26 0.00031 -0.00207 -0.00092
Br27 0.00115 -0.00035 -0.00025
Br28 -0.00019 0.00074 -0.00050
Br29 0.00018 -0.00020 0.00026
Br30 -0.00066 -0.00149 0.00088
Br31 -0.00189 0.00199 0.00018
Br32 -0.00141 -0.00089 -0.00055
Br33 -0.00018 0.00086 -0.00002
Br34 -0.00341 0.00043 0.00077
Br35 0.00142 0.00047 0.00004
Br36 0.02746 0.00127 0.02389
Br37 0.00007 0.00010 0.00093
Br38 0.00013 -0.00030 0.00321
Br39 0.00154 -0.00165 0.00145
Br40 0.04316 -0.01666 -0.00928
Br41 0.00771 0.00901 -0.00464
Br42 0.03121 -0.02059 -0.01366
Y1 -0.00152 -0.00003 -0.00015
Y2 0.00422 0.00035 0.00094
Y3 -0.00110 0.00167 -0.00081
Y4 0.00015 -0.00068 0.00002
Y5 0.00951 0.01662 0.00271
Y6 0.00308 -0.00121 -0.00002
Y7 -0.00127 0.00088 0.00208
Y8 -0.00024 -0.00129 0.00028
Y9 -0.02047 0.00206 -0.01183
Y10 0.00235 -0.00011 -0.00162
Y11 -0.13439 -0.01053 -0.00010
Y12 0.01681 0.01679 -0.01179
Ag1 0.00089 0.00198 -0.00169
Ag2 -0.00081 0.00024 0.00034
Au1 0.00051 -0.00024 0.00174
Au2 -0.00155 0.00027 -0.00069

Y11 moved by -0.01500 -0.00005 -0.00001
K1 0.00028 0.00051 0.00008
K2 -0.00086 -0.00095 0.00044
Br1 0.00133 0.00021 0.00071
Br2 -0.00030 -0.00131 -0.00114
Br3 -0.00063 0.00056 -0.00083
Br4 -0.00088 0.00158 -0.00159
Br5 0.00268 0.00390 0.00045
Br6 0.00030 -0.00011 0.00010
Br7 -0.00042 0.00139 -0.00115
Br8 -0.00055 0.00020 -0.00032
Br9 0.00267 0.00235 0.00071
Br10 0.00039 0.00023 0.00071
Br11 0.00065 -0.00020 0.00088
Br12 0.00075 -0.00023 0.00086
Br13 0.00070 -0.00066 0.00013
Br14 -0.00049 0.00091 -0.00006
Br15 0.00056 -0.00035 0.00048
Br16 0.00088 -0.00071 -0.00008
Br17 0.00011 0.00018 -0.00094
Br18 -0.00054 -0.00015 -0.00018
Br19 -0.00016 0.00023 -0.00051
Br20 -0.00091 -0.00059 -0.00013
Br21 -0.00571 -0.01007 0.00419
Br22 -0.00210 0.00228 0.00072
Br23 0.00006 -0.00144 0.00090
Br24 0.00065 -0.00026 0.00046
Br25 -0.01563 -0.00129 -0.02419
Br26 0.00149 0.00091 0.00241
Br27 -0.00022 0.00022 0.00058
Br28 -0.00110 0.00097 -0.00002
Br29 0.00209 -0.00092 0.00098
Br30 0.00331 -0.00133 -0.00047
Br31 -0.00004 0.00000 0.00046
Br32 0.00003 0.00345 -0.00128
Br33 -0.00081 0.00033 -0.00217
Br34 0.00152 0.00008 -0.00342
Br35 -0.00162 0.00086 -0.00055
Br36 -0.02806 -0.00103 -0.02296
Br37 -0.00014 -0.00014 0.00002
Br38 0.00093 -0.00037 -0.00363
Br39 -0.00131 -0.00155 0.00083
Br40 -0.04338 0.01695 0.01123
Br41 -0.00669 -0.01094 0.00453
Br42 -0.03077 0.02149 0.01227
Y1 -0.00011 0.00038 0.00007
Y2 -0.00317 -0.00135 -0.00177
Y3 -0.00036 -0.00032 -0.00038
Y4 0.00041 0.00120 0.00033
Y5 -0.00926 -0.01641 -0.00362
Y6 -0.00114 -0.00064 -0.00053
Y7 -0.00004 -0.00271 -0.00073
Y8 0.00173 -0.00081 0.00107
Y9 0.02003 -0.00140 0.01061
Y10 -0.00147 0.00117 0.00358
Y11 0.13345 0.01100 -0.00020
Y12 -0.01523 -0.01652 0.01279
Ag1 -0.00027 0.00132 -0.00072
Ag2 0.00009 0.00016 -0.00014
Au1 -0.00086 0.00012 0.00081
Au2 -0.00186 -0.00037 -0.00069

Y11 moved by 0.00374 0.01453 0.00002
K1 0.00036 0.00033 0.00033
K2 0.00011 -0.00077 -0.00006
Br1 0.00058 0.00099 0.00084
Br2 0.00123 -0.00161 -0.00089
Br3 -0.00157 0.00076 0.00031
Br4 0.00087 0.00330 -0.00102
Br5 -0.00228 0.00046 -0.00140
Br6 -0.00075 -0.00030 -0.00061
Br7 -0.00031 -0.00037 -0.00060
Br8 -0.00027 -0.00021 -0.00027
Br9 -0.00144 -0.00191 0.00116
Br10 0.00149 -0.00148 -0.00026
Br11 0.00034 -0.00102 0.00045
Br12 0.00095 -0.00064 0.00069
Br13 0.00066 -0.00259 0.00059
Br14 -0.00068 -0.00024 0.00010
Br15 0.00007 -0.00062 0.00105
Br16 0.00075 -0.00112 -0.00028
Br17 -0.00094 0.00100 -0.00041
Br18 -0.00025 0.00058 -0.00057
Br19 -0.00039 0.00009 -0.00031
Br20 -0.00101 -0.00032 0.00016
Br21 0.00743 0.04024 -0.02118
Br22 -0.00070 -0.00148 -0.00417
Br23 -0.00007 -0.00100 0.00149
Br24 0.00008 -0.00001 0.00013
Br25 0.00896 0.00562 0.01063
Br26 -0.00016 -0.00206 -0.00243
Br27 0.00086 -0.00007 -0.00036
Br28 -0.00020 0.00050 -0.00070
Br29 0.00065 -0.00136 0.00072
Br30 -0.00096 -0.00133 0.00060
Br31 -0.00061 -0.00016 0.00019
Br32 -0.00211 -0.00181 -0.00079
Br33 -0.00038 0.00113 -0.00134
Br34 -0.00304 0.00161 0.00017
Br35 -0.00053 -0.00001 -0.00131
Br36 0.00939 0.00386 0.01107
Br37 0.00004 0.00042 0.00051
Br38 -0.00046 0.00129 0.00228
Br39 -0.00073 -0.00248 -0.00041
Br40 -0.00768 0.00727 0.00514
Br41 0.00643 0.04870 -0.01328
Br42 -0.00631 0.01419 0.00201
Y1 -0.00132 0.00068 -0.00051
Y2 0.00071 0.00385 0.00132
Y3 0.00090 0.00335 0.00061
Y4 -0.00052 0.00328 -0.00039
Y5 0.01873 0.01417 0.01581
Y6 0.00155 -0.00295 -0.00241
Y7 -0.00011 0.00194 0.00418
Y8 0.00029 -0.00136 0.00144
Y9 -0.00446 0.00019 0.00879
Y10 0.00149 -0.00117 0.00033
Y11 -0.04370 -0.12037 -0.00666
Y12 0.02061 -0.01216 -0.00991
Ag1 0.00034 0.00124 -0.00099
Ag2 -0.00050 0.00193 -0.00003
Au1 -0.00019 -0.00006 0.00132
Au2 -0.00121 0.00008 -0.00085

Y11 moved by -0.00374 -0.01453 -0.00002
K1 0.00026 0.00057 -0.00040
K2 -0.00041 -0.00084 0.00085
Br1 0.00047 -0.00127 0.00072
Br2 -0.00068 -0.00118 0.00126
Br3 -0.00050 0.00059 -0.00136
Br4 -0.00037 -0.00119 0.00011
Br5 0.00150 0.00198 -0.00055
Br6 -0.00106 0.00101 0.00033
Br7 -0.00011 0.00209 -0.00129
Br8 -0.00027 0.00041 0.00005
Br9 0.00275 0.00072 0.00043
Br10 -0.00037 0.00110 0.00102
Br11 0.00100 0.00028 0.00120
Br12 0.00079 0.00004 0.00100
Br13 0.00109 0.00047 -0.00015
Br14 -0.00009 0.00143 -0.00029
Br15 0.00023 -0.00071 0.00095
Br16 0.00072 -0.00035 -0.00030
Br17 -0.00023 0.00011 -0.00036
Br18 -0.00043 0.00012 -0.00051
Br19 -0.00023 0.00071 -0.00095
Br20 -0.00118 -0.00062 -0.00028
Br21 -0.00844 -0.04210 0.02193
Br22 -0.00094 0.00197 0.00279
Br23 -0.00022 -0.00042 -0.00073
Br24 0.00069 -0.00041 0.00034
Br25 -0.00796 -0.00611 -0.00998
Br26 0.00198 0.00091 0.00395
Br27 0.00006 -0.00007 0.00069
Br28 -0.00109 0.00120 0.00018
Br29 0.00162 0.00023 0.00053
Br30 0.00364 -0.00152 -0.00020
Br31 -0.00131 0.00216 0.00045
Br32 0.00075 0.00437 -0.00103
Br33 -0.00062 0.00006 -0.00085
Br34 0.00114 -0.00109 -0.00280
Br35 0.00036 0.00135 0.00081
Br36 -0.01030 -0.00389 -0.01108
Br37 -0.00011 -0.00045 0.00044
Br38 0.00151 -0.00193 -0.00269
Br39 0.00097 -0.00069 0.00268
Br40 0.00947 -0.00837 -0.00453
Br41 -0.00432 -0.04762 0.01178
Br42 0.00459 -0.01204 -0.00214
Y1 -0.00032 -0.00033 0.00043
Y2 0.00035 -0.00488 -0.00215
Y3 -0.00236 -0.00202 -0.00179
Y4 0.00110 -0.00277 0.00075
Y5 -0.01876 -0.01400 -0.01692
Y6 0.00039 0.00112 0.00187
Y7 -0.00120 -0.00376 -0.00286
Y8 0.00121 -0.00074 -0.00009
Y9 0.00397 0.00042 -0.01009
Y10 -0.00062 0.00222 0.00163
Y11 0.04323 0.12129 0.00672
Y12 -0.01902 0.01214 0.01100
Ag1 0.00028 0.00206 -0.00144
Ag2 -0.00023 -0.00153 0.00023
Au1 -0.00016 -0.00006 0.00123
Au2 -0.00219 -0.00017 -0.00054

Y11 moved by 0.00167 0.00175 0.01480
K1 0.00026 0.00071 0.00201
K2 -0.00007 -0.00122 0.00100
Br1 0.00035 0.00127 0.00034
Br2 0.00317 -0.00325 -0.00273
Br3 -0.00126 0.00075 0.00039
Br4 0.00278 0.00307 -0.00344
Br5 0.00130 0.00177 0.00158
Br6 -0.00052 0.00046 0.00152
Br7 -0.00047 0.00061 -0.00178
Br8 -0.00033 -0.00068 -0.00218
Br9 0.00191 0.00067 0.00146
Br10 0.00054 0.00032 0.00203
Br11 0.00031 -0.00046 -0.00053
Br12 0.00100 -0.00106 -0.00098
Br13 0.00058 -0.00155 0.00033
Br14 -0.00070 -0.00025 0.00002
Br15 0.00055 -0.00030 -0.00026
Br16 0.00075 -0.00087 -0.00105
Br17 0.00010 -0.00008 -0.00243
Br18 -0.00012 0.00160 -0.00207
Br19 -0.00042 0.00056 -0.00079
Br20 -0.00090 -0.00060 -0.00139
Br21 0.00145 -0.00744 0.01233
Br22 -0.00070 -0.00184 -0.00196
Br23 -0.00030 0.00003 0.00023
Br24 -0.00037 -0.00037 -0.00189
Br25 0.02156 -0.00212 0.04429
Br26 0.00026 -0.00249 -0.00016
Br27 0.00147 -0.00023 -0.00110
Br28 0.00007 0.00097 -0.00128
Br29 0.00109 -0.00090 0.00121
Br30 0.00012 -0.00232 0.00241
Br31 -0.00171 0.00128 0.00151
Br32 -0.00107 -0.00056 0.00018
Br33 -0.00081 0.00039 -0.00272
Br34 -0.00061 0.00013 -0.00273
Br35 -0.00109 -0.00158 -0.00329
Br36 0.03463 0.00558 0.04796
Br37 -0.00034 -0.00005 -0.00100
Br38 0.00157 -0.00068 -0.00197
Br39 -0.00089 -0.00506 -0.00046
Br40 -0.01399 0.00860 0.01363
Br41 -0.00212 -0.01044 0.00731
Br42 -0.01210 0.01017 0.00851
Y1 -0.00145 -0.00040 0.00396
Y2 0.00047 -0.00019 -0.00533
Y3 0.00083 0.00426 0.00336
Y4 0.00014 0.00017 -0.00131
Y5 0.00680 0.02035 -0.01309
Y6 0.00267 -0.00355 0.00091
Y7 -0.00074 0.00075 0.00541
Y8 0.00034 -0.00046 0.00591
Y9 -0.01421 0.01201 0.02226
Y10 -0.00094 0.00192 0.00627
Y11 -0.01643 -0.02199 -0.14190
Y12 -0.00870 -0.00766 0.00156
Ag1 -0.00078 0.00176 0.00080
Ag2 -0.00005 0.00018 0.00024
Au1 -0.00040 -0.00005 0.00085
Au2 -0.00245 0.00035 -0.00193

Y11 moved by -0.00167 -0.00175 -0.01480
K1 0.00037 0.00019 -0.00208
K2 -0.00022 -0.00039 -0.00020
Br1 0.00069 -0.00154 0.00122
Br2 -0.00260 0.00043 0.00307
Br3 -0.00081 0.00060 -0.00143
Br4 -0.00225 -0.00092 0.00251
Br5 -0.00205 0.00066 -0.00352
Br6 -0.00129 0.00026 -0.00179
Br7 0.00004 0.00111 -0.00012
Br8 -0.00021 0.00087 0.00197
Br9 -0.00059 -0.00186 0.00011
Br10 0.00060 -0.00070 -0.00126
Br11 0.00102 -0.00029 0.00217
Br12 0.00074 0.00044 0.00266
Br13 0.00117 -0.00058 0.00012
Br14 -0.00008 0.00143 -0.00020
Br15 -0.00025 -0.00103 0.00225
Br16 0.00072 -0.00060 0.00047
Br17 -0.00126 0.00119 0.00165
Br18 -0.00056 -0.00091 0.00099
Br19 -0.00020 0.00025 -0.00046
Br20 -0.00128 -0.00034 0.00127
Br21 -0.00135 0.00885 -0.01300
Br22 -0.00095 0.00235 0.00056
Br23 0.00001 -0.00144 0.00054
Br24 0.00114 -0.00004 0.00235
Br25 -0.02251 0.00099 -0.04624
Br26 0.00154 0.00133 0.00164
Br27 -0.00055 0.00011 0.00144
Br28 -0.00136 0.00074 0.00075
Br29 0.00117 -0.00023 0.00004
Br30 0.00257 -0.00052 -0.00202
Br31 -0.00022 0.00072 -0.00087
Br32 -0.00031 0.00314 -0.00202
Br33 -0.00019 0.00081 0.00052
Br34 -0.00127 0.00039 0.00006
Br35 0.00091 0.00290 0.00277
Br36 -0.03333 -0.00499 -0.04481
Br37 0.00027 0.00002 0.00195
Br38 -0.00053 0.00002 0.00152
Br39 0.00113 0.00184 0.00274
Br40 0.01536 -0.00935 -0.01291
Br41 0.00320 0.00841 -0.00723
Br42 0.01079 -0.00829 -0.00869
Y1 -0.00018 0.00076 -0.00403
Y2 0.00058 -0.00083 0.00450
Y3 -0.00228 -0.00290 -0.00454
Y4 0.00043 0.00036 0.00164
Y5 -0.00661 -0.02013 0.01230
Y6 -0.00072 0.00169 -0.00147
Y7 -0.00058 -0.00259 -0.00406
Y8 0.00117 -0.00165 -0.00455
Y9 0.01351 -0.01115 -0.02315
Y10 0.00181 -0.00086 -0.00429
Y11 0.01570 0.02231 0.14049
Y12 0.01013 0.00774 -0.00031
Ag1 0.00139 0.00154 -0.00322
Ag2 -0.00068 0.00022 -0.00003
Au1 0.00005 -0.00007 0.00170
Au2 -0.00095 -0.00044 0.00055

Y12 moved by 0.01500 0.00005 0.00001
K1 0.00103 0.00054 -0.00082
K2 0.00248 0.00243 -0.00250
Br1 0.00055 0.00018 0.00043
Br2 -0.00045 -0.00112 0.00076
Br3 -0.00098 0.00082 -0.00094
Br4 -0.00030 0.00075 0.00015
Br5 0.01558 0.00126 0.02285
Br6 -0.00161 -0.00084 -0.00175
Br7 -0.00026 0.00137 -0.00118
Br8 -0.00060 0.00022 -0.00048
Br9 0.00457 0.00623 -0.00095
Br10 0.00146 -0.00206 -0.00116
Br11 0.00055 -0.00019 0.00065
Br12 0.00068 -0.00021 0.00084
Br13 0.00133 -0.00109 -0.00010
Br14 0.00032 0.00031 -0.00051
Br15 0.00175 -0.00098 0.00242
Br16 0.00003 -0.00080 0.00011
Br17 0.00019 0.00079 0.00095
Br18 -0.00162 0.00018 -0.00043
Br19 -0.00032 0.00019 -0.00073
Br20 -0.00088 -0.00047 -0.00014
Br21 -0.00219 -0.00242 0.00002
Br22 -0.00063 -0.00026 -0.00096
Br23 -0.00002 -0.00124 0.00068
Br24 0.00066 -0.00026 0.00035
Br25 -0.00233 -0.00296 -0.00091
Br26 -0.00007 -0.00026 0.00048
Br27 0.00062 -0.00036 0.00011
Br28 -0.00034 0.00035 -0.00011
Br29 0.00038 -0.00250 0.00118
Br30 0.00068 -0.00116 0.00031
Br31 -0.00441 0.00007 0.00124
Br32 -0.00181 0.00169 -0.00122
Br33 0.00062 0.00058 -0.00107
Br34 0.03293 -0.00975 -0.00932
Br35 0.00003 0.00086 0.00018
Br36 -0.00066 -0.00004 0.00353
Br37 0.00124 -0.00002 0.00107
Br38 0.02308 -0.00098 0.01838
Br39 0.00046 -0.00128 0.00203
Br40 -0.00187 -0.00006 0.00280
Br41 0.03789 -0.02344 -0.01388
Br42 0.00778 0.01477 -0.00564
Y1 0.00080 -0.00040 0.00033
Y2 0.00871 0.01383 0.00207
Y3 -0.00193 0.00036 -0.00065
Y4 -0.00003 0.00187 0.00145
Y5 0.00370 0.00125 0.00042
Y6 0.00018 -0.00107 -0.00043
Y7 -0.00086 -0.00157 0.00062
Y8 0.00034 -0.00033 0.00076
Y9 0.00156 -0.00007 -0.00337
Y10 -0.01759 0.00158 -0.00755
Y11 0.01559 0.01649 -0.01343
Y12 -0.12615 -0.01169 0.00305
Ag1 0.00059 0.00167 -0.00162
Ag2 0.00099 0.00033 -0.00001
Au1 0.00055 -0.00050 0.00132
Au2 -0.00200 -0.00061 0.00036

Y12 moved by -0.01500 -0.00005 -0.00001
K1 -0.00040 0.00035 0.00075
K2 -0.00277 -0.00401 0.00327
Br1 0.00050 -0.00046 0.00113
Br2 0.00101 -0.00169 -0.00041
Br3 -0.00109 0.00053 -0.00012
Br4 0.00082 0.00139 -0.00106
Br5 -0.01602 0.00137 -0.02389
Br6 -0.00019 0.00155 0.00148
Br7 -0.00017 0.00035 -0.00071
Br8 0.00005 -0.00002 0.00026
Br9 -0.00332 -0.00753 0.00258
Br10 -0.00033 0.00167 0.00193
Br11 0.00078 -0.00056 0.00100
Br12 0.00106 -0.00040 0.00084
Br13 0.00042 -0.00104 0.00055
Br14 -0.00110 0.00088 0.00034
Br15 -0.00144 -0.00035 -0.00042
Br16 0.00145 -0.00068 -0.00068
Br17 -0.00136 0.00032 -0.00172
Br18 0.00093 0.00051 -0.00065
Br19 -0.00030 0.00061 -0.00053
Br20 -0.00130 -0.00047 0.00002
Br21 0.00225 0.00363 -0.00051
Br22 -0.00103 0.00076 -0.00044
Br23 -0.00026 -0.00018 0.00009
Br24 0.00011 -0.00015 0.00011
Br25 0.00330 0.00241 0.00151
Br26 0.00187 -0.00089 0.00101
Br27 0.00030 0.00023 0.00022
Br28 -0.00095 0.00136 -0.00042
Br29 0.00190 0.00137 0.00006
Br30 0.00197 -0.00167 0.00008
Br31 0.00249 0.00191 -0.00060
Br32 0.00043 0.00087 -0.00061
Br33 -0.00161 0.00062 -0.00112
Br34 -0.03329 0.00947 0.00554
Br35 -0.00022 0.00047 -0.00070
Br36 -0.00018 0.00013 -0.00349
Br37 -0.00130 -0.00001 -0.00011
Br38 -0.02212 0.00022 -0.01945
Br39 -0.00022 -0.00191 0.00025
Br40 0.00354 -0.00083 -0.00213
Br41 -0.03918 0.02275 0.01504
Br42 -0.00924 -0.01289 0.00547
Y1 -0.00243 0.00075 -0.00042
Y2 -0.00768 -0.01478 -0.00289
Y3 0.00048 0.00099 -0.00054
Y4 0.00060 -0.00135 -0.00110
Y5 -0.00346 -0.00096 -0.00132
Y6 0.00176 -0.00078 -0.00012
Y7 -0.00044 -0.00025 0.00073
Y8 0.00116 -0.00177 0.00060
Y9 -0.00207 0.00074 0.00218
Y10 0.01839 -0.00052 0.00952
Y11 -0.01645 -0.01613 0.01319
Y12 0.12839 0.01143 -0.00249
Ag1 0.00003 0.00163 -0.00080
Ag2 -0.00172 0.00007 0.00021
Au1 -0.00091 0.00038 0.00123
Au2 -0.00142 0.00051 -0.00174

Y12 moved by 0.00374 0.01453 0.00002
K1 0.00020 0.00020 0.00011
K2 0.00351 -0.00222 -0.00351
Br1 0.00063 0.00013 0.00065
Br2 -0.00003 -0.00094 0.00028
Br3 -0.00112 0.00044 -0.00030
Br4 0.00009 0.00107 -0.00033
Br5 0.00734 0.00675 0.00842
Br6 -0.00215 -0.00097 -0.00329
Br7 0.00016 0.00050 -0.00012
Br8 -0.00062 0.00038 -0.00029
Br9 0.00527 0.04214 -0.01270
Br10 0.00044 -0.00202 -0.00322
Br11 0.00068 -0.00068 0.00119
Br12 0.00099 -0.00015 0.00110
Br13 0.00129 -0.00125 -0.00030
Br14 0.00001 0.00054 -0.00058
Br15 0.00101 0.00105 0.00047
Br16 0.00051 -0.00092 0.00040
Br17 0.00019 0.00011 -0.00114
Br18 -0.00068 0.00129 -0.00044
Br19 -0.00071 -0.00023 -0.00103
Br20 -0.00105 -0.00076 -0.00015
Br21 -0.00188 -0.00064 0.00002
Br22 0.00001 -0.00113 -0.00154
Br23 -0.00037 -0.00193 0.00088
Br24 0.00032 -0.00042 0.00013
Br25 -0.00154 -0.00105 -0.00019
Br26 0.00102 -0.00130 0.00024
Br27 0.00022 -0.00089 0.00038
Br28 -0.00068 -0.00113 0.00049
Br29 -0.00068 -0.00327 0.00069
Br30 0.00126 -0.00278 0.00026
Br31 -0.00453 0.00086 0.00086
Br32 -0.00089 0.00043 -0.00084
Br33 -0.00126 -0.00008 -0.00282
Br34 -0.00456 0.00693 0.00190
Br35 0.00001 0.00112 -0.00013
Br36 -0.00148 0.00162 0.00260
Br37 -0.00033 -0.00053 -0.00031
Br38 0.00810 0.00322 0.00830
Br39 0.00022 -0.00108 0.00097
Br40 -0.00151 0.00124 0.00183
Br41 -0.00631 0.01275 0.00208
Br42 0.00745 0.05511 -0.01254
Y1 -0.00090 -0.00135 -0.00184
Y2 0.01677 0.00997 0.01501
Y3 -0.00129 0.00030 0.00021
Y4 0.00116 0.00302 0.00330
Y5 0.00045 0.00455 0.00102
Y6 0.00057 -0.00084 -0.00098
Y7 -0.00139 0.00239 0.00023
Y8 0.00226 0.00151 0.00179
Y9 0.00098 -0.00105 -0.00151
Y10 -0.00341 0.00154 0.00803
Y11 0.01972 -0.01191 -0.01093
Y12 -0.04171 -0.12327 -0.00162
Ag1 0.00039 0.00161 -0.00092
Ag2 -0.00022 0.00139 -0.00014
Au1 -0.00024 0.00002 0.00134
Au2 -0.00167 0.00057 -0.00147

Y12 moved by -0.00374 -0.01453 -0.00002
K1 0.00042 0.00070 -0.00018
K2 -0.00377 0.00059 0.00427
Br1 0.00042 -0.00042 0.00091
Br2 0.00059 -0.00187 0.00007
Br3 -0.00096 0.00091 -0.00076
Br4 0.00042 0.00106 -0.00059
Br5 -0.00815 -0.00439 -0.01042
Br6 0.00033 0.00168 0.00299
Br7 -0.00057 0.00122 -0.00177
Br8 0.00006 -0.00018 0.00007
Br9 -0.00312 -0.04016 0.01352
Br10 0.00069 0.00164 0.00394
Br11 0.00065 -0.00007 0.00045
Br12 0.00075 -0.00045 0.00059
Br13 0.00046 -0.00087 0.00075
Br14 -0.00079 0.00065 0.00040
Br15 -0.00070 -0.00237 0.00151
Br16 0.00096 -0.00055 -0.00097
Br17 -0.00134 0.00098 0.00035
Br18 -0.00001 -0.00058 -0.00064
Br19 0.00009 0.00104 -0.00024
Br20 -0.00114 -0.00018 0.00003
Br21 0.00194 0.00183 -0.00050
Br22 -0.00165 0.00161 0.00014
Br23 0.00008 0.00051 -0.00012
Br24 0.00045 0.00000 0.00034
Br25 0.00254 0.00046 0.00081
Br26 0.00079 0.00015 0.00126
Br27 0.00071 0.00075 -0.00005
Br28 -0.00061 0.00282 -0.00101
Br29 0.00294 0.00214 0.00054
Br30 0.00139 -0.00005 0.00014
Br31 0.00256 0.00116 -0.00022
Br32 -0.00049 0.00213 -0.00099
Br33 0.00026 0.00125 0.00065
Br34 0.00250 -0.00628 -0.00447
Br35 -0.00019 0.00020 -0.00039
Br36 0.00066 -0.00155 -0.00257
Br37 0.00025 0.00048 0.00126
Br38 -0.00694 -0.00381 -0.00862
Br39 0.00002 -0.00212 0.00131
Br40 0.00319 -0.00213 -0.00117
Br41 0.00762 -0.01493 -0.00225
Br42 -0.01025 -0.05670 0.01380
Y1 -0.00073 0.00167 0.00175
Y2 -0.01553 -0.01093 -0.01565
Y3 -0.00017 0.00105 -0.00139
Y4 -0.00059 -0.00250 -0.00293
Y5 -0.00023 -0.00422 -0.00191
Y6 0.00138 -0.00101 0.00043
Y7 0.00007 -0.00420 0.00109
Y8 -0.00076 -0.00359 -0.00045
Y9 -0.00149 0.00173 0.00031
Y10 0.00427 -0.00040 -0.00599
Y11 -0.02058 0.01256 0.01059
Y12 0.04343 0.12362 0.00180
Ag1 0.00023 0.00169 -0.00149
Ag2 -0.00051 -0.00099 0.00035
Au1 -0.00011 -0.00014 0.00121
Au2 -0.00174 -0.00066 0.00008

Y12 moved by 0.00167 0.00175 0.01480
K1 -0.00037 0.00053 0.00148
K2 -0.00235 -0.00386 -0.00023
Br1 0.00045 0.00054 -0.00067
Br2 0.00104 -0.00167 -0.00139
Br3 -0.00081 0.00049 -0.00096
Br4 0.00079 0.00160 -0.00163
Br5 0.02086 -0.00150 0.04288
Br6 -0.00148 -0.00133 -0.00149
Br7 -0.00037 0.00126 -0.00036
Br8 -0.00127 0.00006 -0.00245
Br9 0.00283 -0.00285 0.00974
Br10 0.00082 -0.00216 -0.00081
Br11 0.00071 -0.00019 0.00080
Br12 0.00092 -0.00049 -0.00052
Br13 0.00163 -0.00097 -0.00077
Br14 0.00067 0.00028 -0.00125
Br15 0.00242 0.00098 -0.00178
Br16 0.00063 -0.00031 0.00037
Br17 0.00214 -0.00193 -0.00337
Br18 -0.00082 0.00186 -0.00110
Br19 -0.00083 0.00023 -0.00199
Br20 -0.00090 -0.00113 -0.00177
Br21 0.00108 0.00179 0.00036
Br22 -0.00086 0.00074 0.00106
Br23 -0.00055 -0.00104 -0.00055
Br24 0.00031 -0.00085 -0.00169
Br25 0.00199 0.00021 0.00267
Br26 0.00104 -0.00037 0.00245
Br27 0.00022 -0.00096 0.00033
Br28 -0.00107 0.00042 -0.00004
Br29 0.00064 -0.00271 0.00168
Br30 0.00056 -0.00111 0.00001
Br31 -0.00294 0.00052 0.00328
Br32 -0.00076 0.00094 -0.00047
Br33 -0.00149 -0.00303 -0.00254
Br34 -0.01288 0.00705 0.01075
Br35 -0.00046 0.00050 -0.00170
Br36 0.00099 -0.00015 -0.00149
Br37 -0.00097 -0.00209 -0.00246
Br38 0.02973 0.00195 0.04224
Br39 -0.00039 -0.00191 -0.00040
Br40 0.00091 -0.00039 -0.00113
Br41 -0.01154 0.00769 0.00868
Br42 -0.00448 -0.00858 0.00727
Y1 0.00030 -0.00257 0.00138
Y2 0.00733 0.01891 -0.00936
Y3 -0.00092 0.00142 0.00472
Y4 0.00016 0.00186 0.00451
Y5 0.00060 0.00016 -0.00456
Y6 0.00057 -0.00123 0.00329
Y7 -0.00059 -0.00080 -0.00146
Y8 0.00196 0.00216 0.00463
Y9 -0.00161 0.00116 0.00458
Y10 -0.01154 0.01353 0.01995
Y11 -0.00872 -0.00740 0.00056
Y12 -0.01216 -0.01800 -0.12944
Ag1 0.00026 0.00188 0.00102
Ag2 0.00049 0.00099 -0.00188
Au1 -0.00029 -0.00004 0.00135
Au2 -0.00162 -0.00011 -0.00032

Y12 moved by -0.00167 -0.00175 -0.01480
K1 0.00100 0.00036 -0.00155
K2 0.00207 0.00226 0.00105
Br1 0.00059 -0.00080 0.00223
Br2 -0.00048 -0.00113 0.00175
Br3 -0.00126 0.00087 -0.00009
Br4 -0.00028 0.00053 0.00072
Br5 -0.01975 0.00444 -0.04236
Br6 -0.00033 0.00204 0.00122
Br7 -0.00005 0.00045 -0.00154
Br8 0.00073 0.00014 0.00224
Br9 -0.00157 0.00130 -0.00806
Br10 0.00032 0.00176 0.00157
Br11 0.00063 -0.00056 0.00084
Br12 0.00082 -0.00012 0.00221
Br13 0.00012 -0.00116 0.00122
Br14 -0.00145 0.00090 0.00107
Br15 -0.00215 -0.00231 0.00379
Br16 0.00084 -0.00117 -0.00095
Br17 -0.00333 0.00306 0.00262
Br18 0.00015 -0.00118 0.00002
Br19 0.00021 0.00057 0.00074
Br20 -0.00128 0.00019 0.00166
Br21 -0.00103 -0.00061 -0.00084
Br22 -0.00079 -0.00025 -0.00247
Br23 0.00027 -0.00038 0.00132
Br24 0.00047 0.00044 0.00216
Br25 -0.00103 -0.00079 -0.00207
Br26 0.00076 -0.00078 -0.00097
Br27 0.00071 0.00084 0.00000
Br28 -0.00021 0.00129 -0.00049
Br29 0.00162 0.00157 -0.00043
Br30 0.00209 -0.00172 0.00039
Br31 0.00100 0.00148 -0.00263
Br32 -0.00062 0.00163 -0.00136
Br33 0.00049 0.00426 0.00037
Br34 0.01132 -0.00668 -0.01350
Br35 0.00027 0.00083 0.00119
Br36 -0.00180 0.00023 0.00155
Br37 0.00090 0.00207 0.00343
Br38 -0.03054 -0.00302 -0.04582
Br39 0.00064 -0.00128 0.00269
Br40 0.00075 -0.00049 0.00183
Br41 0.01244 -0.00958 -0.00883
Br42 0.00297 0.01067 -0.00771
Y1 -0.00194 0.00294 -0.00145
Y2 -0.00624 -0.01984 0.00845
Y3 -0.00055 -0.00007 -0.00592
Y4 0.00042 -0.00133 -0.00417
Y5 -0.00036 0.00017 0.00367
Y6 0.00138 -0.00063 -0.00385
Y7 -0.00072 -0.00102 0.00283
Y8 -0.00047 -0.00428 -0.00328
Y9 0.00109 -0.00048 -0.00581
Y10 0.01255 -0.01262 -0.01820
Y11 0.00802 0.00797 -0.00107
Y12 0.01333 0.01829 0.13186
Ag1 0.00036 0.00142 -0.00345
Ag2 -0.00121 -0.00060 0.00209
Au1 -0.00006 -0.00008 0.00119
Au2 -0.00179 0.00002 -0.00106

Ag1 moved by 0.01500 0.00005 0.00001
K1 0.00078 0.00140 0.00099
K2 -0.00021 -0.00073 0.00039
Br1 0.00891 -0.00266 0.01287
Br2 0.00068 0.00572 -0.00186
Br3 -0.00042 -0.00005 -0.00071
Br4 0.01799 -0.01525 -0.00773
Br5 -0.00038 0.00133 -0.00108
Br6 -0.00073 0.00027 0.00001
Br7 -0.00024 0.00087 -0.00108
Br8 -0.00050 0.00017 -0.00028
Br9 0.00065 -0.00057 0.00078
Br10 0.00048 -0.00020 0.00034
Br11 0.00054 -0.00016 0.00038
Br12 0.00088 -0.00048 0.00070
Br13 0.00047 -0.00084 0.00032
Br14 -0.00082 0.00088 -0.00004
Br15 0.00063 -0.00053 0.00089
Br16 0.00097 -0.00085 -0.00024
Br17 0.00153 -0.00053 0.00454
Br18 -0.00038 0.00028 -0.00067
Br19 -0.00080 -0.00057 -0.00064
Br20 -0.00154 0.00116 -0.00110
Br21 0.00030 0.00070 0.00014
Br22 -0.00088 0.00028 -0.00069
Br23 -0.00081 -0.00141 -0.00005
Br24 -0.00086 -0.00039 0.00041
Br25 0.00061 -0.00019 0.00050
Br26 0.00087 -0.00054 0.00069
Br27 -0.00021 -0.00009 0.00046
Br28 -0.00110 0.00058 0.00007
Br29 0.00113 -0.00065 0.00062
Br30 0.00161 -0.00153 -0.00004
Br31 -0.00093 0.00090 0.00037
Br32 -0.00049 0.00116 -0.00102
Br33 -0.00012 0.00064 -0.00060
Br34 -0.00078 0.00028 -0.00122
Br35 -0.00121 -0.00026 -0.00061
Br36 -0.00135 0.00009 0.00100
Br37 0.00107 -0.00123 0.00239
Br38 0.00064 -0.00023 -0.00001
Br39 -0.00039 -0.00250 0.00113
Br40 0.00081 -0.00048 0.00164
Br41 0.00032 -0.00103 0.00016
Br42 -0.00103 0.00100 0.00008
Y1 -0.00107 -0.00007 0.00029
Y2 0.00028 -0.00066 -0.00059
Y3 0.00021 0.00099 -0.00025
Y4 0.00089 0.00055 0.00020
Y5 -0.00070 0.00004 -0.00044
Y6 0.00372 0.00527 -0.00075
Y7 0.00005 -0.00077 0.00096
Y8 0.00325 0.00072 -0.00132
Y9 0.00274 0.00699 -0.00429
Y10 -0.00276 0.00041 -0.00084
Y11 0.00020 0.00016 -0.00134
Y12 0.00101 0.00005 0.00050
Ag1 -0.03096 0.00165 -0.00509
Ag2 -0.00043 0.00026 0.00008
Au1 -0.00022 0.00010 0.00134
Au2 -0.00191 0.00053 -0.00065

Ag1 moved by -0.01500 -0.00005 -0.00001
K1 -0.00015 -0.00050 -0.00106
K2 -0.00009 -0.00088 0.00040
Br1 -0.00832 0.00222 -0.01206
Br2 -0.00019 -0.00844 0.00220
Br3 -0.00166 0.00140 -0.00034
Br4 -0.01633 0.01665 0.00617
Br5 -0.00038 0.00110 -0.00087
Br6 -0.00108 0.00044 -0.00028
Br7 -0.00018 0.00085 -0.00082
Br8 -0.00005 0.00003 0.00007
Br9 0.00066 -0.00063 0.00080
Br10 0.00065 -0.00019 0.00042
Br11 0.00080 -0.00058 0.00126
Br12 0.00087 -0.00013 0.00099
Br13 0.00127 -0.00129 0.00013
Br14 0.00004 0.00030 -0.00014
Br15 -0.00034 -0.00081 0.00110
Br16 0.00051 -0.00062 -0.00034
Br17 -0.00277 0.00166 -0.00527
Br18 -0.00030 0.00042 -0.00041
Br19 0.00017 0.00137 -0.00062
Br20 -0.00065 -0.00215 0.00103
Br21 -0.00024 0.00049 -0.00062
Br22 -0.00077 0.00021 -0.00072
Br23 0.00052 -0.00002 0.00081
Br24 0.00164 -0.00001 0.00007
Br25 0.00037 -0.00039 0.00011
Br26 0.00094 -0.00061 0.00080
Br27 0.00114 -0.00004 -0.00013
Br28 -0.00019 0.00113 -0.00060
Br29 0.00114 -0.00048 0.00062
Br30 0.00106 -0.00132 0.00045
Br31 -0.00101 0.00111 0.00027
Br32 -0.00089 0.00141 -0.00081
Br33 -0.00087 0.00056 -0.00160
Br34 -0.00111 0.00024 -0.00144
Br35 0.00103 0.00159 0.00011
Br36 0.00052 -0.00002 -0.00097
Br37 -0.00119 0.00126 -0.00143
Br38 0.00041 -0.00043 -0.00043
Br39 0.00064 -0.00068 0.00115
Br40 0.00086 -0.00041 -0.00098
Br41 0.00076 -0.00088 -0.00025
Br42 -0.00049 0.00092 -0.00031
Y1 -0.00057 0.00041 -0.00037
Y2 0.00078 -0.00035 -0.00024
Y3 -0.00168 0.00036 -0.00095
Y4 -0.00031 -0.00002 0.00015
Y5 0.00092 0.00028 -0.00045
Y6 -0.00175 -0.00709 0.00018
Y7 -0.00137 -0.00106 0.00039
Y8 -0.00176 -0.00288 0.00268
Y9 -0.00330 -0.00631 0.00310
Y10 0.00367 0.00066 0.00284
Y11 -0.00096 0.00040 0.00096
Y12 0.00045 0.00003 0.00067
Ag1 0.03108 0.00245 0.00396
Ag2 -0.00030 0.00014 0.00013
Au1 -0.00013 -0.00022 0.00122
Au2 -0.00151 -0.00062 -0.00073

Ag1 moved by 0.00374 0.01453 0.00002
K1 0.00150 0.00080 0.00178
K2 -0.00008 -0.00057 0.00051
Br1 0.00474 -0.00122 0.00644
Br2 -0.00053 0.01991 -0.00263
Br3 -0.00082 0.00014 -0.00106
Br4 -0.00274 0.00481 -0.00033
Br5 -0.00034 0.00134 -0.00101
Br6 -0.00051 0.00015 0.00027
Br7 -0.00024 0.00071 -0.00095
Br8 -0.00028 -0.00008 -0.00039
Br9 0.00070 -0.00059 0.00083
Br10 0.00061 -0.00030 0.00042
Br11 0.00069 -0.00058 0.00109
Br12 0.00072 -0.00078 0.00045
Br13 0.00080 -0.00144 0.00028
Br14 -0.00027 0.00004 -0.00006
Br15 0.00048 -0.00063 0.00013
Br16 0.00097 -0.00101 -0.00012
Br17 -0.00043 0.00056 0.00059
Br18 -0.00049 0.00005 -0.00067
Br19 -0.00083 -0.00080 -0.00072
Br20 -0.00327 0.00198 -0.00133
Br21 0.00007 0.00077 -0.00031
Br22 -0.00082 0.00026 -0.00062
Br23 -0.00074 -0.00142 -0.00003
Br24 -0.00032 -0.00012 0.00044
Br25 0.00053 -0.00014 0.00035
Br26 0.00080 -0.00051 0.00069
Br27 0.00006 0.00025 0.00035
Br28 -0.00100 0.00078 0.00008
Br29 0.00110 -0.00071 0.00069
Br30 0.00144 -0.00145 0.00005
Br31 -0.00104 0.00092 0.00043
Br32 -0.00060 0.00114 -0.00099
Br33 -0.00017 0.00115 -0.00081
Br34 -0.00097 0.00032 -0.00149
Br35 -0.00094 0.00065 -0.00038
Br36 -0.00108 0.00069 0.00027
Br37 0.00052 0.00085 0.00003
Br38 0.00061 -0.00029 -0.00035
Br39 -0.00078 -0.00191 0.00131
Br40 0.00049 0.00007 0.00120
Br41 0.00048 -0.00092 -0.00004
Br42 -0.00086 0.00107 -0.00007
Y1 -0.00086 0.00124 0.00039
Y2 0.00021 -0.00064 -0.00107
Y3 -0.00017 0.00170 -0.00001
Y4 0.00013 0.00186 0.00013
Y5 -0.00009 0.00018 -0.00017
Y6 0.00397 0.00282 0.00220
Y7 -0.00042 -0.00111 0.00023
Y8 0.00343 -0.00371 -0.00172
Y9 0.00621 -0.00764 -0.00404
Y10 -0.00026 -0.00045 0.00193
Y11 0.00009 -0.00024 -0.00035
Y12 0.00082 0.00000 0.00079
Ag1 -0.00789 -0.01846 -0.00334
Ag2 -0.00042 0.00031 -0.00005
Au1 -0.00019 0.00010 0.00130
Au2 -0.00172 0.00007 -0.00053

Ag1 moved by -0.00374 -0.01453 -0.00002
K1 -0.00087 0.00009 -0.00184
K2 -0.00022 -0.00105 0.00029
Br1 -0.00379 0.00095 -0.00501
Br2 0.00149 -0.02131 0.00253
Br3 -0.00125 0.00121 0.00002
Br4 0.00321 -0.00260 -0.00055
Br5 -0.00042 0.00109 -0.00093
Br6 -0.00130 0.00056 -0.00054
Br7 -0.00019 0.00101 -0.00096
Br8 -0.00027 0.00028 0.00017
Br9 0.00061 -0.00060 0.00076
Br10 0.00053 -0.00008 0.00034
Br11 0.00064 -0.00016 0.00055
Br12 0.00101 0.00017 0.00123
Br13 0.00095 -0.00069 0.00017
Br14 -0.00050 0.00115 -0.00012
Br15 -0.00018 -0.00070 0.00186
Br16 0.00049 -0.00046 -0.00046
Br17 -0.00077 0.00054 -0.00138
Br18 -0.00019 0.00065 -0.00041
Br19 0.00021 0.00159 -0.00054
Br20 0.00110 -0.00305 0.00129
Br21 -0.00001 0.00042 -0.00017
Br22 -0.00083 0.00023 -0.00078
Br23 0.00045 -0.00001 0.00080
Br24 0.00111 -0.00030 0.00003
Br25 0.00044 -0.00043 0.00026
Br26 0.00101 -0.00064 0.00080
Br27 0.00087 -0.00039 -0.00003
Br28 -0.00028 0.00093 -0.00061
Br29 0.00117 -0.00042 0.00055
Br30 0.00123 -0.00140 0.00035
Br31 -0.00089 0.00109 0.00021
Br32 -0.00078 0.00142 -0.00084
Br33 -0.00083 0.00004 -0.00138
Br34 -0.00093 0.00020 -0.00116
Br35 0.00075 0.00068 -0.00013
Br36 0.00024 -0.00061 -0.00023
Br37 -0.00058 -0.00090 0.00093
Br38 0.00045 -0.00037 -0.00008
Br39 0.00102 -0.00127 0.00098
Br40 0.00118 -0.00096 -0.00053
Br41 0.00059 -0.00100 -0.00006
Br42 -0.00066 0.00085 -0.00015
Y1 -0.00077 -0.00089 -0.00046
Y2 0.00084 -0.00038 0.00023
Y3 -0.00128 -0.00036 -0.00118
Y4 0.00043 -0.00133 0.00021
Y5 0.00031 0.00014 -0.00072
Y6 -0.00205 -0.00461 -0.00283
Y7 -0.00090 -0.00071 0.00112
Y8 -0.00198 0.00166 0.00311
Y9 -0.00671 0.00825 0.00283
Y10 0.00115 0.00148 0.00001
Y11 -0.00084 0.00079 -0.00004
Y12 0.00065 0.00009 0.00037
Ag1 0.00826 0.02041 0.00143
Ag2 -0.00030 0.00009 0.00026
Au1 -0.00016 -0.00022 0.00125
Au2 -0.00170 -0.00015 -0.00085

Ag1 moved by 0.00167 0.00175 0.01480
K1 0.00168 0.00212 -0.00092
K2 -0.00004 -0.00055 0.00075
Br1 0.01373 -0.00230 0.01756
Br2 -0.00048 -0.00444 0.00053
Br3 -0.00088 -0.00004 -0.00067
Br4 -0.00735 0.00681 0.00110
Br5 -0.00058 0.00123 -0.00162
Br6 -0.00093 0.00029 -0.00043
Br7 -0.00019 0.00101 -0.00105
Br8 -0.00017 0.00026 0.00051
Br9 0.00053 -0.00069 0.00034
Br10 0.00056 -0.00030 0.00010
Br11 0.00064 0.00008 0.00071
Br12 0.00080 -0.00017 0.00148
Br13 0.00075 -0.00119 0.00039
Br14 -0.00070 0.00068 0.00011
Br15 0.00016 -0.00226 0.00108
Br16 0.00063 -0.00066 -0.00032
Br17 0.00664 -0.00364 0.01413
Br18 -0.00052 0.00007 -0.00054
Br19 -0.00043 -0.00015 -0.00010
Br20 -0.00067 -0.00089 0.00159
Br21 -0.00014 0.00052 -0.00076
Br22 -0.00084 0.00013 -0.00125
Br23 -0.00052 -0.00134 0.00037
Br24 0.00037 0.00002 0.00202
Br25 0.00031 -0.00038 -0.00025
Br26 0.00053 -0.00039 -0.00033
Br27 0.00033 0.00034 0.00021
Br28 -0.00053 0.00108 -0.00028
Br29 0.00108 -0.00054 0.00045
Br30 0.00165 -0.00160 -0.00023
Br31 -0.00087 0.00091 -0.00004
Br32 -0.00054 0.00117 -0.00123
Br33 0.00051 0.00129 -0.00129
Br34 -0.00057 -0.00041 -0.00279
Br35 0.00026 0.00086 0.00048
Br36 -0.00055 0.00006 -0.00057
Br37 -0.00010 0.00085 0.00055
Br38 0.00117 -0.00099 -0.00151
Br39 0.00040 -0.00126 0.00140
Br40 0.00132 -0.00049 -0.00041
Br41 0.00093 -0.00085 -0.00053
Br42 -0.00041 0.00108 -0.00056
Y1 -0.00079 -0.00016 -0.00058
Y2 0.00048 -0.00061 0.00061
Y3 -0.00051 0.00063 -0.00216
Y4 0.00039 0.00062 0.00016
Y5 -0.00005 0.00061 0.00172
Y6 0.00270 0.00542 -0.00491
Y7 -0.00011 -0.00173 0.00138
Y8 -0.00127 -0.00295 -0.00113
Y9 -0.00214 -0.00269 -0.00063
Y10 -0.00561 0.00560 0.00531
Y11 -0.00075 0.00055 0.00171
Y12 0.00036 0.00043 0.00283
Ag1 -0.00736 -0.00181 -0.03418
Ag2 -0.00044 0.00011 0.00056
Au1 -0.00008 0.00011 0.00146
Au2 -0.00178 0.00050 -0.00035

Ag1 moved by -0.00167 -0.00175 -0.01480
K1 -0.00105 -0.00121 0.00085
K2 -0.00025 -0.00106 0.00004
Br1 -0.01372 0.00183 -0.01693
Br2 0.00104 0.00153 -0.00014
Br3 -0.00119 0.00139 -0.00039
Br4 0.00797 -0.00467 -0.00193
Br5 -0.00018 0.00120 -0.00033
Br6 -0.00088 0.00043 0.00015
Br7 -0.00023 0.00071 -0.00085
Br8 -0.00038 -0.00006 -0.00072
Br9 0.00077 -0.00051 0.00124
Br10 0.00058 -0.00009 0.00066
Br11 0.00069 -0.00082 0.00093
Br12 0.00094 -0.00044 0.00021
Br13 0.00099 -0.00094 0.00005
Br14 -0.00008 0.00050 -0.00029
Br15 0.00014 0.00091 0.00091
Br16 0.00084 -0.00081 -0.00025
Br17 -0.00738 0.00471 -0.01343
Br18 -0.00016 0.00062 -0.00054
Br19 -0.00019 0.00096 -0.00117
Br20 -0.00156 -0.00008 -0.00171
Br21 0.00021 0.00067 0.00028
Br22 -0.00080 0.00036 -0.00015
Br23 0.00024 -0.00007 0.00039
Br24 0.00040 -0.00044 -0.00156
Br25 0.00067 -0.00019 0.00086
Br26 0.00127 -0.00076 0.00182
Br27 0.00058 -0.00047 0.00012
Br28 -0.00076 0.00062 -0.00024
Br29 0.00119 -0.00059 0.00079
Br30 0.00102 -0.00125 0.00063
Br31 -0.00106 0.00110 0.00067
Br32 -0.00084 0.00139 -0.00061
Br33 -0.00150 -0.00009 -0.00091
Br34 -0.00132 0.00092 0.00015
Br35 -0.00045 0.00047 -0.00099
Br36 -0.00028 0.00002 0.00061
Br37 -0.00003 -0.00088 0.00043
Br38 -0.00011 0.00034 0.00108
Br39 -0.00016 -0.00194 0.00089
Br40 0.00035 -0.00040 0.00108
Br41 0.00015 -0.00106 0.00043
Br42 -0.00111 0.00084 0.00034
Y1 -0.00085 0.00051 0.00050
Y2 0.00058 -0.00040 -0.00144
Y3 -0.00095 0.00072 0.00097
Y4 0.00018 -0.00009 0.00019
Y5 0.00028 -0.00030 -0.00261
Y6 -0.00075 -0.00729 0.00439
Y7 -0.00119 -0.00010 -0.00004
Y8 0.00278 0.00084 0.00246
Y9 0.00163 0.00339 -0.00056
Y10 0.00645 -0.00454 -0.00335
Y11 0.00000 0.00000 -0.00211
Y12 0.00111 -0.00034 -0.00167
Ag1 0.00857 0.00544 0.03109
Ag2 -0.00029 0.00029 -0.00036
Au1 -0.00027 -0.00023 0.00109
Au2 -0.00163 -0.00060 -0.00103

Ag2 moved by 0.01500 0.00005 0.00001
K1 0.00024 0.00058 -0.00007
K2 0.00195 0.00085 0.00172
Br1 0.00051 -0.00010 0.00074
Br2 0.00032 -0.00144 0.00024
Br3 -0.00097 0.00067 -0.00051
Br4 0.00029 0.00097 -0.00038
Br5 -0.00120 0.00070 -0.00111
Br6 -0.00110 0.00057 0.00049
Br7 0.01740 -0.00657 -0.00341
Br8 0.00025 0.00022 0.00041
Br9 -0.00047 -0.00087 0.00031
Br10 -0.00013 0.00007 0.00084
Br11 0.00163 -0.00049 0.00199
Br12 0.00144 -0.00042 0.00101
Br13 0.00071 -0.00104 0.00036
Br14 -0.00052 0.00056 0.00004
Br15 -0.00006 -0.00084 0.00091
Br16 0.00684 -0.00639 0.00846
Br17 -0.00051 0.00056 -0.00028
Br18 0.00079 0.00043 -0.00059
Br19 -0.00032 0.00042 -0.00053
Br20 -0.00159 -0.00019 -0.00033
Br21 -0.00017 0.00031 -0.00049
Br22 -0.00137 -0.00041 -0.00131
Br23 -0.00013 -0.00066 0.00045
Br24 0.00022 -0.00015 0.00039
Br25 0.00038 -0.00081 0.00028
Br26 0.00083 -0.00038 0.00016
Br27 -0.00015 -0.00082 0.00076
Br28 -0.00196 0.00038 0.00045
Br29 0.00254 -0.00184 0.00088
Br30 0.00168 -0.00148 0.00002
Br31 0.00359 0.01566 -0.00653
Br32 0.00046 0.00005 -0.00020
Br33 -0.00069 0.00083 -0.00132
Br34 -0.00123 0.00012 -0.00145
Br35 -0.00002 0.00068 -0.00017
Br36 -0.00040 0.00003 -0.00009
Br37 -0.00018 -0.00007 0.00050
Br38 0.00003 0.00001 -0.00031
Br39 0.00019 -0.00152 0.00115
Br40 0.00124 -0.00060 0.00053
Br41 0.00032 -0.00036 -0.00024
Br42 -0.00089 0.00110 -0.00015
Y1 -0.00935 0.00125 -0.00336
Y2 0.00499 -0.00094 -0.00299
Y3 -0.00096 0.00069 -0.00099
Y4 0.00076 0.00011 -0.00033
Y5 0.00000 0.00246 0.00074
Y6 0.00115 -0.00091 -0.00011
Y7 0.00183 0.00524 -0.00210
Y8 0.00204 -0.00092 0.00022
Y9 -0.00057 0.00030 -0.00093
Y10 0.00082 0.00028 0.00098
Y11 -0.00083 0.00025 0.00017
Y12 0.00209 -0.00016 0.00131
Ag1 0.00024 0.00160 -0.00127
Ag2 -0.02875 -0.00390 0.01082
Au1 -0.00155 -0.00369 -0.00508
Au2 -0.00168 0.00004 -0.00069

Ag2 moved by -0.01500 -0.00005 -0.00001
K1 0.00039 0.00032 0.00000
K2 -0.00227 -0.00249 -0.00096
Br1 0.00054 -0.00017 0.00081
Br2 0.00024 -0.00136 0.00011
Br3 -0.00110 0.00068 -0.00054
Br4 0.00022 0.00116 -0.00053
Br5 0.00044 0.00173 -0.00083
Br6 -0.00071 0.00015 -0.00077
Br7 -0.01665 0.00799 0.00085
Br8 -0.00079 -0.00002 -0.00063
Br9 0.00178 -0.00032 0.00127
Br10 0.00126 -0.00045 -0.00008
Br11 -0.00030 -0.00025 -0.00035
Br12 0.00030 -0.00019 0.00067
Br13 0.00104 -0.00108 0.00008
Br14 -0.00026 0.00063 -0.00022
Br15 0.00036 -0.00050 0.00109
Br16 -0.00536 0.00501 -0.00933
Br17 -0.00066 0.00055 -0.00049
Br18 -0.00147 0.00026 -0.00050
Br19 -0.00031 0.00039 -0.00073
Br20 -0.00060 -0.00075 0.00021
Br21 0.00023 0.00088 0.00001
Br22 -0.00028 0.00089 -0.00009
Br23 -0.00015 -0.00076 0.00031
Br24 0.00056 -0.00027 0.00007
Br25 0.00060 0.00024 0.00034
Br26 0.00098 -0.00074 0.00133
Br27 0.00108 0.00068 -0.00043
Br28 0.00067 0.00133 -0.00098
Br29 -0.00032 0.00076 0.00038
Br30 0.00099 -0.00137 0.00039
Br31 -0.00558 -0.01403 0.00744
Br32 -0.00183 0.00252 -0.00159
Br33 -0.00031 0.00037 -0.00087
Br34 -0.00066 0.00039 -0.00120
Br35 -0.00017 0.00065 -0.00034
Br36 -0.00044 0.00005 0.00013
Br37 0.00011 0.00003 0.00046
Br38 0.00102 -0.00066 -0.00012
Br39 0.00005 -0.00167 0.00113
Br40 0.00043 -0.00029 0.00014
Br41 0.00075 -0.00155 0.00015
Br42 -0.00062 0.00082 -0.00007
Y1 0.00768 -0.00090 0.00331
Y2 -0.00393 -0.00011 0.00216
Y3 -0.00050 0.00066 -0.00019
Y4 -0.00018 0.00042 0.00069
Y5 0.00022 -0.00213 -0.00165
Y6 0.00080 -0.00094 -0.00043
Y7 -0.00315 -0.00706 0.00344
Y8 -0.00054 -0.00118 0.00114
Y9 0.00006 0.00038 -0.00027
Y10 0.00006 0.00078 0.00098
Y11 0.00007 0.00030 -0.00057
Y12 -0.00062 0.00024 -0.00015
Ag1 0.00038 0.00169 -0.00115
Ag2 0.02691 0.00490 -0.00990
Au1 0.00129 0.00352 0.00755
Au2 -0.00173 -0.00013 -0.00069

Ag2 moved by 0.00374 0.01453 0.00002
K1 0.00045 0.00070 0.00020
K2 0.00177 -0.00059 0.00249
Br1 0.00054 -0.00038 0.00068
Br2 0.00021 -0.00145 0.00026
Br3 -0.00091 0.00061 -0.00082
Br4 0.00019 0.00087 -0.00031
Br5 -0.00154 0.00065 -0.00074
Br6 -0.00071 0.00111 0.00060
Br7 0.00230 0.00036 -0.00190
Br8 -0.00024 0.00023 -0.00020
Br9 -0.00019 -0.00057 0.00056
Br10 -0.00037 0.00060 0.00100
Br11 0.00082 0.00018 0.00124
Br12 0.00081 -0.00012 0.00072
Br13 0.00078 -0.00094 0.00028
Br14 -0.00042 0.00066 -0.00007
Br15 -0.00002 -0.00092 0.00084
Br16 -0.00252 -0.00011 -0.00365
Br17 -0.00038 0.00026 -0.00026
Br18 0.00002 0.00127 -0.00183
Br19 -0.00022 0.00056 -0.00057
Br20 -0.00113 -0.00048 -0.00010
Br21 -0.00061 -0.00016 -0.00061
Br22 -0.00155 0.00025 -0.00069
Br23 -0.00003 -0.00051 0.00032
Br24 0.00042 -0.00021 0.00028
Br25 -0.00011 -0.00149 0.00024
Br26 -0.00142 0.00138 0.00000
Br27 0.00014 -0.00026 0.00049
Br28 -0.00097 0.00118 -0.00015
Br29 0.00146 0.00128 0.00019
Br30 0.00148 -0.00191 0.00004
Br31 0.00531 0.02456 -0.00931
Br32 0.00007 0.00030 -0.00041
Br33 -0.00052 0.00034 -0.00091
Br34 -0.00108 -0.00023 -0.00173
Br35 -0.00003 0.00070 -0.00023
Br36 -0.00040 -0.00007 0.00013
Br37 -0.00010 -0.00021 0.00044
Br38 0.00051 -0.00048 -0.00057
Br39 0.00016 -0.00147 0.00114
Br40 0.00130 -0.00069 0.00076
Br41 0.00075 -0.00163 0.00003
Br42 -0.00084 0.00050 -0.00005
Y1 -0.00120 -0.00248 0.00134
Y2 0.00680 -0.00723 -0.00510
Y3 -0.00062 0.00053 -0.00049
Y4 0.00040 -0.00025 -0.00012
Y5 0.00258 0.00331 0.00213
Y6 0.00057 -0.00080 0.00001
Y7 0.00250 -0.00288 -0.00163
Y8 0.00089 -0.00104 0.00036
Y9 -0.00048 0.00030 -0.00131
Y10 0.00042 0.00158 0.00151
Y11 -0.00045 0.00200 -0.00033
Y12 0.00119 0.00116 0.00139
Ag1 0.00035 0.00173 -0.00133
Ag2 -0.01094 -0.02620 0.00175
Au1 -0.00343 0.00656 0.01468
Au2 -0.00174 0.00005 -0.00068

Ag2 moved by -0.00374 -0.01453 -0.00002
K1 0.00017 0.00020 -0.00028
K2 -0.00210 -0.00102 -0.00172
Br1 0.00051 0.00010 0.00088
Br2 0.00035 -0.00135 0.00009
Br3 -0.00117 0.00074 -0.00023
Br4 0.00032 0.00127 -0.00060
Br5 0.00078 0.00177 -0.00120
Br6 -0.00109 -0.00040 -0.00087
Br7 -0.00287 0.00139 0.00003
Br8 -0.00031 -0.00004 -0.00001
Br9 0.00150 -0.00064 0.00102
Br10 0.00151 -0.00099 -0.00023
Br11 0.00052 -0.00091 0.00041
Br12 0.00094 -0.00049 0.00096
Br13 0.00096 -0.00119 0.00017
Br14 -0.00036 0.00052 -0.00011
Br15 0.00032 -0.00042 0.00115
Br16 0.00410 -0.00147 0.00321
Br17 -0.00078 0.00085 -0.00050
Br18 -0.00071 -0.00061 0.00075
Br19 -0.00041 0.00025 -0.00069
Br20 -0.00106 -0.00046 -0.00002
Br21 0.00067 0.00136 0.00012
Br22 -0.00011 0.00024 -0.00072
Br23 -0.00025 -0.00091 0.00044
Br24 0.00035 -0.00020 0.00019
Br25 0.00107 0.00091 0.00036
Br26 0.00320 -0.00240 0.00145
Br27 0.00078 0.00013 -0.00015
Br28 -0.00032 0.00053 -0.00037
Br29 0.00081 -0.00242 0.00106
Br30 0.00119 -0.00092 0.00035
Br31 -0.00818 -0.02387 0.01096
Br32 -0.00142 0.00228 -0.00140
Br33 -0.00047 0.00086 -0.00128
Br34 -0.00081 0.00074 -0.00092
Br35 -0.00015 0.00063 -0.00028
Br36 -0.00044 0.00015 -0.00009
Br37 0.00004 0.00018 0.00051
Br38 0.00055 -0.00018 0.00014
Br39 0.00008 -0.00173 0.00115
Br40 0.00037 -0.00019 -0.00009
Br41 0.00032 -0.00029 -0.00012
Br42 -0.00069 0.00142 -0.00017
Y1 -0.00044 0.00287 -0.00142
Y2 -0.00573 0.00621 0.00426
Y3 -0.00084 0.00082 -0.00070
Y4 0.00017 0.00077 0.00047
Y5 -0.00234 -0.00300 -0.00294
Y6 0.00138 -0.00106 -0.00057
Y7 -0.00376 0.00101 0.00294
Y8 0.00061 -0.00108 0.00098
Y9 -0.00003 0.00038 0.00010
Y10 0.00045 -0.00052 0.00046
Y11 -0.00029 -0.00144 -0.00006
Y12 0.00028 -0.00106 -0.00022
Ag1 0.00026 0.00157 -0.00109
Ag2 0.01130 0.02776 -0.00321
Au1 0.00293 -0.00655 -0.01162
Au2 -0.00167 -0.00014 -0.00070

Ag2 moved by 0.00167 0.00175 0.01480
K1 0.00047 0.00073 0.00036
K2 0.00178 0.00096 -0.00064
Br1 0.00055 -0.00023 0.00013
Br2 0.00035 -0.00143 -0.00018
Br3 -0.00070 0.00045 -0.00115
Br4 0.00034 0.00124 -0.00077
Br5 0.00009 0.00157 -0.00075
Br6 -0.00034 0.00032 -0.00093
Br7 -0.00961 0.00420 0.00163
Br8 0.00040 -0.00053 -0.00125
Br9 0.00118 -0.00053 0.00161
Br10 0.00059 -0.00026 -0.00021
Br11 0.00177 0.00044 0.00051
Br12 0.00113 -0.00087 -0.00054
Br13 0.00123 -0.00096 -0.00019
Br14 0.00001 0.00069 -0.00053
Br15 -0.00004 -0.00096 0.00104
Br16 0.01778 -0.01123 0.02502
Br17 -0.00065 0.00065 -0.00035
Br18 -0.00038 -0.00081 -0.00045
Br19 -0.00050 0.00029 -0.00121
Br20 -0.00164 -0.00017 -0.00135
Br21 -0.00028 0.00016 -0.00016
Br22 -0.00087 0.00054 0.00072
Br23 -0.00026 -0.00078 -0.00017
Br24 0.00038 -0.00032 -0.00035
Br25 0.00033 -0.00055 0.00064
Br26 0.00053 -0.00079 0.00230
Br27 0.00048 0.00022 0.00019
Br28 -0.00086 0.00132 -0.00021
Br29 -0.00005 0.00066 0.00036
Br30 0.00108 -0.00205 0.00032
Br31 -0.00620 -0.00998 0.00437
Br32 0.00205 -0.00076 0.00101
Br33 -0.00049 0.00107 -0.00109
Br34 -0.00091 0.00040 -0.00056
Br35 -0.00020 0.00057 -0.00069
Br36 -0.00043 -0.00005 -0.00032
Br37 0.00001 0.00016 0.00041
Br38 0.00072 -0.00020 0.00049
Br39 -0.00010 -0.00159 0.00047
Br40 0.00069 -0.00048 -0.00005
Br41 0.00015 -0.00067 0.00020
Br42 -0.00087 0.00091 0.00005
Y1 -0.00666 0.00425 0.00542
Y2 -0.00218 -0.00143 0.00036
Y3 -0.00109 0.00103 0.00150
Y4 -0.00017 0.00051 0.00199
Y5 0.00177 0.00321 -0.00317
Y6 0.00071 -0.00034 0.00217
Y7 -0.00179 -0.00352 -0.00121
Y8 0.00142 -0.00200 0.00131
Y9 -0.00027 0.00021 0.00061
Y10 0.00034 0.00020 0.00029
Y11 -0.00019 0.00028 -0.00005
Y12 0.00079 -0.00006 -0.00121
Ag1 0.00028 0.00151 -0.00075
Ag2 0.00697 -0.00434 -0.06494
Au1 -0.00679 0.01913 0.03075
Au2 -0.00185 -0.00003 -0.00078

Ag2 moved by -0.00167 -0.00175 -0.01480
K1 0.00015 0.00017 -0.00044
K2 -0.00209 -0.00259 0.00143
Br1 0.00050 -0.00004 0.00142
Br2 0.00021 -0.00137 0.00053
Br3 -0.00137 0.00090 0.00010
Br4 0.00018 0.00090 -0.00014
Br5 -0.00085 0.00086 -0.00119
Br6 -0.00146 0.00039 0.00065
Br7 0.00938 -0.00252 -0.00347
Br8 -0.00095 0.00072 0.00102
Br9 0.00012 -0.00067 -0.00002
Br10 0.00054 -0.00012 0.00097
Br11 -0.00044 -0.00118 0.00114
Br12 0.00061 0.00025 0.00221
Br13 0.00052 -0.00117 0.00064
Br14 -0.00079 0.00050 0.00035
Br15 0.00034 -0.00037 0.00095
Br16 -0.01737 0.01030 -0.02743
Br17 -0.00052 0.00046 -0.00041
Br18 -0.00031 0.00147 -0.00064
Br19 -0.00013 0.00051 -0.00005
Br20 -0.00055 -0.00077 0.00123
Br21 0.00034 0.00103 -0.00033
Br22 -0.00077 -0.00005 -0.00211
Br23 -0.00002 -0.00064 0.00094
Br24 0.00039 -0.00009 0.00081
Br25 0.00064 -0.00002 -0.00002
Br26 0.00129 -0.00035 -0.00079
Br27 0.00044 -0.00035 0.00013
Br28 -0.00043 0.00039 -0.00032
Br29 0.00229 -0.00178 0.00087
Br30 0.00158 -0.00079 0.00008
Br31 0.00418 0.01185 -0.00381
Br32 -0.00331 0.00331 -0.00277
Br33 -0.00051 0.00012 -0.00109
Br34 -0.00098 0.00012 -0.00208
Br35 0.00001 0.00075 0.00018
Br36 -0.00041 0.00013 0.00036
Br37 -0.00008 -0.00019 0.00054
Br38 0.00034 -0.00046 -0.00091
Br39 0.00034 -0.00160 0.00181
Br40 0.00098 -0.00041 0.00072
Br41 0.00092 -0.00124 -0.00029
Br42 -0.00065 0.00101 -0.00027
Y1 0.00504 -0.00388 -0.00551
Y2 0.00325 0.00040 -0.00121
Y3 -0.00037 0.00032 -0.00267
Y4 0.00074 0.00002 -0.00163
Y5 -0.00154 -0.00285 0.00224
Y6 0.00123 -0.00151 -0.00271
Y7 0.00047 0.00168 0.00256
Y8 0.00008 -0.00011 0.00005
Y9 -0.00024 0.00047 -0.00181
Y10 0.00053 0.00086 0.00168
Y11 -0.00057 0.00027 -0.00035
Y12 0.00068 0.00014 0.00237
Ag1 0.00033 0.00179 -0.00167
Ag2 -0.00631 0.00297 0.06497
Au1 0.00591 -0.01784 -0.02620
Au2 -0.00157 -0.00007 -0.00061

Au1 moved by 0.01500 0.00005 0.00001
K1 0.00026 0.00043 0.00003
K2 -0.00028 -0.00052 0.00062
Br1 0.00059 -0.00014 0.00069
Br2 0.00041 -0.00142 0.00011
Br3 -0.00073 0.00050 0.00003
Br4 0.00030 0.00113 -0.00055
Br5 -0.00072 0.00053 -0.00084
Br6 -0.00041 0.00138 -0.00160
Br7 -0.00002 0.00064 -0.00104
Br8 -0.00030 0.00006 -0.00029
Br9 0.00013 -0.00128 0.00069
Br10 -0.00125 -0.00006 0.00071
Br11 0.00062 -0.00044 0.00079
Br12 0.00089 -0.00035 0.00070
Br13 0.00070 -0.00105 0.00024
Br14 -0.00051 0.00057 -0.00006
Br15 0.00019 -0.00060 0.00091
Br16 0.00109 -0.00096 -0.00016
Br17 -0.00048 0.00054 -0.00049
Br18 -0.00029 0.00035 -0.00053
Br19 -0.00033 0.00036 -0.00060
Br20 -0.00101 -0.00052 -0.00016
Br21 -0.00047 -0.00012 -0.00016
Br22 -0.00204 0.00023 -0.00021
Br23 0.00015 -0.00073 0.00082
Br24 0.00039 -0.00022 0.00011
Br25 0.00018 -0.00073 0.00053
Br26 0.00137 0.00035 -0.00026
Br27 0.00038 -0.00006 0.00017
Br28 -0.00076 0.00091 -0.00030
Br29 0.11073 -0.01823 0.03564
Br30 0.00051 0.00014 -0.00049
Br31 -0.00064 0.00215 0.00088
Br32 0.12295 -0.03369 0.01891
Br33 -0.00056 0.00080 -0.00154
Br34 -0.00093 0.00028 -0.00133
Br35 -0.00013 0.00077 -0.00042
Br36 -0.00054 0.00010 0.00002
Br37 -0.00005 0.00007 0.00031
Br38 0.00044 -0.00027 -0.00023
Br39 -0.00001 -0.00135 0.00066
Br40 0.00085 -0.00043 0.00035
Br41 0.00002 -0.00045 0.00009
Br42 -0.00120 0.00144 0.00001
Y1 -0.00100 0.00035 0.00002
Y2 0.00158 0.00585 -0.00349
Y3 -0.00029 0.00074 0.00008
Y4 0.00103 0.00068 -0.00011
Y5 0.00145 0.00737 -0.00374
Y6 0.00022 -0.00085 -0.00020
Y7 -0.00036 -0.00066 0.00061
Y8 0.00097 -0.00098 0.00131
Y9 -0.00050 -0.00013 -0.00038
Y10 0.00021 0.00008 0.00126
Y11 0.00031 0.00008 -0.00049
Y12 0.00146 -0.00021 0.00042
Ag1 0.00027 0.00165 -0.00111
Ag2 -0.00181 -0.00269 -0.00574
Au1 -0.23153 0.03615 -0.04294
Au2 -0.00151 0.00243 0.00173

Au1 moved by -0.01500 -0.00005 -0.00001
K1 0.00036 0.00047 -0.00011
K2 -0.00002 -0.00110 0.00018
Br1 0.00046 -0.00014 0.00086
Br2 0.00015 -0.00139 0.00024
Br3 -0.00134 0.00085 -0.00108
Br4 0.00021 0.00101 -0.00036
Br5 -0.00004 0.00187 -0.00110
Br6 -0.00137 -0.00072 0.00141
Br7 -0.00040 0.00107 -0.00088
Br8 -0.00025 0.00014 0.00007
Br9 0.00117 0.00006 0.00089
Br10 0.00241 -0.00033 0.00008
Br11 0.00071 -0.00031 0.00085
Br12 0.00085 -0.00025 0.00099
Br13 0.00105 -0.00108 0.00021
Br14 -0.00027 0.00062 -0.00011
Br15 0.00011 -0.00074 0.00109
Br16 0.00038 -0.00051 -0.00040
Br17 -0.00069 0.00057 -0.00028
Br18 -0.00039 0.00035 -0.00055
Br19 -0.00029 0.00045 -0.00065
Br20 -0.00117 -0.00042 0.00005
Br21 0.00054 0.00132 -0.00032
Br22 0.00037 0.00027 -0.00122
Br23 -0.00044 -0.00068 -0.00005
Br24 0.00038 -0.00020 0.00035
Br25 0.00080 0.00018 0.00007
Br26 0.00040 -0.00148 0.00172
Br27 0.00054 -0.00008 0.00016
Br28 -0.00053 0.00080 -0.00024
Br29 -0.11627 0.01804 -0.03740
Br30 0.00212 -0.00304 0.00090
Br31 -0.00121 -0.00013 -0.00026
Br32 -0.11570 0.03386 -0.01945
Br33 -0.00043 0.00039 -0.00066
Br34 -0.00096 0.00023 -0.00132
Br35 -0.00006 0.00056 -0.00009
Br36 -0.00029 -0.00002 0.00003
Br37 -0.00002 -0.00010 0.00064
Br38 0.00062 -0.00039 -0.00020
Br39 0.00025 -0.00184 0.00162
Br40 0.00081 -0.00046 0.00032
Br41 0.00105 -0.00146 -0.00018
Br42 -0.00032 0.00047 -0.00023
Y1 -0.00062 -0.00001 -0.00011
Y2 -0.00058 -0.00673 0.00261
Y3 -0.00116 0.00060 -0.00127
Y4 -0.00048 -0.00017 0.00043
Y5 -0.00097 -0.00702 0.00283
Y6 0.00170 -0.00099 -0.00034
Y7 -0.00092 -0.00116 0.00076
Y8 0.00052 -0.00112 0.00005
Y9 -0.00001 0.00081 -0.00083
Y10 0.00066 0.00097 0.00071
Y11 -0.00106 0.00047 0.00008
Y12 0.00000 0.00031 0.00075
Ag1 0.00035 0.00165 -0.00131
Ag2 0.00104 0.00306 0.00596
Au1 0.23018 -0.03491 0.04715
Au2 -0.00189 -0.00247 -0.00306

Au1 moved by 0.00374 0.01453 0.00002
K1 0.00033 0.00046 -0.00001
K2 0.00001 -0.00071 0.00057
Br1 0.00072 -0.00041 0.00020
Br2 0.00030 -0.00157 0.00023
Br3 -0.00066 0.00054 0.00018
Br4 0.00018 0.00093 -0.00045
Br5 -0.00044 0.00072 -0.00097
Br6 -0.00200 0.00131 -0.00120
Br7 -0.00003 0.00101 -0.00097
Br8 -0.00027 0.00010 -0.00012
Br9 0.00067 -0.00028 0.00073
Br10 0.00033 -0.00008 0.00020
Br11 0.00062 -0.00037 0.00072
Br12 0.00078 -0.00027 0.00075
Br13 0.00068 -0.00097 0.00032
Br14 -0.00057 0.00058 0.00004
Br15 0.00014 -0.00070 0.00101
Br16 0.00059 -0.00046 -0.00022
Br17 -0.00056 0.00053 -0.00039
Br18 -0.00032 0.00034 -0.00067
Br19 -0.00010 0.00068 -0.00051
Br20 -0.00102 -0.00049 -0.00028
Br21 -0.00022 0.00099 0.00006
Br22 -0.00117 0.00060 -0.00149
Br23 0.00012 -0.00020 0.00045
Br24 0.00050 -0.00024 0.00004
Br25 0.00034 0.00001 0.00033
Br26 0.00058 0.00002 -0.00019
Br27 0.00049 -0.00001 0.00007
Br28 -0.00062 0.00091 -0.00036
Br29 0.01410 0.00460 0.00309
Br30 -0.00024 0.00563 -0.00092
Br31 0.00045 0.00594 0.00031
Br32 0.00668 0.00658 -0.00281
Br33 -0.00046 0.00070 -0.00121
Br34 -0.00084 0.00014 -0.00117
Br35 -0.00013 0.00062 -0.00025
Br36 -0.00039 0.00005 0.00005
Br37 -0.00001 0.00000 0.00040
Br38 0.00058 -0.00033 -0.00019
Br39 0.00018 -0.00162 0.00128
Br40 0.00079 -0.00052 0.00033
Br41 0.00066 -0.00088 -0.00006
Br42 -0.00059 0.00094 -0.00014
Y1 -0.00082 0.00015 0.00023
Y2 0.00312 -0.00010 0.00079
Y3 -0.00058 0.00056 -0.00069
Y4 0.00126 -0.00080 -0.00077
Y5 0.00468 -0.00345 -0.00111
Y6 -0.00017 -0.00112 0.00071
Y7 -0.00011 -0.00110 0.00120
Y8 0.00067 -0.00105 0.00108
Y9 -0.00024 0.00065 -0.00061
Y10 0.00027 0.00040 0.00092
Y11 -0.00038 0.00027 -0.00025
Y12 0.00048 0.00018 0.00059
Ag1 0.00046 0.00177 -0.00105
Ag2 -0.00416 0.00688 0.01604
Au1 -0.02331 -0.03099 -0.01767
Au2 -0.00138 0.00290 0.00381

Au1 moved by -0.00374 -0.01453 -0.00002
K1 0.00029 0.00043 -0.00006
K2 -0.00031 -0.00090 0.00022
Br1 0.00034 0.00013 0.00135
Br2 0.00025 -0.00124 0.00012
Br3 -0.00141 0.00081 -0.00123
Br4 0.00034 0.00120 -0.00046
Br5 -0.00032 0.00169 -0.00097
Br6 0.00024 -0.00062 0.00096
Br7 -0.00039 0.00071 -0.00094
Br8 -0.00028 0.00010 -0.00010
Br9 0.00063 -0.00095 0.00086
Br10 0.00083 -0.00031 0.00059
Br11 0.00071 -0.00038 0.00092
Br12 0.00095 -0.00034 0.00094
Br13 0.00107 -0.00116 0.00014
Br14 -0.00021 0.00061 -0.00022
Br15 0.00016 -0.00063 0.00099
Br16 0.00089 -0.00102 -0.00036
Br17 -0.00061 0.00058 -0.00038
Br18 -0.00037 0.00035 -0.00041
Br19 -0.00052 0.00012 -0.00075
Br20 -0.00116 -0.00045 0.00016
Br21 0.00028 0.00021 -0.00054
Br22 -0.00050 -0.00010 0.00006
Br23 -0.00040 -0.00121 0.00032
Br24 0.00027 -0.00018 0.00043
Br25 0.00063 -0.00055 0.00028
Br26 0.00119 -0.00118 0.00167
Br27 0.00043 -0.00012 0.00026
Br28 -0.00067 0.00080 -0.00017
Br29 -0.01166 -0.00584 -0.00185
Br30 0.00284 -0.00834 0.00131
Br31 -0.00235 -0.00403 0.00030
Br32 -0.00851 -0.00410 0.00080
Br33 -0.00053 0.00050 -0.00099
Br34 -0.00105 0.00037 -0.00147
Br35 -0.00006 0.00071 -0.00026
Br36 -0.00045 0.00004 -0.00001
Br37 -0.00006 -0.00004 0.00056
Br38 0.00048 -0.00033 -0.00024
Br39 0.00005 -0.00158 0.00101
Br40 0.00087 -0.00036 0.00034
Br41 0.00041 -0.00103 -0.00003
Br42 -0.00093 0.00097 -0.00008
Y1 -0.00081 0.00020 -0.00031
Y2 -0.00213 -0.00074 -0.00167
Y3 -0.00088 0.00079 -0.00050
Y4 -0.00072 0.00134 0.00109
Y5 -0.00426 0.00370 0.00019
Y6 0.00210 -0.00073 -0.00125
Y7 -0.00118 -0.00073 0.00017
Y8 0.00082 -0.00106 0.00028
Y9 -0.00026 0.00003 -0.00059
Y10 0.00059 0.00065 0.00104
Y11 -0.00037 0.00028 -0.00016
Y12 0.00097 -0.00007 0.00057
Ag1 0.00016 0.00153 -0.00137
Ag2 0.00360 -0.00658 -0.01635
Au1 0.02288 0.03070 0.02058
Au2 -0.00192 -0.00267 -0.00480

Au1 moved by 0.00167 0.00175 0.01480
K1 0.00031 0.00044 0.00007
K2 -0.00012 -0.00065 0.00062
Br1 0.00070 -0.00037 0.00035
Br2 0.00020 -0.00136 0.00012
Br3 -0.00056 0.00022 0.00126
Br4 0.00019 0.00100 -0.00047
Br5 -0.00050 0.00067 -0.00084
Br6 0.00073 -0.00011 0.00142
Br7 0.00000 0.00110 -0.00074
Br8 -0.00028 0.00008 -0.00020
Br9 0.00053 -0.00093 0.00071
Br10 0.00070 -0.00071 0.00192
Br11 0.00061 -0.00042 0.00067
Br12 0.00081 -0.00029 0.00070
Br13 0.00090 -0.00104 0.00030
Br14 -0.00025 0.00056 -0.00006
Br15 0.00017 -0.00064 0.00090
Br16 0.00076 -0.00029 0.00053
Br17 -0.00053 0.00054 -0.00053
Br18 -0.00031 0.00035 -0.00071
Br19 -0.00011 0.00046 -0.00064
Br20 -0.00101 -0.00054 -0.00031
Br21 -0.00033 0.00060 -0.00002
Br22 -0.00152 0.00004 -0.00041
Br23 0.00017 -0.00068 0.00052
Br24 0.00048 -0.00028 -0.00003
Br25 0.00041 -0.00029 0.00039
Br26 -0.00005 -0.00244 0.00248
Br27 0.00049 -0.00002 0.00009
Br28 -0.00060 0.00090 -0.00038
Br29 0.04084 -0.00961 0.02099
Br30 0.00086 0.00220 -0.00114
Br31 0.00121 0.00475 -0.00029
Br32 0.03199 -0.00870 0.00855
Br33 -0.00059 0.00066 -0.00139
Br34 -0.00089 0.00021 -0.00135
Br35 -0.00011 0.00068 -0.00031
Br36 -0.00046 0.00009 0.00017
Br37 -0.00004 0.00000 0.00031
Br38 0.00052 -0.00035 -0.00032
Br39 -0.00004 -0.00153 0.00102
Br40 0.00068 -0.00035 0.00047
Br41 0.00038 -0.00085 0.00005
Br42 -0.00094 0.00115 -0.00001
Y1 -0.00083 0.00013 0.00029
Y2 0.00056 0.00548 -0.00393
Y3 -0.00059 0.00068 -0.00046
Y4 -0.00125 0.00052 -0.00043
Y5 -0.00035 -0.00052 -0.00169
Y6 -0.00004 -0.00080 0.00063
Y7 -0.00067 -0.00086 0.00112
Y8 0.00076 -0.00098 0.00130
Y9 -0.00008 0.00031 -0.00067
Y10 0.00029 0.00038 0.00132
Y11 0.00014 0.00020 -0.00070
Y12 0.00080 0.00010 0.00064
Ag1 0.00038 0.00167 -0.00100
Ag2 -0.00699 0.01507 0.02797
Au1 -0.06584 -0.00840 -0.06270
Au2 -0.00170 0.00276 0.00387

Au1 moved by -0.00167 -0.00175 -0.01480
K1 0.00031 0.00045 -0.00015
K2 -0.00018 -0.00096 0.00018
Br1 0.00035 0.00009 0.00120
Br2 0.00036 -0.00144 0.00023
Br3 -0.00151 0.00112 -0.00227
Br4 0.00033 0.00113 -0.00044
Br5 -0.00026 0.00175 -0.00111
Br6 -0.00249 0.00083 -0.00169
Br7 -0.00043 0.00061 -0.00117
Br8 -0.00027 0.00012 -0.00002
Br9 0.00078 -0.00030 0.00087
Br10 0.00046 0.00033 -0.00115
Br11 0.00071 -0.00032 0.00097
Br12 0.00094 -0.00032 0.00099
Br13 0.00085 -0.00109 0.00016
Br14 -0.00053 0.00063 -0.00012
Br15 0.00013 -0.00070 0.00109
Br16 0.00071 -0.00119 -0.00115
Br17 -0.00063 0.00057 -0.00023
Br18 -0.00037 0.00035 -0.00037
Br19 -0.00052 0.00035 -0.00061
Br20 -0.00117 -0.00040 0.00019
Br21 0.00039 0.00059 -0.00045
Br22 -0.00016 0.00045 -0.00102
Br23 -0.00046 -0.00074 0.00026
Br24 0.00029 -0.00014 0.00049
Br25 0.00057 -0.00027 0.00022
Br26 0.00182 0.00130 -0.00099
Br27 0.00043 -0.00011 0.00024
Br28 -0.00069 0.00081 -0.00015
Br29 -0.03974 0.00855 -0.01980
Br30 0.00179 -0.00507 0.00153
Br31 -0.00312 -0.00277 0.00094
Br32 -0.03336 0.01119 -0.01101
Br33 -0.00040 0.00053 -0.00081
Br34 -0.00100 0.00031 -0.00130
Br35 -0.00007 0.00065 -0.00020
Br36 -0.00038 -0.00001 -0.00013
Br37 -0.00002 -0.00004 0.00064
Br38 0.00053 -0.00031 -0.00011
Br39 0.00028 -0.00166 0.00126
Br40 0.00099 -0.00054 0.00020
Br41 0.00069 -0.00107 -0.00014
Br42 -0.00058 0.00077 -0.00021
Y1 -0.00081 0.00022 -0.00036
Y2 0.00048 -0.00640 0.00304
Y3 -0.00087 0.00067 -0.00073
Y4 0.00180 0.00002 0.00077
Y5 0.00060 0.00075 0.00084
Y6 0.00198 -0.00105 -0.00117
Y7 -0.00061 -0.00097 0.00024
Y8 0.00073 -0.00112 0.00007
Y9 -0.00043 0.00037 -0.00054
Y10 0.00058 0.00068 0.00065
Y11 -0.00088 0.00036 0.00029
Y12 0.00066 0.00000 0.00053
Ag1 0.00024 0.00162 -0.00142
Ag2 0.00677 -0.01607 -0.02979
Au1 0.06598 0.00927 0.06754
Au2 -0.00157 -0.00240 -0.00484

Au2 moved by 0.01500 0.00005 0.00001
K1 0.00033 0.00045 0.00001
K2 -0.00012 -0.00077 0.00044
Br1 0.00068 -0.00089 0.00121
Br2 0.00034 -0.00137 0.00017
Br3 0.01075 -0.00960 0.01239
Br4 0.00015 0.00075 -0.00062
Br5 -0.00039 0.00122 -0.00107
Br6 -0.00085 0.00016 -0.00012
Br7 -0.00024 0.00081 -0.00097
Br8 -0.00028 0.00008 -0.00017
Br9 0.00067 -0.00059 0.00077
Br10 0.00048 -0.00026 0.00039
Br11 0.00064 -0.00041 0.00073
Br12 0.00079 -0.00045 0.00102
Br13 0.00081 -0.00107 0.00023
Br14 -0.00047 0.00052 0.00000
Br15 0.00017 -0.00065 0.00100
Br16 0.00072 -0.00076 -0.00033
Br17 -0.00059 0.00055 -0.00046
Br18 -0.00034 0.00037 -0.00058
Br19 0.00103 0.00061 -0.00039
Br20 -0.00092 -0.00076 -0.00028
Br21 0.00216 0.00042 0.00079
Br22 -0.00050 -0.00003 -0.00086
Br23 0.00193 -0.00151 0.00157
Br24 0.00060 -0.00032 0.00017
Br25 0.00168 0.00005 0.00052
Br26 0.00105 -0.00087 0.00031
Br27 0.00055 -0.00007 0.00008
Br28 -0.00055 0.00083 -0.00034
Br29 0.00218 -0.00026 0.00121
Br30 0.01114 -0.01048 0.01036
Br31 -0.00093 0.00105 0.00030
Br32 -0.00025 -0.00074 -0.00166
Br33 -0.00049 0.00060 -0.00116
Br34 -0.00091 -0.00008 -0.00082
Br35 -0.00013 0.00065 -0.00028
Br36 -0.00058 0.00009 0.00012
Br37 -0.00003 -0.00004 0.00051
Br38 0.00057 -0.00034 -0.00028
Br39 0.00007 -0.00156 0.00104
Br40 0.00071 -0.00064 0.00042
Br41 0.00053 -0.00095 0.00000
Br42 -0.00076 0.00114 -0.00022
Y1 -0.00085 0.00021 0.00015
Y2 0.00063 -0.00052 -0.00046
Y3 -0.00066 0.00077 -0.00058
Y4 0.00042 0.00149 -0.00090
Y5 -0.00155 0.00224 -0.00288
Y6 -0.00237 0.00191 -0.00198
Y7 -0.00084 -0.00071 0.00105
Y8 0.00053 -0.00088 0.00091
Y9 -0.00011 0.00046 -0.00074
Y10 0.00027 0.00046 0.00097
Y11 -0.00022 0.00077 -0.00104
Y12 0.00045 0.00016 0.00068
Ag1 0.00011 0.00169 -0.00127
Ag2 -0.00034 0.00015 -0.00004
Au1 0.00004 0.00017 0.00116
Au2 -0.02690 0.01676 -0.02020

Au2 moved by -0.01500 -0.00005 -0.00001
K1 0.00029 0.00045 -0.00008
K2 -0.00018 -0.00084 0.00035
Br1 0.00037 0.00061 0.00033
Br2 0.00021 -0.00143 0.00018
Br3 -0.01305 0.01116 -0.01368
Br4 0.00037 0.00139 -0.00029
Br5 -0.00037 0.00121 -0.00087
Br6 -0.00096 0.00056 -0.00016
Br7 -0.00018 0.00091 -0.00093
Br8 -0.00027 0.00011 -0.00005
Br9 0.00064 -0.00061 0.00081
Br10 0.00066 -0.00012 0.00037
Br11 0.00070 -0.00033 0.00091
Br12 0.00096 -0.00016 0.00068
Br13 0.00094 -0.00105 0.00020
Br14 -0.00030 0.00068 -0.00019
Br15 0.00013 -0.00068 0.00099
Br16 0.00074 -0.00072 -0.00024
Br17 -0.00058 0.00056 -0.00031
Br18 -0.00035 0.00032 -0.00050
Br19 -0.00165 0.00019 -0.00089
Br20 -0.00127 -0.00018 0.00017
Br21 -0.00204 0.00076 -0.00122
Br22 -0.00114 0.00051 -0.00054
Br23 -0.00226 0.00013 -0.00087
Br24 0.00016 -0.00009 0.00029
Br25 -0.00070 -0.00062 0.00010
Br26 0.00076 -0.00030 0.00117
Br27 0.00037 -0.00006 0.00025
Br28 -0.00074 0.00087 -0.00018
Br29 0.00009 -0.00086 0.00003
Br30 -0.00820 0.00730 -0.00953
Br31 -0.00100 0.00097 0.00034
Br32 -0.00118 0.00332 -0.00015
Br33 -0.00050 0.00060 -0.00103
Br34 -0.00099 0.00061 -0.00184
Br35 -0.00006 0.00068 -0.00024
Br36 -0.00026 -0.00001 -0.00008
Br37 -0.00004 0.00001 0.00044
Br38 0.00049 -0.00032 -0.00015
Br39 0.00017 -0.00164 0.00124
Br40 0.00096 -0.00026 0.00025
Br41 0.00054 -0.00096 -0.00009
Br42 -0.00076 0.00078 0.00001
Y1 -0.00079 0.00014 -0.00024
Y2 0.00042 -0.00052 -0.00037
Y3 -0.00082 0.00058 -0.00059
Y4 0.00014 -0.00103 0.00128
Y5 0.00174 -0.00187 0.00185
Y6 0.00443 -0.00379 0.00148
Y7 -0.00047 -0.00111 0.00029
Y8 0.00098 -0.00122 0.00044
Y9 -0.00040 0.00023 -0.00046
Y10 0.00061 0.00060 0.00100
Y11 -0.00053 -0.00017 0.00062
Y12 0.00104 -0.00007 0.00047
Ag1 0.00050 0.00161 -0.00115
Ag2 -0.00039 0.00024 0.00024
Au1 -0.00036 -0.00030 0.00138
Au2 0.02339 -0.01672 0.01875

Au2 moved by 0.00374 0.01453 0.00002
K1 0.00043 0.00060 -0.00008
K2 0.00000 -0.00063 0.00037
Br1 0.00086 0.00153 -0.00068
Br2 0.00010 -0.00165 0.00016
Br3 -0.01083 0.04254 -0.05294
Br4 -0.00002 0.00106 -0.00068
Br5 -0.00057 0.00083 -0.00079
Br6 -0.00105 0.00025 -0.00049
Br7 -0.00014 0.00100 -0.00094
Br8 -0.00017 0.00006 0.00000
Br9 0.00056 -0.00084 0.00076
Br10 0.00052 -0.00032 0.00023
Br11 0.00075 -0.00025 0.00096
Br12 0.00114 -0.00063 0.00128
Br13 0.00109 -0.00132 0.00021
Br14 -0.00034 0.00031 -0.00006
Br15 0.00011 -0.00084 0.00116
Br16 0.00074 -0.00072 -0.00021
Br17 -0.00062 0.00061 -0.00027
Br18 -0.00039 0.00018 -0.00042
Br19 -0.00037 0.00044 -0.00056
Br20 -0.00154 0.00023 0.00046
Br21 0.00118 0.00088 -0.00018
Br22 -0.00103 0.00044 -0.00048
Br23 0.00091 -0.00064 0.00053
Br24 0.00019 0.00005 0.00045
Br25 0.00039 -0.00029 0.00033
Br26 0.00059 0.00016 0.00106
Br27 0.00039 0.00000 0.00024
Br28 -0.00072 0.00093 -0.00019
Br29 0.00215 -0.00018 0.00143
Br30 -0.00623 0.04758 -0.05661
Br31 -0.00124 0.00064 0.00033
Br32 -0.00446 0.00443 0.00038
Br33 -0.00041 0.00074 -0.00095
Br34 -0.00058 -0.00028 -0.00070
Br35 -0.00019 0.00042 -0.00027
Br36 -0.00045 -0.00003 -0.00014
Br37 0.00006 0.00012 0.00041
Br38 0.00065 -0.00035 -0.00010
Br39 0.00000 -0.00196 0.00131
Br40 0.00039 -0.00073 0.00008
Br41 0.00061 -0.00120 -0.00004
Br42 -0.00050 0.00079 -0.00016
Y1 -0.00108 0.00013 -0.00051
Y2 0.00120 0.00024 -0.00010
Y3 -0.00120 0.00148 -0.00073
Y4 0.00065 0.00090 0.00024
Y5 0.00269 -0.00418 0.00008
Y6 0.00355 -0.00669 -0.00035
Y7 -0.00045 -0.00127 0.00033
Y8 0.00098 -0.00154 0.00035
Y9 0.00020 0.00091 -0.00015
Y10 0.00021 0.00042 0.00039
Y11 -0.00003 0.00043 -0.00007
Y12 0.00013 0.00081 0.00051
Ag1 0.00082 0.00163 -0.00074
Ag2 -0.00028 0.00025 0.00006
Au1 0.00219 0.00201 0.00306
Au2 0.00845 -0.08946 0.10339

Au2 moved by -0.00374 -0.01453 -0.00002
K1 0.00019 0.00030 0.00001
K2 -0.00030 -0.00100 0.00041
Br1 0.00021 -0.00180 0.00219
Br2 0.00045 -0.00116 0.00019
Br3 0.00922 -0.04145 0.05386
Br4 0.00053 0.00107 -0.00024
Br5 -0.00018 0.00161 -0.00115
Br6 -0.00076 0.00045 0.00020
Br7 -0.00028 0.00072 -0.00095
Br8 -0.00038 0.00013 -0.00021
Br9 0.00075 -0.00035 0.00083
Br10 0.00061 -0.00007 0.00052
Br11 0.00058 -0.00049 0.00068
Br12 0.00062 0.00001 0.00042
Br13 0.00066 -0.00081 0.00024
Br14 -0.00044 0.00087 -0.00012
Br15 0.00019 -0.00050 0.00083
Br16 0.00073 -0.00075 -0.00036
Br17 -0.00055 0.00050 -0.00050
Br18 -0.00030 0.00051 -0.00066
Br19 -0.00027 0.00036 -0.00070
Br20 -0.00064 -0.00116 -0.00057
Br21 -0.00110 0.00030 -0.00029
Br22 -0.00061 0.00004 -0.00092
Br23 -0.00122 -0.00077 0.00022
Br24 0.00058 -0.00046 0.00002
Br25 0.00061 -0.00028 0.00029
Br26 0.00121 -0.00133 0.00043
Br27 0.00054 -0.00013 0.00009
Br28 -0.00057 0.00078 -0.00033
Br29 0.00013 -0.00093 -0.00018
Br30 0.00854 -0.04946 0.05445
Br31 -0.00067 0.00140 0.00031
Br32 0.00305 -0.00186 -0.00221
Br33 -0.00059 0.00045 -0.00124
Br34 -0.00133 0.00081 -0.00198
Br35 0.00000 0.00091 -0.00024
Br36 -0.00038 0.00011 0.00018
Br37 -0.00013 -0.00016 0.00055
Br38 0.00040 -0.00030 -0.00033
Br39 0.00023 -0.00123 0.00097
Br40 0.00128 -0.00015 0.00059
Br41 0.00045 -0.00070 -0.00005
Br42 -0.00102 0.00114 -0.00006
Y1 -0.00056 0.00021 0.00040
Y2 -0.00017 -0.00129 -0.00071
Y3 -0.00028 -0.00011 -0.00045
Y4 -0.00008 -0.00036 0.00014
Y5 -0.00257 0.00464 -0.00095
Y6 -0.00152 0.00471 -0.00024
Y7 -0.00086 -0.00055 0.00101
Y8 0.00052 -0.00057 0.00100
Y9 -0.00070 -0.00022 -0.00106
Y10 0.00067 0.00065 0.00159
Y11 -0.00072 0.00011 -0.00035
Y12 0.00136 -0.00076 0.00064
Ag1 -0.00019 0.00167 -0.00167
Ag2 -0.00045 0.00013 0.00012
Au1 -0.00265 -0.00246 -0.00089
Au2 -0.01186 0.08897 -0.10375

Au2 moved by 0.00167 0.00175 0.01480
K1 0.00023 0.00034 0.00022
K2 -0.00022 -0.00096 0.00061
Br1 0.00030 0.00229 0.00183
Br2 0.00024 -0.00138 0.00021
Br3 0.01727 -0.05606 0.09311
Br4 -0.00003 0.00062 -0.00046
Br5 -0.00038 0.00185 -0.00096
Br6 -0.00090 0.00044 0.00048
Br7 -0.00029 0.00081 -0.00120
Br8 -0.00039 0.00006 -0.00040
Br9 0.00070 -0.00035 0.00079
Br10 0.00050 -0.00008 0.00076
Br11 0.00056 -0.00047 0.00054
Br12 0.00041 -0.00015 -0.00003
Br13 0.00041 -0.00094 0.00042
Br14 -0.00059 0.00059 0.00005
Br15 0.00019 -0.00050 0.00068
Br16 0.00081 -0.00083 -0.00059
Br17 -0.00048 0.00042 -0.00074
Br18 -0.00028 0.00050 -0.00086
Br19 0.00050 0.00061 -0.00049
Br20 -0.00092 -0.00058 -0.00038
Br21 -0.00024 0.00035 0.00012
Br22 -0.00062 0.00015 -0.00107
Br23 -0.00186 -0.00149 0.00144
Br24 0.00069 -0.00037 -0.00023
Br25 0.00121 -0.00028 0.00039
Br26 0.00139 -0.00070 0.00022
Br27 0.00061 -0.00005 -0.00002
Br28 -0.00050 0.00086 -0.00045
Br29 0.00278 0.00016 0.00185
Br30 0.01369 -0.06245 0.08419
Br31 -0.00091 0.00125 0.00033
Br32 -0.00523 0.00549 0.00004
Br33 -0.00062 0.00050 -0.00142
Br34 -0.00151 0.00049 -0.00241
Br35 -0.00010 0.00079 -0.00028
Br36 -0.00045 0.00021 0.00051
Br37 -0.00015 -0.00010 0.00013
Br38 0.00039 -0.00035 -0.00053
Br39 0.00004 -0.00103 0.00114
Br40 0.00089 -0.00038 0.00094
Br41 0.00036 -0.00083 0.00006
Br42 -0.00118 0.00127 0.00003
Y1 -0.00061 0.00043 0.00122
Y2 0.00052 -0.00107 -0.00092
Y3 0.00016 0.00003 -0.00022
Y4 0.00040 0.00078 -0.00128
Y5 -0.00476 0.00310 0.00088
Y6 -0.00372 0.00090 0.00032
Y7 -0.00097 -0.00064 0.00148
Y8 0.00057 -0.00083 0.00158
Y9 -0.00026 0.00013 -0.00142
Y10 0.00071 0.00086 0.00234
Y11 -0.00032 0.00019 -0.00148
Y12 0.00168 -0.00091 0.00095
Ag1 0.00039 0.00180 -0.00084
Ag2 -0.00035 0.00021 -0.00001
Au1 0.00239 0.00375 0.00488
Au2 -0.02217 0.10158 -0.18606

Au2 moved by -0.00167 -0.00175 -0.01480
K1 0.00039 0.00056 -0.00029
K2 -0.00008 -0.00066 0.00017
Br1 0.00072 -0.00243 -0.00028
Br2 0.00032 -0.00142 0.00014
Br3 -0.01861 0.05360 -0.08935
Br4 0.00054 0.00152 -0.00045
Br5 -0.00037 0.00058 -0.00098
Br6 -0.00091 0.00027 -0.00076
Br7 -0.00014 0.00091 -0.00069
Br8 -0.00016 0.00013 0.00018
Br9 0.00060 -0.00085 0.00079
Br10 0.00064 -0.00031 -0.00001
Br11 0.00078 -0.00027 0.00111
Br12 0.00134 -0.00047 0.00174
Br13 0.00135 -0.00119 0.00003
Br14 -0.00019 0.00060 -0.00024
Br15 0.00010 -0.00084 0.00131
Br16 0.00066 -0.00064 0.00003
Br17 -0.00069 0.00069 -0.00003
Br18 -0.00040 0.00019 -0.00022
Br19 -0.00115 0.00018 -0.00078
Br20 -0.00127 -0.00034 0.00028
Br21 0.00026 0.00082 -0.00058
Br22 -0.00102 0.00033 -0.00033
Br23 0.00156 0.00008 -0.00073
Br24 0.00007 -0.00003 0.00071
Br25 -0.00022 -0.00029 0.00023
Br26 0.00041 -0.00047 0.00128
Br27 0.00031 -0.00008 0.00036
Br28 -0.00080 0.00084 -0.00007
Br29 -0.00054 -0.00130 -0.00062
Br30 -0.01132 0.06356 -0.08787
Br31 -0.00102 0.00076 0.00030
Br32 0.00388 -0.00297 -0.00181
Br33 -0.00038 0.00069 -0.00077
Br34 -0.00040 0.00004 -0.00026
Br35 -0.00009 0.00054 -0.00024
Br36 -0.00038 -0.00013 -0.00047
Br37 0.00008 0.00006 0.00082
Br38 0.00066 -0.00030 0.00011
Br39 0.00019 -0.00217 0.00114
Br40 0.00078 -0.00051 -0.00027
Br41 0.00071 -0.00108 -0.00015
Br42 -0.00034 0.00065 -0.00025
Y1 -0.00103 -0.00009 -0.00133
Y2 0.00052 0.00004 0.00010
Y3 -0.00164 0.00134 -0.00096
Y4 0.00017 -0.00025 0.00167
Y5 0.00508 -0.00268 -0.00202
Y6 0.00576 -0.00287 -0.00082
Y7 -0.00034 -0.00118 -0.00015
Y8 0.00094 -0.00128 -0.00024
Y9 -0.00025 0.00055 0.00023
Y10 0.00017 0.00021 -0.00037
Y11 -0.00043 0.00038 0.00107
Y12 -0.00019 0.00099 0.00019
Ag1 0.00023 0.00149 -0.00158
Ag2 -0.00038 0.00017 0.00019
Au1 -0.00293 -0.00438 -0.00286
Au2 0.01844 -0.10132 0.18463
```

### The stretched cell

Its vectors, as rows in Å, are:

```
10.9456   0.0080   0.0074
 3.0388  11.8901  -0.0183
 1.7653   1.8014  15.5727
```

It returned this stress in GPa, positive in tension:

```
 0.1393   0.0009  -0.0006
 0.0009   0.1395   0.0011
-0.0006   0.0011   0.1398
```

So its pressure is -0.1397 GPa from the relaxed cell's 0.0001, at a volume +1.20% from it. The largest force left on an atom is 1.9 meV/Å. Its displaced cells returned these forces in eV/Å, with the shifts in Å:

```
at rest
K1 0.00036 0.00038 0.00001
K2 -0.00020 -0.00072 0.00036
Br1 0.00053 0.00001 0.00062
Br2 0.00022 -0.00133 0.00023
Br3 -0.00089 0.00056 -0.00041
Br4 0.00023 0.00091 -0.00039
Br5 -0.00038 0.00109 -0.00082
Br6 -0.00078 0.00035 -0.00014
Br7 -0.00016 0.00078 -0.00092
Br8 -0.00021 0.00008 -0.00011
Br9 0.00064 -0.00051 0.00074
Br10 0.00047 -0.00017 0.00037
Br11 0.00066 -0.00031 0.00074
Br12 0.00080 -0.00027 0.00080
Br13 0.00079 -0.00095 0.00023
Br14 -0.00034 0.00046 -0.00009
Br15 0.00016 -0.00059 0.00094
Br16 0.00068 -0.00067 -0.00027
Br17 -0.00051 0.00050 -0.00028
Br18 -0.00034 0.00028 -0.00046
Br19 -0.00028 0.00034 -0.00055
Br20 -0.00097 -0.00038 -0.00008
Br21 0.00000 0.00053 -0.00018
Br22 -0.00071 0.00022 -0.00069
Br23 -0.00013 -0.00064 0.00031
Br24 0.00031 -0.00017 0.00024
Br25 0.00048 -0.00021 0.00024
Br26 0.00081 -0.00053 0.00065
Br27 0.00041 0.00004 0.00013
Br28 -0.00059 0.00073 -0.00024
Br29 0.00090 -0.00043 0.00040
Br30 0.00125 -0.00127 0.00012
Br31 -0.00091 0.00093 0.00027
Br32 -0.00048 0.00107 -0.00075
Br33 -0.00050 0.00053 -0.00102
Br34 -0.00088 0.00023 -0.00127
Br35 -0.00009 0.00056 -0.00021
Br36 -0.00033 0.00002 0.00003
Br37 0.00007 0.00003 0.00038
Br38 0.00046 -0.00030 -0.00023
Br39 0.00009 -0.00152 0.00104
Br40 0.00073 -0.00042 0.00032
Br41 0.00049 -0.00083 -0.00004
Br42 -0.00072 0.00085 -0.00012
Y1 -0.00079 0.00018 -0.00005
Y2 0.00053 -0.00053 -0.00040
Y3 -0.00077 0.00070 -0.00059
Y4 0.00032 0.00027 0.00016
Y5 0.00015 0.00021 -0.00042
Y6 0.00092 -0.00091 -0.00034
Y7 -0.00067 -0.00091 0.00067
Y8 0.00076 -0.00105 0.00068
Y9 -0.00022 0.00037 -0.00062
Y10 0.00041 0.00051 0.00097
Y11 -0.00040 0.00026 -0.00018
Y12 0.00078 0.00001 0.00056
Ag1 0.00015 0.00156 -0.00113
Ag2 -0.00036 0.00018 0.00015
Au1 -0.00019 -0.00002 0.00136
Au2 -0.00174 -0.00005 -0.00069

K1 moved by 0.01500 0.00001 0.00001
K1 -0.04132 -0.00995 0.00583
K2 -0.00113 -0.00171 -0.00085
Br1 0.00035 -0.00030 0.00053
Br2 0.00560 -0.00225 0.00551
Br3 -0.00083 0.00047 -0.00041
Br4 0.00109 0.00097 -0.00063
Br5 -0.00032 0.00120 -0.00069
Br6 -0.00091 0.00037 -0.00017
Br7 -0.00034 0.00063 -0.00120
Br8 -0.00096 -0.00047 -0.00012
Br9 0.00065 -0.00039 0.00089
Br10 0.00040 -0.00014 0.00041
Br11 0.00053 -0.00081 0.00076
Br12 0.00123 -0.00013 0.00056
Br13 0.00029 -0.00137 0.00061
Br14 -0.00107 0.00036 0.00028
Br15 0.01000 -0.00591 -0.00033
Br16 0.00120 -0.00114 -0.00052
Br17 0.00539 0.00946 -0.00314
Br18 0.00370 0.00349 0.00692
Br19 -0.00045 0.00043 -0.00082
Br20 -0.00129 -0.00047 -0.00004
Br21 0.00001 0.00053 -0.00020
Br22 -0.00073 0.00022 -0.00093
Br23 -0.00024 -0.00068 0.00024
Br24 -0.00008 -0.00003 0.00029
Br25 0.00047 -0.00016 0.00015
Br26 0.00106 -0.00063 0.00060
Br27 -0.00015 0.00138 0.00001
Br28 -0.00102 0.00107 -0.00019
Br29 0.00095 -0.00043 0.00038
Br30 0.00130 -0.00134 0.00013
Br31 -0.00065 0.00088 0.00013
Br32 -0.00043 0.00102 -0.00076
Br33 -0.00137 -0.00036 -0.00098
Br34 -0.00132 0.00038 -0.00016
Br35 0.01215 -0.00348 -0.00833
Br36 -0.00006 0.00013 0.00029
Br37 -0.00101 -0.00063 -0.00001
Br38 -0.00037 -0.00009 0.00047
Br39 0.00069 -0.00152 0.00179
Br40 0.00097 -0.00048 0.00039
Br41 0.00026 -0.00077 0.00010
Br42 -0.00089 0.00079 0.00002
Y1 0.00063 0.00429 0.00079
Y2 0.00036 -0.00062 -0.00040
Y3 0.00203 0.00382 -0.00360
Y4 0.00114 0.00040 0.00021
Y5 -0.00013 0.00019 -0.00037
Y6 0.00119 -0.00080 -0.00027
Y7 -0.00110 -0.00180 0.00133
Y8 0.00285 -0.00109 0.00047
Y9 -0.00508 0.00014 -0.00226
Y10 0.00751 0.00423 -0.00323
Y11 -0.00036 0.00030 -0.00026
Y12 0.00148 -0.00029 -0.00021
Ag1 0.00056 0.00268 0.00011
Ag2 -0.00043 0.00034 0.00031
Au1 -0.00024 0.00001 0.00137
Au2 -0.00171 0.00007 -0.00078

K1 moved by -0.01500 -0.00001 -0.00001
K1 0.04243 0.01076 -0.00565
K2 0.00074 0.00027 0.00157
Br1 0.00071 0.00032 0.00072
Br2 -0.00520 -0.00041 -0.00521
Br3 -0.00095 0.00065 -0.00042
Br4 -0.00062 0.00084 -0.00015
Br5 -0.00043 0.00099 -0.00095
Br6 -0.00067 0.00032 -0.00011
Br7 0.00002 0.00094 -0.00063
Br8 0.00054 0.00061 -0.00009
Br9 0.00063 -0.00064 0.00059
Br10 0.00054 -0.00020 0.00034
Br11 0.00080 0.00020 0.00072
Br12 0.00038 -0.00041 0.00104
Br13 0.00131 -0.00052 -0.00015
Br14 0.00038 0.00057 -0.00046
Br15 -0.01030 0.00502 0.00237
Br16 0.00016 -0.00020 -0.00002
Br17 -0.00653 -0.00874 0.00267
Br18 -0.00437 -0.00283 -0.00768
Br19 -0.00011 0.00024 -0.00029
Br20 -0.00065 -0.00030 -0.00013
Br21 -0.00001 0.00052 -0.00016
Br22 -0.00070 0.00022 -0.00045
Br23 -0.00001 -0.00060 0.00037
Br24 0.00071 -0.00030 0.00018
Br25 0.00048 -0.00026 0.00033
Br26 0.00056 -0.00043 0.00070
Br27 0.00099 -0.00130 0.00024
Br28 -0.00016 0.00039 -0.00030
Br29 0.00086 -0.00043 0.00042
Br30 0.00120 -0.00119 0.00010
Br31 -0.00117 0.00097 0.00041
Br32 -0.00053 0.00111 -0.00074
Br33 0.00037 0.00142 -0.00107
Br34 -0.00044 0.00008 -0.00239
Br35 -0.01190 0.00445 0.00744
Br36 -0.00060 -0.00009 -0.00024
Br37 0.00115 0.00069 0.00076
Br38 0.00128 -0.00052 -0.00093
Br39 -0.00051 -0.00152 0.00030
Br40 0.00048 -0.00036 0.00026
Br41 0.00072 -0.00088 -0.00018
Br42 -0.00055 0.00091 -0.00027
Y1 -0.00223 -0.00392 -0.00088
Y2 0.00071 -0.00044 -0.00041
Y3 -0.00357 -0.00241 0.00239
Y4 -0.00050 0.00014 0.00012
Y5 0.00043 0.00023 -0.00047
Y6 0.00066 -0.00101 -0.00042
Y7 -0.00024 -0.00002 0.00002
Y8 -0.00132 -0.00101 0.00089
Y9 0.00462 0.00059 0.00104
Y10 -0.00676 -0.00326 0.00524
Y11 -0.00045 0.00022 -0.00010
Y12 0.00008 0.00032 0.00133
Ag1 -0.00026 0.00043 -0.00239
Ag2 -0.00028 0.00002 0.00000
Au1 -0.00014 -0.00006 0.00136
Au2 -0.00176 -0.00016 -0.00059

K1 moved by 0.00371 0.01453 -0.00002
K1 -0.01982 -0.03046 -0.00560
K2 -0.00139 -0.00013 0.00181
Br1 0.00038 -0.00036 0.00053
Br2 0.00116 -0.00080 0.00082
Br3 -0.00079 0.00036 -0.00039
Br4 0.00054 0.00093 -0.00154
Br5 -0.00033 0.00121 -0.00080
Br6 -0.00089 0.00038 -0.00015
Br7 -0.00071 0.00004 -0.00129
Br8 -0.00115 0.00004 0.00012
Br9 0.00072 -0.00041 0.00066
Br10 0.00048 -0.00017 0.00044
Br11 -0.00002 -0.00157 0.00062
Br12 0.00037 0.00492 -0.00080
Br13 0.00034 -0.00110 0.00061
Br14 -0.00086 0.00066 0.00019
Br15 -0.00199 0.00294 0.00108
Br16 0.00087 -0.00148 -0.00090
Br17 0.00934 0.01800 -0.00460
Br18 0.00408 0.00405 0.00725
Br19 -0.00030 0.00008 -0.00037
Br20 -0.00096 -0.00085 -0.00031
Br21 -0.00001 0.00052 -0.00020
Br22 -0.00074 0.00012 -0.00055
Br23 -0.00022 -0.00085 0.00030
Br24 0.00037 -0.00032 -0.00004
Br25 0.00049 -0.00014 0.00022
Br26 0.00085 -0.00077 0.00093
Br27 0.00089 -0.00124 0.00025
Br28 -0.00056 0.00023 -0.00015
Br29 0.00092 -0.00049 0.00037
Br30 0.00121 -0.00133 0.00022
Br31 -0.00072 0.00083 -0.00004
Br32 -0.00051 0.00096 -0.00071
Br33 -0.00078 0.00038 -0.00078
Br34 -0.00108 0.00068 -0.00079
Br35 -0.00061 0.00154 0.00072
Br36 -0.00018 0.00008 -0.00012
Br37 -0.00043 0.00018 0.00029
Br38 -0.00006 0.00012 0.00009
Br39 0.00045 -0.00083 0.00148
Br40 0.00075 -0.00038 0.00009
Br41 0.00043 -0.00069 -0.00005
Br42 -0.00072 0.00091 -0.00014
Y1 0.00340 0.00600 0.00292
Y2 0.00035 -0.00047 -0.00019
Y3 0.00278 -0.00105 -0.00413
Y4 0.00063 0.00028 -0.00028
Y5 0.00015 0.00019 -0.00080
Y6 0.00096 0.00026 -0.00004
Y7 -0.00021 0.00119 0.00018
Y8 0.00028 -0.00001 0.00129
Y9 -0.00180 -0.00116 0.00158
Y10 0.00512 -0.00335 -0.00152
Y11 -0.00045 0.00017 0.00008
Y12 0.00105 -0.00035 0.00046
Ag1 0.00116 0.00198 0.00074
Ag2 -0.00025 0.00043 0.00044
Au1 -0.00022 0.00001 0.00136
Au2 -0.00173 0.00013 -0.00083

K1 moved by -0.00371 -0.01453 0.00002
K1 0.02097 0.03159 0.00511
K2 0.00098 -0.00131 -0.00109
Br1 0.00068 0.00038 0.00071
Br2 -0.00070 -0.00187 -0.00031
Br3 -0.00098 0.00076 -0.00044
Br4 -0.00008 0.00088 0.00077
Br5 -0.00042 0.00097 -0.00084
Br6 -0.00068 0.00031 -0.00013
Br7 0.00038 0.00153 -0.00055
Br8 0.00073 0.00011 -0.00033
Br9 0.00056 -0.00062 0.00083
Br10 0.00045 -0.00016 0.00031
Br11 0.00135 0.00096 0.00086
Br12 0.00133 -0.00508 0.00226
Br13 0.00125 -0.00078 -0.00014
Br14 0.00017 0.00027 -0.00037
Br15 0.00234 -0.00418 0.00079
Br16 0.00049 0.00013 0.00035
Br17 -0.01104 -0.01787 0.00433
Br18 -0.00464 -0.00344 -0.00797
Br19 -0.00026 0.00060 -0.00073
Br20 -0.00097 0.00008 0.00013
Br21 0.00001 0.00053 -0.00015
Br22 -0.00069 0.00032 -0.00083
Br23 -0.00003 -0.00042 0.00032
Br24 0.00025 -0.00001 0.00051
Br25 0.00046 -0.00028 0.00027
Br26 0.00077 -0.00029 0.00037
Br27 -0.00006 0.00131 0.00000
Br28 -0.00062 0.00124 -0.00033
Br29 0.00089 -0.00037 0.00042
Br30 0.00128 -0.00120 0.00002
Br31 -0.00110 0.00102 0.00059
Br32 -0.00046 0.00118 -0.00079
Br33 -0.00022 0.00068 -0.00126
Br34 -0.00069 -0.00023 -0.00175
Br35 0.00035 -0.00038 -0.00109
Br36 -0.00048 -0.00005 0.00017
Br37 0.00057 -0.00013 0.00046
Br38 0.00097 -0.00073 -0.00054
Br39 -0.00028 -0.00221 0.00060
Br40 0.00071 -0.00046 0.00055
Br41 0.00055 -0.00097 -0.00003
Br42 -0.00072 0.00080 -0.00010
Y1 -0.00492 -0.00559 -0.00297
Y2 0.00072 -0.00058 -0.00061
Y3 -0.00430 0.00242 0.00293
Y4 0.00002 0.00026 0.00061
Y5 0.00014 0.00022 -0.00005
Y6 0.00089 -0.00207 -0.00065
Y7 -0.00112 -0.00301 0.00117
Y8 0.00125 -0.00209 0.00007
Y9 0.00135 0.00193 -0.00279
Y10 -0.00430 0.00438 0.00348
Y11 -0.00036 0.00036 -0.00045
Y12 0.00051 0.00037 0.00065
Ag1 -0.00087 0.00115 -0.00303
Ag2 -0.00047 -0.00007 -0.00013
Au1 -0.00016 -0.00005 0.00137
Au2 -0.00174 -0.00023 -0.00054

K1 moved by 0.00168 0.00171 0.01481
K1 -0.00004 -0.01134 -0.03937
K2 -0.00160 0.00107 0.00190
Br1 0.00009 -0.00063 0.00052
Br2 0.00650 -0.00270 0.01073
Br3 -0.00089 0.00054 -0.00058
Br4 0.00019 -0.00038 -0.00084
Br5 -0.00051 0.00101 -0.00124
Br6 -0.00092 0.00029 -0.00074
Br7 -0.00043 0.00039 -0.00092
Br8 -0.00031 0.00042 0.00138
Br9 0.00062 -0.00062 0.00031
Br10 0.00050 -0.00029 -0.00007
Br11 0.00048 -0.00078 0.00113
Br12 0.00067 -0.00112 0.00371
Br13 0.00101 -0.00064 0.00016
Br14 -0.00018 0.00081 -0.00016
Br15 -0.00081 0.00034 0.00184
Br16 0.00077 -0.00137 -0.00024
Br17 -0.00151 -0.00017 0.00084
Br18 0.00711 0.00579 0.01480
Br19 -0.00027 0.00046 -0.00059
Br20 -0.00109 -0.00020 0.00051
Br21 -0.00017 0.00046 -0.00060
Br22 -0.00073 0.00016 -0.00098
Br23 -0.00010 -0.00058 0.00022
Br24 0.00042 -0.00009 0.00081
Br25 0.00027 -0.00017 -0.00044
Br26 0.00079 -0.00053 0.00032
Br27 -0.00014 0.00066 0.00043
Br28 -0.00079 0.00075 -0.00005
Br29 0.00092 -0.00043 0.00025
Br30 0.00135 -0.00129 -0.00007
Br31 -0.00062 0.00067 -0.00034
Br32 -0.00048 0.00110 -0.00090
Br33 -0.00046 0.00066 -0.00077
Br34 0.00007 0.00018 -0.00188
Br35 -0.00707 0.00364 0.00557
Br36 0.00006 -0.00039 -0.00111
Br37 0.00031 0.00002 0.00107
Br38 0.00036 -0.00028 -0.00038
Br39 0.00061 -0.00090 0.00071
Br40 0.00086 -0.00079 -0.00098
Br41 0.00081 -0.00072 -0.00042
Br42 -0.00040 0.00096 -0.00052
Y1 0.00136 0.00490 -0.00389
Y2 0.00039 -0.00012 0.00105
Y3 -0.00294 -0.00229 -0.00117
Y4 0.00035 -0.00017 0.00077
Y5 0.00007 0.00003 0.00068
Y6 0.00096 -0.00049 -0.00070
Y7 -0.00070 -0.00127 0.00083
Y8 0.00158 -0.00114 -0.00108
Y9 -0.00313 0.00322 0.00715
Y10 -0.00185 -0.00129 -0.00005
Y11 -0.00055 0.00066 0.00184
Y12 0.00011 0.00028 0.00203
Ag1 0.00135 0.00334 -0.00204
Ag2 -0.00038 0.00047 0.00059
Au1 -0.00013 0.00000 0.00145
Au2 -0.00170 -0.00008 -0.00045

K1 moved by -0.00168 -0.00171 -0.01481
K1 0.00032 0.01164 0.03968
K2 0.00118 -0.00248 -0.00117
Br1 0.00098 0.00065 0.00073
Br2 -0.00645 0.00006 -0.01094
Br3 -0.00089 0.00058 -0.00025
Br4 0.00028 0.00221 0.00006
Br5 -0.00024 0.00118 -0.00040
Br6 -0.00065 0.00040 0.00046
Br7 0.00011 0.00118 -0.00091
Br8 -0.00011 -0.00026 -0.00159
Br9 0.00066 -0.00041 0.00117
Br10 0.00044 -0.00004 0.00082
Br11 0.00085 0.00017 0.00035
Br12 0.00093 0.00057 -0.00209
Br13 0.00058 -0.00125 0.00031
Br14 -0.00051 0.00011 -0.00002
Br15 0.00117 -0.00154 0.00002
Br16 0.00059 0.00002 -0.00030
Br17 0.00054 0.00124 -0.00143
Br18 -0.00733 -0.00480 -0.01509
Br19 -0.00029 0.00022 -0.00052
Br20 -0.00085 -0.00057 -0.00068
Br21 0.00017 0.00059 0.00025
Br22 -0.00070 0.00028 -0.00040
Br23 -0.00015 -0.00070 0.00039
Br24 0.00020 -0.00025 -0.00034
Br25 0.00068 -0.00026 0.00092
Br26 0.00083 -0.00053 0.00098
Br27 0.00097 -0.00059 -0.00018
Br28 -0.00039 0.00071 -0.00043
Br29 0.00089 -0.00043 0.00055
Br30 0.00114 -0.00125 0.00031
Br31 -0.00121 0.00118 0.00089
Br32 -0.00048 0.00104 -0.00060
Br33 -0.00054 0.00039 -0.00128
Br34 -0.00182 0.00028 -0.00067
Br35 0.00711 -0.00257 -0.00610
Br36 -0.00072 0.00043 0.00116
Br37 -0.00017 0.00004 -0.00032
Br38 0.00055 -0.00033 -0.00007
Br39 -0.00044 -0.00215 0.00137
Br40 0.00060 -0.00005 0.00163
Br41 0.00017 -0.00093 0.00034
Br42 -0.00105 0.00075 0.00028
Y1 -0.00293 -0.00453 0.00377
Y2 0.00068 -0.00093 -0.00185
Y3 0.00141 0.00368 0.00001
Y4 0.00030 0.00072 -0.00044
Y5 0.00022 0.00037 -0.00153
Y6 0.00088 -0.00132 0.00001
Y7 -0.00063 -0.00054 0.00050
Y8 -0.00006 -0.00095 0.00244
Y9 0.00272 -0.00253 -0.00851
Y10 0.00270 0.00230 0.00195
Y11 -0.00026 -0.00014 -0.00221
Y12 0.00144 -0.00026 -0.00092
Ag1 -0.00106 -0.00023 -0.00021
Ag2 -0.00034 -0.00011 -0.00028
Au1 -0.00025 -0.00004 0.00128
Au2 -0.00178 -0.00002 -0.00092

K2 moved by 0.01500 0.00001 0.00001
K1 -0.00058 -0.00061 -0.00117
K2 -0.04114 -0.01258 0.00560
Br1 0.00056 -0.00005 0.00061
Br2 0.00045 -0.00137 0.00014
Br3 -0.00083 0.00049 -0.00043
Br4 0.00028 0.00091 -0.00042
Br5 0.00019 0.00107 -0.00015
Br6 -0.00049 0.00034 -0.00002
Br7 -0.00132 0.00015 -0.00104
Br8 -0.00107 0.00033 0.00060
Br9 0.01176 -0.00402 -0.00712
Br10 0.00072 -0.00007 0.00069
Br11 -0.00024 -0.00122 0.00070
Br12 0.00037 -0.00010 0.00189
Br13 0.00061 -0.00099 0.00038
Br14 -0.00056 0.00051 0.00005
Br15 0.00466 0.00321 0.00935
Br16 0.00680 0.00870 -0.00341
Br17 0.00002 0.00001 -0.00057
Br18 0.00928 -0.00508 -0.00170
Br19 -0.00029 0.00039 -0.00066
Br20 -0.00064 -0.00053 -0.00012
Br21 -0.00012 0.00049 -0.00023
Br22 -0.00114 0.00038 -0.00061
Br23 -0.00010 -0.00062 0.00028
Br24 0.00033 -0.00018 -0.00004
Br25 0.00035 -0.00010 0.00003
Br26 0.00044 -0.00063 0.00067
Br27 0.00001 0.00037 0.00017
Br28 -0.00122 0.00212 -0.00033
Br29 0.00145 -0.00045 0.00032
Br30 0.00126 -0.00145 0.00015
Br31 0.00385 0.00004 0.00402
Br32 -0.00060 0.00089 -0.00083
Br33 -0.00059 0.00003 -0.00097
Br34 -0.00040 0.00041 -0.00148
Br35 -0.00009 0.00069 -0.00007
Br36 -0.00040 0.00005 0.00007
Br37 -0.00014 -0.00011 0.00008
Br38 -0.00028 -0.00087 -0.00023
Br39 0.00013 -0.00142 0.00117
Br40 0.00058 -0.00038 0.00029
Br41 -0.00021 -0.00090 0.00032
Br42 -0.00118 0.00044 0.00026
Y1 0.00565 0.00349 -0.00402
Y2 -0.00409 -0.00058 -0.00198
Y3 -0.00008 0.00037 -0.00131
Y4 0.00038 0.00030 0.00009
Y5 0.00046 0.00019 -0.00034
Y6 0.00059 -0.00091 -0.00029
Y7 0.00169 -0.00094 0.00035
Y8 0.00018 -0.00194 0.00144
Y9 -0.00039 0.00028 -0.00061
Y10 0.00164 0.00449 0.00172
Y11 0.00032 0.00036 -0.00021
Y12 0.00345 0.00306 -0.00234
Ag1 0.00009 0.00164 -0.00102
Ag2 0.00168 0.00163 0.00168
Au1 -0.00032 0.00018 0.00138
Au2 -0.00170 0.00010 -0.00077

K2 moved by -0.01500 -0.00001 -0.00001
K1 0.00129 0.00136 0.00120
K2 0.04028 0.01106 -0.00502
Br1 0.00050 0.00007 0.00064
Br2 -0.00001 -0.00128 0.00032
Br3 -0.00095 0.00063 -0.00039
Br4 0.00019 0.00091 -0.00036
Br5 -0.00094 0.00112 -0.00149
Br6 -0.00108 0.00035 -0.00025
Br7 0.00100 0.00141 -0.00079
Br8 0.00066 -0.00018 -0.00080
Br9 -0.01086 0.00312 0.00906
Br10 0.00022 -0.00026 0.00007
Br11 0.00157 0.00060 0.00079
Br12 0.00122 -0.00043 -0.00028
Br13 0.00098 -0.00090 0.00009
Br14 -0.00013 0.00042 -0.00023
Br15 -0.00436 -0.00451 -0.00767
Br16 -0.00531 -0.00977 0.00277
Br17 -0.00104 0.00098 0.00001
Br18 -0.00937 0.00536 0.00063
Br19 -0.00027 0.00029 -0.00045
Br20 -0.00130 -0.00024 -0.00005
Br21 0.00012 0.00056 -0.00012
Br22 -0.00029 0.00005 -0.00077
Br23 -0.00015 -0.00065 0.00033
Br24 0.00030 -0.00016 0.00051
Br25 0.00060 -0.00033 0.00045
Br26 0.00119 -0.00043 0.00063
Br27 0.00082 -0.00030 0.00008
Br28 0.00003 -0.00065 -0.00016
Br29 0.00036 -0.00041 0.00048
Br30 0.00123 -0.00109 0.00009
Br31 -0.00563 0.00182 -0.00335
Br32 -0.00037 0.00125 -0.00068
Br33 -0.00041 0.00102 -0.00108
Br34 -0.00138 0.00005 -0.00106
Br35 -0.00010 0.00043 -0.00035
Br36 -0.00026 -0.00002 -0.00001
Br37 0.00027 0.00016 0.00068
Br38 0.00120 0.00028 -0.00023
Br39 0.00004 -0.00162 0.00091
Br40 0.00087 -0.00046 0.00035
Br41 0.00119 -0.00075 -0.00040
Br42 -0.00027 0.00126 -0.00050
Y1 -0.00716 -0.00310 0.00386
Y2 0.00517 -0.00048 0.00116
Y3 -0.00146 0.00102 0.00013
Y4 0.00026 0.00024 0.00024
Y5 -0.00017 0.00022 -0.00050
Y6 0.00126 -0.00090 -0.00040
Y7 -0.00303 -0.00086 0.00099
Y8 0.00135 -0.00015 -0.00008
Y9 -0.00006 0.00046 -0.00062
Y10 -0.00079 -0.00348 0.00021
Y11 -0.00113 0.00016 -0.00015
Y12 -0.00190 -0.00306 0.00348
Ag1 0.00021 0.00148 -0.00125
Ag2 -0.00237 -0.00123 -0.00135
Au1 -0.00006 -0.00023 0.00135
Au2 -0.00177 -0.00019 -0.00060

K2 moved by 0.00371 0.01453 -0.00002
K1 -0.00083 0.00097 0.00146
K2 -0.02194 -0.03276 -0.00491
Br1 0.00050 -0.00019 0.00069
Br2 0.00038 -0.00143 -0.00005
Br3 -0.00092 0.00050 -0.00034
Br4 0.00028 0.00079 -0.00043
Br5 -0.00003 0.00175 -0.00039
Br6 -0.00072 0.00040 -0.00029
Br7 -0.00076 0.00095 -0.00088
Br8 -0.00075 0.00052 0.00023
Br9 0.00032 0.00039 0.00154
Br10 0.00057 -0.00010 0.00031
Br11 0.00045 -0.00041 0.00096
Br12 0.00061 0.00018 0.00127
Br13 0.00078 -0.00088 0.00022
Br14 -0.00040 0.00059 -0.00009
Br15 0.00514 0.00379 0.00986
Br16 0.01119 0.01721 -0.00532
Br17 -0.00026 -0.00039 -0.00097
Br18 -0.00230 0.00373 -0.00040
Br19 -0.00025 0.00043 -0.00057
Br20 -0.00088 -0.00064 0.00025
Br21 -0.00011 0.00032 -0.00019
Br22 -0.00064 0.00005 -0.00101
Br23 -0.00010 -0.00061 0.00029
Br24 0.00029 -0.00028 0.00040
Br25 0.00043 -0.00048 0.00040
Br26 0.00083 -0.00099 0.00033
Br27 0.00044 -0.00052 0.00022
Br28 -0.00002 -0.00056 -0.00017
Br29 0.00075 -0.00043 -0.00022
Br30 0.00130 -0.00161 0.00014
Br31 -0.00007 0.00152 0.00003
Br32 -0.00056 0.00084 -0.00081
Br33 -0.00117 -0.00079 -0.00110
Br34 -0.00139 0.00557 -0.00270
Br35 -0.00001 0.00067 -0.00030
Br36 -0.00032 0.00002 0.00010
Br37 -0.00056 -0.00084 -0.00004
Br38 -0.00049 -0.00040 -0.00003
Br39 0.00012 -0.00141 0.00106
Br40 0.00062 -0.00038 0.00031
Br41 -0.00006 -0.00059 0.00026
Br42 -0.00117 0.00064 0.00027
Y1 0.00327 -0.00363 -0.00225
Y2 -0.00084 -0.00168 0.00108
Y3 -0.00050 0.00033 -0.00068
Y4 0.00028 0.00015 0.00036
Y5 0.00015 0.00123 -0.00007
Y6 0.00083 -0.00092 -0.00078
Y7 -0.00136 0.00026 0.00138
Y8 0.00124 0.00123 0.00013
Y9 -0.00042 0.00045 -0.00044
Y10 0.00430 0.00633 0.00387
Y11 -0.00007 0.00028 -0.00061
Y12 0.00452 -0.00153 -0.00318
Ag1 0.00021 0.00179 -0.00087
Ag2 0.00175 0.00035 0.00212
Au1 0.00006 0.00006 0.00147
Au2 -0.00169 0.00017 -0.00087

K2 moved by -0.00371 -0.01453 0.00002
K1 0.00155 -0.00021 -0.00145
K2 0.02110 0.03102 0.00617
Br1 0.00057 0.00020 0.00055
Br2 0.00005 -0.00122 0.00051
Br3 -0.00086 0.00062 -0.00049
Br4 0.00018 0.00103 -0.00035
Br5 -0.00073 0.00043 -0.00125
Br6 -0.00085 0.00029 0.00002
Br7 0.00043 0.00062 -0.00095
Br8 0.00034 -0.00037 -0.00044
Br9 0.00102 -0.00146 -0.00011
Br10 0.00036 -0.00023 0.00044
Br11 0.00089 -0.00020 0.00052
Br12 0.00098 -0.00071 0.00034
Br13 0.00081 -0.00101 0.00024
Br14 -0.00029 0.00034 -0.00009
Br15 -0.00496 -0.00505 -0.00825
Br16 -0.00915 -0.01775 0.00447
Br17 -0.00075 0.00139 0.00043
Br18 0.00159 -0.00313 -0.00053
Br19 -0.00031 0.00025 -0.00053
Br20 -0.00105 -0.00013 -0.00041
Br21 0.00011 0.00073 -0.00016
Br22 -0.00079 0.00039 -0.00036
Br23 -0.00015 -0.00066 0.00032
Br24 0.00034 -0.00006 0.00008
Br25 0.00052 0.00006 0.00008
Br26 0.00080 -0.00007 0.00097
Br27 0.00039 0.00059 0.00003
Br28 -0.00116 0.00203 -0.00032
Br29 0.00106 -0.00042 0.00101
Br30 0.00119 -0.00092 0.00010
Br31 -0.00178 0.00034 0.00047
Br32 -0.00041 0.00129 -0.00069
Br33 0.00018 0.00185 -0.00094
Br34 -0.00048 -0.00551 0.00032
Br35 -0.00018 0.00045 -0.00012
Br36 -0.00034 0.00002 -0.00004
Br37 0.00070 0.00090 0.00080
Br38 0.00141 -0.00021 -0.00043
Br39 0.00005 -0.00164 0.00102
Br40 0.00083 -0.00046 0.00034
Br41 0.00104 -0.00107 -0.00035
Br42 -0.00027 0.00106 -0.00051
Y1 -0.00484 0.00396 0.00214
Y2 0.00190 0.00060 -0.00191
Y3 -0.00104 0.00106 -0.00050
Y4 0.00036 0.00039 -0.00003
Y5 0.00015 -0.00082 -0.00077
Y6 0.00102 -0.00089 0.00009
Y7 0.00002 -0.00207 -0.00004
Y8 0.00028 -0.00332 0.00123
Y9 -0.00003 0.00029 -0.00080
Y10 -0.00352 -0.00536 -0.00198
Y11 -0.00074 0.00025 0.00024
Y12 -0.00298 0.00157 0.00433
Ag1 0.00010 0.00134 -0.00140
Ag2 -0.00244 0.00002 -0.00179
Au1 -0.00044 -0.00010 0.00126
Au2 -0.00178 -0.00026 -0.00050

K2 moved by 0.00168 0.00171 0.01481
K1 -0.00105 0.00214 0.00154
K2 -0.00056 -0.01226 -0.03902
Br1 0.00051 0.00000 0.00029
Br2 0.00048 -0.00159 -0.00036
Br3 -0.00074 0.00050 -0.00077
Br4 0.00033 0.00093 -0.00064
Br5 0.00008 0.00172 -0.00113
Br6 -0.00069 -0.00006 -0.00137
Br7 -0.00003 0.00069 -0.00014
Br8 -0.00032 0.00011 -0.00025
Br9 -0.00692 0.00264 0.00727
Br10 0.00083 -0.00064 -0.00071
Br11 0.00071 -0.00018 0.00100
Br12 0.00165 -0.00030 0.00028
Br13 0.00110 -0.00084 -0.00015
Br14 -0.00004 0.00056 -0.00045
Br15 0.00838 0.00577 0.01766
Br16 -0.00059 -0.00224 0.00106
Br17 -0.00038 -0.00022 -0.00031
Br18 -0.00112 0.00114 0.00056
Br19 -0.00053 0.00037 -0.00128
Br20 -0.00099 -0.00039 -0.00039
Br21 0.00000 0.00056 -0.00023
Br22 -0.00059 0.00027 -0.00010
Br23 -0.00025 -0.00067 -0.00014
Br24 0.00032 -0.00023 -0.00008
Br25 0.00048 -0.00010 0.00021
Br26 0.00066 -0.00038 0.00125
Br27 0.00018 0.00007 0.00033
Br28 -0.00119 0.00129 0.00017
Br29 0.00067 -0.00125 -0.00005
Br30 0.00115 -0.00142 0.00010
Br31 0.00394 -0.00055 0.00874
Br32 -0.00074 0.00073 -0.00078
Br33 -0.00067 0.00004 -0.00054
Br34 -0.00104 -0.00066 0.00161
Br35 -0.00009 0.00047 -0.00062
Br36 -0.00029 -0.00009 -0.00043
Br37 -0.00020 -0.00037 0.00036
Br38 0.00040 0.00001 0.00131
Br39 -0.00005 -0.00158 0.00058
Br40 0.00055 -0.00044 -0.00026
Br41 0.00065 -0.00045 -0.00012
Br42 -0.00052 0.00116 -0.00021
Y1 -0.00289 -0.00142 -0.00103
Y2 -0.00174 0.00171 0.00678
Y3 -0.00134 0.00095 0.00086
Y4 0.00026 0.00062 0.00217
Y5 0.00031 0.00048 -0.00083
Y6 0.00072 -0.00100 0.00085
Y7 0.00031 -0.00091 -0.00117
Y8 0.00076 -0.00140 0.00086
Y9 -0.00043 0.00068 0.00082
Y10 0.00246 0.00536 -0.00269
Y11 -0.00035 -0.00015 0.00041
Y12 -0.00140 -0.00310 -0.00013
Ag1 0.00015 0.00171 -0.00075
Ag2 0.00135 0.00213 -0.00096
Au1 0.00006 0.00014 0.00155
Au2 -0.00169 -0.00004 -0.00049

K2 moved by -0.00168 -0.00171 -0.01481
K1 0.00178 -0.00141 -0.00153
K2 0.00072 0.01133 0.03961
Br1 0.00055 0.00002 0.00096
Br2 -0.00004 -0.00107 0.00082
Br3 -0.00103 0.00061 -0.00005
Br4 0.00013 0.00089 -0.00014
Br5 -0.00083 0.00047 -0.00051
Br6 -0.00088 0.00075 0.00110
Br7 -0.00029 0.00088 -0.00169
Br8 -0.00009 0.00004 0.00004
Br9 0.00794 -0.00361 -0.00564
Br10 0.00012 0.00030 0.00146
Br11 0.00062 -0.00042 0.00048
Br12 -0.00007 -0.00023 0.00132
Br13 0.00049 -0.00105 0.00061
Br14 -0.00065 0.00036 0.00027
Br15 -0.00859 -0.00747 -0.01653
Br16 0.00191 0.00082 -0.00155
Br17 -0.00064 0.00121 -0.00024
Br18 0.00040 -0.00057 -0.00147
Br19 -0.00003 0.00030 0.00018
Br20 -0.00095 -0.00038 0.00022
Br21 0.00000 0.00049 -0.00013
Br22 -0.00084 0.00017 -0.00127
Br23 0.00000 -0.00061 0.00075
Br24 0.00031 -0.00010 0.00055
Br25 0.00047 -0.00032 0.00027
Br26 0.00097 -0.00067 0.00006
Br27 0.00064 0.00000 -0.00007
Br28 0.00000 0.00017 -0.00066
Br29 0.00113 0.00038 0.00084
Br30 0.00134 -0.00111 0.00014
Br31 -0.00546 0.00238 -0.00766
Br32 -0.00022 0.00140 -0.00072
Br33 -0.00033 0.00102 -0.00151
Br34 -0.00072 0.00113 -0.00416
Br35 -0.00010 0.00065 0.00020
Br36 -0.00037 0.00012 0.00049
Br37 0.00034 0.00043 0.00039
Br38 0.00051 -0.00062 -0.00177
Br39 0.00023 -0.00146 0.00150
Br40 0.00091 -0.00040 0.00091
Br41 0.00032 -0.00121 0.00004
Br42 -0.00092 0.00054 -0.00003
Y1 0.00130 0.00177 0.00097
Y2 0.00278 -0.00274 -0.00747
Y3 -0.00020 0.00044 -0.00203
Y4 0.00038 -0.00008 -0.00184
Y5 -0.00001 -0.00006 -0.00002
Y6 0.00113 -0.00080 -0.00154
Y7 -0.00165 -0.00091 0.00251
Y8 0.00076 -0.00069 0.00051
Y9 -0.00001 0.00005 -0.00206
Y10 -0.00165 -0.00435 0.00464
Y11 -0.00045 0.00068 -0.00078
Y12 0.00295 0.00312 0.00124
Ag1 0.00016 0.00141 -0.00152
Ag2 -0.00205 -0.00175 0.00125
Au1 -0.00044 -0.00018 0.00118
Au2 -0.00178 -0.00005 -0.00088

Br1 moved by 0.01500 0.00001 0.00001
K1 0.00018 0.00027 -0.00041
K2 -0.00017 -0.00076 0.00034
Br1 -0.03165 -0.02671 -0.00522
Br2 0.00341 0.00192 0.00004
Br3 -0.00217 -0.00116 0.00050
Br4 0.00676 0.00115 -0.00131
Br5 -0.00034 0.00110 -0.00079
Br6 -0.00101 0.00062 0.00010
Br7 -0.00012 0.00081 -0.00091
Br8 -0.00012 0.00012 -0.00007
Br9 0.00065 -0.00047 0.00078
Br10 0.00059 0.00013 0.00074
Br11 0.00074 -0.00022 0.00072
Br12 0.00092 -0.00018 0.00089
Br13 0.00125 -0.00071 0.00006
Br14 0.00017 0.00071 -0.00022
Br15 0.00010 -0.00049 0.00100
Br16 0.00069 -0.00065 -0.00028
Br17 -0.00069 0.00055 -0.00133
Br18 -0.00030 0.00032 -0.00043
Br19 0.00177 0.00373 -0.00108
Br20 -0.00369 -0.00218 0.00030
Br21 -0.00001 0.00048 -0.00014
Br22 -0.00066 0.00020 -0.00072
Br23 0.00151 0.00187 0.00123
Br24 0.00293 0.00096 -0.00400
Br25 0.00053 -0.00024 0.00025
Br26 0.00086 -0.00055 0.00063
Br27 0.00048 -0.00010 -0.00004
Br28 -0.00062 0.00078 -0.00043
Br29 0.00079 -0.00042 0.00040
Br30 0.00130 -0.00127 -0.00026
Br31 -0.00100 0.00096 0.00031
Br32 -0.00032 0.00098 -0.00080
Br33 -0.00068 0.00035 -0.00119
Br34 -0.00091 0.00024 -0.00124
Br35 0.00024 0.00085 -0.00001
Br36 0.00126 -0.00024 -0.00006
Br37 -0.00068 -0.00044 0.00065
Br38 0.00043 -0.00029 -0.00016
Br39 0.00060 -0.00116 0.00100
Br40 0.00127 -0.00056 -0.00022
Br41 0.00056 -0.00085 -0.00007
Br42 -0.00067 0.00072 -0.00014
Y1 -0.00092 0.00009 -0.00012
Y2 0.00075 -0.00080 -0.00062
Y3 -0.00141 0.00027 -0.00068
Y4 -0.00112 -0.00204 -0.00042
Y5 0.00003 0.00024 -0.00045
Y6 0.01162 0.01858 -0.00542
Y7 -0.00093 -0.00092 0.00081
Y8 0.00255 -0.00036 0.00264
Y9 -0.00273 -0.00092 0.00139
Y10 0.00061 0.00045 0.00054
Y11 -0.00117 0.00055 -0.00020
Y12 0.00080 0.00010 0.00048
Ag1 0.00983 0.00402 0.01284
Ag2 -0.00037 0.00020 0.00018
Au1 -0.00012 0.00013 0.00150
Au2 -0.00159 0.00026 -0.00086

Br1 moved by -0.01500 -0.00001 -0.00001
K1 0.00054 0.00049 0.00043
K2 -0.00023 -0.00067 0.00038
Br1 0.03199 0.02677 0.00555
Br2 -0.00295 -0.00452 0.00042
Br3 0.00038 0.00227 -0.00133
Br4 -0.00616 0.00065 0.00052
Br5 -0.00041 0.00108 -0.00085
Br6 -0.00056 0.00007 -0.00037
Br7 -0.00020 0.00076 -0.00093
Br8 -0.00030 0.00004 -0.00014
Br9 0.00063 -0.00056 0.00071
Br10 0.00034 -0.00047 0.00001
Br11 0.00059 -0.00039 0.00076
Br12 0.00068 -0.00035 0.00072
Br13 0.00034 -0.00118 0.00040
Br14 -0.00086 0.00022 0.00004
Br15 0.00022 -0.00069 0.00087
Br16 0.00067 -0.00070 -0.00027
Br17 -0.00032 0.00043 0.00075
Br18 -0.00038 0.00023 -0.00049
Br19 -0.00233 -0.00302 -0.00003
Br20 0.00176 0.00143 -0.00049
Br21 0.00001 0.00057 -0.00021
Br22 -0.00077 0.00024 -0.00065
Br23 -0.00178 -0.00319 -0.00062
Br24 -0.00235 -0.00133 0.00454
Br25 0.00042 -0.00019 0.00024
Br26 0.00076 -0.00051 0.00067
Br27 0.00034 0.00017 0.00030
Br28 -0.00056 0.00068 -0.00005
Br29 0.00102 -0.00043 0.00040
Br30 0.00119 -0.00127 0.00050
Br31 -0.00082 0.00089 0.00023
Br32 -0.00064 0.00115 -0.00070
Br33 -0.00032 0.00071 -0.00085
Br34 -0.00086 0.00021 -0.00131
Br35 -0.00042 0.00027 -0.00041
Br36 -0.00196 0.00028 0.00009
Br37 0.00082 0.00049 0.00009
Br38 0.00048 -0.00032 -0.00030
Br39 -0.00042 -0.00188 0.00108
Br40 0.00019 -0.00028 0.00086
Br41 0.00042 -0.00080 -0.00002
Br42 -0.00077 0.00098 -0.00010
Y1 -0.00066 0.00026 0.00001
Y2 0.00031 -0.00025 -0.00018
Y3 -0.00013 0.00112 -0.00050
Y4 0.00175 0.00259 0.00074
Y5 0.00027 0.00018 -0.00040
Y6 -0.00960 -0.02065 0.00480
Y7 -0.00041 -0.00089 0.00053
Y8 -0.00105 -0.00173 -0.00129
Y9 0.00229 0.00163 -0.00263
Y10 0.00020 0.00057 0.00142
Y11 0.00036 -0.00001 -0.00015
Y12 0.00076 -0.00008 0.00065
Ag1 -0.00903 -0.00070 -0.01423
Ag2 -0.00035 0.00017 0.00013
Au1 -0.00026 -0.00018 0.00123
Au2 -0.00189 -0.00035 -0.00050

Br1 moved by 0.00371 0.01453 -0.00002
K1 0.00001 0.00006 -0.00065
K2 -0.00025 -0.00090 0.00037
Br1 -0.03240 -0.08729 0.02041
Br2 0.00492 0.00300 -0.00018
Br3 -0.00408 0.00498 0.00076
Br4 0.00355 0.00059 -0.00068
Br5 -0.00038 0.00167 -0.00138
Br6 -0.00092 0.00084 0.00033
Br7 -0.00019 0.00083 -0.00087
Br8 -0.00025 0.00028 0.00007
Br9 0.00071 -0.00019 0.00065
Br10 0.00067 0.00038 0.00094
Br11 0.00070 -0.00025 0.00073
Br12 0.00066 0.00008 0.00090
Br13 0.00130 -0.00015 -0.00001
Br14 -0.00020 0.00298 -0.00017
Br15 0.00021 -0.00016 0.00099
Br16 0.00053 -0.00049 -0.00038
Br17 -0.00063 0.00045 -0.00061
Br18 -0.00027 0.00050 -0.00045
Br19 0.00351 0.00826 -0.00151
Br20 -0.00218 -0.00113 -0.00483
Br21 -0.00033 -0.00002 -0.00015
Br22 -0.00074 0.00019 -0.00064
Br23 0.00289 0.00223 0.00266
Br24 0.00320 -0.00130 -0.00358
Br25 0.00021 -0.00058 0.00008
Br26 0.00081 -0.00060 0.00080
Br27 0.00055 -0.00035 -0.00005
Br28 -0.00044 0.00060 -0.00046
Br29 0.00101 -0.00009 0.00043
Br30 0.00104 -0.00148 0.00090
Br31 -0.00078 0.00125 0.00022
Br32 -0.00084 0.00141 -0.00038
Br33 -0.00075 -0.00006 -0.00113
Br34 -0.00078 0.00025 -0.00107
Br35 0.00042 0.00099 -0.00007
Br36 0.00014 -0.00014 -0.00059
Br37 -0.00100 -0.00074 0.00279
Br38 0.00039 -0.00022 -0.00008
Br39 0.00066 -0.00061 0.00085
Br40 0.00138 -0.00067 -0.00045
Br41 0.00053 -0.00077 -0.00016
Br42 -0.00061 0.00059 -0.00024
Y1 -0.00054 -0.00024 -0.00007
Y2 0.00019 -0.00209 -0.00056
Y3 -0.00037 -0.00108 -0.00099
Y4 -0.00292 -0.00419 -0.00142
Y5 0.00110 0.00075 -0.00141
Y6 0.02601 0.06657 -0.01925
Y7 -0.00094 -0.00071 0.00069
Y8 0.00125 0.00225 0.00285
Y9 -0.00344 -0.00037 0.00104
Y10 0.00017 0.00008 -0.00054
Y11 -0.00090 0.00148 0.00103
Y12 0.00105 0.00016 0.00103
Ag1 0.00026 0.00175 0.00112
Ag2 -0.00032 -0.00006 0.00010
Au1 -0.00018 -0.00023 0.00122
Au2 -0.00236 0.00173 0.00109

Br1 moved by -0.00371 -0.01453 0.00002
K1 0.00070 0.00070 0.00067
K2 -0.00015 -0.00053 0.00034
Br1 0.03509 0.09180 -0.02088
Br2 -0.00442 -0.00560 0.00065
Br3 0.00236 -0.00393 -0.00161
Br4 -0.00314 0.00120 -0.00008
Br5 -0.00037 0.00051 -0.00027
Br6 -0.00065 -0.00016 -0.00062
Br7 -0.00014 0.00074 -0.00096
Br8 -0.00017 -0.00013 -0.00028
Br9 0.00057 -0.00084 0.00083
Br10 0.00027 -0.00071 -0.00020
Br11 0.00063 -0.00036 0.00075
Br12 0.00094 -0.00061 0.00071
Br13 0.00028 -0.00173 0.00048
Br14 -0.00051 -0.00201 0.00000
Br15 0.00011 -0.00103 0.00088
Br16 0.00083 -0.00085 -0.00017
Br17 -0.00038 0.00053 0.00006
Br18 -0.00041 0.00005 -0.00047
Br19 -0.00413 -0.00771 0.00041
Br20 0.00028 0.00041 0.00467
Br21 0.00034 0.00107 -0.00021
Br22 -0.00069 0.00024 -0.00073
Br23 -0.00318 -0.00354 -0.00208
Br24 -0.00259 0.00100 0.00407
Br25 0.00074 0.00016 0.00041
Br26 0.00081 -0.00045 0.00051
Br27 0.00027 0.00043 0.00030
Br28 -0.00074 0.00086 -0.00002
Br29 0.00080 -0.00077 0.00036
Br30 0.00144 -0.00104 -0.00065
Br31 -0.00104 0.00060 0.00032
Br32 -0.00012 0.00073 -0.00112
Br33 -0.00025 0.00112 -0.00092
Br34 -0.00098 0.00021 -0.00147
Br35 -0.00061 0.00012 -0.00035
Br36 -0.00079 0.00017 0.00065
Br37 0.00115 0.00080 -0.00205
Br38 0.00052 -0.00039 -0.00038
Br39 -0.00049 -0.00244 0.00122
Br40 0.00009 -0.00017 0.00109
Br41 0.00044 -0.00089 0.00008
Br42 -0.00083 0.00112 0.00000
Y1 -0.00104 0.00059 -0.00004
Y2 0.00088 0.00104 -0.00023
Y3 -0.00115 0.00249 -0.00020
Y4 0.00359 0.00475 0.00180
Y5 -0.00080 -0.00034 0.00056
Y6 -0.02596 -0.07279 0.02013
Y7 -0.00040 -0.00110 0.00065
Y8 0.00026 -0.00435 -0.00148
Y9 0.00298 0.00116 -0.00228
Y10 0.00066 0.00094 0.00250
Y11 0.00009 -0.00096 -0.00141
Y12 0.00051 -0.00014 0.00008
Ag1 0.00019 0.00136 -0.00320
Ag2 -0.00039 0.00042 0.00021
Au1 -0.00020 0.00018 0.00151
Au2 -0.00109 -0.00189 -0.00252

Br1 moved by 0.00168 0.00171 0.01481
K1 0.00021 0.00027 -0.00019
K2 -0.00022 -0.00067 0.00002
Br1 -0.01198 0.00931 -0.03146
Br2 0.00303 0.00106 -0.00038
Br3 -0.00109 0.00264 -0.00240
Br4 0.00361 0.00130 -0.00125
Br5 -0.00023 0.00076 -0.00014
Br6 -0.00078 0.00037 -0.00030
Br7 -0.00016 0.00071 -0.00064
Br8 -0.00025 0.00009 -0.00022
Br9 0.00072 -0.00056 0.00104
Br10 0.00049 -0.00008 0.00026
Br11 0.00067 -0.00038 0.00100
Br12 0.00094 -0.00028 0.00063
Br13 0.00101 -0.00085 0.00001
Br14 -0.00006 0.00082 -0.00027
Br15 0.00026 -0.00044 0.00112
Br16 0.00087 -0.00076 0.00018
Br17 -0.00023 0.00069 -0.00094
Br18 -0.00035 0.00024 -0.00032
Br19 -0.00050 0.00010 -0.00049
Br20 -0.00347 -0.00503 0.00472
Br21 -0.00025 0.00036 -0.00012
Br22 -0.00088 0.00039 -0.00009
Br23 0.00078 0.00143 -0.00061
Br24 -0.00113 -0.00117 0.00041
Br25 0.00036 -0.00037 0.00042
Br26 0.00061 -0.00035 0.00133
Br27 -0.00014 -0.00009 0.00054
Br28 -0.00117 0.00048 0.00029
Br29 0.00110 -0.00025 0.00052
Br30 0.00033 -0.00098 0.00177
Br31 -0.00093 0.00109 0.00048
Br32 -0.00111 0.00173 -0.00024
Br33 -0.00031 0.00062 -0.00044
Br34 -0.00079 0.00037 -0.00061
Br35 0.00006 0.00071 -0.00046
Br36 0.00063 -0.00021 -0.00025
Br37 -0.00105 0.00074 0.00389
Br38 0.00047 -0.00006 0.00048
Br39 0.00028 -0.00126 0.00067
Br40 0.00065 -0.00053 -0.00010
Br41 0.00040 -0.00089 0.00010
Br42 -0.00079 0.00071 -0.00003
Y1 -0.00089 0.00046 -0.00043
Y2 0.00060 -0.00044 -0.00058
Y3 -0.00113 0.00040 0.00020
Y4 0.00004 -0.00068 0.00154
Y5 0.00189 -0.00008 -0.00220
Y6 -0.00330 -0.01256 0.00826
Y7 -0.00009 -0.00086 -0.00065
Y8 0.00302 -0.00114 -0.00143
Y9 -0.00154 0.00008 0.00196
Y10 -0.00036 -0.00028 -0.00098
Y11 -0.00048 0.00050 -0.00048
Y12 0.00052 0.00001 -0.00072
Ag1 0.01418 0.00468 0.01642
Ag2 -0.00038 0.00006 -0.00046
Au1 -0.00028 -0.00056 0.00103
Au2 -0.00138 -0.00133 0.00063

Br1 moved by -0.00168 -0.00171 -0.01481
K1 0.00051 0.00049 0.00022
K2 -0.00018 -0.00077 0.00070
Br1 0.01185 -0.00982 0.03194
Br2 -0.00257 -0.00369 0.00084
Br3 -0.00069 -0.00154 0.00161
Br4 -0.00313 0.00051 0.00047
Br5 -0.00052 0.00144 -0.00152
Br6 -0.00079 0.00032 0.00004
Br7 -0.00017 0.00086 -0.00120
Br8 -0.00016 0.00006 0.00001
Br9 0.00055 -0.00046 0.00044
Br10 0.00045 -0.00025 0.00049
Br11 0.00066 -0.00023 0.00048
Br12 0.00065 -0.00026 0.00098
Br13 0.00058 -0.00104 0.00046
Br14 -0.00062 0.00010 0.00009
Br15 0.00007 -0.00075 0.00075
Br16 0.00050 -0.00058 -0.00073
Br17 -0.00077 0.00030 0.00038
Br18 -0.00034 0.00031 -0.00061
Br19 -0.00003 0.00065 -0.00062
Br20 0.00151 0.00417 -0.00483
Br21 0.00026 0.00069 -0.00023
Br22 -0.00054 0.00004 -0.00128
Br23 -0.00105 -0.00273 0.00124
Br24 0.00175 0.00083 0.00004
Br25 0.00059 -0.00005 0.00006
Br26 0.00102 -0.00071 -0.00004
Br27 0.00097 0.00016 -0.00029
Br28 -0.00001 0.00098 -0.00078
Br29 0.00070 -0.00061 0.00027
Br30 0.00219 -0.00156 -0.00159
Br31 -0.00089 0.00076 0.00006
Br32 0.00015 0.00039 -0.00127
Br33 -0.00069 0.00044 -0.00161
Br34 -0.00097 0.00008 -0.00193
Br35 -0.00025 0.00041 0.00005
Br36 -0.00130 0.00025 0.00031
Br37 0.00115 -0.00066 -0.00306
Br38 0.00045 -0.00055 -0.00094
Br39 -0.00010 -0.00179 0.00141
Br40 0.00082 -0.00030 0.00075
Br41 0.00058 -0.00076 -0.00018
Br42 -0.00065 0.00100 -0.00021
Y1 -0.00069 -0.00010 0.00034
Y2 0.00047 -0.00062 -0.00023
Y3 -0.00042 0.00100 -0.00138
Y4 0.00059 0.00122 -0.00125
Y5 -0.00162 0.00050 0.00137
Y6 0.00523 0.01099 -0.00922
Y7 -0.00125 -0.00095 0.00200
Y8 -0.00149 -0.00095 0.00282
Y9 0.00110 0.00067 -0.00322
Y10 0.00117 0.00130 0.00294
Y11 -0.00033 0.00003 0.00011
Y12 0.00104 0.00001 0.00185
Ag1 -0.01277 -0.00130 -0.01773
Ag2 -0.00033 0.00031 0.00077
Au1 -0.00010 0.00052 0.00170
Au2 -0.00211 0.00125 -0.00201

Br2 moved by 0.01500 0.00001 0.00001
K1 0.00577 -0.00003 0.00609
K2 0.00003 -0.00060 0.00058
Br1 0.00370 0.00401 0.00263
Br2 -0.06610 0.02741 0.02259
Br3 -0.00119 0.00079 -0.00028
Br4 -0.00216 -0.00345 0.00114
Br5 -0.00028 0.00124 -0.00091
Br6 -0.00029 -0.00028 0.00124
Br7 -0.00013 0.00085 -0.00088
Br8 0.00005 0.00035 0.00041
Br9 0.00076 -0.00045 0.00072
Br10 0.00077 -0.00020 0.00053
Br11 0.00072 -0.00019 0.00080
Br12 0.00109 0.00038 0.00142
Br13 0.00150 -0.00073 0.00003
Br14 0.00252 -0.00022 -0.00021
Br15 0.00069 -0.00082 -0.00119
Br16 0.00053 -0.00059 -0.00025
Br17 -0.00066 0.00097 -0.00286
Br18 -0.00038 0.00039 -0.00034
Br19 0.00013 -0.00028 -0.00022
Br20 -0.00093 -0.00042 -0.00032
Br21 -0.00032 0.00013 -0.00044
Br22 -0.00070 0.00014 -0.00083
Br23 0.00018 -0.00063 0.00064
Br24 0.00079 -0.00032 0.00018
Br25 0.00017 -0.00050 -0.00020
Br26 0.00068 -0.00053 0.00041
Br27 0.00061 -0.00005 0.00008
Br28 -0.00039 0.00075 -0.00034
Br29 0.00090 -0.00047 0.00051
Br30 0.00114 -0.00129 0.00019
Br31 -0.00103 0.00105 0.00026
Br32 -0.00065 0.00113 -0.00075
Br33 -0.00027 0.00078 -0.00117
Br34 -0.00076 0.00012 -0.00179
Br35 0.00480 0.00152 0.00144
Br36 0.00420 -0.00231 -0.00437
Br37 0.00075 0.00032 0.00000
Br38 0.00072 -0.00045 -0.00074
Br39 0.00476 0.00166 -0.00061
Br40 -0.00057 -0.00076 -0.00199
Br41 0.00087 -0.00069 -0.00049
Br42 -0.00028 0.00086 -0.00069
Y1 -0.00077 -0.00014 -0.00046
Y2 0.00017 -0.00081 -0.00101
Y3 -0.00406 -0.00203 -0.00163
Y4 -0.00114 0.00109 -0.00053
Y5 0.00070 0.00055 0.00000
Y6 0.00022 -0.00233 -0.00010
Y7 -0.00074 -0.00094 0.00079
Y8 -0.00002 -0.00147 0.00073
Y9 0.04593 -0.02333 -0.02348
Y10 -0.00080 0.00029 0.00254
Y11 0.00018 0.00111 0.00264
Y12 0.00003 -0.00013 0.00143
Ag1 0.00068 -0.00025 -0.00172
Ag2 -0.00032 0.00011 0.00023
Au1 -0.00006 -0.00004 0.00128
Au2 -0.00168 -0.00023 -0.00072

Br2 moved by -0.01500 -0.00001 -0.00001
K1 -0.00502 0.00079 -0.00589
K2 -0.00043 -0.00083 0.00014
Br1 -0.00266 -0.00403 -0.00140
Br2 0.06447 -0.02855 -0.02079
Br3 -0.00058 0.00033 -0.00055
Br4 0.00254 0.00529 -0.00188
Br5 -0.00047 0.00095 -0.00073
Br6 -0.00126 0.00097 -0.00152
Br7 -0.00020 0.00072 -0.00096
Br8 -0.00047 -0.00020 -0.00061
Br9 0.00052 -0.00058 0.00076
Br10 0.00018 -0.00014 0.00022
Br11 0.00061 -0.00042 0.00068
Br12 0.00050 -0.00090 0.00019
Br13 0.00009 -0.00116 0.00043
Br14 -0.00330 0.00118 0.00002
Br15 -0.00036 -0.00036 0.00308
Br16 0.00083 -0.00075 -0.00030
Br17 -0.00034 0.00003 0.00228
Br18 -0.00031 0.00016 -0.00059
Br19 -0.00069 0.00096 -0.00089
Br20 -0.00100 -0.00034 0.00015
Br21 0.00033 0.00092 0.00008
Br22 -0.00073 0.00029 -0.00055
Br23 -0.00043 -0.00065 -0.00003
Br24 -0.00016 -0.00001 0.00029
Br25 0.00078 0.00007 0.00069
Br26 0.00094 -0.00053 0.00089
Br27 0.00021 0.00012 0.00018
Br28 -0.00079 0.00072 -0.00015
Br29 0.00091 -0.00038 0.00028
Br30 0.00135 -0.00124 0.00005
Br31 -0.00080 0.00080 0.00028
Br32 -0.00031 0.00100 -0.00075
Br33 -0.00072 0.00028 -0.00088
Br34 -0.00100 0.00033 -0.00075
Br35 -0.00489 -0.00042 -0.00184
Br36 -0.00481 0.00233 0.00440
Br37 -0.00062 -0.00027 0.00077
Br38 0.00019 -0.00016 0.00028
Br39 -0.00452 -0.00466 0.00264
Br40 0.00200 -0.00006 0.00265
Br41 0.00011 -0.00096 0.00040
Br42 -0.00116 0.00085 0.00044
Y1 -0.00080 0.00050 0.00037
Y2 0.00089 -0.00025 0.00020
Y3 0.00255 0.00339 0.00044
Y4 0.00177 -0.00057 0.00087
Y5 -0.00041 -0.00014 -0.00085
Y6 0.00163 0.00052 -0.00060
Y7 -0.00059 -0.00087 0.00056
Y8 0.00154 -0.00061 0.00063
Y9 -0.04442 0.02257 0.02075
Y10 0.00161 0.00074 -0.00059
Y11 -0.00097 -0.00058 -0.00299
Y12 0.00153 0.00015 -0.00031
Ag1 -0.00034 0.00329 -0.00053
Ag2 -0.00040 0.00026 0.00008
Au1 -0.00032 -0.00001 0.00144
Au2 -0.00179 0.00013 -0.00065

Br2 moved by 0.00371 0.01453 -0.00002
K1 0.00078 0.00104 0.00011
K2 -0.00019 -0.00078 0.00017
Br1 0.00439 0.00447 0.00266
Br2 0.01135 -0.04914 -0.00347
Br3 -0.00108 0.00074 -0.00040
Br4 -0.00698 0.00843 0.00222
Br5 -0.00051 0.00085 -0.00088
Br6 -0.00182 0.00139 -0.00230
Br7 -0.00001 0.00100 -0.00079
Br8 0.00001 0.00013 0.00021
Br9 0.00048 -0.00065 0.00063
Br10 0.00036 -0.00010 0.00022
Br11 0.00084 0.00006 0.00074
Br12 0.00210 0.00067 0.00185
Br13 0.00085 -0.00044 0.00016
Br14 -0.00026 0.00072 -0.00008
Br15 -0.00058 -0.00122 0.00239
Br16 0.00060 -0.00048 -0.00013
Br17 -0.00017 0.00075 -0.00433
Br18 -0.00026 0.00034 -0.00023
Br19 -0.00053 0.00224 -0.00082
Br20 -0.00095 -0.00024 -0.00042
Br21 0.00013 0.00059 0.00000
Br22 -0.00075 0.00029 -0.00066
Br23 0.00016 0.00005 0.00030
Br24 0.00025 0.00001 0.00006
Br25 0.00055 -0.00015 0.00041
Br26 0.00076 -0.00040 0.00058
Br27 0.00049 0.00009 0.00006
Br28 -0.00057 0.00090 -0.00033
Br29 0.00093 -0.00027 0.00026
Br30 0.00122 -0.00117 0.00013
Br31 -0.00081 0.00086 0.00020
Br32 -0.00050 0.00128 -0.00073
Br33 -0.00042 0.00048 -0.00110
Br34 -0.00086 0.00004 -0.00132
Br35 0.00044 -0.00066 -0.00042
Br36 -0.00139 0.00089 0.00134
Br37 0.00048 -0.00002 -0.00007
Br38 0.00051 -0.00047 -0.00025
Br39 0.00394 -0.00120 -0.00048
Br40 0.00034 -0.00041 0.00158
Br41 0.00040 -0.00104 0.00008
Br42 -0.00090 0.00077 0.00010
Y1 -0.00141 -0.00070 -0.00128
Y2 0.00094 -0.00008 0.00062
Y3 -0.00261 0.00030 -0.00153
Y4 0.00108 -0.00102 0.00045
Y5 0.00003 -0.00017 -0.00059
Y6 0.00008 -0.00412 0.00037
Y7 -0.00057 -0.00125 0.00075
Y8 0.00059 -0.00126 0.00110
Y9 -0.01543 0.01687 0.00829
Y10 -0.00022 0.00270 0.00129
Y11 -0.00034 0.00028 -0.00123
Y12 0.00088 0.00037 0.00045
Ag1 0.00644 0.01823 -0.00687
Ag2 -0.00039 0.00012 0.00015
Au1 -0.00018 -0.00017 0.00139
Au2 -0.00169 -0.00033 -0.00064

Br2 moved by -0.00371 -0.01453 0.00002
K1 -0.00010 -0.00028 -0.00014
K2 -0.00022 -0.00065 0.00054
Br1 -0.00342 -0.00452 -0.00148
Br2 -0.01051 0.04780 0.00351
Br3 -0.00070 0.00038 -0.00043
Br4 0.00761 -0.00678 -0.00304
Br5 -0.00025 0.00133 -0.00076
Br6 0.00024 -0.00069 0.00199
Br7 -0.00031 0.00057 -0.00104
Br8 -0.00042 0.00002 -0.00043
Br9 0.00079 -0.00038 0.00085
Br10 0.00058 -0.00023 0.00052
Br11 0.00049 -0.00067 0.00074
Br12 -0.00046 -0.00118 -0.00022
Br13 0.00074 -0.00145 0.00030
Br14 -0.00042 0.00020 -0.00010
Br15 0.00090 0.00002 -0.00051
Br16 0.00076 -0.00086 -0.00042
Br17 -0.00083 0.00021 0.00384
Br18 -0.00043 0.00021 -0.00070
Br19 -0.00005 -0.00150 -0.00029
Br20 -0.00097 -0.00052 0.00025
Br21 -0.00012 0.00047 -0.00035
Br22 -0.00067 0.00014 -0.00072
Br23 -0.00041 -0.00133 0.00032
Br24 0.00038 -0.00034 0.00041
Br25 0.00040 -0.00027 0.00008
Br26 0.00086 -0.00066 0.00073
Br27 0.00034 -0.00002 0.00019
Br28 -0.00061 0.00057 -0.00016
Br29 0.00088 -0.00059 0.00053
Br30 0.00127 -0.00137 0.00011
Br31 -0.00102 0.00099 0.00035
Br32 -0.00046 0.00086 -0.00077
Br33 -0.00058 0.00057 -0.00095
Br34 -0.00091 0.00042 -0.00122
Br35 -0.00065 0.00176 -0.00001
Br36 0.00069 -0.00085 -0.00125
Br37 -0.00035 0.00008 0.00083
Br38 0.00040 -0.00014 -0.00021
Br39 -0.00372 -0.00185 0.00253
Br40 0.00111 -0.00042 -0.00092
Br41 0.00057 -0.00062 -0.00016
Br42 -0.00055 0.00094 -0.00034
Y1 -0.00018 0.00105 0.00116
Y2 0.00014 -0.00097 -0.00142
Y3 0.00106 0.00111 0.00035
Y4 -0.00043 0.00156 -0.00011
Y5 0.00026 0.00058 -0.00026
Y6 0.00175 0.00229 -0.00108
Y7 -0.00077 -0.00056 0.00059
Y8 0.00092 -0.00084 0.00026
Y9 0.01509 -0.01586 -0.00956
Y10 0.00105 -0.00168 0.00066
Y11 -0.00046 0.00023 0.00084
Y12 0.00069 -0.00035 0.00066
Ag1 -0.00667 -0.01655 0.00516
Ag2 -0.00033 0.00024 0.00016
Au1 -0.00021 0.00013 0.00135
Au2 -0.00178 0.00023 -0.00073

Br2 moved by 0.00168 0.00171 0.01481
K1 0.00635 -0.00035 0.01118
K2 -0.00027 -0.00098 -0.00020
Br1 0.00107 0.00050 0.00049
Br2 0.01713 -0.01380 -0.03814
Br3 -0.00077 0.00053 -0.00053
Br4 0.00083 0.00300 -0.00294
Br5 -0.00031 0.00108 -0.00054
Br6 0.00032 -0.00135 0.00215
Br7 -0.00006 0.00086 -0.00070
Br8 -0.00020 -0.00003 -0.00050
Br9 0.00070 -0.00053 0.00108
Br10 0.00048 -0.00017 0.00029
Br11 0.00077 -0.00021 0.00084
Br12 0.00178 0.00025 0.00090
Br13 0.00082 -0.00092 0.00000
Br14 -0.00005 0.00052 -0.00024
Br15 -0.00142 -0.00001 0.00444
Br16 0.00067 -0.00055 -0.00005
Br17 -0.00107 -0.00038 0.00308
Br18 0.00008 0.00090 -0.00003
Br19 -0.00047 0.00068 -0.00097
Br20 -0.00101 -0.00043 -0.00041
Br21 0.00025 0.00101 0.00008
Br22 -0.00072 0.00036 -0.00030
Br23 -0.00020 -0.00059 0.00001
Br24 0.00022 -0.00024 -0.00015
Br25 0.00074 0.00019 0.00090
Br26 0.00090 -0.00047 0.00114
Br27 0.00040 -0.00016 0.00020
Br28 -0.00069 0.00069 -0.00018
Br29 0.00092 -0.00054 0.00053
Br30 0.00123 -0.00117 0.00013
Br31 -0.00099 0.00088 0.00060
Br32 -0.00043 0.00106 -0.00068
Br33 -0.00081 0.00020 -0.00086
Br34 -0.00106 0.00039 -0.00050
Br35 0.00090 0.00007 -0.00202
Br36 -0.00266 0.00136 0.00278
Br37 -0.00029 -0.00027 0.00052
Br38 0.00021 -0.00011 0.00058
Br39 -0.00281 -0.00334 0.00057
Br40 -0.00139 0.00164 0.00479
Br41 0.00000 -0.00102 0.00046
Br42 -0.00138 0.00087 0.00057
Y1 -0.00133 -0.00048 -0.00051
Y2 0.00020 -0.00047 -0.00128
Y3 -0.00061 0.00072 0.00201
Y4 0.00028 0.00024 0.00135
Y5 -0.00013 -0.00031 -0.00131
Y6 0.00095 -0.00117 0.00066
Y7 -0.00067 -0.00079 0.00001
Y8 0.00108 -0.00042 0.00108
Y9 -0.01866 0.01189 0.01491
Y10 0.00222 0.00082 -0.00081
Y11 0.00099 -0.00112 -0.00294
Y12 0.00132 0.00000 -0.00101
Ag1 -0.00105 0.00155 -0.00096
Ag2 -0.00030 0.00023 -0.00021
Au1 -0.00024 0.00002 0.00132
Au2 -0.00173 -0.00011 -0.00064

Br2 moved by -0.00168 -0.00171 -0.01481
K1 -0.00523 0.00108 -0.01050
K2 -0.00014 -0.00046 0.00091
Br1 0.00000 -0.00047 0.00077
Br2 -0.01751 0.01119 0.03794
Br3 -0.00100 0.00058 -0.00030
Br4 -0.00041 -0.00113 0.00218
Br5 -0.00044 0.00110 -0.00109
Br6 -0.00191 0.00210 -0.00249
Br7 -0.00026 0.00071 -0.00114
Br8 -0.00021 0.00018 0.00028
Br9 0.00058 -0.00050 0.00040
Br10 0.00045 -0.00016 0.00046
Br11 0.00056 -0.00040 0.00064
Br12 -0.00018 -0.00077 0.00071
Br13 0.00077 -0.00097 0.00046
Br14 -0.00064 0.00041 0.00006
Br15 0.00169 -0.00115 -0.00246
Br16 0.00069 -0.00079 -0.00049
Br17 0.00005 0.00135 -0.00361
Br18 -0.00075 -0.00034 -0.00090
Br19 -0.00009 0.00000 -0.00014
Br20 -0.00092 -0.00034 0.00024
Br21 -0.00024 0.00004 -0.00043
Br22 -0.00071 0.00008 -0.00108
Br23 -0.00005 -0.00069 0.00061
Br24 0.00040 -0.00010 0.00061
Br25 0.00021 -0.00062 -0.00041
Br26 0.00072 -0.00059 0.00017
Br27 0.00043 0.00023 0.00006
Br28 -0.00049 0.00078 -0.00031
Br29 0.00088 -0.00032 0.00026
Br30 0.00127 -0.00136 0.00011
Br31 -0.00083 0.00097 -0.00005
Br32 -0.00053 0.00107 -0.00082
Br33 -0.00019 0.00085 -0.00119
Br34 -0.00071 0.00006 -0.00204
Br35 -0.00110 0.00105 0.00160
Br36 0.00198 -0.00132 -0.00271
Br37 0.00042 0.00032 0.00023
Br38 0.00070 -0.00049 -0.00103
Br39 0.00299 0.00030 0.00152
Br40 0.00291 -0.00253 -0.00425
Br41 0.00098 -0.00063 -0.00054
Br42 -0.00005 0.00084 -0.00081
Y1 -0.00026 0.00082 0.00041
Y2 0.00087 -0.00058 0.00047
Y3 -0.00093 0.00068 -0.00318
Y4 0.00036 0.00031 -0.00102
Y5 0.00043 0.00072 0.00045
Y6 0.00089 -0.00066 -0.00134
Y7 -0.00066 -0.00103 0.00134
Y8 0.00044 -0.00167 0.00029
Y9 0.01869 -0.01134 -0.01611
Y10 -0.00138 0.00021 0.00276
Y11 -0.00182 0.00165 0.00257
Y12 0.00024 0.00002 0.00211
Ag1 0.00137 0.00163 -0.00136
Ag2 -0.00042 0.00013 0.00052
Au1 -0.00014 -0.00007 0.00141
Au2 -0.00174 0.00001 -0.00073

Br3 moved by 0.01500 0.00001 0.00001
K1 0.00042 0.00046 -0.00001
K2 -0.00014 -0.00076 0.00050
Br1 -0.00073 -0.00299 0.00090
Br2 -0.00009 -0.00144 0.00039
Br3 -0.05454 0.03771 -0.00072
Br4 0.00040 0.00125 -0.00018
Br5 -0.00039 0.00116 -0.00079
Br6 -0.00039 0.00118 0.00053
Br7 -0.00009 0.00086 -0.00107
Br8 -0.00002 0.00006 -0.00001
Br9 0.00062 -0.00051 0.00072
Br10 0.00058 0.00006 0.00080
Br11 0.00071 -0.00018 0.00055
Br12 0.00105 -0.00052 0.00139
Br13 0.00346 -0.00144 0.00046
Br14 0.00004 0.00060 -0.00017
Br15 0.00012 -0.00056 0.00081
Br16 0.00062 -0.00063 -0.00044
Br17 -0.00057 0.00041 -0.00036
Br18 -0.00033 0.00027 -0.00048
Br19 0.00392 0.00305 -0.00312
Br20 -0.00180 -0.00058 -0.00163
Br21 0.00072 0.00100 -0.00037
Br22 -0.00055 0.00013 -0.00108
Br23 0.00443 0.00009 0.00163
Br24 0.00396 -0.00169 -0.00380
Br25 0.00046 -0.00005 0.00016
Br26 0.00094 -0.00057 0.00026
Br27 0.00074 0.00004 -0.00033
Br28 -0.00034 0.00086 -0.00060
Br29 0.00063 -0.00057 0.00039
Br30 -0.00368 -0.00025 -0.00080
Br31 -0.00105 0.00082 0.00025
Br32 -0.00019 0.00065 -0.00167
Br33 -0.00071 0.00035 -0.00144
Br34 -0.00100 0.00027 -0.00166
Br35 0.00002 0.00042 0.00004
Br36 -0.00005 -0.00013 0.00017
Br37 -0.00012 -0.00023 0.00012
Br38 0.00046 -0.00039 -0.00042
Br39 0.00069 -0.00333 0.00150
Br40 0.00075 -0.00041 0.00042
Br41 0.00059 -0.00084 -0.00008
Br42 -0.00070 0.00085 -0.00013
Y1 -0.00097 -0.00005 -0.00008
Y2 0.00080 -0.00045 -0.00067
Y3 -0.00160 0.00086 -0.00129
Y4 -0.00135 -0.00186 -0.00057
Y5 -0.00082 -0.00026 0.00129
Y6 0.03362 -0.02238 -0.01227
Y7 -0.00116 -0.00104 0.00152
Y8 0.00139 -0.00044 0.00305
Y9 -0.00006 0.00087 -0.00110
Y10 0.00063 0.00079 0.00163
Y11 -0.00081 -0.00016 -0.00033
Y12 0.00084 -0.00007 0.00080
Ag1 0.00077 0.00161 -0.00106
Ag2 -0.00030 0.00031 0.00049
Au1 0.00012 0.00030 0.00177
Au2 0.01007 -0.01249 0.01620

Br3 moved by -0.01500 -0.00001 -0.00001
K1 0.00030 0.00030 0.00003
K2 -0.00026 -0.00067 0.00021
Br1 0.00182 0.00300 0.00032
Br2 0.00052 -0.00121 0.00006
Br3 0.05400 -0.03753 -0.00162
Br4 0.00007 0.00058 -0.00060
Br5 -0.00036 0.00102 -0.00085
Br6 -0.00117 -0.00051 -0.00081
Br7 -0.00023 0.00071 -0.00076
Br8 -0.00039 0.00009 -0.00020
Br9 0.00066 -0.00052 0.00077
Br10 0.00036 -0.00040 -0.00005
Br11 0.00062 -0.00043 0.00093
Br12 0.00056 -0.00002 0.00023
Br13 -0.00176 -0.00047 0.00002
Br14 -0.00072 0.00033 -0.00001
Br15 0.00021 -0.00062 0.00106
Br16 0.00074 -0.00071 -0.00010
Br17 -0.00044 0.00059 -0.00019
Br18 -0.00035 0.00028 -0.00044
Br19 -0.00453 -0.00241 0.00209
Br20 -0.00013 -0.00019 0.00146
Br21 -0.00073 0.00005 0.00001
Br22 -0.00088 0.00031 -0.00029
Br23 -0.00477 -0.00135 -0.00105
Br24 -0.00338 0.00136 0.00430
Br25 0.00048 -0.00038 0.00032
Br26 0.00068 -0.00048 0.00105
Br27 0.00009 0.00003 0.00058
Br28 -0.00084 0.00060 0.00012
Br29 0.00118 -0.00029 0.00041
Br30 0.00617 -0.00227 0.00104
Br31 -0.00078 0.00103 0.00029
Br32 -0.00079 0.00150 0.00017
Br33 -0.00029 0.00070 -0.00061
Br34 -0.00076 0.00018 -0.00087
Br35 -0.00020 0.00070 -0.00046
Br36 -0.00061 0.00016 -0.00012
Br37 0.00026 0.00029 0.00063
Br38 0.00046 -0.00022 -0.00003
Br39 -0.00052 0.00026 0.00057
Br40 0.00070 -0.00043 0.00022
Br41 0.00039 -0.00082 0.00000
Br42 -0.00074 0.00085 -0.00011
Y1 -0.00062 0.00040 -0.00005
Y2 0.00026 -0.00061 -0.00014
Y3 0.00004 0.00053 0.00011
Y4 0.00195 0.00242 0.00090
Y5 0.00114 0.00067 -0.00215
Y6 -0.03325 0.02188 0.01248
Y7 -0.00017 -0.00077 -0.00020
Y8 0.00012 -0.00166 -0.00171
Y9 -0.00038 -0.00014 -0.00013
Y10 0.00019 0.00023 0.00031
Y11 0.00001 0.00069 -0.00002
Y12 0.00071 0.00009 0.00031
Ag1 -0.00046 0.00151 -0.00121
Ag2 -0.00042 0.00005 -0.00018
Au1 -0.00050 -0.00034 0.00097
Au2 -0.01325 0.01207 -0.01703

Br3 moved by 0.00371 0.01453 -0.00002
K1 0.00029 0.00022 0.00002
K2 -0.00025 -0.00077 0.00035
Br1 -0.00148 0.00419 0.00238
Br2 0.00037 -0.00123 0.00021
Br3 0.02246 -0.06234 0.05537
Br4 0.00059 0.00128 -0.00040
Br5 -0.00024 0.00131 -0.00077
Br6 0.00047 0.00127 0.00082
Br7 -0.00021 0.00071 -0.00093
Br8 -0.00022 0.00009 -0.00022
Br9 0.00075 -0.00037 0.00085
Br10 0.00056 -0.00016 0.00053
Br11 0.00058 -0.00041 0.00066
Br12 0.00040 0.00068 -0.00069
Br13 0.00068 -0.00065 0.00032
Br14 -0.00034 0.00074 -0.00012
Br15 0.00021 -0.00043 0.00087
Br16 0.00073 -0.00072 -0.00027
Br17 -0.00050 0.00054 -0.00025
Br18 -0.00032 0.00035 -0.00055
Br19 0.00310 0.00057 -0.00227
Br20 -0.00096 -0.00054 0.00088
Br21 0.00034 0.00058 -0.00027
Br22 -0.00067 0.00016 -0.00067
Br23 -0.00076 -0.00164 0.00016
Br24 -0.00103 0.00078 0.00193
Br25 0.00052 -0.00023 0.00028
Br26 0.00090 -0.00071 0.00058
Br27 0.00029 0.00000 0.00030
Br28 -0.00064 0.00059 -0.00015
Br29 0.00095 -0.00044 0.00047
Br30 0.00039 -0.00244 -0.00642
Br31 -0.00092 0.00105 0.00036
Br32 -0.00061 0.00086 -0.00058
Br33 -0.00045 0.00056 -0.00091
Br34 -0.00103 0.00044 -0.00144
Br35 -0.00001 0.00081 -0.00028
Br36 -0.00039 0.00011 0.00002
Br37 0.00011 0.00007 0.00054
Br38 0.00041 -0.00025 -0.00018
Br39 -0.00080 0.00115 0.00106
Br40 0.00074 -0.00040 0.00033
Br41 0.00047 -0.00076 -0.00005
Br42 -0.00075 0.00091 -0.00011
Y1 -0.00069 0.00038 0.00035
Y2 0.00017 -0.00087 -0.00114
Y3 -0.00076 -0.00008 -0.00033
Y4 -0.00018 0.00037 -0.00054
Y5 -0.00040 0.00113 -0.00077
Y6 -0.01302 0.01227 0.00483
Y7 -0.00061 -0.00064 0.00064
Y8 0.00056 -0.00103 -0.00019
Y9 -0.00053 -0.00031 -0.00041
Y10 0.00041 0.00028 0.00096
Y11 -0.00039 0.00022 -0.00016
Y12 0.00092 -0.00028 0.00044
Ag1 -0.00042 0.00121 -0.00169
Ag2 -0.00035 0.00014 0.00002
Au1 -0.00028 -0.00004 0.00106
Au2 -0.00811 0.04179 -0.05479

Br3 moved by -0.00371 -0.01453 0.00002
K1 0.00043 0.00054 0.00001
K2 -0.00015 -0.00067 0.00036
Br1 0.00249 -0.00409 -0.00112
Br2 0.00007 -0.00142 0.00025
Br3 -0.02357 0.06338 -0.05446
Br4 -0.00012 0.00054 -0.00037
Br5 -0.00051 0.00087 -0.00088
Br6 -0.00209 -0.00062 -0.00113
Br7 -0.00012 0.00086 -0.00091
Br8 -0.00019 0.00007 0.00002
Br9 0.00053 -0.00066 0.00063
Br10 0.00038 -0.00017 0.00022
Br11 0.00075 -0.00019 0.00082
Br12 0.00122 -0.00123 0.00235
Br13 0.00091 -0.00124 0.00014
Br14 -0.00034 0.00019 -0.00006
Br15 0.00011 -0.00075 0.00101
Br16 0.00063 -0.00062 -0.00027
Br17 -0.00052 0.00044 -0.00030
Br18 -0.00036 0.00020 -0.00037
Br19 -0.00372 0.00010 0.00120
Br20 -0.00097 -0.00024 -0.00107
Br21 -0.00033 0.00047 -0.00009
Br22 -0.00075 0.00027 -0.00070
Br23 0.00054 0.00038 0.00045
Br24 0.00167 -0.00111 -0.00148
Br25 0.00043 -0.00020 0.00020
Br26 0.00072 -0.00035 0.00072
Br27 0.00054 0.00008 -0.00005
Br28 -0.00054 0.00087 -0.00033
Br29 0.00086 -0.00041 0.00033
Br30 0.00208 -0.00006 0.00652
Br31 -0.00090 0.00081 0.00018
Br32 -0.00036 0.00129 -0.00091
Br33 -0.00054 0.00050 -0.00114
Br34 -0.00074 0.00001 -0.00109
Br35 -0.00017 0.00030 -0.00014
Br36 -0.00026 -0.00008 0.00003
Br37 0.00003 -0.00001 0.00021
Br38 0.00050 -0.00036 -0.00027
Br39 0.00102 -0.00430 0.00101
Br40 0.00071 -0.00044 0.00031
Br41 0.00051 -0.00090 -0.00004
Br42 -0.00069 0.00080 -0.00013
Y1 -0.00090 -0.00004 -0.00048
Y2 0.00090 -0.00019 0.00036
Y3 -0.00081 0.00149 -0.00085
Y4 0.00082 0.00016 0.00088
Y5 0.00070 -0.00071 -0.00010
Y6 0.01471 -0.01426 -0.00546
Y7 -0.00072 -0.00117 0.00070
Y8 0.00096 -0.00106 0.00156
Y9 0.00009 0.00107 -0.00083
Y10 0.00042 0.00074 0.00099
Y11 -0.00041 0.00032 -0.00020
Y12 0.00064 0.00031 0.00067
Ag1 0.00073 0.00192 -0.00058
Ag2 -0.00037 0.00021 0.00029
Au1 -0.00010 0.00000 0.00168
Au2 0.00421 -0.04162 0.05173

Br3 moved by 0.00168 0.00171 0.01481
K1 0.00036 0.00039 -0.00016
K2 -0.00022 -0.00065 0.00000
Br1 0.00110 0.00121 -0.00138
Br2 0.00035 -0.00134 0.00011
Br3 -0.00181 0.05000 -0.10950
Br4 0.00046 0.00128 -0.00063
Br5 -0.00028 0.00100 -0.00082
Br6 0.00020 0.00090 -0.00028
Br7 -0.00013 0.00075 -0.00049
Br8 -0.00024 0.00015 0.00006
Br9 0.00072 -0.00049 0.00082
Br10 0.00039 -0.00031 -0.00026
Br11 0.00069 -0.00032 0.00107
Br12 0.00156 -0.00165 0.00344
Br13 0.00130 -0.00101 0.00007
Br14 -0.00034 0.00041 -0.00027
Br15 0.00016 -0.00068 0.00121
Br16 0.00068 -0.00059 0.00022
Br17 -0.00054 0.00070 0.00009
Br18 -0.00038 0.00018 -0.00015
Br19 -0.00438 -0.00144 -0.00044
Br20 -0.00275 0.00161 0.00384
Br21 -0.00093 -0.00002 0.00003
Br22 -0.00096 0.00036 -0.00001
Br23 0.00192 -0.00075 -0.00176
Br24 -0.00133 0.00075 0.00255
Br25 0.00003 -0.00051 0.00025
Br26 0.00044 -0.00040 0.00144
Br27 -0.00015 0.00005 0.00071
Br28 -0.00102 0.00059 0.00024
Br29 0.00134 -0.00004 0.00045
Br30 0.00080 -0.00615 0.00582
Br31 -0.00063 0.00128 0.00028
Br32 -0.00220 0.00234 0.00133
Br33 -0.00030 0.00080 -0.00040
Br34 -0.00053 0.00009 -0.00041
Br35 -0.00012 0.00058 -0.00033
Br36 -0.00038 -0.00017 -0.00051
Br37 0.00025 0.00038 0.00066
Br38 0.00050 -0.00017 0.00018
Br39 -0.00011 -0.00121 0.00079
Br40 0.00068 -0.00058 -0.00021
Br41 0.00046 -0.00085 -0.00005
Br42 -0.00065 0.00073 -0.00015
Y1 -0.00089 0.00007 -0.00124
Y2 0.00001 -0.00088 0.00007
Y3 -0.00098 0.00082 -0.00050
Y4 0.00097 0.00035 0.00311
Y5 0.00219 -0.00012 -0.00182
Y6 -0.00656 0.00424 0.00596
Y7 -0.00003 -0.00094 -0.00090
Y8 0.00183 -0.00220 -0.00174
Y9 -0.00034 0.00035 0.00041
Y10 0.00023 0.00000 -0.00034
Y11 -0.00011 0.00098 0.00062
Y12 0.00042 0.00027 0.00011
Ag1 -0.00006 0.00104 -0.00128
Ag2 -0.00033 -0.00015 -0.00046
Au1 0.00030 0.00054 0.00294
Au2 0.00935 -0.05156 0.08765

Br3 moved by -0.00168 -0.00171 -0.01481
K1 0.00036 0.00037 0.00018
K2 -0.00018 -0.00079 0.00071
Br1 -0.00003 -0.00121 0.00260
Br2 0.00009 -0.00131 0.00035
Br3 0.00081 -0.05279 0.11363
Br4 0.00001 0.00054 -0.00015
Br5 -0.00047 0.00119 -0.00082
Br6 -0.00179 -0.00023 0.00000
Br7 -0.00019 0.00082 -0.00134
Br8 -0.00017 0.00001 -0.00027
Br9 0.00056 -0.00053 0.00067
Br10 0.00055 -0.00002 0.00100
Br11 0.00064 -0.00029 0.00041
Br12 0.00007 0.00104 -0.00173
Br13 0.00029 -0.00088 0.00039
Br14 -0.00034 0.00051 0.00009
Br15 0.00016 -0.00051 0.00066
Br16 0.00068 -0.00075 -0.00076
Br17 -0.00048 0.00029 -0.00064
Br18 -0.00030 0.00037 -0.00077
Br19 0.00377 0.00210 -0.00069
Br20 0.00075 -0.00232 -0.00390
Br21 0.00094 0.00107 -0.00039
Br22 -0.00046 0.00008 -0.00136
Br23 -0.00218 -0.00052 0.00236
Br24 0.00197 -0.00109 -0.00209
Br25 0.00092 0.00008 0.00024
Br26 0.00118 -0.00066 -0.00013
Br27 0.00097 0.00002 -0.00045
Br28 -0.00016 0.00088 -0.00072
Br29 0.00046 -0.00082 0.00035
Br30 0.00168 0.00389 -0.00581
Br31 -0.00119 0.00058 0.00027
Br32 0.00126 -0.00023 -0.00287
Br33 -0.00070 0.00025 -0.00165
Br34 -0.00124 0.00037 -0.00213
Br35 -0.00007 0.00053 -0.00009
Br36 -0.00028 0.00020 0.00056
Br37 -0.00011 -0.00032 0.00009
Br38 0.00041 -0.00044 -0.00063
Br39 0.00027 -0.00182 0.00130
Br40 0.00078 -0.00026 0.00085
Br41 0.00052 -0.00081 -0.00003
Br42 -0.00079 0.00098 -0.00009
Y1 -0.00070 0.00028 0.00112
Y2 0.00106 -0.00019 -0.00087
Y3 -0.00057 0.00059 -0.00067
Y4 -0.00033 0.00018 -0.00275
Y5 -0.00188 0.00055 0.00095
Y6 0.00833 -0.00606 -0.00668
Y7 -0.00131 -0.00087 0.00223
Y8 -0.00028 0.00009 0.00309
Y9 -0.00011 0.00038 -0.00163
Y10 0.00059 0.00101 0.00228
Y11 -0.00070 -0.00045 -0.00099
Y12 0.00114 -0.00025 0.00100
Ag1 0.00037 0.00208 -0.00099
Ag2 -0.00038 0.00051 0.00076
Au1 -0.00070 -0.00061 -0.00025
Au2 -0.01348 0.05518 -0.09379

Br4 moved by 0.01500 0.00001 0.00001
K1 0.00121 0.00048 -0.00014
K2 -0.00016 -0.00068 0.00045
Br1 0.00692 0.00181 0.00306
Br2 -0.00212 -0.00822 0.00192
Br3 -0.00073 0.00087 -0.00025
Br4 -0.03759 0.00024 0.01518
Br5 -0.00031 0.00116 -0.00090
Br6 -0.00066 0.00035 -0.00005
Br7 -0.00018 0.00083 -0.00093
Br8 -0.00013 0.00042 0.00034
Br9 0.00069 -0.00049 0.00070
Br10 0.00060 -0.00016 0.00038
Br11 0.00066 -0.00029 0.00073
Br12 0.00052 -0.00003 0.00104
Br13 0.00129 -0.00107 0.00009
Br14 0.00010 0.00059 -0.00026
Br15 0.00019 -0.00083 0.00091
Br16 0.00057 -0.00059 -0.00029
Br17 0.00087 -0.00128 -0.00454
Br18 -0.00042 0.00029 -0.00044
Br19 0.00009 0.00053 -0.00040
Br20 0.00050 -0.00017 -0.00050
Br21 -0.00032 0.00021 -0.00061
Br22 -0.00075 0.00016 -0.00082
Br23 0.00019 -0.00038 0.00059
Br24 0.00407 -0.00086 0.00114
Br25 0.00020 -0.00039 -0.00012
Br26 0.00068 -0.00053 0.00046
Br27 0.00046 -0.00008 0.00011
Br28 -0.00048 0.00072 -0.00029
Br29 0.00093 -0.00039 0.00041
Br30 0.00112 -0.00126 0.00022
Br31 -0.00090 0.00098 0.00022
Br32 -0.00062 0.00112 -0.00073
Br33 -0.00016 0.00068 -0.00101
Br34 -0.00071 0.00004 -0.00164
Br35 0.00187 0.00428 0.00066
Br36 0.00214 0.00153 -0.00435
Br37 0.00046 0.00008 0.00058
Br38 0.00067 -0.00046 -0.00056
Br39 0.00131 0.00032 0.00105
Br40 -0.00047 -0.00098 -0.00017
Br41 0.00068 -0.00066 -0.00044
Br42 -0.00044 0.00083 -0.00048
Y1 -0.00055 -0.00020 -0.00024
Y2 0.00039 -0.00063 -0.00038
Y3 -0.00173 -0.00132 -0.00096
Y4 -0.00046 0.00018 0.00003
Y5 0.00078 0.00044 -0.00006
Y6 -0.00127 -0.00313 0.00029
Y7 -0.00051 -0.00086 0.00081
Y8 -0.00054 -0.00088 0.00015
Y9 0.00810 0.01081 -0.00633
Y10 -0.00133 0.00152 0.00177
Y11 0.00075 0.00063 0.00225
Y12 0.00021 -0.00001 0.00120
Ag1 0.01664 -0.00497 -0.00943
Ag2 -0.00033 0.00011 0.00023
Au1 -0.00015 -0.00012 0.00130
Au2 -0.00185 -0.00029 -0.00093

Br4 moved by -0.01500 -0.00001 -0.00001
K1 -0.00050 0.00028 0.00017
K2 -0.00025 -0.00076 0.00027
Br1 -0.00600 -0.00180 -0.00189
Br2 0.00258 0.00562 -0.00147
Br3 -0.00106 0.00023 -0.00059
Br4 0.03939 0.00090 -0.01672
Br5 -0.00045 0.00103 -0.00074
Br6 -0.00091 0.00033 -0.00022
Br7 -0.00014 0.00074 -0.00091
Br8 -0.00029 -0.00026 -0.00056
Br9 0.00058 -0.00054 0.00079
Br10 0.00033 -0.00017 0.00036
Br11 0.00067 -0.00032 0.00074
Br12 0.00108 -0.00050 0.00056
Br13 0.00029 -0.00082 0.00038
Br14 -0.00079 0.00033 0.00008
Br15 0.00014 -0.00036 0.00095
Br16 0.00079 -0.00075 -0.00025
Br17 -0.00190 0.00229 0.00404
Br18 -0.00027 0.00026 -0.00049
Br19 -0.00066 0.00014 -0.00071
Br20 -0.00245 -0.00061 0.00035
Br21 0.00032 0.00085 0.00026
Br22 -0.00068 0.00027 -0.00055
Br23 -0.00045 -0.00091 0.00002
Br24 -0.00331 0.00050 -0.00062
Br25 0.00075 -0.00003 0.00060
Br26 0.00095 -0.00053 0.00085
Br27 0.00037 0.00016 0.00014
Br28 -0.00071 0.00075 -0.00019
Br29 0.00087 -0.00047 0.00038
Br30 0.00138 -0.00128 0.00002
Br31 -0.00092 0.00087 0.00033
Br32 -0.00034 0.00101 -0.00077
Br33 -0.00083 0.00037 -0.00103
Br34 -0.00106 0.00042 -0.00090
Br35 -0.00204 -0.00311 -0.00108
Br36 -0.00275 -0.00145 0.00433
Br37 -0.00032 -0.00002 0.00016
Br38 0.00025 -0.00014 0.00010
Br39 -0.00117 -0.00342 0.00103
Br40 0.00192 0.00014 0.00084
Br41 0.00029 -0.00099 0.00036
Br42 -0.00100 0.00088 0.00024
Y1 -0.00104 0.00056 0.00013
Y2 0.00068 -0.00043 -0.00043
Y3 0.00020 0.00272 -0.00019
Y4 0.00110 0.00037 0.00030
Y5 -0.00049 -0.00003 -0.00079
Y6 0.00311 0.00134 -0.00098
Y7 -0.00082 -0.00096 0.00053
Y8 0.00207 -0.00123 0.00120
Y9 -0.00869 -0.01018 0.00513
Y10 0.00216 -0.00051 0.00019
Y11 -0.00153 -0.00011 -0.00261
Y12 0.00135 0.00003 -0.00008
Ag1 -0.01756 0.00880 0.00789
Ag2 -0.00039 0.00026 0.00008
Au1 -0.00024 0.00007 0.00143
Au2 -0.00163 0.00019 -0.00044

Br4 moved by 0.00371 0.01453 -0.00002
K1 0.00064 0.00042 -0.00131
K2 -0.00019 -0.00082 0.00041
Br1 0.00240 0.00010 0.00165
Br2 -0.00465 0.00566 0.00217
Br3 -0.00054 0.00092 -0.00008
Br4 -0.01016 -0.09353 0.02685
Br5 -0.00040 0.00114 -0.00100
Br6 -0.00107 0.00060 -0.00021
Br7 -0.00009 0.00112 -0.00119
Br8 -0.00004 0.00074 0.00073
Br9 0.00063 -0.00044 0.00060
Br10 0.00046 -0.00002 0.00046
Br11 0.00055 0.00070 -0.00068
Br12 0.00076 0.00034 0.00147
Br13 0.00078 0.00199 0.00026
Br14 0.00007 0.00125 -0.00027
Br15 -0.00001 -0.00092 0.00126
Br16 0.00071 -0.00047 -0.00039
Br17 -0.00014 -0.00060 -0.00118
Br18 -0.00023 0.00061 -0.00047
Br19 -0.00002 0.00102 -0.00053
Br20 -0.00028 -0.00025 -0.00040
Br21 -0.00009 -0.00015 0.00066
Br22 -0.00077 0.00019 -0.00092
Br23 0.00021 -0.00027 0.00053
Br24 0.00012 -0.00017 0.00004
Br25 0.00021 -0.00077 -0.00012
Br26 0.00086 -0.00058 0.00044
Br27 0.00046 -0.00021 0.00001
Br28 -0.00061 0.00083 -0.00040
Br29 0.00096 -0.00025 0.00035
Br30 0.00124 -0.00135 0.00024
Br31 -0.00087 0.00113 0.00008
Br32 -0.00059 0.00130 -0.00075
Br33 -0.00059 0.00032 -0.00124
Br34 -0.00075 0.00004 -0.00151
Br35 0.00370 0.00491 0.00195
Br36 0.00227 -0.00095 -0.00325
Br37 0.00015 -0.00037 0.00050
Br38 0.00056 -0.00047 -0.00052
Br39 0.00410 0.00569 0.00121
Br40 0.00002 -0.00135 -0.00377
Br41 0.00081 -0.00082 -0.00042
Br42 -0.00038 0.00067 -0.00050
Y1 -0.00126 -0.00179 -0.00030
Y2 0.00074 -0.00087 0.00012
Y3 -0.00380 -0.00375 -0.00252
Y4 0.00103 -0.00134 -0.00034
Y5 -0.00003 0.00036 -0.00076
Y6 -0.00022 -0.00244 -0.00101
Y7 -0.00012 -0.00064 0.00198
Y8 0.00048 -0.00005 0.00175
Y9 0.01711 0.07192 -0.02789
Y10 -0.00029 0.00175 0.00132
Y11 -0.00063 0.00272 0.00214
Y12 0.00032 0.00010 0.00127
Ag1 -0.01088 0.00737 0.00298
Ag2 -0.00044 -0.00001 0.00037
Au1 -0.00013 -0.00019 0.00129
Au2 -0.00205 -0.00006 -0.00114

Br4 moved by -0.00371 -0.01453 0.00002
K1 0.00009 0.00035 0.00133
K2 -0.00021 -0.00061 0.00031
Br1 -0.00129 -0.00006 -0.00039
Br2 0.00500 -0.00827 -0.00167
Br3 -0.00126 0.00019 -0.00075
Br4 0.00952 0.09118 -0.02562
Br5 -0.00036 0.00104 -0.00064
Br6 -0.00050 0.00009 -0.00006
Br7 -0.00023 0.00045 -0.00064
Br8 -0.00037 -0.00058 -0.00093
Br9 0.00065 -0.00059 0.00088
Br10 0.00048 -0.00031 0.00029
Br11 0.00079 -0.00132 0.00218
Br12 0.00083 -0.00088 0.00014
Br13 0.00085 -0.00395 0.00019
Br14 -0.00074 -0.00033 0.00009
Br15 0.00034 -0.00027 0.00061
Br16 0.00065 -0.00087 -0.00016
Br17 -0.00085 0.00155 0.00057
Br18 -0.00046 -0.00006 -0.00046
Br19 -0.00054 -0.00033 -0.00057
Br20 -0.00166 -0.00051 0.00023
Br21 0.00009 0.00121 -0.00102
Br22 -0.00065 0.00025 -0.00046
Br23 -0.00045 -0.00100 0.00009
Br24 0.00048 -0.00016 0.00043
Br25 0.00074 0.00034 0.00060
Br26 0.00076 -0.00048 0.00086
Br27 0.00037 0.00029 0.00024
Br28 -0.00057 0.00064 -0.00009
Br29 0.00085 -0.00061 0.00045
Br30 0.00125 -0.00119 0.00000
Br31 -0.00096 0.00072 0.00046
Br32 -0.00038 0.00084 -0.00076
Br33 -0.00040 0.00074 -0.00081
Br34 -0.00101 0.00041 -0.00104
Br35 -0.00384 -0.00374 -0.00234
Br36 -0.00291 0.00097 0.00329
Br37 -0.00001 0.00043 0.00025
Br38 0.00036 -0.00014 0.00006
Br39 -0.00388 -0.00864 0.00088
Br40 0.00142 0.00048 0.00440
Br41 0.00017 -0.00083 0.00033
Br42 -0.00106 0.00104 0.00026
Y1 -0.00031 0.00215 0.00018
Y2 0.00033 -0.00018 -0.00092
Y3 0.00224 0.00515 0.00130
Y4 -0.00041 0.00188 0.00067
Y5 0.00032 0.00005 -0.00008
Y6 0.00207 0.00057 0.00030
Y7 -0.00122 -0.00119 -0.00064
Y8 0.00104 -0.00205 -0.00038
Y9 -0.01644 -0.06700 0.02462
Y10 0.00109 -0.00070 0.00065
Y11 -0.00018 -0.00219 -0.00250
Y12 0.00124 -0.00007 -0.00015
Ag1 0.01110 -0.00434 -0.00523
Ag2 -0.00028 0.00038 -0.00005
Au1 -0.00025 0.00015 0.00144
Au2 -0.00142 -0.00005 -0.00022

Br4 moved by 0.00168 0.00171 0.01481
K1 0.00023 -0.00073 -0.00045
K2 -0.00022 -0.00076 0.00013
Br1 0.00039 0.00010 0.00021
Br2 0.00095 0.00119 -0.00241
Br3 -0.00063 0.00056 -0.00062
Br4 0.01166 0.01271 -0.01927
Br5 -0.00037 0.00102 -0.00061
Br6 -0.00072 0.00028 -0.00031
Br7 -0.00016 0.00065 -0.00062
Br8 -0.00023 0.00006 -0.00029
Br9 0.00063 -0.00056 0.00091
Br10 0.00039 -0.00018 0.00026
Br11 0.00080 -0.00120 0.00213
Br12 0.00084 -0.00029 0.00061
Br13 0.00081 -0.00054 0.00008
Br14 -0.00027 0.00053 -0.00026
Br15 0.00014 -0.00028 0.00095
Br16 0.00065 -0.00068 -0.00009
Br17 -0.00225 0.00227 0.00428
Br18 -0.00034 0.00025 -0.00029
Br19 -0.00040 0.00028 -0.00082
Br20 -0.00142 -0.00060 -0.00014
Br21 0.00026 0.00109 0.00142
Br22 -0.00071 0.00038 -0.00013
Br23 -0.00019 -0.00065 -0.00002
Br24 0.00144 -0.00049 0.00016
Br25 0.00072 0.00000 0.00073
Br26 0.00087 -0.00044 0.00118
Br27 0.00036 -0.00015 0.00016
Br28 -0.00066 0.00063 -0.00011
Br29 0.00093 -0.00047 0.00042
Br30 0.00128 -0.00118 0.00011
Br31 -0.00089 0.00079 0.00050
Br32 -0.00040 0.00110 -0.00068
Br33 -0.00069 0.00041 -0.00084
Br34 -0.00104 0.00047 -0.00069
Br35 0.00106 0.00298 -0.00140
Br36 -0.00256 -0.00102 0.00194
Br37 -0.00014 0.00003 0.00028
Br38 0.00026 -0.00007 0.00035
Br39 -0.00128 -0.00383 0.00111
Br40 0.00025 -0.00222 0.00337
Br41 0.00004 -0.00102 0.00044
Br42 -0.00117 0.00084 0.00028
Y1 -0.00055 0.00068 -0.00031
Y2 0.00045 -0.00027 -0.00057
Y3 -0.00043 0.00011 0.00111
Y4 0.00037 0.00022 0.00080
Y5 -0.00051 -0.00037 -0.00167
Y6 0.00091 -0.00052 0.00095
Y7 -0.00089 -0.00082 -0.00055
Y8 0.00096 -0.00099 0.00048
Y9 -0.00364 -0.01137 0.01018
Y10 0.00202 -0.00080 -0.00013
Y11 0.00075 -0.00031 -0.00275
Y12 0.00130 -0.00001 -0.00056
Ag1 -0.00643 0.00321 0.00058
Ag2 -0.00029 0.00027 -0.00015
Au1 -0.00028 -0.00002 0.00135
Au2 -0.00194 -0.00025 -0.00072

Br4 moved by -0.00168 -0.00171 -0.01481
K1 0.00049 0.00147 0.00047
K2 -0.00018 -0.00067 0.00059
Br1 0.00069 -0.00007 0.00105
Br2 -0.00050 -0.00389 0.00285
Br3 -0.00116 0.00055 -0.00021
Br4 -0.01114 -0.01078 0.01837
Br5 -0.00038 0.00117 -0.00103
Br6 -0.00085 0.00041 0.00004
Br7 -0.00016 0.00092 -0.00121
Br8 -0.00019 0.00009 0.00007
Br9 0.00065 -0.00047 0.00058
Br10 0.00054 -0.00015 0.00049
Br11 0.00053 0.00055 -0.00060
Br12 0.00076 -0.00025 0.00099
Br13 0.00078 -0.00135 0.00038
Br14 -0.00041 0.00039 0.00008
Br15 0.00019 -0.00090 0.00091
Br16 0.00071 -0.00066 -0.00046
Br17 0.00120 -0.00125 -0.00475
Br18 -0.00034 0.00030 -0.00063
Br19 -0.00016 0.00040 -0.00028
Br20 -0.00052 -0.00017 -0.00003
Br21 -0.00024 -0.00005 -0.00183
Br22 -0.00072 0.00005 -0.00124
Br23 -0.00006 -0.00063 0.00063
Br24 -0.00080 0.00015 0.00030
Br25 0.00023 -0.00042 -0.00025
Br26 0.00076 -0.00062 0.00013
Br27 0.00047 0.00022 0.00009
Br28 -0.00052 0.00083 -0.00037
Br29 0.00087 -0.00039 0.00038
Br30 0.00121 -0.00135 0.00013
Br31 -0.00094 0.00106 0.00005
Br32 -0.00057 0.00103 -0.00082
Br33 -0.00031 0.00064 -0.00121
Br34 -0.00073 -0.00001 -0.00185
Br35 -0.00124 -0.00184 0.00096
Br36 0.00193 0.00108 -0.00188
Br37 0.00028 0.00002 0.00047
Br38 0.00065 -0.00054 -0.00080
Br39 0.00143 0.00074 0.00096
Br40 0.00121 0.00144 -0.00277
Br41 0.00094 -0.00063 -0.00053
Br42 -0.00027 0.00087 -0.00052
Y1 -0.00102 -0.00031 0.00021
Y2 0.00062 -0.00079 -0.00024
Y3 -0.00110 0.00130 -0.00227
Y4 0.00027 0.00033 -0.00047
Y5 0.00080 0.00078 0.00082
Y6 0.00093 -0.00130 -0.00164
Y7 -0.00045 -0.00100 0.00188
Y8 0.00057 -0.00111 0.00088
Y9 0.00321 0.01201 -0.01120
Y10 -0.00118 0.00180 0.00208
Y11 -0.00157 0.00083 0.00237
Y12 0.00026 0.00003 0.00167
Ag1 0.00662 -0.00006 -0.00294
Ag2 -0.00042 0.00009 0.00046
Au1 -0.00011 -0.00002 0.00138
Au2 -0.00153 0.00015 -0.00066

Br5 moved by 0.01500 0.00001 0.00001
K1 0.00041 0.00041 -0.00013
K2 0.00037 -0.00050 0.00073
Br1 0.00057 -0.00001 0.00077
Br2 0.00031 -0.00149 0.00031
Br3 -0.00091 0.00070 -0.00033
Br4 0.00030 0.00087 -0.00039
Br5 -0.03591 -0.01596 -0.02334
Br6 -0.00006 0.00285 0.00187
Br7 0.00008 0.00084 -0.00107
Br8 -0.00006 0.00004 0.00016
Br9 -0.00206 -0.00403 0.00246
Br10 -0.00084 -0.00088 0.00058
Br11 0.00075 -0.00027 0.00079
Br12 0.00080 -0.00027 0.00092
Br13 0.00050 -0.00090 0.00045
Br14 -0.00067 0.00047 0.00014
Br15 -0.00010 -0.00080 0.00120
Br16 0.00079 -0.00068 -0.00078
Br17 -0.00079 0.00073 0.00002
Br18 -0.00022 0.00003 -0.00054
Br19 -0.00020 0.00054 -0.00027
Br20 -0.00104 -0.00025 0.00011
Br21 0.00039 0.00099 -0.00031
Br22 -0.00057 0.00023 -0.00075
Br23 -0.00011 -0.00030 0.00037
Br24 0.00027 -0.00005 0.00047
Br25 0.00093 0.00020 0.00029
Br26 0.00097 -0.00045 0.00053
Br27 0.00043 0.00015 0.00013
Br28 -0.00054 0.00071 -0.00019
Br29 0.00220 0.00283 -0.00092
Br30 0.00184 -0.00247 -0.00016
Br31 0.00373 0.00353 -0.00346
Br32 -0.00006 0.00137 -0.00066
Br33 -0.00043 0.00087 -0.00085
Br34 -0.00249 0.00044 -0.00106
Br35 -0.00008 0.00046 -0.00013
Br36 0.00036 0.00000 -0.00066
Br37 0.00011 0.00027 0.00070
Br38 0.00203 0.00078 0.00547
Br39 0.00005 -0.00161 0.00108
Br40 0.00238 -0.00083 0.00021
Br41 0.00524 -0.00057 0.00013
Br42 0.00210 0.00380 -0.00014
Y1 -0.00125 0.00053 -0.00003
Y2 0.00804 0.00867 -0.00082
Y3 -0.00044 0.00077 -0.00112
Y4 0.00162 -0.00087 -0.00096
Y5 -0.00066 -0.00062 -0.00009
Y6 0.00105 -0.00124 -0.00070
Y7 -0.00095 -0.00100 0.00071
Y8 0.00075 -0.00141 0.00021
Y9 -0.00088 0.00070 -0.00069
Y10 0.00195 -0.00070 -0.00055
Y11 -0.00345 -0.00092 0.00198
Y12 0.01681 0.00376 0.01823
Ag1 0.00014 0.00161 -0.00134
Ag2 -0.00120 -0.00084 0.00088
Au1 -0.00054 0.00001 0.00126
Au2 -0.00174 -0.00025 -0.00067

Br5 moved by -0.01500 -0.00001 -0.00001
K1 0.00030 0.00035 0.00016
K2 -0.00077 -0.00093 -0.00002
Br1 0.00049 0.00002 0.00048
Br2 0.00013 -0.00117 0.00015
Br3 -0.00087 0.00042 -0.00050
Br4 0.00016 0.00095 -0.00039
Br5 0.03554 0.01818 0.02271
Br6 -0.00150 -0.00212 -0.00213
Br7 -0.00040 0.00073 -0.00077
Br8 -0.00036 0.00011 -0.00037
Br9 0.00337 0.00298 -0.00094
Br10 0.00178 0.00053 0.00016
Br11 0.00058 -0.00034 0.00069
Br12 0.00079 -0.00026 0.00068
Br13 0.00109 -0.00099 0.00001
Br14 -0.00001 0.00045 -0.00032
Br15 0.00043 -0.00038 0.00067
Br16 0.00057 -0.00067 0.00023
Br17 -0.00023 0.00026 -0.00058
Br18 -0.00047 0.00052 -0.00039
Br19 -0.00037 0.00014 -0.00084
Br20 -0.00090 -0.00052 -0.00027
Br21 -0.00039 0.00006 -0.00005
Br22 -0.00085 0.00020 -0.00062
Br23 -0.00014 -0.00098 0.00024
Br24 0.00036 -0.00028 0.00000
Br25 0.00002 -0.00063 0.00020
Br26 0.00066 -0.00061 0.00077
Br27 0.00039 -0.00008 0.00012
Br28 -0.00063 0.00075 -0.00029
Br29 -0.00039 -0.00371 0.00172
Br30 0.00064 -0.00008 0.00040
Br31 -0.00549 -0.00161 0.00394
Br32 -0.00090 0.00076 -0.00084
Br33 -0.00057 0.00019 -0.00120
Br34 0.00074 0.00002 -0.00146
Br35 -0.00010 0.00066 -0.00029
Br36 -0.00103 0.00003 0.00072
Br37 0.00003 -0.00022 0.00006
Br38 -0.00114 -0.00139 -0.00596
Br39 0.00012 -0.00144 0.00100
Br40 -0.00087 -0.00002 0.00046
Br41 -0.00437 -0.00109 -0.00025
Br42 -0.00356 -0.00214 -0.00012
Y1 -0.00033 -0.00018 -0.00007
Y2 -0.00701 -0.00951 -0.00002
Y3 -0.00110 0.00062 -0.00005
Y4 -0.00097 0.00142 0.00130
Y5 0.00095 0.00103 -0.00076
Y6 0.00080 -0.00057 0.00002
Y7 -0.00039 -0.00082 0.00063
Y8 0.00077 -0.00068 0.00115
Y9 0.00043 0.00003 -0.00055
Y10 -0.00114 0.00172 0.00250
Y11 0.00265 0.00146 -0.00237
Y12 -0.01559 -0.00397 -0.01802
Ag1 0.00016 0.00152 -0.00092
Ag2 0.00048 0.00119 -0.00057
Au1 0.00016 -0.00006 0.00147
Au2 -0.00173 0.00015 -0.00070

Br5 moved by 0.00371 0.01453 -0.00002
K1 0.00047 0.00048 -0.00013
K2 -0.00008 0.00001 0.00099
Br1 0.00055 0.00058 0.00026
Br2 0.00039 -0.00164 0.00025
Br3 -0.00083 0.00080 -0.00052
Br4 0.00031 0.00093 -0.00047
Br5 -0.02630 -0.07118 0.00957
Br6 0.00091 0.00300 0.00337
Br7 -0.00009 0.00089 -0.00115
Br8 -0.00006 -0.00002 0.00006
Br9 -0.00310 -0.00038 -0.00623
Br10 -0.00178 0.00495 0.00331
Br11 0.00071 -0.00023 0.00071
Br12 0.00077 -0.00033 0.00084
Br13 0.00028 -0.00100 0.00077
Br14 -0.00070 0.00011 0.00043
Br15 -0.00007 -0.00107 0.00130
Br16 0.00082 -0.00072 -0.00078
Br17 -0.00078 0.00078 0.00017
Br18 -0.00027 -0.00006 -0.00057
Br19 0.00008 0.00080 0.00001
Br20 -0.00094 -0.00016 -0.00001
Br21 0.00034 0.00124 -0.00041
Br22 -0.00095 0.00050 -0.00056
Br23 0.00026 0.00010 0.00061
Br24 0.00031 0.00000 0.00038
Br25 0.00097 0.00018 0.00035
Br26 0.00085 -0.00024 0.00070
Br27 0.00046 0.00027 0.00007
Br28 -0.00057 0.00108 -0.00037
Br29 0.00328 0.00642 -0.00208
Br30 -0.00059 0.00281 0.00039
Br31 0.00356 0.00110 -0.00296
Br32 -0.00014 0.00175 -0.00062
Br33 -0.00030 0.00102 -0.00086
Br34 -0.00176 0.00098 0.00200
Br35 -0.00018 0.00031 -0.00022
Br36 0.00055 -0.00008 -0.00062
Br37 0.00028 0.00042 0.00080
Br38 0.00167 0.00090 0.00453
Br39 0.00001 -0.00186 0.00108
Br40 0.00143 -0.00065 -0.00003
Br41 0.00311 -0.00159 -0.00040
Br42 0.00383 0.00425 0.00064
Y1 -0.00113 0.00065 0.00025
Y2 0.01628 0.04323 -0.01169
Y3 -0.00041 0.00123 -0.00115
Y4 0.00076 -0.00098 -0.00347
Y5 0.00050 -0.00179 -0.00056
Y6 0.00050 -0.00201 -0.00059
Y7 -0.00059 -0.00147 0.00086
Y8 0.00052 -0.00179 0.00048
Y9 -0.00097 0.00123 0.00004
Y10 0.00085 -0.00071 -0.00143
Y11 -0.00382 -0.00012 0.00126
Y12 0.00438 0.00676 0.00099
Ag1 0.00025 0.00167 -0.00122
Ag2 -0.00108 -0.00050 0.00081
Au1 -0.00099 -0.00030 0.00091
Au2 -0.00175 -0.00049 -0.00004

Br5 moved by -0.00371 -0.01453 0.00002
K1 0.00024 0.00028 0.00015
K2 -0.00032 -0.00143 -0.00027
Br1 0.00051 -0.00056 0.00099
Br2 0.00005 -0.00101 0.00021
Br3 -0.00095 0.00032 -0.00031
Br4 0.00015 0.00088 -0.00031
Br5 0.02433 0.07014 -0.01006
Br6 -0.00245 -0.00226 -0.00359
Br7 -0.00024 0.00067 -0.00069
Br8 -0.00035 0.00017 -0.00027
Br9 0.00433 -0.00068 0.00766
Br10 0.00267 -0.00517 -0.00252
Br11 0.00062 -0.00038 0.00077
Br12 0.00083 -0.00021 0.00077
Br13 0.00131 -0.00089 -0.00030
Br14 0.00001 0.00080 -0.00061
Br15 0.00039 -0.00011 0.00057
Br16 0.00054 -0.00063 0.00023
Br17 -0.00024 0.00021 -0.00071
Br18 -0.00042 0.00061 -0.00035
Br19 -0.00065 -0.00012 -0.00111
Br20 -0.00100 -0.00060 -0.00016
Br21 -0.00034 -0.00018 0.00006
Br22 -0.00047 -0.00007 -0.00082
Br23 -0.00051 -0.00138 0.00001
Br24 0.00031 -0.00033 0.00009
Br25 -0.00002 -0.00060 0.00014
Br26 0.00078 -0.00082 0.00060
Br27 0.00037 -0.00019 0.00019
Br28 -0.00061 0.00038 -0.00011
Br29 -0.00144 -0.00716 0.00284
Br30 0.00314 -0.00545 -0.00018
Br31 -0.00534 0.00072 0.00347
Br32 -0.00082 0.00039 -0.00089
Br33 -0.00070 0.00004 -0.00119
Br34 0.00000 -0.00051 -0.00452
Br35 -0.00001 0.00081 -0.00020
Br36 -0.00122 0.00011 0.00068
Br37 -0.00014 -0.00036 -0.00004
Br38 -0.00074 -0.00151 -0.00493
Br39 0.00016 -0.00119 0.00100
Br40 0.00002 -0.00019 0.00068
Br41 -0.00209 -0.00005 0.00032
Br42 -0.00537 -0.00261 -0.00095
Y1 -0.00046 -0.00029 -0.00036
Y2 -0.01393 -0.04111 0.00995
Y3 -0.00113 0.00017 -0.00003
Y4 -0.00010 0.00153 0.00377
Y5 -0.00021 0.00219 -0.00028
Y6 0.00135 0.00019 -0.00010
Y7 -0.00075 -0.00034 0.00049
Y8 0.00101 -0.00031 0.00088
Y9 0.00052 -0.00049 -0.00127
Y10 -0.00002 0.00171 0.00336
Y11 0.00302 0.00061 -0.00163
Y12 -0.00291 -0.00671 -0.00003
Ag1 0.00006 0.00146 -0.00105
Ag2 0.00036 0.00087 -0.00050
Au1 0.00059 0.00026 0.00181
Au2 -0.00172 0.00039 -0.00134

Br5 moved by 0.00168 0.00171 0.01481
K1 0.00050 0.00038 -0.00045
K2 0.00052 -0.00035 0.00005
Br1 0.00057 -0.00051 0.00135
Br2 0.00015 -0.00141 0.00053
Br3 -0.00086 0.00065 -0.00043
Br4 0.00017 0.00074 -0.00016
Br5 -0.02804 0.00732 -0.06437
Br6 0.00037 0.00327 0.00074
Br7 0.00004 0.00068 -0.00078
Br8 -0.00012 0.00019 0.00065
Br9 0.00107 -0.00797 0.00570
Br10 -0.00027 0.00262 0.00052
Br11 0.00073 -0.00032 0.00093
Br12 0.00073 -0.00014 0.00131
Br13 0.00039 -0.00084 0.00057
Br14 -0.00108 0.00100 0.00073
Br15 -0.00013 -0.00090 0.00154
Br16 0.00065 -0.00074 -0.00029
Br17 -0.00094 0.00096 0.00051
Br18 -0.00035 0.00001 -0.00028
Br19 -0.00003 0.00057 -0.00006
Br20 -0.00104 -0.00022 0.00048
Br21 0.00015 0.00079 -0.00057
Br22 -0.00046 0.00002 -0.00098
Br23 0.00007 -0.00014 0.00048
Br24 0.00028 0.00002 0.00081
Br25 0.00067 -0.00005 -0.00015
Br26 0.00089 -0.00056 0.00033
Br27 0.00040 0.00008 0.00021
Br28 -0.00055 0.00052 -0.00005
Br29 0.00124 0.00098 0.00011
Br30 0.00131 -0.00061 0.00004
Br31 -0.00132 -0.00001 -0.00051
Br32 -0.00032 0.00112 -0.00082
Br33 -0.00027 0.00104 -0.00064
Br34 -0.00194 0.00218 0.00314
Br35 -0.00007 0.00048 0.00009
Br36 -0.00068 -0.00014 -0.00038
Br37 0.00032 0.00044 0.00115
Br38 0.00190 0.00103 0.00659
Br39 0.00011 -0.00156 0.00124
Br40 0.00190 -0.00076 0.00010
Br41 0.00339 -0.00095 -0.00166
Br42 0.00163 0.00337 -0.00143
Y1 -0.00097 0.00039 -0.00095
Y2 -0.00219 -0.01405 0.01163
Y3 0.00012 0.00043 -0.00213
Y4 0.00072 -0.00153 -0.00182
Y5 -0.00055 0.00005 0.00071
Y6 0.00102 -0.00086 -0.00125
Y7 -0.00094 -0.00060 0.00055
Y8 0.00071 -0.00145 -0.00052
Y9 -0.00036 0.00048 -0.00153
Y10 0.00129 -0.00135 -0.00235
Y11 -0.00241 0.00003 0.00278
Y12 0.02448 0.00436 0.03950
Ag1 0.00007 0.00157 -0.00177
Ag2 -0.00065 0.00027 0.00049
Au1 -0.00019 -0.00007 0.00140
Au2 -0.00182 0.00006 -0.00062

Br5 moved by -0.00168 -0.00171 -0.01481
K1 0.00021 0.00038 0.00047
K2 -0.00093 -0.00109 0.00066
Br1 0.00049 0.00050 -0.00009
Br2 0.00028 -0.00124 -0.00007
Br3 -0.00092 0.00047 -0.00040
Br4 0.00030 0.00107 -0.00062
Br5 0.02926 -0.00459 0.06490
Br6 -0.00191 -0.00252 -0.00102
Br7 -0.00037 0.00089 -0.00105
Br8 -0.00030 -0.00004 -0.00086
Br9 0.00018 0.00709 -0.00429
Br10 0.00121 -0.00297 0.00019
Br11 0.00059 -0.00029 0.00056
Br12 0.00087 -0.00039 0.00030
Br13 0.00120 -0.00104 -0.00011
Br14 0.00038 -0.00005 -0.00089
Br15 0.00045 -0.00028 0.00032
Br16 0.00071 -0.00060 -0.00025
Br17 -0.00007 0.00003 -0.00106
Br18 -0.00034 0.00054 -0.00064
Br19 -0.00054 0.00011 -0.00105
Br20 -0.00090 -0.00055 -0.00065
Br21 -0.00015 0.00026 0.00021
Br22 -0.00097 0.00041 -0.00039
Br23 -0.00032 -0.00114 0.00012
Br24 0.00035 -0.00035 -0.00034
Br25 0.00028 -0.00038 0.00063
Br26 0.00073 -0.00050 0.00098
Br27 0.00043 -0.00001 0.00005
Br28 -0.00063 0.00094 -0.00044
Br29 0.00055 -0.00190 0.00071
Br30 0.00118 -0.00192 0.00020
Br31 -0.00055 0.00185 0.00109
Br32 -0.00065 0.00101 -0.00069
Br33 -0.00073 0.00000 -0.00140
Br34 0.00020 -0.00176 -0.00577
Br35 -0.00011 0.00064 -0.00051
Br36 0.00001 0.00017 0.00044
Br37 -0.00019 -0.00039 -0.00040
Br38 -0.00100 -0.00165 -0.00714
Br39 0.00007 -0.00149 0.00084
Br40 -0.00044 -0.00008 0.00054
Br41 -0.00242 -0.00069 0.00160
Br42 -0.00308 -0.00168 0.00120
Y1 -0.00060 -0.00005 0.00084
Y2 0.00323 0.01291 -0.01223
Y3 -0.00165 0.00096 0.00095
Y4 -0.00007 0.00206 0.00217
Y5 0.00085 0.00037 -0.00156
Y6 0.00082 -0.00094 0.00056
Y7 -0.00039 -0.00121 0.00078
Y8 0.00082 -0.00064 0.00187
Y9 -0.00009 0.00026 0.00029
Y10 -0.00048 0.00238 0.00432
Y11 0.00161 0.00050 -0.00314
Y12 -0.02480 -0.00483 -0.04061
Ag1 0.00023 0.00155 -0.00049
Ag2 -0.00005 0.00010 -0.00020
Au1 -0.00019 0.00002 0.00133
Au2 -0.00165 -0.00015 -0.00074

Br6 moved by 0.01500 0.00001 0.00001
K1 0.00024 0.00030 -0.00010
K2 0.00009 -0.00072 0.00042
Br1 0.00030 -0.00007 0.00067
Br2 0.00070 -0.00251 0.00144
Br3 -0.00049 0.00180 0.00042
Br4 0.00035 0.00059 -0.00030
Br5 0.00036 0.00265 0.00008
Br6 -0.07558 0.01873 -0.01855
Br7 -0.00004 0.00074 -0.00103
Br8 -0.00001 -0.00001 -0.00047
Br9 0.00227 0.00024 0.00214
Br10 0.00863 -0.00243 0.00417
Br11 0.00065 -0.00035 0.00060
Br12 0.00115 -0.00028 0.00044
Br13 0.00546 -0.00118 -0.00169
Br14 0.00275 0.00188 -0.00260
Br15 0.00010 -0.00053 0.00096
Br16 0.00077 -0.00077 -0.00052
Br17 -0.00060 0.00052 -0.00013
Br18 -0.00024 0.00033 -0.00063
Br19 -0.00204 0.00000 -0.00144
Br20 -0.00109 -0.00044 -0.00012
Br21 0.00020 0.00029 -0.00002
Br22 -0.00046 0.00016 -0.00080
Br23 -0.00131 -0.00267 0.00021
Br24 0.00020 -0.00017 0.00017
Br25 0.00058 -0.00020 0.00020
Br26 0.00118 -0.00048 0.00026
Br27 0.00047 0.00003 0.00007
Br28 -0.00053 0.00067 -0.00028
Br29 -0.00104 -0.00074 -0.00049
Br30 0.00128 -0.00106 0.00020
Br31 -0.00242 0.00084 -0.00129
Br32 0.00038 0.00151 -0.00111
Br33 -0.00054 0.00056 -0.00110
Br34 -0.00102 0.00036 -0.00118
Br35 0.00043 0.00096 -0.00011
Br36 0.00004 -0.00007 0.00007
Br37 0.00002 0.00006 0.00034
Br38 0.00048 -0.00015 -0.00004
Br39 0.00178 -0.00130 0.00200
Br40 0.00216 -0.00180 0.00011
Br41 0.00081 -0.00066 -0.00020
Br42 -0.00039 0.00098 -0.00026
Y1 -0.00118 0.00033 0.00051
Y2 0.02697 0.00192 0.02936
Y3 -0.00338 -0.00076 0.00011
Y4 0.03462 -0.01565 -0.01335
Y5 -0.00108 -0.00054 -0.00038
Y6 0.00235 -0.00088 -0.00045
Y7 -0.00101 -0.00069 0.00099
Y8 0.00084 -0.00102 0.00087
Y9 -0.00167 0.00091 -0.00136
Y10 0.00066 0.00029 0.00094
Y11 -0.00158 0.00074 0.00029
Y12 0.00009 -0.00105 0.00022
Ag1 0.00032 0.00193 -0.00124
Ag2 -0.00057 0.00038 0.00070
Au1 0.00028 -0.00126 0.00295
Au2 -0.00169 -0.00024 -0.00065

Br6 moved by -0.01500 -0.00001 -0.00001
K1 0.00048 0.00046 0.00013
K2 -0.00049 -0.00071 0.00029
Br1 0.00075 0.00009 0.00058
Br2 -0.00027 -0.00014 -0.00098
Br3 -0.00127 -0.00065 -0.00123
Br4 0.00011 0.00123 -0.00048
Br5 -0.00109 -0.00045 -0.00171
Br6 0.07577 -0.01897 0.01813
Br7 -0.00029 0.00083 -0.00081
Br8 -0.00040 0.00016 0.00027
Br9 -0.00097 -0.00126 -0.00062
Br10 -0.00789 0.00217 -0.00352
Br11 0.00068 -0.00026 0.00088
Br12 0.00044 -0.00026 0.00117
Br13 -0.00390 -0.00071 0.00216
Br14 -0.00346 -0.00097 0.00246
Br15 0.00022 -0.00066 0.00091
Br16 0.00059 -0.00058 -0.00002
Br17 -0.00042 0.00047 -0.00042
Br18 -0.00044 0.00022 -0.00030
Br19 0.00148 0.00066 0.00032
Br20 -0.00085 -0.00033 -0.00004
Br21 -0.00019 0.00076 -0.00034
Br22 -0.00097 0.00027 -0.00058
Br23 0.00106 0.00137 0.00038
Br24 0.00043 -0.00016 0.00030
Br25 0.00037 -0.00023 0.00028
Br26 0.00045 -0.00058 0.00104
Br27 0.00036 0.00005 0.00018
Br28 -0.00065 0.00079 -0.00021
Br29 0.00282 -0.00014 0.00131
Br30 0.00121 -0.00147 0.00003
Br31 0.00057 0.00101 0.00183
Br32 -0.00132 0.00063 -0.00040
Br33 -0.00046 0.00049 -0.00094
Br34 -0.00075 0.00010 -0.00136
Br35 -0.00062 0.00015 -0.00031
Br36 -0.00069 0.00010 -0.00002
Br37 0.00012 -0.00001 0.00041
Br38 0.00044 -0.00045 -0.00041
Br39 -0.00154 -0.00176 0.00011
Br40 -0.00069 0.00093 0.00053
Br41 0.00018 -0.00099 0.00011
Br42 -0.00104 0.00073 0.00002
Y1 -0.00040 0.00002 -0.00062
Y2 -0.02606 -0.00311 -0.03122
Y3 0.00182 0.00216 -0.00130
Y4 -0.03542 0.01728 0.01484
Y5 0.00136 0.00094 -0.00046
Y6 -0.00048 -0.00094 -0.00024
Y7 -0.00033 -0.00112 0.00035
Y8 0.00068 -0.00107 0.00049
Y9 0.00121 -0.00016 0.00011
Y10 0.00017 0.00072 0.00101
Y11 0.00075 -0.00021 -0.00065
Y12 0.00145 0.00106 0.00088
Ag1 -0.00001 0.00120 -0.00103
Ag2 -0.00014 -0.00001 -0.00039
Au1 -0.00067 0.00118 -0.00018
Au2 -0.00178 0.00014 -0.00072

Br6 moved by 0.00371 0.01453 -0.00002
K1 0.00035 0.00038 -0.00008
K2 -0.00014 -0.00066 -0.00003
Br1 0.00074 0.00042 0.00058
Br2 -0.00026 -0.00043 -0.00122
Br3 0.00004 0.00162 0.00018
Br4 0.00027 0.00108 -0.00046
Br5 0.00217 0.00347 0.00171
Br6 -0.00129 -0.02121 -0.01802
Br7 -0.00013 0.00066 -0.00078
Br8 -0.00020 0.00002 -0.00002
Br9 0.00229 0.00046 0.00241
Br10 0.00065 -0.00246 -0.00078
Br11 0.00066 -0.00038 0.00086
Br12 0.00087 -0.00034 0.00089
Br13 -0.00129 -0.00058 0.00109
Br14 0.00151 -0.00035 -0.00142
Br15 0.00015 -0.00062 0.00110
Br16 0.00068 -0.00078 -0.00011
Br17 -0.00056 0.00060 -0.00016
Br18 -0.00042 0.00018 -0.00025
Br19 -0.00038 0.00128 0.00141
Br20 -0.00089 -0.00022 0.00024
Br21 0.00007 0.00074 -0.00027
Br22 -0.00064 0.00021 -0.00069
Br23 -0.00122 0.00386 0.00179
Br24 0.00030 0.00007 0.00068
Br25 0.00058 -0.00001 0.00020
Br26 0.00096 -0.00046 0.00047
Br27 0.00035 0.00006 0.00020
Br28 -0.00064 0.00066 -0.00013
Br29 -0.00078 -0.00047 -0.00204
Br30 0.00122 -0.00119 0.00006
Br31 -0.00205 0.00092 0.00206
Br32 -0.00003 0.00117 -0.00092
Br33 -0.00042 0.00068 -0.00092
Br34 -0.00096 0.00047 -0.00088
Br35 -0.00008 0.00051 -0.00024
Br36 -0.00048 0.00011 -0.00018
Br37 0.00014 0.00016 0.00050
Br38 0.00058 -0.00002 0.00038
Br39 0.00015 -0.00156 0.00102
Br40 -0.00030 0.00097 0.00031
Br41 0.00081 -0.00068 -0.00017
Br42 -0.00042 0.00132 -0.00022
Y1 -0.00076 0.00037 -0.00052
Y2 0.00664 0.00370 0.01011
Y3 -0.00113 0.00186 -0.00063
Y4 -0.00418 0.00746 0.00509
Y5 -0.00032 -0.00034 -0.00021
Y6 -0.00035 -0.00220 -0.00153
Y7 -0.00071 -0.00069 0.00051
Y8 0.00074 -0.00130 0.00012
Y9 -0.00024 0.00048 -0.00019
Y10 0.00048 0.00014 0.00039
Y11 -0.00032 -0.00037 0.00011
Y12 -0.00058 -0.00124 -0.00095
Ag1 0.00012 0.00148 -0.00120
Ag2 -0.00020 0.00092 0.00013
Au1 0.00076 0.00028 0.00120
Au2 -0.00191 -0.00018 -0.00055

Br6 moved by -0.00371 -0.01453 0.00002
K1 0.00036 0.00037 0.00010
K2 -0.00027 -0.00077 0.00075
Br1 0.00032 -0.00040 0.00066
Br2 0.00071 -0.00224 0.00171
Br3 -0.00178 -0.00047 -0.00098
Br4 0.00019 0.00074 -0.00032
Br5 -0.00298 -0.00133 -0.00341
Br6 -0.00045 0.02184 0.01767
Br7 -0.00019 0.00091 -0.00105
Br8 -0.00022 0.00014 -0.00020
Br9 -0.00099 -0.00148 -0.00090
Br10 0.00033 0.00212 0.00154
Br11 0.00067 -0.00024 0.00062
Br12 0.00072 -0.00019 0.00072
Br13 0.00292 -0.00131 -0.00064
Br14 -0.00222 0.00128 0.00125
Br15 0.00018 -0.00056 0.00077
Br16 0.00068 -0.00056 -0.00043
Br17 -0.00046 0.00039 -0.00039
Br18 -0.00026 0.00037 -0.00068
Br19 -0.00020 -0.00060 -0.00250
Br20 -0.00104 -0.00055 -0.00041
Br21 -0.00007 0.00030 -0.00008
Br22 -0.00079 0.00022 -0.00069
Br23 0.00091 -0.00503 -0.00115
Br24 0.00033 -0.00040 -0.00020
Br25 0.00037 -0.00042 0.00029
Br26 0.00067 -0.00060 0.00083
Br27 0.00047 0.00001 0.00005
Br28 -0.00054 0.00080 -0.00036
Br29 0.00256 -0.00038 0.00280
Br30 0.00127 -0.00135 0.00018
Br31 0.00022 0.00094 -0.00152
Br32 -0.00092 0.00097 -0.00058
Br33 -0.00057 0.00038 -0.00113
Br34 -0.00080 -0.00001 -0.00166
Br35 -0.00011 0.00061 -0.00018
Br36 -0.00018 -0.00008 0.00024
Br37 0.00000 -0.00011 0.00025
Br38 0.00033 -0.00059 -0.00084
Br39 0.00002 -0.00148 0.00106
Br40 0.00179 -0.00187 0.00033
Br41 0.00017 -0.00098 0.00009
Br42 -0.00103 0.00039 -0.00002
Y1 -0.00082 -0.00002 0.00042
Y2 -0.00547 -0.00462 -0.01088
Y3 -0.00043 -0.00048 -0.00054
Y4 0.00486 -0.00706 -0.00476
Y5 0.00061 0.00075 -0.00064
Y6 0.00219 0.00040 0.00084
Y7 -0.00062 -0.00112 0.00083
Y8 0.00078 -0.00079 0.00124
Y9 -0.00020 0.00025 -0.00105
Y10 0.00034 0.00088 0.00156
Y11 -0.00048 0.00089 -0.00047
Y12 0.00214 0.00125 0.00208
Ag1 0.00019 0.00165 -0.00107
Ag2 -0.00051 -0.00055 0.00018
Au1 -0.00112 -0.00031 0.00151
Au2 -0.00156 0.00009 -0.00082

Br6 moved by 0.00168 0.00171 0.01481
K1 0.00032 0.00037 -0.00060
K2 -0.00006 -0.00090 -0.00090
Br1 0.00077 0.00048 0.00037
Br2 0.00157 -0.00388 0.00265
Br3 -0.00008 0.00161 -0.00059
Br4 0.00033 0.00081 -0.00056
Br5 0.00195 0.00453 -0.00013
Br6 -0.02394 -0.01420 -0.07977
Br7 -0.00002 0.00060 -0.00019
Br8 -0.00041 0.00038 0.00098
Br9 0.00572 0.00190 0.00614
Br10 0.00448 -0.00277 -0.00401
Br11 0.00078 -0.00030 0.00136
Br12 0.00049 -0.00006 0.00185
Br13 -0.00421 -0.00040 0.00252
Br14 -0.00408 -0.00093 0.00190
Br15 0.00009 -0.00075 0.00154
Br16 0.00042 -0.00057 0.00063
Br17 -0.00069 0.00065 0.00037
Br18 -0.00057 0.00018 0.00030
Br19 -0.00024 0.00436 0.00431
Br20 -0.00087 0.00003 0.00064
Br21 -0.00012 0.00054 -0.00062
Br22 -0.00050 0.00014 -0.00037
Br23 0.00001 0.00270 -0.00017
Br24 0.00028 0.00037 0.00105
Br25 0.00042 -0.00020 -0.00006
Br26 0.00055 -0.00061 0.00105
Br27 0.00015 -0.00012 0.00052
Br28 -0.00087 0.00048 0.00026
Br29 0.00107 -0.00419 0.00349
Br30 0.00120 -0.00160 -0.00031
Br31 -0.00360 0.00232 0.00471
Br32 -0.00099 0.00059 -0.00089
Br33 -0.00035 0.00056 -0.00037
Br34 -0.00091 0.00072 -0.00047
Br35 -0.00046 0.00013 -0.00010
Br36 -0.00037 -0.00013 -0.00082
Br37 0.00021 0.00006 0.00092
Br38 0.00060 0.00024 0.00079
Br39 0.00010 -0.00183 0.00089
Br40 0.00044 -0.00023 -0.00050
Br41 0.00105 -0.00041 -0.00042
Br42 -0.00011 0.00140 -0.00049
Y1 -0.00031 -0.00028 -0.00263
Y2 0.02585 0.00590 0.04810
Y3 0.00157 0.00163 -0.00239
Y4 -0.00276 0.00530 0.01069
Y5 0.00061 0.00119 0.00028
Y6 -0.00072 -0.00408 -0.00067
Y7 -0.00045 -0.00056 -0.00097
Y8 0.00086 -0.00125 -0.00131
Y9 -0.00077 0.00129 0.00111
Y10 0.00072 0.00019 -0.00100
Y11 -0.00076 -0.00018 0.00161
Y12 -0.00108 -0.00303 -0.00055
Ag1 0.00028 0.00193 -0.00151
Ag2 0.00028 0.00092 -0.00074
Au1 -0.00111 -0.00059 0.00307
Au2 -0.00173 -0.00043 0.00002

Br6 moved by -0.00168 -0.00171 -0.01481
K1 0.00040 0.00039 0.00063
K2 -0.00035 -0.00053 0.00163
Br1 0.00029 -0.00046 0.00087
Br2 -0.00112 0.00116 -0.00212
Br3 -0.00168 -0.00048 -0.00024
Br4 0.00013 0.00101 -0.00022
Br5 -0.00272 -0.00238 -0.00149
Br6 0.02482 0.01514 0.08247
Br7 -0.00030 0.00097 -0.00165
Br8 0.00000 -0.00023 -0.00120
Br9 -0.00452 -0.00296 -0.00476
Br10 -0.00352 0.00245 0.00481
Br11 0.00055 -0.00031 0.00012
Br12 0.00110 -0.00048 -0.00026
Br13 0.00582 -0.00149 -0.00204
Br14 0.00338 0.00184 -0.00209
Br15 0.00024 -0.00044 0.00033
Br16 0.00094 -0.00077 -0.00118
Br17 -0.00032 0.00034 -0.00093
Br18 -0.00012 0.00037 -0.00123
Br19 -0.00037 -0.00359 -0.00528
Br20 -0.00107 -0.00080 -0.00081
Br21 0.00012 0.00051 0.00027
Br22 -0.00093 0.00030 -0.00100
Br23 -0.00026 -0.00400 0.00075
Br24 0.00035 -0.00070 -0.00059
Br25 0.00053 -0.00023 0.00055
Br26 0.00107 -0.00045 0.00026
Br27 0.00068 0.00019 -0.00027
Br28 -0.00031 0.00099 -0.00075
Br29 0.00073 0.00340 -0.00274
Br30 0.00129 -0.00093 0.00055
Br31 0.00181 -0.00050 -0.00426
Br32 0.00003 0.00155 -0.00060
Br33 -0.00065 0.00050 -0.00168
Br34 -0.00086 -0.00027 -0.00207
Br35 0.00027 0.00099 -0.00032
Br36 -0.00028 0.00016 0.00088
Br37 -0.00007 0.00000 -0.00017
Br38 0.00032 -0.00086 -0.00126
Br39 0.00008 -0.00121 0.00119
Br40 0.00100 -0.00059 0.00115
Br41 -0.00008 -0.00125 0.00034
Br42 -0.00134 0.00030 0.00025
Y1 -0.00127 0.00064 0.00254
Y2 -0.02684 -0.00745 -0.05200
Y3 -0.00312 -0.00023 0.00123
Y4 0.00299 -0.00454 -0.01024
Y5 -0.00032 -0.00078 -0.00115
Y6 0.00257 0.00225 0.00002
Y7 -0.00088 -0.00126 0.00231
Y8 0.00066 -0.00085 0.00267
Y9 0.00033 -0.00056 -0.00234
Y10 0.00011 0.00083 0.00296
Y11 -0.00003 0.00071 -0.00200
Y12 0.00266 0.00309 0.00165
Ag1 0.00002 0.00119 -0.00075
Ag2 -0.00100 -0.00057 0.00105
Au1 0.00076 0.00059 -0.00039
Au2 -0.00174 0.00033 -0.00139

Br7 moved by 0.01500 0.00001 0.00001
K1 0.00018 -0.00014 -0.00018
K2 -0.00137 -0.00103 0.00066
Br1 0.00057 -0.00003 0.00063
Br2 0.00025 -0.00118 0.00031
Br3 -0.00082 0.00049 -0.00038
Br4 0.00021 0.00098 -0.00040
Br5 -0.00013 0.00111 -0.00064
Br6 -0.00066 0.00034 -0.00001
Br7 -0.06006 -0.00697 -0.01779
Br8 -0.00157 0.00019 -0.00049
Br9 0.00595 -0.00181 0.00393
Br10 0.00061 -0.00019 0.00044
Br11 -0.00206 -0.00209 0.00059
Br12 0.00190 0.00085 0.00435
Br13 0.00065 -0.00101 0.00033
Br14 -0.00051 0.00049 -0.00001
Br15 0.00045 -0.00037 0.00091
Br16 0.01026 -0.00335 0.00580
Br17 -0.00036 0.00052 -0.00032
Br18 0.00260 0.00465 0.00115
Br19 -0.00024 0.00030 -0.00054
Br20 -0.00026 -0.00066 -0.00017
Br21 -0.00009 0.00057 0.00000
Br22 0.00006 0.00333 0.00185
Br23 -0.00009 -0.00068 0.00032
Br24 0.00046 -0.00026 -0.00024
Br25 0.00034 0.00003 0.00027
Br26 -0.00068 -0.00243 0.00114
Br27 0.00233 0.00258 -0.00168
Br28 0.00428 0.00383 -0.00350
Br29 0.00098 -0.00051 0.00029
Br30 0.00104 -0.00123 0.00024
Br31 0.00121 0.00078 -0.00083
Br32 -0.00093 0.00027 -0.00149
Br33 -0.00012 0.00064 -0.00087
Br34 -0.00064 0.00023 -0.00132
Br35 -0.00015 0.00077 -0.00019
Br36 -0.00037 0.00008 0.00014
Br37 0.00054 0.00054 0.00021
Br38 0.00096 -0.00137 -0.00025
Br39 0.00006 -0.00137 0.00117
Br40 0.00064 -0.00034 0.00040
Br41 0.00041 -0.00089 0.00003
Br42 -0.00075 0.00089 -0.00005
Y1 0.01751 0.00312 0.01666
Y2 -0.00098 -0.00034 -0.00060
Y3 0.00050 0.00012 -0.00114
Y4 0.00034 0.00032 0.00001
Y5 0.00208 -0.00033 -0.00130
Y6 0.00047 -0.00072 -0.00029
Y7 0.00306 0.00215 0.00087
Y8 -0.00148 -0.00235 0.00228
Y9 -0.00015 0.00008 -0.00073
Y10 -0.00028 0.00030 0.00110
Y11 -0.00021 0.00010 -0.00046
Y12 0.00070 0.00042 0.00031
Ag1 0.00012 0.00153 -0.00110
Ag2 0.01501 -0.00110 -0.01017
Au1 0.00001 0.00011 0.00154
Au2 -0.00176 0.00004 -0.00077

Br7 moved by -0.01500 -0.00001 -0.00001
K1 0.00054 0.00090 0.00020
K2 0.00096 -0.00040 0.00005
Br1 0.00049 0.00004 0.00062
Br2 0.00018 -0.00147 0.00015
Br3 -0.00096 0.00062 -0.00045
Br4 0.00025 0.00083 -0.00038
Br5 -0.00062 0.00108 -0.00100
Br6 -0.00091 0.00035 -0.00026
Br7 0.06124 0.00850 0.01607
Br8 0.00116 -0.00003 0.00030
Br9 -0.00448 0.00074 -0.00232
Br10 0.00033 -0.00014 0.00031
Br11 0.00341 0.00145 0.00093
Br12 -0.00032 -0.00139 -0.00276
Br13 0.00094 -0.00088 0.00014
Br14 -0.00018 0.00043 -0.00017
Br15 -0.00013 -0.00082 0.00096
Br16 -0.00912 0.00209 -0.00650
Br17 -0.00066 0.00047 -0.00023
Br18 -0.00333 -0.00417 -0.00211
Br19 -0.00032 0.00038 -0.00057
Br20 -0.00168 -0.00010 0.00000
Br21 0.00009 0.00048 -0.00036
Br22 -0.00148 -0.00284 -0.00320
Br23 -0.00017 -0.00060 0.00029
Br24 0.00017 -0.00008 0.00071
Br25 0.00061 -0.00045 0.00021
Br26 0.00231 0.00137 0.00016
Br27 -0.00151 -0.00254 0.00195
Br28 -0.00536 -0.00228 0.00294
Br29 0.00083 -0.00034 0.00050
Br30 0.00145 -0.00131 0.00000
Br31 -0.00306 0.00106 0.00139
Br32 -0.00003 0.00187 -0.00002
Br33 -0.00088 0.00041 -0.00118
Br34 -0.00112 0.00022 -0.00122
Br35 -0.00004 0.00035 -0.00023
Br36 -0.00029 -0.00004 -0.00009
Br37 -0.00040 -0.00048 0.00054
Br38 -0.00005 0.00076 -0.00021
Br39 0.00012 -0.00168 0.00091
Br40 0.00081 -0.00050 0.00024
Br41 0.00057 -0.00076 -0.00012
Br42 -0.00069 0.00081 -0.00019
Y1 -0.01939 -0.00298 -0.01762
Y2 0.00204 -0.00073 -0.00021
Y3 -0.00205 0.00127 -0.00004
Y4 0.00030 0.00022 0.00032
Y5 -0.00177 0.00074 0.00046
Y6 0.00138 -0.00109 -0.00038
Y7 -0.00445 -0.00398 0.00049
Y8 0.00301 0.00022 -0.00091
Y9 -0.00030 0.00066 -0.00051
Y10 0.00111 0.00071 0.00085
Y11 -0.00060 0.00043 0.00010
Y12 0.00086 -0.00040 0.00080
Ag1 0.00018 0.00159 -0.00116
Ag2 -0.01689 0.00172 0.01124
Au1 -0.00040 -0.00015 0.00120
Au2 -0.00171 -0.00013 -0.00060

Br7 moved by 0.00371 0.01453 -0.00002
K1 0.00017 -0.00046 -0.00033
K2 -0.00111 -0.00048 0.00037
Br1 0.00057 0.00004 0.00054
Br2 0.00029 -0.00109 0.00029
Br3 -0.00080 0.00045 -0.00044
Br4 0.00027 0.00126 -0.00057
Br5 -0.00026 0.00120 -0.00089
Br6 -0.00079 0.00023 -0.00027
Br7 -0.02305 -0.06882 0.00896
Br8 -0.00066 0.00091 0.00253
Br9 0.00068 -0.00083 0.00073
Br10 0.00066 -0.00032 0.00031
Br11 -0.00233 -0.00134 -0.00476
Br12 0.00173 0.00080 0.00391
Br13 0.00066 -0.00123 0.00042
Br14 -0.00061 0.00045 0.00019
Br15 0.00042 -0.00025 0.00092
Br16 0.00268 -0.00265 0.00035
Br17 -0.00068 0.00088 -0.00028
Br18 0.00541 0.00583 0.00248
Br19 -0.00034 0.00014 -0.00060
Br20 -0.00040 -0.00061 -0.00046
Br21 0.00024 0.00091 0.00025
Br22 0.00128 0.00359 0.00319
Br23 -0.00019 -0.00080 0.00025
Br24 0.00055 -0.00034 -0.00037
Br25 0.00074 0.00045 0.00056
Br26 -0.00176 0.00438 0.00338
Br27 0.00400 0.00622 -0.00397
Br28 0.00335 0.00118 -0.00241
Br29 0.00101 -0.00074 0.00033
Br30 0.00090 -0.00123 0.00051
Br31 0.00073 0.00119 -0.00091
Br32 -0.00067 0.00065 -0.00027
Br33 -0.00002 0.00106 -0.00084
Br34 -0.00099 0.00050 -0.00117
Br35 -0.00002 0.00100 -0.00019
Br36 -0.00030 0.00015 0.00002
Br37 0.00068 0.00072 0.00025
Br38 -0.00098 0.00242 -0.00001
Br39 0.00027 -0.00121 0.00135
Br40 0.00069 -0.00028 0.00033
Br41 0.00040 0.00041 -0.00102
Br42 -0.00063 0.00122 -0.00021
Y1 0.00433 0.00669 0.00049
Y2 -0.00036 0.00032 0.00032
Y3 -0.00048 0.00006 -0.00232
Y4 0.00043 0.00067 0.00010
Y5 0.00099 -0.00056 -0.00368
Y6 0.00059 -0.00049 0.00011
Y7 0.00937 0.03891 -0.01155
Y8 -0.00234 -0.00145 0.00251
Y9 -0.00032 -0.00028 -0.00049
Y10 0.00072 -0.00113 0.00032
Y11 -0.00087 -0.00088 -0.00032
Y12 0.00127 -0.00043 0.00091
Ag1 0.00015 0.00140 -0.00097
Ag2 -0.00314 0.00128 0.00125
Au1 -0.00033 0.00022 0.00165
Au2 -0.00179 0.00013 -0.00077

Br7 moved by -0.00371 -0.01453 0.00002
K1 0.00055 0.00121 0.00036
K2 0.00070 -0.00097 0.00034
Br1 0.00049 -0.00003 0.00070
Br2 0.00015 -0.00156 0.00017
Br3 -0.00097 0.00066 -0.00039
Br4 0.00020 0.00056 -0.00021
Br5 -0.00049 0.00100 -0.00075
Br6 -0.00077 0.00046 0.00000
Br7 0.02185 0.06765 -0.00958
Br8 0.00024 -0.00075 -0.00274
Br9 0.00057 -0.00019 0.00074
Br10 0.00028 -0.00002 0.00044
Br11 0.00363 0.00070 0.00620
Br12 -0.00012 -0.00133 -0.00227
Br13 0.00093 -0.00067 0.00004
Br14 -0.00008 0.00047 -0.00037
Br15 -0.00009 -0.00093 0.00095
Br16 -0.00123 0.00129 -0.00083
Br17 -0.00033 0.00011 -0.00027
Br18 -0.00627 -0.00541 -0.00350
Br19 -0.00022 0.00053 -0.00051
Br20 -0.00153 -0.00016 0.00029
Br21 -0.00024 0.00014 -0.00061
Br22 -0.00265 -0.00307 -0.00448
Br23 -0.00006 -0.00048 0.00036
Br24 0.00008 0.00000 0.00084
Br25 0.00021 -0.00087 -0.00007
Br26 0.00332 -0.00534 -0.00204
Br27 -0.00311 -0.00603 0.00416
Br28 -0.00448 0.00028 0.00189
Br29 0.00080 -0.00012 0.00046
Br30 0.00159 -0.00130 -0.00027
Br31 -0.00255 0.00066 0.00146
Br32 -0.00029 0.00147 -0.00124
Br33 -0.00097 0.00000 -0.00121
Br34 -0.00078 -0.00004 -0.00136
Br35 -0.00017 0.00013 -0.00023
Br36 -0.00036 -0.00012 0.00003
Br37 -0.00053 -0.00066 0.00050
Br38 0.00193 -0.00313 -0.00046
Br39 -0.00010 -0.00183 0.00073
Br40 0.00076 -0.00055 0.00032
Br41 0.00058 -0.00208 0.00096
Br42 -0.00081 0.00049 -0.00003
Y1 -0.00594 -0.00630 -0.00071
Y2 0.00142 -0.00137 -0.00112
Y3 -0.00105 0.00132 0.00113
Y4 0.00021 -0.00012 0.00024
Y5 -0.00068 0.00099 0.00280
Y6 0.00125 -0.00131 -0.00080
Y7 -0.00985 -0.03801 0.01185
Y8 0.00381 -0.00063 -0.00112
Y9 -0.00013 0.00101 -0.00074
Y10 0.00010 0.00213 0.00162
Y11 0.00006 0.00140 -0.00005
Y12 0.00029 0.00043 0.00020
Ag1 0.00015 0.00172 -0.00130
Ag2 0.00245 -0.00091 -0.00099
Au1 -0.00005 -0.00026 0.00107
Au2 -0.00169 -0.00022 -0.00060

Br7 moved by 0.00168 0.00171 0.01481
K1 0.00004 -0.00007 0.00002
K2 -0.00053 -0.00065 0.00117
Br1 0.00055 0.00005 0.00089
Br2 0.00026 -0.00117 0.00044
Br3 -0.00103 0.00057 0.00002
Br4 0.00023 0.00068 -0.00009
Br5 -0.00049 0.00091 -0.00064
Br6 -0.00089 0.00050 0.00058
Br7 -0.02372 0.00590 -0.05905
Br8 -0.00081 0.00204 0.00359
Br9 0.00398 -0.00144 0.00235
Br10 0.00044 -0.00001 0.00103
Br11 0.00102 -0.00615 0.00569
Br12 0.00254 0.00143 0.00622
Br13 0.00029 -0.00111 0.00075
Br14 -0.00091 0.00044 0.00050
Br15 0.00031 -0.00039 0.00061
Br16 0.00287 -0.00207 -0.00306
Br17 -0.00028 0.00040 -0.00060
Br18 0.00208 0.00343 -0.00162
Br19 -0.00022 0.00028 -0.00018
Br20 -0.00092 -0.00042 0.00000
Br21 0.00021 0.00074 0.00014
Br22 0.00069 0.00334 -0.00014
Br23 -0.00012 -0.00071 0.00063
Br24 0.00015 -0.00012 0.00033
Br25 0.00059 0.00024 0.00035
Br26 0.00073 0.00206 0.00003
Br27 0.00041 0.00013 0.00028
Br28 -0.00176 -0.00015 -0.00011
Br29 0.00084 -0.00038 0.00043
Br30 0.00108 -0.00107 0.00033
Br31 -0.00231 0.00086 0.00073
Br32 -0.00058 0.00303 0.00174
Br33 -0.00060 0.00042 -0.00140
Br34 -0.00083 0.00008 -0.00176
Br35 0.00011 0.00096 0.00016
Br36 -0.00035 0.00017 0.00062
Br37 -0.00004 0.00002 0.00015
Br38 0.00051 -0.00032 -0.00090
Br39 0.00043 -0.00119 0.00190
Br40 0.00073 -0.00027 0.00088
Br41 0.00066 -0.00208 0.00105
Br42 -0.00072 0.00080 -0.00009
Y1 0.01621 0.00193 0.03041
Y2 0.00089 -0.00086 -0.00195
Y3 -0.00012 -0.00038 -0.00367
Y4 0.00085 0.00026 -0.00143
Y5 0.00043 -0.00171 -0.00138
Y6 0.00117 -0.00092 -0.00131
Y7 -0.00224 -0.01042 0.01226
Y8 0.00097 -0.00072 0.00111
Y9 -0.00028 0.00012 -0.00183
Y10 0.00013 0.00052 0.00227
Y11 -0.00026 0.00038 -0.00111
Y12 0.00057 0.00090 0.00108
Ag1 0.00002 0.00157 -0.00121
Ag2 -0.00091 -0.00038 0.00212
Au1 -0.00027 0.00003 0.00167
Au2 -0.00175 -0.00001 -0.00097

Br7 moved by -0.00168 -0.00171 -0.01481
K1 0.00068 0.00083 0.00000
K2 0.00013 -0.00079 -0.00045
Br1 0.00051 -0.00004 0.00036
Br2 0.00017 -0.00149 0.00002
Br3 -0.00075 0.00055 -0.00085
Br4 0.00024 0.00114 -0.00069
Br5 -0.00026 0.00128 -0.00100
Br6 -0.00068 0.00019 -0.00086
Br7 0.02501 -0.00396 0.05898
Br8 0.00041 -0.00193 -0.00388
Br9 -0.00264 0.00039 -0.00086
Br10 0.00050 -0.00032 -0.00028
Br11 0.00030 0.00567 -0.00432
Br12 -0.00096 -0.00198 -0.00470
Br13 0.00130 -0.00078 -0.00028
Br14 0.00023 0.00049 -0.00068
Br15 0.00001 -0.00079 0.00127
Br16 -0.00149 0.00074 0.00258
Br17 -0.00073 0.00059 0.00005
Br18 -0.00277 -0.00291 0.00072
Br19 -0.00035 0.00040 -0.00093
Br20 -0.00102 -0.00034 -0.00016
Br21 -0.00021 0.00030 -0.00050
Br22 -0.00208 -0.00285 -0.00123
Br23 -0.00013 -0.00057 -0.00002
Br24 0.00048 -0.00022 0.00015
Br25 0.00036 -0.00067 0.00013
Br26 0.00091 -0.00315 0.00124
Br27 0.00039 -0.00011 0.00001
Br28 0.00057 0.00161 -0.00036
Br29 0.00096 -0.00048 0.00036
Br30 0.00142 -0.00147 -0.00010
Br31 0.00047 0.00098 -0.00018
Br32 -0.00039 -0.00085 -0.00317
Br33 -0.00040 0.00063 -0.00065
Br34 -0.00093 0.00037 -0.00079
Br35 -0.00030 0.00015 -0.00058
Br36 -0.00030 -0.00014 -0.00057
Br37 0.00017 0.00003 0.00060
Br38 0.00039 -0.00028 0.00045
Br39 -0.00026 -0.00186 0.00018
Br40 0.00073 -0.00057 -0.00023
Br41 0.00033 0.00039 -0.00109
Br42 -0.00072 0.00091 -0.00015
Y1 -0.01930 -0.00196 -0.03234
Y2 0.00018 -0.00019 0.00115
Y3 -0.00144 0.00178 0.00252
Y4 -0.00022 0.00028 0.00176
Y5 -0.00013 0.00212 0.00056
Y6 0.00068 -0.00090 0.00061
Y7 0.00090 0.00858 -0.01081
Y8 0.00058 -0.00136 0.00022
Y9 -0.00017 0.00062 0.00059
Y10 0.00070 0.00050 -0.00032
Y11 -0.00054 0.00015 0.00075
Y12 0.00099 -0.00087 0.00004
Ag1 0.00029 0.00155 -0.00107
Ag2 0.00007 0.00076 -0.00185
Au1 -0.00012 -0.00007 0.00108
Au2 -0.00172 -0.00009 -0.00040

Br8 moved by 0.01500 0.00001 0.00001
K1 -0.00040 -0.00040 0.00009
K2 -0.00107 -0.00106 0.00037
Br1 0.00062 -0.00005 0.00057
Br2 0.00048 -0.00117 0.00018
Br3 -0.00071 0.00050 -0.00046
Br4 0.00032 0.00106 -0.00044
Br5 -0.00022 0.00120 -0.00076
Br6 -0.00059 0.00030 -0.00036
Br7 -0.00153 0.00067 -0.00137
Br8 -0.07593 0.02445 -0.00745
Br9 0.00075 -0.00038 0.00073
Br10 0.00052 -0.00015 0.00005
Br11 -0.00059 -0.00193 0.00061
Br12 0.01060 -0.00270 0.00502
Br13 -0.00026 -0.00102 -0.00027
Br14 -0.00072 0.00027 -0.00302
Br15 0.00422 -0.00189 0.00212
Br16 0.00463 -0.00324 -0.00278
Br17 -0.00011 0.00025 -0.00040
Br18 0.00195 0.00189 -0.00317
Br19 0.00019 0.00075 -0.00076
Br20 -0.00060 -0.00067 -0.00012
Br21 -0.00006 0.00053 -0.00024
Br22 -0.00084 0.00022 -0.00069
Br23 -0.00002 -0.00044 0.00021
Br24 0.00032 -0.00023 0.00013
Br25 0.00042 -0.00021 0.00019
Br26 0.00064 -0.00056 0.00062
Br27 0.00014 -0.00004 0.00022
Br28 -0.00073 0.00099 -0.00013
Br29 0.00099 -0.00039 0.00031
Br30 0.00124 -0.00133 0.00017
Br31 -0.00063 0.00090 -0.00008
Br32 -0.00049 0.00104 -0.00073
Br33 -0.00043 0.00016 -0.00078
Br34 -0.00064 0.00025 -0.00102
Br35 0.00048 0.00219 0.00079
Br36 -0.00041 0.00013 0.00013
Br37 0.00040 -0.00164 0.00072
Br38 0.00108 -0.00061 0.00102
Br39 0.00153 -0.00078 0.00214
Br40 0.00072 -0.00031 0.00043
Br41 0.00031 -0.00077 0.00010
Br42 -0.00084 0.00077 0.00006
Y1 0.03666 -0.01851 -0.01647
Y2 -0.00002 -0.00058 -0.00001
Y3 0.01994 0.00223 0.02344
Y4 -0.00023 -0.00071 0.00149
Y5 0.00029 0.00024 -0.00029
Y6 0.00027 -0.00111 -0.00026
Y7 0.00034 -0.00101 0.00058
Y8 0.00079 -0.00024 0.00050
Y9 -0.00066 -0.00036 -0.00069
Y10 -0.00059 0.00183 0.00006
Y11 -0.00012 0.00020 -0.00027
Y12 0.00047 -0.00024 -0.00037
Ag1 -0.00006 0.00160 -0.00102
Ag2 0.00017 0.00008 0.00080
Au1 -0.00021 -0.00001 0.00136
Au2 -0.00173 0.00006 -0.00081

Br8 moved by -0.01500 -0.00001 -0.00001
K1 0.00110 0.00115 -0.00006
K2 0.00066 -0.00037 0.00034
Br1 0.00044 0.00007 0.00067
Br2 -0.00003 -0.00149 0.00027
Br3 -0.00107 0.00062 -0.00037
Br4 0.00015 0.00076 -0.00035
Br5 -0.00053 0.00099 -0.00088
Br6 -0.00098 0.00039 0.00009
Br7 0.00121 0.00089 -0.00048
Br8 0.07707 -0.02539 0.00678
Br9 0.00053 -0.00065 0.00075
Br10 0.00042 -0.00018 0.00070
Br11 0.00193 0.00129 0.00085
Br12 -0.00928 0.00225 -0.00354
Br13 0.00183 -0.00089 0.00078
Br14 0.00002 0.00065 0.00282
Br15 -0.00373 0.00065 -0.00020
Br16 -0.00331 0.00191 0.00224
Br17 -0.00090 0.00073 -0.00015
Br18 -0.00265 -0.00136 0.00227
Br19 -0.00075 -0.00007 -0.00036
Br20 -0.00134 -0.00010 -0.00005
Br21 0.00006 0.00052 -0.00012
Br22 -0.00059 0.00021 -0.00068
Br23 -0.00024 -0.00084 0.00040
Br24 0.00030 -0.00010 0.00034
Br25 0.00053 -0.00022 0.00030
Br26 0.00099 -0.00050 0.00069
Br27 0.00069 0.00012 0.00003
Br28 -0.00046 0.00049 -0.00035
Br29 0.00082 -0.00047 0.00049
Br30 0.00125 -0.00121 0.00007
Br31 -0.00120 0.00095 0.00063
Br32 -0.00047 0.00109 -0.00077
Br33 -0.00057 0.00089 -0.00127
Br34 -0.00113 0.00020 -0.00151
Br35 -0.00065 -0.00106 -0.00121
Br36 -0.00024 -0.00009 -0.00007
Br37 -0.00026 0.00168 0.00003
Br38 -0.00016 0.00000 -0.00147
Br39 -0.00132 -0.00225 -0.00002
Br40 0.00074 -0.00052 0.00022
Br41 0.00066 -0.00088 -0.00018
Br42 -0.00060 0.00093 -0.00030
Y1 -0.03960 0.02008 0.01757
Y2 0.00109 -0.00047 -0.00081
Y3 -0.02154 -0.00093 -0.02536
Y4 0.00089 0.00125 -0.00115
Y5 0.00000 0.00017 -0.00056
Y6 0.00158 -0.00071 -0.00042
Y7 -0.00166 -0.00082 0.00077
Y8 0.00074 -0.00186 0.00087
Y9 0.00018 0.00108 -0.00056
Y10 0.00142 -0.00079 0.00187
Y11 -0.00068 0.00033 -0.00010
Y12 0.00109 0.00026 0.00148
Ag1 0.00036 0.00152 -0.00125
Ag2 -0.00089 0.00028 -0.00050
Au1 -0.00017 -0.00003 0.00138
Au2 -0.00174 -0.00016 -0.00056

Br8 moved by 0.00371 0.01453 -0.00002
K1 -0.00035 0.00028 0.00041
K2 -0.00017 -0.00042 0.00033
Br1 0.00059 0.00018 0.00060
Br2 0.00055 -0.00130 0.00009
Br3 -0.00086 0.00056 -0.00036
Br4 0.00058 0.00152 -0.00052
Br5 -0.00037 0.00104 -0.00068
Br6 -0.00082 0.00030 0.00012
Br7 -0.00041 0.00156 0.00082
Br8 0.00499 -0.02231 -0.01676
Br9 0.00069 -0.00060 0.00090
Br10 0.00050 -0.00024 0.00057
Br11 -0.00028 0.00555 0.00293
Br12 0.00103 -0.00306 -0.00022
Br13 0.00039 -0.00127 -0.00204
Br14 -0.00165 0.00003 0.00198
Br15 0.00013 -0.00068 0.00079
Br16 -0.00089 0.00089 0.00085
Br17 -0.00068 0.00070 -0.00043
Br18 0.00088 -0.00130 -0.00171
Br19 -0.00031 0.00028 -0.00066
Br20 -0.00098 -0.00031 -0.00028
Br21 0.00012 0.00068 -0.00002
Br22 -0.00060 0.00040 -0.00021
Br23 -0.00018 -0.00077 0.00033
Br24 0.00030 -0.00017 0.00005
Br25 0.00059 -0.00006 0.00043
Br26 0.00078 -0.00025 0.00114
Br27 0.00078 0.00049 -0.00008
Br28 -0.00023 0.00110 -0.00043
Br29 0.00087 -0.00049 0.00050
Br30 0.00118 -0.00120 0.00021
Br31 -0.00105 0.00085 0.00045
Br32 -0.00049 0.00111 -0.00064
Br33 -0.00047 0.00074 -0.00121
Br34 -0.00092 0.00023 -0.00127
Br35 0.00290 0.00356 0.00271
Br36 -0.00032 0.00024 0.00052
Br37 -0.00061 0.00233 0.00006
Br38 0.00030 0.00005 -0.00100
Br39 0.00170 -0.00034 0.00259
Br40 0.00084 -0.00018 0.00088
Br41 0.00042 -0.00090 0.00009
Br42 -0.00080 0.00087 -0.00002
Y1 -0.00793 0.00844 0.00539
Y2 0.00061 -0.00045 -0.00105
Y3 0.00302 0.00475 0.00665
Y4 0.00028 0.00168 -0.00010
Y5 0.00014 -0.00013 -0.00110
Y6 0.00093 -0.00099 -0.00010
Y7 -0.00225 -0.00232 -0.00122
Y8 0.00033 -0.00211 0.00151
Y9 -0.00178 -0.00078 -0.00192
Y10 0.00059 0.00050 0.00144
Y11 -0.00042 -0.00004 -0.00092
Y12 0.00082 0.00019 0.00025
Ag1 0.00014 0.00138 -0.00092
Ag2 -0.00011 0.00026 -0.00032
Au1 -0.00023 -0.00002 0.00135
Au2 -0.00175 -0.00005 -0.00075

Br8 moved by -0.00371 -0.01453 0.00002
K1 0.00107 0.00047 -0.00039
K2 -0.00024 -0.00102 0.00039
Br1 0.00047 -0.00017 0.00065
Br2 -0.00011 -0.00135 0.00037
Br3 -0.00092 0.00056 -0.00047
Br4 -0.00012 0.00030 -0.00026
Br5 -0.00038 0.00115 -0.00096
Br6 -0.00075 0.00040 -0.00039
Br7 0.00007 0.00001 -0.00264
Br8 -0.00547 0.02251 0.01646
Br9 0.00059 -0.00042 0.00058
Br10 0.00044 -0.00009 0.00018
Br11 0.00156 -0.00601 -0.00141
Br12 0.00062 0.00252 0.00184
Br13 0.00120 -0.00061 0.00248
Br14 0.00096 0.00090 -0.00216
Br15 0.00018 -0.00051 0.00108
Br16 0.00229 -0.00224 -0.00142
Br17 -0.00033 0.00029 -0.00012
Br18 -0.00157 0.00186 0.00080
Br19 -0.00025 0.00039 -0.00045
Br20 -0.00095 -0.00046 0.00011
Br21 -0.00011 0.00037 -0.00033
Br22 -0.00082 0.00003 -0.00116
Br23 -0.00007 -0.00051 0.00028
Br24 0.00033 -0.00017 0.00042
Br25 0.00036 -0.00037 0.00005
Br26 0.00085 -0.00080 0.00016
Br27 0.00005 -0.00041 0.00034
Br28 -0.00095 0.00036 -0.00005
Br29 0.00094 -0.00037 0.00030
Br30 0.00131 -0.00134 0.00002
Br31 -0.00078 0.00100 0.00009
Br32 -0.00047 0.00103 -0.00087
Br33 -0.00053 0.00031 -0.00084
Br34 -0.00085 0.00023 -0.00127
Br35 -0.00316 -0.00251 -0.00322
Br36 -0.00034 -0.00021 -0.00047
Br37 0.00078 -0.00236 0.00069
Br38 0.00062 -0.00066 0.00057
Br39 -0.00150 -0.00270 -0.00048
Br40 0.00062 -0.00066 -0.00024
Br41 0.00056 -0.00075 -0.00017
Br42 -0.00064 0.00084 -0.00023
Y1 0.00633 -0.00822 -0.00545
Y2 0.00045 -0.00061 0.00024
Y3 -0.00448 -0.00327 -0.00777
Y4 0.00037 -0.00114 0.00043
Y5 0.00016 0.00054 0.00025
Y6 0.00091 -0.00081 -0.00059
Y7 0.00090 0.00051 0.00254
Y8 0.00119 0.00003 -0.00015
Y9 0.00134 0.00150 0.00070
Y10 0.00024 0.00052 0.00051
Y11 -0.00038 0.00057 0.00055
Y12 0.00074 -0.00017 0.00086
Ag1 0.00017 0.00174 -0.00134
Ag2 -0.00061 0.00010 0.00064
Au1 -0.00015 -0.00003 0.00137
Au2 -0.00172 -0.00004 -0.00062

Br8 moved by 0.00168 0.00171 0.01481
K1 0.00019 0.00054 0.00152
K2 0.00042 -0.00055 0.00012
Br1 0.00058 0.00019 0.00048
Br2 0.00078 -0.00111 -0.00026
Br3 -0.00078 0.00041 -0.00024
Br4 0.00072 0.00172 -0.00072
Br5 -0.00011 0.00120 -0.00009
Br6 -0.00114 0.00052 0.00098
Br7 -0.00072 0.00369 0.00275
Br8 -0.01186 -0.01566 -0.06985
Br9 0.00084 -0.00046 0.00142
Br10 0.00015 0.00008 0.00161
Br11 0.00075 0.00327 0.00057
Br12 0.00598 -0.00300 -0.00337
Br13 -0.00079 -0.00451 0.00467
Br14 -0.00400 0.00136 0.00548
Br15 0.00134 -0.00114 0.00079
Br16 -0.00326 0.00225 0.00273
Br17 -0.00044 0.00039 -0.00085
Br18 -0.00429 -0.00170 0.00158
Br19 -0.00084 -0.00008 -0.00093
Br20 -0.00091 -0.00056 -0.00085
Br21 0.00024 0.00059 0.00042
Br22 -0.00059 0.00059 0.00012
Br23 -0.00064 -0.00126 0.00037
Br24 0.00021 -0.00029 -0.00059
Br25 0.00069 -0.00013 0.00088
Br26 0.00078 0.00001 0.00145
Br27 0.00089 0.00063 -0.00027
Br28 -0.00019 0.00142 -0.00058
Br29 0.00082 -0.00052 0.00069
Br30 0.00110 -0.00118 0.00040
Br31 -0.00152 0.00111 0.00118
Br32 -0.00046 0.00112 -0.00043
Br33 -0.00054 0.00067 -0.00144
Br34 -0.00090 0.00019 -0.00104
Br35 0.00271 0.00446 0.00058
Br36 -0.00031 0.00050 0.00095
Br37 -0.00008 0.00033 -0.00028
Br38 0.00170 -0.00140 0.00225
Br39 0.00612 0.00181 0.00726
Br40 0.00087 0.00014 0.00133
Br41 0.00012 -0.00099 0.00047
Br42 -0.00106 0.00069 0.00040
Y1 -0.00794 0.00587 0.01095
Y2 0.00119 -0.00110 -0.00301
Y3 0.01505 0.00426 0.03601
Y4 0.00374 0.00204 -0.00187
Y5 0.00017 -0.00014 -0.00229
Y6 0.00114 -0.00038 0.00064
Y7 -0.00208 -0.00383 -0.00038
Y8 0.00037 -0.00183 0.00277
Y9 -0.00241 -0.00286 -0.00132
Y10 -0.00007 0.00136 0.00212
Y11 -0.00017 -0.00002 -0.00234
Y12 0.00042 -0.00005 -0.00177
Ag1 -0.00005 0.00131 -0.00044
Ag2 0.00025 -0.00004 -0.00102
Au1 -0.00037 0.00000 0.00131
Au2 -0.00179 0.00009 -0.00101

Br8 moved by -0.00168 -0.00171 -0.01481
K1 0.00052 0.00021 -0.00151
K2 -0.00082 -0.00088 0.00061
Br1 0.00048 -0.00018 0.00077
Br2 -0.00035 -0.00154 0.00073
Br3 -0.00100 0.00071 -0.00059
Br4 -0.00026 0.00009 -0.00005
Br5 -0.00065 0.00099 -0.00155
Br6 -0.00043 0.00017 -0.00126
Br7 0.00036 -0.00206 -0.00450
Br8 0.01355 0.01601 0.07241
Br9 0.00044 -0.00056 0.00006
Br10 0.00079 -0.00042 -0.00086
Br11 0.00058 -0.00392 0.00087
Br12 -0.00436 0.00247 0.00503
Br13 0.00239 0.00269 -0.00428
Br14 0.00339 -0.00048 -0.00579
Br15 -0.00101 -0.00004 0.00107
Br16 0.00466 -0.00360 -0.00327
Br17 -0.00058 0.00060 0.00030
Br18 0.00358 0.00224 -0.00252
Br19 0.00028 0.00075 -0.00017
Br20 -0.00103 -0.00021 0.00069
Br21 -0.00024 0.00046 -0.00078
Br22 -0.00083 -0.00016 -0.00150
Br23 0.00040 -0.00001 0.00024
Br24 0.00041 -0.00004 0.00106
Br25 0.00026 -0.00030 -0.00039
Br26 0.00085 -0.00107 -0.00015
Br27 -0.00006 -0.00055 0.00052
Br28 -0.00099 0.00004 0.00009
Br29 0.00099 -0.00034 0.00010
Br30 0.00140 -0.00136 -0.00016
Br31 -0.00031 0.00073 -0.00064
Br32 -0.00051 0.00102 -0.00108
Br33 -0.00046 0.00038 -0.00062
Br34 -0.00086 0.00027 -0.00150
Br35 -0.00292 -0.00338 -0.00098
Br36 -0.00035 -0.00046 -0.00090
Br37 0.00022 -0.00026 0.00103
Br38 -0.00077 0.00075 -0.00265
Br39 -0.00605 -0.00491 -0.00529
Br40 0.00058 -0.00099 -0.00069
Br41 0.00086 -0.00067 -0.00056
Br42 -0.00038 0.00101 -0.00065
Y1 0.00587 -0.00523 -0.01094
Y2 -0.00012 0.00005 0.00221
Y3 -0.01817 -0.00325 -0.03996
Y4 -0.00313 -0.00152 0.00219
Y5 0.00012 0.00055 0.00145
Y6 0.00071 -0.00143 -0.00135
Y7 0.00074 0.00201 0.00176
Y8 0.00115 -0.00028 -0.00141
Y9 0.00198 0.00364 0.00007
Y10 0.00091 -0.00036 -0.00016
Y11 -0.00063 0.00055 0.00198
Y12 0.00113 0.00008 0.00290
Ag1 0.00036 0.00182 -0.00184
Ag2 -0.00096 0.00040 0.00134
Au1 -0.00002 -0.00005 0.00142
Au2 -0.00169 -0.00019 -0.00036

Br9 moved by 0.01500 0.00001 0.00001
K1 0.00037 0.00045 -0.00002
K2 0.01129 -0.00405 -0.00828
Br1 0.00054 0.00008 0.00070
Br2 0.00034 -0.00152 0.00030
Br3 -0.00091 0.00068 -0.00035
Br4 0.00029 0.00088 -0.00040
Br5 -0.00311 -0.00204 0.00028
Br6 0.00085 0.00164 0.00474
Br7 0.00495 -0.00046 0.00193
Br8 -0.00009 0.00010 0.00008
Br9 -0.05186 -0.00532 -0.01704
Br10 -0.00119 -0.00005 -0.00006
Br11 0.00078 -0.00031 0.00090
Br12 0.00089 -0.00024 0.00100
Br13 0.00052 -0.00093 0.00042
Br14 -0.00060 0.00038 0.00011
Br15 -0.00023 -0.00084 0.00108
Br16 0.00120 -0.00067 -0.00051
Br17 -0.00072 0.00065 -0.00008
Br18 0.00008 0.00025 -0.00065
Br19 -0.00026 0.00056 -0.00028
Br20 -0.00103 -0.00028 0.00009
Br21 0.00050 0.00113 -0.00032
Br22 -0.00029 -0.00081 -0.00073
Br23 -0.00009 -0.00038 0.00040
Br24 0.00026 -0.00007 0.00044
Br25 0.00086 0.00006 0.00033
Br26 0.00102 -0.00054 0.00049
Br27 0.00039 0.00005 0.00018
Br28 -0.00064 0.00063 -0.00018
Br29 0.00293 0.00197 0.00115
Br30 0.00143 -0.00104 0.00003
Br31 0.00467 0.00026 0.00069
Br32 -0.00027 0.00140 -0.00064
Br33 -0.00052 0.00079 -0.00092
Br34 -0.00203 -0.00057 -0.00111
Br35 -0.00010 0.00048 -0.00018
Br36 -0.00028 -0.00004 -0.00050
Br37 0.00006 0.00014 0.00059
Br38 0.00097 0.00222 0.00199
Br39 0.00011 -0.00162 0.00109
Br40 0.00131 -0.00057 -0.00010
Br41 0.00555 0.00291 -0.00322
Br42 0.00124 0.00341 -0.00177
Y1 -0.00176 -0.00004 -0.00050
Y2 0.02091 0.00122 0.01724
Y3 -0.00062 0.00078 -0.00101
Y4 0.00178 -0.00059 -0.00093
Y5 -0.00074 -0.00038 -0.00010
Y6 0.00099 -0.00129 -0.00068
Y7 -0.00066 -0.00047 0.00060
Y8 0.00087 -0.00123 0.00028
Y9 -0.00059 0.00069 -0.00037
Y10 0.00193 -0.00034 -0.00003
Y11 -0.00243 -0.00137 0.00152
Y12 0.00498 0.00306 0.00205
Ag1 0.00015 0.00161 -0.00126
Ag2 -0.00148 -0.00042 0.00088
Au1 -0.00074 0.00012 0.00128
Au2 -0.00172 -0.00016 -0.00063

Br9 moved by -0.01500 -0.00001 -0.00001
K1 0.00035 0.00030 0.00004
K2 -0.01132 0.00248 0.00857
Br1 0.00052 -0.00006 0.00054
Br2 0.00010 -0.00114 0.00016
Br3 -0.00087 0.00044 -0.00048
Br4 0.00018 0.00093 -0.00038
Br5 0.00232 0.00425 -0.00196
Br6 -0.00239 -0.00094 -0.00498
Br7 -0.00547 0.00208 -0.00389
Br8 -0.00032 0.00006 -0.00030
Br9 0.05235 0.00424 0.01796
Br10 0.00213 -0.00029 0.00078
Br11 0.00056 -0.00030 0.00058
Br12 0.00070 -0.00030 0.00061
Br13 0.00107 -0.00096 0.00004
Br14 -0.00009 0.00055 -0.00029
Br15 0.00056 -0.00034 0.00079
Br16 0.00015 -0.00067 -0.00004
Br17 -0.00030 0.00034 -0.00047
Br18 -0.00076 0.00029 -0.00028
Br19 -0.00031 0.00012 -0.00083
Br20 -0.00091 -0.00049 -0.00025
Br21 -0.00050 -0.00008 -0.00003
Br22 -0.00113 0.00124 -0.00065
Br23 -0.00016 -0.00091 0.00021
Br24 0.00036 -0.00027 0.00003
Br25 0.00009 -0.00049 0.00015
Br26 0.00061 -0.00052 0.00081
Br27 0.00044 0.00002 0.00007
Br28 -0.00054 0.00083 -0.00030
Br29 -0.00110 -0.00279 -0.00033
Br30 0.00106 -0.00149 0.00021
Br31 -0.00637 0.00157 -0.00012
Br32 -0.00070 0.00074 -0.00087
Br33 -0.00047 0.00026 -0.00113
Br34 0.00027 0.00104 -0.00142
Br35 -0.00009 0.00064 -0.00024
Br36 -0.00037 0.00008 0.00055
Br37 0.00008 -0.00008 0.00016
Br38 -0.00006 -0.00286 -0.00246
Br39 0.00007 -0.00143 0.00099
Br40 0.00015 -0.00027 0.00075
Br41 -0.00467 -0.00467 0.00321
Br42 -0.00267 -0.00167 0.00150
Y1 0.00018 0.00040 0.00040
Y2 -0.01927 -0.00210 -0.01699
Y3 -0.00092 0.00061 -0.00016
Y4 -0.00113 0.00113 0.00126
Y5 0.00104 0.00079 -0.00075
Y6 0.00086 -0.00053 -0.00001
Y7 -0.00068 -0.00134 0.00074
Y8 0.00065 -0.00086 0.00108
Y9 0.00014 0.00005 -0.00087
Y10 -0.00112 0.00135 0.00197
Y11 0.00161 0.00192 -0.00188
Y12 -0.00340 -0.00304 -0.00093
Ag1 0.00016 0.00151 -0.00101
Ag2 0.00076 0.00078 -0.00057
Au1 0.00035 -0.00016 0.00146
Au2 -0.00175 0.00005 -0.00075

Br9 moved by 0.00371 0.01453 -0.00002
K1 0.00048 0.00047 -0.00012
K2 -0.00088 0.00029 0.00153
Br1 0.00057 0.00034 0.00055
Br2 0.00031 -0.00153 0.00024
Br3 -0.00089 0.00073 -0.00039
Br4 0.00027 0.00097 -0.00045
Br5 -0.00442 0.00135 -0.00764
Br6 0.00033 0.00145 0.00324
Br7 -0.00010 0.00046 -0.00095
Br8 -0.00005 -0.00004 -0.00001
Br9 -0.01636 -0.06457 0.00744
Br10 0.00019 0.00103 0.00511
Br11 0.00061 -0.00032 0.00063
Br12 0.00079 -0.00036 0.00078
Br13 0.00042 -0.00099 0.00069
Br14 -0.00055 0.00012 0.00023
Br15 -0.00018 -0.00121 0.00127
Br16 0.00095 -0.00084 -0.00059
Br17 -0.00084 0.00084 0.00023
Br18 -0.00021 -0.00015 -0.00046
Br19 -0.00001 0.00071 -0.00007
Br20 -0.00092 -0.00020 -0.00004
Br21 0.00070 0.00138 -0.00026
Br22 -0.00260 0.00354 -0.00075
Br23 0.00007 -0.00019 0.00041
Br24 0.00034 -0.00001 0.00028
Br25 0.00099 0.00055 0.00043
Br26 0.00065 -0.00026 0.00063
Br27 0.00047 0.00041 0.00000
Br28 -0.00074 0.00199 -0.00124
Br29 0.00474 0.00195 0.00208
Br30 0.00121 -0.00067 0.00005
Br31 0.00114 -0.00047 0.00006
Br32 -0.00015 0.00132 -0.00074
Br33 -0.00019 0.00122 -0.00069
Br34 -0.00297 0.00371 0.00135
Br35 -0.00017 0.00037 -0.00024
Br36 -0.00013 -0.00013 -0.00065
Br37 0.00033 0.00050 0.00079
Br38 0.00197 0.00246 0.00350
Br39 0.00000 -0.00177 0.00102
Br40 0.00127 -0.00060 -0.00021
Br41 0.00533 0.00055 -0.00270
Br42 0.00339 0.00711 -0.00400
Y1 -0.00116 0.00092 0.00027
Y2 0.00366 0.00562 -0.00157
Y3 -0.00054 0.00115 -0.00096
Y4 0.00029 -0.00050 -0.00213
Y5 0.00040 -0.00165 -0.00095
Y6 0.00075 -0.00164 -0.00046
Y7 0.00011 -0.00132 0.00126
Y8 0.00019 -0.00233 0.00059
Y9 -0.00053 0.00085 0.00000
Y10 0.00104 -0.00100 -0.00225
Y11 -0.00375 -0.00073 0.00186
Y12 0.00783 0.03720 -0.00578
Ag1 0.00018 0.00157 -0.00127
Ag2 -0.00091 0.00013 0.00043
Au1 -0.00102 0.00049 0.00108
Au2 -0.00172 -0.00032 -0.00041

Br9 moved by -0.00371 -0.01453 0.00002
K1 0.00023 0.00028 0.00014
K2 0.00042 -0.00171 -0.00077
Br1 0.00049 -0.00033 0.00070
Br2 0.00012 -0.00113 0.00022
Br3 -0.00089 0.00039 -0.00043
Br4 0.00020 0.00084 -0.00033
Br5 0.00371 0.00086 0.00606
Br6 -0.00191 -0.00076 -0.00357
Br7 -0.00020 0.00110 -0.00087
Br8 -0.00037 0.00020 -0.00020
Br9 0.01858 0.06660 -0.00686
Br10 0.00075 -0.00138 -0.00436
Br11 0.00072 -0.00029 0.00085
Br12 0.00081 -0.00017 0.00082
Br13 0.00117 -0.00090 -0.00023
Br14 -0.00014 0.00080 -0.00041
Br15 0.00051 0.00004 0.00060
Br16 0.00041 -0.00051 0.00005
Br17 -0.00017 0.00015 -0.00079
Br18 -0.00048 0.00071 -0.00046
Br19 -0.00056 -0.00004 -0.00103
Br20 -0.00102 -0.00057 -0.00013
Br21 -0.00070 -0.00033 -0.00009
Br22 0.00112 -0.00299 -0.00062
Br23 -0.00032 -0.00110 0.00021
Br24 0.00029 -0.00033 0.00020
Br25 -0.00005 -0.00098 0.00006
Br26 0.00097 -0.00081 0.00067
Br27 0.00036 -0.00034 0.00025
Br28 -0.00045 -0.00053 0.00074
Br29 -0.00284 -0.00277 -0.00123
Br30 0.00128 -0.00187 0.00019
Br31 -0.00302 0.00231 0.00048
Br32 -0.00081 0.00081 -0.00077
Br33 -0.00081 -0.00017 -0.00136
Br34 0.00125 -0.00332 -0.00393
Br35 -0.00002 0.00075 -0.00018
Br36 -0.00052 0.00017 0.00071
Br37 -0.00019 -0.00045 -0.00004
Br38 -0.00110 -0.00313 -0.00402
Br39 0.00017 -0.00127 0.00106
Br40 0.00018 -0.00023 0.00086
Br41 -0.00441 -0.00220 0.00266
Br42 -0.00491 -0.00553 0.00383
Y1 -0.00042 -0.00057 -0.00038
Y2 -0.00256 -0.00670 0.00085
Y3 -0.00101 0.00024 -0.00021
Y4 0.00035 0.00105 0.00247
Y5 -0.00010 0.00208 0.00010
Y6 0.00110 -0.00017 -0.00023
Y7 -0.00145 -0.00047 0.00008
Y8 0.00133 0.00025 0.00078
Y9 0.00009 -0.00012 -0.00125
Y10 -0.00023 0.00201 0.00423
Y11 0.00298 0.00124 -0.00226
Y12 -0.00710 -0.04020 0.00760
Ag1 0.00013 0.00155 -0.00100
Ag2 0.00019 0.00024 -0.00012
Au1 0.00062 -0.00052 0.00165
Au2 -0.00175 0.00023 -0.00096

Br9 moved by 0.00168 0.00171 0.01481
K1 0.00052 0.00027 -0.00044
K2 -0.00719 0.00200 0.00675
Br1 0.00057 -0.00005 0.00092
Br2 0.00022 -0.00148 0.00059
Br3 -0.00092 0.00071 -0.00034
Br4 0.00020 0.00078 -0.00021
Br5 0.00061 -0.00671 0.00418
Br6 0.00084 0.00194 0.00585
Br7 0.00333 -0.00014 0.00066
Br8 -0.00019 0.00023 0.00059
Br9 -0.02394 0.00278 -0.06257
Br10 -0.00014 0.00325 0.00785
Br11 0.00073 -0.00038 0.00101
Br12 0.00076 -0.00013 0.00144
Br13 0.00017 -0.00096 0.00095
Br14 -0.00086 0.00025 0.00045
Br15 0.00018 -0.00018 0.00137
Br16 0.00059 -0.00090 -0.00032
Br17 -0.00080 0.00083 0.00018
Br18 -0.00069 0.00029 -0.00034
Br19 0.00015 0.00086 0.00039
Br20 -0.00105 -0.00020 0.00050
Br21 0.00000 0.00062 -0.00051
Br22 -0.00043 0.00007 -0.00130
Br23 0.00020 -0.00009 0.00063
Br24 0.00025 0.00002 0.00090
Br25 0.00046 -0.00025 -0.00010
Br26 0.00099 -0.00068 0.00012
Br27 0.00042 -0.00010 0.00021
Br28 -0.00036 -0.00076 0.00097
Br29 0.00235 0.00165 0.00006
Br30 0.00153 -0.00125 0.00001
Br31 0.00165 0.00015 -0.00177
Br32 -0.00016 0.00118 -0.00080
Br33 -0.00043 0.00089 -0.00085
Br34 -0.00139 0.00236 -0.00129
Br35 -0.00009 0.00047 0.00009
Br36 -0.00042 0.00001 -0.00011
Br37 0.00019 0.00013 0.00081
Br38 0.00150 0.00263 0.00068
Br39 0.00015 -0.00161 0.00136
Br40 0.00102 -0.00054 0.00026
Br41 0.00001 -0.00145 -0.00047
Br42 -0.00009 0.00189 -0.00058
Y1 -0.00098 0.00003 -0.00147
Y2 0.02290 0.00038 0.02962
Y3 -0.00025 0.00081 -0.00218
Y4 0.00076 -0.00114 -0.00329
Y5 -0.00053 0.00010 0.00092
Y6 0.00084 -0.00145 -0.00146
Y7 -0.00124 0.00009 0.00093
Y8 0.00109 -0.00067 -0.00056
Y9 -0.00033 0.00065 -0.00122
Y10 0.00095 -0.00124 -0.00062
Y11 -0.00091 0.00034 0.00082
Y12 0.00032 -0.00780 0.01064
Ag1 0.00015 0.00161 -0.00161
Ag2 -0.00098 0.00000 0.00112
Au1 -0.00045 0.00002 0.00123
Au2 -0.00175 -0.00013 -0.00064

Br9 moved by -0.00168 -0.00171 -0.01481
K1 0.00019 0.00049 0.00046
K2 0.00708 -0.00349 -0.00618
Br1 0.00049 0.00006 0.00032
Br2 0.00022 -0.00118 -0.00013
Br3 -0.00086 0.00041 -0.00048
Br4 0.00027 0.00104 -0.00057
Br5 -0.00133 0.00874 -0.00574
Br6 -0.00240 -0.00123 -0.00604
Br7 -0.00372 0.00173 -0.00251
Br8 -0.00022 -0.00008 -0.00080
Br9 0.02329 -0.00415 0.06249
Br10 0.00106 -0.00349 -0.00690
Br11 0.00060 -0.00023 0.00047
Br12 0.00083 -0.00041 0.00017
Br13 0.00142 -0.00093 -0.00048
Br14 0.00017 0.00067 -0.00063
Br15 0.00014 -0.00101 0.00050
Br16 0.00077 -0.00044 -0.00023
Br17 -0.00022 0.00016 -0.00073
Br18 0.00001 0.00026 -0.00059
Br19 -0.00071 -0.00017 -0.00149
Br20 -0.00089 -0.00057 -0.00067
Br21 0.00001 0.00044 0.00015
Br22 -0.00099 0.00036 -0.00007
Br23 -0.00045 -0.00119 -0.00002
Br24 0.00037 -0.00035 -0.00043
Br25 0.00050 -0.00017 0.00058
Br26 0.00064 -0.00037 0.00119
Br27 0.00041 0.00018 0.00004
Br28 -0.00082 0.00226 -0.00149
Br29 -0.00053 -0.00249 0.00073
Br30 0.00096 -0.00129 0.00022
Br31 -0.00348 0.00169 0.00229
Br32 -0.00080 0.00096 -0.00070
Br33 -0.00057 0.00017 -0.00120
Br34 -0.00038 -0.00189 -0.00122
Br35 -0.00010 0.00065 -0.00051
Br36 -0.00024 0.00002 0.00015
Br37 -0.00004 -0.00007 -0.00006
Br38 -0.00061 -0.00329 -0.00113
Br39 0.00002 -0.00143 0.00072
Br40 0.00044 -0.00030 0.00038
Br41 0.00101 -0.00018 0.00036
Br42 -0.00132 -0.00013 0.00030
Y1 -0.00060 0.00033 0.00137
Y2 -0.02018 -0.00119 -0.02884
Y3 -0.00129 0.00059 0.00101
Y4 -0.00010 0.00167 0.00360
Y5 0.00081 0.00030 -0.00177
Y6 0.00101 -0.00037 0.00077
Y7 -0.00009 -0.00191 0.00040
Y8 0.00043 -0.00143 0.00192
Y9 -0.00012 0.00009 0.00000
Y10 -0.00013 0.00226 0.00255
Y11 0.00007 0.00017 -0.00116
Y12 0.00125 0.00793 -0.00963
Ag1 0.00016 0.00152 -0.00066
Ag2 0.00026 0.00036 -0.00082
Au1 0.00007 -0.00006 0.00149
Au2 -0.00172 0.00003 -0.00073

Br10 moved by 0.01500 0.00001 0.00001
K1 0.00029 0.00041 0.00005
K2 0.00005 -0.00067 0.00068
Br1 0.00065 0.00018 0.00061
Br2 0.00051 -0.00152 0.00023
Br3 -0.00078 0.00062 -0.00051
Br4 0.00037 0.00086 -0.00047
Br5 -0.00169 -0.00085 -0.00118
Br6 0.00758 -0.00163 0.00325
Br7 -0.00002 0.00095 -0.00099
Br8 -0.00016 0.00009 -0.00044
Br9 -0.00102 -0.00037 0.00033
Br10 -0.08150 0.02106 -0.00715
Br11 0.00077 -0.00021 0.00075
Br12 0.00098 -0.00030 0.00059
Br13 0.00029 -0.00122 -0.00291
Br14 -0.00157 0.00029 -0.00034
Br15 0.00011 -0.00066 0.00094
Br16 0.00083 -0.00067 -0.00061
Br17 -0.00048 0.00048 -0.00026
Br18 -0.00021 0.00033 -0.00073
Br19 0.00163 0.00129 0.00100
Br20 -0.00096 -0.00020 0.00009
Br21 0.00047 -0.00105 0.00043
Br22 -0.00016 0.00010 0.00007
Br23 0.00092 0.00145 0.00130
Br24 0.00020 -0.00002 0.00038
Br25 0.00055 -0.00048 0.00046
Br26 0.00101 -0.00055 0.00087
Br27 0.00031 -0.00001 0.00027
Br28 -0.00073 0.00078 -0.00013
Br29 0.00517 0.00197 -0.00250
Br30 0.00153 -0.00137 0.00009
Br31 0.00427 -0.00026 -0.00306
Br32 0.00372 0.00029 0.00018
Br33 -0.00054 0.00053 -0.00105
Br34 -0.00100 0.00023 -0.00130
Br35 -0.00002 0.00075 -0.00031
Br36 -0.00034 -0.00002 -0.00006
Br37 0.00003 0.00006 0.00035
Br38 0.00037 -0.00029 -0.00024
Br39 0.00075 -0.00094 0.00063
Br40 0.00111 -0.00071 0.00027
Br41 0.00038 -0.00065 0.00006
Br42 -0.00098 0.00081 -0.00005
Y1 -0.00127 0.00008 0.00037
Y2 0.04104 -0.01990 -0.01626
Y3 -0.00115 -0.00037 0.00087
Y4 0.02327 0.00224 0.02567
Y5 -0.00131 0.00083 -0.00117
Y6 0.00033 -0.00186 -0.00047
Y7 -0.00093 -0.00120 -0.00007
Y8 0.00102 -0.00118 0.00051
Y9 -0.00095 0.00008 -0.00050
Y10 0.00051 0.00055 0.00103
Y11 -0.00026 0.00112 -0.00032
Y12 0.00170 -0.00035 0.00074
Ag1 0.00007 0.00163 -0.00114
Ag2 -0.00105 -0.00060 0.00039
Au1 -0.00189 0.00014 0.00153
Au2 -0.00181 -0.00008 -0.00073

Br10 moved by -0.01500 -0.00001 -0.00001
K1 0.00043 0.00034 -0.00002
K2 -0.00045 -0.00076 0.00004
Br1 0.00040 -0.00017 0.00064
Br2 -0.00008 -0.00114 0.00023
Br3 -0.00101 0.00050 -0.00031
Br4 0.00010 0.00095 -0.00030
Br5 0.00093 0.00306 -0.00044
Br6 -0.00894 0.00226 -0.00342
Br7 -0.00030 0.00062 -0.00086
Br8 -0.00025 0.00006 0.00023
Br9 0.00230 -0.00064 0.00118
Br10 0.08054 -0.02036 0.00834
Br11 0.00056 -0.00041 0.00073
Br12 0.00062 -0.00023 0.00102
Br13 0.00132 -0.00067 0.00339
Br14 0.00091 0.00066 0.00011
Br15 0.00021 -0.00052 0.00092
Br16 0.00053 -0.00068 0.00006
Br17 -0.00054 0.00051 -0.00029
Br18 -0.00047 0.00023 -0.00020
Br19 -0.00223 -0.00063 -0.00215
Br20 -0.00098 -0.00058 -0.00027
Br21 -0.00046 0.00212 -0.00079
Br22 -0.00126 0.00033 -0.00145
Br23 -0.00119 -0.00273 -0.00069
Br24 0.00043 -0.00031 0.00009
Br25 0.00040 0.00005 0.00002
Br26 0.00061 -0.00050 0.00042
Br27 0.00052 0.00008 -0.00002
Br28 -0.00044 0.00068 -0.00036
Br29 -0.00335 -0.00280 0.00323
Br30 0.00096 -0.00116 0.00015
Br31 -0.00605 0.00211 0.00359
Br32 -0.00485 0.00189 -0.00174
Br33 -0.00046 0.00052 -0.00101
Br34 -0.00077 0.00023 -0.00124
Br35 -0.00016 0.00037 -0.00011
Br36 -0.00031 0.00005 0.00012
Br37 0.00011 0.00000 0.00040
Br38 0.00054 -0.00032 -0.00021
Br39 -0.00060 -0.00212 0.00147
Br40 0.00034 -0.00013 0.00038
Br41 0.00060 -0.00102 -0.00015
Br42 -0.00046 0.00090 -0.00020
Y1 -0.00032 0.00028 -0.00046
Y2 -0.03832 0.01763 0.01417
Y3 -0.00043 0.00177 -0.00205
Y4 -0.02245 -0.00156 -0.02444
Y5 0.00159 -0.00044 0.00033
Y6 0.00154 0.00007 -0.00020
Y7 -0.00041 -0.00062 0.00142
Y8 0.00050 -0.00092 0.00086
Y9 0.00051 0.00066 -0.00075
Y10 0.00031 0.00046 0.00093
Y11 -0.00056 -0.00059 -0.00005
Y12 -0.00016 0.00037 0.00037
Ag1 0.00024 0.00149 -0.00112
Ag2 0.00034 0.00096 -0.00007
Au1 0.00155 -0.00020 0.00119
Au2 -0.00166 -0.00002 -0.00064

Br10 moved by 0.00371 0.01453 -0.00002
K1 0.00037 0.00037 -0.00010
K2 -0.00005 -0.00066 -0.00004
Br1 0.00085 0.00052 0.00061
Br2 0.00026 -0.00130 0.00022
Br3 -0.00064 0.00052 -0.00060
Br4 0.00027 0.00104 -0.00045
Br5 -0.00137 0.00578 0.00128
Br6 -0.00099 -0.00185 -0.00142
Br7 -0.00015 0.00068 -0.00076
Br8 -0.00018 0.00000 0.00006
Br9 0.00035 0.00069 0.00377
Br10 0.00054 -0.02156 -0.01809
Br11 0.00068 -0.00036 0.00090
Br12 0.00081 -0.00032 0.00099
Br13 -0.00048 -0.00137 0.00240
Br14 -0.00074 0.00027 -0.00255
Br15 0.00015 -0.00061 0.00111
Br16 0.00067 -0.00077 -0.00014
Br17 -0.00057 0.00062 -0.00011
Br18 -0.00043 0.00018 -0.00023
Br19 0.00135 0.00156 0.00101
Br20 -0.00083 -0.00008 0.00047
Br21 -0.00072 0.00259 -0.00055
Br22 -0.00073 0.00037 -0.00093
Br23 0.00352 0.00288 0.00321
Br24 0.00028 0.00004 0.00067
Br25 0.00053 -0.00004 0.00010
Br26 0.00082 -0.00052 0.00062
Br27 0.00034 0.00004 0.00022
Br28 -0.00064 0.00062 -0.00010
Br29 0.00381 -0.00062 -0.00124
Br30 0.00115 -0.00114 -0.00002
Br31 -0.00306 0.00210 0.00177
Br32 -0.00007 0.00091 -0.00058
Br33 -0.00042 0.00066 -0.00088
Br34 -0.00092 0.00052 -0.00082
Br35 -0.00013 0.00046 -0.00020
Br36 -0.00036 0.00002 -0.00013
Br37 0.00014 0.00018 0.00051
Br38 0.00055 -0.00009 0.00024
Br39 0.00017 -0.00151 0.00084
Br40 0.00068 -0.00035 0.00015
Br41 0.00078 -0.00053 -0.00023
Br42 -0.00039 0.00125 -0.00029
Y1 -0.00076 0.00034 -0.00064
Y2 -0.00475 0.00574 0.00407
Y3 -0.00093 0.00206 -0.00071
Y4 0.00541 0.00417 0.00919
Y5 0.00019 0.00024 0.00005
Y6 -0.00062 -0.00214 -0.00169
Y7 -0.00068 -0.00070 0.00039
Y8 0.00082 -0.00131 0.00001
Y9 -0.00025 0.00024 -0.00029
Y10 0.00043 0.00013 0.00034
Y11 -0.00077 -0.00068 0.00045
Y12 -0.00079 -0.00144 -0.00094
Ag1 0.00011 0.00147 -0.00123
Ag2 -0.00027 0.00073 0.00002
Au1 -0.00049 0.00013 0.00085
Au2 -0.00182 -0.00016 -0.00056

Br10 moved by -0.00371 -0.01453 0.00002
K1 0.00035 0.00038 0.00012
K2 -0.00035 -0.00077 0.00075
Br1 0.00021 -0.00051 0.00063
Br2 0.00017 -0.00135 0.00024
Br3 -0.00114 0.00060 -0.00022
Br4 0.00020 0.00077 -0.00033
Br5 0.00067 -0.00372 -0.00296
Br6 -0.00062 0.00255 0.00113
Br7 -0.00018 0.00089 -0.00107
Br8 -0.00024 0.00015 -0.00027
Br9 0.00094 -0.00172 -0.00231
Br10 0.00047 0.02115 0.01885
Br11 0.00065 -0.00025 0.00058
Br12 0.00079 -0.00021 0.00061
Br13 0.00208 -0.00053 -0.00193
Br14 0.00006 0.00064 0.00240
Br15 0.00018 -0.00058 0.00076
Br16 0.00069 -0.00058 -0.00041
Br17 -0.00045 0.00037 -0.00044
Br18 -0.00025 0.00037 -0.00070
Br19 -0.00194 -0.00089 -0.00215
Br20 -0.00111 -0.00069 -0.00063
Br21 0.00069 -0.00147 0.00020
Br22 -0.00070 0.00007 -0.00045
Br23 -0.00368 -0.00407 -0.00251
Br24 0.00035 -0.00037 -0.00020
Br25 0.00042 -0.00038 0.00038
Br26 0.00080 -0.00053 0.00068
Br27 0.00049 0.00003 0.00003
Br28 -0.00054 0.00084 -0.00039
Br29 -0.00197 -0.00023 0.00200
Br30 0.00134 -0.00140 0.00025
Br31 0.00120 -0.00025 -0.00119
Br32 -0.00087 0.00123 -0.00092
Br33 -0.00057 0.00039 -0.00117
Br34 -0.00084 -0.00006 -0.00173
Br35 -0.00005 0.00066 -0.00022
Br36 -0.00029 0.00001 0.00018
Br37 0.00000 -0.00012 0.00024
Br38 0.00036 -0.00052 -0.00070
Br39 0.00000 -0.00153 0.00124
Br40 0.00078 -0.00049 0.00049
Br41 0.00019 -0.00113 0.00014
Br42 -0.00105 0.00045 0.00005
Y1 -0.00082 0.00001 0.00054
Y2 0.00574 -0.00663 -0.00486
Y3 -0.00062 -0.00067 -0.00046
Y4 -0.00485 -0.00374 -0.00888
Y5 0.00009 0.00017 -0.00090
Y6 0.00247 0.00034 0.00098
Y7 -0.00066 -0.00112 0.00096
Y8 0.00070 -0.00078 0.00135
Y9 -0.00019 0.00049 -0.00095
Y10 0.00039 0.00088 0.00161
Y11 -0.00004 0.00120 -0.00081
Y12 0.00235 0.00146 0.00206
Ag1 0.00019 0.00165 -0.00104
Ag2 -0.00044 -0.00036 0.00029
Au1 0.00011 -0.00017 0.00187
Au2 -0.00165 0.00007 -0.00081

Br10 moved by 0.00168 0.00171 0.01481
K1 0.00039 0.00044 -0.00046
K2 0.00014 -0.00086 -0.00077
Br1 0.00094 0.00057 0.00041
Br2 0.00040 -0.00153 0.00014
Br3 -0.00043 0.00061 -0.00113
Br4 0.00026 0.00100 -0.00053
Br5 -0.00040 0.00442 -0.00077
Br6 0.00367 -0.00224 -0.00463
Br7 -0.00008 0.00070 -0.00025
Br8 -0.00052 0.00035 0.00113
Br9 0.00006 0.00452 0.00780
Br10 -0.01492 -0.01806 -0.07446
Br11 0.00087 -0.00023 0.00151
Br12 0.00052 -0.00009 0.00176
Br13 -0.00284 0.00022 0.00641
Br14 -0.00167 -0.00315 0.00476
Br15 0.00011 -0.00078 0.00155
Br16 0.00041 -0.00055 0.00061
Br17 -0.00063 0.00068 0.00023
Br18 -0.00059 0.00015 0.00026
Br19 0.00570 0.00366 0.00576
Br20 -0.00077 0.00025 0.00080
Br21 -0.00012 0.00060 -0.00067
Br22 0.00003 -0.00014 0.00052
Br23 0.00294 0.00354 0.00093
Br24 0.00031 0.00028 0.00106
Br25 0.00044 -0.00021 -0.00006
Br26 0.00073 -0.00056 0.00096
Br27 0.00012 -0.00013 0.00060
Br28 -0.00091 0.00048 0.00029
Br29 -0.00297 -0.00219 0.00118
Br30 0.00124 -0.00146 -0.00021
Br31 -0.00502 0.00222 0.00352
Br32 0.00075 0.00048 -0.00076
Br33 -0.00034 0.00058 -0.00039
Br34 -0.00095 0.00083 -0.00045
Br35 -0.00058 0.00001 -0.00017
Br36 -0.00043 -0.00010 -0.00078
Br37 0.00023 0.00004 0.00095
Br38 0.00059 0.00020 0.00071
Br39 -0.00049 -0.00191 0.00060
Br40 0.00074 -0.00062 -0.00047
Br41 0.00093 -0.00024 -0.00037
Br42 -0.00023 0.00143 -0.00049
Y1 -0.00021 -0.00030 -0.00266
Y2 -0.00571 0.00547 0.01079
Y3 0.00262 0.00241 -0.00237
Y4 0.01991 0.00505 0.03909
Y5 -0.00010 0.00120 0.00037
Y6 -0.00151 -0.00410 -0.00063
Y7 -0.00081 -0.00078 -0.00148
Y8 0.00104 -0.00124 -0.00137
Y9 -0.00020 0.00088 0.00068
Y10 0.00054 0.00017 -0.00100
Y11 -0.00077 -0.00032 0.00164
Y12 -0.00086 -0.00345 -0.00028
Ag1 0.00010 0.00161 -0.00144
Ag2 0.00005 0.00071 -0.00056
Au1 0.00004 -0.00028 0.00285
Au2 -0.00174 -0.00022 -0.00024

Br10 moved by -0.00168 -0.00171 -0.01481
K1 0.00032 0.00032 0.00048
K2 -0.00055 -0.00058 0.00148
Br1 0.00012 -0.00055 0.00084
Br2 0.00004 -0.00112 0.00031
Br3 -0.00135 0.00051 0.00030
Br4 0.00021 0.00082 -0.00026
Br5 -0.00035 -0.00220 -0.00083
Br6 -0.00525 0.00292 0.00431
Br7 -0.00024 0.00087 -0.00159
Br8 0.00010 -0.00020 -0.00133
Br9 0.00126 -0.00569 -0.00654
Br10 0.01369 0.01754 0.07261
Br11 0.00046 -0.00038 -0.00003
Br12 0.00108 -0.00044 -0.00015
Br13 0.00436 -0.00205 -0.00579
Br14 0.00098 0.00400 -0.00485
Br15 0.00021 -0.00041 0.00032
Br16 0.00095 -0.00079 -0.00115
Br17 -0.00039 0.00032 -0.00078
Br18 -0.00010 0.00041 -0.00118
Br19 -0.00617 -0.00293 -0.00675
Br20 -0.00116 -0.00101 -0.00096
Br21 0.00014 0.00044 0.00032
Br22 -0.00147 0.00060 -0.00192
Br23 -0.00317 -0.00478 -0.00034
Br24 0.00032 -0.00061 -0.00058
Br25 0.00051 -0.00021 0.00054
Br26 0.00089 -0.00050 0.00035
Br27 0.00071 0.00020 -0.00035
Br28 -0.00028 0.00098 -0.00077
Br29 0.00478 0.00132 -0.00037
Br30 0.00125 -0.00108 0.00045
Br31 0.00315 -0.00035 -0.00297
Br32 -0.00173 0.00165 -0.00074
Br33 -0.00065 0.00047 -0.00165
Br34 -0.00081 -0.00037 -0.00208
Br35 0.00039 0.00110 -0.00025
Br36 -0.00023 0.00014 0.00083
Br37 -0.00009 0.00002 -0.00020
Br38 0.00032 -0.00081 -0.00116
Br39 0.00066 -0.00113 0.00147
Br40 0.00072 -0.00022 0.00111
Br41 0.00004 -0.00141 0.00029
Br42 -0.00121 0.00027 0.00025
Y1 -0.00137 0.00065 0.00254
Y2 0.00725 -0.00675 -0.01168
Y3 -0.00413 -0.00100 0.00122
Y4 -0.01758 -0.00407 -0.03615
Y5 0.00038 -0.00078 -0.00124
Y6 0.00333 0.00225 -0.00004
Y7 -0.00052 -0.00103 0.00281
Y8 0.00049 -0.00086 0.00272
Y9 -0.00026 -0.00015 -0.00190
Y10 0.00029 0.00084 0.00294
Y11 -0.00003 0.00085 -0.00200
Y12 0.00242 0.00348 0.00135
Ag1 0.00021 0.00152 -0.00083
Ag2 -0.00077 -0.00034 0.00086
Au1 -0.00042 0.00024 -0.00011
Au2 -0.00173 0.00013 -0.00113

Br11 moved by 0.01500 0.00001 0.00001
K1 0.00022 -0.00029 -0.00008
K2 -0.00111 -0.00071 0.00050
Br1 0.00061 0.00002 0.00062
Br2 0.00027 -0.00116 0.00032
Br3 -0.00085 0.00046 -0.00038
Br4 0.00023 0.00079 -0.00024
Br5 -0.00029 0.00112 -0.00076
Br6 -0.00080 0.00035 -0.00002
Br7 -0.00290 -0.00158 0.00001
Br8 -0.00147 -0.00054 0.00021
Br9 0.00075 -0.00060 0.00081
Br10 0.00058 -0.00018 0.00057
Br11 -0.03744 -0.02271 -0.01863
Br12 0.00145 0.00193 0.00247
Br13 0.00048 -0.00093 0.00039
Br14 -0.00062 0.00053 0.00011
Br15 0.00042 -0.00041 0.00086
Br16 0.00728 0.00150 -0.00608
Br17 0.00034 -0.00074 -0.00056
Br18 0.00179 0.00398 -0.00280
Br19 -0.00036 0.00026 -0.00052
Br20 -0.00014 -0.00065 -0.00050
Br21 0.00002 0.00074 0.00011
Br22 0.00092 0.00109 0.00417
Br23 -0.00015 -0.00074 0.00034
Br24 0.00118 -0.00006 -0.00069
Br25 0.00051 0.00011 0.00035
Br26 -0.00084 -0.00029 0.00105
Br27 0.00328 0.00374 0.00051
Br28 0.00619 0.00059 0.00110
Br29 0.00098 -0.00049 0.00035
Br30 0.00101 -0.00119 0.00030
Br31 -0.00071 0.00091 -0.00012
Br32 -0.00067 0.00098 -0.00062
Br33 0.00003 0.00094 -0.00093
Br34 -0.00074 0.00032 -0.00133
Br35 -0.00011 0.00090 -0.00018
Br36 -0.00036 0.00011 0.00020
Br37 0.00043 0.00050 0.00022
Br38 0.00051 -0.00029 -0.00028
Br39 0.00017 -0.00133 0.00130
Br40 0.00068 -0.00032 0.00048
Br41 0.00049 -0.00081 -0.00001
Br42 -0.00071 0.00097 -0.00011
Y1 0.00661 0.01074 -0.00157
Y2 0.00004 -0.00033 -0.00046
Y3 0.00028 -0.00043 -0.00170
Y4 0.00071 0.00034 -0.00025
Y5 0.00167 -0.00063 -0.00165
Y6 0.00042 -0.00061 -0.00035
Y7 0.01323 0.00488 0.01969
Y8 -0.00207 -0.00234 0.00287
Y9 -0.00014 0.00009 -0.00087
Y10 -0.00019 -0.00013 0.00119
Y11 -0.00041 -0.00010 -0.00052
Y12 0.00066 0.00004 0.00060
Ag1 0.00002 0.00161 -0.00115
Ag2 0.00062 0.00008 0.00120
Au1 -0.00022 -0.00006 0.00133
Au2 -0.00176 0.00005 -0.00081

Br11 moved by -0.01500 -0.00001 -0.00001
K1 0.00049 0.00105 0.00010
K2 0.00070 -0.00072 0.00021
Br1 0.00045 -0.00001 0.00063
Br2 0.00017 -0.00149 0.00014
Br3 -0.00093 0.00066 -0.00045
Br4 0.00024 0.00103 -0.00054
Br5 -0.00046 0.00107 -0.00088
Br6 -0.00077 0.00034 -0.00025
Br7 0.00257 0.00318 -0.00189
Br8 0.00105 0.00070 -0.00041
Br9 0.00053 -0.00043 0.00068
Br10 0.00036 -0.00015 0.00018
Br11 0.03860 0.02213 0.01917
Br12 0.00014 -0.00250 -0.00087
Br13 0.00111 -0.00096 0.00007
Br14 -0.00006 0.00039 -0.00029
Br15 -0.00010 -0.00077 0.00101
Br16 -0.00605 -0.00292 0.00567
Br17 -0.00137 0.00176 0.00002
Br18 -0.00248 -0.00341 0.00186
Br19 -0.00021 0.00042 -0.00058
Br20 -0.00182 -0.00012 0.00032
Br21 -0.00002 0.00031 -0.00046
Br22 -0.00233 -0.00066 -0.00555
Br23 -0.00011 -0.00053 0.00027
Br24 -0.00053 -0.00026 0.00114
Br25 0.00044 -0.00054 0.00014
Br26 0.00245 -0.00077 0.00025
Br27 -0.00243 -0.00361 -0.00023
Br28 -0.00721 0.00086 -0.00151
Br29 0.00083 -0.00037 0.00045
Br30 0.00148 -0.00134 -0.00006
Br31 -0.00112 0.00094 0.00067
Br32 -0.00029 0.00116 -0.00088
Br33 -0.00102 0.00012 -0.00112
Br34 -0.00102 0.00014 -0.00121
Br35 -0.00008 0.00021 -0.00024
Br36 -0.00030 -0.00008 -0.00014
Br37 -0.00029 -0.00044 0.00053
Br38 0.00040 -0.00032 -0.00017
Br39 0.00000 -0.00171 0.00078
Br40 0.00078 -0.00052 0.00016
Br41 0.00049 -0.00085 -0.00007
Br42 -0.00073 0.00073 -0.00013
Y1 -0.00814 -0.01067 0.00154
Y2 0.00103 -0.00072 -0.00035
Y3 -0.00183 0.00182 0.00051
Y4 -0.00007 0.00021 0.00058
Y5 -0.00138 0.00104 0.00081
Y6 0.00143 -0.00121 -0.00034
Y7 -0.01445 -0.00647 -0.01764
Y8 0.00360 0.00023 -0.00150
Y9 -0.00031 0.00064 -0.00036
Y10 0.00102 0.00115 0.00076
Y11 -0.00040 0.00063 0.00016
Y12 0.00090 -0.00002 0.00052
Ag1 0.00029 0.00151 -0.00112
Ag2 -0.00135 0.00028 -0.00089
Au1 -0.00016 0.00002 0.00140
Au2 -0.00171 -0.00015 -0.00056

Br11 moved by 0.00371 0.01453 -0.00002
K1 -0.00016 -0.00093 -0.00028
K2 -0.00130 -0.00060 0.00060
Br1 0.00063 0.00004 0.00054
Br2 0.00034 -0.00095 0.00029
Br3 -0.00075 0.00039 -0.00041
Br4 0.00025 0.00189 -0.00134
Br5 -0.00032 0.00117 -0.00083
Br6 -0.00083 0.00029 -0.00009
Br7 -0.00254 -0.00037 -0.00622
Br8 -0.00206 0.00603 0.00294
Br9 0.00066 -0.00055 0.00068
Br10 0.00059 -0.00025 0.00049
Br11 -0.02983 -0.06596 0.00868
Br12 0.00221 0.00210 0.00371
Br13 0.00041 -0.00120 0.00087
Br14 -0.00084 0.00043 0.00041
Br15 0.00042 0.00012 0.00080
Br16 0.00543 -0.00136 -0.00417
Br17 -0.00233 0.00305 0.00004
Br18 0.00307 0.00782 -0.00497
Br19 -0.00035 0.00003 -0.00055
Br20 -0.00032 -0.00063 -0.00046
Br21 0.00017 0.00090 0.00026
Br22 0.00069 0.00148 0.00429
Br23 -0.00022 -0.00089 0.00027
Br24 0.00134 -0.00023 -0.00065
Br25 0.00062 0.00030 0.00033
Br26 -0.00045 0.00005 0.00369
Br27 0.00593 0.00503 0.00149
Br28 0.00222 -0.00053 -0.00027
Br29 0.00094 -0.00059 0.00036
Br30 0.00095 -0.00118 0.00048
Br31 -0.00057 0.00078 -0.00023
Br32 -0.00064 0.00073 -0.00061
Br33 0.00006 0.00082 -0.00082
Br34 -0.00080 0.00047 -0.00119
Br35 0.00019 0.00129 0.00006
Br36 -0.00032 0.00017 0.00012
Br37 0.00036 0.00075 0.00013
Br38 0.00016 -0.00002 -0.00012
Br39 0.00045 -0.00106 0.00156
Br40 0.00071 -0.00026 0.00039
Br41 0.00049 -0.00054 -0.00014
Br42 -0.00068 0.00110 -0.00017
Y1 0.01371 0.03672 -0.01095
Y2 0.00008 -0.00012 -0.00017
Y3 -0.00052 -0.00041 -0.00427
Y4 0.00072 0.00078 -0.00029
Y5 0.00099 -0.00070 -0.00274
Y6 0.00023 -0.00010 0.00019
Y7 0.00502 0.00667 0.00487
Y8 -0.00292 -0.00113 0.00226
Y9 -0.00056 -0.00074 -0.00074
Y10 0.00092 -0.00142 0.00046
Y11 -0.00059 -0.00045 -0.00028
Y12 0.00092 -0.00034 0.00077
Ag1 0.00031 0.00130 -0.00070
Ag2 -0.00024 0.00073 0.00117
Au1 -0.00025 -0.00001 0.00132
Au2 -0.00178 0.00011 -0.00083

Br11 moved by -0.00371 -0.01453 0.00002
K1 0.00088 0.00169 0.00032
K2 0.00091 -0.00085 0.00012
Br1 0.00043 -0.00003 0.00071
Br2 0.00010 -0.00171 0.00017
Br3 -0.00102 0.00072 -0.00041
Br4 0.00021 -0.00007 0.00054
Br5 -0.00043 0.00102 -0.00081
Br6 -0.00074 0.00041 -0.00018
Br7 0.00224 0.00197 0.00440
Br8 0.00170 -0.00602 -0.00319
Br9 0.00061 -0.00048 0.00080
Br10 0.00034 -0.00008 0.00026
Br11 0.03233 0.06819 -0.00859
Br12 -0.00064 -0.00268 -0.00215
Br13 0.00118 -0.00068 -0.00041
Br14 0.00016 0.00050 -0.00059
Br15 -0.00010 -0.00130 0.00107
Br16 -0.00409 0.00006 0.00365
Br17 0.00127 -0.00202 -0.00059
Br18 -0.00381 -0.00741 0.00412
Br19 -0.00021 0.00065 -0.00056
Br20 -0.00161 -0.00014 0.00029
Br21 -0.00017 0.00014 -0.00062
Br22 -0.00212 -0.00104 -0.00571
Br23 -0.00004 -0.00039 0.00035
Br24 -0.00071 -0.00010 0.00112
Br25 0.00033 -0.00073 0.00016
Br26 0.00208 -0.00112 -0.00240
Br27 -0.00496 -0.00483 -0.00116
Br28 -0.00346 0.00197 -0.00022
Br29 0.00087 -0.00027 0.00044
Br30 0.00154 -0.00136 -0.00024
Br31 -0.00126 0.00108 0.00078
Br32 -0.00032 0.00141 -0.00089
Br33 -0.00105 0.00023 -0.00123
Br34 -0.00097 -0.00002 -0.00134
Br35 -0.00038 -0.00018 -0.00048
Br36 -0.00034 -0.00014 -0.00007
Br37 -0.00022 -0.00070 0.00062
Br38 0.00075 -0.00059 -0.00033
Br39 -0.00028 -0.00198 0.00051
Br40 0.00075 -0.00058 0.00025
Br41 0.00049 -0.00112 0.00005
Br42 -0.00076 0.00061 -0.00007
Y1 -0.01656 -0.03908 0.01195
Y2 0.00100 -0.00095 -0.00064
Y3 -0.00104 0.00179 0.00313
Y4 -0.00007 -0.00024 0.00062
Y5 -0.00070 0.00113 0.00191
Y6 0.00162 -0.00172 -0.00089
Y7 -0.00626 -0.00854 -0.00330
Y8 0.00444 -0.00092 -0.00090
Y9 0.00011 0.00148 -0.00049
Y10 -0.00010 0.00244 0.00149
Y11 -0.00022 0.00098 -0.00009
Y12 0.00063 0.00036 0.00034
Ag1 0.00000 0.00183 -0.00157
Ag2 -0.00048 -0.00037 -0.00086
Au1 -0.00013 -0.00004 0.00141
Au2 -0.00169 -0.00021 -0.00054

Br11 moved by 0.00168 0.00171 0.01481
K1 0.00031 0.00004 0.00037
K2 -0.00046 -0.00046 0.00064
Br1 0.00053 0.00001 0.00087
Br2 0.00030 -0.00128 0.00034
Br3 -0.00106 0.00050 -0.00006
Br4 0.00023 -0.00042 0.00102
Br5 -0.00032 0.00106 -0.00063
Br6 -0.00093 0.00049 0.00049
Br7 -0.00083 -0.00515 0.00425
Br8 -0.00066 0.00300 -0.00009
Br9 0.00081 -0.00068 0.00101
Br10 0.00051 -0.00002 0.00115
Br11 -0.02579 0.00297 -0.07686
Br12 0.00176 0.00217 0.00122
Br13 -0.00010 -0.00010 0.00153
Br14 -0.00077 0.00058 0.00025
Br15 0.00027 -0.00055 0.00062
Br16 -0.00140 -0.00201 -0.00105
Br17 -0.00018 0.00033 -0.00090
Br18 0.00030 0.00165 -0.00111
Br19 -0.00031 0.00030 -0.00034
Br20 -0.00026 -0.00068 -0.00047
Br21 0.00028 0.00097 0.00065
Br22 0.00121 0.00158 0.00676
Br23 -0.00014 -0.00075 0.00063
Br24 -0.00036 -0.00036 -0.00001
Br25 0.00071 0.00036 0.00064
Br26 -0.00079 0.00097 0.00423
Br27 0.00288 0.00310 -0.00136
Br28 0.00315 0.00046 -0.00155
Br29 0.00087 -0.00053 0.00052
Br30 0.00081 -0.00105 0.00066
Br31 -0.00102 0.00092 0.00032
Br32 -0.00076 0.00100 -0.00044
Br33 -0.00025 0.00081 -0.00149
Br34 -0.00088 0.00017 -0.00158
Br35 0.00003 0.00100 -0.00006
Br36 -0.00035 0.00021 0.00068
Br37 0.00029 0.00037 -0.00005
Br38 0.00065 -0.00051 -0.00065
Br39 0.00031 -0.00137 0.00155
Br40 0.00068 -0.00024 0.00098
Br41 0.00050 -0.00102 0.00014
Br42 -0.00074 0.00095 -0.00004
Y1 -0.00607 -0.01542 0.01417
Y2 0.00044 -0.00040 -0.00149
Y3 -0.00059 -0.00113 -0.00257
Y4 0.00144 -0.00005 -0.00148
Y5 0.00155 -0.00138 -0.00375
Y6 0.00115 -0.00105 -0.00138
Y7 0.02569 0.00850 0.05121
Y8 -0.00095 -0.00136 0.00387
Y9 -0.00002 0.00074 -0.00177
Y10 -0.00037 0.00039 0.00240
Y11 -0.00051 -0.00025 -0.00149
Y12 0.00061 0.00038 0.00056
Ag1 -0.00026 0.00190 -0.00121
Ag2 0.00092 0.00035 -0.00007
Au1 -0.00021 -0.00012 0.00125
Au2 -0.00183 0.00015 -0.00102

Br11 moved by -0.00168 -0.00171 -0.01481
K1 0.00041 0.00071 -0.00036
K2 0.00004 -0.00097 0.00008
Br1 0.00053 0.00001 0.00037
Br2 0.00014 -0.00137 0.00012
Br3 -0.00072 0.00062 -0.00077
Br4 0.00023 0.00228 -0.00185
Br5 -0.00044 0.00112 -0.00101
Br6 -0.00064 0.00020 -0.00077
Br7 0.00051 0.00660 -0.00599
Br8 0.00024 -0.00281 -0.00007
Br9 0.00047 -0.00035 0.00047
Br10 0.00044 -0.00032 -0.00041
Br11 0.02509 -0.00436 0.07559
Br12 -0.00018 -0.00275 0.00040
Br13 0.00171 -0.00182 -0.00111
Br14 0.00008 0.00034 -0.00042
Br15 0.00006 -0.00063 0.00125
Br16 0.00280 0.00068 0.00045
Br17 -0.00083 0.00064 0.00035
Br18 -0.00095 -0.00102 0.00013
Br19 -0.00026 0.00037 -0.00076
Br20 -0.00168 -0.00009 0.00030
Br21 -0.00028 0.00008 -0.00100
Br22 -0.00261 -0.00113 -0.00801
Br23 -0.00011 -0.00053 -0.00002
Br24 0.00100 0.00003 0.00048
Br25 0.00025 -0.00078 -0.00015
Br26 0.00239 -0.00200 -0.00286
Br27 -0.00205 -0.00301 0.00159
Br28 -0.00433 0.00099 0.00104
Br29 0.00093 -0.00033 0.00027
Br30 0.00168 -0.00148 -0.00042
Br31 -0.00080 0.00093 0.00022
Br32 -0.00020 0.00113 -0.00106
Br33 -0.00074 0.00025 -0.00056
Br34 -0.00088 0.00029 -0.00096
Br35 -0.00021 0.00012 -0.00036
Br36 -0.00030 -0.00017 -0.00063
Br37 -0.00015 -0.00031 0.00080
Br38 0.00026 -0.00009 0.00018
Br39 -0.00014 -0.00167 0.00053
Br40 0.00078 -0.00060 -0.00033
Br41 0.00048 -0.00063 -0.00022
Br42 -0.00070 0.00076 -0.00021
Y1 0.00448 0.01573 -0.01445
Y2 0.00062 -0.00064 0.00070
Y3 -0.00096 0.00253 0.00137
Y4 -0.00081 0.00061 0.00181
Y5 -0.00123 0.00177 0.00288
Y6 0.00069 -0.00076 0.00069
Y7 -0.02507 -0.00949 -0.04700
Y8 0.00246 -0.00073 -0.00252
Y9 -0.00043 -0.00002 0.00053
Y10 0.00118 0.00062 -0.00044
Y11 -0.00030 0.00077 0.00113
Y12 0.00094 -0.00036 0.00056
Ag1 0.00057 0.00122 -0.00107
Ag2 -0.00162 0.00001 0.00040
Au1 -0.00017 0.00007 0.00148
Au2 -0.00165 -0.00025 -0.00035

Br12 moved by 0.01500 0.00001 0.00001
K1 0.00078 -0.00023 -0.00010
K2 -0.00063 -0.00080 0.00128
Br1 0.00065 -0.00017 0.00077
Br2 0.00051 -0.00009 0.00104
Br3 -0.00065 0.00007 0.00037
Br4 -0.00005 0.00094 -0.00032
Br5 -0.00037 0.00106 -0.00089
Br6 -0.00043 0.00033 -0.00048
Br7 0.00095 0.00145 0.00064
Br8 0.00986 -0.00229 0.00433
Br9 0.00073 -0.00055 0.00070
Br10 0.00065 -0.00020 0.00007
Br11 0.00132 0.00100 0.00150
Br12 -0.07010 0.01322 -0.01219
Br13 0.00332 0.00042 -0.00179
Br14 0.00428 0.00011 -0.00187
Br15 0.00129 -0.00006 0.00065
Br16 -0.00067 -0.00094 -0.00176
Br17 -0.00024 0.00063 -0.00042
Br18 -0.00206 -0.00022 -0.00103
Br19 0.00132 0.00044 0.00043
Br20 0.00026 -0.00163 -0.00021
Br21 -0.00008 0.00052 -0.00022
Br22 -0.00070 0.00036 -0.00051
Br23 0.00038 -0.00024 0.00040
Br24 0.00063 -0.00027 0.00025
Br25 0.00041 -0.00020 0.00019
Br26 0.00062 -0.00046 0.00072
Br27 0.00067 0.00014 0.00004
Br28 -0.00034 0.00084 -0.00036
Br29 0.00099 -0.00035 0.00035
Br30 0.00116 -0.00135 0.00042
Br31 -0.00080 0.00095 0.00009
Br32 -0.00058 0.00118 -0.00067
Br33 -0.00037 0.00054 -0.00108
Br34 -0.00076 0.00018 -0.00139
Br35 -0.00122 -0.00120 -0.00024
Br36 -0.00045 0.00002 -0.00001
Br37 0.00023 -0.00022 0.00047
Br38 0.00069 -0.00039 -0.00025
Br39 -0.00158 -0.00189 0.00023
Br40 0.00063 -0.00044 0.00032
Br41 0.00049 -0.00088 -0.00004
Br42 -0.00071 0.00081 -0.00012
Y1 0.02286 0.00415 0.02388
Y2 0.00017 -0.00049 -0.00001
Y3 0.03074 -0.01240 -0.01395
Y4 -0.00219 -0.00122 0.00080
Y5 0.00051 0.00004 -0.00052
Y6 -0.00015 -0.00047 -0.00110
Y7 -0.00115 -0.00178 0.00028
Y8 -0.00026 -0.00054 0.00109
Y9 0.00115 0.00025 -0.00090
Y10 -0.00041 0.00036 0.00128
Y11 -0.00029 0.00031 -0.00007
Y12 0.00060 0.00017 0.00061
Ag1 0.00016 0.00139 -0.00119
Ag2 0.00022 -0.00003 0.00039
Au1 -0.00017 -0.00011 0.00130
Au2 -0.00177 0.00024 -0.00117

Br12 moved by -0.01500 -0.00001 -0.00001
K1 -0.00008 0.00097 0.00012
K2 0.00022 -0.00064 -0.00058
Br1 0.00041 0.00018 0.00047
Br2 -0.00008 -0.00259 -0.00059
Br3 -0.00113 0.00104 -0.00120
Br4 0.00051 0.00087 -0.00046
Br5 -0.00038 0.00113 -0.00075
Br6 -0.00114 0.00036 0.00021
Br7 -0.00128 0.00010 -0.00251
Br8 -0.01001 0.00236 -0.00442
Br9 0.00054 -0.00048 0.00078
Br10 0.00029 -0.00013 0.00067
Br11 0.00000 -0.00162 -0.00002
Br12 0.07000 -0.01302 0.01400
Br13 -0.00171 -0.00229 0.00223
Br14 -0.00493 0.00082 0.00169
Br15 -0.00098 -0.00114 0.00124
Br16 0.00205 -0.00041 0.00121
Br17 -0.00077 0.00036 -0.00013
Br18 0.00139 0.00080 0.00005
Br19 -0.00195 0.00025 -0.00156
Br20 -0.00221 0.00089 0.00005
Br21 0.00009 0.00053 -0.00014
Br22 -0.00073 0.00008 -0.00087
Br23 -0.00063 -0.00104 0.00021
Br24 -0.00001 -0.00006 0.00022
Br25 0.00054 -0.00022 0.00030
Br26 0.00101 -0.00060 0.00058
Br27 0.00015 -0.00007 0.00022
Br28 -0.00085 0.00062 -0.00012
Br29 0.00082 -0.00051 0.00045
Br30 0.00133 -0.00119 -0.00018
Br31 -0.00102 0.00090 0.00045
Br32 -0.00038 0.00096 -0.00083
Br33 -0.00062 0.00051 -0.00097
Br34 -0.00100 0.00028 -0.00114
Br35 0.00102 0.00234 -0.00016
Br36 -0.00021 0.00002 0.00006
Br37 -0.00009 0.00028 0.00028
Br38 0.00022 -0.00021 -0.00021
Br39 0.00175 -0.00114 0.00186
Br40 0.00083 -0.00039 0.00032
Br41 0.00049 -0.00078 -0.00005
Br42 -0.00073 0.00089 -0.00012
Y1 -0.02428 -0.00360 -0.02311
Y2 0.00090 -0.00056 -0.00078
Y3 -0.03097 0.01290 0.01168
Y4 0.00284 0.00175 -0.00045
Y5 -0.00023 0.00037 -0.00032
Y6 0.00200 -0.00136 0.00042
Y7 -0.00017 -0.00002 0.00108
Y8 0.00180 -0.00155 0.00026
Y9 -0.00161 0.00049 -0.00034
Y10 0.00124 0.00067 0.00066
Y11 -0.00052 0.00021 -0.00029
Y12 0.00096 -0.00015 0.00051
Ag1 0.00015 0.00174 -0.00109
Ag2 -0.00094 0.00040 -0.00008
Au1 -0.00021 0.00007 0.00143
Au2 -0.00170 -0.00034 -0.00020

Br12 moved by 0.00371 0.01453 -0.00002
K1 0.00055 0.00501 -0.00136
K2 -0.00015 -0.00033 0.00049
Br1 0.00064 0.00029 0.00060
Br2 0.00090 -0.00027 0.00076
Br3 -0.00108 0.00146 -0.00165
Br4 0.00039 0.00147 -0.00049
Br5 -0.00038 0.00103 -0.00071
Br6 -0.00071 0.00027 -0.00001
Br7 0.00118 0.00174 0.00091
Br8 -0.00018 -0.00267 -0.00119
Br9 0.00069 -0.00062 0.00088
Br10 0.00048 -0.00022 0.00048
Br11 0.00300 0.00188 0.00291
Br12 -0.00368 -0.02473 -0.01372
Br13 0.00240 -0.00174 -0.00087
Br14 -0.00202 0.00078 0.00057
Br15 0.00048 -0.00046 0.00069
Br16 0.00003 -0.00016 0.00153
Br17 -0.00020 0.00081 -0.00049
Br18 -0.00154 -0.00105 -0.00225
Br19 -0.00021 0.00026 -0.00049
Br20 -0.00195 0.00102 -0.00008
Br21 0.00011 0.00068 -0.00004
Br22 -0.00056 0.00047 -0.00017
Br23 -0.00015 -0.00070 0.00031
Br24 0.00016 -0.00008 0.00003
Br25 0.00059 -0.00004 0.00039
Br26 0.00078 -0.00030 0.00098
Br27 0.00067 0.00060 -0.00001
Br28 -0.00027 0.00085 -0.00036
Br29 0.00086 -0.00050 0.00049
Br30 0.00124 -0.00115 0.00009
Br31 -0.00102 0.00082 0.00045
Br32 -0.00047 0.00108 -0.00069
Br33 -0.00039 0.00076 -0.00113
Br34 -0.00090 0.00021 -0.00135
Br35 -0.00116 0.00384 0.00133
Br36 -0.00034 0.00027 0.00054
Br37 0.00011 0.00027 0.00021
Br38 0.00054 -0.00033 -0.00026
Br39 -0.00010 -0.00087 0.00283
Br40 0.00078 -0.00026 0.00076
Br41 0.00041 -0.00088 0.00007
Br42 -0.00080 0.00088 -0.00002
Y1 0.00633 0.00674 0.00930
Y2 0.00060 -0.00041 -0.00092
Y3 -0.00256 0.00749 0.00290
Y4 -0.00011 0.00136 0.00005
Y5 0.00012 -0.00012 -0.00094
Y6 0.00109 -0.00093 -0.00001
Y7 -0.00193 -0.00223 -0.00069
Y8 0.00086 -0.00175 0.00102
Y9 -0.00112 -0.00108 -0.00212
Y10 0.00006 0.00019 0.00150
Y11 -0.00044 -0.00005 -0.00085
Y12 0.00083 0.00018 0.00037
Ag1 -0.00001 0.00111 -0.00095
Ag2 -0.00033 0.00035 -0.00036
Au1 -0.00023 0.00000 0.00137
Au2 -0.00189 -0.00024 -0.00063

Br12 moved by -0.00371 -0.01453 0.00002
K1 0.00007 -0.00461 0.00154
K2 -0.00026 -0.00110 0.00023
Br1 0.00042 -0.00028 0.00064
Br2 -0.00048 -0.00242 -0.00032
Br3 -0.00071 -0.00034 0.00079
Br4 0.00008 0.00035 -0.00029
Br5 -0.00037 0.00116 -0.00093
Br6 -0.00086 0.00042 -0.00026
Br7 -0.00152 -0.00017 -0.00277
Br8 -0.00029 0.00283 0.00096
Br9 0.00059 -0.00041 0.00060
Br10 0.00046 -0.00011 0.00027
Br11 -0.00162 -0.00245 -0.00138
Br12 0.00551 0.02454 0.01510
Br13 -0.00080 -0.00015 0.00132
Br14 0.00129 0.00014 -0.00073
Br15 -0.00016 -0.00073 0.00118
Br16 0.00134 -0.00119 -0.00207
Br17 -0.00082 0.00018 -0.00006
Br18 0.00086 0.00160 0.00133
Br19 -0.00035 0.00041 -0.00061
Br20 -0.00002 -0.00174 -0.00008
Br21 -0.00011 0.00037 -0.00032
Br22 -0.00087 -0.00003 -0.00120
Br23 -0.00011 -0.00058 0.00030
Br24 0.00047 -0.00025 0.00044
Br25 0.00036 -0.00039 0.00010
Br26 0.00084 -0.00076 0.00032
Br27 0.00016 -0.00053 0.00027
Br28 -0.00091 0.00061 -0.00013
Br29 0.00094 -0.00036 0.00030
Br30 0.00125 -0.00139 0.00015
Br31 -0.00080 0.00103 0.00010
Br32 -0.00050 0.00105 -0.00081
Br33 -0.00061 0.00029 -0.00092
Br34 -0.00087 0.00024 -0.00119
Br35 0.00101 -0.00279 -0.00177
Br36 -0.00032 -0.00024 -0.00049
Br37 0.00003 -0.00021 0.00054
Br38 0.00037 -0.00027 -0.00020
Br39 0.00029 -0.00216 -0.00076
Br40 0.00068 -0.00058 -0.00012
Br41 0.00057 -0.00077 -0.00016
Br42 -0.00064 0.00083 -0.00022
Y1 -0.00793 -0.00648 -0.00930
Y2 0.00047 -0.00064 0.00012
Y3 0.00095 -0.00599 -0.00406
Y4 0.00076 -0.00081 0.00028
Y5 0.00017 0.00053 0.00009
Y6 0.00075 -0.00088 -0.00068
Y7 0.00060 0.00042 0.00201
Y8 0.00066 -0.00034 0.00034
Y9 0.00068 0.00181 0.00090
Y10 0.00077 0.00082 0.00045
Y11 -0.00037 0.00058 0.00048
Y12 0.00073 -0.00016 0.00074
Ag1 0.00032 0.00201 -0.00132
Ag2 -0.00039 0.00002 0.00067
Au1 -0.00015 -0.00004 0.00135
Au2 -0.00159 0.00014 -0.00074

Br12 moved by 0.00168 0.00171 0.01481
K1 0.00017 -0.00061 0.00294
K2 0.00085 -0.00048 -0.00021
Br1 0.00064 0.00010 0.00044
Br2 0.00092 -0.00020 0.00029
Br3 -0.00033 -0.00104 0.00218
Br4 0.00046 0.00159 -0.00069
Br5 -0.00026 0.00109 -0.00032
Br6 -0.00111 0.00052 0.00093
Br7 0.00362 0.00323 0.00427
Br8 0.00484 -0.00258 -0.00434
Br9 0.00085 -0.00060 0.00138
Br10 0.00027 0.00007 0.00132
Br11 0.00264 0.00263 0.00097
Br12 -0.01949 -0.01378 -0.06813
Br13 -0.00224 -0.00230 0.00186
Br14 -0.00518 0.00109 0.00199
Br15 0.00007 -0.00086 0.00074
Br16 -0.00088 0.00160 0.00349
Br17 -0.00051 0.00042 -0.00077
Br18 -0.00065 -0.00347 0.00413
Br19 -0.00021 -0.00002 -0.00062
Br20 -0.00113 -0.00027 -0.00079
Br21 0.00017 0.00057 0.00035
Br22 -0.00056 0.00067 0.00015
Br23 -0.00040 -0.00105 0.00037
Br24 0.00027 -0.00030 -0.00054
Br25 0.00064 -0.00018 0.00086
Br26 0.00084 -0.00004 0.00141
Br27 0.00096 0.00057 -0.00024
Br28 -0.00012 0.00107 -0.00058
Br29 0.00084 -0.00045 0.00071
Br30 0.00097 -0.00128 0.00075
Br31 -0.00150 0.00111 0.00119
Br32 -0.00055 0.00117 -0.00046
Br33 -0.00053 0.00068 -0.00135
Br34 -0.00101 0.00016 -0.00107
Br35 -0.00012 0.00341 -0.00057
Br36 -0.00033 0.00050 0.00083
Br37 -0.00002 0.00010 -0.00009
Br38 0.00074 -0.00038 0.00000
Br39 0.00003 0.00182 0.00542
Br40 0.00079 -0.00006 0.00109
Br41 0.00025 -0.00102 0.00038
Br42 -0.00094 0.00074 0.00021
Y1 0.01921 0.00642 0.03802
Y2 0.00108 -0.00104 -0.00274
Y3 -0.00297 0.00487 0.00997
Y4 0.00239 0.00125 -0.00153
Y5 0.00051 -0.00015 -0.00232
Y6 0.00066 -0.00017 0.00093
Y7 -0.00232 -0.00361 -0.00005
Y8 0.00046 -0.00153 0.00239
Y9 -0.00140 -0.00265 -0.00128
Y10 0.00030 0.00088 0.00169
Y11 -0.00041 0.00005 -0.00206
Y12 0.00078 0.00030 -0.00083
Ag1 -0.00002 0.00115 -0.00043
Ag2 -0.00013 0.00003 -0.00128
Au1 -0.00033 -0.00009 0.00127
Au2 -0.00158 0.00034 -0.00159

Br12 moved by -0.00168 -0.00171 -0.01481
K1 0.00053 0.00134 -0.00290
K2 -0.00124 -0.00095 0.00094
Br1 0.00042 -0.00009 0.00081
Br2 -0.00049 -0.00246 0.00018
Br3 -0.00147 0.00221 -0.00309
Br4 0.00000 0.00022 -0.00009
Br5 -0.00049 0.00110 -0.00132
Br6 -0.00046 0.00018 -0.00119
Br7 -0.00389 -0.00163 -0.00603
Br8 -0.00528 0.00272 0.00406
Br9 0.00043 -0.00043 0.00011
Br10 0.00067 -0.00040 -0.00056
Br11 -0.00130 -0.00322 0.00049
Br12 0.01897 0.01285 0.06746
Br13 0.00383 0.00041 -0.00138
Br14 0.00448 -0.00016 -0.00218
Br15 0.00027 -0.00032 0.00112
Br16 0.00222 -0.00290 -0.00397
Br17 -0.00050 0.00058 0.00022
Br18 -0.00003 0.00395 -0.00498
Br19 -0.00036 0.00070 -0.00048
Br20 -0.00080 -0.00051 0.00062
Br21 -0.00016 0.00048 -0.00070
Br22 -0.00086 -0.00023 -0.00152
Br23 0.00015 -0.00023 0.00025
Br24 0.00035 -0.00003 0.00101
Br25 0.00031 -0.00024 -0.00037
Br26 0.00079 -0.00101 -0.00010
Br27 -0.00012 -0.00049 0.00049
Br28 -0.00106 0.00039 0.00009
Br29 0.00097 -0.00041 0.00009
Br30 0.00152 -0.00125 -0.00052
Br31 -0.00033 0.00074 -0.00063
Br32 -0.00041 0.00097 -0.00104
Br33 -0.00047 0.00038 -0.00071
Br34 -0.00075 0.00029 -0.00147
Br35 -0.00008 -0.00227 0.00018
Br36 -0.00032 -0.00047 -0.00077
Br37 0.00016 -0.00004 0.00083
Br38 0.00018 -0.00023 -0.00046
Br39 0.00018 -0.00495 -0.00346
Br40 0.00066 -0.00078 -0.00043
Br41 0.00073 -0.00064 -0.00046
Br42 -0.00050 0.00096 -0.00046
Y1 -0.01914 -0.00547 -0.03564
Y2 -0.00001 -0.00002 0.00193
Y3 0.00187 -0.00368 -0.01131
Y4 -0.00175 -0.00071 0.00184
Y5 -0.00022 0.00056 0.00147
Y6 0.00118 -0.00163 -0.00164
Y7 0.00096 0.00176 0.00140
Y8 0.00105 -0.00056 -0.00101
Y9 0.00095 0.00339 0.00000
Y10 0.00052 0.00013 0.00028
Y11 -0.00040 0.00048 0.00169
Y12 0.00078 -0.00027 0.00194
Ag1 0.00032 0.00198 -0.00184
Ag2 -0.00058 0.00033 0.00158
Au1 -0.00005 0.00005 0.00147
Au2 -0.00190 -0.00044 0.00023

Br13 moved by 0.01500 0.00001 0.00001
K1 -0.00015 0.00004 0.00032
K2 -0.00038 -0.00068 0.00069
Br1 0.00098 0.00043 0.00075
Br2 0.00093 -0.00145 0.00019
Br3 0.00167 -0.00022 -0.00012
Br4 0.00073 0.00075 -0.00041
Br5 -0.00068 0.00064 -0.00115
Br6 0.00394 -0.00305 -0.00539
Br7 -0.00031 0.00068 -0.00140
Br8 -0.00124 -0.00007 -0.00161
Br9 0.00037 -0.00083 0.00017
Br10 -0.00006 -0.00136 -0.00306
Br11 0.00035 -0.00062 -0.00011
Br12 0.00329 0.00071 -0.00264
Br13 -0.06115 0.01025 0.02526
Br14 -0.00331 -0.00496 0.00152
Br15 0.00024 -0.00058 0.00086
Br16 0.00098 -0.00092 -0.00080
Br17 -0.00033 0.00050 -0.00039
Br18 -0.00022 0.00050 -0.00103
Br19 0.00479 0.00172 0.00176
Br20 -0.00073 -0.00009 0.00042
Br21 0.00006 0.00053 -0.00017
Br22 -0.00086 0.00018 -0.00105
Br23 0.00359 0.00249 -0.00069
Br24 0.00038 0.00042 0.00082
Br25 0.00049 -0.00017 0.00024
Br26 0.00087 -0.00060 0.00035
Br27 0.00024 0.00014 0.00010
Br28 -0.00079 0.00079 -0.00021
Br29 0.00110 -0.00023 0.00014
Br30 0.00131 -0.00128 0.00015
Br31 -0.00043 0.00069 -0.00045
Br32 -0.00035 0.00108 -0.00085
Br33 -0.00049 0.00057 -0.00105
Br34 -0.00087 0.00014 -0.00149
Br35 0.00195 0.00459 -0.00066
Br36 -0.00061 0.00044 0.00050
Br37 0.00005 0.00016 0.00033
Br38 0.00033 -0.00035 -0.00056
Br39 0.00279 0.00229 0.00270
Br40 0.00104 -0.00022 0.00090
Br41 0.00034 -0.00083 0.00001
Br42 -0.00085 0.00093 -0.00011
Y1 -0.00068 0.00078 0.00286
Y2 0.00068 0.00059 0.00279
Y3 0.00746 0.00496 -0.00481
Y4 0.03799 -0.01497 -0.01427
Y5 -0.00003 0.00006 -0.00009
Y6 -0.00180 -0.00341 -0.00134
Y7 -0.00007 -0.00070 0.00173
Y8 0.00093 -0.00144 0.00029
Y9 -0.00186 -0.00152 -0.00162
Y10 0.00037 0.00049 0.00134
Y11 -0.00021 -0.00001 -0.00049
Y12 0.00125 0.00033 0.00124
Ag1 -0.00027 0.00158 -0.00121
Ag2 -0.00053 0.00013 0.00055
Au1 -0.00038 -0.00015 0.00141
Au2 -0.00181 0.00016 -0.00114

Br13 moved by -0.01500 -0.00001 -0.00001
K1 0.00087 0.00072 -0.00030
K2 -0.00002 -0.00075 0.00003
Br1 0.00008 -0.00040 0.00050
Br2 -0.00048 -0.00121 0.00027
Br3 -0.00354 0.00135 -0.00073
Br4 -0.00027 0.00107 -0.00037
Br5 -0.00008 0.00155 -0.00050
Br6 -0.00543 0.00370 0.00505
Br7 -0.00002 0.00088 -0.00044
Br8 0.00084 0.00024 0.00135
Br9 0.00091 -0.00020 0.00131
Br10 0.00096 0.00103 0.00382
Br11 0.00098 0.00001 0.00158
Br12 -0.00174 -0.00129 0.00431
Br13 0.06046 -0.01083 -0.02360
Br14 0.00257 0.00588 -0.00169
Br15 0.00009 -0.00060 0.00101
Br16 0.00038 -0.00042 0.00025
Br17 -0.00069 0.00049 -0.00016
Br18 -0.00046 0.00005 0.00010
Br19 -0.00525 -0.00104 -0.00282
Br20 -0.00121 -0.00067 -0.00058
Br21 -0.00005 0.00052 -0.00018
Br22 -0.00057 0.00025 -0.00033
Br23 -0.00379 -0.00373 0.00128
Br24 0.00024 -0.00074 -0.00034
Br25 0.00046 -0.00026 0.00025
Br26 0.00076 -0.00046 0.00095
Br27 0.00059 -0.00007 0.00015
Br28 -0.00039 0.00068 -0.00027
Br29 0.00071 -0.00063 0.00065
Br30 0.00118 -0.00126 0.00009
Br31 -0.00140 0.00116 0.00099
Br32 -0.00061 0.00105 -0.00065
Br33 -0.00051 0.00048 -0.00100
Br34 -0.00089 0.00032 -0.00105
Br35 -0.00213 -0.00343 0.00023
Br36 -0.00005 -0.00040 -0.00044
Br37 0.00009 -0.00010 0.00041
Br38 0.00058 -0.00026 0.00010
Br39 -0.00262 -0.00537 -0.00062
Br40 0.00042 -0.00062 -0.00025
Br41 0.00064 -0.00082 -0.00009
Br42 -0.00060 0.00077 -0.00013
Y1 -0.00094 -0.00042 -0.00296
Y2 0.00042 -0.00164 -0.00357
Y3 -0.00897 -0.00376 0.00369
Y4 -0.03510 0.01441 0.01339
Y5 0.00032 0.00035 -0.00075
Y6 0.00365 0.00157 0.00063
Y7 -0.00126 -0.00112 -0.00037
Y8 0.00061 -0.00066 0.00107
Y9 0.00140 0.00226 0.00037
Y10 0.00046 0.00052 0.00061
Y11 -0.00060 0.00054 0.00013
Y12 0.00031 -0.00031 -0.00012
Ag1 0.00057 0.00155 -0.00106
Ag2 -0.00019 0.00024 -0.00023
Au1 0.00000 0.00011 0.00133
Au2 -0.00168 -0.00026 -0.00023

Br13 moved by 0.00371 0.01453 -0.00002
K1 -0.00018 0.00024 0.00044
K2 -0.00029 -0.00063 0.00054
Br1 0.00086 0.00084 0.00063
Br2 0.00060 -0.00090 0.00017
Br3 -0.00071 0.00078 -0.00039
Br4 0.00022 0.00391 -0.00032
Br5 -0.00040 0.00091 -0.00080
Br6 0.00012 -0.00005 -0.00089
Br7 -0.00026 0.00049 -0.00116
Br8 -0.00052 -0.00027 -0.00395
Br9 0.00059 -0.00064 0.00060
Br10 0.00007 -0.00080 0.00073
Br11 0.00060 -0.00065 0.00141
Br12 0.00273 -0.00115 -0.00140
Br13 -0.00346 -0.08024 0.01340
Br14 -0.00630 0.00567 0.00146
Br15 0.00020 -0.00050 0.00079
Br16 0.00085 -0.00098 -0.00056
Br17 -0.00049 0.00065 -0.00032
Br18 -0.00022 0.00025 -0.00080
Br19 0.00152 -0.00003 0.00003
Br20 -0.00076 -0.00022 0.00032
Br21 -0.00008 0.00134 -0.00110
Br22 -0.00070 0.00015 -0.00086
Br23 0.00324 0.00025 -0.00048
Br24 0.00086 0.00047 0.00113
Br25 0.00052 0.00007 0.00007
Br26 0.00078 -0.00058 0.00045
Br27 0.00036 0.00034 0.00008
Br28 -0.00058 0.00073 -0.00020
Br29 0.00088 -0.00054 0.00035
Br30 0.00126 -0.00125 0.00001
Br31 -0.00081 0.00075 0.00010
Br32 -0.00050 0.00095 -0.00083
Br33 -0.00040 0.00073 -0.00100
Br34 -0.00092 0.00024 -0.00143
Br35 0.00283 0.00734 -0.00084
Br36 -0.00040 0.00049 0.00066
Br37 0.00010 0.00044 0.00024
Br38 0.00036 -0.00029 -0.00046
Br39 0.00339 0.00167 0.00332
Br40 0.00084 0.00001 0.00095
Br41 0.00050 -0.00065 -0.00008
Br42 -0.00068 0.00108 -0.00016
Y1 -0.00112 0.00221 0.00148
Y2 0.00036 0.00009 0.00000
Y3 0.01235 0.04945 -0.01589
Y4 -0.01262 0.01561 0.00554
Y5 0.00050 0.00043 0.00063
Y6 -0.00084 -0.00256 -0.00162
Y7 -0.00083 -0.00092 0.00061
Y8 0.00043 -0.00196 -0.00019
Y9 -0.00245 -0.00289 -0.00198
Y10 0.00057 0.00019 0.00146
Y11 -0.00073 -0.00119 -0.00053
Y12 0.00087 -0.00008 0.00084
Ag1 0.00023 0.00114 -0.00124
Ag2 -0.00038 0.00029 0.00034
Au1 -0.00021 0.00003 0.00138
Au2 -0.00176 -0.00023 -0.00064

Br13 moved by -0.00371 -0.01453 0.00002
K1 0.00090 0.00052 -0.00042
K2 -0.00011 -0.00080 0.00018
Br1 0.00019 -0.00083 0.00061
Br2 -0.00017 -0.00174 0.00029
Br3 -0.00106 0.00033 -0.00043
Br4 0.00021 -0.00202 -0.00045
Br5 -0.00035 0.00128 -0.00084
Br6 -0.00174 0.00078 0.00067
Br7 -0.00007 0.00107 -0.00067
Br8 0.00012 0.00044 0.00377
Br9 0.00069 -0.00038 0.00090
Br10 0.00085 0.00050 0.00008
Br11 0.00073 0.00003 0.00008
Br12 -0.00115 0.00063 0.00302
Br13 0.00624 0.08141 -0.01438
Br14 0.00573 -0.00485 -0.00166
Br15 0.00013 -0.00068 0.00108
Br16 0.00051 -0.00036 0.00002
Br17 -0.00052 0.00034 -0.00023
Br18 -0.00046 0.00031 -0.00012
Br19 -0.00212 0.00067 -0.00116
Br20 -0.00118 -0.00055 -0.00049
Br21 0.00008 -0.00028 0.00072
Br22 -0.00073 0.00028 -0.00051
Br23 -0.00344 -0.00154 0.00106
Br24 -0.00020 -0.00079 -0.00064
Br25 0.00043 -0.00050 0.00041
Br26 0.00085 -0.00048 0.00086
Br27 0.00047 -0.00027 0.00017
Br28 -0.00060 0.00073 -0.00029
Br29 0.00092 -0.00033 0.00045
Br30 0.00123 -0.00129 0.00023
Br31 -0.00103 0.00110 0.00045
Br32 -0.00047 0.00118 -0.00067
Br33 -0.00060 0.00032 -0.00104
Br34 -0.00084 0.00022 -0.00110
Br35 -0.00306 -0.00633 0.00042
Br36 -0.00026 -0.00046 -0.00061
Br37 0.00004 -0.00038 0.00052
Br38 0.00056 -0.00031 0.00001
Br39 -0.00327 -0.00476 -0.00128
Br40 0.00061 -0.00085 -0.00032
Br41 0.00048 -0.00100 -0.00001
Br42 -0.00075 0.00063 -0.00008
Y1 -0.00046 -0.00186 -0.00160
Y2 0.00072 -0.00117 -0.00085
Y3 -0.01506 -0.05123 0.01610
Y4 0.01326 -0.01488 -0.00518
Y5 -0.00020 -0.00001 -0.00148
Y6 0.00268 0.00078 0.00093
Y7 -0.00051 -0.00089 0.00072
Y8 0.00108 -0.00013 0.00154
Y9 0.00203 0.00363 0.00077
Y10 0.00026 0.00082 0.00048
Y11 -0.00008 0.00172 0.00017
Y12 0.00068 0.00009 0.00027
Ag1 0.00008 0.00198 -0.00103
Ag2 -0.00033 0.00008 -0.00004
Au1 -0.00017 -0.00007 0.00134
Au2 -0.00172 0.00013 -0.00073

Br13 moved by 0.00168 0.00171 0.01481
K1 0.00063 0.00062 -0.00006
K2 -0.00008 -0.00075 0.00002
Br1 0.00044 -0.00007 0.00045
Br2 0.00013 -0.00131 0.00002
Br3 -0.00044 0.00056 -0.00058
Br4 0.00013 0.00132 -0.00053
Br5 -0.00019 0.00152 -0.00059
Br6 -0.00220 0.00140 0.00169
Br7 -0.00009 0.00091 -0.00050
Br8 -0.00085 -0.00218 0.00414
Br9 0.00080 -0.00014 0.00132
Br10 -0.00269 0.00263 0.00615
Br11 0.00079 0.00025 0.00200
Br12 -0.00076 -0.00090 0.00217
Br13 0.01922 -0.00173 -0.02385
Br14 0.00033 0.00169 -0.00262
Br15 0.00015 -0.00072 0.00107
Br16 0.00037 -0.00044 0.00017
Br17 -0.00055 0.00046 -0.00025
Br18 -0.00064 0.00009 0.00001
Br19 0.00045 -0.00003 -0.00202
Br20 -0.00104 -0.00044 -0.00033
Br21 0.00005 0.00006 0.00054
Br22 -0.00061 0.00029 -0.00029
Br23 -0.00186 -0.00190 0.00024
Br24 0.00059 -0.00016 0.00012
Br25 0.00050 -0.00027 0.00038
Br26 0.00076 -0.00045 0.00100
Br27 0.00046 -0.00001 0.00019
Br28 -0.00057 0.00074 -0.00021
Br29 0.00068 -0.00061 0.00053
Br30 0.00121 -0.00128 0.00011
Br31 -0.00147 0.00116 0.00093
Br32 -0.00057 0.00096 -0.00086
Br33 -0.00048 0.00050 -0.00092
Br34 -0.00089 0.00032 -0.00099
Br35 -0.00100 -0.00147 0.00020
Br36 -0.00027 -0.00007 -0.00019
Br37 0.00011 -0.00006 0.00044
Br38 0.00061 -0.00025 0.00022
Br39 0.00057 -0.00014 -0.00007
Br40 0.00065 -0.00041 0.00012
Br41 0.00048 -0.00079 0.00002
Br42 -0.00072 0.00084 -0.00006
Y1 0.00046 -0.00095 -0.00227
Y2 0.00212 -0.00185 -0.00250
Y3 -0.00305 -0.00308 0.00548
Y4 -0.01152 0.00612 0.00930
Y5 0.00007 0.00036 -0.00101
Y6 0.00143 -0.00078 0.00101
Y7 -0.00096 -0.00119 -0.00038
Y8 0.00065 -0.00095 0.00064
Y9 0.00014 0.00010 0.00066
Y10 0.00031 0.00073 0.00051
Y11 -0.00035 0.00042 -0.00020
Y12 0.00050 -0.00043 -0.00026
Ag1 0.00023 0.00155 -0.00100
Ag2 -0.00023 0.00022 -0.00023
Au1 -0.00018 0.00005 0.00144
Au2 -0.00173 -0.00007 -0.00053

Br13 moved by -0.00168 -0.00171 -0.01481
K1 0.00009 0.00014 0.00009
K2 -0.00032 -0.00068 0.00070
Br1 0.00062 0.00008 0.00079
Br2 0.00031 -0.00134 0.00044
Br3 -0.00134 0.00056 -0.00025
Br4 0.00033 0.00051 -0.00026
Br5 -0.00056 0.00067 -0.00105
Br6 0.00061 -0.00069 -0.00194
Br7 -0.00023 0.00066 -0.00133
Br8 0.00043 0.00225 -0.00427
Br9 0.00048 -0.00090 0.00016
Br10 0.00372 -0.00305 -0.00556
Br11 0.00054 -0.00085 -0.00048
Br12 0.00234 0.00035 -0.00056
Br13 -0.01783 -0.00030 0.02436
Br14 -0.00104 -0.00072 0.00245
Br15 0.00017 -0.00047 0.00080
Br16 0.00099 -0.00090 -0.00072
Br17 -0.00047 0.00053 -0.00030
Br18 -0.00004 0.00046 -0.00094
Br19 -0.00101 0.00071 0.00091
Br20 -0.00090 -0.00033 0.00016
Br21 -0.00005 0.00101 -0.00092
Br22 -0.00082 0.00015 -0.00108
Br23 0.00161 0.00062 0.00037
Br24 0.00004 -0.00017 0.00035
Br25 0.00045 -0.00016 0.00011
Br26 0.00086 -0.00061 0.00030
Br27 0.00037 0.00008 0.00006
Br28 -0.00061 0.00072 -0.00028
Br29 0.00113 -0.00025 0.00027
Br30 0.00129 -0.00126 0.00013
Br31 -0.00035 0.00069 -0.00039
Br32 -0.00039 0.00117 -0.00064
Br33 -0.00052 0.00055 -0.00113
Br34 -0.00088 0.00013 -0.00155
Br35 0.00083 0.00263 -0.00062
Br36 -0.00038 0.00011 0.00024
Br37 0.00002 0.00012 0.00031
Br38 0.00030 -0.00036 -0.00068
Br39 -0.00040 -0.00292 0.00215
Br40 0.00081 -0.00043 0.00052
Br41 0.00050 -0.00086 -0.00010
Br42 -0.00073 0.00087 -0.00018
Y1 -0.00203 0.00130 0.00217
Y2 -0.00107 0.00080 0.00169
Y3 0.00152 0.00466 -0.00678
Y4 0.01232 -0.00557 -0.00887
Y5 0.00023 0.00006 0.00016
Y6 0.00042 -0.00103 -0.00170
Y7 -0.00038 -0.00063 0.00172
Y8 0.00087 -0.00114 0.00072
Y9 -0.00060 0.00061 -0.00190
Y10 0.00051 0.00029 0.00144
Y11 -0.00046 0.00011 -0.00017
Y12 0.00106 0.00045 0.00137
Ag1 0.00008 0.00158 -0.00127
Ag2 -0.00048 0.00014 0.00054
Au1 -0.00020 -0.00010 0.00129
Au2 -0.00174 -0.00003 -0.00084

Br14 moved by 0.01500 0.00001 0.00001
K1 -0.00036 0.00003 0.00030
K2 -0.00042 -0.00072 0.00069
Br1 0.00104 0.00004 0.00084
Br2 0.00316 -0.00200 0.00028
Br3 -0.00051 0.00046 -0.00045
Br4 0.00068 0.00121 -0.00041
Br5 -0.00071 0.00081 -0.00148
Br6 0.00235 0.00149 -0.00444
Br7 -0.00033 0.00055 -0.00145
Br8 -0.00056 -0.00118 -0.00366
Br9 0.00038 -0.00066 0.00026
Br10 -0.00078 -0.00028 -0.00079
Br11 0.00039 -0.00075 0.00040
Br12 0.00537 -0.00314 -0.00424
Br13 -0.00212 -0.00639 0.00188
Br14 -0.06390 0.01151 0.02487
Br15 0.00021 -0.00056 0.00081
Br16 0.00102 -0.00106 -0.00096
Br17 -0.00035 0.00053 -0.00034
Br18 -0.00015 0.00049 -0.00103
Br19 0.00251 0.00436 0.00095
Br20 -0.00070 -0.00008 0.00050
Br21 0.00003 0.00065 -0.00023
Br22 -0.00081 0.00017 -0.00100
Br23 0.00211 0.00329 -0.00030
Br24 -0.00003 0.00027 0.00071
Br25 0.00050 -0.00014 0.00022
Br26 0.00087 -0.00061 0.00037
Br27 0.00026 0.00019 0.00009
Br28 -0.00073 0.00074 -0.00021
Br29 0.00096 -0.00022 0.00008
Br30 0.00136 -0.00128 0.00010
Br31 -0.00051 0.00074 -0.00027
Br32 -0.00031 0.00108 -0.00082
Br33 -0.00050 0.00054 -0.00104
Br34 -0.00089 0.00015 -0.00151
Br35 0.00450 0.00402 -0.00172
Br36 -0.00042 0.00040 0.00047
Br37 0.00005 0.00005 0.00041
Br38 0.00028 -0.00033 -0.00060
Br39 0.00485 -0.00015 0.00354
Br40 0.00100 -0.00020 0.00085
Br41 0.00030 -0.00079 0.00000
Br42 -0.00086 0.00092 -0.00012
Y1 -0.00072 0.00160 0.00307
Y2 0.00092 -0.00012 0.00254
Y3 0.03822 -0.01508 -0.01451
Y4 0.00768 0.00391 -0.00337
Y5 -0.00014 0.00008 0.00000
Y6 -0.00065 -0.00306 -0.00140
Y7 -0.00033 -0.00068 0.00144
Y8 0.00105 -0.00136 0.00035
Y9 -0.00301 -0.00189 -0.00171
Y10 0.00047 0.00049 0.00122
Y11 -0.00029 -0.00007 -0.00049
Y12 0.00149 0.00026 0.00150
Ag1 -0.00031 0.00176 -0.00140
Ag2 -0.00050 0.00017 0.00058
Au1 -0.00032 -0.00016 0.00150
Au2 -0.00180 0.00001 -0.00087

Br14 moved by -0.01500 -0.00001 -0.00001
K1 0.00109 0.00073 -0.00028
K2 0.00002 -0.00071 0.00003
Br1 0.00002 -0.00003 0.00040
Br2 -0.00265 -0.00068 0.00019
Br3 -0.00127 0.00065 -0.00038
Br4 -0.00022 0.00060 -0.00037
Br5 -0.00005 0.00138 -0.00015
Br6 -0.00387 -0.00075 0.00408
Br7 0.00001 0.00102 -0.00039
Br8 0.00018 0.00133 0.00345
Br9 0.00089 -0.00037 0.00122
Br10 0.00170 -0.00007 0.00159
Br11 0.00094 0.00014 0.00109
Br12 -0.00385 0.00264 0.00592
Br13 0.00376 0.00451 -0.00143
Br14 0.06566 -0.01194 -0.02630
Br15 0.00012 -0.00062 0.00107
Br16 0.00034 -0.00028 0.00042
Br17 -0.00067 0.00046 -0.00022
Br18 -0.00053 0.00006 0.00011
Br19 -0.00307 -0.00364 -0.00206
Br20 -0.00124 -0.00068 -0.00067
Br21 -0.00003 0.00040 -0.00012
Br22 -0.00061 0.00026 -0.00037
Br23 -0.00236 -0.00462 0.00092
Br24 0.00066 -0.00060 -0.00024
Br25 0.00045 -0.00028 0.00027
Br26 0.00075 -0.00045 0.00094
Br27 0.00057 -0.00012 0.00016
Br28 -0.00045 0.00072 -0.00028
Br29 0.00084 -0.00064 0.00071
Br30 0.00113 -0.00126 0.00014
Br31 -0.00132 0.00111 0.00082
Br32 -0.00065 0.00105 -0.00068
Br33 -0.00049 0.00052 -0.00101
Br34 -0.00088 0.00031 -0.00102
Br35 -0.00478 -0.00297 0.00135
Br36 -0.00023 -0.00037 -0.00042
Br37 0.00009 0.00001 0.00034
Br38 0.00063 -0.00027 0.00014
Br39 -0.00477 -0.00290 -0.00150
Br40 0.00046 -0.00064 -0.00021
Br41 0.00068 -0.00087 -0.00008
Br42 -0.00058 0.00079 -0.00012
Y1 -0.00089 -0.00126 -0.00320
Y2 0.00019 -0.00094 -0.00334
Y3 -0.04218 0.01767 0.01458
Y4 -0.00706 -0.00319 0.00364
Y5 0.00043 0.00033 -0.00085
Y6 0.00251 0.00125 0.00073
Y7 -0.00101 -0.00113 -0.00011
Y8 0.00047 -0.00073 0.00101
Y9 0.00257 0.00266 0.00049
Y10 0.00036 0.00053 0.00072
Y11 -0.00053 0.00060 0.00012
Y12 0.00006 -0.00024 -0.00040
Ag1 0.00062 0.00136 -0.00086
Ag2 -0.00022 0.00019 -0.00027
Au1 -0.00006 0.00011 0.00123
Au2 -0.00167 -0.00011 -0.00050

Br14 moved by 0.00371 0.01453 -0.00002
K1 0.00007 0.00051 0.00041
K2 -0.00021 -0.00060 0.00052
Br1 0.00091 0.00243 0.00072
Br2 0.00025 -0.00105 0.00032
Br3 -0.00066 0.00077 -0.00051
Br4 0.00047 0.00174 -0.00042
Br5 -0.00045 0.00067 -0.00043
Br6 0.00138 -0.00055 -0.00259
Br7 -0.00017 0.00071 -0.00108
Br8 -0.00047 -0.00064 -0.00005
Br9 0.00049 -0.00087 0.00046
Br10 -0.00002 -0.00034 -0.00341
Br11 0.00066 -0.00048 0.00077
Br12 0.00162 -0.00059 0.00012
Br13 -0.00526 0.00436 0.00167
Br14 -0.00559 -0.08014 0.01632
Br15 0.00010 -0.00070 0.00076
Br16 0.00079 -0.00083 -0.00044
Br17 -0.00054 0.00062 -0.00038
Br18 -0.00036 0.00016 -0.00061
Br19 0.00319 0.00379 0.00161
Br20 -0.00083 0.00016 0.00053
Br21 0.00008 0.00088 -0.00034
Br22 -0.00077 0.00021 -0.00091
Br23 0.00321 0.00630 -0.00063
Br24 0.00020 0.00032 0.00089
Br25 0.00060 0.00000 0.00027
Br26 0.00084 -0.00052 0.00045
Br27 0.00046 0.00034 0.00003
Br28 -0.00056 0.00094 -0.00031
Br29 0.00103 -0.00045 0.00027
Br30 0.00130 -0.00121 0.00001
Br31 -0.00071 0.00067 -0.00003
Br32 -0.00041 0.00111 -0.00079
Br33 -0.00048 0.00080 -0.00124
Br34 -0.00093 0.00018 -0.00149
Br35 0.00438 0.00172 -0.00160
Br36 -0.00012 0.00041 0.00072
Br37 0.00001 0.00115 -0.00077
Br38 0.00045 -0.00038 -0.00045
Br39 0.00185 -0.00194 0.00166
Br40 0.00093 -0.00027 0.00083
Br41 0.00048 -0.00082 0.00001
Br42 -0.00076 0.00108 -0.00011
Y1 -0.00104 0.00086 0.00045
Y2 0.00026 0.00125 0.00103
Y3 -0.01389 0.01615 0.00466
Y4 0.01300 0.05043 -0.01568
Y5 0.00007 -0.00002 0.00013
Y6 -0.00145 -0.00449 -0.00200
Y7 -0.00071 -0.00108 0.00102
Y8 0.00051 -0.00264 0.00036
Y9 -0.00184 -0.00120 -0.00226
Y10 0.00088 0.00064 0.00204
Y11 -0.00068 -0.00057 -0.00097
Y12 0.00071 0.00010 0.00055
Ag1 0.00028 0.00102 -0.00108
Ag2 -0.00043 0.00026 0.00035
Au1 -0.00025 -0.00006 0.00137
Au2 -0.00182 -0.00027 -0.00069

Br14 moved by -0.00371 -0.01453 0.00002
K1 0.00064 0.00024 -0.00039
K2 -0.00019 -0.00083 0.00020
Br1 0.00018 -0.00246 0.00052
Br2 0.00018 -0.00160 0.00014
Br3 -0.00111 0.00034 -0.00032
Br4 0.00000 0.00008 -0.00036
Br5 -0.00031 0.00151 -0.00121
Br6 -0.00293 0.00123 0.00229
Br7 -0.00015 0.00086 -0.00076
Br8 0.00008 0.00076 -0.00022
Br9 0.00079 -0.00016 0.00102
Br10 0.00094 -0.00001 0.00414
Br11 0.00067 -0.00014 0.00071
Br12 0.00003 0.00002 0.00143
Br13 0.00672 -0.00614 -0.00119
Br14 0.00378 0.07811 -0.01509
Br15 0.00023 -0.00048 0.00111
Br16 0.00058 -0.00052 -0.00012
Br17 -0.00047 0.00037 -0.00017
Br18 -0.00032 0.00040 -0.00032
Br19 -0.00370 -0.00307 -0.00267
Br20 -0.00111 -0.00093 -0.00068
Br21 -0.00008 0.00017 -0.00002
Br22 -0.00066 0.00022 -0.00047
Br23 -0.00341 -0.00746 0.00123
Br24 0.00043 -0.00065 -0.00042
Br25 0.00035 -0.00043 0.00022
Br26 0.00079 -0.00054 0.00085
Br27 0.00037 -0.00027 0.00023
Br28 -0.00063 0.00052 -0.00017
Br29 0.00078 -0.00041 0.00053
Br30 0.00119 -0.00133 0.00023
Br31 -0.00111 0.00118 0.00057
Br32 -0.00055 0.00103 -0.00071
Br33 -0.00051 0.00026 -0.00080
Br34 -0.00083 0.00027 -0.00105
Br35 -0.00465 -0.00060 0.00123
Br36 -0.00055 -0.00037 -0.00067
Br37 0.00014 -0.00111 0.00155
Br38 0.00046 -0.00022 -0.00001
Br39 -0.00163 -0.00107 0.00044
Br40 0.00052 -0.00056 -0.00018
Br41 0.00050 -0.00083 -0.00009
Br42 -0.00068 0.00063 -0.00014
Y1 -0.00055 -0.00047 -0.00051
Y2 0.00081 -0.00231 -0.00183
Y3 0.01237 -0.01497 -0.00587
Y4 -0.01125 -0.04685 0.01464
Y5 0.00022 0.00044 -0.00097
Y6 0.00327 0.00267 0.00128
Y7 -0.00062 -0.00072 0.00033
Y8 0.00102 0.00055 0.00099
Y9 0.00139 0.00190 0.00103
Y10 -0.00006 0.00035 -0.00009
Y11 -0.00012 0.00109 0.00061
Y12 0.00085 -0.00009 0.00057
Ag1 0.00002 0.00211 -0.00119
Ag2 -0.00029 0.00011 -0.00004
Au1 -0.00014 0.00002 0.00137
Au2 -0.00166 0.00017 -0.00069

Br14 moved by 0.00168 0.00171 0.01481
K1 0.00063 0.00056 -0.00005
K2 -0.00008 -0.00074 0.00004
Br1 0.00048 0.00024 0.00049
Br2 0.00035 -0.00131 0.00010
Br3 -0.00091 0.00056 -0.00060
Br4 0.00013 0.00089 -0.00053
Br5 -0.00018 0.00148 -0.00011
Br6 -0.00276 -0.00038 0.00158
Br7 -0.00010 0.00103 -0.00043
Br8 -0.00320 0.00278 0.00531
Br9 0.00080 -0.00030 0.00115
Br10 0.00008 -0.00261 0.00490
Br11 0.00084 0.00010 0.00098
Br12 -0.00048 0.00056 0.00245
Br13 0.00144 0.00038 -0.00232
Br14 0.01908 0.00166 -0.02398
Br15 0.00008 -0.00074 0.00093
Br16 0.00026 -0.00029 0.00033
Br17 -0.00052 0.00046 -0.00027
Br18 -0.00063 0.00007 -0.00005
Br19 0.00031 0.00183 -0.00167
Br20 -0.00100 -0.00037 -0.00028
Br21 0.00004 0.00044 -0.00008
Br22 -0.00059 0.00026 -0.00029
Br23 -0.00111 -0.00257 0.00078
Br24 0.00039 -0.00027 0.00001
Br25 0.00049 -0.00025 0.00033
Br26 0.00077 -0.00045 0.00096
Br27 0.00042 -0.00001 0.00021
Br28 -0.00062 0.00074 -0.00016
Br29 0.00067 -0.00060 0.00058
Br30 0.00119 -0.00129 0.00011
Br31 -0.00132 0.00109 0.00073
Br32 -0.00056 0.00098 -0.00073
Br33 -0.00047 0.00048 -0.00087
Br34 -0.00089 0.00032 -0.00093
Br35 -0.00211 -0.00080 -0.00021
Br36 -0.00021 -0.00010 -0.00016
Br37 0.00007 -0.00073 0.00132
Br38 0.00058 -0.00023 0.00019
Br39 0.00076 -0.00197 -0.00051
Br40 0.00063 -0.00046 0.00007
Br41 0.00051 -0.00079 -0.00001
Br42 -0.00069 0.00083 -0.00007
Y1 0.00061 -0.00136 -0.00206
Y2 0.00180 -0.00155 -0.00257
Y3 -0.01302 0.00672 0.00845
Y4 -0.00192 -0.00432 0.00640
Y5 0.00014 0.00043 -0.00087
Y6 0.00116 -0.00108 0.00096
Y7 -0.00082 -0.00122 -0.00017
Y8 0.00080 -0.00084 0.00067
Y9 0.00039 0.00035 0.00067
Y10 0.00023 0.00069 0.00035
Y11 -0.00047 0.00034 -0.00021
Y12 0.00041 -0.00035 -0.00043
Ag1 0.00019 0.00154 -0.00097
Ag2 -0.00024 0.00018 -0.00025
Au1 -0.00017 0.00007 0.00141
Au2 -0.00166 -0.00007 -0.00057

Br14 moved by -0.00168 -0.00171 -0.01481
K1 0.00009 0.00019 0.00008
K2 -0.00032 -0.00070 0.00068
Br1 0.00057 -0.00023 0.00076
Br2 0.00009 -0.00135 0.00036
Br3 -0.00087 0.00055 -0.00023
Br4 0.00033 0.00093 -0.00025
Br5 -0.00057 0.00069 -0.00156
Br6 0.00121 0.00109 -0.00186
Br7 -0.00023 0.00054 -0.00140
Br8 0.00270 -0.00256 -0.00539
Br9 0.00048 -0.00073 0.00033
Br10 0.00086 0.00236 -0.00424
Br11 0.00049 -0.00071 0.00050
Br12 0.00210 -0.00111 -0.00087
Br13 0.00017 -0.00231 0.00277
Br14 -0.01962 -0.00062 0.02377
Br15 0.00025 -0.00045 0.00094
Br16 0.00110 -0.00105 -0.00087
Br17 -0.00049 0.00053 -0.00028
Br18 -0.00005 0.00048 -0.00087
Br19 -0.00086 -0.00114 0.00056
Br20 -0.00094 -0.00041 0.00011
Br21 -0.00003 0.00062 -0.00028
Br22 -0.00084 0.00017 -0.00108
Br23 0.00084 0.00125 -0.00017
Br24 0.00023 -0.00007 0.00046
Br25 0.00046 -0.00017 0.00015
Br26 0.00085 -0.00061 0.00035
Br27 0.00041 0.00009 0.00004
Br28 -0.00056 0.00072 -0.00032
Br29 0.00114 -0.00025 0.00021
Br30 0.00130 -0.00125 0.00013
Br31 -0.00051 0.00076 -0.00018
Br32 -0.00040 0.00115 -0.00077
Br33 -0.00053 0.00058 -0.00118
Br34 -0.00087 0.00013 -0.00161
Br35 0.00192 0.00192 -0.00021
Br36 -0.00045 0.00013 0.00021
Br37 0.00006 0.00076 -0.00054
Br38 0.00033 -0.00038 -0.00065
Br39 -0.00059 -0.00107 0.00259
Br40 0.00083 -0.00037 0.00057
Br41 0.00047 -0.00087 -0.00007
Br42 -0.00075 0.00087 -0.00018
Y1 -0.00217 0.00171 0.00197
Y2 -0.00074 0.00050 0.00177
Y3 0.01135 -0.00535 -0.00973
Y4 0.00257 0.00470 -0.00595
Y5 0.00015 -0.00002 0.00002
Y6 0.00070 -0.00071 -0.00165
Y7 -0.00052 -0.00060 0.00152
Y8 0.00072 -0.00126 0.00070
Y9 -0.00084 0.00039 -0.00191
Y10 0.00059 0.00033 0.00160
Y11 -0.00034 0.00019 -0.00016
Y12 0.00115 0.00038 0.00155
Ag1 0.00011 0.00159 -0.00130
Ag2 -0.00048 0.00018 0.00056
Au1 -0.00021 -0.00012 0.00132
Au2 -0.00181 -0.00003 -0.00080

Br15 moved by 0.01500 0.00001 0.00001
K1 0.01081 -0.00462 -0.00166
K2 0.00431 0.00342 0.00807
Br1 0.00047 0.00007 0.00072
Br2 0.00074 -0.00223 -0.00130
Br3 -0.00093 0.00062 -0.00042
Br4 0.00025 0.00072 -0.00039
Br5 -0.00064 0.00092 -0.00106
Br6 -0.00085 0.00035 -0.00021
Br7 0.00013 0.00097 -0.00082
Br8 0.00370 -0.00095 0.00073
Br9 0.00024 -0.00077 0.00083
Br10 0.00042 -0.00017 0.00033
Br11 0.00093 -0.00010 0.00080
Br12 0.00194 -0.00022 0.00056
Br13 0.00087 -0.00093 0.00021
Br14 -0.00030 0.00038 -0.00017
Br15 -0.03400 -0.01857 0.00557
Br16 0.00107 -0.00041 -0.00020
Br17 -0.00247 -0.00126 0.00048
Br18 0.00120 0.00116 -0.00030
Br19 -0.00035 0.00045 -0.00070
Br20 -0.00130 -0.00007 0.00018
Br21 0.00004 0.00055 -0.00022
Br22 -0.00059 0.00022 -0.00071
Br23 -0.00012 -0.00054 0.00029
Br24 0.00045 0.00023 0.00075
Br25 0.00053 -0.00017 0.00019
Br26 0.00091 -0.00050 0.00066
Br27 0.00086 0.00010 -0.00002
Br28 -0.00019 0.00126 -0.00040
Br29 0.00084 -0.00036 0.00040
Br30 0.00126 -0.00124 0.00009
Br31 -0.00093 0.00102 0.00067
Br32 -0.00045 0.00110 -0.00076
Br33 0.00148 0.00341 -0.00133
Br34 -0.00264 -0.00053 -0.00097
Br35 0.00039 0.00061 -0.00062
Br36 -0.00020 -0.00009 -0.00022
Br37 0.00287 0.00484 0.00155
Br38 0.00269 0.00048 -0.00471
Br39 0.00022 -0.00148 0.00102
Br40 0.00084 -0.00052 0.00010
Br41 0.00067 -0.00090 -0.00034
Br42 -0.00061 0.00095 -0.00045
Y1 -0.00295 -0.00072 0.00053
Y2 0.00096 -0.00056 -0.00048
Y3 -0.00197 0.00063 -0.00094
Y4 0.00052 0.00031 0.00035
Y5 0.00000 0.00016 -0.00032
Y6 0.00106 -0.00144 -0.00056
Y7 -0.00113 -0.00113 0.00064
Y8 -0.00042 -0.00357 0.00016
Y9 -0.00084 0.00088 0.00004
Y10 0.01051 0.01576 -0.00811
Y11 -0.00083 0.00028 0.00028
Y12 0.00239 0.00049 0.00269
Ag1 0.00061 0.00179 -0.00118
Ag2 -0.00058 0.00006 -0.00001
Au1 -0.00015 -0.00004 0.00138
Au2 -0.00172 -0.00010 -0.00063

Br15 moved by -0.01500 -0.00001 -0.00001
K1 -0.00949 0.00505 0.00152
K2 -0.00470 -0.00475 -0.00718
Br1 0.00059 -0.00006 0.00053
Br2 -0.00031 -0.00043 0.00175
Br3 -0.00084 0.00050 -0.00041
Br4 0.00021 0.00110 -0.00039
Br5 -0.00011 0.00127 -0.00058
Br6 -0.00072 0.00034 -0.00007
Br7 -0.00045 0.00060 -0.00101
Br8 -0.00426 0.00114 -0.00098
Br9 0.00103 -0.00026 0.00065
Br10 0.00052 -0.00016 0.00042
Br11 0.00040 -0.00050 0.00069
Br12 -0.00033 -0.00031 0.00103
Br13 0.00072 -0.00096 0.00025
Br14 -0.00039 0.00054 -0.00001
Br15 0.03376 0.01775 -0.00373
Br16 0.00029 -0.00093 -0.00034
Br17 0.00144 0.00227 -0.00103
Br18 -0.00187 -0.00060 -0.00062
Br19 -0.00021 0.00022 -0.00040
Br20 -0.00064 -0.00070 -0.00035
Br21 -0.00003 0.00050 -0.00014
Br22 -0.00083 0.00022 -0.00066
Br23 -0.00013 -0.00074 0.00032
Br24 0.00017 -0.00056 -0.00027
Br25 0.00042 -0.00026 0.00030
Br26 0.00072 -0.00056 0.00065
Br27 -0.00003 -0.00003 0.00028
Br28 -0.00099 0.00020 -0.00008
Br29 0.00096 -0.00050 0.00040
Br30 0.00123 -0.00129 0.00015
Br31 -0.00089 0.00083 -0.00012
Br32 -0.00051 0.00103 -0.00074
Br33 -0.00246 -0.00230 -0.00073
Br34 0.00087 0.00100 -0.00160
Br35 -0.00057 0.00051 0.00020
Br36 -0.00045 0.00012 0.00027
Br37 -0.00276 -0.00485 -0.00081
Br38 -0.00181 -0.00112 0.00432
Br39 -0.00005 -0.00157 0.00106
Br40 0.00061 -0.00032 0.00055
Br41 0.00032 -0.00075 0.00026
Br42 -0.00083 0.00076 0.00020
Y1 0.00136 0.00106 -0.00064
Y2 0.00012 -0.00050 -0.00032
Y3 0.00042 0.00076 -0.00022
Y4 0.00012 0.00023 -0.00002
Y5 0.00029 0.00025 -0.00052
Y6 0.00078 -0.00038 -0.00013
Y7 -0.00021 -0.00068 0.00070
Y8 0.00194 0.00147 0.00118
Y9 0.00039 -0.00014 -0.00127
Y10 -0.00952 -0.01490 0.01012
Y11 0.00002 0.00025 -0.00064
Y12 -0.00085 -0.00046 -0.00157
Ag1 -0.00030 0.00134 -0.00110
Ag2 -0.00014 0.00031 0.00032
Au1 -0.00023 0.00000 0.00135
Au2 -0.00176 0.00000 -0.00074

Br15 moved by 0.00371 0.01453 -0.00002
K1 -0.00242 0.00411 0.00057
K2 0.00471 0.00379 0.00804
Br1 0.00062 0.00044 0.00074
Br2 0.00012 -0.00210 0.00051
Br3 -0.00087 0.00072 -0.00052
Br4 0.00001 0.00060 -0.00003
Br5 -0.00064 0.00062 -0.00111
Br6 -0.00074 0.00030 -0.00031
Br7 0.00013 0.00111 -0.00076
Br8 -0.00044 0.00004 -0.00032
Br9 0.00030 -0.00114 0.00126
Br10 0.00039 -0.00017 0.00019
Br11 0.00090 0.00040 0.00070
Br12 0.00161 -0.00026 0.00042
Br13 0.00082 -0.00086 0.00009
Br14 -0.00031 0.00032 -0.00024
Br15 -0.02520 -0.08057 0.02511
Br16 0.00115 -0.00004 -0.00003
Br17 -0.00422 0.00620 0.00161
Br18 0.00086 0.00032 -0.00020
Br19 -0.00045 0.00181 -0.00230
Br20 -0.00102 0.00031 0.00054
Br21 0.00000 0.00058 -0.00027
Br22 -0.00067 0.00033 -0.00062
Br23 -0.00005 -0.00022 0.00010
Br24 0.00055 0.00052 0.00110
Br25 0.00048 -0.00018 0.00013
Br26 0.00066 -0.00024 0.00062
Br27 0.00089 0.00072 -0.00012
Br28 -0.00052 0.00312 -0.00050
Br29 0.00088 -0.00024 0.00039
Br30 0.00125 -0.00112 0.00001
Br31 -0.00080 0.00099 0.00094
Br32 -0.00045 0.00121 -0.00079
Br33 0.00363 0.00829 -0.00179
Br34 -0.00169 -0.00103 -0.00492
Br35 -0.00001 0.00013 -0.00021
Br36 -0.00026 -0.00010 -0.00015
Br37 0.00485 0.00568 0.00287
Br38 0.00256 -0.00192 -0.00340
Br39 -0.00010 -0.00179 0.00083
Br40 0.00085 -0.00055 0.00018
Br41 0.00077 -0.00105 -0.00034
Br42 -0.00047 0.00080 -0.00042
Y1 -0.00204 -0.00140 -0.00068
Y2 0.00066 -0.00056 -0.00082
Y3 -0.00113 0.00170 0.00057
Y4 0.00093 0.00039 0.00142
Y5 0.00020 -0.00002 -0.00003
Y6 0.00042 -0.00291 -0.00074
Y7 -0.00005 -0.00249 0.00032
Y8 -0.00217 -0.00597 -0.00094
Y9 -0.00053 0.00127 -0.00052
Y10 0.01802 0.05645 -0.02698
Y11 -0.00082 0.00039 0.00030
Y12 0.00088 0.00195 0.00251
Ag1 0.00040 0.00165 -0.00274
Ag2 -0.00058 -0.00006 -0.00014
Au1 -0.00012 -0.00008 0.00139
Au2 -0.00172 -0.00023 -0.00050

Br15 moved by -0.00371 -0.01453 0.00002
K1 0.00314 -0.00332 -0.00055
K2 -0.00496 -0.00515 -0.00703
Br1 0.00045 -0.00042 0.00051
Br2 0.00030 -0.00053 -0.00002
Br3 -0.00091 0.00039 -0.00031
Br4 0.00046 0.00122 -0.00075
Br5 -0.00011 0.00156 -0.00053
Br6 -0.00083 0.00039 0.00004
Br7 -0.00045 0.00045 -0.00108
Br8 0.00006 0.00010 0.00011
Br9 0.00098 0.00011 0.00022
Br10 0.00055 -0.00017 0.00056
Br11 0.00042 -0.00102 0.00078
Br12 0.00000 -0.00028 0.00118
Br13 0.00077 -0.00104 0.00037
Br14 -0.00038 0.00060 0.00006
Br15 0.02673 0.08283 -0.02564
Br16 0.00022 -0.00131 -0.00052
Br17 0.00327 -0.00531 -0.00217
Br18 -0.00155 0.00021 -0.00072
Br19 -0.00012 -0.00111 0.00115
Br20 -0.00091 -0.00108 -0.00071
Br21 0.00000 0.00048 -0.00008
Br22 -0.00076 0.00010 -0.00075
Br23 -0.00020 -0.00106 0.00051
Br24 0.00007 -0.00086 -0.00063
Br25 0.00047 -0.00025 0.00035
Br26 0.00096 -0.00081 0.00069
Br27 -0.00007 -0.00064 0.00037
Br28 -0.00068 -0.00164 0.00002
Br29 0.00093 -0.00062 0.00041
Br30 0.00124 -0.00141 0.00022
Br31 -0.00102 0.00086 -0.00039
Br32 -0.00051 0.00093 -0.00071
Br33 -0.00468 -0.00733 -0.00026
Br34 -0.00005 0.00151 0.00237
Br35 -0.00019 0.00099 -0.00020
Br36 -0.00040 0.00014 0.00021
Br37 -0.00481 -0.00572 -0.00217
Br38 -0.00165 0.00134 0.00294
Br39 0.00027 -0.00126 0.00125
Br40 0.00060 -0.00029 0.00047
Br41 0.00021 -0.00061 0.00026
Br42 -0.00098 0.00090 0.00018
Y1 0.00045 0.00178 0.00058
Y2 0.00042 -0.00049 0.00001
Y3 -0.00042 -0.00029 -0.00176
Y4 -0.00028 0.00017 -0.00109
Y5 0.00010 0.00043 -0.00082
Y6 0.00142 0.00108 0.00006
Y7 -0.00127 0.00067 0.00102
Y8 0.00371 0.00387 0.00234
Y9 0.00010 -0.00055 -0.00073
Y10 -0.01850 -0.05882 0.03107
Y11 0.00002 0.00013 -0.00067
Y12 0.00068 -0.00193 -0.00138
Ag1 -0.00010 0.00146 0.00048
Ag2 -0.00014 0.00042 0.00045
Au1 -0.00026 0.00004 0.00134
Au2 -0.00175 0.00013 -0.00088

Br15 moved by 0.00168 0.00171 0.01481
K1 -0.00048 0.00092 0.00095
K2 0.00938 0.00749 0.01755
Br1 0.00060 0.00010 0.00081
Br2 -0.00183 0.00050 0.00354
Br3 -0.00101 0.00054 -0.00013
Br4 0.00019 0.00119 -0.00036
Br5 -0.00017 0.00133 -0.00033
Br6 -0.00076 0.00050 0.00042
Br7 -0.00013 0.00083 -0.00122
Br8 0.00123 -0.00045 -0.00028
Br9 0.00071 -0.00031 0.00119
Br10 0.00046 0.00001 0.00094
Br11 0.00064 -0.00032 0.00045
Br12 0.00070 -0.00043 0.00060
Br13 0.00073 -0.00106 0.00037
Br14 -0.00046 0.00029 -0.00009
Br15 -0.00129 0.01274 -0.04119
Br16 0.00113 -0.00065 -0.00073
Br17 -0.00020 0.00126 -0.00206
Br18 0.00009 0.00057 -0.00108
Br19 -0.00016 -0.00072 0.00090
Br20 -0.00100 -0.00041 -0.00026
Br21 0.00003 0.00049 0.00000
Br22 -0.00078 0.00020 -0.00081
Br23 -0.00010 -0.00079 0.00062
Br24 0.00031 -0.00010 0.00010
Br25 0.00051 -0.00028 0.00049
Br26 0.00091 -0.00059 0.00053
Br27 0.00055 0.00015 -0.00012
Br28 -0.00044 0.00103 -0.00048
Br29 0.00096 -0.00038 0.00049
Br30 0.00126 -0.00142 0.00028
Br31 -0.00076 0.00113 0.00071
Br32 -0.00045 0.00106 -0.00071
Br33 -0.00164 -0.00151 -0.00066
Br34 -0.00163 -0.00190 0.00338
Br35 -0.00022 0.00057 -0.00008
Br36 -0.00052 0.00023 0.00065
Br37 0.00182 0.00336 -0.00079
Br38 -0.00174 -0.00121 0.00138
Br39 0.00005 -0.00160 0.00126
Br40 0.00061 -0.00022 0.00098
Br41 0.00001 -0.00084 0.00035
Br42 -0.00118 0.00064 0.00035
Y1 -0.00146 0.00041 0.00182
Y2 0.00035 -0.00114 -0.00177
Y3 -0.00087 0.00084 -0.00115
Y4 0.00004 0.00034 -0.00118
Y5 0.00005 0.00043 -0.00070
Y6 0.00129 -0.00057 -0.00070
Y7 -0.00078 -0.00101 0.00140
Y8 0.00077 -0.00199 0.00258
Y9 0.00096 -0.00052 -0.00193
Y10 -0.00628 -0.01911 0.01763
Y11 0.00004 0.00021 -0.00136
Y12 0.00233 -0.00063 -0.00185
Ag1 0.00012 0.00074 -0.00115
Ag2 -0.00049 0.00000 0.00018
Au1 -0.00027 -0.00001 0.00129
Au2 -0.00172 0.00010 -0.00099

Br15 moved by -0.00168 -0.00171 -0.01481
K1 0.00116 -0.00014 -0.00092
K2 -0.00929 -0.00845 -0.01614
Br1 0.00046 -0.00009 0.00043
Br2 0.00233 -0.00321 -0.00319
Br3 -0.00076 0.00057 -0.00070
Br4 0.00028 0.00062 -0.00041
Br5 -0.00058 0.00086 -0.00131
Br6 -0.00081 0.00019 -0.00070
Br7 -0.00019 0.00073 -0.00062
Br8 -0.00165 0.00061 0.00007
Br9 0.00056 -0.00072 0.00028
Br10 0.00047 -0.00034 -0.00020
Br11 0.00069 -0.00029 0.00103
Br12 0.00090 -0.00010 0.00101
Br13 0.00086 -0.00083 0.00009
Br14 -0.00022 0.00063 -0.00009
Br15 0.00123 -0.01418 0.04261
Br16 0.00023 -0.00069 0.00018
Br17 -0.00083 -0.00023 0.00153
Br18 -0.00078 -0.00003 0.00016
Br19 -0.00040 0.00143 -0.00204
Br20 -0.00094 -0.00036 0.00009
Br21 -0.00003 0.00056 -0.00036
Br22 -0.00065 0.00023 -0.00056
Br23 -0.00016 -0.00048 -0.00001
Br24 0.00031 -0.00023 0.00038
Br25 0.00044 -0.00015 -0.00001
Br26 0.00071 -0.00047 0.00077
Br27 0.00028 -0.00008 0.00037
Br28 -0.00074 0.00043 0.00000
Br29 0.00084 -0.00048 0.00030
Br30 0.00124 -0.00111 -0.00004
Br31 -0.00106 0.00072 -0.00017
Br32 -0.00051 0.00108 -0.00079
Br33 0.00067 0.00262 -0.00139
Br34 -0.00013 0.00230 -0.00583
Br35 0.00003 0.00055 -0.00033
Br36 -0.00013 -0.00019 -0.00060
Br37 -0.00170 -0.00333 0.00157
Br38 0.00263 0.00058 -0.00185
Br39 0.00012 -0.00144 0.00082
Br40 0.00085 -0.00062 -0.00034
Br41 0.00097 -0.00081 -0.00043
Br42 -0.00026 0.00106 -0.00059
Y1 -0.00012 -0.00005 -0.00193
Y2 0.00072 0.00009 0.00097
Y3 -0.00067 0.00056 -0.00003
Y4 0.00060 0.00020 0.00152
Y5 0.00024 -0.00002 -0.00014
Y6 0.00055 -0.00126 0.00000
Y7 -0.00055 -0.00081 -0.00005
Y8 0.00074 -0.00011 -0.00124
Y9 -0.00142 0.00127 0.00070
Y10 0.00698 0.01991 -0.01592
Y11 -0.00085 0.00032 0.00101
Y12 -0.00077 0.00065 0.00299
Ag1 0.00019 0.00239 -0.00113
Ag2 -0.00023 0.00036 0.00013
Au1 -0.00012 -0.00004 0.00144
Au2 -0.00175 -0.00019 -0.00038

Br16 moved by 0.01500 0.00001 0.00001
K1 0.00088 0.00044 0.00003
K2 0.00579 0.00807 -0.00258
Br1 0.00054 -0.00015 0.00083
Br2 0.00007 -0.00137 0.00024
Br3 -0.00095 0.00062 -0.00042
Br4 0.00012 0.00097 -0.00042
Br5 -0.00027 0.00121 -0.00087
Br6 -0.00070 0.00032 -0.00041
Br7 0.00960 0.00031 0.00027
Br8 0.00379 -0.00259 -0.00427
Br9 0.00117 -0.00037 0.00058
Br10 0.00062 -0.00021 0.00008
Br11 0.00739 0.00292 -0.00258
Br12 -0.00057 -0.00059 -0.00056
Br13 0.00110 -0.00085 -0.00013
Br14 0.00000 0.00048 -0.00056
Br15 0.00055 -0.00021 0.00130
Br16 -0.06753 0.02411 0.00344
Br17 -0.00071 0.00042 -0.00013
Br18 -0.00223 -0.00300 0.00035
Br19 -0.00012 0.00052 -0.00056
Br20 0.00011 -0.00172 0.00289
Br21 0.00001 0.00052 -0.00012
Br22 -0.00047 0.00045 -0.00020
Br23 0.00007 -0.00049 0.00037
Br24 0.00074 -0.00021 0.00040
Br25 0.00052 -0.00017 0.00035
Br26 0.00266 0.00242 0.00236
Br27 0.00115 0.00027 -0.00009
Br28 0.00190 0.00002 -0.00046
Br29 0.00089 -0.00030 -0.00016
Br30 0.00114 -0.00130 0.00018
Br31 -0.00090 0.00119 0.00000
Br32 -0.00074 0.00098 -0.00075
Br33 0.00038 -0.00161 -0.00061
Br34 -0.00061 0.00048 -0.00139
Br35 -0.00029 0.00029 -0.00041
Br36 -0.00030 -0.00004 -0.00006
Br37 0.00022 -0.00023 0.00063
Br38 0.00085 -0.00063 -0.00021
Br39 -0.00018 -0.00170 0.00067
Br40 0.00066 -0.00043 0.00019
Br41 0.00064 -0.00090 -0.00006
Br42 -0.00057 0.00082 -0.00018
Y1 0.03323 -0.02321 -0.01564
Y2 0.00001 -0.00088 0.00058
Y3 0.00006 0.00125 0.00179
Y4 -0.00036 0.00002 0.00073
Y5 0.00036 0.00033 -0.00099
Y6 0.00031 -0.00121 -0.00118
Y7 -0.00348 -0.00375 -0.00018
Y8 -0.00100 0.00000 -0.00018
Y9 0.00005 0.00053 -0.00030
Y10 0.00023 0.00120 0.00059
Y11 -0.00055 0.00032 -0.00015
Y12 0.00005 -0.00007 0.00053
Ag1 0.00037 0.00172 -0.00128
Ag2 0.00591 -0.00470 0.01797
Au1 0.00017 -0.00026 0.00139
Au2 -0.00175 -0.00004 -0.00061

Br16 moved by -0.01500 -0.00001 -0.00001
K1 -0.00016 0.00032 -0.00001
K2 -0.00633 -0.00983 0.00340
Br1 0.00052 0.00017 0.00041
Br2 0.00037 -0.00128 0.00021
Br3 -0.00083 0.00049 -0.00041
Br4 0.00034 0.00085 -0.00036
Br5 -0.00048 0.00098 -0.00076
Br6 -0.00087 0.00037 0.00013
Br7 -0.00978 0.00122 -0.00205
Br8 -0.00416 0.00273 0.00403
Br9 0.00012 -0.00066 0.00091
Br10 0.00032 -0.00012 0.00066
Br11 -0.00593 -0.00348 0.00394
Br12 0.00215 0.00006 0.00218
Br13 0.00050 -0.00104 0.00059
Br14 -0.00069 0.00044 0.00037
Br15 -0.00022 -0.00098 0.00057
Br16 0.06749 -0.02379 -0.00341
Br17 -0.00030 0.00056 -0.00042
Br18 0.00151 0.00357 -0.00126
Br19 -0.00044 0.00015 -0.00055
Br20 -0.00204 0.00096 -0.00309
Br21 -0.00001 0.00052 -0.00024
Br22 -0.00096 -0.00001 -0.00117
Br23 -0.00032 -0.00079 0.00024
Br24 -0.00012 -0.00012 0.00007
Br25 0.00043 -0.00026 0.00013
Br26 -0.00104 -0.00344 -0.00103
Br27 -0.00033 -0.00020 0.00034
Br28 -0.00315 0.00147 -0.00003
Br29 0.00093 -0.00056 0.00096
Br30 0.00135 -0.00124 0.00006
Br31 -0.00090 0.00068 0.00051
Br32 -0.00022 0.00115 -0.00075
Br33 -0.00138 0.00271 -0.00143
Br34 -0.00115 -0.00003 -0.00114
Br35 0.00010 0.00083 -0.00002
Br36 -0.00036 0.00007 0.00011
Br37 -0.00008 0.00029 0.00012
Br38 0.00006 0.00002 -0.00024
Br39 0.00035 -0.00135 0.00140
Br40 0.00079 -0.00041 0.00045
Br41 0.00034 -0.00075 -0.00002
Br42 -0.00088 0.00088 -0.00006
Y1 -0.03353 0.02221 0.01449
Y2 0.00103 -0.00017 -0.00138
Y3 -0.00159 0.00015 -0.00295
Y4 0.00100 0.00052 -0.00039
Y5 -0.00005 0.00009 0.00016
Y6 0.00154 -0.00060 0.00051
Y7 0.00220 0.00191 0.00149
Y8 0.00253 -0.00212 0.00156
Y9 -0.00050 0.00021 -0.00093
Y10 0.00058 -0.00019 0.00136
Y11 -0.00026 0.00021 -0.00021
Y12 0.00151 0.00009 0.00057
Ag1 -0.00007 0.00140 -0.00098
Ag2 -0.00666 0.00494 -0.01720
Au1 -0.00056 0.00022 0.00134
Au2 -0.00172 -0.00006 -0.00076

Br16 moved by 0.00371 0.01453 -0.00002
K1 0.00003 -0.00030 -0.00053
K2 0.00993 0.01630 -0.00450
Br1 0.00056 0.00014 0.00056
Br2 0.00026 -0.00117 0.00033
Br3 -0.00086 0.00051 -0.00034
Br4 0.00029 0.00110 -0.00044
Br5 -0.00035 0.00108 -0.00089
Br6 -0.00086 0.00025 -0.00008
Br7 -0.00044 -0.00063 -0.00156
Br8 -0.00173 0.00163 0.00177
Br9 0.00077 -0.00064 0.00050
Br10 0.00051 -0.00027 0.00043
Br11 0.00449 -0.00078 -0.00150
Br12 0.00021 0.00024 0.00263
Br13 0.00063 -0.00117 0.00043
Br14 -0.00063 0.00041 0.00022
Br15 0.00051 0.00008 0.00095
Br16 0.00733 -0.04956 0.00362
Br17 -0.00060 0.00068 -0.00019
Br18 -0.00286 0.00619 -0.00014
Br19 -0.00036 0.00016 -0.00051
Br20 -0.00203 0.00034 -0.00240
Br21 0.00026 0.00077 0.00002
Br22 -0.00047 0.00014 -0.00056
Br23 -0.00025 -0.00080 0.00029
Br24 0.00027 -0.00015 0.00012
Br25 0.00074 0.00023 0.00034
Br26 0.00507 0.00314 0.00341
Br27 0.00047 0.00034 -0.00003
Br28 -0.00039 0.00070 -0.00025
Br29 0.00055 -0.00073 0.00078
Br30 0.00116 -0.00115 0.00025
Br31 0.00010 0.00168 -0.00133
Br32 -0.00047 0.00102 -0.00068
Br33 -0.00152 0.00294 -0.00117
Br34 -0.00068 0.00057 -0.00139
Br35 -0.00001 0.00077 -0.00002
Br36 -0.00033 0.00011 0.00013
Br37 0.00017 0.00040 0.00030
Br38 0.00034 -0.00012 -0.00030
Br39 0.00023 -0.00137 0.00133
Br40 0.00070 -0.00033 0.00039
Br41 0.00057 -0.00075 -0.00010
Br42 -0.00067 0.00100 -0.00019
Y1 -0.01390 0.01737 0.00743
Y2 0.00030 0.00053 -0.00009
Y3 -0.00047 0.00038 -0.00208
Y4 0.00053 0.00060 -0.00018
Y5 -0.00062 -0.00037 -0.00196
Y6 0.00114 -0.00057 0.00002
Y7 -0.00224 -0.00050 0.00069
Y8 0.00110 -0.00158 0.00106
Y9 -0.00034 -0.00006 -0.00083
Y10 0.00009 -0.00133 0.00115
Y11 -0.00047 -0.00010 -0.00026
Y12 0.00055 -0.00016 0.00100
Ag1 0.00010 0.00137 -0.00106
Ag2 -0.00430 0.00121 -0.00556
Au1 -0.00032 0.00025 0.00181
Au2 -0.00175 -0.00003 -0.00076

Br16 moved by -0.00371 -0.01453 0.00002
K1 0.00069 0.00105 0.00056
K2 -0.01096 -0.01851 0.00553
Br1 0.00050 -0.00013 0.00068
Br2 0.00018 -0.00148 0.00013
Br3 -0.00092 0.00060 -0.00049
Br4 0.00018 0.00072 -0.00034
Br5 -0.00040 0.00111 -0.00075
Br6 -0.00071 0.00044 -0.00019
Br7 0.00004 0.00219 -0.00028
Br8 0.00129 -0.00147 -0.00196
Br9 0.00051 -0.00038 0.00099
Br10 0.00043 -0.00006 0.00032
Br11 -0.00312 0.00015 0.00295
Br12 0.00139 -0.00077 -0.00103
Br13 0.00096 -0.00072 0.00004
Br14 -0.00006 0.00051 -0.00039
Br15 -0.00018 -0.00125 0.00092
Br16 -0.00568 0.04875 -0.00422
Br17 -0.00041 0.00032 -0.00036
Br18 0.00225 -0.00578 -0.00079
Br19 -0.00021 0.00051 -0.00059
Br20 0.00008 -0.00112 0.00221
Br21 -0.00025 0.00028 -0.00038
Br22 -0.00095 0.00029 -0.00081
Br23 0.00000 -0.00048 0.00032
Br24 0.00035 -0.00018 0.00035
Br25 0.00022 -0.00065 0.00015
Br26 -0.00333 -0.00410 -0.00201
Br27 0.00036 -0.00027 0.00028
Br28 -0.00080 0.00076 -0.00023
Br29 0.00125 -0.00013 0.00002
Br30 0.00133 -0.00138 -0.00001
Br31 -0.00191 0.00018 0.00186
Br32 -0.00049 0.00111 -0.00082
Br33 0.00049 -0.00182 -0.00088
Br34 -0.00108 -0.00012 -0.00115
Br35 -0.00018 0.00035 -0.00040
Br36 -0.00032 -0.00008 -0.00008
Br37 -0.00003 -0.00034 0.00045
Br38 0.00057 -0.00048 -0.00015
Br39 -0.00006 -0.00167 0.00075
Br40 0.00076 -0.00050 0.00026
Br41 0.00041 -0.00091 0.00002
Br42 -0.00077 0.00070 -0.00006
Y1 0.01261 -0.01693 -0.00768
Y2 0.00075 -0.00158 -0.00071
Y3 -0.00108 0.00100 0.00089
Y4 0.00011 -0.00005 0.00051
Y5 0.00091 0.00078 0.00109
Y6 0.00071 -0.00124 -0.00070
Y7 0.00090 -0.00128 0.00066
Y8 0.00043 -0.00052 0.00031
Y9 -0.00011 0.00079 -0.00041
Y10 0.00073 0.00232 0.00081
Y11 -0.00034 0.00062 -0.00011
Y12 0.00101 0.00017 0.00011
Ag1 0.00021 0.00175 -0.00121
Ag2 0.00354 -0.00074 0.00571
Au1 -0.00007 -0.00030 0.00092
Au2 -0.00172 -0.00007 -0.00061

Br16 moved by 0.00168 0.00171 0.01481
K1 0.00012 -0.00027 0.00007
K2 -0.00150 -0.00209 0.00164
Br1 0.00053 -0.00009 0.00110
Br2 0.00024 -0.00117 0.00044
Br3 -0.00106 0.00060 0.00010
Br4 0.00021 0.00082 -0.00020
Br5 -0.00086 0.00071 -0.00075
Br6 -0.00103 0.00056 0.00076
Br7 0.00672 -0.00038 -0.00431
Br8 -0.00255 0.00184 0.00285
Br9 0.00046 -0.00078 0.00071
Br10 0.00015 0.00004 0.00125
Br11 -0.00412 -0.00260 0.00041
Br12 -0.00083 0.00195 0.00451
Br13 0.00029 -0.00113 0.00075
Br14 -0.00103 0.00047 0.00058
Br15 0.00030 -0.00025 0.00048
Br16 -0.00143 -0.00118 -0.05289
Br17 -0.00038 0.00051 -0.00057
Br18 -0.00012 0.00186 -0.00287
Br19 -0.00016 0.00037 -0.00013
Br20 0.00182 -0.00337 0.00537
Br21 0.00022 0.00064 0.00008
Br22 -0.00060 0.00011 -0.00111
Br23 0.00006 -0.00061 0.00083
Br24 0.00038 -0.00017 0.00024
Br25 0.00073 0.00003 0.00046
Br26 0.00509 0.00328 0.00160
Br27 0.00064 0.00011 -0.00036
Br28 -0.00009 0.00088 -0.00078
Br29 0.00006 -0.00044 0.00159
Br30 0.00123 -0.00108 0.00031
Br31 -0.00313 -0.00227 0.00498
Br32 -0.00063 0.00105 -0.00096
Br33 -0.00087 0.00110 -0.00157
Br34 -0.00097 0.00009 -0.00172
Br35 0.00008 0.00101 0.00012
Br36 -0.00030 0.00017 0.00051
Br37 0.00003 0.00006 0.00006
Br38 0.00041 -0.00047 -0.00075
Br39 0.00037 -0.00117 0.00179
Br40 0.00093 -0.00036 0.00092
Br41 0.00049 -0.00094 -0.00001
Br42 -0.00078 0.00083 -0.00009
Y1 -0.00993 0.00932 0.01052
Y2 0.00293 -0.00069 -0.00259
Y3 0.00053 -0.00044 -0.00343
Y4 0.00088 0.00016 -0.00163
Y5 -0.00072 -0.00034 -0.00174
Y6 0.00069 -0.00120 -0.00205
Y7 -0.00132 -0.00130 0.00507
Y8 0.00024 -0.00071 0.00215
Y9 -0.00043 -0.00002 -0.00182
Y10 0.00024 0.00011 0.00229
Y11 -0.00062 0.00027 -0.00091
Y12 0.00110 0.00059 0.00119
Ag1 0.00019 0.00168 -0.00120
Ag2 0.00895 -0.00577 0.02748
Au1 -0.00005 0.00004 0.00230
Au2 -0.00177 0.00005 -0.00101

Br16 moved by -0.00168 -0.00171 -0.01481
K1 0.00060 0.00103 -0.00005
K2 0.00114 0.00074 -0.00096
Br1 0.00053 0.00011 0.00015
Br2 0.00020 -0.00148 0.00002
Br3 -0.00072 0.00051 -0.00093
Br4 0.00025 0.00099 -0.00058
Br5 0.00010 0.00148 -0.00089
Br6 -0.00054 0.00013 -0.00103
Br7 -0.00698 0.00194 0.00245
Br8 0.00211 -0.00167 -0.00304
Br9 0.00081 -0.00024 0.00077
Br10 0.00078 -0.00037 -0.00050
Br11 0.00548 0.00199 0.00109
Br12 0.00248 -0.00254 -0.00298
Br13 0.00130 -0.00076 -0.00028
Br14 0.00035 0.00045 -0.00076
Br15 0.00002 -0.00093 0.00139
Br16 0.00141 0.00035 0.05058
Br17 -0.00063 0.00048 0.00002
Br18 -0.00058 -0.00128 0.00195
Br19 -0.00040 0.00030 -0.00097
Br20 -0.00384 0.00271 -0.00572
Br21 -0.00022 0.00041 -0.00043
Br22 -0.00082 0.00032 -0.00026
Br23 -0.00031 -0.00067 -0.00021
Br24 0.00025 -0.00016 0.00023
Br25 0.00023 -0.00045 0.00002
Br26 -0.00340 -0.00427 -0.00030
Br27 0.00019 -0.00004 0.00061
Br28 -0.00109 0.00058 0.00030
Br29 0.00172 -0.00042 -0.00076
Br30 0.00126 -0.00146 -0.00007
Br31 0.00128 0.00405 -0.00435
Br32 -0.00034 0.00107 -0.00055
Br33 -0.00012 -0.00005 -0.00049
Br34 -0.00079 0.00037 -0.00082
Br35 -0.00027 0.00010 -0.00054
Br36 -0.00036 -0.00014 -0.00046
Br37 0.00011 0.00000 0.00069
Br38 0.00051 -0.00013 0.00029
Br39 -0.00020 -0.00187 0.00029
Br40 0.00052 -0.00048 -0.00027
Br41 0.00049 -0.00071 -0.00007
Br42 -0.00066 0.00088 -0.00015
Y1 0.00864 -0.00913 -0.01059
Y2 -0.00185 -0.00036 0.00179
Y3 -0.00210 0.00184 0.00225
Y4 -0.00024 0.00039 0.00195
Y5 0.00100 0.00076 0.00088
Y6 0.00116 -0.00061 0.00136
Y7 -0.00001 -0.00050 -0.00373
Y8 0.00127 -0.00138 -0.00080
Y9 -0.00002 0.00076 0.00058
Y10 0.00059 0.00090 -0.00034
Y11 -0.00019 0.00025 0.00055
Y12 0.00046 -0.00057 -0.00006
Ag1 0.00011 0.00145 -0.00107
Ag2 -0.00863 0.00556 -0.02527
Au1 -0.00033 -0.00007 0.00047
Au2 -0.00170 -0.00014 -0.00036

Br17 moved by 0.01500 0.00001 0.00001
K1 0.00638 0.00954 -0.00279
K2 0.00033 -0.00060 0.00042
Br1 0.00034 -0.00007 0.00092
Br2 0.00004 -0.00096 -0.00035
Br3 -0.00096 0.00059 -0.00044
Br4 0.00160 0.00091 -0.00229
Br5 -0.00065 0.00088 -0.00120
Br6 -0.00088 0.00032 -0.00031
Br7 -0.00001 0.00057 -0.00068
Br8 0.00019 -0.00021 -0.00005
Br9 0.00043 -0.00081 0.00051
Br10 0.00050 -0.00024 0.00026
Br11 0.00153 -0.00240 0.00121
Br12 0.00106 -0.00002 0.00074
Br13 0.00098 -0.00098 0.00017
Br14 -0.00018 0.00039 -0.00012
Br15 -0.00178 -0.00396 0.00186
Br16 0.00047 -0.00071 -0.00012
Br17 -0.06242 0.01989 0.01689
Br18 -0.00002 0.00062 -0.00007
Br19 -0.00022 0.00039 -0.00042
Br20 0.00060 0.00246 0.00164
Br21 0.00012 0.00062 -0.00019
Br22 -0.00032 0.00016 -0.00052
Br23 -0.00012 -0.00064 0.00035
Br24 0.00059 0.00014 0.00080
Br25 0.00058 -0.00007 0.00018
Br26 0.00146 -0.00125 0.00237
Br27 0.00259 -0.00067 -0.00008
Br28 0.00015 0.00092 -0.00042
Br29 0.00077 -0.00043 0.00037
Br30 0.00118 -0.00118 0.00014
Br31 -0.00105 0.00088 0.00027
Br32 -0.00048 0.00099 -0.00066
Br33 0.00561 0.00370 -0.00437
Br34 -0.00212 -0.00021 -0.00277
Br35 0.00051 0.00078 -0.00032
Br36 -0.00009 -0.00003 -0.00043
Br37 0.00816 -0.00003 0.00242
Br38 0.00420 -0.00291 -0.00456
Br39 0.00026 -0.00131 0.00098
Br40 0.00082 -0.00047 -0.00011
Br41 0.00088 -0.00082 -0.00056
Br42 -0.00037 0.00096 -0.00054
Y1 -0.00092 0.00091 -0.00053
Y2 0.00086 -0.00029 0.00002
Y3 -0.00153 0.00052 -0.00069
Y4 0.00015 0.00032 0.00021
Y5 -0.00024 -0.00001 -0.00103
Y6 0.00114 -0.00073 -0.00085
Y7 -0.00241 0.00019 -0.00043
Y8 -0.00217 -0.00423 -0.00036
Y9 -0.00111 -0.00070 0.00077
Y10 0.03499 -0.02282 -0.01567
Y11 -0.00111 0.00009 0.00064
Y12 0.00154 0.00059 0.00317
Ag1 0.00232 0.00120 0.00575
Ag2 -0.00029 0.00034 0.00006
Au1 -0.00009 -0.00002 0.00140
Au2 -0.00174 -0.00008 -0.00057

Br17 moved by -0.01500 -0.00001 -0.00001
K1 -0.00554 -0.00846 0.00273
K2 -0.00073 -0.00083 0.00030
Br1 0.00071 0.00009 0.00032
Br2 0.00037 -0.00172 0.00083
Br3 -0.00082 0.00053 -0.00039
Br4 -0.00116 0.00090 0.00151
Br5 -0.00010 0.00130 -0.00043
Br6 -0.00069 0.00037 0.00004
Br7 -0.00031 0.00100 -0.00115
Br8 -0.00060 0.00036 -0.00017
Br9 0.00085 -0.00022 0.00098
Br10 0.00044 -0.00009 0.00049
Br11 -0.00019 0.00174 0.00027
Br12 0.00053 -0.00052 0.00086
Br13 0.00061 -0.00091 0.00029
Br14 -0.00050 0.00054 -0.00007
Br15 0.00213 0.00276 0.00000
Br16 0.00089 -0.00063 -0.00043
Br17 0.06281 -0.02052 -0.01844
Br18 -0.00066 -0.00006 -0.00085
Br19 -0.00034 0.00029 -0.00068
Br20 -0.00253 -0.00327 -0.00184
Br21 -0.00011 0.00043 -0.00016
Br22 -0.00111 0.00027 -0.00085
Br23 -0.00013 -0.00064 0.00027
Br24 0.00005 -0.00047 -0.00033
Br25 0.00037 -0.00036 0.00031
Br26 0.00016 0.00019 -0.00104
Br27 -0.00170 0.00073 0.00034
Br28 -0.00132 0.00053 -0.00007
Br29 0.00104 -0.00043 0.00043
Br30 0.00131 -0.00135 0.00010
Br31 -0.00077 0.00097 0.00028
Br32 -0.00048 0.00114 -0.00084
Br33 -0.00670 -0.00269 0.00243
Br34 0.00036 0.00066 0.00022
Br35 -0.00070 0.00034 -0.00011
Br36 -0.00056 0.00007 0.00049
Br37 -0.00820 0.00014 -0.00174
Br38 -0.00333 0.00231 0.00412
Br39 -0.00010 -0.00174 0.00110
Br40 0.00063 -0.00037 0.00076
Br41 0.00010 -0.00084 0.00048
Br42 -0.00107 0.00074 0.00030
Y1 -0.00065 -0.00056 0.00043
Y2 0.00021 -0.00077 -0.00083
Y3 -0.00001 0.00087 -0.00048
Y4 0.00049 0.00023 0.00011
Y5 0.00054 0.00042 0.00017
Y6 0.00069 -0.00109 0.00014
Y7 0.00107 -0.00199 0.00176
Y8 0.00363 0.00217 0.00175
Y9 0.00069 0.00144 -0.00202
Y10 -0.03547 0.02524 0.01872
Y11 0.00030 0.00044 -0.00102
Y12 0.00001 -0.00057 -0.00207
Ag1 -0.00192 0.00193 -0.00808
Ag2 -0.00042 0.00002 0.00025
Au1 -0.00030 -0.00002 0.00133
Au2 -0.00173 -0.00001 -0.00080

Br17 moved by 0.00371 0.01453 -0.00002
K1 0.01097 0.01870 -0.00432
K2 -0.00054 -0.00146 -0.00019
Br1 0.00054 -0.00007 0.00088
Br2 0.00063 -0.00108 -0.00084
Br3 -0.00099 0.00064 -0.00022
Br4 -0.00115 0.00028 0.00113
Br5 -0.00022 0.00127 -0.00051
Br6 -0.00078 0.00044 -0.00004
Br7 -0.00010 0.00111 -0.00100
Br8 -0.00034 0.00027 -0.00020
Br9 0.00074 -0.00028 0.00096
Br10 0.00046 -0.00006 0.00051
Br11 -0.00031 0.00199 0.00051
Br12 0.00099 0.00008 0.00066
Br13 0.00085 -0.00080 0.00016
Br14 -0.00027 0.00056 -0.00015
Br15 -0.00207 0.00482 0.00139
Br16 0.00056 -0.00049 -0.00023
Br17 0.00344 -0.04859 -0.00386
Br18 0.00005 0.00104 -0.00047
Br19 0.00001 0.00079 -0.00041
Br20 0.00379 0.00377 0.00235
Br21 -0.00008 0.00040 -0.00016
Br22 -0.00075 0.00022 -0.00081
Br23 0.00010 -0.00039 0.00050
Br24 0.00054 -0.00027 0.00030
Br25 0.00042 -0.00039 0.00033
Br26 0.00030 -0.00011 -0.00060
Br27 0.00062 -0.00005 0.00009
Br28 -0.00055 0.00102 -0.00042
Br29 0.00094 -0.00032 0.00040
Br30 0.00128 -0.00134 0.00014
Br31 -0.00086 0.00108 0.00036
Br32 -0.00048 0.00113 -0.00078
Br33 0.00286 -0.00012 -0.00334
Br34 -0.00150 0.00077 0.00058
Br35 0.00000 0.00041 -0.00052
Br36 -0.00036 -0.00007 0.00022
Br37 -0.00008 -0.00175 -0.00037
Br38 -0.00110 0.00124 0.00178
Br39 0.00002 -0.00162 0.00097
Br40 0.00072 -0.00047 0.00045
Br41 0.00017 -0.00086 0.00031
Br42 -0.00091 0.00060 0.00011
Y1 -0.00111 -0.00179 0.00019
Y2 0.00039 -0.00094 -0.00072
Y3 -0.00095 0.00055 -0.00008
Y4 0.00024 -0.00009 0.00005
Y5 0.00027 0.00056 -0.00013
Y6 0.00013 -0.00153 -0.00199
Y7 -0.00018 -0.00132 0.00120
Y8 -0.00106 -0.00035 0.00093
Y9 -0.00013 0.00200 -0.00069
Y10 -0.01358 0.01883 0.01016
Y11 -0.00022 0.00055 -0.00069
Y12 0.00118 -0.00032 -0.00115
Ag1 -0.00021 0.00192 -0.00352
Ag2 -0.00034 -0.00005 0.00024
Au1 -0.00019 -0.00004 0.00136
Au2 -0.00174 -0.00001 -0.00080

Br17 moved by -0.00371 -0.01453 0.00002
K1 -0.00962 -0.01712 0.00406
K2 0.00014 0.00002 0.00090
Br1 0.00051 0.00008 0.00035
Br2 -0.00021 -0.00159 0.00131
Br3 -0.00078 0.00048 -0.00061
Br4 0.00161 0.00154 -0.00190
Br5 -0.00053 0.00092 -0.00113
Br6 -0.00079 0.00025 -0.00023
Br7 -0.00022 0.00046 -0.00083
Br8 -0.00007 -0.00012 -0.00002
Br9 0.00054 -0.00075 0.00053
Br10 0.00048 -0.00028 0.00024
Br11 0.00169 -0.00266 0.00097
Br12 0.00060 -0.00061 0.00094
Br13 0.00074 -0.00109 0.00030
Br14 -0.00042 0.00036 -0.00003
Br15 0.00233 -0.00589 0.00049
Br16 0.00080 -0.00086 -0.00031
Br17 -0.00470 0.04894 0.00339
Br18 -0.00073 -0.00049 -0.00046
Br19 -0.00058 -0.00012 -0.00070
Br20 -0.00586 -0.00466 -0.00262
Br21 0.00009 0.00065 -0.00020
Br22 -0.00067 0.00021 -0.00056
Br23 -0.00036 -0.00089 0.00011
Br24 0.00008 -0.00006 0.00017
Br25 0.00053 -0.00003 0.00016
Br26 0.00133 -0.00095 0.00192
Br27 0.00021 0.00013 0.00016
Br28 -0.00062 0.00045 -0.00006
Br29 0.00087 -0.00054 0.00039
Br30 0.00121 -0.00120 0.00010
Br31 -0.00097 0.00077 0.00018
Br32 -0.00048 0.00100 -0.00072
Br33 -0.00389 0.00119 0.00132
Br34 -0.00027 -0.00032 -0.00312
Br35 -0.00019 0.00071 0.00010
Br36 -0.00030 0.00011 -0.00016
Br37 0.00028 0.00182 0.00112
Br38 0.00204 -0.00185 -0.00226
Br39 0.00015 -0.00143 0.00111
Br40 0.00074 -0.00037 0.00020
Br41 0.00082 -0.00079 -0.00040
Br42 -0.00053 0.00111 -0.00035
Y1 -0.00047 0.00216 -0.00030
Y2 0.00068 -0.00011 -0.00009
Y3 -0.00059 0.00085 -0.00109
Y4 0.00040 0.00064 0.00029
Y5 0.00002 -0.00015 -0.00072
Y6 0.00172 -0.00029 0.00132
Y7 -0.00116 -0.00050 0.00013
Y8 0.00258 -0.00178 0.00043
Y9 -0.00031 -0.00127 -0.00056
Y10 0.01409 -0.01790 -0.00805
Y11 -0.00059 -0.00003 0.00033
Y12 0.00038 0.00034 0.00228
Ag1 0.00056 0.00119 0.00134
Ag2 -0.00038 0.00042 0.00006
Au1 -0.00020 0.00000 0.00137
Au2 -0.00173 -0.00009 -0.00057

Br17 moved by 0.00168 0.00171 0.01481
K1 -0.00082 -0.00062 0.00121
K2 -0.00048 -0.00143 0.00037
Br1 -0.00049 -0.00008 0.00015
Br2 -0.00227 -0.00473 0.00406
Br3 -0.00099 0.00062 -0.00003
Br4 -0.00401 0.00102 0.00455
Br5 -0.00009 0.00147 -0.00011
Br6 -0.00065 0.00043 0.00049
Br7 -0.00019 0.00081 -0.00123
Br8 -0.00031 -0.00005 -0.00066
Br9 0.00082 -0.00004 0.00113
Br10 0.00048 0.00000 0.00087
Br11 0.00033 0.00019 0.00012
Br12 0.00070 -0.00039 0.00033
Br13 0.00070 -0.00095 0.00026
Br14 -0.00038 0.00038 -0.00007
Br15 0.00049 0.00148 -0.00103
Br16 0.00079 -0.00060 -0.00057
Br17 0.01267 -0.01182 -0.03955
Br18 -0.00015 0.00069 -0.00093
Br19 -0.00003 0.00059 -0.00032
Br20 0.00383 0.00348 0.00013
Br21 0.00025 0.00056 0.00038
Br22 -0.00067 0.00022 -0.00068
Br23 0.00003 -0.00054 0.00058
Br24 0.00038 -0.00035 -0.00028
Br25 0.00063 -0.00018 0.00071
Br26 0.00243 -0.00219 0.00368
Br27 0.00079 0.00006 -0.00037
Br28 -0.00039 0.00075 -0.00073
Br29 0.00094 -0.00046 0.00052
Br30 0.00115 -0.00132 0.00036
Br31 -0.00088 0.00110 0.00047
Br32 -0.00049 0.00099 -0.00052
Br33 -0.00536 -0.00187 -0.00106
Br34 -0.00256 0.00245 0.00238
Br35 -0.00042 0.00019 -0.00041
Br36 -0.00078 0.00014 0.00116
Br37 0.00349 -0.00109 -0.00286
Br38 -0.00166 0.00135 0.00279
Br39 -0.00051 -0.00206 0.00114
Br40 0.00058 -0.00021 0.00136
Br41 -0.00023 -0.00081 0.00070
Br42 -0.00127 0.00065 0.00046
Y1 -0.00098 -0.00042 0.00132
Y2 0.00027 -0.00101 -0.00164
Y3 -0.00037 0.00127 0.00018
Y4 0.00022 0.00027 -0.00060
Y5 -0.00028 0.00006 -0.00208
Y6 0.00015 -0.00165 -0.00184
Y7 -0.00111 -0.00044 0.00213
Y8 0.00005 -0.00047 0.00513
Y9 0.00246 0.00180 -0.00309
Y10 -0.01135 0.01195 0.01344
Y11 0.00014 0.00011 -0.00229
Y12 0.00222 -0.00110 -0.00250
Ag1 0.00550 0.00153 0.01259
Ag2 -0.00026 0.00024 0.00015
Au1 -0.00028 -0.00001 0.00124
Au2 -0.00180 0.00008 -0.00106

Br17 moved by -0.00168 -0.00171 -0.01481
K1 0.00149 0.00129 -0.00115
K2 0.00008 0.00000 0.00035
Br1 0.00158 0.00012 0.00111
Br2 0.00274 0.00215 -0.00367
Br3 -0.00079 0.00050 -0.00080
Br4 0.00456 0.00077 -0.00543
Br5 -0.00067 0.00072 -0.00153
Br6 -0.00092 0.00026 -0.00076
Br7 -0.00014 0.00076 -0.00061
Br8 -0.00010 0.00020 0.00045
Br9 0.00045 -0.00099 0.00035
Br10 0.00046 -0.00034 -0.00012
Br11 0.00100 -0.00080 0.00137
Br12 0.00089 -0.00014 0.00128
Br13 0.00089 -0.00094 0.00021
Br14 -0.00031 0.00055 -0.00011
Br15 -0.00015 -0.00270 0.00288
Br16 0.00057 -0.00074 0.00002
Br17 -0.01285 0.01277 0.04059
Br18 -0.00053 -0.00014 0.00000
Br19 -0.00053 0.00009 -0.00079
Br20 -0.00584 -0.00432 -0.00029
Br21 -0.00024 0.00049 -0.00074
Br22 -0.00076 0.00022 -0.00070
Br23 -0.00028 -0.00073 0.00004
Br24 0.00025 0.00002 0.00075
Br25 0.00032 -0.00025 -0.00023
Br26 -0.00076 0.00107 -0.00229
Br27 0.00003 0.00002 0.00062
Br28 -0.00079 0.00071 0.00024
Br29 0.00086 -0.00040 0.00028
Br30 0.00134 -0.00122 -0.00013
Br31 -0.00095 0.00075 0.00007
Br32 -0.00047 0.00115 -0.00098
Br33 0.00433 0.00292 -0.00100
Br34 0.00075 -0.00194 -0.00486
Br35 0.00024 0.00093 -0.00001
Br36 0.00012 -0.00011 -0.00112
Br37 -0.00336 0.00115 0.00363
Br38 0.00259 -0.00197 -0.00326
Br39 0.00069 -0.00097 0.00094
Br40 0.00087 -0.00063 -0.00071
Br41 0.00121 -0.00085 -0.00078
Br42 -0.00017 0.00105 -0.00071
Y1 -0.00060 0.00078 -0.00143
Y2 0.00080 -0.00004 0.00084
Y3 -0.00118 0.00012 -0.00136
Y4 0.00042 0.00027 0.00093
Y5 0.00057 0.00035 0.00123
Y6 0.00170 -0.00018 0.00117
Y7 -0.00021 -0.00138 -0.00079
Y8 0.00148 -0.00164 -0.00378
Y9 -0.00292 -0.00107 0.00185
Y10 0.01178 -0.01071 -0.01150
Y11 -0.00095 0.00041 0.00193
Y12 -0.00064 0.00112 0.00362
Ag1 -0.00570 0.00158 -0.01647
Ag2 -0.00046 0.00013 0.00017
Au1 -0.00010 -0.00003 0.00149
Au2 -0.00167 -0.00018 -0.00031

Br18 moved by 0.01500 0.00001 0.00001
K1 0.00438 0.00381 0.00640
K2 0.00883 -0.00496 -0.00089
Br1 0.00057 0.00007 0.00061
Br2 0.00019 -0.00123 0.00064
Br3 -0.00088 0.00058 -0.00046
Br4 0.00016 0.00104 -0.00039
Br5 -0.00025 0.00114 -0.00084
Br6 -0.00069 0.00023 -0.00036
Br7 0.00282 0.00611 0.00060
Br8 0.00211 0.00076 -0.00446
Br9 0.00106 -0.00048 0.00034
Br10 0.00060 -0.00029 0.00013
Br11 0.00279 0.00268 0.00079
Br12 -0.00093 -0.00108 0.00079
Br13 0.00091 -0.00085 -0.00010
Br14 -0.00015 0.00040 -0.00040
Br15 0.00169 0.00026 0.00110
Br16 -0.00118 -0.00284 0.00042
Br17 -0.00019 0.00081 -0.00016
Br18 -0.03372 -0.01829 0.00619
Br19 -0.00021 0.00038 -0.00060
Br20 -0.00087 -0.00035 -0.00007
Br21 0.00001 0.00062 -0.00019
Br22 -0.00057 0.00061 -0.00018
Br23 -0.00009 -0.00061 0.00027
Br24 0.00044 -0.00016 0.00022
Br25 0.00046 -0.00008 0.00012
Br26 0.00053 -0.00021 0.00092
Br27 0.00083 0.00064 -0.00001
Br28 -0.00010 0.00076 -0.00038
Br29 0.00088 -0.00055 0.00039
Br30 0.00120 -0.00121 0.00012
Br31 -0.00043 0.00005 -0.00136
Br32 -0.00057 0.00114 -0.00071
Br33 -0.00024 0.00071 -0.00098
Br34 0.00033 0.00030 -0.00158
Br35 -0.00049 0.00029 -0.00014
Br36 -0.00038 0.00000 -0.00003
Br37 0.00034 0.00019 0.00053
Br38 0.00394 -0.00123 0.00055
Br39 -0.00019 -0.00169 0.00077
Br40 0.00065 -0.00041 0.00025
Br41 0.00056 -0.00092 -0.00012
Br42 -0.00064 0.00087 -0.00015
Y1 0.00963 0.01571 -0.01026
Y2 -0.00005 -0.00005 0.00029
Y3 0.00065 0.00124 0.00150
Y4 -0.00013 0.00027 0.00062
Y5 0.00031 -0.00033 -0.00064
Y6 0.00078 -0.00097 -0.00026
Y7 -0.00192 -0.00332 0.00010
Y8 0.00030 -0.00124 0.00062
Y9 0.00022 0.00030 -0.00067
Y10 -0.00162 -0.00048 0.00141
Y11 -0.00022 0.00030 0.00000
Y12 -0.00047 0.00000 0.00028
Ag1 0.00012 0.00142 -0.00131
Ag2 0.00079 0.00026 -0.00001
Au1 -0.00013 -0.00001 0.00139
Au2 -0.00173 -0.00009 -0.00062

Br18 moved by -0.01500 -0.00001 -0.00001
K1 -0.00369 -0.00316 -0.00654
K2 -0.00981 0.00383 0.00175
Br1 0.00049 -0.00005 0.00064
Br2 0.00025 -0.00142 -0.00019
Br3 -0.00090 0.00054 -0.00037
Br4 0.00031 0.00077 -0.00038
Br5 -0.00050 0.00105 -0.00079
Br6 -0.00088 0.00046 0.00009
Br7 -0.00311 -0.00445 -0.00242
Br8 -0.00249 -0.00058 0.00419
Br9 0.00022 -0.00055 0.00115
Br10 0.00034 -0.00004 0.00062
Br11 -0.00147 -0.00334 0.00069
Br12 0.00252 0.00053 0.00084
Br13 0.00068 -0.00104 0.00056
Br14 -0.00054 0.00053 0.00022
Br15 -0.00138 -0.00145 0.00076
Br16 0.00256 0.00147 -0.00097
Br17 -0.00083 0.00017 -0.00040
Br18 0.03358 0.01843 -0.00706
Br19 -0.00035 0.00030 -0.00051
Br20 -0.00107 -0.00042 -0.00010
Br21 0.00000 0.00043 -0.00016
Br22 -0.00086 -0.00018 -0.00120
Br23 -0.00016 -0.00067 0.00035
Br24 0.00019 -0.00017 0.00025
Br25 0.00049 -0.00034 0.00037
Br26 0.00109 -0.00085 0.00038
Br27 0.00000 -0.00056 0.00026
Br28 -0.00108 0.00071 -0.00011
Br29 0.00093 -0.00031 0.00041
Br30 0.00129 -0.00133 0.00011
Br31 -0.00139 0.00180 0.00191
Br32 -0.00039 0.00100 -0.00080
Br33 -0.00076 0.00034 -0.00107
Br34 -0.00210 0.00015 -0.00095
Br35 0.00031 0.00083 -0.00028
Br36 -0.00028 0.00003 0.00008
Br37 -0.00020 -0.00014 0.00022
Br38 -0.00291 0.00058 -0.00097
Br39 0.00036 -0.00135 0.00131
Br40 0.00080 -0.00043 0.00040
Br41 0.00042 -0.00074 0.00004
Br42 -0.00080 0.00083 -0.00009
Y1 -0.01136 -0.01515 0.01007
Y2 0.00111 -0.00101 -0.00110
Y3 -0.00218 0.00016 -0.00268
Y4 0.00077 0.00027 -0.00029
Y5 -0.00001 0.00074 -0.00021
Y6 0.00107 -0.00085 -0.00043
Y7 0.00060 0.00151 0.00126
Y8 0.00122 -0.00085 0.00074
Y9 -0.00067 0.00043 -0.00057
Y10 0.00246 0.00151 0.00055
Y11 -0.00059 0.00022 -0.00037
Y12 0.00204 0.00002 0.00083
Ag1 0.00019 0.00171 -0.00096
Ag2 -0.00151 0.00010 0.00032
Au1 -0.00025 -0.00003 0.00134
Au2 -0.00174 0.00000 -0.00075

Br18 moved by 0.00371 0.01453 -0.00002
K1 0.00434 0.00416 0.00596
K2 -0.00295 0.00290 0.00090
Br1 0.00059 0.00024 0.00055
Br2 0.00032 -0.00127 0.00092
Br3 -0.00089 0.00064 -0.00052
Br4 0.00023 0.00128 -0.00046
Br5 -0.00058 0.00083 -0.00103
Br6 -0.00071 0.00021 -0.00028
Br7 0.00489 0.00667 0.00159
Br8 0.00194 -0.00176 -0.00306
Br9 0.00073 -0.00093 0.00070
Br10 0.00055 -0.00030 0.00019
Br11 0.00479 0.00719 0.00089
Br12 -0.00013 -0.00169 -0.00265
Br13 0.00104 -0.00101 -0.00005
Br14 -0.00008 0.00027 -0.00037
Br15 0.00140 -0.00054 0.00119
Br16 -0.00301 0.00565 0.00102
Br17 -0.00010 0.00126 0.00004
Br18 -0.02706 -0.08013 0.02767
Br19 -0.00029 0.00036 -0.00066
Br20 -0.00117 -0.00008 -0.00019
Br21 0.00008 0.00092 -0.00036
Br22 -0.00049 0.00086 0.00014
Br23 -0.00014 -0.00060 0.00021
Br24 0.00035 -0.00005 0.00029
Br25 0.00043 0.00106 -0.00107
Br26 0.00082 0.00012 0.00129
Br27 0.00062 0.00216 -0.00012
Br28 -0.00012 0.00132 -0.00045
Br29 0.00082 -0.00062 0.00053
Br30 0.00128 -0.00106 0.00004
Br31 -0.00130 0.00017 0.00078
Br32 -0.00047 0.00137 -0.00072
Br33 -0.00028 0.00127 -0.00107
Br34 0.00004 0.00027 -0.00174
Br35 -0.00045 -0.00007 0.00034
Br36 -0.00041 0.00001 -0.00016
Br37 0.00037 0.00042 0.00058
Br38 0.00019 -0.00030 -0.00045
Br39 -0.00016 -0.00196 0.00075
Br40 0.00076 -0.00048 0.00017
Br41 0.00057 -0.00098 -0.00020
Br42 -0.00067 0.00097 -0.00028
Y1 0.01864 0.05645 -0.03140
Y2 0.00029 0.00019 -0.00018
Y3 -0.00069 0.00265 0.00120
Y4 -0.00007 0.00040 0.00063
Y5 -0.00035 -0.00171 -0.00078
Y6 0.00103 -0.00114 0.00010
Y7 -0.00349 -0.00539 -0.00108
Y8 0.00132 -0.00258 0.00036
Y9 -0.00010 0.00020 -0.00100
Y10 -0.00087 -0.00117 0.00026
Y11 0.00008 0.00034 0.00097
Y12 0.00033 0.00094 0.00185
Ag1 0.00008 0.00125 -0.00142
Ag2 0.00000 0.00108 -0.00118
Au1 -0.00018 -0.00003 0.00138
Au2 -0.00172 -0.00023 -0.00051

Br18 moved by -0.00371 -0.01453 0.00002
K1 -0.00376 -0.00348 -0.00621
K2 0.00254 -0.00437 -0.00018
Br1 0.00047 -0.00022 0.00069
Br2 0.00011 -0.00139 -0.00047
Br3 -0.00088 0.00048 -0.00030
Br4 0.00024 0.00054 -0.00032
Br5 -0.00017 0.00136 -0.00061
Br6 -0.00086 0.00048 0.00000
Br7 -0.00511 -0.00500 -0.00337
Br8 -0.00236 0.00188 0.00285
Br9 0.00056 -0.00010 0.00077
Br10 0.00039 -0.00003 0.00056
Br11 -0.00342 -0.00772 0.00060
Br12 0.00171 0.00112 0.00427
Br13 0.00055 -0.00088 0.00051
Br14 -0.00060 0.00066 0.00019
Br15 -0.00107 -0.00063 0.00068
Br16 0.00430 -0.00688 -0.00156
Br17 -0.00092 -0.00026 -0.00059
Br18 0.02515 0.07747 -0.02624
Br19 -0.00028 0.00032 -0.00045
Br20 -0.00076 -0.00069 0.00002
Br21 -0.00007 0.00013 0.00001
Br22 -0.00094 -0.00043 -0.00150
Br23 -0.00011 -0.00068 0.00041
Br24 0.00028 -0.00028 0.00018
Br25 0.00053 -0.00151 0.00159
Br26 0.00080 -0.00118 0.00002
Br27 0.00022 -0.00211 0.00037
Br28 -0.00105 0.00013 -0.00004
Br29 0.00098 -0.00024 0.00027
Br30 0.00121 -0.00148 0.00020
Br31 -0.00051 0.00166 -0.00027
Br32 -0.00050 0.00076 -0.00078
Br33 -0.00072 -0.00021 -0.00098
Br34 -0.00182 0.00019 -0.00080
Br35 0.00026 0.00119 -0.00076
Br36 -0.00025 0.00003 0.00021
Br37 -0.00023 -0.00035 0.00018
Br38 0.00070 -0.00030 -0.00001
Br39 0.00033 -0.00108 0.00133
Br40 0.00070 -0.00036 0.00047
Br41 0.00041 -0.00067 0.00012
Br42 -0.00077 0.00074 0.00003
Y1 -0.01891 -0.05303 0.02913
Y2 0.00076 -0.00123 -0.00060
Y3 -0.00085 -0.00126 -0.00238
Y4 0.00071 0.00015 -0.00030
Y5 0.00065 0.00213 -0.00008
Y6 0.00081 -0.00067 -0.00078
Y7 0.00215 0.00358 0.00238
Y8 0.00018 0.00049 0.00100
Y9 -0.00035 0.00053 -0.00023
Y10 0.00171 0.00216 0.00168
Y11 -0.00090 0.00017 -0.00134
Y12 0.00124 -0.00093 -0.00073
Ag1 0.00023 0.00187 -0.00085
Ag2 -0.00072 -0.00067 0.00151
Au1 -0.00020 -0.00002 0.00135
Au2 -0.00175 0.00013 -0.00087

Br18 moved by 0.00168 0.00171 0.01481
K1 0.00813 0.00684 0.01439
K2 -0.00089 -0.00030 0.00141
Br1 0.00057 0.00004 0.00075
Br2 0.00035 -0.00110 0.00074
Br3 -0.00091 0.00048 -0.00011
Br4 0.00025 0.00095 -0.00023
Br5 -0.00047 0.00097 -0.00065
Br6 -0.00093 0.00058 0.00059
Br7 0.00229 0.00456 -0.00217
Br8 -0.00244 -0.00067 0.00162
Br9 0.00050 -0.00051 0.00084
Br10 0.00022 0.00012 0.00105
Br11 -0.00098 -0.00324 0.00086
Br12 0.00001 -0.00215 0.00516
Br13 0.00028 -0.00115 0.00073
Br14 -0.00086 0.00043 0.00033
Br15 0.00060 -0.00029 0.00031
Br16 0.00090 -0.00001 -0.00259
Br17 -0.00005 0.00051 -0.00073
Br18 0.00048 0.01521 -0.04140
Br19 -0.00025 0.00027 -0.00027
Br20 -0.00087 -0.00044 -0.00023
Br21 0.00006 0.00040 0.00010
Br22 -0.00071 0.00027 -0.00089
Br23 -0.00012 -0.00070 0.00052
Br24 0.00022 -0.00017 0.00014
Br25 0.00056 -0.00106 0.00138
Br26 0.00082 -0.00053 0.00042
Br27 0.00053 0.00027 -0.00013
Br28 -0.00046 0.00089 -0.00052
Br29 0.00084 -0.00021 0.00046
Br30 0.00118 -0.00124 0.00028
Br31 -0.00347 0.00275 0.00440
Br32 -0.00044 0.00113 -0.00065
Br33 -0.00052 0.00052 -0.00134
Br34 -0.00103 0.00004 -0.00150
Br35 -0.00002 0.00078 0.00027
Br36 -0.00033 0.00018 0.00063
Br37 0.00006 0.00010 0.00007
Br38 0.00168 -0.00079 -0.00046
Br39 0.00032 -0.00130 0.00162
Br40 0.00079 -0.00029 0.00091
Br41 0.00041 -0.00103 -0.00001
Br42 -0.00079 0.00073 0.00002
Y1 -0.00772 -0.01854 0.01841
Y2 0.00190 -0.00148 -0.00189
Y3 0.00070 -0.00002 -0.00317
Y4 0.00083 0.00023 -0.00113
Y5 0.00038 0.00057 -0.00072
Y6 0.00094 -0.00074 -0.00074
Y7 -0.00051 -0.00193 0.00300
Y8 0.00068 -0.00117 0.00139
Y9 -0.00036 -0.00022 -0.00206
Y10 -0.00021 0.00068 0.00287
Y11 -0.00065 0.00035 -0.00150
Y12 0.00072 0.00021 0.00014
Ag1 0.00001 0.00141 -0.00115
Ag2 -0.00025 -0.00108 0.00020
Au1 -0.00019 -0.00016 0.00122
Au2 -0.00177 0.00006 -0.00099

Br18 moved by -0.00168 -0.00171 -0.01481
K1 -0.00788 -0.00651 -0.01500
K2 0.00052 -0.00116 -0.00070
Br1 0.00049 -0.00002 0.00049
Br2 0.00009 -0.00155 -0.00028
Br3 -0.00087 0.00063 -0.00072
Br4 0.00021 0.00086 -0.00055
Br5 -0.00029 0.00121 -0.00099
Br6 -0.00064 0.00011 -0.00085
Br7 -0.00258 -0.00296 0.00031
Br8 0.00205 0.00084 -0.00182
Br9 0.00077 -0.00052 0.00064
Br10 0.00071 -0.00045 -0.00029
Br11 0.00229 0.00259 0.00060
Br12 0.00158 0.00167 -0.00363
Br13 0.00131 -0.00074 -0.00027
Br14 0.00017 0.00050 -0.00050
Br15 -0.00027 -0.00089 0.00155
Br16 0.00047 -0.00137 0.00202
Br17 -0.00097 0.00048 0.00018
Br18 -0.00090 -0.01459 0.04088
Br19 -0.00032 0.00041 -0.00083
Br20 -0.00107 -0.00033 0.00007
Br21 -0.00006 0.00064 -0.00046
Br22 -0.00072 0.00016 -0.00049
Br23 -0.00013 -0.00058 0.00009
Br24 0.00040 -0.00016 0.00033
Br25 0.00039 0.00060 -0.00087
Br26 0.00080 -0.00053 0.00088
Br27 0.00030 -0.00020 0.00038
Br28 -0.00072 0.00058 0.00004
Br29 0.00097 -0.00064 0.00033
Br30 0.00131 -0.00130 -0.00005
Br31 0.00156 -0.00084 -0.00372
Br32 -0.00052 0.00101 -0.00085
Br33 -0.00047 0.00054 -0.00071
Br34 -0.00074 0.00041 -0.00104
Br35 -0.00017 0.00034 -0.00069
Br36 -0.00033 -0.00015 -0.00057
Br37 0.00007 -0.00004 0.00068
Br38 -0.00076 0.00018 -0.00001
Br39 -0.00014 -0.00175 0.00046
Br40 0.00067 -0.00055 -0.00026
Br41 0.00057 -0.00063 -0.00007
Br42 -0.00065 0.00097 -0.00026
Y1 0.00631 0.01923 -0.01834
Y2 -0.00081 0.00041 0.00108
Y3 -0.00225 0.00142 0.00198
Y4 -0.00019 0.00031 0.00145
Y5 -0.00008 -0.00015 -0.00013
Y6 0.00090 -0.00108 0.00005
Y7 -0.00081 0.00012 -0.00164
Y8 0.00085 -0.00092 -0.00004
Y9 -0.00009 0.00095 0.00081
Y10 0.00104 0.00033 -0.00091
Y11 -0.00016 0.00018 0.00113
Y12 0.00083 -0.00019 0.00098
Ag1 0.00029 0.00172 -0.00112
Ag2 -0.00046 0.00143 0.00012
Au1 -0.00020 0.00012 0.00151
Au2 -0.00170 -0.00015 -0.00039

Br19 moved by 0.01500 0.00001 0.00001
K1 0.00019 0.00040 0.00004
K2 -0.00021 -0.00068 0.00010
Br1 0.00258 0.00341 -0.00024
Br2 0.00062 -0.00168 0.00003
Br3 0.00338 0.00303 -0.00536
Br4 0.00060 0.00108 -0.00058
Br5 -0.00029 0.00145 -0.00061
Br6 -0.00254 0.00071 0.00010
Br7 -0.00012 0.00071 -0.00085
Br8 0.00026 -0.00008 -0.00071
Br9 0.00066 -0.00023 0.00115
Br10 0.00239 0.00105 0.00602
Br11 0.00059 -0.00036 0.00073
Br12 0.00246 -0.00062 0.00074
Br13 0.00577 -0.00035 0.00031
Br14 0.00244 0.00329 -0.00015
Br15 0.00009 -0.00074 0.00108
Br16 0.00084 -0.00079 -0.00015
Br17 -0.00045 0.00078 -0.00006
Br18 -0.00027 0.00025 -0.00043
Br19 -0.04088 -0.01495 -0.03067
Br20 0.00036 0.00387 0.00254
Br21 0.00022 0.00056 -0.00009
Br22 -0.00060 0.00021 -0.00048
Br23 -0.00303 -0.00382 0.00140
Br24 -0.00069 -0.00200 -0.00009
Br25 0.00058 -0.00017 0.00032
Br26 0.00082 -0.00055 0.00077
Br27 0.00015 0.00012 0.00028
Br28 -0.00089 0.00075 -0.00004
Br29 0.00065 -0.00063 0.00050
Br30 0.00115 -0.00120 -0.00036
Br31 -0.00129 0.00100 0.00062
Br32 -0.00034 0.00081 -0.00091
Br33 -0.00049 0.00066 -0.00079
Br34 -0.00096 0.00037 -0.00107
Br35 0.00031 0.00100 -0.00038
Br36 -0.00020 0.00002 0.00000
Br37 -0.00004 0.00035 0.00043
Br38 0.00039 -0.00017 0.00002
Br39 0.00060 -0.00114 0.00115
Br40 0.00080 -0.00038 0.00029
Br41 0.00050 -0.00073 -0.00001
Br42 -0.00073 0.00088 -0.00007
Y1 -0.00151 0.00048 -0.00009
Y2 0.00227 -0.00158 -0.00204
Y3 -0.00398 -0.00073 0.00153
Y4 0.02195 0.00588 0.02561
Y5 -0.00053 0.00047 -0.00032
Y6 0.00561 0.00217 0.00015
Y7 -0.00035 -0.00088 0.00028
Y8 0.00247 -0.00229 -0.00014
Y9 -0.00093 -0.00018 -0.00027
Y10 0.00071 0.00023 0.00055
Y11 -0.00056 0.00021 -0.00029
Y12 0.00076 -0.00041 0.00007
Ag1 -0.00037 0.00116 -0.00117
Ag2 -0.00036 0.00029 -0.00004
Au1 -0.00019 0.00019 0.00156
Au2 -0.00037 -0.00047 0.00011

Br19 moved by -0.01500 -0.00001 -0.00001
K1 0.00053 0.00036 -0.00001
K2 -0.00019 -0.00075 0.00062
Br1 -0.00152 -0.00344 0.00150
Br2 -0.00019 -0.00098 0.00043
Br3 -0.00508 -0.00183 0.00442
Br4 -0.00014 0.00073 -0.00020
Br5 -0.00046 0.00074 -0.00103
Br6 0.00098 -0.00001 -0.00036
Br7 -0.00020 0.00085 -0.00099
Br8 -0.00067 0.00023 0.00050
Br9 0.00061 -0.00079 0.00034
Br10 -0.00147 -0.00138 -0.00529
Br11 0.00074 -0.00025 0.00075
Br12 -0.00081 0.00007 0.00089
Br13 -0.00428 -0.00154 0.00012
Br14 -0.00315 -0.00240 -0.00005
Br15 0.00023 -0.00044 0.00079
Br16 0.00052 -0.00056 -0.00039
Br17 -0.00057 0.00021 -0.00049
Br18 -0.00041 0.00030 -0.00050
Br19 0.04069 0.01577 0.03085
Br20 -0.00228 -0.00457 -0.00268
Br21 -0.00021 0.00049 -0.00027
Br22 -0.00083 0.00022 -0.00089
Br23 0.00280 0.00252 -0.00075
Br24 0.00132 0.00165 0.00055
Br25 0.00037 -0.00026 0.00017
Br26 0.00080 -0.00051 0.00053
Br27 0.00068 -0.00005 -0.00003
Br28 -0.00029 0.00071 -0.00045
Br29 0.00116 -0.00023 0.00030
Br30 0.00134 -0.00133 0.00059
Br31 -0.00054 0.00085 -0.00007
Br32 -0.00062 0.00133 -0.00059
Br33 -0.00051 0.00040 -0.00126
Br34 -0.00080 0.00008 -0.00147
Br35 -0.00050 0.00012 -0.00004
Br36 -0.00046 0.00001 0.00005
Br37 0.00018 -0.00029 0.00032
Br38 0.00052 -0.00044 -0.00048
Br39 -0.00043 -0.00190 0.00093
Br40 0.00066 -0.00046 0.00036
Br41 0.00048 -0.00092 -0.00007
Br42 -0.00071 0.00083 -0.00017
Y1 -0.00008 -0.00013 -0.00002
Y2 -0.00121 0.00053 0.00123
Y3 0.00244 0.00214 -0.00272
Y4 -0.02175 -0.00564 -0.02646
Y5 0.00081 -0.00006 -0.00052
Y6 -0.00377 -0.00385 -0.00087
Y7 -0.00099 -0.00093 0.00107
Y8 -0.00092 0.00020 0.00152
Y9 0.00049 0.00092 -0.00097
Y10 0.00012 0.00079 0.00140
Y11 -0.00025 0.00032 -0.00008
Y12 0.00080 0.00044 0.00104
Ag1 0.00068 0.00196 -0.00110
Ag2 -0.00035 0.00007 0.00035
Au1 -0.00020 -0.00023 0.00117
Au2 -0.00308 0.00036 -0.00148

Br19 moved by 0.00371 0.01453 -0.00002
K1 0.00041 0.00010 0.00016
K2 -0.00015 -0.00063 0.00032
Br1 0.00433 0.00807 -0.00107
Br2 -0.00027 0.00059 0.00035
Br3 0.00283 0.00071 -0.00363
Br4 0.00051 0.00158 -0.00059
Br5 -0.00016 0.00159 -0.00061
Br6 -0.00154 0.00147 0.00374
Br7 -0.00019 0.00058 -0.00093
Br8 0.00030 -0.00012 -0.00069
Br9 0.00086 -0.00013 0.00129
Br10 0.00187 0.00113 0.00480
Br11 0.00057 -0.00061 0.00074
Br12 0.00129 -0.00045 0.00043
Br13 0.00339 -0.00148 -0.00018
Br14 0.00417 0.00357 0.00061
Br15 0.00026 0.00080 -0.00025
Br16 0.00090 -0.00092 -0.00020
Br17 -0.00044 0.00101 -0.00003
Br18 -0.00028 0.00028 -0.00053
Br19 -0.02558 -0.05868 0.00266
Br20 0.00181 0.00416 0.00395
Br21 0.00010 0.00059 -0.00022
Br22 -0.00061 0.00016 -0.00056
Br23 -0.00349 -0.00187 -0.00496
Br24 -0.00241 0.00648 0.00329
Br25 0.00054 -0.00014 0.00024
Br26 0.00079 -0.00060 0.00072
Br27 -0.00006 0.00001 0.00060
Br28 -0.00083 0.00034 0.00020
Br29 0.00071 -0.00087 0.00056
Br30 0.00129 -0.00134 -0.00022
Br31 -0.00133 0.00099 0.00078
Br32 -0.00037 0.00074 -0.00091
Br33 -0.00021 0.00096 -0.00052
Br34 -0.00089 0.00044 -0.00119
Br35 0.00026 0.00129 -0.00043
Br36 -0.00051 0.00019 0.00005
Br37 0.00030 0.00074 0.00077
Br38 0.00044 -0.00012 -0.00008
Br39 0.00063 -0.00117 0.00116
Br40 0.00069 -0.00027 0.00037
Br41 0.00054 -0.00064 -0.00008
Br42 -0.00069 0.00111 -0.00018
Y1 -0.00143 0.00113 0.00059
Y2 0.00100 -0.00144 -0.00309
Y3 -0.00416 0.00018 0.00084
Y4 0.00786 0.00752 0.00604
Y5 -0.00036 0.00060 -0.00008
Y6 0.00870 0.02669 -0.01126
Y7 -0.00040 -0.00042 0.00022
Y8 0.00126 -0.00200 -0.00285
Y9 0.00006 -0.00121 -0.00071
Y10 0.00015 -0.00088 0.00061
Y11 -0.00028 -0.00012 -0.00004
Y12 0.00056 -0.00069 0.00033
Ag1 -0.00096 0.00052 -0.00149
Ag2 -0.00034 0.00037 -0.00002
Au1 -0.00022 0.00031 0.00145
Au2 -0.00120 -0.00019 -0.00027

Br19 moved by -0.00371 -0.01453 0.00002
K1 0.00031 0.00065 -0.00013
K2 -0.00025 -0.00080 0.00040
Br1 -0.00321 -0.00792 0.00229
Br2 0.00073 -0.00328 0.00011
Br3 -0.00457 0.00039 0.00277
Br4 -0.00004 0.00024 -0.00019
Br5 -0.00059 0.00060 -0.00103
Br6 -0.00003 -0.00076 -0.00400
Br7 -0.00013 0.00099 -0.00091
Br8 -0.00072 0.00027 0.00048
Br9 0.00042 -0.00090 0.00020
Br10 -0.00092 -0.00146 -0.00400
Br11 0.00076 0.00000 0.00074
Br12 0.00030 -0.00008 0.00117
Br13 -0.00176 -0.00039 0.00064
Br14 -0.00496 -0.00271 -0.00084
Br15 0.00007 -0.00200 0.00215
Br16 0.00046 -0.00042 -0.00034
Br17 -0.00057 -0.00002 -0.00052
Br18 -0.00040 0.00027 -0.00040
Br19 0.02422 0.05678 -0.00268
Br20 -0.00367 -0.00483 -0.00404
Br21 -0.00009 0.00046 -0.00013
Br22 -0.00082 0.00028 -0.00082
Br23 0.00321 0.00056 0.00554
Br24 0.00295 -0.00666 -0.00277
Br25 0.00041 -0.00028 0.00024
Br26 0.00083 -0.00046 0.00058
Br27 0.00088 0.00006 -0.00035
Br28 -0.00034 0.00111 -0.00069
Br29 0.00109 0.00001 0.00023
Br30 0.00120 -0.00120 0.00045
Br31 -0.00050 0.00087 -0.00023
Br32 -0.00059 0.00139 -0.00060
Br33 -0.00078 0.00010 -0.00152
Br34 -0.00087 0.00001 -0.00135
Br35 -0.00045 -0.00017 0.00001
Br36 -0.00014 -0.00016 0.00000
Br37 -0.00016 -0.00068 -0.00001
Br38 0.00047 -0.00049 -0.00037
Br39 -0.00045 -0.00187 0.00092
Br40 0.00077 -0.00057 0.00027
Br41 0.00044 -0.00101 0.00000
Br42 -0.00075 0.00060 -0.00006
Y1 -0.00016 -0.00077 -0.00069
Y2 0.00007 0.00037 0.00226
Y3 0.00263 0.00117 -0.00202
Y4 -0.00730 -0.00687 -0.00588
Y5 0.00065 -0.00018 -0.00077
Y6 -0.00603 -0.02626 0.00960
Y7 -0.00094 -0.00138 0.00112
Y8 0.00027 -0.00007 0.00419
Y9 -0.00051 0.00193 -0.00052
Y10 0.00068 0.00188 0.00133
Y11 -0.00053 0.00065 -0.00032
Y12 0.00100 0.00070 0.00078
Ag1 0.00125 0.00259 -0.00079
Ag2 -0.00038 -0.00001 0.00032
Au1 -0.00017 -0.00035 0.00127
Au2 -0.00227 0.00009 -0.00110

Br19 moved by 0.00168 0.00171 0.01481
K1 0.00009 0.00060 0.00000
K2 -0.00030 -0.00070 -0.00039
Br1 0.00061 0.00034 0.00058
Br2 0.00052 -0.00148 -0.00019
Br3 -0.00269 -0.00034 -0.00063
Br4 0.00045 0.00098 -0.00071
Br5 -0.00006 0.00168 -0.00037
Br6 -0.00188 0.00270 0.00492
Br7 -0.00015 0.00071 -0.00054
Br8 -0.00030 -0.00002 -0.00058
Br9 0.00094 -0.00003 0.00170
Br10 0.00233 0.00131 0.00725
Br11 0.00067 -0.00034 0.00095
Br12 0.00198 -0.00051 0.00059
Br13 0.00377 -0.00093 -0.00152
Br14 0.00191 0.00286 -0.00150
Br15 0.00002 -0.00218 0.00251
Br16 0.00071 -0.00067 0.00016
Br17 -0.00037 0.00069 -0.00002
Br18 -0.00037 0.00018 -0.00017
Br19 -0.03578 0.00288 -0.07725
Br20 0.00124 0.00441 0.00133
Br21 0.00014 0.00040 0.00014
Br22 -0.00068 0.00035 0.00005
Br23 -0.00025 -0.00707 0.00482
Br24 -0.00056 0.00281 -0.00009
Br25 0.00054 -0.00025 0.00045
Br26 0.00067 -0.00042 0.00126
Br27 0.00000 0.00014 0.00046
Br28 -0.00135 0.00118 0.00058
Br29 0.00064 -0.00067 0.00065
Br30 0.00114 -0.00124 0.00009
Br31 -0.00149 0.00119 0.00109
Br32 -0.00050 0.00089 -0.00072
Br33 -0.00038 0.00062 -0.00050
Br34 -0.00096 0.00043 -0.00057
Br35 0.00012 0.00088 -0.00064
Br36 -0.00009 -0.00016 -0.00029
Br37 0.00012 0.00047 0.00050
Br38 0.00039 -0.00006 0.00049
Br39 0.00028 -0.00132 0.00062
Br40 0.00065 -0.00043 0.00003
Br41 0.00045 -0.00077 0.00007
Br42 -0.00075 0.00071 0.00005
Y1 -0.00098 0.00014 -0.00113
Y2 0.00154 -0.00220 -0.00400
Y3 -0.00289 0.00022 0.00240
Y4 0.03186 0.00712 0.04948
Y5 0.00011 0.00038 -0.00144
Y6 -0.00123 -0.01395 0.01315
Y7 0.00028 -0.00120 -0.00092
Y8 0.00158 -0.00298 -0.00129
Y9 -0.00089 0.00016 0.00076
Y10 0.00087 0.00080 -0.00028
Y11 -0.00053 0.00056 -0.00037
Y12 0.00064 -0.00050 -0.00080
Ag1 -0.00003 0.00134 -0.00066
Ag2 -0.00026 0.00026 -0.00047
Au1 -0.00016 0.00013 0.00138
Au2 -0.00136 -0.00011 -0.00046

Br19 moved by -0.00168 -0.00171 -0.01481
K1 0.00063 0.00016 0.00003
K2 -0.00010 -0.00073 0.00110
Br1 0.00041 -0.00041 0.00068
Br2 -0.00009 -0.00117 0.00065
Br3 0.00089 0.00144 -0.00015
Br4 0.00002 0.00084 -0.00007
Br5 -0.00069 0.00050 -0.00127
Br6 0.00033 -0.00207 -0.00530
Br7 -0.00017 0.00086 -0.00130
Br8 -0.00011 0.00017 0.00036
Br9 0.00034 -0.00101 -0.00022
Br10 -0.00141 -0.00165 -0.00660
Br11 0.00066 -0.00027 0.00053
Br12 -0.00037 -0.00003 0.00101
Br13 -0.00219 -0.00095 0.00201
Br14 -0.00260 -0.00195 0.00133
Br15 0.00030 0.00095 -0.00060
Br16 0.00065 -0.00068 -0.00070
Br17 -0.00064 0.00030 -0.00053
Br18 -0.00031 0.00038 -0.00076
Br19 0.03751 -0.00165 0.07875
Br20 -0.00312 -0.00509 -0.00150
Br21 -0.00013 0.00065 -0.00049
Br22 -0.00075 0.00008 -0.00142
Br23 -0.00002 0.00591 -0.00429
Br24 0.00120 -0.00318 0.00051
Br25 0.00041 -0.00018 0.00004
Br26 0.00096 -0.00063 0.00005
Br27 0.00083 -0.00007 -0.00021
Br28 0.00015 0.00031 -0.00104
Br29 0.00117 -0.00018 0.00015
Br30 0.00135 -0.00129 0.00016
Br31 -0.00034 0.00066 -0.00055
Br32 -0.00046 0.00125 -0.00078
Br33 -0.00062 0.00043 -0.00155
Br34 -0.00081 0.00003 -0.00197
Br35 -0.00031 0.00024 0.00022
Br36 -0.00057 0.00019 0.00034
Br37 0.00001 -0.00042 0.00024
Br38 0.00052 -0.00055 -0.00094
Br39 -0.00011 -0.00172 0.00145
Br40 0.00080 -0.00040 0.00061
Br41 0.00053 -0.00089 -0.00015
Br42 -0.00070 0.00099 -0.00029
Y1 -0.00060 0.00021 0.00102
Y2 -0.00049 0.00116 0.00321
Y3 0.00135 0.00118 -0.00356
Y4 -0.03354 -0.00722 -0.05176
Y5 0.00019 0.00002 0.00058
Y6 0.00312 0.01226 -0.01369
Y7 -0.00160 -0.00063 0.00226
Y8 -0.00003 0.00087 0.00268
Y9 0.00045 0.00058 -0.00200
Y10 -0.00003 0.00023 0.00223
Y11 -0.00028 -0.00003 -0.00001
Y12 0.00092 0.00053 0.00191
Ag1 0.00034 0.00178 -0.00160
Ag2 -0.00046 0.00010 0.00078
Au1 -0.00023 -0.00018 0.00134
Au2 -0.00213 0.00001 -0.00092

Br20 moved by 0.01500 0.00001 0.00001
K1 0.00004 0.00046 -0.00009
K2 0.00013 -0.00072 0.00030
Br1 -0.00220 -0.00059 -0.00150
Br2 0.00025 -0.00133 0.00018
Br3 -0.00173 0.00078 -0.00212
Br4 0.00172 0.00124 -0.00106
Br5 -0.00044 0.00114 -0.00089
Br6 -0.00091 0.00046 -0.00003
Br7 0.00055 0.00118 -0.00100
Br8 0.00016 -0.00003 -0.00008
Br9 0.00058 -0.00044 0.00066
Br10 0.00049 -0.00002 0.00056
Br11 0.00152 0.00014 0.00132
Br12 0.00204 -0.00159 0.00064
Br13 0.00104 -0.00079 0.00011
Br14 -0.00007 0.00054 -0.00016
Br15 -0.00017 -0.00056 0.00094
Br16 0.00175 -0.00204 0.00265
Br17 0.00107 0.00514 0.00395
Br18 -0.00024 0.00004 -0.00035
Br19 0.00105 0.00283 0.00122
Br20 -0.07455 0.02089 -0.01231
Br21 0.00007 0.00052 -0.00023
Br22 -0.00048 0.00013 -0.00112
Br23 0.00100 0.00002 0.00125
Br24 0.00862 -0.00232 0.00481
Br25 0.00049 -0.00022 0.00014
Br26 0.00136 -0.00052 0.00027
Br27 0.00542 -0.00082 -0.00213
Br28 0.00199 0.00218 -0.00261
Br29 0.00079 -0.00041 0.00042
Br30 0.00136 -0.00119 -0.00007
Br31 -0.00109 0.00083 0.00050
Br32 -0.00037 0.00105 -0.00088
Br33 -0.00210 -0.00034 -0.00246
Br34 -0.00111 0.00024 -0.00121
Br35 0.00010 0.00029 -0.00008
Br36 -0.00011 -0.00002 -0.00006
Br37 -0.00130 -0.00250 0.00038
Br38 0.00027 -0.00031 -0.00025
Br39 0.00021 -0.00155 0.00104
Br40 0.00081 -0.00048 0.00019
Br41 0.00051 -0.00085 -0.00006
Br42 -0.00070 0.00079 -0.00015
Y1 -0.00231 0.00054 -0.00062
Y2 0.00085 -0.00072 -0.00048
Y3 -0.00184 0.00119 -0.00019
Y4 -0.00024 -0.00059 -0.00024
Y5 -0.00041 0.00027 0.00005
Y6 0.02100 -0.00092 0.02137
Y7 -0.00333 -0.00236 0.00189
Y8 0.03874 -0.01846 -0.01381
Y9 -0.00103 -0.00006 -0.00035
Y10 0.00321 0.00038 0.00067
Y11 -0.00058 0.00040 -0.00001
Y12 0.00098 0.00000 0.00073
Ag1 -0.00026 -0.00067 -0.00025
Ag2 -0.00085 0.00028 -0.00036
Au1 -0.00012 0.00003 0.00143
Au2 -0.00158 -0.00056 -0.00046

Br20 moved by -0.01500 -0.00001 -0.00001
K1 0.00068 0.00029 0.00011
K2 -0.00053 -0.00072 0.00042
Br1 0.00324 0.00056 0.00279
Br2 0.00018 -0.00133 0.00028
Br3 -0.00006 0.00034 0.00128
Br4 -0.00123 0.00059 0.00026
Br5 -0.00031 0.00105 -0.00075
Br6 -0.00066 0.00024 -0.00024
Br7 -0.00087 0.00038 -0.00084
Br8 -0.00057 0.00018 -0.00013
Br9 0.00070 -0.00058 0.00082
Br10 0.00046 -0.00031 0.00020
Br11 -0.00016 -0.00076 0.00018
Br12 -0.00043 0.00103 0.00096
Br13 0.00056 -0.00110 0.00035
Br14 -0.00061 0.00039 -0.00002
Br15 0.00049 -0.00062 0.00093
Br16 -0.00040 0.00069 -0.00317
Br17 -0.00206 -0.00405 -0.00444
Br18 -0.00044 0.00051 -0.00058
Br19 -0.00159 -0.00216 -0.00232
Br20 0.07450 -0.02286 0.01154
Br21 -0.00006 0.00053 -0.00012
Br22 -0.00094 0.00030 -0.00025
Br23 -0.00122 -0.00128 -0.00060
Br24 -0.00821 0.00206 -0.00446
Br25 0.00046 -0.00020 0.00035
Br26 0.00026 -0.00054 0.00104
Br27 -0.00463 0.00089 0.00239
Br28 -0.00319 -0.00073 0.00215
Br29 0.00102 -0.00045 0.00038
Br30 0.00113 -0.00135 0.00031
Br31 -0.00074 0.00102 0.00005
Br32 -0.00060 0.00108 -0.00062
Br33 0.00111 0.00139 0.00041
Br34 -0.00065 0.00022 -0.00133
Br35 -0.00028 0.00082 -0.00034
Br36 -0.00054 0.00005 0.00011
Br37 0.00145 0.00254 0.00035
Br38 0.00064 -0.00030 -0.00020
Br39 -0.00004 -0.00149 0.00104
Br40 0.00064 -0.00036 0.00045
Br41 0.00047 -0.00081 -0.00002
Br42 -0.00074 0.00092 -0.00009
Y1 0.00072 -0.00017 0.00051
Y2 0.00022 -0.00034 -0.00034
Y3 0.00028 0.00020 -0.00097
Y4 0.00086 0.00111 0.00055
Y5 0.00070 0.00014 -0.00091
Y6 -0.01920 -0.00093 -0.02275
Y7 0.00199 0.00056 -0.00057
Y8 -0.03888 0.01760 0.01642
Y9 0.00059 0.00078 -0.00088
Y10 -0.00235 0.00062 0.00128
Y11 -0.00023 0.00013 -0.00036
Y12 0.00058 0.00002 0.00038
Ag1 0.00057 0.00377 -0.00201
Ag2 0.00013 0.00009 0.00066
Au1 -0.00027 -0.00008 0.00130
Au2 -0.00189 0.00046 -0.00091

Br20 moved by 0.00371 0.01453 -0.00002
K1 0.00020 -0.00005 0.00023
K2 -0.00026 -0.00093 0.00039
Br1 -0.00191 -0.00046 -0.00424
Br2 0.00018 -0.00118 0.00016
Br3 -0.00129 0.00051 0.00112
Br4 0.00082 0.00107 -0.00080
Br5 -0.00026 0.00129 -0.00072
Br6 -0.00087 0.00055 0.00028
Br7 -0.00026 0.00073 -0.00093
Br8 -0.00039 0.00019 -0.00026
Br9 0.00072 -0.00034 0.00087
Br10 0.00065 0.00013 0.00099
Br11 0.00062 -0.00038 0.00065
Br12 -0.00010 0.00108 0.00082
Br13 0.00113 -0.00081 0.00011
Br14 0.00001 0.00095 -0.00018
Br15 0.00039 0.00003 0.00080
Br16 -0.00035 0.00006 -0.00251
Br17 0.00271 0.00521 0.00394
Br18 -0.00028 0.00051 -0.00053
Br19 0.00407 0.00436 0.00363
Br20 0.00168 -0.02603 -0.01211
Br21 -0.00002 0.00042 -0.00007
Br22 -0.00072 0.00016 -0.00062
Br23 0.00079 0.00007 0.00126
Br24 0.00058 -0.00237 -0.00069
Br25 0.00046 -0.00029 0.00034
Br26 0.00087 -0.00066 0.00077
Br27 -0.00122 0.00049 0.00093
Br28 0.00096 -0.00021 -0.00123
Br29 0.00093 -0.00042 0.00045
Br30 0.00124 -0.00139 0.00024
Br31 -0.00091 0.00105 0.00031
Br32 -0.00053 0.00103 -0.00066
Br33 -0.00053 0.00097 0.00010
Br34 -0.00088 0.00047 -0.00079
Br35 -0.00006 0.00080 -0.00036
Br36 -0.00029 0.00002 -0.00001
Br37 -0.00112 0.00378 0.00203
Br38 0.00038 -0.00001 0.00026
Br39 0.00017 -0.00131 0.00100
Br40 0.00071 -0.00041 0.00028
Br41 0.00040 -0.00079 0.00005
Br42 -0.00080 0.00082 -0.00003
Y1 -0.00061 0.00005 0.00026
Y2 0.00049 -0.00093 -0.00092
Y3 -0.00070 0.00002 -0.00034
Y4 -0.00124 -0.00077 -0.00164
Y5 0.00027 0.00036 -0.00089
Y6 0.00323 0.00298 0.00331
Y7 -0.00092 0.00036 0.00062
Y8 -0.00715 0.00711 0.00620
Y9 -0.00044 -0.00009 -0.00028
Y10 0.00013 -0.00107 -0.00065
Y11 -0.00033 0.00040 -0.00031
Y12 0.00082 -0.00029 -0.00002
Ag1 0.00124 0.00247 -0.00139
Ag2 -0.00023 0.00013 0.00027
Au1 -0.00022 -0.00002 0.00133
Au2 -0.00195 0.00056 -0.00083

Br20 moved by -0.00371 -0.01453 0.00002
K1 0.00052 0.00080 -0.00020
K2 -0.00014 -0.00050 0.00033
Br1 0.00293 0.00047 0.00540
Br2 0.00024 -0.00149 0.00030
Br3 -0.00050 0.00061 -0.00195
Br4 -0.00034 0.00075 0.00001
Br5 -0.00049 0.00089 -0.00092
Br6 -0.00070 0.00014 -0.00055
Br7 -0.00007 0.00084 -0.00091
Br8 -0.00003 -0.00004 0.00005
Br9 0.00055 -0.00069 0.00061
Br10 0.00028 -0.00046 -0.00024
Br11 0.00072 -0.00023 0.00084
Br12 0.00173 -0.00167 0.00077
Br13 0.00046 -0.00107 0.00036
Br14 -0.00070 -0.00003 -0.00001
Br15 -0.00006 -0.00121 0.00106
Br16 0.00172 -0.00139 0.00198
Br17 -0.00361 -0.00408 -0.00435
Br18 -0.00040 0.00004 -0.00040
Br19 -0.00475 -0.00378 -0.00484
Br20 -0.00387 0.02520 0.01183
Br21 0.00003 0.00063 -0.00029
Br22 -0.00071 0.00028 -0.00076
Br23 -0.00101 -0.00134 -0.00062
Br24 0.00009 0.00202 0.00118
Br25 0.00049 -0.00014 0.00014
Br26 0.00076 -0.00040 0.00053
Br27 0.00209 -0.00042 -0.00069
Br28 -0.00216 0.00168 0.00075
Br29 0.00088 -0.00044 0.00034
Br30 0.00125 -0.00114 0.00000
Br31 -0.00092 0.00080 0.00024
Br32 -0.00043 0.00111 -0.00084
Br33 -0.00047 0.00008 -0.00215
Br34 -0.00089 -0.00001 -0.00174
Br35 -0.00013 0.00031 -0.00006
Br36 -0.00036 0.00001 0.00006
Br37 0.00120 -0.00363 -0.00125
Br38 0.00053 -0.00060 -0.00072
Br39 0.00000 -0.00174 0.00108
Br40 0.00075 -0.00043 0.00036
Br41 0.00058 -0.00087 -0.00013
Br42 -0.00065 0.00088 -0.00022
Y1 -0.00098 0.00031 -0.00036
Y2 0.00058 -0.00013 0.00011
Y3 -0.00084 0.00138 -0.00083
Y4 0.00189 0.00130 0.00199
Y5 0.00002 0.00005 0.00004
Y6 -0.00127 -0.00476 -0.00389
Y7 -0.00042 -0.00219 0.00073
Y8 0.00871 -0.00936 -0.00483
Y9 0.00000 0.00083 -0.00096
Y10 0.00070 0.00209 0.00259
Y11 -0.00048 0.00013 -0.00005
Y12 0.00074 0.00031 0.00113
Ag1 -0.00086 0.00075 -0.00094
Ag2 -0.00049 0.00024 0.00003
Au1 -0.00016 -0.00003 0.00140
Au2 -0.00152 -0.00066 -0.00054

Br20 moved by 0.00168 0.00171 0.01481
K1 0.00036 0.00010 0.00064
K2 -0.00021 -0.00040 0.00002
Br1 0.00042 -0.00498 0.00515
Br2 -0.00002 -0.00159 -0.00005
Br3 -0.00252 0.00194 0.00346
Br4 0.00000 0.00074 -0.00047
Br5 -0.00018 0.00115 -0.00028
Br6 -0.00084 0.00072 0.00061
Br7 -0.00020 0.00045 -0.00080
Br8 -0.00023 -0.00011 -0.00086
Br9 0.00081 -0.00049 0.00131
Br10 0.00067 0.00040 0.00126
Br11 0.00032 -0.00056 0.00047
Br12 0.00066 -0.00018 0.00010
Br13 0.00135 -0.00063 -0.00012
Br14 0.00030 0.00099 -0.00042
Br15 0.00042 0.00006 0.00065
Br16 0.00363 -0.00385 0.00536
Br17 0.00172 0.00353 0.00032
Br18 -0.00031 0.00017 -0.00060
Br19 0.00290 0.00441 0.00083
Br20 -0.01761 -0.01089 -0.07358
Br21 0.00010 0.00041 0.00040
Br22 -0.00095 0.00046 0.00029
Br23 0.00479 0.00257 0.00512
Br24 0.00476 -0.00262 -0.00407
Br25 0.00055 -0.00022 0.00075
Br26 0.00045 -0.00035 0.00171
Br27 -0.00387 0.00099 0.00233
Br28 -0.00370 -0.00040 0.00177
Br29 0.00094 -0.00037 0.00069
Br30 0.00091 -0.00124 0.00064
Br31 -0.00123 0.00100 0.00092
Br32 -0.00072 0.00121 -0.00037
Br33 -0.00023 0.00338 0.00197
Br34 -0.00081 0.00054 -0.00057
Br35 -0.00019 0.00065 -0.00068
Br36 -0.00011 -0.00002 0.00029
Br37 0.00035 0.00295 -0.00020
Br38 0.00045 0.00019 0.00053
Br39 0.00000 -0.00141 0.00075
Br40 0.00061 -0.00037 0.00052
Br41 0.00026 -0.00093 0.00028
Br42 -0.00098 0.00074 0.00026
Y1 -0.00124 0.00112 0.00150
Y2 0.00077 -0.00099 -0.00214
Y3 -0.00117 0.00025 0.00107
Y4 -0.00162 -0.00260 -0.00052
Y5 0.00095 -0.00020 -0.00284
Y6 0.01753 0.00029 0.03842
Y7 0.00161 -0.00018 -0.00111
Y8 -0.00613 0.00429 0.01195
Y9 -0.00003 0.00065 -0.00022
Y10 -0.00058 -0.00248 0.00050
Y11 -0.00032 0.00048 -0.00154
Y12 0.00073 -0.00012 -0.00118
Ag1 -0.00050 0.00082 0.00079
Ag2 -0.00060 0.00020 -0.00108
Au1 -0.00030 -0.00022 0.00117
Au2 -0.00195 0.00058 -0.00112

Br20 moved by -0.00168 -0.00171 -0.01481
K1 0.00036 0.00066 -0.00062
K2 -0.00019 -0.00104 0.00070
Br1 0.00066 0.00510 -0.00396
Br2 0.00045 -0.00107 0.00051
Br3 0.00077 -0.00087 -0.00439
Br4 0.00046 0.00107 -0.00030
Br5 -0.00057 0.00104 -0.00137
Br6 -0.00073 -0.00003 -0.00088
Br7 -0.00012 0.00112 -0.00104
Br8 -0.00018 0.00026 0.00066
Br9 0.00046 -0.00054 0.00016
Br10 0.00027 -0.00073 -0.00052
Br11 0.00100 -0.00005 0.00101
Br12 0.00093 -0.00034 0.00151
Br13 0.00024 -0.00126 0.00059
Br14 -0.00099 -0.00007 0.00025
Br15 -0.00010 -0.00124 0.00122
Br16 -0.00220 0.00240 -0.00574
Br17 -0.00271 -0.00251 -0.00090
Br18 -0.00037 0.00038 -0.00033
Br19 -0.00350 -0.00379 -0.00192
Br20 0.01754 0.01015 0.07611
Br21 -0.00010 0.00064 -0.00076
Br22 -0.00048 -0.00003 -0.00167
Br23 -0.00513 -0.00391 -0.00461
Br24 -0.00413 0.00229 0.00459
Br25 0.00040 -0.00020 -0.00027
Br26 0.00117 -0.00071 -0.00041
Br27 0.00472 -0.00092 -0.00207
Br28 0.00250 0.00186 -0.00226
Br29 0.00086 -0.00049 0.00010
Br30 0.00158 -0.00129 -0.00041
Br31 -0.00059 0.00085 -0.00038
Br32 -0.00024 0.00093 -0.00114
Br33 -0.00080 -0.00227 -0.00395
Br34 -0.00095 -0.00009 -0.00197
Br35 0.00001 0.00047 0.00026
Br36 -0.00056 0.00006 -0.00023
Br37 -0.00020 -0.00293 0.00092
Br38 0.00047 -0.00080 -0.00099
Br39 0.00017 -0.00163 0.00133
Br40 0.00084 -0.00047 0.00013
Br41 0.00072 -0.00072 -0.00037
Br42 -0.00046 0.00097 -0.00051
Y1 -0.00033 -0.00078 -0.00159
Y2 0.00030 -0.00006 0.00135
Y3 -0.00036 0.00115 -0.00227
Y4 0.00228 0.00319 0.00083
Y5 -0.00067 0.00062 0.00201
Y6 -0.01722 -0.00228 -0.04188
Y7 -0.00294 -0.00163 0.00247
Y8 0.00727 -0.00621 -0.01055
Y9 -0.00041 0.00010 -0.00104
Y10 0.00140 0.00349 0.00150
Y11 -0.00048 0.00004 0.00117
Y12 0.00083 0.00014 0.00231
Ag1 0.00082 0.00236 -0.00307
Ag2 -0.00012 0.00016 0.00139
Au1 -0.00009 0.00017 0.00156
Au2 -0.00152 -0.00069 -0.00025

Br21 moved by 0.01500 0.00001 0.00001
K1 0.00037 0.00036 -0.00016
K2 -0.00032 -0.00080 0.00038
Br1 0.00052 -0.00033 0.00040
Br2 -0.00011 -0.00112 0.00049
Br3 -0.00017 0.00071 -0.00145
Br4 -0.00009 0.00090 -0.00010
Br5 0.00001 0.00135 -0.00074
Br6 -0.00059 0.00037 -0.00028
Br7 -0.00025 0.00105 -0.00073
Br8 -0.00027 0.00021 0.00013
Br9 0.00114 0.00009 0.00061
Br10 0.00093 -0.00102 0.00029
Br11 0.00069 -0.00013 0.00100
Br12 0.00071 -0.00013 0.00097
Br13 0.00085 -0.00104 0.00029
Br14 -0.00031 0.00054 -0.00007
Br15 0.00020 -0.00060 0.00096
Br16 0.00069 -0.00041 -0.00008
Br17 -0.00040 0.00038 -0.00003
Br18 -0.00034 0.00035 -0.00041
Br19 -0.00007 0.00038 -0.00044
Br20 -0.00090 -0.00043 0.00002
Br21 -0.03895 -0.01595 -0.02930
Br22 -0.00243 0.00036 -0.00104
Br23 0.00258 -0.00097 0.00149
Br24 0.00046 -0.00018 0.00037
Br25 -0.00254 -0.00310 0.00087
Br26 0.00221 0.00077 0.00574
Br27 0.00018 -0.00008 0.00035
Br28 -0.00086 0.00078 -0.00006
Br29 0.00132 -0.00006 0.00049
Br30 0.00436 -0.00236 0.00110
Br31 -0.00059 0.00118 0.00015
Br32 0.00134 0.00404 0.00007
Br33 -0.00051 0.00042 -0.00098
Br34 -0.00036 0.00006 -0.00152
Br35 -0.00004 0.00079 0.00007
Br36 0.00084 0.00329 0.00246
Br37 0.00008 -0.00006 0.00041
Br38 0.00053 -0.00038 -0.00075
Br39 0.00009 -0.00111 0.00115
Br40 -0.00062 -0.00141 0.00056
Br41 0.00256 0.00202 -0.00191
Br42 0.00285 0.00329 -0.00266
Y1 -0.00061 -0.00026 -0.00048
Y2 -0.00031 -0.00116 -0.00007
Y3 -0.00068 0.00038 -0.00100
Y4 0.00008 0.00044 0.00012
Y5 0.02083 0.00506 0.02375
Y6 -0.00047 -0.00053 0.00005
Y7 0.00092 -0.00171 -0.00051
Y8 0.00086 -0.00094 0.00027
Y9 0.00126 -0.00098 -0.00189
Y10 0.00006 0.00083 0.00109
Y11 0.00555 0.00680 -0.00003
Y12 -0.00142 -0.00143 0.00207
Ag1 0.00043 0.00154 -0.00134
Ag2 -0.00057 -0.00043 -0.00007
Au1 -0.00074 -0.00013 0.00109
Au2 0.00002 0.00048 -0.00110

Br21 moved by -0.01500 -0.00001 -0.00001
K1 0.00035 0.00039 0.00018
K2 -0.00008 -0.00064 0.00034
Br1 0.00055 0.00035 0.00084
Br2 0.00055 -0.00154 -0.00003
Br3 -0.00162 0.00039 0.00064
Br4 0.00055 0.00092 -0.00068
Br5 -0.00077 0.00084 -0.00090
Br6 -0.00098 0.00032 0.00001
Br7 -0.00007 0.00051 -0.00111
Br8 -0.00014 -0.00006 -0.00034
Br9 0.00014 -0.00111 0.00087
Br10 0.00000 0.00068 0.00046
Br11 0.00064 -0.00048 0.00048
Br12 0.00088 -0.00040 0.00064
Br13 0.00074 -0.00085 0.00018
Br14 -0.00037 0.00038 -0.00011
Br15 0.00013 -0.00058 0.00091
Br16 0.00067 -0.00094 -0.00046
Br17 -0.00062 0.00061 -0.00052
Br18 -0.00035 0.00020 -0.00051
Br19 -0.00050 0.00029 -0.00066
Br20 -0.00104 -0.00034 -0.00018
Br21 0.03945 0.01719 0.03007
Br22 0.00101 0.00008 -0.00031
Br23 -0.00275 -0.00033 -0.00083
Br24 0.00017 -0.00015 0.00010
Br25 0.00352 0.00266 -0.00034
Br26 -0.00060 -0.00183 -0.00446
Br27 0.00065 0.00015 -0.00010
Br28 -0.00032 0.00069 -0.00042
Br29 0.00048 -0.00080 0.00031
Br30 -0.00194 -0.00015 -0.00092
Br31 -0.00124 0.00067 0.00039
Br32 -0.00231 -0.00194 -0.00160
Br33 -0.00049 0.00063 -0.00107
Br34 -0.00141 0.00040 -0.00102
Br35 -0.00015 0.00033 -0.00049
Br36 -0.00148 -0.00321 -0.00239
Br37 0.00006 0.00011 0.00034
Br38 0.00038 -0.00023 0.00029
Br39 0.00008 -0.00194 0.00093
Br40 0.00208 0.00055 0.00008
Br41 -0.00159 -0.00371 0.00185
Br42 -0.00425 -0.00153 0.00237
Y1 -0.00097 0.00061 0.00038
Y2 0.00138 0.00010 -0.00073
Y3 -0.00086 0.00101 -0.00017
Y4 0.00057 0.00010 0.00021
Y5 -0.02100 -0.00492 -0.02574
Y6 0.00233 -0.00129 -0.00075
Y7 -0.00227 -0.00010 0.00185
Y8 0.00066 -0.00115 0.00109
Y9 -0.00169 0.00172 0.00067
Y10 0.00076 0.00019 0.00087
Y11 -0.00639 -0.00614 -0.00036
Y12 0.00299 0.00143 -0.00096
Ag1 -0.00013 0.00159 -0.00093
Ag2 -0.00015 0.00080 0.00038
Au1 0.00035 0.00009 0.00164
Au2 -0.00357 -0.00060 -0.00025

Br21 moved by 0.00371 0.01453 -0.00002
K1 0.00036 0.00037 -0.00009
K2 -0.00027 -0.00093 0.00043
Br1 0.00048 -0.00062 0.00047
Br2 -0.00024 -0.00112 0.00080
Br3 -0.00025 0.00053 -0.00125
Br4 -0.00016 0.00030 0.00034
Br5 0.00018 0.00175 -0.00066
Br6 -0.00097 0.00063 -0.00016
Br7 -0.00014 0.00123 -0.00071
Br8 -0.00021 0.00026 0.00000
Br9 0.00135 0.00034 0.00065
Br10 -0.00093 0.00201 0.00033
Br11 0.00088 0.00007 0.00118
Br12 0.00077 -0.00007 0.00087
Br13 0.00082 -0.00016 -0.00031
Br14 -0.00022 0.00081 -0.00022
Br15 0.00019 -0.00055 0.00090
Br16 0.00068 -0.00036 -0.00014
Br17 -0.00039 0.00032 -0.00018
Br18 -0.00025 0.00066 -0.00062
Br19 -0.00020 0.00041 -0.00066
Br20 -0.00095 -0.00050 -0.00016
Br21 -0.02618 -0.06926 0.00789
Br22 -0.00135 0.00116 0.00304
Br23 0.00024 -0.00057 0.00014
Br24 0.00049 -0.00027 0.00025
Br25 -0.00323 -0.00149 -0.00564
Br26 0.00180 0.00069 0.00449
Br27 0.00025 -0.00033 0.00043
Br28 -0.00095 0.00077 0.00014
Br29 0.00148 -0.00014 0.00037
Br30 0.00286 -0.00251 0.00026
Br31 -0.00076 0.00163 0.00024
Br32 0.00341 0.00471 0.00130
Br33 -0.00059 0.00028 -0.00105
Br34 -0.00035 0.00003 -0.00168
Br35 0.00017 0.00101 0.00026
Br36 0.00205 0.00353 0.00412
Br37 0.00002 -0.00016 0.00035
Br38 0.00064 -0.00048 -0.00095
Br39 0.00041 -0.00078 0.00143
Br40 -0.00179 0.00498 0.00321
Br41 0.00455 0.00563 -0.00408
Br42 0.00299 0.00150 -0.00236
Y1 -0.00086 -0.00066 -0.00019
Y2 0.00078 -0.00248 -0.00084
Y3 -0.00124 -0.00045 -0.00087
Y4 0.00080 -0.00024 0.00081
Y5 0.00661 0.00790 0.00427
Y6 -0.00006 0.00009 0.00060
Y7 -0.00031 -0.00163 -0.00164
Y8 0.00091 -0.00061 0.00040
Y9 0.00052 -0.00046 -0.00452
Y10 0.00009 0.00110 0.00149
Y11 0.01167 0.04099 -0.01380
Y12 -0.00273 -0.00082 0.00255
Ag1 0.00033 0.00171 -0.00129
Ag2 -0.00070 -0.00067 -0.00022
Au1 -0.00105 0.00053 0.00132
Au2 -0.00144 0.00044 -0.00102

Br21 moved by -0.00371 -0.01453 0.00002
K1 0.00035 0.00038 0.00012
K2 -0.00014 -0.00050 0.00029
Br1 0.00058 0.00063 0.00077
Br2 0.00068 -0.00154 -0.00034
Br3 -0.00153 0.00058 0.00043
Br4 0.00062 0.00150 -0.00113
Br5 -0.00092 0.00044 -0.00098
Br6 -0.00060 0.00006 -0.00011
Br7 -0.00018 0.00034 -0.00113
Br8 -0.00020 -0.00011 -0.00021
Br9 -0.00007 -0.00136 0.00083
Br10 0.00191 -0.00241 0.00042
Br11 0.00045 -0.00067 0.00030
Br12 0.00083 -0.00046 0.00073
Br13 0.00078 -0.00173 0.00079
Br14 -0.00047 0.00012 0.00004
Br15 0.00013 -0.00063 0.00097
Br16 0.00068 -0.00098 -0.00040
Br17 -0.00063 0.00067 -0.00038
Br18 -0.00043 -0.00011 -0.00031
Br19 -0.00037 0.00027 -0.00045
Br20 -0.00098 -0.00027 -0.00001
Br21 0.02519 0.06724 -0.00693
Br22 -0.00008 -0.00070 -0.00440
Br23 -0.00050 -0.00071 0.00046
Br24 0.00014 -0.00006 0.00022
Br25 0.00415 0.00102 0.00609
Br26 -0.00017 -0.00175 -0.00313
Br27 0.00058 0.00040 -0.00017
Br28 -0.00023 0.00070 -0.00062
Br29 0.00032 -0.00071 0.00043
Br30 -0.00034 -0.00002 -0.00002
Br31 -0.00106 0.00022 0.00031
Br32 -0.00448 -0.00268 -0.00289
Br33 -0.00041 0.00077 -0.00100
Br34 -0.00140 0.00042 -0.00086
Br35 -0.00035 0.00011 -0.00068
Br36 -0.00265 -0.00342 -0.00399
Br37 0.00012 0.00022 0.00040
Br38 0.00027 -0.00013 0.00048
Br39 -0.00023 -0.00226 0.00066
Br40 0.00318 -0.00571 -0.00253
Br41 -0.00350 -0.00717 0.00393
Br42 -0.00439 0.00019 0.00210
Y1 -0.00072 0.00101 0.00009
Y2 0.00029 0.00141 0.00003
Y3 -0.00030 0.00183 -0.00031
Y4 -0.00015 0.00077 -0.00048
Y5 -0.00640 -0.00741 -0.00528
Y6 0.00191 -0.00189 -0.00128
Y7 -0.00103 -0.00020 0.00296
Y8 0.00061 -0.00148 0.00095
Y9 -0.00096 0.00121 0.00326
Y10 0.00073 -0.00008 0.00047
Y11 -0.01144 -0.03754 0.01229
Y12 0.00424 0.00086 -0.00140
Ag1 -0.00003 0.00142 -0.00098
Ag2 -0.00002 0.00103 0.00054
Au1 0.00068 -0.00059 0.00140
Au2 -0.00202 -0.00053 -0.00035

Br21 moved by 0.00168 0.00171 0.01481
K1 0.00034 0.00036 -0.00043
K2 -0.00027 -0.00075 0.00033
Br1 0.00056 -0.00007 0.00064
Br2 -0.00012 -0.00104 0.00057
Br3 -0.00094 0.00053 -0.00036
Br4 -0.00027 0.00182 0.00131
Br5 -0.00041 0.00098 -0.00115
Br6 -0.00063 0.00024 -0.00060
Br7 0.00001 0.00125 -0.00063
Br8 -0.00027 0.00028 0.00052
Br9 0.00062 -0.00042 0.00041
Br10 0.00094 -0.00051 -0.00015
Br11 0.00097 0.00013 0.00156
Br12 0.00075 -0.00008 0.00134
Br13 0.00081 -0.00181 0.00102
Br14 -0.00038 0.00036 0.00002
Br15 0.00013 -0.00068 0.00113
Br16 0.00074 -0.00043 -0.00002
Br17 -0.00050 0.00049 0.00032
Br18 -0.00035 0.00014 -0.00017
Br19 -0.00017 0.00028 -0.00025
Br20 -0.00101 -0.00028 0.00049
Br21 -0.03448 0.00628 -0.07355
Br22 -0.00169 0.00272 0.00466
Br23 0.00141 -0.00103 0.00147
Br24 0.00032 -0.00003 0.00086
Br25 0.00065 -0.00652 0.00486
Br26 0.00219 0.00104 0.00664
Br27 -0.00006 -0.00018 0.00068
Br28 -0.00116 0.00079 0.00038
Br29 0.00118 -0.00031 0.00026
Br30 0.00330 -0.00205 -0.00135
Br31 -0.00058 0.00091 -0.00006
Br32 0.00098 0.00360 -0.00115
Br33 -0.00049 0.00042 -0.00071
Br34 -0.00065 0.00016 -0.00133
Br35 0.00004 0.00071 0.00018
Br36 0.00114 0.00341 0.00086
Br37 0.00009 -0.00006 0.00065
Br38 0.00039 -0.00030 -0.00034
Br39 0.00018 -0.00113 0.00123
Br40 0.00008 0.00191 0.00000
Br41 0.00086 -0.00014 -0.00029
Br42 -0.00071 0.00064 -0.00060
Y1 -0.00072 -0.00032 -0.00120
Y2 -0.00017 -0.00049 0.00108
Y3 -0.00055 0.00085 -0.00164
Y4 -0.00019 0.00136 -0.00016
Y5 0.02904 0.00573 0.04472
Y6 0.00034 -0.00118 -0.00158
Y7 0.00010 -0.00225 -0.00270
Y8 0.00123 -0.00101 -0.00081
Y9 0.00041 -0.00135 -0.00215
Y10 0.00039 0.00071 0.00032
Y11 -0.00279 -0.01494 0.01387
Y12 0.00043 -0.00002 0.00145
Ag1 0.00058 0.00142 -0.00171
Ag2 -0.00066 -0.00026 0.00024
Au1 -0.00029 0.00030 0.00147
Au2 -0.00062 -0.00018 -0.00043

Br21 moved by -0.00168 -0.00171 -0.01481
K1 0.00038 0.00040 0.00046
K2 -0.00013 -0.00068 0.00039
Br1 0.00050 0.00009 0.00061
Br2 0.00056 -0.00161 -0.00012
Br3 -0.00084 0.00059 -0.00046
Br4 0.00072 0.00004 -0.00203
Br5 -0.00035 0.00120 -0.00049
Br6 -0.00094 0.00045 0.00032
Br7 -0.00034 0.00031 -0.00121
Br8 -0.00014 -0.00013 -0.00073
Br9 0.00065 -0.00062 0.00107
Br10 -0.00001 0.00019 0.00089
Br11 0.00036 -0.00074 -0.00009
Br12 0.00085 -0.00045 0.00027
Br13 0.00078 -0.00011 -0.00053
Br14 -0.00030 0.00056 -0.00020
Br15 0.00020 -0.00051 0.00074
Br16 0.00062 -0.00092 -0.00053
Br17 -0.00052 0.00050 -0.00087
Br18 -0.00034 0.00041 -0.00075
Br19 -0.00040 0.00039 -0.00086
Br20 -0.00092 -0.00049 -0.00066
Br21 0.03662 -0.00470 0.07554
Br22 0.00029 -0.00234 -0.00615
Br23 -0.00163 -0.00026 -0.00085
Br24 0.00031 -0.00030 -0.00039
Br25 0.00029 0.00622 -0.00447
Br26 -0.00057 -0.00211 -0.00542
Br27 0.00089 0.00025 -0.00043
Br28 -0.00001 0.00067 -0.00087
Br29 0.00063 -0.00055 0.00053
Br30 -0.00082 -0.00048 0.00161
Br31 -0.00124 0.00094 0.00060
Br32 -0.00195 -0.00149 -0.00035
Br33 -0.00050 0.00064 -0.00134
Br34 -0.00112 0.00030 -0.00120
Br35 -0.00023 0.00041 -0.00060
Br36 -0.00176 -0.00331 -0.00082
Br37 0.00005 0.00012 0.00010
Br38 0.00052 -0.00031 -0.00011
Br39 -0.00001 -0.00192 0.00085
Br40 0.00138 -0.00278 0.00060
Br41 0.00008 -0.00158 0.00024
Br42 -0.00076 0.00105 0.00038
Y1 -0.00086 0.00068 0.00110
Y2 0.00125 -0.00056 -0.00188
Y3 -0.00098 0.00055 0.00047
Y4 0.00082 -0.00080 0.00050
Y5 -0.03091 -0.00588 -0.04796
Y6 0.00151 -0.00063 0.00089
Y7 -0.00146 0.00045 0.00405
Y8 0.00029 -0.00109 0.00217
Y9 -0.00084 0.00208 0.00095
Y10 0.00044 0.00030 0.00161
Y11 0.00199 0.01548 -0.01404
Y12 0.00116 0.00006 -0.00036
Ag1 -0.00026 0.00171 -0.00056
Ag2 -0.00005 0.00063 0.00007
Au1 -0.00010 -0.00034 0.00126
Au2 -0.00284 0.00008 -0.00095

Br22 moved by 0.01500 0.00001 0.00001
K1 0.00034 0.00036 0.00000
K2 -0.00063 -0.00053 0.00051
Br1 0.00058 -0.00003 0.00045
Br2 0.00024 -0.00137 0.00023
Br3 -0.00073 0.00056 -0.00068
Br4 0.00020 0.00085 -0.00037
Br5 -0.00024 0.00081 -0.00054
Br6 -0.00053 0.00036 0.00005
Br7 0.00062 0.00262 0.00019
Br8 -0.00033 0.00022 0.00002
Br9 0.00105 -0.00255 0.00121
Br10 0.00102 -0.00032 0.00110
Br11 0.00230 0.00075 0.00240
Br12 0.00081 -0.00011 0.00094
Br13 0.00065 -0.00089 0.00035
Br14 -0.00044 0.00043 0.00005
Br15 0.00028 -0.00057 0.00085
Br16 0.00093 -0.00049 -0.00021
Br17 -0.00011 0.00035 -0.00026
Br18 -0.00019 0.00047 -0.00049
Br19 -0.00016 0.00042 -0.00054
Br20 -0.00074 -0.00045 -0.00034
Br21 -0.00172 0.00031 -0.00097
Br22 -0.07579 0.01512 -0.01166
Br23 0.00004 -0.00049 0.00026
Br24 0.00034 -0.00017 -0.00014
Br25 -0.00059 -0.00306 -0.00031
Br26 0.01012 -0.00223 0.00448
Br27 -0.00060 -0.00018 -0.00014
Br28 -0.00096 0.00051 -0.00314
Br29 0.00344 -0.00049 0.00109
Br30 0.00517 -0.00295 -0.00100
Br31 -0.00049 0.00080 0.00016
Br32 0.00327 0.00345 -0.00369
Br33 0.00033 0.00135 -0.00194
Br34 -0.00055 -0.00003 -0.00132
Br35 -0.00014 0.00060 -0.00026
Br36 -0.00046 0.00000 0.00000
Br37 0.00014 0.00024 0.00021
Br38 0.00044 -0.00032 -0.00035
Br39 0.00003 -0.00149 0.00098
Br40 0.00062 -0.00041 0.00027
Br41 0.00011 -0.00086 0.00008
Br42 -0.00062 0.00145 0.00010
Y1 -0.00119 -0.00076 -0.00025
Y2 -0.00099 0.00002 -0.00121
Y3 -0.00049 0.00057 -0.00069
Y4 0.00005 0.00002 -0.00050
Y5 0.03480 -0.01255 -0.01467
Y6 0.00034 -0.00088 0.00014
Y7 0.02218 0.00154 0.02686
Y8 0.00056 -0.00193 0.00225
Y9 -0.00014 0.00039 -0.00052
Y10 -0.00041 0.00000 0.00126
Y11 0.00087 0.00003 -0.00018
Y12 0.00096 0.00077 0.00042
Ag1 0.00011 0.00158 -0.00115
Ag2 -0.00088 -0.00042 0.00022
Au1 -0.00136 -0.00003 0.00085
Au2 -0.00145 -0.00036 -0.00043

Br22 moved by -0.01500 -0.00001 -0.00001
K1 0.00037 0.00040 0.00002
K2 0.00022 -0.00090 0.00021
Br1 0.00048 0.00005 0.00080
Br2 0.00020 -0.00128 0.00023
Br3 -0.00105 0.00056 -0.00014
Br4 0.00026 0.00096 -0.00041
Br5 -0.00052 0.00138 -0.00110
Br6 -0.00104 0.00033 -0.00032
Br7 -0.00092 -0.00105 -0.00203
Br8 -0.00009 -0.00007 -0.00022
Br9 0.00022 0.00151 0.00027
Br10 -0.00008 -0.00002 -0.00034
Br11 -0.00095 -0.00134 -0.00087
Br12 0.00079 -0.00042 0.00067
Br13 0.00094 -0.00100 0.00012
Br14 -0.00025 0.00049 -0.00023
Br15 0.00005 -0.00061 0.00101
Br16 0.00044 -0.00086 -0.00034
Br17 -0.00090 0.00064 -0.00030
Br18 -0.00048 0.00008 -0.00043
Br19 -0.00040 0.00026 -0.00056
Br20 -0.00120 -0.00032 0.00017
Br21 0.00173 0.00073 0.00060
Br22 0.07616 -0.01554 0.00991
Br23 -0.00029 -0.00079 0.00035
Br24 0.00028 -0.00016 0.00062
Br25 0.00156 0.00261 0.00078
Br26 -0.00874 0.00124 -0.00330
Br27 0.00141 0.00023 0.00044
Br28 -0.00024 0.00094 0.00264
Br29 -0.00153 -0.00039 -0.00026
Br30 -0.00271 0.00042 0.00124
Br31 -0.00133 0.00105 0.00038
Br32 -0.00426 -0.00135 0.00225
Br33 -0.00131 -0.00028 -0.00015
Br34 -0.00121 0.00049 -0.00122
Br35 -0.00005 0.00052 -0.00016
Br36 -0.00019 0.00004 0.00005
Br37 -0.00001 -0.00018 0.00054
Br38 0.00047 -0.00029 -0.00011
Br39 0.00014 -0.00155 0.00110
Br40 0.00083 -0.00043 0.00038
Br41 0.00087 -0.00079 -0.00017
Br42 -0.00082 0.00028 -0.00034
Y1 -0.00041 0.00109 0.00013
Y2 0.00206 -0.00106 0.00040
Y3 -0.00105 0.00082 -0.00050
Y4 0.00059 0.00052 0.00082
Y5 -0.03608 0.01395 0.01506
Y6 0.00151 -0.00093 -0.00084
Y7 -0.02359 -0.00349 -0.02637
Y8 0.00100 -0.00016 -0.00089
Y9 -0.00031 0.00034 -0.00072
Y10 0.00124 0.00101 0.00070
Y11 -0.00166 0.00049 -0.00018
Y12 0.00060 -0.00076 0.00070
Ag1 0.00019 0.00155 -0.00112
Ag2 0.00015 0.00079 0.00010
Au1 0.00094 -0.00001 0.00187
Au2 -0.00202 0.00027 -0.00095

Br22 moved by 0.00371 0.01453 -0.00002
K1 0.00036 0.00027 -0.00004
K2 -0.00015 -0.00088 0.00045
Br1 0.00052 -0.00002 0.00075
Br2 0.00015 -0.00124 0.00036
Br3 -0.00093 0.00052 -0.00033
Br4 0.00017 0.00088 -0.00022
Br5 -0.00033 0.00130 -0.00097
Br6 -0.00077 0.00036 -0.00016
Br7 0.00297 0.00377 0.00172
Br8 -0.00024 0.00030 0.00027
Br9 -0.00023 0.00244 0.00042
Br10 0.00049 -0.00003 0.00018
Br11 0.00192 0.00100 0.00226
Br12 0.00094 -0.00001 0.00124
Br13 0.00072 -0.00099 0.00034
Br14 -0.00041 0.00046 0.00000
Br15 0.00019 -0.00047 0.00089
Br16 0.00097 -0.00076 -0.00037
Br17 -0.00046 0.00048 -0.00027
Br18 0.00007 0.00087 -0.00052
Br19 -0.00026 0.00030 -0.00041
Br20 -0.00099 -0.00044 0.00011
Br21 -0.00029 0.00136 0.00199
Br22 -0.00472 -0.02239 -0.01822
Br23 -0.00012 -0.00072 0.00046
Br24 0.00031 -0.00021 0.00039
Br25 -0.00169 0.00674 0.00252
Br26 0.00121 -0.00285 -0.00021
Br27 -0.00002 -0.00054 -0.00146
Br28 -0.00175 0.00063 0.00172
Br29 0.00108 -0.00045 0.00050
Br30 0.00022 -0.00048 0.00053
Br31 -0.00089 0.00106 0.00014
Br32 0.00256 0.00098 -0.00271
Br33 -0.00022 0.00062 -0.00141
Br34 -0.00091 0.00030 -0.00142
Br35 -0.00002 0.00070 -0.00009
Br36 -0.00020 0.00019 0.00048
Br37 0.00002 -0.00008 0.00039
Br38 0.00041 -0.00029 -0.00038
Br39 0.00017 -0.00139 0.00117
Br40 0.00069 -0.00015 0.00084
Br41 0.00083 -0.00044 -0.00023
Br42 -0.00013 0.00158 -0.00018
Y1 -0.00215 -0.00096 -0.00128
Y2 0.00061 -0.00043 -0.00001
Y3 -0.00076 0.00048 -0.00114
Y4 0.00031 0.00043 -0.00014
Y5 -0.00165 0.00504 0.00265
Y6 0.00098 -0.00088 -0.00089
Y7 0.00556 0.00318 0.01100
Y8 0.00079 0.00014 0.00047
Y9 -0.00024 0.00008 -0.00126
Y10 0.00038 0.00043 0.00125
Y11 -0.00207 -0.00105 -0.00186
Y12 0.00034 -0.00101 0.00120
Ag1 0.00018 0.00157 -0.00126
Ag2 -0.00112 0.00020 0.00052
Au1 -0.00051 0.00035 0.00097
Au2 -0.00191 0.00015 -0.00076

Br22 moved by -0.00371 -0.01453 0.00002
K1 0.00036 0.00048 0.00006
K2 -0.00025 -0.00055 0.00027
Br1 0.00054 0.00004 0.00049
Br2 0.00028 -0.00141 0.00010
Br3 -0.00084 0.00059 -0.00050
Br4 0.00029 0.00094 -0.00056
Br5 -0.00042 0.00089 -0.00067
Br6 -0.00080 0.00033 -0.00011
Br7 -0.00338 -0.00228 -0.00364
Br8 -0.00018 -0.00015 -0.00048
Br9 0.00155 -0.00358 0.00106
Br10 0.00045 -0.00031 0.00057
Br11 -0.00056 -0.00160 -0.00075
Br12 0.00066 -0.00052 0.00037
Br13 0.00087 -0.00090 0.00012
Br14 -0.00028 0.00046 -0.00017
Br15 0.00013 -0.00071 0.00098
Br16 0.00040 -0.00058 -0.00018
Br17 -0.00055 0.00051 -0.00028
Br18 -0.00076 -0.00032 -0.00041
Br19 -0.00030 0.00038 -0.00070
Br20 -0.00095 -0.00033 -0.00027
Br21 0.00028 -0.00032 -0.00233
Br22 0.00313 0.02281 0.01682
Br23 -0.00013 -0.00056 0.00015
Br24 0.00031 -0.00012 0.00008
Br25 0.00255 -0.00699 -0.00200
Br26 0.00046 0.00179 0.00152
Br27 0.00084 0.00062 0.00169
Br28 0.00057 0.00084 -0.00222
Br29 0.00072 -0.00041 0.00029
Br30 0.00231 -0.00207 -0.00031
Br31 -0.00093 0.00080 0.00041
Br32 -0.00357 0.00115 0.00124
Br33 -0.00076 0.00043 -0.00065
Br34 -0.00086 0.00016 -0.00113
Br35 -0.00017 0.00042 -0.00033
Br36 -0.00046 -0.00016 -0.00042
Br37 0.00012 0.00013 0.00036
Br38 0.00050 -0.00032 -0.00008
Br39 0.00000 -0.00166 0.00091
Br40 0.00076 -0.00069 -0.00019
Br41 0.00015 -0.00122 0.00015
Br42 -0.00129 0.00015 -0.00006
Y1 0.00057 0.00130 0.00119
Y2 0.00046 -0.00062 -0.00079
Y3 -0.00078 0.00091 -0.00003
Y4 0.00033 0.00011 0.00047
Y5 0.00207 -0.00473 -0.00355
Y6 0.00086 -0.00093 0.00020
Y7 -0.00680 -0.00486 -0.00963
Y8 0.00073 -0.00223 0.00089
Y9 -0.00021 0.00065 0.00002
Y10 0.00045 0.00059 0.00070
Y11 0.00125 0.00158 0.00149
Y12 0.00122 0.00103 -0.00009
Ag1 0.00013 0.00155 -0.00101
Ag2 0.00040 0.00015 -0.00021
Au1 0.00012 -0.00039 0.00176
Au2 -0.00156 -0.00025 -0.00061

Br22 moved by 0.00168 0.00171 0.01481
K1 0.00012 0.00057 -0.00028
K2 -0.00015 -0.00107 0.00100
Br1 0.00050 0.00006 0.00121
Br2 0.00007 -0.00125 0.00064
Br3 -0.00127 0.00066 0.00027
Br4 0.00009 0.00070 0.00023
Br5 -0.00042 0.00124 -0.00112
Br6 -0.00087 0.00038 0.00020
Br7 0.00276 0.00454 -0.00062
Br8 -0.00022 0.00060 0.00070
Br9 0.00053 -0.00037 0.00014
Br10 0.00127 -0.00060 0.00161
Br11 0.00570 0.00378 0.00739
Br12 0.00099 0.00026 0.00162
Br13 0.00042 -0.00104 0.00070
Br14 -0.00067 0.00032 0.00038
Br15 0.00015 -0.00051 0.00079
Br16 0.00121 -0.00066 -0.00075
Br17 -0.00030 0.00031 -0.00026
Br18 0.00022 0.00107 -0.00081
Br19 -0.00007 0.00042 0.00016
Br20 -0.00139 -0.00021 0.00092
Br21 -0.00057 0.00455 0.00508
Br22 -0.01694 -0.01628 -0.07380
Br23 -0.00002 -0.00066 0.00097
Br24 -0.00008 0.00009 0.00144
Br25 -0.00008 0.00364 -0.00028
Br26 0.00628 -0.00281 -0.00355
Br27 -0.00098 -0.00312 0.00418
Br28 -0.00406 0.00221 0.00484
Br29 0.00142 -0.00052 0.00058
Br30 -0.00293 0.00098 0.00163
Br31 -0.00082 0.00064 -0.00022
Br32 -0.00471 -0.00061 0.00049
Br33 -0.00125 -0.00002 -0.00126
Br34 -0.00084 0.00002 -0.00208
Br35 0.00007 0.00053 0.00041
Br36 -0.00017 0.00043 0.00088
Br37 -0.00040 -0.00053 0.00047
Br38 0.00033 -0.00046 -0.00111
Br39 0.00032 -0.00148 0.00168
Br40 0.00065 0.00011 0.00113
Br41 0.00093 -0.00027 -0.00042
Br42 -0.00015 0.00181 -0.00037
Y1 -0.00304 -0.00331 -0.00016
Y2 0.00018 0.00036 0.00024
Y3 -0.00062 0.00055 -0.00254
Y4 0.00017 0.00024 -0.00196
Y5 -0.00305 0.00310 0.01151
Y6 0.00170 -0.00153 -0.00290
Y7 0.01975 0.00396 0.04089
Y8 0.00394 0.00041 -0.00152
Y9 -0.00019 0.00017 -0.00253
Y10 0.00054 0.00128 0.00213
Y11 -0.00194 -0.00315 -0.00105
Y12 0.00046 -0.00080 0.00250
Ag1 0.00017 0.00163 -0.00170
Ag2 -0.00109 0.00032 0.00167
Au1 0.00024 -0.00091 0.00171
Au2 -0.00188 0.00023 -0.00109

Br22 moved by -0.00168 -0.00171 -0.01481
K1 0.00060 0.00018 0.00031
K2 -0.00025 -0.00036 -0.00029
Br1 0.00056 -0.00004 0.00003
Br2 0.00036 -0.00140 -0.00018
Br3 -0.00051 0.00045 -0.00111
Br4 0.00037 0.00112 -0.00101
Br5 -0.00033 0.00095 -0.00052
Br6 -0.00070 0.00031 -0.00048
Br7 -0.00310 -0.00301 -0.00120
Br8 -0.00019 -0.00045 -0.00091
Br9 0.00074 -0.00063 0.00134
Br10 -0.00032 0.00025 -0.00084
Br11 -0.00445 -0.00446 -0.00602
Br12 0.00060 -0.00080 -0.00002
Br13 0.00117 -0.00086 -0.00024
Br14 -0.00002 0.00061 -0.00056
Br15 0.00017 -0.00068 0.00108
Br16 0.00015 -0.00068 0.00022
Br17 -0.00072 0.00068 -0.00028
Br18 -0.00091 -0.00052 -0.00011
Br19 -0.00050 0.00026 -0.00127
Br20 -0.00055 -0.00056 -0.00110
Br21 0.00052 -0.00340 -0.00528
Br22 0.01778 0.01703 0.07529
Br23 -0.00024 -0.00062 -0.00036
Br24 0.00072 -0.00042 -0.00097
Br25 0.00103 -0.00411 0.00071
Br26 -0.00465 0.00176 0.00491
Br27 0.00182 0.00325 -0.00399
Br28 0.00294 -0.00080 -0.00545
Br29 0.00040 -0.00034 0.00022
Br30 0.00543 -0.00351 -0.00138
Br31 -0.00101 0.00122 0.00077
Br32 0.00373 0.00275 -0.00201
Br33 0.00026 0.00107 -0.00078
Br34 -0.00092 0.00044 -0.00046
Br35 -0.00026 0.00058 -0.00084
Br36 -0.00049 -0.00040 -0.00084
Br37 0.00054 0.00059 0.00029
Br38 0.00058 -0.00015 0.00066
Br39 -0.00015 -0.00156 0.00039
Br40 0.00081 -0.00094 -0.00049
Br41 0.00005 -0.00138 0.00034
Br42 -0.00128 -0.00010 0.00013
Y1 0.00148 0.00371 0.00003
Y2 0.00090 -0.00142 -0.00103
Y3 -0.00092 0.00085 0.00137
Y4 0.00047 0.00030 0.00231
Y5 0.00289 -0.00250 -0.01222
Y6 0.00014 -0.00028 0.00223
Y7 -0.02286 -0.00625 -0.04247
Y8 -0.00245 -0.00252 0.00287
Y9 -0.00026 0.00056 0.00130
Y10 0.00029 -0.00026 -0.00020
Y11 0.00113 0.00366 0.00073
Y12 0.00109 0.00082 -0.00139
Ag1 0.00014 0.00149 -0.00057
Ag2 0.00038 0.00004 -0.00137
Au1 -0.00063 0.00086 0.00102
Au2 -0.00158 -0.00033 -0.00028

Br23 moved by 0.01500 0.00001 0.00001
K1 0.00024 0.00031 0.00006
K2 -0.00017 -0.00070 0.00023
Br1 0.00218 0.00274 0.00106
Br2 0.00052 -0.00111 0.00009
Br3 0.00377 -0.00131 0.00139
Br4 0.00055 0.00117 -0.00052
Br5 -0.00036 0.00149 -0.00067
Br6 -0.00197 -0.00043 0.00023
Br7 -0.00012 0.00071 -0.00091
Br8 -0.00009 -0.00001 -0.00064
Br9 0.00067 -0.00032 0.00104
Br10 0.00152 0.00326 0.00295
Br11 0.00065 -0.00039 0.00074
Br12 0.00131 -0.00042 0.00049
Br13 0.00446 0.00153 -0.00221
Br14 0.00190 0.00333 -0.00167
Br15 0.00017 -0.00051 0.00095
Br16 0.00087 -0.00085 -0.00009
Br17 -0.00050 0.00073 -0.00014
Br18 -0.00030 0.00025 -0.00046
Br19 -0.00321 -0.00237 -0.00004
Br20 0.00015 0.00027 0.00476
Br21 0.00262 0.00024 0.00108
Br22 -0.00055 0.00018 -0.00059
Br23 -0.04020 -0.01572 -0.02703
Br24 -0.00135 -0.00012 -0.00010
Br25 0.00070 -0.00013 0.00037
Br26 0.00090 -0.00058 0.00073
Br27 0.00018 0.00007 0.00028
Br28 -0.00080 0.00063 -0.00005
Br29 0.00049 -0.00062 0.00026
Br30 0.00194 -0.00120 -0.00078
Br31 -0.00129 0.00101 0.00057
Br32 -0.00035 0.00067 -0.00107
Br33 -0.00048 0.00068 -0.00082
Br34 -0.00098 0.00037 -0.00114
Br35 0.00039 0.00112 -0.00039
Br36 0.00012 -0.00088 0.00001
Br37 0.00002 0.00028 0.00051
Br38 0.00040 -0.00019 -0.00002
Br39 0.00051 -0.00133 0.00117
Br40 0.00085 -0.00043 0.00027
Br41 0.00051 -0.00078 0.00000
Br42 -0.00070 0.00076 -0.00004
Y1 -0.00123 0.00055 0.00020
Y2 0.00226 -0.00179 -0.00176
Y3 -0.00308 -0.00075 0.00088
Y4 0.00580 0.00591 0.00002
Y5 -0.00158 0.00046 0.00027
Y6 0.02178 0.00470 0.02256
Y7 -0.00058 -0.00081 0.00039
Y8 0.00225 -0.00190 -0.00033
Y9 -0.00092 -0.00006 -0.00035
Y10 0.00057 0.00008 0.00066
Y11 -0.00060 0.00043 -0.00035
Y12 0.00088 -0.00027 0.00015
Ag1 -0.00056 0.00112 -0.00140
Ag2 -0.00035 0.00030 0.00002
Au1 0.00009 0.00020 0.00166
Au2 0.00014 0.00046 -0.00246

Br23 moved by -0.01500 -0.00001 -0.00001
K1 0.00048 0.00045 -0.00003
K2 -0.00023 -0.00073 0.00049
Br1 -0.00111 -0.00270 0.00020
Br2 -0.00008 -0.00154 0.00037
Br3 -0.00543 0.00238 -0.00214
Br4 -0.00009 0.00065 -0.00026
Br5 -0.00039 0.00070 -0.00097
Br6 0.00040 0.00114 -0.00049
Br7 -0.00020 0.00086 -0.00092
Br8 -0.00032 0.00017 0.00042
Br9 0.00061 -0.00071 0.00044
Br10 -0.00059 -0.00364 -0.00222
Br11 0.00069 -0.00022 0.00074
Br12 0.00029 -0.00012 0.00112
Br13 -0.00292 -0.00348 0.00272
Br14 -0.00257 -0.00237 0.00147
Br15 0.00016 -0.00067 0.00091
Br16 0.00049 -0.00049 -0.00046
Br17 -0.00052 0.00026 -0.00041
Br18 -0.00038 0.00030 -0.00047
Br19 0.00262 0.00307 -0.00110
Br20 -0.00207 -0.00104 -0.00490
Br21 -0.00270 0.00084 -0.00148
Br22 -0.00087 0.00025 -0.00079
Br23 0.03936 0.01425 0.02660
Br24 0.00197 -0.00022 0.00054
Br25 0.00025 -0.00030 0.00012
Br26 0.00073 -0.00048 0.00057
Br27 0.00065 0.00000 -0.00003
Br28 -0.00038 0.00083 -0.00043
Br29 0.00131 -0.00024 0.00055
Br30 0.00056 -0.00133 0.00100
Br31 -0.00054 0.00084 -0.00002
Br32 -0.00061 0.00146 -0.00044
Br33 -0.00051 0.00037 -0.00124
Br34 -0.00078 0.00009 -0.00140
Br35 -0.00058 -0.00001 -0.00003
Br36 -0.00077 0.00093 0.00004
Br37 0.00012 -0.00022 0.00024
Br38 0.00051 -0.00042 -0.00044
Br39 -0.00034 -0.00172 0.00091
Br40 0.00061 -0.00040 0.00037
Br41 0.00047 -0.00088 -0.00008
Br42 -0.00074 0.00095 -0.00020
Y1 -0.00036 -0.00020 -0.00031
Y2 -0.00120 0.00073 0.00094
Y3 0.00152 0.00217 -0.00205
Y4 -0.00513 -0.00548 0.00032
Y5 0.00187 -0.00004 -0.00110
Y6 -0.01946 -0.00621 -0.02217
Y7 -0.00076 -0.00100 0.00095
Y8 -0.00071 -0.00019 0.00169
Y9 0.00048 0.00079 -0.00089
Y10 0.00025 0.00093 0.00129
Y11 -0.00022 0.00009 -0.00002
Y12 0.00068 0.00029 0.00097
Ag1 0.00087 0.00200 -0.00087
Ag2 -0.00037 0.00006 0.00029
Au1 -0.00046 -0.00024 0.00106
Au2 -0.00351 -0.00053 0.00102

Br23 moved by 0.00371 0.01453 -0.00002
K1 0.00029 0.00015 0.00011
K2 -0.00018 -0.00069 0.00029
Br1 0.00341 0.00295 0.00226
Br2 0.00030 -0.00059 0.00016
Br3 0.00093 -0.00109 -0.00003
Br4 0.00057 0.00127 -0.00050
Br5 -0.00004 0.00184 -0.00041
Br6 -0.00301 0.00505 0.00287
Br7 -0.00019 0.00061 -0.00096
Br8 0.00001 -0.00012 -0.00085
Br9 0.00090 -0.00008 0.00128
Br10 0.00271 0.00361 0.00449
Br11 0.00056 -0.00055 0.00067
Br12 0.00131 -0.00047 0.00030
Br13 0.00471 -0.00020 -0.00196
Br14 0.00401 0.00701 -0.00345
Br15 0.00026 -0.00017 0.00073
Br16 0.00087 -0.00091 -0.00020
Br17 -0.00051 0.00080 -0.00018
Br18 -0.00030 0.00030 -0.00053
Br19 -0.00406 -0.00074 -0.00638
Br20 -0.00007 0.00033 0.00413
Br21 0.00036 0.00060 -0.00022
Br22 -0.00053 0.00009 -0.00069
Br23 -0.02395 -0.06475 0.00779
Br24 -0.00037 0.00072 0.00409
Br25 0.00056 -0.00012 0.00016
Br26 0.00082 -0.00067 0.00057
Br27 0.00006 0.00005 0.00050
Br28 -0.00075 0.00039 0.00005
Br29 0.00055 -0.00077 0.00114
Br30 0.00183 -0.00144 -0.00055
Br31 -0.00148 0.00099 0.00086
Br32 -0.00037 0.00050 -0.00101
Br33 -0.00030 0.00089 -0.00061
Br34 -0.00091 0.00043 -0.00123
Br35 0.00061 0.00140 -0.00036
Br36 -0.00208 0.00257 -0.00006
Br37 0.00015 0.00050 0.00054
Br38 0.00046 -0.00013 -0.00016
Br39 0.00068 -0.00088 0.00128
Br40 0.00040 -0.00016 0.00040
Br41 0.00060 -0.00050 -0.00017
Br42 -0.00069 0.00165 -0.00065
Y1 -0.00120 0.00085 0.00063
Y2 0.00140 -0.00174 -0.00425
Y3 -0.00445 -0.00029 0.00138
Y4 0.01058 0.03691 -0.01349
Y5 -0.00098 0.00101 0.00070
Y6 0.00808 0.00683 0.00404
Y7 -0.00050 -0.00047 0.00048
Y8 0.00112 -0.00194 -0.00157
Y9 0.00019 -0.00131 -0.00115
Y10 0.00033 -0.00039 0.00091
Y11 0.00026 -0.00020 0.00047
Y12 0.00029 -0.00113 0.00031
Ag1 -0.00075 0.00091 -0.00169
Ag2 -0.00030 0.00040 0.00003
Au1 -0.00013 0.00050 0.00144
Au2 -0.00205 0.00039 -0.00177

Br23 moved by -0.00371 -0.01453 0.00002
K1 0.00043 0.00060 -0.00008
K2 -0.00022 -0.00074 0.00043
Br1 -0.00230 -0.00291 -0.00096
Br2 0.00014 -0.00207 0.00030
Br3 -0.00274 0.00220 -0.00081
Br4 -0.00010 0.00054 -0.00028
Br5 -0.00071 0.00034 -0.00124
Br6 0.00150 -0.00445 -0.00318
Br7 -0.00014 0.00096 -0.00087
Br8 -0.00043 0.00028 0.00065
Br9 0.00037 -0.00095 0.00020
Br10 -0.00184 -0.00402 -0.00381
Br11 0.00077 -0.00006 0.00081
Br12 0.00028 -0.00007 0.00131
Br13 -0.00316 -0.00168 0.00244
Br14 -0.00476 -0.00620 0.00332
Br15 0.00007 -0.00101 0.00114
Br16 0.00049 -0.00043 -0.00035
Br17 -0.00051 0.00019 -0.00037
Br18 -0.00038 0.00025 -0.00040
Br19 0.00353 0.00146 0.00531
Br20 -0.00187 -0.00109 -0.00433
Br21 -0.00034 0.00045 -0.00013
Br22 -0.00090 0.00034 -0.00069
Br23 0.02465 0.06651 -0.00859
Br24 0.00099 -0.00107 -0.00364
Br25 0.00039 -0.00031 0.00033
Br26 0.00081 -0.00039 0.00073
Br27 0.00077 0.00002 -0.00025
Br28 -0.00043 0.00108 -0.00053
Br29 0.00126 -0.00007 -0.00034
Br30 0.00067 -0.00110 0.00079
Br31 -0.00035 0.00086 -0.00032
Br32 -0.00059 0.00164 -0.00049
Br33 -0.00070 0.00016 -0.00144
Br34 -0.00085 0.00003 -0.00131
Br35 -0.00080 -0.00029 -0.00006
Br36 0.00139 -0.00246 0.00011
Br37 -0.00001 -0.00045 0.00022
Br38 0.00046 -0.00048 -0.00030
Br39 -0.00051 -0.00216 0.00080
Br40 0.00105 -0.00068 0.00024
Br41 0.00038 -0.00115 0.00008
Br42 -0.00075 0.00005 0.00040
Y1 -0.00038 -0.00051 -0.00074
Y2 -0.00034 0.00067 0.00348
Y3 0.00296 0.00167 -0.00258
Y4 -0.01091 -0.03921 0.01504
Y5 0.00127 -0.00060 -0.00156
Y6 -0.00612 -0.00871 -0.00453
Y7 -0.00084 -0.00134 0.00086
Y8 0.00040 -0.00014 0.00294
Y9 -0.00063 0.00205 -0.00009
Y10 0.00050 0.00141 0.00104
Y11 -0.00107 0.00075 -0.00084
Y12 0.00127 0.00116 0.00081
Ag1 0.00105 0.00222 -0.00059
Ag2 -0.00041 -0.00004 0.00028
Au1 -0.00025 -0.00055 0.00130
Au2 -0.00144 -0.00048 0.00041

Br23 moved by 0.00168 0.00171 0.01481
K1 0.00027 0.00035 -0.00005
K2 -0.00022 -0.00072 -0.00010
Br1 0.00192 0.00277 -0.00043
Br2 0.00058 -0.00132 -0.00012
Br3 0.00103 -0.00028 -0.00238
Br4 0.00058 0.00112 -0.00079
Br5 -0.00027 0.00150 -0.00062
Br6 -0.00124 0.00237 -0.00035
Br7 -0.00015 0.00070 -0.00059
Br8 -0.00027 0.00010 -0.00017
Br9 0.00077 -0.00037 0.00113
Br10 0.00179 0.00321 0.00130
Br11 0.00069 -0.00039 0.00106
Br12 0.00100 -0.00032 0.00076
Br13 0.00061 -0.00117 -0.00013
Br14 -0.00023 0.00071 0.00000
Br15 0.00016 -0.00074 0.00125
Br16 0.00078 -0.00075 0.00027
Br17 -0.00047 0.00074 -0.00001
Br18 -0.00037 0.00019 -0.00024
Br19 0.00010 -0.00569 0.00393
Br20 0.00014 0.00049 0.00553
Br21 0.00139 0.00006 0.00100
Br22 -0.00072 0.00037 -0.00003
Br23 -0.03369 0.00513 -0.07013
Br24 -0.00049 0.00236 0.00606
Br25 0.00052 -0.00033 0.00052
Br26 0.00073 -0.00041 0.00132
Br27 -0.00017 0.00005 0.00078
Br28 -0.00108 0.00051 0.00033
Br29 0.00038 0.00086 0.00241
Br30 0.00102 -0.00129 0.00029
Br31 -0.00124 0.00118 0.00066
Br32 -0.00044 0.00099 -0.00081
Br33 -0.00019 0.00091 -0.00015
Br34 -0.00092 0.00041 -0.00069
Br35 -0.00014 0.00063 -0.00052
Br36 0.00007 -0.00028 -0.00055
Br37 0.00030 0.00051 0.00075
Br38 0.00041 -0.00010 0.00043
Br39 0.00004 -0.00160 0.00065
Br40 0.00082 -0.00059 -0.00012
Br41 0.00044 -0.00094 0.00008
Br42 -0.00074 0.00001 0.00062
Y1 -0.00087 0.00040 -0.00076
Y2 0.00120 -0.00234 -0.00172
Y3 -0.00092 0.00061 0.00023
Y4 -0.00180 -0.01468 0.01414
Y5 -0.00015 -0.00007 -0.00193
Y6 0.02905 0.00528 0.04195
Y7 -0.00013 -0.00084 -0.00092
Y8 0.00136 -0.00244 -0.00277
Y9 -0.00091 0.00035 0.00096
Y10 0.00043 0.00001 -0.00029
Y11 -0.00084 0.00145 -0.00039
Y12 0.00099 0.00022 -0.00054
Ag1 -0.00045 0.00115 -0.00116
Ag2 -0.00028 0.00014 -0.00042
Au1 0.00029 0.00000 0.00147
Au2 -0.00047 -0.00017 0.00004

Br23 moved by -0.00168 -0.00171 -0.01481
K1 0.00044 0.00040 0.00008
K2 -0.00018 -0.00071 0.00082
Br1 -0.00085 -0.00273 0.00167
Br2 -0.00015 -0.00134 0.00057
Br3 -0.00281 0.00139 0.00154
Br4 -0.00012 0.00070 0.00001
Br5 -0.00048 0.00069 -0.00102
Br6 -0.00034 -0.00165 0.00012
Br7 -0.00018 0.00087 -0.00125
Br8 -0.00014 0.00005 -0.00005
Br9 0.00051 -0.00066 0.00035
Br10 -0.00089 -0.00359 -0.00054
Br11 0.00064 -0.00022 0.00042
Br12 0.00060 -0.00022 0.00084
Br13 0.00101 -0.00070 0.00057
Br14 -0.00042 0.00027 -0.00021
Br15 0.00017 -0.00044 0.00062
Br16 0.00058 -0.00060 -0.00081
Br17 -0.00055 0.00025 -0.00054
Br18 -0.00031 0.00037 -0.00069
Br19 -0.00065 0.00625 -0.00496
Br20 -0.00207 -0.00125 -0.00562
Br21 -0.00141 0.00100 -0.00136
Br22 -0.00070 0.00007 -0.00135
Br23 0.03151 -0.00689 0.06873
Br24 0.00110 -0.00264 -0.00546
Br25 0.00043 -0.00010 -0.00004
Br26 0.00089 -0.00065 -0.00002
Br27 0.00099 0.00003 -0.00053
Br28 -0.00010 0.00095 -0.00082
Br29 0.00145 -0.00178 -0.00171
Br30 0.00147 -0.00124 -0.00006
Br31 -0.00059 0.00067 -0.00011
Br32 -0.00052 0.00114 -0.00070
Br33 -0.00080 0.00015 -0.00190
Br34 -0.00084 0.00005 -0.00185
Br35 -0.00004 0.00050 0.00009
Br36 -0.00072 0.00031 0.00061
Br37 -0.00016 -0.00045 0.00000
Br38 0.00050 -0.00050 -0.00088
Br39 0.00013 -0.00143 0.00143
Br40 0.00064 -0.00025 0.00077
Br41 0.00053 -0.00072 -0.00016
Br42 -0.00070 0.00172 -0.00089
Y1 -0.00072 -0.00003 0.00067
Y2 -0.00014 0.00129 0.00088
Y3 -0.00066 0.00077 -0.00138
Y4 0.00241 0.01516 -0.01400
Y5 0.00044 0.00048 0.00109
Y6 -0.02523 -0.00652 -0.04053
Y7 -0.00121 -0.00097 0.00227
Y8 0.00018 0.00033 0.00412
Y9 0.00046 0.00038 -0.00220
Y10 0.00039 0.00099 0.00224
Y11 0.00004 -0.00094 0.00001
Y12 0.00056 -0.00021 0.00166
Ag1 0.00075 0.00197 -0.00111
Ag2 -0.00044 0.00022 0.00073
Au1 -0.00068 -0.00005 0.00125
Au2 -0.00302 0.00007 -0.00140

Br24 moved by 0.01500 0.00001 0.00001
K1 -0.00004 0.00054 0.00015
K2 -0.00018 -0.00074 0.00036
Br1 0.00318 0.00233 -0.00142
Br2 0.00070 -0.00151 0.00011
Br3 0.00280 -0.00178 -0.00224
Br4 0.00385 -0.00020 0.00044
Br5 -0.00042 0.00111 -0.00085
Br6 -0.00090 0.00036 -0.00016
Br7 -0.00002 0.00099 -0.00112
Br8 -0.00019 0.00006 -0.00021
Br9 0.00059 -0.00048 0.00068
Br10 0.00035 -0.00017 0.00039
Br11 0.00150 0.00052 -0.00013
Br12 0.00112 -0.00051 0.00075
Br13 0.00086 -0.00042 0.00044
Br14 -0.00068 0.00043 0.00003
Br15 0.00030 -0.00038 0.00089
Br16 0.00111 -0.00082 -0.00024
Br17 -0.00024 0.00067 -0.00026
Br18 -0.00022 0.00028 -0.00057
Br19 -0.00129 -0.00216 -0.00103
Br20 0.00756 -0.00231 0.00374
Br21 0.00015 0.00067 -0.00020
Br22 -0.00068 0.00021 -0.00110
Br23 -0.00178 -0.00091 -0.00027
Br24 -0.08210 0.01582 -0.01282
Br25 0.00059 -0.00012 0.00025
Br26 0.00106 -0.00058 0.00036
Br27 0.00019 -0.00017 -0.00266
Br28 -0.00151 0.00062 -0.00065
Br29 0.00085 -0.00051 0.00039
Br30 0.00141 -0.00128 -0.00014
Br31 -0.00093 0.00084 0.00029
Br32 -0.00033 0.00101 -0.00090
Br33 0.00111 0.00151 0.00065
Br34 -0.00087 0.00039 -0.00115
Br35 0.00031 -0.00119 0.00020
Br36 0.00015 -0.00006 0.00071
Br37 0.00100 0.00210 0.00160
Br38 0.00034 -0.00017 -0.00013
Br39 0.00023 -0.00182 0.00133
Br40 0.00093 -0.00044 0.00056
Br41 0.00039 -0.00087 0.00009
Br42 -0.00087 0.00090 0.00000
Y1 -0.00169 -0.00033 0.00027
Y2 0.00067 -0.00047 -0.00033
Y3 -0.00062 0.00140 -0.00081
Y4 0.00151 -0.00012 -0.00004
Y5 -0.00053 0.00016 0.00010
Y6 0.04099 -0.01472 -0.01756
Y7 -0.00103 -0.00183 0.00237
Y8 0.02571 0.00222 0.03052
Y9 -0.00140 0.00121 -0.00143
Y10 -0.00004 -0.00041 0.00083
Y11 -0.00064 0.00003 -0.00087
Y12 0.00105 -0.00012 0.00047
Ag1 -0.00108 0.00118 -0.00099
Ag2 -0.00053 0.00026 0.00016
Au1 -0.00018 0.00010 0.00146
Au2 -0.00154 -0.00032 -0.00031

Br24 moved by -0.01500 -0.00001 -0.00001
K1 0.00076 0.00021 -0.00013
K2 -0.00022 -0.00069 0.00036
Br1 -0.00210 -0.00229 0.00263
Br2 -0.00026 -0.00114 0.00036
Br3 -0.00454 0.00288 0.00140
Br4 -0.00353 0.00206 -0.00126
Br5 -0.00033 0.00108 -0.00079
Br6 -0.00067 0.00033 -0.00011
Br7 -0.00031 0.00058 -0.00071
Br8 -0.00022 0.00009 0.00000
Br9 0.00069 -0.00055 0.00080
Br10 0.00059 -0.00016 0.00036
Br11 -0.00020 -0.00115 0.00164
Br12 0.00048 -0.00003 0.00085
Br13 0.00073 -0.00149 0.00002
Br14 0.00000 0.00049 -0.00021
Br15 0.00002 -0.00081 0.00097
Br16 0.00025 -0.00052 -0.00030
Br17 -0.00078 0.00033 -0.00029
Br18 -0.00047 0.00027 -0.00036
Br19 0.00072 0.00285 -0.00006
Br20 -0.00928 0.00148 -0.00379
Br21 -0.00014 0.00038 -0.00015
Br22 -0.00074 0.00022 -0.00028
Br23 0.00153 -0.00036 0.00089
Br24 0.08086 -0.01532 0.01367
Br25 0.00036 -0.00031 0.00023
Br26 0.00057 -0.00048 0.00094
Br27 0.00066 0.00025 0.00293
Br28 0.00034 0.00086 0.00013
Br29 0.00096 -0.00035 0.00041
Br30 0.00109 -0.00125 0.00038
Br31 -0.00090 0.00101 0.00026
Br32 -0.00063 0.00112 -0.00061
Br33 -0.00213 -0.00048 -0.00274
Br34 -0.00089 0.00006 -0.00139
Br35 -0.00049 0.00232 -0.00062
Br36 -0.00081 0.00009 -0.00066
Br37 -0.00088 -0.00205 -0.00086
Br38 0.00057 -0.00044 -0.00034
Br39 -0.00006 -0.00123 0.00075
Br40 0.00053 -0.00040 0.00008
Br41 0.00059 -0.00079 -0.00017
Br42 -0.00057 0.00080 -0.00024
Y1 0.00011 0.00070 -0.00038
Y2 0.00040 -0.00058 -0.00047
Y3 -0.00092 0.00001 -0.00037
Y4 -0.00089 0.00067 0.00036
Y5 0.00082 0.00025 -0.00094
Y6 -0.03746 0.01193 0.01555
Y7 -0.00034 0.00002 -0.00104
Y8 -0.02409 -0.00417 -0.02823
Y9 0.00095 -0.00050 0.00020
Y10 0.00089 0.00144 0.00113
Y11 -0.00017 0.00050 0.00051
Y12 0.00051 0.00014 0.00066
Ag1 0.00140 0.00194 -0.00129
Ag2 -0.00019 0.00010 0.00015
Au1 -0.00020 -0.00014 0.00128
Au2 -0.00193 0.00022 -0.00105

Br24 moved by 0.00371 0.01453 -0.00002
K1 0.00039 0.00023 0.00013
K2 -0.00021 -0.00083 0.00031
Br1 0.00231 -0.00085 -0.00083
Br2 0.00019 -0.00116 0.00012
Br3 -0.00147 0.00131 0.00006
Br4 0.00049 0.00080 -0.00044
Br5 -0.00028 0.00123 -0.00067
Br6 -0.00082 0.00058 0.00035
Br7 -0.00021 0.00069 -0.00089
Br8 -0.00026 0.00009 -0.00025
Br9 0.00072 -0.00037 0.00088
Br10 0.00058 0.00000 0.00078
Br11 0.00097 -0.00019 0.00033
Br12 0.00078 -0.00022 0.00066
Br13 0.00136 -0.00034 0.00016
Br14 -0.00001 0.00083 -0.00025
Br15 0.00058 0.00005 0.00087
Br16 0.00074 -0.00068 -0.00027
Br17 -0.00015 0.00035 -0.00047
Br18 -0.00031 0.00039 -0.00051
Br19 -0.00227 0.00665 0.00164
Br20 -0.00104 -0.00250 -0.00113
Br21 0.00002 0.00046 -0.00004
Br22 -0.00071 0.00017 -0.00053
Br23 -0.00048 0.00018 0.00249
Br24 -0.00462 -0.02192 -0.01907
Br25 0.00049 -0.00026 0.00038
Br26 0.00078 -0.00058 0.00084
Br27 -0.00075 -0.00015 0.00200
Br28 -0.00098 0.00019 -0.00168
Br29 0.00089 -0.00042 0.00049
Br30 0.00120 -0.00130 0.00022
Br31 -0.00097 0.00101 0.00041
Br32 -0.00051 0.00104 -0.00069
Br33 0.00079 0.00184 0.00065
Br34 -0.00072 0.00052 -0.00077
Br35 -0.00092 0.00333 -0.00049
Br36 -0.00031 0.00018 -0.00016
Br37 0.00363 0.00376 0.00374
Br38 0.00043 -0.00007 0.00019
Br39 0.00011 -0.00137 0.00090
Br40 0.00073 -0.00041 0.00033
Br41 0.00041 -0.00082 0.00006
Br42 -0.00081 0.00081 0.00001
Y1 -0.00083 0.00007 0.00022
Y2 0.00050 -0.00085 -0.00100
Y3 -0.00115 -0.00020 0.00003
Y4 -0.00137 -0.00101 -0.00147
Y5 0.00025 0.00026 -0.00096
Y6 -0.00077 0.00413 0.00247
Y7 -0.00062 0.00032 0.00049
Y8 0.00788 0.00314 0.01212
Y9 -0.00021 0.00057 -0.00036
Y10 -0.00125 -0.00076 -0.00045
Y11 -0.00041 0.00039 -0.00053
Y12 0.00079 -0.00023 -0.00008
Ag1 -0.00029 0.00160 -0.00088
Ag2 -0.00034 0.00018 0.00004
Au1 -0.00020 -0.00002 0.00133
Au2 -0.00179 0.00017 -0.00083

Br24 moved by -0.00371 -0.01453 0.00002
K1 0.00032 0.00052 -0.00011
K2 -0.00020 -0.00060 0.00041
Br1 -0.00123 0.00086 0.00206
Br2 0.00025 -0.00149 0.00034
Br3 -0.00034 -0.00017 -0.00087
Br4 -0.00002 0.00103 -0.00034
Br5 -0.00047 0.00096 -0.00097
Br6 -0.00075 0.00011 -0.00063
Br7 -0.00011 0.00088 -0.00094
Br8 -0.00015 0.00007 0.00004
Br9 0.00055 -0.00066 0.00060
Br10 0.00036 -0.00033 -0.00003
Br11 0.00035 -0.00043 0.00116
Br12 0.00081 -0.00032 0.00095
Br13 0.00021 -0.00157 0.00029
Br14 -0.00068 0.00009 0.00007
Br15 -0.00026 -0.00123 0.00100
Br16 0.00061 -0.00066 -0.00028
Br17 -0.00087 0.00063 -0.00009
Br18 -0.00038 0.00016 -0.00042
Br19 0.00179 -0.00614 -0.00279
Br20 -0.00095 0.00174 0.00094
Br21 -0.00002 0.00059 -0.00032
Br22 -0.00072 0.00027 -0.00084
Br23 0.00025 -0.00145 -0.00189
Br24 0.00548 0.02159 0.01949
Br25 0.00046 -0.00017 0.00010
Br26 0.00084 -0.00048 0.00046
Br27 0.00158 0.00022 -0.00174
Br28 -0.00020 0.00126 0.00122
Br29 0.00091 -0.00044 0.00031
Br30 0.00129 -0.00124 0.00002
Br31 -0.00085 0.00084 0.00014
Br32 -0.00045 0.00109 -0.00082
Br33 -0.00181 -0.00080 -0.00274
Br34 -0.00104 -0.00007 -0.00177
Br35 0.00069 -0.00210 0.00007
Br36 -0.00035 -0.00015 0.00021
Br37 -0.00340 -0.00361 -0.00289
Br38 0.00048 -0.00054 -0.00064
Br39 0.00006 -0.00167 0.00118
Br40 0.00073 -0.00043 0.00031
Br41 0.00057 -0.00083 -0.00014
Br42 -0.00063 0.00089 -0.00025
Y1 -0.00074 0.00029 -0.00033
Y2 0.00057 -0.00021 0.00019
Y3 -0.00039 0.00160 -0.00120
Y4 0.00202 0.00154 0.00181
Y5 0.00005 0.00016 0.00011
Y6 0.00243 -0.00583 -0.00309
Y7 -0.00072 -0.00214 0.00084
Y8 -0.00646 -0.00539 -0.01078
Y9 -0.00024 0.00015 -0.00088
Y10 0.00207 0.00179 0.00238
Y11 -0.00040 0.00014 0.00017
Y12 0.00077 0.00025 0.00120
Ag1 0.00060 0.00153 -0.00139
Ag2 -0.00038 0.00018 0.00027
Au1 -0.00019 -0.00002 0.00140
Au2 -0.00169 -0.00027 -0.00055

Br24 moved by 0.00168 0.00171 0.01481
K1 0.00038 0.00008 0.00064
K2 -0.00047 -0.00050 0.00005
Br1 -0.00326 -0.00272 0.00128
Br2 0.00020 -0.00149 -0.00015
Br3 -0.00466 0.00322 0.00194
Br4 0.00143 0.00038 -0.00045
Br5 -0.00014 0.00120 -0.00027
Br6 -0.00086 0.00084 0.00070
Br7 -0.00063 0.00029 -0.00073
Br8 -0.00031 -0.00008 -0.00093
Br9 0.00084 -0.00050 0.00139
Br10 0.00061 0.00027 0.00118
Br11 -0.00014 -0.00089 0.00055
Br12 0.00084 -0.00050 0.00003
Br13 0.00144 -0.00008 -0.00003
Br14 0.00014 0.00105 -0.00044
Br15 0.00073 0.00026 0.00064
Br16 0.00089 -0.00084 -0.00027
Br17 0.00012 0.00041 -0.00087
Br18 -0.00034 0.00035 -0.00058
Br19 -0.00092 0.00407 -0.00094
Br20 0.00430 -0.00292 -0.00452
Br21 0.00015 0.00051 0.00045
Br22 -0.00109 0.00047 0.00052
Br23 -0.00061 0.00342 0.00576
Br24 -0.02127 -0.01806 -0.07799
Br25 0.00066 -0.00016 0.00094
Br26 0.00036 -0.00040 0.00171
Br27 -0.00308 0.00131 0.00532
Br28 -0.00195 -0.00229 0.00375
Br29 0.00097 -0.00039 0.00073
Br30 0.00091 -0.00119 0.00065
Br31 -0.00107 0.00109 0.00071
Br32 -0.00066 0.00112 -0.00041
Br33 0.00440 0.00443 0.00597
Br34 -0.00067 0.00077 -0.00040
Br35 -0.00017 0.00073 -0.00080
Br36 0.00052 -0.00034 0.00131
Br37 0.00313 0.00460 0.00103
Br38 0.00046 0.00023 0.00062
Br39 0.00002 -0.00138 0.00072
Br40 0.00071 -0.00036 0.00060
Br41 0.00017 -0.00096 0.00043
Br42 -0.00111 0.00077 0.00038
Y1 -0.00072 0.00094 0.00098
Y2 0.00046 -0.00101 -0.00220
Y3 -0.00112 -0.00006 0.00130
Y4 -0.00132 -0.00326 -0.00062
Y5 0.00099 -0.00025 -0.00295
Y6 -0.00306 0.00205 0.01072
Y7 0.00265 0.00072 -0.00157
Y8 0.02559 0.00511 0.04715
Y9 -0.00056 0.00103 0.00000
Y10 -0.00213 -0.00301 0.00061
Y11 -0.00061 0.00022 -0.00233
Y12 0.00092 -0.00019 -0.00144
Ag1 0.00024 0.00172 0.00064
Ag2 -0.00020 0.00018 -0.00046
Au1 -0.00031 -0.00018 0.00116
Au2 -0.00179 0.00021 -0.00120

Br24 moved by -0.00168 -0.00171 -0.01481
K1 0.00033 0.00067 -0.00061
K2 0.00007 -0.00093 0.00067
Br1 0.00432 0.00274 -0.00002
Br2 0.00024 -0.00117 0.00061
Br3 0.00286 -0.00209 -0.00278
Br4 -0.00098 0.00144 -0.00033
Br5 -0.00061 0.00099 -0.00137
Br6 -0.00071 -0.00015 -0.00096
Br7 0.00030 0.00127 -0.00111
Br8 -0.00010 0.00024 0.00071
Br9 0.00043 -0.00052 0.00009
Br10 0.00033 -0.00060 -0.00043
Br11 0.00146 0.00028 0.00092
Br12 0.00076 -0.00004 0.00157
Br13 0.00014 -0.00182 0.00049
Br14 -0.00083 -0.00013 0.00026
Br15 -0.00040 -0.00143 0.00123
Br16 0.00047 -0.00050 -0.00029
Br17 -0.00113 0.00058 0.00031
Br18 -0.00034 0.00021 -0.00035
Br19 0.00036 -0.00335 -0.00012
Br20 -0.00625 0.00214 0.00430
Br21 -0.00014 0.00054 -0.00080
Br22 -0.00034 -0.00003 -0.00189
Br23 0.00040 -0.00480 -0.00531
Br24 0.01949 0.01736 0.07549
Br25 0.00029 -0.00027 -0.00045
Br26 0.00126 -0.00066 -0.00041
Br27 0.00384 -0.00119 -0.00495
Br28 0.00076 0.00370 -0.00417
Br29 0.00084 -0.00047 0.00007
Br30 0.00158 -0.00134 -0.00041
Br31 -0.00076 0.00076 -0.00016
Br32 -0.00030 0.00101 -0.00109
Br33 -0.00533 -0.00332 -0.00790
Br34 -0.00109 -0.00031 -0.00213
Br35 -0.00001 0.00036 0.00038
Br36 -0.00119 0.00040 -0.00128
Br37 -0.00297 -0.00450 -0.00031
Br38 0.00045 -0.00083 -0.00108
Br39 0.00015 -0.00166 0.00136
Br40 0.00075 -0.00048 0.00005
Br41 0.00081 -0.00069 -0.00051
Br42 -0.00034 0.00094 -0.00062
Y1 -0.00087 -0.00059 -0.00107
Y2 0.00061 -0.00004 0.00139
Y3 -0.00042 0.00146 -0.00247
Y4 0.00195 0.00382 0.00090
Y5 -0.00069 0.00066 0.00209
Y6 0.00538 -0.00406 -0.01156
Y7 -0.00395 -0.00251 0.00293
Y8 -0.02214 -0.00667 -0.04274
Y9 0.00010 -0.00029 -0.00125
Y10 0.00294 0.00398 0.00137
Y11 -0.00019 0.00031 0.00195
Y12 0.00063 0.00021 0.00254
Ag1 0.00007 0.00141 -0.00290
Ag2 -0.00051 0.00018 0.00077
Au1 -0.00008 0.00014 0.00156
Au2 -0.00169 -0.00031 -0.00017

Br25 moved by 0.01500 0.00001 0.00001
K1 0.00036 0.00040 -0.00020
K2 -0.00033 -0.00074 0.00038
Br1 0.00058 -0.00028 0.00053
Br2 -0.00009 -0.00117 0.00051
Br3 -0.00089 0.00061 -0.00087
Br4 -0.00004 0.00070 -0.00009
Br5 0.00008 0.00149 -0.00072
Br6 -0.00068 0.00042 -0.00021
Br7 -0.00029 0.00109 -0.00082
Br8 -0.00026 0.00021 0.00010
Br9 0.00103 -0.00007 0.00063
Br10 0.00054 -0.00013 0.00033
Br11 0.00070 -0.00016 0.00095
Br12 0.00073 -0.00014 0.00097
Br13 0.00081 -0.00090 0.00025
Br14 -0.00032 0.00058 -0.00009
Br15 0.00022 -0.00060 0.00096
Br16 0.00073 -0.00041 -0.00006
Br17 -0.00040 0.00041 -0.00012
Br18 -0.00035 0.00023 -0.00037
Br19 -0.00018 0.00038 -0.00051
Br20 -0.00095 -0.00041 0.00000
Br21 -0.00304 -0.00250 0.00068
Br22 -0.00179 -0.00168 -0.00090
Br23 0.00010 -0.00061 0.00032
Br24 0.00043 -0.00018 0.00041
Br25 -0.03794 -0.01873 -0.02219
Br26 0.00178 0.00291 0.00278
Br27 0.00015 0.00003 0.00032
Br28 -0.00085 0.00081 -0.00009
Br29 0.00131 -0.00014 0.00042
Br30 0.00628 0.00172 -0.00414
Br31 -0.00057 0.00072 0.00014
Br32 0.00046 0.00454 -0.00193
Br33 -0.00057 0.00046 -0.00101
Br34 0.00032 -0.00004 -0.00145
Br35 -0.00006 0.00083 0.00012
Br36 0.00178 0.00101 0.00535
Br37 0.00008 -0.00006 0.00043
Br38 0.00082 -0.00040 -0.00079
Br39 0.00015 -0.00116 0.00118
Br40 -0.00100 -0.00010 0.00041
Br41 0.00323 0.00214 0.00000
Br42 0.00486 0.00136 0.00020
Y1 -0.00057 -0.00018 -0.00043
Y2 -0.00011 -0.00128 -0.00017
Y3 -0.00080 0.00026 -0.00096
Y4 0.00016 0.00019 0.00018
Y5 0.00866 0.00772 -0.00139
Y6 0.00024 -0.00053 -0.00016
Y7 0.00087 -0.00199 -0.00021
Y8 0.00101 -0.00099 0.00030
Y9 0.00128 -0.00052 -0.00214
Y10 -0.00014 0.00078 0.00095
Y11 0.01580 0.00492 0.01959
Y12 -0.00205 -0.00140 0.00259
Ag1 0.00029 0.00158 -0.00133
Ag2 -0.00048 -0.00040 0.00007
Au1 -0.00051 -0.00009 0.00132
Au2 -0.00056 -0.00050 0.00000

Br25 moved by -0.01500 -0.00001 -0.00001
K1 0.00036 0.00036 0.00023
K2 -0.00008 -0.00070 0.00033
Br1 0.00048 0.00029 0.00072
Br2 0.00052 -0.00148 -0.00005
Br3 -0.00088 0.00051 0.00005
Br4 0.00050 0.00112 -0.00069
Br5 -0.00083 0.00070 -0.00092
Br6 -0.00089 0.00027 -0.00006
Br7 -0.00003 0.00048 -0.00102
Br8 -0.00015 -0.00005 -0.00031
Br9 0.00025 -0.00095 0.00085
Br10 0.00040 -0.00020 0.00042
Br11 0.00063 -0.00045 0.00053
Br12 0.00086 -0.00040 0.00064
Br13 0.00078 -0.00099 0.00021
Br14 -0.00037 0.00034 -0.00009
Br15 0.00011 -0.00058 0.00091
Br16 0.00063 -0.00093 -0.00049
Br17 -0.00062 0.00058 -0.00043
Br18 -0.00033 0.00032 -0.00055
Br19 -0.00039 0.00030 -0.00060
Br20 -0.00099 -0.00036 -0.00016
Br21 0.00302 0.00357 -0.00107
Br22 0.00036 0.00213 -0.00046
Br23 -0.00035 -0.00067 0.00029
Br24 0.00019 -0.00015 0.00006
Br25 0.03859 0.01829 0.02162
Br26 -0.00017 -0.00402 -0.00150
Br27 0.00068 0.00004 -0.00007
Br28 -0.00033 0.00065 -0.00039
Br29 0.00049 -0.00071 0.00038
Br30 -0.00391 -0.00435 0.00449
Br31 -0.00125 0.00114 0.00040
Br32 -0.00143 -0.00239 0.00042
Br33 -0.00042 0.00059 -0.00103
Br34 -0.00212 0.00050 -0.00111
Br35 -0.00013 0.00029 -0.00055
Br36 -0.00242 -0.00098 -0.00529
Br37 0.00006 0.00011 0.00032
Br38 0.00009 -0.00020 0.00033
Br39 0.00002 -0.00188 0.00090
Br40 0.00245 -0.00075 0.00022
Br41 -0.00222 -0.00376 -0.00006
Br42 -0.00617 0.00034 -0.00040
Y1 -0.00101 0.00053 0.00033
Y2 0.00118 0.00022 -0.00064
Y3 -0.00075 0.00113 -0.00021
Y4 0.00049 0.00036 0.00015
Y5 -0.00833 -0.00749 0.00058
Y6 0.00161 -0.00128 -0.00054
Y7 -0.00222 0.00017 0.00154
Y8 0.00051 -0.00110 0.00105
Y9 -0.00172 0.00126 0.00091
Y10 0.00096 0.00024 0.00100
Y11 -0.01629 -0.00415 -0.01904
Y12 0.00361 0.00140 -0.00146
Ag1 0.00002 0.00154 -0.00094
Ag2 -0.00024 0.00076 0.00024
Au1 0.00013 0.00005 0.00141
Au2 -0.00294 0.00041 -0.00138

Br25 moved by 0.00371 0.01453 -0.00002
K1 0.00041 0.00044 -0.00001
K2 -0.00012 -0.00102 0.00050
Br1 0.00052 -0.00042 0.00049
Br2 -0.00013 -0.00116 0.00071
Br3 -0.00074 0.00051 -0.00083
Br4 -0.00001 0.00035 -0.00003
Br5 0.00014 0.00148 -0.00071
Br6 -0.00075 0.00057 -0.00016
Br7 0.00004 0.00146 -0.00055
Br8 -0.00022 0.00026 0.00001
Br9 0.00100 0.00029 0.00056
Br10 0.00023 0.00008 0.00037
Br11 0.00098 0.00017 0.00126
Br12 0.00079 -0.00007 0.00085
Br13 0.00084 -0.00066 0.00014
Br14 -0.00027 0.00069 -0.00016
Br15 0.00022 -0.00057 0.00087
Br16 0.00073 -0.00018 -0.00004
Br17 -0.00034 0.00026 -0.00019
Br18 -0.00022 0.00152 -0.00143
Br19 -0.00022 0.00041 -0.00059
Br20 -0.00097 -0.00046 -0.00007
Br21 -0.00352 -0.00075 -0.00583
Br22 -0.00369 0.00723 0.00248
Br23 0.00001 -0.00056 0.00018
Br24 0.00044 -0.00024 0.00033
Br25 -0.02634 -0.06574 0.00959
Br26 0.00299 0.00325 0.00423
Br27 0.00018 -0.00044 0.00060
Br28 -0.00107 0.00073 0.00026
Br29 0.00129 0.00012 0.00037
Br30 0.00560 -0.00089 -0.00261
Br31 -0.00140 0.00278 0.00045
Br32 0.00112 0.00756 -0.00272
Br33 -0.00059 0.00020 -0.00098
Br34 -0.00043 0.00005 -0.00160
Br35 0.00013 0.00098 0.00025
Br36 0.00130 0.00123 0.00460
Br37 0.00000 -0.00021 0.00035
Br38 0.00097 -0.00046 -0.00079
Br39 0.00028 -0.00100 0.00119
Br40 0.00004 0.00068 0.00433
Br41 0.00533 0.00280 0.00078
Br42 0.00191 0.00021 -0.00038
Y1 -0.00107 -0.00119 -0.00031
Y2 0.00084 -0.00235 -0.00065
Y3 -0.00101 -0.00006 -0.00073
Y4 0.00042 -0.00017 0.00042
Y5 0.01406 0.03626 -0.01377
Y6 0.00032 -0.00035 0.00015
Y7 -0.00020 -0.00175 -0.00312
Y8 0.00096 -0.00051 0.00024
Y9 0.00014 -0.00030 -0.00333
Y10 -0.00013 0.00145 0.00160
Y11 0.00427 0.00719 0.00199
Y12 -0.00257 -0.00041 0.00191
Ag1 0.00030 0.00169 -0.00130
Ag2 -0.00089 -0.00102 0.00004
Au1 -0.00077 0.00033 0.00133
Au2 -0.00112 -0.00027 -0.00050

Br25 moved by -0.00371 -0.01453 0.00002
K1 0.00031 0.00032 0.00003
K2 -0.00028 -0.00041 0.00022
Br1 0.00054 0.00044 0.00076
Br2 0.00057 -0.00150 -0.00026
Br3 -0.00104 0.00060 0.00000
Br4 0.00048 0.00147 -0.00075
Br5 -0.00089 0.00071 -0.00093
Br6 -0.00082 0.00012 -0.00011
Br7 -0.00036 0.00011 -0.00129
Br8 -0.00019 -0.00011 -0.00022
Br9 0.00028 -0.00132 0.00092
Br10 0.00071 -0.00041 0.00039
Br11 0.00035 -0.00078 0.00021
Br12 0.00081 -0.00047 0.00075
Br13 0.00075 -0.00123 0.00032
Br14 -0.00042 0.00023 -0.00002
Br15 0.00011 -0.00061 0.00100
Br16 0.00063 -0.00117 -0.00051
Br17 -0.00068 0.00073 -0.00036
Br18 -0.00047 -0.00096 0.00048
Br19 -0.00035 0.00027 -0.00052
Br20 -0.00096 -0.00031 -0.00010
Br21 0.00355 0.00184 0.00550
Br22 0.00235 -0.00696 -0.00390
Br23 -0.00027 -0.00072 0.00043
Br24 0.00019 -0.00009 0.00015
Br25 0.02834 0.06834 -0.01047
Br26 -0.00143 -0.00439 -0.00300
Br27 0.00064 0.00053 -0.00035
Br28 -0.00010 0.00074 -0.00075
Br29 0.00051 -0.00098 0.00043
Br30 -0.00316 -0.00162 0.00288
Br31 -0.00044 -0.00089 0.00010
Br32 -0.00210 -0.00553 0.00124
Br33 -0.00041 0.00086 -0.00106
Br34 -0.00132 0.00040 -0.00094
Br35 -0.00032 0.00013 -0.00068
Br36 -0.00198 -0.00119 -0.00460
Br37 0.00013 0.00027 0.00041
Br38 -0.00005 -0.00015 0.00033
Br39 -0.00011 -0.00204 0.00089
Br40 0.00142 -0.00154 -0.00370
Br41 -0.00424 -0.00438 -0.00080
Br42 -0.00340 0.00147 0.00014
Y1 -0.00051 0.00155 0.00022
Y2 0.00023 0.00131 -0.00016
Y3 -0.00053 0.00146 -0.00045
Y4 0.00022 0.00071 -0.00010
Y5 -0.01491 -0.03866 0.01414
Y6 0.00153 -0.00147 -0.00084
Y7 -0.00114 -0.00008 0.00448
Y8 0.00057 -0.00159 0.00112
Y9 -0.00060 0.00104 0.00211
Y10 0.00096 -0.00044 0.00034
Y11 -0.00499 -0.00672 -0.00218
Y12 0.00412 0.00048 -0.00078
Ag1 0.00001 0.00143 -0.00097
Ag2 0.00017 0.00139 0.00027
Au1 0.00040 -0.00038 0.00140
Au2 -0.00236 0.00017 -0.00087

Br25 moved by 0.00168 0.00171 0.01481
K1 0.00028 0.00038 -0.00067
K2 -0.00041 -0.00054 0.00035
Br1 0.00054 -0.00024 0.00079
Br2 -0.00029 -0.00101 0.00098
Br3 -0.00095 0.00062 -0.00050
Br4 -0.00018 0.00055 0.00024
Br5 -0.00023 0.00127 -0.00120
Br6 -0.00081 0.00034 -0.00044
Br7 -0.00012 0.00120 -0.00080
Br8 -0.00027 0.00032 0.00054
Br9 0.00080 -0.00021 0.00034
Br10 0.00066 -0.00033 0.00007
Br11 0.00081 -0.00017 0.00120
Br12 0.00074 -0.00007 0.00142
Br13 0.00080 -0.00108 0.00038
Br14 -0.00036 0.00053 -0.00001
Br15 0.00012 -0.00069 0.00119
Br16 0.00080 -0.00052 -0.00003
Br17 -0.00055 0.00056 0.00022
Br18 -0.00045 -0.00088 0.00071
Br19 -0.00019 0.00033 -0.00035
Br20 -0.00107 -0.00027 0.00043
Br21 -0.00006 -0.00606 0.00457
Br22 -0.00170 0.00336 -0.00102
Br23 0.00003 -0.00074 0.00057
Br24 0.00035 -0.00003 0.00094
Br25 -0.02849 0.00571 -0.07229
Br26 0.00246 0.00336 0.00143
Br27 -0.00031 0.00053 0.00096
Br28 -0.00098 0.00085 0.00006
Br29 0.00101 -0.00040 0.00029
Br30 -0.00028 -0.00196 -0.00027
Br31 -0.00065 0.00076 -0.00009
Br32 -0.00047 0.00148 -0.00066
Br33 -0.00050 0.00048 -0.00082
Br34 0.00010 0.00004 -0.00150
Br35 0.00018 0.00104 0.00064
Br36 0.00189 0.00135 0.00706
Br37 0.00010 -0.00005 0.00071
Br38 0.00030 -0.00040 -0.00064
Br39 0.00038 -0.00097 0.00148
Br40 -0.00037 0.00210 0.00543
Br41 0.00261 0.00148 -0.00136
Br42 0.00207 0.00089 -0.00163
Y1 -0.00040 0.00035 -0.00120
Y2 -0.00001 -0.00066 0.00087
Y3 -0.00092 0.00018 -0.00183
Y4 0.00014 0.00052 0.00002
Y5 -0.00265 -0.01491 0.01450
Y6 0.00070 -0.00070 -0.00121
Y7 -0.00009 -0.00274 -0.00127
Y8 0.00160 -0.00134 -0.00082
Y9 0.00076 -0.00091 -0.00419
Y10 0.00033 0.00044 -0.00002
Y11 0.02574 0.00592 0.04357
Y12 -0.00099 -0.00036 0.00331
Ag1 0.00039 0.00158 -0.00174
Ag2 -0.00047 -0.00006 0.00046
Au1 -0.00006 -0.00001 0.00140
Au2 -0.00137 -0.00017 -0.00053

Br25 moved by -0.00168 -0.00171 -0.01481
K1 0.00044 0.00037 0.00070
K2 0.00001 -0.00090 0.00037
Br1 0.00052 0.00025 0.00045
Br2 0.00072 -0.00164 -0.00052
Br3 -0.00083 0.00050 -0.00034
Br4 0.00064 0.00126 -0.00102
Br5 -0.00052 0.00092 -0.00044
Br6 -0.00076 0.00035 0.00016
Br7 -0.00020 0.00037 -0.00103
Br8 -0.00014 -0.00016 -0.00075
Br9 0.00048 -0.00081 0.00114
Br10 0.00028 0.00000 0.00068
Br11 0.00052 -0.00043 0.00029
Br12 0.00086 -0.00046 0.00018
Br13 0.00080 -0.00081 0.00008
Br14 -0.00033 0.00039 -0.00017
Br15 0.00020 -0.00049 0.00068
Br16 0.00056 -0.00082 -0.00052
Br17 -0.00047 0.00043 -0.00077
Br18 -0.00023 0.00148 -0.00166
Br19 -0.00037 0.00035 -0.00075
Br20 -0.00086 -0.00050 -0.00060
Br21 0.00008 0.00699 -0.00484
Br22 0.00027 -0.00288 -0.00030
Br23 -0.00028 -0.00053 0.00004
Br24 0.00028 -0.00030 -0.00047
Br25 0.02748 -0.00665 0.07045
Br26 -0.00087 -0.00449 -0.00012
Br27 0.00115 -0.00049 -0.00074
Br28 -0.00021 0.00061 -0.00054
Br29 0.00080 -0.00045 0.00051
Br30 0.00280 -0.00056 0.00047
Br31 -0.00117 0.00109 0.00064
Br32 -0.00048 0.00072 -0.00086
Br33 -0.00049 0.00058 -0.00122
Br34 -0.00187 0.00042 -0.00103
Br35 -0.00036 0.00009 -0.00105
Br36 -0.00252 -0.00130 -0.00691
Br37 0.00004 0.00011 0.00005
Br38 0.00061 -0.00021 0.00019
Br39 -0.00020 -0.00206 0.00060
Br40 0.00180 -0.00288 -0.00468
Br41 -0.00162 -0.00312 0.00127
Br42 -0.00351 0.00080 0.00137
Y1 -0.00119 -0.00001 0.00110
Y2 0.00108 -0.00040 -0.00167
Y3 -0.00063 0.00120 0.00065
Y4 0.00050 0.00002 0.00032
Y5 0.00293 0.01524 -0.01554
Y6 0.00114 -0.00111 0.00054
Y7 -0.00126 0.00095 0.00258
Y8 -0.00009 -0.00074 0.00218
Y9 -0.00118 0.00164 0.00294
Y10 0.00050 0.00057 0.00197
Y11 -0.02461 -0.00482 -0.04159
Y12 0.00255 0.00038 -0.00221
Ag1 -0.00008 0.00155 -0.00053
Ag2 -0.00025 0.00042 -0.00016
Au1 -0.00033 -0.00003 0.00133
Au2 -0.00208 0.00007 -0.00083

Br26 moved by 0.01500 0.00001 0.00001
K1 0.00061 0.00036 -0.00003
K2 -0.00058 -0.00060 0.00023
Br1 0.00058 0.00000 0.00041
Br2 0.00009 -0.00134 0.00033
Br3 -0.00076 0.00061 -0.00081
Br4 0.00010 0.00099 -0.00033
Br5 -0.00022 0.00109 -0.00075
Br6 -0.00042 0.00040 -0.00045
Br7 -0.00166 -0.00144 -0.00057
Br8 -0.00038 0.00008 -0.00012
Br9 0.00084 -0.00073 0.00092
Br10 0.00067 -0.00021 0.00028
Br11 -0.00098 -0.00119 -0.00058
Br12 0.00060 -0.00025 0.00085
Br13 0.00085 -0.00100 0.00018
Br14 -0.00028 0.00047 -0.00014
Br15 0.00026 -0.00077 0.00104
Br16 0.00252 0.00316 0.00334
Br17 0.00014 -0.00020 0.00134
Br18 -0.00062 0.00036 -0.00043
Br19 -0.00027 0.00031 -0.00070
Br20 -0.00042 -0.00047 -0.00050
Br21 0.00139 0.00118 0.00097
Br22 0.00884 -0.00184 0.00407
Br23 -0.00004 -0.00066 0.00022
Br24 0.00056 -0.00026 -0.00024
Br25 0.00144 0.00182 0.00158
Br26 -0.07647 0.01859 -0.00820
Br27 0.00265 0.00153 -0.00199
Br28 0.00460 -0.00055 -0.00227
Br29 0.00199 0.00015 0.00024
Br30 0.00045 -0.00172 -0.00251
Br31 -0.00103 0.00079 0.00044
Br32 -0.00207 0.00072 -0.00124
Br33 0.00031 0.00091 -0.00050
Br34 0.00004 -0.00056 -0.00136
Br35 -0.00014 0.00065 -0.00030
Br36 -0.00028 0.00016 0.00022
Br37 0.00061 0.00046 0.00037
Br38 0.00076 -0.00037 -0.00016
Br39 0.00003 -0.00145 0.00095
Br40 0.00058 -0.00028 0.00043
Br41 0.00072 -0.00072 -0.00010
Br42 -0.00049 0.00101 -0.00023
Y1 0.00143 0.00008 -0.00060
Y2 -0.00044 -0.00115 -0.00046
Y3 -0.00063 0.00063 -0.00037
Y4 -0.00001 0.00047 0.00050
Y5 0.02021 0.00195 0.02212
Y6 0.00030 -0.00075 0.00029
Y7 0.03926 -0.01710 -0.01622
Y8 -0.00171 -0.00232 0.00195
Y9 0.00004 0.00015 -0.00063
Y10 -0.00087 0.00078 0.00039
Y11 -0.00097 -0.00067 -0.00062
Y12 -0.00016 0.00038 0.00077
Ag1 0.00015 0.00147 -0.00148
Ag2 -0.00040 -0.00222 0.00011
Au1 0.00031 -0.00048 0.00052
Au2 -0.00161 -0.00042 -0.00017

Br26 moved by -0.01500 -0.00001 -0.00001
K1 0.00011 0.00040 0.00005
K2 0.00017 -0.00083 0.00048
Br1 0.00048 0.00002 0.00083
Br2 0.00035 -0.00131 0.00012
Br3 -0.00102 0.00050 -0.00002
Br4 0.00037 0.00082 -0.00045
Br5 -0.00053 0.00109 -0.00089
Br6 -0.00115 0.00029 0.00018
Br7 0.00132 0.00303 -0.00125
Br8 -0.00003 0.00007 -0.00009
Br9 0.00043 -0.00030 0.00056
Br10 0.00027 -0.00012 0.00047
Br11 0.00230 0.00058 0.00206
Br12 0.00100 -0.00029 0.00075
Br13 0.00074 -0.00089 0.00028
Br14 -0.00041 0.00045 -0.00004
Br15 0.00006 -0.00041 0.00083
Br16 -0.00118 -0.00459 -0.00395
Br17 -0.00115 0.00120 -0.00191
Br18 -0.00006 0.00019 -0.00050
Br19 -0.00030 0.00036 -0.00041
Br20 -0.00152 -0.00030 0.00033
Br21 -0.00142 -0.00014 -0.00137
Br22 -0.01003 0.00221 -0.00532
Br23 -0.00021 -0.00062 0.00039
Br24 0.00007 -0.00007 0.00071
Br25 -0.00051 -0.00225 -0.00110
Br26 0.07612 -0.01861 0.01010
Br27 -0.00182 -0.00144 0.00222
Br28 -0.00574 0.00201 0.00177
Br29 -0.00020 -0.00102 0.00056
Br30 0.00206 -0.00081 0.00277
Br31 -0.00079 0.00106 0.00010
Br32 0.00113 0.00144 -0.00029
Br33 -0.00134 0.00015 -0.00156
Br34 -0.00181 0.00104 -0.00117
Br35 -0.00005 0.00047 -0.00012
Br36 -0.00038 -0.00013 -0.00017
Br37 -0.00047 -0.00040 0.00038
Br38 0.00015 -0.00023 -0.00029
Br39 0.00014 -0.00159 0.00112
Br40 0.00088 -0.00057 0.00021
Br41 0.00025 -0.00094 0.00002
Br42 -0.00096 0.00069 -0.00001
Y1 -0.00303 0.00029 0.00049
Y2 0.00151 0.00011 -0.00035
Y3 -0.00091 0.00076 -0.00080
Y4 0.00066 0.00008 -0.00017
Y5 -0.01986 -0.00145 -0.02221
Y6 0.00155 -0.00107 -0.00097
Y7 -0.03888 0.01417 0.01623
Y8 0.00324 0.00021 -0.00058
Y9 -0.00049 0.00058 -0.00060
Y10 0.00170 0.00022 0.00157
Y11 0.00019 0.00122 0.00027
Y12 0.00174 -0.00035 0.00034
Ag1 0.00016 0.00166 -0.00078
Ag2 -0.00034 0.00260 0.00020
Au1 -0.00069 0.00045 0.00219
Au2 -0.00186 0.00033 -0.00120

Br26 moved by 0.00371 0.01453 -0.00002
K1 0.00032 0.00016 0.00004
K2 -0.00039 -0.00112 0.00053
Br1 0.00052 -0.00007 0.00075
Br2 0.00018 -0.00120 0.00030
Br3 -0.00090 0.00040 -0.00036
Br4 0.00020 0.00088 -0.00028
Br5 -0.00026 0.00136 -0.00087
Br6 -0.00065 0.00042 -0.00031
Br7 -0.00233 0.00549 0.00129
Br8 -0.00028 0.00036 0.00039
Br9 0.00068 -0.00029 0.00060
Br10 0.00050 -0.00017 0.00032
Br11 0.00050 0.00000 0.00178
Br12 0.00081 -0.00005 0.00126
Br13 0.00074 -0.00099 0.00031
Br14 -0.00040 0.00050 -0.00002
Br15 0.00022 -0.00036 0.00087
Br16 0.00391 0.00313 0.00361
Br17 -0.00105 0.00092 -0.00147
Br18 -0.00011 0.00087 -0.00056
Br19 -0.00029 0.00026 -0.00048
Br20 -0.00082 -0.00054 0.00000
Br21 0.00159 0.00159 0.00139
Br22 -0.00009 -0.00217 -0.00136
Br23 -0.00015 -0.00077 0.00042
Br24 0.00033 -0.00023 0.00026
Br25 0.00411 0.00330 0.00374
Br26 0.00011 -0.02361 -0.01676
Br27 0.00198 -0.00090 -0.00088
Br28 -0.00163 0.00122 0.00019
Br29 0.00157 -0.00030 0.00026
Br30 0.00021 -0.00118 0.00274
Br31 -0.00097 0.00074 0.00024
Br32 -0.00192 0.00053 -0.00256
Br33 -0.00050 0.00050 -0.00109
Br34 -0.00145 0.00106 -0.00127
Br35 -0.00001 0.00074 -0.00010
Br36 -0.00011 0.00033 0.00066
Br37 0.00008 0.00001 0.00034
Br38 0.00026 -0.00014 -0.00038
Br39 0.00019 -0.00133 0.00115
Br40 0.00063 -0.00018 0.00075
Br41 0.00085 -0.00030 -0.00017
Br42 -0.00038 0.00102 -0.00026
Y1 -0.00118 -0.00116 -0.00173
Y2 0.00020 -0.00105 -0.00015
Y3 -0.00077 0.00041 -0.00112
Y4 0.00029 0.00050 0.00012
Y5 0.00362 0.00412 0.00561
Y6 0.00095 -0.00075 -0.00074
Y7 -0.00697 0.00597 0.00575
Y8 0.00027 0.00001 0.00080
Y9 -0.00019 0.00000 -0.00118
Y10 0.00060 0.00031 0.00124
Y11 -0.00199 -0.00107 -0.00188
Y12 0.00082 -0.00070 0.00088
Ag1 0.00017 0.00158 -0.00107
Ag2 -0.00039 0.00099 -0.00011
Au1 0.00075 0.00025 -0.00062
Au2 -0.00197 0.00068 -0.00076

Br26 moved by -0.00371 -0.01453 0.00002
K1 0.00039 0.00060 -0.00002
K2 -0.00001 -0.00031 0.00019
Br1 0.00054 0.00008 0.00049
Br2 0.00025 -0.00146 0.00016
Br3 -0.00088 0.00071 -0.00046
Br4 0.00026 0.00094 -0.00050
Br5 -0.00049 0.00083 -0.00077
Br6 -0.00092 0.00027 0.00004
Br7 0.00209 -0.00405 -0.00318
Br8 -0.00014 -0.00021 -0.00061
Br9 0.00060 -0.00074 0.00088
Br10 0.00044 -0.00017 0.00043
Br11 0.00085 -0.00060 -0.00030
Br12 0.00078 -0.00049 0.00035
Br13 0.00085 -0.00090 0.00016
Br14 -0.00028 0.00043 -0.00016
Br15 0.00011 -0.00082 0.00100
Br16 -0.00266 -0.00459 -0.00429
Br17 0.00003 0.00007 0.00091
Br18 -0.00058 -0.00032 -0.00037
Br19 -0.00027 0.00041 -0.00063
Br20 -0.00112 -0.00023 -0.00017
Br21 -0.00161 -0.00054 -0.00177
Br22 -0.00139 0.00261 -0.00004
Br23 -0.00010 -0.00051 0.00019
Br24 0.00030 -0.00010 0.00022
Br25 -0.00307 -0.00364 -0.00318
Br26 0.00178 0.02269 0.01806
Br27 -0.00114 0.00096 0.00113
Br28 0.00040 0.00025 -0.00066
Br29 0.00023 -0.00056 0.00053
Br30 0.00228 -0.00136 -0.00249
Br31 -0.00085 0.00113 0.00030
Br32 0.00099 0.00161 0.00109
Br33 -0.00050 0.00055 -0.00096
Br34 -0.00033 -0.00057 -0.00127
Br35 -0.00018 0.00038 -0.00032
Br36 -0.00055 -0.00030 -0.00060
Br37 0.00006 0.00004 0.00041
Br38 0.00065 -0.00047 -0.00007
Br39 -0.00002 -0.00171 0.00093
Br40 0.00082 -0.00066 -0.00010
Br41 0.00013 -0.00136 0.00009
Br42 -0.00106 0.00068 0.00002
Y1 -0.00041 0.00150 0.00164
Y2 0.00087 0.00000 -0.00065
Y3 -0.00078 0.00099 -0.00005
Y4 0.00035 0.00004 0.00021
Y5 -0.00340 -0.00380 -0.00645
Y6 0.00090 -0.00107 0.00005
Y7 0.00555 -0.00764 -0.00440
Y8 0.00127 -0.00209 0.00056
Y9 -0.00026 0.00073 -0.00006
Y10 0.00022 0.00071 0.00071
Y11 0.00118 0.00161 0.00150
Y12 0.00074 0.00072 0.00023
Ag1 0.00014 0.00154 -0.00120
Ag2 -0.00037 -0.00073 0.00048
Au1 -0.00116 -0.00028 0.00339
Au2 -0.00150 -0.00078 -0.00062

Br26 moved by 0.00168 0.00171 0.01481
K1 0.00033 0.00065 -0.00035
K2 -0.00024 -0.00109 0.00100
Br1 0.00051 0.00015 0.00129
Br2 -0.00003 -0.00133 0.00076
Br3 -0.00127 0.00057 0.00039
Br4 0.00002 0.00075 0.00020
Br5 -0.00047 0.00121 -0.00115
Br6 -0.00113 0.00028 0.00026
Br7 -0.00007 0.00382 -0.00157
Br8 -0.00026 0.00062 0.00070
Br9 0.00050 -0.00049 0.00022
Br10 0.00071 -0.00026 0.00065
Br11 0.00091 0.00263 0.00387
Br12 0.00085 0.00008 0.00157
Br13 0.00050 -0.00109 0.00064
Br14 -0.00063 0.00034 0.00027
Br15 0.00018 -0.00062 0.00082
Br16 0.00287 0.00242 0.00099
Br17 0.00115 -0.00120 0.00267
Br18 -0.00007 0.00093 -0.00079
Br19 -0.00016 0.00037 0.00003
Br20 -0.00129 -0.00019 0.00097
Br21 0.00538 0.00333 0.00532
Br22 0.00398 -0.00211 -0.00485
Br23 -0.00004 -0.00076 0.00099
Br24 0.00005 0.00009 0.00126
Br25 0.00310 0.00353 0.00092
Br26 -0.01555 -0.01742 -0.07291
Br27 -0.00253 -0.00124 0.00204
Br28 -0.00522 0.00208 0.00186
Br29 0.00029 -0.00086 0.00036
Br30 -0.00116 0.00103 0.00536
Br31 -0.00086 0.00060 -0.00027
Br32 -0.00031 -0.00191 0.00157
Br33 -0.00080 0.00028 -0.00129
Br34 -0.00087 0.00012 -0.00202
Br35 0.00005 0.00057 0.00035
Br36 -0.00011 0.00057 0.00095
Br37 -0.00016 -0.00037 0.00050
Br38 0.00040 -0.00046 -0.00104
Br39 0.00029 -0.00150 0.00167
Br40 0.00068 0.00000 0.00106
Br41 0.00111 -0.00029 -0.00044
Br42 -0.00022 0.00124 -0.00050
Y1 -0.00162 -0.00302 -0.00057
Y2 0.00081 0.00033 0.00023
Y3 -0.00075 0.00059 -0.00242
Y4 0.00052 0.00048 -0.00138
Y5 0.01845 0.00584 0.03965
Y6 0.00167 -0.00155 -0.00295
Y7 -0.00668 0.00330 0.01161
Y8 0.00294 -0.00029 -0.00118
Y9 0.00004 0.00019 -0.00249
Y10 -0.00004 0.00148 0.00235
Y11 -0.00232 -0.00285 -0.00081
Y12 0.00041 -0.00048 0.00241
Ag1 0.00013 0.00153 -0.00216
Ag2 -0.00092 -0.00042 0.00184
Au1 -0.00089 -0.00068 0.00282
Au2 -0.00216 0.00048 -0.00123

Br26 moved by -0.00168 -0.00171 -0.01481
K1 0.00039 0.00010 0.00037
K2 -0.00017 -0.00035 -0.00028
Br1 0.00055 -0.00014 -0.00004
Br2 0.00047 -0.00132 -0.00030
Br3 -0.00051 0.00054 -0.00121
Br4 0.00044 0.00107 -0.00097
Br5 -0.00029 0.00098 -0.00050
Br6 -0.00044 0.00041 -0.00054
Br7 -0.00027 -0.00221 -0.00023
Br8 -0.00015 -0.00047 -0.00090
Br9 0.00078 -0.00054 0.00126
Br10 0.00023 -0.00008 0.00010
Br11 0.00045 -0.00331 -0.00247
Br12 0.00075 -0.00062 0.00004
Br13 0.00109 -0.00080 -0.00017
Br14 -0.00006 0.00059 -0.00044
Br15 0.00014 -0.00057 0.00105
Br16 -0.00155 -0.00380 -0.00152
Br17 -0.00220 0.00224 -0.00331
Br18 -0.00062 -0.00038 -0.00013
Br19 -0.00040 0.00031 -0.00114
Br20 -0.00065 -0.00058 -0.00114
Br21 -0.00529 -0.00223 -0.00557
Br22 -0.00541 0.00253 0.00343
Br23 -0.00021 -0.00052 -0.00037
Br24 0.00058 -0.00042 -0.00078
Br25 -0.00213 -0.00392 -0.00046
Br26 0.01527 0.01608 0.07152
Br27 0.00337 0.00132 -0.00178
Br28 0.00402 -0.00062 -0.00235
Br29 0.00152 0.00000 0.00043
Br30 0.00360 -0.00348 -0.00498
Br31 -0.00097 0.00124 0.00081
Br32 -0.00065 0.00399 -0.00303
Br33 -0.00019 0.00077 -0.00075
Br34 -0.00089 0.00032 -0.00052
Br35 -0.00023 0.00055 -0.00077
Br36 -0.00055 -0.00053 -0.00089
Br37 0.00030 0.00042 0.00026
Br38 0.00051 -0.00015 0.00058
Br39 -0.00012 -0.00154 0.00041
Br40 0.00077 -0.00083 -0.00041
Br41 -0.00012 -0.00136 0.00035
Br42 -0.00122 0.00047 0.00025
Y1 0.00005 0.00338 0.00043
Y2 0.00025 -0.00139 -0.00102
Y3 -0.00079 0.00080 0.00123
Y4 0.00012 0.00007 0.00171
Y5 -0.01661 -0.00498 -0.03783
Y6 0.00018 -0.00027 0.00225
Y7 0.00575 -0.00528 -0.01034
Y8 -0.00142 -0.00181 0.00253
Y9 -0.00049 0.00054 0.00124
Y10 0.00085 -0.00045 -0.00041
Y11 0.00150 0.00334 0.00046
Y12 0.00114 0.00049 -0.00128
Ag1 0.00018 0.00160 -0.00012
Ag2 0.00019 0.00075 -0.00153
Au1 0.00049 0.00061 -0.00007
Au2 -0.00132 -0.00057 -0.00014

Br27 moved by 0.01500 0.00001 0.00001
K1 -0.00022 0.00101 -0.00056
K2 -0.00060 -0.00059 0.00016
Br1 0.00060 0.00014 0.00003
Br2 0.00042 -0.00130 0.00019
Br3 -0.00056 0.00035 -0.00100
Br4 0.00028 0.00094 -0.00046
Br5 -0.00036 0.00114 -0.00084
Br6 -0.00073 0.00027 -0.00040
Br7 0.00176 0.00399 -0.00150
Br8 -0.00048 0.00053 0.00035
Br9 0.00062 -0.00045 0.00074
Br10 0.00037 -0.00022 0.00009
Br11 0.00351 0.00457 0.00235
Br12 0.00106 -0.00007 0.00130
Br13 0.00062 -0.00095 0.00030
Br14 -0.00050 0.00055 -0.00008
Br15 0.00061 -0.00020 0.00097
Br16 0.00142 -0.00081 -0.00011
Br17 0.00162 0.00016 -0.00010
Br18 0.00007 0.00037 -0.00040
Br19 -0.00055 -0.00008 -0.00090
Br20 0.00410 -0.00340 -0.00468
Br21 -0.00023 0.00041 -0.00062
Br22 -0.00171 0.00003 -0.00199
Br23 -0.00036 -0.00095 -0.00022
Br24 0.00006 -0.00131 -0.00311
Br25 0.00021 -0.00039 -0.00045
Br26 0.00304 0.00048 -0.00269
Br27 -0.05424 0.00453 0.02181
Br28 -0.00275 -0.00385 0.00167
Br29 0.00106 -0.00044 0.00033
Br30 0.00149 -0.00138 -0.00023
Br31 -0.00072 0.00087 0.00017
Br32 -0.00039 0.00116 -0.00106
Br33 0.00626 0.00152 0.00181
Br34 -0.00065 0.00052 -0.00082
Br35 -0.00015 0.00046 -0.00002
Br36 -0.00049 -0.00002 -0.00030
Br37 0.00474 0.00328 -0.00140
Br38 0.00034 0.00013 0.00019
Br39 0.00010 -0.00150 0.00103
Br40 0.00073 -0.00051 0.00006
Br41 0.00033 -0.00075 -0.00006
Br42 -0.00092 0.00090 -0.00008
Y1 -0.00219 -0.00159 -0.00076
Y2 0.00035 -0.00055 -0.00002
Y3 -0.00053 0.00050 -0.00092
Y4 0.00077 0.00062 0.00084
Y5 0.00020 0.00045 0.00212
Y6 0.00069 0.00009 0.00263
Y7 0.00778 0.00595 -0.00498
Y8 0.02875 -0.01440 -0.00917
Y9 -0.00034 0.00031 -0.00033
Y10 -0.00214 -0.00197 0.00010
Y11 0.00029 0.00052 0.00073
Y12 0.00095 -0.00029 0.00028
Ag1 -0.00048 0.00133 -0.00115
Ag2 -0.00098 0.00001 0.00027
Au1 -0.00028 0.00003 0.00139
Au2 -0.00165 -0.00016 -0.00052

Br27 moved by -0.01500 -0.00001 -0.00001
K1 0.00093 -0.00025 0.00058
K2 0.00020 -0.00084 0.00056
Br1 0.00046 -0.00012 0.00121
Br2 0.00002 -0.00135 0.00027
Br3 -0.00121 0.00077 0.00017
Br4 0.00019 0.00088 -0.00032
Br5 -0.00040 0.00105 -0.00080
Br6 -0.00084 0.00042 0.00013
Br7 -0.00207 -0.00237 -0.00035
Br8 0.00007 -0.00037 -0.00056
Br9 0.00066 -0.00058 0.00074
Br10 0.00057 -0.00011 0.00066
Br11 -0.00219 -0.00523 -0.00087
Br12 0.00054 -0.00046 0.00031
Br13 0.00097 -0.00094 0.00017
Br14 -0.00019 0.00038 -0.00010
Br15 -0.00029 -0.00097 0.00090
Br16 -0.00006 -0.00054 -0.00043
Br17 -0.00267 0.00084 -0.00046
Br18 -0.00075 0.00018 -0.00052
Br19 -0.00002 0.00076 -0.00021
Br20 -0.00596 0.00260 0.00446
Br21 0.00024 0.00064 0.00026
Br22 0.00029 0.00041 0.00058
Br23 0.00011 -0.00033 0.00083
Br24 0.00053 0.00098 0.00358
Br25 0.00074 -0.00004 0.00092
Br26 -0.00144 -0.00158 0.00404
Br27 0.05306 -0.00325 -0.02064
Br28 0.00152 0.00530 -0.00215
Br29 0.00074 -0.00042 0.00047
Br30 0.00100 -0.00115 0.00047
Br31 -0.00111 0.00098 0.00037
Br32 -0.00057 0.00098 -0.00045
Br33 -0.00708 -0.00048 -0.00379
Br34 -0.00112 -0.00006 -0.00172
Br35 -0.00004 0.00065 -0.00040
Br36 -0.00017 0.00005 0.00035
Br37 -0.00451 -0.00317 0.00210
Br38 0.00057 -0.00073 -0.00065
Br39 0.00007 -0.00154 0.00105
Br40 0.00073 -0.00033 0.00058
Br41 0.00065 -0.00091 -0.00003
Br42 -0.00053 0.00080 -0.00017
Y1 0.00060 0.00194 0.00064
Y2 0.00072 -0.00051 -0.00078
Y3 -0.00102 0.00090 -0.00025
Y4 -0.00012 -0.00007 -0.00051
Y5 0.00006 -0.00004 -0.00296
Y6 0.00117 -0.00190 -0.00329
Y7 -0.00904 -0.00793 0.00639
Y8 -0.02549 0.01129 0.00957
Y9 -0.00012 0.00042 -0.00091
Y10 0.00298 0.00296 0.00183
Y11 -0.00109 0.00001 -0.00109
Y12 0.00062 0.00030 0.00084
Ag1 0.00078 0.00179 -0.00111
Ag2 0.00026 0.00036 0.00004
Au1 -0.00011 -0.00007 0.00134
Au2 -0.00182 0.00006 -0.00086

Br27 moved by 0.00371 0.01453 -0.00002
K1 0.00152 -0.00107 0.00052
K2 0.00003 -0.00132 0.00038
Br1 0.00042 -0.00032 0.00041
Br2 0.00018 -0.00125 0.00003
Br3 -0.00081 0.00047 -0.00054
Br4 0.00013 0.00069 -0.00055
Br5 -0.00026 0.00131 -0.00081
Br6 -0.00078 0.00035 -0.00035
Br7 0.00277 0.00702 -0.00186
Br8 -0.00035 0.00066 0.00054
Br9 0.00065 -0.00013 0.00056
Br10 0.00040 -0.00016 0.00015
Br11 0.00488 0.00488 0.00324
Br12 0.00096 0.00032 0.00137
Br13 0.00086 -0.00067 0.00016
Br14 -0.00023 0.00075 -0.00019
Br15 0.00034 0.00016 0.00097
Br16 0.00109 -0.00045 -0.00021
Br17 -0.00065 0.00049 -0.00014
Br18 0.00034 0.00230 -0.00051
Br19 -0.00027 0.00019 -0.00053
Br20 -0.00058 -0.00044 -0.00024
Br21 -0.00017 0.00016 -0.00045
Br22 -0.00115 -0.00035 -0.00405
Br23 -0.00015 -0.00070 0.00018
Br24 0.00004 -0.00057 0.00069
Br25 0.00040 -0.00074 0.00063
Br26 0.00280 -0.00157 -0.00145
Br27 -0.00858 -0.07862 0.02006
Br28 -0.00563 0.00558 0.00060
Br29 0.00095 -0.00040 0.00032
Br30 0.00142 -0.00149 -0.00008
Br31 -0.00077 0.00102 0.00014
Br32 -0.00035 0.00096 -0.00094
Br33 0.00120 -0.00037 -0.00030
Br34 -0.00071 0.00042 -0.00083
Br35 -0.00014 0.00185 -0.00175
Br36 -0.00032 -0.00009 -0.00026
Br37 0.00424 0.00069 -0.00109
Br38 0.00074 0.00018 0.00056
Br39 0.00006 -0.00118 0.00076
Br40 0.00068 -0.00046 0.00005
Br41 0.00044 -0.00057 -0.00006
Br42 -0.00072 0.00084 -0.00009
Y1 -0.00292 -0.00362 -0.00103
Y2 0.00057 -0.00075 0.00017
Y3 -0.00116 -0.00114 -0.00077
Y4 0.00030 0.00009 0.00050
Y5 -0.00027 0.00191 0.00108
Y6 0.00070 -0.00032 -0.00010
Y7 0.01286 0.04967 -0.01984
Y8 -0.01116 0.01448 0.00474
Y9 0.00035 0.00063 0.00062
Y10 -0.00103 -0.00087 -0.00054
Y11 -0.00050 0.00040 -0.00011
Y12 0.00053 -0.00081 -0.00028
Ag1 -0.00001 0.00180 -0.00079
Ag2 -0.00123 0.00014 0.00055
Au1 -0.00021 0.00005 0.00139
Au2 -0.00172 -0.00001 -0.00064

Br27 moved by -0.00371 -0.01453 0.00002
K1 -0.00079 0.00183 -0.00049
K2 -0.00043 -0.00011 0.00034
Br1 0.00064 0.00033 0.00084
Br2 0.00025 -0.00141 0.00043
Br3 -0.00098 0.00065 -0.00028
Br4 0.00034 0.00112 -0.00023
Br5 -0.00049 0.00088 -0.00083
Br6 -0.00079 0.00034 0.00009
Br7 -0.00314 -0.00555 0.00002
Br8 -0.00006 -0.00051 -0.00076
Br9 0.00063 -0.00090 0.00092
Br10 0.00054 -0.00017 0.00061
Br11 -0.00364 -0.00558 -0.00182
Br12 0.00063 -0.00086 0.00023
Br13 0.00074 -0.00122 0.00030
Br14 -0.00045 0.00018 0.00000
Br15 -0.00001 -0.00135 0.00090
Br16 0.00027 -0.00089 -0.00033
Br17 -0.00036 0.00049 -0.00041
Br18 -0.00103 -0.00172 -0.00041
Br19 -0.00029 0.00049 -0.00057
Br20 -0.00142 -0.00029 0.00012
Br21 0.00017 0.00089 0.00010
Br22 -0.00026 0.00080 0.00268
Br23 -0.00010 -0.00057 0.00044
Br24 0.00056 0.00027 -0.00016
Br25 0.00055 0.00031 -0.00014
Br26 -0.00119 0.00052 0.00276
Br27 0.01046 0.08172 -0.02148
Br28 0.00455 -0.00421 -0.00110
Br29 0.00085 -0.00046 0.00048
Br30 0.00107 -0.00104 0.00032
Br31 -0.00106 0.00083 0.00041
Br32 -0.00062 0.00117 -0.00056
Br33 -0.00226 0.00140 -0.00177
Br34 -0.00106 0.00003 -0.00171
Br35 -0.00005 -0.00071 0.00130
Br36 -0.00033 0.00012 0.00032
Br37 -0.00403 -0.00065 0.00180
Br38 0.00020 -0.00079 -0.00101
Br39 0.00011 -0.00186 0.00131
Br40 0.00077 -0.00038 0.00059
Br41 0.00054 -0.00109 -0.00002
Br42 -0.00072 0.00086 -0.00015
Y1 0.00136 0.00396 0.00096
Y2 0.00050 -0.00031 -0.00098
Y3 -0.00038 0.00253 -0.00039
Y4 0.00033 0.00045 -0.00018
Y5 0.00057 -0.00150 -0.00194
Y6 0.00117 -0.00151 -0.00064
Y7 -0.01531 -0.05449 0.02290
Y8 0.01279 -0.01644 -0.00340
Y9 -0.00079 0.00011 -0.00185
Y10 0.00185 0.00192 0.00249
Y11 -0.00031 0.00013 -0.00026
Y12 0.00102 0.00084 0.00139
Ag1 0.00032 0.00134 -0.00148
Ag2 0.00053 0.00022 -0.00024
Au1 -0.00018 -0.00009 0.00133
Au2 -0.00175 -0.00008 -0.00074

Br27 moved by 0.00168 0.00171 0.01481
K1 0.00033 0.00041 0.00033
K2 -0.00016 -0.00070 0.00053
Br1 0.00036 -0.00015 0.00100
Br2 0.00018 -0.00137 0.00028
Br3 -0.00130 0.00083 0.00012
Br4 0.00021 0.00078 -0.00037
Br5 -0.00036 0.00106 -0.00073
Br6 -0.00083 0.00043 0.00021
Br7 -0.00144 -0.00188 -0.00032
Br8 -0.00015 -0.00006 -0.00037
Br9 0.00069 -0.00061 0.00081
Br10 0.00060 -0.00011 0.00078
Br11 0.00176 0.00196 -0.00049
Br12 0.00075 -0.00030 0.00057
Br13 0.00076 -0.00095 0.00030
Br14 -0.00038 0.00041 0.00000
Br15 0.00007 -0.00068 0.00074
Br16 0.00058 -0.00076 -0.00070
Br17 -0.00056 0.00048 -0.00072
Br18 -0.00036 0.00031 -0.00068
Br19 -0.00015 0.00073 -0.00032
Br20 -0.00274 0.00076 0.00181
Br21 0.00018 0.00072 0.00025
Br22 -0.00114 -0.00142 0.00314
Br23 0.00000 -0.00033 0.00085
Br24 -0.00246 0.00227 0.00510
Br25 0.00063 0.00015 0.00102
Br26 -0.00086 -0.00107 0.00233
Br27 0.01574 0.00668 -0.02475
Br28 0.00051 0.00130 -0.00258
Br29 0.00084 -0.00047 0.00047
Br30 0.00094 -0.00114 0.00042
Br31 -0.00099 0.00091 0.00031
Br32 -0.00074 0.00099 -0.00050
Br33 0.00147 0.00024 -0.00210
Br34 -0.00096 0.00016 -0.00154
Br35 -0.00008 -0.00028 0.00091
Br36 -0.00021 0.00012 0.00048
Br37 -0.00229 -0.00136 0.00053
Br38 0.00057 -0.00043 -0.00047
Br39 0.00015 -0.00162 0.00125
Br40 0.00072 -0.00030 0.00073
Br41 0.00053 -0.00088 0.00002
Br42 -0.00070 0.00092 -0.00011
Y1 -0.00055 0.00010 0.00159
Y2 0.00051 -0.00038 -0.00094
Y3 -0.00068 0.00111 -0.00063
Y4 0.00014 -0.00012 -0.00068
Y5 0.00144 -0.00064 -0.00270
Y6 0.00249 -0.00204 -0.00241
Y7 -0.00443 -0.00974 0.00911
Y8 -0.00748 0.00307 0.00802
Y9 -0.00044 0.00047 -0.00147
Y10 0.00094 0.00047 0.00271
Y11 -0.00077 -0.00015 -0.00126
Y12 0.00070 0.00012 0.00062
Ag1 0.00035 0.00169 -0.00109
Ag2 0.00008 0.00033 0.00016
Au1 -0.00018 -0.00012 0.00132
Au2 -0.00181 0.00005 -0.00087

Br27 moved by -0.00168 -0.00171 -0.01481
K1 0.00039 0.00034 -0.00030
K2 -0.00024 -0.00074 0.00019
Br1 0.00071 0.00017 0.00025
Br2 0.00025 -0.00129 0.00018
Br3 -0.00047 0.00029 -0.00095
Br4 0.00026 0.00104 -0.00041
Br5 -0.00039 0.00113 -0.00091
Br6 -0.00074 0.00026 -0.00048
Br7 0.00112 0.00348 -0.00152
Br8 -0.00026 0.00021 0.00016
Br9 0.00058 -0.00042 0.00067
Br10 0.00034 -0.00022 -0.00003
Br11 -0.00045 -0.00259 0.00197
Br12 0.00085 -0.00023 0.00104
Br13 0.00083 -0.00094 0.00016
Br14 -0.00031 0.00052 -0.00018
Br15 0.00025 -0.00050 0.00113
Br16 0.00078 -0.00058 0.00016
Br17 -0.00046 0.00051 0.00017
Br18 -0.00032 0.00025 -0.00025
Br19 -0.00041 -0.00006 -0.00079
Br20 0.00079 -0.00152 -0.00197
Br21 -0.00018 0.00033 -0.00061
Br22 -0.00030 0.00179 -0.00444
Br23 -0.00025 -0.00095 -0.00024
Br24 0.00316 -0.00268 -0.00475
Br25 0.00031 -0.00057 -0.00052
Br26 0.00246 -0.00001 -0.00102
Br27 -0.01505 -0.00657 0.02513
Br28 -0.00171 0.00020 0.00209
Br29 0.00097 -0.00038 0.00032
Br30 0.00155 -0.00139 -0.00018
Br31 -0.00083 0.00094 0.00023
Br32 -0.00022 0.00115 -0.00100
Br33 -0.00245 0.00081 0.00005
Br34 -0.00080 0.00029 -0.00100
Br35 -0.00011 0.00143 -0.00137
Br36 -0.00044 -0.00008 -0.00042
Br37 0.00245 0.00142 0.00022
Br38 0.00034 -0.00017 0.00002
Br39 0.00003 -0.00143 0.00083
Br40 0.00073 -0.00054 -0.00008
Br41 0.00045 -0.00078 -0.00011
Br42 -0.00074 0.00079 -0.00014
Y1 -0.00104 0.00023 -0.00169
Y2 0.00056 -0.00068 0.00014
Y3 -0.00087 0.00028 -0.00054
Y4 0.00051 0.00067 0.00100
Y5 -0.00114 0.00104 0.00185
Y6 -0.00066 0.00024 0.00172
Y7 0.00306 0.00795 -0.00791
Y8 0.00915 -0.00517 -0.00659
Y9 -0.00001 0.00026 0.00023
Y10 -0.00012 0.00054 -0.00076
Y11 -0.00004 0.00067 0.00089
Y12 0.00086 -0.00010 0.00050
Ag1 -0.00004 0.00143 -0.00118
Ag2 -0.00080 0.00003 0.00016
Au1 -0.00020 0.00007 0.00141
Au2 -0.00166 -0.00015 -0.00050

Br28 moved by 0.01500 0.00001 0.00001
K1 -0.00007 0.00052 -0.00016
K2 -0.00082 0.00003 -0.00026
Br1 0.00050 0.00017 0.00002
Br2 0.00041 -0.00136 0.00011
Br3 -0.00064 0.00044 -0.00086
Br4 0.00035 0.00086 -0.00047
Br5 -0.00033 0.00111 -0.00079
Br6 -0.00073 0.00028 -0.00042
Br7 0.00461 0.00357 -0.00294
Br8 -0.00034 0.00048 0.00027
Br9 0.00059 -0.00065 0.00099
Br10 0.00032 -0.00018 0.00008
Br11 0.00728 0.00092 0.00360
Br12 0.00105 0.00000 0.00122
Br13 0.00059 -0.00088 0.00027
Br14 -0.00049 0.00053 -0.00011
Br15 0.00056 -0.00061 0.00104
Br16 0.00323 -0.00111 0.00000
Br17 0.00023 0.00034 -0.00014
Br18 0.00015 0.00063 -0.00043
Br19 -0.00059 0.00016 -0.00125
Br20 0.00164 0.00058 -0.00366
Br21 -0.00027 0.00022 -0.00069
Br22 -0.00105 -0.00089 -0.00406
Br23 -0.00033 -0.00075 -0.00015
Br24 -0.00062 -0.00034 -0.00099
Br25 0.00022 -0.00065 -0.00007
Br26 0.00594 -0.00289 -0.00431
Br27 -0.00170 -0.00466 0.00203
Br28 -0.05746 0.00982 0.02112
Br29 0.00108 -0.00041 0.00029
Br30 0.00159 -0.00148 -0.00041
Br31 -0.00061 0.00093 0.00024
Br32 -0.00030 0.00111 -0.00106
Br33 0.00226 0.00534 0.00050
Br34 -0.00066 0.00046 -0.00075
Br35 -0.00013 0.00061 -0.00022
Br36 -0.00043 -0.00004 -0.00026
Br37 0.00185 0.00352 -0.00003
Br38 0.00017 0.00013 0.00024
Br39 0.00009 -0.00149 0.00099
Br40 0.00074 -0.00051 0.00009
Br41 0.00029 -0.00074 -0.00001
Br42 -0.00090 0.00081 -0.00003
Y1 -0.00327 -0.00235 -0.00065
Y2 0.00030 -0.00064 -0.00022
Y3 -0.00060 0.00043 -0.00075
Y4 0.00101 0.00052 0.00112
Y5 -0.00006 0.00123 0.00247
Y6 0.00108 -0.00060 0.00222
Y7 0.03001 -0.01655 -0.00946
Y8 0.00838 0.00293 -0.00382
Y9 -0.00039 0.00039 -0.00019
Y10 -0.00100 -0.00114 0.00015
Y11 0.00007 0.00062 0.00045
Y12 0.00109 -0.00011 0.00008
Ag1 -0.00028 0.00132 -0.00095
Ag2 -0.00165 0.00018 0.00012
Au1 -0.00032 0.00004 0.00140
Au2 -0.00165 -0.00017 -0.00051

Br28 moved by -0.01500 -0.00001 -0.00001
K1 0.00078 0.00024 0.00019
K2 0.00043 -0.00147 0.00098
Br1 0.00055 -0.00015 0.00122
Br2 0.00002 -0.00129 0.00035
Br3 -0.00114 0.00067 0.00004
Br4 0.00012 0.00096 -0.00031
Br5 -0.00042 0.00108 -0.00085
Br6 -0.00085 0.00041 0.00015
Br7 -0.00502 -0.00205 0.00116
Br8 -0.00007 -0.00034 -0.00048
Br9 0.00069 -0.00038 0.00048
Br10 0.00062 -0.00015 0.00068
Br11 -0.00611 -0.00152 -0.00218
Br12 0.00055 -0.00054 0.00038
Br13 0.00100 -0.00101 0.00020
Br14 -0.00020 0.00039 -0.00007
Br15 -0.00024 -0.00057 0.00083
Br16 -0.00182 -0.00024 -0.00054
Br17 -0.00125 0.00065 -0.00041
Br18 -0.00083 -0.00008 -0.00050
Br19 0.00002 0.00052 0.00015
Br20 -0.00354 -0.00131 0.00343
Br21 0.00027 0.00083 0.00034
Br22 -0.00034 0.00132 0.00268
Br23 0.00008 -0.00053 0.00076
Br24 0.00123 0.00000 0.00150
Br25 0.00073 0.00022 0.00055
Br26 -0.00440 0.00186 0.00567
Br27 0.00257 0.00474 -0.00179
Br28 0.05841 -0.00973 -0.02258
Br29 0.00072 -0.00045 0.00050
Br30 0.00090 -0.00105 0.00065
Br31 -0.00122 0.00093 0.00031
Br32 -0.00066 0.00102 -0.00043
Br33 -0.00325 -0.00424 -0.00254
Br34 -0.00110 -0.00001 -0.00180
Br35 -0.00006 0.00051 -0.00020
Br36 -0.00022 0.00007 0.00032
Br37 -0.00172 -0.00351 0.00078
Br38 0.00074 -0.00074 -0.00070
Br39 0.00008 -0.00156 0.00109
Br40 0.00072 -0.00032 0.00056
Br41 0.00069 -0.00091 -0.00007
Br42 -0.00054 0.00090 -0.00021
Y1 0.00168 0.00274 0.00056
Y2 0.00078 -0.00041 -0.00059
Y3 -0.00095 0.00097 -0.00043
Y4 -0.00037 0.00002 -0.00080
Y5 0.00033 -0.00083 -0.00335
Y6 0.00080 -0.00121 -0.00291
Y7 -0.03328 0.01591 0.01182
Y8 -0.00691 -0.00486 0.00511
Y9 -0.00006 0.00034 -0.00105
Y10 0.00184 0.00216 0.00182
Y11 -0.00088 -0.00010 -0.00082
Y12 0.00047 0.00013 0.00103
Ag1 0.00059 0.00180 -0.00131
Ag2 0.00094 0.00019 0.00018
Au1 -0.00006 -0.00008 0.00132
Au2 -0.00183 0.00007 -0.00086

Br28 moved by 0.00371 0.01453 -0.00002
K1 0.00058 -0.00018 0.00002
K2 0.00098 -0.00217 0.00079
Br1 0.00057 -0.00009 0.00024
Br2 0.00028 -0.00117 0.00014
Br3 -0.00070 0.00035 -0.00067
Br4 0.00025 0.00099 -0.00051
Br5 -0.00038 0.00145 -0.00106
Br6 -0.00083 0.00027 -0.00045
Br7 0.00396 0.00118 -0.00257
Br8 0.00000 0.00048 0.00060
Br9 0.00053 0.00073 -0.00080
Br10 0.00048 -0.00030 0.00006
Br11 0.00222 -0.00121 0.00136
Br12 0.00097 -0.00010 0.00122
Br13 0.00080 -0.00094 0.00025
Br14 -0.00037 0.00069 -0.00011
Br15 0.00078 0.00164 0.00094
Br16 0.00060 -0.00062 0.00000
Br17 -0.00013 0.00069 -0.00027
Br18 -0.00019 0.00095 -0.00038
Br19 -0.00034 -0.00010 -0.00026
Br20 0.00109 -0.00146 -0.00209
Br21 -0.00002 0.00047 -0.00025
Br22 -0.00099 -0.00012 -0.00005
Br23 -0.00027 -0.00099 0.00002
Br24 -0.00004 -0.00072 -0.00295
Br25 0.00049 -0.00035 0.00028
Br26 0.00089 -0.00033 0.00076
Br27 -0.00460 0.00494 0.00095
Br28 -0.00592 -0.07190 0.01728
Br29 0.00080 -0.00056 0.00030
Br30 0.00127 -0.00138 0.00009
Br31 -0.00084 0.00094 0.00002
Br32 -0.00050 0.00084 -0.00084
Br33 0.00365 0.00561 0.00133
Br34 -0.00071 0.00086 -0.00070
Br35 -0.00009 0.00093 -0.00039
Br36 -0.00039 0.00002 -0.00020
Br37 0.00280 0.00670 -0.00015
Br38 0.00034 0.00026 0.00042
Br39 0.00018 -0.00133 0.00102
Br40 0.00069 -0.00041 0.00013
Br41 0.00058 -0.00053 -0.00014
Br42 -0.00067 0.00112 -0.00019
Y1 -0.00197 -0.00103 -0.00147
Y2 0.00109 -0.00019 0.00093
Y3 -0.00099 -0.00011 -0.00125
Y4 0.00022 0.00043 0.00029
Y5 -0.00003 0.00068 -0.00033
Y6 0.00043 0.00065 0.00120
Y7 -0.01353 0.01472 0.00469
Y8 0.01234 0.04257 -0.01782
Y9 -0.00014 0.00011 -0.00003
Y10 -0.00196 -0.00334 -0.00025
Y11 -0.00040 0.00005 0.00013
Y12 0.00039 -0.00181 0.00026
Ag1 -0.00019 0.00149 -0.00085
Ag2 -0.00115 0.00060 0.00059
Au1 -0.00016 0.00004 0.00141
Au2 -0.00174 -0.00001 -0.00064

Br28 moved by -0.00371 -0.01453 0.00002
K1 0.00014 0.00093 0.00000
K2 -0.00139 0.00073 -0.00008
Br1 0.00049 0.00011 0.00100
Br2 0.00016 -0.00148 0.00032
Br3 -0.00108 0.00076 -0.00017
Br4 0.00022 0.00082 -0.00027
Br5 -0.00037 0.00074 -0.00058
Br6 -0.00074 0.00042 0.00017
Br7 -0.00435 0.00040 0.00077
Br8 -0.00043 -0.00033 -0.00082
Br9 0.00075 -0.00177 0.00232
Br10 0.00045 -0.00003 0.00069
Br11 -0.00084 0.00062 0.00014
Br12 0.00063 -0.00043 0.00039
Br13 0.00079 -0.00095 0.00021
Br14 -0.00032 0.00024 -0.00007
Br15 -0.00044 -0.00285 0.00093
Br16 0.00076 -0.00071 -0.00055
Br17 -0.00088 0.00030 -0.00028
Br18 -0.00049 -0.00040 -0.00055
Br19 -0.00023 0.00077 -0.00085
Br20 -0.00302 0.00068 0.00191
Br21 0.00003 0.00057 -0.00011
Br22 -0.00041 0.00053 -0.00138
Br23 0.00002 -0.00029 0.00058
Br24 0.00065 0.00038 0.00341
Br25 0.00046 -0.00008 0.00021
Br26 0.00080 -0.00076 0.00049
Br27 0.00533 -0.00478 -0.00069
Br28 0.00384 0.07084 -0.01630
Br29 0.00101 -0.00029 0.00050
Br30 0.00123 -0.00116 0.00014
Br31 -0.00098 0.00092 0.00053
Br32 -0.00046 0.00130 -0.00066
Br33 -0.00456 -0.00446 -0.00333
Br34 -0.00105 -0.00040 -0.00184
Br35 -0.00010 0.00019 -0.00003
Br36 -0.00026 0.00002 0.00025
Br37 -0.00263 -0.00655 0.00090
Br38 0.00057 -0.00086 -0.00087
Br39 -0.00001 -0.00172 0.00106
Br40 0.00077 -0.00043 0.00051
Br41 0.00039 -0.00113 0.00006
Br42 -0.00077 0.00058 -0.00005
Y1 0.00039 0.00134 0.00137
Y2 -0.00003 -0.00087 -0.00174
Y3 -0.00055 0.00150 0.00008
Y4 0.00042 0.00011 0.00005
Y5 0.00030 -0.00025 -0.00048
Y6 0.00141 -0.00246 -0.00187
Y7 0.01209 -0.01670 -0.00333
Y8 -0.00987 -0.04215 0.01767
Y9 -0.00031 0.00062 -0.00120
Y10 0.00277 0.00436 0.00217
Y11 -0.00041 0.00048 -0.00049
Y12 0.00117 0.00184 0.00084
Ag1 0.00049 0.00164 -0.00141
Ag2 0.00044 -0.00025 -0.00028
Au1 -0.00022 -0.00008 0.00133
Au2 -0.00174 -0.00009 -0.00073

Br28 moved by 0.00168 0.00171 0.01481
K1 0.00040 0.00040 0.00017
K2 -0.00020 -0.00073 0.00077
Br1 0.00035 -0.00017 0.00110
Br2 0.00015 -0.00137 0.00029
Br3 -0.00120 0.00071 0.00002
Br4 0.00020 0.00077 -0.00026
Br5 -0.00032 0.00099 -0.00064
Br6 -0.00082 0.00046 0.00030
Br7 -0.00246 -0.00031 -0.00064
Br8 -0.00009 -0.00006 -0.00031
Br9 0.00068 -0.00142 0.00194
Br10 0.00057 -0.00007 0.00081
Br11 0.00268 -0.00067 -0.00035
Br12 0.00072 -0.00031 0.00057
Br13 0.00081 -0.00090 0.00027
Br14 -0.00032 0.00041 -0.00001
Br15 0.00011 -0.00056 0.00075
Br16 0.00067 -0.00066 -0.00074
Br17 -0.00058 0.00037 -0.00071
Br18 -0.00042 0.00021 -0.00070
Br19 -0.00011 0.00067 0.00016
Br20 -0.00285 -0.00083 0.00171
Br21 0.00015 0.00084 0.00034
Br22 -0.00367 0.00287 0.00433
Br23 0.00003 -0.00044 0.00076
Br24 -0.00019 -0.00159 0.00389
Br25 0.00060 0.00021 0.00045
Br26 -0.00074 0.00024 0.00247
Br27 0.00154 0.00059 -0.00221
Br28 0.01567 0.00464 -0.02504
Br29 0.00086 -0.00047 0.00038
Br30 0.00080 -0.00100 0.00052
Br31 -0.00097 0.00092 0.00032
Br32 -0.00069 0.00101 -0.00056
Br33 0.00059 0.00271 -0.00224
Br34 -0.00092 0.00016 -0.00155
Br35 -0.00004 0.00048 -0.00013
Br36 -0.00020 0.00009 0.00045
Br37 -0.00118 -0.00303 0.00083
Br38 0.00051 -0.00046 -0.00055
Br39 0.00012 -0.00156 0.00117
Br40 0.00072 -0.00032 0.00065
Br41 0.00047 -0.00089 0.00004
Br42 -0.00075 0.00086 -0.00006
Y1 -0.00048 0.00002 0.00154
Y2 0.00028 -0.00050 -0.00125
Y3 -0.00086 0.00081 -0.00066
Y4 -0.00001 -0.00012 -0.00093
Y5 0.00179 -0.00100 -0.00226
Y6 0.00216 -0.00178 -0.00267
Y7 -0.01061 0.00419 0.00861
Y8 -0.00224 -0.00771 0.00830
Y9 -0.00025 0.00056 -0.00125
Y10 0.00078 0.00052 0.00278
Y11 -0.00061 -0.00014 -0.00102
Y12 0.00090 0.00048 0.00063
Ag1 0.00039 0.00179 -0.00116
Ag2 0.00015 0.00017 0.00018
Au1 -0.00022 -0.00011 0.00129
Au2 -0.00180 0.00005 -0.00088

Br28 moved by -0.00168 -0.00171 -0.01481
K1 0.00031 0.00035 -0.00015
K2 -0.00021 -0.00070 -0.00005
Br1 0.00072 0.00018 0.00014
Br2 0.00029 -0.00128 0.00017
Br3 -0.00058 0.00041 -0.00084
Br4 0.00027 0.00105 -0.00052
Br5 -0.00043 0.00120 -0.00100
Br6 -0.00075 0.00023 -0.00057
Br7 0.00212 0.00188 -0.00120
Br8 -0.00033 0.00021 0.00010
Br9 0.00060 0.00036 -0.00042
Br10 0.00037 -0.00027 -0.00007
Br11 -0.00136 0.00006 0.00183
Br12 0.00088 -0.00022 0.00103
Br13 0.00078 -0.00099 0.00020
Br14 -0.00036 0.00051 -0.00017
Br15 0.00021 -0.00063 0.00112
Br16 0.00069 -0.00068 0.00019
Br17 -0.00044 0.00062 0.00016
Br18 -0.00026 0.00034 -0.00023
Br19 -0.00045 0.00000 -0.00128
Br20 0.00093 0.00008 -0.00189
Br21 -0.00015 0.00021 -0.00069
Br22 0.00217 -0.00236 -0.00558
Br23 -0.00028 -0.00084 -0.00015
Br24 0.00082 0.00131 -0.00349
Br25 0.00035 -0.00064 0.00004
Br26 0.00239 -0.00131 -0.00118
Br27 -0.00070 -0.00055 0.00246
Br28 -0.01674 -0.00324 0.02450
Br29 0.00095 -0.00039 0.00042
Br30 0.00169 -0.00153 -0.00028
Br31 -0.00085 0.00094 0.00023
Br32 -0.00027 0.00113 -0.00094
Br33 -0.00157 -0.00164 0.00019
Br34 -0.00085 0.00029 -0.00099
Br35 -0.00015 0.00064 -0.00029
Br36 -0.00045 -0.00005 -0.00040
Br37 0.00131 0.00306 -0.00008
Br38 0.00040 -0.00015 0.00009
Br39 0.00005 -0.00148 0.00091
Br40 0.00074 -0.00052 -0.00001
Br41 0.00051 -0.00077 -0.00012
Br42 -0.00069 0.00084 -0.00019
Y1 -0.00110 0.00033 -0.00164
Y2 0.00079 -0.00056 0.00045
Y3 -0.00069 0.00058 -0.00052
Y4 0.00065 0.00066 0.00126
Y5 -0.00148 0.00141 0.00142
Y6 -0.00033 -0.00002 0.00198
Y7 0.00915 -0.00602 -0.00735
Y8 0.00382 0.00563 -0.00683
Y9 -0.00020 0.00017 0.00001
Y10 0.00005 0.00051 -0.00083
Y11 -0.00019 0.00067 0.00066
Y12 0.00066 -0.00045 0.00049
Ag1 -0.00008 0.00134 -0.00111
Ag2 -0.00087 0.00019 0.00013
Au1 -0.00016 0.00006 0.00144
Au2 -0.00167 -0.00015 -0.00049

Br29 moved by 0.01500 0.00001 0.00001
K1 0.00040 0.00038 0.00002
K2 0.00034 -0.00102 0.00010
Br1 0.00041 0.00015 0.00082
Br2 0.00021 -0.00129 0.00025
Br3 -0.00116 0.00068 0.00005
Br4 0.00026 0.00096 -0.00037
Br5 0.00093 0.00321 -0.00086
Br6 -0.00271 -0.00089 0.00040
Br7 -0.00009 0.00087 -0.00100
Br8 -0.00012 0.00002 -0.00019
Br9 0.00264 0.00285 0.00157
Br10 0.00470 0.00168 -0.00419
Br11 0.00074 -0.00029 0.00070
Br12 0.00088 -0.00033 0.00074
Br13 0.00099 -0.00101 -0.00001
Br14 -0.00029 0.00057 -0.00034
Br15 0.00010 -0.00060 0.00100
Br16 0.00066 -0.00103 -0.00107
Br17 -0.00064 0.00057 -0.00023
Br18 -0.00037 0.00020 -0.00052
Br19 -0.00053 0.00021 -0.00077
Br20 -0.00108 -0.00033 -0.00004
Br21 0.00042 0.00102 -0.00001
Br22 0.00171 -0.00022 -0.00042
Br23 -0.00053 -0.00090 -0.00016
Br24 0.00026 -0.00016 0.00031
Br25 0.00088 0.00009 0.00027
Br26 0.00190 -0.00012 -0.00015
Br27 0.00057 0.00005 0.00004
Br28 -0.00041 0.00058 -0.00029
Br29 -0.13888 0.01245 -0.03209
Br30 0.00244 0.00104 0.00008
Br31 -0.00351 -0.00274 0.00089
Br32 0.00842 0.00235 0.00319
Br33 -0.00046 0.00042 -0.00076
Br34 -0.00117 0.00040 -0.00117
Br35 -0.00004 0.00058 -0.00019
Br36 -0.00017 0.00003 0.00004
Br37 0.00008 0.00002 0.00049
Br38 0.00055 -0.00009 0.00010
Br39 0.00019 -0.00151 0.00109
Br40 0.00087 -0.00040 0.00038
Br41 0.00100 -0.00079 -0.00024
Br42 -0.00020 0.00055 -0.00030
Y1 -0.00114 0.00039 0.00038
Y2 0.00365 -0.00120 -0.00016
Y3 -0.00121 0.00067 -0.00040
Y4 0.00140 0.00038 0.00186
Y5 -0.00113 -0.00144 0.00065
Y6 0.00191 -0.00092 -0.00061
Y7 -0.00153 -0.00072 0.00093
Y8 0.00063 -0.00108 0.00030
Y9 -0.00035 0.00033 -0.00069
Y10 0.00076 0.00055 0.00073
Y11 -0.00135 -0.00001 -0.00010
Y12 -0.00003 -0.00166 0.00031
Ag1 0.00015 0.00152 -0.00119
Ag2 0.00095 0.00028 -0.00109
Au1 0.11783 -0.01602 0.03116
Au2 -0.00069 0.00076 0.00080

Br29 moved by -0.01500 -0.00001 -0.00001
K1 0.00031 0.00037 0.00000
K2 -0.00075 -0.00042 0.00062
Br1 0.00065 -0.00013 0.00042
Br2 0.00022 -0.00136 0.00021
Br3 -0.00061 0.00043 -0.00088
Br4 0.00020 0.00086 -0.00041
Br5 -0.00167 -0.00100 -0.00078
Br6 0.00115 0.00158 -0.00067
Br7 -0.00024 0.00070 -0.00083
Br8 -0.00030 0.00013 -0.00001
Br9 -0.00139 -0.00395 -0.00010
Br10 -0.00383 -0.00208 0.00507
Br11 0.00059 -0.00032 0.00078
Br12 0.00071 -0.00020 0.00087
Br13 0.00060 -0.00088 0.00048
Br14 -0.00040 0.00035 0.00017
Br15 0.00022 -0.00058 0.00087
Br16 0.00070 -0.00031 0.00052
Br17 -0.00037 0.00042 -0.00033
Br18 -0.00032 0.00035 -0.00041
Br19 -0.00003 0.00047 -0.00033
Br20 -0.00085 -0.00044 -0.00013
Br21 -0.00041 0.00003 -0.00035
Br22 -0.00326 0.00068 -0.00100
Br23 0.00029 -0.00038 0.00077
Br24 0.00037 -0.00017 0.00016
Br25 0.00006 -0.00051 0.00021
Br26 -0.00029 -0.00094 0.00145
Br27 0.00025 0.00003 0.00021
Br28 -0.00077 0.00088 -0.00019
Br29 0.13239 -0.01232 0.03004
Br30 0.00006 -0.00354 0.00016
Br31 0.00170 0.00458 -0.00035
Br32 -0.00891 -0.00032 -0.00457
Br33 -0.00053 0.00063 -0.00129
Br34 -0.00059 0.00005 -0.00137
Br35 -0.00015 0.00054 -0.00023
Br36 -0.00049 0.00001 0.00001
Br37 0.00006 0.00004 0.00026
Br38 0.00037 -0.00052 -0.00056
Br39 -0.00002 -0.00153 0.00099
Br40 0.00059 -0.00043 0.00026
Br41 -0.00002 -0.00086 0.00016
Br42 -0.00124 0.00116 0.00006
Y1 -0.00044 -0.00004 -0.00050
Y2 -0.00260 0.00032 -0.00072
Y3 -0.00033 0.00073 -0.00078
Y4 -0.00079 0.00016 -0.00156
Y5 0.00148 0.00184 -0.00150
Y6 -0.00007 -0.00089 -0.00008
Y7 0.00021 -0.00108 0.00042
Y8 0.00090 -0.00102 0.00107
Y9 -0.00010 0.00041 -0.00054
Y10 0.00006 0.00046 0.00123
Y11 0.00056 0.00054 -0.00027
Y12 0.00158 0.00169 0.00080
Ag1 0.00016 0.00160 -0.00108
Ag2 -0.00163 0.00005 0.00135
Au1 -0.11026 0.01498 -0.02565
Au2 -0.00277 -0.00084 -0.00215

Br29 moved by 0.00371 0.01453 -0.00002
K1 0.00037 0.00032 0.00002
K2 -0.00009 -0.00080 -0.00050
Br1 0.00050 0.00038 0.00081
Br2 0.00017 -0.00115 0.00011
Br3 -0.00109 0.00061 0.00009
Br4 0.00028 0.00109 -0.00045
Br5 0.00309 0.00755 -0.00048
Br6 -0.00154 0.00007 -0.00369
Br7 -0.00023 0.00052 -0.00085
Br8 -0.00015 -0.00001 -0.00021
Br9 0.00341 0.00208 0.00250
Br10 0.00382 -0.00048 -0.00264
Br11 0.00062 -0.00044 0.00066
Br12 0.00090 -0.00037 0.00076
Br13 0.00104 -0.00111 -0.00001
Br14 -0.00012 0.00042 -0.00034
Br15 0.00021 -0.00042 0.00097
Br16 0.00080 -0.00109 -0.00045
Br17 -0.00054 0.00062 -0.00031
Br18 -0.00046 0.00010 -0.00023
Br19 -0.00054 -0.00008 -0.00078
Br20 -0.00098 -0.00037 -0.00002
Br21 0.00046 0.00084 -0.00008
Br22 -0.00016 0.00010 -0.00070
Br23 -0.00041 -0.00101 0.00154
Br24 0.00023 -0.00013 0.00030
Br25 0.00085 0.00034 0.00019
Br26 0.00165 -0.00045 -0.00003
Br27 0.00045 0.00007 0.00006
Br28 -0.00053 0.00056 -0.00028
Br29 -0.02005 -0.05768 0.01434
Br30 0.00263 0.00102 0.00009
Br31 -0.00481 0.00462 0.00201
Br32 0.00022 -0.00275 0.00047
Br33 -0.00056 0.00109 -0.00174
Br34 -0.00099 0.00060 -0.00089
Br35 -0.00008 0.00059 -0.00026
Br36 -0.00026 0.00009 0.00005
Br37 0.00011 0.00022 0.00032
Br38 0.00058 0.00005 0.00033
Br39 0.00011 -0.00153 0.00099
Br40 0.00056 -0.00025 0.00029
Br41 0.00085 -0.00043 -0.00019
Br42 -0.00089 0.00373 -0.00006
Y1 -0.00101 0.00077 0.00000
Y2 0.00685 0.03534 -0.01376
Y3 -0.00118 0.00080 -0.00028
Y4 0.00025 0.00215 0.00184
Y5 -0.00220 -0.00069 -0.00006
Y6 0.00133 -0.00105 -0.00115
Y7 -0.00122 -0.00026 0.00115
Y8 0.00096 -0.00097 0.00101
Y9 -0.00010 0.00014 -0.00036
Y10 0.00028 -0.00041 0.00073
Y11 -0.00036 -0.00069 -0.00040
Y12 -0.00127 -0.00255 -0.00113
Ag1 0.00007 0.00143 -0.00111
Ag2 -0.00114 0.00239 0.00087
Au1 0.01054 0.00610 0.00065
Au2 -0.00120 0.00043 0.00029

Br29 moved by -0.00371 -0.01453 0.00002
K1 0.00034 0.00044 0.00001
K2 -0.00032 -0.00065 0.00122
Br1 0.00056 -0.00037 0.00044
Br2 0.00026 -0.00150 0.00035
Br3 -0.00068 0.00050 -0.00093
Br4 0.00018 0.00073 -0.00033
Br5 -0.00389 -0.00547 -0.00117
Br6 -0.00001 0.00064 0.00344
Br7 -0.00010 0.00105 -0.00099
Br8 -0.00027 0.00016 0.00000
Br9 -0.00219 -0.00315 -0.00105
Br10 -0.00292 0.00016 0.00343
Br11 0.00071 -0.00017 0.00082
Br12 0.00070 -0.00016 0.00084
Br13 0.00055 -0.00077 0.00048
Br14 -0.00057 0.00051 0.00016
Br15 0.00011 -0.00077 0.00090
Br16 0.00055 -0.00024 -0.00008
Br17 -0.00048 0.00037 -0.00024
Br18 -0.00022 0.00046 -0.00070
Br19 -0.00002 0.00076 -0.00032
Br20 -0.00095 -0.00040 -0.00015
Br21 -0.00046 0.00021 -0.00028
Br22 -0.00129 0.00034 -0.00068
Br23 0.00016 -0.00027 -0.00092
Br24 0.00040 -0.00020 0.00017
Br25 0.00010 -0.00077 0.00030
Br26 -0.00004 -0.00062 0.00134
Br27 0.00038 0.00000 0.00020
Br28 -0.00065 0.00091 -0.00021
Br29 0.02295 0.05949 -0.01459
Br30 -0.00011 -0.00355 0.00016
Br31 0.00308 -0.00283 -0.00150
Br32 -0.00117 0.00480 -0.00200
Br33 -0.00044 -0.00003 -0.00032
Br34 -0.00077 -0.00015 -0.00165
Br35 -0.00010 0.00053 -0.00016
Br36 -0.00040 -0.00005 0.00001
Br37 0.00003 -0.00016 0.00043
Br38 0.00033 -0.00066 -0.00080
Br39 0.00006 -0.00151 0.00109
Br40 0.00090 -0.00059 0.00036
Br41 0.00012 -0.00122 0.00010
Br42 -0.00059 -0.00194 -0.00017
Y1 -0.00056 -0.00043 -0.00012
Y2 -0.00637 -0.03893 0.01407
Y3 -0.00036 0.00059 -0.00090
Y4 0.00038 -0.00161 -0.00152
Y5 0.00251 0.00113 -0.00081
Y6 0.00051 -0.00076 0.00047
Y7 -0.00011 -0.00155 0.00020
Y8 0.00056 -0.00112 0.00035
Y9 -0.00035 0.00059 -0.00088
Y10 0.00054 0.00143 0.00122
Y11 -0.00043 0.00123 0.00003
Y12 0.00285 0.00258 0.00228
Ag1 0.00024 0.00170 -0.00116
Ag2 0.00044 -0.00205 -0.00057
Au1 -0.01137 -0.00611 0.00203
Au2 -0.00228 -0.00054 -0.00168

Br29 moved by 0.00168 0.00171 0.01481
K1 0.00035 0.00035 -0.00013
K2 -0.00022 -0.00135 -0.00013
Br1 0.00051 0.00010 0.00078
Br2 0.00033 -0.00147 0.00036
Br3 -0.00095 0.00065 -0.00027
Br4 0.00026 0.00088 -0.00037
Br5 -0.00115 -0.00012 -0.00068
Br6 -0.00192 -0.00205 0.00299
Br7 -0.00026 0.00072 -0.00086
Br8 -0.00028 0.00018 0.00017
Br9 0.00186 0.00156 0.00043
Br10 -0.00161 -0.00097 0.00082
Br11 0.00061 -0.00035 0.00086
Br12 0.00077 -0.00017 0.00109
Br13 0.00059 -0.00095 0.00034
Br14 -0.00062 0.00041 0.00008
Br15 0.00016 -0.00058 0.00104
Br16 0.00015 -0.00023 0.00080
Br17 -0.00055 0.00053 -0.00015
Br18 -0.00037 0.00038 -0.00039
Br19 -0.00024 0.00042 -0.00038
Br20 -0.00096 -0.00033 0.00021
Br21 0.00018 0.00055 -0.00029
Br22 0.00021 0.00011 -0.00056
Br23 -0.00035 0.00011 0.00244
Br24 0.00029 -0.00006 0.00057
Br25 0.00057 -0.00016 0.00013
Br26 0.00084 -0.00058 0.00050
Br27 0.00036 -0.00002 0.00020
Br28 -0.00067 0.00062 -0.00025
Br29 -0.04387 0.01622 -0.02910
Br30 0.00195 -0.00031 -0.00022
Br31 -0.00129 0.00193 -0.00099
Br32 0.00018 0.00162 -0.00397
Br33 -0.00040 0.00010 -0.00025
Br34 -0.00094 0.00030 -0.00129
Br35 -0.00009 0.00053 -0.00014
Br36 -0.00033 -0.00003 -0.00013
Br37 0.00009 0.00000 0.00053
Br38 0.00044 -0.00022 -0.00017
Br39 0.00011 -0.00155 0.00113
Br40 0.00084 -0.00050 0.00015
Br41 0.00063 -0.00081 -0.00018
Br42 -0.00066 0.00102 -0.00027
Y1 -0.00027 -0.00028 -0.00068
Y2 -0.00056 -0.01020 0.00702
Y3 -0.00059 0.00067 -0.00108
Y4 0.00155 -0.00020 -0.00051
Y5 -0.00019 0.00037 0.00032
Y6 0.00091 -0.00123 -0.00111
Y7 -0.00061 -0.00075 0.00049
Y8 0.00070 -0.00105 0.00007
Y9 -0.00039 0.00054 -0.00059
Y10 0.00057 0.00056 0.00072
Y11 -0.00080 0.00031 0.00036
Y12 0.00100 -0.00050 0.00130
Ag1 0.00014 0.00161 -0.00131
Ag2 -0.00007 -0.00006 -0.00007
Au1 0.04510 -0.00698 0.01999
Au2 -0.00103 0.00073 0.00062

Br29 moved by -0.00168 -0.00171 -0.01481
K1 0.00037 0.00041 0.00016
K2 -0.00018 -0.00007 0.00085
Br1 0.00055 -0.00009 0.00046
Br2 0.00011 -0.00119 0.00010
Br3 -0.00083 0.00046 -0.00056
Br4 0.00021 0.00094 -0.00041
Br5 0.00042 0.00235 -0.00095
Br6 0.00036 0.00269 -0.00321
Br7 -0.00006 0.00085 -0.00097
Br8 -0.00013 -0.00003 -0.00038
Br9 -0.00060 -0.00262 0.00106
Br10 0.00254 0.00064 -0.00010
Br11 0.00072 -0.00026 0.00062
Br12 0.00083 -0.00036 0.00051
Br13 0.00100 -0.00093 0.00012
Br14 -0.00006 0.00051 -0.00027
Br15 0.00016 -0.00060 0.00083
Br16 0.00123 -0.00113 -0.00138
Br17 -0.00047 0.00046 -0.00040
Br18 -0.00031 0.00017 -0.00053
Br19 -0.00033 0.00025 -0.00073
Br20 -0.00098 -0.00044 -0.00038
Br21 -0.00017 0.00050 -0.00006
Br22 -0.00167 0.00034 -0.00083
Br23 0.00008 -0.00136 -0.00174
Br24 0.00034 -0.00027 -0.00010
Br25 0.00038 -0.00027 0.00036
Br26 0.00078 -0.00048 0.00081
Br27 0.00047 0.00009 0.00005
Br28 -0.00051 0.00084 -0.00023
Br29 0.04489 -0.01705 0.03025
Br30 0.00054 -0.00223 0.00046
Br31 -0.00053 -0.00006 0.00156
Br32 -0.00109 0.00048 0.00240
Br33 -0.00060 0.00098 -0.00183
Br34 -0.00082 0.00015 -0.00124
Br35 -0.00010 0.00058 -0.00029
Br36 -0.00032 0.00006 0.00018
Br37 0.00005 0.00006 0.00022
Br38 0.00047 -0.00038 -0.00029
Br39 0.00006 -0.00149 0.00094
Br40 0.00061 -0.00034 0.00049
Br41 0.00035 -0.00085 0.00010
Br42 -0.00078 0.00068 0.00002
Y1 -0.00132 0.00064 0.00058
Y2 0.00161 0.00923 -0.00803
Y3 -0.00096 0.00072 -0.00009
Y4 -0.00090 0.00074 0.00087
Y5 0.00050 0.00004 -0.00119
Y6 0.00093 -0.00058 0.00043
Y7 -0.00071 -0.00105 0.00086
Y8 0.00083 -0.00105 0.00130
Y9 -0.00006 0.00019 -0.00064
Y10 0.00025 0.00044 0.00123
Y11 0.00000 0.00022 -0.00073
Y12 0.00055 0.00052 -0.00020
Ag1 0.00017 0.00152 -0.00096
Ag2 -0.00067 0.00043 0.00038
Au1 -0.04470 0.00683 -0.01744
Au2 -0.00244 -0.00082 -0.00199

Br30 moved by 0.01500 0.00001 0.00001
K1 0.00041 0.00033 0.00012
K2 -0.00019 -0.00067 0.00025
Br1 0.00059 -0.00022 -0.00031
Br2 0.00011 -0.00132 0.00022
Br3 -0.00580 0.00094 -0.00034
Br4 0.00010 0.00094 -0.00034
Br5 0.00023 -0.00096 -0.00058
Br6 -0.00075 0.00032 -0.00018
Br7 -0.00036 0.00048 -0.00103
Br8 -0.00021 0.00001 -0.00025
Br9 0.00082 -0.00059 0.00102
Br10 0.00075 -0.00033 0.00036
Br11 0.00043 -0.00055 0.00035
Br12 0.00071 -0.00025 0.00053
Br13 0.00086 -0.00095 0.00019
Br14 -0.00023 0.00049 -0.00016
Br15 0.00017 -0.00059 0.00094
Br16 0.00058 -0.00073 -0.00027
Br17 -0.00057 0.00055 -0.00037
Br18 -0.00039 0.00033 -0.00053
Br19 -0.00038 0.00041 -0.00066
Br20 -0.00085 -0.00042 -0.00043
Br21 0.00318 0.00137 0.00146
Br22 0.00326 -0.00188 -0.00515
Br23 0.00057 -0.00022 -0.00005
Br24 0.00048 -0.00025 -0.00011
Br25 0.00561 0.00303 -0.00231
Br26 -0.00001 -0.00139 -0.00156
Br27 0.00066 0.00016 -0.00023
Br28 -0.00024 0.00067 -0.00072
Br29 0.00209 0.00068 0.00085
Br30 -0.05799 0.03660 0.00486
Br31 -0.00096 0.00115 0.00044
Br32 -0.00178 -0.00077 0.00000
Br33 -0.00045 0.00065 -0.00119
Br34 -0.00071 -0.00021 -0.00044
Br35 -0.00009 0.00060 -0.00024
Br36 -0.00017 0.00023 0.00039
Br37 0.00014 0.00011 0.00026
Br38 0.00064 -0.00030 -0.00008
Br39 0.00008 -0.00143 0.00105
Br40 0.00091 0.00014 0.00077
Br41 0.00088 -0.00069 -0.00013
Br42 0.00321 -0.00001 0.00013
Y1 -0.00055 0.00040 0.00032
Y2 0.00037 -0.00036 -0.00056
Y3 -0.00077 0.00061 -0.00035
Y4 -0.00005 -0.00006 0.00032
Y5 0.03982 -0.02358 -0.01099
Y6 0.00032 -0.00136 0.00090
Y7 -0.00006 -0.00014 0.00310
Y8 0.00026 -0.00117 0.00140
Y9 -0.00007 0.00023 -0.00074
Y10 0.00029 0.00028 0.00084
Y11 -0.00235 -0.00167 -0.00103
Y12 0.00013 0.00011 -0.00015
Ag1 0.00044 0.00161 -0.00085
Ag2 0.00000 0.00022 -0.00017
Au1 -0.00093 -0.00135 0.00121
Au2 0.00786 -0.00917 0.01024

Br30 moved by -0.01500 -0.00001 -0.00001
K1 0.00031 0.00043 -0.00009
K2 -0.00022 -0.00077 0.00047
Br1 0.00048 0.00022 0.00153
Br2 0.00033 -0.00133 0.00024
Br3 0.00405 0.00018 -0.00048
Br4 0.00036 0.00088 -0.00044
Br5 -0.00097 0.00318 -0.00106
Br6 -0.00081 0.00038 -0.00009
Br7 0.00004 0.00108 -0.00081
Br8 -0.00021 0.00014 0.00004
Br9 0.00046 -0.00043 0.00046
Br10 0.00019 0.00000 0.00039
Br11 0.00089 -0.00006 0.00112
Br12 0.00088 -0.00028 0.00107
Br13 0.00073 -0.00094 0.00028
Br14 -0.00046 0.00044 -0.00002
Br15 0.00015 -0.00059 0.00092
Br16 0.00078 -0.00061 -0.00028
Br17 -0.00044 0.00044 -0.00018
Br18 -0.00029 0.00023 -0.00040
Br19 -0.00018 0.00027 -0.00045
Br20 -0.00108 -0.00035 0.00026
Br21 -0.00312 -0.00033 -0.00179
Br22 -0.00462 0.00229 0.00372
Br23 -0.00081 -0.00106 0.00066
Br24 0.00015 -0.00008 0.00058
Br25 -0.00459 -0.00340 0.00271
Br26 0.00160 0.00033 0.00287
Br27 0.00017 -0.00008 0.00048
Br28 -0.00093 0.00080 0.00023
Br29 -0.00029 -0.00155 -0.00005
Br30 0.05873 -0.03808 -0.00311
Br31 -0.00086 0.00072 0.00011
Br32 0.00078 0.00291 -0.00148
Br33 -0.00055 0.00041 -0.00087
Br34 -0.00107 0.00067 -0.00211
Br35 -0.00009 0.00052 -0.00018
Br36 -0.00049 -0.00019 -0.00034
Br37 0.00000 -0.00005 0.00048
Br38 0.00026 -0.00031 -0.00038
Br39 0.00009 -0.00161 0.00103
Br40 0.00054 -0.00097 -0.00012
Br41 0.00010 -0.00096 0.00005
Br42 -0.00482 0.00175 -0.00040
Y1 -0.00103 -0.00005 -0.00041
Y2 0.00068 -0.00070 -0.00025
Y3 -0.00077 0.00078 -0.00082
Y4 0.00069 0.00060 0.00000
Y5 -0.03757 0.02246 0.00937
Y6 0.00150 -0.00045 -0.00157
Y7 -0.00125 -0.00167 -0.00173
Y8 0.00127 -0.00092 -0.00003
Y9 -0.00037 0.00051 -0.00049
Y10 0.00054 0.00074 0.00112
Y11 0.00157 0.00217 0.00066
Y12 0.00144 -0.00010 0.00126
Ag1 -0.00013 0.00152 -0.00141
Ag2 -0.00071 0.00014 0.00047
Au1 0.00057 0.00135 0.00154
Au2 -0.01157 0.00942 -0.01227

Br30 moved by 0.00371 0.01453 -0.00002
K1 0.00029 0.00032 0.00003
K2 -0.00037 -0.00101 0.00024
Br1 0.00054 -0.00027 0.00070
Br2 0.00017 -0.00122 0.00031
Br3 -0.00110 -0.00079 -0.00520
Br4 0.00021 0.00083 -0.00029
Br5 -0.00141 0.00507 -0.00049
Br6 -0.00058 0.00037 -0.00050
Br7 -0.00017 0.00074 -0.00076
Br8 -0.00027 0.00014 -0.00006
Br9 0.00090 0.00001 0.00074
Br10 0.00044 -0.00005 0.00018
Br11 0.00068 -0.00029 0.00084
Br12 0.00070 -0.00012 0.00071
Br13 0.00080 -0.00092 0.00021
Br14 -0.00033 0.00053 -0.00013
Br15 0.00019 -0.00045 0.00076
Br16 0.00062 -0.00056 -0.00009
Br17 -0.00044 0.00042 -0.00035
Br18 -0.00030 0.00049 -0.00048
Br19 -0.00024 0.00027 -0.00055
Br20 -0.00086 -0.00054 -0.00014
Br21 -0.00030 -0.00025 -0.00031
Br22 -0.00139 0.00092 0.00047
Br23 0.00011 -0.00072 0.00021
Br24 0.00034 -0.00022 0.00022
Br25 0.00472 0.00020 -0.00137
Br26 0.00017 -0.00053 0.00234
Br27 0.00037 -0.00013 0.00020
Br28 -0.00071 0.00066 -0.00007
Br29 0.00338 0.00155 0.00099
Br30 0.02271 -0.07765 0.06111
Br31 -0.00027 0.00188 0.00042
Br32 -0.00321 0.00305 -0.00010
Br33 -0.00062 0.00038 -0.00115
Br34 -0.00173 0.00214 -0.00421
Br35 -0.00001 0.00070 -0.00013
Br36 -0.00024 0.00008 0.00032
Br37 -0.00001 -0.00006 0.00030
Br38 0.00040 -0.00027 -0.00037
Br39 0.00018 -0.00130 0.00106
Br40 0.00149 0.00014 0.00107
Br41 0.00049 -0.00040 -0.00008
Br42 -0.00077 0.00119 0.00001
Y1 -0.00067 -0.00014 -0.00025
Y2 -0.00087 -0.00250 0.00035
Y3 -0.00069 0.00045 -0.00062
Y4 0.00023 0.00049 0.00042
Y5 -0.01735 0.01407 0.00431
Y6 0.00043 -0.00005 -0.00075
Y7 -0.00072 -0.00073 0.00005
Y8 0.00081 -0.00073 0.00071
Y9 -0.00043 0.00007 -0.00141
Y10 0.00066 0.00083 0.00170
Y11 -0.00103 -0.00007 -0.00128
Y12 0.00092 -0.00135 0.00079
Ag1 0.00013 0.00157 -0.00121
Ag2 -0.00032 -0.00030 -0.00049
Au1 0.00113 0.00599 0.00398
Au2 -0.00679 0.04808 -0.06289

Br30 moved by -0.00371 -0.01453 0.00002
K1 0.00042 0.00043 -0.00001
K2 -0.00003 -0.00043 0.00048
Br1 0.00052 0.00028 0.00054
Br2 0.00027 -0.00144 0.00015
Br3 -0.00063 0.00190 0.00453
Br4 0.00025 0.00098 -0.00049
Br5 0.00061 -0.00276 -0.00113
Br6 -0.00099 0.00033 0.00023
Br7 -0.00015 0.00084 -0.00108
Br8 -0.00015 0.00001 -0.00015
Br9 0.00037 -0.00104 0.00074
Br10 0.00050 -0.00028 0.00057
Br11 0.00065 -0.00031 0.00064
Br12 0.00090 -0.00041 0.00089
Br13 0.00079 -0.00097 0.00026
Br14 -0.00036 0.00039 -0.00005
Br15 0.00013 -0.00073 0.00110
Br16 0.00074 -0.00078 -0.00045
Br17 -0.00057 0.00057 -0.00020
Br18 -0.00039 0.00007 -0.00045
Br19 -0.00032 0.00041 -0.00056
Br20 -0.00107 -0.00023 -0.00003
Br21 0.00028 0.00128 -0.00005
Br22 -0.00007 -0.00048 -0.00182
Br23 -0.00036 -0.00055 0.00040
Br24 0.00029 -0.00012 0.00024
Br25 -0.00369 -0.00063 0.00183
Br26 0.00144 -0.00051 -0.00102
Br27 0.00046 0.00020 0.00006
Br28 -0.00047 0.00080 -0.00041
Br29 -0.00164 -0.00244 -0.00021
Br30 -0.02075 0.07588 -0.06330
Br31 -0.00156 -0.00003 0.00012
Br32 0.00230 -0.00096 -0.00140
Br33 -0.00038 0.00067 -0.00090
Br34 -0.00007 -0.00165 0.00158
Br35 -0.00018 0.00042 -0.00028
Br36 -0.00041 -0.00005 -0.00027
Br37 0.00015 0.00012 0.00045
Br38 0.00050 -0.00034 -0.00009
Br39 0.00000 -0.00174 0.00102
Br40 0.00000 -0.00096 -0.00041
Br41 0.00048 -0.00125 0.00000
Br42 -0.00067 0.00051 -0.00025
Y1 -0.00091 0.00048 0.00015
Y2 0.00193 0.00143 -0.00116
Y3 -0.00086 0.00094 -0.00055
Y4 0.00041 0.00004 -0.00009
Y5 0.01781 -0.01345 -0.00521
Y6 0.00141 -0.00176 0.00008
Y7 -0.00060 -0.00109 0.00128
Y8 0.00072 -0.00136 0.00066
Y9 -0.00002 0.00067 0.00016
Y10 0.00018 0.00021 0.00027
Y11 0.00022 0.00062 0.00090
Y12 0.00067 0.00135 0.00033
Ag1 0.00018 0.00155 -0.00105
Ag2 -0.00040 0.00065 0.00080
Au1 -0.00154 -0.00623 -0.00129
Au2 0.00370 -0.04905 0.06394

Br30 moved by 0.00168 0.00171 0.01481
K1 0.00037 0.00047 -0.00018
K2 -0.00019 -0.00073 0.00031
Br1 0.00016 0.00085 0.00218
Br2 0.00028 -0.00132 0.00024
Br3 -0.00222 -0.00603 0.00579
Br4 0.00032 0.00100 -0.00041
Br5 -0.00072 0.00174 -0.00085
Br6 -0.00067 0.00026 -0.00061
Br7 -0.00006 0.00112 -0.00075
Br8 -0.00017 0.00016 0.00016
Br9 0.00060 -0.00051 0.00068
Br10 0.00046 -0.00030 0.00004
Br11 0.00082 0.00000 0.00120
Br12 0.00107 -0.00035 0.00139
Br13 0.00083 -0.00106 0.00022
Br14 -0.00035 0.00037 -0.00009
Br15 0.00014 -0.00067 0.00109
Br16 0.00072 -0.00055 -0.00008
Br17 -0.00048 0.00051 -0.00005
Br18 -0.00034 0.00022 -0.00030
Br19 -0.00075 0.00011 -0.00052
Br20 -0.00113 -0.00023 0.00041
Br21 0.00123 0.00039 -0.00164
Br22 -0.00158 0.00085 0.00064
Br23 -0.00092 -0.00107 0.00059
Br24 0.00007 -0.00001 0.00075
Br25 -0.00285 -0.00161 0.00017
Br26 -0.00190 0.00268 0.00567
Br27 0.00008 -0.00008 0.00046
Br28 -0.00110 0.00083 0.00019
Br29 0.00125 -0.00013 0.00018
Br30 0.00284 0.05686 -0.10466
Br31 -0.00101 0.00073 0.00034
Br32 0.00067 0.00111 -0.00162
Br33 -0.00054 0.00049 -0.00090
Br34 -0.00011 -0.00208 0.00231
Br35 -0.00009 0.00049 -0.00016
Br36 -0.00039 -0.00009 -0.00034
Br37 0.00009 0.00002 0.00064
Br38 0.00039 -0.00026 -0.00016
Br39 0.00014 -0.00171 0.00107
Br40 0.00129 -0.00014 0.00031
Br41 0.00044 -0.00091 -0.00013
Br42 -0.00016 0.00074 -0.00024
Y1 -0.00102 -0.00025 -0.00088
Y2 0.00051 -0.00037 0.00008
Y3 -0.00108 0.00102 -0.00091
Y4 0.00055 0.00093 0.00070
Y5 -0.00652 0.00385 0.00425
Y6 0.00274 -0.00184 -0.00149
Y7 0.00060 -0.00185 -0.00098
Y8 0.00120 -0.00111 -0.00031
Y9 -0.00032 0.00049 -0.00045
Y10 0.00037 0.00053 0.00054
Y11 0.00007 0.00031 0.00172
Y12 0.00084 -0.00011 0.00039
Ag1 -0.00007 0.00147 -0.00150
Ag2 -0.00052 0.00004 0.00021
Au1 -0.00072 -0.00032 0.00051
Au2 0.00687 -0.05494 0.08483

Br30 moved by -0.00168 -0.00171 -0.01481
K1 0.00035 0.00029 0.00021
K2 -0.00022 -0.00070 0.00041
Br1 0.00090 -0.00082 -0.00092
Br2 0.00016 -0.00133 0.00022
Br3 0.00047 0.00692 -0.00638
Br4 0.00015 0.00082 -0.00037
Br5 -0.00002 0.00044 -0.00079
Br6 -0.00089 0.00043 0.00034
Br7 -0.00026 0.00045 -0.00109
Br8 -0.00025 -0.00001 -0.00037
Br9 0.00068 -0.00052 0.00081
Br10 0.00048 -0.00003 0.00071
Br11 0.00050 -0.00061 0.00028
Br12 0.00052 -0.00018 0.00022
Br13 0.00076 -0.00083 0.00024
Br14 -0.00033 0.00056 -0.00009
Br15 0.00019 -0.00051 0.00078
Br16 0.00064 -0.00079 -0.00047
Br17 -0.00053 0.00048 -0.00050
Br18 -0.00035 0.00033 -0.00063
Br19 0.00019 0.00056 -0.00059
Br20 -0.00081 -0.00054 -0.00058
Br21 -0.00121 0.00066 0.00129
Br22 0.00013 -0.00040 -0.00199
Br23 0.00067 -0.00021 0.00002
Br24 0.00055 -0.00032 -0.00028
Br25 0.00382 0.00118 0.00034
Br26 0.00361 -0.00385 -0.00451
Br27 0.00074 0.00016 -0.00021
Br28 -0.00008 0.00063 -0.00067
Br29 0.00055 -0.00073 0.00062
Br30 -0.00053 -0.05569 0.10096
Br31 -0.00081 0.00114 0.00021
Br32 -0.00164 0.00103 0.00013
Br33 -0.00045 0.00056 -0.00115
Br34 -0.00169 0.00264 -0.00500
Br35 -0.00010 0.00063 -0.00026
Br36 -0.00026 0.00012 0.00039
Br37 0.00005 0.00003 0.00011
Br38 0.00052 -0.00035 -0.00030
Br39 0.00004 -0.00133 0.00101
Br40 0.00018 -0.00069 0.00034
Br41 0.00054 -0.00075 0.00005
Br42 -0.00128 0.00097 0.00001
Y1 -0.00056 0.00060 0.00078
Y2 0.00055 -0.00070 -0.00088
Y3 -0.00046 0.00037 -0.00026
Y4 0.00009 -0.00039 -0.00037
Y5 0.00669 -0.00331 -0.00504
Y6 -0.00089 0.00002 0.00082
Y7 -0.00196 0.00004 0.00232
Y8 0.00032 -0.00099 0.00168
Y9 -0.00013 0.00025 -0.00079
Y10 0.00046 0.00049 0.00142
Y11 -0.00087 0.00022 -0.00210
Y12 0.00073 0.00011 0.00073
Ag1 0.00038 0.00165 -0.00076
Ag2 -0.00020 0.00032 0.00009
Au1 0.00035 0.00033 0.00223
Au2 -0.01013 0.05116 -0.08238

Br31 moved by 0.01500 0.00001 0.00001
K1 0.00062 0.00051 0.00026
K2 0.00452 -0.00104 0.00455
Br1 0.00044 0.00016 0.00060
Br2 0.00010 -0.00119 0.00015
Br3 -0.00102 0.00058 -0.00012
Br4 0.00024 0.00095 -0.00037
Br5 0.00420 0.00448 -0.00210
Br6 -0.00226 -0.00045 -0.00261
Br7 0.00199 0.00193 -0.00273
Br8 0.00008 -0.00014 -0.00072
Br9 0.00610 0.00024 0.00261
Br10 0.00560 -0.00368 -0.00392
Br11 0.00086 -0.00001 0.00057
Br12 0.00090 -0.00041 0.00022
Br13 0.00128 -0.00096 -0.00038
Br14 0.00006 0.00056 -0.00055
Br15 0.00015 -0.00047 0.00108
Br16 0.00068 0.00036 -0.00260
Br17 -0.00065 0.00059 -0.00024
Br18 0.00013 -0.00026 -0.00301
Br19 -0.00065 0.00001 -0.00105
Br20 -0.00114 -0.00033 -0.00039
Br21 0.00032 0.00060 0.00011
Br22 -0.00029 0.00013 -0.00063
Br23 -0.00050 -0.00112 0.00008
Br24 0.00030 -0.00022 0.00009
Br25 0.00081 -0.00080 0.00053
Br26 0.00069 -0.00056 0.00072
Br27 0.00061 0.00014 0.00001
Br28 -0.00028 0.00073 -0.00034
Br29 -0.00169 -0.00383 0.00070
Br30 0.00119 -0.00059 -0.00005
Br31 -0.06430 0.01442 0.02928
Br32 0.00128 0.00268 -0.00003
Br33 -0.00043 0.00071 -0.00097
Br34 -0.00048 0.00102 -0.00050
Br35 -0.00001 0.00061 -0.00032
Br36 -0.00007 0.00000 0.00015
Br37 0.00015 0.00015 0.00042
Br38 0.00078 -0.00004 0.00039
Br39 0.00014 -0.00145 0.00090
Br40 0.00101 -0.00095 0.00135
Br41 0.00334 -0.00162 -0.00010
Br42 -0.00009 0.00115 -0.00031
Y1 -0.00172 0.00007 0.00195
Y2 0.03875 -0.01619 -0.02088
Y3 -0.00154 0.00063 0.00044
Y4 0.00085 0.00131 0.00304
Y5 -0.00053 -0.00069 -0.00030
Y6 0.00157 -0.00068 -0.00001
Y7 -0.00149 -0.00206 0.00073
Y8 0.00072 -0.00121 0.00086
Y9 -0.00040 0.00015 -0.00080
Y10 0.00032 0.00009 0.00045
Y11 -0.00140 0.00081 -0.00086
Y12 -0.00268 -0.00279 -0.00078
Ag1 0.00019 0.00148 -0.00104
Ag2 0.00427 0.00555 -0.00623
Au1 0.00011 0.00133 0.00337
Au2 -0.00171 -0.00035 -0.00062

Br31 moved by -0.01500 -0.00001 -0.00001
K1 0.00010 0.00025 -0.00024
K2 -0.00496 -0.00039 -0.00398
Br1 0.00062 -0.00015 0.00065
Br2 0.00033 -0.00146 0.00031
Br3 -0.00075 0.00053 -0.00071
Br4 0.00022 0.00086 -0.00041
Br5 -0.00503 -0.00234 0.00051
Br6 0.00073 0.00113 0.00234
Br7 -0.00227 -0.00036 0.00084
Br8 -0.00049 0.00029 0.00052
Br9 -0.00494 -0.00125 -0.00116
Br10 -0.00473 0.00337 0.00470
Br11 0.00046 -0.00061 0.00091
Br12 0.00069 -0.00012 0.00139
Br13 0.00031 -0.00093 0.00085
Br14 -0.00075 0.00036 0.00038
Br15 0.00018 -0.00071 0.00080
Br16 0.00067 -0.00170 0.00210
Br17 -0.00037 0.00040 -0.00031
Br18 -0.00082 0.00081 0.00206
Br19 0.00009 0.00067 -0.00005
Br20 -0.00079 -0.00044 0.00023
Br21 -0.00032 0.00045 -0.00047
Br22 -0.00114 0.00031 -0.00074
Br23 0.00025 -0.00015 0.00054
Br24 0.00033 -0.00011 0.00039
Br25 0.00013 0.00036 -0.00005
Br26 0.00093 -0.00050 0.00058
Br27 0.00022 -0.00006 0.00024
Br28 -0.00090 0.00074 -0.00015
Br29 0.00352 0.00297 0.00009
Br30 0.00130 -0.00195 0.00029
Br31 0.06428 -0.01413 -0.02982
Br32 -0.00222 -0.00052 -0.00146
Br33 -0.00057 0.00035 -0.00107
Br34 -0.00128 -0.00058 -0.00204
Br35 -0.00017 0.00051 -0.00010
Br36 -0.00059 0.00003 -0.00010
Br37 -0.00001 -0.00009 0.00033
Br38 0.00013 -0.00057 -0.00085
Br39 0.00003 -0.00160 0.00118
Br40 0.00043 0.00011 -0.00071
Br41 -0.00228 -0.00007 0.00003
Br42 -0.00135 0.00055 0.00006
Y1 0.00017 0.00028 -0.00206
Y2 -0.03947 0.01632 0.02157
Y3 0.00000 0.00077 -0.00162
Y4 -0.00022 -0.00077 -0.00273
Y5 0.00084 0.00109 -0.00054
Y6 0.00028 -0.00113 -0.00069
Y7 0.00016 0.00023 0.00062
Y8 0.00080 -0.00089 0.00050
Y9 -0.00004 0.00059 -0.00043
Y10 0.00050 0.00093 0.00149
Y11 0.00060 -0.00027 0.00049
Y12 0.00421 0.00284 0.00193
Ag1 0.00012 0.00165 -0.00123
Ag2 -0.00488 -0.00473 0.00626
Au1 -0.00052 -0.00140 -0.00066
Au2 -0.00177 0.00025 -0.00076

Br31 moved by 0.00371 0.01453 -0.00002
K1 0.00038 0.00033 -0.00016
K2 0.00012 0.00001 -0.00001
Br1 0.00054 0.00036 0.00074
Br2 0.00031 -0.00139 0.00016
Br3 -0.00102 0.00071 0.00000
Br4 0.00029 0.00111 -0.00055
Br5 0.00323 0.00150 -0.00227
Br6 -0.00124 0.00015 0.00062
Br7 0.00023 0.00137 -0.00144
Br8 -0.00016 -0.00005 -0.00006
Br9 0.00139 -0.00155 0.00067
Br10 0.00063 0.00042 0.00050
Br11 0.00070 -0.00038 0.00072
Br12 0.00085 -0.00042 0.00085
Br13 0.00069 -0.00107 0.00035
Br14 -0.00042 0.00028 0.00000
Br15 0.00025 -0.00052 0.00116
Br16 0.00093 0.00028 -0.00409
Br17 -0.00059 0.00068 -0.00011
Br18 -0.00107 -0.00038 0.00082
Br19 -0.00030 0.00030 -0.00044
Br20 -0.00110 -0.00022 -0.00010
Br21 0.00033 0.00118 -0.00022
Br22 -0.00073 0.00035 -0.00097
Br23 -0.00014 -0.00072 0.00048
Br24 0.00023 -0.00008 0.00036
Br25 0.00036 0.00150 -0.00004
Br26 0.00065 -0.00071 0.00039
Br27 0.00041 0.00017 0.00008
Br28 -0.00052 0.00074 -0.00028
Br29 -0.00335 0.00341 0.00133
Br30 0.00144 -0.00019 -0.00026
Br31 -0.00356 -0.04716 0.00682
Br32 0.00189 0.00278 -0.00007
Br33 -0.00034 0.00087 -0.00100
Br34 0.00040 0.00128 -0.00030
Br35 -0.00022 0.00043 -0.00028
Br36 -0.00042 0.00008 -0.00012
Br37 0.00023 0.00026 0.00054
Br38 0.00066 -0.00023 0.00009
Br39 0.00000 -0.00172 0.00102
Br40 -0.00035 0.00057 -0.00150
Br41 0.00064 -0.00065 -0.00005
Br42 -0.00064 0.00139 -0.00021
Y1 -0.00128 0.00182 -0.00003
Y2 -0.01390 0.01139 0.00941
Y3 -0.00077 0.00101 -0.00074
Y4 0.00053 0.00054 -0.00037
Y5 -0.00139 -0.00237 0.00082
Y6 0.00132 -0.00131 -0.00083
Y7 -0.00071 -0.00109 0.00096
Y8 0.00090 -0.00138 0.00057
Y9 0.00010 0.00067 0.00031
Y10 -0.00010 -0.00027 -0.00015
Y11 0.00026 -0.00098 -0.00003
Y12 -0.00099 -0.00062 -0.00018
Ag1 0.00006 0.00148 -0.00119
Ag2 0.01509 0.02148 -0.01616
Au1 0.00099 0.00508 0.00486
Au2 -0.00169 -0.00051 -0.00041

Br31 moved by -0.00371 -0.01453 0.00002
K1 0.00034 0.00043 0.00019
K2 -0.00049 -0.00145 0.00077
Br1 0.00052 -0.00035 0.00050
Br2 0.00012 -0.00127 0.00030
Br3 -0.00076 0.00041 -0.00082
Br4 0.00017 0.00071 -0.00023
Br5 -0.00405 0.00069 0.00066
Br6 -0.00034 0.00053 -0.00091
Br7 -0.00056 0.00020 -0.00040
Br8 -0.00025 0.00020 -0.00015
Br9 -0.00008 0.00054 0.00081
Br10 0.00036 -0.00078 0.00020
Br11 0.00063 -0.00023 0.00077
Br12 0.00075 -0.00012 0.00076
Br13 0.00090 -0.00083 0.00011
Br14 -0.00027 0.00065 -0.00018
Br15 0.00008 -0.00066 0.00071
Br16 0.00043 -0.00160 0.00350
Br17 -0.00043 0.00030 -0.00045
Br18 0.00039 0.00094 -0.00175
Br19 -0.00026 0.00038 -0.00067
Br20 -0.00083 -0.00055 -0.00007
Br21 -0.00033 -0.00013 -0.00013
Br22 -0.00070 0.00007 -0.00042
Br23 -0.00011 -0.00056 0.00013
Br24 0.00040 -0.00026 0.00011
Br25 0.00061 -0.00198 0.00052
Br26 0.00096 -0.00037 0.00091
Br27 0.00042 -0.00010 0.00017
Br28 -0.00067 0.00072 -0.00021
Br29 0.00504 -0.00417 -0.00052
Br30 0.00105 -0.00233 0.00049
Br31 0.00068 0.04788 -0.00529
Br32 -0.00279 -0.00062 -0.00141
Br33 -0.00066 0.00018 -0.00105
Br34 -0.00220 -0.00086 -0.00228
Br35 0.00003 0.00069 -0.00014
Br36 -0.00024 -0.00004 0.00017
Br37 -0.00009 -0.00020 0.00021
Br38 0.00025 -0.00038 -0.00055
Br39 0.00017 -0.00132 0.00107
Br40 0.00183 -0.00141 0.00218
Br41 0.00034 -0.00100 -0.00003
Br42 -0.00080 0.00032 -0.00004
Y1 -0.00030 -0.00149 -0.00009
Y2 0.01503 -0.01272 -0.01027
Y3 -0.00078 0.00038 -0.00044
Y4 0.00012 0.00002 0.00072
Y5 0.00168 0.00279 -0.00165
Y6 0.00054 -0.00050 0.00013
Y7 -0.00061 -0.00070 0.00038
Y8 0.00063 -0.00070 0.00079
Y9 -0.00055 0.00006 -0.00156
Y10 0.00093 0.00129 0.00212
Y11 -0.00108 0.00151 -0.00035
Y12 0.00256 0.00062 0.00131
Ag1 0.00024 0.00164 -0.00108
Ag2 -0.01484 -0.01989 0.01542
Au1 -0.00134 -0.00498 -0.00204
Au2 -0.00178 0.00041 -0.00096

Br31 moved by 0.00168 0.00171 0.01481
K1 0.00025 0.00010 -0.00055
K2 0.00370 -0.00178 0.00832
Br1 0.00057 0.00000 0.00085
Br2 0.00021 -0.00140 0.00055
Br3 -0.00093 0.00067 -0.00035
Br4 0.00018 0.00076 -0.00016
Br5 -0.00322 -0.00092 -0.00122
Br6 -0.00253 0.00251 0.00420
Br7 -0.00103 0.00002 -0.00044
Br8 -0.00052 0.00032 0.00077
Br9 0.00159 -0.00090 -0.00115
Br10 -0.00237 0.00196 0.00338
Br11 0.00030 -0.00070 0.00087
Br12 0.00063 -0.00007 0.00166
Br13 0.00011 -0.00095 0.00094
Br14 -0.00086 0.00028 0.00042
Br15 0.00056 0.00000 0.00130
Br16 0.00046 -0.00202 0.00394
Br17 -0.00053 0.00062 -0.00006
Br18 -0.00198 0.00109 0.00355
Br19 0.00002 0.00074 0.00016
Br20 -0.00078 -0.00038 0.00052
Br21 -0.00005 0.00060 -0.00047
Br22 -0.00079 0.00012 -0.00118
Br23 0.00014 -0.00017 0.00059
Br24 0.00031 -0.00003 0.00066
Br25 0.00036 0.00015 -0.00014
Br26 0.00096 -0.00063 0.00008
Br27 0.00033 -0.00005 0.00018
Br28 -0.00059 0.00048 -0.00018
Br29 0.00081 0.00136 -0.00100
Br30 0.00143 -0.00098 0.00010
Br31 0.02309 -0.00501 -0.04093
Br32 -0.00011 0.00131 -0.00092
Br33 -0.00041 0.00056 -0.00095
Br34 0.00007 0.00078 -0.00127
Br35 -0.00004 0.00055 0.00015
Br36 -0.00034 0.00003 -0.00002
Br37 0.00017 0.00008 0.00056
Br38 0.00040 -0.00040 -0.00068
Br39 0.00016 -0.00154 0.00136
Br40 0.00188 -0.00200 0.00237
Br41 0.00067 -0.00068 -0.00022
Br42 -0.00073 0.00090 -0.00035
Y1 0.00117 0.00038 -0.00217
Y2 -0.01878 0.00939 0.01526
Y3 -0.00018 0.00068 -0.00224
Y4 0.00146 -0.00103 -0.00266
Y5 -0.00036 -0.00031 0.00071
Y6 0.00068 -0.00142 -0.00142
Y7 -0.00039 0.00011 0.00122
Y8 0.00067 -0.00084 0.00004
Y9 -0.00049 0.00046 -0.00153
Y10 0.00000 -0.00006 0.00068
Y11 -0.00053 0.00011 0.00093
Y12 0.00121 0.00002 0.00319
Ag1 0.00019 0.00164 -0.00150
Ag2 -0.00493 -0.00489 0.00373
Au1 0.00052 0.00051 0.00121
Au2 -0.00175 -0.00012 -0.00064

Br31 moved by -0.00168 -0.00171 -0.01481
K1 0.00047 0.00066 0.00058
K2 -0.00442 0.00038 -0.00813
Br1 0.00050 0.00001 0.00040
Br2 0.00023 -0.00126 -0.00009
Br3 -0.00084 0.00044 -0.00049
Br4 0.00028 0.00106 -0.00062
Br5 0.00245 0.00311 -0.00042
Br6 0.00091 -0.00176 -0.00438
Br7 0.00071 0.00155 -0.00140
Br8 0.00011 -0.00017 -0.00098
Br9 -0.00030 -0.00013 0.00263
Br10 0.00332 -0.00230 -0.00263
Br11 0.00104 0.00009 0.00061
Br12 0.00096 -0.00047 -0.00006
Br13 0.00148 -0.00093 -0.00047
Br14 0.00017 0.00064 -0.00060
Br15 -0.00024 -0.00119 0.00057
Br16 0.00090 0.00070 -0.00452
Br17 -0.00048 0.00037 -0.00049
Br18 0.00135 -0.00057 -0.00459
Br19 -0.00059 -0.00006 -0.00126
Br20 -0.00116 -0.00039 -0.00069
Br21 0.00006 0.00045 0.00012
Br22 -0.00064 0.00032 -0.00019
Br23 -0.00039 -0.00111 0.00001
Br24 0.00031 -0.00030 -0.00019
Br25 0.00059 -0.00058 0.00063
Br26 0.00067 -0.00043 0.00123
Br27 0.00050 0.00012 0.00008
Br28 -0.00059 0.00099 -0.00031
Br29 0.00101 -0.00223 0.00179
Br30 0.00106 -0.00156 0.00014
Br31 -0.02416 0.00655 0.04193
Br32 -0.00086 0.00082 -0.00058
Br33 -0.00058 0.00049 -0.00110
Br34 -0.00184 -0.00033 -0.00127
Br35 -0.00015 0.00056 -0.00057
Br36 -0.00031 0.00000 0.00007
Br37 -0.00004 -0.00003 0.00019
Br38 0.00051 -0.00021 0.00023
Br39 0.00001 -0.00151 0.00072
Br40 -0.00041 0.00111 -0.00167
Br41 0.00031 -0.00098 0.00014
Br42 -0.00071 0.00080 0.00011
Y1 -0.00277 -0.00004 0.00207
Y2 0.01929 -0.01022 -0.01603
Y3 -0.00136 0.00072 0.00107
Y4 -0.00080 0.00156 0.00299
Y5 0.00066 0.00073 -0.00156
Y6 0.00116 -0.00039 0.00074
Y7 -0.00094 -0.00192 0.00011
Y8 0.00085 -0.00125 0.00132
Y9 0.00005 0.00028 0.00030
Y10 0.00083 0.00108 0.00127
Y11 -0.00027 0.00041 -0.00130
Y12 0.00035 0.00000 -0.00208
Ag1 0.00012 0.00149 -0.00077
Ag2 0.00431 0.00540 -0.00335
Au1 -0.00090 -0.00057 0.00149
Au2 -0.00173 0.00002 -0.00073

Br32 moved by 0.01500 0.00001 0.00001
K1 0.00040 0.00034 0.00001
K2 -0.00032 -0.00077 0.00011
Br1 0.00070 -0.00041 0.00001
Br2 0.00005 -0.00131 0.00030
Br3 -0.00059 0.00035 -0.00217
Br4 0.00009 0.00084 -0.00028
Br5 0.00004 0.00134 -0.00073
Br6 0.00007 0.00058 -0.00078
Br7 -0.00062 0.00070 -0.00095
Br8 -0.00022 0.00007 -0.00008
Br9 0.00086 -0.00023 0.00101
Br10 0.00485 -0.00087 0.00126
Br11 0.00048 -0.00042 0.00049
Br12 0.00070 -0.00023 0.00074
Br13 0.00093 -0.00099 0.00013
Br14 -0.00017 0.00049 -0.00019
Br15 0.00020 -0.00057 0.00096
Br16 0.00042 -0.00059 -0.00039
Br17 -0.00051 0.00050 -0.00028
Br18 -0.00043 0.00031 -0.00041
Br19 -0.00014 0.00042 -0.00059
Br20 -0.00085 -0.00046 -0.00033
Br21 0.00184 0.00417 0.00069
Br22 0.00308 0.00244 -0.00570
Br23 0.00001 -0.00056 0.00033
Br24 0.00046 -0.00023 0.00004
Br25 0.00141 0.00119 -0.00003
Br26 -0.00080 -0.00163 0.00113
Br27 0.00050 0.00015 -0.00016
Br28 -0.00041 0.00066 -0.00047
Br29 0.00935 -0.00190 0.00016
Br30 -0.00004 -0.00376 0.00172
Br31 0.00084 0.00290 0.00022
Br32 -0.13775 0.02766 -0.01890
Br33 -0.00041 0.00058 -0.00107
Br34 -0.00066 0.00021 -0.00114
Br35 -0.00007 0.00055 -0.00011
Br36 -0.00017 0.00022 0.00037
Br37 0.00012 0.00005 0.00033
Br38 0.00060 -0.00033 -0.00026
Br39 0.00012 -0.00156 0.00125
Br40 0.00046 -0.00022 0.00051
Br41 0.00097 -0.00132 -0.00023
Br42 -0.00030 0.00080 -0.00026
Y1 -0.00032 0.00024 -0.00005
Y2 -0.00072 -0.00192 0.00073
Y3 -0.00104 0.00059 -0.00089
Y4 -0.00024 0.00033 0.00032
Y5 0.00294 -0.00330 0.00029
Y6 -0.00010 -0.00084 0.00048
Y7 0.00055 -0.00069 0.00254
Y8 0.00036 -0.00105 0.00108
Y9 0.00014 0.00052 -0.00098
Y10 0.00025 0.00047 0.00095
Y11 -0.00116 -0.00108 -0.00033
Y12 -0.00032 0.00006 0.00060
Ag1 0.00036 0.00161 -0.00101
Ag2 0.00077 0.00056 0.00251
Au1 0.11471 -0.02067 0.02242
Au2 -0.00120 -0.00398 -0.00487

Br32 moved by -0.01500 -0.00001 -0.00001
K1 0.00031 0.00041 0.00001
K2 -0.00009 -0.00067 0.00060
Br1 0.00037 0.00042 0.00123
Br2 0.00039 -0.00135 0.00016
Br3 -0.00118 0.00076 0.00136
Br4 0.00037 0.00098 -0.00050
Br5 -0.00079 0.00085 -0.00091
Br6 -0.00164 0.00010 0.00052
Br7 0.00029 0.00086 -0.00088
Br8 -0.00020 0.00008 -0.00013
Br9 0.00042 -0.00080 0.00048
Br10 -0.00371 0.00049 -0.00044
Br11 0.00085 -0.00019 0.00099
Br12 0.00090 -0.00031 0.00087
Br13 0.00067 -0.00090 0.00034
Br14 -0.00051 0.00044 0.00002
Br15 0.00013 -0.00061 0.00091
Br16 0.00094 -0.00075 -0.00014
Br17 -0.00050 0.00049 -0.00027
Br18 -0.00026 0.00024 -0.00051
Br19 -0.00042 0.00026 -0.00051
Br20 -0.00108 -0.00031 0.00016
Br21 -0.00182 -0.00305 -0.00104
Br22 -0.00445 -0.00194 0.00420
Br23 -0.00025 -0.00071 0.00028
Br24 0.00016 -0.00010 0.00043
Br25 -0.00048 -0.00165 0.00051
Br26 0.00240 0.00057 0.00017
Br27 0.00032 -0.00008 0.00041
Br28 -0.00077 0.00080 -0.00002
Br29 -0.00800 0.00110 0.00049
Br30 0.00252 0.00126 -0.00149
Br31 -0.00265 -0.00105 0.00031
Br32 0.14546 -0.02764 0.01876
Br33 -0.00058 0.00048 -0.00098
Br34 -0.00109 0.00024 -0.00140
Br35 -0.00012 0.00057 -0.00030
Br36 -0.00049 -0.00019 -0.00031
Br37 0.00002 0.00001 0.00042
Br38 0.00032 -0.00028 -0.00020
Br39 0.00005 -0.00148 0.00083
Br40 0.00099 -0.00062 0.00013
Br41 0.00001 -0.00034 0.00015
Br42 -0.00114 0.00091 0.00001
Y1 -0.00125 0.00011 -0.00006
Y2 0.00173 0.00089 -0.00153
Y3 -0.00051 0.00080 -0.00030
Y4 0.00087 0.00021 -0.00001
Y5 -0.00258 0.00344 -0.00104
Y6 0.00193 -0.00098 -0.00116
Y7 -0.00185 -0.00112 -0.00118
Y8 0.00116 -0.00104 0.00029
Y9 -0.00058 0.00022 -0.00026
Y10 0.00057 0.00055 0.00100
Y11 0.00036 0.00160 -0.00003
Y12 0.00187 -0.00003 0.00053
Ag1 -0.00005 0.00152 -0.00125
Ag2 -0.00148 -0.00022 -0.00227
Au1 -0.12361 0.02286 -0.02096
Au2 -0.00225 0.00389 0.00351

Br32 moved by 0.00371 0.01453 -0.00002
K1 0.00033 0.00027 0.00006
K2 -0.00040 -0.00091 0.00001
Br1 0.00049 0.00027 0.00110
Br2 0.00024 -0.00113 0.00021
Br3 -0.00123 0.00039 0.00046
Br4 0.00025 0.00111 -0.00036
Br5 0.00002 0.00176 -0.00084
Br6 -0.00014 0.00039 -0.00082
Br7 -0.00104 0.00055 0.00108
Br8 -0.00023 0.00012 -0.00006
Br9 0.00101 -0.00026 0.00086
Br10 0.00076 -0.00030 0.00010
Br11 0.00053 -0.00065 0.00066
Br12 0.00088 -0.00027 0.00087
Br13 0.00084 -0.00107 0.00012
Br14 -0.00029 0.00051 -0.00021
Br15 0.00021 -0.00046 0.00091
Br16 0.00053 -0.00068 -0.00030
Br17 -0.00058 0.00058 -0.00036
Br18 -0.00029 0.00057 -0.00043
Br19 -0.00050 0.00010 -0.00068
Br20 -0.00095 -0.00044 0.00000
Br21 0.00339 0.00441 0.00189
Br22 0.00257 0.00007 -0.00376
Br23 -0.00048 -0.00109 0.00034
Br24 0.00030 -0.00019 0.00025
Br25 0.00409 0.00588 -0.00050
Br26 0.00006 -0.00126 -0.00205
Br27 0.00053 -0.00007 -0.00002
Br28 -0.00050 0.00048 -0.00033
Br29 0.00435 -0.00491 0.00123
Br30 -0.00088 0.00058 0.00048
Br31 0.00106 0.00272 0.00018
Br32 -0.00925 -0.06361 0.01654
Br33 -0.00048 0.00053 -0.00103
Br34 -0.00098 0.00045 -0.00127
Br35 -0.00005 0.00081 -0.00031
Br36 -0.00013 0.00041 0.00057
Br37 0.00006 0.00005 0.00039
Br38 0.00047 -0.00021 -0.00018
Br39 0.00001 -0.00066 -0.00011
Br40 0.00057 -0.00007 0.00074
Br41 0.00031 0.00252 0.00014
Br42 -0.00037 0.00129 -0.00029
Y1 -0.00105 0.00000 -0.00091
Y2 -0.00120 -0.00175 0.00013
Y3 -0.00060 0.00078 -0.00013
Y4 0.00014 0.00118 0.00111
Y5 0.00471 0.04368 -0.01526
Y6 0.00154 -0.00058 -0.00108
Y7 -0.00053 0.00103 0.00189
Y8 0.00057 -0.00092 0.00073
Y9 -0.00038 -0.00065 -0.00092
Y10 0.00054 0.00034 0.00108
Y11 -0.00266 -0.00257 -0.00156
Y12 0.00081 -0.00093 0.00033
Ag1 0.00009 0.00147 -0.00118
Ag2 -0.00131 -0.00041 -0.00105
Au1 -0.00214 0.00825 -0.00059
Au2 -0.00359 0.00253 0.00218

Br32 moved by -0.00371 -0.01453 0.00002
K1 0.00039 0.00048 -0.00003
K2 0.00000 -0.00053 0.00071
Br1 0.00058 -0.00026 0.00015
Br2 0.00020 -0.00152 0.00025
Br3 -0.00055 0.00072 -0.00130
Br4 0.00021 0.00071 -0.00042
Br5 -0.00077 0.00043 -0.00080
Br6 -0.00142 0.00030 0.00054
Br7 0.00073 0.00102 -0.00292
Br8 -0.00018 0.00003 -0.00016
Br9 0.00027 -0.00076 0.00063
Br10 0.00019 -0.00004 0.00066
Br11 0.00080 0.00004 0.00082
Br12 0.00071 -0.00026 0.00073
Br13 0.00075 -0.00081 0.00035
Br14 -0.00040 0.00042 0.00003
Br15 0.00012 -0.00072 0.00096
Br16 0.00083 -0.00066 -0.00024
Br17 -0.00044 0.00041 -0.00019
Br18 -0.00039 -0.00002 -0.00050
Br19 -0.00007 0.00058 -0.00042
Br20 -0.00098 -0.00033 -0.00017
Br21 -0.00331 -0.00329 -0.00220
Br22 -0.00396 0.00035 0.00237
Br23 0.00023 -0.00019 0.00028
Br24 0.00033 -0.00014 0.00022
Br25 -0.00308 -0.00620 0.00097
Br26 0.00155 0.00018 0.00333
Br27 0.00030 0.00013 0.00027
Br28 -0.00068 0.00099 -0.00015
Br29 -0.00253 0.00405 -0.00047
Br30 0.00333 -0.00310 -0.00024
Br31 -0.00290 -0.00086 0.00037
Br32 0.00719 0.06295 -0.01700
Br33 -0.00052 0.00052 -0.00102
Br34 -0.00078 0.00001 -0.00127
Br35 -0.00014 0.00031 -0.00011
Br36 -0.00052 -0.00037 -0.00050
Br37 0.00008 0.00000 0.00036
Br38 0.00044 -0.00040 -0.00028
Br39 0.00017 -0.00239 0.00222
Br40 0.00089 -0.00076 -0.00009
Br41 0.00070 -0.00428 -0.00024
Br42 -0.00107 0.00041 0.00004
Y1 -0.00053 0.00035 0.00080
Y2 0.00225 0.00067 -0.00093
Y3 -0.00095 0.00060 -0.00105
Y4 0.00050 -0.00064 -0.00079
Y5 -0.00409 -0.04047 0.01325
Y6 0.00030 -0.00123 0.00039
Y7 -0.00081 -0.00283 -0.00055
Y8 0.00095 -0.00117 0.00063
Y9 -0.00006 0.00138 -0.00032
Y10 0.00028 0.00068 0.00088
Y11 0.00184 0.00309 0.00116
Y12 0.00074 0.00095 0.00079
Ag1 0.00022 0.00166 -0.00109
Ag2 0.00060 0.00076 0.00136
Au1 0.00240 -0.00830 0.00348
Au2 0.00007 -0.00263 -0.00353

Br32 moved by 0.00168 0.00171 0.01481
K1 0.00035 0.00040 -0.00014
K2 -0.00031 -0.00078 0.00028
Br1 0.00049 0.00039 0.00111
Br2 0.00020 -0.00128 0.00030
Br3 -0.00183 0.00093 0.00173
Br4 0.00024 0.00093 -0.00031
Br5 -0.00021 0.00131 -0.00090
Br6 -0.00099 0.00029 -0.00037
Br7 -0.00101 0.00142 0.00173
Br8 -0.00019 0.00019 0.00021
Br9 0.00082 -0.00048 0.00071
Br10 0.00182 -0.00031 0.00031
Br11 0.00076 -0.00024 0.00099
Br12 0.00088 -0.00022 0.00108
Br13 0.00071 -0.00102 0.00011
Br14 -0.00039 0.00044 -0.00008
Br15 0.00016 -0.00061 0.00098
Br16 0.00064 -0.00060 -0.00049
Br17 -0.00043 0.00045 -0.00006
Br18 -0.00030 0.00033 -0.00036
Br19 -0.00045 0.00020 -0.00051
Br20 -0.00108 -0.00027 0.00029
Br21 0.00138 0.00322 -0.00059
Br22 -0.00295 -0.00087 0.00028
Br23 -0.00047 -0.00087 0.00031
Br24 0.00018 -0.00007 0.00056
Br25 -0.00020 -0.00112 0.00056
Br26 0.00012 -0.00242 0.00291
Br27 0.00013 -0.00008 0.00039
Br28 -0.00088 0.00068 -0.00005
Br29 0.00583 -0.00081 -0.00318
Br30 0.00163 -0.00079 -0.00072
Br31 0.00017 0.00180 -0.00005
Br32 -0.03182 0.01774 -0.02384
Br33 -0.00050 0.00048 -0.00088
Br34 -0.00081 0.00022 -0.00142
Br35 -0.00005 0.00053 -0.00006
Br36 -0.00031 0.00011 0.00005
Br37 0.00007 0.00000 0.00050
Br38 0.00043 -0.00032 -0.00034
Br39 0.00019 -0.00229 0.00222
Br40 0.00069 -0.00038 0.00029
Br41 0.00059 -0.00033 -0.00016
Br42 -0.00060 0.00081 -0.00024
Y1 -0.00120 -0.00010 -0.00090
Y2 0.00018 -0.00136 0.00045
Y3 -0.00097 0.00067 -0.00105
Y4 0.00061 0.00058 0.00049
Y5 -0.00073 -0.01010 0.00564
Y6 0.00214 -0.00126 -0.00151
Y7 0.00039 -0.00100 -0.00036
Y8 0.00105 -0.00108 0.00001
Y9 -0.00014 0.00036 -0.00078
Y10 0.00037 0.00068 0.00085
Y11 -0.00036 -0.00016 0.00069
Y12 0.00040 0.00005 0.00098
Ag1 0.00006 0.00150 -0.00141
Ag2 0.00019 0.00039 0.00186
Au1 0.02794 -0.00727 0.01174
Au2 -0.00264 0.00140 0.00014

Br32 moved by -0.00168 -0.00171 -0.01481
K1 0.00037 0.00035 0.00016
K2 -0.00010 -0.00065 0.00044
Br1 0.00057 -0.00037 0.00014
Br2 0.00023 -0.00137 0.00016
Br3 0.00003 0.00020 -0.00250
Br4 0.00022 0.00089 -0.00047
Br5 -0.00054 0.00088 -0.00074
Br6 -0.00057 0.00040 0.00009
Br7 0.00073 0.00012 -0.00366
Br8 -0.00022 -0.00004 -0.00042
Br9 0.00046 -0.00055 0.00077
Br10 -0.00085 -0.00003 0.00045
Br11 0.00057 -0.00037 0.00049
Br12 0.00072 -0.00031 0.00052
Br13 0.00087 -0.00087 0.00035
Br14 -0.00030 0.00048 -0.00009
Br15 0.00017 -0.00057 0.00089
Br16 0.00072 -0.00075 -0.00004
Br17 -0.00059 0.00054 -0.00049
Br18 -0.00039 0.00022 -0.00057
Br19 -0.00011 0.00048 -0.00060
Br20 -0.00086 -0.00050 -0.00046
Br21 -0.00136 -0.00213 0.00022
Br22 0.00153 0.00131 -0.00164
Br23 0.00021 -0.00041 0.00030
Br24 0.00045 -0.00026 -0.00009
Br25 0.00112 0.00066 -0.00008
Br26 0.00150 0.00141 -0.00164
Br27 0.00069 0.00015 -0.00013
Br28 -0.00030 0.00078 -0.00044
Br29 -0.00408 -0.00005 0.00396
Br30 0.00087 -0.00176 0.00095
Br31 -0.00200 0.00005 0.00059
Br32 0.03067 -0.01550 0.02183
Br33 -0.00050 0.00057 -0.00116
Br34 -0.00095 0.00023 -0.00111
Br35 -0.00014 0.00059 -0.00036
Br36 -0.00035 -0.00008 0.00000
Br37 0.00007 0.00006 0.00025
Br38 0.00048 -0.00029 -0.00012
Br39 -0.00001 -0.00079 -0.00010
Br40 0.00076 -0.00046 0.00035
Br41 0.00040 -0.00133 0.00008
Br42 -0.00084 0.00089 0.00000
Y1 -0.00037 0.00045 0.00080
Y2 0.00088 0.00032 -0.00124
Y3 -0.00057 0.00072 -0.00013
Y4 0.00003 -0.00004 -0.00018
Y5 0.00103 0.01044 -0.00632
Y6 -0.00029 -0.00056 0.00081
Y7 -0.00174 -0.00082 0.00168
Y8 0.00048 -0.00102 0.00135
Y9 -0.00031 0.00038 -0.00046
Y10 0.00046 0.00034 0.00109
Y11 -0.00043 0.00069 -0.00104
Y12 0.00115 -0.00003 0.00014
Ag1 0.00025 0.00162 -0.00086
Ag2 -0.00098 -0.00007 -0.00164
Au1 -0.02809 0.00728 -0.00851
Au2 -0.00084 -0.00151 -0.00156

Br33 moved by 0.01500 0.00001 0.00001
K1 -0.00051 0.00031 0.00015
K2 -0.00029 -0.00139 0.00027
Br1 0.00035 -0.00021 0.00086
Br2 0.00044 -0.00130 -0.00012
Br3 -0.00110 0.00066 -0.00020
Br4 0.00057 0.00072 -0.00060
Br5 -0.00030 0.00128 -0.00061
Br6 -0.00083 0.00043 0.00001
Br7 0.00022 0.00118 -0.00111
Br8 -0.00014 0.00009 -0.00015
Br9 0.00061 -0.00019 0.00078
Br10 0.00043 -0.00008 0.00053
Br11 0.00119 0.00013 0.00088
Br12 0.00092 -0.00018 0.00075
Br13 0.00081 -0.00084 0.00024
Br14 -0.00035 0.00048 -0.00006
Br15 0.00214 0.00319 -0.00089
Br16 0.00156 -0.00195 -0.00061
Br17 0.00571 0.00242 -0.00617
Br18 -0.00008 0.00044 -0.00054
Br19 -0.00027 0.00063 -0.00047
Br20 -0.00257 0.00000 0.00035
Br21 -0.00001 0.00043 -0.00016
Br22 0.00010 0.00028 -0.00154
Br23 -0.00011 -0.00043 0.00059
Br24 0.00193 0.00078 0.00488
Br25 0.00040 -0.00029 0.00025
Br26 0.00165 -0.00074 0.00028
Br27 0.00700 0.00013 0.00131
Br28 0.00216 0.00424 0.00012
Br29 0.00094 -0.00050 0.00051
Br30 0.00129 -0.00140 0.00008
Br31 -0.00084 0.00107 0.00034
Br32 -0.00040 0.00107 -0.00076
Br33 -0.03629 -0.01949 -0.01753
Br34 -0.00021 0.00267 0.00034
Br35 0.00002 0.00050 -0.00015
Br36 -0.00022 0.00002 0.00019
Br37 -0.00262 -0.00271 0.00129
Br38 -0.00063 -0.00114 -0.00010
Br39 0.00018 -0.00149 0.00110
Br40 0.00073 -0.00042 0.00040
Br41 0.00023 -0.00074 0.00013
Br42 -0.00101 0.00085 0.00001
Y1 -0.00139 -0.00042 0.00021
Y2 0.00061 -0.00079 -0.00063
Y3 -0.00089 0.00074 -0.00059
Y4 0.00033 -0.00007 -0.00013
Y5 -0.00043 0.00050 -0.00038
Y6 0.00239 -0.00164 -0.00158
Y7 -0.00348 -0.00235 0.00276
Y8 0.01349 0.00405 0.01743
Y9 -0.00076 0.00049 -0.00064
Y10 0.00752 0.00969 -0.00078
Y11 -0.00007 0.00032 -0.00053
Y12 0.00194 -0.00107 -0.00046
Ag1 0.00050 0.00180 -0.00013
Ag2 -0.00056 0.00020 0.00019
Au1 -0.00026 0.00003 0.00127
Au2 -0.00173 0.00005 -0.00082

Br33 moved by -0.01500 -0.00001 -0.00001
K1 0.00123 0.00044 -0.00013
K2 -0.00011 -0.00004 0.00045
Br1 0.00071 0.00022 0.00038
Br2 -0.00001 -0.00135 0.00057
Br3 -0.00068 0.00046 -0.00063
Br4 -0.00010 0.00109 -0.00018
Br5 -0.00045 0.00091 -0.00103
Br6 -0.00074 0.00026 -0.00028
Br7 -0.00054 0.00039 -0.00073
Br8 -0.00028 0.00007 -0.00006
Br9 0.00066 -0.00084 0.00071
Br10 0.00051 -0.00025 0.00022
Br11 0.00014 -0.00074 0.00060
Br12 0.00067 -0.00035 0.00086
Br13 0.00078 -0.00105 0.00022
Br14 -0.00034 0.00045 -0.00012
Br15 -0.00181 -0.00439 0.00277
Br16 -0.00019 0.00057 0.00006
Br17 -0.00661 -0.00137 0.00549
Br18 -0.00060 0.00011 -0.00039
Br19 -0.00029 0.00005 -0.00064
Br20 0.00064 -0.00076 -0.00051
Br21 0.00002 0.00062 -0.00020
Br22 -0.00154 0.00014 0.00019
Br23 -0.00014 -0.00085 0.00002
Br24 -0.00131 -0.00111 -0.00440
Br25 0.00055 -0.00014 0.00023
Br26 0.00000 -0.00032 0.00103
Br27 -0.00634 -0.00004 -0.00113
Br28 -0.00336 -0.00283 -0.00063
Br29 0.00087 -0.00036 0.00029
Br30 0.00120 -0.00114 0.00015
Br31 -0.00098 0.00078 0.00021
Br32 -0.00056 0.00107 -0.00074
Br33 0.03547 0.02054 0.01636
Br34 -0.00154 -0.00218 -0.00287
Br35 -0.00021 0.00062 -0.00027
Br36 -0.00044 0.00001 -0.00014
Br37 0.00277 0.00275 -0.00049
Br38 0.00154 0.00052 -0.00036
Br39 -0.00001 -0.00155 0.00098
Br40 0.00073 -0.00042 0.00025
Br41 0.00075 -0.00091 -0.00021
Br42 -0.00043 0.00086 -0.00025
Y1 -0.00019 0.00078 -0.00031
Y2 0.00047 -0.00026 -0.00017
Y3 -0.00065 0.00065 -0.00059
Y4 0.00031 0.00061 0.00046
Y5 0.00072 -0.00009 -0.00047
Y6 -0.00054 -0.00017 0.00089
Y7 0.00214 0.00055 -0.00143
Y8 -0.01207 -0.00635 -0.01673
Y9 0.00031 0.00024 -0.00059
Y10 -0.00674 -0.00844 0.00266
Y11 -0.00074 0.00021 0.00017
Y12 -0.00037 0.00109 0.00158
Ag1 -0.00019 0.00132 -0.00213
Ag2 -0.00016 0.00016 0.00012
Au1 -0.00012 -0.00007 0.00145
Au2 -0.00175 -0.00014 -0.00055

Br33 moved by 0.00371 0.01453 -0.00002
K1 -0.00073 0.00044 0.00027
K2 -0.00071 -0.00209 0.00005
Br1 0.00031 -0.00059 0.00085
Br2 0.00052 -0.00143 -0.00019
Br3 -0.00111 0.00066 -0.00008
Br4 0.00047 0.00062 -0.00054
Br5 -0.00003 0.00154 -0.00034
Br6 -0.00076 0.00051 -0.00009
Br7 0.00004 0.00139 -0.00114
Br8 -0.00054 0.00038 0.00003
Br9 0.00089 0.00020 0.00100
Br10 0.00047 -0.00001 0.00045
Br11 0.00119 0.00000 0.00098
Br12 0.00085 -0.00001 0.00090
Br13 0.00084 -0.00073 0.00018
Br14 -0.00033 0.00073 -0.00017
Br15 0.00344 0.00751 -0.00271
Br16 -0.00118 0.00191 0.00010
Br17 0.00414 -0.00050 -0.00427
Br18 -0.00009 0.00101 -0.00059
Br19 -0.00015 0.00081 -0.00050
Br20 -0.00221 0.00038 0.00281
Br21 -0.00010 0.00028 -0.00024
Br22 0.00027 0.00013 -0.00151
Br23 0.00003 -0.00025 0.00069
Br24 0.00168 0.00114 0.00497
Br25 0.00039 -0.00055 0.00024
Br26 0.00138 -0.00070 0.00029
Br27 0.00306 -0.00106 0.00018
Br28 0.00466 0.00540 0.00098
Br29 0.00081 0.00014 -0.00006
Br30 0.00138 -0.00147 0.00008
Br31 -0.00072 0.00126 0.00027
Br32 -0.00041 0.00106 -0.00080
Br33 -0.02923 -0.06351 0.00928
Br34 0.00066 0.00296 0.00157
Br35 -0.00006 0.00056 -0.00028
Br36 -0.00022 -0.00004 0.00012
Br37 -0.00284 -0.00176 -0.00497
Br38 -0.00141 0.00589 0.00274
Br39 0.00013 -0.00144 0.00102
Br40 0.00071 -0.00047 0.00032
Br41 0.00000 -0.00084 0.00045
Br42 -0.00110 0.00056 0.00056
Y1 -0.00016 -0.00172 -0.00057
Y2 0.00018 -0.00152 -0.00056
Y3 -0.00061 0.00034 -0.00040
Y4 0.00015 -0.00041 0.00013
Y5 -0.00053 0.00108 0.00015
Y6 0.00169 -0.00156 -0.00262
Y7 -0.00423 -0.00099 0.00204
Y8 0.00635 0.00703 0.00430
Y9 -0.00069 0.00071 -0.00038
Y10 0.01414 0.03507 -0.01212
Y11 -0.00005 0.00077 -0.00056
Y12 0.00109 -0.00093 -0.00321
Ag1 0.00028 0.00214 -0.00026
Ag2 -0.00021 -0.00013 0.00062
Au1 -0.00002 0.00003 0.00138
Au2 -0.00173 0.00012 -0.00083

Br33 moved by -0.00371 -0.01453 0.00002
K1 0.00143 0.00033 -0.00024
K2 0.00029 0.00064 0.00066
Br1 0.00075 0.00061 0.00040
Br2 -0.00008 -0.00123 0.00065
Br3 -0.00067 0.00046 -0.00075
Br4 0.00000 0.00120 -0.00024
Br5 -0.00072 0.00065 -0.00130
Br6 -0.00081 0.00018 -0.00018
Br7 -0.00037 0.00019 -0.00070
Br8 0.00013 -0.00023 -0.00024
Br9 0.00039 -0.00122 0.00049
Br10 0.00047 -0.00032 0.00030
Br11 0.00014 -0.00060 0.00050
Br12 0.00075 -0.00052 0.00070
Br13 0.00075 -0.00116 0.00028
Br14 -0.00035 0.00019 -0.00001
Br15 -0.00306 -0.00856 0.00452
Br16 0.00258 -0.00330 -0.00066
Br17 -0.00513 0.00145 0.00369
Br18 -0.00059 -0.00046 -0.00034
Br19 -0.00041 -0.00013 -0.00061
Br20 0.00026 -0.00113 -0.00297
Br21 0.00011 0.00077 -0.00011
Br22 -0.00171 0.00031 0.00014
Br23 -0.00028 -0.00102 -0.00008
Br24 -0.00104 -0.00148 -0.00445
Br25 0.00056 0.00012 0.00024
Br26 0.00024 -0.00035 0.00101
Br27 -0.00217 0.00116 0.00008
Br28 -0.00598 -0.00405 -0.00153
Br29 0.00100 -0.00100 0.00087
Br30 0.00112 -0.00106 0.00016
Br31 -0.00111 0.00059 0.00028
Br32 -0.00055 0.00108 -0.00070
Br33 0.02721 0.06198 -0.00987
Br34 -0.00238 -0.00245 -0.00406
Br35 -0.00012 0.00056 -0.00014
Br36 -0.00044 0.00007 -0.00006
Br37 0.00296 0.00178 0.00570
Br38 0.00227 -0.00635 -0.00315
Br39 0.00004 -0.00160 0.00106
Br40 0.00075 -0.00037 0.00033
Br41 0.00098 -0.00082 -0.00053
Br42 -0.00034 0.00114 -0.00080
Y1 -0.00141 0.00206 0.00046
Y2 0.00089 0.00046 -0.00025
Y3 -0.00093 0.00106 -0.00077
Y4 0.00049 0.00095 0.00020
Y5 0.00081 -0.00067 -0.00099
Y6 0.00016 -0.00026 0.00191
Y7 0.00291 -0.00087 -0.00070
Y8 -0.00492 -0.00906 -0.00318
Y9 0.00023 0.00003 -0.00086
Y10 -0.01220 -0.03160 0.01289
Y11 -0.00076 -0.00023 0.00019
Y12 0.00048 0.00097 0.00429
Ag1 0.00003 0.00099 -0.00201
Ag2 -0.00051 0.00049 -0.00031
Au1 -0.00036 -0.00008 0.00136
Au2 -0.00174 -0.00022 -0.00055

Br33 moved by 0.00168 0.00171 0.01481
K1 0.00021 0.00061 0.00027
K2 -0.00021 -0.00103 0.00081
Br1 0.00032 -0.00014 0.00128
Br2 0.00013 -0.00138 0.00034
Br3 -0.00134 0.00080 0.00029
Br4 0.00030 0.00064 -0.00021
Br5 -0.00016 0.00129 -0.00040
Br6 -0.00087 0.00050 0.00053
Br7 0.00004 0.00104 -0.00137
Br8 0.00000 -0.00013 -0.00050
Br9 0.00076 -0.00009 0.00090
Br10 0.00044 0.00001 0.00101
Br11 0.00087 -0.00005 0.00029
Br12 0.00076 -0.00033 0.00051
Br13 0.00077 -0.00088 0.00033
Br14 -0.00036 0.00027 0.00009
Br15 0.00039 -0.00007 0.00085
Br16 0.00093 -0.00071 -0.00081
Br17 -0.00282 -0.00098 -0.00068
Br18 -0.00024 0.00032 -0.00080
Br19 -0.00004 0.00087 -0.00009
Br20 -0.00265 0.00124 0.00321
Br21 0.00003 0.00046 0.00013
Br22 -0.00142 0.00005 -0.00098
Br23 0.00010 -0.00021 0.00118
Br24 0.00226 0.00137 0.00771
Br25 0.00047 -0.00022 0.00044
Br26 0.00147 -0.00077 0.00027
Br27 0.00404 -0.00004 -0.00115
Br28 0.00176 0.00356 -0.00167
Br29 0.00116 -0.00118 0.00122
Br30 0.00111 -0.00139 0.00027
Br31 -0.00083 0.00099 0.00034
Br32 -0.00051 0.00107 -0.00061
Br33 -0.02255 0.00569 -0.07450
Br34 0.00017 0.00283 -0.00102
Br35 0.00008 0.00039 0.00008
Br36 -0.00030 0.00020 0.00088
Br37 -0.00037 -0.00592 0.00522
Br38 0.00001 0.00239 -0.00053
Br39 0.00016 -0.00157 0.00129
Br40 0.00061 -0.00024 0.00096
Br41 0.00009 -0.00067 0.00026
Br42 -0.00170 0.00191 0.00140
Y1 -0.00150 0.00009 0.00141
Y2 0.00067 -0.00031 -0.00143
Y3 -0.00093 0.00111 -0.00074
Y4 0.00021 -0.00019 -0.00120
Y5 0.00029 0.00005 -0.00140
Y6 0.00248 -0.00247 -0.00385
Y7 -0.00228 -0.00129 0.00396
Y8 0.02294 0.00635 0.04536
Y9 -0.00027 0.00056 -0.00187
Y10 -0.00408 -0.01455 0.01676
Y11 0.00072 -0.00018 -0.00191
Y12 0.00100 -0.00197 -0.00120
Ag1 0.00065 0.00181 -0.00117
Ag2 -0.00058 0.00038 0.00021
Au1 -0.00059 -0.00001 0.00114
Au2 -0.00179 0.00016 -0.00106

Br33 moved by -0.00168 -0.00171 -0.01481
K1 0.00052 0.00015 -0.00025
K2 -0.00019 -0.00040 -0.00008
Br1 0.00074 0.00016 -0.00004
Br2 0.00030 -0.00128 0.00013
Br3 -0.00043 0.00032 -0.00112
Br4 0.00016 0.00118 -0.00057
Br5 -0.00060 0.00089 -0.00124
Br6 -0.00070 0.00019 -0.00080
Br7 -0.00037 0.00053 -0.00047
Br8 -0.00041 0.00029 0.00029
Br9 0.00051 -0.00094 0.00058
Br10 0.00049 -0.00035 -0.00026
Br11 0.00046 -0.00056 0.00119
Br12 0.00083 -0.00021 0.00110
Br13 0.00081 -0.00101 0.00014
Br14 -0.00033 0.00065 -0.00027
Br15 -0.00010 -0.00119 0.00105
Br16 0.00042 -0.00062 0.00027
Br17 0.00178 0.00197 0.00018
Br18 -0.00044 0.00023 -0.00013
Br19 -0.00053 -0.00020 -0.00101
Br20 0.00074 -0.00203 -0.00343
Br21 -0.00002 0.00059 -0.00049
Br22 -0.00002 0.00038 -0.00040
Br23 -0.00035 -0.00107 -0.00057
Br24 -0.00166 -0.00172 -0.00736
Br25 0.00048 -0.00021 0.00005
Br26 0.00015 -0.00029 0.00103
Br27 -0.00322 0.00012 0.00143
Br28 -0.00295 -0.00211 0.00120
Br29 0.00065 0.00029 -0.00039
Br30 0.00138 -0.00114 -0.00003
Br31 -0.00099 0.00086 0.00020
Br32 -0.00045 0.00106 -0.00089
Br33 0.02344 -0.00400 0.07515
Br34 -0.00191 -0.00234 -0.00153
Br35 -0.00026 0.00073 -0.00050
Br36 -0.00036 -0.00016 -0.00082
Br37 0.00051 0.00610 -0.00456
Br38 0.00090 -0.00303 0.00002
Br39 0.00001 -0.00147 0.00079
Br40 0.00085 -0.00060 -0.00031
Br41 0.00089 -0.00099 -0.00035
Br42 0.00024 -0.00016 -0.00159
Y1 -0.00008 0.00027 -0.00152
Y2 0.00040 -0.00073 0.00063
Y3 -0.00061 0.00028 -0.00044
Y4 0.00043 0.00075 0.00152
Y5 0.00000 0.00036 0.00055
Y6 -0.00066 0.00067 0.00318
Y7 0.00095 -0.00052 -0.00260
Y8 -0.02326 -0.00923 -0.04677
Y9 -0.00016 0.00017 0.00063
Y10 0.00495 0.01570 -0.01466
Y11 -0.00151 0.00070 0.00154
Y12 0.00057 0.00197 0.00235
Ag1 -0.00034 0.00131 -0.00112
Ag2 -0.00014 -0.00001 0.00011
Au1 0.00020 -0.00003 0.00159
Au2 -0.00169 -0.00025 -0.00031

Br34 moved by 0.01500 0.00001 0.00001
K1 -0.00008 0.00029 0.00104
K2 0.00030 -0.00131 0.00021
Br1 0.00050 0.00012 0.00070
Br2 0.00034 -0.00133 0.00004
Br3 -0.00101 0.00044 -0.00002
Br4 0.00041 0.00100 -0.00058
Br5 -0.00199 0.00060 -0.00167
Br6 -0.00092 0.00030 -0.00014
Br7 0.00008 0.00061 -0.00087
Br8 0.00004 -0.00002 -0.00014
Br9 -0.00050 -0.00240 0.00057
Br10 0.00035 -0.00017 0.00032
Br11 0.00081 -0.00025 0.00072
Br12 0.00092 -0.00031 0.00066
Br13 0.00081 -0.00099 0.00023
Br14 -0.00035 0.00041 -0.00009
Br15 -0.00159 -0.00100 0.00045
Br16 0.00095 -0.00053 -0.00041
Br17 -0.00176 0.00018 -0.00177
Br18 0.00088 0.00094 -0.00083
Br19 -0.00036 0.00035 -0.00062
Br20 -0.00120 -0.00032 0.00000
Br21 0.00053 0.00093 -0.00004
Br22 -0.00038 0.00010 -0.00068
Br23 -0.00023 -0.00064 0.00028
Br24 0.00032 0.00000 0.00043
Br25 0.00171 -0.00007 0.00110
Br26 0.00174 -0.00135 0.00065
Br27 0.00065 0.00016 0.00000
Br28 -0.00037 0.00086 -0.00032
Br29 0.00061 -0.00047 0.00038
Br30 0.00142 -0.00216 0.00100
Br31 -0.00051 0.00218 0.00106
Br32 -0.00027 0.00090 -0.00068
Br33 0.00017 0.00193 -0.00020
Br34 -0.06926 0.01264 -0.00993
Br35 0.00001 0.00052 -0.00026
Br36 -0.00014 -0.00002 -0.00033
Br37 0.00148 0.00084 0.00178
Br38 0.01077 -0.00250 0.00416
Br39 0.00009 -0.00157 0.00095
Br40 0.00112 -0.00045 -0.00003
Br41 0.00539 -0.00153 -0.00206
Br42 0.00147 0.00232 -0.00198
Y1 -0.00164 -0.00006 0.00030
Y2 0.00202 -0.00049 -0.00065
Y3 -0.00095 0.00087 -0.00051
Y4 0.00046 0.00033 0.00030
Y5 -0.00106 0.00066 -0.00106
Y6 0.00133 -0.00112 -0.00047
Y7 -0.00161 -0.00052 0.00102
Y8 0.00030 -0.00205 0.00030
Y9 -0.00061 0.00037 -0.00017
Y10 0.02125 0.00390 0.02056
Y11 -0.00287 -0.00124 0.00065
Y12 0.03260 -0.01185 -0.01295
Ag1 0.00029 0.00150 -0.00074
Ag2 -0.00065 0.00011 0.00023
Au1 -0.00017 0.00007 0.00140
Au2 -0.00166 0.00034 -0.00127

Br34 moved by -0.01500 -0.00001 -0.00001
K1 0.00080 0.00046 -0.00100
K2 -0.00068 -0.00012 0.00051
Br1 0.00056 -0.00010 0.00054
Br2 0.00009 -0.00132 0.00042
Br3 -0.00077 0.00068 -0.00080
Br4 0.00006 0.00082 -0.00020
Br5 0.00124 0.00159 0.00002
Br6 -0.00065 0.00039 -0.00013
Br7 -0.00040 0.00096 -0.00096
Br8 -0.00045 0.00017 -0.00007
Br9 0.00179 0.00136 0.00089
Br10 0.00059 -0.00016 0.00043
Br11 0.00052 -0.00035 0.00076
Br12 0.00068 -0.00022 0.00094
Br13 0.00078 -0.00090 0.00023
Br14 -0.00034 0.00052 -0.00009
Br15 0.00191 -0.00020 0.00147
Br16 0.00041 -0.00081 -0.00014
Br17 0.00072 0.00082 0.00122
Br18 -0.00155 -0.00037 -0.00011
Br19 -0.00020 0.00033 -0.00048
Br20 -0.00074 -0.00045 -0.00017
Br21 -0.00052 0.00012 -0.00031
Br22 -0.00105 0.00033 -0.00070
Br23 -0.00003 -0.00063 0.00034
Br24 0.00031 -0.00033 0.00004
Br25 -0.00072 -0.00037 -0.00059
Br26 -0.00011 0.00027 0.00065
Br27 0.00018 -0.00009 0.00025
Br28 -0.00081 0.00061 -0.00017
Br29 0.00119 -0.00039 0.00042
Br30 0.00107 -0.00036 -0.00078
Br31 -0.00131 -0.00030 -0.00050
Br32 -0.00069 0.00123 -0.00082
Br33 -0.00116 -0.00087 -0.00184
Br34 0.06932 -0.01295 0.00699
Br35 -0.00019 0.00060 -0.00016
Br36 -0.00052 0.00005 0.00039
Br37 -0.00132 -0.00077 -0.00099
Br38 -0.01014 0.00197 -0.00474
Br39 0.00008 -0.00148 0.00113
Br40 0.00034 -0.00039 0.00068
Br41 -0.00445 -0.00012 0.00198
Br42 -0.00293 -0.00063 0.00175
Y1 0.00005 0.00040 -0.00039
Y2 -0.00093 -0.00057 -0.00015
Y3 -0.00060 0.00052 -0.00066
Y4 0.00018 0.00021 0.00003
Y5 0.00135 -0.00023 0.00021
Y6 0.00052 -0.00069 -0.00023
Y7 0.00026 -0.00129 0.00033
Y8 0.00121 -0.00006 0.00105
Y9 0.00016 0.00037 -0.00107
Y10 -0.02057 -0.00308 -0.01939
Y11 0.00205 0.00178 -0.00103
Y12 -0.03248 0.01276 0.01527
Ag1 0.00002 0.00162 -0.00154
Ag2 -0.00007 0.00025 0.00008
Au1 -0.00021 -0.00012 0.00132
Au2 -0.00182 -0.00043 -0.00011

Br34 moved by 0.00371 0.01453 -0.00002
K1 0.00039 0.00077 0.00015
K2 0.00014 0.00483 -0.00130
Br1 0.00053 0.00005 0.00078
Br2 0.00015 -0.00149 0.00037
Br3 -0.00088 0.00073 -0.00049
Br4 0.00009 0.00080 -0.00016
Br5 -0.00058 0.00165 0.00080
Br6 -0.00069 0.00054 0.00031
Br7 -0.00010 0.00101 -0.00108
Br8 -0.00012 0.00004 -0.00015
Br9 -0.00045 0.00277 0.00246
Br10 0.00044 0.00012 0.00092
Br11 0.00079 -0.00007 0.00064
Br12 0.00078 -0.00028 0.00071
Br13 0.00071 -0.00092 0.00033
Br14 -0.00042 0.00042 0.00002
Br15 -0.00101 -0.00177 -0.00106
Br16 0.00100 -0.00036 -0.00050
Br17 -0.00124 0.00107 0.00147
Br18 0.00004 0.00046 -0.00074
Br19 -0.00016 0.00052 -0.00041
Br20 -0.00101 -0.00013 0.00021
Br21 -0.00003 0.00047 -0.00018
Br22 -0.00088 0.00032 -0.00088
Br23 -0.00002 -0.00047 0.00044
Br24 0.00048 0.00013 0.00076
Br25 0.00052 -0.00028 0.00031
Br26 0.00028 0.00027 0.00052
Br27 0.00075 0.00019 -0.00001
Br28 -0.00031 0.00133 -0.00041
Br29 0.00100 -0.00010 0.00041
Br30 0.00087 0.00051 -0.00214
Br31 -0.00003 0.00212 0.00083
Br32 -0.00044 0.00125 -0.00076
Br33 0.00198 0.00295 0.00118
Br34 -0.00574 -0.02460 -0.01237
Br35 -0.00005 0.00044 -0.00008
Br36 -0.00033 -0.00004 0.00013
Br37 0.00171 0.00118 0.00222
Br38 0.00064 -0.00302 -0.00115
Br39 0.00008 -0.00159 0.00116
Br40 0.00085 -0.00050 0.00044
Br41 -0.00077 -0.00044 0.00051
Br42 0.00056 0.00004 -0.00103
Y1 -0.00114 -0.00016 0.00050
Y2 -0.00043 -0.00188 -0.00211
Y3 -0.00071 0.00088 -0.00076
Y4 0.00027 -0.00004 -0.00047
Y5 0.00040 0.00019 -0.00022
Y6 0.00090 -0.00127 -0.00086
Y7 -0.00063 -0.00160 0.00103
Y8 -0.00055 -0.00254 -0.00064
Y9 -0.00016 0.00058 -0.00114
Y10 0.00649 0.00659 0.00856
Y11 -0.00085 0.00121 -0.00028
Y12 -0.00056 0.00628 0.00381
Ag1 0.00022 0.00161 -0.00171
Ag2 -0.00056 -0.00027 0.00038
Au1 -0.00017 -0.00011 0.00134
Au2 -0.00202 -0.00038 -0.00056

Br34 moved by -0.00371 -0.01453 0.00002
K1 0.00032 -0.00002 -0.00013
K2 -0.00045 -0.00587 0.00185
Br1 0.00053 -0.00004 0.00046
Br2 0.00029 -0.00116 0.00009
Br3 -0.00090 0.00038 -0.00034
Br4 0.00037 0.00102 -0.00062
Br5 -0.00019 0.00052 -0.00243
Br6 -0.00088 0.00015 -0.00058
Br7 -0.00023 0.00055 -0.00075
Br8 -0.00029 0.00011 -0.00006
Br9 0.00169 -0.00373 -0.00095
Br10 0.00050 -0.00045 -0.00016
Br11 0.00054 -0.00054 0.00084
Br12 0.00082 -0.00025 0.00089
Br13 0.00088 -0.00097 0.00014
Br14 -0.00027 0.00050 -0.00020
Br15 0.00133 0.00058 0.00292
Br16 0.00037 -0.00099 -0.00004
Br17 0.00022 -0.00008 -0.00203
Br18 -0.00072 0.00009 -0.00018
Br19 -0.00040 0.00016 -0.00069
Br20 -0.00092 -0.00064 -0.00038
Br21 0.00004 0.00058 -0.00018
Br22 -0.00054 0.00011 -0.00050
Br23 -0.00023 -0.00080 0.00017
Br24 0.00015 -0.00046 -0.00030
Br25 0.00043 -0.00014 0.00018
Br26 0.00137 -0.00136 0.00078
Br27 0.00007 -0.00012 0.00026
Br28 -0.00087 0.00013 -0.00007
Br29 0.00080 -0.00075 0.00039
Br30 0.00164 -0.00306 0.00243
Br31 -0.00177 -0.00024 -0.00027
Br32 -0.00052 0.00088 -0.00074
Br33 -0.00304 -0.00195 -0.00328
Br34 0.00372 0.02471 0.01009
Br35 -0.00014 0.00068 -0.00034
Br36 -0.00033 0.00007 -0.00008
Br37 -0.00156 -0.00112 -0.00145
Br38 0.00033 0.00241 0.00072
Br39 0.00009 -0.00145 0.00092
Br40 0.00061 -0.00034 0.00021
Br41 0.00179 -0.00122 -0.00061
Br42 -0.00202 0.00167 0.00080
Y1 -0.00044 0.00052 -0.00060
Y2 0.00150 0.00083 0.00129
Y3 -0.00083 0.00051 -0.00042
Y4 0.00037 0.00058 0.00080
Y5 -0.00010 0.00022 -0.00063
Y6 0.00094 -0.00054 0.00017
Y7 -0.00070 -0.00021 0.00031
Y8 0.00208 0.00044 0.00202
Y9 -0.00029 0.00015 -0.00009
Y10 -0.00566 -0.00550 -0.00673
Y11 0.00003 -0.00070 -0.00008
Y12 0.00222 -0.00636 -0.00274
Ag1 0.00009 0.00151 -0.00055
Ag2 -0.00016 0.00064 -0.00007
Au1 -0.00021 0.00007 0.00139
Au2 -0.00145 0.00028 -0.00082

Br34 moved by 0.00168 0.00171 0.01481
K1 0.00142 0.00062 -0.00064
K2 -0.00033 -0.00160 0.00324
Br1 0.00056 0.00022 0.00128
Br2 -0.00029 -0.00126 0.00105
Br3 -0.00129 0.00049 0.00052
Br4 -0.00014 0.00076 0.00026
Br5 -0.00036 0.00443 0.00341
Br6 -0.00070 0.00074 0.00066
Br7 -0.00019 0.00090 -0.00143
Br8 0.00006 0.00000 0.00010
Br9 0.00056 0.00235 0.00056
Br10 0.00043 0.00034 0.00119
Br11 0.00063 -0.00018 0.00041
Br12 0.00068 -0.00032 0.00100
Br13 0.00057 -0.00106 0.00056
Br14 -0.00060 0.00029 0.00031
Br15 0.00018 -0.00451 0.00562
Br16 0.00061 -0.00072 -0.00073
Br17 -0.00217 0.00278 0.00330
Br18 -0.00051 -0.00005 -0.00067
Br19 -0.00008 0.00039 0.00013
Br20 -0.00093 0.00012 0.00060
Br21 -0.00021 0.00020 -0.00016
Br22 -0.00075 0.00008 -0.00150
Br23 0.00000 -0.00061 0.00088
Br24 0.00045 0.00036 0.00111
Br25 0.00041 -0.00050 0.00014
Br26 0.00073 -0.00048 -0.00010
Br27 0.00092 0.00040 -0.00025
Br28 -0.00002 0.00126 -0.00066
Br29 0.00099 -0.00003 0.00032
Br30 0.00205 -0.00433 0.00390
Br31 -0.00001 0.00199 0.00023
Br32 -0.00033 0.00104 -0.00091
Br33 0.00143 0.00338 -0.00089
Br34 -0.01453 -0.01084 -0.06397
Br35 0.00008 0.00043 0.00040
Br36 -0.00054 0.00021 0.00100
Br37 0.00453 0.00290 0.00544
Br38 0.00540 -0.00277 -0.00442
Br39 0.00021 -0.00157 0.00161
Br40 0.00047 -0.00028 0.00133
Br41 -0.00420 0.00005 0.00219
Br42 -0.00327 -0.00058 0.00139
Y1 -0.00088 0.00055 0.00067
Y2 -0.00079 -0.00355 -0.00123
Y3 -0.00077 0.00102 -0.00201
Y4 0.00031 0.00009 -0.00176
Y5 -0.00036 0.00088 0.00105
Y6 0.00141 -0.00152 -0.00234
Y7 -0.00102 -0.00146 0.00246
Y8 -0.00089 -0.00402 0.00021
Y9 0.00038 0.00020 -0.00301
Y10 0.01464 0.00498 0.03013
Y11 0.00147 0.00122 -0.00191
Y12 -0.00368 0.00488 0.01207
Ag1 0.00028 0.00140 -0.00263
Ag2 -0.00054 -0.00025 0.00099
Au1 -0.00020 0.00010 0.00131
Au2 -0.00128 0.00045 -0.00179

Br34 moved by -0.00168 -0.00171 -0.01481
K1 -0.00071 0.00013 0.00066
K2 -0.00007 0.00019 -0.00253
Br1 0.00050 -0.00021 -0.00004
Br2 0.00073 -0.00139 -0.00059
Br3 -0.00049 0.00062 -0.00134
Br4 0.00060 0.00106 -0.00104
Br5 -0.00043 -0.00217 -0.00494
Br6 -0.00087 -0.00005 -0.00093
Br7 -0.00014 0.00066 -0.00041
Br8 -0.00048 0.00015 -0.00030
Br9 0.00071 -0.00340 0.00090
Br10 0.00051 -0.00067 -0.00045
Br11 0.00070 -0.00043 0.00107
Br12 0.00091 -0.00021 0.00061
Br13 0.00102 -0.00083 -0.00010
Br14 -0.00009 0.00064 -0.00049
Br15 0.00013 0.00341 -0.00384
Br16 0.00075 -0.00063 0.00019
Br17 0.00117 -0.00183 -0.00391
Br18 -0.00018 0.00059 -0.00025
Br19 -0.00049 0.00029 -0.00124
Br20 -0.00100 -0.00089 -0.00077
Br21 0.00021 0.00085 -0.00020
Br22 -0.00067 0.00035 0.00013
Br23 -0.00025 -0.00067 -0.00027
Br24 0.00017 -0.00070 -0.00064
Br25 0.00054 0.00008 0.00034
Br26 0.00089 -0.00058 0.00141
Br27 -0.00010 -0.00033 0.00051
Br28 -0.00116 0.00020 0.00018
Br29 0.00082 -0.00082 0.00047
Br30 0.00046 0.00171 -0.00356
Br31 -0.00180 -0.00013 0.00032
Br32 -0.00063 0.00109 -0.00059
Br33 -0.00244 -0.00235 -0.00113
Br34 0.01470 0.01169 0.06338
Br35 -0.00027 0.00069 -0.00083
Br36 -0.00012 -0.00018 -0.00095
Br37 -0.00445 -0.00288 -0.00478
Br38 -0.00446 0.00217 0.00402
Br39 -0.00004 -0.00148 0.00047
Br40 0.00099 -0.00057 -0.00070
Br41 0.00519 -0.00170 -0.00226
Br42 0.00182 0.00229 -0.00164
Y1 -0.00070 -0.00019 -0.00080
Y2 0.00186 0.00249 0.00046
Y3 -0.00077 0.00037 0.00083
Y4 0.00033 0.00045 0.00210
Y5 0.00066 -0.00049 -0.00188
Y6 0.00044 -0.00029 0.00166
Y7 -0.00031 -0.00035 -0.00113
Y8 0.00243 0.00196 0.00113
Y9 -0.00083 0.00054 0.00178
Y10 -0.01524 -0.00453 -0.03035
Y11 -0.00228 -0.00069 0.00157
Y12 0.00476 -0.00466 -0.01079
Ag1 0.00002 0.00173 0.00037
Ag2 -0.00018 0.00061 -0.00068
Au1 -0.00019 -0.00015 0.00142
Au2 -0.00218 -0.00055 0.00042

Br35 moved by 0.01500 0.00001 0.00001
K1 0.01217 -0.00312 -0.00790
K2 -0.00020 -0.00063 0.00035
Br1 0.00086 0.00045 0.00069
Br2 0.00501 -0.00200 0.00076
Br3 -0.00078 0.00061 -0.00046
Br4 0.00218 0.00429 0.00015
Br5 -0.00037 0.00101 -0.00079
Br6 -0.00026 0.00023 -0.00056
Br7 -0.00022 0.00088 -0.00072
Br8 0.00035 0.00309 0.00235
Br9 0.00064 -0.00059 0.00076
Br10 0.00054 -0.00022 -0.00012
Br11 0.00065 -0.00001 0.00083
Br12 -0.00033 -0.00110 0.00100
Br13 0.00283 0.00155 -0.00120
Br14 0.00434 0.00397 -0.00309
Br15 0.00064 -0.00062 0.00076
Br16 0.00048 -0.00053 -0.00009
Br17 0.00010 0.00044 -0.00067
Br18 -0.00074 0.00001 -0.00031
Br19 0.00012 0.00060 -0.00042
Br20 -0.00078 -0.00040 -0.00021
Br21 0.00006 0.00078 -0.00008
Br22 -0.00076 0.00031 -0.00052
Br23 0.00036 -0.00003 0.00013
Br24 0.00071 -0.00110 0.00021
Br25 0.00051 0.00002 0.00049
Br26 0.00077 -0.00043 0.00079
Br27 0.00036 0.00001 0.00015
Br28 -0.00062 0.00075 -0.00018
Br29 0.00096 -0.00044 0.00039
Br30 0.00125 -0.00118 0.00011
Br31 -0.00083 0.00077 0.00034
Br32 -0.00046 0.00111 -0.00071
Br33 -0.00038 0.00053 -0.00086
Br34 -0.00078 0.00025 -0.00110
Br35 -0.05294 -0.00713 -0.01651
Br36 -0.00185 0.00006 -0.00032
Br37 0.00567 -0.00164 0.00379
Br38 0.00057 -0.00029 -0.00005
Br39 -0.00262 -0.00455 0.00225
Br40 0.00170 0.00018 0.00517
Br41 0.00024 -0.00092 0.00016
Br42 -0.00098 0.00087 0.00007
Y1 0.00091 -0.00076 -0.00107
Y2 0.00014 -0.00022 -0.00013
Y3 0.00349 0.00484 0.00005
Y4 -0.00179 -0.00139 0.00169
Y5 0.00007 -0.00016 -0.00067
Y6 0.00027 -0.00149 -0.00015
Y7 -0.00056 -0.00109 0.00034
Y8 0.00092 -0.00051 0.00061
Y9 0.02034 0.00416 0.01498
Y10 -0.00075 0.00029 0.00053
Y11 0.00111 -0.00059 -0.00125
Y12 0.00092 0.00009 0.00017
Ag1 -0.00096 0.00097 -0.00059
Ag2 -0.00029 0.00022 0.00003
Au1 -0.00023 -0.00004 0.00135
Au2 -0.00177 -0.00013 -0.00067

Br35 moved by -0.01500 -0.00001 -0.00001
K1 -0.01188 0.00404 0.00836
K2 -0.00021 -0.00080 0.00037
Br1 0.00020 -0.00044 0.00056
Br2 -0.00468 -0.00064 -0.00032
Br3 -0.00100 0.00050 -0.00037
Br4 -0.00173 -0.00251 -0.00095
Br5 -0.00039 0.00118 -0.00085
Br6 -0.00131 0.00046 0.00028
Br7 -0.00011 0.00069 -0.00112
Br8 -0.00077 -0.00290 -0.00254
Br9 0.00064 -0.00044 0.00072
Br10 0.00040 -0.00011 0.00087
Br11 0.00068 -0.00060 0.00065
Br12 0.00192 0.00055 0.00060
Br13 -0.00125 -0.00348 0.00169
Br14 -0.00494 -0.00296 0.00285
Br15 -0.00032 -0.00056 0.00111
Br16 0.00088 -0.00081 -0.00046
Br17 -0.00111 0.00055 0.00012
Br18 0.00006 0.00054 -0.00062
Br19 -0.00069 0.00008 -0.00069
Br20 -0.00116 -0.00037 0.00004
Br21 -0.00005 0.00027 -0.00028
Br22 -0.00067 0.00012 -0.00085
Br23 -0.00061 -0.00124 0.00048
Br24 -0.00009 0.00076 0.00026
Br25 0.00044 -0.00044 0.00000
Br26 0.00085 -0.00063 0.00051
Br27 0.00047 0.00007 0.00010
Br28 -0.00056 0.00071 -0.00030
Br29 0.00084 -0.00042 0.00040
Br30 0.00125 -0.00136 0.00012
Br31 -0.00099 0.00108 0.00021
Br32 -0.00050 0.00103 -0.00079
Br33 -0.00061 0.00053 -0.00118
Br34 -0.00098 0.00021 -0.00143
Br35 0.05365 0.00841 0.01661
Br36 0.00119 -0.00002 0.00040
Br37 -0.00532 0.00163 -0.00292
Br38 0.00034 -0.00032 -0.00040
Br39 0.00282 0.00148 -0.00013
Br40 -0.00026 -0.00102 -0.00456
Br41 0.00074 -0.00074 -0.00024
Br42 -0.00046 0.00083 -0.00031
Y1 -0.00248 0.00112 0.00098
Y2 0.00093 -0.00084 -0.00067
Y3 -0.00507 -0.00347 -0.00121
Y4 0.00244 0.00191 -0.00136
Y5 0.00022 0.00057 -0.00018
Y6 0.00158 -0.00032 -0.00054
Y7 -0.00078 -0.00072 0.00101
Y8 0.00061 -0.00158 0.00075
Y9 -0.02141 -0.00369 -0.01725
Y10 0.00158 0.00072 0.00141
Y11 -0.00193 0.00112 0.00089
Y12 0.00064 -0.00007 0.00094
Ag1 0.00127 0.00217 -0.00168
Ag2 -0.00043 0.00014 0.00028
Au1 -0.00016 0.00000 0.00138
Au2 -0.00170 0.00004 -0.00070

Br35 moved by 0.00371 0.01453 -0.00002
K1 -0.00047 0.00142 0.00123
K2 -0.00008 -0.00062 0.00025
Br1 0.00089 0.00048 0.00071
Br2 0.00238 -0.00294 -0.00005
Br3 -0.00100 0.00086 -0.00042
Br4 0.00424 0.00512 0.00128
Br5 -0.00047 0.00084 -0.00085
Br6 -0.00026 0.00016 -0.00070
Br7 0.00002 0.00119 -0.00054
Br8 0.00153 0.00349 0.00390
Br9 0.00056 -0.00070 0.00069
Br10 0.00067 -0.00033 -0.00029
Br11 0.00100 0.00042 0.00108
Br12 -0.00122 0.00331 0.00342
Br13 0.00522 0.00557 -0.00328
Br14 0.00422 0.00161 -0.00259
Br15 0.00033 -0.00104 0.00094
Br16 0.00037 -0.00036 0.00022
Br17 -0.00015 0.00028 -0.00074
Br18 -0.00070 -0.00036 -0.00011
Br19 0.00025 0.00103 -0.00032
Br20 -0.00118 -0.00007 -0.00003
Br21 0.00024 0.00098 -0.00007
Br22 -0.00069 0.00037 -0.00069
Br23 0.00055 0.00022 0.00018
Br24 -0.00127 0.00270 0.00024
Br25 0.00075 0.00021 0.00070
Br26 0.00089 -0.00035 0.00066
Br27 0.00031 0.00133 -0.00084
Br28 -0.00055 0.00109 -0.00035
Br29 0.00093 -0.00040 0.00037
Br30 0.00129 -0.00111 0.00002
Br31 -0.00084 0.00075 0.00029
Br32 -0.00049 0.00133 -0.00080
Br33 -0.00053 0.00055 -0.00115
Br34 -0.00090 0.00012 -0.00134
Br35 -0.02119 -0.07270 0.00962
Br36 -0.00071 0.00113 0.00432
Br37 0.00000 -0.00034 0.00024
Br38 0.00062 -0.00043 -0.00016
Br39 -0.00396 -0.00155 -0.00579
Br40 0.00162 0.00015 0.00438
Br41 0.00029 -0.00118 0.00026
Br42 -0.00110 0.00082 0.00033
Y1 -0.00006 -0.00143 -0.00343
Y2 0.00020 0.00004 0.00024
Y3 0.00832 0.04564 -0.01179
Y4 -0.00322 -0.00067 0.00211
Y5 -0.00021 -0.00052 -0.00042
Y6 0.00135 -0.00269 -0.00097
Y7 -0.00124 -0.00219 0.00063
Y8 0.00154 -0.00155 0.00120
Y9 0.00442 0.00765 -0.00102
Y10 -0.00005 0.00135 0.00141
Y11 -0.00020 -0.00058 -0.00255
Y12 0.00101 0.00045 0.00024
Ag1 -0.00105 0.00163 -0.00072
Ag2 -0.00032 0.00022 0.00002
Au1 -0.00011 -0.00010 0.00136
Au2 -0.00176 -0.00031 -0.00053

Br35 moved by -0.00371 -0.01453 0.00002
K1 0.00124 -0.00069 -0.00125
K2 -0.00033 -0.00081 0.00047
Br1 0.00017 -0.00046 0.00053
Br2 -0.00190 0.00029 0.00052
Br3 -0.00078 0.00025 -0.00041
Br4 -0.00388 -0.00339 -0.00212
Br5 -0.00029 0.00134 -0.00079
Br6 -0.00130 0.00052 0.00042
Br7 -0.00035 0.00038 -0.00129
Br8 -0.00189 -0.00326 -0.00403
Br9 0.00072 -0.00033 0.00080
Br10 0.00027 -0.00001 0.00103
Br11 0.00034 -0.00103 0.00040
Br12 0.00277 -0.00379 -0.00178
Br13 -0.00356 -0.00734 0.00369
Br14 -0.00485 -0.00069 0.00238
Br15 0.00000 -0.00015 0.00092
Br16 0.00099 -0.00098 -0.00076
Br17 -0.00087 0.00071 0.00018
Br18 0.00001 0.00090 -0.00081
Br19 -0.00081 -0.00035 -0.00078
Br20 -0.00076 -0.00069 -0.00014
Br21 -0.00023 0.00007 -0.00028
Br22 -0.00074 0.00006 -0.00068
Br23 -0.00079 -0.00149 0.00043
Br24 0.00195 -0.00314 0.00023
Br25 0.00021 -0.00063 -0.00021
Br26 0.00073 -0.00071 0.00064
Br27 0.00052 -0.00126 0.00111
Br28 -0.00063 0.00037 -0.00013
Br29 0.00087 -0.00046 0.00043
Br30 0.00121 -0.00142 0.00021
Br31 -0.00098 0.00110 0.00025
Br32 -0.00047 0.00081 -0.00071
Br33 -0.00046 0.00051 -0.00090
Br34 -0.00087 0.00033 -0.00120
Br35 0.02013 0.07064 -0.00879
Br36 0.00005 -0.00107 -0.00426
Br37 0.00011 0.00041 0.00049
Br38 0.00029 -0.00018 -0.00029
Br39 0.00408 -0.00153 0.00781
Br40 -0.00015 -0.00100 -0.00370
Br41 0.00069 -0.00048 -0.00034
Br42 -0.00034 0.00089 -0.00057
Y1 -0.00151 0.00179 0.00330
Y2 0.00086 -0.00109 -0.00104
Y3 -0.00900 -0.04108 0.00964
Y4 0.00381 0.00123 -0.00175
Y5 0.00050 0.00093 -0.00042
Y6 0.00050 0.00086 0.00028
Y7 -0.00010 0.00037 0.00071
Y8 -0.00002 -0.00056 0.00016
Y9 -0.00497 -0.00689 -0.00040
Y10 0.00087 -0.00034 0.00055
Y11 -0.00061 0.00110 0.00217
Y12 0.00055 -0.00043 0.00088
Ag1 0.00137 0.00148 -0.00156
Ag2 -0.00039 0.00014 0.00028
Au1 -0.00027 0.00005 0.00136
Au2 -0.00171 0.00021 -0.00084

Br35 moved by 0.00168 0.00171 0.01481
K1 -0.00666 0.00315 0.00592
K2 -0.00004 -0.00083 -0.00007
Br1 0.00080 0.00019 0.00035
Br2 0.00249 -0.00219 -0.00167
Br3 -0.00065 0.00046 -0.00055
Br4 0.00173 0.00364 -0.00164
Br5 -0.00031 0.00103 -0.00052
Br6 -0.00058 0.00026 -0.00012
Br7 -0.00013 0.00085 -0.00049
Br8 0.00104 0.00352 0.00091
Br9 0.00066 -0.00058 0.00104
Br10 0.00040 -0.00015 0.00031
Br11 0.00073 0.00007 0.00090
Br12 0.00043 0.00166 0.00055
Br13 0.00102 -0.00054 0.00024
Br14 -0.00096 -0.00018 -0.00032
Br15 -0.00018 -0.00055 0.00108
Br16 0.00044 -0.00038 0.00012
Br17 -0.00052 0.00018 -0.00052
Br18 -0.00034 0.00073 0.00000
Br19 -0.00036 0.00026 -0.00091
Br20 -0.00085 -0.00054 -0.00055
Br21 0.00031 0.00101 0.00016
Br22 -0.00077 0.00038 -0.00006
Br23 -0.00019 -0.00060 0.00000
Br24 0.00056 -0.00028 -0.00036
Br25 0.00084 0.00024 0.00108
Br26 0.00073 -0.00036 0.00122
Br27 0.00059 -0.00144 0.00134
Br28 -0.00060 0.00059 -0.00015
Br29 0.00093 -0.00049 0.00047
Br30 0.00122 -0.00116 0.00015
Br31 -0.00101 0.00085 0.00066
Br32 -0.00039 0.00098 -0.00060
Br33 -0.00043 0.00044 -0.00073
Br34 -0.00092 0.00036 -0.00066
Br35 -0.02236 0.00514 -0.05952
Br36 -0.00080 0.00284 0.00644
Br37 0.00366 -0.00117 0.00230
Br38 0.00049 -0.00016 0.00045
Br39 0.00123 -0.00885 0.00656
Br40 0.00161 0.00031 0.00555
Br41 0.00000 -0.00103 0.00049
Br42 -0.00129 0.00084 0.00056
Y1 -0.00013 -0.00168 -0.00155
Y2 0.00044 -0.00038 -0.00105
Y3 -0.00175 -0.00955 0.01022
Y4 0.00013 0.00040 0.00096
Y5 -0.00002 -0.00026 -0.00148
Y6 0.00047 -0.00092 0.00096
Y7 -0.00029 -0.00046 -0.00052
Y8 0.00037 0.00006 0.00093
Y9 0.02062 0.00332 0.02699
Y10 0.00007 0.00038 -0.00046
Y11 0.00006 -0.00106 -0.00344
Y12 0.00125 0.00008 -0.00101
Ag1 -0.00043 0.00147 -0.00026
Ag2 -0.00026 0.00018 -0.00032
Au1 -0.00034 0.00001 0.00133
Au2 -0.00176 -0.00009 -0.00068

Br35 moved by -0.00168 -0.00171 -0.01481
K1 0.00712 -0.00235 -0.00579
K2 -0.00036 -0.00061 0.00079
Br1 0.00026 -0.00018 0.00089
Br2 -0.00206 -0.00045 0.00215
Br3 -0.00113 0.00065 -0.00028
Br4 -0.00127 -0.00185 0.00087
Br5 -0.00044 0.00116 -0.00112
Br6 -0.00099 0.00043 -0.00014
Br7 -0.00020 0.00071 -0.00135
Br8 -0.00143 -0.00331 -0.00112
Br9 0.00062 -0.00045 0.00044
Br10 0.00054 -0.00018 0.00045
Br11 0.00060 -0.00068 0.00058
Br12 0.00117 -0.00222 0.00102
Br13 0.00053 -0.00141 0.00025
Br14 0.00024 0.00108 0.00017
Br15 0.00050 -0.00063 0.00079
Br16 0.00093 -0.00097 -0.00067
Br17 -0.00050 0.00081 -0.00003
Br18 -0.00034 -0.00017 -0.00093
Br19 -0.00021 0.00042 -0.00020
Br20 -0.00109 -0.00023 0.00038
Br21 -0.00031 0.00004 -0.00051
Br22 -0.00066 0.00005 -0.00131
Br23 -0.00007 -0.00068 0.00061
Br24 0.00006 -0.00004 0.00083
Br25 0.00011 -0.00068 -0.00059
Br26 0.00089 -0.00070 0.00009
Br27 0.00025 0.00147 -0.00105
Br28 -0.00058 0.00087 -0.00034
Br29 0.00087 -0.00037 0.00032
Br30 0.00127 -0.00138 0.00008
Br31 -0.00082 0.00100 -0.00011
Br32 -0.00058 0.00116 -0.00091
Br33 -0.00057 0.00061 -0.00131
Br34 -0.00084 0.00010 -0.00188
Br35 0.02398 -0.00358 0.06048
Br36 0.00016 -0.00289 -0.00656
Br37 -0.00345 0.00121 -0.00154
Br38 0.00042 -0.00045 -0.00091
Br39 -0.00110 0.00596 -0.00458
Br40 -0.00016 -0.00116 -0.00497
Br41 0.00098 -0.00062 -0.00057
Br42 -0.00014 0.00087 -0.00081
Y1 -0.00144 0.00203 0.00147
Y2 0.00063 -0.00068 0.00023
Y3 0.00021 0.01085 -0.01124
Y4 0.00054 0.00016 -0.00065
Y5 0.00031 0.00068 0.00063
Y6 0.00138 -0.00088 -0.00164
Y7 -0.00104 -0.00134 0.00186
Y8 0.00115 -0.00214 0.00044
Y9 -0.02265 -0.00297 -0.02966
Y10 0.00076 0.00063 0.00240
Y11 -0.00088 0.00160 0.00308
Y12 0.00030 -0.00007 0.00212
Ag1 0.00074 0.00165 -0.00200
Ag2 -0.00045 0.00018 0.00063
Au1 -0.00004 -0.00006 0.00140
Au2 -0.00171 0.00000 -0.00069

Br36 moved by 0.01500 0.00001 0.00001
K1 0.00063 0.00046 0.00037
K2 -0.00027 -0.00068 0.00040
Br1 0.00217 0.00007 0.00142
Br2 0.00470 -0.00355 -0.00236
Br3 -0.00061 0.00042 -0.00048
Br4 0.00267 0.00294 -0.00316
Br5 0.00033 0.00184 -0.00135
Br6 -0.00042 0.00009 -0.00020
Br7 -0.00020 0.00082 -0.00094
Br8 -0.00029 0.00011 -0.00008
Br9 0.00068 -0.00032 0.00062
Br10 0.00045 -0.00020 0.00027
Br11 0.00063 -0.00029 0.00072
Br12 0.00068 -0.00025 0.00081
Br13 0.00051 -0.00095 0.00032
Br14 -0.00044 0.00071 0.00002
Br15 0.00029 -0.00055 0.00072
Br16 0.00071 -0.00068 -0.00025
Br17 -0.00027 0.00040 -0.00074
Br18 -0.00039 0.00020 -0.00045
Br19 -0.00015 0.00012 -0.00030
Br20 -0.00076 -0.00040 0.00012
Br21 0.00117 0.00266 0.00092
Br22 -0.00085 0.00039 -0.00053
Br23 0.00032 -0.00255 0.00087
Br24 0.00079 -0.00027 0.00107
Br25 0.00259 0.00096 0.00213
Br26 0.00086 -0.00031 0.00085
Br27 0.00025 0.00008 0.00026
Br28 -0.00070 0.00069 -0.00010
Br29 0.00106 -0.00040 0.00037
Br30 0.00141 -0.00122 0.00003
Br31 -0.00065 0.00076 0.00025
Br32 -0.00032 0.00123 -0.00077
Br33 -0.00039 0.00061 -0.00102
Br34 -0.00069 0.00018 -0.00150
Br35 -0.00161 0.00056 -0.00053
Br36 -0.07601 0.01349 -0.01573
Br37 0.00016 0.00016 0.00037
Br38 0.00049 -0.00029 -0.00058
Br39 -0.00095 -0.00346 0.00058
Br40 0.00828 -0.00232 0.00366
Br41 -0.00080 -0.00113 -0.00023
Br42 -0.00135 0.00068 -0.00302
Y1 -0.00069 0.00017 -0.00004
Y2 -0.00033 -0.00100 -0.00024
Y3 0.00015 0.00020 -0.00064
Y4 0.00048 0.00113 -0.00009
Y5 -0.00074 -0.00103 -0.00062
Y6 -0.00062 -0.00016 -0.00125
Y7 -0.00040 -0.00104 0.00049
Y8 0.00049 -0.00128 -0.00008
Y9 0.03413 -0.01151 -0.01330
Y10 -0.00016 0.00046 0.00134
Y11 0.02677 0.00299 0.02980
Y12 0.00055 -0.00105 0.00210
Ag1 -0.00080 0.00112 -0.00108
Ag2 -0.00034 0.00020 0.00014
Au1 -0.00032 0.00004 0.00133
Au2 -0.00188 -0.00005 -0.00069

Br36 moved by -0.01500 -0.00001 -0.00001
K1 0.00009 0.00029 -0.00035
K2 -0.00013 -0.00075 0.00032
Br1 -0.00105 -0.00007 -0.00015
Br2 -0.00431 0.00091 0.00284
Br3 -0.00116 0.00069 -0.00035
Br4 -0.00222 -0.00114 0.00241
Br5 -0.00106 0.00037 -0.00032
Br6 -0.00115 0.00060 -0.00008
Br7 -0.00012 0.00075 -0.00089
Br8 -0.00012 0.00004 -0.00013
Br9 0.00059 -0.00070 0.00086
Br10 0.00048 -0.00013 0.00047
Br11 0.00070 -0.00032 0.00077
Br12 0.00092 -0.00029 0.00080
Br13 0.00107 -0.00094 0.00014
Br14 -0.00025 0.00022 -0.00019
Br15 0.00004 -0.00063 0.00115
Br16 0.00065 -0.00066 -0.00030
Br17 -0.00074 0.00059 0.00020
Br18 -0.00029 0.00035 -0.00048
Br19 -0.00041 0.00056 -0.00080
Br20 -0.00118 -0.00037 -0.00029
Br21 -0.00115 -0.00161 -0.00127
Br22 -0.00058 0.00005 -0.00084
Br23 -0.00057 0.00125 -0.00026
Br24 -0.00017 -0.00007 -0.00058
Br25 -0.00162 -0.00137 -0.00160
Br26 0.00077 -0.00075 0.00046
Br27 0.00057 -0.00001 0.00000
Br28 -0.00048 0.00077 -0.00039
Br29 0.00075 -0.00046 0.00042
Br30 0.00109 -0.00132 0.00021
Br31 -0.00117 0.00109 0.00030
Br32 -0.00064 0.00091 -0.00073
Br33 -0.00061 0.00044 -0.00103
Br34 -0.00107 0.00028 -0.00104
Br35 0.00143 0.00056 0.00009
Br36 0.07726 -0.01422 0.01567
Br37 -0.00002 -0.00010 0.00039
Br38 0.00042 -0.00032 0.00013
Br39 0.00113 0.00039 0.00148
Br40 -0.00702 0.00154 -0.00311
Br41 0.00176 -0.00055 0.00019
Br42 -0.00011 0.00102 0.00276
Y1 -0.00089 0.00018 -0.00007
Y2 0.00140 -0.00007 -0.00055
Y3 -0.00167 0.00119 -0.00053
Y4 0.00017 -0.00059 0.00042
Y5 0.00101 0.00142 -0.00024
Y6 0.00245 -0.00163 0.00055
Y7 -0.00094 -0.00077 0.00084
Y8 0.00104 -0.00081 0.00143
Y9 -0.03611 0.01316 0.01325
Y10 0.00098 0.00055 0.00060
Y11 -0.02777 -0.00261 -0.03124
Y12 0.00104 0.00106 -0.00098
Ag1 0.00109 0.00201 -0.00120
Ag2 -0.00038 0.00016 0.00017
Au1 -0.00007 -0.00008 0.00140
Au2 -0.00160 -0.00005 -0.00068

Br36 moved by 0.00371 0.01453 -0.00002
K1 0.00053 0.00043 -0.00032
K2 -0.00019 -0.00072 0.00026
Br1 0.00068 -0.00007 0.00063
Br2 -0.00089 -0.00044 0.00097
Br3 -0.00096 0.00066 -0.00061
Br4 0.00228 0.00009 -0.00212
Br5 -0.00021 0.00119 -0.00109
Br6 -0.00078 0.00040 -0.00030
Br7 -0.00011 0.00092 -0.00079
Br8 -0.00012 0.00028 0.00034
Br9 0.00059 -0.00060 0.00073
Br10 0.00043 -0.00016 0.00024
Br11 0.00075 -0.00017 0.00089
Br12 0.00077 -0.00001 0.00125
Br13 0.00113 -0.00058 0.00008
Br14 0.00001 0.00082 -0.00025
Br15 0.00010 -0.00067 0.00111
Br16 0.00063 -0.00057 -0.00012
Br17 -0.00050 0.00039 -0.00026
Br18 -0.00037 0.00025 -0.00030
Br19 -0.00024 0.00046 -0.00068
Br20 -0.00095 -0.00037 -0.00007
Br21 0.00339 0.00369 0.00269
Br22 -0.00077 0.00044 -0.00026
Br23 -0.00088 0.00159 -0.00006
Br24 0.00036 -0.00001 0.00007
Br25 0.00196 0.00104 0.00179
Br26 0.00097 -0.00020 0.00119
Br27 0.00034 -0.00005 0.00027
Br28 -0.00067 0.00074 -0.00014
Br29 0.00095 -0.00036 0.00034
Br30 0.00149 -0.00124 -0.00003
Br31 -0.00086 0.00095 0.00027
Br32 -0.00024 0.00145 -0.00073
Br33 -0.00047 0.00049 -0.00084
Br34 -0.00087 0.00017 -0.00112
Br35 -0.00044 0.00164 0.00239
Br36 -0.00594 -0.01949 -0.01861
Br37 0.00012 -0.00005 0.00053
Br38 0.00050 -0.00039 -0.00009
Br39 -0.00121 0.00397 0.00328
Br40 0.00067 -0.00248 -0.00086
Br41 -0.00001 -0.00114 -0.00224
Br42 -0.00195 0.00040 0.00191
Y1 -0.00077 -0.00017 -0.00068
Y2 0.00045 -0.00071 -0.00009
Y3 -0.00240 -0.00061 -0.00212
Y4 -0.00008 -0.00062 0.00078
Y5 -0.00149 -0.00110 -0.00182
Y6 0.00091 -0.00061 0.00003
Y7 -0.00060 -0.00116 -0.00001
Y8 0.00073 -0.00090 0.00029
Y9 -0.00165 0.00438 0.00177
Y10 0.00038 0.00065 0.00046
Y11 0.00720 0.00478 0.01174
Y12 0.00064 0.00136 0.00056
Ag1 -0.00003 0.00210 -0.00119
Ag2 -0.00037 0.00008 0.00008
Au1 -0.00017 -0.00001 0.00139
Au2 -0.00172 -0.00013 -0.00051

Br36 moved by -0.00371 -0.01453 0.00002
K1 0.00019 0.00032 0.00034
K2 -0.00022 -0.00072 0.00045
Br1 0.00039 0.00008 0.00062
Br2 0.00137 -0.00223 -0.00054
Br3 -0.00082 0.00046 -0.00022
Br4 -0.00184 0.00173 0.00136
Br5 -0.00053 0.00100 -0.00055
Br6 -0.00079 0.00029 0.00002
Br7 -0.00021 0.00065 -0.00104
Br8 -0.00029 -0.00013 -0.00055
Br9 0.00069 -0.00043 0.00075
Br10 0.00051 -0.00017 0.00051
Br11 0.00058 -0.00044 0.00059
Br12 0.00083 -0.00053 0.00036
Br13 0.00046 -0.00131 0.00038
Br14 -0.00069 0.00011 0.00007
Br15 0.00023 -0.00051 0.00076
Br16 0.00073 -0.00078 -0.00042
Br17 -0.00052 0.00060 -0.00030
Br18 -0.00032 0.00030 -0.00063
Br19 -0.00032 0.00022 -0.00042
Br20 -0.00099 -0.00040 -0.00010
Br21 -0.00347 -0.00271 -0.00312
Br22 -0.00066 -0.00001 -0.00111
Br23 0.00066 -0.00295 0.00067
Br24 0.00027 -0.00033 0.00042
Br25 -0.00098 -0.00145 -0.00128
Br26 0.00066 -0.00086 0.00011
Br27 0.00049 0.00012 -0.00002
Br28 -0.00051 0.00073 -0.00035
Br29 0.00085 -0.00050 0.00046
Br30 0.00100 -0.00129 0.00027
Br31 -0.00096 0.00090 0.00027
Br32 -0.00072 0.00069 -0.00078
Br33 -0.00053 0.00057 -0.00121
Br34 -0.00090 0.00028 -0.00142
Br35 0.00024 -0.00053 -0.00279
Br36 0.00507 0.01950 0.01866
Br37 0.00002 0.00011 0.00022
Br38 0.00042 -0.00022 -0.00037
Br39 0.00132 -0.00687 -0.00116
Br40 0.00083 0.00164 0.00152
Br41 0.00098 -0.00051 0.00213
Br42 0.00051 0.00131 -0.00216
Y1 -0.00081 0.00052 0.00057
Y2 0.00062 -0.00035 -0.00071
Y3 0.00084 0.00201 0.00093
Y4 0.00072 0.00117 -0.00045
Y5 0.00179 0.00149 0.00099
Y6 0.00094 -0.00120 -0.00072
Y7 -0.00073 -0.00066 0.00135
Y8 0.00080 -0.00119 0.00107
Y9 0.00135 -0.00375 -0.00305
Y10 0.00045 0.00036 0.00148
Y11 -0.00790 -0.00410 -0.01207
Y12 0.00092 -0.00134 0.00055
Ag1 0.00033 0.00102 -0.00108
Ag2 -0.00035 0.00029 0.00023
Au1 -0.00021 -0.00003 0.00133
Au2 -0.00175 0.00004 -0.00086

Br36 moved by 0.00168 0.00171 0.01481
K1 0.00066 0.00017 -0.00113
K2 -0.00017 -0.00066 -0.00012
Br1 0.00061 -0.00061 0.00049
Br2 -0.00386 0.00102 0.00306
Br3 -0.00073 0.00051 -0.00099
Br4 -0.00361 -0.00125 0.00182
Br5 -0.00098 0.00067 -0.00116
Br6 -0.00071 0.00010 -0.00099
Br7 -0.00005 0.00077 -0.00032
Br8 -0.00010 0.00059 0.00080
Br9 0.00012 -0.00107 0.00073
Br10 0.00037 -0.00031 -0.00043
Br11 0.00084 -0.00024 0.00138
Br12 0.00075 0.00030 0.00159
Br13 0.00128 -0.00037 -0.00011
Br14 0.00013 0.00112 -0.00040
Br15 -0.00008 -0.00071 0.00161
Br16 0.00059 -0.00053 0.00022
Br17 -0.00094 0.00079 0.00084
Br18 -0.00040 0.00010 0.00018
Br19 -0.00029 0.00037 -0.00086
Br20 -0.00104 -0.00040 0.00021
Br21 0.00289 0.00459 0.00043
Br22 -0.00075 0.00072 0.00019
Br23 -0.00020 -0.00060 -0.00026
Br24 0.00104 -0.00053 0.00155
Br25 0.00603 0.00336 0.00653
Br26 0.00102 0.00012 0.00156
Br27 0.00007 -0.00018 0.00067
Br28 -0.00089 0.00057 0.00026
Br29 0.00093 -0.00040 0.00023
Br30 0.00165 -0.00105 -0.00034
Br31 -0.00076 0.00074 0.00023
Br32 -0.00011 0.00158 -0.00082
Br33 -0.00032 0.00058 -0.00018
Br34 -0.00122 0.00042 -0.00028
Br35 -0.00064 0.00522 0.00619
Br36 -0.02152 -0.01615 -0.07801
Br37 0.00023 -0.00001 0.00103
Br38 0.00015 -0.00003 0.00108
Br39 -0.00023 0.00195 0.00099
Br40 0.00512 -0.00291 -0.00423
Br41 -0.00091 -0.00426 0.00433
Br42 -0.00426 0.00182 0.00579
Y1 -0.00063 -0.00012 -0.00207
Y2 0.00058 0.00003 0.00093
Y3 -0.00235 -0.00273 -0.00136
Y4 -0.00010 -0.00033 0.00199
Y5 -0.00230 -0.00337 -0.00082
Y6 0.00023 0.00036 0.00048
Y7 -0.00041 -0.00108 -0.00153
Y8 0.00057 -0.00102 -0.00158
Y9 -0.00351 0.00299 0.00910
Y10 0.00112 -0.00007 -0.00165
Y11 0.02414 0.00598 0.04538
Y12 0.00420 0.00183 -0.00150
Ag1 0.00108 0.00158 -0.00185
Ag2 -0.00046 0.00030 -0.00021
Au1 -0.00021 0.00002 0.00150
Au2 -0.00165 -0.00026 -0.00014

Br36 moved by -0.00168 -0.00171 -0.01481
K1 0.00006 0.00058 0.00116
K2 -0.00024 -0.00078 0.00084
Br1 0.00046 0.00062 0.00075
Br2 0.00433 -0.00369 -0.00259
Br3 -0.00105 0.00060 0.00017
Br4 0.00406 0.00307 -0.00261
Br5 0.00023 0.00151 -0.00046
Br6 -0.00086 0.00059 0.00072
Br7 -0.00028 0.00080 -0.00152
Br8 -0.00031 -0.00043 -0.00102
Br9 0.00116 0.00004 0.00076
Br10 0.00057 -0.00002 0.00118
Br11 0.00049 -0.00037 0.00010
Br12 0.00085 -0.00084 0.00000
Br13 0.00031 -0.00152 0.00057
Br14 -0.00081 -0.00019 0.00022
Br15 0.00040 -0.00047 0.00026
Br16 0.00077 -0.00081 -0.00077
Br17 -0.00008 0.00020 -0.00140
Br18 -0.00028 0.00046 -0.00111
Br19 -0.00027 0.00031 -0.00024
Br20 -0.00090 -0.00037 -0.00038
Br21 -0.00290 -0.00357 -0.00076
Br22 -0.00067 -0.00029 -0.00156
Br23 -0.00006 -0.00065 0.00087
Br24 -0.00040 0.00017 -0.00105
Br25 -0.00516 -0.00384 -0.00615
Br26 0.00060 -0.00119 -0.00026
Br27 0.00076 0.00025 -0.00042
Br28 -0.00029 0.00089 -0.00075
Br29 0.00087 -0.00046 0.00057
Br30 0.00084 -0.00148 0.00058
Br31 -0.00107 0.00112 0.00032
Br32 -0.00086 0.00055 -0.00068
Br33 -0.00067 0.00047 -0.00188
Br34 -0.00055 0.00004 -0.00226
Br35 0.00042 -0.00398 -0.00641
Br36 0.02339 0.01648 0.08101
Br37 -0.00009 0.00007 -0.00028
Br38 0.00076 -0.00058 -0.00154
Br39 0.00040 -0.00502 0.00105
Br40 -0.00365 0.00208 0.00493
Br41 0.00189 0.00267 -0.00448
Br42 0.00288 -0.00016 -0.00618
Y1 -0.00095 0.00047 0.00197
Y2 0.00049 -0.00108 -0.00176
Y3 0.00081 0.00411 0.00023
Y4 0.00074 0.00086 -0.00165
Y5 0.00261 0.00382 -0.00005
Y6 0.00163 -0.00217 -0.00115
Y7 -0.00093 -0.00073 0.00288
Y8 0.00095 -0.00108 0.00295
Y9 0.00263 -0.00207 -0.01021
Y10 -0.00030 0.00109 0.00361
Y11 -0.02702 -0.00595 -0.04878
Y12 -0.00266 -0.00183 0.00260
Ag1 -0.00077 0.00154 -0.00041
Ag2 -0.00025 0.00007 0.00051
Au1 -0.00017 -0.00007 0.00123
Au2 -0.00182 0.00016 -0.00123

Br37 moved by 0.01500 0.00001 0.00001
K1 -0.00073 0.00014 0.00041
K2 -0.00040 -0.00131 0.00018
Br1 -0.00023 -0.00091 -0.00030
Br2 0.00091 -0.00107 -0.00024
Br3 -0.00108 0.00065 -0.00022
Br4 0.00062 0.00089 -0.00064
Br5 -0.00033 0.00130 -0.00059
Br6 -0.00083 0.00043 0.00000
Br7 0.00030 0.00129 -0.00114
Br8 0.00012 -0.00072 -0.00020
Br9 0.00063 -0.00024 0.00083
Br10 0.00043 -0.00008 0.00053
Br11 0.00103 -0.00010 0.00090
Br12 0.00096 -0.00027 0.00069
Br13 0.00078 -0.00091 0.00028
Br14 -0.00036 0.00040 -0.00007
Br15 0.00300 0.00372 0.00192
Br16 0.00083 -0.00061 -0.00034
Br17 0.00778 -0.00181 0.00258
Br18 -0.00007 0.00052 -0.00053
Br19 -0.00039 0.00061 -0.00052
Br20 -0.00234 -0.00122 0.00046
Br21 0.00001 0.00047 -0.00015
Br22 -0.00063 0.00014 -0.00116
Br23 -0.00017 -0.00054 0.00053
Br24 0.00125 0.00320 0.00282
Br25 0.00049 -0.00028 0.00028
Br26 0.00135 -0.00066 0.00038
Br27 0.00500 0.00308 -0.00312
Br28 0.00121 0.00309 -0.00200
Br29 0.00091 -0.00039 0.00041
Br30 0.00132 -0.00137 0.00014
Br31 -0.00084 0.00107 0.00035
Br32 -0.00043 0.00104 -0.00075
Br33 -0.00320 -0.00177 -0.00092
Br34 0.00053 0.00157 0.00298
Br35 0.00530 -0.00087 0.00288
Br36 -0.00024 0.00004 0.00017
Br37 -0.04651 -0.01706 -0.03001
Br38 -0.00090 0.00002 -0.00010
Br39 0.00022 -0.00157 0.00124
Br40 0.00079 -0.00041 0.00051
Br41 0.00023 -0.00079 0.00014
Br42 -0.00093 0.00075 0.00006
Y1 -0.00130 -0.00019 0.00015
Y2 0.00055 -0.00087 -0.00067
Y3 -0.00067 0.00113 -0.00055
Y4 0.00047 0.00010 -0.00015
Y5 -0.00022 0.00044 -0.00032
Y6 0.00269 -0.00155 -0.00153
Y7 -0.00279 -0.00243 0.00223
Y8 0.00606 0.00665 -0.00011
Y9 -0.00126 0.00013 -0.00100
Y10 0.02075 0.00543 0.02459
Y11 -0.00028 0.00033 -0.00053
Y12 0.00209 -0.00066 -0.00054
Ag1 0.00099 0.00190 -0.00098
Ag2 -0.00051 0.00014 0.00022
Au1 -0.00021 0.00000 0.00135
Au2 -0.00173 0.00005 -0.00082

Br37 moved by -0.01500 -0.00001 -0.00001
K1 0.00144 0.00061 -0.00038
K2 0.00000 -0.00012 0.00054
Br1 0.00128 0.00092 0.00154
Br2 -0.00047 -0.00158 0.00069
Br3 -0.00070 0.00046 -0.00061
Br4 -0.00016 0.00093 -0.00013
Br5 -0.00042 0.00089 -0.00105
Br6 -0.00074 0.00026 -0.00028
Br7 -0.00063 0.00028 -0.00070
Br8 -0.00054 0.00088 -0.00001
Br9 0.00065 -0.00079 0.00066
Br10 0.00051 -0.00025 0.00022
Br11 0.00030 -0.00052 0.00058
Br12 0.00064 -0.00027 0.00091
Br13 0.00081 -0.00098 0.00019
Br14 -0.00033 0.00052 -0.00010
Br15 -0.00264 -0.00483 -0.00002
Br16 0.00053 -0.00073 -0.00021
Br17 -0.00858 0.00274 -0.00302
Br18 -0.00061 0.00003 -0.00040
Br19 -0.00017 0.00007 -0.00059
Br20 0.00040 0.00046 -0.00062
Br21 -0.00001 0.00058 -0.00020
Br22 -0.00079 0.00029 -0.00021
Br23 -0.00008 -0.00074 0.00008
Br24 -0.00063 -0.00359 -0.00237
Br25 0.00046 -0.00014 0.00021
Br26 0.00027 -0.00040 0.00093
Br27 -0.00425 -0.00308 0.00345
Br28 -0.00237 -0.00160 0.00148
Br29 0.00089 -0.00047 0.00038
Br30 0.00118 -0.00117 0.00010
Br31 -0.00099 0.00078 0.00019
Br32 -0.00053 0.00109 -0.00075
Br33 0.00218 0.00285 -0.00117
Br34 -0.00227 -0.00111 -0.00550
Br35 -0.00569 0.00205 -0.00342
Br36 -0.00042 -0.00001 -0.00012
Br37 0.04619 0.01688 0.02979
Br38 0.00180 -0.00063 -0.00037
Br39 -0.00005 -0.00148 0.00084
Br40 0.00066 -0.00042 0.00013
Br41 0.00075 -0.00086 -0.00022
Br42 -0.00051 0.00096 -0.00031
Y1 -0.00028 0.00055 -0.00026
Y2 0.00052 -0.00018 -0.00014
Y3 -0.00088 0.00026 -0.00063
Y4 0.00017 0.00045 0.00048
Y5 0.00051 -0.00003 -0.00053
Y6 -0.00086 -0.00027 0.00082
Y7 0.00144 0.00065 -0.00089
Y8 -0.00444 -0.00877 0.00146
Y9 0.00081 0.00061 -0.00023
Y10 -0.01954 -0.00415 -0.02160
Y11 -0.00054 0.00020 0.00016
Y12 -0.00053 0.00068 0.00166
Ag1 -0.00062 0.00121 -0.00134
Ag2 -0.00021 0.00023 0.00009
Au1 -0.00017 -0.00005 0.00138
Au2 -0.00174 -0.00014 -0.00056

Br37 moved by 0.00371 0.01453 -0.00002
K1 -0.00055 0.00064 0.00014
K2 -0.00038 -0.00169 0.00003
Br1 -0.00010 -0.00086 0.00121
Br2 0.00067 -0.00139 -0.00019
Br3 -0.00119 0.00069 -0.00001
Br4 0.00038 0.00049 -0.00041
Br5 -0.00013 0.00147 -0.00042
Br6 -0.00076 0.00049 -0.00009
Br7 0.00044 0.00147 -0.00110
Br8 -0.00176 0.00267 0.00003
Br9 0.00074 0.00000 0.00080
Br10 0.00049 0.00000 0.00040
Br11 0.00121 0.00035 0.00099
Br12 0.00060 0.00003 0.00084
Br13 0.00092 -0.00056 0.00010
Br14 -0.00033 0.00158 -0.00097
Br15 0.00562 0.00503 0.00345
Br16 0.00047 -0.00022 -0.00028
Br17 0.00140 -0.00183 -0.00048
Br18 -0.00011 0.00068 -0.00047
Br19 0.00000 0.00103 -0.00022
Br20 -0.00372 0.00369 0.00269
Br21 -0.00008 0.00034 -0.00023
Br22 -0.00049 0.00004 -0.00136
Br23 0.00011 -0.00020 0.00076
Br24 0.00252 0.00380 0.00470
Br25 0.00040 -0.00045 0.00021
Br26 0.00136 -0.00068 0.00017
Br27 0.00467 0.00068 -0.00238
Br28 0.00322 0.00701 -0.00468
Br29 0.00090 -0.00023 0.00035
Br30 0.00134 -0.00140 0.00012
Br31 -0.00078 0.00116 0.00031
Br32 -0.00045 0.00108 -0.00078
Br33 -0.00379 -0.00111 -0.00645
Br34 0.00023 0.00151 0.00239
Br35 -0.00030 0.00022 -0.00041
Br36 -0.00018 -0.00009 0.00002
Br37 -0.02729 -0.07499 0.01038
Br38 0.00009 0.00071 0.00296
Br39 0.00007 -0.00147 0.00092
Br40 0.00073 -0.00050 0.00021
Br41 0.00014 -0.00082 0.00034
Br42 -0.00090 0.00048 0.00014
Y1 -0.00017 -0.00177 -0.00073
Y2 0.00037 -0.00119 -0.00042
Y3 -0.00012 0.00018 0.00018
Y4 -0.00022 -0.00093 0.00001
Y5 -0.00017 0.00070 0.00006
Y6 0.00204 -0.00155 -0.00389
Y7 -0.00408 -0.00160 0.00263
Y8 0.01311 0.04515 -0.01441
Y9 -0.00068 0.00108 -0.00012
Y10 0.00657 0.00820 0.00463
Y11 -0.00023 0.00070 -0.00037
Y12 0.00106 -0.00066 -0.00175
Ag1 -0.00054 0.00276 -0.00042
Ag2 -0.00045 -0.00002 0.00037
Au1 -0.00012 -0.00002 0.00136
Au2 -0.00175 0.00012 -0.00081

Br37 moved by -0.00371 -0.01453 0.00002
K1 0.00126 0.00013 -0.00011
K2 -0.00002 0.00027 0.00068
Br1 0.00117 0.00091 0.00005
Br2 -0.00024 -0.00127 0.00065
Br3 -0.00059 0.00043 -0.00082
Br4 0.00008 0.00133 -0.00037
Br5 -0.00062 0.00071 -0.00122
Br6 -0.00081 0.00020 -0.00018
Br7 -0.00077 0.00009 -0.00073
Br8 0.00130 -0.00244 -0.00023
Br9 0.00053 -0.00103 0.00069
Br10 0.00045 -0.00033 0.00035
Br11 0.00012 -0.00096 0.00049
Br12 0.00100 -0.00057 0.00076
Br13 0.00067 -0.00133 0.00037
Br14 -0.00036 -0.00064 0.00076
Br15 -0.00515 -0.00609 -0.00150
Br16 0.00090 -0.00112 -0.00027
Br17 -0.00249 0.00283 -0.00011
Br18 -0.00057 -0.00013 -0.00046
Br19 -0.00056 -0.00036 -0.00090
Br20 0.00184 -0.00455 -0.00290
Br21 0.00008 0.00071 -0.00012
Br22 -0.00094 0.00039 -0.00001
Br23 -0.00036 -0.00108 -0.00015
Br24 -0.00196 -0.00423 -0.00432
Br25 0.00055 0.00003 0.00028
Br26 0.00026 -0.00037 0.00114
Br27 -0.00388 -0.00058 0.00266
Br28 -0.00447 -0.00566 0.00427
Br29 0.00091 -0.00063 0.00045
Br30 0.00115 -0.00113 0.00011
Br31 -0.00105 0.00069 0.00024
Br32 -0.00051 0.00105 -0.00072
Br33 0.00282 0.00222 0.00444
Br34 -0.00201 -0.00106 -0.00497
Br35 0.00015 0.00088 0.00001
Br36 -0.00048 0.00012 0.00003
Br37 0.02837 0.07841 -0.01112
Br38 0.00082 -0.00133 -0.00343
Br39 0.00010 -0.00158 0.00116
Br40 0.00073 -0.00033 0.00044
Br41 0.00084 -0.00083 -0.00042
Br42 -0.00054 0.00122 -0.00038
Y1 -0.00141 0.00213 0.00063
Y2 0.00070 0.00013 -0.00039
Y3 -0.00142 0.00123 -0.00135
Y4 0.00086 0.00147 0.00033
Y5 0.00047 -0.00029 -0.00091
Y6 -0.00021 -0.00029 0.00324
Y7 0.00279 -0.00023 -0.00132
Y8 -0.01260 -0.05053 0.01708
Y9 0.00024 -0.00035 -0.00113
Y10 -0.00567 -0.00724 -0.00251
Y11 -0.00058 -0.00018 0.00000
Y12 0.00049 0.00069 0.00288
Ag1 0.00086 0.00035 -0.00186
Ag2 -0.00026 0.00038 -0.00006
Au1 -0.00026 -0.00003 0.00136
Au2 -0.00172 -0.00022 -0.00056

Br37 moved by 0.00168 0.00171 0.01481
K1 -0.00022 0.00040 0.00079
K2 -0.00054 -0.00124 0.00037
Br1 0.00067 0.00220 0.00374
Br2 -0.00005 -0.00167 0.00037
Br3 -0.00119 0.00081 -0.00006
Br4 0.00048 0.00093 -0.00054
Br5 -0.00003 0.00151 -0.00005
Br6 -0.00082 0.00051 0.00041
Br7 -0.00021 0.00083 -0.00116
Br8 -0.00001 -0.00010 -0.00075
Br9 0.00086 -0.00006 0.00112
Br10 0.00044 0.00000 0.00095
Br11 0.00061 -0.00041 0.00040
Br12 0.00088 -0.00042 0.00035
Br13 0.00077 -0.00103 0.00030
Br14 -0.00031 -0.00058 0.00086
Br15 0.00220 0.00269 -0.00028
Br16 0.00092 -0.00075 -0.00061
Br17 0.00245 -0.00127 -0.00341
Br18 -0.00014 0.00051 -0.00081
Br19 -0.00020 0.00083 -0.00043
Br20 -0.00141 0.00171 -0.00044
Br21 0.00003 0.00046 0.00009
Br22 -0.00085 0.00025 -0.00071
Br23 0.00003 -0.00045 0.00072
Br24 0.00185 0.00362 0.00116
Br25 0.00052 -0.00029 0.00057
Br26 0.00092 -0.00059 0.00069
Br27 -0.00041 -0.00066 0.00001
Br28 -0.00037 0.00127 -0.00038
Br29 0.00101 -0.00048 0.00055
Br30 0.00115 -0.00134 0.00040
Br31 -0.00085 0.00112 0.00044
Br32 -0.00052 0.00109 -0.00063
Br33 -0.00023 -0.00558 0.00384
Br34 0.00073 0.00203 0.00434
Br35 0.00361 -0.00056 0.00168
Br36 -0.00031 0.00017 0.00067
Br37 -0.03750 0.00769 -0.07164
Br38 -0.00014 0.00174 0.00364
Br39 0.00011 -0.00168 0.00136
Br40 0.00069 -0.00028 0.00099
Br41 -0.00009 -0.00082 0.00057
Br42 -0.00122 0.00067 0.00041
Y1 -0.00124 0.00021 0.00131
Y2 0.00040 -0.00100 -0.00152
Y3 -0.00096 0.00193 -0.00051
Y4 0.00051 0.00035 -0.00079
Y5 0.00027 0.00032 -0.00121
Y6 0.00145 -0.00315 -0.00154
Y7 -0.00074 -0.00076 0.00136
Y8 -0.00172 -0.01641 0.01483
Y9 -0.00052 -0.00003 -0.00219
Y10 0.02810 0.00573 0.04539
Y11 0.00009 0.00025 -0.00172
Y12 0.00151 -0.00109 -0.00266
Ag1 0.00196 0.00090 -0.00097
Ag2 -0.00037 0.00011 0.00013
Au1 -0.00034 -0.00006 0.00124
Au2 -0.00170 -0.00007 -0.00105

Br37 moved by -0.00168 -0.00171 -0.01481
K1 0.00093 0.00036 -0.00077
K2 0.00013 -0.00020 0.00035
Br1 0.00040 -0.00224 -0.00258
Br2 0.00049 -0.00098 0.00009
Br3 -0.00058 0.00030 -0.00076
Br4 -0.00002 0.00088 -0.00024
Br5 -0.00072 0.00069 -0.00159
Br6 -0.00075 0.00018 -0.00069
Br7 -0.00011 0.00075 -0.00069
Br8 -0.00039 0.00025 0.00054
Br9 0.00042 -0.00096 0.00036
Br10 0.00050 -0.00033 -0.00021
Br11 0.00073 -0.00019 0.00108
Br12 0.00072 -0.00011 0.00126
Br13 0.00082 -0.00086 0.00016
Br14 -0.00038 0.00155 -0.00107
Br15 -0.00187 -0.00386 0.00213
Br16 0.00045 -0.00059 0.00006
Br17 -0.00348 0.00224 0.00283
Br18 -0.00054 0.00004 -0.00012
Br19 -0.00036 -0.00015 -0.00067
Br20 -0.00055 -0.00245 0.00032
Br21 -0.00003 0.00059 -0.00045
Br22 -0.00058 0.00018 -0.00067
Br23 -0.00028 -0.00083 -0.00011
Br24 -0.00126 -0.00402 -0.00069
Br25 0.00043 -0.00014 -0.00009
Br26 0.00071 -0.00047 0.00060
Br27 0.00127 0.00075 0.00021
Br28 -0.00078 0.00026 -0.00014
Br29 0.00079 -0.00037 0.00025
Br30 0.00134 -0.00120 -0.00016
Br31 -0.00098 0.00073 0.00010
Br32 -0.00044 0.00105 -0.00088
Br33 -0.00076 0.00650 -0.00579
Br34 -0.00248 -0.00155 -0.00679
Br35 -0.00387 0.00170 -0.00211
Br36 -0.00034 -0.00013 -0.00062
Br37 0.03572 -0.00816 0.07029
Br38 0.00104 -0.00231 -0.00403
Br39 0.00006 -0.00137 0.00072
Br40 0.00077 -0.00056 -0.00035
Br41 0.00106 -0.00084 -0.00065
Br42 -0.00022 0.00104 -0.00065
Y1 -0.00035 0.00014 -0.00141
Y2 0.00067 -0.00007 0.00072
Y3 -0.00058 -0.00055 -0.00067
Y4 0.00013 0.00019 0.00112
Y5 0.00002 0.00009 0.00037
Y6 0.00039 0.00135 0.00082
Y7 -0.00063 -0.00107 0.00001
Y8 0.00325 0.01431 -0.01367
Y9 0.00007 0.00077 0.00096
Y10 -0.02528 -0.00416 -0.04118
Y11 -0.00089 0.00028 0.00135
Y12 0.00007 0.00109 0.00376
Ag1 -0.00166 0.00224 -0.00130
Ag2 -0.00035 0.00025 0.00018
Au1 -0.00004 0.00002 0.00149
Au2 -0.00177 -0.00002 -0.00033

Br38 moved by 0.01500 0.00001 0.00001
K1 -0.00046 0.00005 0.00005
K2 -0.00093 -0.00151 0.00048
Br1 0.00050 -0.00006 0.00064
Br2 0.00048 -0.00134 -0.00005
Br3 -0.00089 0.00051 -0.00036
Br4 0.00044 0.00096 -0.00061
Br5 0.00120 0.00193 0.00036
Br6 -0.00076 0.00047 -0.00001
Br7 0.00035 -0.00083 -0.00073
Br8 0.00041 -0.00024 0.00110
Br9 0.00114 0.00094 0.00159
Br10 0.00038 -0.00004 0.00051
Br11 0.00072 -0.00062 0.00096
Br12 0.00103 -0.00024 0.00105
Br13 0.00067 -0.00102 0.00041
Br14 -0.00052 0.00051 0.00005
Br15 0.00242 0.00101 -0.00173
Br16 0.00107 -0.00089 -0.00034
Br17 0.00327 -0.00210 -0.00256
Br18 0.00301 -0.00083 0.00050
Br19 -0.00035 0.00034 -0.00061
Br20 -0.00115 -0.00041 -0.00007
Br21 0.00008 0.00070 -0.00027
Br22 -0.00073 0.00017 -0.00081
Br23 -0.00018 -0.00063 0.00026
Br24 0.00020 -0.00016 0.00026
Br25 0.00084 0.00022 0.00000
Br26 0.00112 -0.00081 0.00059
Br27 0.00030 0.00034 0.00022
Br28 -0.00087 0.00068 -0.00015
Br29 0.00099 -0.00033 0.00036
Br30 0.00143 -0.00137 0.00004
Br31 -0.00059 0.00106 0.00017
Br32 -0.00034 0.00105 -0.00079
Br33 -0.00159 -0.00107 -0.00115
Br34 0.00972 -0.00232 0.00289
Br35 0.00002 0.00070 -0.00021
Br36 -0.00029 0.00005 -0.00029
Br37 -0.00128 0.00000 -0.00006
Br38 -0.07281 0.02123 -0.01287
Br39 0.00024 -0.00142 0.00110
Br40 0.00091 -0.00047 0.00011
Br41 -0.00001 -0.00096 -0.00290
Br42 -0.00178 0.00063 -0.00056
Y1 -0.00174 0.00139 -0.00090
Y2 0.00001 -0.00139 -0.00051
Y3 -0.00106 0.00043 -0.00148
Y4 0.00060 0.00021 0.00006
Y5 -0.00051 -0.00007 -0.00025
Y6 0.00106 -0.00085 -0.00026
Y7 -0.00059 -0.00028 0.00054
Y8 0.00170 -0.00121 0.00053
Y9 -0.00076 0.00023 -0.00025
Y10 0.03392 -0.01558 -0.01406
Y11 -0.00079 -0.00066 0.00104
Y12 0.02331 0.00191 0.02858
Ag1 0.00025 0.00161 -0.00049
Ag2 -0.00085 0.00028 0.00038
Au1 -0.00028 0.00005 0.00136
Au2 -0.00169 0.00007 -0.00083

Br38 moved by -0.01500 -0.00001 -0.00001
K1 0.00118 0.00070 -0.00002
K2 0.00055 0.00007 0.00024
Br1 0.00056 0.00007 0.00060
Br2 -0.00005 -0.00131 0.00051
Br3 -0.00089 0.00061 -0.00047
Br4 0.00002 0.00086 -0.00017
Br5 -0.00198 0.00024 -0.00204
Br6 -0.00081 0.00022 -0.00027
Br7 -0.00067 0.00242 -0.00111
Br8 -0.00083 0.00039 -0.00133
Br9 0.00011 -0.00198 -0.00011
Br10 0.00056 -0.00029 0.00024
Br11 0.00061 0.00001 0.00052
Br12 0.00056 -0.00029 0.00055
Br13 0.00092 -0.00087 0.00005
Br14 -0.00017 0.00042 -0.00023
Br15 -0.00208 -0.00217 0.00357
Br16 0.00028 -0.00045 -0.00020
Br17 -0.00425 0.00307 0.00200
Br18 -0.00384 0.00144 -0.00147
Br19 -0.00022 0.00034 -0.00050
Br20 -0.00078 -0.00036 -0.00010
Br21 -0.00007 0.00035 -0.00008
Br22 -0.00069 0.00026 -0.00056
Br23 -0.00007 -0.00065 0.00035
Br24 0.00043 -0.00017 0.00022
Br25 0.00011 -0.00065 0.00050
Br26 0.00050 -0.00025 0.00071
Br27 0.00053 -0.00028 0.00003
Br28 -0.00030 0.00077 -0.00033
Br29 0.00081 -0.00054 0.00044
Br30 0.00105 -0.00117 0.00019
Br31 -0.00124 0.00080 0.00038
Br32 -0.00062 0.00108 -0.00071
Br33 0.00059 0.00215 -0.00088
Br34 -0.01119 0.00269 -0.00530
Br35 -0.00021 0.00042 -0.00021
Br36 -0.00036 -0.00002 0.00034
Br37 0.00142 0.00006 0.00082
Br38 0.07235 -0.02093 0.01265
Br39 -0.00006 -0.00162 0.00097
Br40 0.00055 -0.00037 0.00053
Br41 0.00101 -0.00069 0.00284
Br42 0.00036 0.00110 0.00028
Y1 0.00016 -0.00106 0.00081
Y2 0.00108 0.00035 -0.00028
Y3 -0.00049 0.00096 0.00032
Y4 0.00004 0.00033 0.00028
Y5 0.00081 0.00049 -0.00061
Y6 0.00078 -0.00096 -0.00043
Y7 -0.00075 -0.00153 0.00080
Y8 -0.00019 -0.00087 0.00082
Y9 0.00031 0.00051 -0.00098
Y10 -0.03195 0.01557 0.01492
Y11 -0.00004 0.00119 -0.00141
Y12 -0.02171 -0.00179 -0.02664
Ag1 0.00006 0.00151 -0.00177
Ag2 0.00013 0.00008 -0.00008
Au1 -0.00010 -0.00010 0.00137
Au2 -0.00178 -0.00017 -0.00054

Br38 moved by 0.00371 0.01453 -0.00002
K1 0.00037 0.00067 -0.00002
K2 -0.00094 -0.00086 0.00075
Br1 0.00054 0.00008 0.00086
Br2 0.00014 -0.00146 0.00038
Br3 -0.00097 0.00063 -0.00027
Br4 0.00013 0.00080 -0.00018
Br5 0.00104 0.00223 0.00054
Br6 -0.00064 0.00062 0.00039
Br7 -0.00109 0.00347 -0.00112
Br8 -0.00035 0.00043 -0.00089
Br9 0.00325 0.00204 0.00336
Br10 0.00046 0.00007 0.00087
Br11 0.00070 -0.00010 0.00056
Br12 0.00077 -0.00027 0.00080
Br13 0.00072 -0.00094 0.00033
Br14 -0.00042 0.00040 0.00003
Br15 0.00151 -0.00203 -0.00049
Br16 0.00046 -0.00047 -0.00045
Br17 -0.00212 0.00205 0.00083
Br18 -0.00037 0.00022 -0.00063
Br19 -0.00017 0.00049 -0.00036
Br20 -0.00102 -0.00009 0.00037
Br21 -0.00005 0.00041 -0.00017
Br22 -0.00073 0.00023 -0.00087
Br23 -0.00003 -0.00049 0.00046
Br24 0.00042 0.00004 0.00072
Br25 0.00046 -0.00023 0.00012
Br26 0.00082 -0.00041 0.00047
Br27 0.00080 0.00049 -0.00007
Br28 -0.00024 0.00117 -0.00047
Br29 0.00113 -0.00011 0.00041
Br30 0.00129 -0.00126 0.00014
Br31 -0.00058 0.00097 0.00012
Br32 -0.00047 0.00116 -0.00078
Br33 -0.00155 0.00638 0.00094
Br34 -0.00049 -0.00255 -0.00219
Br35 -0.00005 0.00046 -0.00005
Br36 -0.00030 -0.00006 0.00022
Br37 0.00005 0.00095 0.00210
Br38 0.00301 -0.02125 -0.01673
Br39 0.00010 -0.00158 0.00121
Br40 0.00073 -0.00047 0.00055
Br41 -0.00078 -0.00123 0.00204
Br42 -0.00123 0.00036 -0.00224
Y1 -0.00065 0.00020 0.00044
Y2 -0.00101 -0.00163 -0.00178
Y3 -0.00075 0.00089 -0.00093
Y4 0.00029 0.00000 -0.00053
Y5 0.00009 0.00012 -0.00017
Y6 0.00095 -0.00129 -0.00104
Y7 -0.00116 -0.00201 0.00152
Y8 -0.00075 -0.00256 -0.00106
Y9 -0.00016 0.00053 -0.00127
Y10 -0.00445 0.00741 0.00512
Y11 -0.00045 0.00163 -0.00042
Y12 0.00554 0.00426 0.00925
Ag1 0.00027 0.00160 -0.00165
Ag2 -0.00017 -0.00003 0.00033
Au1 -0.00017 -0.00002 0.00133
Au2 -0.00173 -0.00004 -0.00074

Br38 moved by -0.00371 -0.01453 0.00002
K1 0.00036 0.00009 0.00004
K2 0.00054 -0.00057 -0.00004
Br1 0.00052 -0.00006 0.00038
Br2 0.00030 -0.00119 0.00008
Br3 -0.00081 0.00049 -0.00056
Br4 0.00034 0.00102 -0.00059
Br5 -0.00183 -0.00005 -0.00221
Br6 -0.00093 0.00007 -0.00066
Br7 0.00073 -0.00180 -0.00071
Br8 -0.00007 -0.00027 0.00066
Br9 -0.00192 -0.00301 -0.00181
Br10 0.00048 -0.00040 -0.00012
Br11 0.00063 -0.00051 0.00092
Br12 0.00083 -0.00027 0.00080
Br13 0.00087 -0.00095 0.00013
Br14 -0.00027 0.00052 -0.00021
Br15 -0.00117 0.00084 0.00235
Br16 0.00090 -0.00088 -0.00009
Br17 0.00107 -0.00105 -0.00136
Br18 -0.00031 0.00033 -0.00030
Br19 -0.00040 0.00019 -0.00075
Br20 -0.00091 -0.00068 -0.00054
Br21 0.00005 0.00064 -0.00019
Br22 -0.00069 0.00021 -0.00050
Br23 -0.00022 -0.00079 0.00015
Br24 0.00021 -0.00037 -0.00025
Br25 0.00048 -0.00019 0.00037
Br26 0.00080 -0.00064 0.00083
Br27 0.00002 -0.00042 0.00032
Br28 -0.00094 0.00029 -0.00002
Br29 0.00067 -0.00075 0.00039
Br30 0.00120 -0.00128 0.00010
Br31 -0.00125 0.00088 0.00043
Br32 -0.00049 0.00098 -0.00072
Br33 0.00061 -0.00548 -0.00303
Br34 -0.00133 0.00302 -0.00037
Br35 -0.00014 0.00065 -0.00037
Br36 -0.00035 0.00010 -0.00017
Br37 0.00010 -0.00090 -0.00136
Br38 -0.00198 0.02066 0.01640
Br39 0.00007 -0.00147 0.00087
Br40 0.00073 -0.00036 0.00009
Br41 0.00176 -0.00044 -0.00212
Br42 -0.00021 0.00134 0.00202
Y1 -0.00094 0.00015 -0.00054
Y2 0.00207 0.00059 0.00095
Y3 -0.00080 0.00051 -0.00024
Y4 0.00035 0.00055 0.00086
Y5 0.00020 0.00029 -0.00068
Y6 0.00090 -0.00052 0.00036
Y7 -0.00017 0.00019 -0.00018
Y8 0.00228 0.00046 0.00244
Y9 -0.00029 0.00020 0.00003
Y10 0.00528 -0.00630 -0.00321
Y11 -0.00036 -0.00110 0.00006
Y12 -0.00409 -0.00433 -0.00822
Ag1 0.00003 0.00152 -0.00062
Ag2 -0.00054 0.00039 -0.00003
Au1 -0.00021 -0.00003 0.00139
Au2 -0.00174 -0.00005 -0.00062

Br38 moved by 0.00168 0.00171 0.01481
K1 0.00098 0.00053 -0.00025
K2 -0.00034 -0.00059 0.00193
Br1 0.00060 0.00015 0.00134
Br2 -0.00028 -0.00123 0.00108
Br3 -0.00109 0.00066 0.00002
Br4 -0.00009 0.00069 0.00026
Br5 0.00561 0.00472 0.00533
Br6 -0.00059 0.00097 0.00088
Br7 -0.00024 0.00118 -0.00163
Br8 0.00105 -0.00100 0.00231
Br9 0.00319 0.00319 0.00139
Br10 0.00044 0.00036 0.00133
Br11 0.00062 -0.00019 0.00032
Br12 0.00079 -0.00029 0.00106
Br13 0.00045 -0.00111 0.00077
Br14 -0.00073 0.00033 0.00042
Br15 -0.00394 -0.00271 0.00292
Br16 0.00070 -0.00075 -0.00081
Br17 -0.00468 0.00363 0.00280
Br18 0.00069 -0.00025 -0.00066
Br19 -0.00003 0.00044 0.00014
Br20 -0.00102 0.00015 0.00068
Br21 -0.00051 -0.00007 -0.00018
Br22 -0.00084 0.00009 -0.00158
Br23 0.00008 -0.00059 0.00095
Br24 0.00042 0.00026 0.00109
Br25 -0.00005 -0.00061 -0.00010
Br26 0.00091 -0.00072 -0.00017
Br27 0.00086 0.00081 -0.00026
Br28 -0.00011 0.00131 -0.00069
Br29 0.00126 0.00011 0.00036
Br30 0.00142 -0.00146 0.00019
Br31 -0.00023 0.00111 -0.00030
Br32 -0.00049 0.00113 -0.00087
Br33 -0.00059 0.00408 -0.00141
Br34 0.00441 -0.00239 -0.00554
Br35 0.00009 0.00058 0.00047
Br36 -0.00068 0.00024 0.00135
Br37 0.00010 0.00332 0.00395
Br38 -0.01897 -0.01491 -0.07816
Br39 0.00039 -0.00144 0.00188
Br40 0.00040 -0.00024 0.00144
Br41 -0.00333 0.00027 0.00578
Br42 -0.00242 -0.00290 0.00417
Y1 -0.00139 0.00111 0.00107
Y2 -0.00186 -0.00408 -0.00120
Y3 -0.00114 0.00062 -0.00303
Y4 0.00053 0.00002 -0.00205
Y5 0.00025 0.00080 0.00064
Y6 0.00103 -0.00142 -0.00232
Y7 -0.00115 -0.00174 0.00291
Y8 -0.00065 -0.00427 -0.00018
Y9 0.00046 0.00008 -0.00334
Y10 -0.00360 0.00394 0.01030
Y11 0.00297 0.00204 -0.00248
Y12 0.02247 0.00469 0.04701
Ag1 0.00038 0.00140 -0.00244
Ag2 -0.00048 -0.00017 0.00095
Au1 -0.00022 0.00001 0.00125
Au2 -0.00179 0.00010 -0.00104

Br38 moved by -0.00168 -0.00171 -0.01481
K1 -0.00026 0.00022 0.00026
K2 -0.00005 -0.00083 -0.00121
Br1 0.00046 -0.00014 -0.00009
Br2 0.00071 -0.00142 -0.00061
Br3 -0.00068 0.00046 -0.00085
Br4 0.00056 0.00113 -0.00103
Br5 -0.00627 -0.00247 -0.00687
Br6 -0.00098 -0.00027 -0.00114
Br7 -0.00007 0.00037 -0.00021
Br8 -0.00148 0.00119 -0.00258
Br9 -0.00189 -0.00419 0.00008
Br10 0.00049 -0.00068 -0.00058
Br11 0.00071 -0.00042 0.00117
Br12 0.00080 -0.00024 0.00055
Br13 0.00114 -0.00078 -0.00030
Br14 0.00004 0.00060 -0.00059
Br15 0.00429 0.00154 -0.00104
Br16 0.00066 -0.00060 0.00027
Br17 0.00365 -0.00263 -0.00337
Br18 -0.00137 0.00080 -0.00026
Br19 -0.00054 0.00023 -0.00124
Br20 -0.00092 -0.00093 -0.00084
Br21 0.00051 0.00112 -0.00018
Br22 -0.00059 0.00034 0.00020
Br23 -0.00034 -0.00068 -0.00034
Br24 0.00021 -0.00059 -0.00061
Br25 0.00100 0.00019 0.00057
Br26 0.00072 -0.00034 0.00147
Br27 -0.00004 -0.00074 0.00052
Br28 -0.00107 0.00015 0.00021
Br29 0.00055 -0.00097 0.00043
Br30 0.00108 -0.00108 0.00005
Br31 -0.00159 0.00074 0.00084
Br32 -0.00047 0.00100 -0.00063
Br33 -0.00041 -0.00298 -0.00060
Br34 -0.00620 0.00285 0.00294
Br35 -0.00028 0.00054 -0.00088
Br36 0.00002 -0.00021 -0.00129
Br37 0.00007 -0.00334 -0.00328
Br38 0.01758 0.01411 0.07467
Br39 -0.00021 -0.00161 0.00021
Br40 0.00105 -0.00060 -0.00079
Br41 0.00424 -0.00188 -0.00572
Br42 0.00096 0.00454 -0.00435
Y1 -0.00019 -0.00075 -0.00119
Y2 0.00291 0.00298 0.00042
Y3 -0.00040 0.00077 0.00184
Y4 0.00011 0.00051 0.00237
Y5 0.00004 -0.00039 -0.00147
Y6 0.00081 -0.00039 0.00162
Y7 -0.00018 -0.00007 -0.00157
Y8 0.00217 0.00219 0.00150
Y9 -0.00090 0.00066 0.00209
Y10 0.00490 -0.00321 -0.00851
Y11 -0.00375 -0.00149 0.00212
Y12 -0.01910 -0.00428 -0.04279
Ag1 -0.00008 0.00172 0.00017
Ag2 -0.00024 0.00053 -0.00063
Au1 -0.00016 -0.00006 0.00147
Au2 -0.00168 -0.00020 -0.00033

Br39 moved by 0.01500 0.00001 0.00001
K1 0.00096 0.00061 0.00045
K2 -0.00016 -0.00069 0.00021
Br1 0.00104 0.00047 0.00070
Br2 0.00482 0.00139 -0.00351
Br3 -0.00029 -0.00053 -0.00055
Br4 0.00147 0.00472 -0.00235
Br5 -0.00041 0.00103 -0.00079
Br6 0.00085 -0.00001 -0.00028
Br7 -0.00019 0.00098 -0.00059
Br8 0.00123 0.00138 0.00577
Br9 0.00066 -0.00061 0.00081
Br10 0.00115 -0.00025 -0.00028
Br11 0.00075 0.00005 0.00092
Br12 -0.00088 -0.00004 0.00089
Br13 0.00351 0.00182 0.00011
Br14 0.00452 0.00103 0.00000
Br15 0.00030 -0.00082 0.00091
Br16 0.00041 -0.00046 0.00002
Br17 -0.00033 0.00038 -0.00089
Br18 -0.00062 0.00009 -0.00018
Br19 0.00024 0.00077 -0.00046
Br20 -0.00084 -0.00033 -0.00019
Br21 0.00001 0.00085 -0.00012
Br22 -0.00077 0.00032 -0.00045
Br23 0.00030 -0.00013 0.00015
Br24 0.00046 -0.00018 0.00016
Br25 0.00054 -0.00002 0.00051
Br26 0.00076 -0.00041 0.00086
Br27 0.00043 0.00000 0.00019
Br28 -0.00059 0.00082 -0.00022
Br29 0.00101 -0.00043 0.00041
Br30 0.00124 -0.00117 0.00016
Br31 -0.00085 0.00083 0.00035
Br32 -0.00044 0.00097 -0.00064
Br33 -0.00041 0.00055 -0.00096
Br34 -0.00088 0.00022 -0.00114
Br35 -0.00283 -0.00289 0.00166
Br36 -0.00137 -0.00100 -0.00005
Br37 0.00020 -0.00002 0.00039
Br38 0.00061 -0.00033 0.00006
Br39 -0.03888 -0.01524 -0.02925
Br40 0.00149 0.00231 0.00249
Br41 0.00014 -0.00080 0.00019
Br42 -0.00101 0.00091 0.00009
Y1 0.00093 -0.00117 -0.00162
Y2 -0.00027 -0.00023 -0.00047
Y3 0.02039 0.00659 0.02387
Y4 -0.00297 -0.00112 0.00228
Y5 0.00021 -0.00003 -0.00077
Y6 0.00013 -0.00166 0.00002
Y7 -0.00065 -0.00121 0.00018
Y8 0.00055 -0.00100 0.00069
Y9 0.00512 0.00286 0.00094
Y10 -0.00016 0.00090 0.00089
Y11 0.00104 -0.00097 -0.00124
Y12 0.00113 0.00004 0.00000
Ag1 -0.00037 0.00074 -0.00068
Ag2 -0.00028 0.00020 -0.00008
Au1 -0.00032 0.00006 0.00122
Au2 -0.00178 -0.00015 -0.00075

Br39 moved by -0.01500 -0.00001 -0.00001
K1 -0.00025 0.00015 -0.00042
K2 -0.00025 -0.00074 0.00051
Br1 0.00002 -0.00046 0.00054
Br2 -0.00447 -0.00412 0.00405
Br3 -0.00149 0.00165 -0.00028
Br4 -0.00101 -0.00289 0.00156
Br5 -0.00034 0.00116 -0.00085
Br6 -0.00247 0.00071 -0.00001
Br7 -0.00013 0.00059 -0.00125
Br8 -0.00162 -0.00122 -0.00595
Br9 0.00062 -0.00042 0.00067
Br10 -0.00020 -0.00008 0.00102
Br11 0.00058 -0.00066 0.00056
Br12 0.00246 -0.00050 0.00070
Br13 -0.00190 -0.00368 0.00037
Br14 -0.00511 -0.00010 -0.00014
Br15 0.00002 -0.00036 0.00096
Br16 0.00095 -0.00089 -0.00057
Br17 -0.00069 0.00061 0.00034
Br18 -0.00007 0.00046 -0.00075
Br19 -0.00080 -0.00009 -0.00064
Br20 -0.00109 -0.00044 0.00003
Br21 0.00000 0.00020 -0.00023
Br22 -0.00066 0.00011 -0.00092
Br23 -0.00055 -0.00114 0.00046
Br24 0.00017 -0.00015 0.00032
Br25 0.00041 -0.00040 -0.00002
Br26 0.00087 -0.00065 0.00045
Br27 0.00040 0.00007 0.00006
Br28 -0.00059 0.00064 -0.00026
Br29 0.00079 -0.00043 0.00038
Br30 0.00125 -0.00136 0.00008
Br31 -0.00097 0.00103 0.00019
Br32 -0.00052 0.00116 -0.00086
Br33 -0.00059 0.00050 -0.00109
Br34 -0.00089 0.00024 -0.00139
Br35 0.00261 0.00403 -0.00212
Br36 0.00072 0.00106 0.00012
Br37 -0.00006 0.00008 0.00036
Br38 0.00031 -0.00028 -0.00052
Br39 0.03868 0.01208 0.03011
Br40 -0.00004 -0.00320 -0.00186
Br41 0.00083 -0.00085 -0.00027
Br42 -0.00043 0.00080 -0.00033
Y1 -0.00250 0.00152 0.00152
Y2 0.00135 -0.00082 -0.00033
Y3 -0.02150 -0.00490 -0.02392
Y4 0.00361 0.00164 -0.00194
Y5 0.00008 0.00044 -0.00008
Y6 0.00172 -0.00015 -0.00071
Y7 -0.00069 -0.00061 0.00116
Y8 0.00098 -0.00109 0.00067
Y9 -0.00556 -0.00229 -0.00214
Y10 0.00099 0.00011 0.00105
Y11 -0.00187 0.00150 0.00086
Y12 0.00043 -0.00002 0.00111
Ag1 0.00068 0.00240 -0.00159
Ag2 -0.00043 0.00016 0.00039
Au1 -0.00006 -0.00011 0.00151
Au2 -0.00169 0.00005 -0.00062

Br39 moved by 0.00371 0.01453 -0.00002
K1 0.00050 0.00112 0.00065
K2 -0.00009 -0.00062 0.00024
Br1 0.00101 0.00094 0.00077
Br2 0.00441 -0.00109 -0.00277
Br3 -0.00250 0.00350 -0.00031
Br4 0.00233 0.00848 -0.00407
Br5 -0.00047 0.00077 -0.00080
Br6 -0.00015 0.00016 -0.00048
Br7 -0.00002 0.00110 -0.00056
Br8 0.00084 0.00140 0.00441
Br9 0.00055 -0.00076 0.00071
Br10 0.00121 -0.00032 -0.00022
Br11 0.00087 0.00019 0.00087
Br12 0.00002 0.00052 0.00409
Br13 0.00521 0.00203 0.00091
Br14 0.00215 -0.00019 -0.00057
Br15 0.00024 -0.00092 0.00087
Br16 0.00045 -0.00042 0.00014
Br17 -0.00026 0.00032 -0.00097
Br18 -0.00057 -0.00017 -0.00011
Br19 0.00021 0.00070 -0.00041
Br20 -0.00097 -0.00015 -0.00002
Br21 0.00040 0.00124 0.00010
Br22 -0.00070 0.00037 -0.00061
Br23 0.00017 0.00007 0.00010
Br24 0.00006 0.00005 0.00036
Br25 0.00084 0.00027 0.00075
Br26 0.00086 -0.00033 0.00069
Br27 0.00044 0.00036 0.00001
Br28 -0.00056 0.00094 -0.00030
Br29 0.00094 -0.00045 0.00037
Br30 0.00133 -0.00104 -0.00009
Br31 -0.00083 0.00068 0.00030
Br32 -0.00051 0.00192 -0.00157
Br33 -0.00044 0.00061 -0.00107
Br34 -0.00092 0.00017 -0.00127
Br35 -0.00367 0.00046 -0.00675
Br36 -0.00243 0.00559 0.00294
Br37 0.00006 0.00008 0.00022
Br38 0.00059 -0.00039 -0.00008
Br39 -0.02226 -0.05458 0.00245
Br40 0.00241 0.00238 0.00375
Br41 0.00015 -0.00113 0.00045
Br42 -0.00121 0.00081 0.00039
Y1 -0.00037 -0.00109 -0.00242
Y2 -0.00017 0.00039 0.00015
Y3 0.00645 0.00838 0.00508
Y4 -0.00310 -0.00006 0.00154
Y5 -0.00043 -0.00089 -0.00057
Y6 0.00148 -0.00276 -0.00071
Y7 -0.00089 -0.00156 0.00059
Y8 0.00088 -0.00152 0.00088
Y9 0.00825 0.02283 -0.00639
Y10 -0.00003 0.00106 0.00129
Y11 -0.00006 -0.00094 -0.00371
Y12 0.00117 0.00047 0.00003
Ag1 -0.00088 0.00126 -0.00056
Ag2 -0.00028 0.00030 0.00007
Au1 0.00000 -0.00008 0.00137
Au2 -0.00172 -0.00044 -0.00012

Br39 moved by -0.00371 -0.01453 0.00002
K1 0.00021 -0.00037 -0.00063
K2 -0.00031 -0.00081 0.00048
Br1 0.00005 -0.00093 0.00048
Br2 -0.00402 -0.00154 0.00327
Br3 0.00068 -0.00230 -0.00050
Br4 -0.00190 -0.00680 0.00335
Br5 -0.00029 0.00142 -0.00084
Br6 -0.00141 0.00053 0.00021
Br7 -0.00031 0.00046 -0.00128
Br8 -0.00127 -0.00125 -0.00467
Br9 0.00073 -0.00027 0.00078
Br10 -0.00027 -0.00001 0.00097
Br11 0.00046 -0.00081 0.00062
Br12 0.00158 -0.00107 -0.00250
Br13 -0.00354 -0.00387 -0.00040
Br14 -0.00288 0.00109 0.00039
Br15 0.00008 -0.00026 0.00100
Br16 0.00092 -0.00092 -0.00069
Br17 -0.00076 0.00067 0.00042
Br18 -0.00011 0.00072 -0.00082
Br19 -0.00078 -0.00002 -0.00070
Br20 -0.00097 -0.00062 -0.00014
Br21 -0.00040 -0.00019 -0.00046
Br22 -0.00073 0.00006 -0.00077
Br23 -0.00042 -0.00136 0.00052
Br24 0.00056 -0.00038 0.00011
Br25 0.00011 -0.00069 -0.00027
Br26 0.00076 -0.00073 0.00061
Br27 0.00039 -0.00029 0.00025
Br28 -0.00062 0.00052 -0.00018
Br29 0.00087 -0.00041 0.00043
Br30 0.00116 -0.00149 0.00033
Br31 -0.00100 0.00117 0.00025
Br32 -0.00045 0.00022 0.00005
Br33 -0.00055 0.00045 -0.00098
Br34 -0.00084 0.00029 -0.00127
Br35 0.00352 0.00069 0.00638
Br36 0.00184 -0.00569 -0.00293
Br37 0.00008 -0.00002 0.00053
Br38 0.00032 -0.00022 -0.00038
Br39 0.02326 0.05391 -0.00132
Br40 -0.00100 -0.00328 -0.00317
Br41 0.00083 -0.00052 -0.00053
Br42 -0.00023 0.00090 -0.00064
Y1 -0.00122 0.00146 0.00233
Y2 0.00124 -0.00145 -0.00096
Y3 -0.00789 -0.00707 -0.00605
Y4 0.00373 0.00064 -0.00121
Y5 0.00073 0.00131 -0.00027
Y6 0.00036 0.00096 0.00002
Y7 -0.00045 -0.00024 0.00075
Y8 0.00064 -0.00057 0.00047
Y9 -0.00959 -0.02424 0.00588
Y10 0.00086 -0.00005 0.00066
Y11 -0.00076 0.00146 0.00337
Y12 0.00039 -0.00046 0.00108
Ag1 0.00121 0.00186 -0.00171
Ag2 -0.00044 0.00007 0.00024
Au1 -0.00039 0.00004 0.00136
Au2 -0.00175 0.00034 -0.00125

Br39 moved by 0.00168 0.00171 0.01481
K1 0.00116 0.00074 -0.00031
K2 -0.00005 -0.00072 -0.00014
Br1 0.00059 -0.00002 0.00031
Br2 -0.00048 -0.00218 -0.00062
Br3 -0.00056 0.00071 -0.00071
Br4 0.00060 0.00233 -0.00095
Br5 -0.00035 0.00108 -0.00062
Br6 0.00035 0.00004 -0.00041
Br7 -0.00002 0.00113 -0.00004
Br8 0.00110 0.00165 0.00697
Br9 0.00068 -0.00058 0.00106
Br10 0.00020 -0.00029 -0.00012
Br11 0.00095 0.00026 0.00120
Br12 -0.00025 0.00191 0.00554
Br13 0.00318 0.00156 -0.00123
Br14 0.00284 0.00041 -0.00199
Br15 0.00017 -0.00086 0.00117
Br16 0.00027 -0.00024 0.00055
Br17 -0.00052 0.00041 -0.00030
Br18 -0.00066 -0.00002 0.00024
Br19 -0.00007 0.00051 -0.00097
Br20 -0.00096 -0.00040 -0.00037
Br21 0.00016 0.00100 0.00000
Br22 -0.00077 0.00039 -0.00003
Br23 0.00007 -0.00030 -0.00016
Br24 0.00059 -0.00036 -0.00008
Br25 0.00067 -0.00003 0.00073
Br26 0.00073 -0.00037 0.00130
Br27 0.00040 -0.00020 0.00036
Br28 -0.00064 0.00076 -0.00011
Br29 0.00096 -0.00049 0.00049
Br30 0.00126 -0.00122 0.00012
Br31 -0.00103 0.00090 0.00062
Br32 -0.00027 -0.00006 0.00042
Br33 -0.00042 0.00050 -0.00077
Br34 -0.00097 0.00036 -0.00070
Br35 0.00045 -0.00703 0.00549
Br36 -0.00111 0.00298 0.00014
Br37 0.00028 -0.00014 0.00068
Br38 0.00055 -0.00016 0.00062
Br39 -0.03620 -0.00005 -0.07234
Br40 0.00199 0.00272 0.00145
Br41 -0.00029 -0.00031 0.00082
Br42 -0.00114 0.00096 0.00024
Y1 0.00021 -0.00184 -0.00377
Y2 0.00034 -0.00061 -0.00128
Y3 0.03071 0.00836 0.04778
Y4 -0.00194 -0.00016 0.00334
Y5 0.00024 0.00044 -0.00140
Y6 0.00020 -0.00096 0.00098
Y7 -0.00069 -0.00123 -0.00076
Y8 0.00057 -0.00065 0.00045
Y9 -0.00225 -0.01148 0.01128
Y10 0.00018 0.00072 -0.00010
Y11 0.00011 -0.00162 -0.00218
Y12 0.00171 -0.00031 -0.00113
Ag1 -0.00003 0.00160 -0.00079
Ag2 -0.00032 0.00019 -0.00054
Au1 -0.00063 0.00021 0.00127
Au2 -0.00183 0.00007 -0.00066

Br39 moved by -0.00168 -0.00171 -0.01481
K1 -0.00044 0.00001 0.00035
K2 -0.00035 -0.00071 0.00086
Br1 0.00048 0.00004 0.00094
Br2 0.00096 -0.00045 0.00105
Br3 -0.00121 0.00039 -0.00012
Br4 -0.00012 -0.00043 0.00013
Br5 -0.00041 0.00111 -0.00102
Br6 -0.00193 0.00066 0.00014
Br7 -0.00031 0.00045 -0.00180
Br8 -0.00150 -0.00148 -0.00709
Br9 0.00060 -0.00045 0.00042
Br10 0.00074 -0.00004 0.00087
Br11 0.00038 -0.00086 0.00028
Br12 0.00183 -0.00240 -0.00385
Br13 -0.00158 -0.00343 0.00168
Br14 -0.00352 0.00050 0.00178
Br15 0.00016 -0.00033 0.00070
Br16 0.00109 -0.00111 -0.00109
Br17 -0.00049 0.00058 -0.00027
Br18 -0.00002 0.00057 -0.00117
Br19 -0.00049 0.00017 -0.00014
Br20 -0.00098 -0.00037 0.00020
Br21 -0.00015 0.00005 -0.00035
Br22 -0.00065 0.00005 -0.00135
Br23 -0.00032 -0.00097 0.00077
Br24 0.00004 0.00003 0.00055
Br25 0.00029 -0.00040 -0.00025
Br26 0.00089 -0.00069 0.00000
Br27 0.00042 0.00028 -0.00011
Br28 -0.00054 0.00071 -0.00038
Br29 0.00084 -0.00037 0.00030
Br30 0.00122 -0.00132 0.00012
Br31 -0.00079 0.00095 -0.00007
Br32 -0.00069 0.00224 -0.00196
Br33 -0.00057 0.00055 -0.00128
Br34 -0.00079 0.00009 -0.00185
Br35 -0.00061 0.00801 -0.00582
Br36 0.00045 -0.00293 -0.00004
Br37 -0.00014 0.00020 0.00007
Br38 0.00037 -0.00045 -0.00108
Br39 0.03413 -0.00356 0.07194
Br40 -0.00057 -0.00362 -0.00080
Br41 0.00128 -0.00137 -0.00093
Br42 -0.00031 0.00075 -0.00048
Y1 -0.00177 0.00218 0.00365
Y2 0.00073 -0.00044 0.00047
Y3 -0.03005 -0.00632 -0.04646
Y4 0.00257 0.00069 -0.00302
Y5 0.00005 -0.00004 0.00055
Y6 0.00164 -0.00086 -0.00167
Y7 -0.00065 -0.00059 0.00211
Y8 0.00095 -0.00145 0.00092
Y9 0.00179 0.01216 -0.01266
Y10 0.00063 0.00030 0.00207
Y11 -0.00094 0.00216 0.00179
Y12 -0.00017 0.00034 0.00225
Ag1 0.00032 0.00151 -0.00147
Ag2 -0.00040 0.00017 0.00085
Au1 0.00025 -0.00026 0.00146
Au2 -0.00164 -0.00017 -0.00072

Br40 moved by 0.01500 0.00001 0.00001
K1 0.00060 0.00034 0.00012
K2 -0.00035 -0.00079 0.00020
Br1 0.00106 0.00052 0.00042
Br2 -0.00106 -0.00140 -0.00178
Br3 -0.00087 0.00057 -0.00047
Br4 -0.00096 0.00050 -0.00071
Br5 0.00122 0.00141 0.00013
Br6 0.00063 -0.00108 -0.00041
Br7 -0.00025 0.00077 -0.00091
Br8 -0.00021 0.00019 0.00002
Br9 0.00122 -0.00010 0.00092
Br10 0.00085 -0.00031 0.00036
Br11 0.00062 -0.00031 0.00070
Br12 0.00070 -0.00019 0.00087
Br13 0.00110 -0.00090 0.00011
Br14 -0.00008 0.00060 -0.00024
Br15 0.00028 -0.00049 0.00079
Br16 0.00062 -0.00069 -0.00006
Br17 -0.00041 0.00046 -0.00043
Br18 -0.00042 0.00032 -0.00040
Br19 -0.00022 0.00028 -0.00063
Br20 -0.00088 -0.00043 -0.00020
Br21 -0.00135 -0.00168 -0.00042
Br22 -0.00082 0.00021 -0.00076
Br23 -0.00001 -0.00100 0.00043
Br24 0.00051 -0.00022 0.00020
Br25 -0.00125 -0.00048 -0.00062
Br26 0.00066 -0.00059 0.00063
Br27 0.00041 -0.00001 0.00013
Br28 -0.00058 0.00069 -0.00025
Br29 0.00104 -0.00064 0.00052
Br30 0.00142 -0.00056 0.00057
Br31 -0.00061 -0.00027 0.00153
Br32 -0.00074 0.00097 -0.00075
Br33 -0.00050 0.00051 -0.00115
Br34 -0.00049 0.00025 -0.00158
Br35 0.00087 0.00122 0.00048
Br36 0.00742 -0.00205 0.00388
Br37 0.00014 0.00001 0.00033
Br38 0.00064 -0.00035 -0.00058
Br39 0.00084 0.00005 0.00206
Br40 -0.07956 0.02463 -0.00905
Br41 0.00328 0.00074 -0.00246
Br42 0.00437 0.00053 -0.00262
Y1 -0.00054 0.00006 -0.00015
Y2 -0.00128 0.00027 -0.00130
Y3 -0.00126 -0.00005 -0.00079
Y4 -0.00082 0.00093 0.00075
Y5 0.00153 0.00014 -0.00039
Y6 0.00026 -0.00113 -0.00025
Y7 -0.00055 -0.00084 0.00078
Y8 0.00062 -0.00092 0.00079
Y9 0.02385 0.00077 0.02685
Y10 0.00003 0.00052 0.00140
Y11 0.04303 -0.02050 -0.01785
Y12 -0.00186 -0.00170 0.00124
Ag1 0.00011 0.00119 -0.00062
Ag2 0.00003 0.00054 -0.00008
Au1 -0.00017 -0.00006 0.00123
Au2 -0.00186 -0.00045 -0.00057

Br40 moved by -0.01500 -0.00001 -0.00001
K1 0.00011 0.00042 -0.00010
K2 -0.00006 -0.00064 0.00052
Br1 -0.00001 -0.00052 0.00084
Br2 0.00152 -0.00126 0.00225
Br3 -0.00091 0.00055 -0.00036
Br4 0.00143 0.00134 -0.00011
Br5 -0.00203 0.00078 -0.00180
Br6 -0.00222 0.00181 0.00015
Br7 -0.00008 0.00080 -0.00093
Br8 -0.00020 -0.00004 -0.00024
Br9 0.00006 -0.00093 0.00056
Br10 0.00008 -0.00001 0.00039
Br11 0.00071 -0.00030 0.00078
Br12 0.00090 -0.00035 0.00073
Br13 0.00048 -0.00099 0.00035
Br14 -0.00062 0.00032 0.00006
Br15 0.00005 -0.00069 0.00108
Br16 0.00075 -0.00066 -0.00049
Br17 -0.00060 0.00053 -0.00012
Br18 -0.00027 0.00023 -0.00053
Br19 -0.00035 0.00040 -0.00048
Br20 -0.00105 -0.00034 0.00004
Br21 0.00135 0.00275 0.00008
Br22 -0.00061 0.00022 -0.00062
Br23 -0.00024 -0.00027 0.00019
Br24 0.00011 -0.00011 0.00027
Br25 0.00220 0.00006 0.00111
Br26 0.00097 -0.00047 0.00067
Br27 0.00041 0.00008 0.00012
Br28 -0.00060 0.00078 -0.00024
Br29 0.00077 -0.00022 0.00027
Br30 0.00106 -0.00200 -0.00035
Br31 -0.00120 0.00213 -0.00099
Br32 -0.00022 0.00117 -0.00076
Br33 -0.00050 0.00054 -0.00091
Br34 -0.00127 0.00020 -0.00097
Br35 -0.00109 -0.00012 -0.00094
Br36 -0.00788 0.00202 -0.00373
Br37 0.00000 0.00005 0.00042
Br38 0.00027 -0.00026 0.00011
Br39 -0.00069 -0.00310 0.00001
Br40 0.07902 -0.02427 0.01019
Br41 -0.00228 -0.00238 0.00235
Br42 -0.00577 0.00118 0.00237
Y1 -0.00104 0.00030 0.00006
Y2 0.00236 -0.00135 0.00051
Y3 -0.00026 0.00147 -0.00037
Y4 0.00148 -0.00039 -0.00044
Y5 -0.00125 0.00028 -0.00046
Y6 0.00159 -0.00067 -0.00045
Y7 -0.00079 -0.00098 0.00057
Y8 0.00090 -0.00118 0.00057
Y9 -0.02420 0.00004 -0.02725
Y10 0.00079 0.00049 0.00056
Y11 -0.04209 0.01975 0.01614
Y12 0.00344 0.00171 -0.00011
Ag1 0.00018 0.00194 -0.00165
Ag2 -0.00076 -0.00018 0.00040
Au1 -0.00021 0.00003 0.00150
Au2 -0.00162 0.00035 -0.00081

Br40 moved by 0.00371 0.01453 -0.00002
K1 0.00036 0.00042 -0.00032
K2 -0.00020 -0.00070 0.00029
Br1 0.00053 -0.00008 0.00050
Br2 -0.00043 -0.00126 0.00180
Br3 -0.00087 0.00058 -0.00059
Br4 -0.00060 0.00003 -0.00210
Br5 -0.00037 0.00104 -0.00086
Br6 -0.00177 0.00177 -0.00007
Br7 -0.00011 0.00090 -0.00079
Br8 -0.00011 0.00032 0.00044
Br9 0.00064 -0.00056 0.00070
Br10 0.00029 -0.00006 0.00019
Br11 0.00075 -0.00017 0.00088
Br12 0.00075 -0.00008 0.00115
Br13 0.00107 -0.00056 0.00015
Br14 -0.00006 0.00058 -0.00020
Br15 0.00009 -0.00067 0.00112
Br16 0.00065 -0.00059 -0.00017
Br17 -0.00053 0.00045 -0.00010
Br18 -0.00035 0.00023 -0.00031
Br19 -0.00023 0.00046 -0.00061
Br20 -0.00100 -0.00037 -0.00006
Br21 -0.00126 0.00550 0.00151
Br22 -0.00073 0.00048 -0.00022
Br23 -0.00011 -0.00046 0.00014
Br24 0.00034 -0.00016 0.00029
Br25 0.00037 0.00075 0.00230
Br26 0.00091 -0.00034 0.00101
Br27 0.00033 0.00000 0.00026
Br28 -0.00068 0.00076 -0.00014
Br29 0.00095 -0.00032 0.00033
Br30 0.00182 -0.00069 0.00038
Br31 -0.00136 0.00176 -0.00103
Br32 -0.00035 0.00134 -0.00076
Br33 -0.00050 0.00048 -0.00087
Br34 -0.00081 0.00016 -0.00119
Br35 0.00071 0.00114 0.00055
Br36 -0.00033 -0.00206 -0.00109
Br37 0.00009 -0.00006 0.00051
Br38 0.00045 -0.00036 -0.00013
Br39 0.00297 0.00104 0.00389
Br40 0.00492 -0.02089 -0.01550
Br41 0.00222 -0.00170 -0.00122
Br42 -0.00274 0.00129 0.00094
Y1 -0.00074 -0.00011 -0.00061
Y2 0.00064 -0.00049 -0.00004
Y3 -0.00199 -0.00015 -0.00206
Y4 0.00042 -0.00028 0.00049
Y5 -0.00142 -0.00120 -0.00178
Y6 0.00086 -0.00093 -0.00009
Y7 -0.00069 -0.00118 0.00004
Y8 0.00085 -0.00096 0.00037
Y9 0.00409 0.00470 0.00699
Y10 0.00049 0.00065 0.00050
Y11 -0.00630 0.00786 0.00485
Y12 0.00051 0.00122 0.00052
Ag1 0.00011 0.00200 -0.00111
Ag2 -0.00041 0.00006 0.00011
Au1 -0.00018 -0.00011 0.00142
Au2 -0.00193 -0.00039 -0.00053

Br40 moved by -0.00371 -0.01453 0.00002
K1 0.00035 0.00034 0.00034
K2 -0.00021 -0.00073 0.00043
Br1 0.00053 0.00009 0.00075
Br2 0.00088 -0.00141 -0.00134
Br3 -0.00091 0.00054 -0.00024
Br4 0.00107 0.00178 0.00134
Br5 -0.00039 0.00115 -0.00078
Br6 0.00017 -0.00103 -0.00019
Br7 -0.00022 0.00067 -0.00104
Br8 -0.00030 -0.00017 -0.00065
Br9 0.00064 -0.00047 0.00078
Br10 0.00065 -0.00027 0.00056
Br11 0.00058 -0.00044 0.00060
Br12 0.00085 -0.00045 0.00045
Br13 0.00052 -0.00133 0.00031
Br14 -0.00063 0.00034 0.00003
Br15 0.00023 -0.00051 0.00075
Br16 0.00071 -0.00076 -0.00037
Br17 -0.00048 0.00054 -0.00045
Br18 -0.00033 0.00033 -0.00061
Br19 -0.00034 0.00021 -0.00050
Br20 -0.00094 -0.00040 -0.00011
Br21 0.00133 -0.00458 -0.00190
Br22 -0.00070 -0.00005 -0.00115
Br23 -0.00014 -0.00081 0.00047
Br24 0.00029 -0.00017 0.00018
Br25 0.00060 -0.00117 -0.00183
Br26 0.00071 -0.00072 0.00029
Br27 0.00050 0.00007 0.00000
Br28 -0.00050 0.00071 -0.00035
Br29 0.00086 -0.00054 0.00046
Br30 0.00066 -0.00186 -0.00016
Br31 -0.00048 0.00011 0.00154
Br32 -0.00061 0.00080 -0.00074
Br33 -0.00050 0.00058 -0.00118
Br34 -0.00095 0.00029 -0.00135
Br35 -0.00092 -0.00004 -0.00100
Br36 -0.00037 0.00211 0.00113
Br37 0.00005 0.00012 0.00024
Br38 0.00046 -0.00025 -0.00033
Br39 -0.00273 -0.00403 -0.00174
Br40 -0.00326 0.01999 0.01629
Br41 -0.00122 0.00004 0.00112
Br42 0.00126 0.00041 -0.00116
Y1 -0.00084 0.00046 0.00050
Y2 0.00043 -0.00057 -0.00077
Y3 0.00044 0.00156 0.00087
Y4 0.00022 0.00082 -0.00016
Y5 0.00172 0.00161 0.00094
Y6 0.00099 -0.00089 -0.00060
Y7 -0.00064 -0.00063 0.00131
Y8 0.00067 -0.00114 0.00099
Y9 -0.00467 -0.00405 -0.00836
Y10 0.00034 0.00037 0.00146
Y11 0.00540 -0.00715 -0.00520
Y12 0.00106 -0.00118 0.00060
Ag1 0.00019 0.00112 -0.00116
Ag2 -0.00031 0.00030 0.00020
Au1 -0.00021 0.00007 0.00131
Au2 -0.00154 0.00030 -0.00084

Br40 moved by 0.00168 0.00171 0.01481
K1 0.00045 0.00013 -0.00131
K2 -0.00024 -0.00073 -0.00025
Br1 0.00004 -0.00061 0.00030
Br2 -0.00228 0.00057 0.00486
Br3 -0.00079 0.00055 -0.00098
Br4 -0.00047 -0.00330 0.00300
Br5 -0.00037 0.00079 -0.00091
Br6 -0.00098 0.00043 -0.00096
Br7 -0.00008 0.00078 -0.00035
Br8 -0.00009 0.00066 0.00090
Br9 0.00027 -0.00093 0.00079
Br10 0.00043 -0.00033 -0.00042
Br11 0.00083 -0.00026 0.00139
Br12 0.00078 0.00021 0.00156
Br13 0.00143 -0.00039 -0.00011
Br14 0.00024 0.00087 -0.00047
Br15 -0.00006 -0.00068 0.00164
Br16 0.00054 -0.00056 0.00035
Br17 -0.00094 0.00073 0.00079
Br18 -0.00042 0.00014 0.00017
Br19 -0.00031 0.00041 -0.00086
Br20 -0.00109 -0.00040 0.00012
Br21 -0.00003 0.00382 -0.00064
Br22 -0.00078 0.00078 0.00012
Br23 -0.00016 -0.00056 -0.00016
Br24 0.00057 -0.00022 0.00049
Br25 0.00043 0.00390 0.00492
Br26 0.00092 -0.00011 0.00137
Br27 0.00015 -0.00018 0.00060
Br28 -0.00083 0.00060 0.00014
Br29 0.00098 -0.00049 0.00023
Br30 0.00176 -0.00050 0.00005
Br31 0.00007 -0.00118 0.00235
Br32 -0.00030 0.00147 -0.00084
Br33 -0.00043 0.00050 -0.00039
Br34 -0.00120 0.00043 -0.00025
Br35 0.00492 0.00361 0.00436
Br36 0.00365 -0.00247 -0.00454
Br37 0.00027 -0.00015 0.00106
Br38 0.00026 -0.00002 0.00086
Br39 0.00264 0.00190 0.00199
Br40 -0.01592 -0.01474 -0.07542
Br41 -0.00294 -0.00212 0.00192
Br42 -0.00516 0.00141 0.00240
Y1 -0.00044 -0.00011 -0.00205
Y2 0.00008 0.00040 0.00129
Y3 -0.00262 -0.00235 -0.00150
Y4 -0.00011 -0.00026 0.00190
Y5 -0.00147 -0.00325 -0.00073
Y6 0.00075 -0.00015 0.00045
Y7 -0.00061 -0.00108 -0.00137
Y8 0.00088 -0.00072 -0.00086
Y9 0.02124 0.00379 0.04431
Y10 0.00103 0.00001 -0.00152
Y11 -0.00693 0.00683 0.01245
Y12 0.00302 0.00089 -0.00131
Ag1 0.00147 0.00215 -0.00206
Ag2 -0.00017 0.00055 -0.00032
Au1 -0.00018 -0.00003 0.00148
Au2 -0.00168 -0.00041 -0.00002

Br40 moved by -0.00168 -0.00171 -0.01481
K1 0.00027 0.00063 0.00132
K2 -0.00016 -0.00071 0.00096
Br1 0.00102 0.00062 0.00094
Br2 0.00267 -0.00318 -0.00430
Br3 -0.00099 0.00057 0.00015
Br4 0.00092 0.00505 -0.00373
Br5 -0.00039 0.00140 -0.00073
Br6 -0.00058 0.00025 0.00068
Br7 -0.00024 0.00079 -0.00148
Br8 -0.00032 -0.00050 -0.00111
Br9 0.00101 -0.00011 0.00069
Br10 0.00051 -0.00001 0.00116
Br11 0.00050 -0.00035 0.00010
Br12 0.00081 -0.00074 0.00005
Br13 0.00017 -0.00149 0.00057
Br14 -0.00092 0.00006 0.00029
Br15 0.00038 -0.00050 0.00023
Br16 0.00082 -0.00078 -0.00090
Br17 -0.00008 0.00026 -0.00134
Br18 -0.00026 0.00041 -0.00109
Br19 -0.00026 0.00027 -0.00025
Br20 -0.00085 -0.00037 -0.00029
Br21 0.00003 -0.00273 0.00032
Br22 -0.00064 -0.00035 -0.00149
Br23 -0.00009 -0.00072 0.00076
Br24 0.00006 -0.00011 -0.00002
Br25 0.00056 -0.00443 -0.00457
Br26 0.00070 -0.00095 -0.00006
Br27 0.00068 0.00025 -0.00035
Br28 -0.00035 0.00086 -0.00062
Br29 0.00083 -0.00037 0.00057
Br30 0.00072 -0.00204 0.00018
Br31 -0.00192 0.00309 -0.00186
Br32 -0.00066 0.00066 -0.00066
Br33 -0.00057 0.00056 -0.00166
Br34 -0.00057 0.00002 -0.00228
Br35 -0.00503 -0.00244 -0.00470
Br36 -0.00432 0.00250 0.00454
Br37 -0.00013 0.00021 -0.00030
Br38 0.00065 -0.00058 -0.00131
Br39 -0.00245 -0.00491 0.00008
Br40 0.01517 0.01383 0.07325
Br41 0.00392 0.00047 -0.00199
Br42 0.00369 0.00030 -0.00264
Y1 -0.00113 0.00046 0.00194
Y2 0.00098 -0.00144 -0.00210
Y3 0.00106 0.00370 0.00034
Y4 0.00074 0.00081 -0.00154
Y5 0.00176 0.00367 -0.00016
Y6 0.00110 -0.00167 -0.00112
Y7 -0.00073 -0.00072 0.00270
Y8 0.00064 -0.00137 0.00221
Y9 -0.01995 -0.00280 -0.04262
Y10 -0.00020 0.00100 0.00346
Y11 0.00657 -0.00651 -0.01289
Y12 -0.00145 -0.00087 0.00240
Ag1 -0.00115 0.00098 -0.00020
Ag2 -0.00055 -0.00019 0.00063
Au1 -0.00020 -0.00001 0.00125
Au2 -0.00179 0.00031 -0.00135

Br41 moved by 0.01500 0.00001 0.00001
K1 0.00013 0.00038 0.00036
K2 -0.00090 -0.00111 0.00065
Br1 0.00060 0.00004 0.00052
Br2 0.00060 -0.00151 -0.00029
Br3 -0.00079 0.00051 -0.00045
Br4 0.00043 0.00119 -0.00090
Br5 0.00448 0.00256 0.00143
Br6 -0.00047 0.00060 0.00037
Br7 -0.00024 0.00071 -0.00073
Br8 -0.00038 0.00005 -0.00046
Br9 0.00579 0.00324 -0.00080
Br10 0.00035 0.00017 0.00080
Br11 0.00066 -0.00030 0.00075
Br12 0.00080 -0.00035 0.00057
Br13 0.00065 -0.00090 0.00023
Br14 -0.00054 0.00050 -0.00005
Br15 0.00034 -0.00035 0.00040
Br16 0.00083 -0.00063 -0.00030
Br17 -0.00012 0.00006 -0.00100
Br18 -0.00027 0.00034 -0.00056
Br19 -0.00028 0.00039 -0.00060
Br20 -0.00095 -0.00048 -0.00030
Br21 0.00208 0.00418 -0.00044
Br22 -0.00110 0.00067 -0.00024
Br23 -0.00011 -0.00053 0.00024
Br24 0.00022 -0.00022 -0.00007
Br25 0.00320 0.00401 0.00159
Br26 0.00105 -0.00022 0.00121
Br27 0.00026 0.00003 0.00019
Br28 -0.00079 0.00088 -0.00026
Br29 0.00141 -0.00018 0.00045
Br30 0.00164 -0.00136 0.00003
Br31 0.00186 0.00038 0.00019
Br32 0.00000 0.00075 -0.00067
Br33 -0.00076 0.00009 -0.00135
Br34 0.00408 -0.00237 -0.00632
Br35 -0.00034 0.00041 -0.00067
Br36 -0.00160 -0.00017 -0.00125
Br37 -0.00019 -0.00027 -0.00015
Br38 -0.00007 -0.00149 -0.00386
Br39 -0.00026 -0.00179 0.00031
Br40 0.00348 0.00062 -0.00355
Br41 -0.06312 0.01186 0.02686
Br42 -0.00338 -0.00465 0.00162
Y1 -0.00075 0.00011 0.00013
Y2 -0.00246 -0.00299 -0.00160
Y3 -0.00003 0.00098 0.00038
Y4 0.00043 0.00001 -0.00007
Y5 -0.00150 -0.00192 -0.00138
Y6 0.00082 -0.00096 0.00008
Y7 -0.00032 -0.00113 0.00030
Y8 0.00115 -0.00076 0.00138
Y9 0.00010 0.00060 0.00226
Y10 0.00046 0.00195 0.00399
Y11 0.00689 0.00331 -0.00394
Y12 0.04007 -0.01714 -0.01447
Ag1 -0.00008 0.00155 -0.00070
Ag2 -0.00061 0.00045 -0.00024
Au1 -0.00071 0.00022 0.00124
Au2 -0.00172 0.00003 -0.00085

Br41 moved by -0.01500 -0.00001 -0.00001
K1 0.00058 0.00038 -0.00034
K2 0.00049 -0.00033 0.00007
Br1 0.00046 -0.00002 0.00072
Br2 -0.00016 -0.00114 0.00074
Br3 -0.00099 0.00060 -0.00038
Br4 0.00004 0.00063 0.00012
Br5 -0.00513 -0.00037 -0.00303
Br6 -0.00110 0.00010 -0.00064
Br7 -0.00008 0.00085 -0.00110
Br8 -0.00003 0.00010 0.00025
Br9 -0.00442 -0.00420 0.00223
Br10 0.00058 -0.00050 -0.00005
Br11 0.00067 -0.00031 0.00073
Br12 0.00080 -0.00019 0.00104
Br13 0.00094 -0.00099 0.00023
Br14 -0.00015 0.00043 -0.00013
Br15 -0.00001 -0.00083 0.00147
Br16 0.00053 -0.00072 -0.00025
Br17 -0.00090 0.00093 0.00045
Br18 -0.00041 0.00021 -0.00036
Br19 -0.00029 0.00029 -0.00051
Br20 -0.00099 -0.00029 0.00013
Br21 -0.00207 -0.00308 0.00008
Br22 -0.00033 -0.00024 -0.00113
Br23 -0.00015 -0.00074 0.00037
Br24 0.00041 -0.00011 0.00054
Br25 -0.00226 -0.00448 -0.00110
Br26 0.00057 -0.00084 0.00009
Br27 0.00057 0.00005 0.00006
Br28 -0.00039 0.00058 -0.00022
Br29 0.00040 -0.00067 0.00034
Br30 0.00086 -0.00117 0.00020
Br31 -0.00376 0.00150 0.00034
Br32 -0.00096 0.00139 -0.00083
Br33 -0.00024 0.00097 -0.00070
Br34 -0.00577 0.00280 0.00371
Br35 0.00015 0.00070 0.00024
Br36 0.00095 0.00022 0.00126
Br37 0.00032 0.00033 0.00089
Br38 0.00095 0.00089 0.00340
Br39 0.00043 -0.00126 0.00176
Br40 -0.00208 -0.00150 0.00427
Br41 0.06178 -0.01218 -0.02570
Br42 0.00189 0.00634 -0.00185
Y1 -0.00084 0.00025 -0.00024
Y2 0.00353 0.00191 0.00078
Y3 -0.00151 0.00041 -0.00154
Y4 0.00022 0.00053 0.00040
Y5 0.00178 0.00233 0.00052
Y6 0.00103 -0.00086 -0.00076
Y7 -0.00102 -0.00068 0.00104
Y8 0.00038 -0.00134 -0.00002
Y9 -0.00058 0.00014 -0.00349
Y10 0.00039 -0.00093 -0.00202
Y11 -0.00768 -0.00294 0.00363
Y12 -0.03626 0.01598 0.01435
Ag1 0.00038 0.00157 -0.00157
Ag2 -0.00012 -0.00009 0.00055
Au1 0.00032 -0.00026 0.00148
Au2 -0.00175 -0.00012 -0.00052

Br41 moved by 0.00371 0.01453 -0.00002
K1 0.00036 0.00050 0.00018
K2 -0.00045 -0.00055 0.00078
Br1 0.00052 0.00008 0.00053
Br2 0.00044 -0.00162 -0.00008
Br3 -0.00087 0.00062 -0.00045
Br4 0.00044 0.00094 -0.00072
Br5 0.00104 0.00060 -0.00033
Br6 -0.00055 0.00052 0.00037
Br7 -0.00025 0.00204 -0.00224
Br8 -0.00019 -0.00002 -0.00034
Br9 0.00563 0.00084 -0.00075
Br10 0.00062 0.00018 0.00101
Br11 0.00068 -0.00002 0.00051
Br12 0.00075 -0.00033 0.00057
Br13 0.00075 -0.00076 0.00025
Br14 -0.00035 0.00046 -0.00004
Br15 0.00013 -0.00073 0.00082
Br16 0.00064 -0.00056 -0.00040
Br17 -0.00040 0.00035 -0.00043
Br18 -0.00041 0.00016 -0.00066
Br19 -0.00019 0.00051 -0.00054
Br20 -0.00098 -0.00036 -0.00024
Br21 0.00327 0.00707 -0.00051
Br22 -0.00084 0.00073 -0.00008
Br23 -0.00007 -0.00030 0.00014
Br24 0.00025 -0.00016 0.00003
Br25 0.00397 0.00367 0.00216
Br26 0.00097 0.00005 0.00124
Br27 0.00045 0.00027 0.00006
Br28 -0.00055 0.00105 -0.00035
Br29 0.00106 0.00001 0.00039
Br30 0.00147 -0.00090 -0.00004
Br31 -0.00097 0.00116 0.00044
Br32 -0.00086 0.00457 -0.00059
Br33 -0.00048 0.00039 -0.00095
Br34 -0.00037 0.00016 -0.00162
Br35 -0.00024 0.00020 -0.00048
Br36 -0.00091 -0.00027 -0.00362
Br37 0.00004 -0.00005 0.00026
Br38 0.00019 -0.00095 0.00000
Br39 0.00002 -0.00189 0.00142
Br40 0.00293 -0.00140 -0.00194
Br41 -0.00284 -0.07666 0.01550
Br42 -0.00651 0.00643 0.00128
Y1 -0.00037 0.00035 0.00104
Y2 -0.00109 -0.00177 -0.00238
Y3 -0.00085 0.00085 -0.00057
Y4 0.00007 -0.00047 -0.00052
Y5 -0.00219 -0.00336 -0.00190
Y6 0.00105 -0.00113 0.00011
Y7 -0.00095 -0.00252 0.00037
Y8 0.00074 -0.00125 0.00097
Y9 -0.00064 0.00187 0.00105
Y10 0.00017 0.00109 0.00130
Y11 0.01000 0.04412 -0.01584
Y12 -0.01187 0.01543 0.00561
Ag1 0.00002 0.00162 -0.00093
Ag2 0.00016 -0.00056 0.00037
Au1 0.00013 -0.00002 0.00138
Au2 -0.00172 -0.00027 -0.00057

Br41 moved by -0.00371 -0.01453 0.00002
K1 0.00036 0.00025 -0.00016
K2 0.00005 -0.00087 -0.00007
Br1 0.00054 -0.00007 0.00072
Br2 -0.00001 -0.00104 0.00054
Br3 -0.00091 0.00050 -0.00038
Br4 0.00002 0.00088 -0.00005
Br5 -0.00184 0.00155 -0.00133
Br6 -0.00102 0.00017 -0.00064
Br7 -0.00008 -0.00045 0.00037
Br8 -0.00022 0.00017 0.00014
Br9 -0.00426 -0.00187 0.00219
Br10 0.00033 -0.00051 -0.00025
Br11 0.00065 -0.00059 0.00097
Br12 0.00085 -0.00021 0.00104
Br13 0.00084 -0.00113 0.00022
Br14 -0.00034 0.00046 -0.00013
Br15 0.00019 -0.00045 0.00106
Br16 0.00072 -0.00078 -0.00015
Br17 -0.00062 0.00064 -0.00011
Br18 -0.00027 0.00039 -0.00026
Br19 -0.00038 0.00016 -0.00057
Br20 -0.00095 -0.00041 0.00008
Br21 -0.00331 -0.00612 0.00015
Br22 -0.00058 -0.00030 -0.00130
Br23 -0.00018 -0.00098 0.00047
Br24 0.00037 -0.00017 0.00044
Br25 -0.00308 -0.00416 -0.00172
Br26 0.00065 -0.00111 0.00005
Br27 0.00038 -0.00020 0.00020
Br28 -0.00062 0.00041 -0.00014
Br29 0.00074 -0.00088 0.00041
Br30 0.00101 -0.00163 0.00028
Br31 -0.00085 0.00069 0.00010
Br32 -0.00014 -0.00232 -0.00090
Br33 -0.00051 0.00067 -0.00109
Br34 -0.00145 0.00032 -0.00087
Br35 0.00006 0.00092 0.00006
Br36 0.00027 0.00032 0.00369
Br37 0.00010 0.00011 0.00050
Br38 0.00070 0.00037 -0.00040
Br39 0.00015 -0.00115 0.00067
Br40 -0.00149 0.00058 0.00260
Br41 0.00482 0.07763 -0.01705
Br42 0.00519 -0.00484 -0.00154
Y1 -0.00121 0.00002 -0.00114
Y2 0.00216 0.00075 0.00157
Y3 -0.00070 0.00054 -0.00061
Y4 0.00056 0.00102 0.00084
Y5 0.00251 0.00377 0.00109
Y6 0.00080 -0.00069 -0.00081
Y7 -0.00039 0.00069 0.00098
Y8 0.00078 -0.00085 0.00039
Y9 0.00019 -0.00114 -0.00230
Y10 0.00067 -0.00011 0.00061
Y11 -0.01182 -0.04636 0.01691
Y12 0.01345 -0.01521 -0.00448
Ag1 0.00029 0.00150 -0.00135
Ag2 -0.00087 0.00093 -0.00005
Au1 -0.00051 -0.00002 0.00135
Au2 -0.00175 0.00017 -0.00080

Br41 moved by 0.00168 0.00171 0.01481
K1 0.00048 0.00035 -0.00033
K2 0.00007 -0.00051 0.00028
Br1 0.00051 -0.00010 0.00076
Br2 -0.00016 -0.00114 0.00067
Br3 -0.00092 0.00057 -0.00043
Br4 -0.00013 0.00066 0.00009
Br5 0.00038 0.00074 -0.00218
Br6 -0.00088 0.00029 -0.00039
Br7 -0.00010 -0.00009 0.00010
Br8 -0.00009 0.00016 0.00033
Br9 -0.00153 -0.00197 0.00061
Br10 0.00058 -0.00031 0.00017
Br11 0.00070 -0.00038 0.00090
Br12 0.00079 -0.00016 0.00116
Br13 0.00083 -0.00097 0.00029
Br14 -0.00032 0.00051 -0.00006
Br15 -0.00012 -0.00082 0.00133
Br16 0.00067 -0.00071 -0.00025
Br17 -0.00098 0.00093 0.00038
Br18 -0.00042 0.00013 -0.00044
Br19 -0.00024 0.00032 -0.00044
Br20 -0.00099 -0.00030 0.00019
Br21 -0.00128 -0.00199 0.00012
Br22 -0.00064 0.00009 -0.00094
Br23 -0.00008 -0.00073 0.00041
Br24 0.00043 -0.00010 0.00064
Br25 0.00114 0.00139 -0.00083
Br26 0.00079 -0.00055 0.00040
Br27 0.00039 0.00004 0.00019
Br28 -0.00057 0.00067 -0.00017
Br29 0.00077 -0.00045 0.00030
Br30 0.00121 -0.00125 0.00002
Br31 -0.00076 0.00091 0.00011
Br32 -0.00067 0.00169 -0.00086
Br33 -0.00035 0.00093 -0.00081
Br34 -0.00242 0.00110 0.00061
Br35 0.00007 0.00076 0.00020
Br36 -0.00071 -0.00224 0.00421
Br37 0.00022 0.00034 0.00086
Br38 -0.00242 0.00234 0.00517
Br39 0.00028 -0.00114 0.00184
Br40 -0.00116 -0.00104 0.00203
Br41 0.02074 0.00097 -0.02532
Br42 0.00002 0.00224 -0.00276
Y1 -0.00099 0.00036 -0.00073
Y2 0.00114 -0.00055 0.00102
Y3 -0.00116 0.00030 -0.00164
Y4 0.00023 0.00034 0.00009
Y5 0.00062 0.00005 0.00110
Y6 0.00082 -0.00071 -0.00082
Y7 -0.00063 -0.00062 0.00070
Y8 0.00058 -0.00141 -0.00013
Y9 0.00094 -0.00041 -0.00290
Y10 0.00177 -0.00106 -0.00108
Y11 -0.00289 -0.00525 0.00677
Y12 -0.01160 0.00612 0.00984
Ag1 0.00033 0.00153 -0.00157
Ag2 -0.00052 0.00026 0.00038
Au1 -0.00006 -0.00005 0.00143
Au2 -0.00170 -0.00007 -0.00059

Br41 moved by -0.00168 -0.00171 -0.01481
K1 0.00024 0.00041 0.00036
K2 -0.00047 -0.00092 0.00043
Br1 0.00055 0.00011 0.00048
Br2 0.00060 -0.00151 -0.00021
Br3 -0.00086 0.00055 -0.00040
Br4 0.00059 0.00116 -0.00087
Br5 -0.00112 0.00144 0.00054
Br6 -0.00069 0.00040 0.00012
Br7 -0.00022 0.00169 -0.00198
Br8 -0.00033 -0.00001 -0.00054
Br9 0.00281 0.00094 0.00088
Br10 0.00036 -0.00001 0.00058
Br11 0.00063 -0.00023 0.00058
Br12 0.00080 -0.00037 0.00044
Br13 0.00076 -0.00092 0.00017
Br14 -0.00037 0.00042 -0.00012
Br15 0.00045 -0.00037 0.00054
Br16 0.00069 -0.00063 -0.00029
Br17 -0.00004 0.00005 -0.00094
Br18 -0.00026 0.00042 -0.00048
Br19 -0.00032 0.00036 -0.00066
Br20 -0.00095 -0.00047 -0.00036
Br21 0.00130 0.00307 -0.00047
Br22 -0.00079 0.00034 -0.00043
Br23 -0.00017 -0.00055 0.00020
Br24 0.00020 -0.00023 -0.00016
Br25 -0.00020 -0.00182 0.00131
Br26 0.00083 -0.00050 0.00091
Br27 0.00043 0.00003 0.00006
Br28 -0.00060 0.00079 -0.00031
Br29 0.00104 -0.00040 0.00050
Br30 0.00128 -0.00128 0.00022
Br31 -0.00107 0.00094 0.00043
Br32 -0.00029 0.00045 -0.00065
Br33 -0.00065 0.00012 -0.00124
Br34 0.00063 -0.00063 -0.00313
Br35 -0.00025 0.00036 -0.00062
Br36 0.00005 0.00220 -0.00408
Br37 -0.00008 -0.00028 -0.00011
Br38 0.00341 -0.00302 -0.00576
Br39 -0.00011 -0.00189 0.00027
Br40 0.00260 0.00019 -0.00137
Br41 -0.01992 -0.00264 0.02529
Br42 -0.00148 -0.00049 0.00252
Y1 -0.00058 0.00000 0.00063
Y2 -0.00007 -0.00051 -0.00182
Y3 -0.00039 0.00109 0.00046
Y4 0.00041 0.00020 0.00025
Y5 -0.00034 0.00034 -0.00195
Y6 0.00103 -0.00110 0.00014
Y7 -0.00070 -0.00119 0.00064
Y8 0.00095 -0.00068 0.00149
Y9 -0.00138 0.00113 0.00166
Y10 -0.00097 0.00208 0.00302
Y11 0.00205 0.00585 -0.00726
Y12 0.01333 -0.00610 -0.00862
Ag1 -0.00002 0.00159 -0.00069
Ag2 -0.00020 0.00010 -0.00007
Au1 -0.00032 0.00001 0.00130
Au2 -0.00178 -0.00002 -0.00078

Br42 moved by 0.01500 0.00001 0.00001
K1 0.00019 0.00042 0.00035
K2 -0.00066 -0.00107 0.00066
Br1 0.00058 0.00010 0.00054
Br2 0.00065 -0.00162 -0.00046
Br3 -0.00087 0.00052 -0.00034
Br4 0.00051 0.00118 -0.00091
Br5 0.00246 0.00515 0.00078
Br6 -0.00046 0.00058 0.00042
Br7 -0.00019 0.00089 -0.00092
Br8 -0.00032 0.00002 -0.00043
Br9 0.00259 0.00325 0.00070
Br10 0.00021 0.00025 0.00085
Br11 0.00068 -0.00026 0.00071
Br12 0.00081 -0.00036 0.00059
Br13 0.00067 -0.00088 0.00024
Br14 -0.00049 0.00045 -0.00004
Br15 0.00027 -0.00036 0.00043
Br16 0.00083 -0.00066 -0.00035
Br17 -0.00016 0.00021 -0.00084
Br18 -0.00026 0.00031 -0.00055
Br19 -0.00029 0.00038 -0.00058
Br20 -0.00095 -0.00047 -0.00033
Br21 0.00352 0.00340 -0.00088
Br22 -0.00061 0.00078 -0.00020
Br23 -0.00011 -0.00061 0.00028
Br24 0.00017 -0.00022 -0.00013
Br25 0.00592 0.00112 0.00227
Br26 0.00105 -0.00024 0.00110
Br27 0.00022 0.00008 0.00016
Br28 -0.00077 0.00083 -0.00027
Br29 0.00142 -0.00072 0.00044
Br30 0.00534 -0.00236 0.00037
Br31 -0.00028 0.00084 0.00020
Br32 -0.00007 0.00132 -0.00070
Br33 -0.00079 0.00021 -0.00193
Br34 0.00133 0.00101 -0.00421
Br35 -0.00035 0.00023 -0.00072
Br36 -0.00093 -0.00110 -0.00339
Br37 -0.00014 -0.00011 -0.00009
Br38 -0.00062 -0.00057 -0.00177
Br39 -0.00020 -0.00196 0.00070
Br40 0.00576 -0.00377 -0.00432
Br41 -0.00212 -0.00618 0.00163
Br42 -0.05652 0.00809 0.02329
Y1 -0.00083 0.00013 0.00031
Y2 -0.00118 -0.00256 -0.00145
Y3 -0.00031 0.00105 0.00008
Y4 0.00048 0.00000 -0.00011
Y5 -0.00283 -0.00225 -0.00127
Y6 0.00099 -0.00104 -0.00003
Y7 -0.00050 -0.00124 0.00032
Y8 0.00137 -0.00079 0.00170
Y9 -0.00022 0.00125 0.00255
Y10 0.00043 0.00108 0.00364
Y11 0.02928 -0.01220 -0.01270
Y12 0.00932 0.00634 -0.00482
Ag1 -0.00013 0.00153 -0.00074
Ag2 -0.00050 0.00013 0.00007
Au1 -0.00064 0.00025 0.00121
Au2 -0.00173 0.00020 -0.00111

Br42 moved by -0.01500 -0.00001 -0.00001
K1 0.00053 0.00033 -0.00033
K2 0.00026 -0.00037 0.00006
Br1 0.00048 -0.00009 0.00071
Br2 -0.00022 -0.00103 0.00092
Br3 -0.00091 0.00060 -0.00048
Br4 -0.00005 0.00063 0.00013
Br5 -0.00320 -0.00292 -0.00242
Br6 -0.00111 0.00011 -0.00070
Br7 -0.00013 0.00068 -0.00091
Br8 -0.00009 0.00013 0.00022
Br9 -0.00132 -0.00432 0.00078
Br10 0.00073 -0.00058 -0.00011
Br11 0.00066 -0.00035 0.00077
Br12 0.00079 -0.00018 0.00102
Br13 0.00092 -0.00101 0.00022
Br14 -0.00020 0.00047 -0.00014
Br15 0.00005 -0.00083 0.00144
Br16 0.00053 -0.00069 -0.00019
Br17 -0.00086 0.00078 0.00029
Br18 -0.00042 0.00025 -0.00038
Br19 -0.00028 0.00030 -0.00052
Br20 -0.00099 -0.00030 0.00017
Br21 -0.00357 -0.00239 0.00055
Br22 -0.00081 -0.00036 -0.00118
Br23 -0.00014 -0.00066 0.00033
Br24 0.00046 -0.00012 0.00060
Br25 -0.00510 -0.00155 -0.00183
Br26 0.00058 -0.00082 0.00020
Br27 0.00061 -0.00001 0.00009
Br28 -0.00041 0.00063 -0.00022
Br29 0.00038 -0.00015 0.00036
Br30 -0.00270 -0.00020 -0.00011
Br31 -0.00155 0.00101 0.00034
Br32 -0.00090 0.00081 -0.00080
Br33 -0.00021 0.00085 -0.00011
Br34 -0.00307 -0.00052 0.00162
Br35 0.00017 0.00089 0.00031
Br36 0.00031 0.00113 0.00344
Br37 0.00028 0.00017 0.00084
Br38 0.00152 -0.00006 0.00136
Br39 0.00037 -0.00108 0.00138
Br40 -0.00438 0.00297 0.00502
Br41 0.00315 0.00453 -0.00172
Br42 0.05701 -0.00756 -0.02468
Y1 -0.00076 0.00022 -0.00042
Y2 0.00227 0.00151 0.00066
Y3 -0.00123 0.00035 -0.00127
Y4 0.00016 0.00054 0.00044
Y5 0.00312 0.00270 0.00044
Y6 0.00086 -0.00077 -0.00066
Y7 -0.00084 -0.00057 0.00102
Y8 0.00015 -0.00131 -0.00035
Y9 -0.00025 -0.00052 -0.00381
Y10 0.00043 -0.00008 -0.00170
Y11 -0.03197 0.01371 0.01349
Y12 -0.00781 -0.00613 0.00588
Ag1 0.00044 0.00160 -0.00153
Ag2 -0.00022 0.00024 0.00024
Au1 0.00026 -0.00029 0.00152
Au2 -0.00174 -0.00030 -0.00026

Br42 moved by 0.00371 0.01453 -0.00002
K1 0.00026 0.00046 0.00020
K2 -0.00072 -0.00091 0.00080
Br1 0.00042 -0.00020 0.00050
Br2 0.00034 -0.00149 0.00008
Br3 -0.00088 0.00060 -0.00053
Br4 0.00028 0.00080 -0.00051
Br5 0.00323 0.00481 0.00144
Br6 -0.00058 0.00084 0.00048
Br7 -0.00013 0.00116 -0.00102
Br8 -0.00031 0.00010 -0.00034
Br9 0.00360 0.00617 0.00079
Br10 0.00036 0.00035 0.00102
Br11 0.00078 -0.00008 0.00079
Br12 0.00076 -0.00026 0.00064
Br13 0.00084 -0.00073 0.00019
Br14 -0.00032 0.00067 -0.00013
Br15 0.00028 -0.00061 0.00060
Br16 0.00069 -0.00051 -0.00033
Br17 -0.00031 0.00014 -0.00059
Br18 -0.00030 0.00039 -0.00062
Br19 -0.00026 0.00060 -0.00073
Br20 -0.00103 -0.00042 -0.00026
Br21 0.00319 0.00131 -0.00081
Br22 -0.00014 0.00093 0.00024
Br23 -0.00021 0.00019 -0.00061
Br24 0.00032 -0.00023 0.00006
Br25 0.00236 -0.00062 0.00084
Br26 0.00103 -0.00032 0.00111
Br27 0.00041 0.00003 0.00019
Br28 -0.00068 0.00104 -0.00027
Br29 0.00075 0.00236 0.00027
Br30 0.00138 -0.00097 0.00010
Br31 -0.00046 0.00137 0.00022
Br32 -0.00043 0.00159 -0.00082
Br33 -0.00058 0.00016 -0.00020
Br34 0.00110 -0.00077 -0.00343
Br35 -0.00014 0.00044 -0.00036
Br36 -0.00063 -0.00069 0.00017
Br37 -0.00008 -0.00035 0.00013
Br38 -0.00004 -0.00081 -0.00421
Br39 0.00007 -0.00169 0.00106
Br40 0.00170 -0.00075 -0.00034
Br41 -0.00556 0.00490 0.00152
Br42 -0.00780 -0.08378 0.01612
Y1 -0.00064 -0.00019 0.00042
Y2 -0.00191 -0.00395 -0.00199
Y3 -0.00068 0.00062 -0.00029
Y4 -0.00003 -0.00119 -0.00008
Y5 -0.00160 -0.00135 -0.00169
Y6 0.00136 -0.00061 0.00065
Y7 -0.00096 -0.00180 -0.00031
Y8 0.00063 -0.00101 0.00053
Y9 -0.00049 0.00092 -0.00014
Y10 0.00006 0.00264 0.00261
Y11 -0.01288 0.01510 0.00545
Y12 0.01620 0.05460 -0.01875
Ag1 0.00013 0.00165 -0.00093
Ag2 -0.00028 -0.00033 0.00013
Au1 0.00013 -0.00008 0.00146
Au2 -0.00157 -0.00021 -0.00049

Br42 moved by -0.00371 -0.01453 0.00002
K1 0.00046 0.00029 -0.00017
K2 0.00031 -0.00052 -0.00007
Br1 0.00065 0.00022 0.00074
Br2 0.00011 -0.00117 0.00037
Br3 -0.00090 0.00051 -0.00030
Br4 0.00019 0.00102 -0.00027
Br5 -0.00392 -0.00257 -0.00304
Br6 -0.00099 -0.00015 -0.00074
Br7 -0.00019 0.00041 -0.00082
Br8 -0.00010 0.00006 0.00012
Br9 -0.00228 -0.00710 0.00070
Br10 0.00057 -0.00068 -0.00027
Br11 0.00055 -0.00053 0.00069
Br12 0.00083 -0.00028 0.00096
Br13 0.00075 -0.00116 0.00028
Br14 -0.00037 0.00026 -0.00005
Br15 0.00004 -0.00058 0.00127
Br16 0.00067 -0.00083 -0.00022
Br17 -0.00070 0.00085 0.00004
Br18 -0.00038 0.00016 -0.00031
Br19 -0.00031 0.00008 -0.00037
Br20 -0.00091 -0.00035 0.00009
Br21 -0.00324 -0.00025 0.00048
Br22 -0.00132 -0.00051 -0.00163
Br23 -0.00003 -0.00147 0.00124
Br24 0.00030 -0.00010 0.00041
Br25 -0.00136 0.00023 -0.00033
Br26 0.00060 -0.00073 0.00020
Br27 0.00041 0.00005 0.00006
Br28 -0.00051 0.00043 -0.00022
Br29 0.00110 -0.00331 0.00052
Br30 0.00110 -0.00156 0.00014
Br31 -0.00135 0.00048 0.00033
Br32 -0.00053 0.00055 -0.00068
Br33 -0.00042 0.00089 -0.00185
Br34 -0.00285 0.00122 0.00088
Br35 -0.00005 0.00068 -0.00007
Br36 0.00000 0.00069 -0.00018
Br37 0.00022 0.00041 0.00062
Br38 0.00094 0.00018 0.00373
Br39 0.00010 -0.00136 0.00102
Br40 -0.00018 -0.00013 0.00093
Br41 0.00642 -0.00645 -0.00158
Br42 0.00516 0.08235 -0.01479
Y1 -0.00094 0.00055 -0.00051
Y2 0.00296 0.00290 0.00114
Y3 -0.00085 0.00079 -0.00087
Y4 0.00067 0.00174 0.00040
Y5 0.00189 0.00172 0.00085
Y6 0.00049 -0.00122 -0.00134
Y7 -0.00036 -0.00002 0.00166
Y8 0.00090 -0.00109 0.00084
Y9 0.00002 -0.00017 -0.00105
Y10 0.00076 -0.00162 -0.00065
Y11 0.01202 -0.01474 -0.00583
Y12 -0.01343 -0.05133 0.01832
Ag1 0.00018 0.00147 -0.00134
Ag2 -0.00044 0.00069 0.00018
Au1 -0.00052 0.00003 0.00127
Au2 -0.00190 0.00010 -0.00088

Br42 moved by 0.00168 0.00171 0.01481
K1 0.00048 0.00033 -0.00035
K2 0.00008 -0.00047 0.00026
Br1 0.00050 -0.00012 0.00070
Br2 -0.00029 -0.00100 0.00087
Br3 -0.00090 0.00057 -0.00045
Br4 -0.00010 0.00062 0.00003
Br5 0.00027 0.00268 -0.00183
Br6 -0.00087 0.00035 -0.00036
Br7 -0.00009 0.00073 -0.00090
Br8 -0.00006 0.00014 0.00034
Br9 -0.00047 -0.00301 0.00090
Br10 0.00051 -0.00026 0.00013
Br11 0.00069 -0.00033 0.00083
Br12 0.00079 -0.00017 0.00109
Br13 0.00080 -0.00096 0.00029
Br14 -0.00035 0.00050 -0.00004
Br15 -0.00013 -0.00080 0.00139
Br16 0.00063 -0.00070 -0.00024
Br17 -0.00088 0.00077 0.00023
Br18 -0.00036 0.00014 -0.00033
Br19 -0.00023 0.00030 -0.00041
Br20 -0.00100 -0.00029 0.00025
Br21 -0.00181 -0.00078 -0.00033
Br22 -0.00042 0.00023 -0.00080
Br23 -0.00006 -0.00110 0.00101
Br24 0.00042 -0.00008 0.00066
Br25 0.00144 -0.00049 -0.00102
Br26 0.00075 -0.00060 0.00039
Br27 0.00044 0.00006 0.00014
Br28 -0.00053 0.00068 -0.00018
Br29 0.00075 -0.00002 0.00025
Br30 0.00186 -0.00126 -0.00003
Br31 -0.00099 0.00093 0.00006
Br32 -0.00057 0.00102 -0.00084
Br33 -0.00040 0.00111 0.00037
Br34 -0.00230 -0.00027 0.00001
Br35 0.00007 0.00093 0.00034
Br36 -0.00332 0.00269 0.00583
Br37 0.00022 0.00019 0.00079
Br38 -0.00010 -0.00240 0.00368
Br39 0.00027 -0.00110 0.00129
Br40 -0.00120 0.00096 0.00246
Br41 0.00129 0.00037 -0.00268
Br42 0.01764 0.00139 -0.02540
Y1 -0.00087 0.00039 -0.00053
Y2 0.00101 -0.00079 0.00102
Y3 -0.00105 0.00023 -0.00141
Y4 0.00038 0.00044 0.00014
Y5 0.00081 0.00028 0.00103
Y6 0.00073 -0.00075 -0.00093
Y7 -0.00081 -0.00083 0.00065
Y8 0.00042 -0.00138 -0.00041
Y9 0.00128 -0.00076 -0.00291
Y10 0.00160 -0.00052 -0.00126
Y11 -0.01179 0.00592 0.00868
Y12 -0.00215 -0.00530 0.00787
Ag1 0.00033 0.00156 -0.00155
Ag2 -0.00039 0.00019 0.00030
Au1 -0.00007 -0.00006 0.00144
Au2 -0.00182 -0.00006 -0.00055

Br42 moved by -0.00168 -0.00171 -0.01481
K1 0.00024 0.00042 0.00037
K2 -0.00048 -0.00096 0.00045
Br1 0.00056 0.00014 0.00054
Br2 0.00073 -0.00165 -0.00041
Br3 -0.00088 0.00054 -0.00038
Br4 0.00056 0.00119 -0.00081
Br5 -0.00101 -0.00048 0.00019
Br6 -0.00070 0.00033 0.00009
Br7 -0.00023 0.00084 -0.00094
Br8 -0.00036 0.00002 -0.00055
Br9 0.00173 0.00195 0.00058
Br10 0.00043 -0.00007 0.00061
Br11 0.00064 -0.00028 0.00065
Br12 0.00080 -0.00037 0.00052
Br13 0.00079 -0.00093 0.00017
Br14 -0.00034 0.00042 -0.00014
Br15 0.00046 -0.00038 0.00048
Br16 0.00073 -0.00064 -0.00030
Br17 -0.00014 0.00022 -0.00079
Br18 -0.00032 0.00041 -0.00060
Br19 -0.00033 0.00038 -0.00070
Br20 -0.00093 -0.00048 -0.00042
Br21 0.00181 0.00183 -0.00003
Br22 -0.00101 0.00020 -0.00058
Br23 -0.00019 -0.00020 -0.00038
Br24 0.00021 -0.00025 -0.00019
Br25 -0.00050 0.00007 0.00150
Br26 0.00087 -0.00046 0.00091
Br27 0.00038 0.00001 0.00011
Br28 -0.00065 0.00078 -0.00030
Br29 0.00105 -0.00084 0.00055
Br30 0.00063 -0.00128 0.00026
Br31 -0.00084 0.00092 0.00049
Br32 -0.00038 0.00112 -0.00066
Br33 -0.00059 -0.00008 -0.00247
Br34 0.00055 0.00074 -0.00256
Br35 -0.00025 0.00019 -0.00076
Br36 0.00258 -0.00258 -0.00562
Br37 -0.00008 -0.00014 -0.00004
Br38 0.00102 0.00187 -0.00421
Br39 -0.00010 -0.00194 0.00079
Br40 0.00267 -0.00181 -0.00182
Br41 -0.00029 -0.00207 0.00258
Br42 -0.01881 0.00039 0.02506
Y1 -0.00071 -0.00004 0.00042
Y2 0.00007 -0.00024 -0.00182
Y3 -0.00049 0.00116 0.00024
Y4 0.00027 0.00010 0.00020
Y5 -0.00052 0.00013 -0.00187
Y6 0.00111 -0.00107 0.00025
Y7 -0.00053 -0.00098 0.00069
Y8 0.00111 -0.00071 0.00177
Y9 -0.00170 0.00149 0.00168
Y10 -0.00078 0.00154 0.00321
Y11 0.01074 -0.00536 -0.00911
Y12 0.00371 0.00517 -0.00661
Ag1 -0.00002 0.00156 -0.00072
Ag2 -0.00032 0.00017 0.00000
Au1 -0.00031 0.00002 0.00128
Au2 -0.00165 -0.00003 -0.00082

Y1 moved by 0.01500 0.00001 0.00001
K1 0.00180 0.00431 0.00157
K2 0.00618 0.00180 -0.00275
Br1 0.00040 0.00029 0.00050
Br2 0.00023 -0.00197 -0.00024
Br3 -0.00107 0.00071 -0.00051
Br4 0.00048 0.00035 -0.00012
Br5 -0.00084 0.00087 -0.00093
Br6 -0.00118 0.00048 0.00038
Br7 0.01842 0.00148 0.01527
Br8 0.03862 -0.01759 -0.00999
Br9 -0.00033 -0.00065 0.00067
Br10 -0.00001 -0.00001 0.00100
Br11 0.00800 0.01352 -0.00705
Br12 0.02428 0.00101 0.01705
Br13 0.00093 -0.00131 0.00152
Br14 -0.00026 0.00019 0.00134
Br15 -0.00200 -0.00132 0.00058
Br16 0.03338 -0.02225 -0.01039
Br17 -0.00064 0.00019 -0.00042
Br18 0.01020 0.01690 -0.01066
Br19 -0.00100 -0.00013 -0.00060
Br20 -0.00248 0.00019 -0.00043
Br21 0.00018 0.00041 -0.00012
Br22 -0.00110 -0.00109 -0.00279
Br23 -0.00056 -0.00095 0.00032
Br24 -0.00059 0.00002 0.00040
Br25 0.00070 -0.00056 0.00066
Br26 0.00304 -0.00151 -0.00034
Br27 -0.00098 -0.00182 0.00075
Br28 -0.00306 0.00013 0.00042
Br29 0.00055 -0.00057 0.00099
Br30 0.00148 -0.00121 -0.00015
Br31 -0.00186 0.00067 0.00240
Br32 -0.00001 0.00068 -0.00118
Br33 -0.00110 0.00132 -0.00177
Br34 -0.00173 0.00008 -0.00125
Br35 0.00160 0.00088 0.00023
Br36 -0.00023 0.00001 0.00018
Br37 -0.00044 0.00080 -0.00010
Br38 -0.00050 0.00009 -0.00078
Br39 0.00180 -0.00152 0.00184
Br40 0.00098 -0.00043 0.00064
Br41 0.00054 -0.00040 -0.00030
Br42 -0.00076 0.00101 -0.00022
Y1 -0.12077 -0.00935 0.01385
Y2 0.00303 -0.00054 -0.00173
Y3 -0.01928 0.00162 -0.01113
Y4 0.00234 0.00100 -0.00142
Y5 -0.00114 0.00144 0.00004
Y6 0.00293 -0.00106 0.00050
Y7 0.00601 0.01211 0.00713
Y8 0.00441 -0.00183 0.00064
Y9 -0.00106 0.00120 -0.00103
Y10 0.00242 -0.00053 0.00194
Y11 -0.00107 -0.00004 -0.00068
Y12 0.00237 -0.00045 0.00155
Ag1 -0.00008 0.00163 -0.00108
Ag2 -0.00898 0.00201 -0.00510
Au1 -0.00040 0.00001 0.00137
Au2 -0.00178 -0.00031 -0.00045

Y1 moved by -0.01500 -0.00001 -0.00001
K1 -0.00107 -0.00357 -0.00155
K2 -0.00664 -0.00327 0.00353
Br1 0.00066 -0.00028 0.00075
Br2 0.00020 -0.00069 0.00070
Br3 -0.00071 0.00040 -0.00032
Br4 -0.00001 0.00146 -0.00066
Br5 0.00009 0.00132 -0.00071
Br6 -0.00039 0.00021 -0.00065
Br7 -0.01848 0.00025 -0.01640
Br8 -0.03763 0.01663 0.00868
Br9 0.00160 -0.00038 0.00081
Br10 0.00095 -0.00032 -0.00025
Br11 -0.00675 -0.01394 0.00849
Br12 -0.02287 -0.00173 -0.01617
Br13 0.00066 -0.00058 -0.00105
Br14 -0.00043 0.00073 -0.00152
Br15 0.00232 0.00015 0.00128
Br16 -0.03338 0.02218 0.01084
Br17 -0.00038 0.00080 -0.00013
Br18 -0.01078 -0.01648 0.00980
Br19 0.00043 0.00081 -0.00050
Br20 0.00055 -0.00096 0.00027
Br21 -0.00018 0.00064 -0.00024
Br22 -0.00032 0.00152 0.00141
Br23 0.00031 -0.00033 0.00030
Br24 0.00121 -0.00035 0.00008
Br25 0.00025 0.00014 -0.00017
Br26 -0.00142 0.00044 0.00164
Br27 0.00181 0.00189 -0.00049
Br28 0.00189 0.00131 -0.00090
Br29 0.00125 -0.00029 -0.00019
Br30 0.00101 -0.00133 0.00038
Br31 0.00003 0.00118 -0.00186
Br32 -0.00095 0.00146 -0.00033
Br33 0.00011 -0.00027 -0.00028
Br34 -0.00004 0.00037 -0.00130
Br35 -0.00178 0.00025 -0.00064
Br36 -0.00043 0.00002 -0.00013
Br37 0.00058 -0.00074 0.00086
Br38 0.00140 -0.00069 0.00031
Br39 -0.00162 -0.00152 0.00024
Br40 0.00048 -0.00041 0.00000
Br41 0.00045 -0.00125 0.00022
Br42 -0.00068 0.00069 -0.00002
Y1 0.11914 0.00946 -0.01395
Y2 -0.00196 -0.00051 0.00093
Y3 0.01766 -0.00022 0.00994
Y4 -0.00170 -0.00046 0.00175
Y5 0.00144 -0.00102 -0.00089
Y6 -0.00109 -0.00076 -0.00120
Y7 -0.00736 -0.01382 -0.00577
Y8 -0.00289 -0.00025 0.00072
Y9 0.00061 -0.00046 -0.00020
Y10 -0.00158 0.00153 0.00001
Y11 0.00026 0.00057 0.00031
Y12 -0.00081 0.00047 -0.00042
Ag1 0.00040 0.00150 -0.00119
Ag2 0.00828 -0.00166 0.00542
Au1 0.00002 -0.00005 0.00136
Au2 -0.00169 0.00021 -0.00092

Y1 moved by 0.00371 0.01453 -0.00002
K1 0.00466 0.00610 0.00401
K2 0.00458 -0.00469 -0.00181
Br1 0.00042 -0.00031 0.00093
Br2 -0.00008 -0.00228 -0.00040
Br3 -0.00115 0.00087 -0.00054
Br4 -0.00007 -0.00111 0.00043
Br5 -0.00015 0.00142 -0.00071
Br6 -0.00073 0.00053 -0.00050
Br7 0.00730 0.00667 0.00382
Br8 -0.00945 0.00899 0.00361
Br9 0.00019 0.00025 0.00051
Br10 0.00025 0.00006 0.00005
Br11 0.01349 0.03972 -0.02234
Br12 0.01034 0.00575 0.00958
Br13 0.00141 0.00085 -0.00084
Br14 0.00107 0.00070 -0.00144
Br15 -0.00123 -0.00214 0.00133
Br16 -0.01312 0.01654 0.00605
Br17 0.00018 -0.00175 -0.00073
Br18 0.01655 0.05372 -0.02809
Br19 -0.00016 0.00110 -0.00074
Br20 -0.00100 -0.00045 0.00075
Br21 -0.00037 -0.00023 -0.00052
Br22 -0.00171 -0.00102 -0.00446
Br23 0.00013 -0.00013 0.00041
Br24 -0.00041 -0.00010 0.00108
Br25 0.00019 -0.00158 0.00071
Br26 0.00127 -0.00207 -0.00258
Br27 -0.00165 -0.00377 0.00080
Br28 -0.00368 0.00004 0.00011
Br29 0.00103 0.00008 0.00001
Br30 0.00152 -0.00162 -0.00035
Br31 -0.00125 0.00254 0.00083
Br32 -0.00030 0.00078 -0.00112
Br33 -0.00123 -0.00102 -0.00103
Br34 -0.00131 -0.00009 -0.00084
Br35 -0.00059 -0.00074 -0.00166
Br36 -0.00031 -0.00033 -0.00018
Br37 -0.00041 -0.00164 0.00055
Br38 0.00141 -0.00048 0.00044
Br39 -0.00080 -0.00247 -0.00048
Br40 0.00068 -0.00068 0.00017
Br41 0.00043 -0.00054 0.00006
Br42 -0.00077 0.00053 0.00011
Y1 -0.03945 -0.13921 0.00223
Y2 0.00121 -0.00192 0.00033
Y3 -0.00385 0.00202 0.00963
Y4 -0.00001 -0.00117 0.00138
Y5 0.00057 0.00344 0.00278
Y6 0.00141 -0.00261 -0.00241
Y7 0.01484 0.01159 0.01950
Y8 0.00271 0.00288 -0.00040
Y9 0.00102 0.00364 0.00031
Y10 -0.00007 0.00590 0.00179
Y11 -0.00074 0.00080 -0.00083
Y12 0.00062 -0.00141 -0.00160
Ag1 -0.00011 0.00265 -0.00154
Ag2 -0.00146 -0.00231 0.00301
Au1 -0.00008 -0.00008 0.00128
Au2 -0.00173 -0.00017 -0.00037

Y1 moved by -0.00371 -0.01453 0.00002
K1 -0.00399 -0.00540 -0.00403
K2 -0.00500 0.00327 0.00253
Br1 0.00065 0.00033 0.00032
Br2 0.00052 -0.00038 0.00086
Br3 -0.00063 0.00025 -0.00028
Br4 0.00053 0.00291 -0.00120
Br5 -0.00061 0.00077 -0.00093
Br6 -0.00084 0.00016 0.00022
Br7 -0.00768 -0.00513 -0.00573
Br8 0.00901 -0.00874 -0.00382
Br9 0.00109 -0.00128 0.00097
Br10 0.00069 -0.00039 0.00069
Br11 -0.01091 -0.03755 0.02265
Br12 -0.00875 -0.00623 -0.00803
Br13 0.00019 -0.00272 0.00129
Br14 -0.00174 0.00022 0.00125
Br15 0.00157 0.00095 0.00055
Br16 0.01432 -0.01800 -0.00649
Br17 -0.00118 0.00273 0.00018
Br18 -0.01856 -0.05639 0.02931
Br19 -0.00040 -0.00041 -0.00037
Br20 -0.00093 -0.00031 -0.00091
Br21 0.00038 0.00128 0.00016
Br22 0.00027 0.00144 0.00306
Br23 -0.00038 -0.00115 0.00020
Br24 0.00103 -0.00023 -0.00060
Br25 0.00076 0.00116 -0.00023
Br26 0.00036 0.00102 0.00386
Br27 0.00246 0.00385 -0.00054
Br28 0.00247 0.00143 -0.00060
Br29 0.00078 -0.00094 0.00079
Br30 0.00097 -0.00092 0.00058
Br31 -0.00057 -0.00070 -0.00029
Br32 -0.00066 0.00136 -0.00039
Br33 0.00023 0.00207 -0.00102
Br34 -0.00045 0.00055 -0.00170
Br35 0.00039 0.00184 0.00124
Br36 -0.00035 0.00036 0.00023
Br37 0.00055 0.00170 0.00021
Br38 -0.00051 -0.00012 -0.00090
Br39 0.00096 -0.00059 0.00254
Br40 0.00078 -0.00016 0.00048
Br41 0.00055 -0.00111 -0.00014
Br42 -0.00067 0.00117 -0.00036
Y1 0.03810 0.13988 -0.00341
Y2 -0.00015 0.00087 -0.00113
Y3 0.00230 -0.00057 -0.01073
Y4 0.00064 0.00170 -0.00104
Y5 -0.00028 -0.00303 -0.00360
Y6 0.00045 0.00078 0.00171
Y7 -0.01597 -0.01326 -0.01794
Y8 -0.00117 -0.00497 0.00175
Y9 -0.00146 -0.00288 -0.00155
Y10 0.00089 -0.00487 0.00016
Y11 -0.00007 -0.00027 0.00047
Y12 0.00094 0.00144 0.00273
Ag1 0.00041 0.00048 -0.00073
Ag2 0.00075 0.00266 -0.00275
Au1 -0.00030 0.00004 0.00145
Au2 -0.00175 0.00007 -0.00100

Y1 moved by 0.00168 0.00171 0.01481
K1 0.00181 0.00415 -0.00361
K2 -0.00299 -0.00221 -0.00058
Br1 0.00044 -0.00001 0.00027
Br2 -0.00022 -0.00263 -0.00017
Br3 -0.00094 0.00103 -0.00166
Br4 0.00003 0.00043 -0.00049
Br5 -0.00037 0.00142 -0.00175
Br6 -0.00025 -0.00025 -0.00271
Br7 0.01989 -0.00194 0.03182
Br8 -0.01480 0.00944 0.01124
Br9 0.00006 0.00001 -0.00071
Br10 0.00081 -0.00084 -0.00217
Br11 0.00114 -0.00596 0.01331
Br12 0.02622 0.00386 0.03572
Br13 0.00374 0.00007 -0.00243
Br14 0.00291 0.00017 -0.00246
Br15 0.00039 -0.00162 0.00285
Br16 -0.01317 0.01111 0.01052
Br17 -0.00091 0.00058 0.00104
Br18 -0.00750 -0.02019 0.01798
Br19 -0.00036 0.00105 -0.00173
Br20 -0.00165 0.00011 0.00154
Br21 -0.00045 0.00039 -0.00131
Br22 -0.00105 -0.00124 -0.00123
Br23 0.00012 0.00002 -0.00050
Br24 0.00048 0.00005 0.00131
Br25 0.00009 -0.00058 -0.00075
Br26 0.00052 -0.00237 -0.00006
Br27 -0.00063 -0.00141 0.00207
Br28 -0.00175 -0.00070 0.00167
Br29 0.00133 -0.00043 -0.00028
Br30 0.00166 -0.00160 -0.00079
Br31 0.00095 0.00062 -0.00177
Br32 -0.00042 0.00013 -0.00158
Br33 -0.00038 -0.00017 0.00042
Br34 -0.00066 0.00065 -0.00057
Br35 -0.00102 -0.00273 -0.00138
Br36 -0.00030 -0.00067 -0.00193
Br37 0.00017 -0.00085 0.00178
Br38 -0.00036 0.00043 0.00095
Br39 -0.00142 -0.00366 -0.00237
Br40 0.00064 -0.00099 -0.00159
Br41 0.00067 0.00031 -0.00087
Br42 -0.00037 0.00121 -0.00066
Y1 -0.00138 -0.01756 -0.12465
Y2 -0.00115 0.00058 0.00531
Y3 -0.01132 0.01105 0.01850
Y4 -0.00256 0.00004 0.00583
Y5 0.00006 0.00228 0.00332
Y6 0.00100 -0.00288 0.00044
Y7 0.00451 0.01502 -0.01163
Y8 0.00182 0.00046 -0.00434
Y9 0.00089 0.00349 0.00301
Y10 0.00126 0.00158 -0.00385
Y11 -0.00062 -0.00008 0.00371
Y12 0.00124 -0.00209 0.00188
Ag1 0.00045 0.00205 -0.00182
Ag2 -0.00456 0.00225 0.00564
Au1 -0.00013 0.00025 0.00159
Au2 -0.00159 -0.00060 0.00070

Y1 moved by -0.00168 -0.00171 -0.01481
K1 -0.00110 -0.00342 0.00367
K2 0.00260 0.00078 0.00128
Br1 0.00062 0.00002 0.00097
Br2 0.00066 -0.00002 0.00062
Br3 -0.00083 0.00008 0.00084
Br4 0.00043 0.00139 -0.00030
Br5 -0.00038 0.00077 0.00011
Br6 -0.00132 0.00094 0.00244
Br7 -0.01876 0.00388 -0.03171
Br8 0.01469 -0.00950 -0.01152
Br9 0.00121 -0.00103 0.00220
Br10 0.00013 0.00051 0.00292
Br11 0.00012 0.00514 -0.01167
Br12 -0.02630 -0.00501 -0.03669
Br13 -0.00217 -0.00195 0.00290
Br14 -0.00362 0.00076 0.00229
Br15 -0.00007 0.00044 -0.00098
Br16 0.01430 -0.01232 -0.01103
Br17 -0.00011 0.00041 -0.00160
Br18 0.00669 0.02052 -0.01913
Br19 -0.00020 -0.00037 0.00062
Br20 -0.00027 -0.00090 -0.00171
Br21 0.00045 0.00066 0.00096
Br22 -0.00038 0.00168 -0.00013
Br23 -0.00037 -0.00131 0.00111
Br24 0.00015 -0.00039 -0.00085
Br25 0.00087 0.00015 0.00124
Br26 0.00111 0.00131 0.00138
Br27 0.00146 0.00147 -0.00182
Br28 0.00057 0.00215 -0.00215
Br29 0.00048 -0.00043 0.00108
Br30 0.00083 -0.00093 0.00103
Br31 -0.00277 0.00124 0.00233
Br32 -0.00055 0.00200 0.00008
Br33 -0.00062 0.00123 -0.00247
Br34 -0.00110 -0.00020 -0.00196
Br35 0.00083 0.00387 0.00096
Br36 -0.00036 0.00070 0.00199
Br37 -0.00003 0.00090 -0.00103
Br38 0.00127 -0.00102 -0.00141
Br39 0.00160 0.00062 0.00445
Br40 0.00081 0.00016 0.00224
Br41 0.00031 -0.00196 0.00079
Br42 -0.00107 0.00050 0.00042
Y1 0.00006 0.01866 0.12547
Y2 0.00221 -0.00164 -0.00612
Y3 0.00991 -0.00980 -0.01987
Y4 0.00321 0.00050 -0.00551
Y5 0.00024 -0.00186 -0.00418
Y6 0.00084 0.00108 -0.00112
Y7 -0.00583 -0.01675 0.01287
Y8 -0.00031 -0.00255 0.00571
Y9 -0.00134 -0.00277 -0.00425
Y10 -0.00042 -0.00057 0.00580
Y11 -0.00019 0.00060 -0.00408
Y12 0.00033 0.00210 -0.00078
Ag1 -0.00014 0.00108 -0.00045
Ag2 0.00378 -0.00185 -0.00532
Au1 -0.00026 -0.00029 0.00114
Au2 -0.00188 0.00050 -0.00208

Y2 moved by 0.01500 0.00001 0.00001
K1 0.00018 0.00023 -0.00009
K2 -0.00483 -0.00095 -0.00137
Br1 0.00075 -0.00041 0.00071
Br2 -0.00014 -0.00083 -0.00013
Br3 -0.00061 0.00011 -0.00093
Br4 0.00009 0.00116 -0.00049
Br5 0.00718 0.01469 -0.00601
Br6 0.02585 -0.00006 0.02408
Br7 -0.00167 0.00025 -0.00033
Br8 -0.00077 0.00030 0.00059
Br9 0.02045 -0.00248 0.02002
Br10 0.03930 -0.01519 -0.00831
Br11 0.00017 -0.00065 0.00075
Br12 0.00043 -0.00011 0.00138
Br13 0.00092 -0.00116 0.00186
Br14 0.00002 0.00009 0.00119
Br15 0.00059 -0.00057 0.00070
Br16 0.00017 -0.00077 0.00222
Br17 -0.00018 0.00026 -0.00055
Br18 -0.00092 0.00019 0.00098
Br19 0.00145 0.00037 0.00027
Br20 -0.00065 -0.00051 0.00013
Br21 -0.00084 0.00099 -0.00085
Br22 -0.00224 0.00068 -0.00092
Br23 0.00160 -0.00019 0.00073
Br24 0.00045 -0.00024 0.00016
Br25 -0.00017 0.00027 -0.00029
Br26 -0.00017 -0.00063 0.00106
Br27 0.00023 0.00012 0.00011
Br28 -0.00083 0.00137 -0.00054
Br29 0.00401 0.00555 -0.00172
Br30 0.00110 -0.00268 0.00028
Br31 0.03917 -0.02466 -0.02130
Br32 -0.00169 -0.00041 -0.00079
Br33 -0.00043 0.00014 -0.00085
Br34 0.00060 -0.00115 -0.00263
Br35 -0.00049 0.00032 -0.00023
Br36 -0.00120 0.00015 0.00015
Br37 0.00008 -0.00014 0.00026
Br38 -0.00008 -0.00176 -0.00243
Br39 -0.00072 -0.00204 0.00100
Br40 -0.00109 0.00016 0.00000
Br41 -0.00252 -0.00173 0.00102
Br42 -0.00245 -0.00122 0.00079
Y1 0.00170 0.00023 -0.00204
Y2 -0.12620 0.00536 0.00228
Y3 0.00126 0.00147 -0.00222
Y4 -0.01971 0.00118 -0.01092
Y5 0.00422 0.00148 -0.00036
Y6 -0.00022 -0.00016 -0.00028
Y7 0.00160 -0.00095 0.00125
Y8 0.00029 -0.00128 0.00074
Y9 0.00187 0.00018 0.00028
Y10 -0.00042 0.00190 0.00215
Y11 0.00326 -0.00036 -0.00064
Y12 0.00884 0.01432 0.00467
Ag1 -0.00007 0.00131 -0.00110
Ag2 0.00417 0.00556 -0.00382
Au1 0.00099 0.00229 0.00112
Au2 -0.00164 0.00061 -0.00075

Y2 moved by -0.01500 -0.00001 -0.00001
K1 0.00054 0.00053 0.00012
K2 0.00443 -0.00048 0.00210
Br1 0.00031 0.00042 0.00053
Br2 0.00058 -0.00183 0.00059
Br3 -0.00116 0.00101 0.00010
Br4 0.00038 0.00065 -0.00029
Br5 -0.00787 -0.01265 0.00436
Br6 -0.02719 0.00090 -0.02344
Br7 0.00135 0.00132 -0.00150
Br8 0.00035 -0.00015 -0.00080
Br9 -0.01973 0.00130 -0.01953
Br10 -0.04005 0.01595 0.01021
Br11 0.00116 0.00004 0.00074
Br12 0.00116 -0.00042 0.00023
Br13 0.00066 -0.00073 -0.00139
Br14 -0.00071 0.00084 -0.00138
Br15 -0.00026 -0.00061 0.00117
Br16 0.00120 -0.00058 -0.00276
Br17 -0.00083 0.00073 0.00000
Br18 0.00024 0.00036 -0.00191
Br19 -0.00203 0.00031 -0.00137
Br20 -0.00128 -0.00026 -0.00029
Br21 0.00085 0.00006 0.00050
Br22 0.00082 -0.00025 -0.00044
Br23 -0.00186 -0.00109 -0.00013
Br24 0.00018 -0.00009 0.00032
Br25 0.00112 -0.00069 0.00078
Br26 0.00179 -0.00043 0.00025
Br27 0.00060 -0.00005 0.00015
Br28 -0.00035 0.00009 0.00006
Br29 -0.00224 -0.00651 0.00259
Br30 0.00140 0.00013 -0.00004
Br31 -0.03907 0.02525 0.02034
Br32 0.00076 0.00253 -0.00070
Br33 -0.00057 0.00091 -0.00120
Br34 -0.00236 0.00161 0.00008
Br35 0.00030 0.00080 -0.00019
Br36 0.00054 -0.00012 -0.00010
Br37 0.00006 0.00020 0.00050
Br38 0.00099 0.00115 0.00196
Br39 0.00090 -0.00100 0.00108
Br40 0.00254 -0.00099 0.00063
Br41 0.00348 0.00010 -0.00110
Br42 0.00100 0.00293 -0.00104
Y1 -0.00328 0.00011 0.00193
Y2 0.12729 -0.00591 -0.00271
Y3 -0.00280 -0.00007 0.00105
Y4 0.02047 -0.00066 0.01125
Y5 -0.00392 -0.00104 -0.00049
Y6 0.00206 -0.00165 -0.00041
Y7 -0.00293 -0.00086 0.00008
Y8 0.00124 -0.00081 0.00062
Y9 -0.00232 0.00056 -0.00151
Y10 0.00124 -0.00089 -0.00020
Y11 -0.00405 0.00088 0.00027
Y12 -0.00727 -0.01439 -0.00354
Ag1 0.00038 0.00182 -0.00117
Ag2 -0.00489 -0.00518 0.00413
Au1 -0.00147 -0.00232 0.00159
Au2 -0.00183 -0.00071 -0.00063

Y2 moved by 0.00371 0.01453 -0.00002
K1 0.00023 0.00042 0.00038
K2 -0.00139 -0.00190 0.00225
Br1 0.00032 -0.00158 0.00093
Br2 -0.00014 -0.00069 0.00017
Br3 -0.00074 0.00009 -0.00085
Br4 0.00010 0.00065 -0.00011
Br5 0.00965 0.04273 -0.02048
Br6 0.00811 0.00371 0.01149
Br7 -0.00034 0.00145 -0.00121
Br8 -0.00040 0.00023 -0.00049
Br9 0.00723 0.00478 0.00557
Br10 -0.00781 0.00671 0.00483
Br11 0.00073 -0.00002 0.00080
Br12 0.00074 -0.00012 0.00043
Br13 0.00189 -0.00064 -0.00082
Br14 0.00013 0.00204 -0.00101
Br15 0.00024 -0.00062 0.00028
Br16 0.00020 0.00046 0.00009
Br17 -0.00020 -0.00004 -0.00079
Br18 -0.00002 0.00084 -0.00115
Br19 -0.00086 -0.00028 -0.00180
Br20 -0.00107 -0.00077 -0.00042
Br21 -0.00082 -0.00114 -0.00004
Br22 -0.00057 0.00029 0.00008
Br23 -0.00091 -0.00140 -0.00113
Br24 0.00040 -0.00052 -0.00023
Br25 -0.00041 -0.00174 0.00025
Br26 -0.00005 -0.00092 0.00171
Br27 0.00035 -0.00015 0.00030
Br28 -0.00076 0.00126 -0.00031
Br29 0.00121 0.03972 -0.01446
Br30 0.00137 -0.00362 0.00053
Br31 -0.00704 0.01093 0.00470
Br32 -0.00213 -0.00016 -0.00133
Br33 -0.00074 -0.00049 -0.00064
Br34 -0.00047 -0.00148 -0.00440
Br35 0.00011 0.00098 -0.00016
Br36 -0.00099 -0.00002 0.00066
Br37 -0.00026 -0.00059 0.00000
Br38 -0.00052 -0.00156 -0.00402
Br39 0.00017 -0.00081 0.00082
Br40 0.00106 -0.00044 0.00107
Br41 -0.00261 -0.00171 0.00054
Br42 -0.00311 -0.00258 0.00039
Y1 -0.00018 -0.00120 0.00069
Y2 -0.02490 -0.10790 -0.01506
Y3 -0.00078 -0.00055 0.00057
Y4 -0.00303 0.00088 0.00948
Y5 0.00245 0.00575 -0.00114
Y6 0.00189 0.00199 0.00152
Y7 -0.00007 -0.00237 -0.00086
Y8 0.00055 -0.00077 0.00064
Y9 0.00026 -0.00116 -0.00286
Y10 0.00075 0.00341 0.00401
Y11 0.00153 0.00414 -0.00067
Y12 0.01658 0.01012 0.01811
Ag1 -0.00003 0.00142 -0.00115
Ag2 0.00034 -0.00508 -0.00088
Au1 0.00648 -0.00077 0.00653
Au2 -0.00171 0.00084 -0.00131

Y2 moved by -0.00371 -0.01453 0.00002
K1 0.00049 0.00034 -0.00036
K2 0.00099 0.00047 -0.00151
Br1 0.00074 0.00161 0.00030
Br2 0.00058 -0.00197 0.00029
Br3 -0.00103 0.00104 0.00001
Br4 0.00036 0.00116 -0.00067
Br5 -0.01168 -0.04386 0.01982
Br6 -0.00978 -0.00313 -0.01183
Br7 0.00002 0.00012 -0.00063
Br8 -0.00001 -0.00007 0.00029
Br9 -0.00587 -0.00580 -0.00397
Br10 0.00886 -0.00725 -0.00415
Br11 0.00060 -0.00058 0.00068
Br12 0.00086 -0.00041 0.00118
Br13 -0.00032 -0.00124 0.00130
Br14 -0.00083 -0.00113 0.00084
Br15 0.00009 -0.00057 0.00159
Br16 0.00116 -0.00179 -0.00064
Br17 -0.00082 0.00103 0.00024
Br18 -0.00066 -0.00029 0.00022
Br19 0.00031 0.00098 0.00071
Br20 -0.00087 0.00001 0.00025
Br21 0.00082 0.00219 -0.00032
Br22 -0.00086 0.00014 -0.00144
Br23 0.00066 0.00015 0.00173
Br24 0.00023 0.00019 0.00070
Br25 0.00136 0.00131 0.00023
Br26 0.00166 -0.00014 -0.00040
Br27 0.00048 0.00023 -0.00004
Br28 -0.00042 0.00021 -0.00017
Br29 0.00117 -0.03792 0.01419
Br30 0.00111 0.00109 -0.00030
Br31 0.00503 -0.00886 -0.00403
Br32 0.00119 0.00229 -0.00017
Br33 -0.00026 0.00155 -0.00141
Br34 -0.00129 0.00194 0.00189
Br35 -0.00030 0.00013 -0.00026
Br36 0.00034 0.00005 -0.00061
Br37 0.00040 0.00065 0.00076
Br38 0.00144 0.00095 0.00359
Br39 0.00000 -0.00224 0.00126
Br40 0.00039 -0.00040 -0.00043
Br41 0.00361 0.00005 -0.00062
Br42 0.00168 0.00428 -0.00064
Y1 -0.00140 0.00155 -0.00080
Y2 0.02685 0.10778 0.01435
Y3 -0.00076 0.00195 -0.00176
Y4 0.00369 -0.00042 -0.00921
Y5 -0.00212 -0.00533 0.00029
Y6 -0.00005 -0.00382 -0.00220
Y7 -0.00126 0.00055 0.00219
Y8 0.00097 -0.00133 0.00072
Y9 -0.00072 0.00191 0.00163
Y10 0.00008 -0.00239 -0.00208
Y11 -0.00234 -0.00361 0.00031
Y12 -0.01519 -0.01017 -0.01718
Ag1 0.00034 0.00171 -0.00112
Ag2 -0.00108 0.00539 0.00121
Au1 -0.00684 0.00072 -0.00374
Au2 -0.00177 -0.00095 -0.00006

Y2 moved by 0.00168 0.00171 0.01481
K1 0.00033 0.00058 0.00148
K2 -0.00226 0.00104 0.00746
Br1 0.00030 -0.00033 0.00053
Br2 -0.00046 -0.00002 -0.00076
Br3 -0.00111 -0.00023 0.00007
Br4 0.00023 0.00142 -0.00059
Br5 0.00115 -0.00342 0.00954
Br6 0.03340 0.00410 0.05109
Br7 -0.00050 0.00160 -0.00253
Br8 0.00012 -0.00065 -0.00266
Br9 0.01916 -0.00567 0.03003
Br10 -0.01238 0.00785 0.01213
Br11 0.00058 -0.00005 -0.00037
Br12 0.00114 -0.00087 -0.00150
Br13 0.00409 -0.00131 -0.00217
Br14 0.00266 0.00133 -0.00268
Br15 0.00013 -0.00099 -0.00047
Br16 0.00154 -0.00048 -0.00234
Br17 -0.00002 -0.00002 -0.00160
Br18 0.00033 0.00037 -0.00200
Br19 -0.00182 -0.00206 -0.00379
Br20 -0.00102 -0.00095 -0.00179
Br21 0.00016 -0.00015 0.00129
Br22 -0.00161 0.00086 0.00003
Br23 -0.00140 -0.00430 -0.00056
Br24 0.00040 -0.00084 -0.00155
Br25 0.00055 -0.00066 0.00148
Br26 0.00058 -0.00032 0.00140
Br27 0.00077 0.00051 -0.00050
Br28 -0.00045 0.00216 -0.00130
Br29 0.00145 -0.00966 0.00777
Br30 0.00110 -0.00085 0.00058
Br31 -0.01909 0.01533 0.01527
Br32 0.00035 0.00106 -0.00013
Br33 -0.00075 0.00027 -0.00196
Br34 -0.00096 -0.00176 -0.00238
Br35 0.00017 0.00117 -0.00094
Br36 -0.00033 0.00030 0.00141
Br37 -0.00023 -0.00001 -0.00078
Br38 0.00018 -0.00194 -0.00151
Br39 -0.00004 -0.00090 0.00007
Br40 -0.00028 0.00024 0.00212
Br41 -0.00130 -0.00271 0.00186
Br42 -0.00218 -0.00104 0.00170
Y1 -0.00183 0.00111 0.00561
Y2 -0.01083 -0.02881 -0.13691
Y3 -0.00358 0.00046 0.00472
Y4 -0.01171 0.01289 0.02105
Y5 0.00096 0.00043 -0.00400
Y6 0.00262 0.00248 0.00250
Y7 -0.00008 -0.00342 0.00248
Y8 0.00026 -0.00167 0.00445
Y9 0.00097 -0.00231 -0.00095
Y10 0.00008 0.00235 0.00498
Y11 0.00144 0.00201 -0.00537
Y12 0.00570 0.01735 -0.00788
Ag1 -0.00005 0.00091 -0.00002
Ag2 -0.00245 -0.00409 0.00135
Au1 -0.00241 0.00187 -0.00108
Au2 -0.00178 0.00045 -0.00139

Y2 moved by -0.00168 -0.00171 -0.01481
K1 0.00038 0.00017 -0.00145
K2 0.00189 -0.00251 -0.00685
Br1 0.00076 0.00034 0.00072
Br2 0.00089 -0.00263 0.00121
Br3 -0.00067 0.00135 -0.00090
Br4 0.00024 0.00040 -0.00018
Br5 -0.00182 0.00591 -0.01133
Br6 -0.03287 -0.00291 -0.04821
Br7 0.00017 -0.00003 0.00068
Br8 -0.00053 0.00080 0.00245
Br9 -0.01949 0.00439 -0.03028
Br10 0.01307 -0.00804 -0.01133
Br11 0.00075 -0.00056 0.00185
Br12 0.00045 0.00033 0.00310
Br13 -0.00248 -0.00059 0.00262
Br14 -0.00332 -0.00041 0.00249
Br15 0.00019 -0.00018 0.00234
Br16 -0.00019 -0.00086 0.00178
Br17 -0.00100 0.00101 0.00105
Br18 -0.00102 0.00018 0.00107
Br19 0.00125 0.00272 0.00267
Br20 -0.00092 0.00018 0.00162
Br21 -0.00015 0.00120 -0.00164
Br22 0.00020 -0.00044 -0.00141
Br23 0.00115 0.00300 0.00117
Br24 0.00022 0.00051 0.00202
Br25 0.00040 0.00024 -0.00099
Br26 0.00105 -0.00074 -0.00011
Br27 0.00006 -0.00044 0.00075
Br28 -0.00073 -0.00070 0.00081
Br29 0.00037 0.00865 -0.00678
Br30 0.00140 -0.00168 -0.00034
Br31 0.01780 -0.01369 -0.01480
Br32 -0.00129 0.00108 -0.00137
Br33 -0.00025 0.00079 -0.00009
Br34 -0.00080 0.00222 -0.00017
Br35 -0.00035 -0.00005 0.00052
Br36 -0.00033 -0.00027 -0.00135
Br37 0.00037 0.00007 0.00153
Br38 0.00073 0.00133 0.00104
Br39 0.00021 -0.00215 0.00201
Br40 0.00173 -0.00106 -0.00147
Br41 0.00228 0.00107 -0.00195
Br42 0.00074 0.00276 -0.00195
Y1 0.00025 -0.00075 -0.00570
Y2 0.01118 0.02740 0.13446
Y3 0.00202 0.00093 -0.00589
Y4 0.01218 -0.01216 -0.02045
Y5 -0.00069 -0.00002 0.00316
Y6 -0.00076 -0.00428 -0.00320
Y7 -0.00127 0.00161 -0.00112
Y8 0.00126 -0.00042 -0.00308
Y9 -0.00140 0.00303 -0.00030
Y10 0.00073 -0.00134 -0.00302
Y11 -0.00224 -0.00148 0.00499
Y12 -0.00416 -0.01742 0.00910
Ag1 0.00035 0.00221 -0.00225
Ag2 0.00172 0.00443 -0.00102
Au1 0.00198 -0.00193 0.00378
Au2 -0.00170 -0.00054 0.00001

Y3 moved by 0.01500 0.00001 0.00001
K1 0.00316 0.00329 -0.00284
K2 0.00048 -0.00061 -0.00031
Br1 -0.00011 0.00057 0.00027
Br2 -0.00309 -0.00236 0.00089
Br3 -0.00171 0.00079 -0.00055
Br4 -0.00074 -0.00197 0.00039
Br5 -0.00004 0.00138 0.00001
Br6 -0.00339 0.00065 0.00250
Br7 0.00111 0.00075 -0.00040
Br8 0.02059 -0.00128 0.01481
Br9 0.00079 -0.00031 0.00123
Br10 0.00011 -0.00023 0.00385
Br11 0.00172 -0.00031 0.00081
Br12 0.03095 -0.00956 -0.00351
Br13 0.00898 0.01111 -0.00442
Br14 0.04111 -0.02399 -0.01486
Br15 -0.00103 -0.00065 0.00098
Br16 0.00150 -0.00056 0.00095
Br17 -0.00127 0.00050 0.00022
Br18 0.00107 0.00001 0.00090
Br19 -0.00349 -0.00236 -0.00202
Br20 -0.00203 -0.00005 -0.00041
Br21 0.00009 0.00001 0.00009
Br22 -0.00044 0.00016 -0.00056
Br23 -0.00243 -0.00388 0.00081
Br24 0.00047 -0.00060 -0.00009
Br25 0.00045 -0.00046 0.00012
Br26 0.00095 -0.00056 0.00066
Br27 0.00066 -0.00043 0.00025
Br28 -0.00042 0.00046 -0.00032
Br29 0.00046 -0.00074 0.00067
Br30 0.00125 -0.00118 -0.00020
Br31 -0.00169 0.00113 0.00093
Br32 -0.00075 0.00132 -0.00095
Br33 -0.00062 0.00072 -0.00120
Br34 -0.00105 0.00033 -0.00126
Br35 0.00422 0.00847 -0.00263
Br36 0.00059 -0.00189 -0.00146
Br37 0.00018 0.00068 0.00010
Br38 0.00017 -0.00021 -0.00058
Br39 0.02081 0.00044 0.02866
Br40 0.00023 -0.00155 -0.00136
Br41 0.00123 -0.00110 -0.00049
Br42 -0.00026 0.00082 -0.00045
Y1 -0.01923 0.00171 -0.00887
Y2 0.00257 -0.00106 -0.00341
Y3 -0.12991 -0.01135 -0.00006
Y4 0.01732 0.01788 -0.01257
Y5 -0.00033 0.00013 -0.00065
Y6 0.00403 0.00013 0.00067
Y7 -0.00104 -0.00021 0.00066
Y8 0.00061 -0.00180 0.00068
Y9 0.00738 0.01445 0.00078
Y10 0.00205 -0.00019 0.00139
Y11 -0.00084 0.00204 0.00127
Y12 -0.00044 -0.00028 0.00053
Ag1 0.00113 0.00194 -0.00109
Ag2 -0.00060 0.00036 -0.00023
Au1 0.00024 0.00002 0.00147
Au2 -0.00171 -0.00050 0.00022

Y3 moved by -0.01500 -0.00001 -0.00001
K1 -0.00245 -0.00257 0.00289
K2 -0.00089 -0.00082 0.00103
Br1 0.00117 -0.00055 0.00098
Br2 0.00352 -0.00027 -0.00043
Br3 -0.00006 0.00032 -0.00027
Br4 0.00119 0.00378 -0.00117
Br5 -0.00071 0.00081 -0.00164
Br6 0.00182 0.00003 -0.00277
Br7 -0.00144 0.00082 -0.00144
Br8 -0.02091 0.00153 -0.01449
Br9 0.00049 -0.00072 0.00025
Br10 0.00083 -0.00011 -0.00309
Br11 -0.00039 -0.00030 0.00067
Br12 -0.03075 0.00984 0.00613
Br13 -0.00744 -0.01300 0.00485
Br14 -0.03931 0.02369 0.01343
Br15 0.00136 -0.00053 0.00089
Br16 -0.00014 -0.00078 -0.00149
Br17 0.00025 0.00049 -0.00077
Br18 -0.00176 0.00055 -0.00183
Br19 0.00292 0.00301 0.00092
Br20 0.00009 -0.00073 0.00024
Br21 -0.00009 0.00104 -0.00044
Br22 -0.00099 0.00027 -0.00081
Br23 0.00217 0.00259 -0.00019
Br24 0.00017 0.00026 0.00055
Br25 0.00050 0.00003 0.00036
Br26 0.00067 -0.00050 0.00065
Br27 0.00017 0.00050 0.00000
Br28 -0.00076 0.00100 -0.00017
Br29 0.00134 -0.00012 0.00013
Br30 0.00124 -0.00135 0.00044
Br31 -0.00014 0.00072 -0.00038
Br32 -0.00022 0.00082 -0.00055
Br33 -0.00038 0.00033 -0.00085
Br34 -0.00071 0.00012 -0.00128
Br35 -0.00435 -0.00725 0.00215
Br36 -0.00124 0.00193 0.00151
Br37 -0.00004 -0.00061 0.00065
Br38 0.00074 -0.00040 0.00013
Br39 -0.02108 -0.00376 -0.02771
Br40 0.00122 0.00071 0.00200
Br41 -0.00025 -0.00056 0.00040
Br42 -0.00118 0.00088 0.00021
Y1 0.01771 -0.00137 0.00876
Y2 -0.00149 0.00000 0.00259
Y3 0.12741 0.01317 -0.00004
Y4 -0.01654 -0.01713 0.01273
Y5 0.00063 0.00029 -0.00020
Y6 -0.00219 -0.00193 -0.00135
Y7 -0.00029 -0.00160 0.00067
Y8 0.00090 -0.00030 0.00068
Y9 -0.00779 -0.01378 -0.00202
Y10 -0.00122 0.00120 0.00057
Y11 0.00003 -0.00151 -0.00163
Y12 0.00199 0.00030 0.00057
Ag1 -0.00082 0.00117 -0.00118
Ag2 -0.00012 0.00001 0.00054
Au1 -0.00062 -0.00006 0.00126
Au2 -0.00177 0.00040 -0.00160

Y3 moved by 0.00371 0.01453 -0.00002
K1 0.00407 -0.00139 -0.00366
K2 -0.00034 -0.00098 0.00051
Br1 -0.00004 -0.00153 0.00048
Br2 -0.00321 -0.00133 0.00068
Br3 -0.00093 -0.00022 -0.00026
Br4 -0.00196 -0.00375 -0.00010
Br5 -0.00022 0.00167 -0.00094
Br6 -0.00285 0.00196 0.00142
Br7 -0.00040 0.00030 -0.00172
Br8 0.00637 0.00333 0.00650
Br9 0.00076 -0.00003 0.00091
Br10 -0.00067 0.00146 0.00285
Br11 -0.00016 -0.00111 -0.00083
Br12 -0.00375 0.00713 0.00400
Br13 0.00763 0.05298 -0.01157
Br14 -0.00637 0.01430 0.00189
Br15 -0.00020 0.00040 0.00098
Br16 0.00141 -0.00108 -0.00109
Br17 -0.00087 0.00039 0.00044
Br18 0.00052 0.00202 -0.00109
Br19 -0.00248 -0.00047 -0.00122
Br20 -0.00076 -0.00110 -0.00057
Br21 -0.00028 -0.00066 0.00020
Br22 -0.00077 0.00002 -0.00076
Br23 -0.00211 -0.00205 0.00058
Br24 0.00102 -0.00134 -0.00055
Br25 0.00005 -0.00093 -0.00016
Br26 0.00078 -0.00081 0.00059
Br27 0.00028 -0.00186 0.00079
Br28 -0.00081 -0.00007 -0.00003
Br29 0.00076 -0.00040 0.00043
Br30 0.00116 -0.00147 0.00039
Br31 -0.00117 0.00131 0.00039
Br32 -0.00065 0.00125 -0.00082
Br33 -0.00049 0.00020 -0.00062
Br34 -0.00075 0.00040 -0.00098
Br35 0.00454 0.04319 -0.01569
Br36 -0.00057 -0.00165 -0.00349
Br37 0.00051 -0.00044 0.00154
Br38 0.00013 -0.00002 -0.00039
Br39 0.01079 0.00536 0.01377
Br40 -0.00012 -0.00137 -0.00289
Br41 0.00095 -0.00081 -0.00057
Br42 -0.00027 0.00067 -0.00067
Y1 -0.00446 0.00158 0.00771
Y2 0.00179 -0.00210 -0.00130
Y3 -0.04447 -0.12299 -0.00272
Y4 0.02158 -0.01162 -0.01021
Y5 0.00008 0.00049 -0.00120
Y6 0.00133 0.00353 0.00113
Y7 0.00089 0.00164 0.00161
Y8 0.00003 0.00232 0.00019
Y9 0.01514 0.01110 0.01314
Y10 0.00029 -0.00119 -0.00093
Y11 0.00040 0.00309 0.00329
Y12 0.00016 -0.00039 0.00131
Ag1 0.00077 0.00256 -0.00135
Ag2 -0.00041 0.00007 0.00043
Au1 -0.00003 -0.00013 0.00140
Au2 -0.00164 0.00057 -0.00116

Y3 moved by -0.00371 -0.01453 0.00002
K1 -0.00338 0.00217 0.00371
K2 -0.00006 -0.00046 0.00021
Br1 0.00110 0.00155 0.00077
Br2 0.00367 -0.00134 -0.00021
Br3 -0.00084 0.00132 -0.00056
Br4 0.00243 0.00556 -0.00067
Br5 -0.00053 0.00051 -0.00070
Br6 0.00127 -0.00126 -0.00168
Br7 0.00008 0.00128 -0.00011
Br8 -0.00687 -0.00322 -0.00681
Br9 0.00052 -0.00100 0.00057
Br10 0.00160 -0.00178 -0.00208
Br11 0.00149 0.00053 0.00229
Br12 0.00545 -0.00781 -0.00245
Br13 -0.00485 -0.05154 0.01072
Br14 0.00542 -0.01312 -0.00198
Br15 0.00053 -0.00159 0.00090
Br16 -0.00006 -0.00025 0.00055
Br17 -0.00015 0.00060 -0.00099
Br18 -0.00122 -0.00149 0.00018
Br19 0.00190 0.00115 0.00011
Br20 -0.00119 0.00034 0.00040
Br21 0.00029 0.00171 -0.00055
Br22 -0.00066 0.00042 -0.00061
Br23 0.00186 0.00078 0.00003
Br24 -0.00041 0.00102 0.00101
Br25 0.00090 0.00050 0.00065
Br26 0.00084 -0.00025 0.00071
Br27 0.00054 0.00194 -0.00055
Br28 -0.00037 0.00154 -0.00046
Br29 0.00104 -0.00046 0.00036
Br30 0.00133 -0.00107 -0.00015
Br31 -0.00065 0.00054 0.00016
Br32 -0.00031 0.00089 -0.00068
Br33 -0.00051 0.00085 -0.00143
Br34 -0.00101 0.00006 -0.00156
Br35 -0.00561 -0.04535 0.01627
Br36 -0.00007 0.00168 0.00357
Br37 -0.00039 0.00050 -0.00081
Br38 0.00078 -0.00059 -0.00007
Br39 -0.01061 -0.00831 -0.01171
Br40 0.00159 0.00053 0.00356
Br41 0.00003 -0.00085 0.00049
Br42 -0.00118 0.00103 0.00043
Y1 0.00289 -0.00131 -0.00787
Y2 -0.00072 0.00104 0.00050
Y3 0.04289 0.12436 0.00214
Y4 -0.02080 0.01205 0.01046
Y5 0.00021 -0.00009 0.00034
Y6 0.00052 -0.00535 -0.00182
Y7 -0.00223 -0.00348 -0.00026
Y8 0.00151 -0.00443 0.00119
Y9 -0.01575 -0.01041 -0.01455
Y10 0.00054 0.00222 0.00290
Y11 -0.00121 -0.00256 -0.00368
Y12 0.00140 0.00042 -0.00020
Ag1 -0.00047 0.00057 -0.00092
Ag2 -0.00031 0.00029 -0.00013
Au1 -0.00036 0.00009 0.00132
Au2 -0.00183 -0.00066 -0.00021

Y3 moved by 0.00168 0.00171 0.01481
K1 -0.00193 -0.00244 -0.00059
K2 -0.00088 -0.00064 0.00184
Br1 0.00032 -0.00051 0.00142
Br2 -0.00148 -0.00210 0.00313
Br3 -0.00165 0.00092 -0.00030
Br4 -0.00049 -0.00172 0.00165
Br5 -0.00086 0.00074 -0.00220
Br6 -0.00054 0.00033 -0.00161
Br7 -0.00063 -0.00091 -0.00382
Br8 0.02718 0.00180 0.03842
Br9 0.00024 -0.00072 -0.00072
Br10 0.00174 -0.00048 -0.00096
Br11 -0.00043 -0.00391 -0.00089
Br12 -0.00999 0.00668 0.01212
Br13 -0.00200 -0.00910 0.00700
Br14 -0.01200 0.00915 0.00866
Br15 -0.00034 0.00080 0.00027
Br16 0.00319 -0.00284 -0.00314
Br17 -0.00072 0.00103 0.00057
Br18 0.00195 0.00175 -0.00339
Br19 0.00130 0.00095 0.00189
Br20 -0.00064 -0.00029 0.00144
Br21 -0.00043 0.00016 -0.00110
Br22 -0.00079 -0.00036 -0.00257
Br23 0.00090 0.00058 0.00083
Br24 0.00020 0.00035 0.00195
Br25 0.00006 -0.00037 -0.00101
Br26 0.00103 -0.00117 -0.00114
Br27 0.00009 -0.00034 0.00022
Br28 -0.00077 -0.00003 -0.00020
Br29 0.00103 -0.00018 -0.00012
Br30 0.00147 -0.00138 -0.00022
Br31 0.00001 0.00057 -0.00138
Br32 -0.00081 0.00165 -0.00126
Br33 -0.00051 0.00070 -0.00116
Br34 -0.00080 0.00006 -0.00264
Br35 0.00150 -0.00445 0.00957
Br36 -0.00033 -0.00187 -0.00113
Br37 0.00017 0.00080 0.00048
Br38 -0.00049 -0.00039 -0.00260
Br39 0.02556 -0.00114 0.04803
Br40 0.00038 -0.00207 -0.00093
Br41 0.00156 -0.00107 -0.00127
Br42 0.00004 0.00095 -0.00113
Y1 -0.01325 0.01363 0.01911
Y2 -0.00077 0.00085 0.00456
Y3 -0.01609 -0.01765 -0.13006
Y4 -0.00786 -0.00721 0.00019
Y5 -0.00011 -0.00008 0.00300
Y6 0.00136 -0.00103 -0.00460
Y7 0.00044 0.00192 0.00477
Y8 0.00064 -0.00125 -0.00109
Y9 0.00508 0.01850 -0.01104
Y10 0.00162 -0.00214 0.00254
Y11 -0.00060 0.00202 0.00419
Y12 0.00054 0.00074 0.00582
Ag1 0.00062 0.00223 -0.00279
Ag2 -0.00080 0.00039 0.00228
Au1 0.00049 -0.00026 0.00143
Au2 -0.00171 -0.00016 -0.00028

Y3 moved by -0.00168 -0.00171 -0.01481
K1 0.00264 0.00318 0.00060
K2 0.00047 -0.00079 -0.00112
Br1 0.00074 0.00052 -0.00017
Br2 0.00193 -0.00054 -0.00267
Br3 -0.00012 0.00018 -0.00053
Br4 0.00095 0.00355 -0.00244
Br5 0.00010 0.00144 0.00055
Br6 -0.00102 0.00035 0.00131
Br7 0.00030 0.00247 0.00198
Br8 -0.02597 -0.00124 -0.03582
Br9 0.00103 -0.00031 0.00219
Br10 -0.00082 0.00015 0.00169
Br11 0.00176 0.00327 0.00236
Br12 0.01130 -0.00708 -0.01043
Br13 0.00355 0.00701 -0.00634
Br14 0.01146 -0.00824 -0.00880
Br15 0.00065 -0.00198 0.00159
Br16 -0.00181 0.00148 0.00257
Br17 -0.00030 -0.00004 -0.00112
Br18 -0.00261 -0.00120 0.00245
Br19 -0.00185 -0.00027 -0.00298
Br20 -0.00129 -0.00048 -0.00160
Br21 0.00044 0.00089 0.00074
Br22 -0.00064 0.00079 0.00119
Br23 -0.00114 -0.00184 -0.00022
Br24 0.00043 -0.00068 -0.00147
Br25 0.00089 -0.00006 0.00149
Br26 0.00059 0.00011 0.00244
Br27 0.00074 0.00041 0.00003
Br28 -0.00042 0.00148 -0.00028
Br29 0.00077 -0.00068 0.00092
Br30 0.00102 -0.00116 0.00045
Br31 -0.00183 0.00128 0.00192
Br32 -0.00014 0.00048 -0.00024
Br33 -0.00049 0.00036 -0.00089
Br34 -0.00096 0.00040 0.00010
Br35 -0.00164 0.00591 -0.01015
Br36 -0.00032 0.00192 0.00118
Br37 -0.00003 -0.00073 0.00027
Br38 0.00140 -0.00022 0.00214
Br39 -0.02758 -0.00255 -0.04862
Br40 0.00108 0.00123 0.00156
Br41 -0.00057 -0.00058 0.00119
Br42 -0.00148 0.00076 0.00088
Y1 0.01152 -0.01311 -0.01898
Y2 0.00184 -0.00191 -0.00534
Y3 0.01541 0.01897 0.12829
Y4 0.00844 0.00772 0.00024
Y5 0.00040 0.00050 -0.00383
Y6 0.00047 -0.00079 0.00391
Y7 -0.00177 -0.00372 -0.00341
Y8 0.00088 -0.00085 0.00243
Y9 -0.00555 -0.01783 0.00988
Y10 -0.00078 0.00314 -0.00059
Y11 -0.00022 -0.00150 -0.00454
Y12 0.00102 -0.00072 -0.00469
Ag1 -0.00031 0.00089 0.00051
Ag2 0.00008 -0.00003 -0.00197
Au1 -0.00087 0.00021 0.00130
Au2 -0.00177 0.00006 -0.00109

Y4 moved by 0.01500 0.00001 0.00001
K1 0.00117 0.00048 -0.00006
K2 -0.00014 -0.00077 0.00030
Br1 -0.00090 -0.00299 0.00086
Br2 -0.00124 -0.00017 0.00022
Br3 -0.00253 0.00046 0.00045
Br4 -0.00055 0.00184 -0.00036
Br5 0.00092 0.00120 -0.00058
Br6 0.03499 -0.01377 -0.00597
Br7 -0.00014 0.00089 -0.00039
Br8 -0.00077 0.00019 0.00342
Br9 0.00210 -0.00092 0.00106
Br10 0.02324 -0.00074 0.01652
Br11 0.00105 0.00001 0.00180
Br12 -0.00172 -0.00007 0.00316
Br13 0.03619 -0.02308 -0.01276
Br14 0.00704 0.01111 -0.00441
Br15 0.00036 -0.00002 0.00056
Br16 0.00000 -0.00028 0.00033
Br17 -0.00068 0.00046 -0.00035
Br18 -0.00079 -0.00001 0.00014
Br19 0.02180 0.00278 0.03045
Br20 -0.00152 -0.00186 -0.00182
Br21 -0.00024 0.00108 -0.00072
Br22 -0.00098 0.00027 -0.00082
Br23 0.00531 0.00907 -0.00355
Br24 0.00151 -0.00222 -0.00132
Br25 0.00031 -0.00007 0.00007
Br26 0.00048 -0.00047 0.00089
Br27 0.00086 -0.00009 -0.00010
Br28 0.00010 0.00045 -0.00062
Br29 0.00200 -0.00077 0.00156
Br30 0.00088 -0.00126 0.00040
Br31 -0.00038 0.00100 0.00135
Br32 -0.00104 0.00103 -0.00038
Br33 -0.00049 0.00035 -0.00111
Br34 -0.00074 0.00014 -0.00129
Br35 -0.00220 -0.00252 0.00017
Br36 -0.00017 -0.00044 -0.00036
Br37 0.00022 -0.00057 0.00062
Br38 0.00074 -0.00040 -0.00004
Br39 -0.00320 -0.00420 -0.00056
Br40 -0.00042 -0.00002 -0.00002
Br41 0.00059 -0.00111 -0.00011
Br42 -0.00056 0.00045 -0.00004
Y1 0.00123 -0.00068 -0.00310
Y2 -0.01958 0.00114 -0.01039
Y3 0.01609 0.01810 -0.01271
Y4 -0.13143 -0.01257 -0.00380
Y5 0.00257 0.00020 -0.00025
Y6 0.00974 0.01542 0.00227
Y7 -0.00168 -0.00115 0.00008
Y8 0.00012 0.00095 0.00214
Y9 0.00314 0.00101 0.00061
Y10 -0.00032 0.00021 0.00081
Y11 -0.00051 -0.00046 -0.00019
Y12 0.00039 0.00096 0.00031
Ag1 0.00081 0.00127 -0.00104
Ag2 0.00012 0.00019 -0.00037
Au1 0.00055 0.00070 -0.00018
Au2 -0.00165 0.00030 -0.00072

Y4 moved by -0.01500 -0.00001 -0.00001
K1 -0.00046 0.00027 0.00009
K2 -0.00027 -0.00066 0.00042
Br1 0.00197 0.00301 0.00039
Br2 0.00167 -0.00247 0.00024
Br3 0.00077 0.00064 -0.00127
Br4 0.00102 -0.00003 -0.00042
Br5 -0.00167 0.00099 -0.00105
Br6 -0.03504 0.01347 0.00463
Br7 -0.00018 0.00067 -0.00144
Br8 0.00035 -0.00002 -0.00365
Br9 -0.00081 -0.00011 0.00043
Br10 -0.02249 0.00029 -0.01643
Br11 0.00027 -0.00062 -0.00033
Br12 0.00331 -0.00046 -0.00156
Br13 -0.03691 0.02233 0.01443
Br14 -0.00769 -0.01017 0.00426
Br15 -0.00004 -0.00116 0.00131
Br16 0.00136 -0.00107 -0.00087
Br17 -0.00034 0.00053 -0.00020
Br18 0.00011 0.00056 -0.00107
Br19 -0.02190 -0.00182 -0.03036
Br20 -0.00042 0.00110 0.00166
Br21 0.00025 -0.00003 0.00037
Br22 -0.00045 0.00016 -0.00056
Br23 -0.00562 -0.01033 0.00420
Br24 -0.00089 0.00189 0.00179
Br25 0.00064 -0.00036 0.00042
Br26 0.00115 -0.00059 0.00042
Br27 -0.00004 0.00017 0.00035
Br28 -0.00128 0.00101 0.00014
Br29 -0.00019 -0.00009 -0.00076
Br30 0.00162 -0.00127 -0.00016
Br31 -0.00145 0.00085 -0.00080
Br32 0.00008 0.00111 -0.00112
Br33 -0.00051 0.00071 -0.00093
Br34 -0.00102 0.00031 -0.00125
Br35 0.00202 0.00366 -0.00060
Br36 -0.00049 0.00047 0.00042
Br37 -0.00008 0.00063 0.00013
Br38 0.00017 -0.00020 -0.00042
Br39 0.00338 0.00118 0.00264
Br40 0.00188 -0.00081 0.00067
Br41 0.00038 -0.00055 0.00003
Br42 -0.00088 0.00126 -0.00021
Y1 -0.00281 0.00104 0.00300
Y2 0.02060 -0.00218 0.00960
Y3 -0.01777 -0.01692 0.01171
Y4 0.13280 0.01284 0.00321
Y5 -0.00228 0.00021 -0.00061
Y6 -0.00792 -0.01714 -0.00296
Y7 0.00035 -0.00066 0.00127
Y8 0.00141 -0.00305 -0.00078
Y9 -0.00357 -0.00029 -0.00186
Y10 0.00114 0.00081 0.00113
Y11 -0.00028 0.00100 -0.00018
Y12 0.00117 -0.00093 0.00081
Ag1 -0.00051 0.00185 -0.00123
Ag2 -0.00084 0.00017 0.00068
Au1 -0.00094 -0.00075 0.00291
Au2 -0.00182 -0.00039 -0.00067

Y4 moved by 0.00371 0.01453 -0.00002
K1 0.00068 0.00038 -0.00046
K2 -0.00016 -0.00085 0.00070
Br1 -0.00207 -0.00463 0.00044
Br2 0.00066 -0.00254 0.00027
Br3 -0.00338 0.00117 0.00004
Br4 -0.00005 -0.00044 -0.00024
Br5 -0.00116 0.00014 -0.00228
Br6 -0.00808 0.00840 0.00387
Br7 -0.00011 0.00119 -0.00085
Br8 -0.00129 0.00175 0.00243
Br9 0.00017 -0.00118 -0.00040
Br10 0.00796 0.00324 0.00829
Br11 0.00082 0.00027 0.00062
Br12 -0.00126 0.00123 0.00234
Br13 -0.00426 0.01219 0.00198
Br14 0.00436 0.04928 -0.01087
Br15 0.00025 -0.00036 0.00090
Br16 0.00027 -0.00019 -0.00025
Br17 -0.00051 0.00011 -0.00025
Br18 -0.00046 0.00033 -0.00036
Br19 0.01065 0.00663 0.01263
Br20 -0.00193 -0.00158 -0.00318
Br21 0.00011 0.00012 0.00079
Br22 -0.00102 0.00045 -0.00075
Br23 0.00725 0.03989 -0.02082
Br24 0.00023 -0.00186 -0.00346
Br25 0.00036 -0.00060 0.00051
Br26 0.00092 -0.00033 0.00087
Br27 0.00086 -0.00026 -0.00032
Br28 -0.00018 0.00076 -0.00076
Br29 0.00128 0.00134 -0.00001
Br30 0.00083 -0.00095 0.00083
Br31 0.00023 0.00094 -0.00085
Br32 -0.00056 0.00195 -0.00047
Br33 -0.00082 -0.00011 -0.00140
Br34 -0.00079 -0.00012 -0.00142
Br35 -0.00221 -0.00076 0.00025
Br36 0.00056 -0.00121 -0.00062
Br37 -0.00006 -0.00128 0.00066
Br38 0.00047 -0.00059 -0.00038
Br39 -0.00206 -0.00220 0.00038
Br40 0.00108 -0.00104 -0.00028
Br41 0.00026 -0.00158 0.00012
Br42 -0.00095 -0.00064 0.00026
Y1 0.00042 -0.00165 -0.00094
Y2 -0.00354 0.00034 0.00926
Y3 0.02035 -0.01107 -0.01096
Y4 -0.04474 -0.12010 -0.00623
Y5 0.00074 -0.00138 -0.00277
Y6 0.01896 0.01323 0.01501
Y7 -0.00120 -0.00124 0.00127
Y8 0.00143 0.00194 0.00423
Y9 -0.00015 0.00458 0.00093
Y10 -0.00009 0.00105 0.00047
Y11 -0.00128 0.00329 -0.00055
Y12 0.00224 0.00255 0.00162
Ag1 0.00066 0.00297 -0.00095
Ag2 -0.00040 -0.00031 0.00034
Au1 0.00035 -0.00092 0.00124
Au2 -0.00061 0.00031 -0.00045

Y4 moved by -0.00371 -0.01453 0.00002
K1 0.00003 0.00038 0.00048
K2 -0.00024 -0.00058 0.00002
Br1 0.00312 0.00465 0.00080
Br2 -0.00023 -0.00011 0.00019
Br3 0.00158 -0.00005 -0.00087
Br4 0.00052 0.00226 -0.00054
Br5 0.00041 0.00203 0.00064
Br6 0.00645 -0.00753 -0.00412
Br7 -0.00022 0.00038 -0.00099
Br8 0.00089 -0.00161 -0.00266
Br9 0.00110 0.00014 0.00187
Br10 -0.00695 -0.00349 -0.00746
Br11 0.00051 -0.00088 0.00086
Br12 0.00286 -0.00177 -0.00075
Br13 0.00607 -0.01432 -0.00160
Br14 -0.00615 -0.05153 0.01200
Br15 0.00007 -0.00083 0.00097
Br16 0.00109 -0.00116 -0.00030
Br17 -0.00051 0.00088 -0.00030
Br18 -0.00023 0.00022 -0.00056
Br19 -0.01122 -0.00607 -0.01373
Br20 -0.00002 0.00080 0.00299
Br21 -0.00010 0.00093 -0.00114
Br22 -0.00041 -0.00002 -0.00063
Br23 -0.00648 -0.03821 0.02018
Br24 0.00039 0.00152 0.00390
Br25 0.00060 0.00017 -0.00002
Br26 0.00071 -0.00072 0.00043
Br27 -0.00003 0.00034 0.00057
Br28 -0.00100 0.00071 0.00027
Br29 0.00053 -0.00219 0.00080
Br30 0.00166 -0.00157 -0.00060
Br31 -0.00204 0.00090 0.00138
Br32 -0.00040 0.00019 -0.00103
Br33 -0.00018 0.00117 -0.00065
Br34 -0.00097 0.00057 -0.00112
Br35 0.00202 0.00186 -0.00067
Br36 -0.00120 0.00124 0.00068
Br37 0.00020 0.00133 0.00008
Br38 0.00045 -0.00002 -0.00008
Br39 0.00225 -0.00085 0.00171
Br40 0.00038 0.00019 0.00093
Br41 0.00072 -0.00008 -0.00020
Br42 -0.00050 0.00234 -0.00050
Y1 -0.00201 0.00201 0.00083
Y2 0.00461 -0.00133 -0.01000
Y3 -0.02203 0.01259 0.00986
Y4 0.04518 0.12070 0.00623
Y5 -0.00045 0.00177 0.00191
Y6 -0.01688 -0.01492 -0.01552
Y7 -0.00014 -0.00058 0.00008
Y8 0.00010 -0.00404 -0.00284
Y9 -0.00031 -0.00384 -0.00217
Y10 0.00092 -0.00003 0.00148
Y11 0.00047 -0.00276 0.00017
Y12 -0.00068 -0.00251 -0.00050
Ag1 -0.00034 0.00016 -0.00131
Ag2 -0.00032 0.00067 -0.00002
Au1 -0.00073 0.00087 0.00149
Au2 -0.00288 -0.00041 -0.00092

Y4 moved by 0.00168 0.00171 0.01481
K1 0.00051 -0.00008 0.00060
K2 -0.00027 -0.00052 0.00238
Br1 -0.00047 -0.00229 0.00225
Br2 -0.00054 -0.00091 0.00144
Br3 -0.00205 0.00009 0.00279
Br4 0.00000 0.00035 0.00034
Br5 -0.00147 -0.00240 -0.00244
Br6 -0.01252 0.00868 0.01092
Br7 -0.00031 0.00081 -0.00244
Br8 0.00093 -0.00032 -0.00161
Br9 -0.00037 -0.00269 -0.00244
Br10 0.02709 0.00291 0.03583
Br11 0.00031 -0.00057 -0.00074
Br12 0.00096 -0.00035 -0.00053
Br13 -0.01053 0.00771 0.00889
Br14 -0.00256 -0.00717 0.00637
Br15 0.00037 0.00072 -0.00061
Br16 0.00113 -0.00107 -0.00201
Br17 -0.00047 0.00031 -0.00103
Br18 0.00006 0.00061 -0.00178
Br19 0.02966 0.00119 0.05268
Br20 -0.00152 -0.00240 -0.00101
Br21 -0.00005 0.00118 -0.00051
Br22 -0.00142 0.00010 -0.00275
Br23 0.00098 -0.00980 0.01343
Br24 0.00021 -0.00217 -0.00088
Br25 0.00046 0.00001 0.00008
Br26 0.00112 -0.00063 -0.00087
Br27 0.00117 0.00016 -0.00088
Br28 0.00047 0.00059 -0.00153
Br29 0.00271 0.00103 -0.00058
Br30 0.00132 -0.00101 0.00072
Br31 0.00211 -0.00035 -0.00276
Br32 -0.00037 0.00209 -0.00048
Br33 -0.00083 0.00048 -0.00241
Br34 -0.00073 -0.00050 -0.00315
Br35 0.00098 0.00173 0.00033
Br36 -0.00046 0.00053 0.00168
Br37 -0.00024 -0.00026 -0.00047
Br38 0.00037 -0.00103 -0.00234
Br39 0.00163 -0.00095 0.00366
Br40 0.00126 -0.00028 0.00185
Br41 0.00024 -0.00157 -0.00001
Br42 -0.00100 0.00047 -0.00005
Y1 -0.00205 0.00153 0.00524
Y2 -0.01248 0.01197 0.02032
Y3 -0.00933 -0.00657 -0.00063
Y4 -0.01976 -0.02067 -0.13575
Y5 0.00093 -0.00193 0.00096
Y6 0.00775 0.01807 -0.01299
Y7 -0.00136 -0.00039 0.00581
Y8 0.00054 0.00072 0.00525
Y9 0.00009 0.00056 -0.00538
Y10 -0.00018 -0.00014 0.00493
Y11 -0.00064 0.00005 -0.00168
Y12 0.00223 0.00328 0.00453
Ag1 0.00030 0.00167 -0.00109
Ag2 -0.00085 -0.00008 0.00202
Au1 -0.00041 -0.00086 0.00065
Au2 -0.00262 0.00038 -0.00207

Y4 moved by -0.00168 -0.00171 -0.01481
K1 0.00021 0.00083 -0.00058
K2 -0.00013 -0.00092 -0.00167
Br1 0.00153 0.00229 -0.00100
Br2 0.00097 -0.00174 -0.00098
Br3 0.00026 0.00102 -0.00361
Br4 0.00046 0.00147 -0.00112
Br5 0.00072 0.00462 0.00081
Br6 0.01124 -0.00813 -0.01125
Br7 -0.00002 0.00076 0.00060
Br8 -0.00133 0.00048 0.00142
Br9 0.00165 0.00168 0.00394
Br10 -0.02790 -0.00369 -0.03773
Br11 0.00102 -0.00004 0.00223
Br12 0.00063 -0.00018 0.00216
Br13 0.01196 -0.00959 -0.00847
Br14 0.00190 0.00828 -0.00672
Br15 -0.00004 -0.00189 0.00248
Br16 0.00023 -0.00027 0.00147
Br17 -0.00055 0.00068 0.00049
Br18 -0.00074 -0.00006 0.00086
Br19 -0.02791 0.00013 -0.05099
Br20 -0.00042 0.00163 0.00085
Br21 0.00006 -0.00014 0.00016
Br22 0.00000 0.00033 0.00138
Br23 -0.00125 0.00832 -0.01262
Br24 0.00042 0.00182 0.00135
Br25 0.00049 -0.00044 0.00040
Br26 0.00050 -0.00042 0.00217
Br27 -0.00034 -0.00009 0.00113
Br28 -0.00165 0.00087 0.00104
Br29 -0.00093 -0.00189 0.00138
Br30 0.00117 -0.00152 -0.00048
Br31 -0.00396 0.00222 0.00333
Br32 -0.00058 0.00004 -0.00103
Br33 -0.00017 0.00058 0.00036
Br34 -0.00104 0.00096 0.00061
Br35 -0.00118 -0.00062 -0.00074
Br36 -0.00020 -0.00049 -0.00164
Br37 0.00038 0.00032 0.00123
Br38 0.00054 0.00043 0.00189
Br39 -0.00147 -0.00210 -0.00160
Br40 0.00020 -0.00056 -0.00121
Br41 0.00074 -0.00008 -0.00008
Br42 -0.00044 0.00124 -0.00019
Y1 0.00047 -0.00118 -0.00536
Y2 0.01374 -0.01322 -0.02143
Y3 0.00785 0.00799 -0.00063
Y4 0.01952 0.02126 0.13639
Y5 -0.00065 0.00235 -0.00180
Y6 -0.00587 -0.01981 0.01222
Y7 0.00002 -0.00142 -0.00448
Y8 0.00099 -0.00281 -0.00390
Y9 -0.00053 0.00018 0.00415
Y10 0.00100 0.00114 -0.00299
Y11 -0.00016 0.00048 0.00133
Y12 -0.00069 -0.00328 -0.00342
Ag1 0.00001 0.00146 -0.00118
Ag2 0.00013 0.00044 -0.00171
Au1 0.00003 0.00082 0.00210
Au2 -0.00086 -0.00048 0.00070

Y5 moved by 0.01500 0.00001 0.00001
K1 0.00008 0.00045 -0.00004
K2 0.00012 -0.00080 0.00049
Br1 0.00041 0.00102 0.00229
Br2 0.00077 -0.00159 -0.00009
Br3 -0.00186 0.00025 0.00179
Br4 0.00087 0.00057 -0.00108
Br5 -0.00118 0.00167 -0.00150
Br6 -0.00200 0.00018 0.00049
Br7 0.00177 0.00116 -0.00090
Br8 -0.00007 0.00003 -0.00009
Br9 -0.00025 -0.00003 0.00011
Br10 -0.00098 0.00026 0.00024
Br11 0.00219 0.00018 0.00192
Br12 0.00117 -0.00039 0.00114
Br13 0.00062 -0.00054 0.00012
Br14 -0.00063 0.00046 -0.00006
Br15 0.00002 -0.00050 0.00084
Br16 0.00089 -0.00152 -0.00107
Br17 -0.00090 0.00072 -0.00069
Br18 -0.00018 -0.00028 -0.00018
Br19 -0.00095 -0.00001 -0.00048
Br20 -0.00153 -0.00011 0.00076
Br21 0.02115 0.00207 0.02823
Br22 0.03554 -0.01123 -0.00698
Br23 -0.00185 -0.00136 0.00029
Br24 -0.00036 0.00011 0.00113
Br25 0.00891 0.01263 -0.00503
Br26 0.02081 -0.00204 0.01606
Br27 0.00048 -0.00041 0.00148
Br28 -0.00078 0.00062 0.00145
Br29 -0.00041 -0.00251 0.00044
Br30 0.03893 -0.02856 -0.00731
Br31 -0.00160 -0.00048 0.00000
Br32 0.00226 0.00503 -0.00244
Br33 -0.00107 -0.00002 -0.00075
Br34 -0.00209 0.00079 -0.00171
Br35 -0.00017 0.00021 -0.00033
Br36 -0.00120 -0.00146 -0.00219
Br37 -0.00030 -0.00021 0.00057
Br38 -0.00020 -0.00019 -0.00005
Br39 0.00015 -0.00214 0.00120
Br40 0.00212 -0.00240 -0.00124
Br41 -0.00115 -0.00284 0.00087
Br42 -0.00369 -0.00020 0.00101
Y1 -0.00208 0.00095 -0.00008
Y2 0.00460 0.00078 -0.00018
Y3 -0.00126 0.00075 -0.00080
Y4 0.00275 0.00027 0.00070
Y5 -0.11742 0.00279 -0.01280
Y6 0.00526 -0.00164 -0.00398
Y7 -0.01889 -0.00104 -0.01182
Y8 0.00266 -0.00058 -0.00137
Y9 -0.00096 0.00223 0.00104
Y10 0.00221 0.00067 0.00130
Y11 0.00886 0.01707 0.00343
Y12 0.00434 -0.00041 0.00061
Ag1 -0.00069 0.00155 -0.00119
Ag2 -0.00047 0.00275 0.00158
Au1 0.00081 0.00389 0.00047
Au2 -0.00355 0.00339 -0.00557

Y5 moved by -0.01500 -0.00001 -0.00001
K1 0.00064 0.00030 0.00006
K2 -0.00052 -0.00064 0.00022
Br1 0.00066 -0.00101 -0.00106
Br2 -0.00034 -0.00107 0.00055
Br3 0.00010 0.00087 -0.00262
Br4 -0.00040 0.00125 0.00031
Br5 0.00043 0.00053 -0.00014
Br6 0.00044 0.00051 -0.00077
Br7 -0.00208 0.00042 -0.00093
Br8 -0.00035 0.00012 -0.00012
Br9 0.00153 -0.00099 0.00137
Br10 0.00192 -0.00059 0.00050
Br11 -0.00086 -0.00079 -0.00044
Br12 0.00043 -0.00015 0.00046
Br13 0.00097 -0.00135 0.00034
Br14 -0.00006 0.00046 -0.00012
Br15 0.00031 -0.00068 0.00103
Br16 0.00047 0.00017 0.00053
Br17 -0.00012 0.00027 0.00014
Br18 -0.00050 0.00083 -0.00074
Br19 0.00039 0.00069 -0.00063
Br20 -0.00041 -0.00066 -0.00093
Br21 -0.02069 -0.00077 -0.02747
Br22 -0.03533 0.01075 0.00453
Br23 0.00160 0.00008 0.00032
Br24 0.00099 -0.00044 -0.00066
Br25 -0.00808 -0.01292 0.00551
Br26 -0.01928 0.00089 -0.01528
Br27 0.00035 0.00048 -0.00122
Br28 -0.00040 0.00085 -0.00194
Br29 0.00220 0.00169 0.00035
Br30 -0.03846 0.02753 0.00837
Br31 -0.00023 0.00234 0.00055
Br32 -0.00326 -0.00268 0.00087
Br33 0.00007 0.00107 -0.00129
Br34 0.00033 -0.00034 -0.00082
Br35 -0.00002 0.00091 -0.00009
Br36 0.00054 0.00149 0.00225
Br37 0.00044 0.00026 0.00018
Br38 0.00112 -0.00042 -0.00040
Br39 0.00002 -0.00091 0.00088
Br40 -0.00066 0.00156 0.00189
Br41 0.00213 0.00118 -0.00095
Br42 0.00226 0.00189 -0.00125
Y1 0.00050 -0.00060 -0.00002
Y2 -0.00354 -0.00187 -0.00062
Y3 -0.00029 0.00064 -0.00038
Y4 -0.00211 0.00028 -0.00036
Y5 0.11802 -0.00349 0.01156
Y6 -0.00342 -0.00017 0.00330
Y7 0.01747 -0.00076 0.01314
Y8 -0.00114 -0.00151 0.00273
Y9 0.00052 -0.00150 -0.00228
Y10 -0.00138 0.00035 0.00064
Y11 -0.00967 -0.01643 -0.00377
Y12 -0.00279 0.00044 0.00051
Ag1 0.00100 0.00158 -0.00108
Ag2 -0.00023 -0.00238 -0.00127
Au1 -0.00121 -0.00406 0.00231
Au2 0.00001 -0.00351 0.00429

Y5 moved by 0.00371 0.01453 -0.00002
K1 0.00027 0.00038 -0.00017
K2 -0.00014 0.00030 0.00054
Br1 0.00053 0.00080 0.00069
Br2 0.00069 -0.00186 -0.00034
Br3 -0.00159 0.00151 -0.00026
Br4 0.00061 0.00092 -0.00116
Br5 -0.00137 -0.00054 -0.00085
Br6 -0.00180 -0.00006 0.00110
Br7 -0.00020 0.00022 -0.00266
Br8 -0.00014 -0.00028 -0.00040
Br9 -0.00015 -0.00211 0.00075
Br10 0.00073 -0.00018 0.00125
Br11 0.00023 -0.00090 -0.00034
Br12 0.00073 -0.00058 0.00059
Br13 0.00061 -0.00059 0.00034
Br14 -0.00054 0.00026 0.00017
Br15 0.00008 -0.00078 0.00116
Br16 0.00085 -0.00149 -0.00095
Br17 -0.00081 0.00096 -0.00054
Br18 -0.00082 -0.00165 0.00023
Br19 -0.00020 0.00057 -0.00042
Br20 -0.00104 -0.00018 -0.00030
Br21 0.00995 0.00727 0.01103
Br22 -0.00483 0.00571 0.00117
Br23 -0.00032 -0.00008 -0.00008
Br24 0.00010 -0.00004 0.00001
Br25 0.01051 0.03998 -0.02146
Br26 0.00742 0.00269 0.00922
Br27 0.00066 0.00157 -0.00058
Br28 0.00036 0.00091 -0.00114
Br29 -0.00101 -0.00145 0.00080
Br30 -0.01147 0.01114 0.00198
Br31 -0.00193 -0.00179 0.00007
Br32 -0.00326 0.04351 -0.01528
Br33 -0.00035 0.00119 -0.00123
Br34 -0.00075 0.00025 -0.00074
Br35 -0.00046 -0.00016 -0.00059
Br36 -0.00173 -0.00135 -0.00381
Br37 0.00021 0.00041 0.00046
Br38 0.00002 -0.00029 0.00043
Br39 -0.00012 -0.00271 0.00145
Br40 0.00100 -0.00230 -0.00331
Br41 -0.00198 -0.00436 0.00062
Br42 -0.00386 -0.00032 0.00060
Y1 0.00008 0.00331 0.00148
Y2 0.00274 0.00502 -0.00086
Y3 -0.00097 0.00102 -0.00095
Y4 0.00092 -0.00129 -0.00162
Y5 -0.02622 -0.11352 -0.00971
Y6 0.00202 -0.00177 -0.00025
Y7 -0.00406 -0.00115 0.00838
Y8 0.00091 -0.00217 0.00155
Y9 0.00010 0.00298 0.00313
Y10 0.00074 -0.00124 -0.00081
Y11 0.01780 0.01401 0.01760
Y12 0.00290 0.00391 -0.00013
Ag1 -0.00019 0.00161 -0.00070
Ag2 0.00183 0.00342 0.00291
Au1 0.00689 -0.00454 0.00062
Au2 -0.00018 -0.00411 0.00131

Y5 moved by -0.00371 -0.01453 0.00002
K1 0.00045 0.00037 0.00019
K2 -0.00027 -0.00173 0.00017
Br1 0.00053 -0.00078 0.00056
Br2 -0.00025 -0.00080 0.00079
Br3 -0.00019 -0.00041 -0.00056
Br4 -0.00015 0.00090 0.00038
Br5 0.00062 0.00274 -0.00079
Br6 0.00024 0.00075 -0.00139
Br7 -0.00013 0.00132 0.00083
Br8 -0.00027 0.00043 0.00019
Br9 0.00142 0.00108 0.00074
Br10 0.00021 -0.00015 -0.00051
Br11 0.00109 0.00027 0.00181
Br12 0.00086 0.00005 0.00101
Br13 0.00098 -0.00130 0.00012
Br14 -0.00015 0.00066 -0.00035
Br15 0.00024 -0.00040 0.00071
Br16 0.00051 0.00014 0.00041
Br17 -0.00021 0.00003 -0.00002
Br18 0.00013 0.00220 -0.00114
Br19 -0.00037 0.00010 -0.00069
Br20 -0.00089 -0.00059 0.00013
Br21 -0.00997 -0.00630 -0.01141
Br22 0.00324 -0.00517 -0.00245
Br23 0.00005 -0.00121 0.00069
Br24 0.00053 -0.00029 0.00046
Br25 -0.00844 -0.03748 0.02071
Br26 -0.00572 -0.00368 -0.00784
Br27 0.00017 -0.00149 0.00083
Br28 -0.00153 0.00055 0.00065
Br29 0.00282 0.00060 -0.00002
Br30 0.01394 -0.01388 -0.00171
Br31 0.00013 0.00364 0.00048
Br32 0.00194 -0.04422 0.01492
Br33 -0.00064 -0.00013 -0.00081
Br34 -0.00101 0.00021 -0.00179
Br35 0.00028 0.00128 0.00016
Br36 0.00106 0.00137 0.00384
Br37 -0.00007 -0.00035 0.00029
Br38 0.00089 -0.00032 -0.00088
Br39 0.00029 -0.00033 0.00062
Br40 0.00044 0.00146 0.00392
Br41 0.00294 0.00271 -0.00071
Br42 0.00240 0.00203 -0.00085
Y1 -0.00166 -0.00293 -0.00160
Y2 -0.00170 -0.00609 0.00006
Y3 -0.00057 0.00038 -0.00021
Y4 -0.00028 0.00186 0.00196
Y5 0.02584 0.11378 0.00860
Y6 -0.00016 -0.00004 -0.00046
Y7 0.00271 -0.00060 -0.00697
Y8 0.00061 0.00007 -0.00018
Y9 -0.00055 -0.00225 -0.00434
Y10 0.00009 0.00223 0.00275
Y11 -0.01837 -0.01336 -0.01775
Y12 -0.00133 -0.00390 0.00124
Ag1 0.00050 0.00152 -0.00156
Ag2 -0.00255 -0.00305 -0.00262
Au1 -0.00740 0.00449 0.00215
Au2 -0.00329 0.00402 -0.00272

Y5 moved by 0.00168 0.00171 0.01481
K1 0.00037 -0.00001 0.00113
K2 -0.00009 -0.00027 -0.00006
Br1 0.00050 -0.00082 -0.00089
Br2 0.00074 -0.00169 -0.00076
Br3 0.00066 -0.00014 -0.00170
Br4 0.00069 0.00044 -0.00177
Br5 -0.00023 0.00072 0.00024
Br6 -0.00097 0.00050 0.00075
Br7 -0.00087 -0.00232 -0.00164
Br8 -0.00005 -0.00069 -0.00194
Br9 0.00079 -0.00127 0.00206
Br10 -0.00036 0.00055 0.00128
Br11 -0.00047 -0.00239 -0.00222
Br12 0.00072 -0.00082 -0.00102
Br13 0.00108 0.00012 -0.00050
Br14 0.00003 0.00089 -0.00060
Br15 0.00024 -0.00023 0.00061
Br16 0.00015 -0.00225 -0.00150
Br17 -0.00116 0.00101 -0.00198
Br18 -0.00059 -0.00030 -0.00060
Br19 -0.00022 0.00066 -0.00159
Br20 -0.00055 -0.00094 -0.00244
Br21 0.02839 0.00042 0.04846
Br22 -0.01278 0.00681 0.01175
Br23 0.00039 0.00035 -0.00144
Br24 0.00075 -0.00081 -0.00221
Br25 0.00130 -0.00862 0.01416
Br26 0.02434 0.00013 0.03779
Br27 0.00294 0.00107 -0.00250
Br28 0.00237 0.00008 -0.00229
Br29 0.00162 -0.00061 0.00107
Br30 -0.00709 0.00529 0.00459
Br31 -0.00098 0.00172 0.00120
Br32 0.00009 -0.00804 0.00485
Br33 -0.00049 0.00113 -0.00207
Br34 -0.00159 0.00064 0.00025
Br35 -0.00038 0.00050 -0.00130
Br36 -0.00075 -0.00165 -0.00080
Br37 0.00016 0.00052 -0.00045
Br38 0.00053 -0.00008 0.00087
Br39 -0.00027 -0.00178 0.00017
Br40 0.00091 -0.00220 -0.00036
Br41 -0.00087 -0.00270 0.00190
Br42 -0.00219 -0.00045 0.00173
Y1 -0.00034 0.00374 0.00347
Y2 0.00121 -0.00051 -0.00394
Y3 -0.00106 0.00001 0.00287
Y4 0.00077 -0.00235 0.00163
Y5 -0.02512 -0.01936 -0.12342
Y6 -0.00146 0.00080 0.00666
Y7 -0.01277 0.00950 0.01945
Y8 -0.00157 -0.00100 0.00589
Y9 -0.00049 0.00222 0.00295
Y10 0.00117 -0.00185 0.00144
Y11 0.00552 0.01915 -0.01269
Y12 0.00220 0.00165 -0.00381
Ag1 0.00003 0.00184 0.00099
Ag2 0.00106 0.00293 -0.00253
Au1 -0.00240 0.00002 0.00038
Au2 -0.00348 0.00073 0.00046

Y5 moved by -0.00168 -0.00171 -0.01481
K1 0.00034 0.00076 -0.00111
K2 -0.00031 -0.00116 0.00078
Br1 0.00056 0.00083 0.00214
Br2 -0.00031 -0.00097 0.00122
Br3 -0.00241 0.00124 0.00088
Br4 -0.00022 0.00137 0.00099
Br5 -0.00052 0.00147 -0.00188
Br6 -0.00061 0.00020 -0.00102
Br7 0.00055 0.00391 -0.00020
Br8 -0.00036 0.00085 0.00173
Br9 0.00048 0.00025 -0.00058
Br10 0.00129 -0.00087 -0.00053
Br11 0.00180 0.00180 0.00371
Br12 0.00087 0.00029 0.00262
Br13 0.00050 -0.00201 0.00096
Br14 -0.00072 0.00003 0.00043
Br15 0.00009 -0.00096 0.00125
Br16 0.00121 0.00091 0.00096
Br17 0.00016 -0.00003 0.00143
Br18 -0.00009 0.00086 -0.00033
Br19 -0.00034 0.00002 0.00049
Br20 -0.00139 0.00017 0.00228
Br21 -0.02625 0.00118 -0.04626
Br22 0.01166 -0.00652 -0.01318
Br23 -0.00063 -0.00162 0.00205
Br24 -0.00012 0.00048 0.00269
Br25 -0.00040 0.00801 -0.01349
Br26 -0.02428 -0.00161 -0.03920
Br27 -0.00214 -0.00100 0.00276
Br28 -0.00357 0.00139 0.00182
Br29 0.00017 -0.00025 -0.00028
Br30 0.00961 -0.00788 -0.00440
Br31 -0.00085 0.00013 -0.00066
Br32 -0.00108 0.01034 -0.00652
Br33 -0.00051 -0.00007 0.00003
Br34 -0.00017 -0.00019 -0.00280
Br35 0.00020 0.00061 0.00088
Br36 0.00010 0.00169 0.00087
Br37 -0.00002 -0.00047 0.00121
Br38 0.00038 -0.00053 -0.00134
Br39 0.00044 -0.00127 0.00191
Br40 0.00055 0.00135 0.00101
Br41 0.00185 0.00103 -0.00198
Br42 0.00074 0.00215 -0.00197
Y1 -0.00124 -0.00341 -0.00357
Y2 -0.00012 -0.00054 0.00313
Y3 -0.00049 0.00137 -0.00405
Y4 -0.00012 0.00288 -0.00132
Y5 0.02445 0.01990 0.12303
Y6 0.00330 -0.00261 -0.00735
Y7 0.01161 -0.01147 -0.01836
Y8 0.00311 -0.00109 -0.00454
Y9 0.00006 -0.00148 -0.00420
Y10 -0.00035 0.00287 0.00052
Y11 -0.00629 -0.01855 0.01223
Y12 -0.00064 -0.00163 0.00495
Ag1 0.00028 0.00129 -0.00327
Ag2 -0.00178 -0.00257 0.00288
Au1 0.00207 -0.00007 0.00233
Au2 -0.00008 -0.00079 -0.00178

Y6 moved by 0.01500 0.00001 0.00001
K1 0.00063 0.00034 0.00003
K2 -0.00054 -0.00073 0.00019
Br1 0.01107 0.02426 -0.00773
Br2 -0.00048 -0.00201 0.00042
Br3 0.03333 -0.02295 -0.00955
Br4 -0.00195 0.00027 -0.00008
Br5 -0.00026 0.00062 -0.00068
Br6 0.00063 -0.00133 -0.00177
Br7 -0.00062 0.00056 -0.00060
Br8 -0.00087 0.00025 0.00017
Br9 0.00070 -0.00071 0.00067
Br10 -0.00013 -0.00161 -0.00185
Br11 0.00016 -0.00089 0.00110
Br12 -0.00028 0.00018 0.00061
Br13 -0.00194 -0.00205 0.00118
Br14 -0.00193 -0.00157 0.00056
Br15 0.00030 -0.00114 0.00136
Br16 0.00007 -0.00029 -0.00049
Br17 -0.00028 -0.00039 -0.00099
Br18 -0.00049 0.00042 -0.00044
Br19 0.00443 0.00675 -0.00405
Br20 0.01917 -0.00314 0.01584
Br21 -0.00139 -0.00013 -0.00053
Br22 -0.00130 0.00043 0.00014
Br23 0.02028 0.00134 0.02472
Br24 0.03866 -0.01140 -0.00654
Br25 -0.00020 -0.00067 0.00015
Br26 0.00019 -0.00034 0.00145
Br27 0.00017 -0.00014 0.00177
Br28 -0.00045 0.00019 0.00106
Br29 0.00189 -0.00026 0.00025
Br30 0.00065 -0.00162 0.00206
Br31 -0.00027 0.00116 -0.00007
Br32 -0.00150 0.00197 0.00049
Br33 0.00096 0.00094 0.00035
Br34 -0.00048 0.00010 -0.00081
Br35 -0.00075 0.00116 -0.00067
Br36 -0.00186 0.00039 -0.00055
Br37 0.00184 0.00073 0.00062
Br38 0.00060 -0.00032 -0.00013
Br39 -0.00071 -0.00074 0.00031
Br40 0.00007 -0.00032 0.00021
Br41 0.00038 -0.00067 -0.00015
Br42 -0.00065 0.00129 -0.00037
Y1 0.00122 0.00016 -0.00019
Y2 -0.00061 0.00077 0.00130
Y3 0.00235 0.00032 -0.00045
Y4 0.00915 0.01647 0.00418
Y5 0.00448 0.00021 -0.00332
Y6 -0.11713 -0.01232 -0.00175
Y7 0.00117 -0.00027 -0.00160
Y8 -0.01767 -0.00091 -0.01249
Y9 0.00253 -0.00008 -0.00040
Y10 -0.00092 0.00137 0.00060
Y11 0.00161 0.00029 0.00124
Y12 0.00005 -0.00017 0.00030
Ag1 0.00310 0.00391 0.00006
Ag2 -0.00019 -0.00030 -0.00009
Au1 -0.00096 -0.00099 0.00053
Au2 -0.00500 0.00358 -0.00553

Y6 moved by -0.01500 -0.00001 -0.00001
K1 0.00009 0.00041 0.00000
K2 0.00014 -0.00070 0.00053
Br1 -0.01015 -0.02397 0.00890
Br2 0.00093 -0.00064 0.00004
Br3 -0.03354 0.02279 0.00782
Br4 0.00243 0.00152 -0.00070
Br5 -0.00050 0.00157 -0.00096
Br6 -0.00220 0.00202 0.00150
Br7 0.00029 0.00101 -0.00124
Br8 0.00045 -0.00010 -0.00038
Br9 0.00058 -0.00032 0.00081
Br10 0.00107 0.00128 0.00259
Br11 0.00117 0.00028 0.00038
Br12 0.00187 -0.00072 0.00099
Br13 0.00352 0.00018 -0.00072
Br14 0.00124 0.00250 -0.00074
Br15 0.00002 -0.00004 0.00051
Br16 0.00130 -0.00105 -0.00006
Br17 -0.00073 0.00138 0.00044
Br18 -0.00020 0.00013 -0.00048
Br19 -0.00495 -0.00606 0.00290
Br20 -0.02104 0.00243 -0.01548
Br21 0.00140 0.00118 0.00018
Br22 -0.00013 0.00000 -0.00152
Br23 -0.02097 -0.00287 -0.02515
Br24 -0.03977 0.01197 0.00820
Br25 0.00116 0.00024 0.00034
Br26 0.00143 -0.00071 -0.00015
Br27 0.00065 0.00021 -0.00151
Br28 -0.00073 0.00127 -0.00155
Br29 -0.00009 -0.00060 0.00054
Br30 0.00184 -0.00091 -0.00183
Br31 -0.00156 0.00069 0.00062
Br32 0.00054 0.00016 -0.00199
Br33 -0.00197 0.00011 -0.00240
Br34 -0.00128 0.00035 -0.00172
Br35 0.00056 -0.00005 0.00025
Br36 0.00121 -0.00036 0.00061
Br37 -0.00171 -0.00068 0.00013
Br38 0.00031 -0.00029 -0.00032
Br39 0.00088 -0.00230 0.00177
Br40 0.00140 -0.00052 0.00044
Br41 0.00060 -0.00098 0.00007
Br42 -0.00079 0.00042 0.00013
Y1 -0.00280 0.00020 0.00010
Y2 0.00167 -0.00183 -0.00210
Y3 -0.00388 0.00106 -0.00073
Y4 -0.00851 -0.01606 -0.00387
Y5 -0.00419 0.00020 0.00247
Y6 0.11959 0.01090 0.00146
Y7 -0.00251 -0.00154 0.00294
Y8 0.01929 -0.00120 0.01387
Y9 -0.00299 0.00083 -0.00084
Y10 0.00175 -0.00036 0.00135
Y11 -0.00242 0.00024 -0.00162
Y12 0.00151 0.00019 0.00082
Ag1 -0.00284 -0.00079 -0.00235
Ag2 -0.00053 0.00066 0.00040
Au1 0.00058 0.00095 0.00221
Au2 0.00152 -0.00366 0.00414

Y6 moved by 0.00371 0.01453 -0.00002
K1 0.00053 0.00150 0.00029
K2 -0.00029 -0.00073 0.00022
Br1 0.02306 0.07308 -0.02348
Br2 -0.00135 -0.00435 0.00052
Br3 -0.01400 0.01372 0.00272
Br4 -0.00249 -0.00019 0.00042
Br5 -0.00067 -0.00004 -0.00058
Br6 -0.00040 -0.00138 -0.00348
Br7 -0.00010 0.00109 -0.00091
Br8 -0.00056 0.00008 0.00050
Br9 0.00029 -0.00120 0.00032
Br10 -0.00060 -0.00152 -0.00305
Br11 0.00083 0.00028 0.00057
Br12 0.00096 -0.00030 0.00144
Br13 -0.00228 -0.00228 0.00099
Br14 -0.00281 -0.00309 0.00048
Br15 -0.00032 -0.00258 0.00165
Br16 0.00023 -0.00017 -0.00063
Br17 -0.00027 -0.00039 -0.00112
Br18 -0.00044 0.00009 -0.00026
Br19 0.00338 0.02649 -0.01714
Br20 0.00393 0.00280 0.00444
Br21 0.00003 0.00126 -0.00068
Br22 -0.00084 0.00029 -0.00109
Br23 0.01021 0.00635 0.01083
Br24 -0.00276 0.00518 0.00185
Br25 0.00067 0.00014 0.00033
Br26 0.00081 -0.00036 0.00019
Br27 0.00131 0.00034 -0.00073
Br28 -0.00026 0.00207 -0.00098
Br29 0.00113 -0.00053 0.00007
Br30 0.00066 -0.00039 -0.00038
Br31 -0.00054 0.00053 -0.00028
Br32 -0.00067 0.00160 -0.00083
Br33 -0.00084 0.00017 -0.00208
Br34 -0.00099 -0.00011 -0.00170
Br35 -0.00083 -0.00092 -0.00009
Br36 0.00001 0.00022 0.00104
Br37 -0.00010 -0.00026 -0.00165
Br38 0.00054 -0.00071 -0.00067
Br39 -0.00084 -0.00300 0.00108
Br40 0.00034 -0.00036 0.00106
Br41 0.00041 -0.00099 0.00015
Br42 -0.00084 0.00130 -0.00005
Y1 -0.00044 -0.00147 -0.00182
Y2 0.00097 0.00252 0.00292
Y3 0.00098 0.00479 -0.00126
Y4 0.01814 0.01428 0.01671
Y5 0.00050 -0.00047 0.00068
Y6 -0.04004 -0.13456 -0.00326
Y7 -0.00070 -0.00195 0.00176
Y8 -0.00270 -0.00184 0.00834
Y9 0.00166 0.00438 -0.00175
Y10 0.00132 0.00402 0.00318
Y11 -0.00020 -0.00159 -0.00206
Y12 0.00051 0.00019 0.00036
Ag1 0.00725 0.00452 0.00440
Ag2 -0.00032 0.00019 0.00066
Au1 -0.00032 -0.00045 0.00127
Au2 0.00011 -0.00529 0.00061

Y6 moved by -0.00371 -0.01453 0.00002
K1 0.00019 -0.00075 -0.00025
K2 -0.00012 -0.00070 0.00050
Br1 -0.02019 -0.06850 0.02310
Br2 0.00176 0.00169 -0.00005
Br3 0.01230 -0.01243 -0.00360
Br4 0.00293 0.00202 -0.00120
Br5 -0.00008 0.00223 -0.00105
Br6 -0.00117 0.00207 0.00324
Br7 -0.00022 0.00047 -0.00093
Br8 0.00015 0.00007 -0.00072
Br9 0.00099 0.00017 0.00117
Br10 0.00156 0.00120 0.00383
Br11 0.00050 -0.00090 0.00091
Br12 0.00063 -0.00024 0.00016
Br13 0.00389 0.00038 -0.00052
Br14 0.00214 0.00400 -0.00066
Br15 0.00064 0.00141 0.00021
Br16 0.00113 -0.00118 0.00008
Br17 -0.00074 0.00139 0.00056
Br18 -0.00025 0.00046 -0.00067
Br19 -0.00477 -0.02812 0.01698
Br20 -0.00596 -0.00356 -0.00481
Br21 -0.00002 -0.00020 0.00032
Br22 -0.00059 0.00014 -0.00028
Br23 -0.01048 -0.00755 -0.01027
Br24 0.00358 -0.00559 -0.00147
Br25 0.00028 -0.00057 0.00016
Br26 0.00081 -0.00069 0.00111
Br27 -0.00050 -0.00027 0.00099
Br28 -0.00092 -0.00062 0.00050
Br29 0.00067 -0.00034 0.00073
Br30 0.00184 -0.00214 0.00061
Br31 -0.00129 0.00132 0.00083
Br32 -0.00029 0.00053 -0.00068
Br33 -0.00014 0.00090 0.00004
Br34 -0.00077 0.00057 -0.00084
Br35 0.00064 0.00204 -0.00033
Br36 -0.00065 -0.00019 -0.00097
Br37 0.00025 0.00034 0.00239
Br38 0.00037 0.00010 0.00021
Br39 0.00101 -0.00004 0.00100
Br40 0.00111 -0.00048 -0.00041
Br41 0.00057 -0.00066 -0.00023
Br42 -0.00060 0.00041 -0.00019
Y1 -0.00115 0.00185 0.00173
Y2 0.00010 -0.00357 -0.00375
Y3 -0.00254 -0.00340 0.00009
Y4 -0.01774 -0.01387 -0.01660
Y5 -0.00022 0.00089 -0.00152
Y6 0.04095 0.13049 0.00379
Y7 -0.00063 0.00014 -0.00043
Y8 0.00422 -0.00034 -0.00707
Y9 -0.00209 -0.00365 0.00051
Y10 -0.00050 -0.00303 -0.00122
Y11 -0.00061 0.00210 0.00168
Y12 0.00104 -0.00018 0.00075
Ag1 -0.00692 -0.00140 -0.00662
Ag2 -0.00040 0.00017 -0.00035
Au1 -0.00006 0.00041 0.00146
Au2 -0.00360 0.00519 -0.00194

Y6 moved by 0.00168 0.00171 0.01481
K1 0.00048 0.00080 -0.00036
K2 -0.00019 -0.00118 0.00157
Br1 -0.00113 -0.00857 0.00880
Br2 0.00023 -0.00106 0.00117
Br3 -0.01183 0.00856 0.00599
Br4 0.00036 -0.00010 0.00105
Br5 -0.00076 0.00076 -0.00163
Br6 -0.00072 -0.00117 -0.00086
Br7 -0.00015 0.00125 -0.00191
Br8 -0.00023 0.00032 0.00095
Br9 0.00028 -0.00064 -0.00039
Br10 0.00016 -0.00178 -0.00035
Br11 0.00064 0.00027 -0.00035
Br12 -0.00003 0.00031 0.00217
Br13 -0.00076 -0.00224 0.00199
Br14 -0.00182 -0.00152 0.00162
Br15 -0.00010 -0.00123 0.00077
Br16 -0.00026 0.00000 -0.00202
Br17 -0.00095 -0.00125 -0.00170
Br18 -0.00028 0.00069 -0.00089
Br19 0.00111 -0.00654 0.01167
Br20 0.02382 -0.00197 0.04106
Br21 0.00028 0.00141 -0.00165
Br22 -0.00029 -0.00044 -0.00321
Br23 0.02389 -0.00114 0.04136
Br24 -0.01331 0.00659 0.01205
Br25 0.00063 0.00025 -0.00071
Br26 0.00138 -0.00106 -0.00194
Br27 0.00344 -0.00042 -0.00219
Br28 0.00200 0.00176 -0.00295
Br29 0.00075 -0.00118 -0.00030
Br30 0.00234 -0.00192 -0.00099
Br31 -0.00048 0.00032 -0.00088
Br32 0.00023 0.00025 -0.00180
Br33 -0.00164 -0.00149 -0.00419
Br34 -0.00098 -0.00032 -0.00321
Br35 -0.00004 -0.00025 0.00112
Br36 -0.00130 0.00067 0.00094
Br37 -0.00096 -0.00330 -0.00050
Br38 0.00056 -0.00109 -0.00217
Br39 0.00027 -0.00210 0.00233
Br40 0.00073 -0.00017 0.00114
Br41 0.00089 -0.00047 -0.00060
Br42 -0.00041 0.00187 -0.00087
Y1 0.00026 -0.00234 0.00068
Y2 0.00055 0.00182 0.00276
Y3 0.00070 0.00239 -0.00518
Y4 0.00573 0.01811 -0.01213
Y5 -0.00304 0.00116 0.00675
Y6 -0.01477 -0.02072 -0.12411
Y7 -0.00326 -0.00101 0.00626
Y8 -0.01146 0.01063 0.02129
Y9 0.00076 0.00152 -0.00485
Y10 0.00097 0.00424 0.00487
Y11 0.00001 -0.00211 0.00113
Y12 0.00053 -0.00057 0.00416
Ag1 0.00054 0.00448 -0.00512
Ag2 -0.00020 0.00041 0.00259
Au1 -0.00018 0.00079 0.00199
Au2 -0.00299 -0.00026 -0.00020

Y6 moved by -0.00168 -0.00171 -0.01481
K1 0.00024 -0.00004 0.00037
K2 -0.00022 -0.00026 -0.00085
Br1 0.00210 0.00825 -0.00731
Br2 0.00022 -0.00159 -0.00071
Br3 0.01017 -0.00749 -0.00680
Br4 0.00012 0.00191 -0.00183
Br5 0.00000 0.00143 -0.00001
Br6 -0.00085 0.00187 0.00059
Br7 -0.00018 0.00032 0.00007
Br8 -0.00019 -0.00017 -0.00115
Br9 0.00100 -0.00038 0.00187
Br10 0.00078 0.00144 0.00109
Br11 0.00069 -0.00087 0.00183
Br12 0.00161 -0.00083 -0.00056
Br13 0.00236 0.00036 -0.00152
Br14 0.00113 0.00245 -0.00180
Br15 0.00042 0.00004 0.00110
Br16 0.00161 -0.00134 0.00146
Br17 -0.00007 0.00223 0.00115
Br18 -0.00040 -0.00014 -0.00003
Br19 -0.00163 0.00742 -0.01295
Br20 -0.02421 0.00140 -0.03842
Br21 -0.00029 -0.00036 0.00129
Br22 -0.00114 0.00087 0.00183
Br23 -0.02610 -0.00072 -0.04303
Br24 0.01364 -0.00680 -0.01149
Br25 0.00032 -0.00068 0.00119
Br26 0.00024 0.00000 0.00324
Br27 -0.00259 0.00049 0.00243
Br28 -0.00316 -0.00030 0.00245
Br29 0.00106 0.00033 0.00110
Br30 0.00013 -0.00059 0.00122
Br31 -0.00135 0.00153 0.00142
Br32 -0.00119 0.00190 0.00030
Br33 0.00064 0.00253 0.00213
Br34 -0.00079 0.00077 0.00067
Br35 -0.00015 0.00137 -0.00154
Br36 0.00065 -0.00065 -0.00090
Br37 0.00110 0.00333 0.00126
Br38 0.00035 0.00048 0.00171
Br39 -0.00010 -0.00095 -0.00024
Br40 0.00073 -0.00067 -0.00050
Br41 0.00009 -0.00118 0.00051
Br42 -0.00102 -0.00017 0.00062
Y1 -0.00183 0.00268 -0.00079
Y2 0.00051 -0.00288 -0.00355
Y3 -0.00223 -0.00100 0.00398
Y4 -0.00512 -0.01763 0.01253
Y5 0.00336 -0.00076 -0.00762
Y6 0.01743 0.01929 0.12249
Y7 0.00192 -0.00080 -0.00491
Y8 0.01279 -0.01254 -0.01965
Y9 -0.00123 -0.00079 0.00362
Y10 -0.00014 -0.00321 -0.00292
Y11 -0.00082 0.00265 -0.00148
Y12 0.00103 0.00059 -0.00303
Ag1 -0.00028 -0.00137 0.00279
Ag2 -0.00052 -0.00005 -0.00227
Au1 -0.00020 -0.00084 0.00073
Au2 -0.00044 0.00012 -0.00113

Y7 moved by 0.01500 0.00001 0.00001
K1 -0.00007 0.00096 -0.00004
K2 0.00216 -0.00204 0.00123
Br1 0.00027 -0.00020 0.00126
Br2 0.00014 -0.00121 0.00022
Br3 -0.00139 0.00074 0.00027
Br4 0.00038 0.00144 -0.00069
Br5 -0.00066 0.00125 -0.00109
Br6 -0.00112 0.00038 0.00011
Br7 0.00363 0.00977 -0.00398
Br8 0.00079 -0.00181 -0.00143
Br9 0.00065 0.00029 0.00006
Br10 0.00021 -0.00011 0.00025
Br11 0.01444 0.00192 0.02427
Br12 0.00031 -0.00145 -0.00067
Br13 0.00139 -0.00126 -0.00009
Br14 0.00000 0.00033 -0.00027
Br15 -0.00030 0.00016 0.00079
Br16 -0.00217 -0.00155 -0.00051
Br17 -0.00225 0.00144 -0.00064
Br18 -0.00161 -0.00231 0.00013
Br19 0.00004 0.00054 0.00034
Br20 -0.00363 0.00004 0.00248
Br21 0.00160 0.00049 0.00043
Br22 0.02222 0.00084 0.01856
Br23 -0.00004 -0.00048 0.00082
Br24 -0.00003 -0.00002 0.00360
Br25 0.00202 -0.00013 0.00064
Br26 0.03898 -0.01645 -0.00754
Br27 0.00878 0.01243 -0.00608
Br28 0.03207 -0.02119 -0.01190
Br29 0.00003 -0.00078 0.00059
Br30 0.00184 -0.00148 0.00137
Br31 -0.00174 0.00109 0.00063
Br32 0.00072 0.00091 0.00021
Br33 -0.00331 -0.00246 -0.00199
Br34 -0.00181 0.00050 -0.00156
Br35 0.00001 -0.00005 0.00022
Br36 -0.00006 0.00002 0.00026
Br37 -0.00204 -0.00298 0.00091
Br38 0.00054 -0.00084 -0.00067
Br39 0.00010 -0.00175 0.00105
Br40 0.00085 -0.00048 0.00038
Br41 0.00084 -0.00121 0.00000
Br42 -0.00055 0.00050 -0.00025
Y1 0.00592 0.01436 0.00277
Y2 0.00280 -0.00050 -0.00006
Y3 -0.00115 0.00241 0.00038
Y4 -0.00070 -0.00002 -0.00038
Y5 -0.01801 0.00134 -0.01082
Y6 0.00277 -0.00141 -0.00312
Y7 -0.12433 -0.01100 0.00442
Y8 0.01652 0.01417 -0.01392
Y9 -0.00075 0.00004 -0.00105
Y10 0.00401 0.00153 0.00172
Y11 -0.00103 0.00098 -0.00030
Y12 0.00055 -0.00066 0.00078
Ag1 0.00080 0.00163 -0.00070
Ag2 0.00217 0.00266 -0.00159
Au1 0.00010 0.00046 0.00123
Au2 -0.00191 0.00024 -0.00103

Y7 moved by -0.01500 -0.00001 -0.00001
K1 0.00079 -0.00020 0.00007
K2 -0.00256 0.00059 -0.00051
Br1 0.00079 0.00022 -0.00001
Br2 0.00029 -0.00145 0.00024
Br3 -0.00039 0.00037 -0.00109
Br4 0.00008 0.00038 -0.00009
Br5 -0.00010 0.00094 -0.00056
Br6 -0.00045 0.00031 -0.00039
Br7 -0.00387 -0.00816 0.00213
Br8 -0.00121 0.00196 0.00122
Br9 0.00062 -0.00131 0.00142
Br10 0.00073 -0.00022 0.00049
Br11 -0.01324 -0.00275 -0.02351
Br12 0.00128 0.00092 0.00227
Br13 0.00020 -0.00063 0.00055
Br14 -0.00069 0.00059 0.00009
Br15 0.00063 -0.00134 0.00108
Br16 0.00351 0.00024 -0.00004
Br17 0.00124 -0.00046 0.00010
Br18 0.00092 0.00287 -0.00106
Br19 -0.00060 0.00014 -0.00144
Br20 0.00169 -0.00081 -0.00264
Br21 -0.00160 0.00056 -0.00079
Br22 -0.02357 -0.00030 -0.01931
Br23 -0.00021 -0.00079 -0.00021
Br24 0.00066 -0.00032 -0.00312
Br25 -0.00107 -0.00030 -0.00016
Br26 -0.03915 0.01645 0.01010
Br27 -0.00804 -0.01235 0.00629
Br28 -0.03123 0.02145 0.01037
Br29 0.00177 -0.00008 0.00021
Br30 0.00065 -0.00105 -0.00113
Br31 -0.00009 0.00076 -0.00009
Br32 -0.00168 0.00123 -0.00171
Br33 0.00231 0.00348 -0.00005
Br34 0.00005 -0.00005 -0.00099
Br35 -0.00020 0.00117 -0.00064
Br36 -0.00060 0.00002 -0.00020
Br37 0.00218 0.00302 -0.00015
Br38 0.00038 0.00023 0.00021
Br39 0.00007 -0.00129 0.00103
Br40 0.00061 -0.00036 0.00027
Br41 0.00014 -0.00045 -0.00008
Br42 -0.00089 0.00121 0.00000
Y1 -0.00746 -0.01407 -0.00291
Y2 -0.00173 -0.00056 -0.00074
Y3 -0.00040 -0.00102 -0.00155
Y4 0.00133 0.00056 0.00071
Y5 0.01836 -0.00094 0.00998
Y6 -0.00092 -0.00040 0.00242
Y7 0.12262 0.00932 -0.00295
Y8 -0.01489 -0.01608 0.01510
Y9 0.00031 0.00070 -0.00019
Y10 -0.00319 -0.00048 0.00023
Y11 0.00022 -0.00045 -0.00006
Y12 0.00099 0.00068 0.00034
Ag1 -0.00049 0.00149 -0.00158
Ag2 -0.00285 -0.00231 0.00190
Au1 -0.00048 -0.00050 0.00149
Au2 -0.00156 -0.00033 -0.00034

Y7 moved by 0.00371 0.01453 -0.00002
K1 -0.00062 0.00284 -0.00054
K2 0.00034 0.00014 0.00045
Br1 0.00045 0.00016 0.00080
Br2 0.00016 -0.00163 0.00039
Br3 -0.00114 0.00090 -0.00030
Br4 0.00032 0.00130 -0.00041
Br5 -0.00053 0.00059 -0.00052
Br6 -0.00066 0.00052 0.00023
Br7 0.00331 0.03930 -0.01519
Br8 -0.00005 -0.00178 -0.00312
Br9 0.00106 -0.00085 0.00157
Br10 0.00013 0.00013 0.00047
Br11 0.00955 0.00653 0.01404
Br12 -0.00016 -0.00167 -0.00196
Br13 0.00114 -0.00109 -0.00013
Br14 -0.00004 0.00019 -0.00043
Br15 -0.00017 -0.00193 0.00100
Br16 -0.00275 0.00019 -0.00055
Br17 0.00012 0.00005 0.00005
Br18 -0.00298 -0.00425 -0.00060
Br19 -0.00018 0.00086 -0.00067
Br20 -0.00305 0.00136 0.00124
Br21 -0.00037 0.00001 -0.00119
Br22 0.00730 0.00371 0.00825
Br23 -0.00001 -0.00019 0.00044
Br24 -0.00068 0.00134 0.00260
Br25 -0.00018 -0.00074 -0.00129
Br26 -0.00456 0.00598 0.00311
Br27 0.00978 0.05507 -0.01755
Br28 -0.00854 0.01530 0.00152
Br29 0.00086 0.00008 0.00050
Br30 0.00212 -0.00132 -0.00057
Br31 -0.00222 0.00105 0.00146
Br32 0.00002 0.00289 -0.00084
Br33 -0.00261 0.00009 -0.00153
Br34 -0.00074 -0.00050 -0.00184
Br35 -0.00024 -0.00082 0.00050
Br36 -0.00039 -0.00020 -0.00004
Br37 -0.00195 -0.00102 0.00086
Br38 0.00108 -0.00169 -0.00109
Br39 -0.00020 -0.00217 0.00084
Br40 0.00083 -0.00072 0.00019
Br41 0.00036 -0.00247 0.00045
Br42 -0.00100 -0.00004 0.00005
Y1 0.01330 0.01285 0.01366
Y2 0.00106 -0.00196 -0.00261
Y3 -0.00019 0.00351 0.00205
Y4 -0.00017 -0.00007 0.00058
Y5 -0.00447 0.00021 0.00726
Y6 0.00200 -0.00224 -0.00108
Y7 -0.04110 -0.12259 -0.00001
Y8 0.01980 -0.01484 -0.00893
Y9 -0.00072 0.00057 -0.00139
Y10 0.00110 0.00484 0.00238
Y11 0.00118 0.00281 0.00095
Y12 0.00012 0.00322 0.00041
Ag1 0.00046 0.00139 -0.00176
Ag2 0.00625 -0.00263 -0.00308
Au1 0.00008 -0.00015 0.00139
Au2 -0.00159 -0.00041 -0.00047

Y7 moved by -0.00371 -0.01453 0.00002
K1 0.00133 -0.00208 0.00055
K2 -0.00075 -0.00156 0.00027
Br1 0.00061 -0.00014 0.00044
Br2 0.00027 -0.00102 0.00007
Br3 -0.00064 0.00022 -0.00053
Br4 0.00015 0.00052 -0.00037
Br5 -0.00022 0.00160 -0.00112
Br6 -0.00091 0.00017 -0.00050
Br7 -0.00447 -0.04054 0.01442
Br8 -0.00036 0.00194 0.00293
Br9 0.00021 -0.00018 -0.00009
Br10 0.00082 -0.00046 0.00028
Br11 -0.00822 -0.00704 -0.01259
Br12 0.00177 0.00114 0.00359
Br13 0.00045 -0.00080 0.00060
Br14 -0.00065 0.00073 0.00026
Br15 0.00050 0.00075 0.00087
Br16 0.00414 -0.00154 0.00001
Br17 -0.00113 0.00094 -0.00060
Br18 0.00231 0.00481 -0.00031
Br19 -0.00039 -0.00019 -0.00044
Br20 0.00111 -0.00212 -0.00140
Br21 0.00039 0.00106 0.00085
Br22 -0.00880 -0.00336 -0.00967
Br23 -0.00024 -0.00109 0.00017
Br24 0.00130 -0.00166 -0.00211
Br25 0.00114 0.00034 0.00176
Br26 0.00634 -0.00721 -0.00188
Br27 -0.00782 -0.05181 0.01611
Br28 0.00722 -0.01360 -0.00196
Br29 0.00094 -0.00095 0.00029
Br30 0.00036 -0.00121 0.00082
Br31 0.00040 0.00079 -0.00093
Br32 -0.00099 -0.00078 -0.00066
Br33 0.00160 0.00096 -0.00053
Br34 -0.00103 0.00096 -0.00070
Br35 0.00006 0.00194 -0.00091
Br36 -0.00027 0.00023 0.00010
Br37 0.00209 0.00108 -0.00011
Br38 -0.00018 0.00109 0.00063
Br39 0.00037 -0.00088 0.00125
Br40 0.00063 -0.00011 0.00046
Br41 0.00062 0.00082 -0.00054
Br42 -0.00044 0.00175 -0.00030
Y1 -0.01508 -0.01260 -0.01399
Y2 0.00001 0.00093 0.00182
Y3 -0.00135 -0.00212 -0.00325
Y4 0.00081 0.00062 -0.00026
Y5 0.00478 0.00013 -0.00819
Y6 -0.00015 0.00042 0.00038
Y7 0.03963 0.12051 0.00235
Y8 -0.01819 0.01264 0.01024
Y9 0.00027 0.00016 0.00015
Y10 -0.00026 -0.00383 -0.00043
Y11 -0.00199 -0.00231 -0.00131
Y12 0.00145 -0.00322 0.00072
Ag1 -0.00015 0.00173 -0.00051
Ag2 -0.00701 0.00303 0.00341
Au1 -0.00047 0.00011 0.00133
Au2 -0.00188 0.00031 -0.00090

Y7 moved by 0.00168 0.00171 0.01481
K1 0.00086 0.00005 0.00012
K2 -0.00026 0.00008 -0.00146
Br1 0.00063 -0.00001 -0.00065
Br2 0.00032 -0.00130 -0.00044
Br3 -0.00011 0.00036 -0.00198
Br4 0.00039 0.00230 -0.00179
Br5 -0.00038 0.00123 -0.00094
Br6 -0.00048 0.00012 -0.00172
Br7 0.00080 -0.00559 0.00991
Br8 -0.00019 -0.00218 -0.00141
Br9 0.00062 0.00014 0.00098
Br10 -0.00033 -0.00023 -0.00168
Br11 0.02031 -0.00016 0.04986
Br12 0.00025 -0.00181 -0.00018
Br13 0.00192 -0.00131 -0.00097
Br14 0.00048 0.00057 -0.00109
Br15 0.00005 -0.00103 0.00170
Br16 -0.00078 -0.00040 0.00413
Br17 -0.00165 0.00133 0.00122
Br18 -0.00133 -0.00208 0.00213
Br19 -0.00064 0.00006 -0.00200
Br20 -0.00021 -0.00052 -0.00162
Br21 -0.00107 -0.00159 -0.00326
Br22 0.02929 0.00480 0.04171
Br23 -0.00038 -0.00070 -0.00119
Br24 0.00185 -0.00059 -0.00159
Br25 -0.00033 -0.00394 -0.00132
Br26 -0.01276 0.00823 0.01196
Br27 -0.00345 -0.01297 0.00922
Br28 -0.00936 0.00746 0.00745
Br29 0.00107 0.00002 0.00016
Br30 0.00380 -0.00254 -0.00165
Br31 -0.00109 0.00124 0.00096
Br32 0.00153 0.00205 -0.00200
Br33 0.00109 0.00110 0.00179
Br34 -0.00060 0.00045 0.00036
Br35 -0.00043 0.00039 -0.00125
Br36 -0.00049 -0.00066 -0.00207
Br37 0.00120 0.00128 0.00079
Br38 0.00041 0.00039 0.00179
Br39 -0.00043 -0.00157 -0.00037
Br40 0.00086 -0.00114 -0.00166
Br41 0.00014 -0.00127 0.00012
Br42 -0.00108 -0.00020 0.00002
Y1 0.00778 0.02022 -0.01313
Y2 0.00137 -0.00240 0.00130
Y3 -0.00075 0.00213 0.00379
Y4 -0.00041 0.00097 0.00530
Y5 -0.01434 0.01138 0.01878
Y6 -0.00104 0.00059 0.00500
Y7 -0.01176 -0.01851 -0.13744
Y8 -0.00976 -0.00716 0.00272
Y9 -0.00051 -0.00041 0.00348
Y10 0.00079 -0.00004 -0.00394
Y11 0.00118 0.00392 0.00407
Y12 0.00066 -0.00007 -0.00159
Ag1 0.00052 0.00105 -0.00046
Ag2 -0.00210 -0.00152 -0.00177
Au1 -0.00031 0.00056 0.00164
Au2 -0.00138 -0.00055 0.00020

Y7 moved by -0.00168 -0.00171 -0.01481
K1 -0.00013 0.00070 -0.00009
K2 -0.00015 -0.00150 0.00217
Br1 0.00043 0.00002 0.00189
Br2 0.00012 -0.00136 0.00089
Br3 -0.00167 0.00075 0.00115
Br4 0.00008 -0.00049 0.00102
Br5 -0.00038 0.00096 -0.00069
Br6 -0.00109 0.00057 0.00145
Br7 -0.00111 0.00740 -0.01190
Br8 -0.00022 0.00235 0.00120
Br9 0.00066 -0.00116 0.00050
Br10 0.00126 -0.00009 0.00242
Br11 -0.02089 -0.00124 -0.05140
Br12 0.00135 0.00127 0.00178
Br13 -0.00033 -0.00057 0.00143
Br14 -0.00117 0.00036 0.00091
Br15 0.00027 -0.00015 0.00017
Br16 0.00216 -0.00093 -0.00470
Br17 0.00065 -0.00036 -0.00177
Br18 0.00065 0.00265 -0.00307
Br19 0.00007 0.00062 0.00089
Br20 -0.00171 -0.00026 0.00143
Br21 0.00108 0.00264 0.00290
Br22 -0.02892 -0.00386 -0.04007
Br23 0.00013 -0.00058 0.00180
Br24 -0.00123 0.00026 0.00204
Br25 0.00129 0.00349 0.00179
Br26 0.01410 -0.00917 -0.01061
Br27 0.00430 0.01301 -0.00879
Br28 0.00827 -0.00600 -0.00789
Br29 0.00073 -0.00088 0.00063
Br30 -0.00129 -0.00001 0.00187
Br31 -0.00075 0.00061 -0.00041
Br32 -0.00246 0.00009 0.00050
Br33 -0.00208 -0.00005 -0.00382
Br34 -0.00116 0.00001 -0.00290
Br35 0.00024 0.00073 0.00083
Br36 -0.00017 0.00070 0.00212
Br37 -0.00105 -0.00121 -0.00004
Br38 0.00051 -0.00100 -0.00223
Br39 0.00060 -0.00147 0.00245
Br40 0.00060 0.00030 0.00230
Br41 0.00084 -0.00039 -0.00020
Br42 -0.00036 0.00190 -0.00026
Y1 -0.00941 -0.01997 0.01312
Y2 -0.00029 0.00134 -0.00210
Y3 -0.00080 -0.00074 -0.00496
Y4 0.00106 -0.00043 -0.00496
Y5 0.01445 -0.01083 -0.01939
Y6 0.00289 -0.00240 -0.00567
Y7 0.01082 0.01661 0.13837
Y8 0.01125 0.00505 -0.00127
Y9 0.00007 0.00115 -0.00471
Y10 0.00002 0.00105 0.00588
Y11 -0.00198 -0.00338 -0.00443
Y12 0.00089 0.00009 0.00269
Ag1 -0.00022 0.00208 -0.00180
Ag2 0.00141 0.00188 0.00206
Au1 -0.00008 -0.00060 0.00109
Au2 -0.00209 0.00045 -0.00157

Y8 moved by 0.01500 0.00001 0.00001
K1 0.00244 -0.00065 0.00072
K2 -0.00079 -0.00007 0.00035
Br1 0.00233 0.00006 0.00269
Br2 -0.00056 -0.00130 0.00064
Br3 -0.00025 0.00019 0.00062
Br4 -0.00107 0.00096 -0.00004
Br5 -0.00038 0.00084 -0.00085
Br6 -0.00071 0.00030 -0.00004
Br7 -0.00241 -0.00180 -0.00017
Br8 -0.00019 -0.00037 -0.00044
Br9 0.00075 -0.00113 0.00114
Br10 0.00073 -0.00017 0.00062
Br11 -0.00216 -0.00336 -0.00032
Br12 -0.00023 0.00010 0.00058
Br13 0.00095 -0.00132 0.00014
Br14 -0.00005 0.00012 -0.00005
Br15 -0.00101 -0.00332 0.00140
Br16 -0.00109 0.00013 -0.00069
Br17 -0.00341 -0.00067 -0.00054
Br18 -0.00080 0.00098 -0.00058
Br19 0.00142 0.00042 0.00006
Br20 0.03873 -0.01910 -0.00979
Br21 0.00010 0.00066 0.00027
Br22 -0.00094 0.00032 0.00256
Br23 0.00135 -0.00065 0.00073
Br24 0.02518 0.00085 0.02113
Br25 0.00072 -0.00007 0.00105
Br26 -0.00167 -0.00040 0.00312
Br27 0.02665 -0.01874 -0.00866
Br28 0.00709 0.01024 -0.00527
Br29 0.00077 -0.00019 0.00032
Br30 0.00074 -0.00109 0.00060
Br31 -0.00095 0.00107 0.00017
Br32 -0.00088 0.00097 -0.00041
Br33 0.01234 0.00322 0.02098
Br34 -0.00133 -0.00101 -0.00276
Br35 0.00006 0.00132 -0.00071
Br36 -0.00060 0.00005 -0.00014
Br37 0.00526 0.01195 -0.00410
Br38 0.00140 -0.00211 -0.00155
Br39 -0.00013 -0.00135 0.00085
Br40 0.00059 -0.00029 0.00045
Br41 0.00088 -0.00095 -0.00026
Br42 -0.00011 0.00056 -0.00051
Y1 0.00286 0.00123 0.00049
Y2 0.00006 -0.00062 -0.00084
Y3 -0.00091 -0.00003 -0.00061
Y4 -0.00032 0.00112 -0.00008
Y5 0.00205 -0.00012 -0.00296
Y6 -0.01759 0.00024 -0.01064
Y7 0.01498 0.01456 -0.01345
Y8 -0.11938 -0.01252 0.00213
Y9 0.00179 0.00010 -0.00053
Y10 0.00735 0.01555 0.00436
Y11 -0.00144 0.00000 -0.00047
Y12 0.00035 0.00169 0.00172
Ag1 0.00248 0.00349 -0.00357
Ag2 0.00092 0.00001 0.00067
Au1 0.00004 -0.00016 0.00137
Au2 -0.00195 0.00025 -0.00090

Y8 moved by -0.01500 -0.00001 -0.00001
K1 -0.00173 0.00141 -0.00070
K2 0.00038 -0.00137 0.00037
Br1 -0.00127 -0.00005 -0.00144
Br2 0.00100 -0.00136 -0.00018
Br3 -0.00152 0.00092 -0.00146
Br4 0.00153 0.00086 -0.00073
Br5 -0.00037 0.00135 -0.00079
Br6 -0.00086 0.00039 -0.00023
Br7 0.00209 0.00339 -0.00168
Br8 -0.00023 0.00053 0.00024
Br9 0.00053 0.00010 0.00035
Br10 0.00021 -0.00016 0.00012
Br11 0.00350 0.00279 0.00178
Br12 0.00182 -0.00064 0.00103
Br13 0.00063 -0.00057 0.00032
Br14 -0.00064 0.00081 -0.00013
Br15 0.00135 0.00214 0.00047
Br16 0.00244 -0.00146 0.00013
Br17 0.00240 0.00161 -0.00002
Br18 0.00012 -0.00043 -0.00035
Br19 -0.00198 0.00027 -0.00116
Br20 -0.03890 0.01714 0.00839
Br21 -0.00010 0.00039 -0.00062
Br22 -0.00049 0.00012 -0.00395
Br23 -0.00160 -0.00064 -0.00012
Br24 -0.02465 -0.00131 -0.02136
Br25 0.00023 -0.00036 -0.00057
Br26 0.00329 -0.00065 -0.00183
Br27 -0.02761 0.01986 0.00987
Br28 -0.00820 -0.00878 0.00481
Br29 0.00104 -0.00067 0.00048
Br30 0.00175 -0.00144 -0.00037
Br31 -0.00087 0.00078 0.00038
Br32 -0.00008 0.00117 -0.00110
Br33 -0.01322 -0.00197 -0.02236
Br34 -0.00043 0.00147 0.00022
Br35 -0.00025 -0.00021 0.00030
Br36 -0.00006 -0.00002 0.00019
Br37 -0.00524 -0.01192 0.00488
Br38 -0.00049 0.00150 0.00110
Br39 0.00030 -0.00170 0.00123
Br40 0.00087 -0.00055 0.00020
Br41 0.00010 -0.00071 0.00018
Br42 -0.00134 0.00115 0.00027
Y1 -0.00444 -0.00091 -0.00060
Y2 0.00101 -0.00043 0.00004
Y3 -0.00062 0.00142 -0.00057
Y4 0.00097 -0.00058 0.00041
Y5 -0.00176 0.00054 0.00212
Y6 0.01938 -0.00204 0.00995
Y7 -0.01644 -0.01655 0.01499
Y8 0.12120 0.01059 -0.00071
Y9 -0.00224 0.00064 -0.00072
Y10 -0.00658 -0.01446 -0.00238
Y11 0.00064 0.00052 0.00010
Y12 0.00121 -0.00167 -0.00061
Ag1 -0.00219 -0.00036 0.00129
Ag2 -0.00164 0.00035 -0.00035
Au1 -0.00043 0.00012 0.00136
Au2 -0.00153 -0.00035 -0.00047

Y8 moved by 0.00371 0.01453 -0.00002
K1 0.00084 0.00117 -0.00002
K2 -0.00121 0.00194 -0.00018
Br1 0.00164 0.00317 0.00061
Br2 -0.00039 -0.00142 0.00100
Br3 -0.00014 0.00032 -0.00134
Br4 0.00008 0.00188 -0.00038
Br5 -0.00073 0.00038 -0.00111
Br6 -0.00074 0.00007 -0.00028
Br7 -0.00197 0.00005 -0.00027
Br8 0.00059 -0.00131 -0.00089
Br9 0.00049 -0.00191 0.00137
Br10 0.00041 -0.00040 0.00030
Br11 -0.00128 -0.00086 0.00028
Br12 0.00103 -0.00100 0.00031
Br13 0.00046 -0.00186 0.00044
Br14 -0.00058 -0.00114 0.00034
Br15 -0.00257 -0.00556 0.00089
Br16 0.00127 -0.00127 -0.00007
Br17 -0.00435 0.00173 0.00040
Br18 -0.00064 -0.00103 -0.00042
Br19 -0.00106 -0.00031 -0.00206
Br20 -0.00883 0.00792 0.00332
Br21 0.00013 0.00097 -0.00009
Br22 -0.00163 0.00164 0.00149
Br23 -0.00059 -0.00133 -0.00078
Br24 0.00957 0.00363 0.01047
Br25 0.00059 0.00035 0.00009
Br26 -0.00103 0.00086 0.00199
Br27 -0.00523 0.01381 0.00109
Br28 0.00459 0.04316 -0.01255
Br29 0.00084 -0.00029 0.00037
Br30 0.00100 -0.00088 0.00015
Br31 -0.00108 0.00066 0.00050
Br32 -0.00058 0.00117 -0.00071
Br33 0.00766 0.00790 0.01056
Br34 -0.00196 -0.00133 -0.00434
Br35 0.00047 0.00012 0.00076
Br36 -0.00062 0.00023 0.00002
Br37 0.00934 0.05061 -0.02269
Br38 0.00053 -0.00222 -0.00355
Br39 0.00007 -0.00196 0.00144
Br40 0.00082 -0.00033 0.00065
Br41 0.00087 -0.00113 -0.00045
Br42 -0.00032 0.00076 -0.00057
Y1 -0.00067 0.00457 0.00118
Y2 0.00020 -0.00021 -0.00114
Y3 -0.00154 0.00409 -0.00113
Y4 0.00210 0.00298 0.00131
Y5 0.00107 -0.00111 -0.00092
Y6 -0.00351 -0.00137 0.00856
Y7 0.01787 -0.01448 -0.00846
Y8 -0.04033 -0.12681 -0.00159
Y9 -0.00015 -0.00115 -0.00251
Y10 0.01819 0.01509 0.01743
Y11 -0.00093 -0.00008 0.00039
Y12 0.00137 0.00278 0.00374
Ag1 0.00222 -0.00079 -0.00332
Ag2 0.00011 0.00014 -0.00062
Au1 -0.00007 -0.00007 0.00143
Au2 -0.00163 -0.00050 -0.00045

Y8 moved by -0.00371 -0.01453 0.00002
K1 -0.00012 -0.00042 0.00005
K2 0.00082 -0.00338 0.00090
Br1 -0.00057 -0.00312 0.00063
Br2 0.00083 -0.00123 -0.00054
Br3 -0.00163 0.00078 0.00050
Br4 0.00039 -0.00005 -0.00041
Br5 -0.00002 0.00181 -0.00053
Br6 -0.00083 0.00062 0.00000
Br7 0.00164 0.00152 -0.00157
Br8 -0.00099 0.00146 0.00069
Br9 0.00079 0.00088 0.00010
Br10 0.00053 0.00006 0.00045
Br11 0.00263 0.00024 0.00120
Br12 0.00057 0.00047 0.00130
Br13 0.00113 -0.00004 0.00002
Br14 -0.00011 0.00206 -0.00052
Br15 0.00288 0.00438 0.00097
Br16 0.00008 -0.00007 -0.00047
Br17 0.00329 -0.00073 -0.00095
Br18 -0.00004 0.00159 -0.00051
Br19 0.00050 0.00096 0.00097
Br20 0.00684 -0.00851 -0.00347
Br21 -0.00013 0.00008 -0.00027
Br22 0.00021 -0.00122 -0.00287
Br23 0.00033 0.00004 0.00138
Br24 -0.00886 -0.00385 -0.00996
Br25 0.00036 -0.00077 0.00040
Br26 0.00266 -0.00193 -0.00070
Br27 0.00620 -0.01391 -0.00089
Br28 -0.00673 -0.04437 0.01352
Br29 0.00096 -0.00057 0.00042
Br30 0.00150 -0.00166 0.00008
Br31 -0.00075 0.00119 0.00004
Br32 -0.00038 0.00096 -0.00080
Br33 -0.00866 -0.00693 -0.01259
Br34 0.00019 0.00177 0.00177
Br35 -0.00064 0.00100 -0.00117
Br36 -0.00004 -0.00019 0.00003
Br37 -0.00819 -0.04714 0.02207
Br38 0.00038 0.00161 0.00307
Br39 0.00010 -0.00108 0.00064
Br40 0.00064 -0.00051 -0.00001
Br41 0.00012 -0.00052 0.00037
Br42 -0.00112 0.00095 0.00033
Y1 -0.00093 -0.00421 -0.00128
Y2 0.00088 -0.00083 0.00034
Y3 -0.00001 -0.00268 -0.00007
Y4 -0.00145 -0.00242 -0.00099
Y5 -0.00078 0.00153 0.00008
Y6 0.00533 -0.00037 -0.00915
Y7 -0.01929 0.01278 0.00986
Y8 0.04153 0.12368 0.00254
Y9 -0.00030 0.00186 0.00126
Y10 -0.01712 -0.01392 -0.01525
Y11 0.00012 0.00060 -0.00075
Y12 0.00019 -0.00277 -0.00260
Ag1 -0.00191 0.00389 0.00105
Ag2 -0.00083 0.00023 0.00093
Au1 -0.00031 0.00003 0.00129
Au2 -0.00184 0.00040 -0.00092

Y8 moved by 0.00168 0.00171 0.01481
K1 0.00038 0.00106 -0.00175
K2 0.00038 -0.00110 0.00047
Br1 0.00274 0.00208 -0.00175
Br2 0.00013 -0.00092 0.00070
Br3 0.00160 -0.00099 -0.00294
Br4 -0.00041 0.00225 -0.00064
Br5 -0.00088 0.00090 -0.00199
Br6 -0.00058 -0.00031 -0.00208
Br7 0.00101 0.00193 -0.00068
Br8 -0.00030 0.00078 0.00178
Br9 0.00023 -0.00073 -0.00034
Br10 0.00031 -0.00083 -0.00157
Br11 0.00235 0.00044 0.00342
Br12 0.00115 -0.00008 0.00235
Br13 0.00038 -0.00186 0.00035
Br14 -0.00067 0.00001 0.00001
Br15 -0.00076 -0.00295 0.00312
Br16 -0.00026 -0.00006 0.00121
Br17 -0.00225 0.00107 0.00430
Br18 -0.00048 -0.00013 0.00029
Br19 -0.00105 -0.00310 -0.00218
Br20 -0.01347 0.00848 0.01140
Br21 -0.00037 0.00041 -0.00155
Br22 0.00072 -0.00022 -0.00246
Br23 -0.00105 -0.00276 -0.00288
Br24 0.03147 0.00442 0.04278
Br25 0.00014 -0.00049 -0.00112
Br26 0.00163 -0.00055 -0.00095
Br27 -0.00731 0.00660 0.00706
Br28 -0.00371 -0.01025 0.00775
Br29 0.00051 0.00004 -0.00023
Br30 0.00188 -0.00136 -0.00089
Br31 -0.00076 0.00075 -0.00035
Br32 -0.00014 0.00102 -0.00142
Br33 0.01926 0.00157 0.04779
Br34 -0.00141 -0.00132 -0.00202
Br35 -0.00008 0.00111 0.00005
Br36 -0.00113 -0.00017 -0.00214
Br37 0.00075 -0.00915 0.01364
Br38 0.00040 -0.00244 -0.00135
Br39 0.00007 -0.00135 0.00081
Br40 0.00084 -0.00074 -0.00114
Br41 0.00126 -0.00076 -0.00101
Br42 0.00039 0.00039 -0.00136
Y1 -0.00050 -0.00031 -0.00476
Y2 0.00051 -0.00055 0.00324
Y3 -0.00087 0.00052 -0.00234
Y4 0.00191 0.00389 0.00432
Y5 -0.00162 0.00143 0.00458
Y6 -0.01407 0.01027 0.02037
Y7 -0.01149 -0.00732 0.00270
Y8 -0.01261 -0.01939 -0.13847
Y9 0.00055 -0.00170 0.00144
Y10 0.00845 0.02048 -0.01310
Y11 -0.00095 0.00108 0.00494
Y12 0.00083 0.00161 0.00475
Ag1 -0.00125 -0.00038 -0.00305
Ag2 -0.00068 -0.00002 0.00078
Au1 0.00043 0.00022 0.00183
Au2 -0.00153 -0.00051 0.00031

Y8 moved by -0.00168 -0.00171 -0.01481
K1 0.00034 -0.00031 0.00178
K2 -0.00079 -0.00033 0.00025
Br1 -0.00171 -0.00208 0.00300
Br2 0.00031 -0.00174 -0.00024
Br3 -0.00339 0.00212 0.00212
Br4 0.00088 -0.00043 -0.00014
Br5 0.00013 0.00129 0.00035
Br6 -0.00099 0.00101 0.00181
Br7 -0.00135 -0.00037 -0.00115
Br8 -0.00012 -0.00062 -0.00200
Br9 0.00104 -0.00030 0.00183
Br10 0.00063 0.00051 0.00232
Br11 -0.00103 -0.00105 -0.00195
Br12 0.00044 -0.00046 -0.00075
Br13 0.00121 -0.00002 0.00012
Br14 -0.00002 0.00092 -0.00019
Br15 0.00108 0.00175 -0.00124
Br16 0.00161 -0.00126 -0.00176
Br17 0.00122 -0.00009 -0.00483
Br18 -0.00021 0.00068 -0.00122
Br19 0.00048 0.00380 0.00108
Br20 0.01180 -0.00937 -0.01161
Br21 0.00038 0.00064 0.00120
Br22 -0.00213 0.00065 0.00110
Br23 0.00080 0.00149 0.00350
Br24 -0.03279 -0.00531 -0.04547
Br25 0.00081 0.00006 0.00161
Br26 -0.00002 -0.00050 0.00227
Br27 0.00805 -0.00652 -0.00684
Br28 0.00250 0.01172 -0.00839
Br29 0.00130 -0.00090 0.00103
Br30 0.00061 -0.00117 0.00113
Br31 -0.00107 0.00110 0.00090
Br32 -0.00082 0.00111 -0.00008
Br33 -0.01847 0.00023 -0.04695
Br34 -0.00035 0.00177 -0.00051
Br35 -0.00011 -0.00001 -0.00047
Br36 0.00048 0.00020 0.00220
Br37 -0.00063 0.00898 -0.01269
Br38 0.00051 0.00181 0.00090
Br39 0.00010 -0.00169 0.00126
Br40 0.00062 -0.00010 0.00178
Br41 -0.00028 -0.00090 0.00093
Br42 -0.00183 0.00131 0.00111
Y1 -0.00106 0.00067 0.00465
Y2 0.00056 -0.00051 -0.00405
Y3 -0.00067 0.00087 0.00118
Y4 -0.00128 -0.00336 -0.00399
Y5 0.00191 -0.00102 -0.00544
Y6 0.01610 -0.01223 -0.02131
Y7 0.01018 0.00551 -0.00144
Y8 0.01404 0.01750 0.14047
Y9 -0.00101 0.00244 -0.00267
Y10 -0.00758 -0.01936 0.01493
Y11 0.00013 -0.00055 -0.00531
Y12 0.00073 -0.00158 -0.00364
Ag1 0.00155 0.00351 0.00081
Ag2 -0.00003 0.00038 -0.00047
Au1 -0.00081 -0.00026 0.00090
Au2 -0.00194 0.00041 -0.00168

Y9 moved by 0.01500 0.00001 0.00001
K1 -0.00449 -0.00002 -0.00236
K2 -0.00036 -0.00088 0.00019
Br1 -0.00198 -0.00265 -0.00013
Br2 0.04435 -0.02790 -0.01990
Br3 -0.00073 0.00020 -0.00050
Br4 0.00867 0.01616 -0.00657
Br5 -0.00103 0.00049 -0.00081
Br6 -0.00222 0.00069 -0.00057
Br7 -0.00008 0.00066 -0.00097
Br8 -0.00062 -0.00144 -0.00211
Br9 0.00027 -0.00074 0.00070
Br10 -0.00026 -0.00001 0.00047
Br11 0.00075 -0.00067 0.00098
Br12 0.00218 -0.00156 -0.00040
Br13 -0.00083 -0.00285 0.00101
Br14 -0.00313 -0.00050 0.00097
Br15 -0.00045 -0.00076 0.00223
Br16 0.00096 -0.00087 -0.00049
Br17 -0.00142 0.00083 0.00252
Br18 0.00010 0.00029 -0.00066
Br19 -0.00099 0.00081 -0.00120
Br20 -0.00178 -0.00040 0.00020
Br21 0.00148 0.00091 0.00024
Br22 -0.00063 0.00018 -0.00066
Br23 -0.00083 -0.00004 -0.00038
Br24 -0.00087 0.00015 -0.00001
Br25 0.00198 -0.00022 0.00105
Br26 0.00107 -0.00056 0.00089
Br27 0.00030 0.00065 -0.00015
Br28 -0.00076 0.00086 -0.00026
Br29 0.00078 -0.00027 0.00023
Br30 0.00140 -0.00152 0.00003
Br31 -0.00110 0.00131 -0.00003
Br32 -0.00012 0.00081 -0.00068
Br33 -0.00103 0.00019 -0.00098
Br34 -0.00127 0.00039 -0.00063
Br35 0.02109 0.00022 0.01990
Br36 0.03556 -0.01092 -0.00636
Br37 -0.00097 -0.00018 0.00022
Br38 -0.00008 -0.00010 0.00050
Br39 0.00539 0.00634 -0.00251
Br40 0.02469 -0.00204 0.01830
Br41 0.00083 -0.00134 0.00115
Br42 -0.00070 0.00058 0.00141
Y1 -0.00163 0.00168 0.00100
Y2 0.00263 -0.00056 0.00056
Y3 0.00682 0.01478 0.00232
Y4 0.00367 -0.00049 0.00018
Y5 -0.00059 0.00074 -0.00067
Y6 0.00369 0.00032 0.00021
Y7 -0.00120 -0.00128 0.00048
Y8 0.00278 -0.00149 0.00130
Y9 -0.12515 0.00138 0.00782
Y10 0.00348 0.00051 -0.00083
Y11 -0.02061 0.00131 -0.01204
Y12 0.00257 0.00083 -0.00111
Ag1 0.00312 0.00756 -0.00407
Ag2 -0.00066 0.00004 0.00020
Au1 -0.00042 0.00006 0.00154
Au2 -0.00159 0.00035 -0.00075

Y9 moved by -0.01500 -0.00001 -0.00001
K1 0.00521 0.00076 0.00236
K2 -0.00004 -0.00055 0.00053
Br1 0.00303 0.00269 0.00136
Br2 -0.04601 0.02674 0.02184
Br3 -0.00105 0.00092 -0.00032
Br4 -0.00811 -0.01421 0.00578
Br5 0.00027 0.00169 -0.00082
Br6 0.00066 0.00000 0.00030
Br7 -0.00024 0.00091 -0.00087
Br8 0.00021 0.00158 0.00190
Br9 0.00100 -0.00029 0.00078
Br10 0.00120 -0.00032 0.00028
Br11 0.00059 0.00006 0.00050
Br12 -0.00058 0.00102 0.00200
Br13 0.00242 0.00095 -0.00054
Br14 0.00245 0.00141 -0.00114
Br15 0.00078 -0.00043 -0.00036
Br16 0.00040 -0.00048 -0.00006
Br17 0.00039 0.00017 -0.00306
Br18 -0.00078 0.00026 -0.00027
Br19 0.00043 -0.00013 0.00010
Br20 -0.00016 -0.00036 -0.00038
Br21 -0.00147 0.00014 -0.00060
Br22 -0.00080 0.00026 -0.00072
Br23 0.00057 -0.00124 0.00099
Br24 0.00149 -0.00048 0.00047
Br25 -0.00102 -0.00021 -0.00056
Br26 0.00055 -0.00050 0.00041
Br27 0.00053 -0.00058 0.00040
Br28 -0.00042 0.00060 -0.00022
Br29 0.00103 -0.00059 0.00057
Br30 0.00109 -0.00102 0.00021
Br31 -0.00073 0.00054 0.00057
Br32 -0.00084 0.00133 -0.00083
Br33 0.00003 0.00087 -0.00107
Br34 -0.00050 0.00006 -0.00191
Br35 -0.02066 0.00113 -0.01934
Br36 -0.03467 0.01013 0.00539
Br37 0.00111 0.00024 0.00053
Br38 0.00099 -0.00051 -0.00095
Br39 -0.00529 -0.00934 0.00461
Br40 -0.02338 0.00112 -0.01839
Br41 0.00015 -0.00032 -0.00122
Br42 -0.00074 0.00112 -0.00166
Y1 0.00005 -0.00132 -0.00110
Y2 -0.00156 -0.00050 -0.00137
Y3 -0.00835 -0.01327 -0.00349
Y4 -0.00304 0.00105 0.00015
Y5 0.00089 -0.00032 -0.00017
Y6 -0.00183 -0.00215 -0.00089
Y7 -0.00014 -0.00053 0.00086
Y8 -0.00125 -0.00061 0.00008
Y9 0.12482 -0.00169 -0.00979
Y10 -0.00264 0.00051 0.00279
Y11 0.01966 -0.00076 0.01167
Y12 -0.00101 -0.00081 0.00222
Ag1 -0.00277 -0.00448 0.00182
Ag2 -0.00005 0.00033 0.00011
Au1 0.00004 -0.00010 0.00119
Au2 -0.00188 -0.00045 -0.00062

Y9 moved by 0.00371 0.01453 -0.00002
K1 -0.00106 -0.00121 0.00242
K2 -0.00033 -0.00065 0.00062
Br1 -0.00132 -0.00111 0.00034
Br2 -0.01076 0.01378 0.00639
Br3 -0.00035 -0.00036 -0.00041
Br4 0.01190 0.06937 -0.02133
Br5 -0.00021 0.00173 -0.00084
Br6 -0.00062 0.00042 0.00061
Br7 -0.00043 0.00018 -0.00108
Br8 -0.00101 -0.00126 -0.00361
Br9 0.00086 -0.00017 0.00093
Br10 0.00000 -0.00018 0.00094
Br11 0.00042 -0.00143 0.00132
Br12 0.00103 -0.00200 -0.00230
Br13 -0.00144 -0.00420 0.00070
Br14 -0.00325 -0.00075 0.00051
Br15 0.00050 0.00015 0.00024
Br16 0.00090 -0.00118 -0.00068
Br17 -0.00177 0.00247 0.00173
Br18 -0.00029 0.00013 -0.00106
Br19 -0.00099 -0.00098 -0.00070
Br20 -0.00158 -0.00074 0.00034
Br21 -0.00094 0.00011 -0.00154
Br22 -0.00067 -0.00008 -0.00084
Br23 -0.00071 -0.00207 0.00035
Br24 0.00085 -0.00009 0.00073
Br25 -0.00002 -0.00067 -0.00066
Br26 0.00067 -0.00085 0.00060
Br27 0.00033 0.00046 0.00013
Br28 -0.00061 0.00050 -0.00003
Br29 0.00083 -0.00060 0.00056
Br30 0.00115 -0.00160 0.00026
Br31 -0.00117 0.00138 0.00027
Br32 -0.00025 -0.00005 -0.00064
Br33 -0.00051 0.00075 -0.00087
Br34 -0.00098 0.00048 -0.00130
Br35 0.00884 0.00673 0.00653
Br36 -0.00366 0.00457 0.00163
Br37 -0.00042 0.00075 -0.00012
Br38 0.00019 -0.00005 -0.00034
Br39 0.00433 0.02441 -0.01477
Br40 0.00703 0.00349 0.00754
Br41 0.00080 0.00050 -0.00070
Br42 0.00015 0.00111 -0.00099
Y1 -0.00020 0.00360 0.00284
Y2 0.00087 -0.00203 -0.00260
Y3 0.01485 0.01148 0.01568
Y4 0.00178 0.00413 -0.00018
Y5 0.00177 0.00250 0.00086
Y6 0.00116 0.00353 0.00050
Y7 -0.00112 -0.00071 -0.00014
Y8 0.00100 -0.00259 -0.00100
Y9 -0.02954 -0.12272 -0.00323
Y10 0.00199 -0.00171 0.00119
Y11 -0.00355 -0.00003 0.00799
Y12 0.00080 -0.00109 0.00112
Ag1 0.00749 -0.00658 -0.00438
Ag2 -0.00046 0.00012 0.00007
Au1 -0.00067 0.00039 0.00140
Au2 -0.00160 0.00058 -0.00101

Y9 moved by -0.00371 -0.01453 0.00002
K1 0.00177 0.00196 -0.00242
K2 -0.00007 -0.00078 0.00010
Br1 0.00240 0.00112 0.00091
Br2 0.01128 -0.01678 -0.00596
Br3 -0.00142 0.00146 -0.00041
Br4 -0.01256 -0.07189 0.02252
Br5 -0.00054 0.00047 -0.00081
Br6 -0.00094 0.00028 -0.00087
Br7 0.00010 0.00139 -0.00076
Br8 0.00059 0.00141 0.00337
Br9 0.00042 -0.00086 0.00055
Br10 0.00093 -0.00015 -0.00019
Br11 0.00091 0.00083 0.00015
Br12 0.00056 0.00146 0.00387
Br13 0.00302 0.00232 -0.00024
Br14 0.00254 0.00168 -0.00069
Br15 -0.00018 -0.00133 0.00164
Br16 0.00046 -0.00016 0.00012
Br17 0.00076 -0.00149 -0.00228
Br18 -0.00039 0.00043 0.00013
Br19 0.00042 0.00166 -0.00041
Br20 -0.00036 -0.00002 -0.00052
Br21 0.00094 0.00092 0.00120
Br22 -0.00076 0.00051 -0.00054
Br23 0.00046 0.00078 0.00027
Br24 -0.00023 -0.00024 -0.00026
Br25 0.00096 0.00022 0.00113
Br26 0.00095 -0.00021 0.00070
Br27 0.00050 -0.00039 0.00012
Br28 -0.00057 0.00096 -0.00046
Br29 0.00097 -0.00025 0.00024
Br30 0.00134 -0.00094 -0.00002
Br31 -0.00066 0.00048 0.00027
Br32 -0.00071 0.00218 -0.00086
Br33 -0.00049 0.00030 -0.00118
Br34 -0.00078 -0.00003 -0.00124
Br35 -0.00904 -0.00566 -0.00694
Br36 0.00281 -0.00443 -0.00146
Br37 0.00056 -0.00069 0.00087
Br38 0.00072 -0.00056 -0.00012
Br39 -0.00331 -0.02524 0.01610
Br40 -0.00548 -0.00430 -0.00680
Br41 0.00019 -0.00214 0.00060
Br42 -0.00157 0.00060 0.00073
Y1 -0.00139 -0.00325 -0.00292
Y2 0.00021 0.00096 0.00178
Y3 -0.01622 -0.01000 -0.01667
Y4 -0.00112 -0.00358 0.00050
Y5 -0.00147 -0.00206 -0.00172
Y6 0.00068 -0.00534 -0.00120
Y7 -0.00022 -0.00110 0.00149
Y8 0.00053 0.00050 0.00237
Y9 0.02930 0.12565 0.00038
Y10 -0.00117 0.00274 0.00076
Y11 0.00270 0.00064 -0.00827
Y12 0.00075 0.00111 0.00001
Ag1 -0.00723 0.00977 0.00213
Ag2 -0.00026 0.00023 0.00024
Au1 0.00029 -0.00043 0.00133
Au2 -0.00188 -0.00067 -0.00037

Y9 moved by 0.00168 0.00171 0.01481
K1 -0.00187 0.00283 0.00786
K2 -0.00023 -0.00054 0.00179
Br1 0.00208 0.00084 0.00275
Br2 -0.01941 0.01301 0.01552
Br3 -0.00129 0.00076 0.00061
Br4 -0.00330 -0.01472 0.01065
Br5 -0.00048 0.00180 -0.00180
Br6 -0.00161 0.00100 0.00165
Br7 -0.00029 0.00085 -0.00215
Br8 -0.00039 -0.00152 -0.00121
Br9 0.00088 0.00008 0.00006
Br10 0.00048 0.00015 0.00169
Br11 0.00039 -0.00053 -0.00028
Br12 0.00067 -0.00205 -0.00010
Br13 -0.00058 -0.00264 0.00187
Br14 -0.00200 -0.00116 0.00164
Br15 0.00080 -0.00058 -0.00042
Br16 0.00104 -0.00104 -0.00154
Br17 0.00065 0.00034 -0.00237
Br18 -0.00035 -0.00013 -0.00193
Br19 -0.00008 0.00004 0.00073
Br20 -0.00085 -0.00014 0.00034
Br21 -0.00124 -0.00312 -0.00129
Br22 -0.00060 -0.00050 -0.00255
Br23 0.00001 -0.00136 0.00187
Br24 -0.00053 0.00034 0.00094
Br25 -0.00096 -0.00265 -0.00291
Br26 0.00081 -0.00114 -0.00113
Br27 0.00068 0.00133 -0.00091
Br28 -0.00018 0.00120 -0.00095
Br29 0.00081 -0.00015 0.00040
Br30 0.00112 -0.00209 0.00040
Br31 -0.00114 0.00201 -0.00076
Br32 -0.00078 0.00070 -0.00083
Br33 -0.00057 0.00077 -0.00228
Br34 -0.00048 -0.00038 -0.00359
Br35 0.01936 -0.00289 0.03004
Br36 -0.01080 0.00544 0.01016
Br37 -0.00045 0.00070 -0.00130
Br38 0.00074 -0.00102 -0.00284
Br39 0.00246 -0.00468 0.01154
Br40 0.02924 0.00084 0.04152
Br41 0.00338 0.00026 -0.00272
Br42 0.00251 0.00052 -0.00269
Y1 -0.00120 0.00176 0.00393
Y2 0.00163 -0.00321 -0.00071
Y3 0.00307 0.01689 -0.01068
Y4 0.00199 0.00192 -0.00491
Y5 0.00190 0.00391 0.00270
Y6 0.00140 -0.00149 -0.00432
Y7 -0.00119 -0.00159 0.00477
Y8 0.00105 -0.00320 0.00279
Y9 -0.00509 -0.01847 -0.13338
Y10 -0.00082 0.00174 0.00659
Y11 -0.01346 0.01260 0.02161
Y12 -0.00189 -0.00029 0.00599
Ag1 -0.00241 -0.00139 -0.00099
Ag2 -0.00072 -0.00044 0.00147
Au1 -0.00004 -0.00004 0.00130
Au2 -0.00185 0.00055 -0.00163

Y9 moved by -0.00168 -0.00171 -0.01481
K1 0.00254 -0.00204 -0.00773
K2 -0.00018 -0.00090 -0.00108
Br1 -0.00103 -0.00083 -0.00152
Br2 0.01941 -0.01548 -0.01506
Br3 -0.00049 0.00036 -0.00145
Br4 0.00373 0.01667 -0.01169
Br5 -0.00027 0.00039 0.00016
Br6 0.00005 -0.00033 -0.00193
Br7 -0.00003 0.00072 0.00032
Br8 -0.00002 0.00168 0.00101
Br9 0.00039 -0.00111 0.00143
Br10 0.00046 -0.00048 -0.00094
Br11 0.00094 -0.00008 0.00177
Br12 0.00093 0.00151 0.00171
Br13 0.00217 0.00074 -0.00141
Br14 0.00131 0.00208 -0.00182
Br15 -0.00047 -0.00060 0.00229
Br16 0.00032 -0.00030 0.00099
Br17 -0.00166 0.00066 0.00185
Br18 -0.00034 0.00067 0.00101
Br19 -0.00049 0.00064 -0.00184
Br20 -0.00109 -0.00062 -0.00050
Br21 0.00125 0.00420 0.00094
Br22 -0.00082 0.00094 0.00118
Br23 -0.00026 0.00008 -0.00127
Br24 0.00115 -0.00067 -0.00047
Br25 0.00191 0.00224 0.00341
Br26 0.00082 0.00009 0.00244
Br27 0.00015 -0.00125 0.00116
Br28 -0.00100 0.00026 0.00047
Br29 0.00100 -0.00071 0.00039
Br30 0.00137 -0.00044 -0.00016
Br31 -0.00068 -0.00016 0.00131
Br32 -0.00019 0.00144 -0.00067
Br33 -0.00043 0.00028 0.00023
Br34 -0.00129 0.00084 0.00106
Br35 -0.01800 0.00438 -0.02886
Br36 0.01037 -0.00551 -0.01017
Br37 0.00059 -0.00065 0.00205
Br38 0.00017 0.00041 0.00240
Br39 -0.00236 0.00140 -0.00936
Br40 -0.02959 -0.00195 -0.04385
Br41 -0.00243 -0.00192 0.00265
Br42 -0.00398 0.00119 0.00247
Y1 -0.00037 -0.00140 -0.00404
Y2 -0.00057 0.00217 -0.00009
Y3 -0.00460 -0.01544 0.00944
Y4 -0.00135 -0.00138 0.00526
Y5 -0.00163 -0.00352 -0.00356
Y6 0.00045 -0.00031 0.00363
Y7 -0.00014 -0.00023 -0.00344
Y8 0.00048 0.00111 -0.00145
Y9 0.00503 0.01918 0.13397
Y10 0.00166 -0.00074 -0.00466
Y11 0.01286 -0.01226 -0.02231
Y12 0.00346 0.00031 -0.00489
Ag1 0.00276 0.00452 -0.00132
Ag2 0.00000 0.00081 -0.00116
Au1 -0.00034 0.00000 0.00144
Au2 -0.00162 -0.00065 0.00026

Y10 moved by 0.01500 0.00001 0.00001
K1 0.00753 0.00343 -0.00349
K2 0.00100 0.00303 0.00187
Br1 0.00074 -0.00030 -0.00014
Br2 -0.00098 -0.00168 0.00223
Br3 -0.00067 0.00050 -0.00062
Br4 -0.00151 0.00065 0.00146
Br5 0.00116 0.00115 -0.00011
Br6 -0.00054 0.00035 0.00014
Br7 -0.00086 0.00128 -0.00119
Br8 -0.00121 0.00051 -0.00054
Br9 0.00216 -0.00026 0.00108
Br10 0.00057 -0.00017 0.00049
Br11 0.00006 0.00038 -0.00005
Br12 -0.00002 -0.00043 0.00081
Br13 0.00075 -0.00078 0.00012
Br14 -0.00029 0.00093 -0.00033
Br15 0.01012 0.01573 -0.00883
Br16 0.00051 -0.00096 -0.00040
Br17 0.03542 -0.02348 -0.01383
Br18 -0.00238 -0.00055 -0.00077
Br19 0.00001 -0.00001 -0.00009
Br20 0.00181 -0.00139 -0.00129
Br21 -0.00035 0.00028 -0.00014
Br22 -0.00154 0.00039 -0.00049
Br23 0.00003 -0.00077 0.00032
Br24 -0.00015 -0.00176 -0.00210
Br25 -0.00007 -0.00063 0.00026
Br26 -0.00047 0.00000 0.00028
Br27 -0.00215 -0.00079 0.00105
Br28 -0.00202 -0.00134 0.00053
Br29 0.00126 -0.00065 0.00055
Br30 0.00112 -0.00099 0.00005
Br31 -0.00100 0.00041 -0.00007
Br32 -0.00064 0.00124 -0.00080
Br33 0.00668 0.01223 -0.00776
Br34 0.02012 0.00126 0.01169
Br35 -0.00126 0.00038 -0.00041
Br36 -0.00090 0.00013 0.00079
Br37 0.02004 0.00112 0.02452
Br38 0.03280 -0.01329 -0.00624
Br39 -0.00048 -0.00183 0.00091
Br40 0.00035 -0.00025 0.00097
Br41 0.00052 -0.00109 0.00137
Br42 -0.00072 0.00050 0.00112
Y1 0.00121 -0.00081 0.00068
Y2 -0.00029 0.00003 -0.00070
Y3 0.00086 0.00015 0.00050
Y4 -0.00041 -0.00006 -0.00031
Y5 0.00193 0.00008 0.00017
Y6 -0.00042 0.00038 0.00023
Y7 0.00294 -0.00113 0.00068
Y8 0.00773 0.01536 0.00610
Y9 0.00283 0.00122 -0.00232
Y10 -0.12015 -0.01075 0.00990
Y11 0.00146 0.00085 -0.00189
Y12 -0.01722 0.00088 -0.00960
Ag1 -0.00269 0.00163 -0.00725
Ag2 0.00003 0.00009 0.00003
Au1 -0.00042 -0.00012 0.00127
Au2 -0.00191 -0.00026 -0.00040

Y10 moved by -0.01500 -0.00001 -0.00001
K1 -0.00674 -0.00263 0.00344
K2 -0.00142 -0.00445 -0.00116
Br1 0.00033 0.00031 0.00139
Br2 0.00143 -0.00099 -0.00177
Br3 -0.00111 0.00062 -0.00021
Br4 0.00198 0.00117 -0.00224
Br5 -0.00192 0.00104 -0.00153
Br6 -0.00103 0.00034 -0.00041
Br7 0.00053 0.00028 -0.00065
Br8 0.00081 -0.00036 0.00033
Br9 -0.00089 -0.00078 0.00040
Br10 0.00037 -0.00016 0.00026
Br11 0.00127 -0.00099 0.00154
Br12 0.00162 -0.00011 0.00080
Br13 0.00084 -0.00112 0.00035
Br14 -0.00040 -0.00001 0.00016
Br15 -0.00991 -0.01683 0.01066
Br16 0.00086 -0.00039 -0.00015
Br17 -0.03503 0.02310 0.01218
Br18 0.00170 0.00108 -0.00016
Br19 -0.00058 0.00069 -0.00102
Br20 -0.00375 0.00063 0.00112
Br21 0.00035 0.00077 -0.00022
Br22 0.00011 0.00004 -0.00089
Br23 -0.00028 -0.00051 0.00029
Br24 0.00078 0.00143 0.00257
Br25 0.00103 0.00021 0.00022
Br26 0.00209 -0.00105 0.00101
Br27 0.00297 0.00088 -0.00080
Br28 0.00083 0.00282 -0.00102
Br29 0.00055 -0.00021 0.00025
Br30 0.00138 -0.00155 0.00018
Br31 -0.00082 0.00144 0.00062
Br32 -0.00032 0.00089 -0.00070
Br33 -0.00759 -0.01131 0.00573
Br34 -0.02172 -0.00065 -0.01363
Br35 0.00107 0.00073 -0.00001
Br36 0.00024 -0.00009 -0.00074
Br37 -0.02025 -0.00131 -0.02475
Br38 -0.03307 0.01360 0.00673
Br39 0.00066 -0.00121 0.00117
Br40 0.00111 -0.00059 -0.00032
Br41 0.00045 -0.00056 -0.00145
Br42 -0.00072 0.00121 -0.00137
Y1 -0.00280 0.00119 -0.00079
Y2 0.00136 -0.00109 -0.00011
Y3 -0.00241 0.00125 -0.00169
Y4 0.00106 0.00061 0.00064
Y5 -0.00165 0.00033 -0.00100
Y6 0.00226 -0.00219 -0.00092
Y7 -0.00426 -0.00070 0.00066
Y8 -0.00620 -0.01758 -0.00477
Y9 -0.00329 -0.00048 0.00107
Y10 0.12087 0.01242 -0.00730
Y11 -0.00227 -0.00032 0.00153
Y12 0.01885 -0.00086 0.01073
Ag1 0.00298 0.00150 0.00498
Ag2 -0.00075 0.00027 0.00028
Au1 0.00003 0.00008 0.00146
Au2 -0.00156 0.00016 -0.00097

Y10 moved by 0.00371 0.01453 -0.00002
K1 0.00578 -0.00368 -0.00247
K2 0.00398 0.00510 0.00453
Br1 0.00052 -0.00049 -0.00029
Br2 -0.00031 0.00084 0.00080
Br3 -0.00056 0.00024 -0.00095
Br4 0.00078 0.00182 -0.00143
Br5 -0.00116 0.00020 -0.00222
Br6 -0.00093 0.00003 -0.00032
Br7 -0.00053 -0.00067 -0.00078
Br8 0.00082 -0.00015 0.00052
Br9 0.00020 -0.00173 -0.00065
Br10 0.00054 -0.00055 0.00012
Br11 -0.00011 -0.00191 0.00070
Br12 0.00045 -0.00058 0.00122
Br13 0.00077 -0.00122 0.00046
Br14 -0.00035 0.00073 0.00001
Br15 0.01817 0.05905 -0.02964
Br16 0.00131 -0.00274 -0.00054
Br17 -0.01494 0.01910 0.00736
Br18 -0.00182 -0.00134 -0.00010
Br19 -0.00048 -0.00106 0.00003
Br20 -0.00040 -0.00219 -0.00311
Br21 0.00023 0.00098 -0.00006
Br22 -0.00140 0.00031 0.00017
Br23 -0.00049 -0.00147 -0.00003
Br24 -0.00068 -0.00161 -0.00353
Br25 0.00060 0.00055 0.00006
Br26 0.00077 -0.00067 0.00150
Br27 -0.00260 -0.00096 0.00068
Br28 -0.00253 -0.00323 0.00053
Br29 0.00104 -0.00141 0.00060
Br30 0.00099 -0.00083 0.00011
Br31 -0.00134 0.00013 -0.00025
Br32 -0.00056 0.00095 -0.00057
Br33 0.00950 0.03326 -0.02157
Br34 0.00764 0.00563 0.00552
Br35 -0.00059 0.00142 -0.00046
Br36 -0.00051 0.00020 -0.00036
Br37 0.00966 0.00691 0.00998
Br38 -0.00643 0.00703 0.00212
Br39 0.00033 -0.00114 0.00112
Br40 0.00065 -0.00024 -0.00002
Br41 0.00188 -0.00065 -0.00141
Br42 -0.00017 0.00274 -0.00111
Y1 -0.00130 0.00557 0.00065
Y2 0.00168 0.00215 0.00088
Y3 -0.00104 -0.00098 -0.00267
Y4 -0.00015 0.00080 -0.00063
Y5 0.00074 -0.00159 -0.00240
Y6 0.00143 0.00272 0.00296
Y7 0.00118 0.00312 -0.00043
Y8 0.01688 0.01374 0.01859
Y9 0.00054 -0.00165 0.00042
Y10 -0.04079 -0.14189 0.00162
Y11 -0.00061 -0.00113 0.00102
Y12 -0.00254 0.00087 0.01056
Ag1 -0.00074 0.00063 0.00248
Ag2 -0.00048 0.00123 -0.00028
Au1 -0.00064 -0.00005 0.00127
Au2 -0.00185 -0.00020 -0.00029

Y10 moved by -0.00371 -0.01453 0.00002
K1 -0.00504 0.00441 0.00248
K2 -0.00433 -0.00647 -0.00377
Br1 0.00054 0.00049 0.00153
Br2 0.00073 -0.00348 -0.00032
Br3 -0.00122 0.00088 0.00013
Br4 -0.00031 0.00000 0.00064
Br5 0.00042 0.00200 0.00060
Br6 -0.00064 0.00066 0.00004
Br7 0.00021 0.00224 -0.00106
Br8 -0.00122 0.00030 -0.00073
Br9 0.00108 0.00072 0.00213
Br10 0.00040 0.00022 0.00063
Br11 0.00143 0.00130 0.00078
Br12 0.00115 0.00005 0.00039
Br13 0.00082 -0.00067 0.00001
Br14 -0.00034 0.00020 -0.00019
Br15 -0.01651 -0.05669 0.02939
Br16 0.00004 0.00140 -0.00001
Br17 0.01414 -0.01800 -0.00804
Br18 0.00112 0.00189 -0.00083
Br19 -0.00008 0.00174 -0.00113
Br20 -0.00155 0.00141 0.00296
Br21 -0.00022 0.00007 -0.00030
Br22 -0.00002 0.00012 -0.00155
Br23 0.00024 0.00019 0.00064
Br24 0.00132 0.00128 0.00403
Br25 0.00035 -0.00099 0.00043
Br26 0.00085 -0.00039 -0.00021
Br27 0.00345 0.00103 -0.00042
Br28 0.00137 0.00468 -0.00101
Br29 0.00077 0.00056 0.00020
Br30 0.00150 -0.00170 0.00013
Br31 -0.00049 0.00173 0.00079
Br32 -0.00040 0.00118 -0.00093
Br33 -0.01160 -0.03473 0.02072
Br34 -0.00940 -0.00521 -0.00801
Br35 0.00040 -0.00029 0.00004
Br36 -0.00014 -0.00017 0.00041
Br37 -0.00950 -0.00678 -0.00922
Br38 0.00740 -0.00772 -0.00259
Br39 -0.00015 -0.00190 0.00096
Br40 0.00081 -0.00060 0.00066
Br41 -0.00091 -0.00100 0.00134
Br42 -0.00128 -0.00105 0.00087
Y1 -0.00028 -0.00522 -0.00076
Y2 -0.00061 -0.00322 -0.00169
Y3 -0.00051 0.00236 0.00148
Y4 0.00079 -0.00026 0.00095
Y5 -0.00046 0.00202 0.00157
Y6 0.00042 -0.00453 -0.00367
Y7 -0.00254 -0.00493 0.00178
Y8 -0.01559 -0.01600 -0.01746
Y9 -0.00099 0.00238 -0.00166
Y10 0.04123 0.14199 0.00152
Y11 -0.00020 0.00166 -0.00139
Y12 0.00410 -0.00089 -0.00951
Ag1 0.00105 0.00249 -0.00472
Ag2 -0.00024 -0.00087 0.00060
Au1 0.00026 0.00001 0.00146
Au2 -0.00162 0.00010 -0.00109

Y10 moved by 0.00168 0.00171 0.01481
K1 -0.00260 -0.00133 -0.00091
K2 0.00114 0.00307 -0.00312
Br1 0.00012 -0.00151 -0.00129
Br2 0.00161 -0.00118 -0.00150
Br3 -0.00018 0.00033 -0.00186
Br4 0.00093 0.00114 -0.00158
Br5 -0.00184 -0.00107 -0.00386
Br6 -0.00082 -0.00028 -0.00204
Br7 -0.00014 -0.00004 0.00044
Br8 -0.00106 0.00078 0.00109
Br9 -0.00027 -0.00370 -0.00051
Br10 0.00054 -0.00087 -0.00155
Br11 0.00074 -0.00101 0.00213
Br12 0.00099 0.00014 0.00146
Br13 0.00115 -0.00056 -0.00031
Br14 -0.00009 0.00155 -0.00087
Br15 -0.00593 -0.01960 0.01773
Br16 0.00036 -0.00067 0.00101
Br17 -0.01612 0.01428 0.01236
Br18 -0.00026 -0.00081 0.00149
Br19 -0.00070 -0.00011 -0.00163
Br20 -0.00097 -0.00225 -0.00083
Br21 0.00011 0.00105 -0.00088
Br22 -0.00059 0.00046 0.00054
Br23 -0.00047 -0.00073 -0.00097
Br24 0.00001 -0.00188 -0.00061
Br25 0.00042 0.00049 -0.00084
Br26 0.00011 -0.00008 0.00212
Br27 -0.00101 -0.00147 0.00225
Br28 -0.00176 -0.00092 0.00193
Br29 0.00070 -0.00075 0.00023
Br30 0.00106 -0.00042 -0.00041
Br31 -0.00149 -0.00024 0.00007
Br32 -0.00053 0.00118 -0.00086
Br33 -0.00035 -0.00669 0.01317
Br34 0.02228 0.00403 0.02938
Br35 -0.00068 0.00120 -0.00170
Br36 -0.00003 -0.00057 -0.00256
Br37 0.02469 -0.00146 0.04329
Br38 -0.01209 0.00747 0.00968
Br39 -0.00001 -0.00116 -0.00008
Br40 0.00110 -0.00098 -0.00213
Br41 0.00364 -0.00124 -0.00243
Br42 0.00199 0.00203 -0.00279
Y1 0.00027 0.00131 -0.00491
Y2 0.00176 0.00265 0.00327
Y3 -0.00026 -0.00160 0.00102
Y4 0.00005 -0.00016 0.00407
Y5 0.00070 -0.00192 0.00003
Y6 0.00049 0.00197 0.00376
Y7 0.00059 0.00079 -0.00460
Y8 0.00657 0.01780 -0.01292
Y9 -0.00167 0.00088 0.00512
Y10 -0.00562 -0.01970 -0.12702
Y11 -0.00294 0.00013 0.00537
Y12 -0.00961 0.00957 0.01969
Ag1 -0.00187 0.00276 0.00313
Ag2 -0.00033 0.00082 -0.00068
Au1 0.00001 -0.00014 0.00164
Au2 -0.00180 -0.00071 0.00081

Y10 moved by -0.00168 -0.00171 -0.01481
K1 0.00330 0.00208 0.00095
K2 -0.00153 -0.00448 0.00380
Br1 0.00095 0.00154 0.00253
Br2 -0.00117 -0.00147 0.00194
Br3 -0.00159 0.00079 0.00102
Br4 -0.00047 0.00068 0.00079
Br5 0.00109 0.00325 0.00221
Br6 -0.00075 0.00097 0.00177
Br7 -0.00018 0.00160 -0.00227
Br8 0.00065 -0.00064 -0.00131
Br9 0.00155 0.00265 0.00199
Br10 0.00040 0.00054 0.00229
Br11 0.00059 0.00040 -0.00065
Br12 0.00061 -0.00068 0.00014
Br13 0.00044 -0.00133 0.00077
Br14 -0.00059 -0.00064 0.00069
Br15 0.00633 0.01853 -0.01561
Br16 0.00100 -0.00068 -0.00156
Br17 0.01545 -0.01352 -0.01294
Br18 -0.00042 0.00136 -0.00242
Br19 0.00014 0.00079 0.00052
Br20 -0.00097 0.00148 0.00065
Br21 -0.00010 0.00001 0.00052
Br22 -0.00084 -0.00002 -0.00191
Br23 0.00021 -0.00054 0.00158
Br24 0.00061 0.00154 0.00107
Br25 0.00053 -0.00091 0.00133
Br26 0.00150 -0.00097 -0.00081
Br27 0.00184 0.00155 -0.00200
Br28 0.00058 0.00239 -0.00242
Br29 0.00111 -0.00011 0.00057
Br30 0.00142 -0.00210 0.00063
Br31 -0.00034 0.00209 0.00048
Br32 -0.00043 0.00096 -0.00064
Br33 -0.00061 0.00790 -0.01539
Br34 -0.02261 -0.00301 -0.02969
Br35 0.00050 -0.00007 0.00128
Br36 -0.00063 0.00060 0.00261
Br37 -0.02649 0.00096 -0.04496
Br38 0.01272 -0.00789 -0.01004
Br39 0.00018 -0.00188 0.00216
Br40 0.00036 0.00014 0.00277
Br41 -0.00264 -0.00042 0.00233
Br42 -0.00341 -0.00032 0.00253
Y1 -0.00185 -0.00095 0.00481
Y2 -0.00068 -0.00369 -0.00407
Y3 -0.00129 0.00299 -0.00218
Y4 0.00060 0.00071 -0.00373
Y5 -0.00040 0.00232 -0.00088
Y6 0.00135 -0.00379 -0.00444
Y7 -0.00192 -0.00260 0.00593
Y8 -0.00507 -0.01998 0.01437
Y9 0.00122 -0.00015 -0.00635
Y10 0.00690 0.02043 0.12877
Y11 0.00212 0.00040 -0.00572
Y12 0.01103 -0.00941 -0.01837
Ag1 0.00218 0.00037 -0.00535
Ag2 -0.00039 -0.00046 0.00098
Au1 -0.00039 0.00010 0.00109
Au2 -0.00167 0.00061 -0.00217

Y11 moved by 0.01500 0.00001 0.00001
K1 0.00040 0.00032 -0.00013
K2 0.00053 -0.00056 0.00031
Br1 -0.00024 -0.00031 0.00067
Br2 0.00080 -0.00141 0.00160
Br3 -0.00130 0.00067 -0.00008
Br4 0.00137 0.00040 0.00071
Br5 -0.00343 -0.00167 -0.00218
Br6 -0.00195 0.00072 -0.00042
Br7 0.00003 0.00025 -0.00074
Br8 0.00007 -0.00002 0.00010
Br9 -0.00138 -0.00348 0.00082
Br10 0.00062 -0.00059 0.00003
Br11 0.00066 -0.00049 0.00065
Br12 0.00091 -0.00034 0.00079
Br13 0.00099 -0.00133 0.00031
Br14 -0.00022 0.00014 -0.00013
Br15 -0.00026 -0.00091 0.00147
Br16 0.00054 -0.00070 -0.00047
Br17 -0.00121 0.00087 0.00031
Br18 -0.00015 0.00074 -0.00079
Br19 -0.00044 0.00051 -0.00068
Br20 -0.00114 -0.00026 0.00000
Br21 0.00600 0.01091 -0.00449
Br22 0.00056 -0.00183 -0.00215
Br23 -0.00032 0.00010 -0.00021
Br24 0.00007 -0.00011 0.00004
Br25 0.01636 0.00040 0.02342
Br26 0.00023 -0.00203 -0.00105
Br27 0.00111 -0.00024 -0.00030
Br28 -0.00011 0.00061 -0.00050
Br29 -0.00005 -0.00015 0.00007
Br30 -0.00072 -0.00140 0.00084
Br31 -0.00191 0.00186 0.00015
Br32 -0.00124 -0.00106 -0.00038
Br33 -0.00017 0.00081 0.00004
Br34 -0.00334 0.00041 0.00089
Br35 0.00142 0.00038 0.00011
Br36 0.02706 0.00096 0.02320
Br37 0.00020 0.00018 0.00084
Br38 0.00008 -0.00025 0.00322
Br39 0.00154 -0.00154 0.00140
Br40 0.04236 -0.01676 -0.00875
Br41 0.00775 0.00857 -0.00447
Br42 0.03089 -0.02034 -0.01319
Y1 -0.00146 0.00000 -0.00017
Y2 0.00418 0.00055 0.00092
Y3 -0.00121 0.00164 -0.00084
Y4 0.00020 -0.00060 0.00004
Y5 0.00942 0.01648 0.00262
Y6 0.00294 -0.00121 -0.00011
Y7 -0.00130 0.00089 0.00214
Y8 -0.00028 -0.00133 0.00029
Y9 -0.02032 0.00227 -0.01187
Y10 0.00228 -0.00019 -0.00172
Y11 -0.13258 -0.00945 -0.00024
Y12 0.01634 0.01668 -0.01175
Ag1 0.00073 0.00192 -0.00163
Ag2 -0.00077 0.00026 0.00041
Au1 0.00053 -0.00019 0.00180
Au2 -0.00166 0.00026 -0.00074

Y11 moved by -0.01500 -0.00001 -0.00001
K1 0.00032 0.00044 0.00015
K2 -0.00093 -0.00088 0.00041
Br1 0.00130 0.00032 0.00057
Br2 -0.00036 -0.00124 -0.00114
Br3 -0.00048 0.00044 -0.00074
Br4 -0.00091 0.00143 -0.00150
Br5 0.00267 0.00384 0.00055
Br6 0.00038 -0.00004 0.00014
Br7 -0.00036 0.00132 -0.00110
Br8 -0.00049 0.00017 -0.00032
Br9 0.00265 0.00244 0.00067
Br10 0.00032 0.00025 0.00072
Br11 0.00067 -0.00012 0.00083
Br12 0.00068 -0.00020 0.00081
Br13 0.00060 -0.00057 0.00015
Br14 -0.00046 0.00078 -0.00005
Br15 0.00059 -0.00027 0.00040
Br16 0.00082 -0.00064 -0.00007
Br17 0.00019 0.00012 -0.00086
Br18 -0.00053 -0.00019 -0.00014
Br19 -0.00012 0.00017 -0.00043
Br20 -0.00080 -0.00051 -0.00017
Br21 -0.00594 -0.00989 0.00411
Br22 -0.00198 0.00226 0.00078
Br23 0.00006 -0.00137 0.00081
Br24 0.00055 -0.00022 0.00043
Br25 -0.01574 -0.00104 -0.02382
Br26 0.00139 0.00096 0.00235
Br27 -0.00028 0.00031 0.00055
Br28 -0.00107 0.00085 0.00001
Br29 0.00186 -0.00071 0.00073
Br30 0.00320 -0.00112 -0.00060
Br31 0.00009 -0.00002 0.00040
Br32 0.00027 0.00320 -0.00112
Br33 -0.00083 0.00025 -0.00208
Br34 0.00158 0.00004 -0.00342
Br35 -0.00162 0.00074 -0.00053
Br36 -0.02749 -0.00077 -0.02229
Br37 -0.00006 -0.00012 -0.00008
Br38 0.00083 -0.00036 -0.00366
Br39 -0.00137 -0.00151 0.00067
Br40 -0.04275 0.01710 0.01065
Br41 -0.00681 -0.01025 0.00437
Br42 -0.03038 0.02104 0.01180
Y1 -0.00012 0.00035 0.00006
Y2 -0.00312 -0.00159 -0.00172
Y3 -0.00034 -0.00025 -0.00034
Y4 0.00043 0.00114 0.00029
Y5 -0.00911 -0.01617 -0.00348
Y6 -0.00109 -0.00060 -0.00057
Y7 -0.00004 -0.00270 -0.00079
Y8 0.00180 -0.00077 0.00107
Y9 0.01994 -0.00155 0.01062
Y10 -0.00145 0.00120 0.00366
Y11 0.13159 0.00989 0.00001
Y12 -0.01467 -0.01648 0.01271
Ag1 -0.00042 0.00121 -0.00064
Ag2 0.00006 0.00011 -0.00010
Au1 -0.00091 0.00014 0.00094
Au2 -0.00182 -0.00036 -0.00063

Y11 moved by 0.00371 0.01453 -0.00002
K1 0.00041 0.00026 0.00037
K2 0.00008 -0.00068 -0.00008
Br1 0.00061 0.00107 0.00070
Br2 0.00117 -0.00153 -0.00085
Br3 -0.00140 0.00064 0.00041
Br4 0.00086 0.00313 -0.00098
Br5 -0.00229 0.00034 -0.00126
Br6 -0.00062 -0.00031 -0.00061
Br7 -0.00028 -0.00044 -0.00061
Br8 -0.00020 -0.00023 -0.00029
Br9 -0.00145 -0.00182 0.00109
Br10 0.00133 -0.00142 -0.00025
Br11 0.00031 -0.00098 0.00034
Br12 0.00087 -0.00061 0.00063
Br13 0.00058 -0.00242 0.00059
Br14 -0.00063 -0.00036 0.00010
Br15 0.00007 -0.00054 0.00100
Br16 0.00070 -0.00105 -0.00027
Br17 -0.00085 0.00092 -0.00029
Br18 -0.00026 0.00046 -0.00047
Br19 -0.00037 0.00001 -0.00025
Br20 -0.00088 -0.00025 0.00013
Br21 0.00721 0.03925 -0.02066
Br22 -0.00061 -0.00155 -0.00420
Br23 -0.00001 -0.00098 0.00139
Br24 0.00003 0.00003 0.00015
Br25 0.00882 0.00585 0.01013
Br26 -0.00024 -0.00200 -0.00256
Br27 0.00083 0.00004 -0.00041
Br28 -0.00013 0.00040 -0.00070
Br29 0.00040 -0.00125 0.00050
Br30 -0.00109 -0.00117 0.00054
Br31 -0.00063 -0.00022 0.00019
Br32 -0.00196 -0.00195 -0.00064
Br33 -0.00036 0.00108 -0.00126
Br34 -0.00296 0.00161 0.00022
Br35 -0.00054 -0.00010 -0.00125
Br36 0.00904 0.00393 0.01066
Br37 0.00016 0.00049 0.00042
Br38 -0.00054 0.00132 0.00228
Br39 -0.00075 -0.00240 -0.00049
Br40 -0.00816 0.00777 0.00519
Br41 0.00582 0.04743 -0.01279
Br42 -0.00578 0.01396 0.00167
Y1 -0.00125 0.00074 -0.00046
Y2 0.00084 0.00376 0.00125
Y3 0.00083 0.00330 0.00060
Y4 -0.00041 0.00325 -0.00036
Y5 0.01851 0.01372 0.01581
Y6 0.00144 -0.00282 -0.00241
Y7 -0.00013 0.00193 0.00424
Y8 0.00025 -0.00139 0.00143
Y9 -0.00418 0.00021 0.00866
Y10 0.00145 -0.00121 0.00028
Y11 -0.04226 -0.11806 -0.00644
Y12 0.02043 -0.01222 -0.00975
Ag1 0.00015 0.00116 -0.00092
Ag2 -0.00047 0.00188 0.00005
Au1 -0.00013 -0.00004 0.00142
Au2 -0.00136 0.00010 -0.00090

Y11 moved by -0.00371 -0.01453 0.00002
K1 0.00031 0.00049 -0.00035
K2 -0.00048 -0.00075 0.00079
Br1 0.00045 -0.00107 0.00054
Br2 -0.00075 -0.00112 0.00132
Br3 -0.00037 0.00047 -0.00124
Br4 -0.00041 -0.00133 0.00021
Br5 0.00153 0.00185 -0.00039
Br6 -0.00096 0.00100 0.00034
Br7 -0.00005 0.00201 -0.00122
Br8 -0.00021 0.00038 0.00008
Br9 0.00273 0.00080 0.00039
Br10 -0.00040 0.00110 0.00100
Br11 0.00102 0.00037 0.00115
Br12 0.00072 0.00008 0.00098
Br13 0.00101 0.00054 -0.00014
Br14 -0.00005 0.00129 -0.00028
Br15 0.00025 -0.00064 0.00088
Br16 0.00067 -0.00029 -0.00027
Br17 -0.00016 0.00007 -0.00026
Br18 -0.00043 0.00009 -0.00046
Br19 -0.00019 0.00067 -0.00086
Br20 -0.00106 -0.00052 -0.00029
Br21 -0.00828 -0.04121 0.02151
Br22 -0.00081 0.00199 0.00286
Br23 -0.00025 -0.00030 -0.00079
Br24 0.00060 -0.00037 0.00032
Br25 -0.00784 -0.00620 -0.00961
Br26 0.00188 0.00095 0.00389
Br27 -0.00001 0.00003 0.00067
Br28 -0.00106 0.00106 0.00022
Br29 0.00141 0.00039 0.00030
Br30 0.00360 -0.00137 -0.00030
Br31 -0.00118 0.00207 0.00035
Br32 0.00101 0.00408 -0.00086
Br33 -0.00063 -0.00003 -0.00079
Br34 0.00119 -0.00115 -0.00275
Br35 0.00036 0.00124 0.00085
Br36 -0.00978 -0.00400 -0.01067
Br37 -0.00002 -0.00043 0.00033
Br38 0.00144 -0.00191 -0.00273
Br39 0.00092 -0.00062 0.00256
Br40 0.00971 -0.00883 -0.00459
Br41 -0.00383 -0.04617 0.01132
Br42 0.00413 -0.01204 -0.00183
Y1 -0.00033 -0.00039 0.00035
Y2 0.00024 -0.00483 -0.00205
Y3 -0.00238 -0.00193 -0.00177
Y4 0.00106 -0.00272 0.00071
Y5 -0.01847 -0.01344 -0.01686
Y6 0.00040 0.00103 0.00173
Y7 -0.00120 -0.00374 -0.00293
Y8 0.00127 -0.00070 -0.00008
Y9 0.00375 0.00045 -0.00999
Y10 -0.00062 0.00222 0.00167
Y11 0.04178 0.11898 0.00653
Y12 -0.01875 0.01214 0.01080
Ag1 0.00016 0.00197 -0.00136
Ag2 -0.00026 -0.00152 0.00025
Au1 -0.00026 0.00000 0.00131
Au2 -0.00211 -0.00020 -0.00048

Y11 moved by 0.00168 0.00171 0.01481
K1 0.00028 0.00065 0.00204
K2 -0.00014 -0.00112 0.00096
Br1 0.00045 0.00136 0.00020
Br2 0.00317 -0.00314 -0.00266
Br3 -0.00114 0.00064 0.00053
Br4 0.00281 0.00288 -0.00341
Br5 0.00130 0.00171 0.00163
Br6 -0.00040 0.00048 0.00152
Br7 -0.00044 0.00053 -0.00176
Br8 -0.00026 -0.00070 -0.00218
Br9 0.00191 0.00076 0.00140
Br10 0.00045 0.00033 0.00203
Br11 0.00029 -0.00042 -0.00059
Br12 0.00093 -0.00102 -0.00102
Br13 0.00048 -0.00143 0.00034
Br14 -0.00068 -0.00039 0.00002
Br15 0.00057 -0.00024 -0.00030
Br16 0.00070 -0.00081 -0.00102
Br17 0.00022 -0.00016 -0.00236
Br18 -0.00013 0.00146 -0.00195
Br19 -0.00041 0.00048 -0.00071
Br20 -0.00080 -0.00054 -0.00141
Br21 0.00158 -0.00707 0.01237
Br22 -0.00059 -0.00186 -0.00192
Br23 -0.00029 0.00010 0.00013
Br24 -0.00042 -0.00032 -0.00184
Br25 0.02089 -0.00239 0.04286
Br26 0.00020 -0.00244 -0.00027
Br27 0.00142 -0.00014 -0.00113
Br28 0.00013 0.00084 -0.00125
Br29 0.00085 -0.00074 0.00095
Br30 -0.00002 -0.00216 0.00233
Br31 -0.00162 0.00120 0.00141
Br32 -0.00087 -0.00080 0.00033
Br33 -0.00080 0.00032 -0.00262
Br34 -0.00049 0.00009 -0.00272
Br35 -0.00108 -0.00168 -0.00321
Br36 0.03421 0.00532 0.04788
Br37 -0.00025 -0.00001 -0.00107
Br38 0.00151 -0.00067 -0.00203
Br39 -0.00093 -0.00498 -0.00059
Br40 -0.01373 0.00866 0.01360
Br41 -0.00207 -0.01029 0.00752
Br42 -0.01161 0.00972 0.00838
Y1 -0.00139 -0.00030 0.00390
Y2 0.00042 -0.00033 -0.00519
Y3 0.00081 0.00429 0.00337
Y4 0.00022 0.00018 -0.00138
Y5 0.00663 0.02019 -0.01303
Y6 0.00257 -0.00343 0.00084
Y7 -0.00078 0.00076 0.00534
Y8 0.00033 -0.00045 0.00582
Y9 -0.01418 0.01192 0.02168
Y10 -0.00100 0.00192 0.00622
Y11 -0.01635 -0.02147 -0.13999
Y12 -0.00859 -0.00750 0.00181
Ag1 -0.00100 0.00167 0.00087
Ag2 -0.00003 0.00017 0.00029
Au1 -0.00039 -0.00002 0.00100
Au2 -0.00246 0.00041 -0.00196

Y11 moved by -0.00168 -0.00171 -0.01481
K1 0.00043 0.00010 -0.00202
K2 -0.00026 -0.00031 -0.00024
Br1 0.00061 -0.00134 0.00105
Br2 -0.00271 0.00047 0.00310
Br3 -0.00064 0.00048 -0.00135
Br4 -0.00233 -0.00106 0.00262
Br5 -0.00204 0.00048 -0.00326
Br6 -0.00117 0.00021 -0.00179
Br7 0.00011 0.00104 -0.00008
Br8 -0.00015 0.00085 0.00197
Br9 -0.00062 -0.00178 0.00008
Br10 0.00050 -0.00066 -0.00128
Br11 0.00104 -0.00019 0.00207
Br12 0.00067 0.00049 0.00263
Br13 0.00111 -0.00046 0.00013
Br14 -0.00002 0.00131 -0.00020
Br15 -0.00024 -0.00094 0.00216
Br16 0.00066 -0.00054 0.00047
Br17 -0.00123 0.00114 0.00180
Br18 -0.00055 -0.00092 0.00103
Br19 -0.00016 0.00020 -0.00039
Br20 -0.00114 -0.00023 0.00124
Br21 -0.00154 0.00833 -0.01291
Br22 -0.00083 0.00231 0.00054
Br23 0.00004 -0.00136 0.00048
Br24 0.00104 -0.00001 0.00230
Br25 -0.02184 0.00142 -0.04486
Br26 0.00142 0.00138 0.00156
Br27 -0.00060 0.00022 0.00138
Br28 -0.00131 0.00063 0.00076
Br29 0.00096 -0.00012 -0.00015
Br30 0.00253 -0.00037 -0.00211
Br31 -0.00020 0.00064 -0.00086
Br32 -0.00009 0.00295 -0.00184
Br33 -0.00020 0.00073 0.00056
Br34 -0.00126 0.00036 0.00017
Br35 0.00089 0.00279 0.00278
Br36 -0.03276 -0.00478 -0.04471
Br37 0.00038 0.00007 0.00181
Br38 -0.00061 0.00006 0.00155
Br39 0.00110 0.00192 0.00266
Br40 0.01490 -0.00935 -0.01292
Br41 0.00306 0.00854 -0.00743
Br42 0.01036 -0.00806 -0.00859
Y1 -0.00019 0.00066 -0.00400
Y2 0.00064 -0.00073 0.00438
Y3 -0.00234 -0.00288 -0.00454
Y4 0.00042 0.00036 0.00169
Y5 -0.00637 -0.01987 0.01230
Y6 -0.00071 0.00160 -0.00153
Y7 -0.00056 -0.00258 -0.00400
Y8 0.00120 -0.00165 -0.00446
Y9 0.01354 -0.01101 -0.02262
Y10 0.00183 -0.00090 -0.00425
Y11 0.01555 0.02174 0.13853
Y12 0.01012 0.00751 -0.00062
Ag1 0.00130 0.00145 -0.00313
Ag2 -0.00069 0.00019 0.00002
Au1 0.00001 -0.00002 0.00172
Au2 -0.00101 -0.00050 0.00059

Y12 moved by 0.01500 0.00001 0.00001
K1 0.00106 0.00047 -0.00075
K2 0.00248 0.00248 -0.00253
Br1 0.00055 0.00028 0.00032
Br2 -0.00053 -0.00104 0.00083
Br3 -0.00082 0.00068 -0.00080
Br4 -0.00033 0.00058 0.00023
Br5 0.01599 0.00086 0.02282
Br6 -0.00146 -0.00089 -0.00181
Br7 -0.00024 0.00131 -0.00118
Br8 -0.00052 0.00019 -0.00044
Br9 0.00480 0.00609 -0.00095
Br10 0.00141 -0.00203 -0.00118
Br11 0.00055 -0.00013 0.00057
Br12 0.00061 -0.00017 0.00081
Br13 0.00127 -0.00097 -0.00010
Br14 0.00037 0.00021 -0.00051
Br15 0.00179 -0.00090 0.00236
Br16 -0.00005 -0.00073 0.00014
Br17 0.00026 0.00071 0.00105
Br18 -0.00160 0.00013 -0.00036
Br19 -0.00030 0.00011 -0.00066
Br20 -0.00077 -0.00040 -0.00016
Br21 -0.00220 -0.00250 0.00005
Br22 -0.00054 -0.00028 -0.00096
Br23 -0.00002 -0.00117 0.00057
Br24 0.00058 -0.00022 0.00036
Br25 -0.00235 -0.00293 -0.00092
Br26 -0.00014 -0.00025 0.00036
Br27 0.00058 -0.00026 0.00007
Br28 -0.00028 0.00025 -0.00010
Br29 0.00010 -0.00235 0.00094
Br30 0.00058 -0.00096 0.00021
Br31 -0.00436 -0.00004 0.00121
Br32 -0.00157 0.00138 -0.00104
Br33 0.00066 0.00054 -0.00094
Br34 0.03241 -0.00993 -0.00866
Br35 0.00004 0.00076 0.00023
Br36 -0.00057 -0.00005 0.00353
Br37 0.00138 -0.00001 0.00096
Br38 0.02292 -0.00110 0.01806
Br39 0.00043 -0.00120 0.00191
Br40 -0.00192 -0.00002 0.00284
Br41 0.03749 -0.02306 -0.01373
Br42 0.00787 0.01395 -0.00555
Y1 0.00080 -0.00039 0.00029
Y2 0.00858 0.01387 0.00203
Y3 -0.00198 0.00037 -0.00065
Y4 -0.00007 0.00188 0.00150
Y5 0.00372 0.00147 0.00046
Y6 0.00019 -0.00099 -0.00050
Y7 -0.00088 -0.00153 0.00065
Y8 0.00034 -0.00033 0.00070
Y9 0.00157 -0.00007 -0.00347
Y10 -0.01766 0.00169 -0.00755
Y11 0.01505 0.01640 -0.01323
Y12 -0.12518 -0.01064 0.00258
Ag1 0.00046 0.00158 -0.00159
Ag2 0.00100 0.00036 0.00001
Au1 0.00055 -0.00043 0.00142
Au2 -0.00204 -0.00059 0.00029

Y12 moved by -0.01500 -0.00001 -0.00001
K1 -0.00034 0.00028 0.00078
K2 -0.00287 -0.00388 0.00322
Br1 0.00051 -0.00027 0.00092
Br2 0.00097 -0.00162 -0.00037
Br3 -0.00095 0.00043 -0.00003
Br4 0.00080 0.00124 -0.00102
Br5 -0.01640 0.00154 -0.02354
Br6 -0.00010 0.00158 0.00155
Br7 -0.00008 0.00025 -0.00065
Br8 0.00011 -0.00004 0.00023
Br9 -0.00357 -0.00721 0.00248
Br10 -0.00047 0.00170 0.00193
Br11 0.00078 -0.00048 0.00091
Br12 0.00098 -0.00036 0.00079
Br13 0.00032 -0.00092 0.00056
Br14 -0.00106 0.00072 0.00033
Br15 -0.00146 -0.00029 -0.00048
Br16 0.00141 -0.00062 -0.00068
Br17 -0.00128 0.00028 -0.00161
Br18 0.00091 0.00042 -0.00056
Br19 -0.00026 0.00056 -0.00044
Br20 -0.00117 -0.00037 -0.00001
Br21 0.00221 0.00357 -0.00041
Br22 -0.00090 0.00072 -0.00041
Br23 -0.00023 -0.00011 0.00004
Br24 0.00005 -0.00011 0.00011
Br25 0.00330 0.00253 0.00139
Br26 0.00176 -0.00081 0.00095
Br27 0.00025 0.00033 0.00019
Br28 -0.00090 0.00122 -0.00038
Br29 0.00171 0.00149 -0.00015
Br30 0.00190 -0.00156 0.00002
Br31 0.00254 0.00187 -0.00067
Br32 0.00062 0.00075 -0.00046
Br33 -0.00165 0.00051 -0.00111
Br34 -0.03266 0.00958 0.00501
Br35 -0.00023 0.00036 -0.00065
Br36 -0.00009 0.00009 -0.00349
Br37 -0.00123 0.00007 -0.00021
Br38 -0.02211 0.00039 -0.01915
Br39 -0.00026 -0.00184 0.00016
Br40 0.00338 -0.00081 -0.00220
Br41 -0.03885 0.02261 0.01490
Br42 -0.00925 -0.01227 0.00535
Y1 -0.00238 0.00075 -0.00040
Y2 -0.00754 -0.01485 -0.00283
Y3 0.00045 0.00103 -0.00052
Y4 0.00071 -0.00134 -0.00118
Y5 -0.00341 -0.00108 -0.00131
Y6 0.00165 -0.00082 -0.00019
Y7 -0.00044 -0.00028 0.00069
Y8 0.00119 -0.00177 0.00066
Y9 -0.00202 0.00081 0.00224
Y10 0.01841 -0.00067 0.00950
Y11 -0.01596 -0.01605 0.01301
Y12 0.12749 0.01032 -0.00210
Ag1 -0.00015 0.00154 -0.00067
Ag2 -0.00172 0.00001 0.00030
Au1 -0.00094 0.00039 0.00130
Au2 -0.00143 0.00049 -0.00165

Y12 moved by 0.00371 0.01453 -0.00002
K1 0.00024 0.00012 0.00015
K2 0.00345 -0.00225 -0.00349
Br1 0.00062 0.00020 0.00053
Br2 -0.00011 -0.00086 0.00034
Br3 -0.00095 0.00032 -0.00021
Br4 0.00007 0.00092 -0.00026
Br5 0.00731 0.00677 0.00824
Br6 -0.00198 -0.00095 -0.00334
Br7 0.00022 0.00038 -0.00009
Br8 -0.00053 0.00035 -0.00025
Br9 0.00504 0.04062 -0.01252
Br10 0.00035 -0.00199 -0.00323
Br11 0.00067 -0.00062 0.00110
Br12 0.00091 -0.00011 0.00105
Br13 0.00122 -0.00111 -0.00030
Br14 0.00008 0.00043 -0.00059
Br15 0.00103 0.00116 0.00039
Br16 0.00042 -0.00083 0.00042
Br17 0.00024 0.00007 -0.00105
Br18 -0.00066 0.00119 -0.00035
Br19 -0.00070 -0.00031 -0.00097
Br20 -0.00093 -0.00068 -0.00020
Br21 -0.00193 -0.00072 0.00005
Br22 0.00008 -0.00112 -0.00150
Br23 -0.00037 -0.00185 0.00073
Br24 0.00026 -0.00039 0.00011
Br25 -0.00157 -0.00099 -0.00024
Br26 0.00093 -0.00126 0.00015
Br27 0.00017 -0.00079 0.00034
Br28 -0.00063 -0.00119 0.00047
Br29 -0.00093 -0.00305 0.00046
Br30 0.00118 -0.00257 0.00018
Br31 -0.00451 0.00077 0.00081
Br32 -0.00071 0.00019 -0.00068
Br33 -0.00126 -0.00016 -0.00273
Br34 -0.00480 0.00725 0.00201
Br35 0.00002 0.00103 -0.00008
Br36 -0.00141 0.00160 0.00262
Br37 -0.00026 -0.00050 -0.00042
Br38 0.00782 0.00338 0.00812
Br39 0.00021 -0.00099 0.00089
Br40 -0.00158 0.00130 0.00181
Br41 -0.00597 0.01281 0.00192
Br42 0.00681 0.05381 -0.01253
Y1 -0.00084 -0.00129 -0.00183
Y2 0.01650 0.00965 0.01503
Y3 -0.00135 0.00028 0.00018
Y4 0.00114 0.00297 0.00335
Y5 0.00061 0.00454 0.00099
Y6 0.00057 -0.00070 -0.00096
Y7 -0.00138 0.00233 0.00026
Y8 0.00228 0.00150 0.00178
Y9 0.00102 -0.00104 -0.00157
Y10 -0.00321 0.00150 0.00801
Y11 0.01948 -0.01196 -0.01071
Y12 -0.04051 -0.12061 -0.00146
Ag1 0.00023 0.00151 -0.00085
Ag2 -0.00018 0.00136 -0.00011
Au1 -0.00018 0.00004 0.00144
Au2 -0.00171 0.00056 -0.00141

Y12 moved by -0.00371 -0.01453 0.00002
K1 0.00048 0.00064 -0.00012
K2 -0.00382 0.00079 0.00418
Br1 0.00044 -0.00019 0.00072
Br2 0.00054 -0.00179 0.00012
Br3 -0.00082 0.00080 -0.00062
Br4 0.00040 0.00090 -0.00052
Br5 -0.00812 -0.00464 -0.00993
Br6 0.00040 0.00163 0.00304
Br7 -0.00053 0.00118 -0.00173
Br8 0.00011 -0.00020 0.00004
Br9 -0.00292 -0.03855 0.01326
Br10 0.00058 0.00166 0.00395
Br11 0.00067 0.00001 0.00039
Br12 0.00069 -0.00042 0.00055
Br13 0.00037 -0.00077 0.00076
Br14 -0.00076 0.00050 0.00040
Br15 -0.00069 -0.00232 0.00147
Br16 0.00094 -0.00051 -0.00096
Br17 -0.00125 0.00090 0.00048
Br18 -0.00002 -0.00062 -0.00058
Br19 0.00013 0.00098 -0.00014
Br20 -0.00101 -0.00009 0.00003
Br21 0.00193 0.00176 -0.00041
Br22 -0.00150 0.00155 0.00013
Br23 0.00012 0.00057 -0.00013
Br24 0.00037 0.00005 0.00036
Br25 0.00254 0.00056 0.00073
Br26 0.00070 0.00020 0.00115
Br27 0.00066 0.00086 -0.00008
Br28 -0.00055 0.00264 -0.00095
Br29 0.00272 0.00220 0.00033
Br30 0.00130 0.00005 0.00006
Br31 0.00265 0.00109 -0.00026
Br32 -0.00025 0.00194 -0.00082
Br33 0.00026 0.00119 0.00070
Br34 0.00289 -0.00665 -0.00447
Br35 -0.00020 0.00009 -0.00034
Br36 0.00077 -0.00159 -0.00258
Br37 0.00039 0.00054 0.00116
Br38 -0.00681 -0.00393 -0.00846
Br39 -0.00003 -0.00206 0.00119
Br40 0.00305 -0.00215 -0.00117
Br41 0.00719 -0.01472 -0.00209
Br42 -0.00949 -0.05554 0.01377
Y1 -0.00074 0.00162 0.00171
Y2 -0.01525 -0.01064 -0.01565
Y3 -0.00019 0.00111 -0.00134
Y4 -0.00049 -0.00243 -0.00300
Y5 -0.00032 -0.00412 -0.00184
Y6 0.00128 -0.00111 0.00028
Y7 0.00003 -0.00413 0.00106
Y8 -0.00076 -0.00357 -0.00043
Y9 -0.00147 0.00178 0.00034
Y10 0.00402 -0.00040 -0.00598
Y11 -0.02039 0.01258 0.01041
Y12 0.04226 0.12090 0.00159
Ag1 0.00008 0.00162 -0.00141
Ag2 -0.00054 -0.00100 0.00042
Au1 -0.00020 -0.00009 0.00129
Au2 -0.00176 -0.00066 0.00003

Y12 moved by 0.00168 0.00171 0.01481
K1 -0.00036 0.00045 0.00151
K2 -0.00242 -0.00372 -0.00032
Br1 0.00046 0.00056 -0.00075
Br2 0.00098 -0.00158 -0.00132
Br3 -0.00065 0.00036 -0.00087
Br4 0.00080 0.00144 -0.00157
Br5 0.02069 -0.00200 0.04186
Br6 -0.00131 -0.00137 -0.00154
Br7 -0.00037 0.00120 -0.00035
Br8 -0.00118 0.00004 -0.00237
Br9 0.00290 -0.00264 0.00993
Br10 0.00071 -0.00212 -0.00083
Br11 0.00069 -0.00012 0.00074
Br12 0.00085 -0.00045 -0.00053
Br13 0.00156 -0.00085 -0.00076
Br14 0.00070 0.00018 -0.00125
Br15 0.00249 0.00103 -0.00183
Br16 0.00057 -0.00024 0.00042
Br17 0.00222 -0.00194 -0.00332
Br18 -0.00075 0.00175 -0.00099
Br19 -0.00081 0.00013 -0.00190
Br20 -0.00078 -0.00105 -0.00179
Br21 0.00108 0.00175 0.00042
Br22 -0.00075 0.00071 0.00107
Br23 -0.00055 -0.00098 -0.00065
Br24 0.00024 -0.00082 -0.00167
Br25 0.00198 0.00033 0.00252
Br26 0.00096 -0.00032 0.00235
Br27 0.00013 -0.00086 0.00032
Br28 -0.00104 0.00029 0.00000
Br29 0.00038 -0.00258 0.00142
Br30 0.00048 -0.00097 -0.00001
Br31 -0.00296 0.00041 0.00325
Br32 -0.00056 0.00075 -0.00033
Br33 -0.00150 -0.00310 -0.00246
Br34 -0.01242 0.00708 0.01071
Br35 -0.00045 0.00040 -0.00165
Br36 0.00106 -0.00019 -0.00154
Br37 -0.00094 -0.00212 -0.00251
Br38 0.02950 0.00187 0.04230
Br39 -0.00041 -0.00183 -0.00049
Br40 0.00090 -0.00040 -0.00119
Br41 -0.01144 0.00771 0.00882
Br42 -0.00433 -0.00906 0.00764
Y1 0.00031 -0.00249 0.00127
Y2 0.00714 0.01883 -0.00934
Y3 -0.00097 0.00141 0.00466
Y4 0.00014 0.00188 0.00452
Y5 0.00056 0.00010 -0.00448
Y6 0.00056 -0.00102 0.00320
Y7 -0.00055 -0.00079 -0.00151
Y8 0.00205 0.00225 0.00453
Y9 -0.00159 0.00116 0.00453
Y10 -0.01149 0.01347 0.01967
Y11 -0.00882 -0.00721 0.00088
Y12 -0.01232 -0.01736 -0.12877
Ag1 0.00009 0.00177 0.00107
Ag2 0.00050 0.00098 -0.00183
Au1 -0.00027 0.00000 0.00147
Au2 -0.00165 -0.00010 -0.00031

Y12 moved by -0.00168 -0.00171 -0.01481
K1 0.00108 0.00030 -0.00149
K2 0.00202 0.00230 0.00106
Br1 0.00060 -0.00054 0.00200
Br2 -0.00054 -0.00107 0.00179
Br3 -0.00113 0.00076 0.00004
Br4 -0.00034 0.00037 0.00080
Br5 -0.01958 0.00468 -0.04111
Br6 -0.00026 0.00207 0.00128
Br7 0.00005 0.00036 -0.00149
Br8 0.00077 0.00011 0.00217
Br9 -0.00166 0.00128 -0.00835
Br10 0.00022 0.00177 0.00158
Br11 0.00063 -0.00049 0.00074
Br12 0.00075 -0.00009 0.00214
Br13 0.00003 -0.00104 0.00122
Br14 -0.00139 0.00074 0.00107
Br15 -0.00219 -0.00221 0.00371
Br16 0.00080 -0.00111 -0.00097
Br17 -0.00326 0.00295 0.00279
Br18 0.00008 -0.00120 0.00006
Br19 0.00025 0.00054 0.00080
Br20 -0.00116 0.00029 0.00163
Br21 -0.00109 -0.00071 -0.00077
Br22 -0.00068 -0.00028 -0.00245
Br23 0.00030 -0.00030 0.00127
Br24 0.00039 0.00050 0.00215
Br25 -0.00105 -0.00076 -0.00205
Br26 0.00067 -0.00074 -0.00106
Br27 0.00070 0.00094 -0.00007
Br28 -0.00014 0.00118 -0.00049
Br29 0.00143 0.00171 -0.00062
Br30 0.00199 -0.00155 0.00024
Br31 0.00112 0.00143 -0.00269
Br32 -0.00040 0.00139 -0.00118
Br33 0.00050 0.00419 0.00042
Br34 0.01097 -0.00677 -0.01335
Br35 0.00026 0.00072 0.00124
Br36 -0.00169 0.00023 0.00162
Br37 0.00108 0.00219 0.00328
Br38 -0.03044 -0.00289 -0.04592
Br39 0.00059 -0.00121 0.00257
Br40 0.00054 -0.00044 0.00186
Br41 0.01225 -0.00934 -0.00895
Br42 0.00289 0.01091 -0.00810
Y1 -0.00189 0.00286 -0.00137
Y2 -0.00603 -0.01979 0.00846
Y3 -0.00058 -0.00001 -0.00584
Y4 0.00051 -0.00133 -0.00420
Y5 -0.00025 0.00031 0.00364
Y6 0.00129 -0.00080 -0.00390
Y7 -0.00078 -0.00102 0.00287
Y8 -0.00054 -0.00436 -0.00318
Y9 0.00113 -0.00043 -0.00579
Y10 0.01246 -0.01260 -0.01794
Y11 0.00806 0.00776 -0.00134
Y12 0.01363 0.01762 0.13120
Ag1 0.00022 0.00136 -0.00334
Ag2 -0.00122 -0.00061 0.00215
Au1 -0.00012 -0.00004 0.00126
Au2 -0.00182 0.00000 -0.00106

Ag1 moved by 0.01500 0.00001 0.00001
K1 0.00077 0.00133 0.00108
K2 -0.00026 -0.00065 0.00036
Br1 0.00970 -0.00244 0.01308
Br2 0.00070 0.00534 -0.00182
Br3 -0.00027 -0.00019 -0.00061
Br4 0.01792 -0.01518 -0.00745
Br5 -0.00039 0.00120 -0.00091
Br6 -0.00062 0.00026 -0.00001
Br7 -0.00019 0.00079 -0.00105
Br8 -0.00041 0.00012 -0.00029
Br9 0.00063 -0.00049 0.00073
Br10 0.00038 -0.00018 0.00033
Br11 0.00053 -0.00011 0.00031
Br12 0.00080 -0.00044 0.00065
Br13 0.00037 -0.00076 0.00034
Br14 -0.00080 0.00072 -0.00003
Br15 0.00062 -0.00045 0.00083
Br16 0.00090 -0.00078 -0.00024
Br17 0.00157 -0.00043 0.00528
Br18 -0.00038 0.00021 -0.00060
Br19 -0.00081 -0.00067 -0.00056
Br20 -0.00139 0.00078 -0.00082
Br21 0.00028 0.00064 0.00020
Br22 -0.00075 0.00025 -0.00067
Br23 -0.00084 -0.00139 -0.00013
Br24 -0.00092 -0.00030 0.00048
Br25 0.00061 -0.00010 0.00045
Br26 0.00081 -0.00051 0.00062
Br27 -0.00021 0.00003 0.00039
Br28 -0.00102 0.00049 0.00007
Br29 0.00090 -0.00051 0.00039
Br30 0.00153 -0.00137 -0.00013
Br31 -0.00087 0.00082 0.00031
Br32 -0.00028 0.00095 -0.00086
Br33 -0.00015 0.00057 -0.00057
Br34 -0.00075 0.00026 -0.00116
Br35 -0.00121 -0.00040 -0.00056
Br36 -0.00127 0.00007 0.00106
Br37 0.00086 -0.00087 0.00222
Br38 0.00055 -0.00020 -0.00002
Br39 -0.00043 -0.00246 0.00103
Br40 0.00069 -0.00045 0.00165
Br41 0.00026 -0.00091 0.00017
Br42 -0.00100 0.00090 0.00008
Y1 -0.00103 -0.00003 0.00030
Y2 0.00031 -0.00066 -0.00056
Y3 0.00019 0.00109 -0.00027
Y4 0.00098 0.00062 0.00020
Y5 -0.00070 0.00007 -0.00044
Y6 0.00390 0.00567 -0.00103
Y7 -0.00002 -0.00076 0.00096
Y8 0.00309 0.00046 -0.00117
Y9 0.00270 0.00719 -0.00436
Y10 -0.00241 0.00032 -0.00071
Y11 0.00017 0.00011 -0.00138
Y12 0.00108 0.00001 0.00046
Ag1 -0.03179 0.00157 -0.00654
Ag2 -0.00042 0.00025 0.00014
Au1 -0.00023 0.00014 0.00144
Au2 -0.00193 0.00049 -0.00062

Ag1 moved by -0.01500 -0.00001 -0.00001
K1 -0.00005 -0.00056 -0.00105
K2 -0.00014 -0.00078 0.00036
Br1 -0.00918 0.00226 -0.01265
Br2 -0.00032 -0.00792 0.00228
Br3 -0.00150 0.00131 -0.00022
Br4 -0.01629 0.01627 0.00602
Br5 -0.00037 0.00099 -0.00073
Br6 -0.00095 0.00043 -0.00026
Br7 -0.00013 0.00078 -0.00079
Br8 0.00000 0.00003 0.00008
Br9 0.00065 -0.00054 0.00075
Br10 0.00056 -0.00015 0.00042
Br11 0.00080 -0.00050 0.00117
Br12 0.00079 -0.00010 0.00096
Br13 0.00122 -0.00113 0.00013
Br14 0.00012 0.00020 -0.00015
Br15 -0.00030 -0.00074 0.00104
Br16 0.00046 -0.00056 -0.00030
Br17 -0.00268 0.00144 -0.00581
Br18 -0.00031 0.00034 -0.00033
Br19 0.00024 0.00135 -0.00054
Br20 -0.00056 -0.00160 0.00070
Br21 -0.00028 0.00041 -0.00056
Br22 -0.00067 0.00018 -0.00071
Br23 0.00059 0.00011 0.00075
Br24 0.00155 -0.00002 0.00000
Br25 0.00034 -0.00033 0.00003
Br26 0.00082 -0.00055 0.00068
Br27 0.00104 0.00005 -0.00015
Br28 -0.00016 0.00097 -0.00056
Br29 0.00091 -0.00034 0.00040
Br30 0.00096 -0.00117 0.00037
Br31 -0.00095 0.00103 0.00023
Br32 -0.00068 0.00119 -0.00064
Br33 -0.00085 0.00048 -0.00149
Br34 -0.00101 0.00020 -0.00139
Br35 0.00103 0.00152 0.00015
Br36 0.00062 -0.00004 -0.00102
Br37 -0.00075 0.00097 -0.00148
Br38 0.00036 -0.00041 -0.00044
Br39 0.00062 -0.00057 0.00105
Br40 0.00077 -0.00039 -0.00101
Br41 0.00072 -0.00075 -0.00026
Br42 -0.00044 0.00081 -0.00033
Y1 -0.00055 0.00038 -0.00040
Y2 0.00076 -0.00040 -0.00024
Y3 -0.00175 0.00030 -0.00091
Y4 -0.00033 -0.00008 0.00013
Y5 0.00099 0.00035 -0.00041
Y6 -0.00203 -0.00745 0.00033
Y7 -0.00132 -0.00106 0.00039
Y8 -0.00158 -0.00260 0.00255
Y9 -0.00320 -0.00646 0.00314
Y10 0.00327 0.00071 0.00270
Y11 -0.00098 0.00042 0.00103
Y12 0.00048 0.00001 0.00066
Ag1 0.03166 0.00238 0.00565
Ag2 -0.00030 0.00011 0.00017
Au1 -0.00015 -0.00019 0.00130
Au2 -0.00155 -0.00059 -0.00075

Ag1 moved by 0.00371 0.01453 -0.00002
K1 0.00155 0.00075 0.00190
K2 -0.00014 -0.00050 0.00048
Br1 0.00507 -0.00096 0.00643
Br2 -0.00119 0.01882 -0.00241
Br3 -0.00068 0.00001 -0.00093
Br4 -0.00221 0.00460 -0.00055
Br5 -0.00034 0.00122 -0.00085
Br6 -0.00039 0.00015 0.00024
Br7 -0.00020 0.00063 -0.00092
Br8 -0.00022 -0.00010 -0.00039
Br9 0.00069 -0.00051 0.00078
Br10 0.00052 -0.00028 0.00041
Br11 0.00068 -0.00054 0.00099
Br12 0.00063 -0.00072 0.00042
Br13 0.00071 -0.00132 0.00029
Br14 -0.00026 -0.00007 -0.00005
Br15 0.00050 -0.00051 0.00006
Br16 0.00089 -0.00093 -0.00015
Br17 -0.00036 0.00072 0.00102
Br18 -0.00049 -0.00001 -0.00060
Br19 -0.00080 -0.00085 -0.00062
Br20 -0.00321 0.00128 -0.00092
Br21 0.00005 0.00071 -0.00024
Br22 -0.00071 0.00023 -0.00061
Br23 -0.00073 -0.00137 -0.00009
Br24 -0.00035 -0.00008 0.00048
Br25 0.00053 -0.00006 0.00029
Br26 0.00072 -0.00048 0.00062
Br27 0.00004 0.00032 0.00031
Br28 -0.00093 0.00066 0.00008
Br29 0.00086 -0.00058 0.00046
Br30 0.00136 -0.00130 -0.00004
Br31 -0.00099 0.00084 0.00038
Br32 -0.00039 0.00093 -0.00083
Br33 -0.00019 0.00105 -0.00075
Br34 -0.00091 0.00030 -0.00140
Br35 -0.00095 0.00055 -0.00035
Br36 -0.00100 0.00069 0.00027
Br37 0.00060 0.00091 0.00001
Br38 0.00052 -0.00025 -0.00034
Br39 -0.00085 -0.00185 0.00119
Br40 0.00036 0.00011 0.00121
Br41 0.00042 -0.00078 -0.00003
Br42 -0.00082 0.00096 -0.00008
Y1 -0.00079 0.00119 0.00039
Y2 0.00023 -0.00064 -0.00105
Y3 -0.00016 0.00170 0.00000
Y4 0.00020 0.00183 0.00013
Y5 -0.00008 0.00022 -0.00016
Y6 0.00392 0.00312 0.00180
Y7 -0.00045 -0.00106 0.00025
Y8 0.00319 -0.00346 -0.00156
Y9 0.00635 -0.00764 -0.00399
Y10 -0.00021 -0.00051 0.00181
Y11 0.00008 -0.00027 -0.00036
Y12 0.00087 -0.00005 0.00074
Ag1 -0.00818 -0.01728 -0.00408
Ag2 -0.00040 0.00029 0.00003
Au1 -0.00020 0.00013 0.00140
Au2 -0.00176 0.00007 -0.00052

Ag1 moved by -0.00371 -0.01453 0.00002
K1 -0.00082 0.00001 -0.00185
K2 -0.00027 -0.00094 0.00024
Br1 -0.00413 0.00097 -0.00532
Br2 0.00200 -0.02014 0.00243
Br3 -0.00109 0.00111 0.00011
Br4 0.00262 -0.00271 -0.00019
Br5 -0.00041 0.00097 -0.00079
Br6 -0.00118 0.00054 -0.00051
Br7 -0.00013 0.00094 -0.00092
Br8 -0.00019 0.00025 0.00018
Br9 0.00059 -0.00052 0.00071
Br10 0.00042 -0.00005 0.00034
Br11 0.00065 -0.00008 0.00049
Br12 0.00096 0.00019 0.00118
Br13 0.00088 -0.00057 0.00017
Br14 -0.00042 0.00099 -0.00013
Br15 -0.00017 -0.00066 0.00180
Br16 0.00047 -0.00041 -0.00040
Br17 -0.00069 0.00026 -0.00160
Br18 -0.00019 0.00057 -0.00033
Br19 0.00024 0.00152 -0.00048
Br20 0.00130 -0.00214 0.00081
Br21 -0.00004 0.00034 -0.00012
Br22 -0.00072 0.00020 -0.00076
Br23 0.00048 0.00009 0.00071
Br24 0.00099 -0.00026 0.00000
Br25 0.00042 -0.00037 0.00019
Br26 0.00091 -0.00058 0.00069
Br27 0.00080 -0.00025 -0.00006
Br28 -0.00024 0.00081 -0.00058
Br29 0.00095 -0.00028 0.00034
Br30 0.00113 -0.00124 0.00027
Br31 -0.00084 0.00101 0.00017
Br32 -0.00057 0.00121 -0.00067
Br33 -0.00082 0.00000 -0.00130
Br34 -0.00086 0.00016 -0.00113
Br35 0.00076 0.00057 -0.00007
Br36 0.00034 -0.00065 -0.00022
Br37 -0.00046 -0.00087 0.00074
Br38 0.00038 -0.00035 -0.00012
Br39 0.00102 -0.00119 0.00090
Br40 0.00110 -0.00094 -0.00056
Br41 0.00056 -0.00087 -0.00006
Br42 -0.00062 0.00074 -0.00017
Y1 -0.00079 -0.00084 -0.00048
Y2 0.00084 -0.00042 0.00024
Y3 -0.00138 -0.00031 -0.00118
Y4 0.00043 -0.00129 0.00019
Y5 0.00037 0.00019 -0.00068
Y6 -0.00209 -0.00488 -0.00256
Y7 -0.00090 -0.00075 0.00110
Y8 -0.00171 0.00142 0.00295
Y9 -0.00679 0.00831 0.00275
Y10 0.00106 0.00149 0.00012
Y11 -0.00089 0.00080 0.00000
Y12 0.00069 0.00007 0.00038
Ag1 0.00829 0.01911 0.00235
Ag2 -0.00031 0.00007 0.00028
Au1 -0.00019 -0.00018 0.00133
Au2 -0.00172 -0.00016 -0.00085

Ag1 moved by 0.00168 0.00171 0.01481
K1 0.00177 0.00211 -0.00092
K2 -0.00009 -0.00045 0.00072
Br1 0.01467 -0.00159 0.01763
Br2 -0.00051 -0.00450 0.00075
Br3 -0.00074 -0.00015 -0.00058
Br4 -0.00714 0.00642 0.00106
Br5 -0.00058 0.00108 -0.00144
Br6 -0.00083 0.00027 -0.00045
Br7 -0.00014 0.00093 -0.00102
Br8 -0.00011 0.00025 0.00051
Br9 0.00052 -0.00062 0.00030
Br10 0.00046 -0.00028 0.00008
Br11 0.00064 0.00013 0.00062
Br12 0.00073 -0.00013 0.00143
Br13 0.00068 -0.00106 0.00040
Br14 -0.00064 0.00055 0.00010
Br15 0.00020 -0.00221 0.00101
Br16 0.00058 -0.00060 -0.00031
Br17 0.00672 -0.00376 0.01538
Br18 -0.00054 -0.00001 -0.00046
Br19 -0.00042 -0.00023 -0.00005
Br20 -0.00042 -0.00054 0.00163
Br21 -0.00017 0.00045 -0.00069
Br22 -0.00073 0.00010 -0.00123
Br23 -0.00051 -0.00128 0.00028
Br24 0.00028 0.00006 0.00201
Br25 0.00030 -0.00031 -0.00030
Br26 0.00045 -0.00037 -0.00036
Br27 0.00029 0.00043 0.00018
Br28 -0.00049 0.00094 -0.00025
Br29 0.00084 -0.00041 0.00023
Br30 0.00156 -0.00143 -0.00031
Br31 -0.00082 0.00083 -0.00008
Br32 -0.00033 0.00097 -0.00105
Br33 0.00056 0.00123 -0.00117
Br34 -0.00048 -0.00046 -0.00274
Br35 0.00025 0.00077 0.00052
Br36 -0.00042 0.00002 -0.00058
Br37 0.00036 0.00075 0.00056
Br38 0.00111 -0.00098 -0.00152
Br39 0.00038 -0.00117 0.00129
Br40 0.00119 -0.00047 -0.00044
Br41 0.00089 -0.00073 -0.00052
Br42 -0.00036 0.00098 -0.00058
Y1 -0.00076 -0.00015 -0.00061
Y2 0.00051 -0.00057 0.00063
Y3 -0.00057 0.00061 -0.00212
Y4 0.00046 0.00064 0.00018
Y5 -0.00001 0.00065 0.00169
Y6 0.00271 0.00541 -0.00483
Y7 -0.00015 -0.00166 0.00135
Y8 -0.00115 -0.00283 -0.00122
Y9 -0.00211 -0.00257 -0.00053
Y10 -0.00596 0.00560 0.00525
Y11 -0.00079 0.00054 0.00171
Y12 0.00036 0.00041 0.00278
Ag1 -0.00914 -0.00225 -0.03572
Ag2 -0.00043 0.00011 0.00061
Au1 -0.00009 0.00014 0.00154
Au2 -0.00180 0.00042 -0.00034

Ag1 moved by -0.00168 -0.00171 -0.01481
K1 -0.00105 -0.00134 0.00094
K2 -0.00032 -0.00099 0.00000
Br1 -0.01469 0.00139 -0.01729
Br2 0.00096 0.00175 -0.00025
Br3 -0.00104 0.00127 -0.00025
Br4 0.00770 -0.00458 -0.00176
Br5 -0.00017 0.00110 -0.00020
Br6 -0.00074 0.00042 0.00017
Br7 -0.00018 0.00064 -0.00082
Br8 -0.00030 -0.00009 -0.00072
Br9 0.00076 -0.00041 0.00118
Br10 0.00048 -0.00006 0.00066
Br11 0.00069 -0.00074 0.00086
Br12 0.00087 -0.00040 0.00018
Br13 0.00091 -0.00083 0.00006
Br14 -0.00005 0.00038 -0.00028
Br15 0.00013 0.00102 0.00086
Br16 0.00079 -0.00074 -0.00023
Br17 -0.00732 0.00473 -0.01433
Br18 -0.00015 0.00056 -0.00047
Br19 -0.00015 0.00091 -0.00106
Br20 -0.00155 -0.00025 -0.00180
Br21 0.00018 0.00061 0.00034
Br22 -0.00069 0.00033 -0.00015
Br23 0.00026 0.00000 0.00033
Br24 0.00035 -0.00039 -0.00154
Br25 0.00065 -0.00012 0.00079
Br26 0.00117 -0.00068 0.00166
Br27 0.00053 -0.00035 0.00007
Br28 -0.00069 0.00052 -0.00024
Br29 0.00096 -0.00045 0.00056
Br30 0.00093 -0.00110 0.00054
Br31 -0.00100 0.00103 0.00062
Br32 -0.00063 0.00117 -0.00045
Br33 -0.00155 -0.00017 -0.00088
Br34 -0.00128 0.00091 0.00020
Br35 -0.00044 0.00035 -0.00094
Br36 -0.00023 0.00001 0.00063
Br37 -0.00026 -0.00068 0.00021
Br38 -0.00019 0.00037 0.00106
Br39 -0.00021 -0.00187 0.00079
Br40 0.00026 -0.00037 0.00108
Br41 0.00009 -0.00093 0.00044
Br42 -0.00108 0.00073 0.00033
Y1 -0.00083 0.00050 0.00051
Y2 0.00056 -0.00048 -0.00143
Y3 -0.00097 0.00078 0.00095
Y4 0.00019 -0.00010 0.00015
Y5 0.00030 -0.00024 -0.00253
Y6 -0.00086 -0.00723 0.00417
Y7 -0.00118 -0.00015 -0.00001
Y8 0.00268 0.00073 0.00256
Y9 0.00167 0.00332 -0.00070
Y10 0.00676 -0.00457 -0.00331
Y11 -0.00002 -0.00001 -0.00207
Y12 0.00120 -0.00039 -0.00166
Ag1 0.01007 0.00570 0.03262
Ag2 -0.00029 0.00025 -0.00030
Au1 -0.00029 -0.00019 0.00119
Au2 -0.00167 -0.00052 -0.00104

Ag2 moved by 0.01500 0.00001 0.00001
K1 0.00028 0.00051 -0.00002
K2 0.00181 0.00092 0.00164
Br1 0.00052 0.00004 0.00059
Br2 0.00026 -0.00137 0.00029
Br3 -0.00083 0.00055 -0.00040
Br4 0.00027 0.00082 -0.00032
Br5 -0.00122 0.00057 -0.00097
Br6 -0.00100 0.00056 0.00051
Br7 0.01635 -0.00632 -0.00274
Br8 0.00032 0.00020 0.00043
Br9 -0.00048 -0.00079 0.00027
Br10 -0.00023 0.00010 0.00083
Br11 0.00165 -0.00043 0.00193
Br12 0.00138 -0.00038 0.00097
Br13 0.00063 -0.00093 0.00037
Br14 -0.00048 0.00043 0.00005
Br15 -0.00006 -0.00077 0.00085
Br16 0.00697 -0.00626 0.00842
Br17 -0.00044 0.00050 -0.00018
Br18 0.00081 0.00035 -0.00050
Br19 -0.00029 0.00036 -0.00045
Br20 -0.00146 -0.00013 -0.00030
Br21 -0.00021 0.00023 -0.00043
Br22 -0.00123 -0.00044 -0.00129
Br23 -0.00011 -0.00059 0.00038
Br24 0.00014 -0.00010 0.00040
Br25 0.00036 -0.00073 0.00021
Br26 0.00078 -0.00052 0.00010
Br27 -0.00021 -0.00071 0.00073
Br28 -0.00189 0.00025 0.00048
Br29 0.00217 -0.00155 0.00070
Br30 0.00160 -0.00132 -0.00007
Br31 0.00362 0.01501 -0.00644
Br32 0.00066 -0.00020 -0.00012
Br33 -0.00069 0.00073 -0.00125
Br34 -0.00117 0.00009 -0.00140
Br35 -0.00002 0.00058 -0.00013
Br36 -0.00031 0.00000 -0.00008
Br37 -0.00008 -0.00003 0.00039
Br38 -0.00003 0.00001 -0.00033
Br39 0.00016 -0.00145 0.00106
Br40 0.00112 -0.00057 0.00049
Br41 0.00024 -0.00023 -0.00024
Br42 -0.00086 0.00097 -0.00015
Y1 -0.00944 0.00124 -0.00340
Y2 0.00508 -0.00098 -0.00298
Y3 -0.00101 0.00071 -0.00100
Y4 0.00080 0.00010 -0.00036
Y5 0.00002 0.00251 0.00076
Y6 0.00110 -0.00091 -0.00020
Y7 0.00184 0.00529 -0.00211
Y8 0.00204 -0.00090 0.00019
Y9 -0.00053 0.00034 -0.00094
Y10 0.00081 0.00028 0.00098
Y11 -0.00082 0.00026 0.00020
Y12 0.00214 -0.00015 0.00129
Ag1 0.00009 0.00153 -0.00120
Ag2 -0.02768 -0.00365 0.01004
Au1 -0.00152 -0.00364 -0.00483
Au2 -0.00171 0.00003 -0.00068

Ag2 moved by -0.01500 -0.00001 -0.00001
K1 0.00043 0.00025 0.00004
K2 -0.00224 -0.00238 -0.00096
Br1 0.00054 -0.00003 0.00065
Br2 0.00018 -0.00129 0.00017
Br3 -0.00095 0.00056 -0.00043
Br4 0.00020 0.00100 -0.00046
Br5 0.00046 0.00162 -0.00067
Br6 -0.00057 0.00013 -0.00078
Br7 -0.01555 0.00760 0.00027
Br8 -0.00073 -0.00005 -0.00064
Br9 0.00176 -0.00023 0.00121
Br10 0.00117 -0.00043 -0.00009
Br11 -0.00032 -0.00018 -0.00045
Br12 0.00022 -0.00015 0.00063
Br13 0.00096 -0.00096 0.00009
Br14 -0.00021 0.00050 -0.00023
Br15 0.00038 -0.00042 0.00103
Br16 -0.00561 0.00502 -0.00927
Br17 -0.00057 0.00049 -0.00037
Br18 -0.00149 0.00019 -0.00043
Br19 -0.00028 0.00032 -0.00065
Br20 -0.00048 -0.00064 0.00013
Br21 0.00021 0.00082 0.00007
Br22 -0.00020 0.00087 -0.00008
Br23 -0.00014 -0.00069 0.00023
Br24 0.00048 -0.00023 0.00007
Br25 0.00059 0.00031 0.00028
Br26 0.00085 -0.00051 0.00121
Br27 0.00103 0.00078 -0.00048
Br28 0.00071 0.00122 -0.00097
Br29 -0.00041 0.00074 0.00012
Br30 0.00089 -0.00122 0.00031
Br31 -0.00552 -0.01352 0.00726
Br32 -0.00161 0.00234 -0.00134
Br33 -0.00030 0.00032 -0.00080
Br34 -0.00060 0.00036 -0.00114
Br35 -0.00017 0.00054 -0.00030
Br36 -0.00035 0.00003 0.00013
Br37 0.00022 0.00009 0.00036
Br38 0.00094 -0.00062 -0.00012
Br39 0.00001 -0.00159 0.00102
Br40 0.00033 -0.00027 0.00016
Br41 0.00074 -0.00142 0.00016
Br42 -0.00058 0.00073 -0.00009
Y1 0.00782 -0.00088 0.00332
Y2 -0.00400 -0.00011 0.00218
Y3 -0.00053 0.00069 -0.00017
Y4 -0.00016 0.00044 0.00070
Y5 0.00026 -0.00209 -0.00162
Y6 0.00075 -0.00090 -0.00048
Y7 -0.00318 -0.00709 0.00345
Y8 -0.00051 -0.00120 0.00117
Y9 0.00008 0.00039 -0.00029
Y10 0.00002 0.00073 0.00097
Y11 0.00001 0.00026 -0.00056
Y12 -0.00058 0.00017 -0.00018
Ag1 0.00022 0.00159 -0.00107
Ag2 0.02591 0.00459 -0.00904
Au1 0.00122 0.00354 0.00748
Au2 -0.00176 -0.00012 -0.00069

Ag2 moved by 0.00371 0.01453 -0.00002
K1 0.00049 0.00062 0.00025
K2 0.00167 -0.00050 0.00245
Br1 0.00054 -0.00022 0.00052
Br2 0.00016 -0.00138 0.00031
Br3 -0.00075 0.00049 -0.00074
Br4 0.00017 0.00071 -0.00025
Br5 -0.00157 0.00053 -0.00061
Br6 -0.00065 0.00109 0.00065
Br7 0.00237 0.00051 -0.00185
Br8 -0.00017 0.00021 -0.00019
Br9 -0.00022 -0.00049 0.00050
Br10 -0.00046 0.00064 0.00101
Br11 0.00081 0.00024 0.00115
Br12 0.00073 -0.00008 0.00070
Br13 0.00070 -0.00082 0.00030
Br14 -0.00039 0.00053 -0.00007
Br15 -0.00001 -0.00084 0.00078
Br16 -0.00240 0.00005 -0.00333
Br17 -0.00033 0.00022 -0.00018
Br18 0.00002 0.00114 -0.00181
Br19 -0.00018 0.00050 -0.00048
Br20 -0.00100 -0.00040 -0.00012
Br21 -0.00065 -0.00024 -0.00054
Br22 -0.00144 0.00023 -0.00066
Br23 -0.00001 -0.00043 0.00025
Br24 0.00035 -0.00017 0.00027
Br25 -0.00012 -0.00140 0.00018
Br26 -0.00154 0.00098 0.00002
Br27 0.00008 -0.00015 0.00045
Br28 -0.00092 0.00104 -0.00012
Br29 0.00133 0.00147 -0.00004
Br30 0.00138 -0.00176 -0.00002
Br31 0.00476 0.02326 -0.00882
Br32 0.00018 0.00008 -0.00033
Br33 -0.00053 0.00026 -0.00085
Br34 -0.00102 -0.00025 -0.00167
Br35 -0.00004 0.00059 -0.00019
Br36 -0.00031 -0.00009 0.00012
Br37 -0.00001 -0.00017 0.00034
Br38 0.00043 -0.00046 -0.00058
Br39 0.00012 -0.00140 0.00104
Br40 0.00118 -0.00066 0.00071
Br41 0.00069 -0.00150 0.00005
Br42 -0.00081 0.00039 -0.00006
Y1 -0.00114 -0.00248 0.00125
Y2 0.00688 -0.00720 -0.00506
Y3 -0.00066 0.00055 -0.00049
Y4 0.00046 -0.00027 -0.00017
Y5 0.00260 0.00337 0.00203
Y6 0.00050 -0.00078 -0.00005
Y7 0.00240 -0.00284 -0.00157
Y8 0.00092 -0.00101 0.00038
Y9 -0.00044 0.00034 -0.00129
Y10 0.00042 0.00153 0.00149
Y11 -0.00043 0.00195 -0.00030
Y12 0.00128 0.00111 0.00138
Ag1 0.00021 0.00165 -0.00124
Ag2 -0.01047 -0.02479 0.00155
Au1 -0.00336 0.00650 0.01424
Au2 -0.00178 0.00004 -0.00066

Ag2 moved by -0.00371 -0.01453 0.00002
K1 0.00022 0.00014 -0.00023
K2 -0.00210 -0.00094 -0.00174
Br1 0.00052 0.00024 0.00072
Br2 0.00028 -0.00128 0.00015
Br3 -0.00103 0.00063 -0.00009
Br4 0.00030 0.00111 -0.00053
Br5 0.00081 0.00166 -0.00103
Br6 -0.00092 -0.00040 -0.00092
Br7 -0.00283 0.00108 0.00005
Br8 -0.00024 -0.00006 -0.00002
Br9 0.00150 -0.00054 0.00098
Br10 0.00140 -0.00097 -0.00026
Br11 0.00052 -0.00085 0.00034
Br12 0.00086 -0.00046 0.00091
Br13 0.00089 -0.00107 0.00017
Br14 -0.00030 0.00039 -0.00011
Br15 0.00034 -0.00034 0.00109
Br16 0.00387 -0.00150 0.00292
Br17 -0.00068 0.00077 -0.00036
Br18 -0.00070 -0.00062 0.00089
Br19 -0.00039 0.00017 -0.00062
Br20 -0.00094 -0.00037 -0.00005
Br21 0.00065 0.00129 0.00017
Br22 -0.00001 0.00021 -0.00072
Br23 -0.00024 -0.00084 0.00036
Br24 0.00028 -0.00016 0.00020
Br25 0.00106 0.00097 0.00030
Br26 0.00314 -0.00193 0.00125
Br27 0.00074 0.00022 -0.00019
Br28 -0.00027 0.00043 -0.00036
Br29 0.00047 -0.00234 0.00083
Br30 0.00112 -0.00076 0.00025
Br31 -0.00748 -0.02265 0.01033
Br32 -0.00112 0.00207 -0.00115
Br33 -0.00047 0.00080 -0.00119
Br34 -0.00074 0.00070 -0.00087
Br35 -0.00015 0.00053 -0.00023
Br36 -0.00035 0.00013 -0.00007
Br37 0.00015 0.00023 0.00041
Br38 0.00048 -0.00015 0.00012
Br39 0.00005 -0.00165 0.00104
Br40 0.00028 -0.00017 -0.00007
Br41 0.00029 -0.00016 -0.00014
Br42 -0.00063 0.00132 -0.00018
Y1 -0.00045 0.00287 -0.00136
Y2 -0.00580 0.00616 0.00424
Y3 -0.00088 0.00085 -0.00068
Y4 0.00019 0.00081 0.00049
Y5 -0.00229 -0.00296 -0.00280
Y6 0.00135 -0.00103 -0.00064
Y7 -0.00368 0.00098 0.00288
Y8 0.00061 -0.00109 0.00097
Y9 -0.00001 0.00039 0.00006
Y10 0.00040 -0.00051 0.00046
Y11 -0.00037 -0.00141 -0.00006
Y12 0.00028 -0.00108 -0.00025
Ag1 0.00010 0.00148 -0.00103
Ag2 0.01080 0.02625 -0.00286
Au1 0.00283 -0.00641 -0.01101
Au2 -0.00169 -0.00013 -0.00071

Ag2 moved by 0.00168 0.00171 0.01481
K1 0.00052 0.00067 0.00042
K2 0.00168 0.00105 -0.00075
Br1 0.00056 -0.00008 0.00000
Br2 0.00029 -0.00136 -0.00012
Br3 -0.00054 0.00033 -0.00107
Br4 0.00031 0.00107 -0.00070
Br5 0.00012 0.00147 -0.00060
Br6 -0.00025 0.00029 -0.00093
Br7 -0.00901 0.00400 0.00161
Br8 0.00048 -0.00056 -0.00126
Br9 0.00116 -0.00043 0.00155
Br10 0.00053 -0.00025 -0.00023
Br11 0.00179 0.00052 0.00045
Br12 0.00107 -0.00084 -0.00059
Br13 0.00116 -0.00083 -0.00019
Br14 0.00006 0.00056 -0.00054
Br15 -0.00004 -0.00090 0.00099
Br16 0.01766 -0.01093 0.02476
Br17 -0.00058 0.00058 -0.00027
Br18 -0.00037 -0.00096 -0.00042
Br19 -0.00046 0.00024 -0.00113
Br20 -0.00152 -0.00012 -0.00131
Br21 -0.00032 0.00008 -0.00009
Br22 -0.00078 0.00052 0.00074
Br23 -0.00024 -0.00070 -0.00025
Br24 0.00031 -0.00028 -0.00035
Br25 0.00031 -0.00049 0.00057
Br26 0.00050 -0.00064 0.00226
Br27 0.00044 0.00033 0.00016
Br28 -0.00076 0.00118 -0.00019
Br29 -0.00016 0.00075 0.00015
Br30 0.00098 -0.00190 0.00025
Br31 -0.00602 -0.00976 0.00446
Br32 0.00211 -0.00099 0.00108
Br33 -0.00048 0.00098 -0.00103
Br34 -0.00085 0.00037 -0.00052
Br35 -0.00020 0.00046 -0.00065
Br36 -0.00034 -0.00008 -0.00032
Br37 0.00011 0.00020 0.00032
Br38 0.00064 -0.00017 0.00047
Br39 -0.00014 -0.00153 0.00037
Br40 0.00058 -0.00045 -0.00007
Br41 0.00010 -0.00054 0.00019
Br42 -0.00083 0.00081 0.00004
Y1 -0.00674 0.00424 0.00539
Y2 -0.00226 -0.00142 0.00046
Y3 -0.00116 0.00107 0.00152
Y4 -0.00014 0.00051 0.00197
Y5 0.00183 0.00324 -0.00321
Y6 0.00064 -0.00031 0.00210
Y7 -0.00183 -0.00350 -0.00121
Y8 0.00139 -0.00195 0.00128
Y9 -0.00023 0.00027 0.00060
Y10 0.00032 0.00019 0.00027
Y11 -0.00020 0.00030 -0.00004
Y12 0.00081 -0.00011 -0.00123
Ag1 0.00014 0.00144 -0.00068
Ag2 0.00632 -0.00431 -0.06362
Au1 -0.00658 0.01872 0.02989
Au2 -0.00188 -0.00003 -0.00074

Ag2 moved by -0.00168 -0.00171 -0.01481
K1 0.00019 0.00009 -0.00040
K2 -0.00210 -0.00249 0.00146
Br1 0.00050 0.00009 0.00125
Br2 0.00015 -0.00129 0.00058
Br3 -0.00124 0.00079 0.00025
Br4 0.00016 0.00075 -0.00008
Br5 -0.00088 0.00072 -0.00104
Br6 -0.00132 0.00040 0.00066
Br7 0.00888 -0.00247 -0.00339
Br8 -0.00089 0.00070 0.00103
Br9 0.00012 -0.00059 -0.00007
Br10 0.00040 -0.00008 0.00098
Br11 -0.00047 -0.00113 0.00104
Br12 0.00052 0.00030 0.00219
Br13 0.00044 -0.00106 0.00066
Br14 -0.00075 0.00036 0.00036
Br15 0.00036 -0.00029 0.00088
Br16 -0.01736 0.01012 -0.02714
Br17 -0.00044 0.00041 -0.00028
Br18 -0.00032 0.00148 -0.00051
Br19 -0.00010 0.00044 0.00002
Br20 -0.00042 -0.00065 0.00114
Br21 0.00032 0.00097 -0.00027
Br22 -0.00065 -0.00009 -0.00211
Br23 -0.00001 -0.00057 0.00086
Br24 0.00031 -0.00005 0.00081
Br25 0.00064 0.00006 -0.00008
Br26 0.00115 -0.00041 -0.00094
Br27 0.00039 -0.00025 0.00009
Br28 -0.00041 0.00028 -0.00030
Br29 0.00194 -0.00160 0.00063
Br30 0.00152 -0.00063 -0.00001
Br31 0.00410 0.01147 -0.00398
Br32 -0.00295 0.00311 -0.00251
Br33 -0.00051 0.00007 -0.00102
Br34 -0.00091 0.00009 -0.00202
Br35 0.00001 0.00066 0.00023
Br36 -0.00032 0.00011 0.00037
Br37 0.00003 -0.00014 0.00044
Br38 0.00027 -0.00044 -0.00093
Br39 0.00031 -0.00152 0.00170
Br40 0.00088 -0.00039 0.00071
Br41 0.00087 -0.00111 -0.00027
Br42 -0.00061 0.00090 -0.00029
Y1 0.00517 -0.00386 -0.00551
Y2 0.00334 0.00034 -0.00128
Y3 -0.00039 0.00033 -0.00268
Y4 0.00078 0.00003 -0.00164
Y5 -0.00154 -0.00279 0.00232
Y6 0.00120 -0.00150 -0.00278
Y7 0.00048 0.00167 0.00255
Y8 0.00013 -0.00015 0.00008
Y9 -0.00022 0.00046 -0.00183
Y10 0.00050 0.00082 0.00168
Y11 -0.00061 0.00023 -0.00033
Y12 0.00075 0.00013 0.00234
Ag1 0.00017 0.00168 -0.00158
Ag2 -0.00564 0.00295 0.06381
Au1 0.00568 -0.01739 -0.02522
Au2 -0.00159 -0.00007 -0.00063

Au1 moved by 0.01500 0.00001 0.00001
K1 0.00031 0.00036 0.00008
K2 -0.00033 -0.00043 0.00059
Br1 0.00061 0.00000 0.00052
Br2 0.00035 -0.00135 0.00017
Br3 -0.00058 0.00039 0.00008
Br4 0.00027 0.00096 -0.00048
Br5 -0.00073 0.00036 -0.00070
Br6 -0.00030 0.00117 -0.00120
Br7 0.00005 0.00058 -0.00100
Br8 -0.00023 0.00004 -0.00028
Br9 0.00009 -0.00123 0.00062
Br10 -0.00124 -0.00004 0.00080
Br11 0.00063 -0.00036 0.00073
Br12 0.00082 -0.00031 0.00066
Br13 0.00060 -0.00092 0.00026
Br14 -0.00048 0.00043 -0.00005
Br15 0.00020 -0.00053 0.00085
Br16 0.00105 -0.00089 -0.00014
Br17 -0.00040 0.00047 -0.00038
Br18 -0.00028 0.00028 -0.00047
Br19 -0.00028 0.00031 -0.00051
Br20 -0.00089 -0.00044 -0.00019
Br21 -0.00054 -0.00022 -0.00012
Br22 -0.00187 0.00019 -0.00013
Br23 0.00015 -0.00064 0.00077
Br24 0.00033 -0.00017 0.00012
Br25 0.00015 -0.00073 0.00047
Br26 0.00130 0.00033 -0.00022
Br27 0.00033 0.00004 0.00014
Br28 -0.00072 0.00080 -0.00026
Br29 0.11096 -0.01774 0.03363
Br30 0.00047 0.00029 -0.00052
Br31 -0.00056 0.00206 0.00081
Br32 0.12302 -0.03286 0.01858
Br33 -0.00057 0.00072 -0.00144
Br34 -0.00086 0.00024 -0.00128
Br35 -0.00013 0.00066 -0.00037
Br36 -0.00045 0.00007 0.00002
Br37 0.00005 0.00011 0.00022
Br38 0.00037 -0.00026 -0.00026
Br39 -0.00004 -0.00129 0.00058
Br40 0.00074 -0.00041 0.00033
Br41 -0.00003 -0.00037 0.00010
Br42 -0.00117 0.00130 0.00000
Y1 -0.00099 0.00034 0.00001
Y2 0.00174 0.00611 -0.00354
Y3 -0.00034 0.00076 0.00004
Y4 0.00105 0.00064 -0.00020
Y5 0.00127 0.00732 -0.00363
Y6 0.00014 -0.00084 -0.00025
Y7 -0.00036 -0.00070 0.00051
Y8 0.00099 -0.00098 0.00128
Y9 -0.00045 -0.00007 -0.00039
Y10 0.00019 0.00010 0.00125
Y11 0.00032 0.00014 -0.00045
Y12 0.00152 -0.00016 0.00042
Ag1 0.00011 0.00157 -0.00103
Ag2 -0.00175 -0.00268 -0.00553
Au1 -0.23204 0.03520 -0.04118
Au2 -0.00154 0.00230 0.00159

Au1 moved by -0.01500 -0.00001 -0.00001
K1 0.00041 0.00039 -0.00006
K2 -0.00008 -0.00100 0.00013
Br1 0.00046 0.00002 0.00072
Br2 0.00009 -0.00131 0.00029
Br3 -0.00120 0.00073 -0.00091
Br4 0.00019 0.00086 -0.00030
Br5 -0.00003 0.00181 -0.00094
Br6 -0.00125 -0.00053 0.00100
Br7 -0.00036 0.00098 -0.00085
Br8 -0.00019 0.00011 0.00007
Br9 0.00118 0.00018 0.00086
Br10 0.00220 -0.00030 -0.00002
Br11 0.00069 -0.00025 0.00075
Br12 0.00078 -0.00022 0.00094
Br13 0.00099 -0.00097 0.00020
Br14 -0.00021 0.00049 -0.00013
Br15 0.00013 -0.00065 0.00102
Br16 0.00031 -0.00044 -0.00039
Br17 -0.00061 0.00052 -0.00017
Br18 -0.00040 0.00028 -0.00046
Br19 -0.00028 0.00037 -0.00059
Br20 -0.00104 -0.00033 0.00002
Br21 0.00055 0.00128 -0.00023
Br22 0.00043 0.00024 -0.00127
Br23 -0.00040 -0.00064 -0.00015
Br24 0.00030 -0.00016 0.00035
Br25 0.00080 0.00032 0.00001
Br26 0.00030 -0.00138 0.00149
Br27 0.00050 0.00003 0.00011
Br28 -0.00046 0.00067 -0.00022
Br29 -0.11711 0.01779 -0.03570
Br30 0.00198 -0.00287 0.00076
Br31 -0.00119 -0.00020 -0.00029
Br32 -0.11532 0.03268 -0.01881
Br33 -0.00043 0.00033 -0.00061
Br34 -0.00089 0.00021 -0.00126
Br35 -0.00006 0.00047 -0.00005
Br36 -0.00020 -0.00003 0.00004
Br37 0.00009 -0.00005 0.00053
Br38 0.00055 -0.00035 -0.00020
Br39 0.00021 -0.00176 0.00150
Br40 0.00071 -0.00043 0.00032
Br41 0.00101 -0.00129 -0.00018
Br42 -0.00027 0.00040 -0.00024
Y1 -0.00057 0.00000 -0.00013
Y2 -0.00072 -0.00702 0.00270
Y3 -0.00120 0.00063 -0.00122
Y4 -0.00043 -0.00010 0.00051
Y5 -0.00075 -0.00689 0.00278
Y6 0.00169 -0.00097 -0.00043
Y7 -0.00094 -0.00111 0.00085
Y8 0.00053 -0.00111 0.00009
Y9 0.00001 0.00080 -0.00084
Y10 0.00063 0.00092 0.00070
Y11 -0.00112 0.00038 0.00008
Y12 0.00003 0.00021 0.00070
Ag1 0.00019 0.00156 -0.00124
Ag2 0.00099 0.00300 0.00585
Au1 0.23078 -0.03392 0.04549
Au2 -0.00194 -0.00235 -0.00291

Au1 moved by 0.00371 0.01453 -0.00002
K1 0.00038 0.00039 0.00004
K2 -0.00004 -0.00062 0.00055
Br1 0.00070 -0.00024 0.00007
Br2 0.00024 -0.00148 0.00028
Br3 -0.00050 0.00042 0.00025
Br4 0.00015 0.00077 -0.00038
Br5 -0.00043 0.00061 -0.00080
Br6 -0.00183 0.00114 -0.00091
Br7 0.00002 0.00094 -0.00093
Br8 -0.00020 0.00007 -0.00013
Br9 0.00064 -0.00023 0.00068
Br10 0.00022 -0.00003 0.00020
Br11 0.00062 -0.00029 0.00064
Br12 0.00072 -0.00024 0.00071
Br13 0.00062 -0.00086 0.00032
Br14 -0.00051 0.00045 0.00003
Br15 0.00015 -0.00063 0.00094
Br16 0.00054 -0.00039 -0.00020
Br17 -0.00048 0.00047 -0.00029
Br18 -0.00032 0.00027 -0.00060
Br19 -0.00007 0.00061 -0.00044
Br20 -0.00090 -0.00040 -0.00031
Br21 -0.00024 0.00093 0.00010
Br22 -0.00101 0.00059 -0.00146
Br23 0.00016 -0.00017 0.00037
Br24 0.00043 -0.00020 0.00004
Br25 0.00033 0.00004 0.00027
Br26 0.00047 0.00006 -0.00019
Br27 0.00044 0.00009 0.00003
Br28 -0.00057 0.00079 -0.00034
Br29 0.01414 0.00507 0.00272
Br30 -0.00029 0.00563 -0.00096
Br31 0.00050 0.00584 0.00024
Br32 0.00768 0.00657 -0.00255
Br33 -0.00047 0.00062 -0.00113
Br34 -0.00078 0.00012 -0.00114
Br35 -0.00013 0.00052 -0.00021
Br36 -0.00030 0.00002 0.00006
Br37 0.00009 0.00005 0.00030
Br38 0.00051 -0.00031 -0.00021
Br39 0.00014 -0.00154 0.00116
Br40 0.00069 -0.00049 0.00032
Br41 0.00059 -0.00077 -0.00006
Br42 -0.00057 0.00084 -0.00015
Y1 -0.00081 0.00016 0.00023
Y2 0.00304 -0.00013 0.00057
Y3 -0.00063 0.00059 -0.00066
Y4 0.00120 -0.00071 -0.00072
Y5 0.00434 -0.00357 -0.00098
Y6 -0.00021 -0.00108 0.00060
Y7 -0.00012 -0.00110 0.00119
Y8 0.00069 -0.00105 0.00108
Y9 -0.00020 0.00065 -0.00063
Y10 0.00026 0.00040 0.00093
Y11 -0.00039 0.00025 -0.00024
Y12 0.00056 0.00014 0.00057
Ag1 0.00030 0.00168 -0.00098
Ag2 -0.00410 0.00678 0.01570
Au1 -0.02393 -0.03069 -0.01714
Au2 -0.00152 0.00266 0.00357

Au1 moved by -0.00371 -0.01453 0.00002
K1 0.00034 0.00036 -0.00002
K2 -0.00037 -0.00081 0.00017
Br1 0.00036 0.00025 0.00116
Br2 0.00020 -0.00118 0.00018
Br3 -0.00127 0.00070 -0.00107
Br4 0.00031 0.00104 -0.00040
Br5 -0.00032 0.00156 -0.00083
Br6 0.00030 -0.00047 0.00066
Br7 -0.00034 0.00063 -0.00091
Br8 -0.00021 0.00008 -0.00009
Br9 0.00064 -0.00082 0.00080
Br10 0.00074 -0.00031 0.00057
Br11 0.00071 -0.00032 0.00083
Br12 0.00088 -0.00030 0.00090
Br13 0.00097 -0.00103 0.00015
Br14 -0.00018 0.00047 -0.00021
Br15 0.00018 -0.00055 0.00093
Br16 0.00082 -0.00095 -0.00034
Br17 -0.00053 0.00052 -0.00026
Br18 -0.00037 0.00028 -0.00032
Br19 -0.00049 0.00007 -0.00066
Br20 -0.00104 -0.00037 0.00014
Br21 0.00024 0.00013 -0.00045
Br22 -0.00043 -0.00014 0.00007
Br23 -0.00040 -0.00111 0.00025
Br24 0.00020 -0.00014 0.00043
Br25 0.00062 -0.00044 0.00021
Br26 0.00112 -0.00112 0.00148
Br27 0.00038 -0.00002 0.00022
Br28 -0.00061 0.00067 -0.00015
Br29 -0.01218 -0.00602 -0.00193
Br30 0.00271 -0.00803 0.00118
Br31 -0.00229 -0.00409 0.00029
Br32 -0.00909 -0.00453 0.00089
Br33 -0.00053 0.00044 -0.00092
Br34 -0.00097 0.00034 -0.00139
Br35 -0.00006 0.00060 -0.00021
Br36 -0.00036 0.00001 -0.00001
Br37 0.00005 0.00001 0.00046
Br38 0.00041 -0.00030 -0.00025
Br39 0.00003 -0.00150 0.00092
Br40 0.00076 -0.00034 0.00032
Br41 0.00038 -0.00089 -0.00003
Br42 -0.00087 0.00086 -0.00009
Y1 -0.00076 0.00020 -0.00034
Y2 -0.00203 -0.00074 -0.00142
Y3 -0.00092 0.00080 -0.00052
Y4 -0.00059 0.00126 0.00102
Y5 -0.00388 0.00390 0.00012
Y6 0.00204 -0.00074 -0.00129
Y7 -0.00119 -0.00071 0.00018
Y8 0.00084 -0.00105 0.00029
Y9 -0.00024 0.00009 -0.00060
Y10 0.00056 0.00061 0.00101
Y11 -0.00041 0.00027 -0.00014
Y12 0.00099 -0.00010 0.00054
Ag1 0.00001 0.00145 -0.00129
Ag2 0.00355 -0.00652 -0.01589
Au1 0.02349 0.03051 0.02022
Au2 -0.00185 -0.00245 -0.00455

Au1 moved by 0.00168 0.00171 0.01481
K1 0.00036 0.00038 0.00011
K2 -0.00018 -0.00058 0.00057
Br1 0.00069 -0.00021 0.00022
Br2 0.00015 -0.00130 0.00019
Br3 -0.00042 0.00010 0.00133
Br4 0.00016 0.00084 -0.00040
Br5 -0.00051 0.00054 -0.00071
Br6 0.00069 -0.00004 0.00130
Br7 0.00005 0.00104 -0.00068
Br8 -0.00022 0.00006 -0.00017
Br9 0.00050 -0.00082 0.00063
Br10 0.00048 -0.00070 0.00192
Br11 0.00062 -0.00035 0.00062
Br12 0.00073 -0.00024 0.00068
Br13 0.00080 -0.00092 0.00032
Br14 -0.00024 0.00043 -0.00004
Br15 0.00018 -0.00057 0.00085
Br16 0.00071 -0.00021 0.00058
Br17 -0.00046 0.00047 -0.00041
Br18 -0.00031 0.00028 -0.00063
Br19 -0.00006 0.00041 -0.00054
Br20 -0.00089 -0.00045 -0.00032
Br21 -0.00034 0.00054 0.00000
Br22 -0.00136 -0.00001 -0.00031
Br23 0.00023 -0.00059 0.00043
Br24 0.00041 -0.00023 0.00000
Br25 0.00038 -0.00025 0.00031
Br26 -0.00002 -0.00221 0.00223
Br27 0.00043 0.00007 0.00007
Br28 -0.00056 0.00077 -0.00034
Br29 0.03934 -0.00905 0.01998
Br30 0.00083 0.00238 -0.00122
Br31 0.00128 0.00459 -0.00039
Br32 0.03175 -0.00855 0.00886
Br33 -0.00059 0.00059 -0.00129
Br34 -0.00083 0.00018 -0.00131
Br35 -0.00011 0.00056 -0.00025
Br36 -0.00037 0.00006 0.00016
Br37 0.00006 0.00004 0.00023
Br38 0.00045 -0.00033 -0.00034
Br39 -0.00006 -0.00146 0.00093
Br40 0.00059 -0.00033 0.00044
Br41 0.00034 -0.00074 0.00004
Br42 -0.00089 0.00102 -0.00003
Y1 -0.00080 0.00010 0.00022
Y2 0.00069 0.00539 -0.00359
Y3 -0.00062 0.00070 -0.00050
Y4 -0.00105 0.00045 -0.00055
Y5 -0.00018 -0.00024 -0.00154
Y6 -0.00011 -0.00080 0.00049
Y7 -0.00069 -0.00085 0.00100
Y8 0.00078 -0.00097 0.00123
Y9 -0.00006 0.00036 -0.00069
Y10 0.00028 0.00039 0.00129
Y11 0.00008 0.00020 -0.00062
Y12 0.00087 0.00008 0.00065
Ag1 0.00023 0.00160 -0.00094
Ag2 -0.00678 0.01452 0.02714
Au1 -0.06459 -0.00851 -0.06087
Au2 -0.00185 0.00240 0.00369

Au1 moved by -0.00168 -0.00171 -0.01481
K1 0.00036 0.00038 -0.00009
K2 -0.00023 -0.00085 0.00014
Br1 0.00037 0.00022 0.00102
Br2 0.00029 -0.00135 0.00027
Br3 -0.00135 0.00100 -0.00210
Br4 0.00030 0.00098 -0.00038
Br5 -0.00024 0.00164 -0.00093
Br6 -0.00222 0.00073 -0.00157
Br7 -0.00037 0.00053 -0.00116
Br8 -0.00020 0.00009 -0.00004
Br9 0.00077 -0.00023 0.00085
Br10 0.00049 0.00037 -0.00116
Br11 0.00070 -0.00026 0.00086
Br12 0.00086 -0.00029 0.00092
Br13 0.00079 -0.00097 0.00015
Br14 -0.00045 0.00050 -0.00014
Br15 0.00015 -0.00062 0.00102
Br16 0.00064 -0.00114 -0.00118
Br17 -0.00056 0.00052 -0.00014
Br18 -0.00038 0.00027 -0.00030
Br19 -0.00050 0.00027 -0.00056
Br20 -0.00105 -0.00032 0.00015
Br21 0.00034 0.00051 -0.00035
Br22 -0.00009 0.00045 -0.00108
Br23 -0.00048 -0.00069 0.00019
Br24 0.00021 -0.00010 0.00047
Br25 0.00057 -0.00017 0.00017
Br26 0.00162 0.00116 -0.00093
Br27 0.00039 0.00000 0.00019
Br28 -0.00063 0.00069 -0.00015
Br29 -0.03861 0.00825 -0.01919
Br30 0.00164 -0.00494 0.00144
Br31 -0.00308 -0.00277 0.00095
Br32 -0.03271 0.01062 -0.01097
Br33 -0.00041 0.00047 -0.00076
Br34 -0.00093 0.00027 -0.00123
Br35 -0.00007 0.00055 -0.00017
Br36 -0.00029 -0.00003 -0.00011
Br37 0.00008 0.00002 0.00052
Br38 0.00047 -0.00028 -0.00012
Br39 0.00024 -0.00158 0.00115
Br40 0.00086 -0.00050 0.00020
Br41 0.00064 -0.00092 -0.00012
Br42 -0.00055 0.00068 -0.00021
Y1 -0.00078 0.00025 -0.00032
Y2 0.00036 -0.00635 0.00273
Y3 -0.00093 0.00069 -0.00068
Y4 0.00166 0.00010 0.00087
Y5 0.00050 0.00056 0.00074
Y6 0.00195 -0.00101 -0.00117
Y7 -0.00061 -0.00097 0.00035
Y8 0.00074 -0.00112 0.00013
Y9 -0.00038 0.00038 -0.00055
Y10 0.00054 0.00063 0.00067
Y11 -0.00088 0.00033 0.00024
Y12 0.00068 -0.00004 0.00047
Ag1 0.00007 0.00153 -0.00132
Ag2 0.00657 -0.01553 -0.02879
Au1 0.06461 0.00946 0.06576
Au2 -0.00150 -0.00206 -0.00465

Au2 moved by 0.01500 0.00001 0.00001
K1 0.00038 0.00038 0.00005
K2 -0.00017 -0.00068 0.00039
Br1 0.00068 -0.00069 0.00104
Br2 0.00027 -0.00130 0.00022
Br3 0.01067 -0.00865 0.01079
Br4 0.00012 0.00061 -0.00055
Br5 -0.00038 0.00108 -0.00090
Br6 -0.00074 0.00015 -0.00011
Br7 -0.00019 0.00074 -0.00093
Br8 -0.00020 0.00006 -0.00016
Br9 0.00066 -0.00050 0.00073
Br10 0.00039 -0.00023 0.00039
Br11 0.00064 -0.00034 0.00066
Br12 0.00077 -0.00042 0.00099
Br13 0.00073 -0.00094 0.00024
Br14 -0.00040 0.00040 0.00000
Br15 0.00018 -0.00058 0.00094
Br16 0.00067 -0.00069 -0.00031
Br17 -0.00051 0.00049 -0.00034
Br18 -0.00034 0.00029 -0.00050
Br19 0.00107 0.00055 -0.00035
Br20 -0.00082 -0.00064 -0.00028
Br21 0.00182 0.00036 0.00078
Br22 -0.00042 -0.00004 -0.00084
Br23 0.00168 -0.00140 0.00145
Br24 0.00050 -0.00027 0.00017
Br25 0.00167 0.00012 0.00043
Br26 0.00095 -0.00081 0.00024
Br27 0.00050 0.00003 0.00005
Br28 -0.00050 0.00071 -0.00032
Br29 0.00195 -0.00013 0.00097
Br30 0.01109 -0.00933 0.00877
Br31 -0.00088 0.00097 0.00026
Br32 0.00001 -0.00094 -0.00148
Br33 -0.00049 0.00053 -0.00108
Br34 -0.00081 -0.00009 -0.00080
Br35 -0.00013 0.00055 -0.00023
Br36 -0.00047 0.00006 0.00012
Br37 0.00008 0.00001 0.00041
Br38 0.00050 -0.00031 -0.00028
Br39 0.00004 -0.00150 0.00095
Br40 0.00061 -0.00059 0.00041
Br41 0.00050 -0.00081 0.00000
Br42 -0.00071 0.00102 -0.00023
Y1 -0.00084 0.00020 0.00009
Y2 0.00063 -0.00053 -0.00046
Y3 -0.00075 0.00079 -0.00057
Y4 0.00040 0.00139 -0.00086
Y5 -0.00166 0.00229 -0.00224
Y6 -0.00228 0.00182 -0.00156
Y7 -0.00085 -0.00071 0.00103
Y8 0.00056 -0.00089 0.00089
Y9 -0.00008 0.00048 -0.00076
Y10 0.00025 0.00043 0.00094
Y11 -0.00032 0.00065 -0.00098
Y12 0.00048 0.00011 0.00066
Ag1 -0.00003 0.00159 -0.00118
Ag2 -0.00033 0.00013 0.00001
Au1 0.00002 0.00010 0.00115
Au2 -0.02611 0.01492 -0.01791

Au2 moved by -0.01500 -0.00001 -0.00001
K1 0.00034 0.00038 -0.00003
K2 -0.00024 -0.00076 0.00032
Br1 0.00038 0.00069 0.00018
Br2 0.00017 -0.00136 0.00023
Br3 -0.01265 0.00999 -0.01188
Br4 0.00034 0.00121 -0.00024
Br5 -0.00037 0.00111 -0.00074
Br6 -0.00083 0.00054 -0.00016
Br7 -0.00013 0.00083 -0.00091
Br8 -0.00021 0.00009 -0.00005
Br9 0.00062 -0.00052 0.00076
Br10 0.00055 -0.00010 0.00036
Br11 0.00069 -0.00027 0.00082
Br12 0.00084 -0.00013 0.00063
Br13 0.00086 -0.00094 0.00021
Br14 -0.00028 0.00053 -0.00018
Br15 0.00014 -0.00060 0.00093
Br16 0.00069 -0.00066 -0.00023
Br17 -0.00050 0.00050 -0.00021
Br18 -0.00035 0.00026 -0.00043
Br19 -0.00164 0.00013 -0.00077
Br20 -0.00113 -0.00012 0.00012
Br21 -0.00177 0.00067 -0.00109
Br22 -0.00099 0.00046 -0.00053
Br23 -0.00197 0.00016 -0.00089
Br24 0.00011 -0.00006 0.00029
Br25 -0.00071 -0.00055 0.00006
Br26 0.00068 -0.00026 0.00106
Br27 0.00033 0.00004 0.00021
Br28 -0.00068 0.00075 -0.00017
Br29 -0.00014 -0.00072 -0.00017
Br30 -0.00835 0.00645 -0.00810
Br31 -0.00094 0.00089 0.00029
Br32 -0.00103 0.00309 -0.00001
Br33 -0.00051 0.00052 -0.00097
Br34 -0.00097 0.00055 -0.00176
Br35 -0.00006 0.00057 -0.00019
Br36 -0.00019 -0.00003 -0.00007
Br37 0.00006 0.00005 0.00034
Br38 0.00041 -0.00029 -0.00017
Br39 0.00013 -0.00155 0.00113
Br40 0.00085 -0.00025 0.00023
Br41 0.00047 -0.00084 -0.00008
Br42 -0.00073 0.00068 -0.00001
Y1 -0.00075 0.00015 -0.00021
Y2 0.00043 -0.00054 -0.00035
Y3 -0.00081 0.00060 -0.00060
Y4 0.00023 -0.00091 0.00121
Y5 0.00191 -0.00183 0.00127
Y6 0.00424 -0.00367 0.00091
Y7 -0.00049 -0.00110 0.00031
Y8 0.00098 -0.00121 0.00047
Y9 -0.00037 0.00027 -0.00047
Y10 0.00059 0.00059 0.00102
Y11 -0.00048 -0.00009 0.00060
Y12 0.00109 -0.00009 0.00045
Ag1 0.00034 0.00153 -0.00109
Ag2 -0.00038 0.00023 0.00029
Au1 -0.00038 -0.00015 0.00157
Au2 0.02255 -0.01491 0.01649

Au2 moved by 0.00371 0.01453 -0.00002
K1 0.00048 0.00053 -0.00004
K2 -0.00005 -0.00053 0.00033
Br1 0.00087 0.00157 -0.00080
Br2 0.00006 -0.00156 0.00022
Br3 -0.00971 0.04285 -0.05291
Br4 -0.00003 0.00089 -0.00060
Br5 -0.00057 0.00070 -0.00067
Br6 -0.00096 0.00020 -0.00047
Br7 -0.00009 0.00092 -0.00090
Br8 -0.00010 0.00005 0.00001
Br9 0.00055 -0.00075 0.00070
Br10 0.00042 -0.00029 0.00022
Br11 0.00075 -0.00018 0.00089
Br12 0.00108 -0.00057 0.00124
Br13 0.00099 -0.00118 0.00022
Br14 -0.00030 0.00021 -0.00007
Br15 0.00012 -0.00076 0.00110
Br16 0.00069 -0.00066 -0.00019
Br17 -0.00054 0.00054 -0.00016
Br18 -0.00039 0.00011 -0.00034
Br19 -0.00036 0.00035 -0.00051
Br20 -0.00143 0.00029 0.00046
Br21 0.00098 0.00083 -0.00017
Br22 -0.00094 0.00043 -0.00045
Br23 0.00079 -0.00052 0.00038
Br24 0.00009 0.00010 0.00047
Br25 0.00034 -0.00023 0.00024
Br26 0.00048 0.00022 0.00102
Br27 0.00033 0.00010 0.00021
Br28 -0.00068 0.00080 -0.00016
Br29 0.00194 -0.00006 0.00118
Br30 -0.00553 0.04818 -0.05615
Br31 -0.00119 0.00057 0.00028
Br32 -0.00417 0.00412 0.00052
Br33 -0.00041 0.00067 -0.00086
Br34 -0.00050 -0.00027 -0.00066
Br35 -0.00019 0.00032 -0.00022
Br36 -0.00036 -0.00006 -0.00015
Br37 0.00016 0.00017 0.00033
Br38 0.00058 -0.00033 -0.00011
Br39 -0.00003 -0.00188 0.00118
Br40 0.00031 -0.00071 0.00007
Br41 0.00057 -0.00106 -0.00004
Br42 -0.00048 0.00068 -0.00017
Y1 -0.00105 0.00012 -0.00054
Y2 0.00119 0.00019 -0.00008
Y3 -0.00121 0.00145 -0.00072
Y4 0.00068 0.00084 0.00028
Y5 0.00301 -0.00414 0.00008
Y6 0.00368 -0.00642 -0.00054
Y7 -0.00043 -0.00128 0.00028
Y8 0.00101 -0.00154 0.00031
Y9 0.00020 0.00092 -0.00017
Y10 0.00018 0.00039 0.00035
Y11 -0.00008 0.00042 0.00002
Y12 0.00019 0.00077 0.00051
Ag1 0.00064 0.00155 -0.00074
Ag2 -0.00028 0.00023 0.00011
Au1 0.00206 0.00183 0.00283
Au2 0.00671 -0.09014 0.10357

Au2 moved by -0.00371 -0.01453 0.00002
K1 0.00024 0.00023 0.00006
K2 -0.00035 -0.00091 0.00038
Br1 0.00021 -0.00155 0.00199
Br2 0.00038 -0.00110 0.00024
Br3 0.00837 -0.04203 0.05412
Br4 0.00049 0.00093 -0.00018
Br5 -0.00018 0.00150 -0.00097
Br6 -0.00062 0.00048 0.00020
Br7 -0.00024 0.00064 -0.00092
Br8 -0.00031 0.00011 -0.00022
Br9 0.00074 -0.00027 0.00078
Br10 0.00052 -0.00004 0.00052
Br11 0.00058 -0.00043 0.00059
Br12 0.00053 0.00002 0.00039
Br13 0.00061 -0.00071 0.00025
Br14 -0.00039 0.00071 -0.00011
Br15 0.00021 -0.00042 0.00076
Br16 0.00067 -0.00068 -0.00035
Br17 -0.00047 0.00045 -0.00039
Br18 -0.00030 0.00044 -0.00058
Br19 -0.00022 0.00032 -0.00060
Br20 -0.00051 -0.00105 -0.00062
Br21 -0.00096 0.00021 -0.00017
Br22 -0.00047 -0.00001 -0.00093
Br23 -0.00107 -0.00076 0.00022
Br24 0.00053 -0.00043 0.00000
Br25 0.00063 -0.00019 0.00025
Br26 0.00114 -0.00129 0.00029
Br27 0.00050 -0.00003 0.00004
Br28 -0.00050 0.00066 -0.00032
Br29 -0.00012 -0.00078 -0.00038
Br30 0.00771 -0.04967 0.05376
Br31 -0.00062 0.00131 0.00027
Br32 0.00318 -0.00198 -0.00201
Br33 -0.00059 0.00038 -0.00119
Br34 -0.00128 0.00073 -0.00190
Br35 0.00000 0.00080 -0.00020
Br36 -0.00029 0.00009 0.00020
Br37 -0.00003 -0.00011 0.00041
Br38 0.00033 -0.00028 -0.00035
Br39 0.00019 -0.00116 0.00089
Br40 0.00115 -0.00013 0.00058
Br41 0.00041 -0.00058 -0.00004
Br42 -0.00097 0.00103 -0.00007
Y1 -0.00053 0.00022 0.00040
Y2 -0.00015 -0.00128 -0.00071
Y3 -0.00034 -0.00004 -0.00045
Y4 -0.00003 -0.00028 0.00008
Y5 -0.00281 0.00469 -0.00091
Y6 -0.00174 0.00449 -0.00018
Y7 -0.00090 -0.00052 0.00105
Y8 0.00052 -0.00056 0.00105
Y9 -0.00064 -0.00018 -0.00107
Y10 0.00066 0.00063 0.00161
Y11 -0.00073 0.00009 -0.00040
Y12 0.00139 -0.00077 0.00060
Ag1 -0.00032 0.00157 -0.00152
Ag2 -0.00043 0.00012 0.00018
Au1 -0.00253 -0.00219 -0.00046
Au2 -0.01020 0.08959 -0.10393

Au2 moved by 0.00168 0.00171 0.01481
K1 0.00028 0.00027 0.00027
K2 -0.00026 -0.00086 0.00058
Br1 0.00039 0.00208 0.00161
Br2 0.00017 -0.00130 0.00027
Br3 0.01571 -0.05545 0.09225
Br4 -0.00005 0.00048 -0.00039
Br5 -0.00038 0.00171 -0.00083
Br6 -0.00077 0.00044 0.00051
Br7 -0.00024 0.00073 -0.00118
Br8 -0.00032 0.00004 -0.00040
Br9 0.00069 -0.00028 0.00074
Br10 0.00041 -0.00004 0.00079
Br11 0.00055 -0.00041 0.00044
Br12 0.00036 -0.00014 0.00000
Br13 0.00037 -0.00082 0.00041
Br14 -0.00052 0.00047 0.00005
Br15 0.00021 -0.00043 0.00063
Br16 0.00075 -0.00077 -0.00059
Br17 -0.00040 0.00036 -0.00064
Br18 -0.00028 0.00042 -0.00078
Br19 0.00059 0.00057 -0.00042
Br20 -0.00079 -0.00052 -0.00046
Br21 -0.00017 0.00030 0.00024
Br22 -0.00046 0.00007 -0.00109
Br23 -0.00159 -0.00135 0.00139
Br24 0.00066 -0.00038 -0.00026
Br25 0.00124 -0.00017 0.00033
Br26 0.00129 -0.00067 0.00008
Br27 0.00058 0.00005 -0.00008
Br28 -0.00042 0.00074 -0.00045
Br29 0.00255 0.00026 0.00160
Br30 0.01227 -0.06154 0.08248
Br31 -0.00087 0.00115 0.00028
Br32 -0.00499 0.00520 0.00023
Br33 -0.00062 0.00043 -0.00135
Br34 -0.00141 0.00042 -0.00223
Br35 -0.00010 0.00069 -0.00023
Br36 -0.00035 0.00019 0.00054
Br37 -0.00005 -0.00005 0.00004
Br38 0.00033 -0.00033 -0.00055
Br39 0.00001 -0.00097 0.00102
Br40 0.00078 -0.00034 0.00094
Br41 0.00033 -0.00070 0.00006
Br42 -0.00111 0.00115 0.00001
Y1 -0.00060 0.00043 0.00122
Y2 0.00056 -0.00107 -0.00099
Y3 0.00006 0.00009 -0.00022
Y4 0.00035 0.00068 -0.00130
Y5 -0.00450 0.00321 0.00067
Y6 -0.00375 0.00114 0.00026
Y7 -0.00100 -0.00062 0.00154
Y8 0.00056 -0.00080 0.00164
Y9 -0.00022 0.00013 -0.00147
Y10 0.00066 0.00082 0.00232
Y11 -0.00041 0.00012 -0.00148
Y12 0.00165 -0.00087 0.00093
Ag1 0.00026 0.00172 -0.00077
Ag2 -0.00034 0.00020 0.00007
Au1 0.00223 0.00355 0.00479
Au2 -0.01985 0.10059 -0.18305

Au2 moved by -0.00168 -0.00171 -0.01481
K1 0.00043 0.00049 -0.00024
K2 -0.00014 -0.00058 0.00013
Br1 0.00064 -0.00194 -0.00037
Br2 0.00027 -0.00136 0.00019
Br3 -0.01687 0.05278 -0.08826
Br4 0.00052 0.00134 -0.00040
Br5 -0.00036 0.00048 -0.00081
Br6 -0.00080 0.00025 -0.00079
Br7 -0.00009 0.00084 -0.00065
Br8 -0.00010 0.00012 0.00019
Br9 0.00059 -0.00075 0.00075
Br10 0.00053 -0.00029 -0.00005
Br11 0.00078 -0.00020 0.00104
Br12 0.00125 -0.00040 0.00162
Br13 0.00123 -0.00108 0.00005
Br14 -0.00016 0.00045 -0.00023
Br15 0.00012 -0.00075 0.00124
Br16 0.00061 -0.00057 0.00005
Br17 -0.00062 0.00063 0.00009
Br18 -0.00040 0.00013 -0.00014
Br19 -0.00118 0.00009 -0.00070
Br20 -0.00115 -0.00023 0.00031
Br21 0.00014 0.00073 -0.00058
Br22 -0.00096 0.00035 -0.00028
Br23 0.00132 0.00008 -0.00082
Br24 -0.00005 0.00005 0.00075
Br25 -0.00028 -0.00025 0.00016
Br26 0.00033 -0.00040 0.00123
Br27 0.00025 0.00002 0.00033
Br28 -0.00076 0.00072 -0.00003
Br29 -0.00078 -0.00114 -0.00082
Br30 -0.00999 0.06292 -0.08625
Br31 -0.00095 0.00071 0.00026
Br32 0.00406 -0.00311 -0.00167
Br33 -0.00038 0.00062 -0.00069
Br34 -0.00037 0.00004 -0.00032
Br35 -0.00009 0.00043 -0.00019
Br36 -0.00031 -0.00016 -0.00049
Br37 0.00019 0.00011 0.00071
Br38 0.00058 -0.00027 0.00010
Br39 0.00016 -0.00207 0.00106
Br40 0.00067 -0.00050 -0.00030
Br41 0.00064 -0.00095 -0.00014
Br42 -0.00033 0.00055 -0.00025
Y1 -0.00099 -0.00009 -0.00136
Y2 0.00050 0.00000 0.00019
Y3 -0.00163 0.00132 -0.00095
Y4 0.00030 -0.00013 0.00167
Y5 0.00486 -0.00270 -0.00173
Y6 0.00570 -0.00307 -0.00092
Y7 -0.00033 -0.00119 -0.00021
Y8 0.00097 -0.00130 -0.00029
Y9 -0.00022 0.00061 0.00025
Y10 0.00018 0.00019 -0.00036
Y11 -0.00039 0.00042 0.00110
Y12 -0.00008 0.00088 0.00017
Ag1 0.00005 0.00141 -0.00150
Ag2 -0.00037 0.00014 0.00022
Au1 -0.00278 -0.00410 -0.00258
Au2 0.01607 -0.10032 0.18153
```

### The modes' shifts

Each relaxed mode's eigenvector was applied to the two cells' dynamical matrices, which gives its frequency in each to first order and keeps the modes paired. The bulk modulus from the two cells is 0.2886/0.02400 = 12.0 GPa. For the highest mode the slope is (247.79 − 245.15)/0.2886 = 9.17 cm⁻¹ per GPa, and its Grüneisen parameter, the modulus times the slope over the frequency, is 12.0 × 9.17/246.5 = 0.45. An error bar is half the difference between the slopes from squeezing and from stretching, so it holds both the noise and the curvature.

| cm⁻¹ | Symmetry | Squeezed | Stretched | Slope (cm⁻¹ per GPa) | Grüneisen parameter | Kinetic energy and motion |
| --- | --- | --- | --- | --- | --- | --- |
| 14.69 | A | 15.14 | 14.37 | 2.66 ± 0.39 | 2.18 | Br 47%, Ag 27%, Au 15% |
| 18.75 | A | 19.49 | 18.19 | 4.48 ± 0.45 | 2.87 | Br 68% |
| 20.87 | A | 21.61 | 20.25 | 4.71 ± 0.32 | 2.71 | Br 60% |
| 21.10 | A | 21.55 | 20.71 | 2.89 ± 0.15 | 1.65 | Br 67%, Y 16% |
| 22.07 | A | 22.91 | 21.37 | 5.33 ± 0.36 | 2.90 | Br 65% |
| 24.16 | A | 24.58 | 23.87 | 2.47 ± 0.42 | 1.23 | Br 54%, Ag 20% |
| 25.11 | A | 25.65 | 24.68 | 3.37 ± 0.31 | 1.61 | Br 59%, Ag 23% |
| 25.92 | A | 26.80 | 25.17 | 5.64 ± 0.27 | 2.62 | Br 63% |
| 26.03 | A | 26.99 | 25.23 | 6.09 ± 0.32 | 2.81 | Br 61% |
| 27.78 | A | 28.46 | 27.19 | 4.39 ± 0.17 | 1.90 | Br 67%, Y 17% |
| 28.13 | A | 28.86 | 27.51 | 4.67 ± 0.23 | 2.00 | Br 66% |
| 28.81 | A | 29.60 | 28.11 | 5.14 ± 0.17 | 2.15 | Br 65%, Y 19% |
| 29.81 | A | 30.56 | 29.16 | 4.85 ± 0.24 | 1.96 | Br 57%, Ag 17% |
| 30.65 | A | 31.48 | 29.92 | 5.41 ± 0.19 | 2.12 | Br 62%, Au 17% |
| 31.18 | A | 31.79 | 30.64 | 3.99 ± 0.12 | 1.54 | Br 50%, Au 28%, Ag 16% |
| 32.82 | A | 33.45 | 32.29 | 3.99 ± 0.20 | 1.46 | Br 62%, Ag 16% |
| 34.99 | A | 35.58 | 34.49 | 3.80 ± 0.21 | 1.30 | Br 73%, Y 16% |
| 36.14 | A | 36.72 | 35.65 | 3.70 ± 0.18 | 1.23 | Br 66% |
| 36.43 | A | 37.07 | 35.88 | 4.14 ± 0.15 | 1.37 | Br 62%, Ag 20% |
| 37.06 | A | 37.79 | 36.46 | 4.59 ± 0.31 | 1.49 | Br 64%, Ag 20% |
| 37.61 | A | 38.55 | 36.76 | 6.19 ± 0.15 | 1.98 | Br 65% |
| 38.35 | A | 38.96 | 37.81 | 3.99 ± 0.13 | 1.25 | Br 66%, Y 24% |
| 39.34 | A | 40.08 | 38.68 | 4.87 ± 0.14 | 1.49 | Br 75%, Y 21% |
| 40.55 | A | 41.20 | 39.98 | 4.25 ± 0.14 | 1.26 | Br 77% |
| 41.50 | A | 42.09 | 40.99 | 3.80 ± 0.15 | 1.10 | Br 70%, Y 21% |
| 42.08 | A | 42.73 | 41.51 | 4.24 ± 0.15 | 1.21 | Br 67%, Y 25% |
| 42.31 | A | 42.72 | 41.96 | 2.64 ± 0.16 | 0.75 | Br 48%, Au 32% |
| 43.85 | A | 44.41 | 43.38 | 3.58 ± 0.18 | 0.98 | Br 57%, Au 22%, Y 17% |
| 44.78 | A | 45.09 | 44.52 | 1.95 ± 0.14 | 0.52 | Br 68%, Y 18% |
| 45.48 | A | 45.80 | 45.22 | 2.01 ± 0.13 | 0.53 | Br 60%, Y 29% |
| 46.25 | A | 46.70 | 45.86 | 2.91 ± 0.14 | 0.76 | Br 66%, Y 24% |
| 46.78 | A | 47.30 | 46.32 | 3.42 ± 0.09 | 0.88 | Br 72%, Y 15% |
| 46.80 | A | 47.36 | 46.30 | 3.66 ± 0.13 | 0.94 | Br 65%, Y 21% |
| 47.89 | A | 48.38 | 47.49 | 3.07 ± 0.19 | 0.77 | Br 74% |
| 48.23 | A | 48.83 | 47.71 | 3.88 ± 0.11 | 0.97 | Br 82% |
| 48.52 | A | 49.20 | 47.92 | 4.42 ± 0.13 | 1.10 | Br 76%, Y 16% |
| 49.01 | A | 49.90 | 48.22 | 5.80 ± 0.12 | 1.42 | Br 87% |
| 49.99 | A | 50.54 | 49.49 | 3.65 ± 0.10 | 0.88 | Br 77%, Y 19% |
| 50.24 | A | 50.76 | 49.79 | 3.35 ± 0.12 | 0.80 | Br 69%, Y 18% |
| 51.30 | A | 51.93 | 50.74 | 4.12 ± 0.10 | 0.97 | Br 78%, Y 18% |
| 51.35 | A | 51.74 | 51.01 | 2.55 ± 0.11 | 0.60 | Br 76%, Y 15% |
| 51.68 | A | 52.33 | 51.11 | 4.23 ± 0.11 | 0.98 | Br 78%, Y 17% |
| 52.75 | A | 53.39 | 52.18 | 4.18 ± 0.12 | 0.95 | Br 72% |
| 53.27 | A | 53.81 | 52.78 | 3.57 ± 0.07 | 0.81 | Br 66%, Au 16% |
| 54.59 | A | 55.13 | 54.13 | 3.48 ± 0.13 | 0.77 | Br 84% |
| 54.75 | A | 55.30 | 54.25 | 3.63 ± 0.11 | 0.80 | Br 73%, Y 16% |
| 54.84 | A | 55.41 | 54.34 | 3.72 ± 0.13 | 0.82 | Br 85% |
| 55.29 | A | 55.95 | 54.69 | 4.37 ± 0.05 | 0.95 | Br 83% |
| 55.72 | A | 56.33 | 55.18 | 3.99 ± 0.12 | 0.86 | Br 81% |
| 56.80 | A | 57.54 | 56.12 | 4.90 ± 0.06 | 1.04 | Br 76% |
| 57.16 | A | 57.75 | 56.63 | 3.88 ± 0.07 | 0.82 | Br 87% |
| 57.97 | A | 58.79 | 57.20 | 5.51 ± 0.04 | 1.14 | Br 85% |
| 58.85 | A | 59.51 | 58.26 | 4.36 ± 0.12 | 0.89 | Br 85% |
| 59.05 | A | 59.88 | 58.29 | 5.52 ± 0.07 | 1.12 | Br 89% |
| 59.66 | A | 60.12 | 59.26 | 2.98 ± 0.08 | 0.60 | Br 84% |
| 60.32 | A | 61.02 | 59.70 | 4.57 ± 0.13 | 0.91 | Br 78% |
| 61.90 | A | 62.69 | 61.19 | 5.21 ± 0.07 | 1.01 | Br 89% |
| 64.04 | A | 64.52 | 63.61 | 3.16 ± 0.12 | 0.59 | Br 82% |
| 65.46 | A | 66.03 | 64.95 | 3.74 ± 0.07 | 0.69 | Br 83% |
| 67.28 | A | 68.05 | 66.59 | 5.04 ± 0.12 | 0.90 | Br 85% |
| 67.85 | A | 68.59 | 67.16 | 4.94 ± 0.04 | 0.88 | Br 87% |
| 68.53 | A | 69.19 | 67.93 | 4.38 ± 0.09 | 0.77 | Br 83% |
| 69.92 | A | 70.48 | 69.42 | 3.65 ± 0.10 | 0.63 | Br 79% |
| 71.46 | A | 72.00 | 70.96 | 3.60 ± 0.08 | 0.61 | Br 87% |
| 72.21 | A | 72.90 | 71.58 | 4.58 ± 0.07 | 0.76 | Br 84% |
| 72.51 | A | 73.09 | 71.97 | 3.87 ± 0.05 | 0.64 | Br 84% |
| 73.73 | A | 74.33 | 73.18 | 3.99 ± 0.06 | 0.65 | Br 83% |
| 73.98 | A | 74.57 | 73.45 | 3.89 ± 0.07 | 0.63 | Br 85% |
| 74.67 | A | 75.39 | 74.00 | 4.84 ± 0.02 | 0.78 | Br 84% |
| 77.23 | A | 77.91 | 76.60 | 4.54 ± 0.01 | 0.71 | Br 88% |
| 77.73 | A | 78.42 | 77.11 | 4.52 ± 0.08 | 0.70 | Br 88% |
| 78.71 | A | 79.34 | 78.13 | 4.22 ± 0.07 | 0.65 | Br 81% |
| 80.81 | A | 81.46 | 80.20 | 4.36 ± 0.04 | 0.65 | Br 80%, Y 17% |
| 81.81 | A | 82.48 | 81.20 | 4.44 ± 0.04 | 0.65 | Br 82%, Y 15% |
| 84.50 | A | 85.04 | 84.00 | 3.59 ± 0.05 | 0.51 | Br 75%, Y 21% |
| 85.53 | A | 86.08 | 85.05 | 3.56 ± 0.09 | 0.50 | Br 75%, Y 23% |
| 86.89 | A | 87.58 | 86.26 | 4.60 ± 0.04 | 0.64 | Br 79%, Y 18% |
| 88.62 | A | 89.37 | 87.94 | 4.94 ± 0.10 | 0.67 | Br 74%, Y 23% |
| 89.92 | A | 90.55 | 89.34 | 4.21 ± 0.01 | 0.56 | Br 79%, Y 18% |
| 92.29 | A | 92.98 | 91.69 | 4.47 ± 0.15 | 0.58 | Br 74%, Y 17% |
| 92.94 | A | 93.71 | 92.26 | 5.02 ± 0.15 | 0.65 | Br 82% |
| 93.88 | A | 94.55 | 93.26 | 4.48 ± 0.02 | 0.57 | Br 73%, Y 18% |
| 95.17 | A | 95.87 | 94.52 | 4.69 ± 0.01 | 0.59 | Br 78%, Y 15% |
| 95.93 | A | 96.60 | 95.30 | 4.52 ± 0.02 | 0.57 | Br 64%, Y 16% |
| 96.99 | A | 97.60 | 96.43 | 4.06 ± 0.10 | 0.50 | Br 71%, Y 21% |
| 97.80 | A | 98.59 | 97.05 | 5.31 ± 0.05 | 0.65 | Br 73%, Y 18% |
| 99.11 | A | 99.88 | 98.38 | 5.21 ± 0.01 | 0.63 | Br 75%, Y 17% |
| 99.28 | A | 99.87 | 98.75 | 3.88 ± 0.05 | 0.47 | Br 78%, Y 16% |
| 99.77 | A | 100.56 | 99.01 | 5.38 ± 0.06 | 0.65 | Br 75% |
| 101.46 | A | 102.22 | 100.74 | 5.13 ± 0.02 | 0.61 | Br 78%, Y 17% |
| 101.66 | A | 102.43 | 100.93 | 5.20 ± 0.05 | 0.61 | Br 55%, Ag 18% |
| 114.91 | A | 114.20 | 115.58 | -4.80 ± 0.02 | -0.50 | Br 62%, Ag 34% |
| 118.00 | A | 119.51 | 116.53 | 10.30 ± 0.19 | 1.05 | Br 54%, K 43% |
| 119.47 | A | 120.15 | 118.81 | 4.66 ± 0.11 | 0.47 | Br 92% |
| 120.58 | A | 121.90 | 119.31 | 8.96 ± 0.14 | 0.89 | Br 58%, K 37% |
| 122.19 | A | 123.11 | 121.27 | 6.36 ± 0.17 | 0.63 | Br 87% |
| 122.42 | A | 123.12 | 121.74 | 4.75 ± 0.12 | 0.47 | Br 84% |
| 123.72 | A | 124.20 | 123.24 | 3.32 ± 0.09 | 0.32 | Br 97% |
| 124.20 | A | 124.77 | 123.64 | 3.93 ± 0.14 | 0.38 | Br 94% |
| 124.44 | A | 124.94 | 123.95 | 3.46 ± 0.11 | 0.33 | Br 96% |
| 125.03 | A | 125.53 | 124.54 | 3.44 ± 0.10 | 0.33 | Br 96% |
| 125.69 | A | 126.38 | 125.01 | 4.76 ± 0.16 | 0.46 | Br 95% |
| 126.06 | A | 126.67 | 125.45 | 4.21 ± 0.12 | 0.40 | Br 95% |
| 127.63 | A | 128.24 | 127.02 | 4.21 ± 0.11 | 0.40 | Br 96% |
| 127.83 | A | 128.60 | 127.06 | 5.34 ± 0.16 | 0.50 | Br 96% |
| 128.40 | A | 129.10 | 127.72 | 4.78 ± 0.12 | 0.45 | Br 96% |
| 128.95 | A | 129.77 | 128.15 | 5.61 ± 0.15 | 0.52 | Br 98% |
| 129.94 | A | 130.73 | 129.17 | 5.43 ± 0.13 | 0.50 | Br 93% |
| 130.27 | A | 131.17 | 129.39 | 6.18 ± 0.14 | 0.57 | Br 92% |
| 130.84 | A | 131.64 | 130.04 | 5.58 ± 0.15 | 0.51 | Br 97% |
| 132.21 | A | 132.92 | 131.51 | 4.89 ± 0.12 | 0.44 | Br 96% |
| 133.10 | A | 133.97 | 132.25 | 5.97 ± 0.13 | 0.54 | Br 92% |
| 134.25 | A | 135.22 | 133.31 | 6.62 ± 0.14 | 0.59 | Br 97% |
| 134.76 | A | 135.68 | 133.86 | 6.29 ± 0.15 | 0.56 | Br 94% |
| 135.31 | A | 136.17 | 134.47 | 5.89 ± 0.16 | 0.52 | Br 95% |
| 136.16 | A | 137.04 | 135.30 | 6.03 ± 0.13 | 0.53 | Br 96% |
| 136.77 | A | 137.59 | 135.99 | 5.54 ± 0.10 | 0.49 | Br 93% |
| 138.53 | A | 139.41 | 137.66 | 6.07 ± 0.15 | 0.53 | Br 96% |
| 139.16 | A | 140.02 | 138.33 | 5.86 ± 0.11 | 0.51 | Br 96% |
| 141.08 | A | 142.20 | 139.99 | 7.66 ± 0.12 | 0.65 | Br 98% |
| 144.83 | A | 145.85 | 143.83 | 6.99 ± 0.17 | 0.58 | Br 73%, Ag 19% |
| 150.54 | A | 152.35 | 148.74 | 12.52 ± 0.35 | 1.00 | K 56%, Br 41% |
| 152.91 | A | 153.90 | 151.95 | 6.75 ± 0.13 | 0.53 | Br 82% |
| 153.27 | A | 154.11 | 152.46 | 5.70 ± 0.11 | 0.45 | Br 91% |
| 154.15 | A | 155.03 | 153.30 | 5.98 ± 0.11 | 0.47 | Br 88% |
| 154.89 | A | 155.98 | 153.80 | 7.56 ± 0.22 | 0.59 | Br 73%, Y 15% |
| 155.72 | A | 156.48 | 154.97 | 5.23 ± 0.13 | 0.40 | Br 86% |
| 156.12 | A | 156.89 | 155.36 | 5.29 ± 0.14 | 0.41 | Br 94% |
| 156.90 | A | 157.59 | 156.22 | 4.76 ± 0.12 | 0.36 | Br 92% |
| 157.21 | A | 158.30 | 156.13 | 7.54 ± 0.20 | 0.58 | Br 75%, K 17% |
| 157.69 | A | 158.84 | 156.56 | 7.91 ± 0.17 | 0.60 | Br 80% |
| 158.18 | A | 158.96 | 157.42 | 5.35 ± 0.15 | 0.41 | Br 84% |
| 158.97 | A | 159.87 | 158.10 | 6.15 ± 0.14 | 0.47 | Br 92% |
| 160.05 | A | 160.98 | 159.12 | 6.43 ± 0.19 | 0.48 | Br 77%, Y 16% |
| 160.76 | A | 161.73 | 159.81 | 6.63 ± 0.18 | 0.50 | Br 86% |
| 161.67 | A | 162.84 | 160.51 | 8.08 ± 0.26 | 0.60 | Br 64%, Y 19%, K 16% |
| 161.84 | A | 163.34 | 160.35 | 10.37 ± 0.33 | 0.77 | Br 49%, K 27%, Y 24% |
| 163.50 | A | 164.99 | 162.00 | 10.38 ± 0.35 | 0.76 | Br 45%, K 31%, Y 24% |
| 164.92 | A | 166.35 | 163.51 | 9.86 ± 0.30 | 0.72 | Br 59%, K 33% |
| 165.72 | A | 166.85 | 164.58 | 7.87 ± 0.27 | 0.57 | Br 62%, Y 22%, K 16% |
| 169.00 | A | 169.80 | 168.18 | 5.62 ± 0.22 | 0.40 | Br 50%, Y 43% |
| 171.03 | A | 171.82 | 170.22 | 5.54 ± 0.22 | 0.39 | Y 49%, Br 49% |
| 173.50 | A | 174.20 | 172.79 | 4.89 ± 0.18 | 0.34 | Br 51%, Y 48% |
| 175.10 | A | 175.95 | 174.24 | 5.93 ± 0.22 | 0.41 | Y 52%, Br 47% |
| 176.12 | A | 176.89 | 175.34 | 5.38 ± 0.20 | 0.37 | Y 50%, Br 48% |
| 179.25 | A | 180.08 | 178.42 | 5.75 ± 0.21 | 0.39 | Y 53%, Br 44% |
| 180.60 | A | 181.15 | 180.03 | 3.90 ± 0.18 | 0.26 | Y 53%, Br 43% |
| 181.78 | A | 182.65 | 180.91 | 6.06 ± 0.22 | 0.40 | Y 52%, Br 47% |
| 182.90 | A | 183.95 | 181.84 | 7.31 ± 0.24 | 0.48 | Y 49%, Br 42% |
| 186.73 | A | 187.62 | 185.83 | 6.22 ± 0.25 | 0.40 | Br 50%, Y 47% |
| 187.48 | A | 188.14 | 186.81 | 4.60 ± 0.19 | 0.29 | Y 52%, Br 46% |
| 188.93 | A | 190.00 | 187.86 | 7.41 ± 0.28 | 0.47 | Br 54%, Y 43% |
| 191.70 | A | 192.52 | 190.86 | 5.73 ± 0.26 | 0.36 | Br 63%, Y 35% |
| 193.83 | A | 194.77 | 192.88 | 6.57 ± 0.26 | 0.41 | Y 52%, Br 47% |
| 197.73 | A | 198.50 | 196.94 | 5.37 ± 0.27 | 0.33 | Br 73%, Y 26% |
| 198.85 | A | 199.54 | 198.14 | 4.85 ± 0.22 | 0.29 | Y 58%, Br 40% |
| 202.70 | A | 203.49 | 201.89 | 5.55 ± 0.23 | 0.33 | Y 53%, Br 47% |
| 203.75 | A | 204.63 | 202.86 | 6.13 ± 0.26 | 0.36 | Y 53%, Br 45% |
| 205.56 | A | 206.42 | 204.71 | 5.93 ± 0.21 | 0.35 | Y 62%, Br 37% |
| 207.39 | A | 208.00 | 206.76 | 4.28 ± 0.18 | 0.25 | Y 64%, Br 35% |
| 209.52 | A | 210.32 | 208.70 | 5.63 ± 0.22 | 0.32 | Y 62%, Br 37% |
| 210.51 | A | 211.33 | 209.68 | 5.72 ± 0.23 | 0.33 | Y 59%, Br 40% |
| 210.70 | A | 211.42 | 209.96 | 5.06 ± 0.21 | 0.29 | Y 63%, Br 37% |
| 212.09 | A | 212.87 | 211.29 | 5.48 ± 0.27 | 0.31 | Y 65%, Br 35% |
| 212.82 | A | 213.42 | 212.20 | 4.24 ± 0.19 | 0.24 | Y 63%, Br 36% |
| 214.72 | A | 215.40 | 214.03 | 4.73 ± 0.20 | 0.27 | Y 68%, Br 32% |
| 214.83 | A | 215.65 | 214.01 | 5.68 ± 0.21 | 0.32 | Y 67%, Br 32% |
| 216.36 | A | 217.10 | 215.62 | 5.16 ± 0.20 | 0.29 | Y 66%, Br 33% |
| 220.30 | A | 221.10 | 219.50 | 5.55 ± 0.23 | 0.30 | Y 66%, Br 33% |
| 222.88 | A | 223.73 | 222.02 | 5.95 ± 0.21 | 0.32 | Y 67%, Br 32% |
| 223.02 | A | 223.76 | 222.27 | 5.17 ± 0.21 | 0.28 | Y 67%, Br 33% |
| 224.40 | A | 225.34 | 223.45 | 6.57 ± 0.24 | 0.35 | Y 69%, Br 30% |
| 225.97 | A | 226.77 | 225.17 | 5.55 ± 0.21 | 0.30 | Y 66%, Br 33% |
| 228.90 | A | 229.82 | 227.96 | 6.44 ± 0.26 | 0.34 | Y 63%, Br 34% |
| 232.53 | A | 233.41 | 231.64 | 6.11 ± 0.24 | 0.32 | Y 68%, Br 32% |
| 236.21 | A | 236.93 | 235.48 | 5.03 ± 0.26 | 0.26 | Br 57%, Au 35%; stretches Au–Br |
| 246.49 | A | 247.79 | 245.15 | 9.17 ± 0.49 | 0.45 | Br 59%, Au 38%; stretches Au–Br |

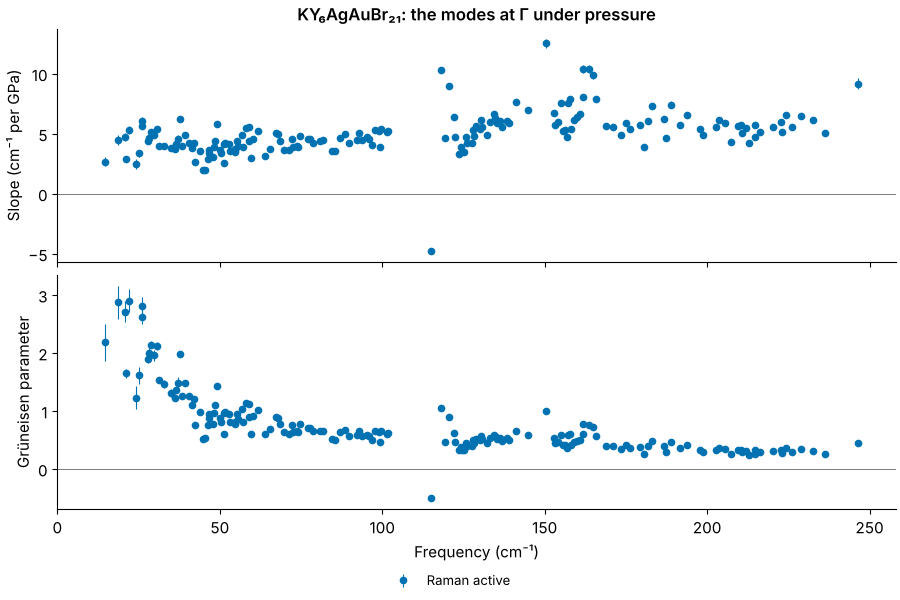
The slope with pressure (top) and the Grüneisen parameter (bottom) of each mode at Γ of ordering F2-1 (P1). An error bar is half the difference between the slopes from squeezing and from stretching.

The error bars are numerical, and rounded up. They leave out the functional's own error, which is usually the larger, and all effects of temperature.

```
Our DFT code, r²SCAN+rVV10, the forces in the squeezed cell: 60 atoms (P1 at rest), 2×2×2 k-points, 500 eV, 4 s (median of 361 runs) on one NVIDIA H100 GPU
Our DFT code, r²SCAN+rVV10, the forces in the stretched cell: 60 atoms (P1 at rest), 2×2×2 k-points, 500 eV, 4 s (median of 361 runs) on one NVIDIA H100 GPU
```
